# Simulated properties of LiLaYGe3Se9Cl, polymorph F1 (part 2 of 5)

The nominal charges in LiLaYGe3Se9Cl are Li +1, La +3, Y +3, Ge +4, Se -2 and Cl -1. A structure search gave the polymorphs and their orderings their names. “The learned potential” is the interatomic potential of that search. PET-MAD and PET-OMat are open learned potentials, and are named wherever they're used. Our DFT code, like VASP, is a plane-wave DFT code. These logs supplement a report on the compound, whose other calculations supply the inputs that aren't derived here.

F1-1, one ordering of polymorph F1, as relaxed in r²SCAN+rVV10 with no U, in fractional coordinates:
P1; a 12.171, b 12.301, c 15.353, α 90.0, β 90.0, γ 61.1
Li 0.021 0.043 0.327
Li 0.752 0.140 0.422
Li 0.409 0.261 0.424
Li 0.020 0.043 0.518
La 0.335 0.357 0.661
La 0.975 0.793 0.424
La 0.335 0.357 0.187
La 0.335 0.353 0.924
Y 0.654 0.691 0.676
Y 0.658 0.669 0.424
Y 0.654 0.691 0.173
Y 0.655 0.692 0.924
Ge 0.016 0.518 0.547
Ge 0.016 0.518 0.302
Ge 0.486 0.998 0.551
Ge 0.486 0.998 0.298
Ge 0.538 0.473 0.799
Ge 0.547 0.469 0.549
Ge 0.014 0.523 0.050
Ge 0.014 0.524 0.799
Ge 0.484 0.999 0.050
Ge 0.484 0.999 0.799
Ge 0.547 0.469 0.300
Ge 0.538 0.473 0.050
Se 0.623 0.969 0.173
Se 0.011 0.398 0.424
Se 0.409 0.588 0.924
Se 0.412 0.587 0.672
Se 0.044 0.387 0.176
Se 0.621 0.978 0.424
Se 0.824 0.708 0.301
Se 0.824 0.709 0.548
Se 0.171 0.576 0.543
Se 0.183 0.560 0.796
Se 0.564 0.274 0.303
Se 0.564 0.274 0.545
Se 0.731 0.481 0.291
Se 0.731 0.481 0.558
Se 0.461 0.822 0.548
Se 0.455 0.824 0.800
Se 0.300 0.180 0.306
Se 0.300 0.180 0.542
Se 0.623 0.969 0.676
Se 0.041 0.389 0.924
Se 0.439 0.601 0.424
Se 0.412 0.587 0.177
Se 0.044 0.387 0.672
Se 0.619 0.972 0.924
Se 0.826 0.712 0.798
Se 0.826 0.712 0.050
Se 0.183 0.560 0.053
Se 0.171 0.576 0.306
Se 0.551 0.279 0.795
Se 0.551 0.279 0.053
Se 0.721 0.490 0.801
Se 0.721 0.490 0.048
Se 0.455 0.824 0.049
Se 0.461 0.822 0.300
Se 0.298 0.185 0.794
Se 0.298 0.184 0.054
Cl 0.908 0.199 0.423
Cl 0.151 0.881 0.423
Cl 0.874 0.980 0.548
Cl 0.874 0.979 0.299
Li has 3 or 5 Se/Cl at 2.27–3.17 Å (uncounted ones from 3.09); La has 7 or 8 Se/Cl at 2.77–3.41 Å; Y has 7 Se at 2.88–3.26 Å; Ge has 4 Se at 2.29–2.48 Å.
By those neighbours, the Li polyhedra share edges with one another and form isolated groups; the La polyhedra share corners and faces with one another and form chains; the Y polyhedra share faces with one another and form chains; the Ge polyhedra share corners with one another and form chains. All the bonds between cations and anions together form a three-dimensional network.

F1-4, an ordering of polymorph F1, as relaxed in r²SCAN+rVV10 with no U, in fractional coordinates:
P1; a 12.124, b 12.314, c 15.368, α 89.9, β 89.9, γ 61.2
Li 0.024 0.040 0.321
Li 0.754 0.141 0.421
Li 0.413 0.256 0.424
Li 0.026 0.044 0.512
La 0.334 0.357 0.663
La 0.653 0.684 0.677
La 0.979 0.793 0.422
La 0.335 0.356 0.185
Y 0.657 0.671 0.423
Y 0.327 0.351 0.924
Y 0.655 0.691 0.173
Y 0.651 0.687 0.927
Ge 0.016 0.522 0.547
Ge 0.016 0.517 0.302
Ge 0.484 0.999 0.551
Ge 0.486 0.998 0.298
Ge 0.539 0.473 0.803
Ge 0.549 0.466 0.547
Ge 0.014 0.521 0.050
Ge 0.014 0.525 0.802
Ge 0.486 0.999 0.050
Ge 0.485 0.000 0.801
Ge 0.547 0.469 0.300
Ge 0.535 0.476 0.049
Se 0.624 0.971 0.173
Se 0.015 0.398 0.426
Se 0.416 0.603 0.925
Se 0.421 0.589 0.673
Se 0.045 0.386 0.177
Se 0.620 0.980 0.424
Se 0.825 0.708 0.301
Se 0.825 0.712 0.543
Se 0.172 0.579 0.545
Se 0.190 0.552 0.802
Se 0.566 0.274 0.301
Se 0.564 0.273 0.548
Se 0.731 0.482 0.291
Se 0.737 0.471 0.549
Se 0.454 0.826 0.543
Se 0.447 0.831 0.806
Se 0.300 0.180 0.306
Se 0.298 0.181 0.544
Se 0.621 0.972 0.676
Se 0.043 0.387 0.925
Se 0.437 0.599 0.424
Se 0.409 0.586 0.177
Se 0.039 0.394 0.673
Se 0.623 0.968 0.925
Se 0.828 0.713 0.806
Se 0.827 0.710 0.051
Se 0.188 0.552 0.046
Se 0.172 0.574 0.305
Se 0.537 0.286 0.804
Se 0.538 0.286 0.044
Se 0.729 0.475 0.808
Se 0.722 0.487 0.052
Se 0.453 0.827 0.052
Se 0.460 0.822 0.299
Se 0.299 0.188 0.799
Se 0.300 0.186 0.050
Cl 0.914 0.197 0.414
Cl 0.155 0.880 0.418
Cl 0.878 0.982 0.544
Cl 0.875 0.977 0.296
Li has 3 or 5 Se/Cl at 2.26–3.10 Å (uncounted ones from 3.11); La has 7 or 8 Se/Cl at 2.77–3.53 Å; Y has 7 or 8 Se at 2.87–3.48 Å; Ge has 4 Se at 2.29–2.49 Å.
By those neighbours, the Li polyhedra share edges with one another and form isolated groups; the La polyhedra share corners with one another and form chains; the Y polyhedra share faces with one another and form isolated groups; the Ge polyhedra share corners with one another and form chains. All the bonds between cations and anions together form a three-dimensional network.

A calculation below may use another cell or other axes, or relax the structure again.

## Vibrations at the zone centre, in DFT: polymorph F1 of LiLaYGe3Se9Cl

Polymorph F1 of LiLaYGe3Se9Cl has several orderings, and each that is calculated stands for those nearest to it. At 300 K, ordering F1-1 (Pm) stands for 84% and ordering F1-4 (P1) stands for 15% of the polymorph. Orderings that stand for the other 1% weren't taken further.

### Ordering F1-1 (Pm)

#### The relaxed cell

Frequencies are curvatures of the energy at its minimum, and a low one moves a lot with a small error in the structure. So the cell and the atoms were relaxed again with the settings that give the forces: r²SCAN+rVV10 in our DFT code, with projector-augmented waves up to 500 eV and a mesh of 3×3×2 k-points through Γ. All the runs here are without spin polarisation or spin–orbit coupling. Our DFT code's steps follow, between which the energy can also shift slightly as the basis follows the cell. The aim was forces under 0.004 eV/Å and stresses under 0.01 GPa.

| Step | Energy above the lowest (meV/atom) | Largest force component (eV/Å) | Pressure (GPa) |
| --- | --- | --- | --- |
| 1 | 0.330 | 0.0438 | -0.200 |
| 2 | 0.085 | 0.0376 | -0.043 |
| 3 | 0.012 | 0.0237 | -0.002 |
| 4 | 0.001 | 0.0067 | 0.003 |
| 5 | 0.000 | 0.0031 | 0.000 |

The volume went from 31.433 to 31.268 Å³ per atom. The total energy at rest is -4601.4003 eV per atom, which compares only with runs of the same build and settings. The space group is Pm and the point group m. The gap on this mesh is 0.77 eV. The primitive cell that it returned, averaged over that symmetry, has these vectors, as rows in Å. They fix the Cartesian axes x, y and z of every tensor below:

```
12.1720  -0.0171  -0.0034
 5.9372  10.7673  -0.0020
 0.0042   0.0005  15.2570
```

The conventional cell, to whose axes a, b and c the modes' labels refer, is:

```
-12.1720    0.0171    0.0034
  0.0042    0.0005   15.2570
  5.9372   10.7673   -0.0020
```

| Atom | Fractional coordinates in the primitive cell |
| --- | --- |
| Li1 | 0.02103 0.04394 0.32830 |
| Li2 | 0.75184 0.13977 0.42414 |
| Li3 | 0.41107 0.25961 0.42414 |
| Li4 | 0.02103 0.04394 0.51998 |
| Cl1 | 0.90798 0.19898 0.42414 |
| Cl2 | 0.15182 0.88173 0.42414 |
| Cl3 | 0.87482 0.97923 0.54921 |
| Cl4 | 0.87482 0.97923 0.29907 |
| Ge1 | 0.01545 0.51803 0.54661 |
| Ge2 | 0.01545 0.51803 0.30167 |
| Ge3 | 0.48569 0.99838 0.55088 |
| Ge4 | 0.48569 0.99838 0.29740 |
| Ge5 | 0.53777 0.47289 0.79855 |
| Ge6 | 0.54636 0.46906 0.54833 |
| Ge7 | 0.01345 0.52369 0.04978 |
| Ge8 | 0.01345 0.52369 0.79851 |
| Ge9 | 0.48430 0.99873 0.04986 |
| Ge10 | 0.48430 0.99873 0.79842 |
| Ge11 | 0.54636 0.46906 0.29995 |
| Ge12 | 0.53777 0.47289 0.04974 |
| Se1 | 0.62349 0.97032 0.17271 |
| Se2 | 0.01610 0.39479 0.42414 |
| Se3 | 0.40817 0.58795 0.92414 |
| Se4 | 0.41136 0.58711 0.67122 |
| Se5 | 0.04266 0.38750 0.17599 |
| Se6 | 0.62148 0.97694 0.42414 |
| Se7 | 0.82488 0.70804 0.30141 |
| Se8 | 0.82488 0.70804 0.54687 |
| Se9 | 0.16989 0.57641 0.54294 |
| Se10 | 0.18280 0.56005 0.79611 |
| Se11 | 0.56450 0.27413 0.30251 |
| Se12 | 0.56450 0.27413 0.54577 |
| Se13 | 0.73028 0.48198 0.29219 |
| Se14 | 0.73028 0.48198 0.55609 |
| Se15 | 0.45981 0.82263 0.54917 |
| Se16 | 0.45626 0.82366 0.80001 |
| Se17 | 0.30031 0.17956 0.30654 |
| Se18 | 0.30031 0.17956 0.54174 |
| Se19 | 0.62349 0.97032 0.67558 |
| Se20 | 0.03870 0.38980 0.92414 |
| Se21 | 0.43595 0.60095 0.42414 |
| Se22 | 0.41136 0.58711 0.17706 |
| Se23 | 0.04266 0.38750 0.67230 |
| Se24 | 0.61975 0.97271 0.92414 |
| Se25 | 0.82726 0.71245 0.79786 |
| Se26 | 0.82726 0.71245 0.05042 |
| Se27 | 0.18280 0.56005 0.05218 |
| Se28 | 0.16989 0.57641 0.30534 |
| Se29 | 0.55113 0.27908 0.79542 |
| Se30 | 0.55113 0.27908 0.05286 |
| Se31 | 0.72073 0.48908 0.80015 |
| Se32 | 0.72073 0.48908 0.04814 |
| Se33 | 0.45626 0.82366 0.04827 |
| Se34 | 0.45981 0.82263 0.29911 |
| Se35 | 0.29785 0.18276 0.79397 |
| Se36 | 0.29785 0.18276 0.05431 |
| Y1 | 0.65460 0.69091 0.67568 |
| Y2 | 0.65475 0.67311 0.42414 |
| Y3 | 0.65460 0.69091 0.17260 |
| Y4 | 0.65741 0.69081 0.92414 |
| La1 | 0.33487 0.35675 0.66102 |
| La2 | 0.97642 0.79308 0.42414 |
| La3 | 0.33487 0.35675 0.18726 |
| La4 | 0.33495 0.35195 0.92414 |

#### Displaced cells and force constants

Each atom that symmetry doesn't relate to an earlier one was moved by 0.015 Å, in as many directions as its site's symmetry needs, and in both senses unless symmetry turns one into the other. That takes 206 cells, where there would be 384 without symmetry. Our DFT code returned these energies in eV (at zero smearing) and forces along x, y and z in eV/Å, with the shifts in Å:

```
at rest; energy -294489.617694
Li1 -0.00030 0.00045 0.00054
Li2 0.00268 0.00274 0.00000
Li3 -0.00004 0.00001 0.00000
Li4 -0.00030 0.00044 -0.00053
Cl1 -0.00001 -0.00053 0.00000
Cl2 -0.00012 0.00024 0.00000
Cl3 0.00013 0.00108 0.00094
Cl4 0.00013 0.00108 -0.00094
Ge1 -0.00135 0.00051 0.00021
Ge2 -0.00135 0.00051 -0.00021
Ge3 -0.00044 0.00089 0.00064
Ge4 -0.00044 0.00089 -0.00064
Ge5 -0.00076 0.00001 0.00025
Ge6 0.00101 0.00226 -0.00078
Ge7 0.00003 0.00087 -0.00022
Ge8 0.00003 0.00087 0.00022
Ge9 -0.00010 -0.00069 -0.00011
Ge10 -0.00010 -0.00069 0.00011
Ge11 0.00101 0.00226 0.00077
Ge12 -0.00076 0.00001 -0.00025
Se1 0.00017 0.00056 0.00157
Se2 -0.00054 0.00002 0.00000
Se3 0.00043 -0.00057 0.00000
Se4 -0.00026 -0.00020 -0.00001
Se5 0.00043 -0.00035 -0.00048
Se6 -0.00017 -0.00305 0.00000
Se7 0.00076 -0.00032 -0.00013
Se8 0.00076 -0.00032 0.00013
Se9 0.00060 -0.00001 0.00011
Se10 -0.00008 -0.00017 -0.00056
Se11 -0.00009 -0.00180 0.00103
Se12 -0.00009 -0.00180 -0.00103
Se13 -0.00065 0.00007 -0.00008
Se14 -0.00065 0.00007 0.00009
Se15 -0.00027 -0.00013 -0.00018
Se16 0.00043 -0.00007 -0.00018
Se17 0.00017 -0.00011 -0.00031
Se18 0.00017 -0.00011 0.00031
Se19 0.00017 0.00056 -0.00157
Se20 -0.00035 -0.00117 0.00000
Se21 0.00101 -0.00186 0.00000
Se22 -0.00026 -0.00020 0.00001
Se23 0.00043 -0.00035 0.00048
Se24 0.00026 0.00075 0.00000
Se25 -0.00069 -0.00016 0.00041
Se26 -0.00069 -0.00016 -0.00041
Se27 -0.00008 -0.00017 0.00056
Se28 0.00060 -0.00001 -0.00011
Se29 0.00026 -0.00023 0.00002
Se30 0.00026 -0.00023 -0.00002
Se31 0.00035 -0.00069 0.00019
Se32 0.00035 -0.00069 -0.00019
Se33 0.00043 -0.00007 0.00018
Se34 -0.00027 -0.00013 0.00018
Se35 0.00015 -0.00001 -0.00060
Se36 0.00015 -0.00001 0.00060
Y1 -0.00072 -0.00006 0.00059
Y2 -0.00016 -0.00032 0.00000
Y3 -0.00072 -0.00006 -0.00059
Y4 -0.00118 0.00110 0.00000
La1 0.00022 0.00031 0.00162
La2 -0.00067 -0.00204 0.00000
La3 0.00022 0.00031 -0.00162
La4 0.00087 0.00066 0.00000

Li1 moved by 0.01500 -0.00002 0.00000; energy -294489.617419
Li1 -0.03591 0.00109 -0.00166
Li2 0.00518 0.00025 -0.00292
Li3 0.00030 0.00016 0.00024
Li4 -0.00253 0.00141 -0.00003
Cl1 0.00529 -0.00575 -0.00376
Cl2 0.00833 -0.00402 0.00464
Cl3 0.00053 0.00080 0.00189
Cl4 0.02563 0.00508 0.00852
Ge1 -0.00124 0.00074 0.00036
Ge2 -0.00152 0.00125 -0.00002
Ge3 -0.00002 0.00065 0.00027
Ge4 0.00149 -0.00022 -0.00059
Ge5 -0.00077 -0.00002 0.00024
Ge6 0.00105 0.00211 -0.00068
Ge7 0.00002 0.00106 -0.00052
Ge8 0.00003 0.00093 0.00015
Ge9 0.00021 -0.00088 0.00008
Ge10 -0.00005 -0.00074 0.00006
Ge11 0.00069 0.00153 0.00076
Ge12 -0.00078 -0.00007 -0.00029
Se1 0.00030 0.00087 0.00197
Se2 -0.00091 0.00007 0.00005
Se3 0.00043 -0.00056 0.00001
Se4 -0.00029 -0.00019 0.00004
Se5 0.00051 -0.00040 -0.00051
Se6 -0.00076 -0.00279 -0.00014
Se7 0.00036 -0.00088 -0.00025
Se8 0.00043 -0.00051 0.00025
Se9 0.00098 -0.00058 0.00050
Se10 -0.00007 -0.00019 -0.00052
Se11 -0.00058 -0.00139 0.00076
Se12 -0.00016 -0.00165 -0.00096
Se13 -0.00084 0.00039 -0.00003
Se14 -0.00072 0.00018 0.00000
Se15 -0.00049 -0.00016 -0.00012
Se16 0.00040 -0.00006 -0.00016
Se17 -0.00184 -0.00026 -0.00008
Se18 -0.00016 -0.00001 0.00026
Se19 0.00014 0.00061 -0.00158
Se20 -0.00035 -0.00118 0.00005
Se21 0.00112 -0.00185 0.00005
Se22 -0.00032 -0.00012 -0.00014
Se23 0.00044 -0.00034 0.00048
Se24 0.00021 0.00077 0.00005
Se25 -0.00071 -0.00017 0.00044
Se26 -0.00073 -0.00023 -0.00037
Se27 -0.00014 -0.00027 0.00065
Se28 0.00078 -0.00082 -0.00049
Se29 0.00024 -0.00021 0.00004
Se30 0.00018 -0.00013 0.00001
Se31 0.00036 -0.00067 0.00021
Se32 0.00039 -0.00060 -0.00019
Se33 0.00017 -0.00012 0.00016
Se34 -0.00117 0.00028 0.00013
Se35 0.00012 -0.00002 -0.00059
Se36 -0.00007 0.00000 0.00067
Y1 -0.00065 -0.00013 0.00052
Y2 0.00023 -0.00071 0.00027
Y3 -0.00026 -0.00040 -0.00072
Y4 -0.00116 0.00103 -0.00007
La1 0.00030 0.00046 0.00159
La2 -0.00340 0.00582 -0.00703
La3 0.00083 0.00104 -0.00186
La4 0.00096 0.00072 -0.00009

Li1 moved by -0.01500 0.00002 0.00000; energy -294489.617418
Li1 0.03743 0.00073 0.00325
Li2 0.00016 0.00526 0.00296
Li3 -0.00037 -0.00014 -0.00024
Li4 0.00192 -0.00052 -0.00108
Cl1 -0.00523 0.00456 0.00365
Cl2 -0.00869 0.00445 -0.00462
Cl3 -0.00029 0.00135 -0.00001
Cl4 -0.02742 -0.00366 -0.01085
Ge1 -0.00144 0.00028 0.00007
Ge2 -0.00117 -0.00022 -0.00041
Ge3 -0.00086 0.00113 0.00102
Ge4 -0.00235 0.00199 -0.00069
Ge5 -0.00074 0.00004 0.00027
Ge6 0.00098 0.00240 -0.00087
Ge7 0.00004 0.00068 0.00008
Ge8 0.00003 0.00081 0.00029
Ge9 -0.00040 -0.00051 -0.00030
Ge10 -0.00015 -0.00065 0.00016
Ge11 0.00134 0.00299 0.00079
Ge12 -0.00074 0.00009 -0.00022
Se1 0.00003 0.00025 0.00118
Se2 -0.00018 -0.00003 -0.00005
Se3 0.00044 -0.00059 0.00000
Se4 -0.00023 -0.00021 -0.00005
Se5 0.00035 -0.00030 -0.00046
Se6 0.00041 -0.00332 0.00014
Se7 0.00116 0.00025 0.00000
Se8 0.00108 -0.00012 0.00000
Se9 0.00021 0.00055 -0.00027
Se10 -0.00009 -0.00015 -0.00059
Se11 0.00040 -0.00222 0.00129
Se12 -0.00002 -0.00194 -0.00109
Se13 -0.00046 -0.00025 -0.00014
Se14 -0.00057 -0.00004 0.00017
Se15 -0.00005 -0.00010 -0.00025
Se16 0.00047 -0.00009 -0.00021
Se17 0.00213 0.00004 -0.00053
Se18 0.00049 -0.00021 0.00035
Se19 0.00020 0.00051 -0.00156
Se20 -0.00035 -0.00115 -0.00005
Se21 0.00089 -0.00188 -0.00006
Se22 -0.00021 -0.00028 0.00015
Se23 0.00043 -0.00035 0.00048
Se24 0.00031 0.00072 -0.00005
Se25 -0.00068 -0.00014 0.00038
Se26 -0.00065 -0.00008 -0.00045
Se27 -0.00002 -0.00007 0.00046
Se28 0.00041 0.00079 0.00026
Se29 0.00027 -0.00024 0.00000
Se30 0.00034 -0.00033 -0.00004
Se31 0.00035 -0.00071 0.00017
Se32 0.00032 -0.00077 -0.00020
Se33 0.00070 -0.00002 0.00021
Se34 0.00062 -0.00052 0.00023
Se35 0.00018 0.00000 -0.00061
Se36 0.00036 -0.00002 0.00053
Y1 -0.00078 0.00001 0.00066
Y2 -0.00055 0.00005 -0.00026
Y3 -0.00118 0.00028 -0.00046
Y4 -0.00121 0.00117 0.00007
La1 0.00013 0.00017 0.00164
La2 0.00210 -0.00994 0.00706
La3 -0.00040 -0.00040 -0.00138
La4 0.00077 0.00060 0.00009

Li1 moved by 0.00724 0.01314 0.00000; energy -294489.617377
Li1 -0.01718 -0.03878 -0.00930
Li2 0.00106 -0.00027 -0.00152
Li3 0.00008 0.00010 0.00021
Li4 -0.00054 -0.00397 -0.00008
Cl1 -0.00255 0.01942 0.01412
Cl2 -0.00191 0.01031 -0.00457
Cl3 -0.00005 0.00267 0.00194
Cl4 0.01790 0.00794 0.00553
Ge1 -0.00074 0.00109 0.00092
Ge2 -0.00066 0.00158 -0.00032
Ge3 -0.00023 0.00026 0.00020
Ge4 0.00060 -0.00082 -0.00056
Ge5 -0.00084 0.00000 0.00021
Ge6 0.00059 0.00267 -0.00091
Ge7 0.00005 0.00132 -0.00083
Ge8 0.00004 0.00108 0.00021
Ge9 0.00013 -0.00102 0.00016
Ge10 -0.00001 -0.00081 0.00004
Ge11 -0.00008 0.00251 0.00093
Ge12 -0.00095 0.00006 -0.00016
Se1 0.00036 0.00096 0.00171
Se2 0.00011 0.00068 0.00006
Se3 0.00046 -0.00057 0.00003
Se4 -0.00020 -0.00021 -0.00005
Se5 0.00054 -0.00064 -0.00042
Se6 -0.00056 -0.00262 0.00000
Se7 0.00018 -0.00100 -0.00047
Se8 0.00019 -0.00079 0.00043
Se9 0.00035 -0.00106 0.00049
Se10 -0.00011 -0.00023 -0.00052
Se11 0.00021 -0.00197 0.00101
Se12 0.00025 -0.00204 -0.00117
Se13 -0.00051 -0.00027 -0.00024
Se14 -0.00056 -0.00019 0.00018
Se15 -0.00026 -0.00026 -0.00011
Se16 0.00045 -0.00008 -0.00015
Se17 -0.00117 0.00021 -0.00017
Se18 -0.00001 0.00014 0.00034
Se19 0.00017 0.00068 -0.00149
Se20 -0.00036 -0.00126 0.00006
Se21 0.00095 -0.00162 -0.00005
Se22 -0.00014 -0.00016 0.00000
Se23 0.00039 -0.00053 0.00046
Se24 0.00022 0.00080 0.00001
Se25 -0.00068 -0.00018 0.00044
Se26 -0.00067 -0.00028 -0.00037
Se27 -0.00028 -0.00036 0.00069
Se28 0.00005 -0.00152 -0.00059
Se29 0.00027 -0.00025 0.00002
Se30 0.00026 -0.00026 0.00000
Se31 0.00035 -0.00073 0.00020
Se32 0.00042 -0.00076 -0.00018
Se33 0.00033 -0.00017 0.00010
Se34 -0.00050 -0.00003 0.00019
Se35 0.00012 0.00003 -0.00058
Se36 0.00000 0.00010 0.00062
Y1 -0.00068 0.00016 0.00048
Y2 -0.00006 0.00030 0.00020
Y3 -0.00050 0.00030 -0.00062
Y4 -0.00121 0.00120 -0.00004
La1 0.00009 0.00051 0.00157
La2 0.00571 0.00694 -0.00651
La3 0.00045 0.00102 -0.00176
La4 0.00091 0.00065 -0.00008

Li1 moved by -0.00724 -0.01314 0.00000; energy -294489.617366
Li1 0.01801 0.03981 0.00964
Li2 0.00433 0.00575 0.00150
Li3 -0.00015 -0.00009 -0.00021
Li4 -0.00007 0.00487 -0.00104
Cl1 0.00220 -0.02002 -0.01349
Cl2 0.00177 -0.01010 0.00484
Cl3 0.00030 -0.00051 -0.00006
Cl4 -0.01877 -0.00603 -0.00762
Ge1 -0.00194 -0.00006 -0.00048
Ge2 -0.00203 -0.00055 -0.00010
Ge3 -0.00065 0.00153 0.00108
Ge4 -0.00148 0.00259 -0.00072
Ge5 -0.00068 0.00002 0.00030
Ge6 0.00144 0.00184 -0.00064
Ge7 0.00001 0.00042 0.00038
Ge8 0.00002 0.00066 0.00023
Ge9 -0.00032 -0.00037 -0.00038
Ge10 -0.00018 -0.00058 0.00018
Ge11 0.00210 0.00200 0.00062
Ge12 -0.00057 -0.00004 -0.00035
Se1 -0.00002 0.00016 0.00143
Se2 -0.00120 -0.00064 -0.00006
Se3 0.00041 -0.00058 -0.00003
Se4 -0.00032 -0.00018 0.00003
Se5 0.00033 -0.00006 -0.00054
Se6 0.00021 -0.00349 0.00000
Se7 0.00134 0.00035 0.00022
Se8 0.00133 0.00015 -0.00018
Se9 0.00084 0.00103 -0.00026
Se10 -0.00004 -0.00011 -0.00060
Se11 -0.00038 -0.00163 0.00103
Se12 -0.00043 -0.00155 -0.00088
Se13 -0.00079 0.00040 0.00007
Se14 -0.00074 0.00033 -0.00001
Se15 -0.00028 0.00000 -0.00025
Se16 0.00042 -0.00006 -0.00022
Se17 0.00148 -0.00042 -0.00044
Se18 0.00034 -0.00035 0.00027
Se19 0.00017 0.00044 -0.00165
Se20 -0.00034 -0.00108 -0.00006
Se21 0.00106 -0.00210 0.00004
Se22 -0.00039 -0.00023 0.00001
Se23 0.00047 -0.00017 0.00050
Se24 0.00030 0.00069 -0.00001
Se25 -0.00070 -0.00014 0.00038
Se26 -0.00071 -0.00003 -0.00045
Se27 0.00013 0.00002 0.00042
Se28 0.00115 0.00149 0.00036
Se29 0.00024 -0.00021 0.00001
Se30 0.00026 -0.00019 -0.00003
Se31 0.00036 -0.00065 0.00018
Se32 0.00028 -0.00062 -0.00020
Se33 0.00054 0.00003 0.00027
Se34 -0.00004 -0.00023 0.00018
Se35 0.00017 -0.00004 -0.00061
Se36 0.00029 -0.00011 0.00058
Y1 -0.00076 -0.00028 0.00070
Y2 -0.00026 -0.00095 -0.00020
Y3 -0.00094 -0.00042 -0.00056
Y4 -0.00116 0.00100 0.00004
La1 0.00035 0.00011 0.00166
La2 -0.00712 -0.01111 0.00659
La3 -0.00001 -0.00039 -0.00148
La4 0.00083 0.00066 0.00007

Li1 moved by 0.00000 0.00000 0.01500; energy -294489.617395
Li1 -0.00279 -0.00922 -0.04057
Li2 -0.00035 0.00211 -0.00098
Li3 -0.00012 -0.00008 -0.00038
Li4 -0.00083 0.00018 0.00738
Cl1 -0.00369 0.01641 0.01867
Cl2 0.00610 -0.00622 0.01095
Cl3 0.00168 0.00196 0.00091
Cl4 0.00705 0.00159 0.00654
Ge1 -0.00175 0.00033 0.00039
Ge2 -0.00142 0.00061 -0.00134
Ge3 0.00018 0.00081 0.00025
Ge4 -0.00077 0.00123 -0.00108
Ge5 -0.00078 -0.00001 0.00076
Ge6 0.00055 0.00279 -0.00047
Ge7 0.00023 0.00098 0.00027
Ge8 0.00000 0.00088 0.00074
Ge9 -0.00055 -0.00062 0.00010
Ge10 -0.00003 -0.00069 0.00058
Ge11 0.00073 0.00202 -0.00026
Ge12 -0.00057 -0.00040 -0.00008
Se1 0.00036 0.00053 0.00181
Se2 0.00040 0.00055 0.00043
Se3 0.00041 -0.00050 -0.00032
Se4 -0.00020 -0.00029 -0.00033
Se5 0.00028 -0.00043 -0.00025
Se6 -0.00021 -0.00306 0.00069
Se7 0.00109 -0.00041 0.00037
Se8 0.00103 -0.00024 -0.00001
Se9 0.00074 0.00007 0.00006
Se10 -0.00009 -0.00017 -0.00081
Se11 0.00028 -0.00163 0.00144
Se12 0.00030 -0.00200 -0.00123
Se13 -0.00077 0.00000 0.00026
Se14 -0.00071 -0.00024 0.00008
Se15 -0.00051 -0.00023 -0.00005
Se16 0.00045 -0.00009 -0.00043
Se17 0.00068 -0.00013 -0.00016
Se18 -0.00013 -0.00003 0.00038
Se19 -0.00003 0.00053 -0.00181
Se20 -0.00040 -0.00121 -0.00033
Se21 0.00128 -0.00204 0.00039
Se22 -0.00024 -0.00004 0.00025
Se23 0.00055 -0.00029 0.00016
Se24 0.00033 0.00075 -0.00036
Se25 -0.00070 -0.00015 0.00022
Se26 -0.00078 -0.00015 -0.00048
Se27 0.00001 -0.00023 0.00044
Se28 0.00045 0.00016 0.00032
Se29 0.00027 -0.00022 -0.00022
Se30 0.00014 -0.00008 -0.00008
Se31 0.00036 -0.00070 -0.00006
Se32 0.00031 -0.00054 -0.00022
Se33 0.00069 -0.00017 0.00013
Se34 -0.00003 -0.00036 0.00038
Se35 0.00015 -0.00001 -0.00079
Se36 0.00039 0.00009 0.00052
Y1 -0.00072 0.00006 0.00124
Y2 -0.00007 0.00005 -0.00085
Y3 -0.00084 0.00014 -0.00103
Y4 -0.00122 0.00117 0.00066
La1 0.00013 0.00024 0.00223
La2 -0.00720 -0.00410 -0.00375
La3 0.00004 0.00011 -0.00194
La4 0.00084 0.00060 0.00066

Li1 moved by 0.00000 0.00000 -0.01500; energy -294489.617385
Li1 0.00218 0.00970 0.04043
Li2 0.00571 0.00336 0.00096
Li3 0.00004 0.00010 0.00038
Li4 0.00022 0.00071 -0.00824
Cl1 0.00344 -0.01658 -0.01810
Cl2 -0.00617 0.00621 -0.01058
Cl3 -0.00142 0.00020 0.00098
Cl4 -0.00673 0.00058 -0.00830
Ge1 -0.00094 0.00069 0.00003
Ge2 -0.00128 0.00042 0.00092
Ge3 -0.00107 0.00097 0.00103
Ge4 -0.00012 0.00056 -0.00020
Ge5 -0.00074 0.00002 -0.00026
Ge6 0.00148 0.00173 -0.00108
Ge7 -0.00018 0.00076 -0.00071
Ge8 0.00006 0.00086 -0.00031
Ge9 0.00037 -0.00078 -0.00032
Ge10 -0.00016 -0.00070 -0.00037
Ge11 0.00129 0.00249 0.00181
Ge12 -0.00095 0.00042 -0.00043
Se1 -0.00002 0.00058 0.00133
Se2 -0.00148 -0.00052 -0.00043
Se3 0.00046 -0.00065 0.00032
Se4 -0.00032 -0.00010 0.00032
Se5 0.00059 -0.00026 -0.00071
Se6 -0.00014 -0.00305 -0.00069
Se7 0.00043 -0.00023 -0.00062
Se8 0.00049 -0.00040 0.00026
Se9 0.00045 -0.00010 0.00018
Se10 -0.00007 -0.00017 -0.00031
Se11 -0.00045 -0.00196 0.00061
Se12 -0.00048 -0.00159 -0.00082
Se13 -0.00053 0.00012 -0.00043
Se14 -0.00059 0.00038 0.00010
Se15 -0.00002 -0.00003 -0.00032
Se16 0.00041 -0.00006 0.00006
Se17 -0.00035 -0.00009 -0.00045
Se18 0.00046 -0.00018 0.00023
Se19 0.00036 0.00058 -0.00132
Se20 -0.00030 -0.00113 0.00034
Se21 0.00073 -0.00168 -0.00040
Se22 -0.00028 -0.00035 -0.00024
Se23 0.00031 -0.00041 0.00081
Se24 0.00019 0.00075 0.00036
Se25 -0.00069 -0.00016 0.00061
Se26 -0.00060 -0.00016 -0.00034
Se27 -0.00017 -0.00011 0.00067
Se28 0.00074 -0.00019 -0.00055
Se29 0.00024 -0.00023 0.00026
Se30 0.00038 -0.00038 0.00004
Se31 0.00035 -0.00068 0.00045
Se32 0.00039 -0.00084 -0.00017
Se33 0.00018 0.00003 0.00024
Se34 -0.00051 0.00010 -0.00002
Se35 0.00014 -0.00001 -0.00041
Se36 -0.00010 -0.00011 0.00068
Y1 -0.00072 -0.00018 -0.00007
Y2 -0.00025 -0.00070 0.00085
Y3 -0.00060 -0.00025 -0.00014
Y4 -0.00115 0.00102 -0.00066
La1 0.00031 0.00038 0.00100
La2 0.00586 0.00003 0.00370
La3 0.00039 0.00051 -0.00129
La4 0.00089 0.00072 -0.00066

Li2 moved by 0.00936 -0.00001 0.01172; energy -294489.617544
Li1 -0.00104 -0.00166 -0.00211
Li2 -0.02210 0.00093 -0.01007
Li3 0.00103 -0.00049 -0.00127
Li4 0.00359 -0.00151 0.00059
Cl1 0.01534 0.00454 0.00279
Cl2 -0.00025 0.00158 0.00115
Cl3 0.00149 0.00500 0.00551
Cl4 0.00221 0.00015 0.00391
Ge1 -0.00167 0.00018 0.00042
Ge2 -0.00126 0.00116 -0.00103
Ge3 0.00060 -0.00043 -0.00173
Ge4 0.00027 0.00097 0.00027
Ge5 -0.00096 0.00021 0.00081
Ge6 0.00097 0.00488 -0.00104
Ge7 0.00029 0.00118 -0.00009
Ge8 -0.00012 0.00085 0.00065
Ge9 -0.00015 -0.00076 0.00034
Ge10 0.00020 -0.00075 0.00059
Ge11 -0.00269 -0.00324 -0.00055
Ge12 -0.00118 -0.00009 0.00079
Se1 0.00014 0.00059 0.00150
Se2 0.00054 0.00066 0.00052
Se3 0.00052 -0.00059 -0.00053
Se4 -0.00022 -0.00054 -0.00041
Se5 0.00024 -0.00050 -0.00036
Se6 -0.00091 -0.00260 0.00131
Se7 0.00125 -0.00034 0.00043
Se8 0.00123 -0.00018 0.00007
Se9 0.00067 0.00019 0.00002
Se10 -0.00009 -0.00022 -0.00087
Se11 0.00413 -0.00165 0.00607
Se12 0.00015 -0.00206 -0.00061
Se13 -0.00012 0.00069 0.00002
Se14 -0.00052 -0.00065 0.00034
Se15 -0.00082 -0.00060 0.00057
Se16 0.00050 -0.00004 -0.00038
Se17 -0.00040 -0.00047 -0.00030
Se18 0.00005 0.00052 0.00069
Se19 -0.00025 0.00058 -0.00137
Se20 -0.00038 -0.00124 -0.00035
Se21 0.00138 -0.00156 0.00141
Se22 0.00007 0.00140 -0.00146
Se23 0.00062 -0.00035 0.00030
Se24 0.00022 0.00077 -0.00038
Se25 -0.00062 -0.00013 0.00026
Se26 -0.00069 -0.00017 -0.00049
Se27 -0.00027 0.00001 0.00031
Se28 -0.00017 0.00052 0.00056
Se29 0.00023 -0.00034 -0.00026
Se30 0.00021 -0.00014 -0.00071
Se31 0.00036 -0.00076 -0.00005
Se32 0.00050 -0.00060 -0.00042
Se33 0.00045 -0.00013 0.00004
Se34 -0.00057 -0.00056 -0.00006
Se35 0.00015 0.00006 -0.00084
Se36 0.00010 -0.00018 0.00031
Y1 -0.00105 0.00033 0.00090
Y2 -0.00027 0.00106 -0.00106
Y3 -0.00103 -0.00002 -0.00048
Y4 -0.00126 0.00114 0.00068
La1 -0.00026 0.00009 0.00250
La2 -0.00205 -0.00521 -0.00796
La3 0.00259 -0.00007 -0.00026
La4 0.00108 0.00056 0.00087

Li2 moved by -0.00936 0.00001 -0.01172; energy -294489.617494
Li1 0.00042 0.00255 0.00318
Li2 0.02694 0.00431 0.01044
Li3 -0.00111 0.00051 0.00127
Li4 -0.00413 0.00237 -0.00166
Cl1 -0.01468 -0.00540 -0.00290
Cl2 0.00001 -0.00109 -0.00114
Cl3 -0.00114 -0.00299 -0.00341
Cl4 -0.00193 0.00192 -0.00588
Ge1 -0.00102 0.00084 0.00001
Ge2 -0.00143 -0.00013 0.00061
Ge3 -0.00150 0.00223 0.00302
Ge4 -0.00116 0.00081 -0.00155
Ge5 -0.00056 -0.00020 -0.00031
Ge6 0.00104 -0.00039 -0.00051
Ge7 -0.00023 0.00056 -0.00035
Ge8 0.00018 0.00089 -0.00021
Ge9 -0.00005 -0.00063 -0.00056
Ge10 -0.00039 -0.00064 -0.00036
Ge11 0.00475 0.00777 0.00212
Ge12 -0.00034 0.00011 -0.00130
Se1 0.00020 0.00053 0.00164
Se2 -0.00162 -0.00062 -0.00051
Se3 0.00035 -0.00056 0.00053
Se4 -0.00030 0.00015 0.00041
Se5 0.00062 -0.00020 -0.00060
Se6 0.00056 -0.00351 -0.00133
Se7 0.00026 -0.00029 -0.00068
Se8 0.00028 -0.00045 0.00018
Se9 0.00052 -0.00022 0.00021
Se10 -0.00007 -0.00012 -0.00025
Se11 -0.00460 -0.00167 -0.00435
Se12 -0.00030 -0.00154 -0.00148
Se13 -0.00118 -0.00057 -0.00019
Se14 -0.00078 0.00078 -0.00017
Se15 0.00029 0.00035 -0.00094
Se16 0.00037 -0.00011 0.00001
Se17 0.00074 0.00026 -0.00031
Se18 0.00028 -0.00074 -0.00008
Se19 0.00059 0.00054 -0.00177
Se20 -0.00032 -0.00110 0.00035
Se21 0.00063 -0.00217 -0.00142
Se22 -0.00059 -0.00180 0.00149
Se23 0.00024 -0.00034 0.00067
Se24 0.00030 0.00072 0.00038
Se25 -0.00076 -0.00018 0.00056
Se26 -0.00069 -0.00014 -0.00033
Se27 0.00011 -0.00034 0.00080
Se28 0.00136 -0.00055 -0.00079
Se29 0.00029 -0.00011 0.00029
Se30 0.00030 -0.00031 0.00068
Se31 0.00035 -0.00062 0.00043
Se32 0.00020 -0.00078 0.00004
Se33 0.00042 -0.00002 0.00033
Se34 0.00003 0.00030 0.00042
Se35 0.00014 -0.00008 -0.00036
Se36 0.00019 0.00017 0.00089
Y1 -0.00039 -0.00044 0.00028
Y2 -0.00005 -0.00172 0.00106
Y3 -0.00041 -0.00010 -0.00070
Y4 -0.00111 0.00106 -0.00068
La1 0.00070 0.00053 0.00073
La2 0.00070 0.00115 0.00793
La3 -0.00217 0.00069 -0.00297
La4 0.00065 0.00075 -0.00087

Li2 moved by 0.00724 0.01314 0.00000; energy -294489.617549
Li1 -0.00130 -0.00292 -0.00147
Li2 -0.01926 -0.01566 0.00001
Li3 -0.00035 -0.00089 0.00000
Li4 -0.00130 -0.00292 0.00147
Cl1 0.01855 0.00858 -0.00001
Cl2 0.00105 0.00149 0.00000
Cl3 0.00228 0.00232 0.00045
Cl4 0.00228 0.00232 -0.00045
Ge1 -0.00146 0.00108 0.00065
Ge2 -0.00146 0.00108 -0.00064
Ge3 0.00122 -0.00053 -0.00254
Ge4 0.00122 -0.00053 0.00254
Ge5 -0.00071 0.00005 0.00036
Ge6 0.00024 0.00502 0.00073
Ge7 -0.00022 0.00106 -0.00028
Ge8 -0.00022 0.00106 0.00028
Ge9 0.00039 -0.00094 0.00022
Ge10 0.00039 -0.00094 -0.00022
Ge11 0.00024 0.00502 -0.00074
Ge12 -0.00071 0.00005 -0.00036
Se1 0.00003 0.00076 0.00129
Se2 0.00048 0.00060 0.00000
Se3 0.00042 -0.00060 0.00000
Se4 -0.00029 -0.00024 -0.00011
Se5 0.00067 -0.00054 -0.00054
Se6 -0.00082 -0.00091 0.00000
Se7 0.00050 -0.00085 -0.00022
Se8 0.00050 -0.00085 0.00022
Se9 0.00070 -0.00097 0.00042
Se10 -0.00001 -0.00037 -0.00069
Se11 0.00202 -0.00223 0.00195
Se12 0.00202 -0.00223 -0.00195
Se13 -0.00083 -0.00080 -0.00001
Se14 -0.00083 -0.00080 0.00002
Se15 -0.00109 -0.00112 0.00073
Se16 0.00041 -0.00020 -0.00011
Se17 -0.00001 0.00083 -0.00075
Se18 -0.00001 0.00083 0.00075
Se19 0.00003 0.00076 -0.00129
Se20 -0.00028 -0.00122 0.00000
Se21 0.00108 -0.00221 0.00000
Se22 -0.00029 -0.00024 0.00011
Se23 0.00067 -0.00054 0.00054
Se24 0.00007 0.00082 0.00000
Se25 -0.00068 -0.00020 0.00042
Se26 -0.00068 -0.00020 -0.00042
Se27 -0.00001 -0.00037 0.00069
Se28 0.00070 -0.00097 -0.00042
Se29 0.00026 -0.00032 -0.00022
Se30 0.00026 -0.00032 0.00022
Se31 0.00030 -0.00079 0.00012
Se32 0.00030 -0.00079 -0.00012
Se33 0.00041 -0.00020 0.00011
Se34 -0.00109 -0.00112 -0.00073
Se35 0.00014 0.00026 -0.00061
Se36 0.00014 0.00026 0.00061
Y1 -0.00073 0.00074 0.00058
Y2 0.00040 0.00226 0.00000
Y3 -0.00073 0.00074 -0.00058
Y4 -0.00114 0.00136 0.00000
La1 -0.00093 0.00054 0.00215
La2 -0.00263 0.00651 0.00000
La3 -0.00093 0.00054 -0.00215
La4 0.00062 0.00056 0.00000

Li2 moved by -0.00724 -0.01314 0.00000; energy -294489.617440
Li1 0.00067 0.00381 0.00255
Li2 0.02351 0.02129 -0.00001
Li3 0.00029 0.00091 0.00000
Li4 0.00067 0.00381 -0.00255
Cl1 -0.01744 -0.00950 0.00001
Cl2 -0.00129 -0.00099 0.00000
Cl3 -0.00200 -0.00027 0.00150
Cl4 -0.00200 -0.00027 -0.00150
Ge1 -0.00123 -0.00005 -0.00022
Ge2 -0.00123 -0.00005 0.00022
Ge3 -0.00212 0.00233 0.00387
Ge4 -0.00212 0.00233 -0.00387
Ge5 -0.00082 -0.00003 0.00014
Ge6 0.00174 -0.00052 -0.00226
Ge7 0.00028 0.00068 -0.00016
Ge8 0.00028 0.00068 0.00016
Ge9 -0.00059 -0.00045 -0.00044
Ge10 -0.00059 -0.00045 0.00044
Ge11 0.00174 -0.00052 0.00226
Ge12 -0.00082 -0.00003 -0.00014
Se1 0.00031 0.00036 0.00185
Se2 -0.00157 -0.00056 0.00000
Se3 0.00045 -0.00055 0.00000
Se4 -0.00023 -0.00014 0.00011
Se5 0.00019 -0.00016 -0.00042
Se6 0.00040 -0.00528 0.00000
Se7 0.00101 0.00021 -0.00003
Se8 0.00101 0.00021 0.00003
Se9 0.00049 0.00094 -0.00019
Se10 -0.00015 0.00003 -0.00042
Se11 -0.00216 -0.00136 0.00012
Se12 -0.00216 -0.00136 -0.00012
Se13 -0.00046 0.00094 -0.00015
Se14 -0.00046 0.00094 0.00015
Se15 0.00056 0.00087 -0.00110
Se16 0.00046 0.00005 -0.00026
Se17 0.00035 -0.00106 0.00014
Se18 0.00035 -0.00106 -0.00014
Se19 0.00031 0.00036 -0.00185
Se20 -0.00042 -0.00112 0.00000
Se21 0.00094 -0.00151 0.00000
Se22 -0.00023 -0.00014 -0.00011
Se23 0.00019 -0.00016 0.00042
Se24 0.00044 0.00067 0.00000
Se25 -0.00071 -0.00011 0.00040
Se26 -0.00071 -0.00011 -0.00040
Se27 -0.00015 0.00003 0.00042
Se28 0.00049 0.00094 0.00019
Se29 0.00026 -0.00014 0.00026
Se30 0.00026 -0.00014 -0.00026
Se31 0.00041 -0.00059 0.00026
Se32 0.00041 -0.00059 -0.00026
Se33 0.00046 0.00005 0.00026
Se34 0.00056 0.00087 0.00110
Se35 0.00016 -0.00028 -0.00058
Se36 0.00016 -0.00028 0.00058
Y1 -0.00070 -0.00086 0.00060
Y2 -0.00072 -0.00292 0.00000
Y3 -0.00070 -0.00086 -0.00060
Y4 -0.00122 0.00084 0.00000
La1 0.00138 0.00009 0.00107
La2 0.00134 -0.01065 0.00000
La3 0.00138 0.00009 -0.00108
La4 0.00111 0.00076 0.00000

Li3 moved by 0.00936 -0.00001 0.01172; energy -294489.617459
Li1 0.00009 0.00049 0.00019
Li2 0.00376 0.00191 -0.00128
Li3 -0.01479 -0.00312 -0.02816
Li4 -0.00029 0.00033 -0.00078
Cl1 -0.00041 -0.00042 0.00050
Cl2 -0.00015 0.00021 0.00028
Cl3 0.00013 0.00168 0.00141
Cl4 0.00006 0.00103 -0.00061
Ge1 -0.00212 -0.00051 -0.00082
Ge2 0.00017 0.00034 -0.00013
Ge3 -0.00055 -0.00104 0.00108
Ge4 -0.00544 0.00847 -0.00139
Ge5 -0.00037 0.00023 0.00148
Ge6 0.00340 0.01052 -0.00243
Ge7 -0.00004 0.00096 0.00033
Ge8 -0.00029 0.00057 0.00061
Ge9 -0.00027 -0.00026 0.00086
Ge10 0.00016 -0.00057 0.00056
Ge11 0.00179 0.00039 -0.00065
Ge12 -0.00052 -0.00030 0.00023
Se1 0.00075 -0.00020 0.00081
Se2 -0.00078 0.00038 0.00085
Se3 0.00035 -0.00054 -0.00056
Se4 -0.00034 -0.00148 -0.00114
Se5 0.00049 -0.00057 -0.00065
Se6 0.00113 -0.00273 0.00198
Se7 0.00045 0.00001 0.00012
Se8 0.00061 -0.00048 0.00059
Se9 0.00171 -0.00080 0.00060
Se10 0.00013 -0.00033 -0.00091
Se11 0.00058 -0.00085 0.00311
Se12 0.00738 -0.00636 0.00812
Se13 -0.00039 0.00048 0.00028
Se14 -0.00184 -0.00178 0.00036
Se15 -0.00040 0.00003 -0.00006
Se16 0.00041 -0.00016 -0.00038
Se17 0.00927 -0.00029 0.00616
Se18 0.00163 0.00079 0.00085
Se19 0.00019 0.00060 -0.00173
Se20 -0.00024 -0.00114 -0.00055
Se21 0.00066 -0.00267 0.00170
Se22 -0.00025 0.00000 -0.00002
Se23 0.00070 -0.00018 0.00051
Se24 0.00019 0.00069 -0.00055
Se25 -0.00072 -0.00015 0.00024
Se26 -0.00073 -0.00011 -0.00060
Se27 -0.00009 -0.00009 0.00010
Se28 -0.00047 0.00197 -0.00011
Se29 0.00045 -0.00033 -0.00102
Se30 0.00057 -0.00022 -0.00023
Se31 0.00020 -0.00084 -0.00017
Se32 0.00031 -0.00074 -0.00042
Se33 0.00046 -0.00024 -0.00009
Se34 0.00055 -0.00195 0.00058
Se35 0.00026 0.00025 -0.00082
Se36 0.00032 0.00012 -0.00036
Y1 -0.00042 0.00045 0.00119
Y2 -0.00009 -0.00024 -0.00194
Y3 -0.00081 0.00037 -0.00004
Y4 -0.00107 0.00128 0.00087
La1 -0.00337 0.00167 0.00748
La2 -0.00062 -0.00256 -0.00173
La3 -0.00166 -0.00245 0.00522
La4 0.00024 0.00048 0.00110

Li3 moved by -0.00936 0.00001 -0.01172; energy -294489.617460
Li1 -0.00069 0.00039 0.00088
Li2 0.00161 0.00355 0.00126
Li3 0.01463 0.00333 0.02813
Li4 -0.00032 0.00056 -0.00029
Cl1 0.00039 -0.00064 -0.00050
Cl2 -0.00009 0.00028 -0.00028
Cl3 0.00013 0.00048 0.00048
Cl4 0.00020 0.00112 -0.00128
Ge1 -0.00056 0.00154 0.00125
Ge2 -0.00287 0.00069 -0.00031
Ge3 -0.00035 0.00284 0.00019
Ge4 0.00458 -0.00669 0.00012
Ge5 -0.00114 -0.00022 -0.00096
Ge6 -0.00136 -0.00599 0.00090
Ge7 0.00010 0.00078 -0.00077
Ge8 0.00035 0.00117 -0.00017
Ge9 0.00007 -0.00113 -0.00108
Ge10 -0.00035 -0.00081 -0.00035
Ge11 0.00022 0.00410 0.00219
Ge12 -0.00099 0.00032 -0.00073
Se1 -0.00042 0.00132 0.00234
Se2 -0.00030 -0.00035 -0.00085
Se3 0.00052 -0.00061 0.00055
Se4 -0.00019 0.00108 0.00111
Se5 0.00037 -0.00013 -0.00032
Se6 -0.00148 -0.00338 -0.00197
Se7 0.00107 -0.00064 -0.00037
Se8 0.00090 -0.00016 -0.00034
Se9 -0.00052 0.00078 -0.00037
Se10 -0.00028 -0.00001 -0.00020
Se11 -0.00085 -0.00275 -0.00095
Se12 -0.00683 0.00283 -0.00949
Se13 -0.00091 -0.00034 -0.00045
Se14 0.00054 0.00191 -0.00019
Se15 -0.00013 -0.00029 -0.00031
Se16 0.00046 0.00002 0.00002
Se17 -0.00957 -0.00024 -0.00740
Se18 -0.00120 -0.00096 -0.00032
Se19 0.00015 0.00051 -0.00140
Se20 -0.00046 -0.00120 0.00055
Se21 0.00136 -0.00105 -0.00170
Se22 -0.00028 -0.00038 0.00003
Se23 0.00017 -0.00051 0.00046
Se24 0.00032 0.00080 0.00055
Se25 -0.00066 -0.00016 0.00058
Se26 -0.00065 -0.00020 -0.00022
Se27 -0.00006 -0.00025 0.00102
Se28 0.00167 -0.00202 -0.00012
Se29 0.00006 -0.00012 0.00106
Se30 -0.00006 -0.00024 0.00020
Se31 0.00051 -0.00054 0.00055
Se32 0.00040 -0.00064 0.00003
Se33 0.00041 0.00009 0.00046
Se34 -0.00109 0.00171 -0.00022
Se35 0.00004 -0.00026 -0.00038
Se36 -0.00003 -0.00013 0.00156
Y1 -0.00102 -0.00056 -0.00001
Y2 -0.00023 -0.00040 0.00194
Y3 -0.00062 -0.00049 -0.00115
Y4 -0.00129 0.00092 -0.00087
La1 0.00377 -0.00103 -0.00419
La2 -0.00073 -0.00152 0.00173
La3 0.00210 0.00311 -0.00857
La4 0.00149 0.00084 -0.00110

Li3 moved by 0.00724 0.01314 0.00000; energy -294489.617570
Li1 -0.00001 0.00044 0.00042
Li2 0.00280 0.00159 0.00000
Li3 -0.01583 -0.00994 0.00000
Li4 -0.00001 0.00044 -0.00042
Cl1 -0.00041 -0.00034 0.00000
Cl2 -0.00026 0.00002 0.00000
Cl3 0.00033 0.00121 0.00104
Cl4 0.00033 0.00121 -0.00104
Ge1 -0.00342 -0.00017 0.00032
Ge2 -0.00342 -0.00017 -0.00031
Ge3 -0.00004 0.00572 -0.00317
Ge4 -0.00004 0.00572 0.00317
Ge5 -0.00039 -0.00008 0.00066
Ge6 0.00390 0.00549 0.00066
Ge7 -0.00046 0.00088 -0.00022
Ge8 -0.00046 0.00088 0.00022
Ge9 0.00032 -0.00050 0.00030
Ge10 0.00032 -0.00050 -0.00030
Ge11 0.00390 0.00549 -0.00066
Ge12 -0.00039 -0.00008 -0.00066
Se1 0.00004 0.00023 0.00092
Se2 0.00003 0.00031 0.00000
Se3 0.00034 -0.00052 0.00000
Se4 -0.00038 -0.00040 -0.00057
Se5 0.00101 -0.00048 -0.00048
Se6 0.00000 -0.00587 0.00000
Se7 0.00156 -0.00067 -0.00004
Se8 0.00156 -0.00067 0.00004
Se9 0.00234 -0.00076 -0.00029
Se10 0.00004 -0.00013 -0.00066
Se11 0.00153 -0.00207 0.00017
Se12 0.00153 -0.00207 -0.00017
Se13 -0.00110 -0.00059 0.00001
Se14 -0.00110 -0.00059 0.00000
Se15 -0.00024 -0.00117 0.00022
Se16 0.00041 -0.00028 -0.00012
Se17 0.00590 0.00303 0.00297
Se18 0.00590 0.00303 -0.00297
Se19 0.00004 0.00023 -0.00092
Se20 -0.00015 -0.00118 0.00000
Se21 0.00009 -0.00293 0.00000
Se22 -0.00038 -0.00040 0.00057
Se23 0.00101 -0.00048 0.00048
Se24 0.00003 0.00073 0.00000
Se25 -0.00068 -0.00012 0.00042
Se26 -0.00068 -0.00012 -0.00042
Se27 0.00004 -0.00013 0.00066
Se28 0.00234 -0.00076 0.00028
Se29 0.00052 -0.00032 -0.00051
Se30 0.00052 -0.00032 0.00051
Se31 0.00018 -0.00083 0.00011
Se32 0.00018 -0.00083 -0.00011
Se33 0.00041 -0.00028 0.00012
Se34 -0.00024 -0.00117 -0.00022
Se35 0.00036 0.00035 -0.00007
Se36 0.00036 0.00035 0.00007
Y1 -0.00078 0.00070 0.00063
Y2 0.00083 0.00173 0.00000
Y3 -0.00078 0.00070 -0.00063
Y4 -0.00108 0.00146 0.00000
La1 -0.00312 -0.00173 0.00381
La2 -0.00214 -0.00072 0.00000
La3 -0.00312 -0.00173 -0.00381
La4 0.00008 0.00018 0.00000

Li3 moved by -0.00724 -0.01314 0.00000; energy -294489.617569
Li1 -0.00059 0.00045 0.00065
Li2 0.00255 0.00388 0.00000
Li3 0.01598 0.01022 0.00000
Li4 -0.00059 0.00045 -0.00065
Cl1 0.00040 -0.00071 0.00000
Cl2 0.00001 0.00047 0.00000
Cl3 -0.00007 0.00095 0.00085
Cl4 -0.00007 0.00095 -0.00085
Ge1 0.00072 0.00119 0.00010
Ge2 0.00072 0.00119 -0.00010
Ge3 -0.00088 -0.00395 0.00453
Ge4 -0.00089 -0.00395 -0.00452
Ge5 -0.00113 0.00009 -0.00015
Ge6 -0.00186 -0.00103 -0.00216
Ge7 0.00052 0.00087 -0.00022
Ge8 0.00052 0.00087 0.00022
Ge9 -0.00051 -0.00089 -0.00052
Ge10 -0.00051 -0.00089 0.00052
Ge11 -0.00185 -0.00103 0.00216
Ge12 -0.00113 0.00009 0.00015
Se1 0.00031 0.00089 0.00223
Se2 -0.00111 -0.00027 0.00000
Se3 0.00053 -0.00063 0.00000
Se4 -0.00015 0.00002 0.00056
Se5 -0.00015 -0.00021 -0.00048
Se6 -0.00034 -0.00026 0.00000
Se7 -0.00003 0.00004 -0.00021
Se8 -0.00003 0.00004 0.00021
Se9 -0.00113 0.00073 0.00051
Se10 -0.00019 -0.00021 -0.00045
Se11 -0.00164 -0.00150 0.00182
Se12 -0.00164 -0.00150 -0.00182
Se13 -0.00019 0.00074 -0.00017
Se14 -0.00019 0.00074 0.00017
Se15 -0.00030 0.00090 -0.00059
Se16 0.00046 0.00014 -0.00025
Se17 -0.00577 -0.00333 -0.00380
Se18 -0.00577 -0.00333 0.00380
Se19 0.00031 0.00089 -0.00223
Se20 -0.00055 -0.00115 0.00000
Se21 0.00190 -0.00079 0.00000
Se22 -0.00015 0.00002 -0.00056
Se23 -0.00015 -0.00021 0.00048
Se24 0.00049 0.00076 0.00000
Se25 -0.00071 -0.00019 0.00040
Se26 -0.00071 -0.00019 -0.00040
Se27 -0.00019 -0.00021 0.00045
Se28 -0.00113 0.00073 -0.00051
Se29 -0.00001 -0.00013 0.00054
Se30 -0.00001 -0.00013 -0.00054
Se31 0.00053 -0.00054 0.00028
Se32 0.00053 -0.00054 -0.00028
Se33 0.00046 0.00014 0.00025
Se34 -0.00030 0.00090 0.00059
Se35 -0.00007 -0.00036 -0.00113
Se36 -0.00007 -0.00036 0.00113
Y1 -0.00066 -0.00082 0.00055
Y2 -0.00114 -0.00239 0.00000
Y3 -0.00066 -0.00082 -0.00055
Y4 -0.00129 0.00074 0.00000
La1 0.00356 0.00234 -0.00060
La2 0.00081 -0.00336 0.00000
La3 0.00356 0.00234 0.00059
La4 0.00165 0.00113 0.00000

Cl1 moved by 0.00936 -0.00001 0.01172; energy -294489.617341
Li1 0.00020 0.01071 0.01263
Li2 0.01732 0.00715 0.00292
Li3 -0.00044 -0.00006 0.00050
Li4 0.00589 -0.01746 0.01638
Cl1 -0.03026 -0.00565 -0.03596
Cl2 -0.00165 -0.00327 -0.00179
Cl3 -0.00224 -0.00103 -0.00062
Cl4 0.00478 0.01183 0.00151
Ge1 -0.00112 0.00058 -0.00006
Ge2 -0.00059 0.00015 0.00143
Ge3 -0.00115 0.00163 0.00114
Ge4 -0.00036 0.00095 -0.00045
Ge5 -0.00056 -0.00009 0.00000
Ge6 0.00190 0.00258 -0.00020
Ge7 -0.00014 0.00050 -0.00043
Ge8 0.00004 0.00064 -0.00041
Ge9 0.00004 -0.00056 -0.00048
Ge10 -0.00023 -0.00061 -0.00020
Ge11 0.00034 0.00438 0.00090
Ge12 -0.00076 0.00022 -0.00065
Se1 -0.00007 0.00046 0.00148
Se2 0.00253 0.00404 -0.00187
Se3 0.00042 -0.00060 0.00030
Se4 -0.00042 -0.00022 0.00005
Se5 0.00060 -0.00011 -0.00078
Se6 0.00011 -0.00308 -0.00051
Se7 0.00041 0.00033 -0.00062
Se8 0.00056 -0.00019 0.00010
Se9 0.00101 0.00040 0.00019
Se10 0.00006 -0.00018 -0.00037
Se11 0.00186 -0.00302 0.00194
Se12 0.00035 -0.00209 -0.00155
Se13 -0.00038 -0.00349 0.00106
Se14 -0.00112 0.00188 0.00050
Se15 0.00000 -0.00010 -0.00040
Se16 0.00044 -0.00008 -0.00003
Se17 0.00034 -0.00001 -0.00034
Se18 0.00073 -0.00027 0.00026
Se19 0.00033 0.00047 -0.00144
Se20 -0.00032 -0.00105 0.00027
Se21 0.00087 -0.00206 -0.00063
Se22 -0.00017 -0.00050 0.00030
Se23 0.00025 -0.00032 0.00071
Se24 0.00026 0.00071 0.00028
Se25 -0.00073 -0.00013 0.00056
Se26 -0.00075 -0.00008 -0.00029
Se27 -0.00004 -0.00022 0.00072
Se28 0.00149 0.00042 -0.00070
Se29 0.00025 -0.00020 0.00010
Se30 0.00033 -0.00031 0.00022
Se31 0.00031 -0.00067 0.00034
Se32 0.00042 -0.00077 0.00001
Se33 0.00050 -0.00009 0.00039
Se34 -0.00035 -0.00030 0.00006
Se35 0.00020 0.00003 -0.00049
Se36 0.00015 -0.00001 0.00074
Y1 -0.00069 -0.00011 0.00019
Y2 0.00009 -0.00015 0.00166
Y3 -0.00044 0.00035 -0.00112
Y4 -0.00111 0.00112 -0.00055
La1 -0.00025 0.00035 0.00141
La2 0.00092 -0.00415 0.00423
La3 -0.00065 0.00072 -0.00201
La4 0.00070 0.00070 -0.00052

Cl1 moved by -0.00936 0.00001 -0.01172; energy -294489.617341
Li1 -0.00061 -0.01006 -0.01163
Li2 -0.01269 -0.00191 -0.00277
Li3 0.00036 0.00008 -0.00050
Li4 -0.00643 0.01740 -0.01684
Cl1 0.03079 0.00596 0.03551
Cl2 0.00139 0.00383 0.00178
Cl3 0.00254 0.00326 0.00246
Cl4 -0.00459 -0.00986 -0.00346
Ge1 -0.00157 0.00044 0.00050
Ge2 -0.00209 0.00089 -0.00185
Ge3 0.00026 0.00016 0.00014
Ge4 -0.00053 0.00084 -0.00083
Ge5 -0.00095 0.00011 0.00051
Ge6 0.00013 0.00195 -0.00135
Ge7 0.00020 0.00124 -0.00001
Ge8 0.00002 0.00110 0.00084
Ge9 -0.00023 -0.00082 0.00026
Ge10 0.00004 -0.00078 0.00042
Ge11 0.00167 0.00013 0.00065
Ge12 -0.00076 -0.00020 0.00014
Se1 0.00041 0.00066 0.00166
Se2 -0.00358 -0.00396 0.00181
Se3 0.00045 -0.00055 -0.00030
Se4 -0.00011 -0.00017 -0.00006
Se5 0.00027 -0.00058 -0.00019
Se6 -0.00046 -0.00302 0.00051
Se7 0.00110 -0.00096 0.00037
Se8 0.00096 -0.00044 0.00015
Se9 0.00018 -0.00043 0.00004
Se10 -0.00022 -0.00016 -0.00075
Se11 -0.00207 -0.00057 0.00010
Se12 -0.00051 -0.00151 -0.00051
Se13 -0.00091 0.00366 -0.00124
Se14 -0.00018 -0.00173 -0.00033
Se15 -0.00054 -0.00015 0.00004
Se16 0.00043 -0.00007 -0.00034
Se17 -0.00001 -0.00020 -0.00027
Se18 -0.00039 0.00006 0.00036
Se19 0.00001 0.00064 -0.00170
Se20 -0.00039 -0.00128 -0.00027
Se21 0.00114 -0.00166 0.00063
Se22 -0.00036 0.00010 -0.00028
Se23 0.00061 -0.00038 0.00025
Se24 0.00026 0.00078 -0.00028
Se25 -0.00065 -0.00018 0.00026
Se26 -0.00064 -0.00023 -0.00053
Se27 -0.00012 -0.00011 0.00040
Se28 -0.00028 -0.00044 0.00047
Se29 0.00026 -0.00025 -0.00006
Se30 0.00018 -0.00014 -0.00025
Se31 0.00040 -0.00070 0.00005
Se32 0.00029 -0.00061 -0.00039
Se33 0.00037 -0.00006 -0.00003
Se34 -0.00018 0.00005 0.00030
Se35 0.00009 -0.00005 -0.00071
Se36 0.00014 -0.00001 0.00046
Y1 -0.00075 -0.00001 0.00099
Y2 -0.00041 -0.00049 -0.00167
Y3 -0.00100 -0.00046 -0.00006
Y4 -0.00126 0.00108 0.00055
La1 0.00068 0.00027 0.00182
La2 -0.00229 0.00003 -0.00427
La3 0.00109 -0.00010 -0.00122
La4 0.00103 0.00061 0.00052

Cl1 moved by 0.00724 0.01314 0.00000; energy -294489.617034
Li1 -0.00208 0.01971 0.01294
Li2 0.02072 0.01137 -0.00001
Li3 -0.00019 0.00005 0.00000
Li4 -0.00209 0.01970 -0.01295
Cl1 -0.03180 -0.08214 0.00001
Cl2 -0.00188 0.00694 0.00000
Cl3 0.00525 0.00957 -0.00423
Cl4 0.00525 0.00958 0.00422
Ge1 -0.00058 -0.00001 -0.00148
Ge2 -0.00058 -0.00001 0.00148
Ge3 -0.00085 0.00122 0.00099
Ge4 -0.00085 0.00122 -0.00099
Ge5 -0.00057 0.00018 0.00022
Ge6 0.00229 0.00277 -0.00068
Ge7 -0.00006 0.00045 -0.00001
Ge8 -0.00006 0.00045 0.00001
Ge9 -0.00023 -0.00059 -0.00032
Ge10 -0.00023 -0.00059 0.00032
Ge11 0.00229 0.00277 0.00067
Ge12 -0.00057 0.00018 -0.00022
Se1 0.00002 0.00048 0.00156
Se2 0.00543 0.00826 0.00000
Se3 0.00041 -0.00063 0.00000
Se4 -0.00045 -0.00041 0.00005
Se5 0.00043 0.00000 -0.00080
Se6 0.00017 -0.00313 0.00000
Se7 0.00094 0.00046 -0.00011
Se8 0.00094 0.00046 0.00011
Se9 0.00203 0.00149 0.00048
Se10 0.00001 -0.00016 -0.00055
Se11 -0.00003 -0.00224 0.00126
Se12 -0.00003 -0.00224 -0.00126
Se13 -0.00104 0.00317 -0.00147
Se14 -0.00104 0.00317 0.00147
Se15 -0.00017 0.00020 -0.00023
Se16 0.00042 0.00007 -0.00020
Se17 0.00025 -0.00025 -0.00021
Se18 0.00025 -0.00025 0.00021
Se19 0.00002 0.00048 -0.00156
Se20 -0.00032 -0.00100 0.00000
Se21 0.00086 -0.00209 0.00000
Se22 -0.00045 -0.00041 -0.00005
Se23 0.00043 0.00000 0.00080
Se24 0.00031 0.00071 0.00000
Se25 -0.00067 -0.00013 0.00045
Se26 -0.00067 -0.00013 -0.00045
Se27 0.00001 -0.00016 0.00055
Se28 0.00203 0.00149 -0.00048
Se29 0.00024 -0.00028 0.00000
Se30 0.00024 -0.00028 0.00000
Se31 0.00037 -0.00071 0.00027
Se32 0.00037 -0.00071 -0.00027
Se33 0.00043 0.00007 0.00020
Se34 -0.00017 0.00020 0.00023
Se35 0.00018 -0.00008 -0.00064
Se36 0.00018 -0.00008 0.00064
Y1 -0.00082 -0.00040 0.00034
Y2 -0.00008 -0.00126 0.00000
Y3 -0.00082 -0.00040 -0.00034
Y4 -0.00114 0.00095 0.00000
La1 -0.00006 0.00061 0.00162
La2 -0.00296 -0.00905 0.00000
La3 -0.00006 0.00061 -0.00162
La4 0.00080 0.00077 0.00000

Cl1 moved by -0.00724 -0.01314 0.00000; energy -294489.617044
Li1 0.00181 -0.01927 -0.01250
Li2 -0.01652 -0.00602 0.00000
Li3 0.00012 -0.00004 0.00000
Li4 0.00182 -0.01926 0.01250
Cl1 0.03200 0.08191 -0.00001
Cl2 0.00171 -0.00649 0.00000
Cl3 -0.00509 -0.00755 0.00629
Cl4 -0.00509 -0.00755 -0.00628
Ge1 -0.00207 0.00105 0.00190
Ge2 -0.00208 0.00105 -0.00190
Ge3 -0.00003 0.00056 0.00030
Ge4 -0.00003 0.00056 -0.00030
Ge5 -0.00094 -0.00016 0.00029
Ge6 -0.00026 0.00176 -0.00087
Ge7 0.00011 0.00128 -0.00043
Ge8 0.00011 0.00128 0.00043
Ge9 0.00004 -0.00080 0.00010
Ge10 0.00004 -0.00080 -0.00010
Ge11 -0.00026 0.00176 0.00087
Ge12 -0.00094 -0.00016 -0.00029
Se1 0.00032 0.00064 0.00158
Se2 -0.00625 -0.00794 0.00000
Se3 0.00046 -0.00052 0.00000
Se4 -0.00008 0.00001 -0.00007
Se5 0.00043 -0.00068 -0.00017
Se6 -0.00052 -0.00297 0.00000
Se7 0.00056 -0.00108 -0.00015
Se8 0.00056 -0.00108 0.00015
Se9 -0.00080 -0.00149 -0.00023
Se10 -0.00017 -0.00018 -0.00057
Se11 -0.00013 -0.00137 0.00081
Se12 -0.00013 -0.00137 -0.00081
Se13 -0.00027 -0.00297 0.00125
Se14 -0.00027 -0.00297 -0.00125
Se15 -0.00036 -0.00045 -0.00013
Se16 0.00044 -0.00021 -0.00017
Se17 0.00007 0.00004 -0.00040
Se18 0.00007 0.00004 0.00040
Se19 0.00032 0.00064 -0.00158
Se20 -0.00038 -0.00133 0.00000
Se21 0.00115 -0.00164 0.00000
Se22 -0.00008 0.00001 0.00007
Se23 0.00043 -0.00068 0.00017
Se24 0.00020 0.00078 0.00000
Se25 -0.00072 -0.00018 0.00037
Se26 -0.00072 -0.00018 -0.00037
Se27 -0.00017 -0.00018 0.00057
Se28 -0.00080 -0.00149 0.00023
Se29 0.00027 -0.00018 0.00003
Se30 0.00027 -0.00018 -0.00003
Se31 0.00034 -0.00067 0.00011
Se32 0.00034 -0.00067 -0.00011
Se33 0.00044 -0.00021 0.00017
Se34 -0.00036 -0.00045 0.00013
Se35 0.00012 0.00006 -0.00056
Se36 0.00012 0.00006 0.00055
Y1 -0.00061 0.00028 0.00084
Y2 -0.00023 0.00062 0.00000
Y3 -0.00061 0.00028 -0.00084
Y4 -0.00122 0.00124 0.00000
La1 0.00048 0.00003 0.00161
La2 0.00158 0.00489 0.00000
La3 0.00048 0.00002 -0.00161
La4 0.00093 0.00055 0.00000

Cl2 moved by 0.00936 -0.00001 0.01172; energy -294489.617324
Li1 0.00854 -0.00964 0.01255
Li2 0.00254 0.00364 0.00113
Li3 -0.00007 -0.00007 0.00028
Li4 0.00137 0.00245 0.00409
Cl1 -0.00150 -0.00102 -0.00179
Cl2 -0.04834 0.00584 -0.02420
Cl3 -0.00236 -0.00033 -0.00218
Cl4 0.00953 -0.00305 0.00293
Ge1 -0.00061 -0.00016 0.00055
Ge2 -0.00250 -0.00016 0.00008
Ge3 -0.00184 0.00006 0.00117
Ge4 -0.00083 0.00057 -0.00034
Ge5 -0.00081 0.00002 -0.00018
Ge6 0.00097 0.00228 -0.00112
Ge7 -0.00002 0.00085 -0.00061
Ge8 0.00013 0.00097 0.00004
Ge9 0.00000 -0.00074 -0.00049
Ge10 -0.00019 -0.00080 -0.00028
Ge11 0.00136 0.00279 0.00202
Ge12 -0.00084 0.00019 -0.00046
Se1 0.00006 0.00052 0.00149
Se2 -0.00051 0.00008 -0.00058
Se3 0.00046 -0.00059 0.00023
Se4 -0.00024 -0.00002 0.00005
Se5 0.00069 -0.00012 -0.00015
Se6 0.00035 -0.00305 -0.00068
Se7 0.00236 0.00032 0.00097
Se8 0.00329 0.00050 -0.00208
Se9 -0.00063 0.00114 -0.00077
Se10 -0.00012 -0.00016 -0.00049
Se11 -0.00036 -0.00223 0.00078
Se12 -0.00009 -0.00187 -0.00097
Se13 -0.00015 -0.00001 -0.00052
Se14 -0.00022 -0.00001 0.00018
Se15 0.00242 -0.00053 0.00044
Se16 0.00053 -0.00016 -0.00004
Se17 0.00031 0.00010 -0.00043
Se18 0.00079 0.00006 0.00030
Se19 0.00052 0.00073 -0.00114
Se20 -0.00036 -0.00121 0.00025
Se21 0.00127 -0.00330 -0.00098
Se22 -0.00021 -0.00037 -0.00005
Se23 0.00025 -0.00040 0.00051
Se24 0.00026 0.00078 0.00028
Se25 -0.00060 -0.00016 0.00042
Se26 -0.00058 -0.00015 -0.00026
Se27 -0.00011 -0.00010 0.00077
Se28 0.00154 0.00202 0.00081
Se29 0.00019 -0.00029 0.00016
Se30 0.00021 -0.00029 0.00011
Se31 0.00032 -0.00070 0.00034
Se32 0.00031 -0.00072 -0.00011
Se33 0.00047 -0.00002 0.00031
Se34 0.00024 -0.00022 -0.00009
Se35 0.00021 0.00008 -0.00048
Se36 0.00017 -0.00001 0.00071
Y1 -0.00149 0.00055 0.00035
Y2 -0.00138 0.00015 0.00077
Y3 -0.00123 0.00000 -0.00068
Y4 -0.00132 0.00111 -0.00044
La1 0.00029 -0.00004 0.00141
La2 0.02607 0.00463 0.00853
La3 0.00056 -0.00031 -0.00198
La4 0.00093 0.00058 -0.00045

Cl2 moved by -0.00936 0.00001 -0.01172; energy -294489.617321
Li1 -0.00930 0.01125 -0.01194
Li2 0.00280 0.00183 -0.00116
Li3 -0.00001 0.00009 -0.00028
Li4 -0.00201 -0.00146 -0.00508
Cl1 0.00153 -0.00013 0.00178
Cl2 0.04940 -0.00572 0.02453
Cl3 0.00270 0.00247 0.00403
Cl4 -0.00951 0.00532 -0.00493
Ge1 -0.00209 0.00119 -0.00012
Ge2 -0.00020 0.00119 -0.00051
Ge3 0.00094 0.00171 0.00012
Ge4 -0.00005 0.00122 -0.00094
Ge5 -0.00070 -0.00001 0.00069
Ge6 0.00105 0.00223 -0.00042
Ge7 0.00008 0.00089 0.00017
Ge8 -0.00007 0.00078 0.00040
Ge9 -0.00019 -0.00065 0.00027
Ge10 -0.00001 -0.00059 0.00050
Ge11 0.00066 0.00172 -0.00047
Ge12 -0.00068 -0.00017 -0.00006
Se1 0.00028 0.00060 0.00165
Se2 -0.00056 -0.00004 0.00058
Se3 0.00041 -0.00056 -0.00023
Se4 -0.00028 -0.00037 -0.00006
Se5 0.00017 -0.00058 -0.00081
Se6 -0.00069 -0.00305 0.00067
Se7 -0.00083 -0.00094 -0.00121
Se8 -0.00179 -0.00115 0.00235
Se9 0.00183 -0.00116 0.00100
Se10 -0.00003 -0.00018 -0.00062
Se11 0.00018 -0.00137 0.00127
Se12 -0.00008 -0.00173 -0.00108
Se13 -0.00114 0.00014 0.00035
Se14 -0.00108 0.00014 -0.00001
Se15 -0.00288 0.00026 -0.00078
Se16 0.00034 0.00002 -0.00033
Se17 0.00002 -0.00031 -0.00018
Se18 -0.00045 -0.00027 0.00031
Se19 -0.00018 0.00039 -0.00200
Se20 -0.00034 -0.00113 -0.00025
Se21 0.00073 -0.00041 0.00096
Se22 -0.00031 -0.00002 0.00007
Se23 0.00062 -0.00030 0.00046
Se24 0.00026 0.00072 -0.00028
Se25 -0.00079 -0.00016 0.00041
Se26 -0.00081 -0.00016 -0.00055
Se27 -0.00005 -0.00024 0.00035
Se28 -0.00036 -0.00206 -0.00104
Se29 0.00033 -0.00016 -0.00013
Se30 0.00031 -0.00017 -0.00014
Se31 0.00038 -0.00068 0.00005
Se32 0.00040 -0.00066 -0.00027
Se33 0.00039 -0.00012 0.00005
Se34 -0.00079 -0.00004 0.00046
Se35 0.00008 -0.00010 -0.00072
Se36 0.00012 0.00000 0.00049
Y1 0.00005 -0.00066 0.00082
Y2 0.00106 -0.00079 -0.00075
Y3 -0.00020 -0.00012 -0.00050
Y4 -0.00105 0.00109 0.00044
La1 0.00014 0.00066 0.00182
La2 -0.02843 -0.00918 -0.00836
La3 -0.00013 0.00092 -0.00125
La4 0.00080 0.00073 0.00045

Cl2 moved by 0.00724 0.01314 0.00000; energy -294489.617309
Li1 0.00000 0.00959 -0.00212
Li2 0.00446 0.00365 0.00000
Li3 -0.00011 -0.00026 0.00000
Li4 0.00000 0.00959 0.00212
Cl1 -0.00620 0.00864 0.00000
Cl2 -0.02882 -0.04265 0.00001
Cl3 -0.00043 -0.00315 -0.00124
Cl4 -0.00043 -0.00315 0.00124
Ge1 -0.00283 -0.00032 -0.00014
Ge2 -0.00283 -0.00032 0.00015
Ge3 -0.00153 0.00070 0.00065
Ge4 -0.00153 0.00070 -0.00065
Ge5 -0.00077 -0.00002 0.00023
Ge6 0.00109 0.00197 -0.00044
Ge7 0.00003 0.00103 -0.00046
Ge8 0.00003 0.00103 0.00046
Ge9 -0.00003 -0.00084 0.00004
Ge10 -0.00003 -0.00084 -0.00004
Ge11 0.00109 0.00197 0.00044
Ge12 -0.00077 -0.00002 -0.00023
Se1 0.00035 0.00062 0.00126
Se2 -0.00078 -0.00026 0.00000
Se3 0.00045 -0.00057 0.00000
Se4 -0.00025 -0.00015 0.00002
Se5 0.00070 -0.00004 0.00000
Se6 0.00052 -0.00313 0.00000
Se7 0.00373 0.00079 0.00220
Se8 0.00373 0.00079 -0.00220
Se9 0.00182 0.00278 -0.00120
Se10 -0.00012 -0.00009 -0.00071
Se11 -0.00030 -0.00147 0.00089
Se12 -0.00031 -0.00147 -0.00089
Se13 -0.00066 0.00018 0.00007
Se14 -0.00066 0.00018 -0.00007
Se15 0.00110 -0.00060 0.00015
Se16 0.00049 -0.00017 -0.00015
Se17 0.00084 0.00020 -0.00045
Se18 0.00084 0.00020 0.00045
Se19 0.00035 0.00062 -0.00126
Se20 -0.00035 -0.00125 0.00000
Se21 -0.00060 0.00171 0.00000
Se22 -0.00025 -0.00015 -0.00002
Se23 0.00070 -0.00004 0.00000
Se24 0.00023 0.00081 0.00000
Se25 -0.00054 -0.00019 0.00029
Se26 -0.00054 -0.00019 -0.00029
Se27 -0.00012 -0.00009 0.00071
Se28 0.00182 0.00278 0.00120
Se29 0.00015 -0.00026 -0.00001
Se30 0.00015 -0.00026 0.00001
Se31 0.00029 -0.00070 0.00021
Se32 0.00029 -0.00070 -0.00021
Se33 0.00049 -0.00017 0.00015
Se34 0.00110 -0.00060 -0.00015
Se35 0.00022 0.00013 -0.00056
Se36 0.00022 0.00013 0.00056
Y1 -0.00161 0.00047 0.00070
Y2 -0.00137 0.00027 0.00000
Y3 -0.00161 0.00047 -0.00069
Y4 -0.00138 0.00118 0.00000
La1 0.00066 -0.00080 0.00193
La2 0.02828 0.01209 -0.00001
La3 0.00066 -0.00080 -0.00193
La4 0.00092 0.00045 0.00000

Cl2 moved by -0.00724 -0.01314 0.00000; energy -294489.617300
Li1 -0.00082 -0.00834 0.00284
Li2 0.00090 0.00184 0.00000
Li3 0.00003 0.00027 0.00000
Li4 -0.00082 -0.00834 -0.00284
Cl1 0.00610 -0.00960 0.00000
Cl2 0.03075 0.04293 -0.00001
Cl3 0.00079 0.00532 0.00311
Cl4 0.00079 0.00532 -0.00311
Ge1 0.00015 0.00135 0.00057
Ge2 0.00015 0.00135 -0.00057
Ge3 0.00064 0.00111 0.00063
Ge4 0.00064 0.00111 -0.00063
Ge5 -0.00074 0.00003 0.00028
Ge6 0.00095 0.00253 -0.00109
Ge7 0.00003 0.00071 0.00002
Ge8 0.00003 0.00071 -0.00002
Ge9 -0.00016 -0.00055 -0.00027
Ge10 -0.00016 -0.00055 0.00027
Ge11 0.00095 0.00253 0.00109
Ge12 -0.00074 0.00003 -0.00028
Se1 -0.00001 0.00049 0.00188
Se2 -0.00030 0.00030 0.00000
Se3 0.00042 -0.00058 0.00000
Se4 -0.00027 -0.00024 -0.00004
Se5 0.00016 -0.00065 -0.00097
Se6 -0.00087 -0.00298 0.00000
Se7 -0.00224 -0.00143 -0.00247
Se8 -0.00224 -0.00143 0.00247
Se9 -0.00066 -0.00285 0.00145
Se10 -0.00003 -0.00024 -0.00041
Se11 0.00013 -0.00213 0.00117
Se12 0.00013 -0.00213 -0.00117
Se13 -0.00064 -0.00004 -0.00023
Se14 -0.00064 -0.00004 0.00023
Se15 -0.00165 0.00033 -0.00051
Se16 0.00038 0.00003 -0.00022
Se17 -0.00051 -0.00042 -0.00016
Se18 -0.00051 -0.00042 0.00016
Se19 -0.00001 0.00049 -0.00188
Se20 -0.00035 -0.00108 0.00000
Se21 0.00266 -0.00548 0.00000
Se22 -0.00027 -0.00024 0.00004
Se23 0.00016 -0.00065 0.00097
Se24 0.00029 0.00068 0.00000
Se25 -0.00084 -0.00012 0.00053
Se26 -0.00084 -0.00012 -0.00053
Se27 -0.00003 -0.00024 0.00041
Se28 -0.00066 -0.00285 -0.00145
Se29 0.00036 -0.00019 0.00004
Se30 0.00036 -0.00019 -0.00004
Se31 0.00041 -0.00068 0.00017
Se32 0.00041 -0.00068 -0.00017
Se33 0.00038 0.00003 0.00022
Se34 -0.00165 0.00033 0.00051
Se35 0.00008 -0.00015 -0.00064
Se36 0.00008 -0.00015 0.00064
Y1 0.00018 -0.00059 0.00048
Y2 0.00107 -0.00092 0.00000
Y3 0.00018 -0.00059 -0.00048
Y4 -0.00098 0.00102 0.00000
La1 -0.00023 0.00143 0.00130
La2 -0.03140 -0.01665 0.00001
La3 -0.00023 0.00143 -0.00130
La4 0.00081 0.00086 0.00000

Cl3 moved by 0.01500 -0.00002 0.00000; energy -294489.617297
Li1 0.00012 0.00001 0.00208
Li2 0.00538 0.00371 -0.00050
Li3 -0.00010 0.00027 0.00004
Li4 0.02723 0.00713 -0.00771
Cl1 0.00182 0.00435 -0.00451
Cl2 0.00553 -0.00357 -0.00778
Cl3 -0.05334 -0.00836 0.01873
Cl4 -0.00113 0.00118 -0.00071
Ge1 0.00094 -0.00041 0.00008
Ge2 -0.00122 0.00066 -0.00006
Ge3 -0.00163 0.00104 0.00139
Ge4 -0.00156 0.00130 -0.00359
Ge5 -0.00070 -0.00008 0.00018
Ge6 0.00203 0.00298 -0.00101
Ge7 0.00021 0.00080 -0.00023
Ge8 0.00023 0.00083 0.00012
Ge9 -0.00050 -0.00061 -0.00017
Ge10 -0.00053 -0.00019 0.00120
Ge11 0.00133 0.00222 0.00101
Ge12 -0.00068 0.00006 -0.00021
Se1 0.00046 0.00054 0.00187
Se2 -0.00139 0.00001 0.00035
Se3 0.00042 -0.00053 -0.00002
Se4 -0.00037 -0.00037 -0.00026
Se5 0.00031 -0.00040 -0.00043
Se6 0.00428 -0.00381 0.00468
Se7 0.00003 -0.00035 -0.00059
Se8 0.00167 0.00420 0.00076
Se9 0.00021 -0.00077 0.00035
Se10 -0.00009 -0.00025 -0.00048
Se11 -0.00029 -0.00190 0.00094
Se12 0.00034 -0.00420 -0.00112
Se13 -0.00070 0.00029 -0.00010
Se14 -0.00035 0.00004 0.00012
Se15 0.00011 0.00011 -0.00036
Se16 0.00084 0.00040 -0.00052
Se17 0.00064 -0.00085 0.00016
Se18 0.00060 -0.00032 0.00023
Se19 0.00215 -0.00014 -0.00389
Se20 -0.00043 -0.00118 0.00002
Se21 0.00064 -0.00185 0.00020
Se22 -0.00030 -0.00014 0.00000
Se23 0.00009 -0.00018 0.00040
Se24 0.00045 0.00069 -0.00012
Se25 -0.00076 -0.00016 0.00041
Se26 -0.00072 -0.00017 -0.00044
Se27 -0.00007 -0.00018 0.00056
Se28 0.00056 0.00038 0.00010
Se29 0.00022 -0.00021 0.00006
Se30 0.00023 -0.00019 0.00000
Se31 0.00035 -0.00060 0.00021
Se32 0.00037 -0.00065 -0.00022
Se33 0.00044 0.00000 0.00016
Se34 0.00043 0.00077 0.00086
Se35 0.00025 -0.00031 -0.00072
Se36 0.00017 -0.00007 0.00062
Y1 -0.00100 -0.00029 0.00072
Y2 -0.00049 -0.00084 -0.00027
Y3 -0.00044 -0.00043 -0.00050
Y4 -0.00109 0.00089 0.00007
La1 -0.00016 0.00076 0.00153
La2 0.00754 -0.00255 -0.00197
La3 0.00046 0.00065 -0.00169
La4 0.00093 0.00084 -0.00003

Cl3 moved by -0.01500 0.00002 0.00000; energy -294489.617302
Li1 -0.00070 0.00087 -0.00102
Li2 -0.00004 0.00181 0.00048
Li3 0.00002 -0.00026 -0.00005
Li4 -0.02582 -0.00548 0.00610
Cl1 -0.00185 -0.00540 0.00451
Cl2 -0.00567 0.00399 0.00763
Cl3 0.05175 0.00962 -0.01635
Cl4 0.00138 0.00096 -0.00112
Ge1 -0.00366 0.00143 0.00036
Ge2 -0.00149 0.00035 -0.00037
Ge3 0.00074 0.00075 -0.00010
Ge4 0.00068 0.00048 0.00235
Ge5 -0.00082 0.00010 0.00033
Ge6 -0.00002 0.00153 -0.00053
Ge7 -0.00016 0.00094 -0.00022
Ge8 -0.00017 0.00091 0.00032
Ge9 0.00031 -0.00078 -0.00005
Ge10 0.00034 -0.00121 -0.00100
Ge11 0.00069 0.00230 0.00054
Ge12 -0.00084 -0.00005 -0.00030
Se1 -0.00013 0.00058 0.00127
Se2 0.00031 0.00003 -0.00036
Se3 0.00045 -0.00062 0.00002
Se4 -0.00015 -0.00002 0.00025
Se5 0.00055 -0.00029 -0.00053
Se6 -0.00473 -0.00228 -0.00481
Se7 0.00151 -0.00028 0.00034
Se8 -0.00014 -0.00492 -0.00052
Se9 0.00097 0.00077 -0.00013
Se10 -0.00006 -0.00009 -0.00064
Se11 0.00012 -0.00169 0.00112
Se12 -0.00051 0.00064 -0.00093
Se13 -0.00059 -0.00016 -0.00007
Se14 -0.00094 0.00009 0.00005
Se15 -0.00065 -0.00037 0.00000
Se16 0.00002 -0.00056 0.00016
Se17 -0.00031 0.00066 -0.00078
Se18 -0.00027 0.00011 0.00038
Se19 -0.00189 0.00127 0.00084
Se20 -0.00027 -0.00116 -0.00002
Se21 0.00137 -0.00186 -0.00020
Se22 -0.00023 -0.00025 0.00002
Se23 0.00078 -0.00052 0.00057
Se24 0.00007 0.00080 0.00012
Se25 -0.00062 -0.00015 0.00041
Se26 -0.00067 -0.00014 -0.00038
Se27 -0.00008 -0.00015 0.00056
Se28 0.00061 -0.00036 -0.00029
Se29 0.00030 -0.00025 -0.00002
Se30 0.00029 -0.00027 -0.00003
Se31 0.00036 -0.00078 0.00017
Se32 0.00033 -0.00073 -0.00016
Se33 0.00043 -0.00014 0.00021
Se34 -0.00098 -0.00104 -0.00051
Se35 0.00004 0.00030 -0.00047
Se36 0.00013 0.00005 0.00058
Y1 -0.00045 0.00018 0.00047
Y2 0.00016 0.00020 0.00026
Y3 -0.00101 0.00032 -0.00069
Y4 -0.00129 0.00132 -0.00007
La1 0.00059 -0.00015 0.00171
La2 -0.00889 -0.00140 0.00214
La3 -0.00003 -0.00004 -0.00155
La4 0.00080 0.00047 0.00003

Cl3 moved by 0.00724 0.01314 0.00000; energy -294489.617244
Li1 -0.00034 0.00197 0.00205
Li2 0.00617 0.00335 0.00243
Li3 0.00033 0.00005 0.00038
Li4 0.01692 0.00849 -0.00446
Cl1 0.00708 0.00709 -0.00957
Cl2 -0.00137 -0.00364 -0.00213
Cl3 -0.03380 -0.05105 -0.01312
Cl4 -0.00039 -0.00209 -0.00032
Ge1 -0.00035 -0.00142 0.00021
Ge2 -0.00247 -0.00039 -0.00018
Ge3 -0.00076 0.00112 0.00131
Ge4 -0.00073 0.00069 -0.00169
Ge5 -0.00089 -0.00022 -0.00007
Ge6 -0.00025 0.00057 -0.00077
Ge7 0.00011 0.00089 -0.00052
Ge8 0.00021 0.00100 0.00034
Ge9 -0.00016 -0.00078 -0.00030
Ge10 -0.00028 -0.00072 0.00011
Ge11 0.00109 0.00209 0.00119
Ge12 -0.00086 0.00011 -0.00038
Se1 0.00026 0.00060 0.00175
Se2 -0.00144 0.00010 0.00050
Se3 0.00047 -0.00054 0.00020
Se4 -0.00013 0.00019 0.00036
Se5 0.00049 -0.00024 -0.00012
Se6 0.00203 -0.00345 0.00195
Se7 0.00270 0.00033 0.00089
Se8 0.00556 0.00678 0.00005
Se9 0.00012 0.00278 -0.00114
Se10 -0.00015 -0.00009 -0.00061
Se11 -0.00061 -0.00144 0.00054
Se12 -0.00186 0.00190 -0.00050
Se13 -0.00042 0.00043 -0.00010
Se14 0.00011 0.00042 0.00003
Se15 -0.00004 -0.00025 -0.00035
Se16 0.00057 -0.00006 -0.00022
Se17 0.00040 -0.00033 -0.00017
Se18 0.00028 -0.00028 0.00021
Se19 0.00133 0.00032 -0.00267
Se20 -0.00041 -0.00123 0.00014
Se21 0.00119 -0.00149 -0.00046
Se22 -0.00026 -0.00016 -0.00004
Se23 0.00017 0.00001 -0.00001
Se24 0.00032 0.00078 0.00012
Se25 -0.00067 -0.00020 0.00027
Se26 -0.00062 -0.00019 -0.00026
Se27 -0.00009 -0.00011 0.00079
Se28 -0.00043 0.00435 0.00235
Se29 0.00010 -0.00012 0.00016
Se30 0.00009 -0.00025 0.00012
Se31 0.00039 -0.00050 0.00023
Se32 0.00036 -0.00063 -0.00011
Se33 0.00043 -0.00010 0.00028
Se34 -0.00004 0.00013 0.00037
Se35 0.00019 -0.00004 -0.00055
Se36 0.00020 0.00004 0.00073
Y1 -0.00179 0.00008 0.00147
Y2 -0.00142 -0.00049 -0.00030
Y3 -0.00118 -0.00015 -0.00100
Y4 -0.00135 0.00101 -0.00025
La1 0.00152 -0.00048 0.00150
La2 0.00230 0.02518 0.02190
La3 0.00094 -0.00031 -0.00223
La4 0.00111 0.00057 -0.00035

Cl3 moved by -0.00724 -0.01314 0.00000; energy -294489.617214
Li1 -0.00026 -0.00106 -0.00098
Li2 -0.00083 0.00226 -0.00257
Li3 -0.00040 -0.00003 -0.00038
Li4 -0.01634 -0.00736 0.00309
Cl1 -0.00694 -0.00801 0.00937
Cl2 0.00108 0.00416 0.00219
Cl3 0.03282 0.05373 0.01664
Cl4 0.00064 0.00427 -0.00152
Ge1 -0.00237 0.00246 0.00022
Ge2 -0.00021 0.00141 -0.00024
Ge3 -0.00014 0.00067 -0.00003
Ge4 -0.00017 0.00111 0.00039
Ge5 -0.00063 0.00024 0.00058
Ge6 0.00229 0.00393 -0.00078
Ge7 -0.00005 0.00085 0.00009
Ge8 -0.00015 0.00073 0.00009
Ge9 -0.00004 -0.00061 0.00008
Ge10 0.00008 -0.00066 0.00012
Ge11 0.00094 0.00242 0.00036
Ge12 -0.00066 -0.00009 -0.00013
Se1 0.00008 0.00052 0.00139
Se2 0.00036 -0.00007 -0.00051
Se3 0.00040 -0.00061 -0.00020
Se4 -0.00040 -0.00058 -0.00037
Se5 0.00037 -0.00045 -0.00085
Se6 -0.00238 -0.00265 -0.00196
Se7 -0.00119 -0.00097 -0.00115
Se8 -0.00421 -0.00766 0.00018
Se9 0.00108 -0.00282 0.00137
Se10 0.00000 -0.00025 -0.00051
Se11 0.00044 -0.00215 0.00151
Se12 0.00165 -0.00548 -0.00155
Se13 -0.00088 -0.00030 -0.00006
Se14 -0.00142 -0.00028 0.00014
Se15 -0.00050 0.00000 -0.00002
Se16 0.00030 -0.00008 -0.00016
Se17 -0.00007 0.00011 -0.00045
Se18 0.00005 0.00007 0.00040
Se19 -0.00101 0.00080 -0.00046
Se20 -0.00029 -0.00110 -0.00014
Se21 0.00082 -0.00223 0.00045
Se22 -0.00026 -0.00024 0.00006
Se23 0.00070 -0.00071 0.00099
Se24 0.00020 0.00071 -0.00012
Se25 -0.00072 -0.00011 0.00055
Se26 -0.00076 -0.00013 -0.00056
Se27 -0.00006 -0.00023 0.00032
Se28 0.00163 -0.00442 -0.00260
Se29 0.00041 -0.00033 -0.00012
Se30 0.00042 -0.00020 -0.00015
Se31 0.00032 -0.00087 0.00015
Se32 0.00034 -0.00075 -0.00027
Se33 0.00044 -0.00004 0.00009
Se34 -0.00049 -0.00038 0.00000
Se35 0.00010 0.00002 -0.00065
Se36 0.00009 -0.00006 0.00047
Y1 0.00036 -0.00021 -0.00031
Y2 0.00111 -0.00017 0.00031
Y3 -0.00025 0.00003 -0.00018
Y4 -0.00102 0.00119 0.00025
La1 -0.00109 0.00111 0.00172
La2 -0.00344 -0.03011 -0.02297
La3 -0.00051 0.00094 -0.00099
La4 0.00062 0.00075 0.00035

Cl3 moved by 0.00000 0.00000 0.01500; energy -294489.617280
Li1 0.00065 0.00106 0.00048
Li2 0.00228 0.00247 0.00583
Li3 0.00006 0.00006 0.00051
Li4 -0.00999 -0.00172 0.00697
Cl1 -0.00324 -0.00474 0.00063
Cl2 -0.00573 0.00087 0.00055
Cl3 0.01760 -0.02491 -0.05587
Cl4 -0.00007 0.00051 0.00413
Ge1 -0.00165 0.00081 0.00091
Ge2 -0.00284 -0.00072 0.00001
Ge3 -0.00033 0.00102 0.00276
Ge4 -0.00020 0.00093 -0.00161
Ge5 -0.00069 -0.00051 -0.00003
Ge6 0.00050 0.00122 -0.00016
Ge7 -0.00008 0.00084 -0.00091
Ge8 0.00020 0.00145 0.00006
Ge9 0.00006 -0.00080 -0.00089
Ge10 -0.00021 -0.00116 -0.00150
Ge11 0.00098 0.00291 0.00104
Ge12 -0.00083 0.00010 -0.00085
Se1 -0.00002 0.00053 0.00188
Se2 -0.00023 0.00007 -0.00087
Se3 0.00042 -0.00052 0.00048
Se4 -0.00028 0.00007 -0.00010
Se5 0.00062 -0.00017 -0.00001
Se6 0.00319 -0.00338 0.00160
Se7 0.00254 0.00024 0.00069
Se8 0.00152 -0.00033 -0.00149
Se9 -0.00001 0.00101 -0.00123
Se10 -0.00012 -0.00028 -0.00055
Se11 -0.00007 -0.00206 0.00097
Se12 -0.00014 -0.00117 -0.00116
Se13 -0.00048 -0.00006 -0.00019
Se14 -0.00066 0.00029 -0.00020
Se15 -0.00026 -0.00019 -0.00075
Se16 0.00015 -0.00062 0.00029
Se17 0.00021 -0.00019 -0.00020
Se18 0.00020 -0.00028 -0.00001
Se19 -0.00052 0.00116 -0.00055
Se20 -0.00036 -0.00125 0.00049
Se21 0.00117 -0.00178 -0.00070
Se22 -0.00024 -0.00031 0.00033
Se23 0.00040 -0.00045 0.00017
Se24 0.00024 0.00081 0.00060
Se25 -0.00069 -0.00023 0.00036
Se26 -0.00063 -0.00016 -0.00009
Se27 -0.00006 -0.00012 0.00100
Se28 -0.00049 0.00415 0.00256
Se29 0.00014 -0.00008 0.00006
Se30 0.00015 -0.00028 0.00034
Se31 0.00033 -0.00055 0.00029
Se32 0.00033 -0.00069 0.00010
Se33 0.00045 -0.00008 0.00053
Se34 -0.00014 0.00021 0.00033
Se35 0.00009 0.00044 -0.00032
Se36 0.00020 0.00007 0.00092
Y1 -0.00073 0.00039 0.00114
Y2 -0.00045 -0.00061 0.00127
Y3 -0.00103 -0.00003 -0.00149
Y4 -0.00132 0.00121 -0.00096
La1 0.00075 -0.00006 0.00187
La2 -0.00208 0.02546 0.03420
La3 0.00055 -0.00036 -0.00275
La4 0.00091 0.00051 -0.00094

Cl3 moved by 0.00000 0.00000 -0.01500; energy -294489.617245
Li1 -0.00125 -0.00018 0.00056
Li2 0.00298 0.00330 -0.00614
Li3 -0.00014 -0.00004 -0.00051
Li4 0.00938 0.00261 -0.00787
Cl1 0.00323 0.00369 -0.00059
Cl2 0.00555 -0.00038 -0.00052
Cl3 -0.01733 0.02840 0.05908
Cl4 0.00034 0.00165 -0.00617
Ge1 -0.00104 0.00022 -0.00048
Ge2 0.00015 0.00175 -0.00044
Ge3 -0.00056 0.00077 -0.00146
Ge4 -0.00069 0.00087 0.00031
Ge5 -0.00083 0.00052 0.00054
Ge6 0.00153 0.00330 -0.00138
Ge7 0.00014 0.00090 0.00046
Ge8 -0.00014 0.00030 0.00038
Ge9 -0.00025 -0.00059 0.00066
Ge10 0.00001 -0.00023 0.00171
Ge11 0.00104 0.00161 0.00050
Ge12 -0.00069 -0.00009 0.00034
Se1 0.00037 0.00059 0.00126
Se2 -0.00085 -0.00003 0.00087
Se3 0.00045 -0.00063 -0.00048
Se4 -0.00025 -0.00047 0.00008
Se5 0.00024 -0.00053 -0.00095
Se6 -0.00358 -0.00272 -0.00161
Se7 -0.00102 -0.00088 -0.00094
Se8 0.00002 -0.00026 0.00175
Se9 0.00120 -0.00104 0.00146
Se10 -0.00003 -0.00006 -0.00057
Se11 -0.00010 -0.00154 0.00108
Se12 -0.00001 -0.00246 -0.00090
Se13 -0.00082 0.00019 0.00002
Se14 -0.00064 -0.00016 0.00037
Se15 -0.00028 -0.00007 0.00038
Se16 0.00071 0.00046 -0.00065
Se17 0.00012 -0.00003 -0.00041
Se18 0.00013 0.00007 0.00062
Se19 0.00085 -0.00004 -0.00259
Se20 -0.00034 -0.00109 -0.00049
Se21 0.00084 -0.00194 0.00070
Se22 -0.00028 -0.00008 -0.00031
Se23 0.00047 -0.00024 0.00079
Se24 0.00027 0.00068 -0.00060
Se25 -0.00069 -0.00008 0.00046
Se26 -0.00076 -0.00015 -0.00073
Se27 -0.00010 -0.00021 0.00011
Se28 0.00170 -0.00421 -0.00281
Se29 0.00038 -0.00037 -0.00003
Se30 0.00037 -0.00017 -0.00037
Se31 0.00038 -0.00082 0.00009
Se32 0.00038 -0.00069 -0.00048
Se33 0.00042 -0.00006 -0.00016
Se34 -0.00040 -0.00046 0.00003
Se35 0.00020 -0.00045 -0.00087
Se36 0.00009 -0.00009 0.00027
Y1 -0.00071 -0.00050 0.00005
Y2 0.00013 -0.00004 -0.00127
Y3 -0.00041 -0.00009 0.00030
Y4 -0.00104 0.00099 0.00096
La1 -0.00032 0.00068 0.00138
La2 0.00079 -0.03118 -0.03526
La3 -0.00012 0.00099 -0.00049
La4 0.00082 0.00080 0.00094

Ge1 moved by 0.01500 -0.00002 0.00000; energy -294489.616027
Li1 -0.00020 0.00107 0.00013
Li2 0.00248 0.00271 -0.00027
Li3 0.00055 -0.00269 -0.00148
Li4 -0.00047 0.00133 -0.00046
Cl1 0.00078 -0.00010 -0.00033
Cl2 -0.00046 -0.00127 0.00121
Cl3 0.00243 0.00095 0.00064
Cl4 0.00026 -0.00029 0.00056
Ge1 -0.22241 -0.01800 -0.00293
Ge2 -0.00787 -0.00763 0.00380
Ge3 0.00287 -0.00121 0.00052
Ge4 0.00054 0.00172 -0.00043
Ge5 -0.00016 -0.00003 0.00151
Ge6 0.00722 0.00270 -0.00067
Ge7 -0.00204 -0.00090 0.00040
Ge8 -0.00288 -0.00401 -0.00198
Ge9 0.00071 -0.00077 -0.00014
Ge10 0.00094 -0.00025 0.00052
Ge11 0.00161 0.00188 0.00003
Ge12 -0.00012 -0.00012 -0.00015
Se1 0.00005 0.00023 0.00090
Se2 0.01884 0.02395 0.01783
Se3 0.00032 -0.00062 -0.00047
Se4 -0.00093 0.00003 0.00003
Se5 0.00156 0.00192 -0.00279
Se6 -0.00140 -0.00248 -0.00070
Se7 0.00148 0.00069 -0.00161
Se8 0.03764 -0.04454 -0.00471
Se9 0.14324 0.03744 -0.00223
Se10 0.00200 0.00107 -0.00371
Se11 -0.00022 -0.00169 0.00143
Se12 -0.00343 -0.00136 -0.00080
Se13 -0.00092 -0.00025 -0.00019
Se14 -0.00091 0.00002 -0.00031
Se15 -0.00085 0.00107 -0.00014
Se16 0.00011 0.00004 0.00022
Se17 -0.00035 0.00026 0.00028
Se18 -0.00122 0.00261 0.00051
Se19 -0.00077 0.00046 -0.00131
Se20 0.00053 0.00003 0.00003
Se21 -0.00023 -0.00173 -0.00006
Se22 -0.00030 -0.00021 0.00007
Se23 0.01469 0.01590 -0.01141
Se24 0.00035 0.00033 0.00058
Se25 -0.00069 -0.00011 0.00182
Se26 -0.00061 -0.00018 -0.00052
Se27 0.00048 0.00003 0.00070
Se28 0.00286 0.00280 0.00323
Se29 -0.00090 -0.00030 -0.00125
Se30 0.00010 -0.00029 -0.00012
Se31 -0.00069 -0.00112 0.00000
Se32 0.00005 -0.00088 -0.00021
Se33 0.00034 -0.00014 0.00019
Se34 -0.00051 0.00003 -0.00026
Se35 0.00090 0.00037 -0.00229
Se36 0.00029 0.00034 0.00054
Y1 0.00588 -0.00199 -0.00360
Y2 0.00717 -0.00243 0.00360
Y3 0.00014 0.00043 -0.00028
Y4 -0.00045 0.00173 0.00007
La1 0.00647 -0.01454 0.01605
La2 -0.01413 0.00990 -0.00837
La3 -0.00017 -0.00143 -0.00240
La4 0.00039 -0.00050 0.00116

Ge1 moved by -0.01500 0.00002 0.00000; energy -294489.616114
Li1 -0.00040 -0.00018 0.00094
Li2 0.00288 0.00276 0.00025
Li3 -0.00062 0.00268 0.00146
Li4 -0.00013 -0.00043 -0.00061
Cl1 -0.00079 -0.00095 0.00035
Cl2 0.00021 0.00176 -0.00121
Cl3 -0.00217 0.00119 0.00125
Cl4 0.00000 0.00243 -0.00243
Ge1 0.21045 0.01419 0.00380
Ge2 0.00506 0.00861 -0.00420
Ge3 -0.00372 0.00296 0.00076
Ge4 -0.00141 0.00007 -0.00085
Ge5 -0.00135 0.00006 -0.00099
Ge6 -0.00529 0.00181 -0.00089
Ge7 0.00208 0.00260 -0.00085
Ge8 0.00285 0.00565 0.00237
Ge9 -0.00090 -0.00062 -0.00008
Ge10 -0.00111 -0.00114 -0.00030
Ge11 0.00042 0.00264 0.00151
Ge12 -0.00140 0.00014 -0.00037
Se1 0.00029 0.00089 0.00224
Se2 -0.01953 -0.02400 -0.01802
Se3 0.00055 -0.00054 0.00048
Se4 0.00040 -0.00044 -0.00005
Se5 -0.00068 -0.00259 0.00181
Se6 0.00104 -0.00362 0.00069
Se7 0.00005 -0.00131 0.00136
Se8 -0.03666 0.04568 0.00498
Se9 -0.13273 -0.03446 0.00218
Se10 -0.00214 -0.00140 0.00254
Se11 0.00005 -0.00190 0.00063
Se12 0.00325 -0.00223 -0.00125
Se13 -0.00037 0.00036 0.00002
Se14 -0.00040 0.00011 0.00050
Se15 0.00029 -0.00132 -0.00022
Se16 0.00076 -0.00019 -0.00059
Se17 0.00066 -0.00045 -0.00089
Se18 0.00154 -0.00277 0.00010
Se19 0.00110 0.00065 -0.00183
Se20 -0.00121 -0.00233 -0.00001
Se21 0.00226 -0.00200 0.00007
Se22 -0.00023 -0.00018 -0.00005
Se23 -0.01352 -0.01635 0.01227
Se24 0.00016 0.00117 -0.00057
Se25 -0.00070 -0.00019 -0.00100
Se26 -0.00078 -0.00013 -0.00030
Se27 -0.00063 -0.00036 0.00041
Se28 -0.00165 -0.00281 -0.00339
Se29 0.00141 -0.00016 0.00128
Se30 0.00041 -0.00016 0.00009
Se31 0.00141 -0.00027 0.00038
Se32 0.00065 -0.00050 -0.00018
Se33 0.00053 0.00000 0.00018
Se34 -0.00003 -0.00029 0.00062
Se35 -0.00062 -0.00035 0.00107
Se36 0.00001 -0.00035 0.00066
Y1 -0.00729 0.00193 0.00477
Y2 -0.00748 0.00185 -0.00360
Y3 -0.00157 -0.00055 -0.00090
Y4 -0.00191 0.00047 -0.00008
La1 -0.00595 0.01505 -0.01270
La2 0.01267 -0.01403 0.00836
La3 0.00059 0.00203 -0.00086
La4 0.00134 0.00181 -0.00115

Ge1 moved by 0.00724 0.01314 0.00000; energy -294489.616022
Li1 -0.00004 0.00122 0.00018
Li2 0.00281 0.00317 -0.00068
Li3 -0.00059 -0.00151 -0.00119
Li4 0.00026 0.00158 -0.00059
Cl1 0.00015 -0.00074 0.00009
Cl2 -0.00124 -0.00080 0.00058
Cl3 0.00043 -0.00049 0.00106
Cl4 0.00032 -0.00056 0.00086
Ge1 -0.12151 -0.18755 0.00729
Ge2 -0.01160 -0.01763 0.00906
Ge3 -0.00001 0.00422 0.00059
Ge4 -0.00086 0.00209 -0.00224
Ge5 -0.00042 -0.00029 0.00225
Ge6 0.00416 0.00396 -0.00054
Ge7 -0.00178 -0.00534 -0.00004
Ge8 -0.00594 -0.01761 -0.00763
Ge9 -0.00012 0.00043 -0.00013
Ge10 -0.00024 0.00016 0.00187
Ge11 0.00194 0.00218 -0.00124
Ge12 -0.00015 0.00002 -0.00013
Se1 0.00019 0.00005 0.00147
Se2 0.02925 0.05784 0.03597
Se3 0.00024 -0.00071 -0.00039
Se4 -0.00102 0.00018 -0.00116
Se5 0.00173 0.00443 -0.00458
Se6 0.00044 -0.00415 0.00081
Se7 0.00111 0.00328 0.00116
Se8 -0.01398 0.05892 -0.00076
Se9 0.09704 0.04241 -0.00612
Se10 0.00344 0.00175 -0.00244
Se11 0.00002 -0.00186 0.00166
Se12 -0.00134 -0.00085 -0.00129
Se13 -0.00178 0.00033 0.00153
Se14 0.00093 -0.00091 -0.00023
Se15 0.00216 -0.00166 -0.00023
Se16 0.00045 -0.00095 -0.00114
Se17 0.00032 -0.00079 0.00082
Se18 -0.00017 0.00112 0.00044
Se19 0.00041 -0.00030 -0.00232
Se20 0.00081 0.00319 0.00279
Se21 0.00033 -0.00185 0.00070
Se22 -0.00075 -0.00023 -0.00008
Se23 0.02158 0.05441 -0.03162
Se24 0.00039 0.00019 0.00003
Se25 -0.00163 0.00219 -0.00056
Se26 -0.00107 0.00041 -0.00044
Se27 0.00100 0.00029 0.00071
Se28 0.00372 0.00443 0.00208
Se29 -0.00018 -0.00032 -0.00090
Se30 0.00028 -0.00028 -0.00005
Se31 -0.00073 -0.00031 -0.00115
Se32 0.00041 -0.00075 -0.00020
Se33 0.00039 -0.00026 0.00016
Se34 -0.00030 -0.00079 0.00090
Se35 0.00084 -0.00013 -0.00275
Se36 0.00041 -0.00039 0.00057
Y1 -0.00439 -0.00270 0.00904
Y2 -0.00222 -0.00529 -0.00706
Y3 -0.00011 -0.00027 -0.00121
Y4 -0.00043 0.00107 0.00089
La1 -0.00316 -0.01016 0.01268
La2 0.00112 0.01187 -0.01555
La3 -0.00096 0.00014 -0.00266
La4 -0.00037 0.00090 0.00106

Ge1 moved by -0.00724 -0.01314 0.00000; energy -294489.616033
Li1 -0.00055 -0.00032 0.00089
Li2 0.00255 0.00230 0.00067
Li3 0.00052 0.00151 0.00118
Li4 -0.00087 -0.00069 -0.00048
Cl1 -0.00018 -0.00032 -0.00007
Cl2 0.00099 0.00128 -0.00058
Cl3 -0.00017 0.00263 0.00083
Cl4 -0.00007 0.00271 -0.00275
Ge1 0.11614 0.18877 -0.00616
Ge2 0.00892 0.01870 -0.00948
Ge3 -0.00085 -0.00246 0.00070
Ge4 -0.00001 -0.00029 0.00096
Ge5 -0.00109 0.00031 -0.00174
Ge6 -0.00216 0.00055 -0.00101
Ge7 0.00183 0.00707 -0.00041
Ge8 0.00596 0.01939 0.00809
Ge9 -0.00007 -0.00183 -0.00009
Ge10 0.00006 -0.00154 -0.00165
Ge11 0.00009 0.00234 0.00280
Ge12 -0.00137 0.00000 -0.00038
Se1 0.00015 0.00107 0.00167
Se2 -0.03095 -0.05901 -0.03828
Se3 0.00062 -0.00044 0.00039
Se4 0.00047 -0.00058 0.00115
Se5 -0.00086 -0.00512 0.00363
Se6 -0.00080 -0.00195 -0.00082
Se7 0.00040 -0.00392 -0.00140
Se8 0.01429 -0.05836 0.00100
Se9 -0.09112 -0.04176 0.00615
Se10 -0.00360 -0.00209 0.00129
Se11 -0.00019 -0.00173 0.00040
Se12 0.00115 -0.00275 -0.00076
Se13 0.00051 -0.00020 -0.00169
Se14 -0.00221 0.00107 0.00041
Se15 -0.00269 0.00139 -0.00014
Se16 0.00042 0.00079 0.00077
Se17 -0.00001 0.00059 -0.00143
Se18 0.00051 -0.00133 0.00018
Se19 -0.00008 0.00141 -0.00082
Se20 -0.00150 -0.00551 -0.00279
Se21 0.00168 -0.00187 -0.00070
Se22 0.00022 -0.00016 0.00009
Se23 -0.02093 -0.05620 0.03457
Se24 0.00013 0.00130 -0.00002
Se25 0.00025 -0.00250 0.00138
Se26 -0.00032 -0.00072 -0.00037
Se27 -0.00115 -0.00062 0.00040
Se28 -0.00252 -0.00447 -0.00227
Se29 0.00069 -0.00013 0.00093
Se30 0.00023 -0.00018 0.00002
Se31 0.00145 -0.00107 0.00153
Se32 0.00029 -0.00063 -0.00018
Se33 0.00048 0.00011 0.00020
Se34 -0.00023 0.00053 -0.00053
Se35 -0.00056 0.00013 0.00153
Se36 -0.00012 0.00038 0.00063
Y1 0.00297 0.00259 -0.00786
Y2 0.00190 0.00466 0.00704
Y3 -0.00133 0.00016 0.00002
Y4 -0.00194 0.00113 -0.00089
La1 0.00352 0.01077 -0.00947
La2 -0.00241 -0.01575 0.01537
La3 0.00139 0.00047 -0.00058
La4 0.00210 0.00040 -0.00105

Ge1 moved by 0.00000 0.00000 0.01500; energy -294489.616491
Li1 -0.00015 0.00116 0.00071
Li2 0.00350 0.00278 -0.00040
Li3 -0.00093 0.00062 -0.00060
Li4 -0.00050 0.00067 -0.00167
Cl1 -0.00154 -0.00160 0.00088
Cl2 -0.00009 -0.00018 0.00040
Cl3 -0.00001 0.00115 0.00164
Cl4 -0.00003 0.00113 -0.00072
Ge1 -0.00337 0.01312 -0.16066
Ge2 -0.00538 -0.00789 0.02130
Ge3 -0.00026 0.00040 0.00133
Ge4 -0.00203 0.00138 -0.00213
Ge5 -0.00147 0.00136 -0.00088
Ge6 0.00113 0.00268 -0.00037
Ge7 -0.00003 0.00065 0.00374
Ge8 0.00295 0.00799 0.02126
Ge9 -0.00006 -0.00072 0.00162
Ge10 0.00183 -0.00166 -0.00161
Ge11 0.00240 0.00173 -0.00030
Ge12 -0.00081 0.00014 0.00141
Se1 0.00049 0.00020 -0.00014
Se2 0.01998 0.04045 0.04989
Se3 0.00074 -0.00067 -0.00123
Se4 -0.00003 -0.00098 0.00246
Se5 0.00058 0.00070 -0.00450
Se6 0.00055 -0.00423 0.00269
Se7 -0.00112 0.00317 -0.00226
Se8 -0.00250 -0.00011 0.01286
Se9 -0.00340 -0.00560 0.01319
Se10 -0.00333 -0.00031 -0.00262
Se11 -0.00025 -0.00188 0.00117
Se12 -0.00117 -0.00157 -0.00022
Se13 -0.00183 -0.00014 0.00093
Se14 -0.00078 -0.00001 -0.00113
Se15 -0.00023 -0.00020 0.00009
Se16 0.00038 0.00025 -0.00002
Se17 0.00043 -0.00083 0.00121
Se18 -0.00005 0.00074 -0.00135
Se19 -0.00059 0.00127 0.00117
Se20 -0.00045 -0.00189 -0.00396
Se21 0.00054 -0.00203 0.00157
Se22 -0.00087 -0.00017 -0.00147
Se23 -0.01612 -0.04092 0.05409
Se24 -0.00013 0.00125 -0.00184
Se25 0.00174 -0.00299 -0.00200
Se26 -0.00068 -0.00011 -0.00139
Se27 -0.00005 -0.00018 -0.00040
Se28 0.00451 0.00222 -0.00109
Se29 -0.00007 -0.00034 -0.00025
Se30 0.00020 -0.00030 -0.00070
Se31 0.00184 -0.00081 0.00104
Se32 0.00035 -0.00064 -0.00110
Se33 0.00044 -0.00006 -0.00046
Se34 -0.00025 -0.00028 0.00020
Se35 -0.00058 0.00110 0.00100
Se36 0.00016 -0.00004 0.00001
Y1 -0.00304 0.00350 -0.00207
Y2 0.00317 -0.00479 -0.00204
Y3 0.00030 -0.00009 0.00190
Y4 -0.00240 0.00083 0.00239
La1 0.01015 -0.00144 -0.00119
La2 -0.00273 -0.00823 -0.00246
La3 -0.00050 0.00159 0.00058
La4 0.00147 -0.00039 0.00247

Ge1 moved by 0.00000 0.00000 -0.01500; energy -294489.616485
Li1 -0.00045 -0.00027 0.00035
Li2 0.00186 0.00269 0.00039
Li3 0.00087 -0.00061 0.00060
Li4 -0.00011 0.00021 0.00060
Cl1 0.00155 0.00056 -0.00087
Cl2 -0.00015 0.00068 -0.00041
Cl3 0.00027 0.00101 0.00025
Cl4 0.00028 0.00103 -0.00117
Ge1 0.00355 -0.00591 0.16092
Ge2 0.00264 0.00885 -0.02201
Ge3 -0.00063 0.00136 -0.00005
Ge4 0.00115 0.00041 0.00086
Ge5 -0.00005 -0.00134 0.00139
Ge6 0.00090 0.00183 -0.00118
Ge7 0.00007 0.00103 -0.00419
Ge8 -0.00292 -0.00635 -0.02055
Ge9 -0.00013 -0.00068 -0.00184
Ge10 -0.00201 0.00027 0.00183
Ge11 -0.00038 0.00279 0.00185
Ge12 -0.00071 -0.00013 -0.00192
Se1 -0.00015 0.00091 0.00328
Se2 -0.02246 -0.04298 -0.05290
Se3 0.00013 -0.00048 0.00123
Se4 -0.00052 0.00059 -0.00247
Se5 0.00030 -0.00137 0.00350
Se6 -0.00090 -0.00189 -0.00269
Se7 0.00264 -0.00380 0.00203
Se8 0.00436 -0.00118 -0.01261
Se9 0.00365 0.00527 -0.01289
Se10 0.00318 -0.00001 0.00147
Se11 0.00007 -0.00172 0.00088
Se12 0.00099 -0.00203 -0.00183
Se13 0.00056 0.00026 -0.00110
Se14 -0.00050 0.00014 0.00130
Se15 -0.00032 -0.00005 -0.00045
Se16 0.00049 -0.00040 -0.00035
Se17 -0.00011 0.00063 -0.00182
Se18 0.00037 -0.00092 0.00197
Se19 0.00094 -0.00017 -0.00432
Se20 -0.00023 -0.00040 0.00400
Se21 0.00146 -0.00169 -0.00158
Se22 0.00035 -0.00022 0.00149
Se23 0.01612 0.03758 -0.05001
Se24 0.00065 0.00024 0.00184
Se25 -0.00311 0.00268 0.00281
Se26 -0.00071 -0.00019 0.00057
Se27 -0.00009 -0.00015 0.00152
Se28 -0.00330 -0.00224 0.00089
Se29 0.00058 -0.00012 0.00029
Se30 0.00031 -0.00015 0.00066
Se31 -0.00112 -0.00057 -0.00065
Se32 0.00036 -0.00074 0.00071
Se33 0.00043 -0.00009 0.00083
Se34 -0.00028 0.00002 0.00016
Se35 0.00085 -0.00110 -0.00221
Se36 0.00013 0.00003 0.00119
Y1 0.00159 -0.00359 0.00320
Y2 -0.00350 0.00416 0.00208
Y3 -0.00174 -0.00003 -0.00309
Y4 0.00003 0.00137 -0.00238
La1 -0.00967 0.00204 0.00438
La2 0.00141 0.00423 0.00250
La3 0.00094 -0.00099 -0.00383
La4 0.00025 0.00169 -0.00246

Ge3 moved by 0.01500 -0.00002 0.00000; energy -294489.616272
Li1 0.00011 0.00045 0.00115
Li2 0.00409 0.00385 0.00020
Li3 -0.00412 0.00274 0.00313
Li4 0.00161 0.00057 -0.00021
Cl1 -0.00050 -0.00072 -0.00050
Cl2 -0.00154 -0.00020 -0.00063
Cl3 -0.00106 0.00138 0.00106
Cl4 -0.00096 0.00137 -0.00119
Ge1 0.00196 -0.00084 0.00040
Ge2 -0.00038 -0.00051 0.00137
Ge3 -0.18919 0.01647 -0.01123
Ge4 -0.02048 0.00460 -0.00916
Ge5 -0.00076 0.00025 -0.00137
Ge6 0.00367 0.00375 -0.00022
Ge7 0.00092 0.00028 -0.00044
Ge8 0.00086 0.00033 -0.00167
Ge9 -0.00627 0.00085 -0.00016
Ge10 -0.01927 0.00384 0.00738
Ge11 0.00099 0.00330 0.00265
Ge12 -0.00075 0.00061 -0.00035
Se1 0.00478 -0.00056 0.00479
Se2 -0.00120 0.00025 -0.00063
Se3 0.00056 -0.00060 0.00028
Se4 -0.00020 -0.00049 0.00062
Se5 0.00002 0.00001 -0.00027
Se6 0.05020 -0.00849 -0.02248
Se7 0.00062 0.00075 -0.00157
Se8 0.00121 -0.00117 -0.00026
Se9 -0.00051 0.00251 -0.00053
Se10 -0.00100 0.00038 0.00044
Se11 -0.00067 -0.00281 0.00020
Se12 0.00172 -0.00146 -0.00174
Se13 -0.00107 -0.00042 -0.00113
Se14 0.00031 -0.00339 0.00043
Se15 0.06413 0.05486 0.00095
Se16 0.00345 0.00213 0.00061
Se17 0.00251 -0.00265 -0.00122
Se18 0.05830 -0.05734 0.00838
Se19 0.05799 -0.00771 0.02903
Se20 -0.00083 -0.00079 0.00024
Se21 0.00100 -0.00242 -0.00140
Se22 -0.00015 -0.00033 -0.00035
Se23 0.00027 0.00007 0.00120
Se24 0.00477 -0.00035 -0.00303
Se25 -0.00064 0.00081 0.00265
Se26 -0.00094 0.00021 -0.00035
Se27 -0.00032 -0.00010 0.00067
Se28 0.00035 -0.00006 -0.00051
Se29 0.00081 -0.00090 0.00158
Se30 0.00022 -0.00025 0.00011
Se31 -0.00001 -0.00089 0.00100
Se32 0.00044 -0.00054 -0.00016
Se33 0.00111 0.00070 0.00022
Se34 0.00248 0.00218 -0.00051
Se35 0.00207 -0.00261 0.00059
Se36 0.00053 -0.00074 0.00057
Y1 -0.00955 -0.00236 -0.00988
Y2 -0.00753 -0.00092 0.01005
Y3 -0.00092 -0.00161 -0.00004
Y4 -0.00127 -0.00031 -0.00091
La1 -0.00606 -0.00306 -0.00692
La2 0.00253 -0.00422 0.00127
La3 0.00052 0.00097 -0.00114
La4 0.00108 0.00134 -0.00112

Ge3 moved by -0.01500 0.00002 0.00000; energy -294489.616289
Li1 -0.00073 0.00043 -0.00010
Li2 0.00126 0.00160 -0.00023
Li3 0.00408 -0.00274 -0.00316
Li4 -0.00224 0.00032 -0.00087
Cl1 0.00050 -0.00033 0.00051
Cl2 0.00132 0.00070 0.00064
Cl3 0.00131 0.00078 0.00083
Cl4 0.00128 0.00078 -0.00071
Ge1 -0.00464 0.00184 0.00003
Ge2 -0.00232 0.00154 -0.00181
Ge3 0.18760 -0.01378 0.01260
Ge4 0.01957 -0.00279 0.00786
Ge5 -0.00076 -0.00023 0.00188
Ge6 -0.00164 0.00082 -0.00133
Ge7 -0.00086 0.00145 0.00000
Ge8 -0.00082 0.00141 0.00212
Ge9 0.00610 -0.00224 -0.00007
Ge10 0.01906 -0.00520 -0.00719
Ge11 0.00102 0.00121 -0.00110
Ge12 -0.00077 -0.00059 -0.00016
Se1 -0.00445 0.00168 -0.00163
Se2 0.00012 -0.00021 0.00063
Se3 0.00032 -0.00054 -0.00029
Se4 -0.00033 0.00009 -0.00064
Se5 0.00085 -0.00071 -0.00069
Se6 -0.04939 0.00213 0.02081
Se7 0.00089 -0.00138 0.00133
Se8 0.00030 0.00054 0.00051
Se9 0.00171 -0.00255 0.00077
Se10 0.00086 -0.00073 -0.00157
Se11 0.00049 -0.00081 0.00185
Se12 -0.00191 -0.00215 -0.00032
Se13 -0.00022 0.00056 0.00097
Se14 -0.00161 0.00354 -0.00026
Se15 -0.06576 -0.05771 -0.00136
Se16 -0.00257 -0.00227 -0.00100
Se17 -0.00218 0.00244 0.00062
Se18 -0.05848 0.05932 -0.00795
Se19 -0.05646 0.00847 -0.03023
Se20 0.00013 -0.00155 -0.00023
Se21 0.00103 -0.00129 0.00140
Se22 -0.00038 -0.00006 0.00037
Se23 0.00061 -0.00077 -0.00024
Se24 -0.00427 0.00184 0.00303
Se25 -0.00075 -0.00111 -0.00186
Se26 -0.00045 -0.00052 -0.00047
Se27 0.00017 -0.00023 0.00044
Se28 0.00084 0.00002 0.00028
Se29 -0.00030 0.00043 -0.00155
Se30 0.00030 -0.00021 -0.00014
Se31 0.00072 -0.00048 -0.00062
Se32 0.00027 -0.00084 -0.00023
Se33 -0.00025 -0.00085 0.00014
Se34 -0.00301 -0.00243 0.00088
Se35 -0.00178 0.00259 -0.00179
Se36 -0.00024 0.00073 0.00062
Y1 0.00812 0.00229 0.01104
Y2 0.00721 0.00029 -0.01006
Y3 -0.00051 0.00149 -0.00115
Y4 -0.00109 0.00251 0.00092
La1 0.00648 0.00370 0.01019
La2 -0.00392 0.00018 -0.00131
La3 -0.00008 -0.00034 -0.00210
La4 0.00065 -0.00003 0.00113

Ge3 moved by 0.00724 0.01314 0.00000; energy -294489.616019
Li1 -0.00031 -0.00007 0.00076
Li2 0.00249 0.00233 -0.00070
Li3 0.00195 0.00400 -0.00385
Li4 -0.00035 -0.00066 -0.00067
Cl1 0.00031 -0.00060 0.00014
Cl2 -0.00160 0.00027 -0.00058
Cl3 -0.00031 0.00138 0.00111
Cl4 -0.00004 0.00081 -0.00109
Ge1 -0.00157 0.00419 -0.00012
Ge2 -0.00015 0.00081 0.00013
Ge3 -0.07455 -0.21272 0.00318
Ge4 -0.00681 -0.00004 -0.00307
Ge5 -0.00048 0.00105 -0.00081
Ge6 0.00394 0.00836 -0.00092
Ge7 0.00035 0.00175 0.00000
Ge8 0.00075 0.00141 0.00005
Ge9 -0.00193 -0.00188 -0.00018
Ge10 -0.00551 -0.00161 0.00271
Ge11 0.00084 0.00325 0.00233
Ge12 -0.00074 0.00082 -0.00002
Se1 0.00169 0.00077 0.00237
Se2 -0.00161 -0.00048 0.00001
Se3 0.00038 -0.00076 0.00013
Se4 -0.00137 -0.00209 0.00064
Se5 0.00006 -0.00013 -0.00009
Se6 0.01798 0.00340 -0.00818
Se7 0.00135 0.00066 -0.00129
Se8 0.00252 -0.00237 -0.00037
Se9 0.00163 -0.00171 0.00064
Se10 -0.00007 -0.00074 -0.00128
Se11 -0.00096 -0.00295 0.00084
Se12 -0.00130 -0.00414 -0.00113
Se13 -0.00135 -0.00102 -0.00181
Se14 -0.00106 -0.00442 0.00044
Se15 0.08883 0.10071 0.00203
Se16 0.00247 0.00153 0.00249
Se17 0.00025 0.00014 0.00137
Se18 -0.03504 0.07275 -0.00579
Se19 0.02029 0.00649 0.00900
Se20 -0.00077 -0.00091 -0.00086
Se21 0.00158 -0.00208 -0.00051
Se22 -0.00029 -0.00037 -0.00076
Se23 -0.00040 -0.00021 0.00043
Se24 0.00173 0.00107 -0.00068
Se25 0.00055 0.00050 0.00247
Se26 -0.00028 -0.00030 -0.00042
Se27 -0.00024 -0.00032 0.00044
Se28 0.00036 -0.00049 -0.00017
Se29 -0.00063 -0.00106 -0.00016
Se30 -0.00010 -0.00040 -0.00010
Se31 -0.00059 -0.00177 0.00146
Se32 0.00019 -0.00071 -0.00029
Se33 0.00067 0.00036 0.00021
Se34 0.00153 0.00153 -0.00226
Se35 0.00030 -0.00011 -0.00228
Se36 0.00009 0.00007 0.00064
Y1 -0.01120 0.00765 -0.01485
Y2 -0.00841 0.00808 0.01343
Y3 -0.00179 -0.00034 0.00038
Y4 -0.00234 0.00107 -0.00077
La1 0.00361 0.01006 0.00689
La2 0.00178 -0.00232 0.00050
La3 0.00164 0.00118 -0.00165
La4 0.00207 0.00128 0.00050

Ge3 moved by -0.00724 -0.01314 0.00000; energy -294489.615953
Li1 -0.00029 0.00096 0.00030
Li2 0.00288 0.00313 0.00067
Li3 -0.00201 -0.00395 0.00379
Li4 -0.00027 0.00156 -0.00040
Cl1 -0.00032 -0.00046 -0.00013
Cl2 0.00139 0.00023 0.00059
Cl3 0.00058 0.00078 0.00078
Cl4 0.00033 0.00134 -0.00080
Ge1 -0.00112 -0.00321 0.00055
Ge2 -0.00254 0.00021 -0.00056
Ge3 0.08160 0.22129 -0.00152
Ge4 0.00605 0.00186 0.00183
Ge5 -0.00106 -0.00103 0.00132
Ge6 -0.00191 -0.00375 -0.00062
Ge7 -0.00029 -0.00001 -0.00045
Ge8 -0.00070 0.00031 0.00039
Ge9 0.00179 0.00048 -0.00004
Ge10 0.00544 0.00024 -0.00255
Ge11 0.00116 0.00126 -0.00078
Ge12 -0.00078 -0.00081 -0.00049
Se1 -0.00139 0.00035 0.00075
Se2 0.00054 0.00052 0.00000
Se3 0.00049 -0.00039 -0.00013
Se4 0.00085 0.00168 -0.00065
Se5 0.00081 -0.00056 -0.00087
Se6 -0.01852 -0.00965 0.00818
Se7 0.00015 -0.00127 0.00106
Se8 -0.00104 0.00177 0.00062
Se9 -0.00044 0.00168 -0.00041
Se10 -0.00008 0.00040 0.00016
Se11 0.00078 -0.00067 0.00121
Se12 0.00115 0.00051 -0.00093
Se13 0.00007 0.00117 0.00166
Se14 -0.00022 0.00456 -0.00027
Se15 -0.09532 -0.10892 -0.00249
Se16 -0.00162 -0.00169 -0.00291
Se17 0.00007 -0.00035 -0.00197
Se18 0.03365 -0.07156 0.00626
Se19 -0.02021 -0.00550 -0.01218
Se20 0.00007 -0.00142 0.00086
Se21 0.00046 -0.00165 0.00049
Se22 -0.00023 -0.00003 0.00077
Se23 0.00128 -0.00049 0.00053
Se24 -0.00125 0.00043 0.00070
Se25 -0.00196 -0.00077 -0.00167
Se26 -0.00111 -0.00001 -0.00040
Se27 0.00009 -0.00002 0.00068
Se28 0.00084 0.00046 -0.00006
Se29 0.00115 0.00059 0.00019
Se30 0.00062 -0.00005 0.00006
Se31 0.00131 0.00040 -0.00108
Se32 0.00052 -0.00067 -0.00010
Se33 0.00018 -0.00051 0.00015
Se34 -0.00208 -0.00179 0.00267
Se35 -0.00002 0.00010 0.00107
Se36 0.00020 -0.00008 0.00056
Y1 0.00981 -0.00783 0.01610
Y2 0.00811 -0.00882 -0.01351
Y3 0.00036 0.00022 -0.00157
Y4 -0.00002 0.00113 0.00079
La1 -0.00322 -0.00939 -0.00361
La2 -0.00315 -0.00174 -0.00052
La3 -0.00121 -0.00057 -0.00158
La4 -0.00034 0.00003 -0.00050

Ge3 moved by 0.00000 0.00000 0.01500; energy -294489.616713
Li1 -0.00068 0.00015 0.00015
Li2 0.00005 0.00054 -0.00095
Li3 0.00093 -0.00489 -0.00020
Li4 -0.00035 0.00038 -0.00098
Cl1 0.00024 -0.00027 0.00045
Cl2 0.00006 0.00016 0.00053
Cl3 0.00086 0.00144 0.00306
Cl4 0.00311 0.00063 -0.00190
Ge1 -0.00146 0.00052 0.00090
Ge2 -0.00156 0.00246 -0.00171
Ge3 -0.01540 0.01064 -0.13143
Ge4 0.00814 -0.00101 0.01932
Ge5 -0.00147 0.00134 -0.00083
Ge6 0.00093 0.00201 -0.00025
Ge7 0.00005 0.00076 0.00161
Ge8 -0.00005 -0.00119 -0.00162
Ge9 -0.00018 -0.00067 0.00408
Ge10 -0.00879 0.00100 0.02266
Ge11 0.00180 0.00050 -0.00057
Ge12 -0.00070 -0.00009 0.00119
Se1 -0.00064 0.00073 -0.00304
Se2 -0.00016 -0.00082 0.00219
Se3 0.00059 -0.00082 -0.00114
Se4 -0.00065 -0.00089 0.00185
Se5 0.00074 -0.00091 -0.00225
Se6 -0.02824 -0.00111 0.03592
Se7 0.00141 -0.00205 0.00093
Se8 0.00013 -0.00089 -0.00036
Se9 0.00085 -0.00101 0.00054
Se10 -0.00044 0.00000 -0.00030
Se11 0.00051 -0.00011 0.00160
Se12 -0.00041 -0.00128 -0.00188
Se13 -0.00062 0.00003 -0.00027
Se14 -0.00039 0.00033 0.00114
Se15 0.00090 0.00188 0.01262
Se16 0.00203 0.00311 -0.00275
Se17 -0.00130 0.00342 -0.00162
Se18 0.00586 -0.00835 0.01149
Se19 0.03953 -0.00327 0.03971
Se20 -0.00073 -0.00048 -0.00173
Se21 0.00060 -0.00077 0.00256
Se22 -0.00040 0.00021 -0.00098
Se23 0.00079 0.00024 0.00315
Se24 0.00128 0.00052 -0.00449
Se25 -0.00155 0.00132 0.00224
Se26 -0.00070 -0.00016 -0.00122
Se27 -0.00003 -0.00019 -0.00009
Se28 0.00085 -0.00038 -0.00015
Se29 0.00006 -0.00120 0.00103
Se30 0.00025 -0.00022 -0.00080
Se31 0.00047 -0.00034 -0.00009
Se32 0.00037 -0.00066 -0.00097
Se33 0.00046 0.00000 -0.00122
Se34 -0.00174 -0.00290 -0.00239
Se35 0.00149 -0.00408 -0.00264
Se36 0.00014 -0.00013 -0.00022
Y1 -0.00392 -0.01086 -0.00248
Y2 0.00350 0.00780 -0.00238
Y3 -0.00132 0.00097 0.00221
Y4 -0.00028 -0.00007 0.00274
La1 -0.00123 0.00562 -0.00032
La2 -0.00471 0.00214 -0.00283
La3 -0.00053 -0.00065 0.00077
La4 0.00163 0.00188 0.00238

Ge3 moved by 0.00000 0.00000 -0.01500; energy -294489.616696
Li1 0.00007 0.00073 0.00092
Li2 0.00533 0.00494 0.00092
Li3 -0.00098 0.00495 0.00020
Li4 -0.00025 0.00051 -0.00009
Cl1 -0.00025 -0.00078 -0.00044
Cl2 -0.00030 0.00033 -0.00053
Cl3 -0.00063 0.00073 -0.00117
Cl4 -0.00283 0.00152 0.00001
Ge1 -0.00122 0.00051 -0.00048
Ge2 -0.00114 -0.00143 0.00128
Ge3 0.00858 -0.00784 0.13238
Ge4 -0.00889 0.00277 -0.02085
Ge5 -0.00005 -0.00132 0.00133
Ge6 0.00111 0.00251 -0.00130
Ge7 0.00001 0.00098 -0.00206
Ge8 0.00010 0.00294 0.00207
Ge9 0.00006 -0.00073 -0.00430
Ge10 0.00869 -0.00242 -0.02217
Ge11 0.00022 0.00402 0.00213
Ge12 -0.00082 0.00011 -0.00170
Se1 0.00093 0.00040 0.00615
Se2 -0.00091 0.00085 -0.00218
Se3 0.00028 -0.00033 0.00114
Se4 0.00012 0.00050 -0.00186
Se5 0.00013 0.00021 0.00128
Se6 0.03002 -0.00532 -0.03836
Se7 0.00011 0.00143 -0.00117
Se8 0.00137 0.00028 0.00061
Se9 0.00035 0.00098 -0.00031
Se10 0.00029 -0.00035 -0.00081
Se11 -0.00069 -0.00351 0.00045
Se12 0.00022 -0.00233 -0.00017
Se13 -0.00068 0.00011 0.00010
Se14 -0.00090 -0.00020 -0.00097
Se15 -0.00086 -0.00136 -0.01296
Se16 -0.00117 -0.00324 0.00237
Se17 0.00161 -0.00364 0.00105
Se18 -0.00496 0.00716 -0.01071
Se19 -0.03677 0.00393 -0.04024
Se20 0.00003 -0.00187 0.00174
Se21 0.00141 -0.00293 -0.00256
Se22 -0.00012 -0.00061 0.00100
Se23 0.00008 -0.00096 -0.00220
Se24 -0.00080 0.00098 0.00452
Se25 0.00016 -0.00162 -0.00144
Se26 -0.00069 -0.00015 0.00040
Se27 -0.00012 -0.00015 0.00121
Se28 0.00034 0.00034 -0.00008
Se29 0.00045 0.00073 -0.00100
Se30 0.00027 -0.00023 0.00077
Se31 0.00023 -0.00104 0.00048
Se32 0.00034 -0.00071 0.00059
Se33 0.00040 -0.00015 0.00159
Se34 0.00120 0.00266 0.00278
Se35 -0.00121 0.00407 0.00143
Se36 0.00014 0.00012 0.00142
Y1 0.00248 0.01069 0.00361
Y2 -0.00383 -0.00850 0.00242
Y3 -0.00011 -0.00108 -0.00340
Y4 -0.00208 0.00227 -0.00273
La1 0.00169 -0.00495 0.00353
La2 0.00338 -0.00623 0.00281
La3 0.00097 0.00128 -0.00402
La4 0.00011 -0.00055 -0.00237

Ge5 moved by 0.01500 -0.00002 0.00000; energy -294489.615944
Li1 -0.00031 0.00036 0.00052
Li2 0.00218 0.00308 0.00013
Li3 0.00046 0.00016 0.00010
Li4 -0.00033 0.00024 -0.00073
Cl1 0.00015 -0.00040 0.00013
Cl2 -0.00023 0.00029 0.00001
Cl3 0.00019 0.00090 0.00101
Cl4 0.00021 0.00092 -0.00088
Ge1 -0.00075 0.00057 -0.00050
Ge2 -0.00071 0.00085 -0.00017
Ge3 -0.00044 0.00123 -0.00007
Ge4 -0.00043 0.00091 -0.00070
Ge5 -0.23424 -0.03571 -0.00073
Ge6 -0.00780 0.00996 0.00309
Ge7 0.00088 0.00083 0.00054
Ge8 0.00715 0.00029 0.00007
Ge9 -0.00008 -0.00032 0.00065
Ge10 0.00309 0.00157 0.00004
Ge11 -0.00179 0.00476 0.00085
Ge12 -0.00942 0.00816 -0.00494
Se1 0.00038 0.00048 0.00162
Se2 -0.00046 -0.00001 0.00038
Se3 0.02544 -0.02322 -0.01582
Se4 0.02411 -0.02109 0.01507
Se5 0.00050 -0.00035 -0.00092
Se6 -0.00003 -0.00319 -0.00011
Se7 0.00063 -0.00030 -0.00012
Se8 -0.00031 -0.00010 0.00126
Se9 0.00072 0.00063 -0.00025
Se10 -0.00203 -0.00049 -0.00045
Se11 -0.00009 -0.00206 0.00099
Se12 0.00066 -0.00256 -0.00263
Se13 0.00021 0.00024 -0.00048
Se14 0.00263 -0.00015 0.00303
Se15 0.00093 -0.00082 0.00205
Se16 -0.00067 -0.00323 -0.00014
Se17 0.00010 -0.00026 -0.00024
Se18 -0.00008 -0.00094 -0.00013
Se19 -0.00057 -0.00070 -0.00142
Se20 -0.00251 -0.00132 -0.00073
Se21 0.00252 -0.00430 -0.00175
Se22 0.00189 -0.00198 0.00194
Se23 -0.00138 -0.00069 0.00118
Se24 -0.00047 -0.00055 -0.00015
Se25 -0.00586 -0.00101 0.00046
Se26 -0.00159 0.00049 -0.00158
Se27 0.00004 0.00061 0.00092
Se28 0.00017 0.00014 -0.00002
Se29 0.03123 0.05278 0.00135
Se30 0.00012 -0.00105 0.00165
Se31 0.14191 -0.00830 0.00163
Se32 0.00370 -0.00108 -0.00249
Se33 0.00154 -0.00075 -0.00193
Se34 -0.00009 -0.00010 0.00020
Se35 0.00087 -0.00228 -0.00070
Se36 -0.00004 -0.00083 0.00103
Y1 -0.00067 0.01219 -0.01334
Y2 -0.00076 0.00027 -0.00115
Y3 -0.00118 0.00045 0.00039
Y4 -0.00070 0.01305 0.01364
La1 0.00902 0.00221 0.00650
La2 -0.00003 -0.00158 -0.00041
La3 0.00187 0.00011 -0.00194
La4 0.01059 0.00300 -0.00483

Ge5 moved by -0.01500 0.00002 0.00000; energy -294489.616016
Li1 -0.00029 0.00053 0.00055
Li2 0.00318 0.00240 -0.00015
Li3 -0.00053 -0.00014 -0.00010
Li4 -0.00028 0.00065 -0.00035
Cl1 -0.00016 -0.00066 -0.00013
Cl2 -0.00002 0.00020 -0.00001
Cl3 0.00007 0.00126 0.00087
Cl4 0.00004 0.00124 -0.00101
Ge1 -0.00193 0.00045 0.00092
Ge2 -0.00199 0.00017 -0.00026
Ge3 -0.00044 0.00057 0.00135
Ge4 -0.00045 0.00088 -0.00058
Ge5 0.22284 0.03570 0.00109
Ge6 0.00972 -0.00543 -0.00458
Ge7 -0.00081 0.00090 -0.00098
Ge8 -0.00718 0.00143 0.00037
Ge9 -0.00010 -0.00106 -0.00087
Ge10 -0.00325 -0.00295 0.00018
Ge11 0.00380 -0.00022 0.00070
Ge12 0.00780 -0.00812 0.00437
Se1 -0.00004 0.00063 0.00152
Se2 -0.00062 0.00005 -0.00038
Se3 -0.02445 0.02235 0.01633
Se4 -0.02451 0.02093 -0.01554
Se5 0.00036 -0.00034 -0.00004
Se6 -0.00032 -0.00292 0.00011
Se7 0.00088 -0.00033 -0.00013
Se8 0.00181 -0.00053 -0.00100
Se9 0.00048 -0.00066 0.00049
Se10 0.00189 0.00020 -0.00067
Se11 -0.00009 -0.00154 0.00106
Se12 -0.00083 -0.00105 0.00058
Se13 -0.00149 -0.00011 0.00031
Se14 -0.00391 0.00029 -0.00279
Se15 -0.00147 0.00054 -0.00239
Se16 0.00153 0.00303 -0.00023
Se17 0.00023 0.00004 -0.00037
Se18 0.00041 0.00072 0.00075
Se19 0.00091 0.00180 -0.00171
Se20 0.00181 -0.00102 0.00072
Se21 -0.00049 0.00055 0.00173
Se22 -0.00239 0.00157 -0.00191
Se23 0.00224 -0.00001 -0.00021
Se24 0.00098 0.00203 0.00015
Se25 0.00452 0.00078 0.00036
Se26 0.00019 -0.00080 0.00075
Se27 -0.00018 -0.00094 0.00018
Se28 0.00102 -0.00016 -0.00021
Se29 -0.03072 -0.05453 -0.00134
Se30 0.00039 0.00058 -0.00168
Se31 -0.13144 0.00763 -0.00114
Se32 -0.00298 -0.00030 0.00205
Se33 -0.00068 0.00058 0.00228
Se34 -0.00045 -0.00016 0.00016
Se35 -0.00057 0.00227 -0.00049
Se36 0.00033 0.00081 0.00017
Y1 -0.00073 -0.01223 0.01446
Y2 0.00044 -0.00091 0.00113
Y3 -0.00025 -0.00056 -0.00156
Y4 -0.00161 -0.01077 -0.01358
La1 -0.00861 -0.00162 -0.00335
La2 -0.00130 -0.00251 0.00041
La3 -0.00142 0.00051 -0.00129
La4 -0.00890 -0.00174 0.00491

Ge5 moved by 0.00724 0.01314 0.00000; energy -294489.615895
Li1 -0.00033 0.00041 0.00051
Li2 0.00252 0.00290 0.00023
Li3 0.00014 0.00003 0.00034
Li4 -0.00038 0.00043 -0.00027
Cl1 0.00015 -0.00034 -0.00011
Cl2 -0.00003 0.00016 -0.00009
Cl3 0.00008 0.00081 0.00053
Cl4 0.00022 0.00107 -0.00099
Ge1 -0.00110 0.00027 0.00105
Ge2 -0.00115 0.00075 -0.00031
Ge3 -0.00023 0.00197 0.00147
Ge4 0.00009 0.00143 -0.00058
Ge5 -0.14148 -0.19350 -0.00225
Ge6 0.00385 -0.00615 -0.00413
Ge7 0.00025 0.00067 -0.00096
Ge8 0.00412 0.00249 0.00015
Ge9 0.00019 0.00016 -0.00092
Ge10 0.00297 0.00559 -0.00005
Ge11 0.00088 -0.00074 0.00073
Ge12 0.00219 -0.00777 0.00323
Se1 0.00011 0.00050 0.00193
Se2 -0.00035 0.00014 0.00020
Se3 -0.00800 0.02470 0.01207
Se4 -0.00743 0.02567 -0.01282
Se5 0.00068 -0.00006 -0.00090
Se6 -0.00015 -0.00315 -0.00037
Se7 0.00057 -0.00035 -0.00017
Se8 0.00046 -0.00032 0.00047
Se9 0.00087 0.00223 -0.00171
Se10 -0.00309 0.00072 -0.00059
Se11 0.00021 -0.00127 0.00081
Se12 0.00136 0.00080 -0.00317
Se13 -0.00090 0.00017 -0.00010
Se14 -0.00078 0.00016 0.00203
Se15 -0.00001 -0.00103 0.00045
Se16 -0.00069 -0.00207 -0.00017
Se17 0.00014 -0.00026 -0.00033
Se18 -0.00002 -0.00169 -0.00057
Se19 -0.00089 -0.00127 -0.00193
Se20 -0.00237 -0.00131 -0.00022
Se21 0.00088 0.00008 0.00136
Se22 -0.00078 0.00163 -0.00129
Se23 -0.00112 -0.00071 0.00073
Se24 -0.00080 -0.00106 0.00040
Se25 -0.00116 0.00172 0.00034
Se26 -0.00105 0.00004 -0.00080
Se27 0.00048 0.00182 0.00300
Se28 0.00048 0.00002 -0.00003
Se29 0.04709 0.13742 0.00291
Se30 0.00112 0.00270 0.00234
Se31 0.07097 0.00564 0.00106
Se32 0.00030 -0.00072 -0.00209
Se33 0.00066 -0.00087 -0.00034
Se34 -0.00031 -0.00056 0.00015
Se35 -0.00291 -0.00384 -0.00064
Se36 0.00001 -0.00135 0.00166
Y1 0.00489 0.00788 -0.00488
Y2 0.00026 0.00091 -0.00041
Y3 -0.00049 0.00115 -0.00022
Y4 0.00447 0.00870 0.00531
La1 0.01096 -0.00620 0.01513
La2 -0.00049 -0.00143 0.00035
La3 0.00068 -0.00052 -0.00238
La4 0.01317 -0.00541 -0.01417

Ge5 moved by -0.00724 -0.01314 0.00000; energy -294489.615856
Li1 -0.00027 0.00048 0.00056
Li2 0.00285 0.00257 -0.00025
Li3 -0.00022 -0.00001 -0.00035
Li4 -0.00022 0.00046 -0.00080
Cl1 -0.00016 -0.00072 0.00012
Cl2 -0.00021 0.00033 0.00009
Cl3 0.00018 0.00135 0.00136
Cl4 0.00004 0.00108 -0.00089
Ge1 -0.00160 0.00076 -0.00063
Ge2 -0.00154 0.00027 -0.00011
Ge3 -0.00065 -0.00020 -0.00018
Ge4 -0.00097 0.00036 -0.00070
Ge5 0.14231 0.20376 0.00300
Ge6 -0.00184 0.01079 0.00266
Ge7 -0.00020 0.00107 0.00052
Ge8 -0.00408 -0.00076 0.00029
Ge9 -0.00038 -0.00156 0.00070
Ge10 -0.00310 -0.00693 0.00026
Ge11 0.00113 0.00530 0.00082
Ge12 -0.00373 0.00792 -0.00381
Se1 0.00023 0.00062 0.00121
Se2 -0.00073 -0.00010 -0.00021
Se3 0.00873 -0.02602 -0.01187
Se4 0.00677 -0.02621 0.01258
Se5 0.00018 -0.00064 -0.00006
Se6 -0.00020 -0.00295 0.00037
Se7 0.00095 -0.00028 -0.00008
Se8 0.00105 -0.00032 -0.00021
Se9 0.00035 -0.00227 0.00196
Se10 0.00297 -0.00108 -0.00052
Se11 -0.00039 -0.00234 0.00125
Se12 -0.00155 -0.00441 0.00117
Se13 -0.00039 -0.00004 -0.00007
Se14 -0.00050 -0.00003 -0.00185
Se15 -0.00054 0.00077 -0.00080
Se16 0.00153 0.00195 -0.00020
Se17 0.00019 0.00005 -0.00028
Se18 0.00036 0.00150 0.00119
Se19 0.00122 0.00237 -0.00121
Se20 0.00167 -0.00103 0.00021
Se21 0.00113 -0.00383 -0.00138
Se22 0.00027 -0.00205 0.00133
Se23 0.00199 0.00001 0.00024
Se24 0.00131 0.00255 -0.00041
Se25 -0.00022 -0.00201 0.00048
Se26 -0.00034 -0.00035 -0.00002
Se27 -0.00061 -0.00217 -0.00191
Se28 0.00071 -0.00005 -0.00020
Se29 -0.05102 -0.14759 -0.00313
Se30 -0.00061 -0.00318 -0.00242
Se31 -0.06786 -0.00749 -0.00065
Se32 0.00042 -0.00066 0.00170
Se33 0.00019 0.00073 0.00070
Se34 -0.00023 0.00030 0.00021
Se35 0.00317 0.00385 -0.00055
Se36 0.00029 0.00134 -0.00047
Y1 -0.00628 -0.00799 0.00600
Y2 -0.00059 -0.00157 0.00041
Y3 -0.00096 -0.00128 -0.00096
Y4 -0.00680 -0.00650 -0.00525
La1 -0.01060 0.00684 -0.01196
La2 -0.00085 -0.00265 -0.00036
La3 -0.00026 0.00115 -0.00084
La4 -0.01152 0.00674 0.01423

Ge5 moved by 0.00000 0.00000 0.01500; energy -294489.616656
Li1 -0.00032 0.00040 0.00104
Li2 0.00229 0.00307 0.00102
Li3 0.00055 0.00014 0.00108
Li4 -0.00027 0.00032 -0.00036
Cl1 0.00010 -0.00063 -0.00041
Cl2 -0.00031 0.00032 -0.00041
Cl3 0.00006 0.00075 0.00066
Cl4 0.00008 0.00125 -0.00154
Ge1 -0.00009 0.00210 -0.00092
Ge2 -0.00146 0.00043 0.00145
Ge3 -0.00207 0.00057 -0.00044
Ge4 -0.00035 0.00058 0.00080
Ge5 -0.00005 -0.00500 -0.13866
Ge6 -0.00489 0.00874 0.02052
Ge7 -0.00133 -0.00050 -0.00129
Ge8 0.00019 0.00083 0.00040
Ge9 0.00156 -0.00035 -0.00105
Ge10 0.00001 -0.00059 0.00058
Ge11 0.00167 0.00264 0.00511
Ge12 0.00387 -0.00654 0.02129
Se1 -0.00013 0.00061 0.00024
Se2 -0.00090 -0.00044 -0.00159
Se3 -0.02090 0.03039 0.04178
Se4 0.01875 -0.02890 0.03935
Se5 0.00095 0.00022 -0.00210
Se6 0.00011 -0.00308 -0.00136
Se7 0.00058 -0.00045 -0.00089
Se8 0.00046 -0.00008 0.00006
Se9 -0.00059 -0.00052 0.00114
Se10 -0.00012 -0.00015 -0.00152
Se11 -0.00064 -0.00154 -0.00037
Se12 -0.00127 -0.00536 -0.00343
Se13 -0.00040 0.00002 -0.00150
Se14 0.00321 0.00120 -0.00196
Se15 0.00051 0.00047 0.00108
Se16 0.00051 0.00001 -0.00096
Se17 0.00020 0.00036 -0.00081
Se18 -0.00008 -0.00043 0.00003
Se19 0.00047 0.00126 -0.00013
Se20 0.00028 -0.00137 0.00147
Se21 0.00145 -0.00282 -0.00439
Se22 -0.00094 0.00064 -0.00435
Se23 -0.00009 -0.00020 0.00184
Se24 -0.00005 0.00011 0.00146
Se25 -0.00083 -0.00027 0.00056
Se26 -0.00048 -0.00048 -0.00032
Se27 0.00100 0.00052 0.00209
Se28 0.00109 -0.00062 -0.00083
Se29 0.00173 0.00260 0.01535
Se30 0.00266 0.00274 -0.00257
Se31 0.00103 -0.00071 0.01686
Se32 -0.00373 -0.00161 -0.00282
Se33 -0.00038 -0.00084 0.00131
Se34 -0.00015 0.00005 -0.00058
Se35 0.00020 0.00000 0.00032
Se36 0.00026 0.00001 0.00036
Y1 -0.00855 -0.00171 -0.00334
Y2 -0.00043 -0.00129 0.00284
Y3 -0.00048 0.00111 0.00258
Y4 0.00621 0.00265 -0.00352
La1 0.00754 0.00730 -0.00040
La2 -0.00019 -0.00199 0.00184
La3 -0.00090 0.00035 0.00127
La4 -0.00619 -0.00626 -0.00299

Ge5 moved by 0.00000 0.00000 -0.01500; energy -294489.616648
Li1 -0.00028 0.00048 0.00003
Li2 0.00307 0.00240 -0.00104
Li3 -0.00063 -0.00012 -0.00109
Li4 -0.00033 0.00058 -0.00071
Cl1 -0.00011 -0.00043 0.00042
Cl2 0.00007 0.00017 0.00041
Cl3 0.00020 0.00141 0.00123
Cl4 0.00017 0.00091 -0.00035
Ge1 -0.00259 -0.00108 0.00134
Ge2 -0.00124 0.00059 -0.00188
Ge3 0.00119 0.00121 0.00173
Ge4 -0.00054 0.00122 -0.00209
Ge5 0.00197 0.00002 0.13924
Ge6 0.00687 -0.00416 -0.02234
Ge7 0.00140 0.00224 0.00085
Ge8 -0.00015 0.00092 0.00004
Ge9 -0.00174 -0.00104 0.00082
Ge10 -0.00020 -0.00079 -0.00036
Ge11 0.00033 0.00193 -0.00357
Ge12 -0.00545 0.00664 -0.02155
Se1 0.00047 0.00051 0.00291
Se2 -0.00018 0.00048 0.00159
Se3 0.02038 -0.02957 -0.03911
Se4 -0.02065 0.03049 -0.04210
Se5 -0.00009 -0.00092 0.00114
Se6 -0.00046 -0.00302 0.00136
Se7 0.00093 -0.00018 0.00064
Se8 0.00105 -0.00055 0.00019
Se9 0.00179 0.00049 -0.00090
Se10 0.00000 -0.00020 0.00040
Se11 0.00046 -0.00207 0.00242
Se12 0.00111 0.00177 0.00140
Se13 -0.00088 0.00011 0.00133
Se14 -0.00451 -0.00107 0.00215
Se15 -0.00106 -0.00074 -0.00144
Se16 0.00035 -0.00017 0.00059
Se17 0.00013 -0.00057 0.00020
Se18 0.00042 0.00022 0.00058
Se19 -0.00013 -0.00014 -0.00301
Se20 -0.00099 -0.00096 -0.00147
Se21 0.00058 -0.00094 0.00436
Se22 0.00044 -0.00106 0.00440
Se23 0.00096 -0.00050 -0.00087
Se24 0.00057 0.00139 -0.00145
Se25 -0.00055 -0.00003 0.00026
Se26 -0.00091 0.00016 -0.00050
Se27 -0.00114 -0.00086 -0.00100
Se28 0.00010 0.00059 0.00060
Se29 -0.00078 -0.00207 -0.01527
Se30 -0.00213 -0.00320 0.00251
Se31 -0.00131 -0.00072 -0.01650
Se32 0.00443 0.00021 0.00241
Se33 0.00123 0.00069 -0.00095
Se34 -0.00039 -0.00031 0.00095
Se35 0.00008 -0.00001 -0.00152
Se36 0.00003 -0.00002 0.00083
Y1 0.00715 0.00163 0.00455
Y2 0.00011 0.00065 -0.00286
Y3 -0.00096 -0.00122 -0.00374
Y4 -0.00854 -0.00042 0.00349
La1 -0.00716 -0.00669 0.00366
La2 -0.00114 -0.00209 -0.00184
La3 0.00132 0.00028 -0.00449
La4 0.00787 0.00756 0.00295

Ge6 moved by 0.01500 -0.00002 0.00000; energy -294489.615976
Li1 -0.00027 -0.00007 0.00006
Li2 -0.00033 0.00353 0.00233
Li3 0.00250 0.00188 0.00100
Li4 -0.00063 -0.00063 -0.00026
Cl1 0.00017 0.00084 0.00101
Cl2 0.00012 0.00020 -0.00024
Cl3 0.00115 -0.00092 0.00043
Cl4 0.00045 0.00099 -0.00091
Ge1 0.00487 0.00066 0.00033
Ge2 -0.00075 0.00124 -0.00160
Ge3 0.00223 0.00276 0.00055
Ge4 -0.00046 0.00072 -0.00143
Ge5 -0.00958 0.00811 -0.00566
Ge6 -0.23180 -0.03536 -0.00203
Ge7 0.00077 0.00130 -0.00027
Ge8 0.00103 0.00101 0.00113
Ge9 0.00009 -0.00063 -0.00003
Ge10 -0.00011 -0.00039 0.00081
Ge11 -0.00303 0.00694 0.00361
Ge12 -0.00357 0.00143 -0.00092
Se1 0.00057 0.00068 0.00123
Se2 -0.00123 -0.00011 0.00127
Se3 0.00261 -0.00213 0.00255
Se4 0.02554 -0.02247 -0.01452
Se5 0.00040 -0.00059 0.00012
Se6 -0.00112 -0.00408 -0.00005
Se7 0.00005 -0.00015 0.00083
Se8 -0.00463 -0.00136 0.00141
Se9 -0.00192 0.00016 -0.00059
Se10 -0.00017 0.00044 -0.00039
Se11 -0.00015 -0.00181 -0.00092
Se12 0.03380 0.05144 -0.00156
Se13 0.00194 -0.00026 0.00159
Se14 0.14877 -0.00887 0.00789
Se15 -0.00121 -0.00325 -0.00015
Se16 0.00177 -0.00067 -0.00233
Se17 0.00007 -0.00010 -0.00043
Se18 0.00023 -0.00234 -0.00019
Se19 -0.00040 -0.00056 -0.00170
Se20 -0.00037 -0.00128 -0.00033
Se21 0.01768 -0.01957 0.01444
Se22 0.00108 -0.00103 -0.00040
Se23 -0.00172 -0.00060 -0.00030
Se24 0.00043 0.00069 0.00018
Se25 -0.00161 0.00041 -0.00071
Se26 -0.00078 -0.00009 -0.00044
Se27 -0.00054 -0.00004 0.00059
Se28 -0.00029 0.00011 -0.00007
Se29 -0.00002 -0.00110 0.00202
Se30 0.00014 -0.00048 0.00002
Se31 0.00383 -0.00098 -0.00196
Se32 0.00089 -0.00057 -0.00019
Se33 0.00046 -0.00020 0.00011
Se34 0.00163 -0.00015 0.00245
Se35 -0.00004 -0.00077 -0.00022
Se36 0.00005 -0.00018 0.00064
Y1 -0.00133 0.01214 0.01346
Y2 -0.00170 0.01189 -0.01547
Y3 -0.00117 0.00051 -0.00115
Y4 -0.00155 0.00169 0.00073
La1 0.01223 0.00306 -0.00371
La2 0.00063 -0.00132 0.00036
La3 0.00181 -0.00016 -0.00153
La4 0.00252 0.00045 -0.00049

Ge6 moved by -0.01500 0.00002 0.00000; energy -294489.615998
Li1 -0.00033 0.00094 0.00100
Li2 0.00568 0.00193 -0.00237
Li3 -0.00258 -0.00189 -0.00102
Li4 0.00002 0.00151 -0.00081
Cl1 -0.00019 -0.00187 -0.00098
Cl2 -0.00037 0.00030 0.00025
Cl3 -0.00089 0.00310 0.00146
Cl4 -0.00019 0.00117 -0.00097
Ge1 -0.00764 0.00034 0.00011
Ge2 -0.00194 -0.00022 0.00117
Ge3 -0.00308 -0.00097 0.00074
Ge4 -0.00042 0.00107 0.00015
Ge5 0.00795 -0.00808 0.00612
Ge6 0.22338 0.04007 -0.00078
Ge7 -0.00071 0.00044 -0.00018
Ge8 -0.00096 0.00072 -0.00069
Ge9 -0.00028 -0.00076 -0.00019
Ge10 -0.00008 -0.00099 -0.00059
Ge11 0.00496 -0.00234 -0.00197
Ge12 0.00202 -0.00138 0.00042
Se1 -0.00023 0.00043 0.00191
Se2 0.00015 0.00015 -0.00127
Se3 -0.00171 0.00096 -0.00253
Se4 -0.02600 0.02241 0.01507
Se5 0.00046 -0.00010 -0.00108
Se6 0.00077 -0.00204 0.00005
Se7 0.00146 -0.00048 -0.00108
Se8 0.00618 0.00078 -0.00118
Se9 0.00314 -0.00018 0.00083
Se10 0.00002 -0.00077 -0.00074
Se11 -0.00003 -0.00180 0.00297
Se12 -0.03385 -0.05617 -0.00045
Se13 -0.00322 0.00039 -0.00172
Se14 -0.13990 0.00958 -0.00704
Se15 0.00067 0.00294 -0.00022
Se16 -0.00091 0.00050 0.00195
Se17 0.00025 -0.00011 -0.00018
Se18 0.00010 0.00213 0.00080
Se19 0.00074 0.00166 -0.00144
Se20 -0.00034 -0.00106 0.00034
Se21 -0.01539 0.01577 -0.01452
Se22 -0.00158 0.00061 0.00039
Se23 0.00260 -0.00010 0.00126
Se24 0.00009 0.00080 -0.00018
Se25 0.00021 -0.00071 0.00152
Se26 -0.00060 -0.00022 -0.00038
Se27 0.00039 -0.00030 0.00052
Se28 0.00149 -0.00013 -0.00015
Se29 0.00054 0.00064 -0.00198
Se30 0.00037 0.00002 -0.00005
Se31 -0.00311 -0.00040 0.00227
Se32 -0.00017 -0.00081 -0.00020
Se33 0.00041 0.00006 0.00026
Se34 -0.00217 -0.00014 -0.00206
Se35 0.00033 0.00075 -0.00098
Se36 0.00025 0.00017 0.00055
Y1 -0.00006 -0.01218 -0.01223
Y2 0.00140 -0.01245 0.01538
Y3 -0.00027 -0.00062 -0.00004
Y4 -0.00081 0.00052 -0.00072
La1 -0.01188 -0.00251 0.00705
La2 -0.00197 -0.00276 -0.00037
La3 -0.00136 0.00078 -0.00170
La4 -0.00077 0.00086 0.00048

Ge6 moved by 0.00724 0.01314 0.00000; energy -294489.615829
Li1 -0.00041 0.00068 0.00077
Li2 -0.00077 0.00698 0.00566
Li3 0.00565 0.00168 0.00613
Li4 -0.00109 0.00053 -0.00019
Cl1 0.00178 -0.00031 -0.00052
Cl2 0.00038 -0.00027 -0.00040
Cl3 0.00125 -0.00190 -0.00022
Cl4 0.00025 0.00089 -0.00150
Ge1 0.00206 0.00207 0.00064
Ge2 -0.00139 0.00097 -0.00042
Ge3 0.00216 0.00716 0.00038
Ge4 0.00047 0.00129 0.00051
Ge5 0.00173 -0.00820 0.00302
Ge6 -0.14092 -0.20701 0.00375
Ge7 0.00015 0.00105 -0.00018
Ge8 0.00027 0.00081 -0.00050
Ge9 0.00047 -0.00029 -0.00011
Ge10 0.00018 0.00009 -0.00072
Ge11 0.00315 -0.01158 -0.00452
Ge12 0.00006 -0.00352 -0.00090
Se1 0.00015 0.00063 0.00119
Se2 -0.00106 -0.00054 0.00046
Se3 -0.00024 0.00150 -0.00061
Se4 -0.00837 0.02568 0.01277
Se5 0.00031 -0.00039 -0.00028
Se6 -0.00174 -0.00524 -0.00091
Se7 0.00001 -0.00045 0.00008
Se8 0.00035 0.00121 -0.00023
Se9 -0.00212 0.00161 -0.00077
Se10 0.00022 0.00159 0.00173
Se11 0.00052 0.00236 -0.00298
Se12 0.05100 0.13723 0.00270
Se13 -0.00161 0.00040 0.00207
Se14 0.07304 0.00443 0.00466
Se15 -0.00121 -0.00213 -0.00020
Se16 0.00079 -0.00077 -0.00071
Se17 -0.00014 -0.00035 -0.00106
Se18 -0.00371 -0.00475 0.00061
Se19 -0.00074 -0.00111 -0.00122
Se20 -0.00016 -0.00088 -0.00029
Se21 -0.00765 0.03476 -0.01913
Se22 -0.00137 0.00242 0.00283
Se23 -0.00176 -0.00057 0.00020
Se24 0.00021 0.00072 0.00042
Se25 -0.00105 0.00007 0.00001
Se26 -0.00081 -0.00015 -0.00041
Se27 -0.00004 0.00012 0.00061
Se28 0.00032 -0.00013 -0.00076
Se29 0.00112 0.00290 0.00310
Se30 0.00064 0.00052 -0.00009
Se31 0.00046 -0.00062 -0.00160
Se32 0.00014 -0.00072 -0.00013
Se33 0.00040 -0.00046 0.00019
Se34 0.00056 -0.00032 0.00047
Se35 -0.00008 -0.00122 0.00052
Se36 0.00011 -0.00015 0.00064
Y1 0.00441 0.00774 0.00592
Y2 0.00625 0.00836 -0.00657
Y3 -0.00030 0.00138 -0.00101
Y4 -0.00091 0.00237 0.00019
La1 0.01673 -0.00710 -0.01398
La2 -0.00076 0.00012 0.00271
La3 0.00104 -0.00096 -0.00063
La4 0.00162 -0.00025 -0.00120

Ge6 moved by -0.00724 -0.01314 0.00000; energy -294489.615703
Li1 -0.00019 0.00020 0.00029
Li2 0.00616 -0.00157 -0.00573
Li3 -0.00580 -0.00171 -0.00618
Li4 0.00049 0.00035 -0.00088
Cl1 -0.00182 -0.00073 0.00055
Cl2 -0.00064 0.00077 0.00041
Cl3 -0.00100 0.00410 0.00211
Cl4 0.00001 0.00127 -0.00039
Ge1 -0.00477 -0.00105 -0.00021
Ge2 -0.00130 0.00005 -0.00001
Ge3 -0.00298 -0.00534 0.00091
Ge4 -0.00135 0.00048 -0.00180
Ge5 -0.00326 0.00835 -0.00259
Ge6 0.14552 0.22204 -0.00472
Ge7 -0.00009 0.00069 -0.00026
Ge8 -0.00022 0.00093 0.00094
Ge9 -0.00066 -0.00110 -0.00011
Ge10 -0.00037 -0.00149 0.00095
Ge11 -0.00108 0.01618 0.00611
Ge12 -0.00160 0.00357 0.00037
Se1 0.00019 0.00049 0.00195
Se2 -0.00001 0.00058 -0.00045
Se3 0.00113 -0.00268 0.00064
Se4 0.00769 -0.02623 -0.01256
Se5 0.00055 -0.00030 -0.00068
Se6 0.00138 -0.00088 0.00091
Se7 0.00151 -0.00019 -0.00033
Se8 0.00117 -0.00183 0.00048
Se9 0.00333 -0.00166 0.00100
Se10 -0.00035 -0.00193 -0.00287
Se11 -0.00069 -0.00599 0.00512
Se12 -0.05556 -0.15095 -0.00497
Se13 0.00032 -0.00028 -0.00224
Se14 -0.07202 -0.00481 -0.00436
Se15 0.00065 0.00191 -0.00017
Se16 0.00006 0.00062 0.00033
Se17 0.00047 0.00015 0.00045
Se18 0.00403 0.00457 -0.00001
Se19 0.00107 0.00222 -0.00192
Se20 -0.00054 -0.00145 0.00029
Se21 0.00928 -0.03835 0.01849
Se22 0.00085 -0.00284 -0.00281
Se23 0.00263 -0.00013 0.00076
Se24 0.00031 0.00078 -0.00042
Se25 -0.00033 -0.00038 0.00080
Se26 -0.00057 -0.00016 -0.00041
Se27 -0.00011 -0.00046 0.00050
Se28 0.00089 0.00011 0.00054
Se29 -0.00061 -0.00338 -0.00312
Se30 -0.00013 -0.00099 0.00006
Se31 0.00026 -0.00077 0.00199
Se32 0.00057 -0.00066 -0.00025
Se33 0.00047 0.00032 0.00018
Se34 -0.00111 0.00006 -0.00010
Se35 0.00037 0.00121 -0.00172
Se36 0.00018 0.00013 0.00056
Y1 -0.00580 -0.00786 -0.00469
Y2 -0.00652 -0.00899 0.00650
Y3 -0.00114 -0.00150 -0.00017
Y4 -0.00146 -0.00017 -0.00019
La1 -0.01639 0.00775 0.01728
La2 -0.00057 -0.00423 -0.00273
La3 -0.00062 0.00159 -0.00262
La4 0.00010 0.00157 0.00121

Ge6 moved by 0.00000 0.00000 0.01500; energy -294489.616632
Li1 -0.00020 0.00024 0.00084
Li2 0.00355 0.00397 -0.00103
Li3 -0.00025 0.00172 -0.00197
Li4 -0.00029 0.00026 -0.00157
Cl1 0.00036 -0.00062 0.00045
Cl2 -0.00140 0.00132 0.00057
Cl3 -0.00011 0.00122 0.00155
Cl4 -0.00011 0.00073 -0.00068
Ge1 -0.00124 0.00072 0.00062
Ge2 -0.00060 0.00241 -0.00129
Ge3 0.00011 0.00043 0.00116
Ge4 -0.00232 0.00015 -0.00199
Ge5 0.00303 -0.00592 0.02180
Ge6 0.00181 0.00467 -0.14072
Ge7 0.00008 0.00116 0.00121
Ge8 -0.00142 -0.00032 -0.00085
Ge9 -0.00001 -0.00083 0.00145
Ge10 0.00159 -0.00044 -0.00080
Ge11 -0.00178 0.00990 0.02303
Ge12 -0.00085 0.00012 0.00408
Se1 0.00088 0.00077 0.00003
Se2 -0.00147 -0.00006 0.00200
Se3 -0.00018 0.00006 -0.00433
Se4 -0.02145 0.02925 0.03950
Se5 0.00043 -0.00074 -0.00147
Se6 0.00018 -0.00190 0.00183
Se7 0.00101 -0.00026 -0.00010
Se8 0.00038 -0.00093 0.00081
Se9 0.00089 -0.00075 -0.00053
Se10 0.00096 0.00038 0.00083
Se11 -0.00259 -0.00546 -0.00070
Se12 -0.00148 0.00265 0.01413
Se13 0.00288 0.00102 -0.00330
Se14 0.00790 0.00088 0.01504
Se15 -0.00047 -0.00044 -0.00109
Se16 -0.00045 -0.00095 0.00086
Se17 0.00020 0.00031 -0.00020
Se18 0.00081 0.00107 0.00071
Se19 -0.00008 -0.00002 -0.00011
Se20 0.00004 -0.00073 -0.00164
Se21 0.02007 -0.03672 0.04319
Se22 0.00039 -0.00077 -0.00458
Se23 0.00137 -0.00057 0.00175
Se24 -0.00019 0.00073 -0.00130
Se25 -0.00046 -0.00043 0.00045
Se26 -0.00062 -0.00021 -0.00109
Se27 -0.00011 -0.00017 -0.00011
Se28 -0.00012 -0.00052 0.00069
Se29 0.00261 0.00272 -0.00215
Se30 0.00019 -0.00027 -0.00130
Se31 -0.00340 -0.00163 -0.00239
Se32 0.00033 -0.00067 -0.00166
Se33 0.00044 -0.00005 -0.00069
Se34 0.00082 0.00070 0.00190
Se35 0.00022 0.00005 -0.00076
Se36 0.00013 0.00008 -0.00008
Y1 0.00687 0.00225 -0.00199
Y2 -0.01118 -0.00303 -0.00414
Y3 -0.00116 -0.00113 0.00245
Y4 -0.00098 0.00217 0.00307
La1 -0.00658 -0.00678 -0.00170
La2 0.00117 -0.00145 -0.00176
La3 0.00200 0.00001 0.00115
La4 -0.00013 0.00065 0.00290

Ge6 moved by 0.00000 0.00000 -0.01500; energy -294489.616653
Li1 -0.00040 0.00065 0.00022
Li2 0.00183 0.00149 0.00102
Li3 0.00014 -0.00171 0.00198
Li4 -0.00032 0.00063 0.00050
Cl1 -0.00037 -0.00044 -0.00045
Cl2 0.00116 -0.00084 -0.00057
Cl3 0.00037 0.00094 0.00033
Cl4 0.00036 0.00142 -0.00121
Ge1 -0.00147 0.00031 -0.00019
Ge2 -0.00209 -0.00139 0.00086
Ge3 -0.00099 0.00137 0.00012
Ge4 0.00143 0.00163 0.00071
Ge5 -0.00462 0.00604 -0.02106
Ge6 0.00322 -0.00564 0.13959
Ge7 -0.00002 0.00058 -0.00165
Ge8 0.00149 0.00205 0.00129
Ge9 -0.00018 -0.00056 -0.00167
Ge10 -0.00178 -0.00095 0.00102
Ge11 0.00377 -0.00530 -0.02175
Ge12 -0.00070 -0.00006 -0.00460
Se1 -0.00054 0.00035 0.00310
Se2 0.00038 0.00010 -0.00200
Se3 0.00108 -0.00125 0.00437
Se4 0.01954 -0.02775 -0.03704
Se5 0.00044 0.00004 0.00051
Se6 -0.00053 -0.00420 -0.00183
Se7 0.00050 -0.00037 -0.00015
Se8 0.00114 0.00031 -0.00057
Se9 0.00032 0.00071 0.00076
Se10 -0.00110 -0.00072 -0.00197
Se11 0.00243 0.00185 0.00279
Se12 0.00175 -0.00519 -0.01615
Se13 -0.00419 -0.00089 0.00316
Se14 -0.01019 -0.00078 -0.01498
Se15 -0.00008 0.00015 0.00073
Se16 0.00131 0.00080 -0.00123
Se17 0.00013 -0.00051 -0.00042
Se18 -0.00049 -0.00127 -0.00009
Se19 0.00042 0.00114 -0.00304
Se20 -0.00074 -0.00161 0.00165
Se21 -0.01906 0.03542 -0.04597
Se22 -0.00089 0.00035 0.00458
Se23 -0.00051 -0.00013 -0.00079
Se24 0.00071 0.00076 0.00131
Se25 -0.00093 0.00012 0.00037
Se26 -0.00077 -0.00010 0.00027
Se27 -0.00005 -0.00017 0.00123
Se28 0.00133 0.00049 -0.00092
Se29 -0.00208 -0.00318 0.00216
Se30 0.00032 -0.00020 0.00127
Se31 0.00411 0.00024 0.00275
Se32 0.00040 -0.00071 0.00127
Se33 0.00043 -0.00009 0.00106
Se34 -0.00137 -0.00097 -0.00152
Se35 0.00008 -0.00007 -0.00044
Se36 0.00016 -0.00009 0.00127
Y1 -0.00827 -0.00235 0.00313
Y2 0.01091 0.00241 0.00417
Y3 -0.00028 0.00102 -0.00365
Y4 -0.00139 0.00004 -0.00306
La1 0.00697 0.00739 0.00489
La2 -0.00252 -0.00264 0.00177
La3 -0.00158 0.00062 -0.00440
La4 0.00185 0.00068 -0.00289

Ge7 moved by 0.01500 -0.00002 0.00000; energy -294489.615977
Li1 -0.00031 0.00048 0.00074
Li2 0.00277 0.00240 0.00026
Li3 -0.00035 -0.00038 0.00016
Li4 -0.00030 0.00046 -0.00051
Cl1 -0.00014 -0.00056 -0.00011
Cl2 -0.00008 0.00022 -0.00010
Cl3 0.00031 0.00106 0.00083
Cl4 0.00033 0.00117 -0.00112
Ge1 -0.00342 -0.00043 0.00016
Ge2 -0.00426 -0.00473 -0.00316
Ge3 0.00045 0.00077 0.00066
Ge4 0.00041 0.00126 -0.00057
Ge5 0.00010 -0.00019 -0.00111
Ge6 0.00175 0.00199 -0.00073
Ge7 -0.23057 0.01391 -0.00287
Ge8 -0.00299 -0.00423 0.00320
Ge9 0.00310 -0.00304 -0.00024
Ge10 0.00082 -0.00043 -0.00001
Ge11 0.00202 0.00201 0.00223
Ge12 0.00636 0.00074 -0.00042
Se1 -0.00067 0.00036 0.00192
Se2 0.00057 0.00109 0.00098
Se3 -0.00028 -0.00030 0.00007
Se4 -0.00049 -0.00018 0.00041
Se5 0.01437 0.01461 -0.00923
Se6 0.00005 -0.00330 0.00065
Se7 0.00125 0.00007 0.00139
Se8 0.00103 -0.00025 0.00009
Se9 0.00115 -0.00001 -0.00006
Se10 0.00204 0.00073 0.00207
Se11 -0.00174 -0.00173 -0.00031
Se12 -0.00017 -0.00185 -0.00099
Se13 -0.00199 -0.00040 -0.00001
Se14 -0.00096 -0.00014 -0.00003
Se15 -0.00037 -0.00023 -0.00019
Se16 0.00004 0.00024 -0.00090
Se17 0.00171 0.00049 -0.00229
Se18 0.00015 0.00022 0.00038
Se19 0.00015 0.00016 -0.00223
Se20 0.01462 0.01451 0.01001
Se21 0.00080 -0.00172 -0.00038
Se22 -0.00133 0.00003 -0.00010
Se23 0.00128 0.00080 -0.00019
Se24 -0.00057 0.00070 -0.00031
Se25 -0.00083 -0.00009 -0.00125
Se26 0.03317 -0.05048 -0.00067
Se27 0.14790 0.03939 0.00263
Se28 0.00341 -0.00060 -0.00259
Se29 -0.00110 -0.00045 0.00137
Se30 -0.00357 0.00058 0.00002
Se31 -0.00110 -0.00118 0.00033
Se32 -0.00108 -0.00086 -0.00006
Se33 -0.00031 0.00113 0.00021
Se34 -0.00062 0.00021 0.00090
Se35 0.00141 0.00065 0.00130
Se36 -0.00115 0.00297 0.00062
Y1 0.00009 0.00064 0.00080
Y2 0.00063 0.00022 -0.00009
Y3 0.00695 -0.00229 -0.00539
Y4 0.00645 -0.00106 0.00482
La1 -0.00046 -0.00070 0.00072
La2 -0.00211 -0.00153 0.00058
La3 0.00210 -0.01118 0.01201
La4 0.00358 -0.01180 -0.01427

Ge7 moved by -0.01500 0.00002 0.00000; energy -294489.616028
Li1 -0.00029 0.00042 0.00033
Li2 0.00260 0.00307 -0.00027
Li3 0.00027 0.00039 -0.00016
Li4 -0.00030 0.00044 -0.00056
Cl1 0.00012 -0.00051 0.00012
Cl2 -0.00016 0.00027 0.00009
Cl3 -0.00006 0.00109 0.00105
Cl4 -0.00007 0.00098 -0.00077
Ge1 0.00070 0.00140 0.00027
Ge2 0.00147 0.00564 0.00268
Ge3 -0.00133 0.00102 0.00063
Ge4 -0.00127 0.00053 -0.00071
Ge5 -0.00160 0.00023 0.00161
Ge6 0.00028 0.00253 -0.00082
Ge7 0.22043 -0.01617 0.00225
Ge8 0.00295 0.00586 -0.00270
Ge9 -0.00325 0.00162 0.00001
Ge10 -0.00099 -0.00097 0.00023
Ge11 0.00003 0.00253 -0.00068
Ge12 -0.00798 -0.00072 -0.00008
Se1 0.00101 0.00075 0.00122
Se2 -0.00162 -0.00101 -0.00095
Se3 0.00114 -0.00087 -0.00007
Se4 -0.00003 -0.00022 -0.00042
Se5 -0.01327 -0.01514 0.00824
Se6 -0.00040 -0.00280 -0.00064
Se7 0.00027 -0.00069 -0.00165
Se8 0.00048 -0.00038 0.00016
Se9 0.00005 -0.00002 0.00029
Se10 -0.00218 -0.00106 -0.00314
Se11 0.00155 -0.00186 0.00234
Se12 0.00000 -0.00175 -0.00106
Se13 0.00071 0.00052 -0.00016
Se14 -0.00034 0.00027 0.00020
Se15 -0.00017 -0.00003 -0.00017
Se16 0.00082 -0.00038 0.00054
Se17 -0.00139 -0.00066 0.00166
Se18 0.00018 -0.00043 0.00024
Se19 0.00018 0.00095 -0.00091
Se20 -0.01506 -0.01669 -0.01001
Se21 0.00121 -0.00201 0.00038
Se22 0.00081 -0.00044 0.00012
Se23 -0.00040 -0.00146 0.00114
Se24 0.00109 0.00078 0.00031
Se25 -0.00055 -0.00021 0.00207
Se26 -0.03496 0.05195 -0.00014
Se27 -0.13788 -0.03768 -0.00132
Se28 -0.00218 0.00056 0.00231
Se29 0.00159 0.00000 -0.00132
Se30 0.00407 -0.00104 -0.00006
Se31 0.00182 -0.00021 0.00005
Se32 0.00181 -0.00052 -0.00033
Se33 0.00115 -0.00127 0.00015
Se34 0.00008 -0.00047 -0.00054
Se35 -0.00114 -0.00063 -0.00247
Se36 0.00143 -0.00294 0.00057
Y1 -0.00152 -0.00076 0.00038
Y2 -0.00094 -0.00087 0.00009
Y3 -0.00838 0.00223 0.00423
Y4 -0.00881 0.00332 -0.00484
La1 0.00089 0.00131 0.00250
La2 0.00076 -0.00255 -0.00056
La3 -0.00163 0.01173 -0.01515
La4 -0.00180 0.01302 0.01417

Ge7 moved by 0.00724 0.01314 0.00000; energy -294489.616240
Li1 -0.00014 0.00082 0.00073
Li2 0.00293 0.00266 0.00030
Li3 -0.00034 -0.00009 0.00029
Li4 -0.00025 0.00063 -0.00053
Cl1 -0.00049 -0.00072 -0.00013
Cl2 -0.00005 0.00036 -0.00011
Cl3 0.00016 0.00113 0.00087
Cl4 0.00019 0.00128 -0.00153
Ge1 -0.00388 -0.00530 0.00002
Ge2 -0.00700 -0.01815 -0.00792
Ge3 -0.00052 0.00199 0.00055
Ge4 -0.00050 0.00189 0.00121
Ge5 -0.00037 -0.00027 -0.00160
Ge6 0.00174 0.00210 -0.00050
Ge7 -0.09666 -0.16884 -0.00418
Ge8 -0.00586 -0.01813 0.00854
Ge9 0.00050 0.00280 -0.00009
Ge10 -0.00018 0.00047 -0.00165
Ge11 0.00163 0.00200 0.00251
Ge12 0.00218 0.00227 -0.00030
Se1 0.00022 -0.00022 0.00107
Se2 0.00213 0.00462 0.00340
Se3 -0.00008 -0.00047 0.00117
Se4 -0.00051 -0.00025 0.00025
Se5 0.02023 0.05083 -0.02520
Se6 0.00004 -0.00338 -0.00007
Se7 -0.00055 0.00199 -0.00101
Se8 0.00042 0.00044 0.00006
Se9 0.00136 0.00062 -0.00019
Se10 0.00332 0.00147 0.00039
Se11 -0.00084 -0.00184 0.00041
Se12 -0.00003 -0.00178 -0.00112
Se13 -0.00164 0.00054 -0.00142
Se14 -0.00081 0.00003 -0.00003
Se15 -0.00035 -0.00035 -0.00014
Se16 0.00049 -0.00101 0.00089
Se17 0.00147 -0.00036 -0.00231
Se18 0.00031 -0.00047 0.00035
Se19 0.00022 0.00005 -0.00170
Se20 0.02073 0.05175 0.02653
Se21 0.00075 -0.00171 -0.00037
Se22 -0.00101 -0.00005 -0.00109
Se23 0.00157 0.00422 -0.00201
Se24 0.00035 -0.00003 0.00063
Se25 -0.00183 0.00238 0.00140
Se26 -0.01815 0.06961 -0.00036
Se27 0.09176 0.03672 0.00187
Se28 0.00379 0.00150 -0.00099
Se29 -0.00012 -0.00045 0.00077
Se30 -0.00102 0.00125 0.00004
Se31 -0.00061 -0.00015 0.00169
Se32 0.00127 -0.00172 -0.00018
Se33 0.00289 -0.00174 0.00027
Se34 -0.00026 -0.00120 -0.00097
Se35 0.00119 -0.00051 0.00151
Se36 -0.00026 0.00105 0.00055
Y1 0.00011 -0.00019 -0.00034
Y2 0.00064 -0.00068 0.00081
Y3 -0.00439 -0.00303 0.00834
Y4 -0.00452 -0.00223 -0.00892
La1 -0.00126 0.00083 0.00096
La2 -0.00093 -0.00322 0.00070
La3 -0.00493 -0.00579 0.00787
La4 -0.00425 -0.00599 -0.01002

Ge7 moved by -0.00724 -0.01314 0.00000; energy -294489.616217
Li1 -0.00046 0.00007 0.00034
Li2 0.00244 0.00282 -0.00031
Li3 0.00026 0.00010 -0.00030
Li4 -0.00036 0.00026 -0.00054
Cl1 0.00048 -0.00034 0.00014
Cl2 -0.00020 0.00012 0.00011
Cl3 0.00010 0.00103 0.00102
Cl4 0.00007 0.00087 -0.00036
Ge1 0.00118 0.00630 0.00041
Ge2 0.00428 0.01919 0.00747
Ge3 -0.00036 -0.00021 0.00073
Ge4 -0.00037 -0.00008 -0.00248
Ge5 -0.00113 0.00030 0.00211
Ge6 0.00028 0.00241 -0.00105
Ge7 0.09515 0.17154 0.00375
Ge8 0.00589 0.01990 -0.00809
Ge9 -0.00068 -0.00420 -0.00013
Ge10 0.00000 -0.00185 0.00186
Ge11 0.00041 0.00252 -0.00097
Ge12 -0.00374 -0.00224 -0.00021
Se1 0.00012 0.00133 0.00207
Se2 -0.00320 -0.00457 -0.00341
Se3 0.00094 -0.00069 -0.00117
Se4 -0.00002 -0.00015 -0.00026
Se5 -0.01962 -0.05267 0.02605
Se6 -0.00038 -0.00274 0.00008
Se7 0.00206 -0.00262 0.00075
Se8 0.00110 -0.00107 0.00019
Se9 -0.00016 -0.00064 0.00042
Se10 -0.00348 -0.00181 -0.00149
Se11 0.00065 -0.00176 0.00163
Se12 -0.00014 -0.00181 -0.00093
Se13 0.00037 -0.00041 0.00125
Se14 -0.00049 0.00010 0.00020
Se15 -0.00019 0.00009 -0.00022
Se16 0.00038 0.00086 -0.00125
Se17 -0.00113 0.00015 0.00168
Se18 0.00002 0.00026 0.00026
Se19 0.00012 0.00106 -0.00144
Se20 -0.02172 -0.05523 -0.02843
Se21 0.00126 -0.00201 0.00037
Se22 0.00048 -0.00035 0.00111
Se23 -0.00069 -0.00491 0.00297
Se24 0.00016 0.00152 -0.00063
Se25 0.00044 -0.00268 -0.00058
Se26 0.01534 -0.06859 -0.00046
Se27 -0.08832 -0.03716 -0.00068
Se28 -0.00260 -0.00153 0.00075
Se29 0.00062 0.00000 -0.00073
Se30 0.00153 -0.00171 -0.00008
Se31 0.00134 -0.00123 -0.00131
Se32 -0.00052 0.00035 -0.00020
Se33 -0.00202 0.00158 0.00010
Se34 -0.00027 0.00093 0.00132
Se35 -0.00090 0.00051 -0.00269
Se36 0.00056 -0.00106 0.00065
Y1 -0.00154 0.00007 0.00152
Y2 -0.00096 0.00004 -0.00081
Y3 0.00295 0.00293 -0.00948
Y4 0.00216 0.00445 0.00888
La1 0.00169 -0.00022 0.00226
La2 -0.00042 -0.00085 -0.00069
La3 0.00532 0.00641 -0.01110
La4 0.00593 0.00733 0.01004

Ge7 moved by 0.00000 0.00000 0.01500; energy -294489.616671
Li1 -0.00060 -0.00008 0.00103
Li2 0.00244 0.00280 0.00035
Li3 0.00009 -0.00007 0.00060
Li4 -0.00024 0.00042 -0.00001
Cl1 0.00032 -0.00047 -0.00054
Cl2 -0.00029 0.00006 -0.00036
Cl3 0.00012 0.00073 0.00026
Cl4 0.00022 0.00088 -0.00111
Ge1 -0.00074 0.00035 0.00418
Ge2 0.00083 0.00823 0.02081
Ge3 -0.00066 0.00127 0.00248
Ge4 0.00145 0.00004 -0.00248
Ge5 0.00000 -0.00125 -0.00082
Ge6 0.00097 0.00233 0.00065
Ge7 -0.00156 0.00058 -0.13608
Ge8 -0.00294 -0.00704 0.02201
Ge9 -0.00001 -0.00075 0.00069
Ge10 -0.00186 0.00006 -0.00177
Ge11 0.00010 0.00358 -0.00030
Ge12 -0.00061 0.00000 -0.00008
Se1 -0.00081 0.00131 0.00417
Se2 -0.00091 -0.00088 -0.00455
Se3 -0.00022 0.00013 0.00238
Se4 -0.00045 -0.00024 -0.00124
Se5 -0.01358 -0.03320 0.03919
Se6 -0.00047 -0.00291 -0.00169
Se7 0.00240 -0.00307 -0.00253
Se8 0.00114 -0.00023 -0.00107
Se9 0.00041 0.00093 -0.00113
Se10 0.00337 -0.00016 -0.00308
Se11 -0.00049 -0.00172 0.00058
Se12 0.00029 -0.00191 -0.00162
Se13 0.00073 -0.00001 0.00078
Se14 -0.00040 0.00005 -0.00064
Se15 -0.00024 -0.00015 -0.00079
Se16 0.00046 -0.00029 -0.00003
Se17 -0.00124 0.00164 0.00124
Se18 0.00026 -0.00060 -0.00020
Se19 0.00043 0.00003 -0.00322
Se20 0.01434 0.03185 0.04036
Se21 0.00132 -0.00211 -0.00100
Se22 0.00052 -0.00089 0.00250
Se23 0.00063 0.00059 -0.00384
Se24 0.00106 0.00015 0.00264
Se25 -0.00320 0.00270 -0.00191
Se26 -0.00095 -0.00012 0.01193
Se27 0.00160 0.00020 0.01240
Se28 -0.00242 -0.00212 -0.00246
Se29 0.00057 -0.00026 -0.00036
Se30 0.00032 -0.00024 0.00119
Se31 -0.00115 -0.00054 0.00110
Se32 0.00041 -0.00078 -0.00093
Se33 0.00045 0.00003 0.00034
Se34 -0.00025 0.00021 0.00038
Se35 0.00114 -0.00133 0.00098
Se36 0.00016 -0.00016 -0.00068
Y1 0.00046 0.00015 0.00304
Y2 -0.00130 -0.00035 0.00201
Y3 -0.00307 0.00357 -0.00283
Y4 0.00154 -0.00293 -0.00247
La1 -0.00035 0.00126 0.00409
La2 -0.00040 -0.00050 0.00321
La3 0.00982 -0.00170 -0.00340
La4 -0.00898 0.00292 -0.00237

Ge7 moved by 0.00000 0.00000 -0.01500; energy -294489.616677
Li1 0.00000 0.00097 0.00004
Li2 0.00293 0.00267 -0.00036
Li3 -0.00016 0.00008 -0.00060
Li4 -0.00037 0.00047 -0.00106
Cl1 -0.00034 -0.00059 0.00054
Cl2 0.00005 0.00042 0.00036
Cl3 0.00013 0.00142 0.00163
Cl4 0.00003 0.00127 -0.00078
Ge1 -0.00199 0.00062 -0.00375
Ge2 -0.00356 -0.00732 -0.02099
Ge3 -0.00022 0.00052 -0.00120
Ge4 -0.00234 0.00175 0.00120
Ge5 -0.00152 0.00127 0.00133
Ge6 0.00106 0.00218 -0.00221
Ge7 0.00376 0.00683 0.13580
Ge8 0.00297 0.00868 -0.02183
Ge9 -0.00019 -0.00066 -0.00090
Ge10 0.00167 -0.00144 0.00198
Ge11 0.00192 0.00094 0.00185
Ge12 -0.00091 0.00001 -0.00043
Se1 0.00116 -0.00021 -0.00104
Se2 -0.00014 0.00097 0.00458
Se3 0.00107 -0.00128 -0.00237
Se4 -0.00008 -0.00016 0.00124
Se5 0.01375 0.03033 -0.03759
Se6 0.00013 -0.00320 0.00170
Se7 -0.00088 0.00244 0.00226
Se8 0.00038 -0.00040 0.00132
Se9 0.00080 -0.00095 0.00136
Se10 -0.00353 -0.00017 0.00198
Se11 0.00031 -0.00187 0.00147
Se12 -0.00046 -0.00169 -0.00043
Se13 -0.00201 0.00014 -0.00095
Se14 -0.00089 0.00009 0.00081
Se15 -0.00029 -0.00011 0.00043
Se16 0.00041 0.00014 -0.00033
Se17 0.00156 -0.00185 -0.00188
Se18 0.00007 0.00039 0.00081
Se19 -0.00009 0.00108 0.00008
Se20 -0.01584 -0.03648 -0.04304
Se21 0.00069 -0.00162 0.00099
Se22 -0.00107 0.00050 -0.00249
Se23 0.00024 -0.00125 0.00478
Se24 -0.00053 0.00133 -0.00262
Se25 0.00182 -0.00300 0.00275
Se26 0.00002 -0.00098 -0.01276
Se27 -0.00278 -0.00072 -0.01133
Se28 0.00361 0.00209 0.00221
Se29 -0.00006 -0.00019 0.00040
Se30 0.00019 -0.00022 -0.00122
Se31 0.00188 -0.00085 -0.00071
Se32 0.00031 -0.00061 0.00055
Se33 0.00041 -0.00017 0.00003
Se34 -0.00029 -0.00047 -0.00002
Se35 -0.00086 0.00132 -0.00216
Se36 0.00012 0.00018 0.00188
Y1 -0.00191 -0.00026 -0.00188
Y2 0.00098 -0.00030 -0.00200
Y3 0.00160 -0.00367 0.00162
Y4 -0.00394 0.00515 0.00250
La1 0.00077 -0.00065 -0.00087
La2 -0.00094 -0.00358 -0.00319
La3 -0.00934 0.00229 0.00015
La4 0.01076 -0.00164 0.00240

Ge9 moved by 0.01500 -0.00002 0.00000; energy -294489.616242
Li1 0.00000 0.00053 0.00008
Li2 0.00288 0.00318 -0.00023
Li3 0.00003 0.00044 -0.00027
Li4 -0.00025 0.00052 -0.00060
Cl1 0.00000 -0.00068 0.00018
Cl2 -0.00011 0.00031 0.00012
Cl3 -0.00028 0.00124 0.00110
Cl4 -0.00030 0.00111 -0.00083
Ge1 -0.00054 0.00003 0.00025
Ge2 -0.00033 -0.00023 -0.00213
Ge3 -0.00662 0.00218 0.00052
Ge4 -0.01962 0.00523 0.00810
Ge5 -0.00075 0.00033 0.00190
Ge6 0.00120 0.00280 -0.00069
Ge7 0.00321 -0.00023 -0.00013
Ge8 0.00092 0.00027 0.00198
Ge9 -0.19358 0.01345 -0.00202
Ge10 -0.01891 0.00326 -0.00800
Ge11 0.00099 0.00258 -0.00091
Ge12 0.00242 0.00174 -0.00036
Se1 0.06102 -0.00807 0.03339
Se2 -0.00074 0.00034 0.00001
Se3 0.00016 -0.00105 -0.00074
Se4 -0.00021 -0.00026 -0.00032
Se5 0.00015 -0.00011 0.00002
Se6 0.00365 -0.00371 -0.00335
Se7 0.00058 0.00091 0.00176
Se8 0.00048 -0.00009 0.00017
Se9 0.00034 0.00004 0.00009
Se10 -0.00097 0.00033 -0.00151
Se11 0.00064 -0.00275 0.00244
Se12 -0.00016 -0.00179 -0.00109
Se13 -0.00108 -0.00022 0.00073
Se14 -0.00060 0.00014 0.00006
Se15 0.00039 0.00060 -0.00023
Se16 0.00336 0.00227 -0.00085
Se17 0.00235 -0.00280 0.00108
Se18 0.00062 -0.00077 0.00033
Se19 0.00464 -0.00042 0.00188
Se20 -0.00070 -0.00074 -0.00063
Se21 0.00070 -0.00193 0.00020
Se22 -0.00059 -0.00087 0.00081
Se23 -0.00004 -0.00010 0.00057
Se24 0.05726 -0.00669 -0.02956
Se25 -0.00064 0.00078 -0.00170
Se26 0.00003 -0.00119 -0.00052
Se27 -0.00047 0.00204 0.00056
Se28 -0.00056 0.00108 0.00087
Se29 0.00076 -0.00101 -0.00144
Se30 0.00079 0.00056 0.00013
Se31 0.00001 -0.00090 -0.00059
Se32 0.00151 -0.00456 -0.00020
Se33 0.06566 0.05450 0.00138
Se34 0.00276 0.00189 0.00100
Se35 0.00189 -0.00247 -0.00158
Se36 0.05474 -0.05182 -0.00143
Y1 -0.00070 -0.00146 0.00132
Y2 -0.00027 -0.00151 -0.00068
Y3 -0.00941 -0.00210 -0.01108
Y4 -0.00971 -0.00132 0.01020
La1 0.00054 0.00120 0.00247
La2 0.00001 -0.00315 -0.00061
La3 -0.00444 -0.00061 -0.00949
La4 -0.00409 -0.00031 0.00806

Ge9 moved by -0.01500 0.00002 0.00000; energy -294489.616248
Li1 -0.00061 0.00035 0.00100
Li2 0.00248 0.00228 0.00021
Li3 -0.00010 -0.00043 0.00027
Li4 -0.00035 0.00037 -0.00047
Cl1 0.00000 -0.00038 -0.00017
Cl2 -0.00012 0.00017 -0.00012
Cl3 0.00053 0.00092 0.00079
Cl4 0.00058 0.00104 -0.00104
Ge1 -0.00215 0.00099 0.00018
Ge2 -0.00238 0.00126 0.00171
Ge3 0.00575 -0.00039 0.00076
Ge4 0.01871 -0.00341 -0.00940
Ge5 -0.00077 -0.00031 -0.00139
Ge6 0.00083 0.00171 -0.00086
Ge7 -0.00315 0.00195 -0.00031
Ge8 -0.00088 0.00147 -0.00155
Ge9 0.19264 -0.01358 0.00159
Ge10 0.01870 -0.00462 0.00823
Ge11 0.00102 0.00193 0.00245
Ge12 -0.00393 -0.00168 -0.00015
Se1 -0.05942 0.00880 -0.02819
Se2 -0.00033 -0.00030 0.00000
Se3 0.00071 -0.00012 0.00074
Se4 -0.00031 -0.00013 0.00031
Se5 0.00073 -0.00059 -0.00098
Se6 -0.00402 -0.00240 0.00335
Se7 0.00093 -0.00153 -0.00202
Se8 0.00103 -0.00054 0.00008
Se9 0.00085 -0.00007 0.00014
Se10 0.00082 -0.00068 0.00041
Se11 -0.00082 -0.00085 -0.00039
Se12 -0.00002 -0.00180 -0.00096
Se13 -0.00021 0.00036 -0.00091
Se14 -0.00070 0.00000 0.00012
Se15 -0.00093 -0.00087 -0.00013
Se16 -0.00248 -0.00241 0.00050
Se17 -0.00202 0.00260 -0.00170
Se18 -0.00029 0.00056 0.00029
Se19 -0.00431 0.00154 -0.00502
Se20 0.00001 -0.00160 0.00063
Se21 0.00131 -0.00179 -0.00020
Se22 0.00006 0.00046 -0.00079
Se23 0.00091 -0.00060 0.00039
Se24 -0.05561 0.00786 0.02766
Se25 -0.00075 -0.00109 0.00254
Se26 -0.00142 0.00087 -0.00030
Se27 0.00032 -0.00238 0.00055
Se28 0.00177 -0.00112 -0.00111
Se29 -0.00025 0.00055 0.00148
Se30 -0.00029 -0.00103 -0.00016
Se31 0.00071 -0.00048 0.00098
Se32 -0.00079 0.00319 -0.00018
Se33 -0.06600 -0.05730 -0.00105
Se34 -0.00329 -0.00214 -0.00066
Se35 -0.00160 0.00246 0.00038
Se36 -0.05486 0.05376 0.00269
Y1 -0.00073 0.00134 -0.00015
Y2 -0.00004 0.00086 0.00069
Y3 0.00797 0.00203 0.00987
Y4 0.00735 0.00357 -0.01018
La1 -0.00010 -0.00058 0.00075
La2 -0.00136 -0.00091 0.00060
La3 0.00486 0.00125 0.00628
La4 0.00581 0.00162 -0.00808

Ge9 moved by 0.00724 0.01314 0.00000; energy -294489.616058
Li1 -0.00032 0.00025 0.00038
Li2 0.00269 0.00275 -0.00012
Li3 0.00038 0.00019 0.00005
Li4 -0.00032 0.00039 -0.00057
Cl1 0.00015 -0.00058 0.00011
Cl2 -0.00023 0.00019 0.00009
Cl3 0.00001 0.00102 0.00092
Cl4 0.00037 0.00082 -0.00048
Ge1 -0.00103 0.00145 0.00022
Ge2 -0.00047 0.00078 -0.00029
Ge3 -0.00205 -0.00041 0.00061
Ge4 -0.00568 -0.00011 0.00205
Ge5 -0.00044 0.00084 0.00135
Ge6 0.00116 0.00289 -0.00085
Ge7 -0.00047 0.00495 -0.00022
Ge8 0.00070 0.00160 0.00041
Ge9 -0.07792 -0.20361 -0.00348
Ge10 -0.00566 -0.00138 -0.00271
Ge11 0.00126 0.00306 -0.00026
Ge12 0.00276 0.00605 -0.00040
Se1 0.02082 0.00667 0.01239
Se2 -0.00098 0.00006 -0.00070
Se3 -0.00054 -0.00232 -0.00056
Se4 -0.00036 -0.00030 -0.00027
Se5 -0.00066 -0.00019 -0.00029
Se6 0.00093 -0.00274 -0.00064
Se7 0.00166 0.00049 0.00126
Se8 0.00115 -0.00046 0.00008
Se9 0.00053 -0.00024 0.00023
Se10 0.00001 -0.00076 0.00016
Se11 -0.00087 -0.00245 0.00080
Se12 -0.00035 -0.00196 -0.00097
Se13 -0.00158 -0.00101 0.00121
Se14 -0.00078 -0.00003 0.00008
Se15 -0.00005 0.00021 -0.00027
Se16 0.00246 0.00152 -0.00283
Se17 0.00035 0.00013 -0.00180
Se18 0.00018 0.00013 0.00024
Se19 0.00160 0.00087 -0.00070
Se20 -0.00108 -0.00144 0.00007
Se21 0.00090 -0.00187 0.00025
Se22 -0.00122 -0.00205 0.00061
Se23 0.00005 -0.00025 0.00103
Se24 0.02073 0.00654 -0.01053
Se25 0.00052 0.00042 -0.00157
Se26 0.00133 -0.00306 -0.00047
Se27 0.00081 -0.00175 0.00050
Se28 0.00056 -0.00084 -0.00073
Se29 -0.00065 -0.00087 0.00025
Se30 -0.00060 -0.00211 0.00014
Se31 -0.00059 -0.00171 -0.00104
Se32 -0.00027 -0.00546 -0.00018
Se33 0.08972 0.09675 0.00176
Se34 0.00173 0.00134 0.00294
Se35 0.00032 -0.00004 0.00085
Se36 -0.03241 0.06479 0.00310
Y1 -0.00181 0.00009 0.00149
Y2 -0.00128 -0.00016 -0.00081
Y3 -0.01123 0.00838 -0.01595
Y4 -0.01157 0.00875 0.01498
La1 0.00126 0.00077 0.00140
La2 -0.00030 -0.00136 0.00009
La3 0.00299 0.00756 0.00267
La4 0.00368 0.00886 -0.00508

Ge9 moved by -0.00724 -0.01314 0.00000; energy -294489.616030
Li1 -0.00029 0.00064 0.00069
Li2 0.00267 0.00272 0.00010
Li3 -0.00046 -0.00018 -0.00005
Li4 -0.00029 0.00051 -0.00050
Cl1 -0.00016 -0.00048 -0.00011
Cl2 -0.00001 0.00029 -0.00009
Cl3 0.00025 0.00113 0.00096
Cl4 -0.00010 0.00134 -0.00140
Ge1 -0.00167 -0.00043 0.00021
Ge2 -0.00223 0.00023 -0.00013
Ge3 0.00122 0.00220 0.00067
Ge4 0.00492 0.00193 -0.00341
Ge5 -0.00110 -0.00083 -0.00084
Ge6 0.00087 0.00162 -0.00070
Ge7 0.00053 -0.00325 -0.00022
Ge8 -0.00065 0.00012 0.00002
Ge9 0.08559 0.20872 0.00333
Ge10 0.00560 0.00002 0.00300
Ge11 0.00075 0.00145 0.00181
Ge12 -0.00427 -0.00594 -0.00012
Se1 -0.02077 -0.00568 -0.00930
Se2 -0.00009 -0.00001 0.00070
Se3 0.00141 0.00115 0.00056
Se4 -0.00017 -0.00009 0.00026
Se5 0.00154 -0.00051 -0.00069
Se6 -0.00131 -0.00337 0.00067
Se7 -0.00017 -0.00109 -0.00153
Se8 0.00036 -0.00017 0.00017
Se9 0.00066 0.00021 0.00000
Se10 -0.00016 0.00042 -0.00127
Se11 0.00070 -0.00115 0.00125
Se12 0.00018 -0.00163 -0.00108
Se13 0.00029 0.00116 -0.00139
Se14 -0.00051 0.00017 0.00009
Se15 -0.00050 -0.00048 -0.00009
Se16 -0.00161 -0.00167 0.00252
Se17 -0.00004 -0.00034 0.00118
Se18 0.00015 -0.00033 0.00037
Se19 -0.00130 0.00025 -0.00247
Se20 0.00039 -0.00090 -0.00006
Se21 0.00111 -0.00185 -0.00026
Se22 0.00070 0.00164 -0.00060
Se23 0.00082 -0.00044 -0.00007
Se24 -0.02048 -0.00517 0.01056
Se25 -0.00193 -0.00070 0.00241
Se26 -0.00275 0.00278 -0.00035
Se27 -0.00096 0.00143 0.00062
Se28 0.00064 0.00080 0.00050
Se29 0.00117 0.00041 -0.00022
Se30 0.00114 0.00163 -0.00017
Se31 0.00131 0.00034 0.00143
Se32 0.00100 0.00408 -0.00020
Se33 -0.09474 -0.10457 -0.00150
Se34 -0.00228 -0.00161 -0.00263
Se35 -0.00003 0.00004 -0.00204
Se36 0.03111 -0.06338 -0.00184
Y1 0.00039 -0.00020 -0.00032
Y2 0.00097 -0.00049 0.00083
Y3 0.00983 -0.00858 0.01485
Y4 0.00925 -0.00662 -0.01506
La1 -0.00083 -0.00016 0.00183
La2 -0.00104 -0.00271 -0.00009
La3 -0.00260 -0.00691 -0.00587
La4 -0.00199 -0.00750 0.00505

Ge9 moved by 0.00000 0.00000 0.01500; energy -294489.616615
Li1 -0.00011 0.00065 0.00074
Li2 0.00266 0.00312 0.00058
Li3 0.00038 0.00025 0.00091
Li4 -0.00026 0.00050 -0.00006
Cl1 -0.00005 -0.00074 -0.00043
Cl2 -0.00011 0.00042 -0.00049
Cl3 0.00007 0.00089 0.00017
Cl4 -0.00097 0.00169 -0.00255
Ge1 -0.00137 0.00050 0.00194
Ge2 -0.00176 -0.00127 -0.00193
Ge3 -0.00046 0.00084 0.00483
Ge4 -0.00767 0.00190 0.02191
Ge5 -0.00001 -0.00133 -0.00067
Ge6 0.00110 0.00221 0.00078
Ge7 -0.00009 0.00096 0.00057
Ge8 0.00015 0.00280 -0.00166
Ge9 -0.00512 -0.00301 -0.14371
Ge10 0.00808 -0.00192 0.02160
Ge11 0.00031 0.00360 -0.00014
Ge12 -0.00069 0.00015 0.00021
Se1 0.04245 -0.00378 0.04757
Se2 -0.00049 0.00051 -0.00152
Se3 0.00086 0.00025 0.00174
Se4 -0.00041 0.00005 -0.00128
Se5 0.00067 0.00069 0.00211
Se6 0.00036 -0.00301 -0.00428
Se7 -0.00029 0.00104 0.00110
Se8 0.00104 -0.00017 -0.00083
Se9 0.00036 0.00055 -0.00047
Se10 0.00029 -0.00034 -0.00045
Se11 -0.00033 -0.00294 0.00194
Se12 0.00031 -0.00184 -0.00171
Se13 -0.00062 0.00035 -0.00030
Se14 -0.00068 0.00001 -0.00068
Se15 -0.00035 -0.00018 -0.00144
Se16 -0.00113 -0.00334 -0.00285
Se17 0.00182 -0.00354 -0.00199
Se18 0.00014 -0.00034 -0.00051
Se19 -0.00097 0.00075 -0.00581
Se20 -0.00063 -0.00196 0.00266
Se21 0.00075 -0.00212 -0.00132
Se22 -0.00071 -0.00100 0.00169
Se23 0.00084 -0.00082 -0.00109
Se24 -0.03622 0.00392 0.04117
Se25 0.00017 -0.00171 0.00208
Se26 -0.00067 -0.00027 -0.00147
Se27 -0.00006 -0.00021 0.00081
Se28 0.00026 0.00016 -0.00007
Se29 0.00037 0.00087 0.00094
Se30 0.00022 -0.00013 -0.00096
Se31 0.00023 -0.00104 -0.00008
Se32 0.00031 -0.00082 0.00097
Se33 0.00174 0.00133 0.01469
Se34 0.00130 0.00292 -0.00214
Se35 -0.00117 0.00396 -0.00284
Se36 -0.00126 0.00232 0.01199
Y1 -0.00165 0.00117 0.00335
Y2 0.00062 -0.00134 0.00255
Y3 -0.00410 -0.01045 -0.00351
Y4 0.00209 0.01167 -0.00278
La1 -0.00053 -0.00070 0.00391
La2 -0.00059 -0.00353 0.00220
La3 -0.00107 0.00534 -0.00347
La4 0.00263 -0.00450 -0.00222

Ge9 moved by 0.00000 0.00000 -0.01500; energy -294489.616618
Li1 -0.00050 0.00023 0.00033
Li2 0.00270 0.00234 -0.00060
Li3 -0.00045 -0.00023 -0.00091
Li4 -0.00035 0.00040 -0.00101
Cl1 0.00004 -0.00032 0.00043
Cl2 -0.00013 0.00007 0.00049
Cl3 0.00019 0.00126 0.00172
Cl4 0.00123 0.00046 0.00067
Ge1 -0.00132 0.00052 -0.00151
Ge2 -0.00094 0.00230 0.00151
Ge3 -0.00036 0.00094 -0.00355
Ge4 0.00688 -0.00013 -0.02292
Ge5 -0.00151 0.00135 0.00119
Ge6 0.00093 0.00230 -0.00233
Ge7 0.00016 0.00078 -0.00102
Ge8 -0.00010 -0.00106 0.00209
Ge9 -0.00131 0.00278 0.14361
Ge10 -0.00817 0.00050 -0.02163
Ge11 0.00171 0.00092 0.00168
Ge12 -0.00082 -0.00013 -0.00072
Se1 -0.03959 0.00441 -0.04179
Se2 -0.00059 -0.00047 0.00152
Se3 0.00001 -0.00140 -0.00174
Se4 -0.00011 -0.00044 0.00127
Se5 0.00021 -0.00140 -0.00309
Se6 -0.00075 -0.00309 0.00431
Se7 0.00181 -0.00166 -0.00137
Se8 0.00047 -0.00046 0.00108
Se9 0.00083 -0.00058 0.00070
Se10 -0.00044 -0.00001 -0.00066
Se11 0.00015 -0.00067 0.00011
Se12 -0.00049 -0.00175 -0.00034
Se13 -0.00067 -0.00021 0.00014
Se14 -0.00061 0.00013 0.00086
Se15 -0.00020 -0.00009 0.00108
Se16 0.00199 0.00320 0.00251
Se17 -0.00150 0.00332 0.00136
Se18 0.00018 0.00014 0.00113
Se19 0.00126 0.00037 0.00264
Se20 -0.00006 -0.00039 -0.00264
Se21 0.00126 -0.00160 0.00131
Se22 0.00019 0.00062 -0.00167
Se23 0.00002 0.00011 0.00205
Se24 0.03917 -0.00287 -0.04390
Se25 -0.00155 0.00142 -0.00125
Se26 -0.00074 -0.00001 0.00065
Se27 -0.00009 -0.00012 0.00030
Se28 0.00093 -0.00020 -0.00016
Se29 0.00014 -0.00134 -0.00090
Se30 0.00028 -0.00034 0.00093
Se31 0.00048 -0.00033 0.00047
Se32 0.00041 -0.00056 -0.00135
Se33 -0.00031 -0.00073 -0.01431
Se34 -0.00184 -0.00317 0.00249
Se35 0.00146 -0.00398 0.00166
Se36 0.00208 -0.00324 -0.01086
Y1 0.00022 -0.00129 -0.00219
Y2 -0.00093 0.00069 -0.00254
Y3 0.00266 0.01028 0.00229
Y4 -0.00446 -0.00953 0.00283
La1 0.00097 0.00132 -0.00069
La2 -0.00075 -0.00055 -0.00220
La3 0.00152 -0.00467 0.00021
La4 -0.00089 0.00585 0.00225

Se1 moved by 0.01500 -0.00002 0.00000; energy -294489.616679
Li1 -0.00016 0.00059 0.00072
Li2 0.00232 0.00278 0.00024
Li3 0.00045 -0.00041 0.00036
Li4 -0.00034 0.00047 -0.00034
Cl1 -0.00007 -0.00066 -0.00026
Cl2 0.00007 0.00035 -0.00030
Cl3 0.00042 0.00102 0.00075
Cl4 0.00218 0.00130 -0.00023
Ge1 -0.00147 0.00060 0.00053
Ge2 -0.00228 0.00130 0.00056
Ge3 0.00417 0.00010 -0.00013
Ge4 0.05620 -0.00732 -0.03778
Ge5 -0.00055 -0.00017 -0.00004
Ge6 0.00141 0.00201 -0.00006
Ge7 -0.00082 0.00139 -0.00121
Ge8 0.00002 0.00093 -0.00004
Ge9 0.05953 -0.00993 0.03982
Ge10 0.00438 -0.00151 0.00122
Ge11 0.00044 0.00154 0.00103
Ge12 -0.00151 -0.00079 -0.00056
Se1 -0.13501 0.01616 -0.00266
Se2 -0.00017 -0.00125 -0.00009
Se3 0.00060 0.00039 0.00014
Se4 -0.00030 -0.00015 -0.00022
Se5 0.00038 -0.00016 -0.00042
Se6 -0.00609 -0.00228 0.00509
Se7 0.00196 -0.00265 -0.00009
Se8 0.00090 -0.00068 -0.00011
Se9 0.00065 0.00011 0.00002
Se10 0.00008 -0.00017 -0.00052
Se11 0.00025 -0.00113 0.00048
Se12 0.00016 -0.00140 -0.00130
Se13 -0.00042 0.00063 -0.00057
Se14 -0.00063 0.00004 -0.00010
Se15 -0.00077 -0.00061 -0.00029
Se16 -0.00015 -0.00074 0.00000
Se17 0.00053 -0.00325 -0.00248
Se18 -0.00022 0.00036 0.00018
Se19 -0.00163 0.00099 -0.00186
Se20 -0.00011 -0.00264 0.00004
Se21 0.00078 -0.00090 -0.00084
Se22 -0.00035 -0.00033 0.00013
Se23 0.00058 -0.00037 0.00047
Se24 -0.00588 0.00176 -0.00514
Se25 -0.00058 -0.00053 0.00071
Se26 0.00015 -0.00254 0.00000
Se27 0.00031 -0.00051 0.00075
Se28 0.00103 -0.00027 -0.00030
Se29 0.00030 0.00004 0.00025
Se30 0.00077 0.00033 0.00043
Se31 0.00040 -0.00069 0.00032
Se32 0.00055 -0.00021 0.00033
Se33 0.00410 0.00482 0.00735
Se34 0.00337 0.00480 -0.00670
Se35 -0.00008 0.00043 -0.00058
Se36 0.00080 -0.00381 0.00403
Y1 -0.00073 0.00054 0.00069
Y2 0.00182 -0.00027 0.00169
Y3 0.00554 0.00281 -0.00079
Y4 0.00068 0.00154 -0.00182
La1 -0.00007 -0.00002 0.00175
La2 -0.00150 -0.00281 0.00084
La3 0.00188 0.00022 -0.00211
La4 0.00172 0.00083 -0.00098

Se1 moved by -0.01500 0.00002 0.00000; energy -294489.616662
Li1 -0.00043 0.00031 0.00035
Li2 0.00304 0.00270 -0.00025
Li3 -0.00052 0.00043 -0.00036
Li4 -0.00027 0.00042 -0.00073
Cl1 0.00006 -0.00040 0.00025
Cl2 -0.00031 0.00014 0.00029
Cl3 -0.00017 0.00114 0.00114
Cl4 -0.00186 0.00085 -0.00161
Ge1 -0.00122 0.00042 -0.00011
Ge2 -0.00042 -0.00027 -0.00098
Ge3 -0.00506 0.00168 0.00143
Ge4 -0.05821 0.00956 0.03851
Ge5 -0.00097 0.00019 0.00055
Ge6 0.00061 0.00250 -0.00148
Ge7 0.00086 0.00035 0.00076
Ge8 0.00004 0.00080 0.00049
Ge9 -0.06091 0.00900 -0.04215
Ge10 -0.00457 0.00012 -0.00100
Ge11 0.00158 0.00297 0.00052
Ge12 -0.00003 0.00079 0.00004
Se1 0.13773 -0.01569 0.00586
Se2 -0.00090 0.00127 0.00011
Se3 0.00027 -0.00152 -0.00015
Se4 -0.00022 -0.00024 0.00020
Se5 0.00048 -0.00054 -0.00054
Se6 0.00575 -0.00382 -0.00512
Se7 -0.00044 0.00203 -0.00019
Se8 0.00062 0.00005 0.00037
Se9 0.00055 -0.00014 0.00021
Se10 -0.00023 -0.00017 -0.00059
Se11 -0.00043 -0.00247 0.00155
Se12 -0.00033 -0.00220 -0.00075
Se13 -0.00087 -0.00048 0.00040
Se14 -0.00067 0.00010 0.00027
Se15 0.00023 0.00035 -0.00008
Se16 0.00102 0.00059 -0.00037
Se17 -0.00020 0.00307 0.00193
Se18 0.00055 -0.00057 0.00043
Se19 0.00197 0.00013 -0.00128
Se20 -0.00058 0.00028 -0.00006
Se21 0.00123 -0.00281 0.00084
Se22 -0.00017 -0.00005 -0.00011
Se23 0.00028 -0.00032 0.00049
Se24 0.00641 -0.00027 0.00516
Se25 -0.00081 0.00022 0.00010
Se26 -0.00154 0.00225 -0.00077
Se27 -0.00046 0.00017 0.00037
Se28 0.00017 0.00024 0.00007
Se29 0.00021 -0.00049 -0.00021
Se30 -0.00025 -0.00078 -0.00045
Se31 0.00031 -0.00069 0.00006
Se32 0.00016 -0.00116 -0.00070
Se33 -0.00331 -0.00508 -0.00713
Se34 -0.00396 -0.00517 0.00720
Se35 0.00037 -0.00045 -0.00061
Se36 -0.00054 0.00386 -0.00289
Y1 -0.00071 -0.00066 0.00050
Y2 -0.00215 -0.00039 -0.00169
Y3 -0.00696 -0.00310 -0.00040
Y4 -0.00305 0.00066 0.00182
La1 0.00051 0.00064 0.00149
La2 0.00016 -0.00130 -0.00083
La3 -0.00143 0.00043 -0.00114
La4 0.00001 0.00050 0.00098

Se1 moved by 0.00724 0.01314 0.00000; energy -294489.617367
Li1 0.00003 0.00076 0.00060
Li2 0.00254 0.00294 0.00012
Li3 -0.00030 -0.00025 -0.00027
Li4 -0.00028 0.00055 -0.00042
Cl1 -0.00017 -0.00060 -0.00013
Cl2 0.00006 0.00031 -0.00026
Cl3 0.00025 0.00110 0.00082
Cl4 0.00050 0.00129 -0.00113
Ge1 -0.00169 0.00021 0.00007
Ge2 -0.00187 0.00007 -0.00049
Ge3 0.00083 0.00125 0.00040
Ge4 0.02031 0.00682 -0.01592
Ge5 -0.00073 -0.00010 0.00016
Ge6 0.00131 0.00215 -0.00025
Ge7 -0.00054 0.00042 -0.00001
Ge8 -0.00032 0.00059 0.00054
Ge9 0.02181 0.00509 0.01610
Ge10 0.00124 -0.00031 0.00049
Ge11 -0.00022 0.00079 0.00142
Ge12 -0.00220 -0.00158 -0.00102
Se1 -0.05187 -0.02174 0.00036
Se2 -0.00038 0.00031 0.00037
Se3 0.00080 0.00077 -0.00025
Se4 -0.00026 -0.00015 -0.00022
Se5 0.00068 -0.00053 -0.00035
Se6 -0.00206 -0.00368 0.00145
Se7 -0.00109 0.00208 -0.00235
Se8 0.00066 -0.00026 0.00007
Se9 0.00064 0.00019 0.00006
Se10 -0.00001 -0.00008 -0.00069
Se11 0.00154 0.00059 0.00092
Se12 0.00014 -0.00144 -0.00123
Se13 -0.00009 0.00154 -0.00175
Se14 -0.00062 0.00010 -0.00015
Se15 -0.00047 -0.00030 -0.00047
Se16 0.00014 -0.00034 0.00018
Se17 -0.00403 -0.00004 0.00216
Se18 0.00018 -0.00015 0.00037
Se19 -0.00034 0.00051 -0.00164
Se20 -0.00008 -0.00098 -0.00050
Se21 0.00086 -0.00087 -0.00042
Se22 0.00012 0.00002 0.00015
Se23 0.00053 -0.00027 0.00038
Se24 -0.00194 0.00013 -0.00143
Se25 -0.00095 -0.00006 0.00045
Se26 -0.00274 0.00284 0.00223
Se27 -0.00026 0.00026 0.00037
Se28 0.00046 0.00058 0.00019
Se29 0.00045 -0.00002 0.00004
Se30 0.00219 0.00228 0.00005
Se31 0.00046 -0.00064 0.00041
Se32 0.00094 0.00077 0.00143
Se33 0.00650 0.00372 0.00794
Se34 0.00577 0.00338 -0.00730
Se35 0.00014 -0.00002 -0.00072
Se36 -0.00437 0.00124 -0.00247
Y1 -0.00034 0.00005 0.00067
Y2 0.00198 -0.00111 0.00196
Y3 0.00537 -0.00165 -0.00056
Y4 0.00099 0.00050 -0.00195
La1 -0.00018 0.00013 0.00173
La2 -0.00121 -0.00293 0.00051
La3 0.00103 -0.00578 -0.00184
La4 0.00015 -0.00046 0.00102

Se1 moved by -0.00724 -0.01314 0.00000; energy -294489.617348
Li1 -0.00064 0.00013 0.00047
Li2 0.00282 0.00253 -0.00013
Li3 0.00024 0.00026 0.00028
Li4 -0.00033 0.00034 -0.00065
Cl1 0.00016 -0.00046 0.00013
Cl2 -0.00030 0.00018 0.00026
Cl3 0.00001 0.00105 0.00106
Cl4 -0.00022 0.00087 -0.00074
Ge1 -0.00100 0.00083 0.00038
Ge2 -0.00080 0.00092 0.00003
Ge3 -0.00166 0.00052 0.00087
Ge4 -0.02079 -0.00484 0.01460
Ge5 -0.00080 0.00012 0.00035
Ge6 0.00071 0.00237 -0.00130
Ge7 0.00062 0.00128 -0.00039
Ge8 0.00039 0.00116 -0.00012
Ge9 -0.02159 -0.00626 -0.01629
Ge10 -0.00137 -0.00110 -0.00025
Ge11 0.00227 0.00373 0.00015
Ge12 0.00071 0.00161 0.00049
Se1 0.05202 0.02338 0.00279
Se2 -0.00070 -0.00027 -0.00040
Se3 0.00007 -0.00191 0.00024
Se4 -0.00026 -0.00025 0.00021
Se5 0.00019 -0.00016 -0.00061
Se6 0.00166 -0.00242 -0.00140
Se7 0.00259 -0.00266 0.00212
Se8 0.00087 -0.00038 0.00017
Se9 0.00055 -0.00022 0.00017
Se10 -0.00015 -0.00026 -0.00043
Se11 -0.00170 -0.00415 0.00114
Se12 -0.00031 -0.00216 -0.00083
Se13 -0.00120 -0.00141 0.00161
Se14 -0.00067 0.00004 0.00032
Se15 -0.00007 0.00004 0.00011
Se16 0.00072 0.00019 -0.00054
Se17 0.00435 -0.00021 -0.00278
Se18 0.00014 -0.00005 0.00025
Se19 0.00065 0.00062 -0.00151
Se20 -0.00063 -0.00135 0.00053
Se21 0.00116 -0.00283 0.00043
Se22 -0.00065 -0.00042 -0.00013
Se23 0.00033 -0.00043 0.00058
Se24 0.00241 0.00138 0.00138
Se25 -0.00043 -0.00026 0.00038
Se26 0.00136 -0.00310 -0.00309
Se27 0.00010 -0.00059 0.00074
Se28 0.00072 -0.00061 -0.00041
Se29 0.00006 -0.00043 0.00000
Se30 -0.00165 -0.00269 -0.00009
Se31 0.00025 -0.00074 -0.00003
Se32 -0.00024 -0.00215 -0.00184
Se33 -0.00573 -0.00393 -0.00766
Se34 -0.00640 -0.00371 0.00775
Se35 0.00015 0.00002 -0.00048
Se36 0.00465 -0.00129 0.00369
Y1 -0.00111 -0.00016 0.00051
Y2 -0.00233 0.00046 -0.00195
Y3 -0.00731 0.00067 -0.00062
Y4 -0.00339 0.00170 0.00194
La1 0.00062 0.00049 0.00150
La2 -0.00013 -0.00112 -0.00051
La3 -0.00055 0.00631 -0.00140
La4 0.00161 0.00177 -0.00104

Se1 moved by 0.00000 0.00000 0.01500; energy -294489.616789
Li1 0.00009 0.00039 0.00077
Li2 0.00246 0.00253 0.00008
Li3 -0.00051 -0.00048 -0.00059
Li4 -0.00030 0.00035 -0.00078
Cl1 -0.00019 -0.00044 0.00003
Cl2 -0.00053 0.00012 0.00022
Cl3 0.00043 0.00112 0.00125
Cl4 0.00253 0.00104 0.00009
Ge1 -0.00201 0.00076 -0.00149
Ge2 -0.00161 0.00151 0.00253
Ge3 0.00282 0.00004 -0.00395
Ge4 -0.03127 0.00535 0.04067
Ge5 -0.00071 0.00039 -0.00108
Ge6 0.00067 0.00201 -0.00230
Ge7 0.00037 0.00010 0.00239
Ge8 0.00069 0.00065 -0.00144
Ge9 0.02947 -0.00505 0.04322
Ge10 -0.00349 0.00019 -0.00412
Ge11 0.00113 0.00178 0.00224
Ge12 -0.00091 0.00050 0.00118
Se1 -0.00161 0.00117 -0.12225
Se2 -0.00044 -0.00022 0.00186
Se3 0.00065 -0.00040 0.00100
Se4 -0.00022 -0.00018 0.00131
Se5 0.00033 -0.00042 -0.00195
Se6 -0.00404 -0.00232 0.01171
Se7 0.00298 -0.00526 -0.00012
Se8 0.00074 -0.00020 0.00064
Se9 0.00086 -0.00031 0.00047
Se10 -0.00019 -0.00016 -0.00015
Se11 0.00041 -0.00055 0.00037
Se12 -0.00036 -0.00200 -0.00052
Se13 -0.00034 0.00013 -0.00095
Se14 -0.00072 0.00000 0.00065
Se15 -0.00041 -0.00039 0.00050
Se16 0.00063 0.00031 0.00052
Se17 -0.00299 0.00410 -0.00093
Se18 0.00013 0.00035 0.00043
Se19 0.00043 0.00048 0.00310
Se20 -0.00102 -0.00058 0.00220
Se21 0.00163 -0.00201 0.00134
Se22 -0.00016 -0.00018 -0.00158
Se23 0.00042 -0.00037 0.00191
Se24 0.00555 -0.00068 0.01113
Se25 -0.00080 -0.00017 0.00076
Se26 -0.00273 0.00484 -0.00111
Se27 -0.00071 0.00016 -0.00022
Se28 0.00127 -0.00038 -0.00068
Se29 0.00021 -0.00011 0.00051
Se30 -0.00041 -0.00144 -0.00076
Se31 0.00048 -0.00050 0.00072
Se32 0.00009 -0.00069 -0.00096
Se33 0.00635 0.00524 0.00272
Se34 -0.00667 -0.00522 0.00266
Se35 0.00024 -0.00041 -0.00019
Se36 0.00293 -0.00483 0.00091
Y1 -0.00076 -0.00018 -0.00177
Y2 -0.00140 0.00157 -0.00169
Y3 -0.00092 -0.00040 0.00952
Y4 0.00011 -0.00100 -0.00146
La1 0.00033 0.00024 -0.00035
La2 -0.00087 -0.00155 -0.00015
La3 -0.00013 -0.00042 0.00334
La4 0.00198 0.00209 -0.00140

Se1 moved by 0.00000 0.00000 -0.01500; energy -294489.616741
Li1 -0.00070 0.00050 0.00030
Li2 0.00290 0.00293 -0.00009
Li3 0.00045 0.00049 0.00060
Li4 -0.00031 0.00054 -0.00029
Cl1 0.00018 -0.00062 -0.00003
Cl2 0.00029 0.00037 -0.00023
Cl3 -0.00017 0.00104 0.00063
Cl4 -0.00219 0.00111 -0.00196
Ge1 -0.00068 0.00026 0.00192
Ge2 -0.00109 -0.00049 -0.00296
Ge3 -0.00359 0.00173 0.00524
Ge4 0.02801 -0.00313 -0.03932
Ge5 -0.00081 -0.00038 0.00158
Ge6 0.00136 0.00250 0.00076
Ge7 -0.00032 0.00162 -0.00283
Ge8 -0.00063 0.00108 0.00187
Ge9 -0.03218 0.00413 -0.04614
Ge10 0.00341 -0.00160 0.00433
Ge11 0.00088 0.00273 -0.00069
Ge12 -0.00062 -0.00048 -0.00169
Se1 0.00705 -0.00076 0.12542
Se2 -0.00063 0.00023 -0.00186
Se3 0.00022 -0.00074 -0.00099
Se4 -0.00030 -0.00022 -0.00133
Se5 0.00054 -0.00027 0.00099
Se6 0.00355 -0.00376 -0.01143
Se7 -0.00145 0.00458 -0.00015
Se8 0.00078 -0.00043 -0.00039
Se9 0.00033 0.00027 -0.00024
Se10 0.00004 -0.00018 -0.00096
Se11 -0.00058 -0.00303 0.00167
Se12 0.00019 -0.00160 -0.00153
Se13 -0.00095 0.00001 0.00076
Se14 -0.00057 0.00013 -0.00048
Se15 -0.00013 0.00012 -0.00087
Se16 0.00023 -0.00047 -0.00088
Se17 0.00329 -0.00434 0.00034
Se18 0.00018 -0.00055 0.00017
Se19 -0.00015 0.00065 -0.00625
Se20 0.00032 -0.00179 -0.00219
Se21 0.00039 -0.00169 -0.00136
Se22 -0.00037 -0.00022 0.00160
Se23 0.00045 -0.00032 -0.00095
Se24 -0.00518 0.00219 -0.01143
Se25 -0.00059 -0.00013 0.00007
Se26 0.00135 -0.00518 0.00034
Se27 0.00057 -0.00050 0.00134
Se28 -0.00006 0.00033 0.00045
Se29 0.00031 -0.00035 -0.00048
Se30 0.00093 0.00098 0.00073
Se31 0.00023 -0.00088 -0.00034
Se32 0.00062 -0.00068 0.00059
Se33 -0.00558 -0.00539 -0.00235
Se34 0.00602 0.00493 -0.00229
Se35 0.00005 0.00040 -0.00101
Se36 -0.00268 0.00479 0.00030
Y1 -0.00069 0.00008 0.00295
Y2 0.00108 -0.00220 0.00172
Y3 -0.00051 0.00022 -0.01070
Y4 -0.00246 0.00322 0.00142
La1 0.00010 0.00038 0.00359
La2 -0.00047 -0.00251 0.00016
La3 0.00059 0.00110 -0.00658
La4 -0.00023 -0.00076 0.00138

Se2 moved by 0.00936 -0.00001 0.01172; energy -294489.616909
Li1 -0.00048 0.00107 0.00146
Li2 0.00375 0.00287 0.00051
Li3 -0.00027 0.00054 0.00085
Li4 -0.00057 0.00101 -0.00078
Cl1 0.00303 0.00194 -0.00182
Cl2 -0.00010 0.00006 -0.00058
Cl3 -0.00013 0.00103 0.00045
Cl4 -0.00068 0.00043 -0.00182
Ge1 0.02512 0.04202 0.05524
Ge2 -0.00323 -0.00983 0.02642
Ge3 -0.00134 0.00062 0.00260
Ge4 -0.00035 0.00008 0.00085
Ge5 -0.00041 0.00013 -0.00121
Ge6 0.00157 0.00198 0.00021
Ge7 0.00145 0.00496 -0.00404
Ge8 -0.00006 -0.00028 -0.00312
Ge9 -0.00022 -0.00157 -0.00127
Ge10 -0.00023 -0.00031 -0.00111
Ge11 -0.00042 0.00227 0.00291
Ge12 -0.00101 0.00010 -0.00128
Se1 0.00032 0.00093 0.00310
Se2 -0.03629 -0.03575 -0.10519
Se3 0.00045 -0.00057 0.00106
Se4 -0.00038 -0.00057 0.00110
Se5 -0.00160 -0.00616 0.01019
Se6 -0.00029 -0.00275 -0.00167
Se7 0.00043 -0.00790 0.00221
Se8 -0.00132 0.00327 0.00008
Se9 0.00741 0.00690 0.00315
Se10 -0.00010 -0.00032 -0.00020
Se11 -0.00012 -0.00159 0.00046
Se12 -0.00001 -0.00194 -0.00123
Se13 0.00497 0.00028 0.00063
Se14 -0.00095 0.00014 -0.00101
Se15 -0.00018 -0.00059 -0.00072
Se16 0.00044 -0.00004 0.00022
Se17 0.00046 0.00077 -0.00132
Se18 0.00205 -0.00252 -0.00022
Se19 0.00048 0.00015 -0.00018
Se20 -0.00054 -0.00182 0.00356
Se21 0.00087 -0.00177 -0.00129
Se22 0.00091 -0.00045 0.00111
Se23 0.00051 0.00166 0.00792
Se24 0.00029 0.00082 0.00133
Se25 -0.00078 -0.00005 0.00083
Se26 -0.00044 -0.00048 0.00014
Se27 -0.00065 -0.00034 0.00057
Se28 -0.00045 -0.00088 -0.00358
Se29 0.00031 -0.00027 0.00054
Se30 0.00024 -0.00022 0.00028
Se31 0.00068 -0.00072 0.00083
Se32 0.00037 -0.00059 0.00013
Se33 0.00045 -0.00001 0.00052
Se34 -0.00008 0.00003 -0.00022
Se35 0.00005 -0.00011 -0.00044
Se36 0.00009 0.00018 0.00071
Y1 -0.00002 -0.00014 -0.00076
Y2 -0.00277 0.00191 0.00388
Y3 -0.00261 0.00008 -0.00209
Y4 -0.00143 0.00098 -0.00165
La1 -0.00032 0.00299 0.00001
La2 0.00169 -0.00261 0.00599
La3 0.00128 0.00017 -0.00148
La4 0.00112 0.00074 -0.00174

Se2 moved by -0.00936 0.00001 -0.01172; energy -294489.616933
Li1 -0.00011 -0.00018 -0.00039
Li2 0.00160 0.00260 -0.00052
Li3 0.00021 -0.00054 -0.00085
Li4 -0.00003 -0.00011 -0.00028
Cl1 -0.00307 -0.00300 0.00186
Cl2 -0.00015 0.00042 0.00057
Cl3 0.00038 0.00112 0.00143
Cl4 0.00094 0.00173 -0.00007
Ge1 -0.02695 -0.03836 -0.05149
Ge2 0.00094 0.01140 -0.02755
Ge3 0.00046 0.00115 -0.00130
Ge4 -0.00051 0.00171 -0.00210
Ge5 -0.00110 -0.00012 0.00172
Ge6 0.00045 0.00254 -0.00177
Ge7 -0.00143 -0.00331 0.00358
Ge8 0.00009 0.00192 0.00354
Ge9 0.00003 0.00018 0.00104
Ge10 0.00003 -0.00108 0.00133
Ge11 0.00242 0.00226 -0.00138
Ge12 -0.00051 -0.00008 0.00076
Se1 0.00002 0.00018 0.00007
Se2 0.03388 0.03234 0.10247
Se3 0.00041 -0.00058 -0.00105
Se4 -0.00015 0.00017 -0.00113
Se5 0.00253 0.00555 -0.01132
Se6 -0.00006 -0.00336 0.00166
Se7 0.00113 0.00736 -0.00247
Se8 0.00282 -0.00387 0.00014
Se9 -0.00606 -0.00675 -0.00287
Se10 -0.00004 -0.00001 -0.00093
Se11 -0.00005 -0.00201 0.00159
Se12 -0.00016 -0.00165 -0.00083
Se13 -0.00638 -0.00015 -0.00085
Se14 -0.00032 -0.00001 0.00116
Se15 -0.00035 0.00032 0.00035
Se16 0.00042 -0.00011 -0.00059
Se17 -0.00017 -0.00095 0.00068
Se18 -0.00167 0.00226 0.00085
Se19 -0.00013 0.00096 -0.00296
Se20 -0.00015 -0.00047 -0.00355
Se21 0.00114 -0.00195 0.00128
Se22 -0.00146 0.00008 -0.00110
Se23 0.00039 -0.00226 -0.00670
Se24 0.00022 0.00067 -0.00133
Se25 -0.00062 -0.00025 -0.00001
Se26 -0.00095 0.00018 -0.00096
Se27 0.00051 0.00001 0.00056
Se28 0.00158 0.00078 0.00340
Se29 0.00020 -0.00019 -0.00051
Se30 0.00028 -0.00024 -0.00031
Se31 0.00003 -0.00066 -0.00045
Se32 0.00034 -0.00079 -0.00050
Se33 0.00042 -0.00014 -0.00015
Se34 -0.00046 -0.00028 0.00057
Se35 0.00024 0.00010 -0.00077
Se36 0.00020 -0.00019 0.00049
Y1 -0.00142 0.00001 0.00195
Y2 0.00242 -0.00253 -0.00386
Y3 0.00118 -0.00020 0.00089
Y4 -0.00093 0.00122 0.00165
La1 0.00074 -0.00237 0.00326
La2 -0.00304 -0.00145 -0.00594
La3 -0.00084 0.00041 -0.00179
La4 0.00060 0.00057 0.00173

Se2 moved by 0.00724 0.01314 0.00000; energy -294489.616506
Li1 -0.00043 0.00152 0.00144
Li2 0.00438 0.00293 0.00000
Li3 0.00029 0.00043 0.00000
Li4 -0.00043 0.00152 -0.00144
Cl1 0.00786 0.00628 0.00000
Cl2 -0.00002 -0.00021 0.00000
Cl3 -0.00028 0.00090 0.00113
Cl4 -0.00028 0.00090 -0.00113
Ge1 0.02938 0.05942 0.04816
Ge2 0.02936 0.05941 -0.04818
Ge3 -0.00055 -0.00013 0.00010
Ge4 -0.00055 -0.00013 -0.00010
Ge5 -0.00075 0.00023 -0.00032
Ge6 0.00056 0.00166 -0.00129
Ge7 0.00149 0.00613 -0.00123
Ge8 0.00149 0.00613 0.00122
Ge9 0.00009 -0.00101 0.00035
Ge10 0.00009 -0.00101 -0.00035
Ge11 0.00056 0.00166 0.00129
Ge12 -0.00075 0.00023 0.00032
Se1 -0.00075 0.00144 0.00141
Se2 -0.07634 -0.13905 0.00003
Se3 0.00049 -0.00052 0.00000
Se4 0.00042 -0.00064 0.00042
Se5 -0.00181 -0.00708 0.00586
Se6 -0.00038 -0.00297 0.00000
Se7 -0.00221 0.00442 -0.00537
Se8 -0.00221 0.00442 0.00537
Se9 0.00512 0.00152 0.00508
Se10 -0.00097 -0.00057 -0.00036
Se11 -0.00026 -0.00168 0.00074
Se12 -0.00026 -0.00168 -0.00074
Se13 0.00023 0.00036 -0.00047
Se14 0.00023 0.00036 0.00047
Se15 -0.00042 0.00032 -0.00003
Se16 0.00044 0.00010 -0.00003
Se17 0.00018 0.00064 -0.00110
Se18 0.00018 0.00064 0.00110
Se19 -0.00075 0.00144 -0.00141
Se20 -0.00082 -0.00330 0.00000
Se21 0.00085 -0.00172 0.00000
Se22 0.00042 -0.00064 -0.00042
Se23 -0.00181 -0.00708 -0.00586
Se24 0.00019 0.00098 0.00000
Se25 -0.00040 -0.00050 0.00050
Se26 -0.00040 -0.00050 -0.00050
Se27 -0.00097 -0.00057 0.00036
Se28 0.00512 0.00152 -0.00508
Se29 0.00022 -0.00023 0.00019
Se30 0.00022 -0.00023 -0.00019
Se31 0.00066 -0.00072 0.00059
Se32 0.00066 -0.00072 -0.00059
Se33 0.00044 0.00010 0.00003
Se34 -0.00042 0.00032 0.00003
Se35 -0.00023 0.00057 -0.00027
Se36 -0.00023 0.00057 0.00028
Y1 0.00003 0.00056 -0.00102
Y2 0.00122 0.00021 0.00000
Y3 0.00003 0.00056 0.00102
Y4 -0.00165 0.00102 0.00000
La1 0.00131 0.00176 -0.00014
La2 0.00034 -0.00238 0.00000
La3 0.00131 0.00176 0.00014
La4 0.00150 0.00035 0.00000

Se2 moved by -0.00724 -0.01314 0.00000; energy -294489.616527
Li1 -0.00016 -0.00067 -0.00040
Li2 0.00092 0.00254 0.00000
Li3 -0.00036 -0.00042 0.00000
Li4 -0.00016 -0.00067 0.00040
Cl1 -0.00813 -0.00754 0.00000
Cl2 -0.00022 0.00073 0.00000
Cl3 0.00055 0.00127 0.00075
Cl4 0.00055 0.00127 -0.00075
Ge1 -0.03133 -0.05715 -0.04532
Ge2 -0.03130 -0.05715 0.04535
Ge3 -0.00032 0.00193 0.00119
Ge4 -0.00032 0.00193 -0.00119
Ge5 -0.00077 -0.00021 0.00083
Ge6 0.00146 0.00287 -0.00026
Ge7 -0.00143 -0.00439 0.00077
Ge8 -0.00143 -0.00439 -0.00077
Ge9 -0.00028 -0.00039 -0.00056
Ge10 -0.00027 -0.00039 0.00056
Ge11 0.00146 0.00287 0.00026
Ge12 -0.00077 -0.00021 -0.00083
Se1 0.00110 -0.00034 0.00171
Se2 0.07387 0.13658 -0.00003
Se3 0.00038 -0.00064 0.00000
Se4 -0.00095 0.00024 -0.00042
Se5 0.00266 0.00636 -0.00679
Se6 0.00005 -0.00314 0.00000
Se7 0.00363 -0.00496 0.00502
Se8 0.00363 -0.00496 -0.00502
Se9 -0.00375 -0.00149 -0.00472
Se10 0.00082 0.00023 -0.00076
Se11 0.00009 -0.00193 0.00132
Se12 0.00009 -0.00193 -0.00132
Se13 -0.00150 -0.00023 0.00032
Se14 -0.00150 -0.00023 -0.00032
Se15 -0.00011 -0.00058 -0.00034
Se16 0.00043 -0.00024 -0.00034
Se17 0.00013 -0.00085 0.00051
Se18 0.00013 -0.00085 -0.00051
Se19 0.00110 -0.00034 -0.00171
Se20 0.00012 0.00096 0.00000
Se21 0.00116 -0.00201 0.00000
Se22 -0.00095 0.00024 0.00042
Se23 0.00266 0.00636 0.00678
Se24 0.00032 0.00051 0.00000
Se25 -0.00098 0.00019 0.00032
Se26 -0.00098 0.00019 -0.00032
Se27 0.00082 0.00023 0.00076
Se28 -0.00375 -0.00149 0.00472
Se29 0.00029 -0.00023 -0.00016
Se30 0.00029 -0.00023 0.00016
Se31 0.00006 -0.00066 -0.00020
Se32 0.00006 -0.00066 0.00020
Se33 0.00043 -0.00024 0.00034
Se34 -0.00011 -0.00058 0.00034
Se35 0.00051 -0.00057 -0.00092
Se36 0.00051 -0.00057 0.00092
Y1 -0.00147 -0.00066 0.00220
Y2 -0.00158 -0.00083 0.00000
Y3 -0.00147 -0.00066 -0.00220
Y4 -0.00072 0.00117 0.00000
La1 -0.00087 -0.00112 0.00337
La2 -0.00168 -0.00174 0.00000
La3 -0.00087 -0.00112 -0.00337
La4 0.00023 0.00097 0.00000

Se3 moved by 0.00936 -0.00001 0.01172; energy -294489.616961
Li1 -0.00030 0.00048 0.00027
Li2 0.00277 0.00267 -0.00054
Li3 -0.00012 -0.00001 -0.00056
Li4 -0.00031 0.00044 -0.00077
Cl1 -0.00002 -0.00054 0.00030
Cl2 -0.00010 0.00024 0.00023
Cl3 0.00010 0.00129 0.00131
Cl4 0.00014 0.00092 -0.00056
Ge1 -0.00180 0.00027 -0.00056
Ge2 -0.00105 0.00056 -0.00136
Ge3 -0.00014 0.00081 -0.00016
Ge4 -0.00059 0.00082 -0.00163
Ge5 0.00239 0.00287 0.01868
Ge6 0.00432 -0.00060 -0.00458
Ge7 -0.00037 0.00177 0.00123
Ge8 -0.00050 -0.00026 0.00248
Ge9 -0.00085 -0.00147 0.00152
Ge10 0.00032 -0.00112 0.00122
Ge11 0.00036 0.00272 -0.00225
Ge12 0.02799 -0.03333 0.04586
Se1 0.00040 0.00048 0.00249
Se2 -0.00052 0.00005 0.00106
Se3 -0.03952 0.03060 -0.09435
Se4 -0.00414 0.00432 0.01013
Se5 0.00062 -0.00065 0.00067
Se6 -0.00019 -0.00300 0.00093
Se7 0.00098 -0.00028 0.00043
Se8 0.00070 -0.00041 0.00047
Se9 0.00116 -0.00043 0.00035
Se10 0.00668 0.00053 0.00060
Se11 0.00020 -0.00186 0.00151
Se12 -0.00031 -0.00139 -0.00038
Se13 -0.00114 0.00018 0.00079
Se14 -0.00114 -0.00016 0.00032
Se15 -0.00017 -0.00003 -0.00001
Se16 0.00002 -0.00017 -0.00142
Se17 0.00007 -0.00037 -0.00009
Se18 0.00019 0.00025 0.00068
Se19 0.00016 0.00104 -0.00092
Se20 -0.00019 -0.00134 -0.00124
Se21 0.00060 -0.00124 0.00388
Se22 0.00040 -0.00161 0.00648
Se23 0.00124 0.00053 0.00153
Se24 0.00021 0.00102 -0.00125
Se25 0.00028 -0.00073 -0.00038
Se26 -0.00032 0.00021 -0.00060
Se27 -0.00093 -0.00123 -0.00132
Se28 0.00029 0.00044 0.00022
Se29 0.00139 0.00650 0.00227
Se30 -0.00341 -0.00508 0.00103
Se31 -0.00046 -0.00172 -0.00334
Se32 0.01084 -0.00206 0.00700
Se33 0.00236 0.00369 0.00044
Se34 -0.00059 -0.00019 0.00069
Se35 0.00043 0.00056 -0.00020
Se36 0.00023 0.00131 -0.00056
Y1 -0.00007 0.00011 0.00021
Y2 -0.00003 -0.00038 -0.00162
Y3 -0.00072 -0.00287 -0.00397
Y4 -0.00583 -0.00177 0.00487
La1 -0.00213 0.00048 0.00003
La2 -0.00076 -0.00211 -0.00137
La3 0.00134 0.00020 -0.00291
La4 -0.00046 -0.00001 0.00671

Se3 moved by -0.00936 0.00001 -0.01172; energy -294489.616969
Li1 -0.00030 0.00040 0.00080
Li2 0.00259 0.00280 0.00052
Li3 0.00005 0.00003 0.00055
Li4 -0.00030 0.00045 -0.00030
Cl1 0.00001 -0.00052 -0.00029
Cl2 -0.00015 0.00025 -0.00023
Cl3 0.00015 0.00086 0.00058
Cl4 0.00012 0.00123 -0.00133
Ge1 -0.00091 0.00075 0.00098
Ge2 -0.00164 0.00047 0.00094
Ge3 -0.00074 0.00098 0.00143
Ge4 -0.00029 0.00097 0.00034
Ge5 -0.00367 -0.00320 -0.01871
Ge6 -0.00233 0.00517 0.00301
Ge7 0.00041 -0.00003 -0.00168
Ge8 0.00049 0.00200 -0.00205
Ge9 0.00065 0.00008 -0.00173
Ge10 -0.00049 -0.00028 -0.00098
Ge11 0.00163 0.00187 0.00377
Ge12 -0.02825 0.03104 -0.04317
Se1 -0.00004 0.00065 0.00066
Se2 -0.00056 -0.00001 -0.00105
Se3 0.03892 -0.02883 0.09160
Se4 0.00368 -0.00479 -0.01030
Se5 0.00026 -0.00003 -0.00164
Se6 -0.00016 -0.00311 -0.00092
Se7 0.00054 -0.00036 -0.00068
Se8 0.00081 -0.00022 -0.00022
Se9 0.00005 0.00039 -0.00011
Se10 -0.00697 -0.00089 -0.00179
Se11 -0.00038 -0.00175 0.00054
Se12 0.00013 -0.00223 -0.00166
Se13 -0.00014 -0.00005 -0.00096
Se14 -0.00014 0.00030 -0.00014
Se15 -0.00037 -0.00023 -0.00034
Se16 0.00081 -0.00002 0.00105
Se17 0.00026 0.00016 -0.00052
Se18 0.00015 -0.00046 -0.00006
Se19 0.00018 0.00008 -0.00221
Se20 -0.00050 -0.00099 0.00122
Se21 0.00142 -0.00252 -0.00386
Se22 -0.00088 0.00112 -0.00626
Se23 -0.00040 -0.00125 -0.00058
Se24 0.00031 0.00047 0.00125
Se25 -0.00169 0.00041 0.00120
Se26 -0.00106 -0.00052 -0.00022
Se27 0.00084 0.00091 0.00239
Se28 0.00090 -0.00047 -0.00045
Se29 -0.00081 -0.00697 -0.00221
Se30 0.00395 0.00463 -0.00110
Se31 0.00104 0.00036 0.00380
Se32 -0.00986 0.00057 -0.00721
Se33 -0.00145 -0.00376 -0.00006
Se34 0.00005 -0.00006 -0.00033
Se35 -0.00014 -0.00057 -0.00100
Se36 0.00006 -0.00131 0.00175
Y1 -0.00138 -0.00020 0.00093
Y2 -0.00030 -0.00028 0.00160
Y3 -0.00072 0.00272 0.00277
Y4 0.00345 0.00397 -0.00479
La1 0.00255 0.00014 0.00315
La2 -0.00058 -0.00197 0.00135
La3 -0.00091 0.00044 -0.00031
La4 0.00206 0.00123 -0.00674

Se3 moved by 0.00724 0.01314 0.00000; energy -294489.617309
Li1 -0.00029 0.00046 0.00059
Li2 0.00273 0.00268 0.00000
Li3 -0.00005 0.00002 0.00000
Li4 -0.00029 0.00046 -0.00059
Cl1 -0.00005 -0.00057 0.00000
Cl2 -0.00013 0.00027 0.00000
Cl3 0.00016 0.00111 0.00098
Cl4 0.00016 0.00111 -0.00098
Ge1 -0.00144 0.00033 0.00028
Ge2 -0.00144 0.00033 -0.00027
Ge3 -0.00041 0.00066 0.00050
Ge4 -0.00041 0.00066 -0.00050
Ge5 -0.00855 0.02526 0.01642
Ge6 0.00069 0.00416 -0.00050
Ge7 -0.00008 0.00074 0.00007
Ge8 -0.00008 0.00074 -0.00007
Ge9 -0.00064 -0.00265 0.00082
Ge10 -0.00064 -0.00265 -0.00082
Ge11 0.00069 0.00416 0.00050
Ge12 -0.00856 0.02526 -0.01641
Se1 0.00109 0.00159 0.00182
Se2 -0.00052 0.00010 0.00000
Se3 0.01182 -0.06471 0.00000
Se4 0.00066 -0.00285 -0.00168
Se5 0.00050 -0.00042 -0.00003
Se6 -0.00019 -0.00299 0.00000
Se7 0.00079 -0.00029 -0.00005
Se8 0.00079 -0.00029 0.00005
Se9 0.00062 -0.00021 0.00026
Se10 0.00217 -0.00137 0.00210
Se11 -0.00041 -0.00234 0.00074
Se12 -0.00041 -0.00234 -0.00074
Se13 -0.00060 0.00005 0.00006
Se14 -0.00060 0.00005 -0.00006
Se15 -0.00020 0.00012 -0.00019
Se16 0.00246 0.00405 -0.00111
Se17 0.00013 0.00009 -0.00052
Se18 0.00013 0.00009 0.00052
Se19 0.00109 0.00159 -0.00182
Se20 0.00017 -0.00130 0.00000
Se21 0.00103 -0.00268 0.00000
Se22 0.00066 -0.00285 0.00168
Se23 0.00050 -0.00042 0.00003
Se24 0.00011 0.00122 0.00000
Se25 -0.00046 -0.00060 0.00003
Se26 -0.00046 -0.00060 -0.00003
Se27 0.00217 -0.00137 -0.00210
Se28 0.00062 -0.00021 -0.00026
Se29 0.00161 0.00653 0.00756
Se30 0.00161 0.00653 -0.00756
Se31 0.00310 -0.00386 -0.00284
Se32 0.00310 -0.00386 0.00284
Se33 0.00246 0.00405 0.00111
Se34 -0.00020 0.00012 0.00019
Se35 0.00081 0.00202 0.00096
Se36 0.00081 0.00202 -0.00096
Y1 -0.00122 -0.00095 0.00147
Y2 -0.00025 -0.00063 0.00000
Y3 -0.00122 -0.00095 -0.00146
Y4 -0.01101 -0.00226 0.00000
La1 -0.00150 0.00207 -0.00034
La2 -0.00071 -0.00220 0.00000
La3 -0.00150 0.00207 0.00034
La4 -0.00095 0.00567 0.00000

Se3 moved by -0.00724 -0.01314 0.00000; energy -294489.617316
Li1 -0.00031 0.00043 0.00049
Li2 0.00263 0.00280 0.00000
Li3 -0.00002 0.00000 0.00000
Li4 -0.00031 0.00043 -0.00049
Cl1 0.00004 -0.00049 0.00000
Cl2 -0.00012 0.00022 0.00000
Cl3 0.00009 0.00104 0.00091
Cl4 0.00009 0.00104 -0.00091
Ge1 -0.00125 0.00071 0.00014
Ge2 -0.00125 0.00071 -0.00014
Ge3 -0.00047 0.00112 0.00078
Ge4 -0.00047 0.00112 -0.00078
Ge5 0.00718 -0.02492 -0.01612
Ge6 0.00130 0.00040 -0.00104
Ge7 0.00011 0.00097 -0.00055
Ge8 0.00011 0.00097 0.00055
Ge9 0.00045 0.00130 -0.00103
Ge10 0.00045 0.00130 0.00103
Ge11 0.00130 0.00040 0.00104
Ge12 0.00719 -0.02492 0.01612
Se1 -0.00074 -0.00047 0.00132
Se2 -0.00056 -0.00006 0.00000
Se3 -0.01070 0.06371 0.00000
Se4 -0.00115 0.00242 0.00161
Se5 0.00037 -0.00026 -0.00095
Se6 -0.00016 -0.00311 0.00000
Se7 0.00073 -0.00035 -0.00020
Se8 0.00073 -0.00035 0.00020
Se9 0.00056 0.00018 -0.00002
Se10 -0.00224 0.00109 -0.00324
Se11 0.00023 -0.00126 0.00131
Se12 0.00023 -0.00126 -0.00131
Se13 -0.00068 0.00009 -0.00024
Se14 -0.00068 0.00009 0.00024
Se15 -0.00034 -0.00038 -0.00017
Se16 -0.00156 -0.00415 0.00070
Se17 0.00020 -0.00030 -0.00009
Se18 0.00020 -0.00030 0.00009
Se19 -0.00074 -0.00047 -0.00132
Se20 -0.00088 -0.00103 0.00000
Se21 0.00099 -0.00106 0.00000
Se22 -0.00115 0.00242 -0.00161
Se23 0.00037 -0.00026 0.00095
Se24 0.00040 0.00027 0.00000
Se25 -0.00090 0.00027 0.00078
Se26 -0.00090 0.00027 -0.00078
Se27 -0.00224 0.00109 0.00324
Se28 0.00056 0.00018 0.00002
Se29 -0.00112 -0.00711 -0.00763
Se30 -0.00111 -0.00711 0.00763
Se31 -0.00246 0.00248 0.00329
Se32 -0.00246 0.00248 -0.00329
Se33 -0.00156 -0.00415 -0.00070
Se34 -0.00034 -0.00038 0.00017
Se35 -0.00052 -0.00205 -0.00218
Se36 -0.00052 -0.00205 0.00218
Y1 -0.00023 0.00084 -0.00031
Y2 -0.00008 -0.00002 0.00000
Y3 -0.00023 0.00084 0.00031
Y4 0.00853 0.00445 0.00000
La1 0.00195 -0.00147 0.00356
La2 -0.00062 -0.00187 0.00000
La3 0.00195 -0.00147 -0.00357
La4 0.00214 -0.00507 0.00000

Se4 moved by 0.01500 -0.00002 0.00000; energy -294489.617211
Li1 -0.00033 0.00053 0.00060
Li2 0.00298 0.00254 -0.00020
Li3 -0.00009 -0.00009 -0.00006
Li4 -0.00036 0.00062 -0.00055
Cl1 -0.00005 -0.00071 -0.00016
Cl2 -0.00007 0.00022 -0.00002
Cl3 0.00002 0.00129 0.00093
Cl4 0.00009 0.00110 -0.00096
Ge1 -0.00205 0.00003 0.00046
Ge2 -0.00138 -0.00002 0.00039
Ge3 -0.00038 -0.00039 0.00026
Ge4 -0.00033 0.00080 -0.00050
Ge5 0.02343 -0.02169 0.02021
Ge6 0.02668 -0.02138 -0.02163
Ge7 -0.00020 0.00072 -0.00040
Ge8 -0.00108 0.00062 -0.00058
Ge9 -0.00005 -0.00083 -0.00026
Ge10 -0.00042 -0.00161 0.00055
Ge11 0.00234 0.00027 0.00014
Ge12 0.00138 -0.00176 0.00043
Se1 0.00013 0.00058 0.00161
Se2 0.00032 0.00033 -0.00083
Se3 -0.00218 0.00190 -0.00290
Se4 -0.06397 0.04572 0.00310
Se5 0.00046 -0.00024 -0.00062
Se6 -0.00003 -0.00270 -0.00014
Se7 0.00083 -0.00032 -0.00028
Se8 0.00194 -0.00047 -0.00052
Se9 0.00427 -0.00014 0.00252
Se10 0.00499 -0.00016 -0.00286
Se11 0.00001 -0.00160 0.00116
Se12 -0.00298 -0.00070 0.00013
Se13 -0.00131 0.00003 -0.00014
Se14 0.00745 -0.00175 -0.00838
Se15 0.00112 0.00297 -0.00153
Se16 0.00143 0.00277 0.00105
Se17 0.00011 -0.00008 -0.00010
Se18 0.00064 0.00225 0.00193
Se19 0.00008 0.00105 -0.00168
Se20 0.00084 -0.00071 -0.00006
Se21 -0.00092 0.00092 0.00243
Se22 -0.00107 0.00048 -0.00002
Se23 0.00086 -0.00049 0.00051
Se24 0.00046 0.00106 0.00013
Se25 0.00058 -0.00039 0.00098
Se26 -0.00058 -0.00026 -0.00023
Se27 0.00023 -0.00019 0.00065
Se28 0.00092 0.00008 -0.00032
Se29 -0.00188 0.00155 -0.00106
Se30 0.00042 0.00008 -0.00014
Se31 0.00786 -0.00236 0.00874
Se32 -0.00040 -0.00075 0.00014
Se33 0.00030 -0.00001 0.00046
Se34 -0.00050 -0.00017 -0.00011
Se35 0.00036 0.00132 -0.00161
Se36 0.00014 0.00010 0.00051
Y1 -0.00823 -0.00515 0.00017
Y2 0.00068 -0.00234 0.00255
Y3 -0.00056 -0.00006 -0.00066
Y4 -0.00084 -0.00109 -0.00238
La1 -0.00087 -0.00024 0.00028
La2 -0.00090 -0.00216 0.00006
La3 -0.00028 0.00047 -0.00155
La4 -0.00002 0.00057 0.00035

Se4 moved by -0.01500 0.00002 0.00000; energy -294489.617216
Li1 -0.00027 0.00035 0.00047
Li2 0.00239 0.00293 0.00018
Li3 0.00001 0.00011 0.00005
Li4 -0.00024 0.00027 -0.00052
Cl1 0.00004 -0.00034 0.00016
Cl2 -0.00018 0.00026 0.00002
Cl3 0.00023 0.00087 0.00096
Cl4 0.00016 0.00106 -0.00092
Ge1 -0.00072 0.00099 -0.00002
Ge2 -0.00131 0.00105 -0.00083
Ge3 -0.00051 0.00220 0.00103
Ge4 -0.00056 0.00099 -0.00079
Ge5 -0.02519 0.02140 -0.01921
Ge6 -0.02485 0.02548 0.01945
Ge7 0.00026 0.00102 -0.00004
Ge8 0.00106 0.00113 0.00102
Ge9 -0.00015 -0.00056 0.00004
Ge10 0.00022 0.00023 -0.00034
Ge11 -0.00031 0.00428 0.00142
Ge12 -0.00291 0.00181 -0.00095
Se1 0.00021 0.00053 0.00153
Se2 -0.00139 -0.00029 0.00084
Se3 0.00307 -0.00308 0.00293
Se4 0.06403 -0.04500 -0.00295
Se5 0.00040 -0.00046 -0.00035
Se6 -0.00032 -0.00340 0.00016
Se7 0.00069 -0.00031 0.00003
Se8 -0.00040 -0.00017 0.00076
Se9 -0.00307 0.00011 -0.00236
Se10 -0.00518 -0.00017 0.00182
Se11 -0.00019 -0.00201 0.00090
Se12 0.00280 -0.00285 -0.00212
Se13 0.00003 0.00010 -0.00003
Se14 -0.00854 0.00182 0.00838
Se15 -0.00166 -0.00322 0.00113
Se16 -0.00058 -0.00291 -0.00138
Se17 0.00022 -0.00013 -0.00051
Se18 -0.00031 -0.00248 -0.00133
Se19 0.00026 0.00007 -0.00146
Se20 -0.00153 -0.00164 0.00006
Se21 0.00294 -0.00467 -0.00246
Se22 0.00055 -0.00089 0.00004
Se23 0.00000 -0.00019 0.00046
Se24 0.00005 0.00043 -0.00014
Se25 -0.00195 0.00007 -0.00015
Se26 -0.00080 -0.00005 -0.00059
Se27 -0.00038 -0.00014 0.00046
Se28 0.00028 -0.00010 0.00010
Se29 0.00241 -0.00195 0.00103
Se30 0.00009 -0.00054 0.00010
Se31 -0.00699 0.00093 -0.00819
Se32 0.00111 -0.00063 -0.00052
Se33 0.00057 -0.00013 -0.00010
Se34 -0.00004 -0.00008 0.00047
Se35 -0.00007 -0.00134 0.00043
Se36 0.00016 -0.00011 0.00068
Y1 0.00673 0.00498 0.00100
Y2 -0.00100 0.00167 -0.00255
Y3 -0.00088 -0.00007 -0.00053
Y4 -0.00152 0.00327 0.00237
La1 0.00101 0.00053 0.00295
La2 -0.00044 -0.00190 -0.00008
La3 0.00072 0.00015 -0.00169
La4 0.00175 0.00074 -0.00032

Se4 moved by 0.00724 0.01314 0.00000; energy -294489.617280
Li1 -0.00031 0.00046 0.00048
Li2 0.00370 0.00210 -0.00119
Li3 -0.00082 0.00017 -0.00085
Li4 -0.00026 0.00052 -0.00068
Cl1 -0.00026 -0.00070 0.00008
Cl2 -0.00010 0.00028 0.00018
Cl3 -0.00008 0.00165 0.00117
Cl4 0.00016 0.00110 -0.00085
Ge1 -0.00147 0.00053 -0.00034
Ge2 -0.00138 0.00023 0.00005
Ge3 -0.00067 -0.00145 -0.00016
Ge4 -0.00051 0.00074 -0.00093
Ge5 -0.00731 0.02583 -0.01611
Ge6 -0.00607 0.02788 0.01416
Ge7 -0.00006 0.00074 -0.00034
Ge8 -0.00030 0.00078 0.00043
Ge9 -0.00013 -0.00083 0.00003
Ge10 -0.00084 -0.00265 0.00104
Ge11 0.00093 0.00434 0.00096
Ge12 -0.00130 0.00186 -0.00067
Se1 0.00019 0.00060 0.00161
Se2 -0.00057 -0.00002 -0.00045
Se3 0.00142 -0.00326 0.00193
Se4 0.00862 -0.06727 0.00363
Se5 0.00046 -0.00027 -0.00044
Se6 0.00089 -0.00187 -0.00004
Se7 0.00084 -0.00025 -0.00015
Se8 0.00102 -0.00057 -0.00020
Se9 0.00214 -0.00115 0.00240
Se10 0.00247 -0.00109 -0.00311
Se11 -0.00017 -0.00246 0.00154
Se12 -0.00172 0.00513 0.00616
Se13 -0.00048 0.00001 -0.00022
Se14 0.00188 -0.00302 -0.00269
Se15 0.00219 0.00435 -0.00126
Se16 0.00234 0.00404 0.00081
Se17 0.00013 -0.00008 0.00000
Se18 0.00109 0.00299 0.00218
Se19 0.00000 0.00109 -0.00164
Se20 -0.00008 -0.00126 0.00033
Se21 0.00154 -0.00470 -0.00200
Se22 -0.00005 -0.00093 0.00011
Se23 0.00100 -0.00043 0.00039
Se24 0.00121 0.00172 0.00021
Se25 -0.00027 -0.00062 0.00090
Se26 -0.00065 -0.00017 -0.00030
Se27 -0.00006 -0.00040 0.00037
Se28 0.00069 0.00004 -0.00015
Se29 0.00180 0.00753 -0.00818
Se30 0.00003 -0.00079 -0.00031
Se31 0.00329 -0.00380 0.00339
Se32 0.00038 -0.00067 -0.00001
Se33 0.00051 0.00015 0.00021
Se34 -0.00018 0.00013 0.00024
Se35 0.00068 0.00174 -0.00180
Se36 0.00014 0.00016 0.00041
Y1 -0.01091 -0.00373 0.00028
Y2 -0.00072 -0.00127 0.00080
Y3 -0.00079 -0.00036 -0.00066
Y4 -0.00176 0.00012 -0.00101
La1 0.00027 0.00668 0.00024
La2 -0.00082 -0.00267 -0.00038
La3 0.00008 0.00069 -0.00170
La4 -0.00101 0.00235 0.00211

Se4 moved by -0.00724 -0.01314 0.00000; energy -294489.617287
Li1 -0.00029 0.00042 0.00059
Li2 0.00166 0.00337 0.00117
Li3 0.00075 -0.00015 0.00085
Li4 -0.00035 0.00037 -0.00039
Cl1 0.00025 -0.00035 -0.00008
Cl2 -0.00015 0.00021 -0.00019
Cl3 0.00033 0.00050 0.00071
Cl4 0.00009 0.00105 -0.00103
Ge1 -0.00124 0.00047 0.00080
Ge2 -0.00131 0.00080 -0.00049
Ge3 -0.00022 0.00328 0.00143
Ge4 -0.00038 0.00105 -0.00035
Ge5 0.00595 -0.02553 0.01685
Ge6 0.00825 -0.02307 -0.01593
Ge7 0.00013 0.00101 -0.00009
Ge8 0.00033 0.00095 -0.00002
Ge9 -0.00006 -0.00056 -0.00025
Ge10 0.00064 0.00129 -0.00081
Ge11 0.00108 0.00022 0.00060
Ge12 -0.00026 -0.00181 0.00015
Se1 0.00015 0.00052 0.00153
Se2 -0.00051 0.00006 0.00047
Se3 -0.00052 0.00208 -0.00189
Se4 -0.00881 0.06718 -0.00363
Se5 0.00041 -0.00043 -0.00052
Se6 -0.00123 -0.00423 0.00004
Se7 0.00068 -0.00038 -0.00010
Se8 0.00052 -0.00007 0.00044
Se9 -0.00088 0.00115 -0.00217
Se10 -0.00255 0.00081 0.00202
Se11 0.00000 -0.00115 0.00052
Se12 0.00155 -0.00885 -0.00831
Se13 -0.00080 0.00012 0.00005
Se14 -0.00325 0.00315 0.00293
Se15 -0.00268 -0.00456 0.00086
Se16 -0.00145 -0.00414 -0.00114
Se17 0.00020 -0.00013 -0.00061
Se18 -0.00076 -0.00323 -0.00160
Se19 0.00034 0.00004 -0.00150
Se20 -0.00062 -0.00107 -0.00035
Se21 0.00049 0.00092 0.00194
Se22 -0.00047 0.00053 -0.00010
Se23 -0.00014 -0.00027 0.00057
Se24 -0.00068 -0.00023 -0.00020
Se25 -0.00109 0.00030 -0.00006
Se26 -0.00073 -0.00014 -0.00053
Se27 -0.00010 0.00007 0.00074
Se28 0.00049 -0.00007 -0.00007
Se29 -0.00131 -0.00814 0.00833
Se30 0.00048 0.00032 0.00027
Se31 -0.00266 0.00241 -0.00307
Se32 0.00033 -0.00071 -0.00038
Se33 0.00036 -0.00030 0.00015
Se34 -0.00036 -0.00039 0.00013
Se35 -0.00038 -0.00176 0.00062
Se36 0.00015 -0.00017 0.00079
Y1 0.00937 0.00361 0.00089
Y2 0.00038 0.00063 -0.00083
Y3 -0.00066 0.00024 -0.00052
Y4 -0.00061 0.00209 0.00104
La1 -0.00047 -0.00682 0.00298
La2 -0.00051 -0.00139 0.00037
La3 0.00037 -0.00007 -0.00154
La4 0.00276 -0.00106 -0.00210

Se4 moved by 0.00000 0.00000 0.01500; energy -294489.616815
Li1 -0.00025 0.00037 0.00021
Li2 0.00354 0.00214 -0.00122
Li3 -0.00092 -0.00015 -0.00074
Li4 -0.00016 0.00037 -0.00029
Cl1 -0.00020 -0.00035 0.00023
Cl2 -0.00003 0.00023 0.00000
Cl3 -0.00012 0.00164 0.00086
Cl4 0.00014 0.00113 -0.00062
Ge1 -0.00131 -0.00082 0.00267
Ge2 -0.00140 0.00064 -0.00170
Ge3 0.00020 0.00127 0.00250
Ge4 -0.00008 0.00158 -0.00163
Ge5 0.01522 -0.02392 0.04237
Ge6 -0.01306 0.02392 0.03625
Ge7 0.00044 0.00094 -0.00146
Ge8 0.00014 0.00206 0.00272
Ge9 -0.00041 -0.00082 -0.00139
Ge10 -0.00089 -0.00095 0.00179
Ge11 0.00138 -0.00113 -0.00382
Ge12 -0.00271 0.00261 -0.00463
Se1 -0.00004 0.00043 0.00289
Se2 -0.00054 0.00049 0.00142
Se3 0.00356 -0.00422 0.01074
Se4 0.00130 0.00430 -0.11723
Se5 0.00027 -0.00045 0.00080
Se6 -0.00024 -0.00277 0.00100
Se7 0.00074 -0.00020 0.00039
Se8 0.00139 -0.00062 -0.00040
Se9 0.00450 0.00127 0.00026
Se10 -0.00468 -0.00126 -0.00126
Se11 0.00050 -0.00189 0.00172
Se12 0.00075 0.00494 0.00129
Se13 -0.00128 0.00006 0.00098
Se14 -0.00760 -0.00034 0.00120
Se15 -0.00182 -0.00256 -0.00091
Se16 0.00203 0.00242 -0.00075
Se17 0.00019 -0.00044 -0.00005
Se18 0.00042 -0.00067 -0.00003
Se19 0.00005 0.00047 -0.00316
Se20 -0.00051 -0.00185 0.00144
Se21 -0.00081 0.00268 0.01155
Se22 -0.00022 -0.00035 0.00466
Se23 0.00040 -0.00040 -0.00104
Se24 0.00058 0.00053 0.00101
Se25 -0.00113 0.00032 -0.00018
Se26 -0.00070 -0.00012 0.00008
Se27 -0.00037 -0.00014 0.00080
Se28 0.00008 0.00019 0.00026
Se29 -0.00298 -0.00785 0.00223
Se30 0.00004 -0.00041 0.00069
Se31 0.00730 -0.00065 0.00255
Se32 0.00057 -0.00055 0.00053
Se33 0.00031 -0.00002 0.00076
Se34 -0.00055 -0.00068 0.00056
Se35 0.00010 0.00045 -0.00121
Se36 0.00011 -0.00017 0.00108
Y1 -0.00131 0.00002 0.00681
Y2 0.00053 0.00137 -0.00187
Y3 -0.00062 -0.00012 -0.00312
Y4 -0.00168 -0.00075 -0.00234
La1 -0.00034 0.00021 0.00995
La2 -0.00084 -0.00226 -0.00070
La3 0.00012 0.00044 -0.00380
La4 0.00296 0.00038 -0.00173

Se4 moved by 0.00000 0.00000 -0.01500; energy -294489.616816
Li1 -0.00035 0.00051 0.00085
Li2 0.00184 0.00332 0.00119
Li3 0.00084 0.00016 0.00073
Li4 -0.00045 0.00052 -0.00078
Cl1 0.00018 -0.00070 -0.00022
Cl2 -0.00021 0.00026 0.00000
Cl3 0.00038 0.00052 0.00103
Cl4 0.00012 0.00102 -0.00126
Ge1 -0.00139 0.00186 -0.00225
Ge2 -0.00129 0.00039 0.00126
Ge3 -0.00106 0.00050 -0.00121
Ge4 -0.00080 0.00022 0.00035
Ge5 -0.01539 0.02198 -0.03909
Ge6 0.01647 -0.02133 -0.04030
Ge7 -0.00038 0.00080 0.00102
Ge8 -0.00009 -0.00032 -0.00227
Ge9 0.00022 -0.00057 0.00117
Ge10 0.00071 -0.00045 -0.00157
Ge11 0.00060 0.00573 0.00535
Ge12 0.00113 -0.00250 0.00412
Se1 0.00038 0.00069 0.00025
Se2 -0.00056 -0.00046 -0.00141
Se3 -0.00261 0.00294 -0.01047
Se4 -0.00466 -0.00066 0.11694
Se5 0.00059 -0.00025 -0.00175
Se6 -0.00010 -0.00333 -0.00100
Se7 0.00078 -0.00043 -0.00064
Se8 0.00011 -0.00001 0.00066
Se9 -0.00334 -0.00133 -0.00002
Se10 0.00448 0.00090 0.00011
Se11 -0.00067 -0.00172 0.00034
Se12 -0.00088 -0.00855 -0.00334
Se13 0.00000 0.00007 -0.00114
Se14 0.00630 0.00042 -0.00099
Se15 0.00129 0.00231 0.00055
Se16 -0.00115 -0.00255 0.00036
Se17 0.00014 0.00023 -0.00056
Se18 -0.00008 0.00049 0.00066
Se19 0.00029 0.00065 0.00002
Se20 -0.00021 -0.00049 -0.00142
Se21 0.00291 -0.00650 -0.01183
Se22 -0.00028 -0.00008 -0.00464
Se23 0.00047 -0.00030 0.00200
Se24 -0.00005 0.00098 -0.00101
Se25 -0.00028 -0.00063 0.00099
Se26 -0.00068 -0.00018 -0.00090
Se27 0.00022 -0.00020 0.00031
Se28 0.00111 -0.00022 -0.00049
Se29 0.00355 0.00735 -0.00221
Se30 0.00047 -0.00006 -0.00073
Se31 -0.00657 -0.00079 -0.00217
Se32 0.00015 -0.00084 -0.00092
Se33 0.00056 -0.00012 -0.00040
Se34 0.00000 0.00041 -0.00019
Se35 0.00020 -0.00045 0.00000
Se36 0.00018 0.00016 0.00011
Y1 -0.00009 -0.00009 -0.00561
Y2 -0.00087 -0.00201 0.00184
Y3 -0.00082 0.00000 0.00193
Y4 -0.00069 0.00296 0.00236
La1 0.00076 0.00045 -0.00673
La2 -0.00050 -0.00183 0.00069
La3 0.00032 0.00019 0.00056
La4 -0.00124 0.00096 0.00176

Se5 moved by 0.01500 -0.00002 0.00000; energy -294489.617341
Li1 -0.00022 0.00052 0.00038
Li2 0.00268 0.00302 -0.00025
Li3 0.00023 0.00053 -0.00013
Li4 -0.00030 0.00040 -0.00066
Cl1 -0.00002 -0.00052 0.00022
Cl2 -0.00006 0.00052 0.00028
Cl3 0.00001 0.00121 0.00113
Cl4 -0.00022 0.00096 -0.00091
Ge1 -0.00024 0.00135 0.00035
Ge2 0.01258 0.01678 0.01582
Ge3 -0.00087 0.00070 0.00095
Ge4 -0.00060 0.00002 -0.00101
Ge5 -0.00069 0.00025 0.00077
Ge6 0.00098 0.00214 -0.00078
Ge7 0.01369 0.01580 -0.01383
Ge8 0.00086 0.00167 0.00003
Ge9 -0.00037 -0.00180 0.00014
Ge10 -0.00058 -0.00087 -0.00031
Ge11 -0.00115 0.00094 -0.00015
Ge12 -0.00258 -0.00077 0.00027
Se1 0.00012 0.00086 0.00147
Se2 -0.00212 -0.00161 -0.00133
Se3 0.00122 -0.00094 -0.00041
Se4 -0.00023 -0.00019 -0.00016
Se5 -0.04757 -0.03481 0.00031
Se6 -0.00022 -0.00302 -0.00069
Se7 -0.00170 -0.00324 -0.00332
Se8 0.00054 -0.00034 0.00015
Se9 0.00018 -0.00041 0.00042
Se10 -0.00029 -0.00029 -0.00079
Se11 0.00214 -0.00235 0.00298
Se12 -0.00017 -0.00172 -0.00079
Se13 0.00375 0.00050 -0.00061
Se14 -0.00048 0.00013 0.00014
Se15 -0.00021 -0.00006 -0.00024
Se16 0.00052 0.00001 -0.00007
Se17 -0.00030 -0.00159 0.00218
Se18 0.00026 -0.00027 0.00014
Se19 0.00032 0.00059 -0.00155
Se20 -0.00181 -0.00276 0.00104
Se21 0.00207 -0.00207 -0.00062
Se22 0.00017 0.00023 0.00004
Se23 0.00012 -0.00077 0.00053
Se24 0.00044 0.00095 0.00070
Se25 -0.00074 -0.00008 0.00051
Se26 -0.00192 -0.00336 0.00210
Se27 0.00638 0.00332 -0.00644
Se28 0.00407 0.00652 0.00647
Se29 0.00028 -0.00021 -0.00022
Se30 0.00141 -0.00046 -0.00138
Se31 0.00081 -0.00063 -0.00002
Se32 0.00306 -0.00025 -0.00001
Se33 0.00053 -0.00004 0.00020
Se34 -0.00019 -0.00020 0.00012
Se35 0.00006 -0.00025 -0.00059
Se36 0.00104 -0.00206 -0.00197
Y1 -0.00087 -0.00029 0.00063
Y2 -0.00086 -0.00021 0.00053
Y3 -0.00303 0.00184 -0.00042
Y4 -0.00221 0.00094 -0.00067
La1 0.00052 0.00075 0.00162
La2 0.00197 -0.00384 -0.00128
La3 0.00835 0.00580 -0.00275
La4 0.00149 0.00305 0.00174

Se5 moved by -0.01500 0.00002 0.00000; energy -294489.617330
Li1 -0.00037 0.00037 0.00069
Li2 0.00268 0.00246 0.00023
Li3 -0.00029 -0.00050 0.00013
Li4 -0.00031 0.00050 -0.00042
Cl1 0.00001 -0.00054 -0.00022
Cl2 -0.00018 -0.00003 -0.00028
Cl3 0.00025 0.00095 0.00075
Cl4 0.00047 0.00119 -0.00098
Ge1 -0.00248 -0.00037 0.00007
Ge2 -0.01565 -0.01605 -0.01631
Ge3 -0.00003 0.00109 0.00034
Ge4 -0.00025 0.00175 -0.00030
Ge5 -0.00083 -0.00023 -0.00026
Ge6 0.00104 0.00238 -0.00077
Ge7 -0.01395 -0.01431 0.01342
Ge8 -0.00081 0.00002 0.00042
Ge9 0.00021 0.00039 -0.00032
Ge10 0.00038 -0.00052 0.00051
Ge11 0.00316 0.00356 0.00173
Ge12 0.00105 0.00079 -0.00078
Se1 0.00022 0.00025 0.00167
Se2 0.00109 0.00170 0.00138
Se3 -0.00037 -0.00021 0.00041
Se4 -0.00029 -0.00021 0.00015
Se5 0.04798 0.03454 -0.00126
Se6 -0.00013 -0.00308 0.00067
Se7 0.00325 0.00259 0.00304
Se8 0.00098 -0.00028 0.00010
Se9 0.00101 0.00038 -0.00019
Se10 0.00014 -0.00005 -0.00032
Se11 -0.00228 -0.00125 -0.00090
Se12 0.00000 -0.00187 -0.00126
Se13 -0.00513 -0.00037 0.00047
Se14 -0.00081 0.00001 0.00003
Se15 -0.00032 -0.00020 -0.00013
Se16 0.00035 -0.00015 -0.00029
Se17 0.00057 0.00143 -0.00275
Se18 0.00007 0.00005 0.00046
Se19 0.00002 0.00053 -0.00159
Se20 0.00112 0.00048 -0.00109
Se21 -0.00007 -0.00164 0.00064
Se22 -0.00069 -0.00061 -0.00003
Se23 0.00075 0.00009 0.00044
Se24 0.00008 0.00055 -0.00068
Se25 -0.00065 -0.00022 0.00032
Se26 0.00057 0.00305 -0.00290
Se27 -0.00641 -0.00359 0.00748
Se28 -0.00280 -0.00648 -0.00663
Se29 0.00023 -0.00024 0.00025
Se30 -0.00089 0.00001 0.00133
Se31 -0.00010 -0.00074 0.00041
Se32 -0.00239 -0.00113 -0.00039
Se33 0.00034 -0.00010 0.00016
Se34 -0.00035 -0.00005 0.00025
Se35 0.00024 0.00023 -0.00061
Se36 -0.00080 0.00206 0.00311
Y1 -0.00056 0.00017 0.00055
Y2 0.00053 -0.00046 -0.00052
Y3 0.00162 -0.00201 -0.00076
Y4 -0.00016 0.00124 0.00064
La1 -0.00009 -0.00012 0.00161
La2 -0.00329 -0.00025 0.00129
La3 -0.00689 -0.00517 -0.00046
La4 0.00025 -0.00172 -0.00175

Se5 moved by 0.00724 0.01314 0.00000; energy -294489.616691
Li1 -0.00030 0.00022 0.00038
Li2 0.00257 0.00274 -0.00020
Li3 0.00005 0.00014 -0.00028
Li4 -0.00030 0.00024 -0.00065
Cl1 0.00018 -0.00029 0.00023
Cl2 0.00003 0.00061 0.00029
Cl3 0.00002 0.00127 0.00119
Cl4 0.00011 0.00129 -0.00084
Ge1 0.00117 0.00462 0.00120
Ge2 0.01972 0.05651 0.04297
Ge3 -0.00033 0.00084 0.00030
Ge4 -0.00016 0.00042 -0.00134
Ge5 -0.00073 0.00042 0.00100
Ge6 0.00078 0.00228 -0.00112
Ge7 0.01985 0.05328 -0.03559
Ge8 0.00143 0.00529 -0.00069
Ge9 -0.00002 -0.00118 0.00091
Ge10 -0.00010 -0.00081 0.00032
Ge11 -0.00024 0.00153 0.00052
Ge12 -0.00192 -0.00056 -0.00013
Se1 0.00031 0.00043 0.00146
Se2 -0.00406 -0.00600 -0.00505
Se3 0.00122 -0.00106 -0.00087
Se4 -0.00015 -0.00017 -0.00017
Se5 -0.05342 -0.12349 -0.00668
Se6 -0.00149 -0.00203 0.00015
Se7 -0.00125 0.00227 0.00343
Se8 0.00070 -0.00088 0.00033
Se9 -0.00023 -0.00093 0.00050
Se10 -0.00086 -0.00047 -0.00066
Se11 0.00073 -0.00195 0.00157
Se12 -0.00012 -0.00174 -0.00085
Se13 0.00067 0.00024 0.00001
Se14 -0.00032 0.00007 0.00035
Se15 -0.00023 -0.00006 -0.00011
Se16 0.00048 0.00006 -0.00022
Se17 -0.00143 0.00170 0.00017
Se18 0.00000 0.00016 0.00057
Se19 0.00022 0.00067 -0.00154
Se20 -0.00261 -0.00704 0.00497
Se21 0.00170 -0.00204 -0.00007
Se22 -0.00019 0.00000 0.00006
Se23 -0.00010 -0.00228 0.00019
Se24 -0.00090 0.00170 0.00006
Se25 -0.00050 -0.00042 0.00038
Se26 -0.00321 0.00157 -0.00355
Se27 0.00713 0.00115 -0.00682
Se28 0.00621 0.00459 0.00633
Se29 0.00025 -0.00020 -0.00013
Se30 0.00067 -0.00032 -0.00046
Se31 0.00087 -0.00075 -0.00020
Se32 0.00125 -0.00035 -0.00035
Se33 0.00029 0.00042 -0.00004
Se34 -0.00046 0.00024 0.00041
Se35 -0.00016 0.00032 -0.00090
Se36 -0.00120 0.00155 -0.00002
Y1 -0.00105 -0.00009 0.00066
Y2 0.00021 0.00044 -0.00070
Y3 -0.00004 0.00073 -0.00058
Y4 -0.00069 0.00168 0.00086
La1 0.00073 0.00017 0.00149
La2 0.00017 -0.00366 -0.00279
La3 0.00704 0.00455 -0.00163
La4 0.00204 0.00234 0.00194

Se5 moved by -0.00724 -0.01314 0.00000; energy -294489.616705
Li1 -0.00029 0.00068 0.00068
Li2 0.00279 0.00273 0.00019
Li3 -0.00012 -0.00013 0.00028
Li4 -0.00031 0.00065 -0.00043
Cl1 -0.00019 -0.00077 -0.00022
Cl2 -0.00028 -0.00012 -0.00029
Cl3 0.00024 0.00088 0.00069
Cl4 0.00014 0.00086 -0.00105
Ge1 -0.00387 -0.00358 -0.00075
Ge2 -0.02232 -0.05438 -0.04131
Ge3 -0.00055 0.00094 0.00098
Ge4 -0.00073 0.00138 0.00006
Ge5 -0.00079 -0.00040 -0.00050
Ge6 0.00124 0.00224 -0.00043
Ge7 -0.01968 -0.05039 0.03325
Ge8 -0.00137 -0.00354 0.00111
Ge9 -0.00016 -0.00020 -0.00114
Ge10 -0.00008 -0.00059 -0.00009
Ge11 0.00228 0.00299 0.00104
Ge12 0.00042 0.00058 -0.00038
Se1 0.00003 0.00068 0.00169
Se2 0.00297 0.00602 0.00502
Se3 -0.00036 -0.00009 0.00087
Se4 -0.00037 -0.00023 0.00016
Se5 0.05377 0.12052 0.00549
Se6 0.00116 -0.00409 -0.00013
Se7 0.00273 -0.00285 -0.00362
Se8 0.00082 0.00025 -0.00008
Se9 0.00142 0.00090 -0.00028
Se10 0.00071 0.00013 -0.00045
Se11 -0.00091 -0.00164 0.00047
Se12 -0.00006 -0.00186 -0.00120
Se13 -0.00197 -0.00011 -0.00019
Se14 -0.00097 0.00007 -0.00018
Se15 -0.00031 -0.00020 -0.00025
Se16 0.00038 -0.00020 -0.00015
Se17 0.00176 -0.00191 -0.00082
Se18 0.00033 -0.00036 0.00005
Se19 0.00012 0.00045 -0.00160
Se20 0.00191 0.00468 -0.00494
Se21 0.00030 -0.00168 0.00008
Se22 -0.00035 -0.00039 -0.00005
Se23 0.00097 0.00157 0.00078
Se24 0.00144 -0.00022 -0.00008
Se25 -0.00088 0.00011 0.00045
Se26 0.00179 -0.00185 0.00268
Se27 -0.00715 -0.00148 0.00780
Se28 -0.00487 -0.00458 -0.00643
Se29 0.00026 -0.00025 0.00017
Se30 -0.00017 -0.00014 0.00043
Se31 -0.00016 -0.00063 0.00058
Se32 -0.00055 -0.00103 -0.00003
Se33 0.00058 -0.00057 0.00041
Se34 -0.00008 -0.00050 -0.00005
Se35 0.00045 -0.00032 -0.00030
Se36 0.00147 -0.00156 0.00127
Y1 -0.00038 -0.00003 0.00052
Y2 -0.00053 -0.00109 0.00069
Y3 -0.00143 -0.00084 -0.00060
Y4 -0.00168 0.00053 -0.00086
La1 -0.00030 0.00045 0.00174
La2 -0.00151 -0.00042 0.00279
La3 -0.00647 -0.00402 -0.00157
La4 -0.00029 -0.00104 -0.00196

Se5 moved by 0.00000 0.00000 0.01500; energy -294489.616751
Li1 -0.00033 0.00053 0.00077
Li2 0.00293 0.00253 -0.00004
Li3 -0.00019 0.00009 -0.00009
Li4 -0.00030 0.00047 -0.00086
Cl1 -0.00043 -0.00066 -0.00004
Cl2 0.00013 0.00066 0.00023
Cl3 0.00018 0.00147 0.00142
Cl4 0.00021 0.00160 -0.00126
Ge1 -0.00367 -0.00295 -0.00379
Ge2 0.01101 0.03308 0.05341
Ge3 -0.00023 0.00122 -0.00112
Ge4 -0.00115 0.00134 0.00204
Ge5 -0.00120 -0.00023 -0.00137
Ge6 0.00162 0.00215 -0.00177
Ge7 -0.00839 -0.02248 0.03688
Ge8 0.00068 0.00329 -0.00409
Ge9 0.00042 -0.00075 0.00248
Ge10 -0.00019 -0.00128 -0.00147
Ge11 0.00180 0.00215 0.00204
Ge12 -0.00145 0.00013 0.00110
Se1 0.00023 0.00067 0.00010
Se2 0.00226 0.00578 0.01170
Se3 0.00051 -0.00009 0.00142
Se4 -0.00040 -0.00008 0.00127
Se5 0.00027 -0.01023 -0.12537
Se6 0.00007 -0.00321 0.00181
Se7 -0.00146 0.00393 0.00082
Se8 0.00027 -0.00006 0.00080
Se9 0.00094 -0.00061 0.00047
Se10 -0.00032 -0.00023 -0.00005
Se11 -0.00057 -0.00181 0.00054
Se12 -0.00028 -0.00171 -0.00076
Se13 -0.00294 0.00019 -0.00051
Se14 -0.00088 0.00001 0.00046
Se15 -0.00030 -0.00014 0.00024
Se16 0.00046 -0.00003 0.00028
Se17 0.00340 -0.00410 -0.00060
Se18 -0.00017 0.00033 0.00056
Se19 0.00018 0.00067 -0.00014
Se20 -0.00123 -0.00579 0.00955
Se21 0.00082 -0.00170 0.00070
Se22 -0.00029 -0.00008 -0.00151
Se23 0.00040 0.00003 0.00494
Se24 0.00008 0.00134 0.00225
Se25 -0.00054 -0.00028 0.00095
Se26 0.00164 -0.00407 0.00023
Se27 -0.00797 -0.00340 0.00230
Se28 0.00601 0.00472 0.00142
Se29 0.00019 -0.00023 0.00050
Se30 0.00054 -0.00002 -0.00081
Se31 0.00001 -0.00058 0.00091
Se32 0.00210 -0.00082 -0.00063
Se33 0.00046 0.00039 -0.00057
Se34 -0.00037 -0.00061 -0.00070
Se35 0.00017 0.00000 -0.00049
Se36 -0.00281 0.00359 -0.00007
Y1 -0.00057 -0.00013 -0.00151
Y2 0.00139 -0.00044 -0.00104
Y3 -0.00085 0.00017 0.00448
Y4 -0.00274 0.00097 -0.00156
La1 0.00003 0.00056 -0.00040
La2 -0.00086 -0.00445 -0.00236
La3 -0.00003 0.00064 0.00708
La4 0.00170 -0.00142 -0.00119

Se5 moved by 0.00000 0.00000 -0.01500; energy -294489.616769
Li1 -0.00027 0.00036 0.00031
Li2 0.00244 0.00294 0.00004
Li3 0.00011 -0.00008 0.00009
Li4 -0.00031 0.00043 -0.00021
Cl1 0.00041 -0.00040 0.00004
Cl2 -0.00037 -0.00017 -0.00023
Cl3 0.00008 0.00069 0.00047
Cl4 0.00004 0.00055 -0.00063
Ge1 0.00094 0.00388 0.00422
Ge2 -0.01280 -0.02941 -0.05067
Ge3 -0.00065 0.00056 0.00241
Ge4 0.00029 0.00043 -0.00332
Ge5 -0.00032 0.00025 0.00187
Ge6 0.00041 0.00236 0.00022
Ge7 0.00914 0.02637 -0.03991
Ge8 -0.00066 -0.00165 0.00453
Ge9 -0.00058 -0.00066 -0.00271
Ge10 0.00000 -0.00012 0.00168
Ge11 0.00023 0.00238 -0.00050
Ge12 -0.00006 -0.00009 -0.00161
Se1 0.00010 0.00045 0.00305
Se2 -0.00329 -0.00560 -0.01140
Se3 0.00034 -0.00105 -0.00140
Se4 -0.00013 -0.00032 -0.00128
Se5 -0.00119 0.00457 0.12372
Se6 -0.00039 -0.00292 -0.00181
Se7 0.00296 -0.00452 -0.00106
Se8 0.00124 -0.00056 -0.00056
Se9 0.00027 0.00061 -0.00025
Se10 0.00018 -0.00011 -0.00105
Se11 0.00037 -0.00179 0.00148
Se12 0.00011 -0.00189 -0.00130
Se13 0.00164 -0.00006 0.00034
Se14 -0.00042 0.00012 -0.00029
Se15 -0.00024 -0.00012 -0.00060
Se16 0.00041 -0.00012 -0.00064
Se17 -0.00302 0.00386 -0.00005
Se18 0.00049 -0.00054 0.00005
Se19 0.00015 0.00045 -0.00300
Se20 0.00059 0.00358 -0.00982
Se21 0.00118 -0.00202 -0.00070
Se22 -0.00024 -0.00032 0.00153
Se23 0.00049 -0.00068 -0.00396
Se24 0.00046 0.00013 -0.00226
Se25 -0.00084 -0.00003 -0.00013
Se26 -0.00301 0.00379 -0.00106
Se27 0.00787 0.00316 -0.00117
Se28 -0.00479 -0.00469 -0.00161
Se29 0.00033 -0.00023 -0.00046
Se30 -0.00004 -0.00044 0.00079
Se31 0.00070 -0.00080 -0.00052
Se32 -0.00141 -0.00056 0.00024
Se33 0.00041 -0.00055 0.00094
Se34 -0.00017 0.00034 0.00105
Se35 0.00012 -0.00001 -0.00071
Se36 0.00313 -0.00362 0.00130
Y1 -0.00086 0.00001 0.00269
Y2 -0.00169 -0.00021 0.00104
Y3 -0.00062 -0.00026 -0.00565
Y4 0.00037 0.00123 0.00155
La1 0.00039 0.00007 0.00363
La2 -0.00050 0.00036 0.00237
La3 0.00046 -0.00007 -0.01028
La4 0.00002 0.00272 0.00115

Se6 moved by 0.00936 -0.00001 0.01172; energy -294489.616819
Li1 -0.00077 0.00043 0.00105
Li2 0.00196 0.00273 0.00131
Li3 0.00128 -0.00058 0.00196
Li4 -0.00056 0.00031 0.00002
Cl1 0.00028 -0.00044 -0.00051
Cl2 0.00040 0.00046 -0.00067
Cl3 0.00675 0.00081 0.00437
Cl4 -0.00078 0.00139 -0.00177
Ge1 -0.00266 0.00240 0.00277
Ge2 -0.00156 0.00035 0.00143
Ge3 0.01366 -0.00121 0.01159
Ge4 0.04588 -0.00497 0.04449
Ge5 -0.00076 -0.00030 -0.00062
Ge6 0.00037 0.00069 0.00087
Ge7 0.00067 0.00060 -0.00173
Ge8 -0.00033 0.00128 -0.00091
Ge9 -0.00028 -0.00037 -0.00310
Ge10 0.00494 -0.00208 -0.00357
Ge11 0.00047 0.00226 0.00198
Ge12 -0.00059 0.00026 -0.00149
Se1 0.00043 0.00035 0.00814
Se2 -0.00065 -0.00007 -0.00166
Se3 0.00042 -0.00058 0.00092
Se4 -0.00029 0.00055 0.00073
Se5 -0.00012 -0.00087 0.00108
Se6 -0.07478 0.00697 -0.08830
Se7 -0.00073 0.00177 -0.00068
Se8 0.00320 -0.00623 0.00016
Se9 0.00094 -0.00009 -0.00014
Se10 0.00006 -0.00021 -0.00023
Se11 -0.00087 -0.00238 0.00054
Se12 0.00125 0.00073 -0.00148
Se13 -0.00084 0.00038 -0.00032
Se14 -0.00035 0.00056 -0.00072
Se15 -0.00179 -0.00057 -0.00301
Se16 -0.00006 -0.00059 0.00020
Se17 0.00428 -0.00748 0.00327
Se18 -0.00089 -0.00021 -0.00246
Se19 -0.00756 0.00221 0.00991
Se20 -0.00029 -0.00123 0.00137
Se21 0.00104 -0.00184 -0.00117
Se22 -0.00005 0.00047 0.00083
Se23 0.00093 -0.00171 0.00175
Se24 -0.00070 0.00096 0.00363
Se25 -0.00050 -0.00045 0.00051
Se26 -0.00072 -0.00045 0.00004
Se27 -0.00011 -0.00016 0.00094
Se28 0.00054 -0.00074 -0.00078
Se29 0.00027 -0.00019 0.00030
Se30 0.00024 0.00007 0.00054
Se31 0.00034 -0.00076 0.00054
Se32 0.00049 -0.00057 0.00031
Se33 0.00019 -0.00019 0.00086
Se34 0.00652 0.00735 0.00630
Se35 0.00001 0.00033 -0.00042
Se36 0.00002 0.00004 0.00082
Y1 -0.00021 0.00139 0.00045
Y2 0.00149 -0.00227 0.00540
Y3 0.00158 -0.00166 -0.00288
Y4 -0.00123 0.00135 -0.00186
La1 0.00046 -0.00021 0.00111
La2 -0.00341 -0.00066 0.00318
La3 0.00222 0.00236 -0.00364
La4 0.00082 0.00051 -0.00155

Se6 moved by -0.00936 0.00001 -0.01172; energy -294489.616795
Li1 0.00017 0.00046 0.00001
Li2 0.00343 0.00279 -0.00134
Li3 -0.00132 0.00061 -0.00198
Li4 -0.00005 0.00058 -0.00110
Cl1 -0.00029 -0.00062 0.00052
Cl2 -0.00064 0.00004 0.00068
Cl3 -0.00628 0.00136 -0.00236
Cl4 0.00102 0.00076 -0.00006
Ge1 -0.00005 -0.00139 -0.00234
Ge2 -0.00113 0.00068 -0.00186
Ge3 -0.01467 0.00302 -0.01011
Ge4 -0.05012 0.00733 -0.04994
Ge5 -0.00076 0.00033 0.00115
Ge6 0.00164 0.00384 -0.00243
Ge7 -0.00062 0.00115 0.00129
Ge8 0.00040 0.00045 0.00137
Ge9 0.00017 -0.00104 0.00291
Ge10 -0.00507 0.00068 0.00384
Ge11 0.00156 0.00225 -0.00044
Ge12 -0.00094 -0.00024 0.00099
Se1 -0.00017 0.00078 -0.00520
Se2 -0.00042 0.00011 0.00167
Se3 0.00045 -0.00057 -0.00093
Se4 -0.00024 -0.00092 -0.00074
Se5 0.00099 0.00016 -0.00204
Se6 0.07791 -0.01353 0.09244
Se7 0.00225 -0.00240 0.00047
Se8 -0.00168 0.00556 0.00008
Se9 0.00025 0.00006 0.00037
Se10 -0.00021 -0.00013 -0.00089
Se11 0.00069 -0.00123 0.00152
Se12 -0.00143 -0.00433 -0.00058
Se13 -0.00045 -0.00025 0.00017
Se14 -0.00094 -0.00041 0.00090
Se15 0.00134 0.00039 0.00259
Se16 0.00091 0.00044 -0.00058
Se17 -0.00408 0.00738 -0.00395
Se18 0.00127 -0.00010 0.00302
Se19 0.00780 -0.00108 -0.01293
Se20 -0.00041 -0.00110 -0.00139
Se21 0.00098 -0.00188 0.00119
Se22 -0.00047 -0.00087 -0.00082
Se23 -0.00007 0.00098 -0.00079
Se24 0.00118 0.00053 -0.00365
Se25 -0.00089 0.00015 0.00030
Se26 -0.00067 0.00014 -0.00086
Se27 -0.00004 -0.00018 0.00017
Se28 0.00066 0.00070 0.00055
Se29 0.00025 -0.00026 -0.00027
Se30 0.00027 -0.00053 -0.00058
Se31 0.00037 -0.00062 -0.00016
Se32 0.00021 -0.00081 -0.00070
Se33 0.00067 0.00004 -0.00049
Se34 -0.00730 -0.00779 -0.00611
Se35 0.00028 -0.00034 -0.00078
Se36 0.00026 -0.00005 0.00039
Y1 -0.00120 -0.00152 0.00078
Y2 -0.00183 0.00154 -0.00549
Y3 -0.00304 0.00157 0.00172
Y4 -0.00114 0.00086 0.00188
La1 0.00000 0.00088 0.00217
La2 0.00211 -0.00347 -0.00320
La3 -0.00179 -0.00174 0.00040
La4 0.00092 0.00080 0.00157

Se6 moved by 0.00724 0.01314 0.00000; energy -294489.617342
Li1 -0.00036 0.00069 0.00051
Li2 0.00285 0.00459 0.00000
Li3 0.00142 -0.00348 0.00000
Li4 -0.00036 0.00069 -0.00051
Cl1 0.00018 -0.00052 0.00000
Cl2 0.00029 0.00033 0.00000
Cl3 0.00167 0.00107 0.00231
Cl4 0.00167 0.00107 -0.00231
Ge1 -0.00142 -0.00021 -0.00047
Ge2 -0.00142 -0.00021 0.00047
Ge3 0.01910 0.00694 -0.01154
Ge4 0.01911 0.00694 0.01153
Ge5 -0.00081 -0.00005 0.00037
Ge6 -0.00033 -0.00003 0.00040
Ge7 -0.00008 0.00073 -0.00025
Ge8 -0.00008 0.00073 0.00025
Ge9 0.00121 -0.00048 0.00020
Ge10 0.00121 -0.00048 -0.00020
Ge11 -0.00033 -0.00003 -0.00040
Ge12 -0.00081 -0.00005 -0.00037
Se1 -0.00204 0.00012 0.00034
Se2 -0.00021 -0.00020 0.00000
Se3 0.00050 -0.00056 0.00000
Se4 0.00011 0.00137 0.00020
Se5 0.00043 -0.00005 -0.00048
Se6 -0.04516 -0.02573 0.00001
Se7 -0.00126 0.00335 0.00148
Se8 -0.00126 0.00335 -0.00148
Se9 0.00023 0.00020 0.00026
Se10 -0.00010 -0.00005 -0.00049
Se11 0.00179 0.00235 0.00079
Se12 0.00179 0.00235 -0.00079
Se13 -0.00026 0.00128 0.00091
Se14 -0.00026 0.00128 -0.00091
Se15 0.00646 0.00413 -0.00817
Se16 0.00010 -0.00034 -0.00057
Se17 -0.00370 0.00017 -0.00249
Se18 -0.00370 0.00017 0.00249
Se19 -0.00204 0.00012 -0.00034
Se20 -0.00029 -0.00115 0.00000
Se21 0.00126 -0.00169 0.00000
Se22 0.00011 0.00136 -0.00020
Se23 0.00043 -0.00005 0.00048
Se24 -0.00032 0.00075 0.00000
Se25 -0.00091 -0.00013 0.00026
Se26 -0.00091 -0.00013 -0.00026
Se27 -0.00010 -0.00005 0.00049
Se28 0.00023 0.00020 -0.00026
Se29 0.00039 0.00000 0.00000
Se30 0.00039 0.00000 0.00000
Se31 0.00051 -0.00056 0.00001
Se32 0.00051 -0.00056 -0.00002
Se33 0.00010 -0.00034 0.00057
Se34 0.00646 0.00413 0.00817
Se35 0.00008 0.00001 -0.00046
Se36 0.00008 0.00001 0.00046
Y1 0.00129 -0.00094 0.00276
Y2 -0.00083 -0.01103 0.00000
Y3 0.00129 -0.00094 -0.00276
Y4 -0.00091 0.00109 0.00000
La1 0.00019 -0.00066 0.00066
La2 -0.00411 -0.00073 0.00000
La3 0.00019 -0.00066 -0.00066
La4 0.00069 0.00050 0.00000

Se6 moved by -0.00724 -0.01314 0.00000; energy -294489.617429
Li1 -0.00026 0.00019 0.00055
Li2 0.00270 0.00097 0.00000
Li3 -0.00150 0.00355 0.00000
Li4 -0.00026 0.00019 -0.00055
Cl1 -0.00018 -0.00054 0.00000
Cl2 -0.00052 0.00016 0.00000
Cl3 -0.00134 0.00110 -0.00038
Cl4 -0.00134 0.00110 0.00038
Ge1 -0.00124 0.00120 0.00087
Ge2 -0.00124 0.00120 -0.00087
Ge3 -0.01970 -0.00484 0.01291
Ge4 -0.01971 -0.00484 -0.01290
Ge5 -0.00071 0.00007 0.00014
Ge6 0.00238 0.00456 -0.00195
Ge7 0.00014 0.00102 -0.00021
Ge8 0.00014 0.00102 0.00021
Ge9 -0.00135 -0.00093 -0.00041
Ge10 -0.00135 -0.00093 0.00041
Ge11 0.00238 0.00456 0.00195
Ge12 -0.00071 0.00007 -0.00014
Se1 0.00233 0.00102 0.00276
Se2 -0.00087 0.00024 0.00000
Se3 0.00037 -0.00059 0.00000
Se4 -0.00064 -0.00174 -0.00022
Se5 0.00042 -0.00064 -0.00045
Se6 0.04424 0.01878 -0.00001
Se7 0.00277 -0.00395 -0.00177
Se8 0.00277 -0.00395 0.00177
Se9 0.00095 -0.00023 -0.00002
Se10 -0.00006 -0.00029 -0.00063
Se11 -0.00195 -0.00590 0.00123
Se12 -0.00195 -0.00590 -0.00123
Se13 -0.00104 -0.00115 -0.00111
Se14 -0.00104 -0.00115 0.00111
Se15 -0.00709 -0.00444 0.00790
Se16 0.00076 0.00019 0.00020
Se17 0.00403 -0.00041 0.00190
Se18 0.00403 -0.00041 -0.00190
Se19 0.00233 0.00102 -0.00276
Se20 -0.00041 -0.00119 0.00000
Se21 0.00074 -0.00203 0.00000
Se22 -0.00064 -0.00174 0.00022
Se23 0.00042 -0.00064 0.00045
Se24 0.00081 0.00075 0.00000
Se25 -0.00047 -0.00019 0.00055
Se26 -0.00047 -0.00019 -0.00055
Se27 -0.00006 -0.00029 0.00063
Se28 0.00095 -0.00023 0.00002
Se29 0.00013 -0.00045 0.00003
Se30 0.00013 -0.00045 -0.00003
Se31 0.00020 -0.00082 0.00037
Se32 0.00020 -0.00082 -0.00037
Se33 0.00076 0.00019 -0.00020
Se34 -0.00709 -0.00444 -0.00789
Se35 0.00021 -0.00001 -0.00073
Se36 0.00021 -0.00001 0.00073
Y1 -0.00274 0.00082 -0.00157
Y2 0.00039 0.01029 0.00000
Y3 -0.00274 0.00082 0.00157
Y4 -0.00146 0.00111 0.00000
La1 0.00025 0.00129 0.00259
La2 0.00273 -0.00320 0.00000
La3 0.00025 0.00129 -0.00259
La4 0.00105 0.00080 0.00000

Se7 moved by 0.01500 -0.00002 0.00000; energy -294489.616821
Li1 -0.00069 0.00000 0.00087
Li2 0.00345 0.00202 0.00001
Li3 -0.00040 0.00111 -0.00011
Li4 -0.00063 -0.00003 -0.00080
Cl1 -0.00044 -0.00007 -0.00009
Cl2 0.00321 0.00182 -0.00061
Cl3 -0.00061 0.00372 0.00273
Cl4 0.00101 0.00617 -0.00170
Ge1 -0.00061 0.00052 -0.00166
Ge2 0.03613 -0.03713 0.00326
Ge3 -0.00057 0.00166 0.00128
Ge4 0.00003 0.00268 -0.00002
Ge5 -0.00089 -0.00014 0.00008
Ge6 0.00030 0.00179 -0.00053
Ge7 0.00053 -0.00089 0.00140
Ge8 0.00031 0.00033 -0.00016
Ge9 -0.00027 0.00043 -0.00115
Ge10 -0.00037 -0.00010 -0.00017
Ge11 -0.00441 0.00474 0.00116
Ge12 -0.00181 0.00026 0.00004
Se1 0.00136 -0.00219 0.00378
Se2 -0.00250 -0.00222 0.00108
Se3 0.00057 -0.00062 0.00018
Se4 -0.00019 -0.00014 -0.00003
Se5 -0.00206 -0.00124 -0.00268
Se6 0.00058 -0.00576 -0.00249
Se7 -0.11695 0.03518 -0.02027
Se8 -0.00304 -0.00011 0.00206
Se9 0.00070 -0.00201 0.00166
Se10 -0.00002 -0.00021 -0.00033
Se11 0.00339 -0.00119 0.00100
Se12 0.00012 -0.00162 -0.00100
Se13 0.01062 0.00394 0.00000
Se14 -0.00043 0.00139 -0.00154
Se15 -0.00034 -0.00206 -0.00187
Se16 0.00036 -0.00002 0.00003
Se17 0.00053 -0.00106 -0.00012
Se18 0.00053 -0.00113 0.00000
Se19 0.00031 0.00036 -0.00155
Se20 -0.00047 -0.00090 -0.00004
Se21 0.00277 -0.00147 0.00015
Se22 0.00090 -0.00055 -0.00063
Se23 0.00021 -0.00030 0.00096
Se24 0.00032 0.00044 0.00041
Se25 -0.00099 -0.00003 0.00077
Se26 -0.00282 0.00074 -0.00023
Se27 -0.00020 -0.00006 -0.00027
Se28 0.01623 -0.01331 -0.00105
Se29 0.00045 -0.00013 0.00012
Se30 0.00080 -0.00016 -0.00022
Se31 0.00051 -0.00071 0.00032
Se32 0.00128 0.00055 0.00095
Se33 0.00076 -0.00275 0.00241
Se34 0.00382 -0.00337 -0.00006
Se35 0.00009 -0.00024 -0.00053
Se36 0.00062 -0.00179 0.00070
Y1 0.00044 -0.00027 0.00044
Y2 0.01869 0.00425 -0.00754
Y3 0.01679 0.00475 0.00964
Y4 -0.00060 0.00084 -0.00107
La1 -0.00022 0.00137 0.00104
La2 0.01484 -0.00195 0.01018
La3 -0.00172 0.00563 0.00195
La4 0.00069 0.00119 -0.00013

Se7 moved by -0.01500 0.00002 0.00000; energy -294489.616796
Li1 0.00010 0.00088 0.00021
Li2 0.00190 0.00346 -0.00002
Li3 0.00033 -0.00110 0.00011
Li4 0.00002 0.00092 -0.00026
Cl1 0.00043 -0.00099 0.00009
Cl2 -0.00343 -0.00133 0.00059
Cl3 0.00085 -0.00153 -0.00083
Cl4 -0.00080 -0.00398 -0.00020
Ge1 -0.00204 0.00051 0.00212
Ge2 -0.03821 0.03634 -0.00359
Ge3 -0.00030 0.00013 -0.00002
Ge4 -0.00089 -0.00088 -0.00126
Ge5 -0.00063 0.00016 0.00043
Ge6 0.00172 0.00272 -0.00103
Ge7 -0.00044 0.00263 -0.00188
Ge8 -0.00024 0.00141 0.00060
Ge9 0.00009 -0.00184 0.00095
Ge10 0.00018 -0.00130 0.00039
Ge11 0.00640 -0.00028 0.00040
Ge12 0.00030 -0.00024 -0.00055
Se1 -0.00104 0.00335 -0.00067
Se2 0.00138 0.00231 -0.00114
Se3 0.00030 -0.00053 -0.00018
Se4 -0.00033 -0.00025 0.00001
Se5 0.00288 0.00059 0.00175
Se6 -0.00095 -0.00030 0.00255
Se7 0.11901 -0.03394 0.01927
Se8 0.00457 -0.00053 -0.00193
Se9 0.00048 0.00196 -0.00144
Se10 -0.00014 -0.00013 -0.00078
Se11 -0.00360 -0.00243 0.00104
Se12 -0.00030 -0.00197 -0.00105
Se13 -0.01202 -0.00389 -0.00018
Se14 -0.00087 -0.00127 0.00173
Se15 -0.00020 0.00182 0.00153
Se16 0.00051 -0.00013 -0.00040
Se17 -0.00020 0.00083 -0.00050
Se18 -0.00021 0.00095 0.00063
Se19 0.00003 0.00076 -0.00159
Se20 -0.00023 -0.00143 0.00004
Se21 -0.00076 -0.00225 -0.00015
Se22 -0.00143 0.00016 0.00065
Se23 0.00065 -0.00040 -0.00001
Se24 0.00020 0.00106 -0.00041
Se25 -0.00039 -0.00028 0.00005
Se26 0.00146 -0.00105 -0.00047
Se27 0.00003 -0.00027 0.00139
Se28 -0.01463 0.01305 0.00081
Se29 0.00006 -0.00033 -0.00008
Se30 -0.00029 -0.00030 0.00019
Se31 0.00020 -0.00067 0.00007
Se32 -0.00057 -0.00195 -0.00135
Se33 0.00010 0.00264 -0.00207
Se34 -0.00443 0.00314 0.00043
Se35 0.00020 0.00022 -0.00067
Se36 -0.00035 0.00180 0.00048
Y1 -0.00191 0.00015 0.00074
Y2 -0.02005 -0.00507 0.00839
Y3 -0.01919 -0.00498 -0.01176
Y4 -0.00180 0.00136 0.00106
La1 0.00066 -0.00075 0.00219
La2 -0.01543 -0.00188 -0.00943
La3 0.00218 -0.00498 -0.00513
La4 0.00105 0.00012 0.00013

Se7 moved by 0.00724 0.01314 0.00000; energy -294489.616908
Li1 -0.00099 -0.00017 0.00061
Li2 0.00313 0.00182 -0.00009
Li3 -0.00009 0.00012 0.00022
Li4 -0.00063 -0.00016 -0.00074
Cl1 0.00033 0.00017 0.00025
Cl2 0.00252 0.00156 -0.00041
Cl3 -0.00026 0.00302 0.00230
Cl4 0.00464 0.00866 -0.00128
Ge1 -0.00010 0.00362 0.00236
Ge2 -0.02207 0.06260 0.00099
Ge3 0.00043 0.00173 -0.00058
Ge4 -0.00096 0.00011 0.00017
Ge5 -0.00081 -0.00011 0.00005
Ge6 0.00081 0.00182 -0.00060
Ge7 0.00061 0.00213 -0.00185
Ge8 0.00022 0.00133 -0.00004
Ge9 0.00089 0.00007 0.00057
Ge10 -0.00003 -0.00066 -0.00015
Ge11 -0.00255 0.00545 0.00149
Ge12 -0.00109 0.00002 -0.00032
Se1 -0.00132 0.00274 -0.00169
Se2 -0.00429 0.00515 -0.00569
Se3 0.00046 -0.00055 0.00016
Se4 -0.00023 -0.00010 0.00009
Se5 -0.00328 0.00315 0.00212
Se6 -0.00251 0.00080 0.00330
Se7 -0.02671 -0.10491 -0.01136
Se8 -0.00091 -0.00175 0.00181
Se9 0.00037 -0.00221 0.00114
Se10 -0.00013 -0.00023 -0.00035
Se11 0.00265 -0.00089 0.00083
Se12 -0.00004 -0.00167 -0.00110
Se13 0.01174 0.00313 -0.00018
Se14 -0.00054 0.00031 -0.00021
Se15 -0.00049 -0.00129 -0.00088
Se16 0.00037 0.00002 -0.00001
Se17 0.00068 -0.00011 -0.00046
Se18 -0.00051 0.00057 0.00103
Se19 -0.00008 0.00070 -0.00166
Se20 -0.00041 -0.00132 0.00025
Se21 0.00147 -0.00174 -0.00022
Se22 0.00017 -0.00054 -0.00003
Se23 0.00030 -0.00087 0.00050
Se24 -0.00008 0.00089 0.00031
Se25 -0.00077 -0.00021 0.00067
Se26 -0.00114 -0.00043 -0.00059
Se27 -0.00046 -0.00029 0.00049
Se28 0.00685 -0.00732 -0.00123
Se29 0.00032 -0.00018 0.00014
Se30 0.00045 -0.00022 0.00000
Se31 0.00036 -0.00070 0.00033
Se32 0.00072 -0.00060 -0.00001
Se33 0.00067 -0.00143 0.00133
Se34 -0.00191 0.00002 -0.00011
Se35 0.00013 -0.00010 -0.00049
Se36 -0.00086 0.00088 0.00001
Y1 -0.00009 -0.00024 0.00016
Y2 0.01488 0.00825 -0.00959
Y3 0.01267 0.00633 0.01127
Y4 -0.00096 0.00091 -0.00056
La1 0.00004 0.00069 0.00105
La2 0.00756 -0.00105 0.00659
La3 0.00002 0.00251 0.00011
La4 0.00085 0.00075 -0.00023

Se7 moved by -0.00724 -0.01314 0.00000; energy -294489.616904
Li1 0.00039 0.00106 0.00046
Li2 0.00223 0.00365 0.00008
Li3 0.00003 -0.00012 -0.00022
Li4 0.00002 0.00105 -0.00034
Cl1 -0.00033 -0.00122 -0.00024
Cl2 -0.00273 -0.00105 0.00039
Cl3 0.00051 -0.00084 -0.00040
Cl4 -0.00424 -0.00628 -0.00062
Ge1 -0.00256 -0.00262 -0.00192
Ge2 0.02088 -0.06276 -0.00140
Ge3 -0.00130 0.00009 0.00185
Ge4 0.00011 0.00170 -0.00144
Ge5 -0.00072 0.00012 0.00046
Ge6 0.00120 0.00269 -0.00094
Ge7 -0.00053 -0.00042 0.00140
Ge8 -0.00016 0.00040 0.00048
Ge9 -0.00107 -0.00143 -0.00079
Ge10 -0.00016 -0.00073 0.00037
Ge11 0.00453 -0.00104 0.00005
Ge12 -0.00044 -0.00001 -0.00019
Se1 0.00162 -0.00159 0.00478
Se2 0.00327 -0.00518 0.00579
Se3 0.00041 -0.00060 -0.00016
Se4 -0.00029 -0.00029 -0.00010
Se5 0.00420 -0.00391 -0.00315
Se6 0.00210 -0.00682 -0.00322
Se7 0.02697 0.10527 0.01066
Se8 0.00241 0.00111 -0.00163
Se9 0.00082 0.00216 -0.00090
Se10 -0.00002 -0.00011 -0.00077
Se11 -0.00288 -0.00273 0.00122
Se12 -0.00013 -0.00192 -0.00095
Se13 -0.01331 -0.00308 0.00001
Se14 -0.00076 -0.00016 0.00037
Se15 -0.00004 0.00103 0.00051
Se16 0.00049 -0.00016 -0.00036
Se17 -0.00036 -0.00011 -0.00016
Se18 0.00082 -0.00076 -0.00041
Se19 0.00042 0.00042 -0.00147
Se20 -0.00029 -0.00101 -0.00025
Se21 0.00056 -0.00197 0.00022
Se22 -0.00069 0.00016 0.00005
Se23 0.00056 0.00018 0.00047
Se24 0.00059 0.00060 -0.00031
Se25 -0.00061 -0.00009 0.00015
Se26 -0.00025 0.00012 -0.00017
Se27 0.00030 -0.00005 0.00062
Se28 -0.00565 0.00724 0.00098
Se29 0.00020 -0.00027 -0.00010
Se30 0.00007 -0.00023 -0.00003
Se31 0.00035 -0.00068 0.00006
Se32 -0.00001 -0.00077 -0.00037
Se33 0.00020 0.00128 -0.00097
Se34 0.00144 -0.00033 0.00048
Se35 0.00016 0.00008 -0.00071
Se36 0.00113 -0.00088 0.00118
Y1 -0.00136 0.00013 0.00102
Y2 -0.01553 -0.00884 0.00994
Y3 -0.01432 -0.00632 -0.01276
Y4 -0.00141 0.00130 0.00055
La1 0.00039 -0.00007 0.00217
La2 -0.00855 -0.00304 -0.00622
La3 0.00043 -0.00190 -0.00333
La4 0.00088 0.00056 0.00023

Se7 moved by 0.00000 0.00000 0.01500; energy -294489.617137
Li1 -0.00043 0.00012 0.00103
Li2 0.00317 0.00236 0.00032
Li3 -0.00021 0.00021 0.00046
Li4 -0.00043 0.00016 -0.00067
Cl1 -0.00038 -0.00030 -0.00033
Cl2 0.00255 0.00145 -0.00072
Cl3 -0.00034 0.00250 0.00176
Cl4 -0.00052 0.00149 -0.00257
Ge1 -0.00283 0.00280 -0.00192
Ge2 0.00333 -0.00087 0.01250
Ge3 -0.00190 0.00035 0.00171
Ge4 -0.00006 0.00122 -0.00112
Ge5 -0.00075 -0.00004 -0.00051
Ge6 0.00197 0.00196 -0.00075
Ge7 0.00154 -0.00096 -0.00263
Ge8 0.00006 0.00093 -0.00097
Ge9 0.00178 -0.00016 0.00110
Ge10 -0.00014 -0.00062 -0.00085
Ge11 -0.00029 0.00339 0.00147
Ge12 -0.00188 0.00024 -0.00032
Se1 0.00023 -0.00202 0.00161
Se2 0.00135 -0.00699 0.00147
Se3 0.00060 -0.00058 0.00057
Se4 -0.00042 -0.00014 0.00051
Se5 -0.00273 0.00539 0.00045
Se6 -0.00066 -0.00093 -0.00034
Se7 -0.01834 -0.00223 -0.07414
Se8 -0.00125 -0.00118 0.01341
Se9 0.00137 -0.00150 0.00108
Se10 -0.00006 -0.00021 -0.00014
Se11 0.00042 -0.00142 0.00071
Se12 -0.00032 -0.00190 -0.00106
Se13 0.00194 -0.00015 -0.00160
Se14 -0.00129 -0.00039 0.00061
Se15 -0.00052 0.00125 0.00068
Se16 0.00039 -0.00005 0.00083
Se17 0.00017 0.00005 -0.00013
Se18 0.00039 -0.00026 -0.00011
Se19 0.00041 0.00048 -0.00106
Se20 -0.00045 -0.00109 0.00064
Se21 -0.00020 -0.00239 -0.00096
Se22 0.00037 -0.00018 -0.00051
Se23 0.00041 -0.00057 0.00115
Se24 -0.00009 0.00089 0.00067
Se25 -0.00078 -0.00013 0.00267
Se26 0.00012 0.00040 0.01003
Se27 -0.00065 0.00016 0.00088
Se28 -0.00045 -0.00100 -0.00375
Se29 0.00029 -0.00021 0.00033
Se30 0.00050 -0.00013 0.00006
Se31 0.00037 -0.00067 0.00089
Se32 0.00105 0.00015 0.00057
Se33 0.00064 -0.00256 0.00199
Se34 0.00067 -0.00055 -0.00129
Se35 0.00012 -0.00005 -0.00027
Se36 -0.00051 0.00037 0.00024
Y1 0.00114 -0.00015 -0.00226
Y2 -0.01362 -0.00538 0.01859
Y3 0.01427 0.00659 0.01134
Y4 -0.00233 0.00095 -0.00280
La1 0.00000 0.00087 0.00055
La2 0.01091 0.00044 0.01277
La3 0.00134 0.00022 -0.00085
La4 0.00093 0.00060 -0.00102

Se7 moved by 0.00000 0.00000 -0.01500; energy -294489.617142
Li1 -0.00017 0.00077 0.00004
Li2 0.00220 0.00311 -0.00033
Li3 0.00013 -0.00019 -0.00045
Li4 -0.00018 0.00072 -0.00040
Cl1 0.00037 -0.00076 0.00033
Cl2 -0.00276 -0.00095 0.00071
Cl3 0.00059 -0.00034 0.00013
Cl4 0.00076 0.00064 0.00067
Ge1 0.00013 -0.00176 0.00237
Ge2 -0.00634 0.00244 -0.01297
Ge3 0.00100 0.00143 -0.00040
Ge4 -0.00084 0.00052 -0.00016
Ge5 -0.00076 0.00006 0.00102
Ge6 0.00006 0.00255 -0.00080
Ge7 -0.00149 0.00272 0.00217
Ge8 -0.00001 0.00083 0.00142
Ge9 -0.00201 -0.00127 -0.00136
Ge10 -0.00005 -0.00078 0.00107
Ge11 0.00230 0.00116 0.00009
Ge12 0.00038 -0.00022 -0.00020
Se1 0.00015 0.00313 0.00158
Se2 -0.00243 0.00696 -0.00148
Se3 0.00026 -0.00057 -0.00057
Se4 -0.00011 -0.00026 -0.00053
Se5 0.00362 -0.00616 -0.00143
Se6 0.00032 -0.00519 0.00034
Se7 0.02130 0.00112 0.07364
Se8 0.00273 0.00055 -0.01281
Se9 -0.00019 0.00146 -0.00085
Se10 -0.00009 -0.00013 -0.00098
Se11 -0.00058 -0.00217 0.00134
Se12 0.00015 -0.00170 -0.00099
Se13 -0.00313 0.00031 0.00143
Se14 -0.00001 0.00053 -0.00044
Se15 -0.00002 -0.00151 -0.00104
Se16 0.00048 -0.00009 -0.00120
Se17 0.00017 -0.00026 -0.00048
Se18 -0.00006 0.00005 0.00072
Se19 -0.00007 0.00064 -0.00209
Se20 -0.00025 -0.00124 -0.00063
Se21 0.00219 -0.00134 0.00095
Se22 -0.00091 -0.00021 0.00054
Se23 0.00045 -0.00012 -0.00020
Se24 0.00061 0.00060 -0.00067
Se25 -0.00061 -0.00019 -0.00185
Se26 -0.00152 -0.00072 -0.01116
Se27 0.00049 -0.00050 0.00024
Se28 0.00157 0.00103 0.00352
Se29 0.00022 -0.00024 -0.00030
Se30 0.00001 -0.00033 -0.00009
Se31 0.00034 -0.00071 -0.00051
Se32 -0.00035 -0.00154 -0.00096
Se33 0.00022 0.00246 -0.00165
Se34 -0.00123 0.00033 0.00166
Se35 0.00017 0.00004 -0.00093
Se36 0.00080 -0.00038 0.00097
Y1 -0.00255 0.00004 0.00344
Y2 0.01253 0.00465 -0.01814
Y3 -0.01658 -0.00684 -0.01299
Y4 -0.00001 0.00126 0.00282
La1 0.00044 -0.00025 0.00269
La2 -0.01171 -0.00431 -0.01246
La3 -0.00092 0.00040 -0.00241
La4 0.00080 0.00072 0.00102

Se9 moved by 0.01500 -0.00002 0.00000; energy -294489.616399
Li1 0.00009 -0.00004 0.00068
Li2 0.00213 0.00317 0.00053
Li3 0.00001 0.00196 0.00140
Li4 -0.00011 -0.00028 -0.00039
Cl1 0.00104 0.00051 -0.00029
Cl2 -0.00036 0.00179 -0.00140
Cl3 -0.00025 0.00072 0.00033
Cl4 0.00010 -0.00010 0.00017
Ge1 0.13192 0.03032 -0.00323
Ge2 0.00087 0.00281 -0.00410
Ge3 -0.00155 0.00268 0.00090
Ge4 -0.00068 0.00076 -0.00090
Ge5 -0.00062 0.00024 -0.00093
Ge6 -0.00149 0.00052 -0.00049
Ge7 0.00058 0.00143 -0.00042
Ge8 0.00280 0.00296 0.00322
Ge9 -0.00035 -0.00063 -0.00035
Ge10 -0.00126 -0.00009 0.00044
Ge11 0.00013 0.00242 0.00149
Ge12 -0.00119 0.00011 -0.00075
Se1 0.00022 0.00058 0.00183
Se2 0.00398 0.00249 0.00488
Se3 0.00064 -0.00066 0.00056
Se4 0.00343 -0.00049 0.00395
Se5 0.00002 -0.00106 -0.00014
Se6 0.00006 -0.00359 0.00025
Se7 0.00088 -0.00063 0.00066
Se8 0.01596 -0.00159 0.00112
Se9 -0.17171 -0.02750 -0.00783
Se10 -0.00217 -0.00010 0.00160
Se11 0.00010 -0.00178 0.00070
Se12 0.00310 -0.00311 -0.00126
Se13 0.00026 0.00029 -0.00027
Se14 0.00017 0.00047 -0.00006
Se15 0.00102 -0.00112 -0.00035
Se16 0.00065 -0.00039 -0.00047
Se17 0.00029 -0.00036 -0.00046
Se18 0.00009 -0.00237 -0.00030
Se19 0.00060 0.00017 -0.00223
Se20 -0.00071 -0.00177 -0.00009
Se21 0.00347 -0.00119 -0.00153
Se22 0.00006 -0.00026 0.00052
Se23 0.00381 0.00402 -0.00485
Se24 0.00041 0.00073 0.00001
Se25 -0.00085 -0.00024 -0.00020
Se26 -0.00070 -0.00013 -0.00030
Se27 -0.00039 -0.00022 0.00089
Se28 -0.00268 -0.00066 -0.00024
Se29 0.00117 0.00005 0.00087
Se30 0.00032 -0.00018 0.00020
Se31 0.00202 -0.00045 0.00089
Se32 0.00045 -0.00061 -0.00003
Se33 0.00048 -0.00009 0.00030
Se34 -0.00020 -0.00031 0.00043
Se35 -0.00062 -0.00177 0.00109
Se36 0.00015 -0.00014 0.00084
Y1 -0.00355 -0.00083 0.00389
Y2 -0.00272 -0.00103 -0.00212
Y3 -0.00105 -0.00006 -0.00116
Y4 -0.00157 0.00079 -0.00036
La1 0.00275 0.00291 -0.00163
La2 0.00908 -0.01061 0.00770
La3 0.00045 0.00043 -0.00182
La4 0.00104 0.00107 -0.00139

Se9 moved by -0.01500 0.00002 0.00000; energy -294489.616331
Li1 -0.00068 0.00093 0.00039
Li2 0.00323 0.00231 -0.00054
Li3 -0.00007 -0.00196 -0.00140
Li4 -0.00049 0.00118 -0.00068
Cl1 -0.00105 -0.00157 0.00030
Cl2 0.00010 -0.00128 0.00139
Cl3 0.00051 0.00140 0.00155
Cl4 0.00015 0.00224 -0.00204
Ge1 -0.14404 -0.03236 0.00389
Ge2 -0.00363 -0.00181 0.00371
Ge3 0.00068 -0.00092 0.00039
Ge4 -0.00019 0.00103 -0.00038
Ge5 -0.00086 -0.00021 0.00146
Ge6 0.00357 0.00396 -0.00106
Ge7 -0.00053 0.00031 -0.00003
Ge8 -0.00280 -0.00124 -0.00280
Ge9 0.00017 -0.00077 0.00012
Ge10 0.00107 -0.00129 -0.00023
Ge11 0.00190 0.00209 0.00005
Ge12 -0.00033 -0.00009 0.00024
Se1 0.00012 0.00054 0.00131
Se2 -0.00520 -0.00258 -0.00501
Se3 0.00024 -0.00050 -0.00054
Se4 -0.00391 0.00010 -0.00389
Se5 0.00085 0.00037 -0.00082
Se6 -0.00040 -0.00251 -0.00026
Se7 0.00066 0.00001 -0.00091
Se8 -0.01494 0.00115 -0.00089
Se9 0.18278 0.03038 0.00791
Se10 0.00202 -0.00020 -0.00282
Se11 -0.00028 -0.00181 0.00135
Se12 -0.00325 -0.00052 -0.00078
Se13 -0.00155 -0.00017 0.00010
Se14 -0.00148 -0.00033 0.00023
Se15 -0.00158 0.00088 -0.00002
Se16 0.00021 0.00024 0.00010
Se17 0.00004 0.00015 -0.00016
Se18 0.00022 0.00218 0.00091
Se19 -0.00026 0.00095 -0.00090
Se20 0.00002 -0.00056 0.00009
Se21 -0.00140 -0.00251 0.00149
Se22 -0.00058 -0.00014 -0.00050
Se23 -0.00304 -0.00483 0.00594
Se24 0.00010 0.00076 0.00000
Se25 -0.00052 -0.00006 0.00103
Se26 -0.00068 -0.00019 -0.00052
Se27 0.00024 -0.00011 0.00024
Se28 0.00389 0.00067 0.00017
Se29 -0.00068 -0.00051 -0.00085
Se30 0.00019 -0.00028 -0.00023
Se31 -0.00129 -0.00095 -0.00049
Se32 0.00025 -0.00077 -0.00035
Se33 0.00039 -0.00005 0.00007
Se34 -0.00033 0.00005 -0.00007
Se35 0.00091 0.00175 -0.00229
Se36 0.00015 0.00013 0.00036
Y1 0.00215 0.00072 -0.00276
Y2 0.00243 0.00040 0.00217
Y3 -0.00039 -0.00006 -0.00002
Y4 -0.00080 0.00141 0.00034
La1 -0.00226 -0.00227 0.00482
La2 -0.01041 0.00673 -0.00787
La3 -0.00001 0.00015 -0.00143
La4 0.00070 0.00021 0.00139

Se9 moved by 0.00724 0.01314 0.00000; energy -294489.616825
Li1 -0.00061 -0.00056 0.00068
Li2 0.00294 0.00169 0.00006
Li3 0.00083 -0.00028 -0.00090
Li4 -0.00092 -0.00103 -0.00062
Cl1 0.00110 0.00114 -0.00015
Cl2 0.00203 0.00259 -0.00118
Cl3 -0.00073 0.00410 0.00155
Cl4 0.00045 0.00473 -0.00408
Ge1 0.09427 0.04008 -0.00619
Ge2 0.00218 0.00472 -0.00406
Ge3 0.00123 -0.00115 -0.00011
Ge4 -0.00060 0.00037 -0.00045
Ge5 -0.00013 0.00207 -0.00077
Ge6 -0.00006 0.00300 -0.00127
Ge7 0.00030 0.00176 0.00051
Ge8 0.00085 0.00366 0.00351
Ge9 -0.00018 -0.00091 0.00028
Ge10 0.00031 -0.00176 0.00011
Ge11 0.00070 0.00217 0.00157
Ge12 -0.00083 0.00002 0.00004
Se1 0.00030 0.00072 0.00144
Se2 0.00582 0.00041 0.00662
Se3 0.00057 -0.00083 -0.00022
Se4 0.00140 -0.00145 0.00304
Se5 -0.00012 -0.00142 -0.00086
Se6 -0.00062 -0.00279 0.00049
Se7 -0.00093 -0.00170 -0.00105
Se8 -0.00328 -0.00189 0.00151
Se9 -0.10785 -0.07240 0.02541
Se10 -0.00059 -0.00149 -0.00180
Se11 0.00000 -0.00181 0.00097
Se12 -0.00142 -0.00204 -0.00028
Se13 0.00006 0.00005 -0.00068
Se14 -0.00086 0.00012 0.00026
Se15 -0.00078 0.00075 -0.00001
Se16 0.00035 0.00022 -0.00012
Se17 0.00016 -0.00014 -0.00030
Se18 -0.00066 0.00269 0.00089
Se19 0.00016 0.00109 -0.00158
Se20 -0.00046 -0.00179 -0.00077
Se21 0.00262 -0.00155 -0.00066
Se22 -0.00003 -0.00021 0.00008
Se23 0.00771 0.00320 -0.00616
Se24 0.00027 0.00090 -0.00035
Se25 -0.00030 -0.00075 0.00021
Se26 -0.00066 -0.00023 -0.00065
Se27 -0.00027 -0.00034 -0.00012
Se28 -0.00158 -0.00498 -0.00255
Se29 -0.00175 -0.00095 -0.00143
Se30 0.00034 -0.00021 -0.00034
Se31 0.00130 -0.00106 0.00089
Se32 0.00030 -0.00069 -0.00036
Se33 0.00044 -0.00001 0.00000
Se34 -0.00029 -0.00005 0.00014
Se35 0.00047 0.00077 -0.00109
Se36 0.00008 -0.00001 0.00036
Y1 -0.00068 -0.00002 -0.00054
Y2 -0.00039 0.00020 0.00006
Y3 -0.00047 -0.00009 0.00014
Y4 -0.00134 0.00099 0.00033
La1 0.00056 0.02031 -0.01173
La2 -0.00158 -0.00002 0.00171
La3 -0.00004 0.00137 -0.00053
La4 0.00095 0.00067 0.00107

Se9 moved by -0.00724 -0.01314 0.00000; energy -294489.616800
Li1 0.00001 0.00145 0.00039
Li2 0.00243 0.00377 -0.00008
Li3 -0.00090 0.00025 0.00088
Li4 0.00031 0.00191 -0.00045
Cl1 -0.00110 -0.00219 0.00015
Cl2 -0.00224 -0.00205 0.00116
Cl3 0.00097 -0.00190 0.00034
Cl4 -0.00019 -0.00255 0.00218
Ge1 -0.10196 -0.03963 0.00680
Ge2 -0.00492 -0.00370 0.00362
Ge3 -0.00213 0.00294 0.00139
Ge4 -0.00029 0.00141 -0.00083
Ge5 -0.00137 -0.00203 0.00127
Ge6 0.00208 0.00155 -0.00027
Ge7 -0.00025 -0.00003 -0.00095
Ge8 -0.00084 -0.00196 -0.00308
Ge9 -0.00002 -0.00048 -0.00049
Ge10 -0.00049 0.00036 0.00011
Ge11 0.00134 0.00236 -0.00002
Ge12 -0.00069 0.00000 -0.00055
Se1 0.00004 0.00040 0.00170
Se2 -0.00704 -0.00040 -0.00673
Se3 0.00030 -0.00032 0.00022
Se4 -0.00192 0.00102 -0.00302
Se5 0.00098 0.00072 -0.00011
Se6 0.00027 -0.00331 -0.00048
Se7 0.00244 0.00105 0.00079
Se8 0.00489 0.00126 -0.00125
Se9 0.11410 0.07342 -0.02582
Se10 0.00044 0.00117 0.00060
Se11 -0.00018 -0.00179 0.00109
Se12 0.00121 -0.00154 -0.00178
Se13 -0.00135 0.00008 0.00051
Se14 -0.00044 0.00001 -0.00009
Se15 0.00025 -0.00102 -0.00035
Se16 0.00051 -0.00036 -0.00025
Se17 0.00017 -0.00007 -0.00032
Se18 0.00102 -0.00292 -0.00027
Se19 0.00019 0.00002 -0.00156
Se20 -0.00024 -0.00053 0.00077
Se21 -0.00058 -0.00218 0.00063
Se22 -0.00050 -0.00018 -0.00006
Se23 -0.00700 -0.00396 0.00731
Se24 0.00025 0.00060 0.00034
Se25 -0.00108 0.00045 0.00061
Se26 -0.00072 -0.00008 -0.00017
Se27 0.00012 0.00001 0.00123
Se28 0.00277 0.00492 0.00243
Se29 0.00227 0.00050 0.00148
Se30 0.00017 -0.00024 0.00031
Se31 -0.00057 -0.00032 -0.00050
Se32 0.00041 -0.00069 -0.00002
Se33 0.00043 -0.00014 0.00037
Se34 -0.00024 -0.00021 0.00023
Se35 -0.00018 -0.00076 -0.00013
Se36 0.00022 0.00000 0.00083
Y1 -0.00078 -0.00011 0.00174
Y2 0.00005 -0.00086 -0.00008
Y3 -0.00097 -0.00003 -0.00131
Y4 -0.00102 0.00120 -0.00033
La1 0.00012 -0.02021 0.01551
La2 0.00015 -0.00393 -0.00186
La3 0.00048 -0.00076 -0.00271
La4 0.00079 0.00063 -0.00105

Se9 moved by 0.00000 0.00000 0.01500; energy -294489.617296
Li1 0.00009 0.00066 0.00047
Li2 0.00206 0.00342 0.00037
Li3 0.00035 -0.00066 0.00031
Li4 0.00007 0.00079 -0.00010
Cl1 0.00052 -0.00041 -0.00033
Cl2 -0.00157 -0.00046 0.00002
Cl3 0.00036 -0.00048 -0.00040
Cl4 -0.00007 -0.00163 0.00173
Ge1 -0.00313 -0.00513 0.01321
Ge2 -0.00467 -0.00015 -0.00124
Ge3 -0.00109 0.00186 0.00106
Ge4 -0.00004 0.00074 -0.00068
Ge5 -0.00114 -0.00190 0.00129
Ge6 0.00029 0.00163 -0.00143
Ge7 -0.00013 0.00062 -0.00147
Ge8 0.00248 0.00051 -0.00210
Ge9 -0.00012 -0.00055 -0.00070
Ge10 -0.00109 0.00056 0.00016
Ge11 0.00097 0.00302 0.00158
Ge12 -0.00086 -0.00004 -0.00097
Se1 0.00007 0.00055 0.00193
Se2 0.00468 0.00272 -0.00028
Se3 0.00035 -0.00036 0.00036
Se4 0.00218 0.00108 0.00012
Se5 0.00074 -0.00007 -0.00011
Se6 0.00015 -0.00307 -0.00059
Se7 0.00231 -0.00001 0.00084
Se8 0.00171 0.00043 -0.00351
Se9 -0.00769 0.03355 -0.05305
Se10 -0.00008 -0.00149 0.01006
Se11 -0.00029 -0.00186 0.00080
Se12 0.00137 -0.00195 -0.00211
Se13 -0.00012 -0.00003 -0.00049
Se14 -0.00043 0.00019 0.00026
Se15 -0.00016 -0.00031 -0.00035
Se16 0.00053 -0.00039 -0.00024
Se17 0.00006 0.00015 -0.00051
Se18 -0.00006 -0.00139 -0.00042
Se19 0.00035 0.00011 -0.00214
Se20 -0.00063 -0.00111 0.00056
Se21 0.00109 -0.00221 -0.00054
Se22 -0.00006 -0.00026 0.00038
Se23 -0.00615 -0.00405 0.00202
Se24 0.00033 0.00060 0.00041
Se25 -0.00141 0.00030 0.00062
Se26 -0.00064 -0.00015 -0.00007
Se27 -0.00016 0.00007 0.00285
Se28 0.00083 0.00271 0.01625
Se29 0.00231 0.00066 0.00131
Se30 0.00028 -0.00012 0.00061
Se31 -0.00009 -0.00041 -0.00022
Se32 0.00040 -0.00067 0.00013
Se33 0.00046 -0.00011 0.00042
Se34 -0.00023 0.00001 0.00021
Se35 -0.00050 -0.00159 0.00076
Se36 0.00012 -0.00004 0.00122
Y1 -0.00060 -0.00022 0.00170
Y2 -0.00130 -0.00021 0.00062
Y3 -0.00111 -0.00005 -0.00151
Y4 -0.00107 0.00118 -0.00078
La1 0.00203 -0.01557 0.01271
La2 0.00543 -0.00857 0.00572
La3 0.00127 -0.00212 -0.00384
La4 0.00043 0.00173 -0.00293

Se9 moved by 0.00000 0.00000 -0.01500; energy -294489.617292
Li1 -0.00069 0.00022 0.00059
Li2 0.00330 0.00205 -0.00038
Li3 -0.00042 0.00067 -0.00032
Li4 -0.00068 0.00010 -0.00097
Cl1 -0.00053 -0.00064 0.00033
Cl2 0.00134 0.00097 -0.00004
Cl3 -0.00011 0.00265 0.00229
Cl4 0.00032 0.00380 -0.00364
Ge1 0.00121 0.00642 -0.01287
Ge2 0.00196 0.00117 0.00074
Ge3 0.00021 -0.00007 0.00022
Ge4 -0.00084 0.00105 -0.00061
Ge5 -0.00040 0.00189 -0.00075
Ge6 0.00171 0.00287 -0.00014
Ge7 0.00021 0.00113 0.00102
Ge8 -0.00241 0.00123 0.00256
Ge9 -0.00007 -0.00084 0.00047
Ge10 0.00089 -0.00193 0.00006
Ge11 0.00105 0.00149 -0.00003
Ge12 -0.00067 0.00005 0.00046
Se1 0.00027 0.00057 0.00122
Se2 -0.00576 -0.00271 0.00034
Se3 0.00052 -0.00078 -0.00036
Se4 -0.00271 -0.00144 -0.00016
Se5 0.00013 -0.00062 -0.00083
Se6 -0.00050 -0.00304 0.00059
Se7 -0.00079 -0.00064 -0.00109
Se8 -0.00014 -0.00106 0.00377
Se9 0.00809 -0.03357 0.05342
Se10 -0.00007 0.00113 -0.01090
Se11 0.00012 -0.00173 0.00125
Se12 -0.00153 -0.00163 0.00005
Se13 -0.00117 0.00016 0.00033
Se14 -0.00087 -0.00005 -0.00009
Se15 -0.00037 0.00006 -0.00001
Se16 0.00034 0.00024 -0.00013
Se17 0.00027 -0.00037 -0.00010
Se18 0.00038 0.00119 0.00103
Se19 -0.00001 0.00100 -0.00101
Se20 -0.00007 -0.00123 -0.00057
Se21 0.00091 -0.00152 0.00054
Se22 -0.00047 -0.00013 -0.00036
Se23 0.00696 0.00329 -0.00101
Se24 0.00018 0.00089 -0.00041
Se25 0.00003 -0.00061 0.00020
Se26 -0.00075 -0.00016 -0.00075
Se27 0.00000 -0.00040 -0.00174
Se28 0.00040 -0.00275 -0.01694
Se29 -0.00179 -0.00110 -0.00128
Se30 0.00024 -0.00033 -0.00064
Se31 0.00080 -0.00096 0.00059
Se32 0.00031 -0.00070 -0.00052
Se33 0.00041 -0.00004 -0.00006
Se34 -0.00031 -0.00027 0.00016
Se35 0.00078 0.00157 -0.00195
Se36 0.00017 0.00002 -0.00003
Y1 -0.00083 0.00011 -0.00051
Y2 0.00098 -0.00043 -0.00063
Y3 -0.00033 -0.00007 0.00032
Y4 -0.00129 0.00102 0.00079
La1 -0.00141 0.01552 -0.00921
La2 -0.00698 0.00492 -0.00585
La3 -0.00085 0.00277 0.00061
La4 0.00129 -0.00039 0.00292

Se10 moved by 0.01500 -0.00002 0.00000; energy -294489.616295
Li1 -0.00029 0.00040 0.00053
Li2 0.00252 0.00290 0.00011
Li3 0.00011 0.00005 0.00014
Li4 -0.00036 0.00025 -0.00062
Cl1 0.00014 -0.00050 0.00007
Cl2 -0.00018 0.00023 -0.00001
Cl3 0.00012 0.00100 0.00090
Cl4 0.00013 0.00106 -0.00096
Ge1 0.00069 0.00336 -0.00302
Ge2 -0.00080 0.00142 -0.00023
Ge3 -0.00137 0.00141 0.00028
Ge4 -0.00069 0.00084 -0.00069
Ge5 -0.00267 -0.00238 0.00020
Ge6 0.00095 0.00264 0.00024
Ge7 0.00210 0.00356 0.00320
Ge8 0.13778 0.02393 -0.00190
Ge9 -0.00098 -0.00011 0.00026
Ge10 -0.00047 0.00052 0.00010
Ge11 0.00055 0.00255 0.00081
Ge12 -0.00062 0.00058 -0.00131
Se1 0.00032 0.00056 0.00145
Se2 -0.00102 -0.00072 0.00035
Se3 0.00524 -0.00067 0.00497
Se4 0.00487 -0.00013 -0.00463
Se5 0.00022 -0.00111 -0.00073
Se6 -0.00009 -0.00312 0.00011
Se7 0.00082 -0.00041 -0.00011
Se8 0.00065 -0.00069 0.00069
Se9 -0.00147 0.00055 0.00015
Se10 -0.18466 -0.02515 0.00038
Se11 -0.00009 -0.00179 0.00097
Se12 0.00069 -0.00157 -0.00163
Se13 -0.00051 0.00014 -0.00014
Se14 0.00099 0.00028 -0.00043
Se15 -0.00010 -0.00053 0.00013
Se16 0.00130 -0.00063 -0.00017
Se17 0.00025 -0.00010 -0.00025
Se18 -0.00120 -0.00223 -0.00129
Se19 0.00055 0.00014 -0.00093
Se20 0.00525 0.00269 -0.00737
Se21 0.00129 -0.00209 -0.00015
Se22 0.00004 -0.00035 0.00030
Se23 0.00674 0.00419 0.00827
Se24 0.00060 0.00033 -0.00055
Se25 0.01122 -0.00028 0.00020
Se26 -0.00054 -0.00041 -0.00103
Se27 -0.00178 0.00045 0.00060
Se28 0.00028 -0.00006 -0.00003
Se29 0.00400 -0.00239 0.00005
Se30 0.00075 0.00009 0.00057
Se31 0.00100 -0.00028 0.00020
Se32 0.00220 -0.00049 0.00055
Se33 0.00059 -0.00043 -0.00013
Se34 -0.00022 -0.00010 0.00018
Se35 -0.00044 -0.00145 -0.00062
Se36 -0.00101 -0.00191 0.00248
Y1 -0.00325 -0.00071 -0.00194
Y2 -0.00063 -0.00051 0.00005
Y3 -0.00122 -0.00033 -0.00064
Y4 -0.00368 0.00043 0.00249
La1 0.00720 -0.00022 0.00324
La2 -0.00029 -0.00183 0.00000
La3 0.00072 0.00004 -0.00216
La4 0.00779 -0.00093 -0.00151

Se10 moved by -0.01500 0.00002 0.00000; energy -294489.616245
Li1 -0.00031 0.00049 0.00054
Li2 0.00284 0.00257 -0.00012
Li3 -0.00019 -0.00004 -0.00014
Li4 -0.00024 0.00065 -0.00044
Cl1 -0.00015 -0.00056 -0.00006
Cl2 -0.00006 0.00026 0.00001
Cl3 0.00014 0.00115 0.00099
Cl4 0.00012 0.00110 -0.00092
Ge1 -0.00346 -0.00239 0.00350
Ge2 -0.00191 -0.00042 -0.00019
Ge3 0.00049 0.00038 0.00100
Ge4 -0.00019 0.00095 -0.00059
Ge5 0.00125 0.00237 0.00031
Ge6 0.00113 0.00189 -0.00182
Ge7 -0.00212 -0.00187 -0.00369
Ge8 -0.14797 -0.02416 0.00256
Ge9 0.00080 -0.00128 -0.00048
Ge10 0.00032 -0.00195 0.00013
Ge11 0.00148 0.00197 0.00074
Ge12 -0.00084 -0.00054 0.00083
Se1 0.00002 0.00056 0.00169
Se2 -0.00004 0.00078 -0.00036
Se3 -0.00429 -0.00047 -0.00488
Se4 -0.00531 -0.00026 0.00453
Se5 0.00065 0.00044 -0.00022
Se6 -0.00026 -0.00298 -0.00011
Se7 0.00070 -0.00022 -0.00014
Se8 0.00088 0.00006 -0.00045
Se9 0.00272 -0.00060 0.00016
Se10 0.19514 0.02701 -0.00170
Se11 -0.00008 -0.00181 0.00107
Se12 -0.00091 -0.00203 -0.00040
Se13 -0.00079 -0.00001 -0.00002
Se14 -0.00227 -0.00017 0.00059
Se15 -0.00044 0.00028 -0.00050
Se16 -0.00045 0.00050 -0.00020
Se17 0.00008 -0.00011 -0.00036
Se18 0.00154 0.00203 0.00192
Se19 -0.00022 0.00098 -0.00222
Se20 -0.00614 -0.00518 0.00762
Se21 0.00072 -0.00164 0.00015
Se22 -0.00056 -0.00005 -0.00028
Se23 -0.00607 -0.00507 -0.00756
Se24 -0.00009 0.00117 0.00056
Se25 -0.01301 0.00009 0.00062
Se26 -0.00085 0.00011 0.00022
Se27 0.00166 -0.00078 0.00044
Se28 0.00092 0.00003 -0.00019
Se29 -0.00346 0.00187 -0.00001
Se30 -0.00028 -0.00056 -0.00063
Se31 -0.00033 -0.00110 0.00019
Se32 -0.00147 -0.00091 -0.00092
Se33 0.00027 0.00028 0.00049
Se34 -0.00032 -0.00016 0.00018
Se35 0.00071 0.00148 -0.00058
Se36 0.00131 0.00191 -0.00130
Y1 0.00186 0.00060 0.00316
Y2 0.00032 -0.00015 -0.00005
Y3 -0.00022 0.00021 -0.00054
Y4 0.00136 0.00177 -0.00253
La1 -0.00672 0.00088 -0.00001
La2 -0.00107 -0.00223 -0.00001
La3 -0.00029 0.00056 -0.00106
La4 -0.00604 0.00231 0.00148

Se10 moved by 0.00724 0.01314 0.00000; energy -294489.616748
Li1 -0.00031 0.00037 0.00053
Li2 0.00269 0.00257 -0.00008
Li3 -0.00002 0.00010 -0.00007
Li4 -0.00042 0.00021 -0.00053
Cl1 0.00002 -0.00048 0.00006
Cl2 -0.00010 0.00028 -0.00004
Cl3 0.00005 0.00116 0.00083
Cl4 0.00012 0.00114 -0.00099
Ge1 0.00072 0.00322 -0.00150
Ge2 -0.00090 0.00131 -0.00021
Ge3 -0.00040 0.00030 0.00062
Ge4 -0.00050 0.00069 -0.00065
Ge5 -0.00202 -0.00004 0.00025
Ge6 0.00151 0.00392 0.00021
Ge7 0.00182 0.00338 0.00145
Ge8 0.10081 0.03100 -0.00123
Ge9 -0.00008 -0.00126 -0.00008
Ge10 0.00164 -0.00276 0.00014
Ge11 0.00090 0.00263 0.00079
Ge12 -0.00001 0.00192 -0.00138
Se1 0.00024 0.00065 0.00152
Se2 -0.00101 -0.00061 0.00018
Se3 0.00249 -0.00174 0.00340
Se4 0.00221 -0.00114 -0.00319
Se5 0.00022 -0.00096 -0.00066
Se6 -0.00016 -0.00295 0.00002
Se7 0.00075 -0.00040 -0.00015
Se8 0.00080 -0.00067 0.00011
Se9 -0.00037 -0.00111 -0.00101
Se10 -0.11288 -0.08110 0.00305
Se11 -0.00002 -0.00187 0.00103
Se12 -0.00179 -0.00199 -0.00012
Se13 -0.00062 0.00005 -0.00011
Se14 0.00038 -0.00029 -0.00064
Se15 -0.00031 0.00016 -0.00025
Se16 -0.00035 0.00106 -0.00017
Se17 0.00012 -0.00008 -0.00025
Se18 0.00027 0.00018 0.00050
Se19 0.00006 0.00095 -0.00155
Se20 0.00508 -0.00004 -0.00613
Se21 0.00110 -0.00216 0.00000
Se22 -0.00014 -0.00049 0.00013
Se23 0.00650 0.00152 0.00710
Se24 0.00013 0.00117 -0.00005
Se25 -0.00721 0.00026 0.00041
Se26 -0.00057 -0.00053 -0.00035
Se27 -0.00037 -0.00164 0.00126
Se28 0.00040 -0.00019 -0.00028
Se29 0.00029 -0.00149 0.00008
Se30 -0.00174 -0.00086 -0.00118
Se31 0.00016 -0.00052 0.00017
Se32 0.00155 -0.00107 0.00070
Se33 0.00038 0.00020 0.00024
Se34 -0.00025 -0.00005 0.00019
Se35 -0.00136 0.00287 -0.00053
Se36 0.00036 0.00029 0.00035
Y1 -0.00031 -0.00005 0.00183
Y2 -0.00026 -0.00044 0.00016
Y3 -0.00082 -0.00026 -0.00080
Y4 -0.00083 0.00116 -0.00126
La1 0.00145 0.02054 0.01683
La2 -0.00043 -0.00222 0.00033
La3 0.00015 0.00080 -0.00162
La4 0.00117 0.02536 -0.01743

Se10 moved by -0.00724 -0.01314 0.00000; energy -294489.616744
Li1 -0.00029 0.00052 0.00054
Li2 0.00267 0.00290 0.00006
Li3 -0.00005 -0.00008 0.00006
Li4 -0.00019 0.00068 -0.00054
Cl1 -0.00003 -0.00058 -0.00006
Cl2 -0.00015 0.00021 0.00004
Cl3 0.00020 0.00099 0.00106
Cl4 0.00014 0.00102 -0.00089
Ge1 -0.00345 -0.00220 0.00191
Ge2 -0.00179 -0.00030 -0.00022
Ge3 -0.00047 0.00147 0.00066
Ge4 -0.00038 0.00110 -0.00063
Ge5 0.00048 0.00012 0.00026
Ge6 0.00054 0.00063 -0.00175
Ge7 -0.00180 -0.00165 -0.00188
Ge8 -0.10465 -0.02888 0.00175
Ge9 -0.00010 -0.00015 -0.00014
Ge10 -0.00185 0.00136 0.00008
Ge11 0.00112 0.00190 0.00076
Ge12 -0.00148 -0.00186 0.00086
Se1 0.00010 0.00047 0.00162
Se2 -0.00007 0.00066 -0.00018
Se3 -0.00161 0.00054 -0.00335
Se4 -0.00271 0.00071 0.00312
Se5 0.00064 0.00027 -0.00030
Se6 -0.00019 -0.00315 -0.00002
Se7 0.00076 -0.00023 -0.00010
Se8 0.00072 0.00004 0.00014
Se9 0.00157 0.00105 0.00129
Se10 0.11629 0.08112 -0.00432
Se11 -0.00016 -0.00173 0.00102
Se12 0.00161 -0.00161 -0.00192
Se13 -0.00068 0.00008 -0.00006
Se14 -0.00165 0.00042 0.00079
Se15 -0.00022 -0.00041 -0.00011
Se16 0.00122 -0.00121 -0.00020
Se17 0.00021 -0.00013 -0.00037
Se18 0.00007 -0.00036 0.00013
Se19 0.00029 0.00017 -0.00159
Se20 -0.00587 -0.00232 0.00627
Se21 0.00091 -0.00157 -0.00001
Se22 -0.00039 0.00009 -0.00010
Se23 -0.00574 -0.00225 -0.00629
Se24 0.00039 0.00032 0.00005
Se25 0.00588 -0.00056 0.00041
Se26 -0.00081 0.00022 -0.00047
Se27 0.00022 0.00130 -0.00020
Se28 0.00080 0.00016 0.00005
Se29 0.00016 0.00105 -0.00005
Se30 0.00225 0.00039 0.00115
Se31 0.00055 -0.00086 0.00022
Se32 -0.00080 -0.00031 -0.00107
Se33 0.00049 -0.00033 0.00013
Se34 -0.00028 -0.00021 0.00018
Se35 0.00168 -0.00293 -0.00067
Se36 -0.00006 -0.00027 0.00082
Y1 -0.00116 -0.00008 -0.00067
Y2 -0.00006 -0.00022 -0.00015
Y3 -0.00062 0.00013 -0.00038
Y4 -0.00157 0.00103 0.00127
La1 -0.00081 -0.02018 -0.01406
La2 -0.00091 -0.00186 -0.00033
La3 0.00029 -0.00018 -0.00160
La4 0.00081 -0.02441 0.01798

Se10 moved by 0.00000 0.00000 0.01500; energy -294489.617232
Li1 -0.00026 0.00047 0.00029
Li2 0.00263 0.00261 -0.00036
Li3 0.00005 -0.00016 -0.00052
Li4 -0.00040 0.00034 -0.00065
Cl1 0.00002 -0.00053 0.00023
Cl2 -0.00024 0.00014 0.00017
Cl3 0.00021 0.00098 0.00096
Cl4 0.00012 0.00081 -0.00050
Ge1 -0.00446 0.00012 -0.00185
Ge2 -0.00148 0.00042 -0.00118
Ge3 0.00057 -0.00048 0.00090
Ge4 -0.00056 0.00110 -0.00129
Ge5 -0.00068 -0.00010 -0.00071
Ge6 0.00118 0.00477 0.00061
Ge7 0.00264 0.00051 -0.00273
Ge8 -0.00160 0.00057 0.01207
Ge9 -0.00105 0.00066 0.00000
Ge10 -0.00009 -0.00062 0.00037
Ge11 0.00097 0.00221 0.00011
Ge12 -0.00114 -0.00260 0.00131
Se1 0.00020 0.00039 0.00198
Se2 -0.00025 0.00009 0.00025
Se3 0.00287 0.00114 -0.00044
Se4 -0.00262 -0.00182 -0.00067
Se5 0.00020 -0.00034 0.00001
Se6 -0.00022 -0.00295 0.00046
Se7 0.00098 -0.00020 0.00029
Se8 0.00158 -0.00070 0.00045
Se9 0.00278 -0.00257 0.01045
Se10 0.00034 0.00422 -0.06102
Se11 0.00030 -0.00180 0.00174
Se12 -0.00283 -0.00261 0.00054
Se13 -0.00053 0.00008 0.00016
Se14 -0.00010 -0.00023 -0.00045
Se15 -0.00031 0.00020 -0.00025
Se16 0.00042 -0.00008 -0.00034
Se17 0.00002 -0.00040 0.00028
Se18 0.00151 0.00198 0.00168
Se19 -0.00002 0.00087 -0.00235
Se20 -0.00723 -0.00509 0.00197
Se21 0.00106 -0.00213 0.00027
Se22 -0.00035 0.00007 0.00025
Se23 0.00738 0.00413 0.00222
Se24 0.00040 0.00041 -0.00077
Se25 -0.00085 -0.00011 -0.00246
Se26 -0.00147 0.00024 -0.00009
Se27 -0.00016 -0.00096 0.01051
Se28 0.00027 0.00093 0.00218
Se29 0.00046 -0.00021 -0.00209
Se30 0.00280 0.00091 0.00151
Se31 0.00033 -0.00069 0.00030
Se32 -0.00026 -0.00039 -0.00076
Se33 0.00050 -0.00037 0.00018
Se34 -0.00025 -0.00014 0.00038
Se35 0.00006 -0.00017 -0.00215
Se36 -0.00093 -0.00175 0.00220
Y1 -0.00130 0.00015 0.00147
Y2 -0.00037 -0.00046 -0.00067
Y3 -0.00059 0.00008 -0.00135
Y4 -0.00053 0.00088 0.00075
La1 -0.00087 0.01645 0.01648
La2 -0.00126 -0.00055 -0.00198
La3 -0.00019 0.00126 -0.00450
La4 0.00259 -0.01897 0.01619

Se10 moved by 0.00000 0.00000 -0.01500; energy -294489.617248
Li1 -0.00034 0.00042 0.00078
Li2 0.00273 0.00286 0.00035
Li3 -0.00012 0.00018 0.00052
Li4 -0.00021 0.00055 -0.00042
Cl1 -0.00003 -0.00053 -0.00022
Cl2 0.00000 0.00035 -0.00017
Cl3 0.00005 0.00118 0.00093
Cl4 0.00013 0.00135 -0.00139
Ge1 0.00179 0.00093 0.00223
Ge2 -0.00119 0.00062 0.00075
Ge3 -0.00145 0.00228 0.00039
Ge4 -0.00033 0.00070 0.00001
Ge5 -0.00089 0.00009 0.00121
Ge6 0.00083 -0.00029 -0.00219
Ge7 -0.00256 0.00123 0.00233
Ge8 0.00242 0.00131 -0.01167
Ge9 0.00086 -0.00204 -0.00022
Ge10 -0.00009 -0.00076 -0.00015
Ge11 0.00104 0.00230 0.00144
Ge12 -0.00040 0.00258 -0.00178
Se1 0.00014 0.00073 0.00116
Se2 -0.00083 -0.00005 -0.00022
Se3 -0.00202 -0.00226 0.00040
Se4 0.00207 0.00145 0.00069
Se5 0.00067 -0.00035 -0.00099
Se6 -0.00013 -0.00316 -0.00046
Se7 0.00053 -0.00044 -0.00055
Se8 -0.00007 0.00006 -0.00019
Se9 -0.00163 0.00260 -0.01051
Se10 -0.00160 -0.00303 0.06001
Se11 -0.00047 -0.00179 0.00032
Se12 0.00267 -0.00098 -0.00261
Se13 -0.00076 0.00005 -0.00033
Se14 -0.00120 0.00037 0.00063
Se15 -0.00023 -0.00046 -0.00012
Se16 0.00044 -0.00007 -0.00003
Se17 0.00031 0.00019 -0.00089
Se18 -0.00120 -0.00220 -0.00108
Se19 0.00036 0.00025 -0.00079
Se20 0.00649 0.00271 -0.00197
Se21 0.00095 -0.00159 -0.00027
Se22 -0.00017 -0.00046 -0.00024
Se23 -0.00655 -0.00487 -0.00124
Se24 0.00012 0.00107 0.00077
Se25 -0.00050 -0.00018 0.00328
Se26 0.00009 -0.00055 -0.00073
Se27 0.00000 0.00062 -0.00913
Se28 0.00092 -0.00096 -0.00242
Se29 0.00011 -0.00025 0.00213
Se30 -0.00227 -0.00136 -0.00153
Se31 0.00037 -0.00068 0.00009
Se32 0.00096 -0.00099 0.00036
Se33 0.00037 0.00022 0.00019
Se34 -0.00029 -0.00012 -0.00001
Se35 0.00021 0.00017 0.00095
Se36 0.00122 0.00173 -0.00099
Y1 -0.00012 -0.00026 -0.00030
Y2 0.00005 -0.00019 0.00067
Y3 -0.00085 -0.00019 0.00018
Y4 -0.00182 0.00133 -0.00074
La1 0.00153 -0.01667 -0.01369
La2 -0.00007 -0.00355 0.00199
La3 0.00061 -0.00061 0.00125
La4 -0.00063 0.01943 -0.01578

Se11 moved by 0.01500 -0.00002 0.00000; energy -294489.617130
Li1 -0.00079 0.00105 0.00090
Li2 0.00639 0.00305 0.00273
Li3 0.00607 -0.00166 -0.00389
Li4 -0.00037 0.00087 -0.00093
Cl1 0.00194 -0.00154 0.00099
Cl2 -0.00034 0.00011 -0.00017
Cl3 -0.00008 0.00059 0.00096
Cl4 0.00054 -0.00115 -0.00089
Ge1 -0.00148 0.00070 0.00005
Ge2 -0.00468 0.00094 0.00086
Ge3 -0.00101 0.00021 0.00123
Ge4 0.00138 -0.00152 -0.00034
Ge5 -0.00075 0.00035 -0.00029
Ge6 0.00097 0.00298 -0.00327
Ge7 -0.00160 0.00093 -0.00062
Ge8 -0.00006 0.00098 -0.00016
Ge9 0.00063 -0.00199 -0.00034
Ge10 -0.00017 -0.00096 -0.00029
Ge11 0.03483 0.04477 0.00239
Ge12 0.00000 0.00126 0.00092
Se1 0.00050 0.00220 0.00206
Se2 -0.00051 -0.00020 -0.00007
Se3 0.00048 -0.00097 0.00033
Se4 -0.00017 -0.00035 0.00057
Se5 0.00263 -0.00063 -0.00095
Se6 0.00027 -0.00120 -0.00134
Se7 0.00426 0.00091 0.00038
Se8 0.00097 -0.00038 0.00036
Se9 0.00079 -0.00001 -0.00009
Se10 -0.00008 -0.00009 -0.00018
Se11 -0.07500 -0.04811 -0.01720
Se12 -0.00293 -0.00213 -0.00001
Se13 0.00373 0.01210 -0.00121
Se14 -0.00052 0.00021 0.00078
Se15 -0.00007 0.00067 -0.00015
Se16 0.00043 0.00003 -0.00002
Se17 0.00468 0.00560 -0.00019
Se18 0.00026 0.00022 -0.00027
Se19 0.00041 0.00069 -0.00129
Se20 -0.00027 -0.00114 0.00032
Se21 -0.00025 0.00105 0.00275
Se22 -0.00317 -0.00050 -0.00078
Se23 0.00035 -0.00033 0.00068
Se24 0.00023 0.00092 0.00032
Se25 -0.00057 -0.00022 0.00054
Se26 -0.00009 -0.00041 -0.00062
Se27 0.00072 -0.00253 0.00328
Se28 0.00376 -0.00325 -0.00156
Se29 0.00011 -0.00031 0.00043
Se30 -0.00244 -0.00092 0.00093
Se31 0.00029 -0.00066 0.00037
Se32 0.00010 -0.00077 -0.00072
Se33 0.00015 0.00062 -0.00009
Se34 -0.00046 0.00109 0.00010
Se35 0.00010 0.00001 -0.00036
Se36 0.00024 0.00200 0.00188
Y1 -0.00088 -0.00032 -0.00007
Y2 -0.00008 -0.00320 -0.00264
Y3 -0.00027 -0.00317 0.00296
Y4 -0.00132 0.00077 -0.00025
La1 0.00093 0.00027 0.00129
La2 -0.00100 -0.00064 0.00040
La3 0.02121 -0.00742 0.01099
La4 0.00105 0.00050 -0.00153

Se11 moved by -0.01500 0.00002 0.00000; energy -294489.617127
Li1 0.00019 -0.00016 0.00017
Li2 -0.00095 0.00233 -0.00256
Li3 -0.00645 0.00162 0.00429
Li4 -0.00023 0.00002 -0.00015
Cl1 -0.00191 0.00047 -0.00097
Cl2 0.00009 0.00038 0.00017
Cl3 0.00033 0.00156 0.00093
Cl4 -0.00031 0.00333 -0.00101
Ge1 -0.00122 0.00032 0.00037
Ge2 0.00200 0.00010 -0.00130
Ge3 0.00014 0.00157 0.00003
Ge4 -0.00224 0.00327 -0.00096
Ge5 -0.00075 -0.00033 0.00081
Ge6 0.00108 0.00155 0.00174
Ge7 0.00168 0.00081 0.00018
Ge8 0.00012 0.00076 0.00060
Ge9 -0.00082 0.00061 0.00013
Ge10 -0.00003 -0.00043 0.00051
Ge11 -0.03279 -0.03906 -0.00083
Ge12 -0.00149 -0.00124 -0.00145
Se1 -0.00018 -0.00112 0.00107
Se2 -0.00057 0.00024 0.00008
Se3 0.00038 -0.00018 -0.00033
Se4 -0.00036 -0.00005 -0.00059
Se5 -0.00178 -0.00006 -0.00001
Se6 -0.00064 -0.00495 0.00137
Se7 -0.00273 -0.00154 -0.00062
Se8 0.00055 -0.00025 -0.00011
Se9 0.00041 -0.00002 0.00033
Se10 -0.00007 -0.00025 -0.00094
Se11 0.07592 0.04301 0.01964
Se12 0.00275 -0.00148 -0.00216
Se13 -0.00481 -0.01175 0.00103
Se14 -0.00079 -0.00008 -0.00061
Se15 -0.00049 -0.00094 -0.00020
Se16 0.00043 -0.00017 -0.00035
Se17 -0.00438 -0.00586 -0.00042
Se18 0.00007 -0.00042 0.00088
Se19 -0.00007 0.00043 -0.00185
Se20 -0.00043 -0.00120 -0.00033
Se21 0.00220 -0.00480 -0.00277
Se22 0.00262 0.00006 0.00083
Se23 0.00052 -0.00036 0.00029
Se24 0.00029 0.00057 -0.00033
Se25 -0.00081 -0.00009 0.00028
Se26 -0.00130 0.00010 -0.00020
Se27 -0.00088 0.00223 -0.00221
Se28 -0.00259 0.00326 0.00134
Se29 0.00041 -0.00015 -0.00040
Se30 0.00299 0.00046 -0.00087
Se31 0.00042 -0.00072 0.00001
Se32 0.00060 -0.00062 0.00033
Se33 0.00071 -0.00077 0.00045
Se34 -0.00008 -0.00134 0.00026
Se35 0.00019 -0.00003 -0.00084
Se36 0.00006 -0.00204 -0.00070
Y1 -0.00055 0.00020 0.00125
Y2 -0.00022 0.00254 0.00261
Y3 -0.00115 0.00304 -0.00412
Y4 -0.00104 0.00143 0.00026
La1 -0.00053 0.00036 0.00195
La2 -0.00035 -0.00348 -0.00039
La3 -0.02180 0.00851 -0.01516
La4 0.00065 0.00082 0.00155

Se11 moved by 0.00724 0.01314 0.00000; energy -294489.616229
Li1 -0.00017 0.00036 0.00085
Li2 0.00428 0.00256 0.00143
Li3 0.00036 0.00032 0.00120
Li4 -0.00021 0.00033 -0.00054
Cl1 -0.00015 -0.00086 -0.00005
Cl2 -0.00058 0.00071 -0.00028
Cl3 -0.00006 0.00125 0.00072
Cl4 -0.00177 0.00485 -0.00148
Ge1 -0.00132 0.00049 0.00007
Ge2 -0.00260 0.00145 0.00011
Ge3 -0.00160 -0.00010 0.00242
Ge4 0.00071 -0.00279 -0.00096
Ge5 -0.00099 0.00085 0.00023
Ge6 0.00099 0.00683 -0.00522
Ge7 -0.00071 0.00083 -0.00035
Ge8 -0.00006 0.00097 0.00013
Ge9 -0.00058 -0.00153 -0.00122
Ge10 -0.00012 -0.00099 -0.00004
Ge11 0.06693 0.14565 -0.00206
Ge12 -0.00106 0.00363 0.00347
Se1 0.00092 0.00338 0.00288
Se2 -0.00047 0.00001 0.00017
Se3 0.00072 -0.00146 -0.00011
Se4 -0.00003 -0.00103 0.00020
Se5 0.00104 -0.00037 -0.00072
Se6 0.00141 0.00118 -0.00238
Se7 0.00301 0.00090 0.00045
Se8 0.00102 -0.00031 0.00033
Se9 0.00070 -0.00003 -0.00005
Se10 -0.00007 -0.00021 -0.00037
Se11 -0.07895 -0.17988 0.00656
Se12 -0.00175 -0.00553 -0.00247
Se13 0.00224 0.00776 -0.00064
Se14 -0.00024 -0.00019 0.00095
Se15 0.00083 0.00152 -0.00072
Se16 0.00044 0.00002 -0.00012
Se17 0.00726 0.00410 0.00103
Se18 0.00049 0.00052 -0.00034
Se19 0.00064 0.00079 -0.00126
Se20 -0.00029 -0.00116 0.00008
Se21 0.00325 0.00472 0.00611
Se22 -0.00073 0.00628 -0.00643
Se23 0.00046 -0.00032 0.00050
Se24 0.00051 0.00090 -0.00004
Se25 -0.00056 -0.00022 0.00044
Se26 -0.00031 -0.00032 -0.00064
Se27 0.00052 -0.00163 0.00261
Se28 0.00101 -0.00122 -0.00068
Se29 0.00013 -0.00050 -0.00002
Se30 -0.00157 -0.00247 0.00069
Se31 0.00031 -0.00070 0.00022
Se32 0.00072 -0.00083 -0.00090
Se33 0.00082 0.00086 0.00039
Se34 -0.00053 0.00102 0.00029
Se35 0.00011 0.00012 -0.00055
Se36 0.00035 0.00052 0.00125
Y1 -0.00093 -0.00018 0.00020
Y2 -0.00140 -0.00296 -0.00163
Y3 -0.00119 -0.00285 0.00157
Y4 -0.00141 0.00080 0.00017
La1 -0.00003 0.00063 0.00193
La2 -0.00066 -0.00342 0.00066
La3 0.00011 0.00630 -0.00731
La4 0.00082 0.00063 -0.00074

Se11 moved by -0.00724 -0.01314 0.00000; energy -294489.616334
Li1 -0.00042 0.00052 0.00022
Li2 0.00109 0.00289 -0.00143
Li3 -0.00057 -0.00035 -0.00107
Li4 -0.00040 0.00055 -0.00053
Cl1 0.00012 -0.00019 0.00005
Cl2 0.00033 -0.00021 0.00028
Cl3 0.00032 0.00091 0.00117
Cl4 0.00205 -0.00271 -0.00041
Ge1 -0.00138 0.00053 0.00036
Ge2 -0.00014 -0.00043 -0.00053
Ge3 0.00071 0.00187 -0.00113
Ge4 -0.00163 0.00451 -0.00033
Ge5 -0.00053 -0.00081 0.00029
Ge6 0.00105 -0.00221 0.00361
Ge7 0.00076 0.00092 -0.00010
Ge8 0.00012 0.00077 0.00031
Ge9 0.00039 0.00011 0.00100
Ge10 -0.00007 -0.00041 0.00026
Ge11 -0.06045 -0.13105 0.00330
Ge12 -0.00046 -0.00351 -0.00392
Se1 -0.00059 -0.00232 0.00023
Se2 -0.00060 0.00003 -0.00016
Se3 0.00016 0.00029 0.00010
Se4 -0.00048 0.00062 -0.00022
Se5 -0.00013 -0.00033 -0.00025
Se6 -0.00179 -0.00737 0.00242
Se7 -0.00146 -0.00152 -0.00069
Se8 0.00050 -0.00032 -0.00008
Se9 0.00050 0.00000 0.00027
Se10 -0.00008 -0.00014 -0.00074
Se11 0.07428 0.16574 -0.00434
Se12 0.00157 0.00189 0.00026
Se13 -0.00329 -0.00738 0.00046
Se14 -0.00106 0.00032 -0.00076
Se15 -0.00138 -0.00177 0.00036
Se16 0.00043 -0.00016 -0.00025
Se17 -0.00705 -0.00428 -0.00165
Se18 -0.00015 -0.00072 0.00094
Se19 -0.00029 0.00033 -0.00188
Se20 -0.00040 -0.00117 -0.00009
Se21 -0.00122 -0.00820 -0.00590
Se22 0.00017 -0.00639 0.00617
Se23 0.00041 -0.00038 0.00047
Se24 0.00001 0.00060 0.00004
Se25 -0.00083 -0.00009 0.00038
Se26 -0.00107 0.00001 -0.00018
Se27 -0.00066 0.00127 -0.00147
Se28 0.00022 0.00116 0.00044
Se29 0.00039 0.00004 0.00005
Se30 0.00209 0.00198 -0.00060
Se31 0.00039 -0.00068 0.00016
Se32 -0.00001 -0.00056 0.00050
Se33 0.00004 -0.00100 -0.00002
Se34 0.00000 -0.00127 0.00007
Se35 0.00019 -0.00013 -0.00064
Se36 -0.00005 -0.00051 -0.00004
Y1 -0.00051 0.00006 0.00097
Y2 0.00105 0.00227 0.00159
Y3 -0.00027 0.00268 -0.00270
Y4 -0.00096 0.00139 -0.00016
La1 0.00043 0.00000 0.00131
La2 -0.00068 -0.00066 -0.00066
La3 0.00039 -0.00571 0.00415
La4 0.00089 0.00070 0.00073

Se11 moved by 0.00000 0.00000 0.01500; energy -294489.617247
Li1 -0.00057 0.00058 0.00095
Li2 0.00661 0.00158 0.00366
Li3 -0.00567 0.00204 0.00705
Li4 -0.00037 0.00064 -0.00074
Cl1 0.00115 -0.00091 0.00026
Cl2 -0.00036 0.00022 -0.00012
Cl3 0.00004 0.00057 0.00089
Cl4 0.00023 0.00042 -0.00107
Ge1 -0.00094 0.00101 0.00036
Ge2 -0.00157 0.00092 0.00059
Ge3 -0.00127 0.00114 0.00122
Ge4 0.00028 0.00065 -0.00150
Ge5 -0.00080 -0.00023 -0.00114
Ge6 -0.00094 -0.00130 -0.00250
Ge7 -0.00129 0.00089 -0.00066
Ge8 -0.00001 0.00100 -0.00037
Ge9 0.00132 -0.00173 0.00080
Ge10 -0.00003 -0.00079 -0.00057
Ge11 0.00136 -0.00288 0.01594
Ge12 0.00085 0.00159 -0.00268
Se1 -0.00036 0.00074 0.00092
Se2 -0.00083 -0.00015 -0.00049
Se3 0.00031 -0.00083 0.00073
Se4 -0.00013 0.00031 0.00068
Se5 0.00236 -0.00078 -0.00095
Se6 -0.00020 -0.00327 -0.00060
Se7 0.00073 -0.00053 -0.00045
Se8 0.00074 -0.00022 0.00009
Se9 0.00027 0.00010 -0.00011
Se10 -0.00013 -0.00013 0.00015
Se11 -0.01785 0.01490 -0.06055
Se12 -0.00116 0.00035 0.01412
Se13 -0.00088 -0.00023 -0.00340
Se14 -0.00012 0.00070 0.00042
Se15 0.00040 0.00036 -0.00061
Se16 0.00044 -0.00006 0.00009
Se17 -0.00016 0.00093 -0.00153
Se18 -0.00020 -0.00051 0.00036
Se19 0.00045 0.00063 -0.00107
Se20 -0.00010 -0.00118 0.00044
Se21 0.00298 0.00482 0.00032
Se22 -0.00141 -0.00778 0.00232
Se23 0.00019 -0.00041 0.00075
Se24 -0.00001 0.00083 0.00046
Se25 -0.00065 -0.00017 0.00063
Se26 -0.00042 -0.00041 -0.00036
Se27 0.00054 -0.00153 0.00213
Se28 0.00084 -0.00100 -0.00119
Se29 0.00010 -0.00012 0.00210
Se30 0.00135 -0.00106 0.01051
Se31 0.00035 -0.00065 0.00062
Se32 -0.00028 -0.00114 0.00012
Se33 -0.00019 -0.00034 -0.00032
Se34 -0.00036 -0.00015 0.00037
Se35 0.00010 0.00002 -0.00008
Se36 0.00029 0.00135 0.00121
Y1 -0.00087 -0.00022 -0.00030
Y2 -0.00185 -0.00081 0.00112
Y3 0.00023 0.00069 0.00042
Y4 -0.00119 0.00126 -0.00093
La1 0.00285 -0.00044 -0.00060
La2 -0.00016 -0.00088 0.00047
La3 0.01627 -0.00911 0.01410
La4 -0.00029 0.00072 -0.00250

Se11 moved by 0.00000 0.00000 -0.01500; energy -294489.617218
Li1 -0.00003 0.00031 0.00012
Li2 -0.00103 0.00371 -0.00355
Li3 0.00518 -0.00206 -0.00680
Li4 -0.00024 0.00025 -0.00033
Cl1 -0.00116 -0.00015 -0.00025
Cl2 0.00012 0.00027 0.00012
Cl3 0.00022 0.00158 0.00100
Cl4 0.00004 0.00172 -0.00081
Ge1 -0.00175 0.00001 0.00007
Ge2 -0.00112 0.00008 -0.00102
Ge3 0.00038 0.00066 0.00007
Ge4 -0.00114 0.00120 0.00021
Ge5 -0.00072 0.00023 0.00165
Ge6 0.00297 0.00580 0.00100
Ge7 0.00136 0.00084 0.00023
Ge8 0.00007 0.00074 0.00081
Ge9 -0.00151 0.00034 -0.00103
Ge10 -0.00017 -0.00059 0.00079
Ge11 0.00028 0.00652 -0.01434
Ge12 -0.00237 -0.00158 0.00215
Se1 0.00071 0.00039 0.00222
Se2 -0.00025 0.00019 0.00049
Se3 0.00056 -0.00032 -0.00071
Se4 -0.00039 -0.00071 -0.00071
Se5 -0.00152 0.00010 -0.00001
Se6 -0.00013 -0.00280 0.00060
Se7 0.00077 -0.00011 0.00019
Se8 0.00078 -0.00041 0.00016
Se9 0.00092 -0.00012 0.00034
Se10 -0.00003 -0.00020 -0.00127
Se11 0.01901 -0.01778 0.06234
Se12 0.00097 -0.00394 -0.01579
Se13 -0.00043 0.00030 0.00325
Se14 -0.00118 -0.00057 -0.00025
Se15 -0.00094 -0.00063 0.00024
Se16 0.00043 -0.00009 -0.00046
Se17 0.00047 -0.00114 0.00093
Se18 0.00053 0.00029 0.00025
Se19 -0.00011 0.00048 -0.00207
Se20 -0.00060 -0.00115 -0.00044
Se21 -0.00098 -0.00849 -0.00034
Se22 0.00087 0.00748 -0.00231
Se23 0.00067 -0.00028 0.00021
Se24 0.00053 0.00066 -0.00046
Se25 -0.00074 -0.00014 0.00019
Se26 -0.00097 0.00010 -0.00046
Se27 -0.00069 0.00120 -0.00102
Se28 0.00037 0.00097 0.00097
Se29 0.00041 -0.00033 -0.00206
Se30 -0.00086 0.00060 -0.01084
Se31 0.00036 -0.00073 -0.00024
Se32 0.00099 -0.00024 -0.00050
Se33 0.00106 0.00019 0.00069
Se34 -0.00017 -0.00011 -0.00001
Se35 0.00019 -0.00004 -0.00112
Se36 0.00000 -0.00137 -0.00001
Y1 -0.00056 0.00010 0.00149
Y2 0.00153 0.00016 -0.00110
Y3 -0.00168 -0.00080 -0.00162
Y4 -0.00118 0.00094 0.00093
La1 -0.00239 0.00106 0.00383
La2 -0.00117 -0.00318 -0.00048
La3 -0.01651 0.00999 -0.01762
La4 0.00205 0.00059 0.00250

Se13 moved by 0.01500 -0.00002 0.00000; energy -294489.616250
Li1 -0.00049 0.00071 0.00041
Li2 0.00321 0.00224 0.00025
Li3 -0.00078 -0.00010 0.00092
Li4 -0.00038 0.00059 -0.00048
Cl1 -0.00017 -0.00088 0.00047
Cl2 0.00062 -0.00017 0.00004
Cl3 0.00007 0.00137 0.00111
Cl4 0.00042 0.00178 -0.00093
Ge1 -0.00160 -0.00067 -0.00098
Ge2 -0.00152 0.00244 -0.00008
Ge3 -0.00087 0.00033 0.00068
Ge4 0.00054 -0.00008 -0.00089
Ge5 0.00008 -0.00074 0.00049
Ge6 0.00355 -0.00024 0.00273
Ge7 -0.00131 0.00045 0.00115
Ge8 -0.00028 0.00085 -0.00002
Ge9 -0.00053 -0.00152 -0.00009
Ge10 -0.00005 -0.00087 0.00014
Ge11 0.14029 0.00513 -0.00800
Ge12 0.00247 -0.00193 -0.00409
Se1 0.00039 0.00105 0.00188
Se2 0.00380 -0.00137 0.00388
Se3 -0.00036 -0.00009 0.00000
Se4 -0.00092 0.00035 -0.00064
Se5 0.00493 -0.00131 -0.00281
Se6 -0.00010 -0.00267 -0.00032
Se7 0.01215 0.00783 0.00242
Se8 0.00096 -0.00031 0.00076
Se9 0.00150 0.00030 0.00064
Se10 0.00006 -0.00021 -0.00045
Se11 0.00405 -0.00105 0.00081
Se12 0.00005 -0.00140 -0.00155
Se13 -0.19016 0.00044 0.00883
Se14 -0.00199 -0.00058 0.00003
Se15 -0.00142 0.00127 0.00190
Se16 0.00052 -0.00011 -0.00022
Se17 0.00090 0.00046 -0.00015
Se18 0.00022 0.00023 0.00009
Se19 0.00019 0.00058 -0.00149
Se20 0.00005 -0.00082 0.00035
Se21 0.00902 -0.00468 -0.00960
Se22 0.00760 -0.00161 0.00682
Se23 0.00059 -0.00007 0.00072
Se24 0.00033 0.00082 -0.00011
Se25 -0.00064 -0.00024 0.00041
Se26 0.00006 -0.00029 -0.00111
Se27 0.00155 0.00010 0.00001
Se28 0.00142 -0.00071 -0.00033
Se29 0.00033 -0.00012 -0.00001
Se30 0.00034 0.00032 0.00065
Se31 0.00003 -0.00076 0.00012
Se32 -0.00256 -0.00170 -0.00024
Se33 -0.00094 0.00093 -0.00166
Se34 -0.00159 -0.00122 0.00040
Se35 0.00017 0.00017 -0.00059
Se36 0.00024 0.00041 0.00084
Y1 -0.00066 0.00029 0.00031
Y2 0.00747 -0.00107 -0.00479
Y3 0.00545 -0.00157 0.00339
Y4 -0.00133 0.00137 0.00053
La1 -0.00044 0.00031 0.00168
La2 -0.00252 -0.00256 -0.00139
La3 -0.00254 0.00011 -0.00255
La4 0.00055 0.00050 -0.00028

Se13 moved by -0.01500 0.00002 0.00000; energy -294489.616217
Li1 -0.00011 0.00018 0.00066
Li2 0.00215 0.00324 -0.00027
Li3 0.00071 0.00012 -0.00093
Li4 -0.00023 0.00030 -0.00060
Cl1 0.00016 -0.00016 -0.00048
Cl2 -0.00087 0.00067 -0.00004
Cl3 0.00018 0.00078 0.00077
Cl4 -0.00017 0.00037 -0.00095
Ge1 -0.00106 0.00165 0.00141
Ge2 -0.00103 -0.00142 -0.00036
Ge3 -0.00001 0.00147 0.00061
Ge4 -0.00138 0.00192 -0.00039
Ge5 -0.00162 0.00077 0.00002
Ge6 -0.00161 0.00480 -0.00433
Ge7 0.00139 0.00126 -0.00159
Ge8 0.00034 0.00088 0.00046
Ge9 0.00034 0.00014 -0.00014
Ge10 -0.00014 -0.00051 0.00008
Ge11 -0.14842 -0.00144 0.01017
Ge12 -0.00406 0.00198 0.00364
Se1 -0.00006 0.00004 0.00126
Se2 -0.00479 0.00138 -0.00378
Se3 0.00125 -0.00107 0.00000
Se4 0.00042 -0.00076 0.00064
Se5 -0.00395 0.00058 0.00177
Se6 -0.00026 -0.00346 0.00031
Se7 -0.01051 -0.00827 -0.00265
Se8 0.00052 -0.00032 -0.00053
Se9 -0.00031 -0.00031 -0.00041
Se10 -0.00022 -0.00012 -0.00067
Se11 -0.00446 -0.00264 0.00125
Se12 -0.00022 -0.00219 -0.00049
Se13 0.19923 0.00045 -0.00976
Se14 0.00072 0.00072 0.00008
Se15 0.00090 -0.00155 -0.00229
Se16 0.00035 -0.00004 -0.00015
Se17 -0.00059 -0.00070 -0.00046
Se18 0.00011 -0.00045 0.00052
Se19 0.00015 0.00053 -0.00165
Se20 -0.00076 -0.00151 -0.00035
Se21 -0.00725 0.00109 0.00993
Se22 -0.00840 0.00134 -0.00707
Se23 0.00027 -0.00062 0.00026
Se24 0.00019 0.00067 0.00011
Se25 -0.00075 -0.00006 0.00041
Se26 -0.00147 0.00000 0.00030
Se27 -0.00171 -0.00042 0.00112
Se28 -0.00023 0.00068 0.00011
Se29 0.00019 -0.00034 0.00004
Se30 0.00018 -0.00079 -0.00069
Se31 0.00069 -0.00062 0.00026
Se32 0.00330 0.00032 -0.00006
Se33 0.00181 -0.00108 0.00203
Se34 0.00105 0.00087 -0.00004
Se35 0.00012 -0.00019 -0.00060
Se36 0.00005 -0.00043 0.00036
Y1 -0.00078 -0.00040 0.00089
Y2 -0.00779 0.00033 0.00476
Y3 -0.00684 0.00138 -0.00456
Y4 -0.00104 0.00084 -0.00054
La1 0.00088 0.00031 0.00155
La2 0.00121 -0.00152 0.00138
La3 0.00304 0.00053 -0.00066
La4 0.00119 0.00082 0.00029

Se13 moved by 0.00724 0.01314 0.00000; energy -294489.616887
Li1 -0.00011 0.00008 0.00042
Li2 0.00287 0.00166 0.00087
Li3 -0.00140 -0.00016 0.00170
Li4 -0.00024 0.00020 -0.00023
Cl1 -0.00130 0.00301 -0.00276
Cl2 0.00013 0.00021 0.00002
Cl3 0.00030 0.00148 0.00091
Cl4 0.00024 0.00177 -0.00114
Ge1 -0.00174 0.00036 -0.00054
Ge2 -0.00147 0.00042 -0.00008
Ge3 -0.00108 -0.00025 0.00062
Ge4 -0.00302 -0.00240 -0.00099
Ge5 -0.00020 -0.00033 0.00033
Ge6 0.00196 0.00153 0.00177
Ge7 -0.00102 0.00137 0.00038
Ge8 -0.00030 0.00093 0.00012
Ge9 -0.00057 -0.00205 0.00015
Ge10 -0.00001 -0.00092 0.00018
Ge11 0.06150 0.01307 -0.00428
Ge12 0.00061 -0.00074 -0.00311
Se1 0.00077 0.00200 0.00177
Se2 0.00175 -0.00046 0.00193
Se3 -0.00003 -0.00031 0.00019
Se4 -0.00061 0.00003 -0.00033
Se5 0.00296 -0.00084 -0.00147
Se6 0.00043 -0.00197 -0.00025
Se7 0.00970 0.00485 0.00089
Se8 0.00203 -0.00072 0.00083
Se9 0.00123 0.00001 0.00029
Se10 0.00005 -0.00024 -0.00049
Se11 0.01224 0.00031 0.00069
Se12 0.00011 -0.00193 -0.00183
Se13 -0.09362 -0.07109 0.00267
Se14 -0.00187 -0.00167 -0.00046
Se15 -0.00206 0.00173 0.00250
Se16 0.00058 -0.00015 -0.00023
Se17 0.00245 0.00264 -0.00015
Se18 0.00033 0.00032 0.00011
Se19 0.00016 0.00062 -0.00148
Se20 -0.00010 -0.00108 0.00010
Se21 0.00356 -0.00485 -0.00352
Se22 0.00203 -0.00309 0.00367
Se23 0.00057 -0.00025 0.00064
Se24 0.00033 0.00084 -0.00020
Se25 -0.00066 -0.00021 0.00039
Se26 0.00073 -0.00108 -0.00138
Se27 0.00091 -0.00050 0.00055
Se28 0.00133 -0.00048 -0.00032
Se29 0.00032 -0.00020 -0.00001
Se30 0.00035 -0.00014 0.00080
Se31 0.00014 -0.00090 0.00018
Se32 -0.00196 -0.00312 0.00078
Se33 -0.00118 0.00131 -0.00222
Se34 0.00013 0.00695 0.00020
Se35 0.00018 0.00018 -0.00060
Se36 0.00033 0.00059 0.00079
Y1 -0.00071 0.00077 0.00009
Y2 0.00512 0.02585 0.01602
Y3 0.00386 0.02560 -0.01320
Y4 -0.00121 0.00196 0.00069
La1 -0.00050 0.00039 0.00174
La2 -0.00176 -0.00288 0.00008
La3 -0.00389 0.00138 -0.00455
La4 0.00037 0.00057 -0.00025

Se13 moved by -0.00724 -0.01314 0.00000; energy -294489.616899
Li1 -0.00049 0.00080 0.00064
Li2 0.00248 0.00382 -0.00089
Li3 0.00133 0.00017 -0.00172
Li4 -0.00036 0.00069 -0.00084
Cl1 0.00133 -0.00415 0.00282
Cl2 -0.00038 0.00027 -0.00002
Cl3 -0.00004 0.00067 0.00097
Cl4 0.00000 0.00037 -0.00075
Ge1 -0.00095 0.00065 0.00096
Ge2 -0.00116 0.00050 -0.00035
Ge3 0.00019 0.00203 0.00066
Ge4 0.00213 0.00421 -0.00029
Ge5 -0.00132 0.00035 0.00018
Ge6 0.00004 0.00297 -0.00332
Ge7 0.00108 0.00037 -0.00081
Ge8 0.00036 0.00081 0.00032
Ge9 0.00037 0.00064 -0.00037
Ge10 -0.00018 -0.00047 0.00004
Ge11 -0.06166 -0.00824 0.00594
Ge12 -0.00216 0.00075 0.00262
Se1 -0.00043 -0.00090 0.00137
Se2 -0.00281 0.00050 -0.00192
Se3 0.00091 -0.00083 -0.00020
Se4 0.00009 -0.00042 0.00030
Se5 -0.00209 0.00014 0.00052
Se6 -0.00078 -0.00415 0.00025
Se7 -0.00810 -0.00536 -0.00116
Se8 -0.00051 0.00009 -0.00060
Se9 -0.00004 -0.00004 -0.00006
Se10 -0.00021 -0.00010 -0.00062
Se11 -0.01278 -0.00407 0.00137
Se12 -0.00027 -0.00166 -0.00021
Se13 0.09450 0.06896 -0.00310
Se14 0.00058 0.00180 0.00058
Se15 0.00151 -0.00196 -0.00283
Se16 0.00029 0.00000 -0.00014
Se17 -0.00213 -0.00285 -0.00047
Se18 0.00000 -0.00053 0.00050
Se19 0.00018 0.00050 -0.00166
Se20 -0.00060 -0.00126 -0.00010
Se21 -0.00149 0.00119 0.00350
Se22 -0.00257 0.00278 -0.00370
Se23 0.00030 -0.00045 0.00032
Se24 0.00019 0.00065 0.00019
Se25 -0.00073 -0.00010 0.00043
Se26 -0.00211 0.00076 0.00057
Se27 -0.00106 0.00017 0.00056
Se28 -0.00016 0.00047 0.00010
Se29 0.00019 -0.00026 0.00005
Se30 0.00017 -0.00031 -0.00084
Se31 0.00057 -0.00048 0.00021
Se32 0.00268 0.00173 -0.00107
Se33 0.00202 -0.00143 0.00256
Se34 -0.00068 -0.00715 0.00017
Se35 0.00011 -0.00020 -0.00060
Se36 -0.00003 -0.00061 0.00040
Y1 -0.00074 -0.00087 0.00110
Y2 -0.00542 -0.02561 -0.01500
Y3 -0.00519 -0.02463 0.01104
Y4 -0.00116 0.00027 -0.00069
La1 0.00093 0.00023 0.00149
La2 0.00046 -0.00119 -0.00004
La3 0.00438 -0.00080 0.00137
La4 0.00137 0.00074 0.00025

Se13 moved by 0.00000 0.00000 0.01500; energy -294489.617132
Li1 -0.00024 0.00023 0.00088
Li2 0.00256 0.00288 0.00023
Li3 0.00003 0.00007 0.00042
Li4 -0.00022 0.00029 -0.00054
Cl1 0.00059 -0.00243 0.00101
Cl2 -0.00054 0.00065 -0.00022
Cl3 0.00012 0.00106 0.00084
Cl4 0.00010 0.00117 -0.00123
Ge1 -0.00145 0.00242 0.00124
Ge2 -0.00098 0.00068 -0.00144
Ge3 -0.00150 -0.00051 0.00045
Ge4 -0.00077 0.00067 0.00041
Ge5 -0.00114 0.00020 -0.00116
Ge6 0.00268 0.00381 -0.00399
Ge7 0.00010 -0.00069 0.00064
Ge8 0.00014 0.00094 -0.00051
Ge9 0.00073 0.00033 -0.00033
Ge10 -0.00007 -0.00071 -0.00066
Ge11 -0.00609 0.00127 0.01574
Ge12 -0.00367 -0.00061 -0.00233
Se1 -0.00031 -0.00108 0.00072
Se2 0.00091 -0.00124 -0.00023
Se3 0.00095 -0.00069 0.00072
Se4 -0.00032 -0.00032 0.00104
Se5 -0.00011 0.00006 -0.00091
Se6 0.00028 -0.00214 -0.00068
Se7 0.00089 -0.00045 -0.00163
Se8 0.00240 -0.00089 0.00065
Se9 0.00041 -0.00059 -0.00030
Se10 -0.00013 -0.00016 -0.00031
Se11 -0.00117 -0.00180 -0.00231
Se12 -0.00078 -0.00239 -0.00069
Se13 0.00807 -0.00292 -0.07482
Se14 -0.00062 0.00066 0.00714
Se15 -0.00175 0.00150 0.00183
Se16 0.00047 -0.00010 0.00079
Se17 0.00028 0.00031 -0.00062
Se18 0.00019 0.00029 0.00038
Se19 0.00035 0.00073 -0.00100
Se20 -0.00021 -0.00091 0.00059
Se21 -0.00815 0.00153 0.00503
Se22 0.00809 -0.00160 0.00111
Se23 0.00038 -0.00062 0.00086
Se24 0.00007 0.00052 0.00049
Se25 -0.00071 -0.00015 0.00108
Se26 -0.00189 0.00052 0.00026
Se27 0.00044 0.00036 0.00002
Se28 0.00075 -0.00030 0.00006
Se29 0.00025 -0.00027 0.00045
Se30 0.00098 0.00007 0.00020
Se31 0.00040 -0.00073 0.00232
Se32 0.00117 -0.00249 0.01259
Se33 0.00127 -0.00135 0.00159
Se34 0.00018 0.00062 -0.00195
Se35 0.00014 0.00000 -0.00034
Se36 0.00017 -0.00036 0.00063
Y1 -0.00123 -0.00095 -0.00198
Y2 -0.00107 0.02199 0.02262
Y3 -0.00102 -0.01724 0.01730
Y4 -0.00066 0.00269 -0.00258
La1 0.00061 0.00030 0.00063
La2 -0.00032 -0.00181 0.00090
La3 -0.00081 -0.00094 -0.00014
La4 0.00077 0.00060 -0.00097

Se13 moved by 0.00000 0.00000 -0.01500; energy -294489.617135
Li1 -0.00036 0.00065 0.00018
Li2 0.00281 0.00258 -0.00023
Li3 -0.00011 -0.00005 -0.00040
Li4 -0.00039 0.00060 -0.00052
Cl1 -0.00059 0.00133 -0.00099
Cl2 0.00030 -0.00016 0.00021
Cl3 0.00014 0.00110 0.00105
Cl4 0.00016 0.00100 -0.00066
Ge1 -0.00125 -0.00137 -0.00079
Ge2 -0.00179 0.00040 0.00099
Ge3 0.00062 0.00229 0.00083
Ge4 -0.00008 0.00110 -0.00170
Ge5 -0.00035 -0.00019 0.00167
Ge6 -0.00063 0.00071 0.00246
Ge7 -0.00004 0.00243 -0.00109
Ge8 -0.00009 0.00080 0.00094
Ge9 -0.00091 -0.00173 0.00011
Ge10 -0.00013 -0.00068 0.00088
Ge11 0.00890 0.00335 -0.01429
Ge12 0.00216 0.00062 0.00178
Se1 0.00066 0.00223 0.00243
Se2 -0.00202 0.00128 0.00021
Se3 -0.00008 -0.00046 -0.00070
Se4 -0.00021 -0.00007 -0.00107
Se5 0.00096 -0.00075 -0.00006
Se6 -0.00063 -0.00395 0.00067
Se7 0.00071 -0.00013 0.00141
Se8 -0.00087 0.00025 -0.00040
Se9 0.00079 0.00055 0.00052
Se10 -0.00002 -0.00018 -0.00080
Se11 0.00107 -0.00178 0.00434
Se12 0.00060 -0.00121 -0.00137
Se13 -0.01035 0.00075 0.07456
Se14 -0.00068 -0.00050 -0.00678
Se15 0.00120 -0.00176 -0.00219
Se16 0.00039 -0.00004 -0.00116
Se17 0.00006 -0.00052 0.00001
Se18 0.00014 -0.00050 0.00024
Se19 -0.00002 0.00039 -0.00214
Se20 -0.00049 -0.00142 -0.00059
Se21 0.01005 -0.00517 -0.00500
Se22 -0.00867 0.00123 -0.00107
Se23 0.00049 -0.00008 0.00011
Se24 0.00044 0.00097 -0.00049
Se25 -0.00067 -0.00017 -0.00025
Se26 0.00051 -0.00084 -0.00108
Se27 -0.00058 -0.00070 0.00110
Se28 0.00046 0.00026 -0.00029
Se29 0.00026 -0.00018 -0.00041
Se30 -0.00046 -0.00052 -0.00022
Se31 0.00030 -0.00065 -0.00194
Se32 -0.00045 0.00115 -0.01333
Se33 -0.00040 0.00121 -0.00123
Se34 -0.00074 -0.00093 0.00231
Se35 0.00015 -0.00002 -0.00086
Se36 0.00012 0.00035 0.00057
Y1 -0.00021 0.00081 0.00315
Y2 0.00085 -0.02149 -0.02183
Y3 -0.00029 0.01799 -0.01893
Y4 -0.00172 -0.00051 0.00258
La1 -0.00017 0.00032 0.00261
La2 -0.00104 -0.00228 -0.00092
La3 0.00122 0.00158 -0.00312
La4 0.00095 0.00071 0.00096

Se15 moved by 0.01500 -0.00002 0.00000; energy -294489.616762
Li1 -0.00052 0.00058 0.00029
Li2 0.00200 0.00217 -0.00017
Li3 0.00052 -0.00026 -0.00062
Li4 -0.00119 0.00067 -0.00077
Cl1 0.00014 -0.00050 0.00023
Cl2 0.00239 0.00042 0.00134
Cl3 0.00051 0.00113 0.00095
Cl4 0.00083 0.00094 -0.00108
Ge1 -0.00190 0.00361 0.00026
Ge2 -0.00158 0.00060 -0.00023
Ge3 0.06500 0.07146 0.00151
Ge4 0.00231 0.00145 0.00082
Ge5 0.00043 -0.00035 0.00103
Ge6 0.00005 0.00174 -0.00097
Ge7 -0.00007 0.00083 -0.00020
Ge8 -0.00032 0.00107 0.00020
Ge9 0.00057 -0.00080 -0.00018
Ge10 0.00293 -0.00007 -0.00145
Ge11 0.00288 0.00216 -0.00031
Ge12 -0.00058 -0.00013 -0.00037
Se1 -0.00033 0.00061 0.00143
Se2 -0.00032 -0.00028 -0.00006
Se3 0.00026 -0.00040 0.00027
Se4 0.00112 0.00178 -0.00155
Se5 0.00048 -0.00033 -0.00051
Se6 0.00414 0.00236 -0.00548
Se7 0.00068 -0.00053 -0.00037
Se8 0.00493 -0.00455 -0.00083
Se9 0.00190 -0.00132 0.00022
Se10 0.00009 -0.00031 -0.00060
Se11 0.00012 -0.00067 0.00169
Se12 -0.00027 -0.00200 -0.00093
Se13 -0.00181 -0.00133 -0.00156
Se14 -0.00196 0.00131 -0.00038
Se15 -0.12420 -0.05159 -0.00709
Se16 -0.00116 0.00015 -0.00144
Se17 -0.00024 0.00011 -0.00034
Se18 -0.00298 -0.00700 -0.00004
Se19 0.00387 0.00551 0.00484
Se20 -0.00027 -0.00115 0.00002
Se21 0.00107 0.00063 0.00360
Se22 -0.00049 0.00003 0.00027
Se23 0.00051 -0.00062 0.00058
Se24 -0.00034 0.00075 0.00025
Se25 -0.00043 -0.00004 0.00054
Se26 -0.00077 -0.00019 -0.00044
Se27 -0.00003 -0.00018 0.00054
Se28 0.00066 -0.00008 -0.00015
Se29 0.00006 0.00029 -0.00055
Se30 0.00025 -0.00021 -0.00001
Se31 -0.00107 -0.00176 0.00097
Se32 0.00041 -0.00056 -0.00024
Se33 0.00019 -0.00015 0.00019
Se34 -0.00142 0.00021 0.00122
Se35 -0.00020 0.00026 -0.00071
Se36 0.00010 0.00002 0.00062
Y1 0.02334 -0.01288 0.02165
Y2 0.02141 -0.01266 -0.01696
Y3 -0.00031 -0.00048 -0.00066
Y4 -0.00081 0.00066 0.00001
La1 0.00078 0.00122 0.00281
La2 -0.00231 -0.00237 0.00058
La3 0.00007 0.00038 -0.00173
La4 0.00087 0.00065 0.00005

Se15 moved by -0.01500 0.00002 0.00000; energy -294489.616778
Li1 -0.00008 0.00031 0.00078
Li2 0.00336 0.00330 0.00015
Li3 -0.00058 0.00028 0.00061
Li4 0.00059 0.00021 -0.00029
Cl1 -0.00016 -0.00055 -0.00022
Cl2 -0.00270 0.00008 -0.00139
Cl3 -0.00025 0.00102 0.00094
Cl4 -0.00058 0.00121 -0.00081
Ge1 -0.00077 -0.00255 0.00017
Ge2 -0.00110 0.00042 -0.00020
Ge3 -0.06492 -0.06673 -0.00020
Ge4 -0.00318 0.00036 -0.00211
Ge5 -0.00197 0.00037 -0.00053
Ge6 0.00192 0.00282 -0.00058
Ge7 0.00013 0.00091 -0.00024
Ge8 0.00039 0.00066 0.00024
Ge9 -0.00075 -0.00059 -0.00004
Ge10 -0.00311 -0.00131 0.00169
Ge11 -0.00091 0.00234 0.00188
Ge12 -0.00094 0.00016 -0.00013
Se1 0.00066 0.00051 0.00171
Se2 -0.00076 0.00032 0.00007
Se3 0.00061 -0.00075 -0.00027
Se4 -0.00167 -0.00223 0.00156
Se5 0.00038 -0.00036 -0.00045
Se6 -0.00442 -0.00837 0.00535
Se7 0.00082 -0.00010 0.00013
Se8 -0.00332 0.00382 0.00107
Se9 -0.00069 0.00128 0.00001
Se10 -0.00025 -0.00002 -0.00051
Se11 -0.00031 -0.00296 0.00035
Se12 0.00011 -0.00160 -0.00112
Se13 0.00053 0.00147 0.00139
Se14 0.00068 -0.00105 0.00054
Se15 0.12217 0.04917 0.00661
Se16 0.00204 -0.00030 0.00102
Se17 0.00057 -0.00033 -0.00027
Se18 0.00329 0.00675 0.00064
Se19 -0.00347 -0.00432 -0.00783
Se20 -0.00044 -0.00118 -0.00002
Se21 0.00100 -0.00438 -0.00365
Se22 -0.00003 -0.00042 -0.00028
Se23 0.00035 -0.00008 0.00039
Se24 0.00085 0.00074 -0.00025
Se25 -0.00099 -0.00027 0.00026
Se26 -0.00062 -0.00012 -0.00038
Se27 -0.00013 -0.00016 0.00058
Se28 0.00053 0.00005 -0.00008
Se29 0.00045 -0.00076 0.00059
Se30 0.00027 -0.00025 -0.00002
Se31 0.00178 0.00037 -0.00059
Se32 0.00030 -0.00082 -0.00015
Se33 0.00067 0.00001 0.00018
Se34 0.00089 -0.00047 -0.00080
Se35 0.00049 -0.00028 -0.00049
Se36 0.00019 -0.00004 0.00058
Y1 -0.02450 0.01232 -0.01975
Y2 -0.02164 0.01159 0.01641
Y3 -0.00113 0.00036 -0.00052
Y4 -0.00155 0.00153 0.00000
La1 -0.00033 -0.00057 0.00043
La2 0.00098 -0.00171 -0.00058
La3 0.00038 0.00024 -0.00150
La4 0.00087 0.00067 -0.00005

Se15 moved by 0.00724 0.01314 0.00000; energy -294489.616272
Li1 -0.00043 0.00039 0.00033
Li2 0.00171 0.00182 -0.00011
Li3 -0.00095 -0.00052 0.00083
Li4 -0.00039 0.00047 -0.00045
Cl1 -0.00004 -0.00013 0.00022
Cl2 0.00077 0.00005 0.00049
Cl3 0.00052 0.00086 0.00089
Cl4 0.00127 0.00083 -0.00130
Ge1 -0.00057 -0.00013 0.00017
Ge2 -0.00133 -0.00018 -0.00009
Ge3 0.08334 0.11589 0.00255
Ge4 0.00294 0.00173 0.00252
Ge5 -0.00079 -0.00075 0.00117
Ge6 -0.00217 0.00142 -0.00112
Ge7 -0.00011 0.00068 -0.00023
Ge8 0.00016 -0.00027 -0.00009
Ge9 0.00088 -0.00075 -0.00019
Ge10 0.00317 0.00012 -0.00334
Ge11 0.00190 0.00201 -0.00050
Ge12 -0.00066 -0.00050 -0.00047
Se1 -0.00050 0.00064 0.00128
Se2 -0.00064 0.00044 -0.00037
Se3 0.00038 -0.00025 0.00022
Se4 0.00309 0.00369 -0.00286
Se5 0.00052 -0.00030 -0.00051
Se6 0.00699 0.00112 -0.00723
Se7 -0.00097 -0.00064 0.00097
Se8 -0.00013 -0.00057 0.00006
Se9 0.00034 0.00073 0.00000
Se10 -0.00035 0.00024 -0.00029
Se11 0.00072 0.00000 0.00178
Se12 0.00089 -0.00132 -0.00096
Se13 0.00004 0.00057 0.00065
Se14 -0.00215 0.00814 -0.00081
Se15 -0.10725 -0.15899 -0.00483
Se16 -0.00007 -0.00217 -0.00039
Se17 -0.00012 0.00006 -0.00080
Se18 0.00465 0.00910 0.00134
Se19 0.00644 0.00411 0.00606
Se20 -0.00024 -0.00106 0.00012
Se21 0.00325 0.00294 0.00586
Se22 -0.00041 0.00020 0.00061
Se23 0.00041 -0.00006 0.00095
Se24 -0.00057 0.00077 0.00042
Se25 -0.00303 0.00004 -0.00187
Se26 -0.00067 -0.00010 -0.00048
Se27 -0.00003 -0.00011 0.00055
Se28 0.00047 0.00012 -0.00026
Se29 0.00091 0.00059 -0.00032
Se30 0.00039 -0.00014 0.00003
Se31 0.00053 -0.00032 -0.00054
Se32 0.00036 -0.00074 -0.00018
Se33 0.00024 -0.00041 0.00019
Se34 -0.00054 -0.00202 0.00010
Se35 -0.00011 0.00032 0.00010
Se36 0.00015 0.00010 0.00061
Y1 0.00190 0.00739 0.00360
Y2 0.00114 0.00599 -0.00123
Y3 -0.00071 0.00047 -0.00103
Y4 -0.00131 0.00148 0.00047
La1 -0.00196 -0.00230 -0.00057
La2 -0.00136 -0.00092 0.00015
La3 -0.00041 -0.00006 -0.00165
La4 0.00051 0.00020 -0.00021

Se15 moved by -0.00724 -0.01314 0.00000; energy -294489.616330
Li1 -0.00017 0.00049 0.00074
Li2 0.00364 0.00364 0.00009
Li3 0.00086 0.00052 -0.00082
Li4 -0.00022 0.00043 -0.00062
Cl1 0.00003 -0.00092 -0.00022
Cl2 -0.00101 0.00044 -0.00049
Cl3 -0.00026 0.00129 0.00100
Cl4 -0.00100 0.00132 -0.00059
Ge1 -0.00211 0.00110 0.00025
Ge2 -0.00137 0.00121 -0.00033
Ge3 -0.07839 -0.10612 -0.00109
Ge4 -0.00376 0.00011 -0.00376
Ge5 -0.00076 0.00075 -0.00065
Ge6 0.00416 0.00299 -0.00041
Ge7 0.00017 0.00105 -0.00021
Ge8 -0.00010 0.00199 0.00052
Ge9 -0.00105 -0.00063 -0.00003
Ge10 -0.00328 -0.00147 0.00352
Ge11 0.00008 0.00246 0.00201
Ge12 -0.00088 0.00052 -0.00004
Se1 0.00082 0.00047 0.00186
Se2 -0.00044 -0.00039 0.00037
Se3 0.00050 -0.00090 -0.00022
Se4 -0.00369 -0.00417 0.00291
Se5 0.00034 -0.00039 -0.00045
Se6 -0.00712 -0.00714 0.00702
Se7 0.00249 0.00002 -0.00121
Se8 0.00159 -0.00002 0.00021
Se9 0.00083 -0.00074 0.00022
Se10 0.00020 -0.00058 -0.00083
Se11 -0.00090 -0.00362 0.00026
Se12 -0.00105 -0.00224 -0.00109
Se13 -0.00131 -0.00040 -0.00078
Se14 0.00093 -0.00810 0.00099
Se15 0.10051 0.15059 0.00446
Se16 0.00092 0.00200 -0.00007
Se17 0.00044 -0.00027 0.00019
Se18 -0.00424 -0.00897 -0.00072
Se19 -0.00586 -0.00291 -0.00895
Se20 -0.00046 -0.00127 -0.00011
Se21 -0.00128 -0.00673 -0.00597
Se22 -0.00011 -0.00059 -0.00061
Se23 0.00045 -0.00062 0.00002
Se24 0.00107 0.00072 -0.00041
Se25 0.00163 -0.00035 0.00268
Se26 -0.00072 -0.00021 -0.00034
Se27 -0.00013 -0.00023 0.00056
Se28 0.00072 -0.00015 0.00003
Se29 -0.00039 -0.00105 0.00036
Se30 0.00013 -0.00032 -0.00006
Se31 0.00021 -0.00104 0.00090
Se32 0.00036 -0.00064 -0.00020
Se33 0.00062 0.00026 0.00018
Se34 -0.00002 0.00174 0.00034
Se35 0.00039 -0.00034 -0.00129
Se36 0.00014 -0.00012 0.00059
Y1 -0.00338 -0.00744 -0.00247
Y2 -0.00150 -0.00668 0.00117
Y3 -0.00072 -0.00060 -0.00016
Y4 -0.00104 0.00071 -0.00045
La1 0.00236 0.00287 0.00377
La2 0.00001 -0.00313 -0.00016
La3 0.00085 0.00068 -0.00158
La4 0.00122 0.00110 0.00021

Se15 moved by 0.00000 0.00000 0.01500; energy -294489.617138
Li1 -0.00023 0.00049 0.00067
Li2 0.00348 0.00334 0.00032
Li3 -0.00025 0.00059 0.00033
Li4 -0.00025 0.00041 -0.00033
Cl1 -0.00009 -0.00054 -0.00022
Cl2 0.00058 0.00023 0.00021
Cl3 -0.00005 0.00099 0.00038
Cl4 -0.00056 0.00124 -0.00079
Ge1 -0.00132 0.00043 0.00048
Ge2 -0.00091 -0.00055 -0.00019
Ge3 0.00052 0.00254 0.01342
Ge4 0.00025 0.00331 -0.00324
Ge5 0.00147 -0.00050 0.00152
Ge6 0.00108 0.00223 -0.00167
Ge7 0.00001 0.00093 -0.00083
Ge8 -0.00069 0.00257 0.00042
Ge9 -0.00016 -0.00078 -0.00137
Ge10 -0.00093 -0.00342 -0.00219
Ge11 -0.00122 0.00317 0.00246
Ge12 -0.00078 0.00006 -0.00102
Se1 0.00007 0.00029 0.00226
Se2 -0.00065 0.00026 -0.00059
Se3 0.00015 -0.00043 0.00043
Se4 -0.00159 -0.00066 -0.00074
Se5 0.00038 -0.00024 -0.00006
Se6 -0.00736 -0.00823 0.00218
Se7 -0.00093 -0.00017 0.00073
Se8 0.00099 -0.00010 -0.00135
Se9 0.00043 0.00027 -0.00005
Se10 0.00024 -0.00042 -0.00062
Se11 -0.00006 -0.00242 0.00060
Se12 -0.00001 -0.00196 -0.00084
Se13 0.00144 0.00195 0.00192
Se14 -0.00087 0.00015 -0.00204
Se15 -0.00779 -0.00062 -0.07388
Se16 0.00156 -0.00047 0.01155
Se17 0.00021 -0.00103 0.00001
Se18 0.00015 -0.00082 -0.00256
Se19 0.00717 0.00533 0.00090
Se20 -0.00025 -0.00130 0.00041
Se21 0.00393 0.00002 -0.00003
Se22 0.00002 -0.00042 0.00039
Se23 0.00050 -0.00064 -0.00040
Se24 0.00052 0.00105 0.00061
Se25 0.00173 -0.00026 0.00243
Se26 -0.00073 -0.00018 0.00062
Se27 -0.00007 -0.00018 0.00075
Se28 0.00035 0.00018 -0.00009
Se29 0.00008 0.00024 -0.00056
Se30 0.00026 -0.00021 0.00026
Se31 -0.00155 -0.00241 0.00159
Se32 0.00036 -0.00074 0.00079
Se33 0.00039 -0.00009 0.00253
Se34 -0.00127 0.00056 0.01150
Se35 0.00016 0.00100 -0.00034
Se36 0.00015 0.00001 0.00090
Y1 0.01882 -0.01297 0.02229
Y2 -0.01647 0.00992 0.01671
Y3 0.00044 -0.00096 -0.00364
Y4 -0.00218 0.00230 -0.00315
La1 0.00015 -0.00054 0.00237
La2 0.00009 -0.00277 0.00098
La3 0.00034 0.00044 -0.00240
La4 0.00076 0.00053 -0.00075

Se15 moved by 0.00000 0.00000 -0.01500; energy -294489.617144
Li1 -0.00037 0.00040 0.00040
Li2 0.00188 0.00213 -0.00034
Li3 0.00018 -0.00057 -0.00034
Li4 -0.00036 0.00048 -0.00074
Cl1 0.00007 -0.00052 0.00022
Cl2 -0.00084 0.00026 -0.00022
Cl3 0.00031 0.00117 0.00151
Cl4 0.00081 0.00091 -0.00110
Ge1 -0.00139 0.00057 -0.00006
Ge2 -0.00179 0.00158 -0.00024
Ge3 -0.00184 -0.00139 -0.01216
Ge4 -0.00115 -0.00154 0.00193
Ge5 -0.00297 0.00052 -0.00100
Ge6 0.00101 0.00231 0.00014
Ge7 0.00004 0.00082 0.00039
Ge8 0.00074 -0.00083 0.00002
Ge9 -0.00005 -0.00063 0.00115
Ge10 0.00073 0.00202 0.00244
Ge11 0.00329 0.00134 -0.00096
Ge12 -0.00073 -0.00004 0.00051
Se1 0.00028 0.00083 0.00090
Se2 -0.00043 -0.00022 0.00060
Se3 0.00071 -0.00072 -0.00043
Se4 0.00108 0.00029 0.00072
Se5 0.00049 -0.00046 -0.00090
Se6 0.00709 0.00214 -0.00219
Se7 0.00246 -0.00046 -0.00099
Se8 0.00051 -0.00050 0.00161
Se9 0.00076 -0.00030 0.00029
Se10 -0.00039 0.00008 -0.00049
Se11 -0.00011 -0.00117 0.00146
Se12 -0.00017 -0.00163 -0.00122
Se13 -0.00276 -0.00183 -0.00210
Se14 -0.00043 -0.00006 0.00221
Se15 0.00602 0.00248 0.07341
Se16 -0.00069 0.00031 -0.01161
Se17 0.00013 0.00081 -0.00061
Se18 0.00014 0.00056 0.00317
Se19 -0.00674 -0.00419 -0.00404
Se20 -0.00046 -0.00104 -0.00041
Se21 -0.00196 -0.00370 0.00008
Se22 -0.00055 0.00003 -0.00036
Se23 0.00037 -0.00005 0.00135
Se24 0.00000 0.00044 -0.00063
Se25 -0.00311 -0.00004 -0.00160
Se26 -0.00065 -0.00013 -0.00144
Se27 -0.00008 -0.00016 0.00036
Se28 0.00085 -0.00021 -0.00014
Se29 0.00043 -0.00069 0.00058
Se30 0.00026 -0.00024 -0.00030
Se31 0.00224 0.00102 -0.00120
Se32 0.00034 -0.00065 -0.00118
Se33 0.00048 -0.00005 -0.00217
Se34 0.00075 -0.00083 -0.01147
Se35 0.00013 -0.00102 -0.00086
Se36 0.00014 -0.00002 0.00030
Y1 -0.01938 0.01208 -0.02045
Y2 0.01686 -0.01130 -0.01724
Y3 -0.00190 0.00086 0.00248
Y4 -0.00020 -0.00008 0.00313
La1 0.00028 0.00116 0.00089
La2 -0.00143 -0.00131 -0.00099
La3 0.00008 0.00018 -0.00084
La4 0.00097 0.00078 0.00075

Se16 moved by 0.01500 -0.00002 0.00000; energy -294489.616759
Li1 -0.00033 0.00047 0.00055
Li2 0.00274 0.00267 0.00002
Li3 -0.00004 -0.00002 -0.00003
Li4 -0.00057 0.00048 -0.00079
Cl1 0.00005 -0.00057 -0.00004
Cl2 -0.00001 0.00025 0.00004
Cl3 0.00054 0.00100 0.00066
Cl4 0.00013 0.00107 -0.00096
Ge1 -0.00167 0.00071 0.00016
Ge2 -0.00144 0.00052 -0.00021
Ge3 0.00257 0.00158 0.00223
Ge4 0.00024 0.00080 -0.00067
Ge5 -0.00188 -0.00063 0.00034
Ge6 0.00234 0.00193 -0.00165
Ge7 -0.00036 0.00115 -0.00020
Ge8 -0.00069 0.00409 0.00020
Ge9 0.00283 0.00003 -0.00166
Ge10 0.06627 0.06958 -0.00095
Ge11 0.00104 0.00220 0.00077
Ge12 0.00034 -0.00033 0.00055
Se1 -0.00042 0.00055 0.00177
Se2 -0.00052 0.00002 0.00000
Se3 0.00164 0.00102 -0.00146
Se4 0.00073 0.00139 0.00157
Se5 0.00051 -0.00034 -0.00046
Se6 -0.00076 -0.00311 -0.00016
Se7 0.00068 -0.00034 -0.00017
Se8 0.00108 -0.00023 -0.00008
Se9 0.00081 -0.00023 0.00021
Se10 0.00080 -0.00156 -0.00057
Se11 -0.00009 -0.00179 0.00103
Se12 -0.00037 -0.00121 -0.00041
Se13 -0.00057 0.00018 -0.00005
Se14 -0.00202 -0.00101 -0.00075
Se15 -0.00186 0.00019 0.00097
Se16 -0.12537 -0.05084 0.00231
Se17 0.00011 -0.00008 -0.00031
Se18 -0.00024 0.00016 0.00045
Se19 0.00391 0.00553 -0.00760
Se20 -0.00023 -0.00143 0.00002
Se21 0.00091 -0.00173 -0.00012
Se22 -0.00040 -0.00004 0.00013
Se23 0.00052 -0.00057 0.00046
Se24 0.00438 0.00570 0.00613
Se25 0.00265 -0.00458 0.00041
Se26 -0.00034 -0.00005 -0.00014
Se27 0.00008 -0.00032 0.00049
Se28 0.00064 -0.00003 -0.00014
Se29 0.00031 -0.00046 -0.00001
Se30 0.00007 0.00031 -0.00057
Se31 -0.00162 0.00102 0.00018
Se32 -0.00099 -0.00160 0.00051
Se33 -0.00122 0.00010 -0.00093
Se34 -0.00051 -0.00021 0.00022
Se35 -0.00294 -0.00633 -0.00051
Se36 -0.00020 0.00024 0.00050
Y1 0.02463 -0.01295 -0.01962
Y2 0.00010 -0.00088 -0.00003
Y3 -0.00033 -0.00050 -0.00060
Y4 0.02295 -0.01106 0.01867
La1 0.00063 0.00059 0.00036
La2 -0.00086 -0.00182 0.00015
La3 0.00021 0.00028 -0.00155
La4 0.00136 0.00106 0.00128

Se16 moved by -0.01500 0.00002 0.00000; energy -294489.616755
Li1 -0.00027 0.00041 0.00051
Li2 0.00262 0.00280 -0.00004
Li3 -0.00004 0.00004 0.00003
Li4 -0.00004 0.00041 -0.00028
Cl1 -0.00006 -0.00049 0.00004
Cl2 -0.00023 0.00024 -0.00004
Cl3 -0.00028 0.00115 0.00122
Cl4 0.00012 0.00108 -0.00093
Ge1 -0.00102 0.00031 0.00027
Ge2 -0.00125 0.00051 -0.00021
Ge3 -0.00344 0.00023 -0.00096
Ge4 -0.00112 0.00099 -0.00061
Ge5 0.00031 0.00069 0.00017
Ge6 -0.00034 0.00258 0.00011
Ge7 0.00042 0.00058 -0.00024
Ge8 0.00077 -0.00232 0.00024
Ge9 -0.00300 -0.00140 0.00145
Ge10 -0.06542 -0.06801 0.00113
Ge11 0.00098 0.00231 0.00078
Ge12 -0.00188 0.00035 -0.00106
Se1 0.00075 0.00057 0.00137
Se2 -0.00056 0.00002 0.00000
Se3 -0.00079 -0.00222 0.00148
Se4 -0.00127 -0.00182 -0.00160
Se5 0.00035 -0.00036 -0.00051
Se6 0.00040 -0.00300 0.00016
Se7 0.00083 -0.00029 -0.00008
Se8 0.00041 -0.00040 0.00035
Se9 0.00037 0.00020 0.00002
Se10 -0.00095 0.00121 -0.00055
Se11 -0.00009 -0.00180 0.00102
Se12 0.00019 -0.00240 -0.00165
Se13 -0.00073 -0.00005 -0.00012
Se14 0.00073 0.00114 0.00092
Se15 0.00134 -0.00045 -0.00128
Se16 0.12441 0.04855 -0.00261
Se17 0.00022 -0.00014 -0.00031
Se18 0.00057 -0.00038 0.00016
Se19 -0.00350 -0.00433 0.00432
Se20 -0.00048 -0.00091 -0.00003
Se21 0.00110 -0.00199 0.00012
Se22 -0.00012 -0.00035 -0.00012
Se23 0.00034 -0.00013 0.00051
Se24 -0.00379 -0.00413 -0.00599
Se25 -0.00397 0.00419 0.00042
Se26 -0.00107 -0.00026 -0.00070
Se27 -0.00024 -0.00002 0.00062
Se28 0.00055 0.00001 -0.00009
Se29 0.00021 0.00000 0.00005
Se30 0.00044 -0.00077 0.00054
Se31 0.00235 -0.00227 0.00020
Se32 0.00169 0.00022 -0.00089
Se33 0.00210 -0.00024 0.00124
Se34 -0.00003 -0.00004 0.00014
Se35 0.00321 0.00627 -0.00069
Se36 0.00050 -0.00026 0.00069
Y1 -0.02577 0.01234 0.02008
Y2 -0.00042 0.00023 0.00002
Y3 -0.00111 0.00039 -0.00057
Y4 -0.02499 0.01280 -0.01798
La1 -0.00018 0.00005 0.00286
La2 -0.00048 -0.00226 -0.00015
La3 0.00022 0.00034 -0.00169
La4 0.00039 0.00028 -0.00127

Se16 moved by 0.00724 0.01314 0.00000; energy -294489.616329
Li1 -0.00030 0.00044 0.00053
Li2 0.00270 0.00259 0.00006
Li3 -0.00021 -0.00012 0.00003
Li4 -0.00048 0.00039 -0.00057
Cl1 0.00001 -0.00040 -0.00001
Cl2 -0.00009 0.00016 -0.00006
Cl3 0.00075 0.00082 0.00033
Cl4 0.00019 0.00102 -0.00094
Ge1 -0.00140 -0.00032 0.00048
Ge2 -0.00145 0.00036 -0.00023
Ge3 0.00298 0.00178 0.00422
Ge4 0.00058 0.00091 -0.00072
Ge5 -0.00405 -0.00086 0.00037
Ge6 0.00112 0.00168 -0.00197
Ge7 0.00011 -0.00008 -0.00040
Ge8 0.00074 0.00015 0.00012
Ge9 0.00340 0.00013 -0.00375
Ge10 0.08374 0.11003 -0.00137
Ge11 0.00091 0.00190 0.00075
Ge12 -0.00082 -0.00064 0.00081
Se1 -0.00071 0.00061 0.00201
Se2 -0.00046 0.00016 -0.00002
Se3 0.00355 0.00285 -0.00280
Se4 0.00269 0.00326 0.00290
Se5 0.00055 -0.00025 -0.00043
Se6 -0.00090 -0.00311 -0.00031
Se7 0.00077 -0.00027 -0.00013
Se8 -0.00145 -0.00033 0.00223
Se9 0.00043 0.00033 -0.00012
Se10 -0.00015 0.00059 -0.00057
Se11 0.00000 -0.00175 0.00104
Se12 0.00040 -0.00092 -0.00049
Se13 -0.00064 0.00007 -0.00009
Se14 -0.00041 0.00045 0.00081
Se15 -0.00085 -0.00218 0.00006
Se16 -0.10671 -0.15107 0.00123
Se17 0.00014 -0.00006 -0.00037
Se18 -0.00016 0.00010 -0.00013
Se19 0.00641 0.00442 -0.00922
Se20 -0.00033 -0.00085 0.00037
Se21 0.00112 -0.00165 0.00002
Se22 -0.00027 0.00007 0.00003
Se23 0.00050 0.00003 0.00006
Se24 0.00746 0.00483 0.00815
Se25 -0.00161 -0.00035 0.00036
Se26 -0.00274 -0.00007 -0.00261
Se27 -0.00031 0.00020 0.00078
Se28 0.00060 0.00005 -0.00009
Se29 0.00107 0.00014 -0.00002
Se30 0.00085 0.00057 -0.00043
Se31 -0.00155 0.00861 0.00012
Se32 0.00055 -0.00031 -0.00091
Se33 -0.00023 -0.00220 0.00001
Se34 -0.00046 -0.00047 0.00022
Se35 0.00470 0.00856 -0.00068
Se36 -0.00015 0.00035 0.00113
Y1 0.00222 0.00639 -0.00239
Y2 -0.00027 -0.00001 -0.00047
Y3 -0.00089 0.00026 -0.00008
Y4 0.00193 0.00786 0.00316
La1 -0.00168 -0.00184 0.00327
La2 -0.00043 -0.00133 0.00013
La3 -0.00006 -0.00011 -0.00168
La4 -0.00091 -0.00152 -0.00172

Se16 moved by -0.00724 -0.01314 0.00000; energy -294489.616374
Li1 -0.00030 0.00045 0.00054
Li2 0.00266 0.00288 -0.00007
Li3 0.00014 0.00014 -0.00003
Li4 -0.00013 0.00051 -0.00050
Cl1 -0.00002 -0.00065 0.00001
Cl2 -0.00015 0.00033 0.00006
Cl3 -0.00048 0.00133 0.00155
Cl4 0.00007 0.00114 -0.00095
Ge1 -0.00129 0.00134 -0.00005
Ge2 -0.00124 0.00066 -0.00020
Ge3 -0.00380 0.00004 -0.00289
Ge4 -0.00144 0.00088 -0.00056
Ge5 0.00249 0.00078 0.00013
Ge6 0.00086 0.00281 0.00041
Ge7 -0.00005 0.00181 -0.00004
Ge8 -0.00066 0.00154 0.00032
Ge9 -0.00352 -0.00148 0.00348
Ge10 -0.07813 -0.10374 0.00147
Ge11 0.00111 0.00261 0.00080
Ge12 -0.00073 0.00064 -0.00131
Se1 0.00103 0.00051 0.00114
Se2 -0.00062 -0.00011 0.00002
Se3 -0.00276 -0.00408 0.00287
Se4 -0.00327 -0.00373 -0.00299
Se5 0.00032 -0.00044 -0.00053
Se6 0.00054 -0.00300 0.00030
Se7 0.00074 -0.00036 -0.00012
Se8 0.00295 -0.00030 -0.00197
Se9 0.00076 -0.00036 0.00035
Se10 -0.00001 -0.00090 -0.00055
Se11 -0.00017 -0.00184 0.00101
Se12 -0.00056 -0.00268 -0.00156
Se13 -0.00065 0.00007 -0.00008
Se14 -0.00085 -0.00029 -0.00062
Se15 0.00030 0.00190 -0.00034
Se16 0.10146 0.14301 -0.00147
Se17 0.00019 -0.00016 -0.00024
Se18 0.00049 -0.00031 0.00073
Se19 -0.00585 -0.00321 0.00586
Se20 -0.00037 -0.00148 -0.00036
Se21 0.00089 -0.00207 -0.00002
Se22 -0.00025 -0.00046 -0.00001
Se23 0.00036 -0.00071 0.00090
Se24 -0.00671 -0.00326 -0.00791
Se25 0.00018 0.00010 0.00046
Se26 0.00134 -0.00024 0.00177
Se27 0.00016 -0.00053 0.00033
Se28 0.00059 -0.00008 -0.00014
Se29 -0.00054 -0.00057 0.00006
Se30 -0.00032 -0.00103 0.00040
Se31 0.00235 -0.01011 0.00027
Se32 0.00019 -0.00104 0.00050
Se33 0.00108 0.00204 0.00027
Se34 -0.00008 0.00021 0.00014
Se35 -0.00433 -0.00826 -0.00052
Se36 0.00044 -0.00036 0.00007
Y1 -0.00374 -0.00646 0.00361
Y2 -0.00004 -0.00065 0.00045
Y3 -0.00053 -0.00039 -0.00108
Y4 -0.00435 -0.00560 -0.00318
La1 0.00210 0.00243 -0.00001
La2 -0.00091 -0.00274 -0.00012
La3 0.00048 0.00073 -0.00155
La4 0.00261 0.00280 0.00169

Se16 moved by 0.00000 0.00000 0.01500; energy -294489.617126
Li1 -0.00028 0.00047 0.00029
Li2 0.00264 0.00284 -0.00023
Li3 0.00002 0.00005 -0.00030
Li4 -0.00028 0.00053 -0.00059
Cl1 -0.00005 -0.00052 0.00023
Cl2 -0.00011 0.00028 0.00018
Cl3 -0.00021 0.00123 0.00142
Cl4 0.00015 0.00096 -0.00060
Ge1 -0.00095 -0.00080 0.00038
Ge2 -0.00135 0.00054 -0.00085
Ge3 0.00036 0.00352 -0.00193
Ge4 -0.00050 0.00087 -0.00204
Ge5 -0.00069 0.00002 -0.00052
Ge6 -0.00111 0.00284 0.00026
Ge7 -0.00069 0.00249 -0.00007
Ge8 -0.00001 0.00079 0.00038
Ge9 -0.00078 -0.00338 -0.00277
Ge10 -0.00153 -0.00221 0.01462
Ge11 0.00110 0.00221 -0.00010
Ge12 0.00136 -0.00055 0.00088
Se1 0.00036 0.00087 0.00226
Se2 -0.00049 0.00017 0.00047
Se3 -0.00076 -0.00093 -0.00063
Se4 0.00096 0.00026 -0.00055
Se5 0.00054 -0.00045 -0.00002
Se6 -0.00040 -0.00337 0.00069
Se7 0.00098 -0.00024 0.00089
Se8 -0.00147 -0.00040 0.00194
Se9 0.00031 0.00021 0.00006
Se10 -0.00006 -0.00016 -0.00071
Se11 0.00007 -0.00181 0.00130
Se12 0.00018 -0.00218 -0.00153
Se13 -0.00069 0.00004 0.00089
Se14 0.00119 0.00177 0.00149
Se15 -0.00149 0.00036 0.01124
Se16 0.00216 0.00111 -0.07551
Se17 0.00017 -0.00021 -0.00006
Se18 0.00021 -0.00106 0.00047
Se19 -0.00703 -0.00435 0.00097
Se20 -0.00027 -0.00143 -0.00082
Se21 0.00109 -0.00210 0.00051
Se22 -0.00055 -0.00007 0.00059
Se23 0.00041 -0.00008 -0.00027
Se24 0.00820 0.00573 0.00301
Se25 -0.00079 -0.00012 -0.00130
Se26 0.00153 -0.00026 0.00155
Se27 0.00024 -0.00041 0.00055
Se28 0.00048 0.00026 0.00013
Se29 0.00025 -0.00017 0.00019
Se30 0.00007 0.00025 -0.00052
Se31 0.00033 -0.00071 -0.00180
Se32 -0.00144 -0.00226 0.00107
Se33 0.00153 -0.00053 0.01264
Se34 -0.00027 -0.00013 0.00253
Se35 0.00020 -0.00024 -0.00341
Se36 0.00013 0.00103 0.00087
Y1 -0.01915 0.01074 0.02054
Y2 0.00078 -0.00152 -0.00293
Y3 -0.00173 0.00131 -0.00381
Y4 0.01652 -0.00970 0.01863
La1 0.00021 0.00109 0.00245
La2 -0.00047 -0.00236 -0.00103
La3 0.00009 0.00017 -0.00244
La4 0.00077 -0.00028 0.00078

Se16 moved by 0.00000 0.00000 -0.01500; energy -294489.617131
Li1 -0.00032 0.00042 0.00078
Li2 0.00273 0.00263 0.00021
Li3 -0.00009 -0.00004 0.00030
Li4 -0.00033 0.00037 -0.00048
Cl1 0.00004 -0.00054 -0.00023
Cl2 -0.00013 0.00021 -0.00018
Cl3 0.00046 0.00093 0.00047
Cl4 0.00010 0.00120 -0.00129
Ge1 -0.00175 0.00183 0.00005
Ge2 -0.00134 0.00049 0.00043
Ge3 -0.00126 -0.00175 0.00318
Ge4 -0.00041 0.00090 0.00076
Ge5 -0.00078 0.00003 0.00103
Ge6 0.00316 0.00167 -0.00183
Ge7 0.00075 -0.00074 -0.00037
Ge8 0.00005 0.00094 0.00007
Ge9 0.00057 0.00198 0.00258
Ge10 0.00093 0.00021 -0.01437
Ge11 0.00094 0.00230 0.00165
Ge12 -0.00285 0.00057 -0.00138
Se1 -0.00001 0.00025 0.00086
Se2 -0.00059 -0.00013 -0.00047
Se3 0.00164 -0.00019 0.00062
Se4 -0.00147 -0.00062 0.00056
Se5 0.00032 -0.00025 -0.00095
Se6 0.00005 -0.00274 -0.00067
Se7 0.00054 -0.00039 -0.00114
Se8 0.00300 -0.00023 -0.00170
Se9 0.00088 -0.00024 0.00017
Se10 -0.00009 -0.00018 -0.00041
Se11 -0.00025 -0.00179 0.00075
Se12 -0.00036 -0.00142 -0.00052
Se13 -0.00061 0.00009 -0.00106
Se14 -0.00251 -0.00164 -0.00133
Se15 0.00097 -0.00063 -0.01191
Se16 -0.00265 0.00079 0.07513
Se17 0.00016 -0.00001 -0.00055
Se18 0.00012 0.00085 0.00015
Se19 0.00746 0.00549 -0.00411
Se20 -0.00043 -0.00091 0.00081
Se21 0.00092 -0.00162 -0.00051
Se22 0.00002 -0.00032 -0.00057
Se23 0.00045 -0.00062 0.00124
Se24 -0.00760 -0.00423 -0.00302
Se25 -0.00061 -0.00016 0.00212
Se26 -0.00291 -0.00004 -0.00236
Se27 -0.00039 0.00007 0.00056
Se28 0.00071 -0.00029 -0.00036
Se29 0.00026 -0.00028 -0.00016
Se30 0.00044 -0.00070 0.00048
Se31 0.00038 -0.00072 0.00219
Se32 0.00213 0.00087 -0.00145
Se33 -0.00065 0.00037 -0.01194
Se34 -0.00026 -0.00012 -0.00217
Se35 0.00004 0.00016 0.00221
Se36 0.00016 -0.00104 0.00032
Y1 0.01856 -0.01159 -0.01996
Y2 -0.00112 0.00089 0.00294
Y3 0.00027 -0.00141 0.00262
Y4 -0.01810 0.01122 -0.01808
La1 0.00023 -0.00047 0.00075
La2 -0.00087 -0.00173 0.00102
La3 0.00034 0.00046 -0.00079
La4 0.00096 0.00159 -0.00076

Se17 moved by 0.01500 -0.00002 0.00000; energy -294489.616989
Li1 -0.00227 0.00003 0.00104
Li2 0.00213 0.00283 -0.00029
Li3 0.00879 0.00195 0.00531
Li4 -0.00063 0.00042 -0.00024
Cl1 0.00058 -0.00075 -0.00025
Cl2 0.00049 0.00067 -0.00031
Cl3 0.00060 0.00109 0.00099
Cl4 0.00056 0.00097 -0.00098
Ge1 -0.00185 0.00097 0.00049
Ge2 -0.00273 0.00087 -0.00001
Ge3 0.00192 -0.00031 -0.00082
Ge4 0.05814 -0.07194 -0.00615
Ge5 -0.00083 0.00002 0.00029
Ge6 0.00093 0.00196 -0.00074
Ge7 0.00155 0.00150 -0.00162
Ge8 0.00001 0.00104 0.00013
Ge9 0.00210 -0.00170 0.00156
Ge10 0.00036 -0.00093 0.00013
Ge11 0.00110 -0.00219 0.00013
Ge12 -0.00100 -0.00006 -0.00001
Se1 0.00054 -0.00447 -0.00162
Se2 0.00118 -0.00090 -0.00098
Se3 0.00037 -0.00058 -0.00007
Se4 -0.00031 -0.00021 0.00001
Se5 0.00001 -0.00192 0.00271
Se6 0.00233 -0.00888 0.00341
Se7 0.00113 0.00008 -0.00012
Se8 0.00113 -0.00128 -0.00010
Se9 0.00072 -0.00009 0.00001
Se10 0.00001 -0.00027 -0.00070
Se11 0.00447 0.00392 0.00070
Se12 0.00000 -0.00149 -0.00067
Se13 0.00011 0.00228 0.00002
Se14 -0.00060 0.00022 0.00006
Se15 -0.00068 -0.00022 -0.00014
Se16 0.00038 -0.00007 -0.00018
Se17 -0.09409 0.06120 0.01337
Se18 -0.00193 0.00026 -0.00058
Se19 -0.00022 0.00080 -0.00155
Se20 -0.00042 -0.00155 0.00016
Se21 0.00100 -0.00149 -0.00006
Se22 0.00020 0.00059 -0.00025
Se23 0.00052 -0.00058 0.00081
Se24 -0.00001 0.00088 -0.00007
Se25 -0.00071 -0.00014 0.00043
Se26 -0.00015 -0.00184 0.00040
Se27 -0.00143 0.00069 -0.00079
Se28 0.00055 -0.00096 0.00011
Se29 0.00017 -0.00025 0.00002
Se30 0.00024 0.00004 -0.00011
Se31 0.00035 -0.00068 0.00018
Se32 0.00052 -0.00056 -0.00025
Se33 0.00003 -0.00022 0.00014
Se34 -0.00340 0.00665 0.00018
Se35 0.00005 -0.00002 -0.00064
Se36 -0.00089 -0.00039 0.00174
Y1 -0.00061 -0.00008 0.00056
Y2 0.00124 -0.00071 0.00138
Y3 0.00085 -0.00026 -0.00221
Y4 -0.00125 0.00102 -0.00007
La1 0.00061 0.00066 0.00176
La2 -0.00232 -0.00142 0.00043
La3 0.01920 0.01464 -0.01616
La4 0.00115 0.00119 0.00007

Se17 moved by -0.01500 0.00002 0.00000; energy -294489.616989
Li1 0.00170 0.00087 0.00002
Li2 0.00324 0.00264 0.00028
Li3 -0.00858 -0.00179 -0.00492
Li4 0.00003 0.00047 -0.00083
Cl1 -0.00060 -0.00031 0.00025
Cl2 -0.00074 -0.00019 0.00031
Cl3 -0.00035 0.00107 0.00090
Cl4 -0.00031 0.00118 -0.00091
Ge1 -0.00085 0.00005 -0.00005
Ge2 0.00003 0.00012 -0.00043
Ge3 -0.00278 0.00207 0.00210
Ge4 -0.05859 0.07110 0.00471
Ge5 -0.00069 0.00000 0.00022
Ge6 0.00111 0.00256 -0.00081
Ge7 -0.00155 0.00024 0.00120
Ge8 0.00004 0.00069 0.00032
Ge9 -0.00227 0.00027 -0.00178
Ge10 -0.00055 -0.00046 0.00009
Ge11 0.00097 0.00670 0.00142
Ge12 -0.00051 0.00009 -0.00051
Se1 -0.00018 0.00550 0.00468
Se2 -0.00231 0.00098 0.00100
Se3 0.00049 -0.00057 0.00007
Se4 -0.00021 -0.00018 -0.00003
Se5 0.00088 0.00125 -0.00373
Se6 -0.00264 0.00269 -0.00333
Se7 0.00040 -0.00071 -0.00013
Se8 0.00039 0.00065 0.00035
Se9 0.00047 0.00006 0.00022
Se10 -0.00016 -0.00007 -0.00041
Se11 -0.00459 -0.00741 0.00134
Se12 -0.00018 -0.00212 -0.00139
Se13 -0.00139 -0.00212 -0.00019
Se14 -0.00070 -0.00009 0.00011
Se15 0.00014 -0.00003 -0.00022
Se16 0.00049 -0.00007 -0.00019
Se17 0.09356 -0.05928 -0.01378
Se18 0.00227 -0.00046 0.00109
Se19 0.00055 0.00032 -0.00160
Se20 -0.00028 -0.00078 -0.00018
Se21 0.00100 -0.00223 0.00005
Se22 -0.00075 -0.00099 0.00026
Se23 0.00034 -0.00011 0.00015
Se24 0.00052 0.00061 0.00006
Se25 -0.00067 -0.00017 0.00038
Se26 -0.00125 0.00158 -0.00123
Se27 0.00130 -0.00104 0.00191
Se28 0.00067 0.00089 -0.00034
Se29 0.00034 -0.00021 0.00001
Se30 0.00026 -0.00049 0.00010
Se31 0.00036 -0.00070 0.00020
Se32 0.00018 -0.00082 -0.00014
Se33 0.00084 0.00008 0.00023
Se34 0.00284 -0.00691 0.00019
Se35 0.00024 0.00000 -0.00056
Se36 0.00118 0.00038 -0.00046
Y1 -0.00082 -0.00003 0.00063
Y2 -0.00155 0.00005 -0.00139
Y3 -0.00226 0.00014 0.00103
Y4 -0.00110 0.00118 0.00008
La1 -0.00018 -0.00002 0.00149
La2 0.00098 -0.00265 -0.00043
La3 -0.01878 -0.01360 0.01258
La4 0.00058 0.00014 -0.00008

Se17 moved by 0.00724 0.01314 0.00000; energy -294489.617002
Li1 -0.00140 0.00062 0.00077
Li2 0.00260 0.00362 -0.00070
Li3 0.00489 0.00381 0.00210
Li4 -0.00038 0.00063 -0.00046
Cl1 0.00023 -0.00075 0.00003
Cl2 0.00044 0.00062 -0.00013
Cl3 -0.00030 0.00123 0.00089
Cl4 0.00015 0.00095 -0.00081
Ge1 -0.00129 -0.00013 -0.00031
Ge2 0.00034 0.00061 -0.00084
Ge3 -0.00154 0.00177 0.00304
Ge4 -0.02238 0.06591 0.00348
Ge5 -0.00092 -0.00007 0.00068
Ge6 0.00097 0.00186 -0.00040
Ge7 0.00128 0.00064 0.00064
Ge8 0.00031 0.00043 0.00061
Ge9 -0.00141 0.00035 -0.00233
Ge10 -0.00046 -0.00026 0.00033
Ge11 -0.00092 -0.00348 -0.00057
Ge12 -0.00161 -0.00122 0.00016
Se1 -0.00242 -0.00022 0.00376
Se2 -0.00077 0.00093 0.00137
Se3 0.00047 -0.00043 -0.00039
Se4 -0.00026 -0.00019 -0.00029
Se5 -0.00111 0.00144 -0.00244
Se6 -0.00422 -0.00263 -0.00251
Se7 0.00011 0.00033 0.00001
Se8 0.00003 0.00040 0.00015
Se9 0.00043 0.00004 0.00029
Se10 -0.00003 -0.00019 -0.00089
Se11 0.00717 0.00236 0.00178
Se12 0.00024 -0.00118 -0.00050
Se13 0.00023 0.00360 0.00033
Se14 -0.00033 0.00040 -0.00027
Se15 -0.00027 -0.00011 -0.00097
Se16 0.00043 -0.00003 -0.00027
Se17 0.00607 -0.10872 0.01381
Se18 -0.00053 -0.00296 -0.00026
Se19 0.00039 0.00040 -0.00195
Se20 -0.00058 -0.00095 -0.00047
Se21 0.00102 -0.00112 -0.00029
Se22 0.00205 0.00216 0.00039
Se23 0.00033 -0.00012 0.00027
Se24 0.00047 0.00054 -0.00006
Se25 -0.00083 -0.00012 0.00031
Se26 -0.00212 0.00105 -0.00047
Se27 -0.00262 0.00156 -0.00194
Se28 -0.00143 0.00345 0.00113
Se29 0.00025 -0.00014 -0.00025
Se30 0.00214 -0.00029 -0.00189
Se31 0.00052 -0.00060 0.00004
Se32 0.00082 -0.00017 0.00002
Se33 0.00048 -0.00006 0.00100
Se34 -0.00777 0.01531 0.00078
Se35 0.00012 -0.00023 -0.00075
Se36 -0.00058 -0.00303 0.00098
Y1 -0.00043 -0.00036 0.00113
Y2 0.00234 -0.00286 0.00323
Y3 0.00199 -0.00247 -0.00474
Y4 -0.00080 0.00074 0.00020
La1 0.00047 0.00073 0.00182
La2 -0.00007 -0.00388 -0.00107
La3 0.01878 0.01917 -0.01759
La4 0.00120 0.00132 0.00128

Se17 moved by -0.00724 -0.01314 0.00000; energy -294489.617006
Li1 0.00078 0.00026 0.00031
Li2 0.00276 0.00185 0.00068
Li3 -0.00470 -0.00370 -0.00182
Li4 -0.00023 0.00026 -0.00061
Cl1 -0.00024 -0.00031 -0.00003
Cl2 -0.00068 -0.00013 0.00013
Cl3 0.00056 0.00093 0.00099
Cl4 0.00011 0.00120 -0.00108
Ge1 -0.00142 0.00114 0.00071
Ge2 -0.00304 0.00040 0.00041
Ge3 0.00065 -0.00002 -0.00174
Ge4 0.02320 -0.06567 -0.00489
Ge5 -0.00060 0.00009 -0.00017
Ge6 0.00105 0.00266 -0.00115
Ge7 -0.00122 0.00110 -0.00106
Ge8 -0.00024 0.00130 -0.00016
Ge9 0.00121 -0.00177 0.00207
Ge10 0.00027 -0.00114 -0.00011
Ge11 0.00295 0.00798 0.00210
Ge12 0.00009 0.00123 -0.00066
Se1 0.00276 0.00139 -0.00059
Se2 -0.00031 -0.00084 -0.00132
Se3 0.00040 -0.00073 0.00038
Se4 -0.00026 -0.00020 0.00028
Se5 0.00195 -0.00210 0.00143
Se6 0.00388 -0.00341 0.00250
Se7 0.00141 -0.00096 -0.00026
Se8 0.00149 -0.00101 0.00010
Se9 0.00076 -0.00007 -0.00006
Se10 -0.00012 -0.00015 -0.00023
Se11 -0.00726 -0.00595 0.00028
Se12 -0.00042 -0.00242 -0.00155
Se13 -0.00151 -0.00346 -0.00050
Se14 -0.00097 -0.00027 0.00044
Se15 -0.00027 -0.00013 0.00060
Se16 0.00043 -0.00011 -0.00010
Se17 -0.00851 0.10918 -0.01343
Se18 0.00087 0.00276 0.00075
Se19 -0.00005 0.00072 -0.00119
Se20 -0.00012 -0.00138 0.00046
Se21 0.00099 -0.00260 0.00029
Se22 -0.00256 -0.00254 -0.00038
Se23 0.00053 -0.00057 0.00070
Se24 0.00005 0.00095 0.00006
Se25 -0.00056 -0.00019 0.00051
Se26 0.00072 -0.00133 -0.00037
Se27 0.00243 -0.00187 0.00303
Se28 0.00261 -0.00346 -0.00135
Se29 0.00026 -0.00032 0.00028
Se30 -0.00160 -0.00018 0.00183
Se31 0.00019 -0.00077 0.00034
Se32 -0.00011 -0.00121 -0.00041
Se33 0.00039 -0.00007 -0.00063
Se34 0.00726 -0.01595 -0.00043
Se35 0.00017 0.00021 -0.00045
Se36 0.00086 0.00299 0.00033
Y1 -0.00101 0.00024 0.00005
Y2 -0.00268 0.00220 -0.00326
Y3 -0.00346 0.00234 0.00360
Y4 -0.00156 0.00146 -0.00019
La1 -0.00002 -0.00008 0.00142
La2 -0.00127 -0.00021 0.00106
La3 -0.01757 -0.01759 0.01330
La4 0.00056 0.00002 -0.00127

Se17 moved by 0.00000 0.00000 0.01500; energy -294489.617292
Li1 -0.00008 0.00047 0.00068
Li2 0.00238 0.00239 0.00024
Li3 0.00511 0.00121 0.00483
Li4 -0.00026 0.00038 -0.00046
Cl1 0.00000 -0.00042 -0.00006
Cl2 -0.00022 0.00014 -0.00008
Cl3 0.00060 0.00098 0.00105
Cl4 0.00020 0.00115 -0.00126
Ge1 -0.00076 0.00148 0.00173
Ge2 -0.00152 0.00046 -0.00187
Ge3 -0.00135 0.00329 -0.00067
Ge4 -0.00884 0.01267 0.01058
Ge5 -0.00070 -0.00005 -0.00025
Ge6 0.00089 0.00146 -0.00066
Ge7 -0.00193 -0.00032 0.00132
Ge8 -0.00004 0.00086 -0.00029
Ge9 0.00129 -0.00316 -0.00179
Ge10 -0.00013 -0.00060 -0.00070
Ge11 0.00150 0.00164 0.00117
Ge12 -0.00032 0.00076 -0.00053
Se1 -0.00200 0.00457 0.00091
Se2 -0.00090 -0.00070 -0.00098
Se3 0.00031 -0.00075 0.00037
Se4 -0.00005 0.00004 0.00025
Se5 0.00289 -0.00115 -0.00074
Se6 0.00493 -0.00837 0.00055
Se7 0.00095 -0.00060 0.00005
Se8 0.00107 -0.00131 -0.00029
Se9 0.00044 0.00008 -0.00009
Se10 -0.00002 -0.00013 0.00003
Se11 0.00002 -0.00036 -0.00020
Se12 0.00049 -0.00139 -0.00097
Se13 -0.00050 0.00016 -0.00040
Se14 -0.00043 0.00017 0.00016
Se15 -0.00030 -0.00067 0.00013
Se16 0.00044 -0.00015 0.00006
Se17 0.01352 0.00721 -0.05329
Se18 0.00100 0.00003 0.01695
Se19 0.00029 0.00043 -0.00146
Se20 -0.00034 -0.00088 -0.00002
Se21 0.00106 -0.00163 -0.00032
Se22 -0.00188 -0.00145 -0.00033
Se23 0.00059 -0.00073 0.00074
Se24 0.00010 0.00093 0.00030
Se25 -0.00070 -0.00012 0.00060
Se26 -0.00084 0.00072 -0.00090
Se27 0.00152 -0.00126 0.00194
Se28 0.00119 -0.00099 -0.00084
Se29 0.00026 -0.00021 0.00051
Se30 -0.00063 -0.00054 0.00066
Se31 0.00033 -0.00071 0.00038
Se32 0.00003 -0.00080 -0.00015
Se33 0.00029 0.00050 0.00035
Se34 0.00005 -0.00149 -0.00269
Se35 0.00015 0.00017 0.00127
Se36 -0.00092 -0.00044 0.01061
Y1 -0.00095 0.00017 0.00002
Y2 -0.00028 0.00118 0.00023
Y3 -0.00096 -0.00097 0.00055
Y4 -0.00097 0.00106 -0.00061
La1 -0.00091 -0.00147 -0.00009
La2 -0.00159 -0.00084 0.00073
La3 -0.01412 -0.01373 0.01537
La4 0.00156 0.00164 -0.00231

Se17 moved by 0.00000 0.00000 -0.01500; energy -294489.617303
Li1 -0.00052 0.00041 0.00039
Li2 0.00299 0.00308 -0.00025
Li3 -0.00482 -0.00104 -0.00459
Li4 -0.00035 0.00051 -0.00061
Cl1 -0.00002 -0.00064 0.00006
Cl2 -0.00002 0.00035 0.00008
Cl3 -0.00034 0.00118 0.00084
Cl4 0.00005 0.00101 -0.00063
Ge1 -0.00193 -0.00045 -0.00129
Ge2 -0.00111 0.00053 0.00145
Ge3 0.00048 -0.00153 0.00200
Ge4 0.00749 -0.01011 -0.01163
Ge5 -0.00082 0.00007 0.00076
Ge6 0.00114 0.00305 -0.00088
Ge7 0.00202 0.00206 -0.00180
Ge8 0.00010 0.00088 0.00073
Ge9 -0.00148 0.00178 0.00156
Ge10 -0.00008 -0.00078 0.00093
Ge11 0.00051 0.00290 0.00037
Ge12 -0.00120 -0.00075 0.00002
Se1 0.00240 -0.00350 0.00219
Se2 -0.00016 0.00072 0.00099
Se3 0.00056 -0.00039 -0.00037
Se4 -0.00047 -0.00043 -0.00026
Se5 -0.00204 0.00043 -0.00018
Se6 -0.00523 0.00225 -0.00055
Se7 0.00057 -0.00005 -0.00030
Se8 0.00044 0.00069 0.00054
Se9 0.00075 -0.00011 0.00032
Se10 -0.00013 -0.00020 -0.00114
Se11 -0.00022 -0.00329 0.00226
Se12 -0.00066 -0.00221 -0.00108
Se13 -0.00080 -0.00004 0.00023
Se14 -0.00087 -0.00003 0.00001
Se15 -0.00024 0.00042 -0.00049
Se16 0.00043 0.00000 -0.00043
Se17 -0.01358 -0.00892 0.05231
Se18 -0.00068 -0.00021 -0.01589
Se19 0.00004 0.00070 -0.00172
Se20 -0.00036 -0.00145 0.00001
Se21 0.00095 -0.00209 0.00031
Se22 0.00138 0.00107 0.00036
Se23 0.00028 0.00003 0.00023
Se24 0.00042 0.00057 -0.00029
Se25 -0.00070 -0.00018 0.00022
Se26 -0.00055 -0.00102 0.00009
Se27 -0.00168 0.00093 -0.00082
Se28 -0.00002 0.00099 0.00061
Se29 0.00026 -0.00024 -0.00048
Se30 0.00116 0.00009 -0.00069
Se31 0.00038 -0.00067 0.00000
Se32 0.00068 -0.00057 -0.00024
Se33 0.00058 -0.00064 0.00002
Se34 -0.00062 0.00125 0.00305
Se35 0.00014 -0.00018 -0.00246
Se36 0.00123 0.00044 -0.00971
Y1 -0.00049 -0.00030 0.00116
Y2 -0.00004 -0.00183 -0.00022
Y3 -0.00049 0.00087 -0.00174
Y4 -0.00140 0.00114 0.00061
La1 0.00133 0.00208 0.00333
La2 0.00026 -0.00325 -0.00073
La3 0.01498 0.01498 -0.01891
La4 0.00016 -0.00034 0.00232

Se20 moved by 0.00936 -0.00001 0.01172; energy -294489.617008
Li1 -0.00026 0.00047 0.00024
Li2 0.00266 0.00280 -0.00035
Li3 0.00007 0.00009 -0.00055
Li4 -0.00035 0.00041 -0.00077
Cl1 0.00003 -0.00053 0.00027
Cl2 -0.00013 0.00025 0.00025
Cl3 0.00010 0.00118 0.00132
Cl4 0.00006 0.00095 -0.00056
Ge1 -0.00080 0.00346 -0.00296
Ge2 -0.00084 -0.00149 -0.00325
Ge3 -0.00056 -0.00011 -0.00096
Ge4 -0.00093 0.00162 -0.00175
Ge5 -0.00267 -0.00056 0.00179
Ge6 0.00074 0.00228 -0.00182
Ge7 0.01735 0.03204 0.04298
Ge8 0.00159 -0.00908 0.02301
Ge9 -0.00080 -0.00079 0.00178
Ge10 0.00018 -0.00142 0.00237
Ge11 0.00127 0.00251 -0.00075
Ge12 -0.00155 -0.00080 0.00050
Se1 0.00037 0.00019 0.00286
Se2 -0.00072 -0.00019 0.00355
Se3 0.00059 -0.00029 -0.00123
Se4 0.00042 -0.00007 0.00102
Se5 0.00037 0.00257 0.00662
Se6 -0.00012 -0.00304 0.00138
Se7 0.00065 -0.00007 0.00031
Se8 0.00071 -0.00056 0.00068
Se9 0.00030 -0.00061 0.00038
Se10 -0.00242 -0.00054 -0.00326
Se11 0.00022 -0.00185 0.00153
Se12 -0.00029 -0.00172 -0.00084
Se13 -0.00012 0.00005 0.00046
Se14 -0.00068 0.00017 0.00046
Se15 -0.00020 0.00001 0.00021
Se16 0.00053 0.00021 -0.00077
Se17 0.00025 -0.00074 -0.00032
Se18 -0.00001 0.00024 0.00029
Se19 0.00029 0.00115 0.00057
Se20 -0.03061 -0.02442 -0.09282
Se21 0.00103 -0.00189 0.00099
Se22 0.00052 -0.00074 0.00121
Se23 -0.00129 -0.00536 0.00852
Se24 0.00022 0.00087 -0.00120
Se25 0.00020 -0.00539 0.00258
Se26 -0.00338 0.00090 -0.00159
Se27 0.00944 0.00416 0.00643
Se28 0.00045 0.00068 0.00050
Se29 0.00143 -0.00014 -0.00165
Se30 0.00102 -0.00054 0.00048
Se31 0.00400 -0.00040 0.00003
Se32 0.00098 -0.00026 -0.00082
Se33 0.00049 -0.00042 -0.00051
Se34 -0.00023 -0.00018 0.00044
Se35 -0.00203 0.00171 -0.00254
Se36 0.00244 -0.00394 0.00150
Y1 -0.00268 -0.00020 -0.00107
Y2 -0.00029 -0.00048 -0.00150
Y3 -0.00005 -0.00003 -0.00130
Y4 -0.00308 0.00277 0.00414
La1 0.00154 0.00018 0.00174
La2 -0.00044 -0.00210 -0.00168
La3 -0.00038 0.00317 -0.00389
La4 0.00538 0.00385 0.00729

Se20 moved by -0.00936 0.00001 -0.01172; energy -294489.617025
Li1 -0.00034 0.00042 0.00083
Li2 0.00271 0.00267 0.00034
Li3 -0.00015 -0.00007 0.00055
Li4 -0.00026 0.00048 -0.00030
Cl1 -0.00004 -0.00053 -0.00027
Cl2 -0.00011 0.00024 -0.00025
Cl3 0.00016 0.00098 0.00057
Cl4 0.00019 0.00121 -0.00133
Ge1 -0.00192 -0.00252 0.00339
Ge2 -0.00188 0.00243 0.00283
Ge3 -0.00033 0.00190 0.00223
Ge4 0.00004 0.00015 0.00048
Ge5 0.00116 0.00059 -0.00130
Ge6 0.00128 0.00223 0.00027
Ge7 -0.01690 -0.02830 -0.04095
Ge8 -0.00121 0.01140 -0.02344
Ge9 0.00063 -0.00064 -0.00201
Ge10 -0.00036 0.00004 -0.00213
Ge11 0.00076 0.00201 0.00231
Ge12 0.00001 0.00083 -0.00101
Se1 0.00000 0.00092 0.00027
Se2 -0.00033 0.00027 -0.00356
Se3 0.00028 -0.00087 0.00124
Se4 -0.00097 -0.00031 -0.00103
Se5 0.00052 -0.00316 -0.00740
Se6 -0.00023 -0.00306 -0.00139
Se7 0.00086 -0.00055 -0.00057
Se8 0.00080 -0.00007 -0.00044
Se9 0.00090 0.00059 -0.00015
Se10 0.00220 0.00019 0.00221
Se11 -0.00039 -0.00175 0.00052
Se12 0.00012 -0.00187 -0.00121
Se13 -0.00117 0.00008 -0.00063
Se14 -0.00063 -0.00003 -0.00029
Se15 -0.00034 -0.00027 -0.00057
Se16 0.00033 -0.00036 0.00040
Se17 0.00008 0.00052 -0.00030
Se18 0.00034 -0.00046 0.00032
Se19 0.00006 -0.00004 -0.00370
Se20 0.02862 0.01936 0.09101
Se21 0.00098 -0.00184 -0.00100
Se22 -0.00105 0.00035 -0.00121
Se23 0.00221 0.00476 -0.00775
Se24 0.00029 0.00062 0.00121
Se25 -0.00156 0.00517 -0.00178
Se26 0.00201 -0.00127 0.00073
Se27 -0.00939 -0.00433 -0.00519
Se28 0.00076 -0.00070 -0.00074
Se29 -0.00091 -0.00031 0.00167
Se30 -0.00051 0.00009 -0.00052
Se31 -0.00337 -0.00098 0.00035
Se32 -0.00024 -0.00113 0.00043
Se33 0.00038 0.00026 0.00088
Se34 -0.00031 -0.00008 -0.00008
Se35 0.00227 -0.00168 0.00139
Se36 -0.00210 0.00387 -0.00027
Y1 0.00125 0.00007 0.00225
Y2 -0.00002 -0.00018 0.00150
Y3 -0.00141 -0.00010 0.00015
Y4 0.00070 -0.00058 -0.00417
La1 -0.00112 0.00043 0.00146
La2 -0.00090 -0.00199 0.00169
La3 0.00081 -0.00252 0.00068
La4 -0.00326 -0.00257 -0.00723

Se20 moved by 0.00724 0.01314 0.00000; energy -294489.616688
Li1 -0.00032 0.00036 0.00048
Li2 0.00257 0.00279 0.00000
Li3 0.00009 0.00003 0.00000
Li4 -0.00032 0.00036 -0.00048
Cl1 0.00018 -0.00045 0.00000
Cl2 -0.00018 0.00019 0.00000
Cl3 0.00008 0.00101 0.00087
Cl4 0.00008 0.00101 -0.00087
Ge1 0.00011 0.00469 -0.00050
Ge2 0.00011 0.00469 0.00050
Ge3 -0.00034 0.00085 0.00107
Ge4 -0.00034 0.00085 -0.00107
Ge5 -0.00193 -0.00060 0.00038
Ge6 0.00091 0.00270 -0.00020
Ge7 0.02101 0.05511 0.03794
Ge8 0.02099 0.05511 -0.03795
Ge9 0.00011 -0.00147 -0.00093
Ge10 0.00011 -0.00147 0.00093
Ge11 0.00091 0.00270 0.00020
Ge12 -0.00193 -0.00060 -0.00038
Se1 -0.00099 0.00153 0.00179
Se2 -0.00164 -0.00177 0.00000
Se3 0.00030 -0.00035 0.00000
Se4 0.00071 -0.00068 -0.00068
Se5 -0.00170 -0.00629 -0.00503
Se6 -0.00022 -0.00297 0.00000
Se7 0.00093 -0.00060 -0.00011
Se8 0.00093 -0.00060 0.00011
Se9 -0.00011 -0.00031 0.00003
Se10 0.00618 0.00057 -0.00735
Se11 -0.00002 -0.00180 0.00113
Se12 -0.00002 -0.00180 -0.00113
Se13 -0.00015 0.00003 0.00020
Se14 -0.00015 0.00003 -0.00020
Se15 -0.00021 0.00000 -0.00024
Se16 0.00027 0.00034 -0.00037
Se17 -0.00021 0.00020 -0.00005
Se18 -0.00021 0.00020 0.00005
Se19 -0.00099 0.00153 -0.00179
Se20 -0.05442 -0.12220 0.00002
Se21 0.00110 -0.00196 0.00000
Se22 0.00071 -0.00068 0.00068
Se23 -0.00170 -0.00629 0.00504
Se24 0.00040 0.00065 0.00000
Se25 -0.00336 0.00173 -0.00287
Se26 -0.00336 0.00173 0.00287
Se27 0.00619 0.00057 0.00735
Se28 -0.00011 -0.00031 -0.00003
Se29 0.00069 -0.00032 -0.00045
Se30 0.00069 -0.00032 0.00045
Se31 0.00129 -0.00037 0.00004
Se32 0.00129 -0.00037 -0.00004
Se33 0.00027 0.00034 0.00037
Se34 -0.00021 0.00000 0.00024
Se35 -0.00137 0.00185 -0.00100
Se36 -0.00137 0.00185 0.00100
Y1 -0.00009 0.00058 0.00150
Y2 -0.00055 -0.00034 0.00000
Y3 -0.00009 0.00058 -0.00150
Y4 -0.00050 0.00196 0.00000
La1 0.00149 0.00168 0.00334
La2 -0.00050 -0.00151 0.00000
La3 0.00148 0.00168 -0.00334
La4 0.00743 0.00436 0.00000

Se20 moved by -0.00724 -0.01314 0.00000; energy -294489.616735
Li1 -0.00028 0.00053 0.00059
Li2 0.00280 0.00268 0.00000
Li3 -0.00016 -0.00001 0.00000
Li4 -0.00029 0.00053 -0.00059
Cl1 -0.00019 -0.00061 0.00000
Cl2 -0.00006 0.00029 0.00000
Cl3 0.00017 0.00115 0.00102
Cl4 0.00017 0.00115 -0.00102
Ge1 -0.00280 -0.00367 0.00091
Ge2 -0.00280 -0.00367 -0.00091
Ge3 -0.00054 0.00092 0.00022
Ge4 -0.00054 0.00092 -0.00022
Ge5 0.00043 0.00062 0.00013
Ge6 0.00111 0.00181 -0.00135
Ge7 -0.02080 -0.05223 -0.03641
Ge8 -0.02078 -0.05223 0.03643
Ge9 -0.00030 0.00010 0.00072
Ge10 -0.00030 0.00010 -0.00072
Ge11 0.00111 0.00181 0.00135
Ge12 0.00043 0.00062 -0.00013
Se1 0.00135 -0.00043 0.00137
Se2 0.00056 0.00181 0.00000
Se3 0.00056 -0.00080 0.00000
Se4 -0.00125 0.00029 0.00066
Se5 0.00256 0.00557 0.00405
Se6 -0.00013 -0.00313 0.00000
Se7 0.00059 -0.00003 -0.00015
Se8 0.00059 -0.00003 0.00015
Se9 0.00130 0.00029 0.00020
Se10 -0.00622 -0.00091 0.00611
Se11 -0.00015 -0.00180 0.00092
Se12 -0.00015 -0.00180 -0.00092
Se13 -0.00114 0.00011 -0.00037
Se14 -0.00114 0.00011 0.00037
Se15 -0.00032 -0.00026 -0.00012
Se16 0.00060 -0.00049 0.00001
Se17 0.00054 -0.00040 -0.00056
Se18 0.00054 -0.00040 0.00056
Se19 0.00135 -0.00043 -0.00137
Se20 0.05316 0.11764 -0.00002
Se21 0.00091 -0.00176 0.00000
Se22 -0.00125 0.00029 -0.00066
Se23 0.00256 0.00557 -0.00405
Se24 0.00012 0.00084 0.00000
Se25 0.00194 -0.00200 0.00363
Se26 0.00194 -0.00200 -0.00363
Se27 -0.00622 -0.00092 -0.00611
Se28 0.00130 0.00029 -0.00020
Se29 -0.00019 -0.00013 0.00050
Se30 -0.00019 -0.00013 -0.00049
Se31 -0.00059 -0.00101 0.00035
Se32 -0.00059 -0.00101 -0.00035
Se33 0.00060 -0.00049 -0.00001
Se34 -0.00032 -0.00026 0.00012
Se35 0.00166 -0.00187 -0.00016
Se36 0.00166 -0.00187 0.00016
Y1 -0.00135 -0.00069 -0.00032
Y2 0.00022 -0.00030 0.00000
Y3 -0.00135 -0.00069 0.00032
Y4 -0.00189 0.00025 0.00000
La1 -0.00104 -0.00107 -0.00012
La2 -0.00084 -0.00257 0.00000
La3 -0.00104 -0.00107 0.00012
La4 -0.00559 -0.00314 0.00000

Se21 moved by 0.00936 -0.00001 0.01172; energy -294489.616916
Li1 -0.00018 0.00030 0.00101
Li2 0.00306 0.00257 0.00141
Li3 -0.00040 -0.00045 0.00170
Li4 -0.00027 0.00043 -0.00039
Cl1 -0.00014 -0.00056 -0.00063
Cl2 0.00015 -0.00107 -0.00096
Cl3 0.00005 0.00085 0.00051
Cl4 -0.00026 0.00183 -0.00159
Ge1 -0.00218 0.00111 0.00116
Ge2 -0.00207 -0.00018 0.00130
Ge3 -0.00153 0.00147 0.00239
Ge4 0.00065 0.00114 0.00161
Ge5 -0.00120 0.00141 -0.00289
Ge6 0.02291 -0.03366 0.04767
Ge7 -0.00040 0.00059 -0.00080
Ge8 0.00020 0.00092 -0.00075
Ge9 -0.00013 -0.00052 -0.00130
Ge10 -0.00044 -0.00081 -0.00075
Ge11 0.00020 0.01327 0.02302
Ge12 0.00151 -0.00253 -0.00394
Se1 -0.00063 0.00052 0.00301
Se2 -0.00067 -0.00001 -0.00129
Se3 0.00004 -0.00035 0.00387
Se4 0.00046 -0.00201 0.00805
Se5 0.00060 -0.00002 -0.00006
Se6 -0.00015 -0.00288 -0.00117
Se7 0.00196 -0.00086 -0.00161
Se8 0.00174 -0.00034 0.00012
Se9 0.00095 0.00036 -0.00025
Se10 -0.00002 -0.00013 -0.00032
Se11 0.00134 0.00435 0.00253
Se12 -0.00299 -0.00393 -0.00203
Se13 -0.00325 0.00014 -0.00179
Se14 0.01221 -0.00206 0.00979
Se15 0.00261 0.00522 0.00163
Se16 0.00028 0.00011 0.00027
Se17 0.00013 -0.00033 -0.00052
Se18 0.00021 0.00014 0.00003
Se19 0.00069 0.00055 -0.00090
Se20 -0.00032 -0.00112 0.00099
Se21 -0.03759 0.02221 -0.10401
Se22 -0.00334 0.00361 0.01020
Se23 0.00160 -0.00042 0.00114
Se24 0.00032 0.00074 0.00094
Se25 -0.00059 -0.00022 0.00090
Se26 -0.00076 -0.00016 -0.00021
Se27 0.00022 -0.00027 0.00073
Se28 0.00325 0.00020 -0.00060
Se29 0.00008 -0.00031 0.00036
Se30 0.00048 -0.00012 0.00043
Se31 0.00005 -0.00061 0.00103
Se32 -0.00003 -0.00076 0.00021
Se33 0.00047 -0.00003 0.00053
Se34 -0.00312 -0.00228 -0.00165
Se35 0.00014 -0.00001 -0.00030
Se36 0.00021 0.00007 0.00106
Y1 -0.00065 -0.00338 -0.00225
Y2 0.00595 -0.00230 0.00882
Y3 0.00026 -0.00011 -0.00133
Y4 -0.00109 0.00090 -0.00179
La1 0.00117 0.00018 0.00068
La2 -0.00021 -0.00211 0.00187
La3 -0.00220 0.00097 -0.00311
La4 0.00067 0.00073 -0.00174

Se21 moved by -0.00936 0.00001 -0.01172; energy -294489.616911
Li1 -0.00041 0.00058 0.00005
Li2 0.00231 0.00288 -0.00143
Li3 0.00030 0.00045 -0.00171
Li4 -0.00033 0.00046 -0.00068
Cl1 0.00012 -0.00050 0.00063
Cl2 -0.00039 0.00155 0.00098
Cl3 0.00020 0.00132 0.00139
Cl4 0.00051 0.00033 -0.00029
Ge1 -0.00053 -0.00010 -0.00074
Ge2 -0.00061 0.00122 -0.00174
Ge3 0.00067 0.00035 -0.00111
Ge4 -0.00152 0.00064 -0.00290
Ge5 -0.00037 -0.00131 0.00340
Ge6 -0.02032 0.03590 -0.04647
Ge7 0.00045 0.00115 0.00036
Ge8 -0.00014 0.00082 0.00120
Ge9 -0.00006 -0.00087 0.00108
Ge10 0.00025 -0.00058 0.00099
Ge11 0.00216 -0.00929 -0.02222
Ge12 -0.00308 0.00263 0.00344
Se1 0.00098 0.00061 0.00013
Se2 -0.00041 0.00006 0.00129
Se3 0.00085 -0.00083 -0.00388
Se4 -0.00095 0.00153 -0.00789
Se5 0.00024 -0.00068 -0.00092
Se6 -0.00020 -0.00322 0.00119
Se7 -0.00047 0.00023 0.00136
Se8 -0.00024 -0.00030 0.00012
Se9 0.00027 -0.00039 0.00048
Se10 -0.00013 -0.00021 -0.00080
Se11 -0.00145 -0.00800 -0.00045
Se12 0.00286 0.00041 -0.00009
Se13 0.00186 0.00000 0.00172
Se14 -0.01321 0.00207 -0.00941
Se15 -0.00311 -0.00540 -0.00195
Se16 0.00058 -0.00025 -0.00064
Se17 0.00021 0.00012 -0.00009
Se18 0.00012 -0.00034 0.00058
Se19 -0.00034 0.00057 -0.00224
Se20 -0.00038 -0.00122 -0.00100
Se21 0.03799 -0.02308 0.10168
Se22 0.00288 -0.00410 -0.01041
Se23 -0.00073 -0.00027 -0.00018
Se24 0.00019 0.00075 -0.00094
Se25 -0.00079 -0.00009 -0.00008
Se26 -0.00063 -0.00015 -0.00061
Se27 -0.00037 -0.00007 0.00039
Se28 -0.00214 -0.00025 0.00036
Se29 0.00043 -0.00017 -0.00034
Se30 0.00003 -0.00036 -0.00046
Se31 0.00067 -0.00078 -0.00066
Se32 0.00075 -0.00062 -0.00059
Se33 0.00040 -0.00011 -0.00016
Se34 0.00252 0.00196 0.00210
Se35 0.00015 0.00000 -0.00091
Se36 0.00008 -0.00009 0.00014
Y1 -0.00077 0.00323 0.00345
Y2 -0.00575 0.00176 -0.00875
Y3 -0.00171 0.00001 0.00012
Y4 -0.00128 0.00129 0.00179
La1 -0.00077 0.00047 0.00260
La2 -0.00113 -0.00198 -0.00188
La3 0.00261 -0.00033 -0.00015
La4 0.00107 0.00059 0.00174

Se21 moved by 0.00724 0.01314 0.00000; energy -294489.617080
Li1 -0.00023 0.00061 0.00052
Li2 0.00340 0.00203 0.00000
Li3 -0.00145 -0.00078 0.00000
Li4 -0.00023 0.00061 -0.00052
Cl1 -0.00039 -0.00062 0.00000
Cl2 -0.00198 0.00399 0.00000
Cl3 -0.00005 0.00164 0.00109
Cl4 -0.00005 0.00164 -0.00109
Ge1 -0.00183 0.00042 -0.00016
Ge2 -0.00183 0.00042 0.00016
Ge3 -0.00092 0.00131 0.00139
Ge4 -0.00092 0.00131 -0.00139
Ge5 -0.00216 0.00266 -0.00036
Ge6 -0.00619 0.03822 -0.02261
Ge7 0.00006 0.00087 -0.00028
Ge8 0.00006 0.00087 0.00028
Ge9 -0.00031 -0.00065 -0.00047
Ge10 -0.00030 -0.00065 0.00047
Ge11 -0.00618 0.03822 0.02261
Ge12 -0.00216 0.00266 0.00036
Se1 0.00090 0.00104 0.00173
Se2 -0.00052 0.00007 0.00000
Se3 0.00101 -0.00170 0.00000
Se4 0.00126 -0.00355 0.00311
Se5 0.00076 -0.00032 -0.00043
Se6 -0.00013 -0.00276 0.00000
Se7 0.00195 -0.00061 -0.00117
Se8 0.00195 -0.00061 0.00117
Se9 0.00234 0.00022 -0.00013
Se10 -0.00014 -0.00038 -0.00077
Se11 0.00188 0.00471 0.00774
Se12 0.00188 0.00470 -0.00774
Se13 0.00074 -0.00233 -0.00153
Se14 0.00074 -0.00233 0.00153
Se15 0.00195 0.00475 0.00291
Se16 0.00050 0.00016 -0.00036
Se17 0.00049 0.00046 -0.00008
Se18 0.00049 0.00046 0.00008
Se19 0.00090 0.00104 -0.00173
Se20 -0.00036 -0.00121 0.00000
Se21 0.00270 -0.09366 0.00000
Se22 0.00125 -0.00355 -0.00311
Se23 0.00076 -0.00032 0.00043
Se24 0.00031 0.00072 0.00000
Se25 -0.00074 -0.00016 0.00049
Se26 -0.00074 -0.00016 -0.00049
Se27 -0.00014 -0.00038 0.00077
Se28 0.00234 0.00022 0.00013
Se29 -0.00009 -0.00112 -0.00025
Se30 -0.00009 -0.00112 0.00025
Se31 0.00066 -0.00054 0.00024
Se32 0.00066 -0.00054 -0.00024
Se33 0.00050 0.00016 0.00036
Se34 0.00194 0.00475 -0.00291
Se35 0.00018 0.00011 -0.00078
Se36 0.00018 0.00011 0.00078
Y1 -0.00098 -0.00135 0.00038
Y2 0.00251 -0.00104 0.00000
Y3 -0.00098 -0.00135 -0.00038
Y4 -0.00123 0.00060 0.00000
La1 -0.00179 0.00213 0.00355
La2 -0.00124 -0.00322 0.00000
La3 -0.00179 0.00213 -0.00355
La4 0.00092 0.00093 0.00000

Se21 moved by -0.00724 -0.01314 0.00000; energy -294489.617118
Li1 -0.00037 0.00027 0.00056
Li2 0.00196 0.00344 0.00000
Li3 0.00138 0.00080 0.00000
Li4 -0.00037 0.00027 -0.00056
Cl1 0.00038 -0.00043 0.00000
Cl2 0.00164 -0.00341 0.00000
Cl3 0.00030 0.00051 0.00079
Cl4 0.00030 0.00051 -0.00079
Ge1 -0.00087 0.00061 0.00058
Ge2 -0.00087 0.00061 -0.00058
Ge3 0.00008 0.00056 -0.00011
Ge4 0.00008 0.00056 0.00011
Ge5 0.00062 -0.00264 0.00086
Ge6 0.00871 -0.03377 0.02165
Ge7 0.00000 0.00088 -0.00016
Ge8 0.00000 0.00088 0.00016
Ge9 0.00011 -0.00073 0.00024
Ge10 0.00011 -0.00073 -0.00024
Ge11 0.00869 -0.03377 -0.02166
Ge12 0.00062 -0.00264 -0.00086
Se1 -0.00056 0.00006 0.00142
Se2 -0.00056 -0.00003 0.00000
Se3 -0.00014 0.00055 0.00000
Se4 -0.00177 0.00316 -0.00313
Se5 0.00010 -0.00037 -0.00053
Se6 -0.00023 -0.00334 0.00000
Se7 -0.00043 -0.00003 0.00090
Se8 -0.00043 -0.00003 -0.00090
Se9 -0.00117 -0.00024 0.00039
Se10 -0.00001 0.00004 -0.00035
Se11 -0.00208 -0.00850 -0.00583
Se12 -0.00208 -0.00850 0.00583
Se13 -0.00206 0.00248 0.00140
Se14 -0.00206 0.00248 -0.00140
Se15 -0.00249 -0.00497 -0.00319
Se16 0.00037 -0.00030 -0.00002
Se17 -0.00016 -0.00067 -0.00053
Se18 -0.00016 -0.00067 0.00053
Se19 -0.00056 0.00006 -0.00141
Se20 -0.00034 -0.00113 0.00000
Se21 -0.00213 0.09007 0.00000
Se22 -0.00177 0.00316 0.00313
Se23 0.00010 -0.00037 0.00053
Se24 0.00021 0.00077 0.00000
Se25 -0.00065 -0.00016 0.00033
Se26 -0.00065 -0.00016 -0.00033
Se27 -0.00001 0.00004 0.00035
Se28 -0.00117 -0.00024 -0.00038
Se29 0.00061 0.00066 0.00028
Se30 0.00061 0.00066 -0.00028
Se31 0.00006 -0.00083 0.00014
Se32 0.00006 -0.00083 -0.00014
Se33 0.00037 -0.00030 0.00002
Se34 -0.00249 -0.00497 0.00319
Se35 0.00012 -0.00013 -0.00042
Se36 0.00012 -0.00013 0.00042
Y1 -0.00044 0.00121 0.00082
Y2 -0.00227 0.00045 0.00000
Y3 -0.00044 0.00121 -0.00082
Y4 -0.00113 0.00159 0.00000
La1 0.00224 -0.00152 -0.00032
La2 -0.00008 -0.00084 0.00000
La3 0.00224 -0.00152 0.00032
La4 0.00082 0.00039 0.00000

Se24 moved by 0.00936 -0.00001 0.01172; energy -294489.616764
Li1 -0.00029 0.00042 0.00030
Li2 0.00264 0.00262 -0.00039
Li3 -0.00010 -0.00012 -0.00055
Li4 -0.00038 0.00044 -0.00086
Cl1 -0.00001 -0.00049 0.00028
Cl2 -0.00012 0.00022 0.00028
Cl3 0.00015 0.00121 0.00140
Cl4 0.00034 0.00089 -0.00047
Ge1 -0.00084 0.00035 -0.00147
Ge2 -0.00173 0.00079 -0.00140
Ge3 0.00004 0.00108 -0.00222
Ge4 0.00477 -0.00029 -0.00480
Ge5 -0.00133 -0.00006 0.00119
Ge6 0.00126 0.00246 -0.00207
Ge7 -0.00073 0.00190 0.00234
Ge8 -0.00025 0.00053 0.00178
Ge9 0.01276 -0.00250 0.00967
Ge10 0.05561 -0.00795 0.05448
Ge11 0.00098 0.00186 0.00004
Ge12 -0.00110 -0.00091 0.00108
Se1 -0.00773 0.00209 0.01381
Se2 -0.00050 -0.00004 0.00132
Se3 0.00039 -0.00065 -0.00124
Se4 -0.00003 0.00053 0.00098
Se5 0.00108 -0.00150 0.00116
Se6 -0.00113 -0.00293 0.00364
Se7 0.00111 -0.00048 0.00017
Se8 0.00048 -0.00067 0.00086
Se9 0.00069 -0.00037 0.00048
Se10 -0.00030 -0.00019 -0.00107
Se11 0.00014 -0.00179 0.00121
Se12 -0.00036 -0.00144 -0.00050
Se13 -0.00069 -0.00004 0.00018
Se14 -0.00052 0.00022 0.00058
Se15 -0.00045 -0.00025 0.00047
Se16 0.00761 0.00803 0.00701
Se17 -0.00005 0.00011 -0.00018
Se18 0.00005 0.00016 0.00064
Se19 0.00033 0.00016 0.00381
Se20 -0.00038 -0.00105 -0.00120
Se21 0.00107 -0.00186 0.00093
Se22 -0.00024 0.00029 0.00060
Se23 0.00001 -0.00102 0.00237
Se24 -0.07962 0.00769 -0.09383
Se25 -0.00163 0.00204 0.00014
Se26 0.00122 -0.00511 -0.00122
Se27 0.00058 -0.00058 -0.00013
Se28 0.00069 0.00025 0.00016
Se29 0.00002 -0.00088 -0.00030
Se30 0.00110 0.00127 -0.00085
Se31 0.00025 -0.00037 -0.00013
Se32 0.00071 -0.00038 -0.00111
Se33 -0.00173 -0.00095 -0.00242
Se34 -0.00084 -0.00077 0.00050
Se35 0.00236 -0.00605 0.00161
Se36 -0.00172 0.00154 -0.00108
Y1 0.00179 -0.00164 -0.00199
Y2 -0.00016 -0.00004 -0.00172
Y3 -0.00054 0.00181 -0.00057
Y4 0.00276 0.00296 0.00794
La1 0.00158 0.00153 -0.00015
La2 -0.00077 -0.00176 -0.00149
La3 -0.00016 -0.00076 -0.00212
La4 0.00184 0.00042 0.00410

Se24 moved by -0.00936 0.00001 -0.01172; energy -294489.616728
Li1 -0.00031 0.00047 0.00077
Li2 0.00272 0.00285 0.00038
Li3 0.00003 0.00013 0.00055
Li4 -0.00023 0.00045 -0.00021
Cl1 0.00000 -0.00057 -0.00028
Cl2 -0.00012 0.00027 -0.00028
Cl3 0.00011 0.00094 0.00048
Cl4 -0.00008 0.00126 -0.00142
Ge1 -0.00186 0.00068 0.00190
Ge2 -0.00095 0.00022 0.00098
Ge3 -0.00086 0.00069 0.00352
Ge4 -0.00560 0.00207 0.00355
Ge5 -0.00020 0.00008 -0.00069
Ge6 0.00076 0.00205 0.00053
Ge7 0.00078 -0.00019 -0.00277
Ge8 0.00029 0.00122 -0.00134
Ge9 -0.01297 0.00116 -0.00978
Ge10 -0.05958 0.00736 -0.05906
Ge11 0.00105 0.00265 0.00152
Ge12 -0.00043 0.00093 -0.00159
Se1 0.00798 -0.00097 -0.01052
Se2 -0.00057 0.00009 -0.00133
Se3 0.00048 -0.00050 0.00125
Se4 -0.00049 -0.00092 -0.00100
Se5 -0.00022 0.00076 -0.00212
Se6 0.00075 -0.00317 -0.00364
Se7 0.00040 -0.00015 -0.00044
Se8 0.00104 0.00004 -0.00062
Se9 0.00050 0.00034 -0.00025
Se10 0.00015 -0.00016 -0.00004
Se11 -0.00032 -0.00180 0.00083
Se12 0.00019 -0.00216 -0.00156
Se13 -0.00061 0.00017 -0.00036
Se14 -0.00078 -0.00009 -0.00041
Se15 -0.00010 -0.00002 -0.00082
Se16 -0.00698 -0.00834 -0.00755
Se17 0.00038 -0.00032 -0.00044
Se18 0.00028 -0.00037 -0.00002
Se19 -0.00007 0.00097 -0.00713
Se20 -0.00031 -0.00129 0.00121
Se21 0.00094 -0.00186 -0.00094
Se22 -0.00028 -0.00066 -0.00058
Se23 0.00086 0.00031 -0.00140
Se24 0.08415 -0.00682 0.09883
Se25 0.00025 -0.00236 0.00072
Se26 -0.00261 0.00478 0.00036
Se27 -0.00072 0.00023 0.00125
Se28 0.00050 -0.00028 -0.00039
Se29 0.00049 0.00043 0.00035
Se30 -0.00058 -0.00172 0.00081
Se31 0.00046 -0.00100 0.00053
Se32 0.00001 -0.00099 0.00072
Se33 0.00267 0.00088 0.00271
Se34 0.00029 0.00050 -0.00015
Se35 -0.00214 0.00610 -0.00288
Se36 0.00204 -0.00162 0.00226
Y1 -0.00324 0.00153 0.00317
Y2 -0.00016 -0.00060 0.00173
Y3 -0.00087 -0.00194 -0.00055
Y4 -0.00511 -0.00086 -0.00801
La1 -0.00114 -0.00091 0.00338
La2 -0.00057 -0.00232 0.00150
La3 0.00060 0.00140 -0.00109
La4 -0.00009 0.00093 -0.00413

Se24 moved by 0.00724 0.01314 0.00000; energy -294489.617365
Li1 -0.00030 0.00047 0.00057
Li2 0.00269 0.00270 0.00000
Li3 -0.00016 -0.00007 0.00000
Li4 -0.00030 0.00047 -0.00057
Cl1 -0.00005 -0.00051 0.00000
Cl2 -0.00008 0.00026 0.00000
Cl3 0.00017 0.00112 0.00100
Cl4 0.00017 0.00112 -0.00100
Ge1 -0.00166 0.00022 0.00046
Ge2 -0.00166 0.00022 -0.00045
Ge3 0.00081 0.00135 0.00095
Ge4 0.00081 0.00135 -0.00095
Ge5 -0.00223 -0.00156 -0.00046
Ge6 0.00104 0.00218 -0.00101
Ge7 -0.00040 0.00037 -0.00037
Ge8 -0.00040 0.00037 0.00037
Ge9 0.02098 0.00510 -0.01535
Ge10 0.02099 0.00511 0.01533
Ge11 0.00105 0.00218 0.00100
Ge12 -0.00223 -0.00156 0.00046
Se1 -0.00193 -0.00011 0.00293
Se2 -0.00041 0.00014 0.00000
Se3 0.00078 -0.00037 0.00000
Se4 0.00011 0.00109 -0.00005
Se5 0.00069 -0.00018 -0.00006
Se6 -0.00061 -0.00313 0.00000
Se7 0.00052 -0.00023 -0.00017
Se8 0.00052 -0.00023 0.00017
Se9 0.00066 0.00010 0.00003
Se10 -0.00028 0.00030 -0.00079
Se11 0.00005 -0.00159 0.00097
Se12 0.00005 -0.00159 -0.00097
Se13 -0.00055 0.00015 -0.00037
Se14 -0.00055 0.00015 0.00037
Se15 -0.00056 -0.00040 0.00021
Se16 0.00666 0.00438 0.00794
Se17 0.00015 -0.00018 -0.00023
Se18 0.00015 -0.00018 0.00023
Se19 -0.00193 -0.00011 -0.00293
Se20 -0.00020 -0.00127 0.00000
Se21 0.00105 -0.00188 0.00000
Se22 0.00011 0.00109 0.00005
Se23 0.00069 -0.00018 0.00006
Se24 -0.05302 -0.02161 0.00002
Se25 -0.00249 0.00227 0.00259
Se26 -0.00250 0.00227 -0.00259
Se27 -0.00028 0.00030 0.00079
Se28 0.00066 0.00010 -0.00003
Se29 0.00217 0.00232 -0.00005
Se30 0.00217 0.00232 0.00005
Se31 0.00099 0.00074 0.00180
Se32 0.00099 0.00074 -0.00180
Se33 0.00666 0.00438 -0.00795
Se34 -0.00056 -0.00040 -0.00021
Se35 -0.00389 0.00058 -0.00338
Se36 -0.00389 0.00058 0.00339
Y1 0.00159 -0.00080 -0.00163
Y2 0.00021 -0.00032 0.00000
Y3 0.00159 -0.00080 0.00162
Y4 0.00483 -0.00020 0.00000
La1 -0.00039 -0.00059 0.00233
La2 -0.00080 -0.00220 0.00000
La3 -0.00039 -0.00059 -0.00233
La4 0.00196 -0.00582 0.00000

Se24 moved by -0.00724 -0.01314 0.00000; energy -294489.617339
Li1 -0.00030 0.00041 0.00050
Li2 0.00268 0.00277 0.00000
Li3 0.00009 0.00008 0.00000
Li4 -0.00030 0.00041 -0.00050
Cl1 0.00004 -0.00055 0.00000
Cl2 -0.00017 0.00022 0.00000
Cl3 0.00008 0.00103 0.00089
Cl4 0.00008 0.00103 -0.00089
Ge1 -0.00102 0.00082 -0.00005
Ge2 -0.00102 0.00082 0.00005
Ge3 -0.00164 0.00042 0.00035
Ge4 -0.00164 0.00042 -0.00035
Ge5 0.00073 0.00158 0.00096
Ge6 0.00098 0.00233 -0.00054
Ge7 0.00047 0.00134 -0.00010
Ge8 0.00047 0.00134 0.00010
Ge9 -0.02079 -0.00629 0.01511
Ge10 -0.02080 -0.00629 -0.01510
Ge11 0.00098 0.00233 0.00054
Ge12 0.00073 0.00158 -0.00096
Se1 0.00222 0.00125 0.00026
Se2 -0.00068 -0.00011 0.00000
Se3 0.00009 -0.00078 0.00000
Se4 -0.00064 -0.00147 0.00003
Se5 0.00016 -0.00051 -0.00093
Se6 0.00024 -0.00297 0.00000
Se7 0.00101 -0.00041 -0.00009
Se8 0.00101 -0.00041 0.00009
Se9 0.00053 -0.00014 0.00020
Se10 0.00012 -0.00062 -0.00034
Se11 -0.00022 -0.00201 0.00108
Se12 -0.00022 -0.00201 -0.00108
Se13 -0.00075 -0.00001 0.00020
Se14 -0.00075 -0.00001 -0.00020
Se15 0.00001 0.00014 -0.00057
Se16 -0.00590 -0.00460 -0.00840
Se17 0.00017 -0.00002 -0.00039
Se18 0.00017 -0.00002 0.00039
Se19 0.00222 0.00125 -0.00026
Se20 -0.00050 -0.00106 0.00000
Se21 0.00097 -0.00184 0.00000
Se22 -0.00064 -0.00147 -0.00003
Se23 0.00016 -0.00051 0.00093
Se24 0.05338 0.02370 -0.00002
Se25 0.00111 -0.00253 -0.00181
Se26 0.00111 -0.00253 0.00181
Se27 0.00012 -0.00062 0.00034
Se28 0.00053 -0.00014 -0.00020
Se29 -0.00164 -0.00273 0.00007
Se30 -0.00164 -0.00273 -0.00007
Se31 -0.00029 -0.00213 -0.00145
Se32 -0.00028 -0.00213 0.00145
Se33 -0.00589 -0.00460 0.00841
Se34 0.00001 0.00014 0.00057
Se35 0.00418 -0.00065 0.00221
Se36 0.00418 -0.00065 -0.00221
Y1 -0.00305 0.00068 0.00280
Y2 -0.00054 -0.00032 0.00000
Y3 -0.00306 0.00068 -0.00279
Y4 -0.00767 0.00154 0.00000
La1 0.00085 0.00121 0.00088
La2 -0.00054 -0.00187 0.00000
La3 0.00085 0.00121 -0.00088
La4 -0.00018 0.00705 0.00000

Se25 moved by 0.01500 -0.00002 0.00000; energy -294489.616883
Li1 -0.00031 0.00046 0.00053
Li2 0.00274 0.00272 0.00004
Li3 -0.00009 0.00006 0.00001
Li4 -0.00034 0.00049 -0.00044
Cl1 -0.00008 -0.00046 0.00001
Cl2 0.00005 0.00032 -0.00001
Cl3 0.00006 0.00114 0.00094
Cl4 0.00010 0.00117 -0.00101
Ge1 -0.00133 -0.00057 0.00263
Ge2 -0.00126 0.00004 -0.00023
Ge3 -0.00038 0.00230 -0.00020
Ge4 -0.00069 0.00150 -0.00063
Ge5 -0.00596 0.00230 0.00012
Ge6 0.00010 0.00235 -0.00054
Ge7 -0.00010 -0.00035 -0.00272
Ge8 0.03434 -0.03803 0.00070
Ge9 -0.00003 0.00067 0.00074
Ge10 0.00065 0.00124 0.00007
Ge11 0.00092 0.00217 0.00070
Ge12 -0.00165 0.00009 -0.00047
Se1 0.00028 0.00020 0.00147
Se2 -0.00040 0.00027 -0.00022
Se3 0.00153 -0.00092 0.00040
Se4 0.00101 -0.00042 -0.00044
Se5 0.00039 -0.00010 -0.00033
Se6 -0.00004 -0.00337 0.00014
Se7 0.00046 -0.00024 -0.00021
Se8 -0.00138 0.00035 -0.00065
Se9 0.00043 0.00052 -0.00060
Se10 0.01220 -0.01442 -0.00074
Se11 0.00003 -0.00171 0.00107
Se12 0.00052 -0.00170 -0.00130
Se13 -0.00059 0.00007 -0.00011
Se14 0.00012 0.00126 0.00128
Se15 0.00000 -0.00293 0.00223
Se16 0.00372 -0.00291 -0.00027
Se17 0.00015 -0.00025 -0.00031
Se18 0.00070 -0.00202 0.00045
Se19 0.00100 -0.00224 0.00045
Se20 -0.00182 -0.00340 0.00229
Se21 0.00104 -0.00193 0.00010
Se22 -0.00015 -0.00021 0.00002
Se23 -0.00083 -0.00252 -0.00184
Se24 0.00103 -0.00174 -0.00181
Se25 -0.10703 0.04555 -0.00119
Se26 -0.00309 0.00073 0.00059
Se27 0.00007 -0.00012 0.00134
Se28 0.00059 0.00003 -0.00017
Se29 0.00409 -0.00017 0.00006
Se30 0.00084 -0.00011 0.00020
Se31 0.01019 0.00200 0.00030
Se32 0.00123 0.00056 -0.00136
Se33 0.00079 -0.00259 -0.00203
Se34 -0.00034 -0.00006 0.00022
Se35 0.00048 -0.00114 -0.00067
Se36 0.00052 -0.00173 0.00050
Y1 0.02479 0.00589 0.01360
Y2 0.00080 -0.00057 -0.00062
Y3 0.00033 -0.00035 -0.00013
Y4 0.02216 0.00605 -0.01213
La1 -0.00117 0.00400 0.00451
La2 -0.00071 -0.00260 0.00044
La3 -0.00005 0.00076 -0.00182
La4 -0.00059 0.00460 -0.00294

Se25 moved by -0.01500 0.00002 0.00000; energy -294489.616896
Li1 -0.00029 0.00042 0.00054
Li2 0.00263 0.00275 -0.00005
Li3 0.00002 -0.00004 -0.00001
Li4 -0.00026 0.00041 -0.00063
Cl1 0.00007 -0.00060 -0.00001
Cl2 -0.00029 0.00016 0.00001
Cl3 0.00020 0.00101 0.00094
Cl4 0.00015 0.00098 -0.00088
Ge1 -0.00134 0.00159 -0.00223
Ge2 -0.00143 0.00098 -0.00020
Ge3 -0.00049 -0.00050 0.00151
Ge4 -0.00020 0.00028 -0.00065
Ge5 0.00441 -0.00233 0.00039
Ge6 0.00193 0.00216 -0.00101
Ge7 0.00018 0.00209 0.00231
Ge8 -0.03383 0.03803 -0.00026
Ge9 -0.00014 -0.00206 -0.00098
Ge10 -0.00082 -0.00262 0.00015
Ge11 0.00110 0.00235 0.00085
Ge12 0.00013 -0.00008 -0.00004
Se1 0.00006 0.00092 0.00168
Se2 -0.00068 -0.00023 0.00022
Se3 -0.00066 -0.00022 -0.00039
Se4 -0.00153 0.00003 0.00042
Se5 0.00047 -0.00059 -0.00063
Se6 -0.00031 -0.00273 -0.00014
Se7 0.00106 -0.00039 -0.00004
Se8 0.00290 -0.00099 0.00098
Se9 0.00076 -0.00055 0.00084
Se10 -0.01200 0.01388 -0.00038
Se11 -0.00021 -0.00189 0.00098
Se12 -0.00069 -0.00190 -0.00075
Se13 -0.00071 0.00006 -0.00006
Se14 -0.00141 -0.00114 -0.00112
Se15 -0.00055 0.00270 -0.00261
Se16 -0.00291 0.00279 -0.00009
Se17 0.00019 0.00004 -0.00031
Se18 -0.00040 0.00183 0.00015
Se19 -0.00069 0.00338 -0.00364
Se20 0.00108 0.00106 -0.00230
Se21 0.00098 -0.00179 -0.00011
Se22 -0.00037 -0.00018 0.00000
Se23 0.00166 0.00182 0.00281
Se24 -0.00054 0.00326 0.00186
Se25 0.10728 -0.04373 0.00210
Se26 0.00172 -0.00104 -0.00149
Se27 -0.00024 -0.00021 -0.00022
Se28 0.00060 -0.00005 -0.00006
Se29 -0.00361 -0.00030 -0.00002
Se30 -0.00032 -0.00034 -0.00023
Se31 -0.00957 -0.00344 0.00008
Se32 -0.00052 -0.00196 0.00099
Se33 0.00007 0.00247 0.00241
Se34 -0.00019 -0.00020 0.00014
Se35 -0.00020 0.00111 -0.00053
Se36 -0.00025 0.00173 0.00071
Y1 -0.02737 -0.00614 -0.01350
Y2 -0.00114 -0.00008 0.00062
Y3 -0.00180 0.00023 -0.00104
Y4 -0.02554 -0.00395 0.01314
La1 0.00162 -0.00337 -0.00124
La2 -0.00062 -0.00148 -0.00044
La3 0.00049 -0.00014 -0.00142
La4 0.00234 -0.00327 0.00289

Se25 moved by 0.00724 0.01314 0.00000; energy -294489.616946
Li1 -0.00032 0.00044 0.00054
Li2 0.00272 0.00268 0.00003
Li3 -0.00003 0.00005 -0.00002
Li4 -0.00039 0.00038 -0.00050
Cl1 0.00003 -0.00051 -0.00002
Cl2 -0.00004 0.00025 -0.00001
Cl3 0.00009 0.00107 0.00088
Cl4 0.00010 0.00110 -0.00097
Ge1 -0.00129 0.00231 -0.00110
Ge2 -0.00133 0.00086 -0.00026
Ge3 0.00043 0.00176 0.00152
Ge4 -0.00023 0.00087 -0.00064
Ge5 -0.00407 0.00338 0.00008
Ge6 0.00105 0.00226 -0.00090
Ge7 0.00003 0.00277 0.00107
Ge8 -0.02737 0.07567 0.00009
Ge9 0.00076 0.00009 -0.00108
Ge10 -0.00063 -0.00218 0.00021
Ge11 0.00102 0.00219 0.00078
Ge12 -0.00063 -0.00007 -0.00008
Se1 -0.00011 0.00067 0.00151
Se2 -0.00063 -0.00011 0.00014
Se3 0.00082 -0.00109 -0.00033
Se4 0.00015 -0.00065 0.00020
Se5 0.00047 -0.00052 -0.00052
Se6 -0.00053 -0.00295 0.00006
Se7 0.00072 -0.00040 -0.00014
Se8 0.00050 -0.00070 -0.00073
Se9 0.00043 -0.00031 0.00017
Se10 0.00563 -0.00650 -0.00061
Se11 -0.00009 -0.00179 0.00103
Se12 -0.00002 -0.00179 -0.00093
Se13 -0.00070 0.00006 -0.00009
Se14 -0.00040 -0.00020 0.00008
Se15 -0.00003 -0.00136 0.00090
Se16 -0.00178 0.00042 -0.00021
Se17 0.00017 -0.00015 -0.00028
Se18 -0.00108 0.00099 -0.00039
Se19 -0.00154 0.00335 -0.00500
Se20 -0.00397 0.00122 -0.00243
Se21 0.00097 -0.00187 0.00001
Se22 -0.00030 -0.00016 -0.00001
Se23 -0.00295 0.00184 0.00277
Se24 -0.00131 0.00302 0.00315
Se25 -0.01407 -0.10538 0.00027
Se26 -0.00109 -0.00066 0.00074
Se27 -0.00023 -0.00039 0.00059
Se28 0.00062 -0.00009 -0.00014
Se29 0.00334 0.00015 0.00008
Se30 0.00037 -0.00020 -0.00011
Se31 0.01093 0.00020 0.00036
Se32 0.00055 -0.00100 -0.00010
Se33 0.00070 -0.00127 -0.00080
Se34 -0.00034 -0.00002 0.00022
Se35 0.00079 0.00000 -0.00057
Se36 -0.00091 0.00105 0.00125
Y1 0.01831 0.00928 0.01512
Y2 0.00031 -0.00043 -0.00013
Y3 -0.00019 -0.00025 -0.00067
Y4 0.01626 0.01020 -0.01423
La1 0.00026 0.00186 0.00267
La2 -0.00091 -0.00200 0.00024
La3 0.00014 0.00036 -0.00163
La4 0.00082 0.00224 -0.00116

Se25 moved by -0.00724 -0.01314 0.00000; energy -294489.616959
Li1 -0.00028 0.00045 0.00053
Li2 0.00264 0.00279 -0.00005
Li3 -0.00005 -0.00003 0.00002
Li4 -0.00022 0.00051 -0.00058
Cl1 -0.00004 -0.00055 0.00003
Cl2 -0.00021 0.00024 0.00001
Cl3 0.00016 0.00109 0.00101
Cl4 0.00015 0.00105 -0.00092
Ge1 -0.00138 -0.00130 0.00152
Ge2 -0.00137 0.00016 -0.00017
Ge3 -0.00130 0.00007 -0.00023
Ge4 -0.00064 0.00092 -0.00065
Ge5 0.00250 -0.00345 0.00043
Ge6 0.00095 0.00225 -0.00065
Ge7 0.00005 -0.00105 -0.00150
Ge8 0.02922 -0.07526 0.00036
Ge9 -0.00093 -0.00145 0.00084
Ge10 0.00047 0.00081 0.00001
Ge11 0.00100 0.00232 0.00076
Ge12 -0.00090 0.00009 -0.00043
Se1 0.00044 0.00045 0.00164
Se2 -0.00045 0.00016 -0.00014
Se3 0.00006 -0.00004 0.00034
Se4 -0.00067 0.00027 -0.00022
Se5 0.00039 -0.00017 -0.00044
Se6 0.00018 -0.00316 -0.00007
Se7 0.00080 -0.00023 -0.00011
Se8 0.00100 0.00007 0.00104
Se9 0.00075 0.00029 0.00006
Se10 -0.00574 0.00615 -0.00051
Se11 -0.00009 -0.00180 0.00102
Se12 -0.00015 -0.00181 -0.00112
Se13 -0.00060 0.00008 -0.00008
Se14 -0.00089 0.00035 0.00011
Se15 -0.00051 0.00108 -0.00125
Se16 0.00270 -0.00062 -0.00016
Se17 0.00016 -0.00007 -0.00034
Se18 0.00138 -0.00118 0.00099
Se19 0.00183 -0.00219 0.00180
Se20 0.00332 -0.00360 0.00250
Se21 0.00104 -0.00185 -0.00002
Se22 -0.00022 -0.00023 0.00003
Se23 0.00386 -0.00259 -0.00187
Se24 0.00178 -0.00150 -0.00309
Se25 0.01150 0.10612 0.00056
Se26 -0.00031 0.00035 -0.00161
Se27 0.00007 0.00006 0.00053
Se28 0.00057 0.00006 -0.00008
Se29 -0.00288 -0.00062 -0.00005
Se30 0.00015 -0.00025 0.00008
Se31 -0.01042 -0.00161 0.00002
Se32 0.00016 -0.00036 -0.00029
Se33 0.00017 0.00110 0.00115
Se34 -0.00020 -0.00024 0.00014
Se35 -0.00051 -0.00003 -0.00063
Se36 0.00118 -0.00104 -0.00005
Y1 -0.01998 -0.00916 -0.01430
Y2 -0.00063 -0.00021 0.00012
Y3 -0.00126 0.00014 -0.00051
Y4 -0.01883 -0.00779 0.01457
La1 0.00019 -0.00125 0.00058
La2 -0.00042 -0.00208 -0.00024
La3 0.00029 0.00026 -0.00160
La4 0.00093 -0.00094 0.00115

Se25 moved by 0.00000 0.00000 0.01500; energy -294489.617247
Li1 -0.00027 0.00046 0.00034
Li2 0.00263 0.00278 -0.00015
Li3 -0.00003 0.00001 -0.00023
Li4 -0.00034 0.00042 -0.00061
Cl1 0.00002 -0.00050 0.00018
Cl2 -0.00023 0.00017 0.00010
Cl3 0.00013 0.00092 0.00090
Cl4 0.00015 0.00089 -0.00062
Ge1 0.00006 -0.00137 -0.00220
Ge2 -0.00124 0.00050 -0.00120
Ge3 0.00180 0.00199 0.00246
Ge4 -0.00050 0.00094 -0.00145
Ge5 -0.00072 -0.00007 0.00041
Ge6 -0.00010 0.00242 -0.00074
Ge7 -0.00163 0.00292 -0.00254
Ge8 0.00011 0.00099 0.01256
Ge9 -0.00223 -0.00181 0.00157
Ge10 0.00000 -0.00071 -0.00095
Ge11 0.00104 0.00224 0.00009
Ge12 0.00042 -0.00019 -0.00016
Se1 0.00048 0.00043 0.00191
Se2 -0.00064 0.00018 0.00062
Se3 -0.00005 -0.00075 -0.00063
Se4 0.00030 0.00004 -0.00059
Se5 0.00053 -0.00044 0.00005
Se6 -0.00045 -0.00306 0.00036
Se7 0.00112 -0.00022 0.00213
Se8 0.00064 -0.00002 0.01057
Se9 -0.00002 0.00009 0.00033
Se10 -0.00030 -0.00003 -0.00343
Se11 0.00004 -0.00183 0.00125
Se12 0.00012 -0.00165 -0.00097
Se13 -0.00065 0.00005 0.00058
Se14 0.00006 0.00079 0.00075
Se15 -0.00013 -0.00280 0.00183
Se16 0.00041 -0.00011 -0.00190
Se17 0.00019 -0.00023 -0.00012
Se18 -0.00065 0.00041 -0.00018
Se19 -0.00020 -0.00227 -0.00227
Se20 0.00233 -0.00639 0.00066
Se21 0.00124 -0.00190 0.00044
Se22 -0.00045 -0.00023 0.00050
Se23 -0.00205 0.00455 0.00112
Se24 0.00068 0.00303 -0.00071
Se25 -0.00130 0.00041 -0.05993
Se26 -0.00174 -0.00093 0.01043
Se27 0.00055 -0.00058 0.00088
Se28 0.00049 0.00031 0.00022
Se29 0.00022 -0.00023 -0.00027
Se30 0.00000 -0.00036 0.00003
Se31 0.00031 -0.00065 -0.00096
Se32 -0.00042 -0.00148 0.00053
Se33 0.00016 0.00259 0.00214
Se34 -0.00023 -0.00006 0.00121
Se35 0.00015 -0.00003 -0.00048
Se36 0.00081 -0.00029 0.00015
Y1 0.01670 0.00735 0.01605
Y2 -0.00143 -0.00050 -0.00199
Y3 0.00062 0.00010 -0.00343
Y4 -0.01802 -0.00620 0.01592
La1 0.00151 -0.00029 0.00231
La2 0.00031 -0.00140 -0.00130
La3 0.00017 0.00044 -0.00242
La4 -0.00045 0.00115 0.00084

Se25 moved by 0.00000 0.00000 -0.01500; energy -294489.617235
Li1 -0.00033 0.00042 0.00073
Li2 0.00273 0.00269 0.00014
Li3 -0.00005 0.00001 0.00023
Li4 -0.00026 0.00047 -0.00047
Cl1 -0.00003 -0.00056 -0.00017
Cl2 -0.00001 0.00032 -0.00010
Cl3 0.00013 0.00124 0.00099
Cl4 0.00010 0.00126 -0.00126
Ge1 -0.00276 0.00241 0.00261
Ge2 -0.00146 0.00054 0.00077
Ge3 -0.00271 -0.00024 -0.00122
Ge4 -0.00039 0.00084 0.00016
Ge5 -0.00082 0.00014 0.00010
Ge6 0.00213 0.00209 -0.00082
Ge7 0.00168 -0.00116 0.00212
Ge8 -0.00042 0.00138 -0.01213
Ge9 0.00201 0.00039 -0.00176
Ge10 -0.00022 -0.00074 0.00117
Ge11 0.00099 0.00227 0.00145
Ge12 -0.00192 0.00021 -0.00034
Se1 -0.00013 0.00069 0.00123
Se2 -0.00044 -0.00013 -0.00062
Se3 0.00091 -0.00041 0.00062
Se4 -0.00083 -0.00044 0.00058
Se5 0.00034 -0.00025 -0.00102
Se6 0.00011 -0.00304 -0.00035
Se7 0.00040 -0.00041 -0.00239
Se8 0.00088 -0.00063 -0.01062
Se9 0.00121 -0.00013 -0.00009
Se10 0.00012 -0.00025 0.00231
Se11 -0.00022 -0.00176 0.00080
Se12 -0.00030 -0.00195 -0.00108
Se13 -0.00065 0.00009 -0.00075
Se14 -0.00136 -0.00066 -0.00058
Se15 -0.00041 0.00256 -0.00220
Se16 0.00042 0.00001 0.00153
Se17 0.00014 0.00002 -0.00049
Se18 0.00098 -0.00061 0.00081
Se19 0.00058 0.00337 -0.00082
Se20 -0.00302 0.00399 -0.00065
Se21 0.00077 -0.00182 -0.00044
Se22 -0.00008 -0.00017 -0.00049
Se23 0.00293 -0.00531 -0.00018
Se24 -0.00012 -0.00155 0.00067
Se25 0.00207 -0.00108 0.06072
Se26 0.00033 0.00061 -0.01095
Se27 -0.00070 0.00024 0.00023
Se28 0.00070 -0.00035 -0.00045
Se29 0.00031 -0.00023 0.00031
Se30 0.00051 -0.00010 -0.00007
Se31 0.00050 -0.00072 0.00135
Se32 0.00112 0.00010 -0.00091
Se33 0.00071 -0.00271 -0.00176
Se34 -0.00030 -0.00019 -0.00084
Se35 0.00016 0.00001 -0.00071
Se36 -0.00051 0.00028 0.00104
Y1 -0.01905 -0.00756 -0.01530
Y2 0.00113 -0.00015 0.00199
Y3 -0.00203 -0.00022 0.00224
Y4 0.01475 0.00830 -0.01545
La1 -0.00109 0.00092 0.00090
La2 -0.00167 -0.00269 0.00129
La3 0.00027 0.00018 -0.00081
La4 0.00217 0.00018 -0.00082

Se29 moved by 0.01500 -0.00002 0.00000; energy -294489.617115
Li1 -0.00031 0.00047 0.00055
Li2 0.00262 0.00277 0.00000
Li3 0.00037 0.00008 -0.00008
Li4 -0.00039 0.00049 -0.00041
Cl1 0.00005 -0.00058 -0.00005
Cl2 -0.00022 0.00018 -0.00001
Cl3 0.00009 0.00092 0.00082
Cl4 0.00009 0.00091 -0.00083
Ge1 -0.00250 0.00065 -0.00011
Ge2 -0.00150 0.00063 -0.00016
Ge3 0.00011 -0.00043 0.00045
Ge4 -0.00048 0.00051 -0.00063
Ge5 0.03028 0.03929 0.00151
Ge6 0.00075 0.00339 0.00156
Ge7 -0.00131 0.00119 0.00009
Ge8 -0.00379 0.00152 0.00016
Ge9 0.00041 -0.00201 0.00000
Ge10 0.00047 -0.00202 0.00014
Ge11 0.00091 0.00276 0.00084
Ge12 -0.00088 0.00107 -0.00264
Se1 0.00021 0.00075 0.00152
Se2 -0.00051 -0.00004 0.00005
Se3 -0.00166 0.00210 0.00303
Se4 -0.00244 0.00274 -0.00325
Se5 0.00045 -0.00036 -0.00055
Se6 -0.00018 -0.00290 0.00001
Se7 0.00095 -0.00035 -0.00009
Se8 0.00130 -0.00041 -0.00012
Se9 0.00151 -0.00280 0.00215
Se10 0.00365 -0.00215 -0.00039
Se11 -0.00024 -0.00187 0.00087
Se12 -0.00281 -0.00239 -0.00209
Se13 -0.00058 0.00010 -0.00009
Se14 -0.00057 0.00013 -0.00064
Se15 -0.00047 0.00072 -0.00036
Se16 0.00049 0.00082 -0.00019
Se17 0.00008 -0.00007 -0.00030
Se18 0.00016 0.00203 0.00120
Se19 0.00067 0.00245 -0.00091
Se20 0.00121 -0.00152 0.00026
Se21 0.00105 -0.00228 -0.00025
Se22 -0.00010 -0.00054 0.00022
Se23 0.00158 -0.00050 0.00019
Se24 0.00074 0.00263 -0.00068
Se25 0.00316 0.00127 0.00037
Se26 -0.00011 -0.00035 -0.00016
Se27 0.00043 -0.00270 -0.00196
Se28 0.00066 0.00005 -0.00013
Se29 -0.07724 -0.04267 0.00350
Se30 -0.00245 -0.00061 0.00071
Se31 0.00392 0.01075 0.00046
Se32 0.00039 -0.00061 0.00054
Se33 0.00024 0.00070 0.00037
Se34 -0.00028 0.00003 0.00018
Se35 0.00360 0.00397 -0.00039
Se36 0.00015 0.00212 -0.00050
Y1 -0.00071 -0.00321 0.00414
Y2 -0.00038 -0.00073 0.00024
Y3 -0.00092 -0.00047 -0.00080
Y4 -0.00128 -0.00197 -0.00357
La1 0.01755 -0.00564 0.01144
La2 -0.00086 -0.00139 -0.00031
La3 0.00106 0.00006 -0.00093
La4 0.02379 -0.00667 -0.01398

Se29 moved by -0.01500 0.00002 0.00000; energy -294489.617101
Li1 -0.00029 0.00042 0.00052
Li2 0.00274 0.00270 -0.00002
Li3 -0.00045 -0.00007 0.00008
Li4 -0.00022 0.00040 -0.00066
Cl1 -0.00006 -0.00048 0.00005
Cl2 -0.00002 0.00031 0.00001
Cl3 0.00017 0.00123 0.00107
Cl4 0.00016 0.00125 -0.00106
Ge1 -0.00019 0.00038 0.00054
Ge2 -0.00119 0.00040 -0.00027
Ge3 -0.00099 0.00221 0.00084
Ge4 -0.00040 0.00128 -0.00065
Ge5 -0.03162 -0.03805 -0.00097
Ge6 0.00130 0.00112 -0.00312
Ge7 0.00138 0.00055 -0.00053
Ge8 0.00384 0.00023 0.00028
Ge9 -0.00060 0.00062 -0.00022
Ge10 -0.00061 0.00055 0.00008
Ge11 0.00113 0.00176 0.00071
Ge12 -0.00061 -0.00105 0.00214
Se1 0.00013 0.00036 0.00162
Se2 -0.00057 0.00008 -0.00005
Se3 0.00247 -0.00327 -0.00306
Se4 0.00185 -0.00316 0.00326
Se5 0.00041 -0.00033 -0.00041
Se6 -0.00017 -0.00320 -0.00001
Se7 0.00057 -0.00028 -0.00016
Se8 0.00022 -0.00023 0.00037
Se9 -0.00033 0.00280 -0.00194
Se10 -0.00382 0.00182 -0.00073
Se11 0.00006 -0.00173 0.00118
Se12 0.00262 -0.00121 0.00011
Se13 -0.00072 0.00003 -0.00008
Se14 -0.00073 0.00001 0.00080
Se15 -0.00008 -0.00098 -0.00001
Se16 0.00038 -0.00095 -0.00018
Se17 0.00025 -0.00015 -0.00031
Se18 0.00017 -0.00225 -0.00058
Se19 -0.00035 -0.00137 -0.00224
Se20 -0.00190 -0.00082 -0.00026
Se21 0.00096 -0.00144 0.00026
Se22 -0.00043 0.00015 -0.00021
Se23 -0.00072 -0.00019 0.00077
Se24 -0.00024 -0.00117 0.00069
Se25 -0.00455 -0.00157 0.00045
Se26 -0.00127 0.00004 -0.00066
Se27 -0.00059 0.00240 0.00311
Se28 0.00053 -0.00008 -0.00010
Se29 0.07896 0.04030 -0.00370
Se30 0.00298 0.00015 -0.00080
Se31 -0.00299 -0.01190 -0.00007
Se32 0.00031 -0.00077 -0.00092
Se33 0.00062 -0.00085 0.00000
Se34 -0.00026 -0.00028 0.00018
Se35 -0.00333 -0.00398 -0.00081
Se36 0.00014 -0.00215 0.00169
Y1 -0.00071 0.00308 -0.00293
Y2 0.00006 0.00008 -0.00024
Y3 -0.00051 0.00035 -0.00038
Y4 -0.00108 0.00415 0.00354
La1 -0.01776 0.00656 -0.00893
La2 -0.00048 -0.00270 0.00031
La3 -0.00065 0.00057 -0.00230
La4 -0.02291 0.00835 0.01490

Se29 moved by 0.00724 0.01314 0.00000; energy -294489.616262
Li1 -0.00029 0.00043 0.00054
Li2 0.00263 0.00267 -0.00012
Li3 0.00009 -0.00001 -0.00011
Li4 -0.00026 0.00038 -0.00060
Cl1 -0.00003 -0.00058 0.00004
Cl2 -0.00026 0.00023 -0.00001
Cl3 0.00013 0.00110 0.00101
Cl4 0.00015 0.00095 -0.00084
Ge1 -0.00197 0.00052 -0.00004
Ge2 -0.00148 0.00055 -0.00012
Ge3 -0.00075 -0.00027 -0.00030
Ge4 -0.00048 0.00054 -0.00064
Ge5 0.06372 0.14012 0.00302
Ge6 0.00012 0.00642 0.00296
Ge7 -0.00082 0.00091 -0.00010
Ge8 -0.00113 0.00227 0.00020
Ge9 -0.00053 -0.00161 0.00091
Ge10 0.00085 -0.00361 0.00004
Ge11 0.00074 0.00339 0.00084
Ge12 -0.00154 0.00390 -0.00404
Se1 0.00042 0.00073 0.00165
Se2 -0.00055 0.00000 -0.00001
Se3 0.00076 0.00694 0.00811
Se4 0.00023 0.00836 -0.00838
Se5 0.00046 -0.00034 -0.00051
Se6 0.00006 -0.00288 -0.00014
Se7 0.00094 -0.00034 -0.00010
Se8 0.00108 -0.00039 -0.00008
Se9 0.00129 -0.00224 0.00188
Se10 -0.00012 -0.00138 -0.00046
Se11 -0.00023 -0.00207 0.00104
Se12 -0.00202 -0.00398 -0.00078
Se13 -0.00052 0.00006 -0.00013
Se14 -0.00012 -0.00009 -0.00052
Se15 0.00009 0.00085 0.00014
Se16 0.00026 0.00083 -0.00014
Se17 0.00011 0.00001 -0.00029
Se18 0.00039 0.00077 0.00102
Se19 0.00090 0.00366 -0.00020
Se20 0.00025 -0.00135 0.00035
Se21 0.00106 -0.00298 -0.00023
Se22 0.00009 -0.00108 0.00027
Se23 0.00079 -0.00040 0.00016
Se24 0.00108 0.00383 -0.00152
Se25 0.00124 0.00089 0.00039
Se26 -0.00031 -0.00028 -0.00017
Se27 0.00046 -0.00219 -0.00167
Se28 0.00067 0.00001 -0.00022
Se29 -0.07641 -0.17801 -0.00142
Se30 -0.00139 -0.00202 -0.00041
Se31 0.00183 0.00518 0.00047
Se32 0.00085 -0.00083 0.00048
Se33 0.00081 0.00084 -0.00014
Se34 -0.00025 0.00003 0.00017
Se35 0.00713 0.00345 -0.00053
Se36 0.00036 0.00070 -0.00008
Y1 -0.00126 -0.00241 0.00252
Y2 -0.00038 -0.00063 0.00026
Y3 -0.00096 -0.00038 -0.00080
Y4 -0.00175 -0.00131 -0.00206
La1 0.00104 0.00707 -0.00293
La2 -0.00073 -0.00178 -0.00034
La3 0.00042 0.00029 -0.00103
La4 0.00302 0.00653 0.00375

Se29 moved by -0.00724 -0.01314 0.00000; energy -294489.616319
Li1 -0.00031 0.00046 0.00052
Li2 0.00273 0.00279 0.00010
Li3 -0.00017 0.00003 0.00010
Li4 -0.00035 0.00051 -0.00047
Cl1 0.00001 -0.00048 -0.00003
Cl2 0.00001 0.00026 0.00001
Cl3 0.00013 0.00106 0.00087
Cl4 0.00011 0.00120 -0.00105
Ge1 -0.00073 0.00051 0.00046
Ge2 -0.00122 0.00047 -0.00030
Ge3 -0.00012 0.00203 0.00158
Ge4 -0.00040 0.00124 -0.00065
Ge5 -0.06064 -0.13043 -0.00224
Ge6 0.00190 -0.00181 -0.00447
Ge7 0.00087 0.00084 -0.00034
Ge8 0.00114 -0.00053 0.00024
Ge9 0.00035 0.00019 -0.00114
Ge10 -0.00107 0.00214 0.00019
Ge11 0.00128 0.00116 0.00071
Ge12 0.00002 -0.00379 0.00347
Se1 -0.00008 0.00039 0.00149
Se2 -0.00053 0.00004 0.00001
Se3 0.00009 -0.00783 -0.00783
Se4 -0.00078 -0.00847 0.00808
Se5 0.00041 -0.00036 -0.00045
Se6 -0.00040 -0.00322 0.00014
Se7 0.00058 -0.00030 -0.00015
Se8 0.00044 -0.00024 0.00034
Se9 -0.00009 0.00218 -0.00164
Se10 0.00002 0.00102 -0.00066
Se11 0.00005 -0.00154 0.00101
Se12 0.00182 0.00037 -0.00118
Se13 -0.00078 0.00007 -0.00004
Se14 -0.00117 0.00022 0.00068
Se15 -0.00064 -0.00110 -0.00050
Se16 0.00061 -0.00095 -0.00023
Se17 0.00022 -0.00022 -0.00032
Se18 -0.00006 -0.00094 -0.00039
Se19 -0.00058 -0.00262 -0.00297
Se20 -0.00092 -0.00099 -0.00035
Se21 0.00095 -0.00076 0.00023
Se22 -0.00061 0.00067 -0.00025
Se23 0.00009 -0.00030 0.00081
Se24 -0.00058 -0.00241 0.00156
Se25 -0.00259 -0.00119 0.00043
Se26 -0.00107 -0.00003 -0.00065
Se27 -0.00060 0.00183 0.00277
Se28 0.00053 -0.00004 -0.00001
Se29 0.07226 0.16742 0.00119
Se30 0.00190 0.00153 0.00030
Se31 -0.00093 -0.00634 -0.00008
Se32 -0.00013 -0.00056 -0.00086
Se33 0.00004 -0.00098 0.00051
Se34 -0.00028 -0.00028 0.00020
Se35 -0.00698 -0.00344 -0.00067
Se36 -0.00007 -0.00067 0.00127
Y1 -0.00020 0.00225 -0.00130
Y2 0.00006 -0.00002 -0.00025
Y3 -0.00049 0.00025 -0.00039
Y4 -0.00064 0.00347 0.00202
La1 -0.00058 -0.00652 0.00620
La2 -0.00060 -0.00230 0.00034
La3 0.00000 0.00034 -0.00219
La4 -0.00123 -0.00527 -0.00382

Se29 moved by 0.00000 0.00000 0.01500; energy -294489.617213
Li1 -0.00028 0.00044 0.00030
Li2 0.00301 0.00228 -0.00063
Li3 -0.00070 -0.00023 -0.00081
Li4 -0.00033 0.00044 -0.00060
Cl1 -0.00013 -0.00048 0.00020
Cl2 -0.00010 0.00021 0.00017
Cl3 0.00017 0.00122 0.00099
Cl4 0.00011 0.00093 -0.00059
Ge1 -0.00261 0.00016 -0.00005
Ge2 -0.00124 0.00049 -0.00089
Ge3 0.00112 -0.00017 0.00165
Ge4 -0.00057 0.00106 -0.00142
Ge5 0.00041 0.00236 0.01554
Ge6 0.00302 0.00469 -0.00295
Ge7 0.00137 0.00098 -0.00061
Ge8 -0.00001 0.00080 0.00143
Ge9 -0.00156 0.00038 0.00081
Ge10 -0.00024 -0.00075 -0.00084
Ge11 0.00097 0.00235 -0.00052
Ge12 -0.00243 -0.00180 -0.00278
Se1 0.00040 0.00045 0.00207
Se2 -0.00035 0.00012 0.00053
Se3 0.00138 0.00760 0.00211
Se4 -0.00132 -0.00900 0.00222
Se5 0.00020 -0.00039 0.00000
Se6 -0.00039 -0.00295 0.00054
Se7 0.00086 -0.00023 0.00019
Se8 0.00096 -0.00045 0.00020
Se9 0.00146 -0.00214 0.00141
Se10 -0.00003 -0.00010 -0.00267
Se11 0.00033 -0.00206 0.00311
Se12 -0.00098 -0.00204 0.00950
Se13 -0.00067 0.00004 0.00035
Se14 -0.00132 -0.00049 0.00030
Se15 -0.00084 -0.00020 -0.00075
Se16 0.00041 -0.00011 -0.00001
Se17 0.00017 -0.00042 0.00019
Se18 0.00028 0.00195 0.00098
Se19 -0.00027 0.00073 -0.00232
Se20 -0.00210 -0.00075 -0.00074
Se21 0.00093 -0.00212 0.00052
Se22 -0.00014 0.00007 0.00071
Se23 0.00178 -0.00059 -0.00032
Se24 0.00067 0.00047 -0.00074
Se25 -0.00066 -0.00011 0.00012
Se26 -0.00091 0.00007 -0.00036
Se27 -0.00067 0.00149 0.00208
Se28 0.00038 0.00048 0.00051
Se29 0.00481 -0.00365 -0.06406
Se30 -0.00050 0.00060 0.00864
Se31 0.00045 -0.00059 -0.00327
Se32 0.00099 -0.00022 0.00013
Se33 0.00099 0.00010 -0.00032
Se34 -0.00027 -0.00018 0.00046
Se35 0.00013 -0.00020 -0.00234
Se36 0.00003 -0.00173 0.00144
Y1 0.00041 0.00055 0.00191
Y2 -0.00011 -0.00019 -0.00094
Y3 -0.00077 -0.00020 -0.00162
Y4 -0.00211 0.00055 0.00111
La1 0.01127 -0.00711 0.01731
La2 -0.00094 -0.00190 -0.00109
La3 0.00129 0.00016 -0.00410
La4 -0.01520 0.00933 0.01861

Se29 moved by 0.00000 0.00000 -0.01500; energy -294489.617212
Li1 -0.00032 0.00045 0.00077
Li2 0.00235 0.00320 0.00061
Li3 0.00063 0.00025 0.00080
Li4 -0.00028 0.00045 -0.00047
Cl1 0.00012 -0.00058 -0.00020
Cl2 -0.00014 0.00028 -0.00017
Cl3 0.00009 0.00094 0.00090
Cl4 0.00014 0.00122 -0.00130
Ge1 -0.00008 0.00085 0.00049
Ge2 -0.00145 0.00053 0.00047
Ge3 -0.00201 0.00196 -0.00037
Ge4 -0.00032 0.00074 0.00014
Ge5 -0.00232 -0.00307 -0.01508
Ge6 -0.00099 -0.00020 0.00136
Ge7 -0.00131 0.00075 0.00016
Ge8 0.00007 0.00090 -0.00099
Ge9 0.00136 -0.00176 -0.00103
Ge10 0.00005 -0.00056 0.00105
Ge11 0.00105 0.00214 0.00206
Ge12 0.00091 0.00180 0.00230
Se1 -0.00006 0.00066 0.00108
Se2 -0.00072 -0.00008 -0.00053
Se3 -0.00053 -0.00868 -0.00211
Se4 0.00078 0.00868 -0.00222
Se5 0.00066 -0.00030 -0.00096
Se6 0.00004 -0.00316 -0.00054
Se7 0.00066 -0.00040 -0.00044
Se8 0.00055 -0.00018 0.00005
Se9 -0.00026 0.00212 -0.00119
Se10 -0.00010 -0.00022 0.00155
Se11 -0.00050 -0.00152 -0.00106
Se12 0.00082 -0.00157 -0.01185
Se13 -0.00063 0.00009 -0.00052
Se14 0.00002 0.00063 -0.00012
Se15 0.00030 -0.00006 0.00039
Se16 0.00047 -0.00005 -0.00036
Se17 0.00016 0.00020 -0.00080
Se18 0.00006 -0.00217 -0.00037
Se19 0.00061 0.00040 -0.00083
Se20 0.00137 -0.00158 0.00074
Se21 0.00108 -0.00160 -0.00050
Se22 -0.00038 -0.00046 -0.00071
Se23 -0.00093 -0.00010 0.00129
Se24 -0.00014 0.00105 0.00074
Se25 -0.00074 -0.00022 0.00070
Se26 -0.00048 -0.00038 -0.00046
Se27 0.00052 -0.00182 -0.00096
Se28 0.00081 -0.00050 -0.00074
Se29 -0.00230 0.00332 0.06424
Se30 0.00100 -0.00105 -0.00845
Se31 0.00025 -0.00086 0.00365
Se32 -0.00028 -0.00116 -0.00052
Se33 -0.00012 -0.00025 0.00068
Se34 -0.00027 -0.00008 -0.00010
Se35 0.00008 0.00016 0.00115
Se36 0.00026 0.00171 -0.00024
Y1 -0.00186 -0.00066 -0.00076
Y2 -0.00020 -0.00045 0.00093
Y3 -0.00067 0.00008 0.00044
Y4 -0.00026 0.00166 -0.00109
La1 -0.01154 0.00799 -0.01453
La2 -0.00040 -0.00218 0.00109
La3 -0.00084 0.00046 0.00086
La4 0.01616 -0.00775 -0.01817

Se31 moved by 0.01500 -0.00002 0.00000; energy -294489.616388
Li1 -0.00030 0.00043 0.00054
Li2 0.00281 0.00260 -0.00010
Li3 -0.00020 -0.00010 -0.00007
Li4 -0.00027 0.00051 -0.00049
Cl1 0.00001 -0.00052 -0.00007
Cl2 -0.00018 0.00021 0.00001
Cl3 0.00012 0.00112 0.00092
Cl4 0.00015 0.00108 -0.00092
Ge1 -0.00239 -0.00016 0.00169
Ge2 -0.00165 0.00075 -0.00021
Ge3 -0.00081 0.00002 0.00076
Ge4 -0.00036 0.00066 -0.00066
Ge5 0.13107 0.00345 0.00132
Ge6 0.00443 0.00048 -0.00450
Ge7 -0.00142 0.00054 -0.00173
Ge8 -0.00135 0.00266 0.00016
Ge9 -0.00045 -0.00158 -0.00023
Ge10 0.00108 -0.00202 0.00016
Ge11 0.00153 0.00172 0.00081
Ge12 0.00253 -0.00188 0.00379
Se1 0.00021 0.00065 0.00169
Se2 -0.00027 0.00021 0.00020
Se3 0.00799 -0.00159 -0.00695
Se4 0.00703 -0.00084 0.00678
Se5 0.00088 -0.00001 -0.00082
Se6 -0.00007 -0.00293 -0.00010
Se7 0.00091 -0.00040 -0.00011
Se8 0.00166 -0.00040 -0.00057
Se9 0.00225 0.00015 -0.00033
Se10 0.00058 -0.00075 -0.00058
Se11 -0.00015 -0.00181 0.00102
Se12 -0.00033 -0.00125 -0.00040
Se13 -0.00098 0.00000 -0.00004
Se14 -0.00356 -0.00097 -0.00066
Se15 -0.00169 0.00083 -0.00207
Se16 -0.00155 -0.00126 -0.00021
Se17 0.00016 0.00008 -0.00033
Se18 0.00033 0.00032 0.00063
Se19 0.00036 0.00110 -0.00131
Se20 0.00313 -0.00200 0.00199
Se21 0.00045 -0.00122 0.00005
Se22 -0.00101 0.00024 -0.00020
Se23 0.00319 -0.00083 -0.00130
Se24 0.00045 0.00134 -0.00029
Se25 0.00923 0.00666 0.00031
Se26 0.00017 -0.00041 0.00035
Se27 0.00176 0.00017 0.00116
Se28 0.00069 -0.00013 -0.00016
Se29 0.00355 -0.00060 0.00012
Se30 0.00030 0.00031 -0.00064
Se31 -0.17284 -0.00226 -0.00127
Se32 -0.00260 -0.00159 0.00017
Se33 -0.00090 0.00086 0.00197
Se34 -0.00021 -0.00016 0.00017
Se35 0.00078 0.00053 -0.00058
Se36 0.00026 0.00042 0.00036
Y1 0.00597 -0.00105 0.00520
Y2 -0.00031 -0.00017 0.00064
Y3 -0.00091 0.00018 -0.00114
Y4 0.00500 0.00049 -0.00412
La1 -0.00194 -0.00030 0.00071
La2 -0.00103 -0.00176 -0.00006
La3 0.00002 0.00007 -0.00128
La4 -0.00132 0.00009 0.00083

Se31 moved by -0.01500 0.00002 0.00000; energy -294489.616326
Li1 -0.00030 0.00046 0.00053
Li2 0.00255 0.00287 0.00009
Li3 0.00013 0.00012 0.00007
Li4 -0.00034 0.00038 -0.00058
Cl1 -0.00002 -0.00053 0.00007
Cl2 -0.00006 0.00028 -0.00001
Cl3 0.00014 0.00103 0.00097
Cl4 0.00011 0.00108 -0.00097
Ge1 -0.00028 0.00116 -0.00126
Ge2 -0.00104 0.00027 -0.00022
Ge3 -0.00008 0.00178 0.00052
Ge4 -0.00052 0.00113 -0.00062
Ge5 -0.14231 -0.00445 -0.00094
Ge6 -0.00250 0.00407 0.00301
Ge7 0.00150 0.00117 0.00129
Ge8 0.00154 -0.00098 0.00027
Ge9 0.00025 0.00020 0.00002
Ge10 -0.00123 0.00069 0.00006
Ge11 0.00047 0.00280 0.00074
Ge12 -0.00414 0.00193 -0.00436
Se1 0.00013 0.00046 0.00145
Se2 -0.00082 -0.00017 -0.00020
Se3 -0.00739 0.00054 0.00725
Se4 -0.00782 0.00054 -0.00708
Se5 -0.00003 -0.00068 -0.00013
Se6 -0.00027 -0.00318 0.00010
Se7 0.00060 -0.00023 -0.00014
Se8 -0.00018 -0.00022 0.00084
Se9 -0.00106 -0.00016 0.00056
Se10 -0.00075 0.00042 -0.00054
Se11 -0.00002 -0.00179 0.00102
Se12 0.00017 -0.00236 -0.00167
Se13 -0.00031 0.00013 -0.00014
Se14 0.00229 0.00110 0.00095
Se15 0.00116 -0.00110 0.00172
Se16 0.00242 0.00103 -0.00016
Se17 0.00017 -0.00030 -0.00028
Se18 0.00000 -0.00055 -0.00002
Se19 -0.00003 -0.00002 -0.00183
Se20 -0.00375 -0.00035 -0.00194
Se21 0.00157 -0.00252 -0.00005
Se22 0.00050 -0.00064 0.00022
Se23 -0.00226 0.00012 0.00222
Se24 0.00006 0.00011 0.00029
Se25 -0.01054 -0.00681 0.00051
Se26 -0.00158 0.00011 -0.00119
Se27 -0.00191 -0.00049 -0.00006
Se28 0.00050 0.00011 -0.00007
Se29 -0.00332 0.00005 -0.00009
Se30 0.00022 -0.00077 0.00063
Se31 0.18366 0.00187 0.00177
Se32 0.00334 0.00020 -0.00065
Se33 0.00177 -0.00102 -0.00161
Se34 -0.00032 -0.00010 0.00019
Se35 -0.00052 -0.00059 -0.00062
Se36 0.00003 -0.00045 0.00084
Y1 -0.00738 0.00090 -0.00403
Y2 -0.00001 -0.00047 -0.00066
Y3 -0.00053 -0.00028 -0.00002
Y4 -0.00732 0.00168 0.00412
La1 0.00244 0.00094 0.00256
La2 -0.00030 -0.00232 0.00007
La3 0.00042 0.00055 -0.00195
La4 0.00312 0.00124 -0.00087

Se31 moved by 0.00724 0.01314 0.00000; energy -294489.616939
Li1 -0.00028 0.00039 0.00053
Li2 0.00275 0.00256 -0.00014
Li3 -0.00025 -0.00011 -0.00009
Li4 -0.00021 0.00036 -0.00065
Cl1 -0.00004 -0.00052 0.00002
Cl2 -0.00017 0.00023 0.00001
Cl3 0.00020 0.00124 0.00105
Cl4 0.00017 0.00112 -0.00093
Ge1 -0.00223 0.00078 0.00082
Ge2 -0.00165 0.00065 -0.00025
Ge3 -0.00080 -0.00052 0.00100
Ge4 -0.00028 0.00069 -0.00067
Ge5 0.05710 0.01245 0.00080
Ge6 0.00241 0.00160 -0.00339
Ge7 -0.00109 0.00149 -0.00081
Ge8 -0.00077 0.00073 0.00027
Ge9 -0.00046 -0.00205 -0.00048
Ge10 -0.00294 -0.00423 0.00025
Ge11 0.00137 0.00191 0.00078
Ge12 0.00049 -0.00075 0.00250
Se1 0.00019 0.00066 0.00179
Se2 -0.00036 0.00005 0.00002
Se3 0.00248 -0.00330 -0.00324
Se4 0.00187 -0.00280 0.00337
Se5 0.00070 -0.00027 -0.00055
Se6 -0.00009 -0.00288 -0.00015
Se7 0.00082 -0.00035 -0.00010
Se8 0.00230 -0.00089 -0.00095
Se9 0.00161 -0.00043 0.00014
Se10 0.00059 -0.00047 -0.00057
Se11 -0.00009 -0.00182 0.00106
Se12 -0.00027 -0.00163 -0.00033
Se13 -0.00087 -0.00014 -0.00010
Se14 -0.00294 -0.00237 0.00135
Se15 -0.00190 0.00122 -0.00261
Se16 0.00091 0.00798 -0.00019
Se17 0.00017 0.00006 -0.00033
Se18 0.00036 0.00056 0.00056
Se19 0.00068 0.00205 -0.00144
Se20 0.00182 -0.00152 0.00086
Se21 0.00075 -0.00141 0.00011
Se22 -0.00067 0.00006 -0.00022
Se23 0.00213 -0.00044 -0.00024
Se24 0.00079 0.00223 -0.00013
Se25 0.00647 0.00272 0.00039
Se26 0.00084 -0.00121 0.00065
Se27 0.00099 -0.00048 0.00059
Se28 0.00071 -0.00011 -0.00015
Se29 0.01165 -0.00016 0.00018
Se30 0.00035 -0.00014 -0.00073
Se31 -0.08640 -0.06696 -0.00162
Se32 -0.00186 -0.00295 -0.00137
Se33 -0.00102 0.00120 0.00243
Se34 -0.00013 -0.00026 0.00022
Se35 0.00251 0.00293 -0.00061
Se36 0.00031 0.00062 0.00041
Y1 0.00483 0.02435 -0.01232
Y2 -0.00026 0.00058 0.00060
Y3 -0.00074 0.00086 -0.00130
Y4 0.00394 0.02641 0.01366
La1 -0.00282 0.00098 -0.00098
La2 -0.00111 -0.00204 -0.00004
La3 -0.00021 0.00017 -0.00138
La4 -0.00235 0.00133 0.00267

Se31 moved by -0.00724 -0.01314 0.00000; energy -294489.616957
Li1 -0.00032 0.00049 0.00054
Li2 0.00261 0.00291 0.00013
Li3 0.00018 0.00013 0.00009
Li4 -0.00039 0.00053 -0.00042
Cl1 0.00003 -0.00054 -0.00002
Cl2 -0.00007 0.00025 -0.00002
Cl3 0.00005 0.00092 0.00084
Cl4 0.00009 0.00103 -0.00096
Ge1 -0.00046 0.00025 -0.00040
Ge2 -0.00104 0.00037 -0.00017
Ge3 -0.00009 0.00230 0.00028
Ge4 -0.00061 0.00110 -0.00061
Ge5 -0.06087 -0.01220 -0.00031
Ge6 -0.00042 0.00290 0.00187
Ge7 0.00116 0.00025 0.00037
Ge8 0.00092 0.00088 0.00017
Ge9 0.00026 0.00065 0.00026
Ge10 0.00274 0.00287 -0.00003
Ge11 0.00064 0.00260 0.00077
Ge12 -0.00205 0.00076 -0.00303
Se1 0.00015 0.00046 0.00135
Se2 -0.00072 -0.00001 -0.00002
Se3 -0.00163 0.00223 0.00330
Se4 -0.00241 0.00249 -0.00344
Se5 0.00016 -0.00042 -0.00041
Se6 -0.00025 -0.00322 0.00015
Se7 0.00070 -0.00028 -0.00015
Se8 -0.00078 0.00025 0.00121
Se9 -0.00042 0.00041 0.00009
Se10 -0.00077 0.00015 -0.00054
Se11 -0.00008 -0.00177 0.00099
Se12 0.00010 -0.00197 -0.00173
Se13 -0.00043 0.00027 -0.00008
Se14 0.00166 0.00250 -0.00106
Se15 0.00134 -0.00146 0.00222
Se16 -0.00008 -0.00805 -0.00018
Se17 0.00016 -0.00028 -0.00028
Se18 -0.00003 -0.00077 0.00005
Se19 -0.00034 -0.00095 -0.00170
Se20 -0.00252 -0.00081 -0.00088
Se21 0.00127 -0.00232 -0.00011
Se22 0.00016 -0.00046 0.00023
Se23 -0.00127 -0.00024 0.00123
Se24 -0.00028 -0.00075 0.00014
Se25 -0.00784 -0.00298 0.00043
Se26 -0.00222 0.00090 -0.00147
Se27 -0.00114 0.00015 0.00053
Se28 0.00048 0.00008 -0.00008
Se29 -0.01152 -0.00043 -0.00015
Se30 0.00017 -0.00031 0.00071
Se31 0.08943 0.06319 0.00201
Se32 0.00259 0.00156 0.00088
Se33 0.00186 -0.00133 -0.00204
Se34 -0.00041 0.00000 0.00015
Se35 -0.00224 -0.00294 -0.00059
Se36 -0.00001 -0.00064 0.00079
Y1 -0.00613 -0.02341 0.01247
Y2 -0.00006 -0.00120 -0.00061
Y3 -0.00070 -0.00095 0.00012
Y4 -0.00616 -0.02313 -0.01261
La1 0.00331 -0.00038 0.00427
La2 -0.00023 -0.00204 0.00004
La3 0.00064 0.00045 -0.00186
La4 0.00413 -0.00005 -0.00273

Se31 moved by 0.00000 0.00000 0.01500; energy -294489.617124
Li1 -0.00028 0.00044 0.00028
Li2 0.00268 0.00266 -0.00031
Li3 -0.00014 -0.00003 -0.00037
Li4 -0.00031 0.00044 -0.00056
Cl1 -0.00005 -0.00042 0.00022
Cl2 -0.00007 0.00024 0.00014
Cl3 0.00015 0.00112 0.00104
Cl4 0.00016 0.00097 -0.00065
Ge1 -0.00154 -0.00091 0.00106
Ge2 -0.00134 0.00052 -0.00112
Ge3 0.00038 0.00189 0.00036
Ge4 -0.00048 0.00102 -0.00142
Ge5 0.00107 0.00028 0.01694
Ge6 -0.00110 0.00137 -0.00336
Ge7 0.00016 0.00251 0.00068
Ge8 -0.00014 0.00096 -0.00052
Ge9 -0.00088 -0.00167 -0.00039
Ge10 -0.00006 -0.00072 0.00127
Ge11 0.00102 0.00219 -0.00069
Ge12 0.00152 0.00092 -0.00285
Se1 0.00030 0.00074 0.00210
Se2 -0.00028 0.00033 0.00061
Se3 -0.00816 0.00066 0.00226
Se4 0.00816 -0.00116 0.00235
Se5 0.00022 -0.00068 0.00023
Se6 -0.00030 -0.00319 0.00055
Se7 0.00089 -0.00023 0.00058
Se8 -0.00039 0.00011 0.00089
Se9 0.00130 0.00040 -0.00029
Se10 -0.00007 -0.00021 -0.00045
Se11 0.00009 -0.00186 0.00146
Se12 0.00044 -0.00129 -0.00071
Se13 -0.00072 0.00009 0.00205
Se14 -0.00054 -0.00103 0.01287
Se15 0.00051 -0.00138 0.00121
Se16 0.00040 -0.00019 -0.00218
Se17 0.00016 -0.00027 -0.00012
Se18 0.00022 -0.00037 0.00035
Se19 -0.00035 -0.00100 -0.00234
Se20 0.00002 -0.00155 -0.00050
Se21 0.00136 -0.00199 0.00080
Se22 -0.00059 -0.00023 0.00073
Se23 0.00023 -0.00006 0.00005
Se24 0.00073 0.00235 -0.00080
Se25 -0.00053 0.00002 -0.00075
Se26 0.00049 -0.00092 0.00031
Se27 -0.00080 -0.00077 0.00000
Se28 0.00044 0.00027 0.00021
Se29 0.00057 -0.00006 -0.00344
Se30 -0.00047 -0.00059 0.00031
Se31 -0.00185 -0.00302 -0.07606
Se32 -0.00004 0.00084 0.01129
Se33 -0.00027 0.00112 0.00145
Se34 -0.00023 -0.00016 0.00117
Se35 0.00019 0.00001 -0.00109
Se36 0.00011 0.00032 0.00066
Y1 -0.00122 -0.01853 0.02008
Y2 0.00025 0.00107 -0.00280
Y3 -0.00117 -0.00152 -0.00320
Y4 -0.00053 0.02075 0.01991
La1 -0.00119 -0.00091 0.00276
La2 -0.00062 -0.00193 -0.00095
La3 0.00034 0.00035 -0.00269
La4 0.00216 0.00190 0.00138

Se31 moved by 0.00000 0.00000 -0.01500; energy -294489.617119
Li1 -0.00032 0.00045 0.00079
Li2 0.00269 0.00281 0.00029
Li3 0.00007 0.00004 0.00037
Li4 -0.00030 0.00046 -0.00051
Cl1 0.00004 -0.00064 -0.00022
Cl2 -0.00017 0.00025 -0.00014
Cl3 0.00011 0.00104 0.00084
Cl4 0.00010 0.00118 -0.00124
Ge1 -0.00116 0.00194 -0.00063
Ge2 -0.00137 0.00051 0.00069
Ge3 -0.00125 -0.00011 0.00093
Ge4 -0.00041 0.00076 0.00014
Ge5 -0.00178 -0.00015 -0.01641
Ge6 0.00313 0.00314 0.00178
Ge7 -0.00011 -0.00076 -0.00112
Ge8 0.00013 0.00084 0.00096
Ge9 0.00070 0.00028 0.00016
Ge10 -0.00008 -0.00069 -0.00105
Ge11 0.00103 0.00232 0.00224
Ge12 -0.00303 -0.00091 0.00238
Se1 0.00004 0.00039 0.00104
Se2 -0.00080 -0.00029 -0.00061
Se3 0.00895 -0.00178 -0.00227
Se4 -0.00877 0.00080 -0.00236
Se5 0.00065 -0.00002 -0.00120
Se6 -0.00005 -0.00292 -0.00054
Se7 0.00064 -0.00040 -0.00083
Se8 0.00191 -0.00075 -0.00064
Se9 -0.00009 -0.00043 0.00052
Se10 -0.00008 -0.00014 -0.00066
Se11 -0.00027 -0.00173 0.00059
Se12 -0.00061 -0.00230 -0.00133
Se13 -0.00058 0.00004 -0.00222
Se14 -0.00073 0.00118 -0.01305
Se15 -0.00104 0.00112 -0.00158
Se16 0.00043 -0.00003 0.00181
Se17 0.00017 0.00006 -0.00050
Se18 0.00011 0.00017 0.00026
Se19 0.00069 0.00215 -0.00079
Se20 -0.00073 -0.00079 0.00050
Se21 0.00065 -0.00172 -0.00079
Se22 0.00007 -0.00016 -0.00073
Se23 0.00062 -0.00064 0.00092
Se24 -0.00021 -0.00083 0.00079
Se25 -0.00075 -0.00025 0.00156
Se26 -0.00187 0.00060 -0.00113
Se27 0.00067 0.00044 0.00111
Se28 0.00076 -0.00030 -0.00044
Se29 0.00004 -0.00039 0.00348
Se30 0.00099 0.00014 -0.00035
Se31 0.00133 -0.00054 0.07648
Se32 0.00076 -0.00219 -0.01136
Se33 0.00113 -0.00126 -0.00107
Se34 -0.00031 -0.00009 -0.00081
Se35 0.00011 -0.00003 -0.00010
Se36 0.00018 -0.00033 0.00053
Y1 -0.00004 0.01936 -0.01946
Y2 -0.00058 -0.00174 0.00281
Y3 -0.00027 0.00139 0.00201
Y4 -0.00164 -0.01763 -0.01938
La1 0.00161 0.00155 0.00044
La2 -0.00073 -0.00215 0.00095
La3 0.00009 0.00026 -0.00054
La4 -0.00044 -0.00057 -0.00135

Se35 moved by 0.01500 -0.00002 0.00000; energy -294489.616993
Li1 -0.00033 0.00043 0.00054
Li2 0.00265 0.00274 0.00002
Li3 0.00019 0.00013 -0.00004
Li4 -0.00052 0.00040 -0.00078
Cl1 0.00004 -0.00052 0.00003
Cl2 -0.00005 0.00029 0.00003
Cl3 0.00024 0.00107 0.00089
Cl4 0.00015 0.00113 -0.00100
Ge1 -0.00060 0.00089 -0.00050
Ge2 -0.00121 0.00073 -0.00023
Ge3 0.00149 0.00001 0.00199
Ge4 -0.00006 0.00062 -0.00064
Ge5 -0.00001 -0.00386 0.00031
Ge6 0.00084 0.00211 -0.00071
Ge7 0.00128 0.00136 0.00077
Ge8 -0.00127 0.00110 0.00020
Ge9 0.00166 -0.00147 -0.00143
Ge10 0.05482 -0.06844 0.00181
Ge11 0.00091 0.00227 0.00079
Ge12 -0.00094 -0.00004 -0.00037
Se1 -0.00005 0.00068 0.00167
Se2 -0.00066 -0.00034 -0.00003
Se3 0.00072 0.00001 0.00013
Se4 -0.00005 0.00028 -0.00006
Se5 0.00035 -0.00065 -0.00045
Se6 -0.00038 -0.00301 -0.00001
Se7 0.00070 -0.00031 -0.00015
Se8 0.00124 -0.00171 0.00077
Se9 -0.00016 0.00077 -0.00052
Se10 -0.00064 -0.00161 -0.00063
Se11 -0.00013 -0.00182 0.00098
Se12 -0.00001 -0.00161 -0.00116
Se13 -0.00062 0.00009 -0.00009
Se14 -0.00056 0.00022 0.00006
Se15 -0.00061 -0.00022 -0.00017
Se16 -0.00264 0.00674 -0.00010
Se17 0.00007 -0.00008 -0.00030
Se18 -0.00087 -0.00034 0.00141
Se19 0.00085 -0.00501 -0.00441
Se20 -0.00025 -0.00293 -0.00280
Se21 0.00105 -0.00186 -0.00005
Se22 -0.00027 -0.00020 0.00004
Se23 0.00136 -0.00236 0.00342
Se24 0.00056 -0.00406 0.00268
Se25 -0.00035 0.00040 0.00040
Se26 -0.00032 -0.00155 -0.00107
Se27 -0.00122 0.00070 0.00163
Se28 0.00060 -0.00010 -0.00009
Se29 0.00377 0.00597 0.00005
Se30 0.00025 0.00002 0.00009
Se31 0.00102 0.00167 0.00023
Se32 0.00046 -0.00057 -0.00016
Se33 0.00008 -0.00022 0.00020
Se34 -0.00031 -0.00010 0.00018
Se35 -0.09352 0.05321 -0.00648
Se36 -0.00056 -0.00043 -0.00036
Y1 0.00095 -0.00046 -0.00098
Y2 -0.00019 -0.00041 -0.00006
Y3 -0.00077 -0.00015 -0.00053
Y4 0.00040 0.00074 0.00150
La1 0.01408 0.00865 -0.00928
La2 -0.00066 -0.00209 0.00014
La3 0.00046 0.00079 -0.00169
La4 0.01755 0.01231 0.01431

Se35 moved by -0.01500 0.00002 0.00000; energy -294489.616991
Li1 -0.00027 0.00046 0.00053
Li2 0.00271 0.00273 -0.00004
Li3 -0.00026 -0.00011 0.00004
Li4 -0.00009 0.00050 -0.00029
Cl1 -0.00006 -0.00054 -0.00003
Cl2 -0.00019 0.00020 -0.00003
Cl3 0.00002 0.00108 0.00100
Cl4 0.00011 0.00102 -0.00089
Ge1 -0.00213 0.00013 0.00094
Ge2 -0.00149 0.00028 -0.00019
Ge3 -0.00236 0.00175 -0.00072
Ge4 -0.00082 0.00117 -0.00064
Ge5 -0.00144 0.00387 0.00020
Ge6 0.00120 0.00241 -0.00084
Ge7 -0.00126 0.00038 -0.00123
Ge8 0.00131 0.00061 0.00024
Ge9 -0.00184 0.00006 0.00122
Ge10 -0.05474 0.06472 -0.00152
Ge11 0.00111 0.00224 0.00076
Ge12 -0.00057 0.00007 -0.00014
Se1 0.00039 0.00044 0.00147
Se2 -0.00042 0.00038 0.00002
Se3 0.00013 -0.00117 -0.00013
Se4 -0.00049 -0.00068 0.00005
Se5 0.00052 -0.00004 -0.00051
Se6 0.00003 -0.00309 0.00001
Se7 0.00082 -0.00033 -0.00010
Se8 0.00027 0.00111 -0.00053
Se9 0.00137 -0.00081 0.00076
Se10 0.00051 0.00123 -0.00049
Se11 -0.00005 -0.00178 0.00107
Se12 -0.00018 -0.00198 -0.00088
Se13 -0.00067 0.00004 -0.00008
Se14 -0.00074 -0.00008 0.00011
Se15 0.00007 -0.00003 -0.00019
Se16 0.00348 -0.00692 -0.00026
Se17 0.00026 -0.00013 -0.00031
Se18 0.00121 0.00015 -0.00074
Se19 -0.00048 0.00604 0.00121
Se20 -0.00044 0.00064 0.00286
Se21 0.00095 -0.00187 0.00005
Se22 -0.00025 -0.00020 -0.00003
Se23 -0.00049 0.00172 -0.00252
Se24 -0.00003 0.00548 -0.00262
Se25 -0.00103 -0.00071 0.00042
Se26 -0.00108 0.00127 0.00026
Se27 0.00109 -0.00105 -0.00051
Se28 0.00060 0.00007 -0.00014
Se29 -0.00317 -0.00630 0.00000
Se30 0.00024 -0.00047 -0.00014
Se31 -0.00029 -0.00302 0.00015
Se32 0.00024 -0.00081 -0.00023
Se33 0.00078 0.00008 0.00016
Se34 -0.00022 -0.00015 0.00018
Se35 0.09343 -0.05144 0.00516
Se36 0.00085 0.00042 0.00151
Y1 -0.00238 0.00033 0.00216
Y2 -0.00012 -0.00024 0.00006
Y3 -0.00066 0.00003 -0.00066
Y4 -0.00275 0.00145 -0.00151
La1 -0.01366 -0.00777 0.01224
La2 -0.00069 -0.00200 -0.00014
La3 -0.00003 -0.00015 -0.00154
La4 -0.01584 -0.01068 -0.01400

Se35 moved by 0.00724 0.01314 0.00000; energy -294489.616967
Li1 -0.00033 0.00048 0.00054
Li2 0.00259 0.00305 0.00014
Li3 0.00034 0.00028 0.00005
Li4 -0.00040 0.00052 -0.00074
Cl1 0.00005 -0.00061 0.00004
Cl2 -0.00003 0.00038 0.00007
Cl3 -0.00009 0.00120 0.00131
Cl4 0.00008 0.00119 -0.00104
Ge1 -0.00067 0.00039 0.00084
Ge2 -0.00098 0.00007 -0.00019
Ge3 -0.00179 0.00161 -0.00229
Ge4 -0.00090 0.00119 -0.00053
Ge5 -0.00240 -0.00460 0.00029
Ge6 0.00025 0.00133 -0.00069
Ge7 0.00120 0.00028 -0.00091
Ge8 0.00198 0.00061 0.00036
Ge9 -0.00141 0.00007 0.00274
Ge10 -0.01900 0.05596 -0.00148
Ge11 0.00081 0.00221 0.00071
Ge12 -0.00157 -0.00097 -0.00032
Se1 0.00045 0.00038 0.00126
Se2 -0.00054 0.00039 -0.00018
Se3 0.00190 0.00102 -0.00036
Se4 0.00101 0.00114 0.00037
Se5 0.00018 -0.00005 -0.00046
Se6 -0.00001 -0.00316 0.00016
Se7 0.00053 -0.00029 -0.00018
Se8 -0.00058 0.00077 0.00011
Se9 -0.00132 0.00199 -0.00158
Se10 -0.00163 0.00276 -0.00074
Se11 -0.00009 -0.00169 0.00103
Se12 0.00173 -0.00217 -0.00230
Se13 -0.00048 0.00018 -0.00008
Se14 -0.00024 0.00054 0.00039
Se15 -0.00019 0.00003 0.00071
Se16 -0.00654 0.01449 -0.00031
Se17 0.00010 -0.00031 -0.00015
Se18 -0.00068 -0.00305 0.00125
Se19 -0.00285 0.00103 0.00129
Se20 -0.00185 0.00070 0.00179
Se21 0.00108 -0.00176 -0.00007
Se22 -0.00018 -0.00008 0.00017
Se23 -0.00092 0.00125 -0.00127
Se24 -0.00274 0.00082 -0.00302
Se25 -0.00151 0.00067 0.00039
Se26 -0.00202 0.00105 -0.00048
Se27 -0.00232 0.00147 0.00260
Se28 0.00048 0.00000 -0.00007
Se29 0.00545 0.00427 -0.00013
Se30 0.00214 -0.00046 0.00156
Se31 0.00117 0.00311 0.00023
Se32 0.00079 -0.00022 -0.00046
Se33 0.00048 0.00010 -0.00072
Se34 -0.00026 -0.00002 0.00017
Se35 -0.00067 -0.11045 -0.00457
Se36 -0.00058 -0.00280 -0.00031
Y1 0.00207 -0.00282 -0.00329
Y2 0.00015 -0.00078 -0.00024
Y3 -0.00035 -0.00055 -0.00036
Y4 0.00151 -0.00139 0.00373
La1 0.01210 0.01303 -0.00723
La2 -0.00041 -0.00302 0.00029
La3 0.00071 0.00126 -0.00224
La4 0.01720 0.01800 0.01441

Se35 moved by -0.00724 -0.01314 0.00000; energy -294489.616970
Li1 -0.00027 0.00041 0.00053
Li2 0.00277 0.00243 -0.00016
Li3 -0.00041 -0.00026 -0.00005
Li4 -0.00021 0.00037 -0.00033
Cl1 -0.00006 -0.00045 -0.00004
Cl2 -0.00021 0.00011 -0.00007
Cl3 0.00034 0.00096 0.00058
Cl4 0.00017 0.00097 -0.00085
Ge1 -0.00204 0.00063 -0.00040
Ge2 -0.00171 0.00095 -0.00023
Ge3 0.00090 0.00015 0.00354
Ge4 0.00002 0.00059 -0.00075
Ge5 0.00090 0.00462 0.00022
Ge6 0.00177 0.00317 -0.00086
Ge7 -0.00115 0.00144 0.00045
Ge8 -0.00194 0.00113 0.00008
Ge9 0.00121 -0.00149 -0.00294
Ge10 0.02038 -0.05889 0.00177
Ge11 0.00121 0.00231 0.00084
Ge12 0.00005 0.00098 -0.00019
Se1 -0.00011 0.00074 0.00188
Se2 -0.00054 -0.00034 0.00017
Se3 -0.00103 -0.00217 0.00036
Se4 -0.00153 -0.00154 -0.00038
Se5 0.00068 -0.00063 -0.00050
Se6 -0.00034 -0.00294 -0.00016
Se7 0.00099 -0.00034 -0.00007
Se8 0.00209 -0.00137 0.00013
Se9 0.00250 -0.00200 0.00180
Se10 0.00148 -0.00308 -0.00037
Se11 -0.00008 -0.00191 0.00102
Se12 -0.00189 -0.00144 0.00023
Se13 -0.00082 -0.00005 -0.00009
Se14 -0.00106 -0.00040 -0.00022
Se15 -0.00034 -0.00028 -0.00107
Se16 0.00743 -0.01501 -0.00005
Se17 0.00022 0.00010 -0.00046
Se18 0.00100 0.00284 -0.00056
Se19 0.00322 0.00013 -0.00442
Se20 0.00114 -0.00300 -0.00175
Se21 0.00093 -0.00196 0.00007
Se22 -0.00035 -0.00031 -0.00015
Se23 0.00179 -0.00189 0.00218
Se24 0.00329 0.00071 0.00301
Se25 0.00014 -0.00098 0.00043
Se26 0.00063 -0.00134 -0.00034
Se27 0.00214 -0.00179 -0.00148
Se28 0.00071 -0.00003 -0.00016
Se29 -0.00487 -0.00470 0.00017
Se30 -0.00160 -0.00001 -0.00157
Se31 -0.00044 -0.00449 0.00015
Se32 -0.00008 -0.00116 0.00008
Se33 0.00039 -0.00023 0.00108
Se34 -0.00027 -0.00023 0.00020
Se35 -0.00172 0.11081 0.00306
Se36 0.00086 0.00277 0.00145
Y1 -0.00353 0.00270 0.00450
Y2 -0.00047 0.00012 0.00024
Y3 -0.00109 0.00043 -0.00083
Y4 -0.00391 0.00359 -0.00376
La1 -0.01120 -0.01181 0.00976
La2 -0.00093 -0.00107 -0.00028
La3 -0.00026 -0.00061 -0.00099
La4 -0.01486 -0.01597 -0.01349

Se35 moved by 0.00000 0.00000 0.01500; energy -294489.617287
Li1 -0.00029 0.00046 0.00034
Li2 0.00272 0.00270 -0.00034
Li3 0.00055 0.00028 -0.00076
Li4 -0.00038 0.00046 -0.00062
Cl1 -0.00003 -0.00057 0.00016
Cl2 -0.00011 0.00029 0.00015
Cl3 0.00000 0.00121 0.00122
Cl4 0.00011 0.00094 -0.00062
Ge1 -0.00302 -0.00100 0.00180
Ge2 -0.00128 0.00051 -0.00080
Ge3 0.00074 -0.00167 -0.00142
Ge4 -0.00043 0.00084 -0.00146
Ge5 -0.00088 0.00003 0.00118
Ge6 0.00139 0.00332 -0.00094
Ge7 0.00194 0.00223 0.00137
Ge8 0.00004 0.00092 -0.00106
Ge9 -0.00108 0.00150 -0.00235
Ge10 0.00174 -0.00429 0.01150
Ge11 0.00097 0.00224 0.00010
Ge12 -0.00120 -0.00097 -0.00049
Se1 0.00018 0.00042 0.00198
Se2 -0.00049 0.00036 0.00018
Se3 0.00169 0.00054 -0.00049
Se4 -0.00128 -0.00101 -0.00061
Se5 0.00044 -0.00069 -0.00037
Se6 -0.00020 -0.00288 0.00027
Se7 0.00083 -0.00023 0.00021
Se8 0.00065 0.00041 -0.00023
Se9 0.00228 -0.00149 0.00146
Se10 -0.00010 -0.00005 -0.00211
Se11 0.00016 -0.00188 0.00155
Se12 -0.00138 -0.00182 -0.00042
Se13 -0.00064 0.00007 0.00018
Se14 -0.00088 -0.00002 0.00012
Se15 -0.00037 0.00073 0.00008
Se16 0.00051 -0.00020 -0.00300
Se17 0.00013 -0.00026 0.00155
Se18 -0.00092 0.00013 0.01032
Se19 -0.00326 0.00597 -0.00127
Se20 -0.00265 -0.00040 -0.00071
Se21 0.00088 -0.00200 0.00049
Se22 -0.00018 -0.00002 0.00049
Se23 0.00296 -0.00103 -0.00018
Se24 0.00341 -0.00419 0.00038
Se25 -0.00076 -0.00009 0.00053
Se26 -0.00059 -0.00095 -0.00086
Se27 -0.00197 0.00115 0.00216
Se28 0.00035 0.00039 0.00051
Se29 0.00045 -0.00029 -0.00173
Se30 0.00136 -0.00006 0.00082
Se31 0.00037 -0.00071 -0.00030
Se32 0.00060 -0.00060 -0.00013
Se33 0.00053 -0.00073 0.00046
Se34 -0.00029 -0.00013 0.00048
Se35 -0.00597 -0.00203 -0.05363
Se36 0.00109 0.00049 0.00845
Y1 -0.00085 -0.00162 0.00164
Y2 0.00003 -0.00055 -0.00079
Y3 -0.00092 0.00009 -0.00142
Y4 -0.00107 0.00242 0.00097
La1 -0.00930 -0.00610 0.01424
La2 -0.00073 -0.00212 -0.00099
La3 -0.00037 -0.00053 -0.00377
La4 0.01475 0.01214 0.01655

Se35 moved by 0.00000 0.00000 -0.01500; energy -294489.617304
Li1 -0.00031 0.00043 0.00073
Li2 0.00264 0.00277 0.00033
Li3 -0.00064 -0.00027 0.00075
Li4 -0.00023 0.00043 -0.00045
Cl1 0.00001 -0.00049 -0.00016
Cl2 -0.00013 0.00020 -0.00015
Cl3 0.00025 0.00095 0.00067
Cl4 0.00014 0.00122 -0.00127
Ge1 0.00035 0.00204 -0.00141
Ge2 -0.00140 0.00051 0.00038
Ge3 -0.00163 0.00346 0.00265
Ge4 -0.00048 0.00097 0.00017
Ge5 -0.00067 0.00002 -0.00066
Ge6 0.00063 0.00119 -0.00061
Ge7 -0.00184 -0.00048 -0.00177
Ge8 0.00009 0.00079 0.00150
Ge9 0.00087 -0.00288 0.00215
Ge10 -0.00234 0.00358 -0.01135
Ge11 0.00106 0.00227 0.00145
Ge12 -0.00033 0.00098 -0.00002
Se1 0.00015 0.00070 0.00116
Se2 -0.00059 -0.00032 -0.00018
Se3 -0.00080 -0.00167 0.00048
Se4 0.00077 0.00063 0.00060
Se5 0.00042 0.00000 -0.00059
Se6 -0.00015 -0.00322 -0.00024
Se7 0.00068 -0.00040 -0.00046
Se8 0.00086 -0.00104 0.00049
Se9 -0.00110 0.00146 -0.00125
Se10 -0.00006 -0.00023 0.00099
Se11 -0.00033 -0.00172 0.00051
Se12 0.00120 -0.00177 -0.00164
Se13 -0.00065 0.00007 -0.00035
Se14 -0.00041 0.00016 0.00005
Se15 -0.00016 -0.00098 -0.00044
Se16 0.00033 0.00008 0.00263
Se17 0.00020 0.00004 -0.00217
Se18 0.00127 -0.00035 -0.01001
Se19 0.00364 -0.00488 -0.00187
Se20 0.00193 -0.00197 0.00066
Se21 0.00113 -0.00172 -0.00049
Se22 -0.00034 -0.00036 -0.00048
Se23 -0.00211 0.00030 0.00119
Se24 -0.00285 0.00565 -0.00036
Se25 -0.00063 -0.00023 0.00029
Se26 -0.00080 0.00064 0.00003
Se27 0.00181 -0.00147 -0.00103
Se28 0.00084 -0.00041 -0.00074
Se29 0.00004 -0.00023 0.00176
Se30 -0.00083 -0.00039 -0.00085
Se31 0.00033 -0.00067 0.00068
Se32 0.00011 -0.00077 -0.00026
Se33 0.00034 0.00058 -0.00009
Se34 -0.00025 -0.00013 -0.00012
Se35 0.00575 0.00025 0.05254
Se36 -0.00078 -0.00049 -0.00703
Y1 -0.00059 0.00151 -0.00047
Y2 -0.00036 -0.00010 0.00078
Y3 -0.00053 -0.00021 0.00025
Y4 -0.00131 -0.00021 -0.00095
La1 0.01011 0.00722 -0.01132
La2 -0.00061 -0.00196 0.00099
La3 0.00078 0.00114 0.00053
La4 -0.01254 -0.01020 -0.01617

Y1 moved by 0.01500 -0.00002 0.00000; energy -294489.616984
Li1 -0.00024 0.00045 0.00053
Li2 0.00217 0.00300 -0.00002
Li3 0.00013 -0.00015 0.00025
Li4 0.00016 0.00045 -0.00041
Cl1 0.00024 -0.00079 -0.00016
Cl2 -0.00116 -0.00021 -0.00016
Cl3 -0.00016 0.00000 0.00094
Cl4 0.00041 0.00039 -0.00064
Ge1 0.00527 -0.00734 -0.00214
Ge2 -0.00049 0.00075 -0.00124
Ge3 -0.00929 -0.00627 -0.00252
Ge4 -0.00065 -0.00023 -0.00004
Ge5 -0.00065 0.00633 -0.00754
Ge6 0.00045 0.00840 0.00674
Ge7 0.00084 0.00138 0.00097
Ge8 0.00773 -0.00756 0.00260
Ge9 -0.00009 -0.00196 -0.00104
Ge10 -0.00880 -0.00797 0.00346
Ge11 0.00056 0.00298 0.00122
Ge12 -0.00122 0.00053 -0.00050
Se1 0.00016 0.00101 0.00154
Se2 -0.00150 0.00141 0.00168
Se3 0.00095 -0.00143 0.00042
Se4 -0.00774 -0.00757 -0.00061
Se5 0.00027 -0.00065 -0.00034
Se6 0.00207 -0.00199 -0.00115
Se7 0.00193 -0.00024 0.00173
Se8 0.01920 0.00523 -0.01578
Se9 -0.00225 0.00162 0.00023
Se10 -0.00263 0.00173 -0.00116
Se11 -0.00026 -0.00195 0.00087
Se12 0.00034 -0.00256 -0.00197
Se13 -0.00059 0.00005 -0.00060
Se14 0.00546 0.00180 0.00042
Se15 0.02345 -0.01006 0.01855
Se16 0.02542 -0.01031 -0.01868
Se17 0.00027 0.00017 -0.00054
Se18 0.00172 0.00216 0.00054
Se19 0.00645 0.00443 -0.00137
Se20 -0.00139 0.00012 -0.00171
Se21 0.00184 -0.00262 -0.00060
Se22 -0.00011 -0.00036 -0.00010
Se23 -0.00192 0.00174 0.00060
Se24 0.00241 0.00221 0.00150
Se25 0.02596 0.00737 0.01882
Se26 0.00037 -0.00013 -0.00174
Se27 -0.00058 -0.00001 0.00042
Se28 0.00027 0.00045 0.00028
Se29 0.00024 -0.00083 0.00114
Se30 0.00005 -0.00038 0.00004
Se31 0.00698 0.00184 -0.00037
Se32 0.00016 -0.00060 0.00026
Se33 0.00083 -0.00049 0.00119
Se34 0.00015 -0.00035 -0.00100
Se35 0.00181 0.00228 -0.00073
Se36 0.00009 0.00044 0.00079
Y1 -0.09413 0.00809 -0.00216
Y2 -0.00760 0.00152 0.00252
Y3 -0.00285 0.00024 -0.00063
Y4 -0.01009 0.00296 -0.00043
La1 0.00394 0.00165 0.00206
La2 0.00272 0.00044 -0.00240
La3 0.00095 -0.00018 -0.00166
La4 0.00196 -0.00043 -0.00019

Y1 moved by -0.01500 0.00002 0.00000; energy -294489.617011
Li1 -0.00036 0.00044 0.00054
Li2 0.00320 0.00248 0.00000
Li3 -0.00020 0.00016 -0.00025
Li4 -0.00076 0.00045 -0.00066
Cl1 -0.00025 -0.00028 0.00016
Cl2 0.00091 0.00070 0.00016
Cl3 0.00040 0.00215 0.00095
Cl4 -0.00016 0.00176 -0.00125
Ge1 -0.00788 0.00832 0.00250
Ge2 -0.00219 0.00029 0.00080
Ge3 0.00839 0.00799 0.00384
Ge4 -0.00025 0.00201 -0.00125
Ge5 -0.00070 -0.00638 0.00816
Ge6 0.00175 -0.00394 -0.00839
Ge7 -0.00077 0.00038 -0.00140
Ge8 -0.00759 0.00926 -0.00208
Ge9 -0.00011 0.00056 0.00083
Ge10 0.00859 0.00651 -0.00327
Ge11 0.00146 0.00154 0.00034
Ge12 -0.00029 -0.00051 -0.00003
Se1 0.00019 0.00012 0.00160
Se2 0.00040 -0.00135 -0.00164
Se3 -0.00011 0.00029 -0.00041
Se4 0.00722 0.00731 0.00061
Se5 0.00059 -0.00005 -0.00062
Se6 -0.00243 -0.00412 0.00117
Se7 -0.00041 -0.00040 -0.00196
Se8 -0.01675 -0.00573 0.01506
Se9 0.00344 -0.00164 0.00001
Se10 0.00247 -0.00205 0.00002
Se11 0.00008 -0.00165 0.00118
Se12 -0.00055 -0.00103 -0.00006
Se13 -0.00071 0.00009 0.00042
Se14 -0.00684 -0.00168 -0.00026
Se15 -0.02440 0.01032 -0.01966
Se16 -0.02499 0.01071 0.01909
Se17 0.00006 -0.00038 -0.00008
Se18 -0.00140 -0.00236 0.00008
Se19 -0.00605 -0.00316 -0.00178
Se20 0.00067 -0.00244 0.00167
Se21 0.00015 -0.00108 0.00058
Se22 -0.00042 -0.00004 0.00011
Se23 0.00273 -0.00242 0.00037
Se24 -0.00190 -0.00073 -0.00151
Se25 -0.02622 -0.00756 -0.01689
Se26 -0.00176 -0.00018 0.00091
Se27 0.00042 -0.00033 0.00069
Se28 0.00092 -0.00048 -0.00050
Se29 0.00023 0.00038 -0.00113
Se30 0.00046 -0.00007 -0.00007
Se31 -0.00637 -0.00325 0.00076
Se32 0.00055 -0.00077 -0.00063
Se33 0.00005 0.00034 -0.00082
Se34 -0.00068 0.00010 0.00135
Se35 -0.00153 -0.00228 -0.00047
Se36 0.00020 -0.00046 0.00040
Y1 0.09148 -0.00941 0.00320
Y2 0.00720 -0.00221 -0.00239
Y3 0.00139 -0.00037 -0.00055
Y4 0.00765 -0.00078 0.00031
La1 -0.00349 -0.00110 0.00117
La2 -0.00403 -0.00452 0.00237
La3 -0.00051 0.00080 -0.00157
La4 -0.00020 0.00174 0.00019

Y1 moved by 0.00724 0.01314 0.00000; energy -294489.617019
Li1 -0.00033 0.00070 0.00064
Li2 0.00273 0.00349 0.00018
Li3 0.00070 0.00033 0.00016
Li4 -0.00038 0.00097 -0.00065
Cl1 0.00036 -0.00113 -0.00033
Cl2 -0.00016 0.00030 0.00022
Cl3 -0.00022 0.00082 0.00133
Cl4 -0.00007 0.00084 -0.00082
Ge1 0.00012 -0.00495 0.00221
Ge2 -0.00050 0.00018 -0.00068
Ge3 -0.00679 0.00628 -0.01039
Ge4 -0.00190 0.00082 -0.00125
Ge5 0.00993 0.00508 -0.00494
Ge6 0.01133 0.00713 0.00483
Ge7 0.00103 0.00065 0.00053
Ge8 0.00175 -0.00505 -0.00182
Ge9 -0.00132 -0.00049 0.00051
Ge10 -0.00615 0.00526 0.01088
Ge11 0.00130 0.00377 0.00192
Ge12 -0.00054 0.00123 -0.00139
Se1 0.00069 0.00059 0.00144
Se2 -0.00096 0.00127 0.00069
Se3 -0.00116 -0.00085 0.00185
Se4 -0.00829 -0.00500 -0.00025
Se5 0.00015 -0.00041 -0.00047
Se6 0.00081 -0.00335 0.00116
Se7 0.00114 -0.00036 0.00068
Se8 0.01384 0.00625 -0.01336
Se9 -0.00145 0.00119 0.00003
Se10 -0.00187 0.00107 -0.00067
Se11 -0.00040 -0.00186 0.00081
Se12 -0.00259 -0.00344 -0.00212
Se13 -0.00032 0.00071 -0.00110
Se14 0.00101 0.02618 0.01519
Se15 0.00024 0.00844 -0.00195
Se16 0.00154 0.00739 0.00050
Se17 0.00019 -0.00026 -0.00021
Se18 0.00074 -0.00131 0.00123
Se19 0.00601 0.00025 -0.00120
Se20 -0.00092 0.00013 -0.00092
Se21 -0.00094 -0.00220 -0.00209
Se22 -0.00018 -0.00057 0.00001
Se23 0.00099 0.00051 0.00035
Se24 0.00151 0.00061 -0.00121
Se25 0.01735 0.00968 0.01574
Se26 -0.00043 -0.00020 -0.00119
Se27 -0.00055 -0.00015 0.00038
Se28 0.00044 0.00018 0.00006
Se29 -0.00250 -0.00134 0.00108
Se30 -0.00020 -0.00042 0.00013
Se31 0.00267 0.02437 -0.01617
Se32 0.00046 0.00014 0.00129
Se33 0.00024 0.00026 -0.00052
Se34 -0.00043 0.00050 0.00040
Se35 0.00061 -0.00146 -0.00204
Se36 0.00004 -0.00023 0.00056
Y1 -0.03825 -0.08102 -0.00109
Y2 -0.00250 -0.00814 0.00270
Y3 -0.00148 -0.00181 -0.00055
Y4 -0.00386 -0.00658 0.00013
La1 0.00334 0.00464 0.00199
La2 0.00070 -0.00168 -0.00088
La3 0.00097 0.00071 -0.00169
La4 0.00272 0.00134 0.00013

Y1 moved by -0.00724 -0.01314 0.00000; energy -294489.617025
Li1 -0.00027 0.00018 0.00043
Li2 0.00263 0.00198 -0.00020
Li3 -0.00077 -0.00032 -0.00017
Li4 -0.00023 -0.00008 -0.00042
Cl1 -0.00037 0.00007 0.00033
Cl2 -0.00009 0.00019 -0.00022
Cl3 0.00046 0.00134 0.00056
Cl4 0.00032 0.00132 -0.00107
Ge1 -0.00280 0.00601 -0.00177
Ge2 -0.00219 0.00086 0.00025
Ge3 0.00580 -0.00456 0.01157
Ge4 0.00101 0.00097 -0.00003
Ge5 -0.01150 -0.00514 0.00558
Ge6 -0.00936 -0.00269 -0.00651
Ge7 -0.00097 0.00110 -0.00097
Ge8 -0.00168 0.00685 0.00225
Ge9 0.00112 -0.00091 -0.00074
Ge10 0.00583 -0.00671 -0.01054
Ge11 0.00073 0.00073 -0.00038
Ge12 -0.00098 -0.00122 0.00088
Se1 -0.00035 0.00053 0.00170
Se2 -0.00013 -0.00123 -0.00067
Se3 0.00204 -0.00028 -0.00186
Se4 0.00782 0.00465 0.00024
Se5 0.00071 -0.00028 -0.00049
Se6 -0.00114 -0.00274 -0.00116
Se7 0.00037 -0.00028 -0.00094
Se8 -0.01205 -0.00698 0.01330
Se9 0.00266 -0.00123 0.00021
Se10 0.00174 -0.00142 -0.00045
Se11 0.00022 -0.00173 0.00124
Se12 0.00243 -0.00016 0.00010
Se13 -0.00098 -0.00058 0.00093
Se14 -0.00242 -0.02715 -0.01602
Se15 -0.00081 -0.00871 0.00154
Se16 -0.00069 -0.00751 -0.00083
Se17 0.00014 0.00005 -0.00040
Se18 -0.00040 0.00112 -0.00060
Se19 -0.00522 0.00176 -0.00194
Se20 0.00021 -0.00246 0.00091
Se21 0.00297 -0.00150 0.00212
Se22 -0.00034 0.00018 0.00000
Se23 -0.00014 -0.00121 0.00062
Se24 -0.00097 0.00089 0.00121
Se25 -0.01839 -0.01016 -0.01456
Se26 -0.00095 -0.00012 0.00037
Se27 0.00040 -0.00018 0.00074
Se28 0.00076 -0.00022 -0.00029
Se29 0.00302 0.00087 -0.00107
Se30 0.00072 -0.00003 -0.00016
Se31 -0.00213 -0.02680 0.01758
Se32 0.00024 -0.00152 -0.00168
Se33 0.00064 -0.00041 0.00089
Se34 -0.00009 -0.00076 -0.00005
Se35 -0.00030 0.00147 0.00082
Se36 0.00025 0.00022 0.00063
Y1 0.03629 0.08238 0.00222
Y2 0.00217 0.00758 -0.00259
Y3 0.00004 0.00170 -0.00063
Y4 0.00148 0.00885 -0.00026
La1 -0.00292 -0.00404 0.00124
La2 -0.00205 -0.00241 0.00089
La3 -0.00054 -0.00009 -0.00154
La4 -0.00099 -0.00002 -0.00013

Y1 moved by 0.00000 0.00000 0.01500; energy -294489.616542
Li1 -0.00037 0.00036 0.00119
Li2 0.00284 0.00264 0.00026
Li3 0.00000 0.00004 0.00073
Li4 -0.00017 0.00041 -0.00098
Cl1 0.00010 -0.00088 -0.00060
Cl2 -0.00023 0.00043 -0.00021
Cl3 0.00025 0.00202 0.00149
Cl4 0.00003 0.00160 -0.00184
Ge1 -0.00549 0.01244 -0.00244
Ge2 -0.00165 0.00139 0.00228
Ge3 -0.01088 -0.01098 -0.00237
Ge4 -0.00100 0.00009 0.00217
Ge5 -0.01467 0.00147 -0.00369
Ge6 0.01385 0.00124 -0.00333
Ge7 0.00024 -0.00031 0.00224
Ge8 0.00484 -0.01195 -0.00198
Ge9 0.00064 -0.00006 0.00266
Ge10 0.01044 0.01111 -0.00282
Ge11 0.00157 0.00243 0.00383
Ge12 -0.00174 0.00012 0.00290
Se1 0.00027 0.00060 -0.00079
Se2 -0.00044 -0.00187 -0.00182
Se3 0.00285 -0.00089 -0.00238
Se4 -0.00072 -0.00034 0.00620
Se5 0.00047 -0.00029 -0.00259
Se6 0.00154 -0.00153 -0.00158
Se7 0.00061 -0.00073 -0.00297
Se8 -0.00957 -0.00809 0.01203
Se9 0.00391 -0.00314 0.00123
Se10 -0.00262 0.00266 0.00032
Se11 -0.00074 -0.00188 0.00013
Se12 -0.00363 -0.00228 0.00000
Se13 -0.00094 -0.00034 -0.00265
Se14 -0.00466 0.01570 0.01793
Se15 0.02003 -0.00777 0.02084
Se16 -0.01978 0.00775 0.02039
Se17 0.00013 0.00053 -0.00088
Se18 0.00177 0.00376 0.00145
Se19 0.00038 0.00051 0.00854
Se20 -0.00110 0.00028 -0.00153
Se21 -0.00070 -0.00117 -0.00229
Se22 -0.00020 -0.00016 -0.00252
Se23 0.00026 -0.00026 0.00554
Se24 -0.00181 -0.00064 -0.00165
Se25 0.01327 0.00920 0.01634
Se26 -0.00116 0.00019 -0.00325
Se27 -0.00002 0.00004 -0.00021
Se28 0.00117 -0.00116 -0.00103
Se29 0.00380 0.00000 0.00134
Se30 0.00047 -0.00011 -0.00104
Se31 0.00488 -0.01781 0.02027
Se32 0.00092 -0.00019 -0.00280
Se33 0.00045 -0.00066 -0.00304
Se34 -0.00020 0.00033 -0.00287
Se35 -0.00144 -0.00358 0.00046
Se36 0.00008 -0.00024 -0.00024
Y1 -0.00338 -0.00041 -0.15412
Y2 -0.00015 0.00138 0.02498
Y3 -0.00068 -0.00013 0.00470
Y4 -0.00041 0.00069 0.02914
La1 0.00023 0.00061 -0.00605
La2 -0.00276 -0.00300 0.00323
La3 0.00030 0.00044 0.00168
La4 0.00072 0.00039 0.00205

Y1 moved by 0.00000 0.00000 -0.01500; energy -294489.616525
Li1 -0.00023 0.00053 -0.00012
Li2 0.00252 0.00284 -0.00028
Li3 -0.00007 -0.00002 -0.00074
Li4 -0.00044 0.00048 -0.00010
Cl1 -0.00010 -0.00019 0.00059
Cl2 -0.00001 0.00006 0.00021
Cl3 0.00000 0.00013 0.00040
Cl4 0.00022 0.00056 -0.00005
Ge1 0.00284 -0.01145 0.00283
Ge2 -0.00104 -0.00036 -0.00271
Ge3 0.01009 0.01281 0.00371
Ge4 0.00012 0.00170 -0.00345
Ge5 0.01313 -0.00143 0.00419
Ge6 -0.01184 0.00329 0.00179
Ge7 -0.00017 0.00204 -0.00268
Ge8 -0.00474 0.01369 0.00247
Ge9 -0.00082 -0.00132 -0.00288
Ge10 -0.01055 -0.01248 0.00299
Ge11 0.00045 0.00208 -0.00227
Ge12 0.00021 -0.00010 -0.00342
Se1 0.00007 0.00052 0.00393
Se2 -0.00066 0.00192 0.00183
Se3 -0.00197 -0.00025 0.00239
Se4 0.00011 -0.00010 -0.00622
Se5 0.00040 -0.00040 0.00162
Se6 -0.00190 -0.00458 0.00157
Se7 0.00090 0.00009 0.00272
Se8 0.01184 0.00756 -0.01232
Se9 -0.00273 0.00312 -0.00098
Se10 0.00248 -0.00300 -0.00145
Se11 0.00057 -0.00172 0.00192
Se12 0.00346 -0.00132 -0.00204
Se13 -0.00035 0.00048 0.00249
Se14 0.00325 -0.01634 -0.01830
Se15 -0.02137 0.00813 -0.02190
Se16 0.01987 -0.00728 -0.02010
Se17 0.00020 -0.00074 0.00026
Se18 -0.00148 -0.00397 -0.00084
Se19 -0.00001 0.00080 -0.01169
Se20 0.00039 -0.00261 0.00153
Se21 0.00272 -0.00255 0.00228
Se22 -0.00032 -0.00024 0.00253
Se23 0.00060 -0.00043 -0.00458
Se24 0.00232 0.00213 0.00166
Se25 -0.01387 -0.00945 -0.01501
Se26 -0.00024 -0.00050 0.00242
Se27 -0.00013 -0.00038 0.00132
Se28 0.00003 0.00113 0.00080
Se29 -0.00328 -0.00046 -0.00132
Se30 0.00005 -0.00035 0.00101
Se31 -0.00432 0.01556 -0.01926
Se32 -0.00020 -0.00118 0.00241
Se33 0.00042 0.00051 0.00339
Se34 -0.00034 -0.00059 0.00325
Se35 0.00171 0.00357 -0.00165
Se36 0.00021 0.00023 0.00144
Y1 0.00211 0.00043 0.15523
Y2 -0.00020 -0.00209 -0.02561
Y3 -0.00076 0.00001 -0.00588
Y4 -0.00195 0.00151 -0.02843
La1 0.00023 0.00002 0.00929
La2 0.00142 -0.00109 -0.00324
La3 0.00013 0.00018 -0.00491
La4 0.00101 0.00093 -0.00206

Y2 moved by 0.00936 -0.00001 0.01172; energy -294489.616688
Li1 0.00014 0.00045 -0.00008
Li2 0.00256 0.00319 -0.00107
Li3 0.00004 0.00067 -0.00194
Li4 -0.00027 0.00032 -0.00125
Cl1 0.00024 -0.00061 0.00166
Cl2 -0.00134 0.00005 0.00076
Cl3 -0.00029 0.00013 0.00175
Cl4 0.00013 0.00045 0.00023
Ge1 0.00608 -0.01136 0.00071
Ge2 0.00040 0.00442 -0.00393
Ge3 0.00280 0.00520 0.00104
Ge4 -0.01286 -0.01011 -0.00477
Ge5 -0.00202 0.00064 0.00231
Ge6 -0.01197 0.00817 -0.01091
Ge7 0.00045 0.00193 0.00064
Ge8 0.00059 0.00041 0.00251
Ge9 -0.00071 -0.00189 0.00235
Ge10 0.00037 -0.00102 0.00161
Ge11 0.01207 0.00649 0.00440
Ge12 -0.00024 0.00039 0.00214
Se1 0.00272 0.00241 -0.00052
Se2 -0.00314 0.00245 0.00388
Se3 0.00057 -0.00071 -0.00161
Se4 0.00225 -0.00125 -0.00102
Se5 0.00041 -0.00070 -0.00034
Se6 0.00151 -0.00433 0.00545
Se7 0.00659 -0.00147 0.00610
Se8 0.01992 0.00929 0.02333
Se9 -0.00268 0.00170 -0.00012
Se10 -0.00034 0.00004 -0.00121
Se11 -0.00210 -0.00301 0.00084
Se12 0.00202 -0.00238 0.00089
Se13 0.00042 0.01667 0.01638
Se14 0.00778 -0.01499 0.01831
Se15 0.00018 -0.00051 0.00266
Se16 0.00057 -0.00064 -0.00188
Se17 0.00211 0.00349 -0.00020
Se18 -0.00004 -0.00108 0.00056
Se19 0.00009 0.00040 -0.00212
Se20 -0.00049 -0.00137 -0.00150
Se21 0.00656 -0.00345 0.00873
Se22 -0.00173 -0.00051 -0.00188
Se23 -0.00042 0.00101 -0.00130
Se24 0.00026 0.00101 -0.00173
Se25 -0.00057 0.00000 -0.00195
Se26 0.00039 -0.00031 -0.00117
Se27 -0.00041 -0.00019 0.00016
Se28 0.00068 -0.00028 0.00109
Se29 0.00031 -0.00019 -0.00069
Se30 -0.00006 -0.00043 -0.00078
Se31 0.00076 -0.00045 -0.00173
Se32 -0.00024 -0.00097 -0.00263
Se33 0.00061 0.00016 -0.00269
Se34 0.02570 -0.01215 0.02325
Se35 0.00007 0.00004 -0.00109
Se36 0.00017 0.00041 -0.00013
Y1 -0.00346 0.00214 0.02055
Y2 -0.06080 0.00217 -0.12287
Y3 -0.00719 -0.00047 0.01901
Y4 -0.00232 0.00121 0.00366
La1 0.00111 -0.00070 0.00307
La2 0.00347 -0.00005 -0.00727
La3 0.00130 -0.00044 -0.00006
La4 0.00129 0.00048 0.00238

Y2 moved by -0.00936 0.00001 -0.01172; energy -294489.616692
Li1 -0.00075 0.00044 0.00114
Li2 0.00279 0.00228 0.00105
Li3 -0.00010 -0.00066 0.00194
Li4 -0.00034 0.00058 0.00019
Cl1 -0.00025 -0.00044 -0.00167
Cl2 0.00110 0.00044 -0.00076
Cl3 0.00054 0.00202 0.00013
Cl4 0.00013 0.00171 -0.00212
Ge1 -0.00866 0.01228 -0.00023
Ge2 -0.00312 -0.00330 0.00346
Ge3 -0.00374 -0.00345 0.00023
Ge4 0.01209 0.01197 0.00353
Ge5 0.00051 -0.00063 -0.00181
Ge6 0.01408 -0.00360 0.00935
Ge7 -0.00039 -0.00019 -0.00107
Ge8 -0.00053 0.00133 -0.00206
Ge9 0.00051 0.00051 -0.00259
Ge10 -0.00056 -0.00038 -0.00140
Ge11 -0.01011 -0.00202 -0.00286
Ge12 -0.00128 -0.00037 -0.00265
Se1 -0.00241 -0.00132 0.00369
Se2 0.00205 -0.00240 -0.00385
Se3 0.00030 -0.00044 0.00161
Se4 -0.00278 0.00086 0.00100
Se5 0.00045 -0.00001 -0.00064
Se6 -0.00181 -0.00166 -0.00544
Se7 -0.00512 0.00077 -0.00630
Se8 -0.01673 -0.00960 -0.02170
Se9 0.00388 -0.00173 0.00033
Se10 0.00018 -0.00038 0.00009
Se11 0.00192 -0.00060 0.00122
Se12 -0.00218 -0.00121 -0.00295
Se13 -0.00169 -0.01730 -0.01712
Se14 -0.00917 0.01459 -0.01767
Se15 -0.00062 0.00020 -0.00307
Se16 0.00030 0.00049 0.00152
Se17 -0.00181 -0.00373 -0.00040
Se18 0.00038 0.00090 0.00005
Se19 0.00026 0.00072 -0.00100
Se20 -0.00021 -0.00097 0.00150
Se21 -0.00514 -0.00040 -0.00884
Se22 0.00121 0.00011 0.00189
Se23 0.00126 -0.00168 0.00225
Se24 0.00026 0.00048 0.00173
Se25 -0.00081 -0.00031 0.00275
Se26 -0.00178 0.00000 0.00034
Se27 0.00026 -0.00014 0.00095
Se28 0.00053 0.00023 -0.00131
Se29 0.00020 -0.00027 0.00072
Se30 0.00058 -0.00002 0.00074
Se31 -0.00006 -0.00093 0.00213
Se32 0.00096 -0.00040 0.00227
Se33 0.00026 -0.00031 0.00308
Se34 -0.02724 0.01304 -0.02409
Se35 0.00021 -0.00005 -0.00010
Se36 0.00012 -0.00043 0.00134
Y1 0.00192 -0.00224 -0.01902
Y2 0.06022 -0.00289 0.12283
Y3 0.00587 0.00035 -0.02053
Y4 -0.00005 0.00099 -0.00367
La1 -0.00068 0.00131 0.00016
La2 -0.00479 -0.00403 0.00721
La3 -0.00087 0.00109 -0.00317
La4 0.00045 0.00083 -0.00238

Y2 moved by 0.00724 0.01314 0.00000; energy -294489.617028
Li1 -0.00044 0.00120 0.00091
Li2 0.00455 0.00460 0.00000
Li3 0.00012 0.00253 0.00000
Li4 -0.00044 0.00120 -0.00091
Cl1 0.00042 -0.00167 0.00000
Cl2 -0.00041 0.00032 0.00000
Cl3 -0.00048 0.00056 0.00055
Cl4 -0.00048 0.00056 -0.00055
Ge1 0.00031 -0.00649 -0.00210
Ge2 0.00031 -0.00649 0.00210
Ge3 -0.00459 0.00702 0.00961
Ge4 -0.00460 0.00702 -0.00961
Ge5 -0.00052 0.00135 -0.00072
Ge6 0.01088 0.00896 -0.00844
Ge7 0.00089 0.00048 -0.00080
Ge8 0.00089 0.00048 0.00079
Ge9 -0.00119 -0.00055 -0.00062
Ge10 -0.00119 -0.00055 0.00062
Ge11 0.01089 0.00896 0.00843
Ge12 -0.00052 0.00135 0.00072
Se1 0.00119 0.00041 0.00262
Se2 0.00056 0.00069 0.00000
Se3 0.00047 -0.00095 0.00000
Se4 -0.00161 -0.00070 0.00180
Se5 0.00020 0.00074 0.00016
Se6 -0.00151 -0.01319 0.00000
Se7 0.01441 0.00921 -0.01101
Se8 0.01442 0.00921 0.01100
Se9 -0.00127 0.00142 -0.00034
Se10 -0.00046 -0.00012 -0.00078
Se11 -0.00256 -0.00373 -0.00021
Se12 -0.00256 -0.00373 0.00021
Se13 0.00247 0.02657 0.01799
Se14 0.00246 0.02657 -0.01799
Se15 -0.00047 0.00711 0.00110
Se16 0.00008 0.00038 -0.00078
Se17 0.00052 -0.00142 0.00096
Se18 0.00052 -0.00142 -0.00096
Se19 0.00119 0.00041 -0.00262
Se20 -0.00067 -0.00122 0.00000
Se21 0.00243 -0.00226 0.00000
Se22 -0.00161 -0.00070 -0.00180
Se23 0.00020 0.00074 -0.00016
Se24 0.00065 0.00074 0.00000
Se25 -0.00044 -0.00014 -0.00036
Se26 -0.00044 -0.00014 0.00036
Se27 -0.00046 -0.00012 0.00078
Se28 -0.00127 0.00142 0.00034
Se29 -0.00020 -0.00040 0.00015
Se30 -0.00020 -0.00040 -0.00015
Se31 0.00041 0.00011 0.00162
Se32 0.00041 0.00011 -0.00162
Se33 0.00008 0.00038 0.00078
Se34 -0.00047 0.00711 -0.00110
Se35 0.00005 -0.00023 -0.00070
Se36 0.00005 -0.00023 0.00070
Y1 -0.00268 -0.00810 0.00206
Y2 -0.04362 -0.07662 0.00001
Y3 -0.00268 -0.00810 -0.00206
Y4 -0.00193 -0.00085 0.00000
La1 0.00236 0.00073 0.00188
La2 0.00364 -0.00199 0.00000
La3 0.00236 0.00073 -0.00188
La4 0.00158 0.00110 0.00000

Y2 moved by -0.00724 -0.01314 0.00000; energy -294489.617034
Li1 -0.00016 -0.00032 0.00016
Li2 0.00082 0.00087 0.00000
Li3 -0.00021 -0.00250 0.00000
Li4 -0.00016 -0.00032 -0.00016
Cl1 -0.00044 0.00061 0.00000
Cl2 0.00017 0.00016 0.00000
Cl3 0.00074 0.00160 0.00133
Cl4 0.00074 0.00160 -0.00133
Ge1 -0.00300 0.00756 0.00252
Ge2 -0.00300 0.00756 -0.00251
Ge3 0.00357 -0.00527 -0.00821
Ge4 0.00358 -0.00527 0.00821
Ge5 -0.00098 -0.00134 0.00124
Ge6 -0.00895 -0.00449 0.00699
Ge7 -0.00083 0.00127 0.00035
Ge8 -0.00083 0.00127 -0.00035
Ge9 0.00100 -0.00085 0.00041
Ge10 0.00100 -0.00085 -0.00041
Ge11 -0.00895 -0.00449 -0.00699
Ge12 -0.00099 -0.00134 -0.00124
Se1 -0.00083 0.00071 0.00051
Se2 -0.00166 -0.00067 0.00000
Se3 0.00039 -0.00020 0.00000
Se4 0.00109 0.00032 -0.00184
Se5 0.00065 -0.00144 -0.00112
Se6 0.00130 0.00724 0.00000
Se7 -0.01247 -0.00983 0.01042
Se8 -0.01248 -0.00983 -0.01041
Se9 0.00247 -0.00147 0.00057
Se10 0.00031 -0.00022 -0.00034
Se11 0.00240 0.00012 0.00228
Se12 0.00240 0.00012 -0.00228
Se13 -0.00376 -0.02727 -0.01915
Se14 -0.00375 -0.02727 0.01915
Se15 -0.00004 -0.00725 -0.00138
Se16 0.00080 -0.00053 0.00042
Se17 -0.00016 0.00125 -0.00156
Se18 -0.00016 0.00125 0.00156
Se19 -0.00083 0.00071 -0.00051
Se20 -0.00003 -0.00111 0.00000
Se21 -0.00092 -0.00156 0.00000
Se22 0.00109 0.00032 0.00184
Se23 0.00065 -0.00144 0.00112
Se24 -0.00014 0.00076 0.00000
Se25 -0.00095 -0.00017 0.00118
Se26 -0.00095 -0.00017 -0.00118
Se27 0.00031 -0.00022 0.00034
Se28 0.00247 -0.00147 -0.00057
Se29 0.00072 -0.00005 -0.00012
Se30 0.00072 -0.00005 0.00012
Se31 0.00029 -0.00149 -0.00124
Se32 0.00029 -0.00149 0.00124
Se33 0.00080 -0.00053 -0.00042
Se34 -0.00004 -0.00725 0.00138
Se35 0.00024 0.00022 -0.00049
Se36 0.00024 0.00022 0.00049
Y1 0.00123 0.00804 -0.00099
Y2 0.04313 0.07727 -0.00001
Y3 0.00123 0.00804 0.00099
Y4 -0.00045 0.00306 0.00000
La1 -0.00195 -0.00011 0.00136
La2 -0.00498 -0.00211 0.00000
La3 -0.00195 -0.00011 -0.00135
La4 0.00015 0.00021 0.00000

Y4 moved by 0.00936 -0.00001 0.01172; energy -294489.616699
Li1 -0.00034 0.00041 0.00103
Li2 0.00260 0.00281 0.00067
Li3 0.00007 0.00002 0.00087
Li4 -0.00023 0.00042 0.00000
Cl1 0.00007 -0.00054 -0.00055
Cl2 -0.00026 0.00017 -0.00044
Cl3 0.00024 0.00068 0.00010
Cl4 0.00014 0.00117 -0.00161
Ge1 -0.00083 0.00156 0.00132
Ge2 -0.00094 0.00004 0.00242
Ge3 -0.00122 -0.00020 0.00334
Ge4 0.00022 0.00040 0.00093
Ge5 0.01016 0.00268 0.00208
Ge6 0.00135 0.00243 0.00175
Ge7 0.00861 -0.01421 -0.00042
Ge8 0.00100 0.00594 -0.00345
Ge9 0.00253 0.00379 -0.00029
Ge10 -0.01333 -0.01417 -0.00408
Ge11 0.00022 0.00272 0.00304
Ge12 -0.01107 0.00503 -0.00757
Se1 -0.00009 0.00054 0.00126
Se2 -0.00079 -0.00017 -0.00165
Se3 -0.00422 -0.00496 0.00481
Se4 -0.00190 -0.00061 -0.00216
Se5 -0.00073 0.00142 -0.00268
Se6 -0.00022 -0.00283 -0.00187
Se7 0.00030 -0.00040 -0.00306
Se8 0.00196 -0.00033 -0.00135
Se9 0.00009 0.00044 -0.00043
Se10 0.00032 -0.00126 0.00043
Se11 -0.00038 -0.00165 0.00029
Se12 0.00002 -0.00217 -0.00175
Se13 -0.00032 0.00049 -0.00176
Se14 -0.00115 -0.00028 -0.00225
Se15 -0.00003 0.00005 -0.00325
Se16 0.02904 -0.01058 0.02426
Se17 0.00005 0.00040 -0.00065
Se18 0.00018 -0.00002 -0.00030
Se19 0.00274 0.00242 -0.00349
Se20 -0.00225 0.00038 0.00417
Se21 0.00110 -0.00195 -0.00179
Se22 0.00180 -0.00082 -0.00152
Se23 0.00030 -0.00070 0.00023
Se24 0.00421 0.00311 0.00798
Se25 0.00421 -0.00330 0.00251
Se26 0.02504 0.01166 0.02286
Se27 -0.00360 0.00319 0.00073
Se28 0.00063 -0.00044 -0.00080
Se29 -0.00259 -0.00088 0.00031
Se30 0.00297 -0.00029 0.00141
Se31 0.00096 0.01388 0.01562
Se32 0.00729 -0.01290 0.01496
Se33 0.00111 -0.00106 0.00368
Se34 -0.00004 -0.00077 -0.00166
Se35 0.00229 0.00406 0.00022
Se36 -0.00005 -0.00130 0.00128
Y1 -0.00648 0.00142 0.02337
Y2 -0.00130 -0.00023 0.00367
Y3 -0.00604 0.00077 0.02162
Y4 -0.05831 0.00493 -0.12225
La1 0.00107 -0.00008 0.00330
La2 -0.00018 -0.00152 0.00259
La3 0.00079 -0.00049 -0.00008
La4 0.00316 0.00168 -0.00594

Y4 moved by -0.00936 0.00001 -0.01172; energy -294489.616722
Li1 -0.00026 0.00047 0.00004
Li2 0.00276 0.00266 -0.00069
Li3 -0.00015 0.00000 -0.00087
Li4 -0.00037 0.00047 -0.00107
Cl1 -0.00008 -0.00052 0.00055
Cl2 0.00001 0.00031 0.00044
Cl3 0.00001 0.00148 0.00178
Cl4 0.00012 0.00098 -0.00028
Ge1 -0.00186 -0.00054 -0.00089
Ge2 -0.00174 0.00099 -0.00283
Ge3 0.00033 0.00199 -0.00207
Ge4 -0.00110 0.00139 -0.00223
Ge5 -0.01167 -0.00272 -0.00163
Ge6 0.00067 0.00208 -0.00329
Ge7 -0.00842 0.01582 0.00005
Ge8 -0.00098 -0.00411 0.00385
Ge9 -0.00277 -0.00524 0.00003
Ge10 0.01327 0.01282 0.00435
Ge11 0.00181 0.00180 -0.00150
Ge12 0.00966 -0.00498 0.00709
Se1 0.00044 0.00059 0.00191
Se2 -0.00029 0.00021 0.00165
Se3 0.00506 0.00383 -0.00485
Se4 0.00138 0.00023 0.00214
Se5 0.00157 -0.00209 0.00168
Se6 -0.00013 -0.00327 0.00187
Se7 0.00121 -0.00023 0.00278
Se8 -0.00045 -0.00031 0.00159
Se9 0.00111 -0.00047 0.00066
Se10 -0.00046 0.00090 -0.00154
Se11 0.00020 -0.00194 0.00176
Se12 -0.00020 -0.00143 -0.00030
Se13 -0.00098 -0.00035 0.00161
Se14 -0.00013 0.00043 0.00244
Se15 -0.00050 -0.00032 0.00290
Se16 -0.02952 0.01160 -0.02604
Se17 0.00027 -0.00060 0.00004
Se18 0.00015 -0.00020 0.00092
Se19 -0.00243 -0.00132 0.00037
Se20 0.00153 -0.00270 -0.00415
Se21 0.00091 -0.00177 0.00179
Se22 -0.00234 0.00044 0.00155
Se23 0.00056 -0.00001 0.00073
Se24 -0.00366 -0.00144 -0.00797
Se25 -0.00578 0.00292 -0.00158
Se26 -0.02451 -0.01173 -0.02209
Se27 0.00345 -0.00349 0.00037
Se28 0.00056 0.00041 0.00057
Se29 0.00309 0.00041 -0.00026
Se30 -0.00247 -0.00015 -0.00146
Se31 -0.00033 -0.01600 -0.01575
Se32 -0.00680 0.01118 -0.01510
Se33 -0.00015 0.00083 -0.00342
Se34 -0.00049 0.00050 0.00202
Se35 -0.00204 -0.00410 -0.00142
Se36 0.00034 0.00132 -0.00008
Y1 0.00515 -0.00156 -0.02259
Y2 0.00098 -0.00043 -0.00367
Y3 0.00443 -0.00089 -0.02243
Y4 0.05559 -0.00300 0.12235
La1 -0.00063 0.00071 -0.00006
La2 -0.00116 -0.00256 -0.00258
La3 -0.00034 0.00110 -0.00316
La4 -0.00140 -0.00039 0.00595

Y4 moved by 0.00724 0.01314 0.00000; energy -294489.617019
Li1 -0.00035 0.00055 0.00058
Li2 0.00268 0.00301 0.00000
Li3 0.00030 0.00023 0.00000
Li4 -0.00035 0.00055 -0.00058
Cl1 0.00008 -0.00070 0.00000
Cl2 -0.00021 0.00026 0.00000
Cl3 -0.00001 0.00098 0.00097
Cl4 -0.00001 0.00098 -0.00097
Ge1 -0.00044 0.00040 -0.00062
Ge2 -0.00044 0.00040 0.00062
Ge3 -0.00172 0.00093 0.00006
Ge4 -0.00172 0.00093 -0.00006
Ge5 0.00987 0.00480 0.00509
Ge6 0.00135 0.00349 0.00025
Ge7 0.00179 -0.00525 -0.00244
Ge8 0.00179 -0.00525 0.00244
Ge9 -0.00640 0.00466 0.01081
Ge10 -0.00641 0.00466 -0.01081
Ge11 0.00135 0.00349 -0.00025
Ge12 0.00987 0.00480 -0.00510
Se1 0.00146 0.00047 0.00034
Se2 -0.00091 -0.00011 0.00000
Se3 -0.00716 -0.00509 0.00000
Se4 -0.00200 -0.00053 -0.00186
Se5 -0.00020 0.00085 -0.00135
Se6 0.00014 -0.00308 0.00000
Se7 0.00082 -0.00042 -0.00082
Se8 0.00082 -0.00042 0.00082
Se9 0.00014 0.00004 0.00024
Se10 -0.00187 0.00109 -0.00044
Se11 -0.00045 -0.00202 0.00116
Se12 -0.00045 -0.00202 -0.00116
Se13 -0.00049 0.00081 0.00157
Se14 -0.00049 0.00081 -0.00157
Se15 -0.00047 0.00029 0.00037
Se16 0.00155 0.00777 -0.00101
Se17 0.00006 -0.00020 -0.00024
Se18 0.00006 -0.00020 0.00024
Se19 0.00146 0.00047 -0.00035
Se20 0.00053 -0.00043 0.00000
Se21 0.00081 -0.00227 0.00000
Se22 -0.00200 -0.00053 0.00186
Se23 -0.00020 0.00085 0.00135
Se24 0.00621 0.00061 0.00000
Se25 0.01537 0.00967 -0.01403
Se26 0.01537 0.00967 0.01402
Se27 -0.00187 0.00109 0.00044
Se28 0.00014 0.00004 -0.00024
Se29 -0.00247 -0.00142 -0.00090
Se30 -0.00247 -0.00142 0.00090
Se31 0.00275 0.02495 0.01675
Se32 0.00275 0.02495 -0.01675
Se33 0.00155 0.00777 0.00101
Se34 -0.00047 0.00029 -0.00037
Se35 0.00060 -0.00124 0.00062
Se36 0.00060 -0.00124 -0.00062
Y1 -0.00338 -0.00774 0.00067
Y2 -0.00089 -0.00227 0.00000
Y3 -0.00338 -0.00774 -0.00066
Y4 -0.03999 -0.08088 0.00001
La1 0.00206 0.00097 0.00159
La2 -0.00004 -0.00211 0.00000
La3 0.00206 0.00097 -0.00159
La4 0.00328 0.00502 0.00000

Y4 moved by -0.00724 -0.01314 0.00000; energy -294489.617002
Li1 -0.00026 0.00034 0.00048
Li2 0.00268 0.00245 0.00000
Li3 -0.00038 -0.00022 0.00000
Li4 -0.00026 0.00034 -0.00048
Cl1 -0.00009 -0.00036 0.00000
Cl2 -0.00003 0.00022 0.00000
Cl3 0.00027 0.00118 0.00091
Cl4 0.00027 0.00118 -0.00091
Ge1 -0.00225 0.00063 0.00104
Ge2 -0.00225 0.00063 -0.00104
Ge3 0.00083 0.00085 0.00123
Ge4 0.00083 0.00085 -0.00123
Ge5 -0.01144 -0.00486 -0.00471
Ge6 0.00068 0.00102 -0.00181
Ge7 -0.00173 0.00704 0.00199
Ge8 -0.00173 0.00704 -0.00199
Ge9 0.00609 -0.00612 -0.01092
Ge10 0.00610 -0.00612 0.01092
Ge11 0.00068 0.00102 0.00181
Ge12 -0.01144 -0.00486 0.00472
Se1 -0.00110 0.00066 0.00280
Se2 -0.00017 0.00015 0.00000
Se3 0.00809 0.00399 0.00000
Se4 0.00149 0.00015 0.00186
Se5 0.00105 -0.00154 0.00037
Se6 -0.00049 -0.00302 0.00000
Se7 0.00070 -0.00021 0.00057
Se8 0.00069 -0.00021 -0.00057
Se9 0.00105 -0.00008 -0.00001
Se10 0.00174 -0.00144 -0.00067
Se11 0.00027 -0.00157 0.00089
Se12 0.00027 -0.00157 -0.00089
Se13 -0.00081 -0.00068 -0.00175
Se14 -0.00081 -0.00068 0.00175
Se15 -0.00006 -0.00055 -0.00075
Se16 -0.00072 -0.00790 0.00060
Se17 0.00027 -0.00001 -0.00038
Se18 0.00027 -0.00001 0.00038
Se19 -0.00110 0.00066 -0.00280
Se20 -0.00125 -0.00192 0.00000
Se21 0.00120 -0.00145 0.00000
Se22 0.00148 0.00015 -0.00186
Se23 0.00105 -0.00154 -0.00037
Se24 -0.00526 0.00179 0.00000
Se25 -0.01645 -0.01013 0.01451
Se26 -0.01645 -0.01013 -0.01450
Se27 0.00174 -0.00144 0.00067
Se28 0.00105 -0.00008 0.00001
Se29 0.00299 0.00096 0.00096
Se30 0.00299 0.00096 -0.00096
Se31 -0.00223 -0.02740 -0.01740
Se32 -0.00222 -0.02740 0.01740
Se33 -0.00072 -0.00790 -0.00060
Se34 -0.00006 -0.00055 0.00075
Se35 -0.00030 0.00125 -0.00180
Se36 -0.00030 0.00125 0.00180
Y1 0.00193 0.00770 0.00065
Y2 0.00057 0.00164 0.00000
Y3 0.00193 0.00770 -0.00065
Y4 0.03721 0.08456 -0.00001
La1 -0.00162 -0.00035 0.00164
La2 -0.00130 -0.00197 0.00000
La3 -0.00162 -0.00035 -0.00164
La4 -0.00156 -0.00373 0.00000

La1 moved by 0.01500 -0.00002 0.00000; energy -294489.616965
Li1 -0.00022 0.00025 0.00045
Li2 0.00421 0.00058 -0.00184
Li3 -0.00443 -0.00138 -0.00108
Li4 0.00031 0.00037 -0.00036
Cl1 -0.00108 -0.00024 0.00026
Cl2 0.00022 0.00057 -0.00017
Cl3 -0.00025 0.00278 0.00148
Cl4 0.00037 0.00178 -0.00128
Ge1 0.00490 -0.00665 0.01006
Ge2 -0.00172 -0.00062 0.00051
Ge3 -0.00673 0.00825 -0.00082
Ge4 -0.00015 0.00237 0.00011
Ge5 0.00811 0.00748 0.00766
Ge6 0.01316 0.01459 -0.00761
Ge7 -0.00064 -0.00044 -0.00079
Ge8 0.00196 -0.00596 -0.00931
Ge9 0.00022 0.00033 -0.00086
Ge10 -0.00476 0.00505 0.00141
Ge11 0.00260 0.00233 -0.00102
Ge12 0.00089 -0.00037 0.00086
Se1 -0.00012 0.00026 0.00169
Se2 -0.00013 0.00102 -0.00102
Se3 -0.00055 -0.00201 -0.00223
Se4 -0.00108 0.00087 -0.00056
Se5 0.00073 0.00007 -0.00066
Se6 0.00162 -0.00406 -0.00113
Se7 0.00032 -0.00027 -0.00035
Se8 -0.00121 0.00052 -0.00099
Se9 0.00306 -0.00111 0.00181
Se10 0.00683 -0.00271 -0.00172
Se11 0.00064 -0.00247 0.00365
Se12 0.02193 -0.01407 -0.01790
Se13 -0.00131 -0.00039 0.00031
Se14 -0.00345 -0.00314 0.00111
Se15 0.00028 -0.00290 -0.00024
Se16 0.00084 -0.00246 -0.00020
Se17 0.00056 -0.00005 -0.00143
Se18 0.01909 0.00991 0.01463
Se19 0.00184 0.00056 -0.00121
Se20 0.00023 -0.00006 0.00124
Se21 -0.00015 -0.00354 0.00217
Se22 -0.00076 -0.00009 0.00011
Se23 0.00753 0.00318 0.00075
Se24 0.00105 -0.00039 0.00111
Se25 -0.00211 0.00065 0.00170
Se26 -0.00097 -0.00009 -0.00036
Se27 0.00043 -0.00053 0.00097
Se28 0.00082 -0.00044 -0.00118
Se29 0.01824 -0.00919 0.01177
Se30 0.00112 -0.00045 -0.00109
Se31 -0.00184 -0.00299 -0.00122
Se32 0.00015 -0.00106 -0.00032
Se33 0.00043 -0.00038 0.00031
Se34 -0.00042 -0.00077 0.00005
Se35 0.01396 0.00548 -0.01015
Se36 0.00039 0.00041 0.00117
Y1 0.00299 0.00146 0.00059
Y2 0.00143 0.00127 -0.00012
Y3 0.00002 0.00040 -0.00067
Y4 -0.00004 0.00257 0.00018
La1 -0.09749 -0.00127 0.00184
La2 -0.00039 -0.00510 0.00145
La3 -0.00270 0.00063 -0.00161
La4 -0.00875 0.00166 0.00010

La1 moved by -0.01500 0.00002 0.00000; energy -294489.616961
Li1 -0.00038 0.00064 0.00062
Li2 0.00117 0.00490 0.00182
Li3 0.00431 0.00141 0.00109
Li4 -0.00091 0.00052 -0.00071
Cl1 0.00107 -0.00081 -0.00026
Cl2 -0.00046 -0.00008 0.00017
Cl3 0.00050 -0.00061 0.00041
Cl4 -0.00011 0.00038 -0.00062
Ge1 -0.00754 0.00781 -0.00977
Ge2 -0.00096 0.00165 -0.00094
Ge3 0.00578 -0.00642 0.00211
Ge4 -0.00074 -0.00057 -0.00140
Ge5 -0.00954 -0.00742 -0.00702
Ge6 -0.01098 -0.00996 0.00593
Ge7 0.00071 0.00218 0.00034
Ge8 -0.00177 0.00780 0.00987
Ge9 -0.00042 -0.00171 0.00064
Ge10 0.00452 -0.00641 -0.00120
Ge11 -0.00057 0.00218 0.00256
Ge12 -0.00240 0.00037 -0.00136
Se1 0.00046 0.00085 0.00145
Se2 -0.00097 -0.00100 0.00102
Se3 0.00140 0.00085 0.00220
Se4 0.00080 -0.00098 0.00055
Se5 0.00013 -0.00077 -0.00030
Se6 -0.00196 -0.00202 0.00114
Se7 0.00119 -0.00036 0.00010
Se8 0.00271 -0.00117 0.00127
Se9 -0.00194 0.00120 -0.00167
Se10 -0.00707 0.00246 0.00074
Se11 -0.00082 -0.00113 -0.00158
Se12 -0.02105 0.00997 0.01491
Se13 0.00001 0.00052 -0.00047
Se14 0.00214 0.00324 -0.00092
Se15 -0.00081 0.00262 -0.00012
Se16 0.00003 0.00230 -0.00017
Se17 -0.00023 -0.00016 0.00082
Se18 -0.01890 -0.01060 -0.01443
Se19 -0.00148 0.00056 -0.00193
Se20 -0.00095 -0.00230 -0.00123
Se21 0.00215 -0.00019 -0.00215
Se22 0.00023 -0.00031 -0.00009
Se23 -0.00770 -0.00385 0.00026
Se24 -0.00053 0.00189 -0.00112
Se25 0.00069 -0.00097 -0.00090
Se26 -0.00042 -0.00022 -0.00046
Se27 -0.00058 0.00018 0.00016
Se28 0.00037 0.00040 0.00094
Se29 -0.01707 0.00845 -0.01104
Se30 -0.00059 0.00000 0.00105
Se31 0.00255 0.00159 0.00158
Se32 0.00056 -0.00031 -0.00006
Se33 0.00044 0.00023 0.00006
Se34 -0.00012 0.00050 0.00031
Se35 -0.01378 -0.00579 0.00926
Se36 -0.00010 -0.00042 0.00003
Y1 -0.00444 -0.00158 0.00059
Y2 -0.00175 -0.00190 0.00012
Y3 -0.00145 -0.00052 -0.00051
Y4 -0.00233 -0.00037 -0.00018
La1 0.09732 0.00256 0.00173
La2 -0.00093 0.00097 -0.00142
La3 0.00312 0.00001 -0.00162
La4 0.01042 -0.00030 -0.00024

La1 moved by 0.00724 0.01314 0.00000; energy -294489.616999
Li1 -0.00013 0.00048 0.00043
Li2 0.00299 0.00217 -0.00079
Li3 -0.00313 -0.00213 0.00180
Li4 0.00062 0.00077 -0.00028
Cl1 -0.00020 -0.00027 -0.00008
Cl2 -0.00064 -0.00034 0.00006
Cl3 0.00035 0.00087 0.00088
Cl4 0.00054 0.00063 -0.00052
Ge1 -0.01128 -0.00632 0.00351
Ge2 -0.00304 0.00064 -0.00100
Ge3 -0.00640 0.01572 0.00451
Ge4 0.00027 0.00216 0.00056
Ge5 0.00516 -0.00394 0.00999
Ge6 0.00928 -0.00068 -0.01032
Ge7 -0.00117 0.00125 0.00035
Ge8 -0.00908 -0.00303 -0.00268
Ge9 0.00083 -0.00017 -0.00135
Ge10 -0.00315 0.00971 -0.00360
Ge11 0.00136 0.00124 0.00018
Ge12 -0.00015 -0.00091 0.00025
Se1 -0.00026 0.00040 0.00157
Se2 0.00147 0.00096 0.00109
Se3 0.00000 0.00050 -0.00090
Se4 -0.00074 0.00758 -0.00037
Se5 0.00096 -0.00049 -0.00035
Se6 0.00174 -0.00509 -0.00199
Se7 0.00147 -0.00043 0.00026
Se8 0.00446 -0.00026 -0.00034
Se9 0.00396 0.01874 -0.01295
Se10 0.00273 0.01941 0.01361
Se11 0.00022 -0.00178 0.00162
Se12 0.00335 0.00227 -0.00057
Se13 -0.00096 -0.00007 0.00009
Se14 -0.00218 -0.00026 0.00170
Se15 0.00077 -0.00447 -0.00094
Se16 0.00086 -0.00348 0.00048
Se17 0.00065 0.00016 -0.00239
Se18 0.02132 0.01593 0.01934
Se19 0.00088 -0.00539 -0.00073
Se20 0.00185 -0.00030 -0.00108
Se21 0.00081 -0.00102 0.00059
Se22 -0.00036 0.00016 -0.00005
Se23 0.00882 0.00299 0.00029
Se24 0.00073 -0.00074 0.00182
Se25 0.00186 0.00002 0.00050
Se26 -0.00044 -0.00029 -0.00050
Se27 -0.00006 0.00028 -0.00007
Se28 0.00083 0.00078 0.00152
Se29 0.00349 0.00528 -0.00107
Se30 0.00044 -0.00024 -0.00040
Se31 -0.00124 -0.00080 -0.00157
Se32 0.00005 -0.00089 -0.00029
Se33 0.00041 -0.00063 0.00037
Se34 -0.00028 -0.00083 0.00001
Se35 0.01381 0.01087 -0.01077
Se36 0.00068 0.00090 0.00161
Y1 0.00227 0.00433 0.00085
Y2 -0.00064 0.00154 -0.00020
Y3 -0.00080 0.00080 -0.00074
Y4 -0.00147 0.00293 0.00032
La1 -0.04810 -0.07956 -0.00677
La2 -0.00252 0.00197 -0.00291
La3 -0.00091 -0.00206 -0.00161
La4 -0.00297 -0.00756 0.00002

La1 moved by -0.00724 -0.01314 0.00000; energy -294489.616986
Li1 -0.00047 0.00041 0.00064
Li2 0.00237 0.00333 0.00080
Li3 0.00310 0.00219 -0.00179
Li4 -0.00123 0.00013 -0.00080
Cl1 0.00020 -0.00079 0.00008
Cl2 0.00040 0.00083 -0.00007
Cl3 -0.00009 0.00127 0.00101
Cl4 -0.00029 0.00154 -0.00138
Ge1 0.00865 0.00731 -0.00303
Ge2 0.00036 0.00039 0.00056
Ge3 0.00552 -0.01407 -0.00334
Ge4 -0.00117 -0.00038 -0.00186
Ge5 -0.00670 0.00375 -0.00935
Ge6 -0.00723 0.00500 0.00863
Ge7 0.00124 0.00050 -0.00078
Ge8 0.00920 0.00476 0.00308
Ge9 -0.00104 -0.00122 0.00114
Ge10 0.00293 -0.01119 0.00392
Ge11 0.00066 0.00326 0.00138
Ge12 -0.00138 0.00092 -0.00077
Se1 0.00060 0.00072 0.00158
Se2 -0.00254 -0.00092 -0.00106
Se3 0.00087 -0.00162 0.00092
Se4 0.00082 -0.00719 0.00038
Se5 -0.00010 -0.00020 -0.00061
Se6 -0.00210 -0.00099 0.00201
Se7 0.00003 -0.00021 -0.00051
Se8 -0.00295 -0.00036 0.00059
Se9 -0.00302 -0.01817 0.01263
Se10 -0.00308 -0.01935 -0.01422
Se11 -0.00040 -0.00181 0.00041
Se12 -0.00347 -0.00582 -0.00147
Se13 -0.00033 0.00021 -0.00026
Se14 0.00088 0.00043 -0.00150
Se15 -0.00132 0.00423 0.00060
Se16 0.00001 0.00335 -0.00087
Se17 -0.00032 -0.00037 0.00181
Se18 -0.02183 -0.01710 -0.01985
Se19 -0.00052 0.00659 -0.00241
Se20 -0.00254 -0.00203 0.00106
Se21 0.00121 -0.00267 -0.00060
Se22 -0.00016 -0.00055 0.00007
Se23 -0.00814 -0.00367 0.00067
Se24 -0.00022 0.00226 -0.00184
Se25 -0.00325 -0.00031 0.00031
Se26 -0.00095 -0.00002 -0.00032
Se27 -0.00010 -0.00062 0.00119
Se28 0.00036 -0.00082 -0.00175
Se29 -0.00289 -0.00568 0.00115
Se30 0.00007 -0.00021 0.00038
Se31 0.00195 -0.00054 0.00193
Se32 0.00066 -0.00048 -0.00009
Se33 0.00046 0.00048 0.00000
Se34 -0.00025 0.00058 0.00036
Se35 -0.01401 -0.01148 0.01029
Se36 -0.00039 -0.00092 -0.00041
Y1 -0.00374 -0.00449 0.00033
Y2 0.00031 -0.00220 0.00018
Y3 -0.00064 -0.00092 -0.00044
Y4 -0.00090 -0.00073 -0.00031
La1 0.04956 0.08012 0.01043
La2 0.00120 -0.00606 0.00293
La3 0.00136 0.00269 -0.00163
La4 0.00477 0.00892 -0.00015

La1 moved by 0.00000 0.00000 0.01500; energy -294489.616750
Li1 -0.00033 0.00041 0.00115
Li2 0.00230 0.00356 0.00143
Li3 -0.00087 0.00295 0.00806
Li4 -0.00006 0.00048 -0.00086
Cl1 0.00015 -0.00061 -0.00039
Cl2 0.00001 0.00053 -0.00036
Cl3 0.00003 0.00100 0.00119
Cl4 0.00019 0.00175 -0.00208
Ge1 0.01302 0.00521 -0.00254
Ge2 -0.00058 0.00127 0.00200
Ge3 -0.00898 0.01157 -0.00130
Ge4 -0.00092 0.00119 0.00176
Ge5 0.00419 0.01279 -0.00179
Ge6 -0.00439 -0.01258 -0.00405
Ge7 -0.00087 0.00061 0.00226
Ge8 -0.01360 -0.00248 -0.00157
Ge9 0.00077 -0.00142 0.00219
Ge10 0.00777 -0.00993 -0.00170
Ge11 0.00093 0.00117 0.00356
Ge12 -0.00043 0.00072 0.00262
Se1 0.00030 0.00062 -0.00040
Se2 -0.00197 -0.00119 -0.00094
Se3 0.00022 -0.00270 -0.00182
Se4 -0.00154 -0.00099 0.00835
Se5 0.00044 -0.00049 -0.00250
Se6 0.00101 -0.00480 -0.00163
Se7 0.00018 -0.00064 -0.00120
Se8 -0.00278 -0.00032 0.00091
Se9 -0.00271 -0.01346 0.01090
Se10 0.00148 0.01695 0.01475
Se11 -0.00042 -0.00126 -0.00119
Se12 -0.01283 0.01179 0.01465
Se13 -0.00059 0.00017 -0.00108
Se14 0.00031 0.00292 0.00157
Se15 0.00092 -0.00326 0.00056
Se16 -0.00081 0.00249 0.00066
Se17 0.00030 0.00005 -0.00201
Se18 0.01435 0.00931 0.01724
Se19 0.00065 0.00054 0.00339
Se20 0.00161 -0.00026 -0.00137
Se21 0.00143 0.00012 -0.00157
Se22 -0.00033 -0.00007 -0.00217
Se23 0.00153 -0.00093 0.00918
Se24 -0.00073 0.00213 -0.00145
Se25 0.00218 -0.00053 0.00112
Se26 -0.00049 -0.00025 -0.00122
Se27 0.00048 -0.00046 -0.00233
Se28 0.00079 -0.00137 -0.00234
Se29 0.01079 -0.01121 0.01619
Se30 -0.00044 -0.00051 -0.00251
Se31 -0.00057 -0.00318 0.00135
Se32 0.00002 -0.00078 -0.00127
Se33 0.00036 0.00004 -0.00064
Se34 -0.00015 -0.00016 -0.00060
Se35 -0.01079 -0.00402 0.01237
Se36 0.00022 0.00067 -0.00156
Y1 -0.00030 0.00012 -0.00708
Y2 -0.00024 0.00001 0.00193
Y3 -0.00067 0.00000 0.00271
Y4 -0.00107 0.00101 0.00205
La1 0.00013 -0.00939 -0.12755
La2 0.00093 -0.00462 0.00426
La3 0.00022 0.00030 0.00300
La4 0.00028 -0.00063 0.02973

La1 moved by 0.00000 0.00000 -0.01500; energy -294489.616705
Li1 -0.00028 0.00048 -0.00008
Li2 0.00306 0.00192 -0.00143
Li3 0.00083 -0.00301 -0.00823
Li4 -0.00054 0.00042 -0.00021
Cl1 -0.00016 -0.00045 0.00039
Cl2 -0.00025 -0.00004 0.00036
Cl3 0.00022 0.00115 0.00070
Cl4 0.00006 0.00041 0.00018
Ge1 -0.01575 -0.00422 0.00303
Ge2 -0.00212 -0.00025 -0.00242
Ge3 0.00810 -0.00984 0.00255
Ge4 0.00004 0.00058 -0.00304
Ge5 -0.00570 -0.01271 0.00227
Ge6 0.00641 0.01715 0.00254
Ge7 0.00091 0.00112 -0.00270
Ge8 0.01357 0.00419 0.00197
Ge9 -0.00095 0.00002 -0.00241
Ge10 -0.00798 0.00850 0.00197
Ge11 0.00110 0.00335 -0.00200
Ge12 -0.00108 -0.00069 -0.00313
Se1 0.00004 0.00050 0.00354
Se2 0.00089 0.00124 0.00094
Se3 0.00064 0.00153 0.00184
Se4 0.00112 0.00067 -0.00833
Se5 0.00043 -0.00020 0.00153
Se6 -0.00137 -0.00129 0.00163
Se7 0.00133 0.00000 0.00094
Se8 0.00430 -0.00030 -0.00066
Se9 0.00376 0.01407 -0.01102
Se10 -0.00182 -0.01651 -0.01542
Se11 0.00024 -0.00234 0.00324
Se12 0.01327 -0.01570 -0.01708
Se13 -0.00071 -0.00004 0.00090
Se14 -0.00160 -0.00280 -0.00140
Se15 -0.00145 0.00299 -0.00092
Se16 0.00168 -0.00264 -0.00104
Se17 0.00003 -0.00026 0.00141
Se18 -0.01442 -0.01008 -0.01703
Se19 -0.00032 0.00057 -0.00653
Se20 -0.00229 -0.00207 0.00138
Se21 0.00058 -0.00384 0.00155
Se22 -0.00019 -0.00033 0.00218
Se23 -0.00076 0.00027 -0.00818
Se24 0.00126 -0.00062 0.00146
Se25 -0.00356 0.00024 -0.00029
Se26 -0.00089 -0.00006 0.00040
Se27 -0.00062 0.00012 0.00341
Se28 0.00041 0.00133 0.00210
Se29 -0.00957 0.01044 -0.01565
Se30 0.00094 0.00005 0.00246
Se31 0.00129 0.00178 -0.00096
Se32 0.00069 -0.00060 0.00088
Se33 0.00050 -0.00019 0.00101
Se34 -0.00038 -0.00010 0.00096
Se35 0.01073 0.00350 -0.01319
Se36 0.00007 -0.00067 0.00274
Y1 -0.00118 -0.00025 0.00826
Y2 -0.00009 -0.00066 -0.00192
Y3 -0.00077 -0.00012 -0.00388
Y4 -0.00130 0.00119 -0.00206
La1 0.00018 0.01030 0.13000
La2 -0.00227 0.00053 -0.00424
La3 0.00022 0.00032 -0.00622
La4 0.00146 0.00192 -0.02908

La2 moved by 0.00936 -0.00001 0.01172; energy -294489.616919
Li1 -0.00753 0.00313 -0.00644
Li2 0.00131 0.00206 -0.00795
Li3 0.00002 -0.00107 -0.00173
Li4 0.00351 0.00880 0.00062
Cl1 0.00160 -0.00303 0.00425
Cl2 0.02768 0.00670 0.00837
Cl3 0.00356 0.02156 0.02742
Cl4 0.00686 -0.02015 0.02679
Ge1 -0.01631 -0.00376 -0.00302
Ge2 -0.00305 0.01646 -0.00086
Ge3 0.00257 0.00144 -0.00408
Ge4 0.00056 0.00164 -0.00032
Ge5 -0.00068 0.00041 0.00199
Ge6 0.00212 0.00400 -0.00100
Ge7 -0.00041 0.00155 0.00244
Ge8 -0.00131 0.00081 0.00256
Ge9 -0.00014 -0.00033 0.00166
Ge10 0.00080 -0.00100 0.00178
Ge11 0.00152 -0.00053 -0.00176
Ge12 -0.00005 -0.00057 0.00089
Se1 0.00031 0.00055 0.00133
Se2 0.00183 -0.00055 0.00595
Se3 0.00034 -0.00056 -0.00136
Se4 -0.00035 -0.00059 -0.00066
Se5 0.00106 -0.00257 -0.00243
Se6 -0.00293 -0.00397 0.00316
Se7 0.01723 0.00152 0.01629
Se8 0.00252 -0.00128 0.00294
Se9 0.01289 -0.00606 0.00870
Se10 0.00017 0.00016 -0.00249
Se11 0.00002 -0.00126 0.00171
Se12 -0.00061 -0.00210 -0.00097
Se13 -0.00288 0.00057 0.00086
Se14 -0.00074 -0.00073 0.00057
Se15 -0.00084 -0.00016 0.00106
Se16 0.00043 0.00022 -0.00086
Se17 -0.00053 -0.00025 -0.00032
Se18 -0.00120 0.00203 0.00145
Se19 -0.00100 0.00037 -0.00157
Se20 -0.00012 -0.00117 -0.00168
Se21 0.00146 -0.00251 0.00187
Se22 -0.00046 0.00014 -0.00043
Se23 0.00308 0.00129 -0.00126
Se24 0.00016 0.00071 -0.00149
Se25 -0.00038 -0.00029 0.00002
Se26 -0.00106 -0.00034 -0.00203
Se27 0.00016 -0.00042 -0.00063
Se28 0.00056 -0.00223 0.00053
Se29 -0.00010 -0.00038 -0.00100
Se30 0.00039 -0.00004 -0.00070
Se31 0.00008 -0.00089 -0.00051
Se32 0.00018 -0.00087 -0.00097
Se33 0.00020 0.00012 -0.00074
Se34 -0.00174 0.00006 0.00048
Se35 0.00026 0.00036 -0.00141
Se36 0.00004 -0.00002 -0.00014
Y1 -0.00047 -0.00001 0.00180
Y2 0.00395 0.00047 -0.00720
Y3 0.00323 -0.00049 0.00323
Y4 -0.00070 0.00128 0.00258
La1 0.00151 -0.00434 0.00594
La2 -0.05855 -0.01628 -0.08481
La3 -0.00074 0.00213 0.00071
La4 0.00070 0.00030 0.00286

La2 moved by -0.00936 0.00001 -0.01172; energy -294489.616927
Li1 0.00692 -0.00226 0.00752
Li2 0.00405 0.00339 0.00795
Li3 -0.00009 0.00109 0.00173
Li4 -0.00410 -0.00782 -0.00169
Cl1 -0.00161 0.00196 -0.00425
Cl2 -0.02681 -0.00572 -0.00852
Cl3 -0.00354 -0.01860 -0.02503
Cl4 -0.00655 0.02327 -0.02936
Ge1 0.01352 0.00490 0.00342
Ge2 0.00056 -0.01562 0.00045
Ge3 -0.00347 0.00034 0.00539
Ge4 -0.00145 0.00016 -0.00095
Ge5 -0.00083 -0.00040 -0.00148
Ge6 -0.00008 0.00050 -0.00055
Ge7 0.00048 0.00019 -0.00290
Ge8 0.00137 0.00093 -0.00212
Ge9 -0.00006 -0.00107 -0.00189
Ge10 -0.00100 -0.00038 -0.00156
Ge11 0.00049 0.00504 0.00331
Ge12 -0.00147 0.00059 -0.00139
Se1 0.00004 0.00057 0.00182
Se2 -0.00290 0.00062 -0.00598
Se3 0.00053 -0.00059 0.00136
Se4 -0.00017 0.00020 0.00064
Se5 -0.00021 0.00190 0.00148
Se6 0.00259 -0.00214 -0.00322
Se7 -0.01700 -0.00253 -0.01754
Se8 -0.00103 0.00064 -0.00269
Se9 -0.01144 0.00541 -0.00809
Se10 -0.00033 -0.00050 0.00136
Se11 -0.00019 -0.00234 0.00034
Se12 0.00043 -0.00150 -0.00108
Se13 0.00160 -0.00043 -0.00102
Se14 -0.00058 0.00087 -0.00041
Se15 0.00030 -0.00009 -0.00143
Se16 0.00044 -0.00036 0.00050
Se17 0.00086 0.00003 -0.00030
Se18 0.00153 -0.00224 -0.00084
Se19 0.00135 0.00075 -0.00158
Se20 -0.00059 -0.00116 0.00168
Se21 0.00055 -0.00119 -0.00188
Se22 -0.00007 -0.00053 0.00045
Se23 -0.00220 -0.00198 0.00223
Se24 0.00036 0.00079 0.00150
Se25 -0.00100 -0.00002 0.00081
Se26 -0.00032 0.00003 0.00123
Se27 -0.00032 0.00008 0.00173
Se28 0.00057 0.00218 -0.00076
Se29 0.00062 -0.00007 0.00104
Se30 0.00013 -0.00041 0.00067
Se31 0.00063 -0.00049 0.00090
Se32 0.00053 -0.00051 0.00058
Se33 0.00067 -0.00026 0.00111
Se34 0.00122 -0.00032 -0.00012
Se35 0.00002 -0.00038 0.00022
Se36 0.00025 0.00001 0.00134
Y1 -0.00094 -0.00012 -0.00066
Y2 -0.00430 -0.00112 0.00727
Y3 -0.00471 0.00035 -0.00443
Y4 -0.00168 0.00092 -0.00259
La1 -0.00106 0.00494 -0.00270
La2 0.05732 0.01097 0.08577
La3 0.00116 -0.00149 -0.00392
La4 0.00104 0.00101 -0.00286

La2 moved by 0.00724 0.01314 0.00000; energy -294489.616603
Li1 0.00533 0.00999 -0.00449
Li2 -0.00286 0.01331 0.00000
Li3 -0.00073 0.00089 0.00000
Li4 0.00533 0.00999 0.00448
Cl1 -0.00171 -0.00783 0.00000
Cl2 0.03165 0.01432 -0.00001
Cl3 0.00352 0.02882 0.02561
Cl4 0.00350 0.02882 -0.02561
Ge1 0.00268 0.01299 -0.00614
Ge2 0.00268 0.01299 0.00614
Ge3 -0.00080 0.00218 0.00234
Ge4 -0.00080 0.00218 -0.00234
Ge5 -0.00005 0.00032 0.00053
Ge6 0.00227 0.00368 0.00064
Ge7 -0.00021 -0.00031 0.00125
Ge8 -0.00021 -0.00031 -0.00125
Ge9 -0.00075 0.00054 -0.00138
Ge10 -0.00075 0.00054 0.00138
Ge11 0.00227 0.00368 -0.00064
Ge12 -0.00005 0.00032 -0.00053
Se1 -0.00089 -0.00005 0.00190
Se2 0.00047 -0.00030 0.00000
Se3 0.00027 -0.00067 0.00000
Se4 -0.00049 -0.00080 -0.00028
Se5 0.00013 -0.00133 -0.00266
Se6 -0.00033 -0.00363 0.00000
Se7 0.00780 0.00109 0.00721
Se8 0.00779 0.00109 -0.00721
Se9 -0.00222 0.00293 -0.00270
Se10 0.00028 -0.00041 0.00047
Se11 0.00100 -0.00378 0.00228
Se12 0.00100 -0.00378 -0.00228
Se13 -0.00201 -0.00064 0.00030
Se14 -0.00201 -0.00064 -0.00030
Se15 -0.00135 0.00119 -0.00046
Se16 0.00053 0.00071 -0.00036
Se17 -0.00010 -0.00146 0.00030
Se18 -0.00010 -0.00146 -0.00030
Se19 -0.00089 -0.00005 -0.00190
Se20 -0.00025 -0.00061 0.00000
Se21 0.00125 -0.00350 0.00000
Se22 -0.00049 -0.00080 0.00028
Se23 0.00013 -0.00133 0.00266
Se24 0.00058 0.00033 0.00000
Se25 -0.00120 0.00003 0.00145
Se26 -0.00120 0.00003 -0.00145
Se27 0.00028 -0.00041 -0.00047
Se28 -0.00222 0.00293 0.00270
Se29 0.00074 -0.00026 0.00001
Se30 0.00074 -0.00026 -0.00001
Se31 0.00042 -0.00097 0.00032
Se32 0.00042 -0.00097 -0.00032
Se33 0.00053 0.00071 0.00036
Se34 -0.00135 0.00119 0.00046
Se35 0.00011 -0.00082 -0.00070
Se36 0.00011 -0.00082 0.00070
Y1 0.00308 -0.00104 -0.00126
Y2 0.00582 -0.00119 0.00000
Y3 0.00308 -0.00104 0.00126
Y4 -0.00007 0.00076 0.00000
La1 -0.00231 0.00469 0.00013
La2 -0.06523 -0.12803 0.00002
La3 -0.00231 0.00469 -0.00013
La4 0.00013 0.00158 0.00000

La2 moved by -0.00724 -0.01314 0.00000; energy -294489.616676
Li1 -0.00584 -0.00897 0.00545
Li2 0.00816 -0.00775 0.00000
Li3 0.00065 -0.00088 0.00000
Li4 -0.00585 -0.00898 -0.00544
Cl1 0.00172 0.00673 0.00000
Cl2 -0.02999 -0.01334 0.00001
Cl3 -0.00350 -0.02576 -0.02259
Cl4 -0.00349 -0.02576 0.02259
Ge1 -0.00536 -0.01214 0.00677
Ge2 -0.00536 -0.01215 -0.00677
Ge3 -0.00007 -0.00037 -0.00109
Ge4 -0.00007 -0.00037 0.00109
Ge5 -0.00147 -0.00031 -0.00002
Ge6 -0.00025 0.00083 -0.00219
Ge7 0.00028 0.00207 -0.00170
Ge8 0.00028 0.00207 0.00170
Ge9 0.00055 -0.00193 0.00115
Ge10 0.00055 -0.00193 -0.00115
Ge11 -0.00025 0.00083 0.00219
Ge12 -0.00147 -0.00031 0.00002
Se1 0.00124 0.00117 0.00125
Se2 -0.00156 0.00035 0.00000
Se3 0.00060 -0.00047 0.00000
Se4 -0.00004 0.00041 0.00026
Se5 0.00074 0.00065 0.00173
Se6 -0.00001 -0.00250 0.00000
Se7 -0.00677 -0.00176 -0.00786
Se8 -0.00676 -0.00176 0.00786
Se9 0.00355 -0.00321 0.00312
Se10 -0.00044 0.00008 -0.00158
Se11 -0.00117 0.00017 -0.00022
Se12 -0.00117 0.00017 0.00023
Se13 0.00071 0.00078 -0.00046
Se14 0.00071 0.00078 0.00046
Se15 0.00081 -0.00145 0.00009
Se16 0.00033 -0.00085 0.00000
Se17 0.00042 0.00126 -0.00092
Se18 0.00042 0.00126 0.00092
Se19 0.00124 0.00117 -0.00125
Se20 -0.00046 -0.00174 0.00000
Se21 0.00074 -0.00021 0.00000
Se22 -0.00004 0.00041 -0.00026
Se23 0.00074 0.00065 -0.00173
Se24 -0.00006 0.00116 0.00000
Se25 -0.00018 -0.00035 -0.00063
Se26 -0.00018 -0.00035 0.00063
Se27 -0.00044 0.00008 0.00158
Se28 0.00355 -0.00321 -0.00313
Se29 -0.00022 -0.00019 0.00003
Se30 -0.00022 -0.00019 -0.00003
Se31 0.00028 -0.00041 0.00007
Se32 0.00028 -0.00041 -0.00007
Se33 0.00033 -0.00085 0.00000
Se34 0.00081 -0.00145 -0.00009
Se35 0.00018 0.00080 -0.00050
Se36 0.00018 0.00080 0.00050
Y1 -0.00452 0.00091 0.00243
Y2 -0.00616 0.00055 0.00000
Y3 -0.00452 0.00091 -0.00243
Y4 -0.00230 0.00144 0.00000
La1 0.00274 -0.00407 0.00309
La2 0.06306 0.12224 -0.00002
La3 0.00274 -0.00407 -0.00309
La4 0.00161 -0.00027 0.00000

La4 moved by 0.00936 -0.00001 0.01172; energy -294489.616687
Li1 -0.00031 0.00041 0.00103
Li2 0.00290 0.00244 0.00086
Li3 -0.00066 -0.00020 0.00110
Li4 -0.00018 0.00047 0.00000
Cl1 -0.00017 -0.00049 -0.00052
Cl2 -0.00005 0.00025 -0.00045
Cl3 0.00014 0.00093 0.00024
Cl4 0.00019 0.00153 -0.00170
Ge1 -0.00074 0.00023 0.00252
Ge2 -0.00255 -0.00065 0.00133
Ge3 -0.00118 0.00260 0.00297
Ge4 0.00057 0.00075 0.00074
Ge5 0.00148 -0.00517 -0.00645
Ge6 0.00166 0.00137 0.00088
Ge7 -0.00935 -0.00651 -0.00824
Ge8 0.01278 -0.00083 0.00449
Ge9 0.00307 -0.00494 -0.00075
Ge10 -0.00946 0.01096 -0.00275
Ge11 0.00243 0.00311 0.00366
Ge12 0.00921 0.01614 0.00182
Se1 -0.00005 0.00109 0.00118
Se2 -0.00028 0.00033 -0.00173
Se3 -0.00074 -0.00091 0.00676
Se4 -0.00056 0.00050 -0.00007
Se5 0.00218 0.00125 -0.00087
Se6 -0.00023 -0.00315 -0.00156
Se7 0.00054 -0.00041 -0.00088
Se8 0.00075 -0.00011 -0.00072
Se9 -0.00038 0.00152 -0.00243
Se10 0.00299 -0.01718 0.01269
Se11 -0.00117 -0.00188 -0.00168
Se12 0.00124 -0.00190 -0.00226
Se13 -0.00108 -0.00028 -0.00090
Se14 -0.00062 -0.00008 -0.00062
Se15 -0.00023 -0.00059 -0.00083
Se16 0.00172 -0.00356 0.00037
Se17 0.00040 0.00113 -0.00168
Se18 0.00028 -0.00107 -0.00193
Se19 0.00146 -0.00158 -0.00334
Se20 0.00373 0.00111 0.00722
Se21 0.00080 -0.00172 -0.00175
Se22 -0.00109 -0.00299 -0.00267
Se23 -0.00055 -0.00072 -0.00097
Se24 0.00122 0.00098 0.00410
Se25 -0.00388 0.00055 0.00025
Se26 0.00065 0.00008 0.00106
Se27 0.00535 0.01283 0.01209
Se28 0.00179 -0.00157 -0.00213
Se29 0.00353 0.00287 0.00464
Se30 0.02695 -0.01672 0.02483
Se31 -0.00037 -0.00018 0.00207
Se32 -0.00169 -0.00430 0.00006
Se33 -0.00026 0.00057 0.00084
Se34 -0.00031 -0.00017 -0.00034
Se35 0.02131 0.01149 0.02026
Se36 -0.00052 -0.00071 0.00490
Y1 -0.00019 0.00107 0.00211
Y2 0.00026 -0.00005 0.00238
Y3 0.00010 0.00070 0.00110
Y4 0.00108 0.00155 -0.00595
La1 -0.00555 0.00088 0.02408
La2 -0.00084 -0.00247 0.00286
La3 -0.00597 0.00087 0.02190
La4 -0.06157 0.00052 -0.12327

La4 moved by -0.00936 0.00001 -0.01172; energy -294489.616673
Li1 -0.00029 0.00048 0.00003
Li2 0.00246 0.00303 -0.00087
Li3 0.00059 0.00022 -0.00110
Li4 -0.00043 0.00042 -0.00107
Cl1 0.00015 -0.00057 0.00052
Cl2 -0.00019 0.00024 0.00045
Cl3 0.00011 0.00123 0.00165
Cl4 0.00006 0.00063 -0.00018
Ge1 -0.00196 0.00079 -0.00210
Ge2 -0.00015 0.00167 -0.00176
Ge3 0.00030 -0.00083 -0.00170
Ge4 -0.00145 0.00104 -0.00204
Ge5 -0.00305 0.00508 0.00695
Ge6 0.00036 0.00314 -0.00241
Ge7 0.00952 0.00823 0.00780
Ge8 -0.01283 0.00262 -0.00408
Ge9 -0.00335 0.00361 0.00054
Ge10 0.00930 -0.01244 0.00295
Ge11 -0.00039 0.00142 -0.00210
Ge12 -0.01059 -0.01589 -0.00229
Se1 0.00041 0.00003 0.00198
Se2 -0.00080 -0.00029 0.00173
Se3 0.00177 -0.00009 -0.00669
Se4 0.00002 -0.00087 0.00003
Se5 -0.00131 -0.00196 -0.00009
Se6 -0.00013 -0.00295 0.00156
Se7 0.00098 -0.00022 0.00063
Se8 0.00077 -0.00052 0.00096
Se9 0.00158 -0.00156 0.00268
Se10 -0.00326 0.01766 -0.01433
Se11 0.00098 -0.00172 0.00369
Se12 -0.00142 -0.00170 0.00019
Se13 -0.00022 0.00041 0.00072
Se14 -0.00067 0.00021 0.00078
Se15 -0.00031 0.00033 0.00047
Se16 -0.00087 0.00341 -0.00072
Se17 -0.00007 -0.00133 0.00108
Se18 0.00005 0.00087 0.00257
Se19 -0.00113 0.00273 0.00021
Se20 -0.00491 -0.00339 -0.00730
Se21 0.00121 -0.00201 0.00174
Se22 0.00056 0.00255 0.00267
Se23 0.00141 0.00003 0.00191
Se24 -0.00070 0.00051 -0.00413
Se25 0.00251 -0.00084 0.00058
Se26 -0.00207 -0.00040 -0.00188
Se27 -0.00565 -0.01293 -0.01087
Se28 -0.00059 0.00153 0.00190
Se29 -0.00307 -0.00326 -0.00454
Se30 -0.02474 0.01552 -0.02350
Se31 0.00108 -0.00118 -0.00168
Se32 0.00241 0.00287 -0.00046
Se33 0.00114 -0.00074 -0.00047
Se34 -0.00023 -0.00009 0.00070
Se35 -0.02168 -0.01252 -0.02230
Se36 0.00083 0.00066 -0.00369
Y1 -0.00125 -0.00121 -0.00092
Y2 -0.00058 -0.00060 -0.00238
Y3 -0.00154 -0.00080 -0.00229
Y4 -0.00348 0.00064 0.00594
La1 0.00613 -0.00022 -0.02115
La2 -0.00050 -0.00161 -0.00286
La3 0.00623 -0.00022 -0.02481
La4 0.06294 0.00113 0.12311

La4 moved by 0.00724 0.01314 0.00000; energy -294489.616982
Li1 -0.00020 0.00041 0.00047
Li2 0.00272 0.00248 0.00000
Li3 -0.00077 -0.00049 0.00000
Li4 -0.00020 0.00041 -0.00047
Cl1 -0.00006 -0.00042 0.00000
Cl2 -0.00018 0.00010 0.00000
Cl3 0.00032 0.00102 0.00084
Cl4 0.00032 0.00102 -0.00084
Ge1 -0.00258 0.00077 -0.00041
Ge2 -0.00258 0.00077 0.00041
Ge3 0.00026 0.00180 0.00206
Ge4 0.00026 0.00180 -0.00206
Ge5 0.00601 -0.00308 -0.00925
Ge6 0.00162 0.00143 -0.00126
Ge7 -0.00951 -0.00333 -0.00300
Ge8 -0.00951 -0.00333 0.00301
Ge9 -0.00332 0.01077 -0.00374
Ge10 -0.00332 0.01077 0.00375
Ge11 0.00162 0.00143 0.00126
Ge12 0.00602 -0.00308 0.00925
Se1 0.00073 -0.00125 0.00334
Se2 -0.00022 -0.00012 0.00000
Se3 -0.00112 0.00532 0.00000
Se4 -0.00076 0.00076 0.00075
Se5 0.00283 0.00066 -0.00190
Se6 -0.00042 -0.00317 0.00000
Se7 0.00114 -0.00044 -0.00015
Se8 0.00114 -0.00044 0.00015
Se9 0.00105 -0.00021 0.00083
Se10 0.00175 0.02400 -0.01691
Se11 -0.00013 -0.00183 0.00052
Se12 -0.00013 -0.00183 -0.00052
Se13 -0.00094 -0.00013 -0.00017
Se14 -0.00094 -0.00013 0.00017
Se15 -0.00028 -0.00077 -0.00034
Se16 0.00100 -0.00351 -0.00104
Se17 0.00076 0.00039 0.00090
Se18 0.00076 0.00039 -0.00090
Se19 0.00072 -0.00125 -0.00334
Se20 0.00742 0.00185 0.00000
Se21 0.00095 -0.00153 0.00000
Se22 -0.00076 0.00076 -0.00074
Se23 0.00283 0.00066 0.00190
Se24 0.00064 -0.00526 0.00000
Se25 0.00204 -0.00010 0.00020
Se26 0.00204 -0.00010 -0.00021
Se27 0.00176 0.02400 0.01690
Se28 0.00105 -0.00021 -0.00083
Se29 0.00500 0.00427 -0.00009
Se30 0.00500 0.00427 0.00009
Se31 -0.00122 -0.00090 0.00191
Se32 -0.00122 -0.00090 -0.00191
Se33 0.00100 -0.00351 0.00104
Se34 -0.00028 -0.00077 0.00034
Se35 0.01799 0.01545 0.01529
Se36 0.01798 0.01545 -0.01531
Y1 -0.00115 0.00187 0.00028
Y2 -0.00008 0.00047 0.00000
Y3 -0.00115 0.00187 -0.00028
Y4 0.00203 0.00500 0.00000
La1 -0.00353 -0.00796 0.00028
La2 -0.00130 -0.00118 0.00000
La3 -0.00353 -0.00796 -0.00028
La4 -0.04735 -0.08326 0.00002

La4 moved by -0.00724 -0.01314 0.00000; energy -294489.616951
Li1 -0.00040 0.00048 0.00060
Li2 0.00265 0.00299 0.00000
Li3 0.00071 0.00051 0.00000
Li4 -0.00040 0.00048 -0.00060
Cl1 0.00005 -0.00063 0.00000
Cl2 -0.00007 0.00039 0.00000
Cl3 -0.00006 0.00114 0.00105
Cl4 -0.00006 0.00114 -0.00105
Ge1 -0.00009 0.00026 0.00082
Ge2 -0.00009 0.00026 -0.00082
Ge3 -0.00116 -0.00001 -0.00080
Ge4 -0.00116 -0.00001 0.00080
Ge5 -0.00753 0.00292 0.00964
Ge6 0.00039 0.00308 -0.00028
Ge7 0.00963 0.00505 0.00253
Ge8 0.00963 0.00505 -0.00253
Ge9 0.00312 -0.01227 0.00362
Ge10 0.00312 -0.01227 -0.00362
Ge11 0.00039 0.00308 0.00028
Ge12 -0.00754 0.00292 -0.00964
Se1 -0.00038 0.00240 -0.00022
Se2 -0.00086 0.00016 0.00000
Se3 0.00255 -0.00573 0.00000
Se4 0.00024 -0.00112 -0.00078
Se5 -0.00195 -0.00136 0.00092
Se6 0.00007 -0.00294 0.00000
Se7 0.00037 -0.00020 -0.00010
Se8 0.00037 -0.00020 0.00010
Se9 0.00013 0.00017 -0.00061
Se10 -0.00214 -0.02382 0.01518
Se11 -0.00005 -0.00177 0.00154
Se12 -0.00005 -0.00177 -0.00154
Se13 -0.00035 0.00027 0.00001
Se14 -0.00035 0.00027 0.00000
Se15 -0.00026 0.00051 -0.00002
Se16 -0.00014 0.00338 0.00069
Se17 -0.00043 -0.00060 -0.00151
Se18 -0.00043 -0.00060 0.00151
Se19 -0.00038 0.00240 0.00022
Se20 -0.00828 -0.00417 0.00000
Se21 0.00106 -0.00219 0.00000
Se22 0.00024 -0.00112 0.00078
Se23 -0.00195 -0.00136 -0.00091
Se24 -0.00011 0.00684 0.00000
Se25 -0.00343 -0.00020 0.00062
Se26 -0.00343 -0.00020 -0.00062
Se27 -0.00215 -0.02382 -0.01517
Se28 0.00013 0.00017 0.00061
Se29 -0.00441 -0.00468 0.00010
Se30 -0.00441 -0.00468 -0.00010
Se31 0.00193 -0.00045 -0.00150
Se32 0.00193 -0.00045 0.00150
Se33 -0.00014 0.00338 -0.00069
Se34 -0.00026 0.00051 0.00002
Se35 -0.01832 -0.01618 -0.01743
Se36 -0.01831 -0.01618 0.01744
Y1 -0.00029 -0.00200 0.00089
Y2 -0.00025 -0.00112 0.00000
Y3 -0.00029 -0.00200 -0.00089
Y4 -0.00443 -0.00285 0.00000
La1 0.00403 0.00862 0.00308
La2 -0.00003 -0.00291 0.00000
La3 0.00403 0.00862 -0.00309
La4 0.05007 0.08435 -0.00002
```

The force constants are Φ(iα, jβ) = −ΔF(jβ)/Δu(iα), with the forces at rest taken off. In the first cell the force on Li1 changes by -0.03561 eV/Å along its shift, so its spring that way is 0.03561/0.015 = 2.374 eV/Å² from this one sense. The two senses are averaged, and symmetry supplies the other atoms.

An exact Φ is symmetric, and each row sums to zero over the atoms, since moving the whole crystal costs nothing. The raw one is asymmetric by 0.00024 eV/Å² in root mean square and 0.0047 at most, and its sums miss zero by up to 0.0004. Both faults were taken out. That repair, weighted by the masses and applied to a mode's eigenvector, measures the mode's noise, which is taken as no less than the root-mean-square asymmetry divided by the mode's mean mass, weighted by the squared displacements. For the lowest mode its size is 1.34e-05 eV/Å²/amu, which is worth 521.47 × √1.34e-05 = 1.9 cm⁻¹. A mode whose frequency is under its own noise can't be told from zero.

Each site's own block of Φ gives the springs that hold it when all other atoms stand still, and the frequencies at which it would rattle alone:

| Site | Atoms | Principal springs (eV/Å²) | Lone frequencies (cm⁻¹) |
| --- | --- | --- | --- |
| Li1 | 2 | 2.14 2.50 3.50 | 290 313 371 |
| Li2 | 1 | 0.87 1.28 2.65 | 185 224 322 |
| Li3 | 1 | 0.47 1.68 2.40 | 136 257 307 |
| Cl1 | 1 | 3.05 3.12 6.04 | 153 155 215 |
| Cl2 | 1 | 2.08 3.39 5.43 | 126 161 204 |
| Cl3 | 2 | 1.26 4.10 5.63 | 98 177 208 |
| Ge1 | 2 | 10.54 13.10 15.23 | 199 221 239 |
| Ge3 | 2 | 8.61 12.47 17.34 | 180 216 255 |
| Ge5 | 2 | 9.26 12.02 17.03 | 186 212 252 |
| Ge6 | 2 | 9.31 12.54 17.60 | 187 217 257 |
| Ge7 | 2 | 9.04 13.03 15.51 | 184 221 241 |
| Ge9 | 2 | 9.56 12.66 16.40 | 189 218 248 |
| Se1 | 2 | 2.14 8.18 9.33 | 86 168 179 |
| Se2 | 1 | 1.77 8.86 10.46 | 78 175 190 |
| Se3 | 1 | 2.02 7.93 8.80 | 83 165 174 |
| Se4 | 2 | 2.24 7.82 8.79 | 88 164 174 |
| Se5 | 2 | 2.24 8.09 9.17 | 88 167 178 |
| Se6 | 1 | 2.10 7.71 8.35 | 85 163 170 |
| Se7 | 2 | 4.21 6.80 11.04 | 120 153 195 |
| Se9 | 2 | 1.47 6.09 12.30 | 71 145 206 |
| Se10 | 2 | 3.98 4.88 13.05 | 117 130 212 |
| Se11 | 2 | 2.39 5.48 12.73 | 91 137 209 |
| Se13 | 2 | 4.90 5.36 13.03 | 130 136 212 |
| Se15 | 2 | 4.78 5.70 12.57 | 128 140 208 |
| Se16 | 2 | 4.99 5.51 12.22 | 131 138 205 |
| Se17 | 2 | 2.62 4.75 12.91 | 95 128 211 |
| Se20 | 1 | 2.19 7.84 8.81 | 87 164 174 |
| Se21 | 1 | 2.95 8.77 9.40 | 101 174 180 |
| Se24 | 1 | 2.06 8.22 8.84 | 84 168 174 |
| Se25 | 2 | 4.02 5.19 11.64 | 118 134 200 |
| Se29 | 2 | 3.91 4.53 12.66 | 116 125 209 |
| Se31 | 2 | 4.84 5.11 11.89 | 129 133 202 |
| Se35 | 2 | 3.38 4.41 12.32 | 108 123 206 |
| Y1 | 2 | 5.76 6.96 10.32 | 133 146 178 |
| Y2 | 1 | 5.88 6.58 10.48 | 134 142 179 |
| Y4 | 1 | 5.83 6.78 10.43 | 134 144 179 |
| La1 | 2 | 5.82 6.52 8.74 | 107 113 131 |
| La2 | 1 | 5.52 7.28 9.39 | 104 119 136 |
| La4 | 1 | 6.35 6.66 10.51 | 112 114 143 |

#### The modes

Dividing Φ by the square roots of the two masses gives the dynamical matrix, whose eigenvalues are the squared frequencies. Three are the crystal's rigid translations, which leaves 189 optical modes. The matrix was first split by the point group's representations, so that each mode has a label however close two frequencies lie. By symmetry the optical modes are 101A′ + 88A″, allowed in both Raman and infrared spectra.

For the highest mode the eigenvalue is 0.6658 eV/Å²/amu, and 521.47 × √0.6658 = 425.5 cm⁻¹. These are transverse frequencies, without the field of a long polar wave. The number of atoms that take part is the inverse of the sum of the squares of their shares of the kinetic energy.

| Mode | cm⁻¹ | THz | Symmetry | Allowed in | Atoms taking part | Kinetic energy and motion |
| --- | --- | --- | --- | --- | --- | --- |
| 1 | 27.6 | 0.83 | A″ | Raman and infrared | 10.4 | Cl 52%, Se 24% |
| 2 | 28.3 | 0.85 | A′ | Raman and infrared | 10.4 | Se 59%, Y 24% |
| 3 | 30.3 | 0.91 | A″ | Raman and infrared | 13.2 | Se 70% |
| 4 | 33.7 | 1.01 | A′ | Raman and infrared | 26.3 | Se 58%, La 15% |
| 5 | 36.9 | 1.11 | A′ | Raman and infrared | 19.0 | Se 60%, La 23% |
| 6 | 37.8 | 1.13 | A″ | Raman and infrared | 31.7 | Se 51%, La 17% |
| 7 | 38.0 | 1.14 | A′ | Raman and infrared | 34.3 | Se 63%, Ge 22% |
| 8 | 38.8 | 1.16 | A′ | Raman and infrared | 22.8 | Se 51%, La 22% |
| 9 | 39.1 | 1.17 | A″ | Raman and infrared | 33.7 | Se 62% |
| 10 | 42.9 | 1.28 | A″ | Raman and infrared | 21.4 | Se 36%, Cl 34% |
| 11 | 44.6 | 1.34 | A′ | Raman and infrared | 26.5 | Se 58% |
| 12 | 47.8 | 1.43 | A″ | Raman and infrared | 20.5 | Se 67%, Y 18% |
| 13 | 50.0 | 1.50 | A″ | Raman and infrared | 18.4 | Se 49%, Cl 31% |
| 14 | 50.6 | 1.52 | A′ | Raman and infrared | 29.0 | Se 58% |
| 15 | 52.3 | 1.57 | A′ | Raman and infrared | 31.4 | Se 57% |
| 16 | 52.4 | 1.57 | A″ | Raman and infrared | 30.0 | Se 54% |
| 17 | 53.2 | 1.59 | A′ | Raman and infrared | 19.0 | Se 54%, Cl 20% |
| 18 | 56.2 | 1.69 | A″ | Raman and infrared | 32.7 | Se 56%, Ge 24% |
| 19 | 57.4 | 1.72 | A′ | Raman and infrared | 16.4 | Se 68% |
| 20 | 60.0 | 1.80 | A′ | Raman and infrared | 21.3 | Se 59%, Cl 16% |
| 21 | 60.0 | 1.80 | A″ | Raman and infrared | 23.8 | Se 61%, Ge 19% |
| 22 | 61.0 | 1.83 | A′ | Raman and infrared | 19.2 | Se 74% |
| 23 | 61.7 | 1.85 | A′ | Raman and infrared | 15.0 | Se 60%, La 17% |
| 24 | 61.9 | 1.86 | A″ | Raman and infrared | 34.8 | Se 57%, Ge 27% |
| 25 | 64.1 | 1.92 | A′ | Raman and infrared | 24.1 | Se 49%, La 23%, Cl 16% |
| 26 | 64.5 | 1.93 | A″ | Raman and infrared | 21.9 | Se 65%, Ge 30% |
| 27 | 65.5 | 1.96 | A′ | Raman and infrared | 23.6 | Se 68%, Ge 24% |
| 28 | 65.5 | 1.96 | A″ | Raman and infrared | 17.8 | Se 68%, Ge 25% |
| 29 | 67.3 | 2.02 | A′ | Raman and infrared | 28.4 | Se 65% |
| 30 | 68.6 | 2.06 | A″ | Raman and infrared | 25.5 | Se 74%, Ge 15% |
| 31 | 69.1 | 2.07 | A″ | Raman and infrared | 20.4 | Se 73%, Ge 19% |
| 32 | 70.0 | 2.10 | A′ | Raman and infrared | 19.0 | Se 79% |
| 33 | 70.3 | 2.11 | A′ | Raman and infrared | 33.0 | Se 63%, Ge 18% |
| 34 | 70.5 | 2.11 | A″ | Raman and infrared | 27.1 | Se 64%, Ge 29% |
| 35 | 72.6 | 2.18 | A′ | Raman and infrared | 27.9 | Se 72% |
| 36 | 73.6 | 2.21 | A″ | Raman and infrared | 33.7 | Se 63%, Ge 26% |
| 37 | 74.3 | 2.23 | A′ | Raman and infrared | 28.2 | Se 53%, La 24% |
| 38 | 74.7 | 2.24 | A″ | Raman and infrared | 30.3 | Se 62%, Ge 25% |
| 39 | 75.7 | 2.27 | A′ | Raman and infrared | 28.6 | Se 58% |
| 40 | 75.9 | 2.28 | A′ | Raman and infrared | 22.9 | Se 69% |
| 41 | 76.6 | 2.30 | A″ | Raman and infrared | 26.1 | Se 65%, Ge 21% |
| 42 | 77.4 | 2.32 | A″ | Raman and infrared | 31.6 | Se 62%, Ge 23% |
| 43 | 77.8 | 2.33 | A″ | Raman and infrared | 26.2 | Se 61%, La 20%, Ge 16% |
| 44 | 78.7 | 2.36 | A′ | Raman and infrared | 30.4 | Se 54%, La 21% |
| 45 | 79.8 | 2.39 | A″ | Raman and infrared | 25.2 | Se 60%, Ge 18% |
| 46 | 81.0 | 2.43 | A′ | Raman and infrared | 24.5 | Se 70%, La 15% |
| 47 | 82.3 | 2.47 | A′ | Raman and infrared | 15.4 | Se 57%, La 29% |
| 48 | 83.4 | 2.50 | A″ | Raman and infrared | 30.4 | Se 63%, Ge 16%, La 15% |
| 49 | 85.6 | 2.57 | A′ | Raman and infrared | 23.8 | Se 63% |
| 50 | 86.6 | 2.60 | A″ | Raman and infrared | 31.1 | Se 65%, Ge 30% |
| 51 | 87.7 | 2.63 | A′ | Raman and infrared | 40.8 | Se 61% |
| 52 | 89.8 | 2.69 | A″ | Raman and infrared | 26.7 | Se 73% |
| 53 | 90.5 | 2.71 | A′ | Raman and infrared | 23.6 | Se 58% |
| 54 | 93.7 | 2.81 | A′ | Raman and infrared | 28.1 | Se 68% |
| 55 | 94.4 | 2.83 | A′ | Raman and infrared | 22.6 | Se 73% |
| 56 | 95.1 | 2.85 | A″ | Raman and infrared | 21.4 | Se 77%, Ge 21% |
| 57 | 96.1 | 2.88 | A″ | Raman and infrared | 20.5 | Se 69%, Ge 26% |
| 58 | 97.0 | 2.91 | A′ | Raman and infrared | 7.1 | Cl 58%, Se 25% |
| 59 | 97.6 | 2.93 | A′ | Raman and infrared | 31.9 | Se 58%, Cl 16% |
| 60 | 98.8 | 2.96 | A″ | Raman and infrared | 27.1 | Se 72%, Ge 21% |
| 61 | 101.1 | 3.03 | A″ | Raman and infrared | 27.8 | Se 79% |
| 62 | 103.4 | 3.10 | A″ | Raman and infrared | 30.0 | Se 74%, Ge 20% |
| 63 | 104.9 | 3.15 | A′ | Raman and infrared | 36.0 | Se 66%, Ge 25% |
| 64 | 106.3 | 3.19 | A″ | Raman and infrared | 29.5 | Se 68%, Ge 23% |
| 65 | 107.3 | 3.22 | A′ | Raman and infrared | 37.0 | Se 69%, Ge 20% |
| 66 | 107.8 | 3.23 | A″ | Raman and infrared | 35.9 | Se 70%, Ge 19% |
| 67 | 110.4 | 3.31 | A′ | Raman and infrared | 30.7 | Se 65%, Ge 23% |
| 68 | 111.0 | 3.33 | A″ | Raman and infrared | 29.6 | Se 60% |
| 69 | 111.7 | 3.35 | A″ | Raman and infrared | 20.3 | Se 87% |
| 70 | 111.8 | 3.35 | A′ | Raman and infrared | 37.4 | Se 71%, Ge 24% |
| 71 | 112.3 | 3.37 | A″ | Raman and infrared | 14.9 | Se 82% |
| 72 | 113.8 | 3.41 | A″ | Raman and infrared | 33.3 | Se 66%, Ge 16% |
| 73 | 114.9 | 3.45 | A′ | Raman and infrared | 40.3 | Se 63%, Ge 20% |
| 74 | 115.3 | 3.46 | A″ | Raman and infrared | 30.8 | Se 70%, Ge 20% |
| 75 | 117.0 | 3.51 | A″ | Raman and infrared | 18.8 | Se 39%, Cl 39% |
| 76 | 117.6 | 3.52 | A′ | Raman and infrared | 38.8 | Se 72%, Ge 19% |
| 77 | 118.2 | 3.54 | A″ | Raman and infrared | 17.4 | Se 82% |
| 78 | 118.8 | 3.56 | A′ | Raman and infrared | 29.8 | Se 67% |
| 79 | 120.2 | 3.60 | A″ | Raman and infrared | 25.2 | Se 77%, Ge 17% |
| 80 | 120.3 | 3.61 | A′ | Raman and infrared | 26.0 | Se 71%, Ge 20% |
| 81 | 121.1 | 3.63 | A′ | Raman and infrared | 31.4 | Se 79% |
| 82 | 122.5 | 3.67 | A″ | Raman and infrared | 27.4 | Se 75%, Ge 18% |
| 83 | 123.7 | 3.71 | A′ | Raman and infrared | 32.7 | Se 77% |
| 84 | 124.9 | 3.74 | A′ | Raman and infrared | 34.6 | Se 62%, Ge 16% |
| 85 | 125.7 | 3.77 | A″ | Raman and infrared | 22.6 | Se 81% |
| 86 | 128.0 | 3.84 | A′ | Raman and infrared | 43.4 | Se 72%, Ge 18% |
| 87 | 128.8 | 3.86 | A′ | Raman and infrared | 22.6 | Se 69%, Ge 17% |
| 88 | 130.8 | 3.92 | A′ | Raman and infrared | 14.8 | Cl 35%, Se 33%, La 16% |
| 89 | 132.7 | 3.98 | A″ | Raman and infrared | 16.9 | Se 71%, La 21% |
| 90 | 133.9 | 4.01 | A′ | Raman and infrared | 37.8 | Se 80% |
| 91 | 134.6 | 4.04 | A″ | Raman and infrared | 21.7 | Se 83% |
| 92 | 136.1 | 4.08 | A′ | Raman and infrared | 22.2 | Se 87% |
| 93 | 137.4 | 4.12 | A″ | Raman and infrared | 18.9 | Se 43%, Cl 27% |
| 94 | 139.3 | 4.18 | A″ | Raman and infrared | 21.6 | Se 74% |
| 95 | 140.4 | 4.21 | A′ | Raman and infrared | 29.1 | Se 84% |
| 96 | 143.7 | 4.31 | A″ | Raman and infrared | 19.6 | Se 73%, La 20% |
| 97 | 144.0 | 4.32 | A′ | Raman and infrared | 22.1 | Se 83% |
| 98 | 145.0 | 4.35 | A″ | Raman and infrared | 23.6 | Se 80% |
| 99 | 145.1 | 4.35 | A′ | Raman and infrared | 20.3 | Se 77% |
| 100 | 146.8 | 4.40 | A′ | Raman and infrared | 22.6 | Se 64%, Cl 22% |
| 101 | 149.0 | 4.47 | A″ | Raman and infrared | 24.8 | Se 72%, La 18% |
| 102 | 149.4 | 4.48 | A″ | Raman and infrared | 20.4 | Se 59%, Cl 26% |
| 103 | 149.7 | 4.49 | A′ | Raman and infrared | 11.4 | Cl 46%, Se 39% |
| 104 | 150.8 | 4.52 | A′ | Raman and infrared | 26.3 | Se 83% |
| 105 | 152.1 | 4.56 | A″ | Raman and infrared | 24.5 | Se 74%, La 17% |
| 106 | 153.7 | 4.61 | A′ | Raman and infrared | 10.2 | Se 49%, La 32% |
| 107 | 156.2 | 4.68 | A′ | Raman and infrared | 22.2 | Se 62%, La 21% |
| 108 | 157.5 | 4.72 | A′ | Raman and infrared | 10.8 | Se 62%, La 24% |
| 109 | 157.5 | 4.72 | A″ | Raman and infrared | 16.8 | Se 82% |
| 110 | 160.2 | 4.80 | A′ | Raman and infrared | 15.7 | Se 82% |
| 111 | 161.4 | 4.84 | A′ | Raman and infrared | 15.4 | Se 59%, La 25% |
| 112 | 163.0 | 4.89 | A′ | Raman and infrared | 18.8 | Se 62%, Y 16%, La 15% |
| 113 | 165.9 | 4.97 | A″ | Raman and infrared | 8.7 | Y 64%, Se 35% |
| 114 | 168.0 | 5.04 | A′ | Raman and infrared | 18.2 | Se 78% |
| 115 | 169.0 | 5.07 | A′ | Raman and infrared | 12.5 | Se 62%, Y 32% |
| 116 | 169.2 | 5.07 | A″ | Raman and infrared | 8.5 | La 35%, Se 31%, Li 18% |
| 117 | 171.3 | 5.14 | A″ | Raman and infrared | 12.3 | Se 59%, Y 32% |
| 118 | 173.2 | 5.19 | A′ | Raman and infrared | 15.0 | Se 63%, Y 32% |
| 119 | 173.9 | 5.21 | A″ | Raman and infrared | 8.3 | Se 34%, Li 30%, La 17% |
| 120 | 175.0 | 5.25 | A′ | Raman and infrared | 14.2 | Se 63%, Y 32% |
| 121 | 178.3 | 5.35 | A″ | Raman and infrared | 9.1 | Se 53%, Y 42% |
| 122 | 178.7 | 5.36 | A′ | Raman and infrared | 14.9 | Se 67%, Y 31% |
| 123 | 183.5 | 5.50 | A′ | Raman and infrared | 9.7 | Cl 40%, Se 31%, Y 15% |
| 124 | 185.2 | 5.55 | A′ | Raman and infrared | 13.8 | Cl 36%, Se 33%, Y 22% |
| 125 | 186.3 | 5.59 | A′ | Raman and infrared | 18.9 | Se 58%, Y 27% |
| 126 | 186.8 | 5.60 | A″ | Raman and infrared | 17.5 | Se 64%, Y 27% |
| 127 | 190.7 | 5.72 | A″ | Raman and infrared | 20.7 | Se 80%; stretches Ge–Se |
| 128 | 194.5 | 5.83 | A″ | Raman and infrared | 14.6 | Se 89%; stretches Ge–Se |
| 129 | 194.7 | 5.84 | A′ | Raman and infrared | 22.3 | Se 53%, Y 33% |
| 130 | 195.0 | 5.85 | A′ | Raman and infrared | 31.8 | Se 70% |
| 131 | 196.0 | 5.88 | A″ | Raman and infrared | 12.5 | Se 68%, Ge 30%; stretches Ge–Se |
| 132 | 197.6 | 5.92 | A″ | Raman and infrared | 23.3 | Se 75%, Ge 21%; stretches Ge–Se |
| 133 | 198.1 | 5.94 | A′ | Raman and infrared | 35.7 | Se 79% |
| 134 | 198.6 | 5.95 | A″ | Raman and infrared | 18.0 | Se 72%, Ge 24%; stretches Ge–Se |
| 135 | 198.8 | 5.96 | A′ | Raman and infrared | 14.5 | Se 39%, Cl 32%, Li 23% |
| 136 | 200.1 | 6.00 | A″ | Raman and infrared | 14.9 | Se 87%; stretches Ge–Se |
| 137 | 202.2 | 6.06 | A″ | Raman and infrared | 8.9 | Se 70%, Ge 26%; stretches Ge–Se |
| 138 | 205.1 | 6.15 | A″ | Raman and infrared | 20.0 | Se 59%, Ge 22%, Y 17%; stretches Ge–Se |
| 139 | 206.6 | 6.19 | A′ | Raman and infrared | 22.0 | Se 81% |
| 140 | 206.9 | 6.20 | A″ | Raman and infrared | 14.0 | Se 52%, Ge 33%; stretches Ge–Se |
| 141 | 208.6 | 6.25 | A′ | Raman and infrared | 35.2 | Se 92% |
| 142 | 209.6 | 6.28 | A′ | Raman and infrared | 28.1 | Se 82% |
| 143 | 210.5 | 6.31 | A′ | Raman and infrared | 21.9 | Se 85% |
| 144 | 216.8 | 6.50 | A″ | Raman and infrared | 11.2 | Y 57%, Se 39% |
| 145 | 223.8 | 6.71 | A″ | Raman and infrared | 5.9 | Cl 53%, Li 20% |
| 146 | 223.9 | 6.71 | A′ | Raman and infrared | 11.6 | Ge 54%, Se 37%; stretches Ge–Se |
| 147 | 225.7 | 6.76 | A′ | Raman and infrared | 19.9 | Ge 46%, Se 40%; stretches Ge–Se |
| 148 | 226.9 | 6.80 | A″ | Raman and infrared | 13.9 | Ge 51%, Se 46%; stretches Ge–Se |
| 149 | 230.9 | 6.92 | A′ | Raman and infrared | 8.4 | Li 33%, Cl 33%, Ge 17% |
| 150 | 231.6 | 6.94 | A″ | Raman and infrared | 18.0 | Ge 50%, Se 41%; stretches Ge–Se |
| 151 | 235.4 | 7.06 | A′ | Raman and infrared | 21.6 | Ge 50%, Se 26%; stretches Ge–Se |
| 152 | 236.9 | 7.10 | A′ | Raman and infrared | 19.0 | Ge 54%, Se 34%; stretches Ge–Se |
| 153 | 238.2 | 7.14 | A′ | Raman and infrared | 10.4 | Cl 45%, Ge 23% |
| 154 | 241.5 | 7.24 | A′ | Raman and infrared | 12.6 | Ge 61%, Se 27%; stretches Ge–Se |
| 155 | 244.3 | 7.32 | A″ | Raman and infrared | 15.5 | Ge 48%, Se 40%; stretches Ge–Se |
| 156 | 254.0 | 7.61 | A′ | Raman and infrared | 5.8 | Ge 60%, Se 34%; stretches Ge–Se |
| 157 | 257.2 | 7.71 | A″ | Raman and infrared | 14.4 | Ge 49%, Se 49%; stretches Ge–Se |
| 158 | 260.2 | 7.80 | A″ | Raman and infrared | 21.3 | Ge 53%, Se 47%; stretches Ge–Se |
| 159 | 260.5 | 7.81 | A′ | Raman and infrared | 2.0 | Li 77% |
| 160 | 267.3 | 8.01 | A″ | Raman and infrared | 28.6 | Ge 49%, Se 42%; stretches Ge–Se |
| 161 | 273.2 | 8.19 | A″ | Raman and infrared | 14.4 | Ge 49%, Se 39%; stretches Ge–Se |
| 162 | 274.6 | 8.23 | A′ | Raman and infrared | 14.3 | Ge 57%, Se 42%; stretches Ge–Se |
| 163 | 275.7 | 8.27 | A′ | Raman and infrared | 26.1 | Ge 56%, Se 41%; stretches Ge–Se |
| 164 | 276.3 | 8.28 | A″ | Raman and infrared | 12.4 | Ge 58%, Se 39%; stretches Ge–Se |
| 165 | 277.8 | 8.33 | A′ | Raman and infrared | 18.4 | Ge 53%, Se 41%; stretches Ge–Se |
| 166 | 278.6 | 8.35 | A″ | Raman and infrared | 8.3 | Li 49%, Ge 24%, Se 18% |
| 167 | 280.7 | 8.42 | A″ | Raman and infrared | 13.8 | Ge 37%, Li 30%, Se 28%; stretches Ge–Se |
| 168 | 290.1 | 8.70 | A′ | Raman and infrared | 10.4 | Ge 60%, Se 39%; stretches Ge–Se |
| 169 | 291.0 | 8.72 | A″ | Raman and infrared | 5.1 | Ge 58%, Se 39%; stretches Ge–Se |
| 170 | 296.0 | 8.87 | A′ | Raman and infrared | 14.2 | Ge 59%, Se 39%; stretches Ge–Se |
| 171 | 298.0 | 8.93 | A′ | Raman and infrared | 12.8 | Ge 58%, Se 41%; stretches Ge–Se |
| 172 | 298.5 | 8.95 | A″ | Raman and infrared | 6.8 | Ge 58%, Se 41%; stretches Ge–Se |
| 173 | 300.4 | 9.01 | A″ | Raman and infrared | 7.4 | Ge 39%, Li 31%, Se 26%; stretches Ge–Se |
| 174 | 301.9 | 9.05 | A″ | Raman and infrared | 9.2 | Ge 58%, Se 37%; stretches Ge–Se |
| 175 | 302.7 | 9.07 | A′ | Raman and infrared | 21.3 | Ge 61%, Se 38%; stretches Ge–Se |
| 176 | 307.4 | 9.22 | A′ | Raman and infrared | 14.4 | Ge 61%, Se 37%; stretches Ge–Se |
| 177 | 309.9 | 9.29 | A″ | Raman and infrared | 14.3 | Ge 62%, Se 36%; stretches Ge–Se |
| 178 | 311.4 | 9.34 | A″ | Raman and infrared | 14.3 | Ge 59%, Se 36%; stretches Ge–Se |
| 179 | 313.4 | 9.40 | A′ | Raman and infrared | 13.4 | Ge 62%, Se 36%; stretches Ge–Se |
| 180 | 313.9 | 9.41 | A′ | Raman and infrared | 16.8 | Ge 61%, Se 36%; stretches Ge–Se |
| 181 | 317.2 | 9.51 | A′ | Raman and infrared | 12.0 | Li 46%, Ge 29%, Se 17%; stretches Ge–Se and Li–Cl |
| 182 | 322.6 | 9.67 | A′ | Raman and infrared | 12.6 | Ge 53%, Se 31%; stretches Ge–Se |
| 183 | 328.1 | 9.83 | A″ | Raman and infrared | 3.7 | Li 78%, Cl 15%; stretches Li–Cl |
| 184 | 328.2 | 9.84 | A′ | Raman and infrared | 8.6 | Li 45%, Ge 32%, Se 18%; stretches Ge–Se |
| 185 | 330.7 | 9.91 | A″ | Raman and infrared | 5.3 | Li 49%, Ge 32%, Se 17%; stretches Ge–Se |
| 186 | 337.1 | 10.11 | A′ | Raman and infrared | 2.7 | Li 75%; stretches Li–Cl |
| 187 | 361.0 | 10.82 | A′ | Raman and infrared | 3.0 | Li 84%; stretches Li–Cl |
| 188 | 371.6 | 11.14 | A″ | Raman and infrared | 2.7 | Li 86%; stretches Li–Cl |
| 189 | 425.5 | 12.76 | A′ | Raman and infrared | 2.9 | Li 87%; stretches Li–Cl |

The eigenvectors of the lowest and highest modes follow, weighted by mass and of unit length, with one partner of any degenerate set:

| Atom | 28 cm⁻¹ (A″) | 28 cm⁻¹ (A′) | 30 cm⁻¹ (A″) | 372 cm⁻¹ (A″) | 425 cm⁻¹ (A′) |
| --- | --- | --- | --- | --- | --- |
| Li1 | 0.064 0.021 0.187 | -0.041 0.035 0.003 | -0.034 0.000 -0.068 | -0.135 -0.496 -0.404 | -0.002 -0.499 -0.390 |
| Li2 | 0.000 0.000 0.043 | -0.043 -0.017 0.000 | 0.000 0.000 -0.025 | 0.000 0.000 -0.076 | -0.244 -0.085 0.000 |
| Li3 | 0.000 0.000 -0.003 | -0.034 0.154 0.000 | 0.000 0.000 0.010 | 0.000 0.000 -0.038 | 0.005 -0.005 0.000 |
| Li4 | -0.064 -0.021 0.188 | -0.041 0.035 -0.003 | 0.034 0.000 -0.068 | 0.135 0.496 -0.404 | -0.002 -0.499 0.390 |
| Cl1 | 0.000 0.000 0.444 | -0.134 0.072 0.000 | 0.000 0.000 -0.133 | 0.000 0.000 0.318 | -0.005 0.339 0.000 |
| Cl2 | 0.000 0.000 0.430 | -0.014 0.099 0.000 | 0.000 0.000 -0.194 | 0.000 0.000 0.019 | -0.020 0.062 0.000 |
| Cl3 | -0.166 -0.073 0.184 | -0.059 -0.010 -0.018 | 0.104 -0.010 -0.027 | -0.093 0.001 0.077 | 0.051 0.030 -0.026 |
| Cl4 | 0.166 0.073 0.184 | -0.059 -0.010 0.018 | -0.104 0.010 -0.027 | 0.093 -0.001 0.077 | 0.051 0.030 0.026 |
| Ge1 | -0.051 -0.115 -0.059 | -0.025 -0.063 -0.010 | 0.069 -0.067 -0.073 | -0.006 -0.010 -0.003 | 0.005 0.007 0.008 |
| Ge2 | 0.051 0.115 -0.059 | -0.025 -0.063 0.010 | -0.069 0.067 -0.073 | 0.006 0.010 -0.003 | 0.005 0.007 -0.008 |
| Ge3 | -0.028 -0.016 -0.012 | -0.074 0.044 0.036 | 0.028 -0.033 0.051 | 0.005 -0.001 -0.007 | 0.007 -0.011 -0.006 |
| Ge4 | 0.028 0.016 -0.012 | -0.074 0.044 -0.036 | -0.028 0.033 0.051 | -0.005 0.001 -0.007 | 0.007 -0.011 0.006 |
| Ge5 | -0.020 -0.014 -0.033 | 0.037 -0.044 -0.012 | 0.036 -0.032 0.034 | 0.000 0.003 0.005 | -0.002 0.000 0.000 |
| Ge6 | -0.025 0.000 -0.026 | -0.001 0.074 -0.041 | 0.065 -0.056 0.045 | 0.008 0.019 -0.005 | -0.016 0.004 0.004 |
| Ge7 | 0.031 0.043 -0.051 | 0.018 -0.030 -0.002 | -0.033 0.018 -0.041 | 0.003 0.004 0.003 | 0.001 0.004 -0.002 |
| Ge8 | -0.031 -0.043 -0.051 | 0.018 -0.030 0.002 | 0.033 -0.018 -0.041 | -0.003 -0.004 0.003 | 0.001 0.004 0.002 |
| Ge9 | 0.040 0.018 0.000 | 0.025 -0.040 -0.022 | -0.043 0.024 0.029 | -0.003 -0.001 0.007 | 0.001 -0.002 0.001 |
| Ge10 | -0.040 -0.018 0.000 | 0.025 -0.040 0.022 | 0.043 -0.024 0.029 | 0.003 0.001 0.007 | 0.001 -0.002 -0.001 |
| Ge11 | 0.025 0.000 -0.026 | -0.001 0.074 0.041 | -0.065 0.056 0.045 | -0.008 -0.019 -0.005 | -0.016 0.004 -0.004 |
| Ge12 | 0.020 0.014 -0.033 | 0.037 -0.044 0.012 | -0.036 0.032 0.034 | 0.000 -0.003 0.005 | -0.002 0.000 0.000 |
| Se1 | 0.040 -0.018 0.002 | -0.013 -0.015 0.017 | -0.061 -0.007 0.032 | 0.001 0.001 -0.001 | -0.001 0.001 0.000 |
| Se2 | 0.000 0.000 -0.164 | 0.080 -0.128 0.000 | 0.000 0.000 -0.092 | 0.000 0.000 0.010 | 0.006 0.001 0.000 |
| Se3 | 0.000 0.000 -0.038 | 0.044 -0.064 0.000 | 0.000 0.000 0.001 | 0.000 0.000 -0.005 | 0.000 0.000 0.000 |
| Se4 | -0.053 -0.028 -0.031 | -0.007 -0.019 0.024 | 0.019 -0.078 0.025 | 0.000 -0.003 -0.002 | 0.002 0.000 -0.001 |
| Se5 | 0.054 0.082 -0.033 | 0.016 -0.043 -0.019 | -0.037 0.024 -0.041 | -0.001 -0.003 -0.001 | 0.000 -0.003 0.003 |
| Se6 | 0.000 0.000 0.009 | -0.181 -0.342 0.000 | 0.000 0.000 0.046 | 0.000 0.000 0.011 | -0.005 0.004 0.000 |
| Se7 | 0.015 0.093 0.025 | 0.030 -0.030 0.003 | -0.115 0.039 0.060 | 0.001 -0.004 0.003 | -0.001 -0.005 0.000 |
| Se8 | -0.015 -0.093 0.025 | 0.030 -0.030 -0.003 | 0.115 -0.039 0.060 | -0.001 0.004 0.003 | -0.001 -0.005 0.000 |
| Se9 | -0.031 -0.188 -0.109 | -0.013 -0.065 -0.005 | 0.115 -0.254 -0.319 | 0.007 0.002 0.002 | -0.007 -0.007 0.000 |
| Se10 | -0.031 -0.048 -0.095 | 0.023 -0.039 0.043 | 0.036 -0.036 -0.149 | 0.002 0.001 -0.002 | -0.001 -0.001 -0.001 |
| Se11 | 0.013 0.009 -0.020 | -0.017 0.073 0.037 | -0.107 0.077 0.003 | 0.002 0.011 0.003 | 0.010 -0.002 0.007 |
| Se12 | -0.013 -0.009 -0.020 | -0.017 0.073 -0.037 | 0.107 -0.077 0.003 | -0.002 -0.011 0.003 | 0.010 -0.002 -0.007 |
| Se13 | 0.030 -0.025 0.012 | -0.003 0.216 0.151 | -0.067 0.040 0.067 | 0.003 0.005 0.001 | 0.006 -0.008 0.001 |
| Se14 | -0.030 0.025 0.012 | -0.003 0.216 -0.151 | 0.067 -0.040 0.067 | -0.003 -0.005 0.001 | 0.006 -0.008 -0.001 |
| Se15 | -0.007 -0.026 0.005 | -0.172 0.119 0.154 | 0.047 -0.050 0.141 | -0.002 0.000 0.002 | 0.000 -0.002 0.001 |
| Se16 | -0.033 -0.023 0.017 | 0.038 -0.047 0.063 | 0.064 -0.039 0.030 | -0.001 0.001 -0.002 | 0.001 -0.001 0.000 |
| Se17 | 0.052 0.036 -0.045 | 0.042 0.103 0.043 | -0.003 0.055 -0.014 | 0.001 -0.002 0.003 | -0.004 0.006 0.000 |
| Se18 | -0.052 -0.036 -0.045 | 0.042 0.103 -0.043 | 0.003 -0.055 -0.014 | -0.001 0.002 0.003 | -0.004 0.006 0.000 |
| Se19 | -0.040 0.018 0.002 | -0.013 -0.015 -0.017 | 0.061 0.007 0.032 | -0.001 -0.001 -0.001 | -0.001 0.001 0.000 |
| Se20 | 0.000 0.000 -0.012 | -0.003 -0.024 0.000 | 0.000 0.000 -0.043 | 0.000 0.000 -0.004 | -0.001 -0.002 0.000 |
| Se21 | 0.000 0.000 -0.040 | -0.101 0.095 0.000 | 0.000 0.000 0.108 | 0.000 0.000 0.009 | 0.002 -0.001 0.000 |
| Se22 | 0.053 0.028 -0.031 | -0.007 -0.019 -0.024 | -0.019 0.078 0.025 | 0.000 0.003 -0.002 | 0.002 0.000 0.001 |
| Se23 | -0.054 -0.082 -0.033 | 0.016 -0.043 0.019 | 0.037 -0.024 -0.041 | 0.001 0.003 -0.001 | 0.000 -0.003 -0.003 |
| Se24 | 0.000 0.000 -0.032 | 0.055 0.004 0.000 | 0.000 0.000 0.063 | 0.000 0.000 -0.006 | 0.000 0.000 0.000 |
| Se25 | -0.010 -0.029 -0.009 | 0.034 -0.022 -0.011 | 0.054 -0.006 0.116 | 0.000 0.001 -0.001 | 0.000 -0.001 0.000 |
| Se26 | 0.010 0.029 -0.009 | 0.034 -0.022 0.011 | -0.054 0.006 0.117 | 0.000 -0.001 -0.001 | 0.000 -0.001 0.000 |
| Se27 | 0.031 0.048 -0.095 | 0.023 -0.039 -0.043 | -0.036 0.036 -0.149 | -0.002 -0.001 -0.002 | -0.001 -0.001 0.001 |
| Se28 | 0.031 0.188 -0.109 | -0.013 -0.065 0.005 | -0.116 0.254 -0.319 | -0.007 -0.002 0.002 | -0.007 -0.007 0.000 |
| Se29 | 0.001 -0.027 -0.016 | 0.054 -0.055 -0.005 | 0.052 -0.041 0.024 | 0.000 -0.002 -0.002 | 0.000 0.000 0.000 |
| Se30 | -0.001 0.027 -0.016 | 0.054 -0.055 0.005 | -0.052 0.041 0.024 | 0.000 0.002 -0.002 | 0.000 0.000 0.000 |
| Se31 | -0.022 -0.010 -0.003 | 0.038 -0.038 -0.057 | 0.039 -0.024 0.095 | 0.000 -0.001 -0.002 | 0.001 0.000 -0.001 |
| Se32 | 0.022 0.010 -0.003 | 0.038 -0.038 0.057 | -0.039 0.024 0.095 | 0.000 0.001 -0.002 | 0.001 0.000 0.001 |
| Se33 | 0.033 0.023 0.017 | 0.038 -0.047 -0.063 | -0.064 0.039 0.030 | 0.001 -0.001 -0.002 | 0.001 -0.001 0.000 |
| Se34 | 0.007 0.026 0.005 | -0.172 0.119 -0.154 | -0.047 0.050 0.141 | 0.002 0.000 0.002 | 0.000 -0.002 -0.001 |
| Se35 | -0.050 -0.026 0.014 | 0.014 -0.049 -0.006 | 0.024 -0.039 -0.034 | 0.000 -0.001 -0.002 | 0.000 0.001 0.000 |
| Se36 | 0.050 0.026 0.014 | 0.014 -0.049 0.006 | -0.024 0.039 -0.034 | 0.000 0.001 -0.002 | 0.000 0.001 0.000 |
| Y1 | -0.027 -0.009 0.014 | 0.007 0.035 -0.004 | 0.129 -0.055 0.088 | 0.000 -0.001 0.002 | -0.001 0.005 0.003 |
| Y2 | 0.000 0.000 0.000 | -0.112 0.461 0.000 | 0.000 0.000 0.100 | 0.000 0.000 -0.011 | 0.000 0.012 0.000 |
| Y3 | 0.027 0.009 0.014 | 0.007 0.035 0.004 | -0.129 0.055 0.088 | 0.000 0.001 0.002 | -0.001 0.005 -0.003 |
| Y4 | 0.000 0.000 0.003 | 0.076 -0.092 0.000 | 0.000 0.000 0.091 | 0.000 0.000 0.008 | -0.001 0.002 0.000 |
| La1 | -0.045 -0.132 -0.022 | 0.042 -0.002 0.060 | 0.086 -0.118 -0.055 | -0.002 0.000 0.004 | 0.000 0.001 0.002 |
| La2 | 0.000 0.000 0.241 | 0.063 -0.060 0.000 | 0.000 0.000 -0.067 | 0.000 0.000 -0.062 | 0.012 0.017 0.000 |
| La3 | 0.045 0.132 -0.022 | 0.042 -0.002 -0.060 | -0.087 0.118 -0.055 | 0.002 0.000 0.004 | 0.000 0.001 -0.002 |
| La4 | 0.000 0.000 -0.041 | 0.054 -0.112 0.000 | 0.000 0.000 -0.071 | 0.000 0.000 0.006 | 0.000 0.000 0.000 |

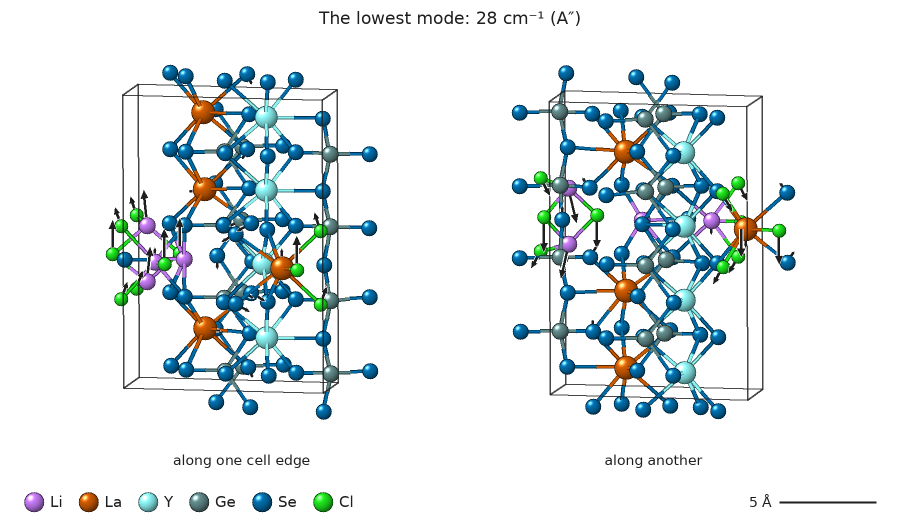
The lowest mode of ordering F1-1 (Pm), at 28 cm⁻¹ (A″). Its kinetic energy and motion: Cl 52%, Se 24%. The arrows give the atoms' displacements, much enlarged and seen along two edges of the cell. Those under 15% of the largest are left out.

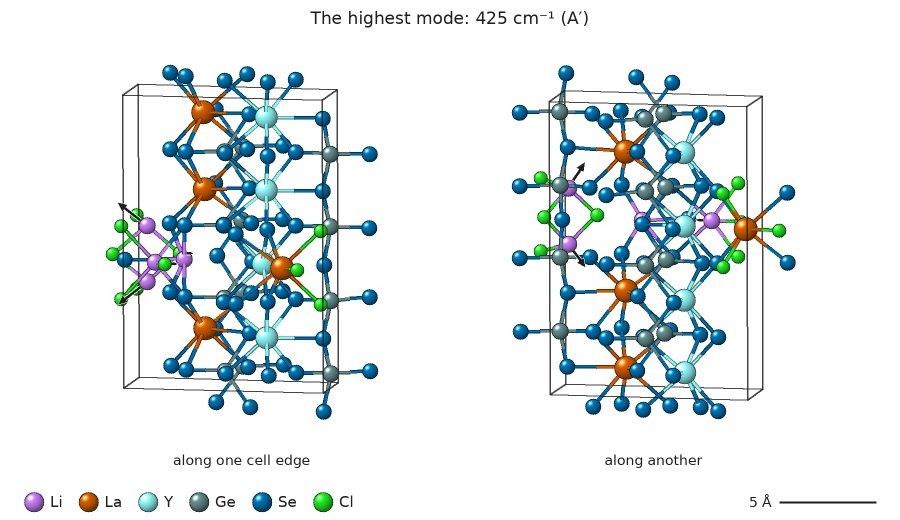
The highest mode of ordering F1-1 (Pm), at 425 cm⁻¹ (A′). Its kinetic energy and motion: Li 87%; stretches Li–Cl. The arrows give the atoms' displacements, much enlarged and seen along two edges of the cell. Those under 15% of the largest are left out.

#### Convergence and error bars

To test the settings, a mode was frozen in, by 0.03 Å for the atom that moves most, in both senses. The table has its normal coordinate Q in Å √amu, and the returned forces projected on it, in eV/(Å √amu). The frequency is 521.47 times the root of (F₋ − F₊)/2Q.

| Mode | k-mesh | Cutoff (eV) | Q | F₊ | F₋ | cm⁻¹ |
| --- | --- | --- | --- | --- | --- | --- |
| 28 cm⁻¹ (A′) | 3×3×2 | 500 | 0.49931 | -0.001415 | 0.001557 | 28.45 |
| 28 cm⁻¹ (A′) | 4×4×3 | 500 | 0.49931 | -0.001348 | 0.001627 | 28.46 |
| 28 cm⁻¹ (A′) | 3×3×2 | 650 | 0.49931 | -0.001404 | 0.001573 | 28.47 |
| 425 cm⁻¹ (A′) | 3×3×2 | 500 | 0.12480 | -0.087692 | 0.078845 | 425.96 |
| 425 cm⁻¹ (A′) | 4×4×3 | 500 | 0.12480 | -0.087650 | 0.078893 | 425.96 |
| 425 cm⁻¹ (A′) | 3×3×2 | 650 | 0.12480 | -0.087636 | 0.078929 | 425.99 |

So the mode at 28 cm⁻¹ (A′) moves by 0.01 for the finer mesh, 0.02 for the higher cutoff, 0.15 for freezing the mode in place of single atoms and 0.10 for the noise in the force constants, which add in quadrature to ±0.2 cm⁻¹.

So the mode at 425 cm⁻¹ (A′) moves by 0.01 for the finer mesh, 0.03 for the higher cutoff, 0.47 for freezing the mode in place of single atoms and 0.03 for the noise in the force constants, which add in quadrature to ±0.5 cm⁻¹.

The error bars are numerical, and rounded up. They leave out the functional's own error, which is usually the larger, and all effects of temperature.

#### Against the learned potential

The search for structures calculated the same modes in its learned interatomic potential, which is neither PET-MAD nor PET-OMat, and returned the frequencies in the last column.

| Place | DFT (cm⁻¹) | Potential (cm⁻¹) |
| --- | --- | --- |
| 1 | 28 | 29 |
| 2 | 28 | 32 |
| 3 | 30 | 34 |
| 4 | 34 | 36 |
| 5 | 37 | 39 |
| 6 | 38 | 39 |
| 7 | 38 | 40 |
| 8 | 39 | 41 |
| 9 | 39 | 41 |
| 10 | 43 | 45 |
| 11 | 45 | 46 |
| 12 | 48 | 48 |
| 13 | 50 | 51 |
| 14 | 51 | 52 |
| 15 | 52 | 54 |
| 16 | 52 | 55 |
| 17 | 53 | 56 |
| 18 | 56 | 58 |
| 19 | 57 | 60 |
| 20 | 60 | 61 |
| 21 | 60 | 63 |
| 22 | 61 | 63 |
| 23 | 62 | 64 |
| 24 | 62 | 65 |
| 25 | 64 | 66 |
| 26 | 64 | 68 |
| 27 | 65 | 68 |
| 28 | 66 | 69 |
| 29 | 67 | 71 |
| 30 | 69 | 72 |
| 31 | 69 | 72 |
| 32 | 70 | 73 |
| 33 | 70 | 73 |
| 34 | 70 | 74 |
| 35 | 73 | 75 |
| 36 | 74 | 77 |
| 37 | 74 | 77 |
| 38 | 75 | 77 |
| 39 | 76 | 78 |
| 40 | 76 | 79 |
| 41 | 77 | 80 |
| 42 | 77 | 80 |
| 43 | 78 | 80 |
| 44 | 79 | 81 |
| 45 | 80 | 84 |
| 46 | 81 | 85 |
| 47 | 82 | 86 |
| 48 | 83 | 86 |
| 49 | 86 | 88 |
| 50 | 87 | 89 |
| 51 | 88 | 91 |
| 52 | 90 | 92 |
| 53 | 90 | 93 |
| 54 | 94 | 96 |
| 55 | 94 | 98 |
| 56 | 95 | 98 |
| 57 | 96 | 99 |
| 58 | 97 | 100 |
| 59 | 98 | 100 |
| 60 | 99 | 102 |
| 61 | 101 | 103 |
| 62 | 103 | 106 |
| 63 | 105 | 107 |
| 64 | 106 | 109 |
| 65 | 107 | 110 |
| 66 | 108 | 111 |
| 67 | 110 | 113 |
| 68 | 111 | 114 |
| 69 | 112 | 115 |
| 70 | 112 | 115 |
| 71 | 112 | 115 |
| 72 | 114 | 116 |
| 73 | 115 | 118 |
| 74 | 115 | 118 |
| 75 | 117 | 120 |
| 76 | 118 | 120 |
| 77 | 118 | 122 |
| 78 | 119 | 122 |
| 79 | 120 | 123 |
| 80 | 120 | 123 |
| 81 | 121 | 124 |
| 82 | 122 | 125 |
| 83 | 124 | 127 |
| 84 | 125 | 128 |
| 85 | 126 | 130 |
| 86 | 128 | 131 |
| 87 | 129 | 133 |
| 88 | 131 | 134 |
| 89 | 133 | 137 |
| 90 | 134 | 138 |
| 91 | 135 | 138 |
| 92 | 136 | 140 |
| 93 | 137 | 141 |
| 94 | 139 | 143 |
| 95 | 140 | 144 |
| 96 | 144 | 147 |
| 97 | 144 | 149 |
| 98 | 145 | 149 |
| 99 | 145 | 150 |
| 100 | 147 | 150 |
| 101 | 149 | 153 |
| 102 | 149 | 154 |
| 103 | 150 | 154 |
| 104 | 151 | 155 |
| 105 | 152 | 158 |
| 106 | 154 | 160 |
| 107 | 156 | 162 |
| 108 | 157 | 163 |
| 109 | 157 | 164 |
| 110 | 160 | 165 |
| 111 | 161 | 168 |
| 112 | 163 | 171 |
| 113 | 166 | 172 |
| 114 | 168 | 174 |
| 115 | 169 | 174 |
| 116 | 169 | 175 |
| 117 | 171 | 177 |
| 118 | 173 | 179 |
| 119 | 174 | 180 |
| 120 | 175 | 182 |
| 121 | 178 | 185 |
| 122 | 179 | 185 |
| 123 | 184 | 189 |
| 124 | 185 | 192 |
| 125 | 186 | 193 |
| 126 | 187 | 194 |
| 127 | 191 | 200 |
| 128 | 195 | 201 |
| 129 | 195 | 202 |
| 130 | 195 | 203 |
| 131 | 196 | 204 |
| 132 | 198 | 205 |
| 133 | 198 | 206 |
| 134 | 199 | 207 |
| 135 | 199 | 209 |
| 136 | 200 | 212 |
| 137 | 202 | 213 |
| 138 | 205 | 213 |
| 139 | 207 | 215 |
| 140 | 207 | 216 |
| 141 | 209 | 217 |
| 142 | 210 | 217 |
| 143 | 211 | 222 |
| 144 | 217 | 224 |
| 145 | 224 | 230 |
| 146 | 224 | 234 |
| 147 | 226 | 237 |
| 148 | 227 | 240 |
| 149 | 231 | 240 |
| 150 | 232 | 244 |
| 151 | 235 | 246 |
| 152 | 237 | 247 |
| 153 | 238 | 248 |
| 154 | 242 | 252 |
| 155 | 244 | 258 |
| 156 | 254 | 266 |
| 157 | 257 | 267 |
| 158 | 260 | 267 |
| 159 | 260 | 272 |
| 160 | 267 | 279 |
| 161 | 273 | 280 |
| 162 | 275 | 283 |
| 163 | 276 | 284 |
| 164 | 276 | 286 |
| 165 | 278 | 287 |
| 166 | 279 | 287 |
| 167 | 281 | 289 |
| 168 | 290 | 299 |
| 169 | 291 | 300 |
| 170 | 296 | 304 |
| 171 | 298 | 307 |
| 172 | 298 | 308 |
| 173 | 300 | 311 |
| 174 | 302 | 312 |
| 175 | 303 | 313 |
| 176 | 307 | 317 |
| 177 | 310 | 320 |
| 178 | 311 | 321 |
| 179 | 313 | 323 |
| 180 | 314 | 324 |
| 181 | 317 | 326 |
| 182 | 323 | 332 |
| 183 | 328 | 335 |
| 184 | 328 | 338 |
| 185 | 331 | 340 |
| 186 | 337 | 346 |
| 187 | 361 | 368 |
| 188 | 372 | 380 |
| 189 | 425 | 435 |

Paired in order of frequency, the learned potential's 189 optical modes differ from DFT's by 6 cm⁻¹ in root mean square, and by 14 at most. Above 100 cm⁻¹ the potential is 3.2% higher at the median. Its lowest is 29 cm⁻¹ and its highest 435. Each method is on its own relaxed cell.

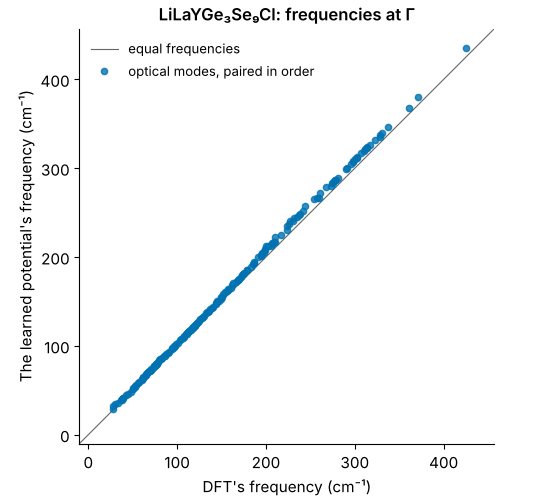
The optical frequencies at Γ of ordering F1-1 (Pm), in the learned potential against DFT, paired in order of frequency and not by symmetry. An imaginary frequency is drawn as negative.

### Ordering F1-4 (P1)

#### The relaxed cell

Frequencies are curvatures of the energy at its minimum, and a low one moves a lot with a small error in the structure. So the cell and the atoms were relaxed again with the settings that give the forces: r²SCAN+rVV10 in our DFT code, with projector-augmented waves up to 500 eV and a mesh of 3×3×2 k-points through Γ. All the runs here are without spin polarisation or spin–orbit coupling. Our DFT code's steps follow, between which the energy can also shift slightly as the basis follows the cell. The aim was forces under 0.004 eV/Å and stresses under 0.01 GPa.

| Step | Energy above the lowest (meV/atom) | Largest force component (eV/Å) | Pressure (GPa) |
| --- | --- | --- | --- |
| 1 | 0.278 | 0.0398 | -0.184 |
| 2 | 0.046 | 0.0204 | -0.030 |
| 3 | 0.034 | 0.0332 | 0.004 |
| 4 | 0.001 | 0.0048 | 0.003 |
| 5 | 0.000 | 0.0041 | 0.000 |
| 6 | 0.000 | 0.0025 | 0.000 |

The volume went from 31.399 to 31.254 Å³ per atom. The total energy at rest is -4601.3995 eV per atom, which compares only with runs of the same build and settings. The space group is P1 and the point group 1. The gap on this mesh is 0.80 eV. The primitive cell that it returned, averaged over that symmetry, has these vectors, as rows in Å. They fix the Cartesian axes x, y and z of every tensor below:

```
12.1293  -0.0123   0.0039
 5.9329  10.7906   0.0016
 0.0222   0.0248  15.2744
```

| Atom | Fractional coordinates in the primitive cell |
| --- | --- |
| Li1 | 0.02433 0.03920 0.31859 |
| Li2 | 0.75536 0.14033 0.42096 |
| Li3 | 0.41345 0.25525 0.42432 |
| Li4 | 0.02800 0.04457 0.51043 |
| Cl1 | 0.91466 0.19645 0.41252 |
| Cl2 | 0.15567 0.87988 0.41574 |
| Cl3 | 0.87954 0.98253 0.54430 |
| Cl4 | 0.87471 0.97683 0.29515 |
| Ge1 | 0.01625 0.52208 0.54723 |
| Ge2 | 0.01556 0.51745 0.30239 |
| Ge3 | 0.48407 0.99881 0.55089 |
| Ge4 | 0.48625 0.99798 0.29769 |
| Ge5 | 0.53871 0.47264 0.80325 |
| Ge6 | 0.54895 0.46615 0.54741 |
| Ge7 | 0.01339 0.52135 0.04995 |
| Ge8 | 0.01400 0.52450 0.80164 |
| Ge9 | 0.48634 0.99926 0.05003 |
| Ge10 | 0.48469 0.99995 0.80074 |
| Ge11 | 0.54630 0.46913 0.29983 |
| Ge12 | 0.53527 0.47590 0.04964 |
| Se1 | 0.62429 0.97192 0.17321 |
| Se2 | 0.01818 0.39591 0.42655 |
| Se3 | 0.41527 0.60252 0.92535 |
| Se4 | 0.42120 0.58918 0.67296 |
| Se5 | 0.04364 0.38641 0.17717 |
| Se6 | 0.62059 0.97991 0.42437 |
| Se7 | 0.82534 0.70781 0.30098 |
| Se8 | 0.82567 0.71133 0.54368 |
| Se9 | 0.17125 0.58026 0.54552 |
| Se10 | 0.18924 0.55320 0.80261 |
| Se11 | 0.56570 0.27401 0.30091 |
| Se12 | 0.56405 0.27299 0.54805 |
| Se13 | 0.73072 0.48224 0.29194 |
| Se14 | 0.73718 0.47103 0.54825 |
| Se15 | 0.45296 0.82677 0.54297 |
| Se16 | 0.44638 0.83167 0.80609 |
| Se17 | 0.30001 0.17851 0.30566 |
| Se18 | 0.29850 0.18067 0.54418 |
| Se19 | 0.62165 0.97171 0.67581 |
| Se20 | 0.04201 0.38629 0.92499 |
| Se21 | 0.43556 0.59937 0.42452 |
| Se22 | 0.40968 0.58716 0.17767 |
| Se23 | 0.03921 0.39296 0.67333 |
| Se24 | 0.62400 0.96742 0.92504 |
| Se25 | 0.82874 0.71210 0.80553 |
| Se26 | 0.82726 0.70995 0.05085 |
| Se27 | 0.18707 0.55254 0.04672 |
| Se28 | 0.17098 0.57519 0.30452 |
| Se29 | 0.53644 0.28572 0.80364 |
| Se30 | 0.53814 0.28650 0.04484 |
| Se31 | 0.72851 0.47516 0.80816 |
| Se32 | 0.72170 0.48671 0.05245 |
| Se33 | 0.45333 0.82724 0.05220 |
| Se34 | 0.45997 0.82254 0.29912 |
| Se35 | 0.29907 0.18704 0.79936 |
| Se36 | 0.29999 0.18523 0.04971 |
| Y1 | 0.65524 0.67193 0.42268 |
| Y2 | 0.32637 0.35132 0.92466 |
| Y3 | 0.65471 0.69102 0.17361 |
| Y4 | 0.65141 0.68765 0.92754 |
| La1 | 0.33298 0.35789 0.66333 |
| La2 | 0.65225 0.68368 0.67659 |
| La3 | 0.97878 0.79328 0.42149 |
| La4 | 0.33438 0.35621 0.18540 |

#### Displaced cells and force constants

Each atom that symmetry doesn't relate to an earlier one was moved by 0.015 Å, in as many directions as its site's symmetry needs, and in both senses unless symmetry turns one into the other. That takes 384 cells, where there would be 384 without symmetry. Our DFT code returned these energies in eV (at zero smearing) and forces along x, y and z in eV/Å, with the shifts in Å:

```
at rest; energy -294489.570885
Li1 0.00020 -0.00027 0.00038
Li2 0.00246 0.00074 -0.00028
Li3 0.00107 -0.00075 0.00011
Li4 0.00017 0.00025 0.00122
Cl1 -0.00045 -0.00009 -0.00023
Cl2 -0.00025 0.00020 -0.00090
Cl3 0.00043 -0.00019 -0.00014
Cl4 0.00026 0.00089 0.00021
Ge1 0.00063 0.00056 -0.00062
Ge2 0.00007 -0.00030 0.00057
Ge3 0.00094 0.00100 -0.00053
Ge4 0.00000 0.00085 0.00052
Ge5 -0.00014 -0.00032 0.00050
Ge6 0.00004 0.00060 0.00028
Ge7 0.00059 0.00023 0.00017
Ge8 0.00041 0.00081 -0.00023
Ge9 -0.00020 -0.00035 -0.00021
Ge10 0.00036 -0.00005 -0.00068
Ge11 0.00032 0.00057 -0.00042
Ge12 -0.00040 0.00018 -0.00010
Se1 0.00025 0.00046 -0.00008
Se2 -0.00015 -0.00020 -0.00016
Se3 0.00033 0.00005 -0.00017
Se4 -0.00033 0.00051 0.00005
Se5 -0.00023 -0.00045 -0.00026
Se6 -0.00091 -0.00233 0.00018
Se7 -0.00057 0.00024 -0.00040
Se8 -0.00083 0.00104 0.00026
Se9 -0.00038 -0.00002 0.00056
Se10 0.00005 -0.00019 0.00012
Se11 -0.00068 -0.00114 0.00019
Se12 -0.00108 -0.00047 -0.00017
Se13 0.00024 0.00009 0.00037
Se14 0.00025 -0.00058 -0.00052
Se15 -0.00019 -0.00031 -0.00033
Se16 0.00017 -0.00002 -0.00005
Se17 -0.00048 -0.00057 -0.00042
Se18 0.00008 -0.00061 0.00050
Se19 -0.00045 -0.00006 0.00033
Se20 -0.00014 -0.00047 0.00005
Se21 -0.00034 0.00003 -0.00008
Se22 -0.00001 -0.00001 0.00003
Se23 -0.00054 -0.00048 -0.00028
Se24 0.00020 0.00034 0.00015
Se25 -0.00028 -0.00028 0.00031
Se26 -0.00045 -0.00047 -0.00011
Se27 0.00011 -0.00013 -0.00003
Se28 -0.00015 0.00032 0.00005
Se29 0.00003 0.00010 -0.00038
Se30 0.00042 -0.00026 0.00023
Se31 -0.00010 -0.00019 -0.00002
Se32 0.00012 -0.00020 0.00018
Se33 0.00035 -0.00008 0.00020
Se34 -0.00015 0.00011 0.00035
Se35 -0.00009 0.00049 0.00021
Se36 0.00005 0.00047 -0.00008
Y1 0.00094 0.00009 0.00014
Y2 0.00019 0.00046 -0.00024
Y3 -0.00064 0.00007 -0.00034
Y4 -0.00084 0.00042 -0.00015
La1 0.00002 -0.00060 0.00031
La2 0.00048 0.00014 0.00021
La3 -0.00080 -0.00007 -0.00006
La4 0.00006 0.00021 -0.00026

Li1 moved by 0.01500 -0.00002 0.00000; energy -294489.570618
Li1 -0.03548 0.00022 -0.00186
Li2 0.00454 -0.00176 -0.00313
Li3 0.00140 -0.00061 0.00038
Li4 -0.00198 0.00117 0.00197
Cl1 0.00443 -0.00488 -0.00360
Cl2 0.00828 -0.00417 0.00392
Cl3 0.00090 -0.00041 0.00080
Cl4 0.02654 0.00491 0.00895
Ge1 0.00073 0.00079 -0.00057
Ge2 -0.00014 0.00044 0.00083
Ge3 0.00135 0.00085 -0.00090
Ge4 0.00200 -0.00025 0.00055
Ge5 -0.00016 -0.00035 0.00048
Ge6 0.00005 0.00047 0.00038
Ge7 0.00056 0.00041 -0.00014
Ge8 0.00039 0.00086 -0.00030
Ge9 0.00013 -0.00050 0.00000
Ge10 0.00042 -0.00010 -0.00073
Ge11 -0.00002 -0.00014 -0.00045
Ge12 -0.00041 0.00012 -0.00014
Se1 0.00045 0.00077 0.00035
Se2 -0.00048 -0.00021 -0.00007
Se3 0.00034 0.00005 -0.00016
Se4 -0.00034 0.00052 0.00010
Se5 -0.00016 -0.00048 -0.00030
Se6 -0.00151 -0.00208 0.00004
Se7 -0.00095 -0.00030 -0.00054
Se8 -0.00118 0.00085 0.00040
Se9 0.00001 -0.00054 0.00097
Se10 0.00007 -0.00021 0.00016
Se11 -0.00114 -0.00073 -0.00005
Se12 -0.00114 -0.00034 -0.00012
Se13 0.00004 0.00039 0.00044
Se14 0.00017 -0.00050 -0.00062
Se15 -0.00042 -0.00036 -0.00028
Se16 0.00014 0.00000 -0.00002
Se17 -0.00253 -0.00074 -0.00024
Se18 -0.00021 -0.00052 0.00044
Se19 -0.00049 -0.00002 0.00034
Se20 -0.00014 -0.00048 0.00010
Se21 -0.00021 0.00004 -0.00001
Se22 -0.00007 0.00007 -0.00012
Se23 -0.00053 -0.00047 -0.00026
Se24 0.00014 0.00037 0.00020
Se25 -0.00030 -0.00029 0.00033
Se26 -0.00050 -0.00055 -0.00006
Se27 0.00006 -0.00023 0.00007
Se28 0.00003 -0.00050 -0.00033
Se29 0.00002 0.00010 -0.00036
Se30 0.00034 -0.00018 0.00027
Se31 -0.00009 -0.00018 0.00000
Se32 0.00015 -0.00011 0.00018
Se33 0.00004 -0.00013 0.00017
Se34 -0.00104 0.00051 0.00027
Se35 -0.00012 0.00048 0.00024
Se36 -0.00016 0.00047 -0.00001
Y1 0.00135 -0.00030 0.00042
Y2 0.00026 0.00053 -0.00035
Y3 -0.00014 -0.00028 -0.00048
Y4 -0.00081 0.00034 -0.00022
La1 0.00008 -0.00046 0.00026
La2 0.00055 0.00007 0.00015
La3 -0.00374 0.00765 -0.00720
La4 0.00066 0.00092 -0.00053

Li1 moved by -0.01500 0.00002 0.00000; energy -294489.570601
Li1 0.03810 0.00021 0.00307
Li2 0.00036 0.00328 0.00262
Li3 0.00074 -0.00089 -0.00015
Li4 0.00231 -0.00067 0.00042
Cl1 -0.00526 0.00454 0.00298
Cl2 -0.00891 0.00452 -0.00567
Cl3 -0.00005 0.00001 -0.00108
Cl4 -0.02816 -0.00386 -0.00890
Ge1 0.00053 0.00034 -0.00067
Ge2 0.00029 -0.00103 0.00032
Ge3 0.00052 0.00115 -0.00015
Ge4 -0.00198 0.00194 0.00048
Ge5 -0.00012 -0.00030 0.00052
Ge6 0.00003 0.00073 0.00018
Ge7 0.00061 0.00005 0.00048
Ge8 0.00042 0.00075 -0.00016
Ge9 -0.00053 -0.00021 -0.00044
Ge10 0.00030 -0.00001 -0.00064
Ge11 0.00067 0.00128 -0.00040
Ge12 -0.00039 0.00024 -0.00006
Se1 0.00004 0.00015 -0.00050
Se2 0.00017 -0.00019 -0.00026
Se3 0.00033 0.00005 -0.00017
Se4 -0.00031 0.00050 0.00001
Se5 -0.00031 -0.00041 -0.00021
Se6 -0.00032 -0.00256 0.00032
Se7 -0.00018 0.00079 -0.00026
Se8 -0.00048 0.00122 0.00012
Se9 -0.00077 0.00051 0.00015
Se10 0.00004 -0.00017 0.00007
Se11 -0.00023 -0.00155 0.00043
Se12 -0.00103 -0.00060 -0.00023
Se13 0.00043 -0.00020 0.00030
Se14 0.00034 -0.00066 -0.00042
Se15 0.00003 -0.00026 -0.00039
Se16 0.00020 -0.00004 -0.00008
Se17 0.00153 -0.00040 -0.00060
Se18 0.00037 -0.00070 0.00056
Se19 -0.00040 -0.00010 0.00032
Se20 -0.00015 -0.00046 0.00000
Se21 -0.00047 0.00001 -0.00014
Se22 0.00005 -0.00009 0.00017
Se23 -0.00055 -0.00049 -0.00029
Se24 0.00026 0.00032 0.00010
Se25 -0.00026 -0.00027 0.00029
Se26 -0.00041 -0.00038 -0.00015
Se27 0.00017 -0.00004 -0.00013
Se28 -0.00033 0.00114 0.00043
Se29 0.00004 0.00009 -0.00039
Se30 0.00050 -0.00035 0.00020
Se31 -0.00011 -0.00021 -0.00004
Se32 0.00009 -0.00029 0.00017
Se33 0.00066 -0.00002 0.00023
Se34 0.00072 -0.00028 0.00043
Se35 -0.00006 0.00051 0.00018
Se36 0.00025 0.00047 -0.00014
Y1 0.00053 0.00048 -0.00013
Y2 0.00013 0.00039 -0.00014
Y3 -0.00114 0.00040 -0.00021
Y4 -0.00088 0.00050 -0.00007
La1 -0.00004 -0.00073 0.00035
La2 0.00040 0.00020 0.00027
La3 0.00219 -0.00782 0.00711
La4 -0.00055 -0.00049 -0.00001

Li1 moved by 0.00723 0.01314 0.00000; energy -294489.570554
Li1 -0.01682 -0.04088 -0.00984
Li2 0.00058 -0.00220 -0.00163
Li3 0.00119 -0.00067 0.00035
Li4 -0.00005 -0.00416 0.00203
Cl1 -0.00273 0.02164 0.01478
Cl2 -0.00208 0.01018 -0.00553
Cl3 0.00036 0.00148 0.00080
Cl4 0.01834 0.00766 0.00602
Ge1 0.00115 0.00112 -0.00002
Ge2 0.00076 0.00075 0.00058
Ge3 0.00114 0.00039 -0.00096
Ge4 0.00108 -0.00092 0.00058
Ge5 -0.00020 -0.00033 0.00047
Ge6 -0.00043 0.00096 0.00015
Ge7 0.00058 0.00068 -0.00048
Ge8 0.00041 0.00100 -0.00026
Ge9 0.00003 -0.00068 0.00008
Ge10 0.00046 -0.00017 -0.00075
Ge11 -0.00074 0.00087 -0.00029
Ge12 -0.00060 0.00025 0.00002
Se1 0.00049 0.00087 0.00009
Se2 0.00050 0.00039 -0.00003
Se3 0.00035 0.00003 -0.00014
Se4 -0.00027 0.00047 0.00000
Se5 -0.00011 -0.00072 -0.00023
Se6 -0.00130 -0.00190 0.00017
Se7 -0.00113 -0.00040 -0.00075
Se8 -0.00143 0.00057 0.00058
Se9 -0.00061 -0.00100 0.00094
Se10 0.00003 -0.00024 0.00016
Se11 -0.00035 -0.00135 0.00021
Se12 -0.00079 -0.00068 -0.00030
Se13 0.00035 -0.00019 0.00021
Se14 0.00040 -0.00089 -0.00041
Se15 -0.00016 -0.00042 -0.00028
Se16 0.00018 -0.00003 -0.00003
Se17 -0.00188 -0.00024 -0.00031
Se18 -0.00010 -0.00038 0.00052
Se19 -0.00045 0.00005 0.00044
Se20 -0.00014 -0.00055 0.00011
Se21 -0.00039 0.00027 -0.00012
Se22 0.00011 0.00003 0.00002
Se23 -0.00059 -0.00065 -0.00028
Se24 0.00016 0.00040 0.00016
Se25 -0.00027 -0.00030 0.00033
Se26 -0.00043 -0.00060 -0.00006
Se27 -0.00009 -0.00032 0.00013
Se28 -0.00070 -0.00119 -0.00045
Se29 0.00004 0.00008 -0.00036
Se30 0.00041 -0.00031 0.00025
Se31 -0.00010 -0.00023 0.00000
Se32 0.00020 -0.00029 0.00018
Se33 0.00023 -0.00018 0.00011
Se34 -0.00039 0.00023 0.00037
Se35 -0.00012 0.00052 0.00024
Se36 -0.00009 0.00057 -0.00006
Y1 0.00107 0.00072 0.00033
Y2 0.00022 0.00046 -0.00033
Y3 -0.00041 0.00043 -0.00035
Y4 -0.00086 0.00052 -0.00019
La1 -0.00010 -0.00040 0.00025
La2 0.00050 0.00039 0.00012
La3 0.00535 0.00857 -0.00688
La4 0.00030 0.00093 -0.00043

Li1 moved by -0.00723 -0.01314 0.00000; energy -294489.570555
Li1 0.01867 0.04033 0.00974
Li2 0.00436 0.00369 0.00107
Li3 0.00094 -0.00084 -0.00012
Li4 0.00039 0.00465 0.00035
Cl1 0.00148 -0.02125 -0.01453
Cl2 0.00167 -0.01002 0.00400
Cl3 0.00050 -0.00187 -0.00108
Cl4 -0.01895 -0.00610 -0.00576
Ge1 0.00012 0.00001 -0.00121
Ge2 -0.00061 -0.00134 0.00057
Ge3 0.00073 0.00161 -0.00010
Ge4 -0.00108 0.00260 0.00045
Ge5 -0.00007 -0.00032 0.00053
Ge6 0.00051 0.00024 0.00041
Ge7 0.00059 -0.00022 0.00081
Ge8 0.00040 0.00062 -0.00020
Ge9 -0.00043 -0.00003 -0.00051
Ge10 0.00026 0.00006 -0.00062
Ge11 0.00139 0.00027 -0.00055
Ge12 -0.00019 0.00011 -0.00022
Se1 0.00001 0.00004 -0.00024
Se2 -0.00080 -0.00079 -0.00029
Se3 0.00032 0.00006 -0.00019
Se4 -0.00039 0.00054 0.00011
Se5 -0.00036 -0.00018 -0.00028
Se6 -0.00053 -0.00275 0.00019
Se7 0.00000 0.00088 -0.00006
Se8 -0.00023 0.00151 -0.00007
Se9 -0.00015 0.00096 0.00018
Se10 0.00008 -0.00014 0.00007
Se11 -0.00101 -0.00093 0.00017
Se12 -0.00138 -0.00026 -0.00004
Se13 0.00012 0.00038 0.00054
Se14 0.00011 -0.00027 -0.00063
Se15 -0.00023 -0.00021 -0.00039
Se16 0.00015 -0.00001 -0.00008
Se17 0.00090 -0.00088 -0.00054
Se18 0.00026 -0.00085 0.00048
Se19 -0.00044 -0.00017 0.00022
Se20 -0.00014 -0.00039 -0.00001
Se21 -0.00028 -0.00022 -0.00003
Se22 -0.00013 -0.00004 0.00004
Se23 -0.00050 -0.00032 -0.00027
Se24 0.00024 0.00028 0.00014
Se25 -0.00028 -0.00026 0.00029
Se26 -0.00047 -0.00034 -0.00015
Se27 0.00031 0.00005 -0.00019
Se28 0.00041 0.00184 0.00055
Se29 0.00001 0.00012 -0.00039
Se30 0.00043 -0.00022 0.00022
Se31 -0.00010 -0.00016 -0.00004
Se32 0.00004 -0.00011 0.00017
Se33 0.00047 0.00003 0.00028
Se34 0.00008 -0.00001 0.00033
Se35 -0.00006 0.00046 0.00018
Se36 0.00019 0.00037 -0.00010
Y1 0.00081 -0.00053 -0.00004
Y2 0.00017 0.00046 -0.00016
Y3 -0.00086 -0.00029 -0.00033
Y4 -0.00083 0.00032 -0.00011
La1 0.00014 -0.00079 0.00036
La2 0.00045 -0.00012 0.00029
La3 -0.00701 -0.00879 0.00686
La4 -0.00018 -0.00051 -0.00010

Li1 moved by 0.00002 0.00002 0.01500; energy -294489.570583
Li1 -0.00237 -0.01037 -0.04082
Li2 -0.00052 0.00025 -0.00101
Li3 0.00099 -0.00084 -0.00023
Li4 -0.00006 0.00026 0.00895
Cl1 -0.00369 0.01772 0.01844
Cl2 0.00617 -0.00647 0.01023
Cl3 0.00194 0.00063 -0.00026
Cl4 0.00647 0.00119 0.00708
Ge1 0.00020 0.00035 -0.00038
Ge2 0.00002 -0.00023 -0.00053
Ge3 0.00155 0.00100 -0.00086
Ge4 -0.00027 0.00116 0.00005
Ge5 -0.00014 -0.00036 0.00101
Ge6 -0.00043 0.00105 0.00065
Ge7 0.00078 0.00037 0.00061
Ge8 0.00039 0.00082 0.00030
Ge9 -0.00069 -0.00032 -0.00006
Ge10 0.00040 -0.00004 -0.00021
Ge11 -0.00002 0.00036 -0.00146
Ge12 -0.00018 -0.00022 0.00004
Se1 0.00043 0.00044 0.00022
Se2 0.00077 0.00033 0.00023
Se3 0.00030 0.00013 -0.00046
Se4 -0.00026 0.00044 -0.00030
Se5 -0.00037 -0.00053 0.00001
Se6 -0.00095 -0.00235 0.00085
Se7 -0.00024 0.00020 0.00009
Se8 -0.00051 0.00112 0.00009
Se9 -0.00026 0.00010 0.00046
Se10 0.00006 -0.00018 -0.00014
Se11 -0.00030 -0.00101 0.00064
Se12 -0.00075 -0.00064 -0.00037
Se13 0.00015 0.00000 0.00068
Se14 0.00022 -0.00089 -0.00052
Se15 -0.00044 -0.00041 -0.00019
Se16 0.00019 -0.00005 -0.00030
Se17 -0.00001 -0.00057 -0.00023
Se18 -0.00021 -0.00056 0.00056
Se19 -0.00062 -0.00009 0.00005
Se20 -0.00020 -0.00051 -0.00026
Se21 -0.00003 -0.00017 0.00028
Se22 0.00001 0.00014 0.00030
Se23 -0.00043 -0.00042 -0.00064
Se24 0.00028 0.00035 -0.00019
Se25 -0.00029 -0.00027 0.00011
Se26 -0.00055 -0.00047 -0.00016
Se27 0.00018 -0.00021 -0.00014
Se28 -0.00024 0.00054 0.00051
Se29 0.00004 0.00010 -0.00062
Se30 0.00030 -0.00014 0.00017
Se31 -0.00010 -0.00020 -0.00027
Se32 0.00008 -0.00003 0.00017
Se33 0.00063 -0.00019 0.00017
Se34 0.00006 -0.00014 0.00055
Se35 -0.00008 0.00050 0.00001
Se36 0.00028 0.00058 -0.00016
Y1 0.00104 0.00047 -0.00063
Y2 0.00018 0.00040 0.00040
Y3 -0.00077 0.00027 -0.00090
Y4 -0.00088 0.00051 0.00047
La1 -0.00006 -0.00069 0.00096
La2 0.00046 0.00025 0.00089
La3 -0.00750 -0.00247 -0.00327
La4 -0.00013 0.00004 -0.00064

Li1 moved by -0.00002 -0.00002 -0.01500; energy -294489.570578
Li1 0.00266 0.00940 0.04037
Li2 0.00544 0.00125 0.00044
Li3 0.00114 -0.00066 0.00045
Li4 0.00041 0.00025 -0.00632
Cl1 0.00259 -0.01700 -0.01837
Cl2 -0.00648 0.00637 -0.01163
Cl3 -0.00108 -0.00100 -0.00002
Cl4 -0.00583 0.00062 -0.00654
Ge1 0.00107 0.00077 -0.00087
Ge2 0.00013 -0.00036 0.00169
Ge3 0.00033 0.00100 -0.00021
Ge4 0.00027 0.00055 0.00099
Ge5 -0.00014 -0.00029 -0.00001
Ge6 0.00051 0.00015 -0.00008
Ge7 0.00039 0.00010 -0.00028
Ge8 0.00042 0.00079 -0.00076
Ge9 0.00029 -0.00039 -0.00037
Ge10 0.00032 -0.00006 -0.00116
Ge11 0.00066 0.00076 0.00061
Ge12 -0.00062 0.00058 -0.00024
Se1 0.00007 0.00047 -0.00038
Se2 -0.00107 -0.00074 -0.00055
Se3 0.00037 -0.00003 0.00013
Se4 -0.00039 0.00058 0.00041
Se5 -0.00010 -0.00037 -0.00053
Se6 -0.00087 -0.00230 -0.00048
Se7 -0.00089 0.00029 -0.00089
Se8 -0.00115 0.00095 0.00043
Se9 -0.00050 -0.00014 0.00066
Se10 0.00005 -0.00020 0.00037
Se11 -0.00106 -0.00126 -0.00025
Se12 -0.00142 -0.00030 0.00003
Se13 0.00032 0.00019 0.00006
Se14 0.00029 -0.00027 -0.00052
Se15 0.00005 -0.00022 -0.00048
Se16 0.00014 0.00001 0.00020
Se17 -0.00095 -0.00056 -0.00062
Se18 0.00037 -0.00067 0.00044
Se19 -0.00027 -0.00003 0.00061
Se20 -0.00009 -0.00043 0.00036
Se21 -0.00064 0.00022 -0.00043
Se22 -0.00003 -0.00015 -0.00026
Se23 -0.00065 -0.00054 0.00009
Se24 0.00012 0.00033 0.00049
Se25 -0.00027 -0.00029 0.00050
Se26 -0.00036 -0.00047 -0.00006
Se27 0.00004 -0.00006 0.00008
Se28 -0.00005 0.00010 -0.00041
Se29 0.00002 0.00009 -0.00014
Se30 0.00054 -0.00039 0.00029
Se31 -0.00010 -0.00019 0.00023
Se32 0.00015 -0.00037 0.00018
Se33 0.00006 0.00004 0.00023
Se34 -0.00037 0.00036 0.00015
Se35 -0.00011 0.00048 0.00041
Se36 -0.00019 0.00037 0.00000
Y1 0.00084 -0.00028 0.00092
Y2 0.00021 0.00052 -0.00090
Y3 -0.00051 -0.00013 0.00022
Y4 -0.00081 0.00034 -0.00077
La1 0.00009 -0.00050 -0.00035
La2 0.00050 0.00002 -0.00048
La3 0.00590 0.00233 0.00312
La4 0.00024 0.00038 0.00012

Li2 moved by 0.01500 -0.00002 0.00000; energy -294489.570636
Li1 0.00230 -0.00359 -0.00262
Li2 -0.03600 -0.00229 -0.00064
Li3 0.00282 -0.00151 0.00010
Li4 0.00297 -0.00301 0.00425
Cl1 0.02375 0.00755 -0.00141
Cl2 -0.00044 0.00235 -0.00088
Cl3 0.00322 0.00232 -0.00024
Cl4 0.00297 0.00323 0.00071
Ge1 0.00039 0.00076 0.00023
Ge2 -0.00007 -0.00004 -0.00017
Ge3 0.00232 0.00000 -0.00314
Ge4 0.00141 -0.00015 0.00314
Ge5 -0.00060 -0.00024 0.00012
Ge6 -0.00305 -0.00170 0.00110
Ge7 0.00067 0.00046 -0.00011
Ge8 0.00051 0.00101 0.00000
Ge9 0.00000 -0.00045 -0.00024
Ge10 0.00055 -0.00013 -0.00067
Ge11 -0.00273 -0.00189 -0.00129
Ge12 -0.00090 0.00028 0.00030
Se1 -0.00013 0.00049 -0.00028
Se2 0.00155 0.00084 -0.00016
Se3 0.00045 -0.00002 -0.00016
Se4 0.00009 0.00142 0.00080
Se5 -0.00022 -0.00056 -0.00003
Se6 -0.00212 -0.00143 0.00020
Se7 0.00016 0.00034 0.00006
Se8 -0.00008 0.00110 -0.00023
Se9 -0.00092 0.00054 -0.00008
Se10 -0.00008 -0.00007 0.00009
Se11 0.00315 -0.00142 0.00399
Se12 0.00157 0.00028 -0.00257
Se13 0.00079 0.00012 0.00021
Se14 0.00090 -0.00069 -0.00038
Se15 -0.00094 -0.00107 0.00047
Se16 0.00026 -0.00003 -0.00011
Se17 -0.00108 -0.00035 -0.00072
Se18 -0.00047 -0.00040 0.00080
Se19 -0.00080 -0.00002 0.00055
Se20 -0.00017 -0.00057 0.00004
Se21 0.00030 0.00051 -0.00002
Se22 0.00029 0.00103 -0.00082
Se23 -0.00057 -0.00058 -0.00053
Se24 0.00014 0.00038 0.00016
Se25 -0.00023 -0.00027 0.00026
Se26 -0.00040 -0.00045 -0.00006
Se27 -0.00005 -0.00003 0.00002
Se28 -0.00065 0.00093 0.00065
Se29 -0.00007 0.00009 -0.00011
Se30 0.00032 -0.00027 -0.00004
Se31 0.00004 -0.00017 -0.00003
Se32 0.00025 -0.00019 0.00018
Se33 0.00041 -0.00009 0.00025
Se34 -0.00082 -0.00064 -0.00042
Se35 -0.00012 0.00042 0.00025
Se36 0.00002 0.00039 -0.00012
Y1 0.00074 0.00221 0.00012
Y2 0.00051 0.00031 -0.00026
Y3 -0.00113 0.00039 -0.00050
Y4 -0.00097 0.00049 -0.00015
La1 0.00148 -0.00114 -0.00006
La2 -0.00013 0.00048 0.00038
La3 -0.00298 -0.00497 -0.00033
La4 0.00162 -0.00026 0.00014

Li2 moved by -0.01500 0.00002 0.00000; energy -294489.570572
Li1 -0.00189 0.00301 0.00334
Li2 0.03900 0.00305 0.00024
Li3 -0.00071 0.00003 0.00012
Li4 -0.00259 0.00347 -0.00177
Cl1 -0.02263 -0.00714 0.00081
Cl2 -0.00006 -0.00193 -0.00091
Cl3 -0.00233 -0.00268 -0.00007
Cl4 -0.00242 -0.00143 -0.00027
Ge1 0.00088 0.00037 -0.00148
Ge2 0.00023 -0.00055 0.00132
Ge3 -0.00046 0.00201 0.00210
Ge4 -0.00143 0.00186 -0.00214
Ge5 0.00033 -0.00041 0.00089
Ge6 0.00311 0.00289 -0.00055
Ge7 0.00051 0.00000 0.00044
Ge8 0.00031 0.00060 -0.00046
Ge9 -0.00041 -0.00026 -0.00019
Ge10 0.00017 0.00003 -0.00069
Ge11 0.00336 0.00301 0.00046
Ge12 0.00011 0.00008 -0.00051
Se1 0.00063 0.00042 0.00013
Se2 -0.00185 -0.00125 -0.00016
Se3 0.00022 0.00011 -0.00017
Se4 -0.00074 -0.00041 -0.00070
Se5 -0.00026 -0.00034 -0.00048
Se6 0.00026 -0.00325 0.00017
Se7 -0.00130 0.00015 -0.00086
Se8 -0.00159 0.00098 0.00076
Se9 0.00017 -0.00058 0.00120
Se10 0.00019 -0.00031 0.00014
Se11 -0.00459 -0.00075 -0.00374
Se12 -0.00381 -0.00115 0.00233
Se13 -0.00032 0.00007 0.00054
Se14 -0.00039 -0.00047 -0.00066
Se15 0.00055 0.00045 -0.00114
Se16 0.00008 -0.00001 0.00001
Se17 0.00012 -0.00079 -0.00012
Se18 0.00064 -0.00083 0.00020
Se19 -0.00009 -0.00011 0.00010
Se20 -0.00011 -0.00036 0.00006
Se21 -0.00097 -0.00046 -0.00013
Se22 -0.00030 -0.00105 0.00088
Se23 -0.00051 -0.00038 -0.00002
Se24 0.00026 0.00030 0.00014
Se25 -0.00033 -0.00029 0.00035
Se26 -0.00051 -0.00048 -0.00016
Se27 0.00028 -0.00024 -0.00008
Se28 0.00035 -0.00029 -0.00055
Se29 0.00013 0.00011 -0.00064
Se30 0.00052 -0.00026 0.00051
Se31 -0.00024 -0.00022 -0.00001
Se32 -0.00001 -0.00021 0.00017
Se33 0.00029 -0.00007 0.00015
Se34 0.00052 0.00086 0.00113
Se35 -0.00007 0.00056 0.00016
Se36 0.00008 0.00055 -0.00004
Y1 0.00113 -0.00204 0.00016
Y2 -0.00012 0.00061 -0.00023
Y3 -0.00014 -0.00026 -0.00018
Y4 -0.00072 0.00036 -0.00014
La1 -0.00144 -0.00005 0.00067
La2 0.00109 -0.00021 0.00004
La3 0.00137 0.00489 0.00022
La4 -0.00151 0.00068 -0.00065

Li2 moved by 0.00723 0.01314 0.00000; energy -294489.570720
Li1 -0.00102 -0.00359 -0.00148
Li2 -0.01849 -0.01705 0.00184
Li3 0.00080 -0.00166 0.00015
Li4 -0.00073 -0.00306 0.00328
Cl1 0.01718 0.00841 -0.00123
Cl2 0.00093 0.00140 -0.00095
Cl3 0.00245 0.00156 -0.00112
Cl4 0.00248 0.00169 0.00036
Ge1 0.00052 0.00113 -0.00019
Ge2 0.00000 0.00028 0.00018
Ge3 0.00257 -0.00036 -0.00367
Ge4 0.00163 -0.00051 0.00362
Ge5 -0.00010 -0.00032 0.00062
Ge6 -0.00091 0.00322 0.00180
Ge7 0.00034 0.00043 0.00009
Ge8 0.00018 0.00098 -0.00019
Ge9 0.00028 -0.00060 0.00012
Ge10 0.00084 -0.00028 -0.00100
Ge11 -0.00052 0.00338 -0.00192
Ge12 -0.00036 0.00021 -0.00023
Se1 0.00014 0.00066 -0.00033
Se2 0.00082 0.00036 -0.00012
Se3 0.00033 0.00004 -0.00016
Se4 -0.00029 0.00049 -0.00007
Se5 0.00002 -0.00063 -0.00033
Se6 -0.00156 -0.00020 0.00020
Se7 -0.00086 -0.00028 -0.00051
Se8 -0.00113 0.00049 0.00036
Se9 -0.00031 -0.00095 0.00086
Se10 0.00011 -0.00036 -0.00001
Se11 0.00144 -0.00155 0.00122
Se12 0.00121 -0.00100 -0.00147
Se13 0.00006 -0.00073 0.00040
Se14 0.00015 -0.00157 -0.00060
Se15 -0.00105 -0.00131 0.00058
Se16 0.00015 -0.00015 -0.00002
Se17 -0.00070 0.00036 -0.00086
Se18 -0.00011 0.00027 0.00093
Se19 -0.00062 0.00012 0.00063
Se20 -0.00007 -0.00051 0.00005
Se21 -0.00024 -0.00031 -0.00011
Se22 -0.00003 -0.00004 0.00012
Se23 -0.00034 -0.00067 -0.00021
Se24 0.00002 0.00042 0.00014
Se25 -0.00029 -0.00031 0.00030
Se26 -0.00045 -0.00051 -0.00012
Se27 0.00017 -0.00033 0.00011
Se28 -0.00003 -0.00065 -0.00028
Se29 0.00004 0.00000 -0.00055
Se30 0.00044 -0.00036 0.00044
Se31 -0.00015 -0.00029 -0.00007
Se32 0.00007 -0.00030 0.00025
Se33 0.00031 -0.00021 0.00013
Se34 -0.00094 -0.00087 -0.00049
Se35 -0.00010 0.00073 0.00019
Se36 0.00004 0.00073 -0.00006
Y1 0.00149 0.00262 0.00012
Y2 -0.00001 0.00036 -0.00026
Y3 -0.00064 0.00086 -0.00035
Y4 -0.00080 0.00067 -0.00015
La1 -0.00106 -0.00038 0.00081
La2 0.00045 0.00100 0.00024
La3 -0.00266 0.00853 -0.00020
La4 -0.00108 0.00046 -0.00082

Li2 moved by -0.00723 -0.01314 0.00000; energy -294489.570667
Li1 0.00139 0.00305 0.00225
Li2 0.02235 0.01872 -0.00235
Li3 0.00135 0.00017 0.00007
Li4 0.00105 0.00356 -0.00086
Cl1 -0.01701 -0.00848 0.00069
Cl2 -0.00143 -0.00099 -0.00084
Cl3 -0.00157 -0.00206 0.00092
Cl4 -0.00195 -0.00002 -0.00001
Ge1 0.00075 0.00000 -0.00106
Ge2 0.00015 -0.00087 0.00097
Ge3 -0.00070 0.00237 0.00265
Ge4 -0.00165 0.00223 -0.00263
Ge5 -0.00018 -0.00032 0.00038
Ge6 0.00094 -0.00203 -0.00121
Ge7 0.00084 0.00003 0.00024
Ge8 0.00064 0.00063 -0.00027
Ge9 -0.00068 -0.00011 -0.00055
Ge10 -0.00012 0.00018 -0.00036
Ge11 0.00112 -0.00226 0.00105
Ge12 -0.00044 0.00015 0.00003
Se1 0.00036 0.00025 0.00018
Se2 -0.00112 -0.00076 -0.00020
Se3 0.00034 0.00006 -0.00018
Se4 -0.00036 0.00054 0.00019
Se5 -0.00049 -0.00026 -0.00018
Se6 -0.00033 -0.00453 0.00017
Se7 -0.00028 0.00077 -0.00030
Se8 -0.00054 0.00158 0.00016
Se9 -0.00045 0.00092 0.00026
Se10 0.00000 -0.00002 0.00024
Se11 -0.00277 -0.00071 -0.00081
Se12 -0.00335 0.00008 0.00112
Se13 0.00041 0.00091 0.00035
Se14 0.00036 0.00040 -0.00044
Se15 0.00067 0.00069 -0.00126
Se16 0.00019 0.00011 -0.00009
Se17 -0.00026 -0.00151 0.00002
Se18 0.00028 -0.00151 0.00006
Se19 -0.00027 -0.00024 0.00002
Se20 -0.00021 -0.00043 0.00005
Se21 -0.00043 0.00037 -0.00004
Se22 0.00002 0.00004 -0.00008
Se23 -0.00075 -0.00029 -0.00034
Se24 0.00038 0.00026 0.00016
Se25 -0.00027 -0.00025 0.00031
Se26 -0.00046 -0.00043 -0.00009
Se27 0.00005 0.00006 -0.00017
Se28 -0.00026 0.00129 0.00038
Se29 0.00001 0.00019 -0.00020
Se30 0.00040 -0.00017 0.00002
Se31 -0.00004 -0.00010 0.00004
Se32 0.00017 -0.00010 0.00010
Se33 0.00038 0.00005 0.00027
Se34 0.00063 0.00110 0.00120
Se35 -0.00009 0.00025 0.00022
Se36 0.00006 0.00021 -0.00009
Y1 0.00039 -0.00245 0.00017
Y2 0.00041 0.00055 -0.00023
Y3 -0.00063 -0.00072 -0.00033
Y4 -0.00089 0.00017 -0.00015
La1 0.00111 -0.00081 -0.00020
La2 0.00051 -0.00073 0.00019
La3 0.00110 -0.00873 0.00009
La4 0.00121 -0.00003 0.00030

Li2 moved by 0.00002 0.00002 0.01500; energy -294489.570788
Li1 -0.00267 -0.00023 -0.00034
Li2 0.00212 0.00343 -0.01267
Li3 0.00105 -0.00072 -0.00148
Li4 0.00315 0.00043 -0.00003
Cl1 -0.00177 -0.00065 0.00356
Cl2 -0.00028 0.00014 0.00057
Cl3 0.00030 0.00224 0.00686
Cl4 0.00097 -0.00265 0.00555
Ge1 0.00036 -0.00005 -0.00104
Ge2 0.00033 0.00033 0.00018
Ge3 0.00118 0.00017 -0.00141
Ge4 -0.00024 0.00175 -0.00051
Ge5 -0.00002 -0.00014 0.00150
Ge6 0.00229 0.00583 -0.00079
Ge7 0.00084 0.00043 0.00051
Ge8 0.00014 0.00061 0.00013
Ge9 -0.00040 -0.00035 0.00037
Ge10 0.00059 -0.00004 -0.00013
Ge11 -0.00199 -0.00464 -0.00149
Ge12 -0.00055 0.00002 0.00091
Se1 0.00054 0.00046 0.00003
Se2 -0.00025 -0.00025 0.00053
Se3 0.00034 0.00004 -0.00082
Se4 -0.00058 -0.00064 -0.00110
Se5 -0.00048 -0.00054 -0.00029
Se6 -0.00090 -0.00235 0.00187
Se7 -0.00054 0.00016 -0.00008
Se8 -0.00081 0.00118 0.00057
Se9 0.00019 -0.00017 0.00094
Se10 0.00019 -0.00034 -0.00029
Se11 0.00197 -0.00096 0.00374
Se12 -0.00257 -0.00177 0.00229
Se13 0.00050 0.00094 0.00063
Se14 -0.00002 -0.00154 -0.00028
Se15 -0.00036 -0.00034 -0.00002
Se16 0.00017 0.00000 -0.00026
Se17 -0.00075 -0.00119 -0.00018
Se18 0.00037 0.00001 0.00073
Se19 -0.00065 -0.00008 0.00039
Se20 -0.00015 -0.00047 -0.00036
Se21 -0.00033 0.00007 0.00176
Se22 0.00017 0.00123 -0.00117
Se23 -0.00028 -0.00040 -0.00031
Se24 0.00019 0.00034 -0.00031
Se25 -0.00024 -0.00025 0.00014
Se26 -0.00050 -0.00049 -0.00024
Se27 -0.00003 0.00000 -0.00041
Se28 -0.00066 0.00056 0.00043
Se29 0.00005 -0.00001 -0.00101
Se30 0.00038 -0.00016 -0.00039
Se31 -0.00018 -0.00032 -0.00031
Se32 0.00021 -0.00010 -0.00012
Se33 0.00029 -0.00014 -0.00001
Se34 0.00001 0.00015 0.00071
Se35 -0.00007 0.00065 -0.00014
Se36 0.00002 0.00032 -0.00043
Y1 0.00094 0.00008 -0.00124
Y2 0.00019 0.00046 0.00080
Y3 -0.00061 -0.00016 -0.00008
Y4 -0.00084 0.00041 0.00067
La1 -0.00175 -0.00045 0.00179
La2 0.00054 0.00042 0.00051
La3 -0.00096 -0.00037 -0.01021
La4 0.00186 0.00010 0.00123

Li2 moved by -0.00002 -0.00002 -0.01500; energy -294489.570797
Li1 0.00308 -0.00030 0.00112
Li2 0.00311 -0.00176 0.01206
Li3 0.00110 -0.00079 0.00170
Li4 -0.00280 0.00007 0.00244
Cl1 0.00070 0.00041 -0.00400
Cl2 -0.00023 0.00026 -0.00236
Cl3 0.00064 -0.00287 -0.00684
Cl4 -0.00040 0.00426 -0.00537
Ge1 0.00090 0.00117 -0.00021
Ge2 -0.00018 -0.00092 0.00097
Ge3 0.00070 0.00183 0.00033
Ge4 0.00023 -0.00005 0.00155
Ge5 -0.00026 -0.00051 -0.00050
Ge6 -0.00221 -0.00462 0.00135
Ge7 0.00034 0.00003 -0.00018
Ge8 0.00067 0.00100 -0.00059
Ge9 0.00000 -0.00035 -0.00081
Ge10 0.00013 -0.00007 -0.00124
Ge11 0.00265 0.00577 0.00064
Ge12 -0.00025 0.00034 -0.00111
Se1 -0.00004 0.00045 -0.00018
Se2 -0.00006 -0.00016 -0.00085
Se3 0.00033 0.00005 0.00048
Se4 -0.00007 0.00166 0.00120
Se5 0.00001 -0.00036 -0.00022
Se6 -0.00092 -0.00229 -0.00150
Se7 -0.00058 0.00033 -0.00073
Se8 -0.00085 0.00090 -0.00006
Se9 -0.00094 0.00014 0.00018
Se10 -0.00008 -0.00003 0.00052
Se11 -0.00351 -0.00115 -0.00351
Se12 0.00027 0.00095 -0.00250
Se13 -0.00004 -0.00076 0.00012
Se14 0.00052 0.00037 -0.00076
Se15 -0.00004 -0.00029 -0.00065
Se16 0.00017 -0.00004 0.00016
Se17 -0.00021 0.00006 -0.00067
Se18 -0.00020 -0.00123 0.00027
Se19 -0.00024 -0.00004 0.00027
Se20 -0.00014 -0.00047 0.00046
Se21 -0.00035 -0.00003 -0.00191
Se22 -0.00019 -0.00124 0.00122
Se23 -0.00080 -0.00056 -0.00024
Se24 0.00021 0.00034 0.00062
Se25 -0.00032 -0.00031 0.00047
Se26 -0.00041 -0.00045 0.00002
Se27 0.00025 -0.00027 0.00035
Se28 0.00037 0.00009 -0.00033
Se29 0.00000 0.00021 0.00025
Se30 0.00045 -0.00037 0.00085
Se31 -0.00002 -0.00007 0.00028
Se32 0.00003 -0.00030 0.00047
Se33 0.00041 -0.00001 0.00041
Se34 -0.00032 0.00006 -0.00001
Se35 -0.00012 0.00033 0.00055
Se36 0.00008 0.00063 0.00027
Y1 0.00094 0.00012 0.00152
Y2 0.00020 0.00046 -0.00128
Y3 -0.00067 0.00029 -0.00060
Y4 -0.00085 0.00043 -0.00096
La1 0.00178 -0.00074 -0.00117
La2 0.00041 -0.00015 -0.00010
La3 -0.00064 0.00024 0.01010
La4 -0.00175 0.00032 -0.00176

Li3 moved by 0.01500 -0.00002 0.00000; energy -294489.570738
Li1 0.00053 -0.00031 0.00030
Li2 0.00424 -0.00054 -0.00031
Li3 -0.02077 -0.00539 -0.00035
Li4 0.00053 0.00022 0.00130
Cl1 -0.00107 0.00008 -0.00023
Cl2 -0.00030 0.00013 -0.00089
Cl3 0.00036 0.00026 -0.00004
Cl4 0.00021 0.00132 0.00011
Ge1 0.00110 -0.00041 -0.00151
Ge2 0.00063 -0.00124 0.00146
Ge3 -0.00310 0.00567 0.00043
Ge4 -0.00413 0.00547 -0.00045
Ge5 0.00028 -0.00048 0.00116
Ge6 0.00263 0.00559 -0.00002
Ge7 0.00031 0.00007 0.00032
Ge8 0.00013 0.00065 -0.00036
Ge9 -0.00013 0.00008 0.00020
Ge10 0.00045 0.00039 -0.00110
Ge11 0.00277 0.00570 -0.00011
Ge12 0.00005 0.00006 -0.00073
Se1 0.00075 -0.00012 -0.00057
Se2 -0.00053 0.00036 -0.00012
Se3 0.00024 0.00015 -0.00017
Se4 -0.00044 -0.00038 -0.00084
Se5 0.00004 -0.00051 -0.00039
Se6 0.00132 -0.00192 0.00019
Se7 -0.00094 0.00040 -0.00058
Se8 -0.00113 0.00123 0.00043
Se9 -0.00031 0.00082 0.00092
Se10 0.00016 -0.00025 0.00016
Se11 0.00493 -0.00398 -0.00448
Se12 0.00479 -0.00329 0.00494
Se13 -0.00050 -0.00105 0.00044
Se14 -0.00052 -0.00168 -0.00062
Se15 0.00037 -0.00166 -0.00053
Se16 0.00014 -0.00027 -0.00001
Se17 0.00772 -0.00015 0.00395
Se18 0.00812 -0.00032 -0.00376
Se19 0.00005 -0.00065 0.00080
Se20 0.00000 -0.00042 0.00004
Se21 -0.00087 -0.00127 -0.00016
Se22 -0.00005 -0.00090 0.00088
Se23 -0.00029 -0.00051 -0.00013
Se24 0.00007 0.00026 0.00014
Se25 -0.00035 -0.00023 0.00031
Se26 -0.00053 -0.00041 -0.00012
Se27 0.00024 -0.00019 -0.00010
Se28 -0.00012 0.00124 -0.00032
Se29 0.00048 0.00001 -0.00087
Se30 0.00088 -0.00034 0.00073
Se31 -0.00028 -0.00034 -0.00011
Se32 -0.00004 -0.00035 0.00028
Se33 0.00035 -0.00028 0.00015
Se34 0.00041 -0.00122 0.00059
Se35 0.00014 0.00080 0.00070
Se36 0.00027 0.00079 -0.00056
Y1 0.00101 0.00020 0.00011
Y2 -0.00065 0.00016 -0.00024
Y3 -0.00048 0.00080 -0.00038
Y4 -0.00067 0.00072 -0.00015
La1 -0.00429 -0.00174 -0.00052
La2 0.00079 0.00096 0.00025
La3 -0.00075 -0.00085 -0.00007
La4 -0.00425 -0.00096 0.00060

Li3 moved by -0.01500 0.00002 0.00000; energy -294489.570706
Li1 -0.00013 -0.00023 0.00046
Li2 0.00071 0.00202 -0.00025
Li3 0.02277 0.00406 0.00056
Li4 -0.00019 0.00027 0.00113
Cl1 0.00018 -0.00025 -0.00024
Cl2 -0.00020 0.00028 -0.00090
Cl3 0.00049 -0.00064 -0.00024
Cl4 0.00031 0.00047 0.00031
Ge1 0.00016 0.00155 0.00028
Ge2 -0.00048 0.00067 -0.00033
Ge3 0.00499 -0.00364 -0.00151
Ge4 0.00414 -0.00374 0.00151
Ge5 -0.00055 -0.00016 -0.00015
Ge6 -0.00254 -0.00440 0.00059
Ge7 0.00087 0.00039 0.00002
Ge8 0.00068 0.00096 -0.00010
Ge9 -0.00027 -0.00078 -0.00063
Ge10 0.00027 -0.00049 -0.00026
Ge11 -0.00211 -0.00457 -0.00075
Ge12 -0.00084 0.00030 0.00053
Se1 -0.00025 0.00104 0.00042
Se2 0.00025 -0.00078 -0.00020
Se3 0.00042 -0.00006 -0.00016
Se4 -0.00021 0.00138 0.00094
Se5 -0.00050 -0.00039 -0.00012
Se6 -0.00313 -0.00274 0.00018
Se7 -0.00019 0.00009 -0.00023
Se8 -0.00053 0.00084 0.00009
Se9 -0.00045 -0.00085 0.00020
Se10 -0.00005 -0.00013 0.00007
Se11 -0.00603 0.00175 0.00456
Se12 -0.00669 0.00239 -0.00497
Se13 0.00098 0.00125 0.00031
Se14 0.00103 0.00052 -0.00042
Se15 -0.00076 0.00104 -0.00014
Se16 0.00020 0.00022 -0.00010
Se17 -0.00894 -0.00113 -0.00513
Se18 -0.00821 -0.00105 0.00508
Se19 -0.00095 0.00054 -0.00015
Se20 -0.00029 -0.00051 0.00005
Se21 0.00020 0.00132 0.00001
Se22 0.00003 0.00088 -0.00083
Se23 -0.00079 -0.00046 -0.00042
Se24 0.00032 0.00042 0.00016
Se25 -0.00021 -0.00033 0.00030
Se26 -0.00038 -0.00053 -0.00009
Se27 -0.00001 -0.00008 0.00004
Se28 -0.00019 -0.00060 0.00042
Se29 -0.00042 0.00018 0.00011
Se30 -0.00004 -0.00019 -0.00027
Se31 0.00008 -0.00005 0.00007
Se32 0.00027 -0.00005 0.00007
Se33 0.00034 0.00013 0.00025
Se34 -0.00072 0.00143 0.00011
Se35 -0.00032 0.00018 -0.00029
Se36 -0.00018 0.00015 0.00041
Y1 0.00087 -0.00001 0.00017
Y2 0.00103 0.00075 -0.00025
Y3 -0.00079 -0.00067 -0.00030
Y4 -0.00102 0.00013 -0.00015
La1 0.00432 0.00055 0.00111
La2 0.00017 -0.00069 0.00017
La3 -0.00085 0.00071 -0.00004
La4 0.00436 0.00138 -0.00109

Li3 moved by 0.00723 0.01314 0.00000; energy -294489.570762
Li1 0.00048 -0.00027 0.00027
Li2 0.00263 -0.00041 -0.00026
Li3 -0.01348 -0.01107 -0.00022
Li4 0.00048 0.00026 0.00134
Cl1 -0.00086 0.00009 -0.00023
Cl2 -0.00038 -0.00002 -0.00089
Cl3 0.00062 -0.00005 -0.00004
Cl4 0.00047 0.00102 0.00011
Ge1 -0.00140 0.00002 -0.00047
Ge2 -0.00196 -0.00092 0.00046
Ge3 0.00166 0.00584 -0.00460
Ge4 0.00057 0.00570 0.00454
Ge5 0.00017 -0.00047 0.00095
Ge6 0.00296 0.00393 0.00159
Ge7 0.00012 0.00024 0.00019
Ge8 -0.00004 0.00081 -0.00024
Ge9 0.00025 -0.00019 0.00020
Ge10 0.00082 0.00011 -0.00110
Ge11 0.00318 0.00397 -0.00174
Ge12 -0.00006 0.00005 -0.00057
Se1 0.00009 0.00013 -0.00076
Se2 0.00044 0.00003 -0.00018
Se3 0.00026 0.00014 -0.00016
Se4 -0.00045 0.00029 -0.00051
Se5 0.00036 -0.00060 -0.00026
Se6 -0.00083 -0.00491 0.00017
Se7 0.00018 -0.00011 -0.00031
Se8 -0.00006 0.00071 0.00015
Se9 0.00123 -0.00075 0.00016
Se10 0.00014 -0.00015 0.00002
Se11 0.00064 -0.00146 -0.00025
Se12 0.00036 -0.00084 0.00045
Se13 -0.00024 -0.00061 0.00045
Se14 -0.00026 -0.00126 -0.00063
Se15 -0.00024 -0.00138 0.00013
Se16 0.00011 -0.00026 -0.00001
Se17 0.00485 0.00244 0.00244
Se18 0.00526 0.00234 -0.00222
Se19 -0.00062 -0.00037 0.00100
Se20 0.00003 -0.00048 0.00004
Se21 -0.00121 -0.00107 -0.00012
Se22 -0.00013 -0.00025 0.00060
Se23 0.00000 -0.00061 -0.00023
Se24 -0.00005 0.00034 0.00014
Se25 -0.00028 -0.00024 0.00031
Se26 -0.00045 -0.00042 -0.00013
Se27 0.00021 -0.00009 0.00006
Se28 0.00151 -0.00043 0.00046
Se29 0.00031 -0.00001 -0.00079
Se30 0.00072 -0.00036 0.00065
Se31 -0.00028 -0.00033 -0.00009
Se32 -0.00005 -0.00034 0.00026
Se33 0.00032 -0.00029 0.00014
Se34 -0.00014 -0.00094 -0.00006
Se35 0.00013 0.00086 0.00062
Se36 0.00026 0.00085 -0.00049
Y1 0.00191 0.00222 0.00014
Y2 -0.00046 0.00001 -0.00024
Y3 -0.00069 0.00083 -0.00038
Y4 -0.00073 0.00079 -0.00015
La1 -0.00334 -0.00247 0.00244
La2 0.00052 0.00098 0.00023
La3 -0.00229 0.00123 -0.00002
La4 -0.00328 -0.00175 -0.00236

Li3 moved by -0.00723 -0.01314 0.00000; energy -294489.570765
Li1 -0.00009 -0.00027 0.00049
Li2 0.00228 0.00191 -0.00030
Li3 0.01578 0.00982 0.00046
Li4 -0.00014 0.00024 0.00109
Cl1 -0.00003 -0.00027 -0.00024
Cl2 -0.00013 0.00043 -0.00090
Cl3 0.00024 -0.00034 -0.00024
Cl4 0.00005 0.00076 0.00031
Ge1 0.00265 0.00110 -0.00078
Ge2 0.00210 0.00032 0.00069
Ge3 0.00018 -0.00385 0.00362
Ge4 -0.00061 -0.00401 -0.00358
Ge5 -0.00044 -0.00018 0.00005
Ge6 -0.00287 -0.00277 -0.00097
Ge7 0.00105 0.00022 0.00015
Ge8 0.00085 0.00080 -0.00022
Ge9 -0.00065 -0.00052 -0.00063
Ge10 -0.00010 -0.00022 -0.00026
Ge11 -0.00251 -0.00288 0.00084
Ge12 -0.00073 0.00031 0.00037
Se1 0.00041 0.00078 0.00061
Se2 -0.00074 -0.00043 -0.00014
Se3 0.00040 -0.00004 -0.00018
Se4 -0.00021 0.00074 0.00062
Se5 -0.00083 -0.00029 -0.00025
Se6 -0.00098 0.00021 0.00020
Se7 -0.00131 0.00060 -0.00050
Se8 -0.00159 0.00137 0.00037
Se9 -0.00196 0.00071 0.00096
Se10 -0.00003 -0.00022 0.00021
Se11 -0.00193 -0.00077 0.00058
Se12 -0.00246 -0.00006 -0.00074
Se13 0.00072 0.00080 0.00030
Se14 0.00077 0.00011 -0.00042
Se15 -0.00014 0.00075 -0.00081
Se16 0.00022 0.00021 -0.00010
Se17 -0.00599 -0.00366 -0.00348
Se18 -0.00527 -0.00364 0.00341
Se19 -0.00027 0.00025 -0.00035
Se20 -0.00032 -0.00046 0.00006
Se21 0.00052 0.00112 -0.00003
Se22 0.00011 0.00024 -0.00055
Se23 -0.00109 -0.00035 -0.00033
Se24 0.00045 0.00034 0.00016
Se25 -0.00028 -0.00032 0.00030
Se26 -0.00046 -0.00052 -0.00009
Se27 0.00001 -0.00017 -0.00012
Se28 -0.00179 0.00108 -0.00036
Se29 -0.00026 0.00021 0.00003
Se30 0.00012 -0.00017 -0.00019
Se31 0.00008 -0.00005 0.00005
Se32 0.00029 -0.00006 0.00009
Se33 0.00038 0.00014 0.00026
Se34 -0.00017 0.00115 0.00077
Se35 -0.00031 0.00013 -0.00021
Se36 -0.00016 0.00009 0.00034
Y1 -0.00003 -0.00204 0.00015
Y2 0.00085 0.00091 -0.00024
Y3 -0.00059 -0.00070 -0.00030
Y4 -0.00096 0.00005 -0.00015
La1 0.00338 0.00127 -0.00184
La2 0.00043 -0.00071 0.00019
La3 0.00070 -0.00136 -0.00010
La4 0.00340 0.00215 0.00186

Li3 moved by 0.00002 0.00002 0.01500; energy -294489.570635
Li1 0.00046 -0.00015 0.00004
Li2 0.00244 0.00079 -0.00187
Li3 0.00058 -0.00084 -0.03351
Li4 -0.00010 0.00014 0.00078
Cl1 -0.00040 -0.00010 0.00039
Cl2 -0.00027 0.00019 -0.00054
Cl3 0.00047 0.00023 0.00037
Cl4 0.00020 0.00050 0.00070
Ge1 -0.00076 0.00012 -0.00119
Ge2 0.00148 0.00021 -0.00007
Ge3 0.00395 -0.00532 -0.00076
Ge4 -0.00310 0.00709 0.00035
Ge5 -0.00001 0.00002 0.00158
Ge6 0.00118 0.00709 -0.00187
Ge7 0.00073 0.00046 0.00076
Ge8 0.00023 0.00055 0.00036
Ge9 -0.00043 -0.00017 0.00070
Ge10 0.00060 -0.00021 0.00022
Ge11 -0.00066 -0.00591 -0.00251
Ge12 -0.00051 -0.00015 0.00098
Se1 0.00063 -0.00008 -0.00069
Se2 -0.00018 -0.00022 0.00093
Se3 0.00034 0.00005 -0.00086
Se4 -0.00045 -0.00044 -0.00072
Se5 -0.00035 -0.00070 -0.00032
Se6 -0.00091 -0.00233 0.00285
Se7 -0.00066 0.00054 0.00004
Se8 -0.00070 0.00077 0.00069
Se9 0.00087 -0.00163 0.00088
Se10 0.00023 -0.00035 -0.00045
Se11 -0.00394 0.00244 0.00641
Se12 0.00283 -0.00400 0.00669
Se13 0.00116 0.00153 0.00080
Se14 -0.00075 -0.00215 -0.00002
Se15 -0.00081 0.00103 0.00004
Se16 0.00011 0.00001 -0.00035
Se17 0.00427 -0.00132 0.00392
Se18 -0.00481 0.00018 0.00504
Se19 -0.00081 0.00045 -0.00031
Se20 -0.00015 -0.00045 -0.00060
Se21 -0.00035 0.00005 0.00216
Se22 0.00003 0.00093 -0.00070
Se23 -0.00040 -0.00029 -0.00037
Se24 0.00020 0.00034 -0.00052
Se25 -0.00027 -0.00030 0.00007
Se26 -0.00046 -0.00042 -0.00032
Se27 -0.00006 0.00002 -0.00059
Se28 -0.00143 0.00197 0.00037
Se29 -0.00004 0.00002 -0.00122
Se30 0.00049 -0.00018 -0.00060
Se31 -0.00017 -0.00029 -0.00038
Se32 0.00020 -0.00014 -0.00018
Se33 0.00035 -0.00013 -0.00008
Se34 0.00045 -0.00116 0.00070
Se35 -0.00012 0.00056 -0.00056
Se36 0.00008 0.00041 -0.00085
Y1 0.00097 0.00013 -0.00227
Y2 0.00018 0.00047 0.00114
Y3 -0.00088 0.00001 0.00038
Y4 -0.00084 0.00041 0.00089
La1 -0.00104 0.00201 0.00794
La2 0.00080 0.00021 0.00093
La3 -0.00078 -0.00012 -0.00215
La4 0.00109 -0.00234 0.00733

Li3 moved by -0.00002 -0.00002 -0.01500; energy -294489.570631
Li1 -0.00007 -0.00040 0.00072
Li2 0.00246 0.00070 0.00131
Li3 0.00155 -0.00052 0.03373
Li4 0.00044 0.00035 0.00165
Cl1 -0.00049 -0.00007 -0.00086
Cl2 -0.00024 0.00022 -0.00125
Cl3 0.00038 -0.00062 -0.00065
Cl4 0.00032 0.00129 -0.00029
Ge1 0.00201 0.00100 -0.00006
Ge2 -0.00133 -0.00080 0.00122
Ge3 -0.00207 0.00730 -0.00031
Ge4 0.00310 -0.00540 0.00068
Ge5 -0.00027 -0.00067 -0.00058
Ge6 -0.00112 -0.00588 0.00244
Ge7 0.00044 0.00000 -0.00043
Ge8 0.00058 0.00106 -0.00082
Ge9 0.00003 -0.00054 -0.00113
Ge10 0.00012 0.00011 -0.00158
Ge11 0.00130 0.00705 0.00165
Ge12 -0.00029 0.00050 -0.00118
Se1 -0.00013 0.00099 0.00054
Se2 -0.00012 -0.00017 -0.00125
Se3 0.00033 0.00005 0.00053
Se4 -0.00021 0.00145 0.00082
Se5 -0.00012 -0.00020 -0.00019
Se6 -0.00092 -0.00232 -0.00248
Se7 -0.00047 -0.00005 -0.00085
Se8 -0.00096 0.00130 -0.00017
Se9 -0.00162 0.00159 0.00024
Se10 -0.00012 -0.00002 0.00068
Se11 0.00287 -0.00468 -0.00626
Se12 -0.00468 0.00309 -0.00677
Se13 -0.00070 -0.00135 -0.00005
Se14 0.00125 0.00098 -0.00102
Se15 0.00042 -0.00165 -0.00071
Se16 0.00023 -0.00005 0.00024
Se17 -0.00549 0.00007 -0.00500
Se18 0.00472 -0.00152 -0.00380
Se19 -0.00008 -0.00056 0.00096
Se20 -0.00014 -0.00048 0.00070
Se21 -0.00032 0.00000 -0.00231
Se22 -0.00005 -0.00095 0.00075
Se23 -0.00068 -0.00067 -0.00019
Se24 0.00020 0.00034 0.00082
Se25 -0.00029 -0.00026 0.00054
Se26 -0.00045 -0.00051 0.00011
Se27 0.00028 -0.00028 0.00053
Se28 0.00114 -0.00134 -0.00027
Se29 0.00009 0.00018 0.00047
Se30 0.00035 -0.00034 0.00107
Se31 -0.00003 -0.00010 0.00034
Se32 0.00004 -0.00027 0.00053
Se33 0.00035 -0.00002 0.00048
Se34 -0.00077 0.00138 0.00000
Se35 -0.00006 0.00043 0.00098
Se36 0.00001 0.00054 0.00069
Y1 0.00091 0.00007 0.00255
Y2 0.00020 0.00045 -0.00163
Y3 -0.00039 0.00012 -0.00106
Y4 -0.00085 0.00044 -0.00118
La1 0.00106 -0.00317 -0.00718
La2 0.00015 0.00006 -0.00051
La3 -0.00082 -0.00002 0.00203
La4 -0.00099 0.00280 -0.00800

Li4 moved by 0.01500 -0.00002 0.00000; energy -294489.570632
Li1 -0.00195 0.00066 0.00017
Li2 0.00523 -0.00178 0.00267
Li3 0.00143 -0.00060 -0.00016
Li4 -0.03359 0.00159 0.00312
Cl1 0.00494 -0.00532 0.00367
Cl2 0.00758 -0.00397 -0.00542
Cl3 0.02417 0.00290 -0.00982
Cl4 0.00055 0.00058 -0.00077
Ge1 0.00053 0.00127 -0.00078
Ge2 0.00018 -0.00006 0.00038
Ge3 0.00300 -0.00015 -0.00059
Ge4 0.00043 0.00058 0.00084
Ge5 -0.00015 -0.00036 0.00052
Ge6 -0.00026 -0.00009 0.00028
Ge7 0.00059 0.00028 0.00024
Ge8 0.00041 0.00094 0.00001
Ge9 -0.00017 -0.00040 -0.00017
Ge10 0.00058 -0.00020 -0.00081
Ge11 0.00037 0.00041 -0.00051
Ge12 -0.00041 0.00016 -0.00008
Se1 0.00023 0.00052 -0.00005
Se2 -0.00054 -0.00013 -0.00020
Se3 0.00033 0.00005 -0.00018
Se4 -0.00036 0.00059 0.00020
Se5 -0.00024 -0.00044 -0.00026
Se6 -0.00152 -0.00208 0.00039
Se7 -0.00092 0.00003 -0.00053
Se8 -0.00130 0.00047 0.00041
Se9 -0.00022 -0.00083 0.00095
Se10 0.00003 -0.00028 0.00002
Se11 -0.00077 -0.00098 0.00012
Se12 -0.00160 -0.00009 0.00011
Se13 0.00017 0.00021 0.00047
Se14 0.00005 -0.00026 -0.00056
Se15 -0.00124 0.00023 -0.00026
Se16 -0.00007 -0.00003 -0.00006
Se17 -0.00085 -0.00048 -0.00034
Se18 -0.00211 -0.00083 0.00022
Se19 -0.00041 0.00025 -0.00012
Se20 -0.00015 -0.00047 0.00000
Se21 -0.00025 0.00004 -0.00011
Se22 -0.00005 0.00000 -0.00003
Se23 -0.00051 -0.00053 -0.00023
Se24 0.00017 0.00036 0.00009
Se25 -0.00033 -0.00035 0.00027
Se26 -0.00047 -0.00048 -0.00013
Se27 0.00013 -0.00015 -0.00007
Se28 0.00021 -0.00030 -0.00035
Se29 -0.00005 0.00017 -0.00041
Se30 0.00040 -0.00025 0.00022
Se31 -0.00006 -0.00011 -0.00004
Se32 0.00012 -0.00018 0.00015
Se33 0.00031 -0.00006 0.00018
Se34 -0.00036 0.00010 0.00030
Se35 -0.00025 0.00048 0.00012
Se36 0.00002 0.00046 -0.00010
Y1 0.00135 -0.00037 -0.00017
Y2 0.00026 0.00054 -0.00015
Y3 -0.00056 -0.00003 -0.00027
Y4 -0.00082 0.00034 -0.00007
La1 0.00059 0.00021 0.00063
La2 0.00095 -0.00029 0.00037
La3 -0.00294 0.00811 0.00690
La4 0.00015 0.00039 -0.00024

Li4 moved by -0.01500 0.00002 0.00000; energy -294489.570617
Li1 0.00234 -0.00120 0.00064
Li2 -0.00034 0.00331 -0.00328
Li3 0.00071 -0.00090 0.00038
Li4 0.03598 -0.00028 -0.00126
Cl1 -0.00576 0.00503 -0.00403
Cl2 -0.00821 0.00435 0.00362
Cl3 -0.02525 -0.00395 0.01003
Cl4 -0.00005 0.00120 0.00119
Ge1 0.00073 -0.00015 -0.00046
Ge2 -0.00003 -0.00053 0.00076
Ge3 -0.00110 0.00213 -0.00047
Ge4 -0.00044 0.00112 0.00018
Ge5 -0.00013 -0.00029 0.00048
Ge6 0.00034 0.00130 0.00028
Ge7 0.00059 0.00018 0.00009
Ge8 0.00040 0.00067 -0.00047
Ge9 -0.00023 -0.00031 -0.00026
Ge10 0.00014 0.00009 -0.00055
Ge11 0.00028 0.00072 -0.00034
Ge12 -0.00039 0.00020 -0.00012
Se1 0.00027 0.00039 -0.00010
Se2 0.00023 -0.00027 -0.00012
Se3 0.00033 0.00005 -0.00016
Se4 -0.00030 0.00043 -0.00009
Se5 -0.00023 -0.00046 -0.00026
Se6 -0.00030 -0.00257 -0.00001
Se7 -0.00022 0.00045 -0.00027
Se8 -0.00037 0.00161 0.00011
Se9 -0.00054 0.00080 0.00018
Se10 0.00008 -0.00010 0.00020
Se11 -0.00059 -0.00129 0.00027
Se12 -0.00058 -0.00086 -0.00045
Se13 0.00030 -0.00002 0.00028
Se14 0.00046 -0.00090 -0.00048
Se15 0.00083 -0.00084 -0.00041
Se16 0.00040 -0.00001 -0.00005
Se17 -0.00011 -0.00065 -0.00050
Se18 0.00223 -0.00041 0.00077
Se19 -0.00048 -0.00037 0.00077
Se20 -0.00014 -0.00047 0.00010
Se21 -0.00043 0.00001 -0.00004
Se22 0.00003 -0.00002 0.00007
Se23 -0.00058 -0.00043 -0.00032
Se24 0.00023 0.00032 0.00021
Se25 -0.00023 -0.00021 0.00034
Se26 -0.00044 -0.00046 -0.00008
Se27 0.00009 -0.00011 0.00001
Se28 -0.00051 0.00094 0.00045
Se29 0.00010 0.00003 -0.00035
Se30 0.00043 -0.00028 0.00025
Se31 -0.00013 -0.00028 0.00000
Se32 0.00011 -0.00022 0.00020
Se33 0.00038 -0.00010 0.00022
Se34 0.00005 0.00012 0.00040
Se35 0.00006 0.00050 0.00029
Se36 0.00008 0.00049 -0.00006
Y1 0.00052 0.00055 0.00044
Y2 0.00013 0.00038 -0.00034
Y3 -0.00071 0.00016 -0.00041
Y4 -0.00087 0.00050 -0.00022
La1 -0.00055 -0.00139 -0.00001
La2 0.00001 0.00056 0.00005
La3 0.00139 -0.00828 -0.00705
La4 -0.00004 0.00004 -0.00028

Li4 moved by 0.00723 0.01314 0.00000; energy -294489.570582
Li1 -0.00003 -0.00467 0.00030
Li2 0.00097 -0.00223 0.00133
Li3 0.00122 -0.00066 -0.00011
Li4 -0.01514 -0.03800 0.01066
Cl1 -0.00309 0.01889 -0.01430
Cl2 -0.00217 0.01063 0.00397
Cl3 0.01661 0.00615 -0.00668
Cl4 0.00000 0.00243 -0.00083
Ge1 0.00133 0.00160 -0.00042
Ge2 0.00072 0.00029 -0.00017
Ge3 0.00200 -0.00090 -0.00066
Ge4 0.00021 0.00014 0.00092
Ge5 -0.00028 -0.00027 0.00041
Ge6 -0.00112 0.00078 0.00012
Ge7 0.00059 0.00044 0.00016
Ge8 0.00043 0.00118 0.00031
Ge9 -0.00013 -0.00048 -0.00014
Ge10 0.00053 -0.00034 -0.00090
Ge11 -0.00010 0.00097 -0.00027
Ge12 -0.00048 0.00018 -0.00005
Se1 0.00026 0.00059 -0.00015
Se2 0.00050 0.00055 -0.00016
Se3 0.00035 0.00004 -0.00019
Se4 -0.00022 0.00051 0.00003
Se5 -0.00027 -0.00063 -0.00025
Se6 -0.00130 -0.00188 0.00022
Se7 -0.00115 -0.00024 -0.00069
Se8 -0.00147 0.00032 0.00062
Se9 -0.00096 -0.00148 0.00103
Se10 -0.00010 -0.00034 -0.00001
Se11 -0.00035 -0.00138 0.00033
Se12 -0.00087 -0.00060 -0.00013
Se13 0.00032 -0.00011 0.00025
Se14 0.00048 -0.00099 -0.00033
Se15 -0.00040 -0.00010 -0.00033
Se16 0.00010 -0.00009 0.00000
Se17 -0.00070 -0.00031 -0.00043
Se18 -0.00143 -0.00029 0.00033
Se19 -0.00033 0.00035 0.00016
Se20 -0.00015 -0.00054 -0.00001
Se21 -0.00039 0.00029 -0.00001
Se22 0.00005 -0.00002 0.00007
Se23 -0.00050 -0.00074 -0.00033
Se24 0.00018 0.00039 0.00013
Se25 -0.00027 -0.00039 0.00027
Se26 -0.00044 -0.00049 -0.00014
Se27 0.00008 -0.00019 -0.00006
Se28 -0.00041 -0.00076 -0.00034
Se29 0.00001 0.00008 -0.00039
Se30 0.00043 -0.00029 0.00022
Se31 -0.00003 -0.00028 -0.00002
Se32 0.00012 -0.00024 0.00017
Se33 0.00036 -0.00009 0.00016
Se34 -0.00013 0.00001 0.00031
Se35 -0.00020 0.00057 0.00017
Se36 0.00002 0.00050 -0.00010
Y1 0.00105 0.00073 -0.00008
Y2 0.00023 0.00046 -0.00017
Y3 -0.00061 0.00028 -0.00022
Y4 -0.00087 0.00051 -0.00010
La1 0.00025 0.00017 0.00051
La2 0.00066 0.00052 0.00026
La3 0.00610 0.00902 0.00602
La4 -0.00005 0.00044 -0.00022

Li4 moved by -0.00723 -0.01314 0.00000; energy -294489.570569
Li1 0.00043 0.00413 0.00051
Li2 0.00397 0.00372 -0.00188
Li3 0.00091 -0.00085 0.00033
Li4 0.01680 0.03871 -0.00753
Cl1 0.00187 -0.01866 0.01324
Cl2 0.00178 -0.01056 -0.00607
Cl3 -0.01678 -0.00675 0.00662
Cl4 0.00051 -0.00065 0.00126
Ge1 -0.00007 -0.00047 -0.00082
Ge2 -0.00057 -0.00088 0.00131
Ge3 -0.00012 0.00288 -0.00040
Ge4 -0.00021 0.00157 0.00011
Ge5 0.00000 -0.00037 0.00060
Ge6 0.00119 0.00042 0.00044
Ge7 0.00059 0.00003 0.00017
Ge8 0.00038 0.00043 -0.00076
Ge9 -0.00027 -0.00023 -0.00029
Ge10 0.00019 0.00023 -0.00046
Ge11 0.00075 0.00015 -0.00057
Ge12 -0.00032 0.00018 -0.00015
Se1 0.00023 0.00032 0.00000
Se2 -0.00080 -0.00095 -0.00015
Se3 0.00032 0.00006 -0.00014
Se4 -0.00044 0.00050 0.00008
Se5 -0.00020 -0.00027 -0.00027
Se6 -0.00053 -0.00277 0.00015
Se7 0.00002 0.00072 -0.00011
Se8 -0.00019 0.00175 -0.00010
Se9 0.00021 0.00146 0.00009
Se10 0.00021 -0.00004 0.00024
Se11 -0.00101 -0.00089 0.00006
Se12 -0.00130 -0.00034 -0.00021
Se13 0.00015 0.00031 0.00049
Se14 0.00003 -0.00018 -0.00071
Se15 0.00002 -0.00052 -0.00033
Se16 0.00024 0.00005 -0.00011
Se17 -0.00026 -0.00083 -0.00041
Se18 0.00158 -0.00093 0.00066
Se19 -0.00056 -0.00046 0.00049
Se20 -0.00014 -0.00040 0.00011
Se21 -0.00028 -0.00024 -0.00014
Se22 -0.00007 0.00001 -0.00002
Se23 -0.00059 -0.00022 -0.00023
Se24 0.00022 0.00029 0.00017
Se25 -0.00029 -0.00017 0.00034
Se26 -0.00047 -0.00045 -0.00008
Se27 0.00014 -0.00007 0.00000
Se28 0.00012 0.00140 0.00044
Se29 0.00004 0.00012 -0.00036
Se30 0.00041 -0.00024 0.00025
Se31 -0.00017 -0.00011 -0.00002
Se32 0.00012 -0.00016 0.00018
Se33 0.00034 -0.00007 0.00023
Se34 -0.00018 0.00021 0.00039
Se35 0.00002 0.00042 0.00024
Se36 0.00008 0.00044 -0.00006
Y1 0.00082 -0.00055 0.00036
Y2 0.00016 0.00045 -0.00032
Y3 -0.00067 -0.00014 -0.00045
Y4 -0.00082 0.00033 -0.00019
La1 -0.00021 -0.00136 0.00011
La2 0.00029 -0.00025 0.00016
La3 -0.00777 -0.00925 -0.00621
La4 0.00017 -0.00002 -0.00030

Li4 moved by 0.00002 0.00002 0.01500; energy -294489.570600
Li1 0.00096 0.00025 0.00791
Li2 0.00547 0.00144 -0.00150
Li3 0.00115 -0.00066 -0.00033
Li4 0.00238 0.00914 -0.03910
Cl1 0.00326 -0.01606 0.01845
Cl2 -0.00610 0.00638 0.00971
Cl3 -0.00661 -0.00060 0.00771
Cl4 -0.00131 0.00001 0.00028
Ge1 0.00069 0.00044 -0.00172
Ge2 0.00047 -0.00012 0.00066
Ge3 0.00138 0.00057 -0.00095
Ge4 -0.00068 0.00097 0.00007
Ge5 -0.00036 0.00004 0.00068
Ge6 0.00027 0.00093 -0.00073
Ge7 0.00062 0.00022 0.00069
Ge8 0.00023 0.00067 0.00026
Ge9 -0.00028 -0.00036 0.00026
Ge10 0.00077 -0.00007 -0.00045
Ge11 0.00080 0.00001 -0.00018
Ge12 -0.00038 0.00018 0.00041
Se1 0.00047 0.00047 -0.00032
Se2 -0.00109 -0.00076 0.00031
Se3 0.00037 -0.00002 -0.00048
Se4 -0.00033 0.00036 0.00028
Se5 -0.00037 -0.00052 -0.00056
Se6 -0.00090 -0.00230 0.00094
Se7 -0.00081 0.00016 -0.00050
Se8 -0.00117 0.00115 0.00076
Se9 -0.00018 -0.00013 0.00099
Se10 -0.00001 -0.00014 -0.00003
Se11 -0.00108 -0.00091 0.00000
Se12 -0.00139 -0.00071 0.00021
Se13 0.00029 0.00040 0.00042
Se14 0.00038 -0.00059 -0.00020
Se15 -0.00053 -0.00001 -0.00015
Se16 -0.00008 0.00011 -0.00013
Se17 -0.00013 -0.00065 -0.00034
Se18 -0.00058 -0.00060 0.00066
Se19 -0.00063 -0.00004 0.00050
Se20 -0.00011 -0.00042 -0.00027
Se21 -0.00061 0.00021 0.00038
Se22 -0.00008 0.00009 -0.00028
Se23 -0.00040 -0.00038 -0.00006
Se24 0.00014 0.00033 -0.00020
Se25 -0.00018 -0.00029 0.00022
Se26 -0.00045 -0.00047 -0.00030
Se27 0.00011 -0.00014 -0.00028
Se28 -0.00035 0.00025 0.00003
Se29 0.00012 -0.00001 -0.00047
Se30 0.00040 -0.00027 -0.00001
Se31 -0.00005 -0.00038 -0.00007
Se32 0.00012 -0.00018 -0.00008
Se33 0.00032 -0.00007 -0.00005
Se34 0.00009 0.00022 0.00053
Se35 -0.00028 0.00040 0.00009
Se36 0.00005 0.00047 -0.00028
Y1 0.00085 -0.00030 -0.00078
Y2 0.00021 0.00051 0.00042
Y3 -0.00064 -0.00004 0.00030
Y4 -0.00082 0.00035 0.00050
La1 0.00020 -0.00035 0.00014
La2 0.00063 -0.00006 -0.00012
La3 0.00561 0.00161 -0.00420
La4 0.00015 0.00026 0.00036

Li4 moved by -0.00002 -0.00002 -0.01500; energy -294489.570557
Li1 -0.00058 -0.00080 -0.00735
Li2 -0.00055 0.00005 0.00096
Li3 0.00098 -0.00085 0.00055
Li4 -0.00195 -0.00906 0.04277
Cl1 -0.00441 0.01680 -0.01954
Cl2 0.00575 -0.00647 -0.01185
Cl3 0.00750 0.00021 -0.00812
Cl4 0.00184 0.00178 0.00014
Ge1 0.00057 0.00069 0.00047
Ge2 -0.00032 -0.00047 0.00049
Ge3 0.00049 0.00144 -0.00011
Ge4 0.00068 0.00073 0.00097
Ge5 0.00008 -0.00068 0.00032
Ge6 -0.00020 0.00026 0.00129
Ge7 0.00055 0.00024 -0.00035
Ge8 0.00057 0.00094 -0.00072
Ge9 -0.00012 -0.00035 -0.00069
Ge10 -0.00005 -0.00004 -0.00092
Ge11 -0.00015 0.00112 -0.00067
Ge12 -0.00041 0.00018 -0.00060
Se1 0.00003 0.00044 0.00017
Se2 0.00078 0.00035 -0.00063
Se3 0.00030 0.00011 0.00015
Se4 -0.00032 0.00065 -0.00017
Se5 -0.00010 -0.00038 0.00004
Se6 -0.00093 -0.00235 -0.00057
Se7 -0.00033 0.00033 -0.00031
Se8 -0.00050 0.00092 -0.00023
Se9 -0.00057 0.00010 0.00014
Se10 0.00012 -0.00024 0.00026
Se11 -0.00028 -0.00136 0.00039
Se12 -0.00078 -0.00022 -0.00055
Se13 0.00018 -0.00021 0.00032
Se14 0.00012 -0.00058 -0.00084
Se15 0.00014 -0.00062 -0.00052
Se16 0.00041 -0.00015 0.00002
Se17 -0.00083 -0.00048 -0.00051
Se18 0.00075 -0.00063 0.00035
Se19 -0.00026 -0.00008 0.00016
Se20 -0.00018 -0.00052 0.00036
Se21 -0.00006 -0.00015 -0.00053
Se22 0.00006 -0.00011 0.00033
Se23 -0.00068 -0.00058 -0.00049
Se24 0.00026 0.00035 0.00050
Se25 -0.00038 -0.00027 0.00039
Se26 -0.00046 -0.00046 0.00008
Se27 0.00011 -0.00013 0.00022
Se28 0.00005 0.00039 0.00007
Se29 -0.00006 0.00020 -0.00028
Se30 0.00043 -0.00026 0.00047
Se31 -0.00014 -0.00002 0.00004
Se32 0.00012 -0.00022 0.00043
Se33 0.00037 -0.00009 0.00044
Se34 -0.00040 0.00000 0.00017
Se35 0.00010 0.00058 0.00032
Se36 0.00005 0.00048 0.00012
Y1 0.00102 0.00048 0.00106
Y2 0.00018 0.00041 -0.00090
Y3 -0.00063 0.00018 -0.00097
Y4 -0.00087 0.00050 -0.00079
La1 -0.00016 -0.00084 0.00046
La2 0.00032 0.00033 0.00053
La3 -0.00720 -0.00173 0.00412
La4 -0.00003 0.00016 -0.00088

Cl1 moved by 0.01500 -0.00002 0.00000; energy -294489.570530
Li1 0.00499 -0.00531 -0.00275
Li2 0.02463 0.00719 -0.00149
Li3 0.00044 -0.00088 0.00016
Li4 0.00547 -0.00552 0.00507
Cl1 -0.04656 -0.00859 -0.00107
Cl2 -0.00277 -0.00541 -0.00075
Cl3 0.00219 0.00654 -0.00348
Cl4 0.00256 0.00839 0.00346
Ge1 0.00154 0.00036 -0.00230
Ge2 0.00070 -0.00057 0.00186
Ge3 0.00042 0.00164 -0.00028
Ge4 -0.00054 0.00163 0.00029
Ge5 0.00000 -0.00029 0.00060
Ge6 0.00005 0.00224 0.00066
Ge7 0.00048 -0.00023 0.00050
Ge8 0.00028 0.00034 -0.00057
Ge9 -0.00019 -0.00019 -0.00028
Ge10 0.00037 0.00014 -0.00066
Ge11 0.00051 0.00262 -0.00072
Ge12 -0.00026 0.00024 -0.00024
Se1 0.00018 0.00028 -0.00029
Se2 0.00440 0.00601 0.00093
Se3 0.00032 0.00004 -0.00016
Se4 -0.00035 0.00030 -0.00014
Se5 -0.00027 -0.00027 -0.00060
Se6 -0.00045 -0.00240 0.00017
Se7 -0.00093 0.00081 -0.00074
Se8 -0.00132 0.00176 0.00064
Se9 0.00070 0.00076 0.00111
Se10 0.00016 -0.00024 0.00015
Se11 0.00143 -0.00240 0.00142
Se12 0.00027 -0.00146 -0.00109
Se13 0.00005 -0.00155 0.00096
Se14 0.00019 -0.00225 -0.00125
Se15 -0.00002 -0.00045 -0.00042
Se16 0.00023 -0.00006 -0.00010
Se17 0.00025 -0.00067 -0.00045
Se18 0.00066 -0.00068 0.00049
Se19 -0.00049 -0.00023 0.00052
Se20 -0.00010 -0.00030 0.00008
Se21 -0.00054 -0.00028 -0.00013
Se22 -0.00006 -0.00027 0.00024
Se23 -0.00054 -0.00027 0.00020
Se24 0.00018 0.00029 0.00017
Se25 -0.00037 -0.00019 0.00033
Se26 -0.00054 -0.00038 -0.00013
Se27 0.00026 -0.00019 -0.00005
Se28 0.00071 0.00092 -0.00040
Se29 0.00010 0.00006 -0.00044
Se30 0.00049 -0.00031 0.00035
Se31 -0.00009 -0.00024 -0.00004
Se32 0.00013 -0.00025 0.00023
Se33 0.00042 -0.00010 0.00025
Se34 -0.00001 -0.00004 0.00043
Se35 -0.00006 0.00050 0.00020
Se36 0.00010 0.00050 -0.00005
Y1 0.00133 0.00047 0.00021
Y2 -0.00003 0.00052 -0.00027
Y3 -0.00043 0.00035 -0.00049
Y4 -0.00074 0.00046 -0.00017
La1 -0.00094 -0.00024 0.00035
La2 0.00074 0.00042 0.00029
La3 0.00169 -0.00356 0.00014
La4 -0.00104 0.00047 -0.00046

Cl1 moved by -0.01500 0.00002 0.00000; energy -294489.570533
Li1 -0.00469 0.00485 0.00355
Li2 -0.02175 -0.00633 0.00107
Li3 0.00169 -0.00063 0.00007
Li4 -0.00522 0.00606 -0.00265
Cl1 0.04775 0.00876 0.00042
Cl2 0.00224 0.00586 -0.00105
Cl3 -0.00132 -0.00695 0.00323
Cl4 -0.00204 -0.00665 -0.00309
Ge1 -0.00026 0.00078 0.00105
Ge2 -0.00054 0.00000 -0.00072
Ge3 0.00145 0.00037 -0.00079
Ge4 0.00054 0.00008 0.00074
Ge5 -0.00028 -0.00036 0.00041
Ge6 0.00001 -0.00105 -0.00009
Ge7 0.00070 0.00069 -0.00017
Ge8 0.00053 0.00127 0.00011
Ge9 -0.00021 -0.00052 -0.00016
Ge10 0.00035 -0.00024 -0.00070
Ge11 0.00012 -0.00150 -0.00013
Ge12 -0.00054 0.00011 0.00004
Se1 0.00031 0.00063 0.00014
Se2 -0.00456 -0.00623 -0.00122
Se3 0.00034 0.00005 -0.00018
Se4 -0.00031 0.00071 0.00024
Se5 -0.00019 -0.00062 0.00008
Se6 -0.00137 -0.00225 0.00020
Se7 -0.00020 -0.00031 -0.00007
Se8 -0.00035 0.00032 -0.00011
Se9 -0.00144 -0.00078 0.00001
Se10 -0.00005 -0.00014 0.00008
Se11 -0.00282 0.00014 -0.00105
Se12 -0.00245 0.00053 0.00076
Se13 0.00043 0.00172 -0.00020
Se14 0.00033 0.00107 0.00021
Se15 -0.00037 -0.00018 -0.00025
Se16 0.00011 0.00002 -0.00001
Se17 -0.00121 -0.00047 -0.00040
Se18 -0.00049 -0.00055 0.00051
Se19 -0.00040 0.00011 0.00014
Se20 -0.00018 -0.00064 0.00002
Se21 -0.00013 0.00033 -0.00002
Se22 0.00005 0.00026 -0.00018
Se23 -0.00055 -0.00069 -0.00075
Se24 0.00022 0.00039 0.00014
Se25 -0.00019 -0.00037 0.00029
Se26 -0.00037 -0.00056 -0.00009
Se27 -0.00004 -0.00008 -0.00001
Se28 -0.00100 -0.00027 0.00049
Se29 -0.00005 0.00013 -0.00031
Se30 0.00035 -0.00022 0.00012
Se31 -0.00011 -0.00015 0.00001
Se32 0.00011 -0.00015 0.00012
Se33 0.00028 -0.00006 0.00015
Se34 -0.00031 0.00026 0.00027
Se35 -0.00013 0.00048 0.00021
Se36 -0.00001 0.00044 -0.00011
Y1 0.00055 -0.00028 0.00008
Y2 0.00041 0.00040 -0.00022
Y3 -0.00084 -0.00022 -0.00019
Y4 -0.00095 0.00038 -0.00013
La1 0.00098 -0.00095 0.00026
La2 0.00022 -0.00015 0.00013
La3 -0.00331 0.00337 -0.00025
La4 0.00115 -0.00005 -0.00006

Cl1 moved by 0.00723 0.01314 0.00000; energy -294489.570226
Li1 -0.00141 0.02071 0.01370
Li2 0.01952 0.00887 -0.00134
Li3 0.00091 -0.00071 0.00012
Li4 -0.00161 0.01853 -0.01106
Cl1 -0.03075 -0.08283 -0.00149
Cl2 -0.00199 0.00719 -0.00103
Cl3 0.00529 0.00775 -0.00541
Cl4 0.00593 0.00988 0.00528
Ge1 0.00167 0.00005 -0.00253
Ge2 0.00056 -0.00080 0.00203
Ge3 0.00055 0.00133 -0.00017
Ge4 -0.00043 0.00124 0.00020
Ge5 0.00002 -0.00017 0.00044
Ge6 0.00134 0.00113 0.00039
Ge7 0.00053 -0.00016 0.00037
Ge8 0.00031 0.00040 -0.00047
Ge9 -0.00033 -0.00025 -0.00045
Ge10 0.00022 0.00007 -0.00050
Ge11 0.00166 0.00118 -0.00053
Ge12 -0.00022 0.00033 -0.00008
Se1 0.00008 0.00036 -0.00009
Se2 0.00543 0.00788 0.00127
Se3 0.00031 0.00001 -0.00016
Se4 -0.00050 0.00035 0.00017
Se5 -0.00027 -0.00014 -0.00048
Se6 -0.00058 -0.00240 0.00016
Se7 -0.00031 0.00098 -0.00038
Se8 -0.00069 0.00190 0.00022
Se9 0.00116 0.00156 0.00100
Se10 0.00013 -0.00019 0.00013
Se11 -0.00058 -0.00159 0.00044
Se12 -0.00109 -0.00089 -0.00039
Se13 -0.00040 0.00376 -0.00115
Se14 -0.00041 0.00271 0.00090
Se15 -0.00014 -0.00002 -0.00038
Se16 0.00014 0.00011 -0.00005
Se17 -0.00035 -0.00073 -0.00034
Se18 0.00017 -0.00077 0.00039
Se19 -0.00056 -0.00014 0.00032
Se20 -0.00013 -0.00032 0.00009
Se21 -0.00048 -0.00021 -0.00011
Se22 -0.00022 -0.00022 -0.00004
Se23 -0.00051 -0.00015 0.00012
Se24 0.00025 0.00030 0.00017
Se25 -0.00024 -0.00026 0.00036
Se26 -0.00043 -0.00045 -0.00014
Se27 0.00021 -0.00012 -0.00004
Se28 0.00109 0.00169 -0.00023
Se29 0.00003 0.00006 -0.00038
Se30 0.00041 -0.00031 0.00026
Se31 -0.00009 -0.00022 0.00005
Se32 0.00013 -0.00022 0.00011
Se33 0.00034 0.00007 0.00021
Se34 -0.00004 0.00045 0.00037
Se35 -0.00007 0.00042 0.00017
Se36 0.00008 0.00040 -0.00002
Y1 0.00098 -0.00092 0.00015
Y2 0.00013 0.00056 -0.00027
Y3 -0.00078 -0.00025 -0.00008
Y4 -0.00080 0.00028 -0.00017
La1 -0.00025 -0.00024 0.00027
La2 0.00047 -0.00021 0.00001
La3 -0.00319 -0.00706 0.00037
La4 -0.00021 0.00043 -0.00032

Cl1 moved by -0.00723 -0.01314 0.00000; energy -294489.570231
Li1 0.00215 -0.02181 -0.01364
Li2 -0.01569 -0.00747 0.00085
Li3 0.00122 -0.00079 0.00010
Li4 0.00227 -0.01843 0.01408
Cl1 0.03004 0.08350 0.00103
Cl2 0.00156 -0.00683 -0.00076
Cl3 -0.00452 -0.00824 0.00529
Cl4 -0.00553 -0.00825 -0.00505
Ge1 -0.00036 0.00109 0.00126
Ge2 -0.00038 0.00022 -0.00087
Ge3 0.00133 0.00067 -0.00089
Ge4 0.00043 0.00047 0.00082
Ge5 -0.00029 -0.00047 0.00056
Ge6 -0.00126 0.00009 0.00018
Ge7 0.00065 0.00062 -0.00003
Ge8 0.00050 0.00120 0.00000
Ge9 -0.00007 -0.00045 0.00002
Ge10 0.00050 -0.00017 -0.00086
Ge11 -0.00101 -0.00002 -0.00033
Ge12 -0.00057 0.00003 -0.00012
Se1 0.00042 0.00055 -0.00006
Se2 -0.00548 -0.00800 -0.00154
Se3 0.00036 0.00008 -0.00017
Se4 -0.00016 0.00066 -0.00007
Se5 -0.00020 -0.00075 -0.00004
Se6 -0.00124 -0.00225 0.00021
Se7 -0.00083 -0.00048 -0.00043
Se8 -0.00099 0.00019 0.00030
Se9 -0.00186 -0.00157 0.00015
Se10 -0.00002 -0.00019 0.00010
Se11 -0.00076 -0.00070 -0.00004
Se12 -0.00107 -0.00006 0.00004
Se13 0.00085 -0.00349 0.00184
Se14 0.00090 -0.00381 -0.00190
Se15 -0.00025 -0.00060 -0.00028
Se16 0.00020 -0.00015 -0.00006
Se17 -0.00062 -0.00041 -0.00050
Se18 -0.00001 -0.00045 0.00060
Se19 -0.00034 0.00001 0.00033
Se20 -0.00016 -0.00062 0.00001
Se21 -0.00019 0.00025 -0.00004
Se22 0.00019 0.00020 0.00009
Se23 -0.00057 -0.00081 -0.00066
Se24 0.00015 0.00038 0.00013
Se25 -0.00032 -0.00030 0.00025
Se26 -0.00048 -0.00048 -0.00007
Se27 0.00001 -0.00015 -0.00002
Se28 -0.00134 -0.00103 0.00031
Se29 0.00003 0.00014 -0.00038
Se30 0.00043 -0.00022 0.00021
Se31 -0.00011 -0.00017 -0.00009
Se32 0.00011 -0.00018 0.00024
Se33 0.00035 -0.00022 0.00018
Se34 -0.00027 -0.00023 0.00033
Se35 -0.00011 0.00056 0.00024
Se36 0.00002 0.00055 -0.00013
Y1 0.00090 0.00111 0.00013
Y2 0.00026 0.00036 -0.00022
Y3 -0.00049 0.00039 -0.00060
Y4 -0.00089 0.00056 -0.00013
La1 0.00028 -0.00093 0.00034
La2 0.00049 0.00048 0.00041
La3 0.00156 0.00684 -0.00049
La4 0.00031 0.00000 -0.00021

Cl1 moved by 0.00002 0.00002 0.01500; energy -294489.570531
Li1 -0.00297 0.01778 0.01851
Li2 0.00145 0.00030 0.00349
Li3 0.00107 -0.00075 0.00074
Li4 0.00414 -0.01807 0.02052
Cl1 -0.00148 -0.00026 -0.04699
Cl2 -0.00019 0.00015 -0.00319
Cl3 -0.00425 -0.00871 0.00090
Cl4 0.00485 0.00897 0.00038
Ge1 0.00045 0.00093 0.00003
Ge2 0.00051 -0.00047 0.00162
Ge3 0.00043 0.00143 -0.00011
Ge4 0.00052 0.00035 0.00100
Ge5 -0.00004 -0.00046 0.00007
Ge6 0.00122 -0.00044 0.00063
Ge7 0.00046 0.00016 -0.00041
Ge8 0.00050 0.00093 -0.00074
Ge9 -0.00002 -0.00033 -0.00064
Ge10 0.00020 -0.00010 -0.00112
Ge11 -0.00066 0.00166 0.00010
Ge12 -0.00054 0.00039 -0.00049
Se1 -0.00003 0.00046 -0.00006
Se2 0.00045 0.00054 -0.00234
Se3 0.00033 0.00004 0.00020
Se4 -0.00050 0.00067 0.00038
Se5 0.00002 -0.00031 -0.00031
Se6 -0.00093 -0.00231 -0.00049
Se7 -0.00068 0.00056 -0.00076
Se8 -0.00078 0.00071 -0.00005
Se9 -0.00059 -0.00003 0.00031
Se10 0.00008 -0.00018 0.00035
Se11 0.00026 -0.00172 0.00038
Se12 -0.00182 0.00005 0.00003
Se13 0.00081 -0.00356 0.00130
Se14 -0.00053 0.00346 0.00065
Se15 0.00001 -0.00023 -0.00056
Se16 0.00011 0.00001 0.00019
Se17 -0.00079 -0.00038 -0.00048
Se18 0.00038 -0.00078 0.00044
Se19 -0.00021 -0.00004 0.00040
Se20 -0.00014 -0.00048 0.00038
Se21 -0.00036 0.00002 -0.00091
Se22 0.00016 -0.00018 0.00022
Se23 -0.00072 -0.00062 -0.00029
Se24 0.00020 0.00034 0.00050
Se25 -0.00024 -0.00033 0.00049
Se26 -0.00045 -0.00044 0.00005
Se27 0.00005 -0.00016 0.00021
Se28 0.00020 0.00032 -0.00035
Se29 -0.00002 0.00014 -0.00016
Se30 0.00047 -0.00033 0.00044
Se31 -0.00016 -0.00013 0.00023
Se32 0.00020 -0.00027 0.00037
Se33 0.00039 -0.00007 0.00041
Se34 -0.00039 -0.00001 0.00011
Se35 -0.00007 0.00051 0.00038
Se36 0.00002 0.00045 0.00009
Y1 0.00095 0.00001 0.00236
Y2 0.00020 0.00046 -0.00090
Y3 -0.00048 0.00033 -0.00088
Y4 -0.00084 0.00043 -0.00083
La1 0.00027 -0.00080 -0.00016
La2 0.00036 -0.00020 -0.00040
La3 -0.00068 0.00018 0.00538
La4 -0.00016 0.00046 -0.00063

Cl1 moved by -0.00002 -0.00002 -0.01500; energy -294489.570538
Li1 0.00360 -0.01935 -0.01829
Li2 0.00358 0.00124 -0.00407
Li3 0.00106 -0.00075 -0.00052
Li4 -0.00351 0.01753 -0.01747
Cl1 0.00015 0.00211 0.04645
Cl2 -0.00032 0.00035 0.00140
Cl3 0.00505 0.00823 -0.00119
Cl4 -0.00437 -0.00724 0.00007
Ge1 0.00080 0.00019 -0.00127
Ge2 -0.00037 -0.00012 -0.00048
Ge3 0.00145 0.00057 -0.00095
Ge4 -0.00053 0.00136 0.00003
Ge5 -0.00024 -0.00018 0.00093
Ge6 -0.00114 0.00165 -0.00006
Ge7 0.00071 0.00030 0.00075
Ge8 0.00031 0.00068 0.00027
Ge9 -0.00038 -0.00037 0.00021
Ge10 0.00052 0.00000 -0.00025
Ge11 0.00131 -0.00052 -0.00095
Ge12 -0.00025 -0.00003 0.00029
Se1 0.00053 0.00045 -0.00009
Se2 -0.00080 -0.00099 0.00200
Se3 0.00033 0.00006 -0.00054
Se4 -0.00015 0.00034 -0.00027
Se5 -0.00049 -0.00059 -0.00021
Se6 -0.00089 -0.00234 0.00085
Se7 -0.00045 -0.00007 -0.00004
Se8 -0.00088 0.00137 0.00057
Se9 -0.00017 0.00000 0.00080
Se10 0.00003 -0.00020 -0.00012
Se11 -0.00161 -0.00055 0.00002
Se12 -0.00034 -0.00099 -0.00037
Se13 -0.00035 0.00380 -0.00056
Se14 0.00102 -0.00456 -0.00168
Se15 -0.00040 -0.00039 -0.00011
Se16 0.00022 -0.00005 -0.00030
Se17 -0.00017 -0.00075 -0.00037
Se18 -0.00021 -0.00045 0.00056
Se19 -0.00068 -0.00008 0.00026
Se20 -0.00015 -0.00046 -0.00028
Se21 -0.00032 0.00003 0.00076
Se22 -0.00018 0.00016 -0.00017
Se23 -0.00037 -0.00034 -0.00026
Se24 0.00020 0.00034 -0.00019
Se25 -0.00031 -0.00023 0.00012
Se26 -0.00045 -0.00050 -0.00027
Se27 0.00018 -0.00011 -0.00027
Se28 -0.00049 0.00032 0.00045
Se29 0.00007 0.00005 -0.00060
Se30 0.00037 -0.00020 0.00003
Se31 -0.00004 -0.00026 -0.00027
Se32 0.00004 -0.00013 -0.00001
Se33 0.00030 -0.00008 -0.00002
Se34 0.00009 0.00023 0.00059
Se35 -0.00011 0.00047 0.00003
Se36 0.00008 0.00050 -0.00024
Y1 0.00092 0.00017 -0.00207
Y2 0.00019 0.00046 0.00041
Y3 -0.00080 -0.00019 0.00020
Y4 -0.00085 0.00042 0.00054
La1 -0.00024 -0.00040 0.00078
La2 0.00059 0.00048 0.00082
La3 -0.00094 -0.00033 -0.00549
La4 0.00027 -0.00004 0.00010

Cl2 moved by 0.01500 -0.00002 0.00000; energy -294489.570283
Li1 0.00883 -0.00709 0.00664
Li2 0.00225 0.00220 -0.00030
Li3 0.00102 -0.00087 0.00010
Li4 0.00811 -0.00631 -0.00466
Cl1 -0.00291 -0.00081 -0.00016
Cl2 -0.07959 0.00987 -0.00038
Cl3 0.00552 -0.00473 -0.00564
Cl4 0.00616 -0.00358 0.00575
Ge1 0.00036 -0.00064 -0.00056
Ge2 -0.00035 -0.00132 0.00054
Ge3 -0.00043 -0.00017 -0.00036
Ge4 -0.00145 -0.00023 0.00035
Ge5 -0.00021 -0.00015 0.00033
Ge6 0.00029 0.00102 -0.00104
Ge7 0.00062 0.00032 -0.00001
Ge8 0.00043 0.00090 -0.00002
Ge9 -0.00017 -0.00050 -0.00020
Ge10 0.00042 -0.00020 -0.00073
Ge11 0.00055 0.00097 0.00078
Ge12 -0.00049 0.00033 0.00010
Se1 0.00044 0.00058 -0.00055
Se2 -0.00010 -0.00008 -0.00018
Se3 0.00035 0.00001 -0.00017
Se4 -0.00030 0.00047 0.00016
Se5 -0.00015 -0.00030 0.00001
Se6 -0.00009 -0.00228 0.00018
Se7 0.00272 0.00135 0.00211
Se8 0.00273 0.00243 -0.00256
Se9 -0.00062 0.00242 -0.00092
Se10 0.00000 -0.00012 0.00001
Se11 -0.00089 -0.00152 -0.00005
Se12 -0.00130 -0.00089 0.00008
Se13 0.00094 -0.00004 -0.00001
Se14 0.00101 -0.00069 -0.00008
Se15 0.00295 -0.00070 0.00061
Se16 0.00025 -0.00006 -0.00004
Se17 0.00015 -0.00024 -0.00053
Se18 0.00064 -0.00030 0.00061
Se19 -0.00022 0.00008 0.00081
Se20 -0.00015 -0.00054 0.00004
Se21 0.00008 -0.00243 0.00017
Se22 0.00004 -0.00001 -0.00005
Se23 -0.00048 -0.00031 -0.00055
Se24 0.00019 0.00040 0.00015
Se25 -0.00010 -0.00028 0.00023
Se26 -0.00026 -0.00047 -0.00001
Se27 0.00005 -0.00006 0.00007
Se28 -0.00024 0.00299 0.00156
Se29 -0.00008 0.00001 -0.00037
Se30 0.00031 -0.00036 0.00021
Se31 -0.00014 -0.00024 0.00004
Se32 0.00005 -0.00024 0.00012
Se33 0.00046 -0.00010 0.00017
Se34 0.00315 -0.00038 -0.00060
Se35 -0.00004 0.00057 0.00020
Se36 0.00011 0.00055 -0.00008
Y1 -0.00110 0.00099 0.00003
Y2 0.00030 0.00033 -0.00023
Y3 -0.00166 0.00066 -0.00016
Y4 -0.00105 0.00045 -0.00013
La1 0.00035 -0.00139 0.00045
La2 -0.00050 0.00062 0.00004
La3 0.04286 0.01073 -0.00091
La4 0.00040 -0.00058 -0.00041

Cl2 moved by -0.01500 0.00002 0.00000; energy -294489.570276
Li1 -0.00836 0.00667 -0.00602
Li2 0.00263 -0.00071 -0.00025
Li3 0.00111 -0.00063 0.00012
Li4 -0.00768 0.00689 0.00720
Cl1 0.00208 0.00052 -0.00031
Cl2 0.08194 -0.00834 -0.00148
Cl3 -0.00472 0.00444 0.00549
Cl4 -0.00573 0.00546 -0.00547
Ge1 0.00089 0.00179 -0.00069
Ge2 0.00049 0.00076 0.00061
Ge3 0.00231 0.00216 -0.00070
Ge4 0.00145 0.00192 0.00068
Ge5 -0.00006 -0.00049 0.00068
Ge6 -0.00022 0.00018 0.00161
Ge7 0.00056 0.00014 0.00035
Ge8 0.00038 0.00072 -0.00044
Ge9 -0.00023 -0.00021 -0.00023
Ge10 0.00030 0.00010 -0.00064
Ge11 0.00010 0.00015 -0.00163
Ge12 -0.00030 0.00003 -0.00031
Se1 0.00006 0.00034 0.00039
Se2 -0.00018 -0.00032 -0.00014
Se3 0.00032 0.00009 -0.00016
Se4 -0.00035 0.00054 -0.00006
Se5 -0.00031 -0.00059 -0.00052
Se6 -0.00174 -0.00237 0.00019
Se7 -0.00389 -0.00088 -0.00295
Se8 -0.00444 -0.00038 0.00312
Se9 -0.00012 -0.00246 0.00205
Se10 0.00010 -0.00026 0.00022
Se11 -0.00046 -0.00076 0.00043
Se12 -0.00087 -0.00005 -0.00043
Se13 -0.00047 0.00022 0.00075
Se14 -0.00050 -0.00048 -0.00096
Se15 -0.00327 0.00006 -0.00124
Se16 0.00009 0.00002 -0.00007
Se17 -0.00111 -0.00089 -0.00031
Se18 -0.00048 -0.00092 0.00039
Se19 -0.00067 -0.00019 -0.00015
Se20 -0.00014 -0.00040 0.00006
Se21 -0.00076 0.00245 -0.00032
Se22 -0.00007 -0.00001 0.00010
Se23 -0.00060 -0.00065 -0.00001
Se24 0.00021 0.00028 0.00015
Se25 -0.00046 -0.00028 0.00038
Se26 -0.00065 -0.00047 -0.00021
Se27 0.00017 -0.00020 -0.00013
Se28 -0.00003 -0.00236 -0.00147
Se29 0.00014 0.00018 -0.00038
Se30 0.00053 -0.00017 0.00026
Se31 -0.00005 -0.00016 -0.00008
Se32 0.00018 -0.00017 0.00023
Se33 0.00023 -0.00006 0.00022
Se34 -0.00338 0.00058 0.00126
Se35 -0.00014 0.00041 0.00021
Se36 -0.00001 0.00040 -0.00008
Y1 0.00299 -0.00078 0.00025
Y2 0.00009 0.00059 -0.00026
Y3 0.00039 -0.00052 -0.00051
Y4 -0.00064 0.00039 -0.00016
La1 -0.00032 0.00019 0.00017
La2 0.00146 -0.00035 0.00037
La3 -0.04749 -0.01217 0.00090
La4 -0.00029 0.00100 -0.00011

Cl2 moved by 0.00723 0.01314 0.00000; energy -294489.570488
Li1 0.00044 0.00878 -0.00238
Li2 0.00424 0.00162 -0.00035
Li3 0.00098 -0.00100 0.00009
Li4 0.00023 0.00987 0.00417
Cl1 -0.00663 0.00937 -0.00029
Cl2 -0.03012 -0.04377 -0.00025
Cl3 -0.00052 -0.00436 -0.00210
Cl4 -0.00012 -0.00332 0.00247
Ge1 -0.00066 -0.00039 -0.00098
Ge2 -0.00154 -0.00106 0.00094
Ge3 -0.00012 0.00063 -0.00054
Ge4 -0.00114 0.00062 0.00052
Ge5 -0.00014 -0.00034 0.00049
Ge6 0.00010 0.00036 0.00070
Ge7 0.00059 0.00042 -0.00007
Ge8 0.00039 0.00100 0.00005
Ge9 -0.00013 -0.00052 -0.00004
Ge10 0.00046 -0.00022 -0.00085
Ge11 0.00043 0.00027 -0.00082
Ge12 -0.00040 0.00015 -0.00008
Se1 0.00043 0.00052 -0.00042
Se2 -0.00040 -0.00049 -0.00022
Se3 0.00034 0.00004 -0.00017
Se4 -0.00033 0.00056 0.00008
Se5 0.00006 -0.00014 0.00026
Se6 -0.00023 -0.00238 0.00018
Se7 0.00237 0.00129 0.00179
Se8 0.00232 0.00237 -0.00219
Se9 0.00068 0.00260 -0.00074
Se10 0.00000 -0.00011 -0.00002
Se11 -0.00091 -0.00079 0.00006
Se12 -0.00125 -0.00016 -0.00007
Se13 0.00021 0.00018 0.00056
Se14 0.00012 -0.00041 -0.00071
Se15 0.00147 -0.00086 0.00010
Se16 0.00020 -0.00013 -0.00003
Se17 0.00022 -0.00023 -0.00058
Se18 0.00072 -0.00029 0.00066
Se19 -0.00025 0.00003 0.00068
Se20 -0.00014 -0.00056 0.00004
Se21 -0.00205 0.00395 -0.00031
Se22 0.00000 0.00003 0.00000
Se23 -0.00029 -0.00018 -0.00076
Se24 0.00016 0.00041 0.00014
Se25 -0.00012 -0.00032 0.00022
Se26 -0.00029 -0.00050 0.00000
Se27 0.00007 -0.00005 0.00009
Se28 0.00129 0.00322 0.00141
Se29 -0.00008 0.00005 -0.00041
Se30 0.00031 -0.00030 0.00026
Se31 -0.00016 -0.00021 0.00000
Se32 0.00005 -0.00021 0.00015
Se33 0.00041 -0.00018 0.00015
Se34 0.00148 -0.00047 -0.00003
Se35 -0.00003 0.00064 0.00023
Se36 0.00011 0.00063 -0.00012
Y1 -0.00035 0.00076 0.00004
Y2 0.00025 0.00026 -0.00022
Y3 -0.00153 0.00062 -0.00039
Y4 -0.00103 0.00052 -0.00013
La1 0.00041 -0.00169 0.00062
La2 -0.00035 0.00064 0.00027
La3 0.02926 0.01414 -0.00055
La4 0.00050 -0.00093 -0.00058

Cl2 moved by -0.00723 -0.01314 0.00000; energy -294489.570482
Li1 -0.00025 -0.00898 0.00280
Li2 0.00067 -0.00012 -0.00021
Li3 0.00115 -0.00050 0.00013
Li4 -0.00010 -0.00896 -0.00135
Cl1 0.00564 -0.00944 -0.00018
Cl2 0.03180 0.04393 -0.00165
Cl3 0.00147 0.00399 0.00181
Cl4 0.00073 0.00512 -0.00204
Ge1 0.00193 0.00152 -0.00027
Ge2 0.00170 0.00047 0.00021
Ge3 0.00199 0.00139 -0.00052
Ge4 0.00113 0.00110 0.00051
Ge5 -0.00014 -0.00031 0.00052
Ge6 -0.00002 0.00084 -0.00012
Ge7 0.00058 0.00004 0.00042
Ge8 0.00042 0.00061 -0.00051
Ge9 -0.00027 -0.00019 -0.00039
Ge10 0.00026 0.00012 -0.00051
Ge11 0.00023 0.00085 -0.00004
Ge12 -0.00040 0.00021 -0.00012
Se1 0.00006 0.00038 0.00027
Se2 0.00009 0.00008 -0.00010
Se3 0.00033 0.00005 -0.00016
Se4 -0.00033 0.00046 0.00002
Se5 -0.00053 -0.00076 -0.00078
Se6 -0.00160 -0.00228 0.00019
Se7 -0.00353 -0.00082 -0.00262
Se8 -0.00402 -0.00031 0.00274
Se9 -0.00146 -0.00267 0.00188
Se10 0.00010 -0.00027 0.00025
Se11 -0.00045 -0.00148 0.00033
Se12 -0.00091 -0.00078 -0.00028
Se13 0.00026 0.00000 0.00019
Se14 0.00039 -0.00075 -0.00033
Se15 -0.00186 0.00023 -0.00077
Se16 0.00013 0.00009 -0.00008
Se17 -0.00118 -0.00090 -0.00027
Se18 -0.00056 -0.00094 0.00034
Se19 -0.00064 -0.00016 -0.00003
Se20 -0.00015 -0.00037 0.00006
Se21 0.00144 -0.00395 0.00016
Se22 -0.00002 -0.00005 0.00005
Se23 -0.00079 -0.00079 0.00021
Se24 0.00024 0.00027 0.00016
Se25 -0.00044 -0.00024 0.00039
Se26 -0.00062 -0.00043 -0.00022
Se27 0.00016 -0.00022 -0.00015
Se28 -0.00163 -0.00263 -0.00133
Se29 0.00014 0.00014 -0.00034
Se30 0.00053 -0.00023 0.00021
Se31 -0.00004 -0.00018 -0.00004
Se32 0.00019 -0.00019 0.00020
Se33 0.00029 0.00003 0.00024
Se34 -0.00179 0.00068 0.00073
Se35 -0.00015 0.00034 0.00019
Se36 -0.00001 0.00031 -0.00004
Y1 0.00224 -0.00058 0.00024
Y2 0.00013 0.00066 -0.00026
Y3 0.00026 -0.00050 -0.00028
Y4 -0.00066 0.00033 -0.00017
La1 -0.00038 0.00051 -0.00001
La2 0.00131 -0.00037 0.00015
La3 -0.03266 -0.01474 0.00050
La4 -0.00040 0.00136 0.00007

Cl2 moved by 0.00002 0.00002 0.01500; energy -294489.570636
Li1 0.00487 -0.00802 0.01113
Li2 0.00247 0.00067 0.00119
Li3 0.00108 -0.00075 0.00046
Li4 -0.00444 0.00878 0.01216
Cl1 -0.00029 -0.00035 -0.00252
Cl2 0.00036 -0.00003 -0.03227
Cl3 -0.00726 0.00185 0.00065
Cl4 0.00785 -0.00076 0.00041
Ge1 0.00188 0.00062 -0.00019
Ge2 -0.00114 -0.00024 0.00099
Ge3 0.00028 0.00054 -0.00005
Ge4 0.00066 0.00125 0.00110
Ge5 -0.00009 -0.00043 0.00012
Ge6 -0.00018 0.00023 0.00079
Ge7 0.00050 0.00015 -0.00018
Ge8 0.00048 0.00088 -0.00060
Ge9 -0.00008 -0.00030 -0.00070
Ge10 0.00027 -0.00009 -0.00117
Ge11 0.00059 0.00086 0.00024
Ge12 -0.00040 0.00028 -0.00052
Se1 -0.00008 0.00030 0.00016
Se2 -0.00011 -0.00020 -0.00091
Se3 0.00033 0.00005 0.00012
Se4 -0.00037 0.00068 0.00007
Se5 0.00005 -0.00027 -0.00004
Se6 -0.00093 -0.00232 -0.00071
Se7 -0.00128 0.00008 -0.00121
Se8 -0.00031 0.00117 -0.00038
Se9 -0.00176 -0.00065 0.00061
Se10 0.00003 -0.00023 0.00031
Se11 -0.00086 -0.00136 0.00005
Se12 -0.00093 -0.00023 -0.00027
Se13 0.00028 0.00011 0.00013
Se14 0.00021 -0.00057 -0.00071
Se15 0.00162 -0.00052 0.00001
Se16 0.00020 -0.00010 0.00013
Se17 -0.00080 -0.00056 -0.00052
Se18 0.00038 -0.00063 0.00042
Se19 -0.00016 0.00008 0.00061
Se20 -0.00014 -0.00047 0.00035
Se21 -0.00022 -0.00025 -0.00139
Se22 0.00002 -0.00024 0.00001
Se23 -0.00083 -0.00067 -0.00003
Se24 0.00020 0.00034 0.00049
Se25 -0.00030 -0.00029 0.00042
Se26 -0.00045 -0.00047 -0.00002
Se27 0.00013 -0.00008 0.00015
Se28 0.00132 0.00084 0.00002
Se29 0.00003 0.00011 -0.00019
Se30 0.00043 -0.00025 0.00041
Se31 -0.00010 -0.00019 0.00014
Se32 0.00010 -0.00021 0.00031
Se33 0.00032 0.00002 0.00036
Se34 -0.00191 0.00035 0.00063
Se35 -0.00008 0.00053 0.00037
Se36 0.00002 0.00041 0.00008
Y1 0.00095 0.00010 0.00116
Y2 0.00019 0.00047 -0.00081
Y3 -0.00044 -0.00032 -0.00052
Y4 -0.00084 0.00041 -0.00069
La1 -0.00016 -0.00040 -0.00013
La2 0.00035 0.00048 -0.00008
La3 -0.00175 -0.00025 0.01068
La4 0.00023 0.00005 -0.00061

Cl2 moved by -0.00002 -0.00002 -0.01500; energy -294489.570663
Li1 -0.00471 0.00810 -0.01074
Li2 0.00244 0.00082 -0.00175
Li3 0.00106 -0.00075 -0.00024
Li4 0.00459 -0.00768 -0.00939
Cl1 -0.00057 0.00009 0.00206
Cl2 -0.00055 -0.00087 0.03052
Cl3 0.00802 -0.00221 -0.00095
Cl4 -0.00741 0.00256 0.00003
Ge1 -0.00062 0.00049 -0.00105
Ge2 0.00129 -0.00036 0.00016
Ge3 0.00159 0.00145 -0.00101
Ge4 -0.00067 0.00045 -0.00007
Ge5 -0.00019 -0.00022 0.00088
Ge6 0.00024 0.00098 -0.00022
Ge7 0.00068 0.00031 0.00052
Ge8 0.00033 0.00073 0.00014
Ge9 -0.00032 -0.00041 0.00027
Ge10 0.00045 -0.00001 -0.00019
Ge11 0.00005 0.00028 -0.00110
Ge12 -0.00039 0.00008 0.00032
Se1 0.00058 0.00061 -0.00031
Se2 -0.00019 -0.00020 0.00059
Se3 0.00034 0.00005 -0.00045
Se4 -0.00029 0.00033 0.00003
Se5 -0.00052 -0.00062 -0.00047
Se6 -0.00089 -0.00233 0.00108
Se7 0.00017 0.00042 0.00042
Se8 -0.00133 0.00091 0.00087
Se9 0.00099 0.00062 0.00051
Se10 0.00007 -0.00015 -0.00008
Se11 -0.00050 -0.00091 0.00034
Se12 -0.00124 -0.00071 -0.00007
Se13 0.00019 0.00008 0.00062
Se14 0.00029 -0.00060 -0.00033
Se15 -0.00198 -0.00011 -0.00068
Se16 0.00013 0.00005 -0.00024
Se17 -0.00016 -0.00058 -0.00033
Se18 -0.00021 -0.00060 0.00058
Se19 -0.00073 -0.00020 0.00005
Se20 -0.00015 -0.00047 -0.00025
Se21 -0.00047 0.00033 0.00124
Se22 -0.00004 0.00023 0.00004
Se23 -0.00025 -0.00029 -0.00053
Se24 0.00020 0.00034 -0.00019
Se25 -0.00026 -0.00028 0.00019
Se26 -0.00046 -0.00047 -0.00019
Se27 0.00010 -0.00018 -0.00021
Se28 -0.00163 -0.00020 0.00009
Se29 0.00002 0.00009 -0.00056
Se30 0.00040 -0.00028 0.00005
Se31 -0.00010 -0.00020 -0.00018
Se32 0.00014 -0.00019 0.00004
Se33 0.00038 -0.00018 0.00003
Se34 0.00162 -0.00013 0.00007
Se35 -0.00010 0.00045 0.00005
Se36 0.00007 0.00054 -0.00023
Y1 0.00091 0.00010 -0.00088
Y2 0.00019 0.00045 0.00032
Y3 -0.00084 0.00046 -0.00016
Y4 -0.00085 0.00043 0.00039
La1 0.00019 -0.00079 0.00075
La2 0.00060 -0.00020 0.00050
La3 0.00037 0.00018 -0.01081
La4 -0.00011 0.00037 0.00009

Cl3 moved by 0.01500 -0.00002 0.00000; energy -294489.570516
Li1 0.00068 -0.00062 0.00189
Li2 0.00523 0.00153 -0.00046
Li3 0.00100 -0.00050 0.00016
Li4 0.02584 0.00606 -0.00618
Cl1 0.00130 0.00453 -0.00489
Cl2 0.00491 -0.00378 -0.00861
Cl3 -0.04995 -0.00864 0.01645
Cl4 -0.00099 0.00099 0.00065
Ge1 0.00281 -0.00036 -0.00069
Ge2 0.00013 -0.00019 0.00071
Ge3 -0.00022 0.00112 0.00029
Ge4 -0.00106 0.00114 -0.00241
Ge5 -0.00003 -0.00039 0.00045
Ge6 0.00112 0.00138 0.00002
Ge7 0.00076 0.00017 0.00015
Ge8 0.00057 0.00077 -0.00033
Ge9 -0.00057 -0.00028 -0.00030
Ge10 -0.00003 0.00037 0.00021
Ge11 0.00065 0.00056 -0.00020
Ge12 -0.00030 0.00024 -0.00004
Se1 0.00053 0.00045 0.00022
Se2 -0.00097 -0.00022 0.00015
Se3 0.00029 0.00009 -0.00020
Se4 -0.00048 0.00032 -0.00019
Se5 -0.00035 -0.00050 -0.00018
Se6 0.00354 -0.00290 0.00458
Se7 -0.00120 0.00021 -0.00082
Se8 0.00012 0.00514 0.00077
Se9 -0.00079 -0.00068 0.00075
Se10 0.00005 -0.00028 0.00018
Se11 -0.00088 -0.00125 0.00012
Se12 -0.00057 -0.00296 -0.00035
Se13 0.00017 0.00030 0.00038
Se14 0.00054 -0.00056 -0.00052
Se15 0.00024 -0.00007 -0.00055
Se16 0.00050 0.00030 -0.00029
Se17 0.00001 -0.00130 0.00004
Se18 0.00056 -0.00082 0.00040
Se19 0.00087 -0.00060 -0.00131
Se20 -0.00021 -0.00048 0.00008
Se21 -0.00071 0.00006 0.00012
Se22 -0.00005 0.00004 0.00001
Se23 -0.00084 -0.00034 -0.00035
Se24 0.00036 0.00029 0.00009
Se25 -0.00034 -0.00028 0.00029
Se26 -0.00047 -0.00049 -0.00012
Se27 0.00012 -0.00015 -0.00001
Se28 -0.00023 0.00088 0.00037
Se29 0.00000 0.00011 -0.00035
Se30 0.00038 -0.00023 0.00024
Se31 -0.00011 -0.00011 -0.00001
Se32 0.00013 -0.00017 0.00015
Se33 0.00035 -0.00001 0.00018
Se34 0.00051 0.00099 0.00101
Se35 -0.00004 0.00028 0.00013
Se36 0.00007 0.00042 -0.00005
Y1 0.00059 -0.00038 -0.00011
Y2 0.00024 0.00060 -0.00029
Y3 -0.00039 -0.00028 -0.00027
Y4 -0.00078 0.00024 -0.00012
La1 -0.00035 -0.00020 0.00026
La2 0.00012 -0.00010 0.00041
La3 0.00732 0.00001 -0.00133
La4 0.00029 0.00051 -0.00037

Cl3 moved by -0.01500 0.00002 0.00000; energy -294489.570512
Li1 -0.00027 0.00007 -0.00113
Li2 -0.00033 0.00000 -0.00011
Li3 0.00113 -0.00101 0.00006
Li4 -0.02358 -0.00487 0.00803
Cl1 -0.00221 -0.00470 0.00441
Cl2 -0.00532 0.00411 0.00668
Cl3 0.04904 0.00743 -0.01617
Cl4 0.00150 0.00078 -0.00018
Ge1 -0.00157 0.00148 -0.00055
Ge2 0.00000 -0.00041 0.00044
Ge3 0.00210 0.00088 -0.00135
Ge4 0.00107 0.00056 0.00348
Ge5 -0.00025 -0.00026 0.00055
Ge6 -0.00106 -0.00017 0.00055
Ge7 0.00041 0.00030 0.00018
Ge8 0.00024 0.00084 -0.00013
Ge9 0.00017 -0.00043 -0.00013
Ge10 0.00075 -0.00049 -0.00160
Ge11 0.00000 0.00058 -0.00065
Ge12 -0.00050 0.00012 -0.00016
Se1 -0.00004 0.00046 -0.00038
Se2 0.00068 -0.00018 -0.00048
Se3 0.00038 0.00000 -0.00013
Se4 -0.00018 0.00069 0.00030
Se5 -0.00011 -0.00039 -0.00033
Se6 -0.00547 -0.00173 -0.00434
Se7 0.00009 0.00028 0.00003
Se8 -0.00177 -0.00315 -0.00026
Se9 0.00003 0.00068 0.00035
Se10 0.00006 -0.00010 0.00005
Se11 -0.00048 -0.00102 0.00027
Se12 -0.00160 0.00206 0.00001
Se13 0.00030 -0.00011 0.00037
Se14 -0.00003 -0.00061 -0.00052
Se15 -0.00063 -0.00055 -0.00012
Se16 -0.00017 -0.00035 0.00019
Se17 -0.00098 0.00018 -0.00090
Se18 -0.00039 -0.00041 0.00060
Se19 -0.00181 0.00049 0.00203
Se20 -0.00008 -0.00046 0.00002
Se21 0.00004 0.00000 -0.00027
Se22 0.00003 -0.00006 0.00004
Se23 -0.00024 -0.00063 -0.00020
Se24 0.00003 0.00039 0.00022
Se25 -0.00022 -0.00028 0.00032
Se26 -0.00044 -0.00045 -0.00009
Se27 0.00010 -0.00012 -0.00004
Se28 -0.00008 -0.00018 -0.00023
Se29 0.00005 0.00008 -0.00041
Se30 0.00045 -0.00030 0.00022
Se31 -0.00009 -0.00028 -0.00003
Se32 0.00011 -0.00023 0.00020
Se33 0.00034 -0.00014 0.00022
Se34 -0.00083 -0.00079 -0.00032
Se35 -0.00015 0.00071 0.00029
Se36 0.00003 0.00052 -0.00011
Y1 0.00128 0.00057 0.00040
Y2 0.00015 0.00031 -0.00020
Y3 -0.00090 0.00042 -0.00042
Y4 -0.00092 0.00061 -0.00017
La1 0.00039 -0.00100 0.00037
La2 0.00083 0.00038 0.00001
La3 -0.00892 0.00000 0.00139
La4 -0.00018 -0.00011 -0.00016

Cl3 moved by 0.00723 0.01314 0.00000; energy -294489.570433
Li1 0.00025 0.00135 0.00182
Li2 0.00597 0.00179 0.00180
Li3 0.00143 -0.00070 0.00050
Li4 0.01563 0.00778 -0.00273
Cl1 0.00639 0.00694 -0.01002
Cl2 -0.00183 -0.00365 -0.00276
Cl3 -0.03105 -0.05173 -0.01390
Cl4 -0.00023 -0.00229 0.00108
Ge1 0.00151 -0.00140 -0.00055
Ge2 -0.00116 -0.00125 0.00060
Ge3 0.00058 0.00124 0.00014
Ge4 -0.00026 0.00064 -0.00050
Ge5 -0.00021 -0.00048 0.00016
Ge6 -0.00113 -0.00116 0.00039
Ge7 0.00066 0.00026 -0.00014
Ge8 0.00058 0.00095 -0.00010
Ge9 -0.00025 -0.00045 -0.00041
Ge10 0.00018 -0.00009 -0.00072
Ge11 0.00040 0.00039 -0.00002
Ge12 -0.00047 0.00029 -0.00022
Se1 0.00033 0.00049 0.00010
Se2 -0.00100 -0.00016 0.00027
Se3 0.00034 0.00005 0.00002
Se4 -0.00019 0.00088 0.00046
Se5 -0.00018 -0.00033 0.00012
Se6 0.00133 -0.00262 0.00200
Se7 0.00146 0.00088 0.00061
Se8 0.00381 0.00753 -0.00005
Se9 -0.00081 0.00278 -0.00076
Se10 -0.00002 -0.00008 0.00010
Se11 -0.00122 -0.00076 -0.00032
Se12 -0.00300 0.00315 0.00044
Se13 0.00046 0.00044 0.00037
Se14 0.00096 -0.00009 -0.00064
Se15 0.00005 -0.00045 -0.00049
Se16 0.00030 -0.00004 -0.00008
Se17 -0.00023 -0.00079 -0.00029
Se18 0.00024 -0.00080 0.00041
Se19 0.00037 -0.00019 -0.00045
Se20 -0.00019 -0.00054 0.00018
Se21 -0.00016 0.00038 -0.00055
Se22 -0.00001 0.00004 -0.00003
Se23 -0.00077 -0.00014 -0.00077
Se24 0.00026 0.00038 0.00028
Se25 -0.00025 -0.00032 0.00020
Se26 -0.00038 -0.00050 0.00004
Se27 0.00011 -0.00006 0.00019
Se28 -0.00120 0.00487 0.00265
Se29 -0.00013 0.00018 -0.00023
Se30 0.00024 -0.00029 0.00039
Se31 -0.00005 0.00002 0.00002
Se32 0.00012 -0.00014 0.00026
Se33 0.00035 -0.00010 0.00030
Se34 0.00005 0.00036 0.00052
Se35 -0.00006 0.00048 0.00027
Se36 0.00010 0.00054 0.00006
Y1 -0.00035 -0.00013 -0.00011
Y2 0.00040 0.00037 -0.00058
Y3 -0.00112 -0.00001 -0.00076
Y4 -0.00101 0.00034 -0.00040
La1 0.00127 -0.00144 0.00015
La2 -0.00069 0.00011 0.00107
La3 0.00269 0.02774 0.02151
La4 0.00079 -0.00045 -0.00093

Cl3 moved by -0.00723 -0.01314 0.00000; energy -294489.570432
Li1 0.00015 -0.00187 -0.00106
Li2 -0.00109 -0.00016 -0.00250
Li3 0.00070 -0.00080 -0.00028
Li4 -0.01419 -0.00708 0.00485
Cl1 -0.00715 -0.00699 0.00935
Cl2 0.00128 0.00409 0.00103
Cl3 0.03079 0.05198 0.01532
Cl4 0.00075 0.00411 -0.00063
Ge1 -0.00027 0.00254 -0.00070
Ge2 0.00132 0.00066 0.00055
Ge3 0.00128 0.00077 -0.00120
Ge4 0.00025 0.00108 0.00152
Ge5 -0.00006 -0.00017 0.00085
Ge6 0.00121 0.00236 0.00017
Ge7 0.00051 0.00020 0.00048
Ge8 0.00023 0.00065 -0.00036
Ge9 -0.00015 -0.00025 -0.00002
Ge10 0.00054 0.00000 -0.00063
Ge11 0.00025 0.00074 -0.00083
Ge12 -0.00032 0.00007 0.00002
Se1 0.00017 0.00042 -0.00025
Se2 0.00070 -0.00025 -0.00060
Se3 0.00033 0.00005 -0.00035
Se4 -0.00047 0.00013 -0.00035
Se5 -0.00029 -0.00056 -0.00064
Se6 -0.00316 -0.00203 -0.00164
Se7 -0.00260 -0.00040 -0.00142
Se8 -0.00563 -0.00567 0.00055
Se9 0.00006 -0.00282 0.00189
Se10 0.00013 -0.00030 0.00013
Se11 -0.00014 -0.00152 0.00071
Se12 0.00080 -0.00407 -0.00078
Se13 0.00000 -0.00026 0.00037
Se14 -0.00046 -0.00108 -0.00040
Se15 -0.00044 -0.00017 -0.00018
Se16 0.00004 0.00000 -0.00004
Se17 -0.00073 -0.00035 -0.00056
Se18 -0.00007 -0.00043 0.00059
Se19 -0.00127 0.00007 0.00111
Se20 -0.00010 -0.00039 -0.00008
Se21 -0.00051 -0.00033 0.00040
Se22 -0.00001 -0.00005 0.00008
Se23 -0.00031 -0.00083 0.00023
Se24 0.00014 0.00030 0.00002
Se25 -0.00031 -0.00024 0.00041
Se26 -0.00053 -0.00044 -0.00026
Se27 0.00011 -0.00021 -0.00025
Se28 0.00091 -0.00426 -0.00256
Se29 0.00019 0.00002 -0.00053
Se30 0.00060 -0.00023 0.00008
Se31 -0.00014 -0.00041 -0.00006
Se32 0.00012 -0.00027 0.00009
Se33 0.00034 -0.00005 0.00010
Se34 -0.00036 -0.00014 0.00018
Se35 -0.00013 0.00050 0.00014
Se36 -0.00001 0.00040 -0.00022
Y1 0.00223 0.00030 0.00041
Y2 -0.00001 0.00055 0.00010
Y3 -0.00015 0.00015 0.00008
Y4 -0.00068 0.00050 0.00011
La1 -0.00124 0.00026 0.00046
La2 0.00166 0.00014 -0.00067
La3 -0.00411 -0.02882 -0.02274
La4 -0.00068 0.00087 0.00042

Cl3 moved by 0.00002 0.00002 0.01500; energy -294489.570454
Li1 0.00113 0.00028 0.00024
Li2 0.00232 -0.00021 0.00641
Li3 0.00116 -0.00069 0.00062
Li4 -0.00970 -0.00186 0.00922
Cl1 -0.00379 -0.00432 0.00082
Cl2 -0.00578 0.00102 -0.00008
Cl3 0.01665 -0.02531 -0.05714
Cl4 0.00020 0.00054 0.00541
Ge1 0.00046 0.00085 0.00005
Ge2 -0.00138 -0.00150 0.00086
Ge3 0.00100 0.00113 0.00145
Ge4 0.00027 0.00085 -0.00028
Ge5 -0.00004 -0.00075 0.00022
Ge6 -0.00049 -0.00050 0.00090
Ge7 0.00049 0.00021 -0.00049
Ge8 0.00057 0.00135 -0.00039
Ge9 -0.00007 -0.00046 -0.00095
Ge10 0.00024 -0.00049 -0.00210
Ge11 0.00030 0.00122 -0.00013
Ge12 -0.00046 0.00027 -0.00068
Se1 0.00003 0.00043 0.00019
Se2 0.00018 -0.00013 -0.00106
Se3 0.00032 0.00007 0.00029
Se4 -0.00035 0.00074 0.00000
Se5 -0.00004 -0.00027 0.00019
Se6 0.00224 -0.00257 0.00146
Se7 0.00113 0.00077 0.00033
Se8 -0.00013 0.00099 -0.00124
Se9 -0.00099 0.00078 -0.00073
Se10 -0.00001 -0.00027 0.00019
Se11 -0.00065 -0.00141 0.00013
Se12 -0.00118 0.00028 -0.00032
Se13 0.00040 -0.00003 0.00025
Se14 0.00020 -0.00032 -0.00078
Se15 -0.00015 -0.00036 -0.00086
Se16 -0.00004 -0.00046 0.00033
Se17 -0.00045 -0.00063 -0.00034
Se18 0.00014 -0.00079 0.00020
Se19 -0.00072 0.00042 0.00102
Se20 -0.00015 -0.00055 0.00049
Se21 -0.00016 0.00010 -0.00079
Se22 0.00001 -0.00013 0.00033
Se23 -0.00060 -0.00059 -0.00057
Se24 0.00021 0.00041 0.00069
Se25 -0.00032 -0.00037 0.00031
Se26 -0.00039 -0.00048 0.00018
Se27 0.00014 -0.00008 0.00039
Se28 -0.00115 0.00438 0.00267
Se29 -0.00008 0.00021 -0.00028
Se30 0.00030 -0.00033 0.00060
Se31 -0.00012 -0.00003 0.00009
Se32 0.00009 -0.00020 0.00046
Se33 0.00038 -0.00008 0.00052
Se34 -0.00005 0.00040 0.00045
Se35 -0.00011 0.00083 0.00046
Se36 0.00010 0.00055 0.00024
Y1 0.00065 -0.00018 0.00138
Y2 0.00023 0.00036 -0.00113
Y3 -0.00094 0.00010 -0.00118
Y4 -0.00095 0.00051 -0.00102
La1 0.00051 -0.00091 0.00041
La2 0.00050 0.00047 0.00062
La3 -0.00147 0.02711 0.03283
La4 0.00036 -0.00043 -0.00139

Cl3 moved by -0.00002 -0.00002 -0.01500; energy -294489.570452
Li1 -0.00074 -0.00083 0.00049
Li2 0.00247 0.00203 -0.00729
Li3 0.00097 -0.00082 -0.00040
Li4 0.01007 0.00236 -0.00662
Cl1 0.00290 0.00416 -0.00126
Cl2 0.00534 -0.00061 -0.00168
Cl3 -0.01577 0.02615 0.05813
Cl4 0.00032 0.00124 -0.00514
Ge1 0.00081 0.00027 -0.00130
Ge2 0.00153 0.00091 0.00028
Ge3 0.00087 0.00087 -0.00250
Ge4 -0.00028 0.00086 0.00130
Ge5 -0.00024 0.00010 0.00079
Ge6 0.00057 0.00171 -0.00033
Ge7 0.00069 0.00026 0.00083
Ge8 0.00025 0.00027 -0.00006
Ge9 -0.00034 -0.00024 0.00051
Ge10 0.00047 0.00038 0.00073
Ge11 0.00034 -0.00008 -0.00072
Ge12 -0.00034 0.00008 0.00048
Se1 0.00047 0.00048 -0.00034
Se2 -0.00047 -0.00027 0.00074
Se3 0.00035 0.00002 -0.00062
Se4 -0.00030 0.00027 0.00010
Se5 -0.00043 -0.00063 -0.00069
Se6 -0.00410 -0.00208 -0.00110
Se7 -0.00227 -0.00028 -0.00114
Se8 -0.00151 0.00111 0.00177
Se9 0.00024 -0.00081 0.00185
Se10 0.00012 -0.00011 0.00004
Se11 -0.00070 -0.00087 0.00026
Se12 -0.00097 -0.00125 -0.00003
Se13 0.00007 0.00022 0.00049
Se14 0.00031 -0.00085 -0.00027
Se15 -0.00024 -0.00027 0.00018
Se16 0.00038 0.00041 -0.00044
Se17 -0.00051 -0.00051 -0.00051
Se18 0.00002 -0.00044 0.00080
Se19 -0.00018 -0.00053 -0.00036
Se20 -0.00014 -0.00039 -0.00039
Se21 -0.00051 -0.00005 0.00064
Se22 -0.00003 0.00011 -0.00028
Se23 -0.00049 -0.00038 0.00001
Se24 0.00019 0.00027 -0.00038
Se25 -0.00024 -0.00019 0.00029
Se26 -0.00052 -0.00046 -0.00040
Se27 0.00008 -0.00019 -0.00045
Se28 0.00087 -0.00376 -0.00259
Se29 0.00013 -0.00002 -0.00048
Se30 0.00054 -0.00020 -0.00013
Se31 -0.00007 -0.00036 -0.00013
Se32 0.00015 -0.00020 -0.00010
Se33 0.00032 -0.00007 -0.00012
Se34 -0.00026 -0.00018 0.00026
Se35 -0.00008 0.00016 -0.00005
Se36 0.00000 0.00039 -0.00040
Y1 0.00122 0.00036 -0.00110
Y2 0.00016 0.00056 0.00064
Y3 -0.00033 0.00004 0.00049
Y4 -0.00073 0.00033 0.00072
La1 -0.00048 -0.00029 0.00022
La2 0.00045 -0.00020 -0.00019
La3 -0.00013 -0.02883 -0.03391
La4 -0.00025 0.00085 0.00086

Cl4 moved by 0.01500 -0.00002 0.00000; energy -294489.570474
Li1 0.02860 0.00635 0.00672
Li2 0.00514 0.00181 0.00041
Li3 0.00102 -0.00049 0.00005
Li4 0.00048 -0.00021 -0.00035
Cl1 0.00185 0.00519 0.00436
Cl2 0.00576 -0.00359 0.00681
Cl3 -0.00082 -0.00007 -0.00022
Cl4 -0.05534 -0.00853 -0.01816
Ge1 0.00083 0.00076 -0.00081
Ge2 0.00243 -0.00119 0.00071
Ge3 -0.00027 0.00120 0.00234
Ge4 -0.00120 0.00097 -0.00014
Ge5 -0.00002 -0.00026 0.00044
Ge6 0.00037 0.00058 0.00003
Ge7 0.00078 0.00020 0.00027
Ge8 0.00059 0.00073 -0.00024
Ge9 -0.00061 0.00016 -0.00145
Ge10 -0.00007 0.00004 -0.00064
Ge11 0.00131 0.00128 -0.00018
Ge12 -0.00032 0.00009 -0.00001
Se1 0.00276 -0.00036 0.00278
Se2 -0.00102 -0.00021 -0.00051
Se3 0.00029 0.00010 -0.00013
Se4 -0.00042 0.00053 0.00009
Se5 -0.00059 -0.00026 -0.00016
Se6 0.00334 -0.00299 -0.00447
Se7 0.00037 0.00497 -0.00115
Se8 -0.00163 0.00098 0.00070
Se9 -0.00037 0.00023 0.00044
Se10 0.00006 -0.00021 0.00011
Se11 -0.00034 -0.00344 0.00025
Se12 -0.00127 -0.00057 -0.00008
Se13 0.00054 0.00005 0.00034
Se14 0.00019 -0.00037 -0.00052
Se15 0.00055 0.00060 -0.00098
Se16 0.00019 0.00005 -0.00002
Se17 -0.00004 -0.00079 -0.00035
Se18 0.00057 -0.00134 0.00004
Se19 -0.00013 -0.00007 0.00004
Se20 -0.00022 -0.00049 0.00005
Se21 -0.00071 0.00006 -0.00026
Se22 -0.00013 -0.00018 0.00027
Se23 -0.00066 -0.00054 -0.00030
Se24 0.00041 0.00028 0.00032
Se25 -0.00030 -0.00030 0.00034
Se26 -0.00052 -0.00047 -0.00012
Se27 0.00010 -0.00023 -0.00011
Se28 -0.00053 -0.00049 -0.00020
Se29 0.00001 0.00016 -0.00038
Se30 0.00039 -0.00026 0.00018
Se31 -0.00009 -0.00017 0.00002
Se32 0.00011 -0.00011 0.00015
Se33 0.00084 0.00048 0.00056
Se34 0.00020 0.00035 0.00051
Se35 -0.00007 0.00042 0.00019
Se36 0.00015 0.00013 0.00007
Y1 0.00060 -0.00036 0.00045
Y2 0.00027 0.00065 -0.00023
Y3 -0.00092 -0.00016 -0.00044
Y4 -0.00073 0.00019 -0.00023
La1 0.00025 -0.00022 0.00034
La2 0.00073 -0.00022 0.00010
La3 0.00757 -0.00113 0.00248
La4 -0.00030 0.00069 -0.00011

Cl4 moved by -0.01500 0.00002 0.00000; energy -294489.570476
Li1 -0.02610 -0.00613 -0.00550
Li2 -0.00025 -0.00027 -0.00096
Li3 0.00112 -0.00102 0.00017
Li4 -0.00012 0.00070 0.00279
Cl1 -0.00275 -0.00535 -0.00481
Cl2 -0.00614 0.00392 -0.00845
Cl3 0.00167 -0.00033 -0.00011
Cl4 0.05394 0.00944 0.01818
Ge1 0.00042 0.00035 -0.00044
Ge2 -0.00231 0.00059 0.00043
Ge3 0.00216 0.00079 -0.00344
Ge4 0.00120 0.00074 0.00116
Ge5 -0.00026 -0.00039 0.00057
Ge6 -0.00030 0.00063 0.00054
Ge7 0.00040 0.00027 0.00006
Ge8 0.00021 0.00088 -0.00022
Ge9 0.00021 -0.00088 0.00104
Ge10 0.00080 -0.00015 -0.00072
Ge11 -0.00068 -0.00015 -0.00068
Ge12 -0.00047 0.00027 -0.00019
Se1 -0.00236 0.00129 -0.00304
Se2 0.00073 -0.00019 0.00020
Se3 0.00038 -0.00001 -0.00021
Se4 -0.00024 0.00048 0.00002
Se5 0.00013 -0.00064 -0.00035
Se6 -0.00526 -0.00165 0.00497
Se7 -0.00149 -0.00457 0.00036
Se8 -0.00001 0.00110 -0.00020
Se9 -0.00040 -0.00021 0.00064
Se10 0.00005 -0.00017 0.00012
Se11 -0.00101 0.00120 0.00014
Se12 -0.00089 -0.00037 -0.00027
Se13 -0.00006 0.00014 0.00041
Se14 0.00032 -0.00080 -0.00052
Se15 -0.00095 -0.00125 0.00033
Se16 0.00015 -0.00010 -0.00009
Se17 -0.00092 -0.00035 -0.00049
Se18 -0.00042 0.00013 0.00097
Se19 -0.00077 -0.00005 0.00062
Se20 -0.00006 -0.00045 0.00005
Se21 0.00004 0.00000 0.00012
Se22 0.00011 0.00017 -0.00022
Se23 -0.00042 -0.00042 -0.00026
Se24 -0.00002 0.00041 -0.00002
Se25 -0.00026 -0.00026 0.00027
Se26 -0.00038 -0.00046 -0.00010
Se27 0.00012 -0.00004 0.00006
Se28 0.00023 0.00117 0.00032
Se29 0.00004 0.00003 -0.00038
Se30 0.00045 -0.00027 0.00029
Se31 -0.00011 -0.00022 -0.00006
Se32 0.00013 -0.00030 0.00020
Se33 -0.00015 -0.00065 -0.00017
Se34 -0.00050 -0.00013 0.00019
Se35 -0.00011 0.00057 0.00022
Se36 -0.00005 0.00083 -0.00023
Y1 0.00126 0.00056 -0.00016
Y2 0.00012 0.00026 -0.00026
Y3 -0.00036 0.00031 -0.00025
Y4 -0.00096 0.00066 -0.00006
La1 -0.00022 -0.00099 0.00028
La2 0.00021 0.00050 0.00032
La3 -0.00920 0.00111 -0.00277
La4 0.00042 -0.00029 -0.00042

Cl4 moved by 0.00723 0.01314 0.00000; energy -294489.570433
Li1 0.01781 0.00761 0.00368
Li2 0.00579 0.00105 -0.00292
Li3 0.00142 -0.00069 -0.00026
Li4 0.00005 0.00172 -0.00032
Cl1 0.00735 0.00798 0.00917
Cl2 -0.00138 -0.00363 0.00130
Cl3 -0.00009 -0.00337 -0.00049
Cl4 -0.03462 -0.05086 0.01486
Ge1 -0.00038 -0.00034 -0.00067
Ge2 0.00109 -0.00224 0.00060
Ge3 0.00065 0.00071 0.00044
Ge4 -0.00028 0.00108 -0.00013
Ge5 -0.00021 -0.00020 0.00061
Ge6 0.00014 0.00048 -0.00012
Ge7 0.00076 0.00038 0.00002
Ge8 0.00047 0.00084 0.00009
Ge9 -0.00035 -0.00042 -0.00024
Ge10 0.00030 -0.00015 -0.00051
Ge11 -0.00099 -0.00110 -0.00045
Ge12 -0.00050 0.00000 0.00022
Se1 0.00167 0.00015 0.00126
Se2 -0.00105 -0.00012 -0.00070
Se3 0.00034 0.00005 -0.00034
Se4 -0.00034 0.00053 0.00012
Se5 -0.00050 -0.00008 0.00026
Se6 0.00114 -0.00265 -0.00170
Se7 0.00443 0.00770 -0.00055
Se8 0.00107 0.00176 -0.00072
Se9 -0.00127 0.00413 -0.00191
Se10 0.00005 -0.00012 -0.00011
Se11 -0.00231 0.00257 -0.00027
Se12 -0.00156 -0.00016 0.00030
Se13 0.00101 0.00040 0.00045
Se14 0.00042 -0.00020 -0.00053
Se15 0.00001 -0.00009 -0.00049
Se16 0.00016 -0.00005 -0.00015
Se17 -0.00037 -0.00073 -0.00033
Se18 0.00033 -0.00081 0.00037
Se19 -0.00035 -0.00001 0.00016
Se20 -0.00019 -0.00054 -0.00008
Se21 -0.00015 0.00041 0.00040
Se22 0.00012 0.00038 -0.00035
Se23 -0.00047 -0.00037 -0.00064
Se24 0.00026 0.00038 0.00005
Se25 -0.00021 -0.00031 0.00020
Se26 -0.00042 -0.00051 0.00003
Se27 0.00003 -0.00005 -0.00002
Se28 -0.00058 0.00307 0.00129
Se29 -0.00014 0.00007 -0.00053
Se30 0.00025 -0.00019 0.00009
Se31 -0.00008 -0.00013 -0.00010
Se32 0.00015 -0.00001 0.00014
Se33 0.00048 -0.00005 0.00023
Se34 0.00005 -0.00004 0.00051
Se35 -0.00003 0.00055 0.00007
Se36 0.00008 0.00045 -0.00012
Y1 -0.00035 -0.00006 0.00048
Y2 0.00041 0.00038 0.00008
Y3 -0.00172 0.00025 -0.00125
Y4 -0.00100 0.00034 0.00007
La1 0.00070 -0.00122 0.00092
La2 0.00003 0.00001 0.00056
La3 0.00153 0.02665 -0.02193
La4 0.00133 -0.00058 -0.00013

Cl4 moved by -0.00723 -0.01314 0.00000; energy -294489.570407
Li1 -0.01622 -0.00793 -0.00267
Li2 -0.00089 0.00058 0.00249
Li3 0.00072 -0.00081 0.00049
Li4 0.00030 -0.00121 0.00276
Cl1 -0.00806 -0.00799 -0.00943
Cl2 0.00082 0.00406 -0.00316
Cl3 0.00093 0.00301 0.00017
Cl4 0.03387 0.05310 -0.01598
Ge1 0.00165 0.00146 -0.00058
Ge2 -0.00097 0.00166 0.00055
Ge3 0.00122 0.00131 -0.00148
Ge4 0.00026 0.00064 0.00116
Ge5 -0.00007 -0.00045 0.00040
Ge6 -0.00007 0.00072 0.00069
Ge7 0.00042 0.00008 0.00032
Ge8 0.00034 0.00076 -0.00055
Ge9 -0.00006 -0.00028 -0.00021
Ge10 0.00042 0.00005 -0.00086
Ge11 0.00165 0.00222 -0.00040
Ge12 -0.00029 0.00036 -0.00042
Se1 -0.00118 0.00077 -0.00143
Se2 0.00075 -0.00029 0.00039
Se3 0.00032 0.00005 0.00001
Se4 -0.00031 0.00048 -0.00001
Se5 0.00004 -0.00082 -0.00079
Se6 -0.00296 -0.00200 0.00207
Se7 -0.00573 -0.00748 -0.00022
Se8 -0.00274 0.00031 0.00124
Se9 0.00052 -0.00419 0.00304
Se10 0.00006 -0.00026 0.00034
Se11 0.00092 -0.00483 0.00066
Se12 -0.00061 -0.00078 -0.00064
Se13 -0.00055 -0.00021 0.00030
Se14 0.00009 -0.00097 -0.00051
Se15 -0.00039 -0.00053 -0.00018
Se16 0.00017 0.00000 0.00004
Se17 -0.00059 -0.00041 -0.00051
Se18 -0.00017 -0.00042 0.00062
Se19 -0.00054 -0.00011 0.00050
Se20 -0.00010 -0.00039 0.00018
Se21 -0.00053 -0.00036 -0.00055
Se22 -0.00014 -0.00040 0.00040
Se23 -0.00061 -0.00059 0.00009
Se24 0.00014 0.00029 0.00025
Se25 -0.00035 -0.00025 0.00042
Se26 -0.00048 -0.00042 -0.00025
Se27 0.00019 -0.00022 -0.00004
Se28 0.00029 -0.00243 -0.00120
Se29 0.00019 0.00012 -0.00023
Se30 0.00059 -0.00034 0.00037
Se31 -0.00012 -0.00026 0.00006
Se32 0.00009 -0.00039 0.00021
Se33 0.00021 -0.00010 0.00017
Se34 -0.00036 0.00026 0.00018
Se35 -0.00015 0.00043 0.00034
Se36 0.00001 0.00049 -0.00003
Y1 0.00224 0.00023 -0.00021
Y2 -0.00002 0.00054 -0.00057
Y3 0.00046 -0.00013 0.00059
Y4 -0.00069 0.00050 -0.00037
La1 -0.00066 0.00004 -0.00031
La2 0.00093 0.00026 -0.00015
La3 -0.00291 -0.02756 0.02284
La4 -0.00122 0.00101 -0.00039

Cl4 moved by 0.00002 0.00002 0.01500; energy -294489.570459
Li1 0.00914 0.00155 0.00710
Li2 0.00291 0.00083 0.00532
Li3 0.00097 -0.00081 0.00061
Li4 -0.00081 -0.00041 0.00130
Cl1 0.00284 0.00402 -0.00009
Cl2 0.00538 -0.00031 -0.00072
Cl3 0.00085 0.00055 0.00521
Cl4 -0.01794 0.02906 -0.05729
Ge1 0.00214 0.00188 -0.00043
Ge2 0.00039 -0.00054 0.00126
Ge3 0.00075 0.00100 -0.00158
Ge4 -0.00014 0.00076 0.00270
Ge5 -0.00007 -0.00043 -0.00009
Ge6 0.00005 -0.00005 0.00052
Ge7 0.00044 -0.00037 0.00005
Ge8 0.00053 0.00081 -0.00094
Ge9 -0.00007 0.00013 -0.00191
Ge10 0.00021 0.00008 -0.00147
Ge11 0.00085 0.00158 0.00019
Ge12 -0.00050 0.00064 -0.00035
Se1 0.00125 -0.00021 0.00114
Se2 -0.00043 -0.00026 -0.00100
Se3 0.00034 0.00002 0.00030
Se4 -0.00032 0.00062 0.00039
Se5 -0.00021 -0.00036 -0.00060
Se6 -0.00429 -0.00199 0.00194
Se7 -0.00138 0.00013 -0.00203
Se8 -0.00272 0.00039 0.00110
Se9 0.00063 -0.00414 0.00337
Se10 0.00002 -0.00025 0.00057
Se11 -0.00065 -0.00172 0.00003
Se12 -0.00108 -0.00021 -0.00023
Se13 0.00022 -0.00011 0.00009
Se14 0.00010 -0.00047 -0.00063
Se15 -0.00034 -0.00066 -0.00019
Se16 0.00016 0.00001 0.00029
Se17 -0.00051 -0.00043 -0.00076
Se18 0.00001 -0.00051 0.00062
Se19 -0.00028 -0.00004 0.00069
Se20 -0.00014 -0.00040 0.00052
Se21 -0.00051 -0.00006 -0.00077
Se22 0.00002 -0.00026 -0.00008
Se23 -0.00074 -0.00066 0.00024
Se24 0.00022 0.00025 0.00075
Se25 -0.00034 -0.00028 0.00061
Se26 -0.00045 -0.00038 -0.00018
Se27 0.00018 -0.00003 0.00001
Se28 0.00044 -0.00081 -0.00141
Se29 0.00015 0.00017 0.00001
Se30 0.00055 -0.00038 0.00030
Se31 -0.00009 -0.00020 0.00027
Se32 0.00015 -0.00034 0.00026
Se33 0.00069 0.00053 0.00068
Se34 -0.00013 0.00021 -0.00022
Se35 -0.00015 0.00040 0.00055
Se36 0.00010 0.00001 0.00023
Y1 0.00127 0.00038 0.00139
Y2 0.00018 0.00060 -0.00118
Y3 -0.00062 -0.00041 0.00027
Y4 -0.00070 0.00029 -0.00106
La1 -0.00031 0.00011 -0.00090
La2 0.00077 0.00013 -0.00068
La3 0.00151 -0.02926 0.03586
La4 -0.00046 0.00061 0.00002

Cl4 moved by -0.00002 -0.00002 -0.01500; energy -294489.570459
Li1 -0.00879 -0.00211 -0.00650
Li2 0.00192 0.00093 -0.00559
Li3 0.00116 -0.00069 -0.00038
Li4 0.00115 0.00089 0.00116
Cl1 -0.00374 -0.00419 -0.00042
Cl2 -0.00583 0.00072 -0.00111
Cl3 0.00002 -0.00093 -0.00533
Cl4 0.01847 -0.02588 0.05634
Ge1 -0.00086 -0.00075 -0.00081
Ge2 -0.00023 -0.00005 -0.00012
Ge3 0.00112 0.00101 0.00053
Ge4 0.00013 0.00094 -0.00169
Ge5 -0.00021 -0.00022 0.00110
Ge6 0.00002 0.00125 0.00005
Ge7 0.00074 0.00084 0.00028
Ge8 0.00028 0.00081 0.00048
Ge9 -0.00034 -0.00084 0.00149
Ge10 0.00051 -0.00018 0.00011
Ge11 -0.00020 -0.00044 -0.00105
Ge12 -0.00030 -0.00029 0.00015
Se1 -0.00077 0.00113 -0.00129
Se2 0.00014 -0.00014 0.00067
Se3 0.00033 0.00008 -0.00063
Se4 -0.00033 0.00040 -0.00029
Se5 -0.00026 -0.00054 0.00009
Se6 0.00242 -0.00267 -0.00156
Se7 0.00027 0.00040 0.00121
Se8 0.00105 0.00168 -0.00058
Se9 -0.00138 0.00409 -0.00223
Se10 0.00009 -0.00013 -0.00034
Se11 -0.00069 -0.00059 0.00036
Se12 -0.00108 -0.00073 -0.00012
Se13 0.00025 0.00030 0.00066
Se14 0.00041 -0.00069 -0.00041
Se15 -0.00005 0.00004 -0.00048
Se16 0.00017 -0.00006 -0.00040
Se17 -0.00046 -0.00070 -0.00008
Se18 0.00015 -0.00072 0.00038
Se19 -0.00061 -0.00008 -0.00004
Se20 -0.00015 -0.00054 -0.00043
Se21 -0.00016 0.00010 0.00062
Se22 -0.00004 0.00024 0.00014
Se23 -0.00035 -0.00030 -0.00080
Se24 0.00018 0.00043 -0.00046
Se25 -0.00022 -0.00028 0.00000
Se26 -0.00045 -0.00055 -0.00004
Se27 0.00005 -0.00024 -0.00007
Se28 -0.00073 0.00145 0.00150
Se29 -0.00010 0.00003 -0.00076
Se30 0.00029 -0.00015 0.00017
Se31 -0.00011 -0.00019 -0.00031
Se32 0.00009 -0.00007 0.00009
Se33 -0.00001 -0.00069 -0.00029
Se34 -0.00018 0.00000 0.00093
Se35 -0.00003 0.00059 -0.00014
Se36 -0.00001 0.00095 -0.00039
Y1 0.00060 -0.00019 -0.00110
Y2 0.00021 0.00032 0.00069
Y3 -0.00066 0.00055 -0.00096
Y4 -0.00098 0.00055 0.00077
La1 0.00035 -0.00130 0.00152
La2 0.00018 0.00014 0.00110
La3 -0.00302 0.02746 -0.03486
La4 0.00057 -0.00019 -0.00056

Ge1 moved by 0.01500 -0.00002 0.00000; energy -294489.569225
Li1 0.00030 0.00026 -0.00005
Li2 0.00222 0.00074 -0.00055
Li3 0.00154 -0.00333 -0.00128
Li4 0.00008 0.00110 0.00128
Cl1 0.00045 0.00058 -0.00040
Cl2 -0.00052 -0.00113 0.00036
Cl3 0.00262 -0.00038 -0.00031
Cl4 0.00046 -0.00039 0.00172
Ge1 -0.22363 -0.01779 -0.00602
Ge2 -0.00615 -0.00826 0.00468
Ge3 0.00414 -0.00098 -0.00081
Ge4 0.00090 0.00175 0.00074
Ge5 0.00036 -0.00030 0.00174
Ge6 0.00617 0.00070 0.00003
Ge7 -0.00138 -0.00157 0.00073
Ge8 -0.00251 -0.00445 -0.00273
Ge9 0.00057 -0.00039 -0.00023
Ge10 0.00137 0.00042 -0.00035
Ge11 0.00089 0.00013 -0.00129
Ge12 0.00018 0.00006 -0.00005
Se1 0.00014 0.00012 -0.00074
Se2 0.01915 0.02358 0.01678
Se3 0.00036 -0.00001 -0.00058
Se4 -0.00137 0.00061 0.00001
Se5 0.00082 0.00174 -0.00243
Se6 -0.00218 -0.00173 -0.00052
Se7 0.00008 0.00118 -0.00189
Se8 0.03739 -0.04451 -0.00269
Se9 0.14391 0.03794 0.00013
Se10 0.00213 0.00129 -0.00277
Se11 -0.00078 -0.00102 0.00062
Se12 -0.00439 0.00002 0.00010
Se13 -0.00013 -0.00021 0.00034
Se14 -0.00009 -0.00037 -0.00042
Se15 -0.00091 0.00094 -0.00034
Se16 -0.00019 0.00017 0.00037
Se17 -0.00092 -0.00026 0.00018
Se18 -0.00118 0.00208 0.00079
Se19 -0.00129 -0.00025 0.00059
Se20 0.00063 0.00084 0.00029
Se21 -0.00148 0.00021 -0.00002
Se22 -0.00006 -0.00002 0.00013
Se23 0.01456 0.01647 -0.01268
Se24 0.00022 -0.00010 0.00065
Se25 -0.00024 -0.00016 0.00143
Se26 -0.00041 -0.00046 -0.00025
Se27 0.00062 0.00006 -0.00019
Se28 0.00203 0.00306 0.00336
Se29 -0.00116 -0.00008 -0.00169
Se30 0.00028 -0.00036 0.00009
Se31 -0.00092 -0.00069 -0.00004
Se32 -0.00012 -0.00037 0.00014
Se33 0.00024 -0.00016 0.00020
Se34 -0.00040 0.00023 -0.00007
Se35 0.00074 0.00078 -0.00137
Se36 0.00022 0.00075 -0.00019
Y1 0.00824 -0.00182 0.00364
Y2 -0.00030 -0.00056 0.00072
Y3 0.00025 0.00056 -0.00005
Y4 -0.00016 0.00102 -0.00002
La1 0.00596 -0.01596 0.01515
La2 0.00743 -0.00134 -0.00420
La3 -0.01438 0.01153 -0.00873
La4 -0.00037 -0.00150 -0.00101

Ge1 moved by -0.01500 0.00002 0.00000; energy -294489.569252
Li1 0.00010 -0.00080 0.00081
Li2 0.00270 0.00074 -0.00001
Li3 0.00060 0.00180 0.00149
Li4 0.00027 -0.00061 0.00116
Cl1 -0.00135 -0.00075 -0.00005
Cl2 0.00001 0.00153 -0.00215
Cl3 -0.00176 -0.00002 0.00004
Cl4 0.00005 0.00216 -0.00128
Ge1 0.21558 0.01408 0.00506
Ge2 0.00619 0.00763 -0.00351
Ge3 -0.00223 0.00295 -0.00026
Ge4 -0.00088 -0.00004 0.00030
Ge5 -0.00063 -0.00033 -0.00073
Ge6 -0.00620 0.00052 0.00054
Ge7 0.00254 0.00199 -0.00040
Ge8 0.00323 0.00596 0.00222
Ge9 -0.00096 -0.00031 -0.00020
Ge10 -0.00063 -0.00053 -0.00102
Ge11 -0.00023 0.00101 0.00043
Ge12 -0.00098 0.00029 -0.00015
Se1 0.00035 0.00079 0.00059
Se2 -0.01907 -0.02407 -0.01729
Se3 0.00031 0.00011 0.00025
Se4 0.00070 0.00039 0.00010
Se5 -0.00127 -0.00260 0.00190
Se6 0.00035 -0.00291 0.00087
Se7 -0.00120 -0.00067 0.00110
Se8 -0.03960 0.04839 0.00318
Se9 -0.13527 -0.03493 0.00087
Se10 -0.00201 -0.00165 0.00295
Se11 -0.00058 -0.00126 -0.00023
Se12 0.00222 -0.00095 -0.00044
Se13 0.00061 0.00039 0.00041
Se14 0.00058 -0.00082 -0.00062
Se15 0.00050 -0.00156 -0.00033
Se16 0.00053 -0.00021 -0.00048
Se17 -0.00006 -0.00085 -0.00103
Se18 0.00133 -0.00325 0.00021
Se19 0.00039 0.00012 0.00007
Se20 -0.00091 -0.00174 -0.00017
Se21 0.00082 -0.00018 -0.00012
Se22 0.00004 0.00000 -0.00008
Se23 -0.01533 -0.01723 0.01208
Se24 0.00017 0.00078 -0.00035
Se25 -0.00032 -0.00040 -0.00081
Se26 -0.00050 -0.00047 0.00004
Se27 -0.00038 -0.00033 0.00013
Se28 -0.00230 -0.00241 -0.00319
Se29 0.00121 0.00027 0.00093
Se30 0.00056 -0.00017 0.00037
Se31 0.00073 0.00028 0.00001
Se32 0.00036 -0.00004 0.00021
Se33 0.00045 0.00000 0.00020
Se34 0.00008 -0.00002 0.00077
Se35 -0.00094 0.00024 0.00177
Se36 -0.00012 0.00019 0.00003
Y1 -0.00635 0.00208 -0.00335
Y2 0.00069 0.00147 -0.00120
Y3 -0.00151 -0.00042 -0.00064
Y4 -0.00152 -0.00017 -0.00028
La1 -0.00585 0.01465 -0.01442
La2 -0.00645 0.00168 0.00461
La3 0.01266 -0.01171 0.00862
La4 0.00048 0.00190 0.00047

Ge1 moved by 0.00723 0.01314 0.00000; energy -294489.569220
Li1 0.00045 0.00043 -0.00001
Li2 0.00252 0.00122 -0.00095
Li3 0.00044 -0.00207 -0.00094
Li4 0.00075 0.00135 0.00113
Cl1 -0.00021 -0.00019 0.00002
Cl2 -0.00145 -0.00080 -0.00024
Cl3 0.00067 -0.00181 0.00003
Cl4 0.00053 -0.00072 0.00208
Ge1 -0.12058 -0.18809 0.00548
Ge2 -0.00975 -0.01843 0.01031
Ge3 0.00124 0.00430 -0.00040
Ge4 -0.00043 0.00209 -0.00115
Ge5 0.00016 -0.00059 0.00254
Ge6 0.00337 0.00191 0.00040
Ge7 -0.00101 -0.00592 0.00035
Ge8 -0.00591 -0.01722 -0.00870
Ge9 -0.00020 0.00088 -0.00033
Ge10 0.00028 0.00081 0.00111
Ge11 0.00108 0.00047 -0.00244
Ge12 0.00012 0.00018 -0.00003
Se1 0.00027 -0.00004 -0.00013
Se2 0.02947 0.05875 0.03501
Se3 0.00041 0.00007 -0.00047
Se4 -0.00120 0.00093 -0.00085
Se5 0.00094 0.00424 -0.00429
Se6 -0.00032 -0.00347 0.00095
Se7 -0.00024 0.00384 0.00100
Se8 -0.01597 0.06099 -0.00140
Se9 0.09717 0.04260 -0.00435
Se10 0.00352 0.00167 -0.00157
Se11 -0.00053 -0.00120 0.00082
Se12 -0.00244 0.00039 -0.00047
Se13 -0.00091 0.00041 0.00205
Se14 0.00208 -0.00094 -0.00079
Se15 0.00183 -0.00183 -0.00034
Se16 0.00011 -0.00087 -0.00091
Se17 -0.00026 -0.00134 0.00070
Se18 -0.00012 0.00049 0.00055
Se19 -0.00010 -0.00077 -0.00042
Se20 0.00079 0.00377 0.00308
Se21 -0.00099 0.00010 0.00057
Se22 -0.00046 -0.00006 -0.00002
Se23 0.02126 0.05302 -0.03082
Se24 0.00020 -0.00022 0.00022
Se25 -0.00122 0.00211 -0.00055
Se26 -0.00083 0.00007 -0.00007
Se27 0.00112 0.00029 -0.00010
Se28 0.00283 0.00483 0.00221
Se29 -0.00046 -0.00005 -0.00134
Se30 0.00047 -0.00031 0.00016
Se31 -0.00107 0.00036 -0.00143
Se32 0.00021 -0.00027 0.00020
Se33 0.00030 -0.00027 0.00025
Se34 -0.00017 -0.00059 0.00111
Se35 0.00066 0.00015 -0.00187
Se36 0.00033 -0.00001 -0.00010
Y1 -0.00123 -0.00509 -0.00685
Y2 -0.00101 0.00079 0.00063
Y3 -0.00007 -0.00009 -0.00110
Y4 -0.00017 0.00035 0.00055
La1 -0.00361 -0.01117 0.01132
La2 -0.00270 -0.00306 0.00807
La3 0.00123 0.01361 -0.01613
La4 -0.00116 0.00002 -0.00135

Ge1 moved by -0.00723 -0.01314 0.00000; energy -294489.569202
Li1 -0.00005 -0.00097 0.00077
Li2 0.00240 0.00027 0.00039
Li3 0.00170 0.00055 0.00116
Li4 -0.00041 -0.00086 0.00130
Cl1 -0.00071 0.00000 -0.00047
Cl2 0.00094 0.00121 -0.00156
Cl3 0.00018 0.00141 -0.00031
Cl4 -0.00002 0.00250 -0.00167
Ge1 0.11926 0.18946 -0.00595
Ge2 0.00991 0.01789 -0.00916
Ge3 0.00066 -0.00232 -0.00066
Ge4 0.00044 -0.00037 0.00219
Ge5 -0.00043 -0.00005 -0.00154
Ge6 -0.00333 -0.00071 0.00016
Ge7 0.00217 0.00637 -0.00002
Ge8 0.00669 0.01887 0.00827
Ge9 -0.00019 -0.00159 -0.00010
Ge10 0.00045 -0.00090 -0.00248
Ge11 -0.00043 0.00066 0.00159
Ge12 -0.00092 0.00018 -0.00016
Se1 0.00023 0.00095 -0.00003
Se2 -0.03042 -0.06046 -0.03770
Se3 0.00025 0.00003 0.00014
Se4 0.00053 0.00008 0.00096
Se5 -0.00140 -0.00513 0.00378
Se6 -0.00152 -0.00118 -0.00060
Se7 -0.00089 -0.00336 -0.00179
Se8 0.01307 -0.05770 0.00188
Se9 -0.09318 -0.04197 0.00536
Se10 -0.00343 -0.00204 0.00177
Se11 -0.00083 -0.00107 -0.00043
Se12 0.00026 -0.00132 0.00013
Se13 0.00140 -0.00023 -0.00130
Se14 -0.00157 -0.00021 -0.00026
Se15 -0.00221 0.00119 -0.00033
Se16 0.00022 0.00082 0.00080
Se17 -0.00072 0.00022 -0.00154
Se18 0.00029 -0.00171 0.00045
Se19 -0.00080 0.00064 0.00108
Se20 -0.00106 -0.00470 -0.00298
Se21 0.00032 -0.00005 -0.00072
Se22 0.00044 0.00005 0.00007
Se23 -0.02261 -0.05505 0.03221
Se24 0.00021 0.00090 0.00008
Se25 0.00067 -0.00267 0.00117
Se26 -0.00008 -0.00101 -0.00014
Se27 -0.00089 -0.00056 0.00004
Se28 -0.00312 -0.00419 -0.00207
Se29 0.00051 0.00025 0.00059
Se30 0.00037 -0.00022 0.00030
Se31 0.00089 -0.00075 0.00139
Se32 0.00003 -0.00014 0.00015
Se33 0.00039 0.00012 0.00014
Se34 -0.00014 0.00080 -0.00041
Se35 -0.00085 0.00085 0.00227
Se36 -0.00024 0.00096 -0.00006
Y1 0.00311 0.00529 0.00712
Y2 0.00140 0.00011 -0.00111
Y3 -0.00120 0.00023 0.00042
Y4 -0.00152 0.00049 -0.00084
La1 0.00357 0.00998 -0.01074
La2 0.00369 0.00334 -0.00766
La3 -0.00278 -0.01356 0.01583
La4 0.00127 0.00038 0.00082

Ge1 moved by 0.00002 0.00002 0.01500; energy -294489.569699
Li1 0.00025 0.00038 0.00062
Li2 0.00332 0.00077 -0.00069
Li3 0.00018 -0.00009 -0.00046
Li4 0.00001 0.00056 0.00013
Cl1 -0.00212 -0.00132 0.00043
Cl2 -0.00019 -0.00024 -0.00047
Cl3 0.00036 -0.00007 0.00054
Cl4 0.00007 0.00094 0.00040
Ge1 -0.00376 0.01280 -0.15754
Ge2 -0.00346 -0.00815 0.02195
Ge3 0.00114 0.00038 0.00019
Ge4 -0.00155 0.00129 -0.00091
Ge5 -0.00088 0.00110 -0.00078
Ge6 0.00039 0.00104 0.00085
Ge7 0.00048 0.00005 0.00407
Ge8 0.00334 0.00759 0.02065
Ge9 -0.00014 -0.00047 0.00150
Ge10 0.00215 -0.00102 -0.00252
Ge11 0.00157 0.00003 -0.00149
Ge12 -0.00039 0.00037 0.00154
Se1 0.00055 0.00016 -0.00180
Se2 0.01958 0.04013 0.04794
Se3 0.00044 -0.00029 -0.00138
Se4 -0.00001 0.00003 0.00252
Se5 -0.00014 0.00053 -0.00420
Se6 -0.00023 -0.00361 0.00275
Se7 -0.00247 0.00358 -0.00253
Se8 -0.00278 0.00023 0.01231
Se9 -0.00228 -0.00494 0.01409
Se10 -0.00310 -0.00005 -0.00216
Se11 -0.00084 -0.00121 0.00032
Se12 -0.00228 -0.00028 0.00065
Se13 -0.00100 -0.00012 0.00140
Se14 0.00063 -0.00086 -0.00208
Se15 -0.00013 -0.00035 0.00000
Se16 0.00015 0.00030 0.00005
Se17 -0.00015 -0.00126 0.00102
Se18 -0.00012 0.00024 -0.00108
Se19 -0.00120 0.00037 0.00304
Se20 -0.00025 -0.00105 -0.00374
Se21 -0.00087 -0.00016 0.00146
Se22 -0.00057 -0.00002 -0.00144
Se23 -0.01743 -0.03949 0.05160
Se24 -0.00005 0.00084 -0.00156
Se25 0.00231 -0.00309 -0.00205
Se26 -0.00044 -0.00040 -0.00107
Se27 0.00013 -0.00019 -0.00110
Se28 0.00350 0.00244 -0.00107
Se29 -0.00031 0.00006 -0.00071
Se30 0.00036 -0.00032 -0.00049
Se31 0.00131 -0.00051 0.00087
Se32 0.00021 -0.00017 -0.00070
Se33 0.00032 -0.00004 -0.00042
Se34 -0.00016 0.00000 0.00034
Se35 -0.00083 0.00183 0.00158
Se36 0.00011 0.00040 -0.00074
Y1 0.00453 -0.00417 -0.00141
Y2 0.00070 -0.00063 0.00227
Y3 0.00037 0.00005 0.00215
Y4 -0.00199 0.00023 0.00211
La1 0.01027 -0.00296 -0.00223
La2 -0.00269 0.00388 -0.00240
La3 -0.00327 -0.00654 -0.00213
La4 -0.00065 0.00150 0.00205

Ge1 moved by -0.00002 -0.00002 -0.01500; energy -294489.569719
Li1 0.00015 -0.00093 0.00014
Li2 0.00160 0.00071 0.00014
Li3 0.00196 -0.00142 0.00068
Li4 0.00033 -0.00008 0.00231
Cl1 0.00124 0.00116 -0.00088
Cl2 -0.00031 0.00065 -0.00133
Cl3 0.00050 -0.00031 -0.00082
Cl4 0.00044 0.00085 0.00001
Ge1 0.00790 -0.00560 0.15603
Ge2 0.00355 0.00749 -0.02106
Ge3 0.00074 0.00160 -0.00125
Ge4 0.00156 0.00042 0.00194
Ge5 0.00060 -0.00174 0.00179
Ge6 -0.00031 0.00016 -0.00029
Ge7 0.00068 0.00035 -0.00373
Ge8 -0.00257 -0.00608 -0.02086
Ge9 -0.00026 -0.00024 -0.00193
Ge10 -0.00142 0.00092 0.00116
Ge11 -0.00093 0.00110 0.00065
Ge12 -0.00040 -0.00001 -0.00174
Se1 -0.00005 0.00075 0.00165
Se2 -0.02122 -0.04306 -0.05110
Se3 0.00022 0.00039 0.00104
Se4 -0.00066 0.00098 -0.00241
Se5 -0.00032 -0.00140 0.00365
Se6 -0.00159 -0.00105 -0.00238
Se7 0.00134 -0.00309 0.00174
Se8 0.00146 0.00118 -0.01176
Se9 0.00056 0.00461 -0.01292
Se10 0.00321 -0.00031 0.00236
Se11 -0.00052 -0.00107 0.00007
Se12 0.00011 -0.00066 -0.00099
Se13 0.00149 0.00030 -0.00065
Se14 -0.00010 -0.00030 0.00104
Se15 -0.00027 -0.00027 -0.00066
Se16 0.00018 -0.00035 -0.00016
Se17 -0.00083 0.00014 -0.00186
Se18 0.00028 -0.00143 0.00208
Se19 0.00032 -0.00050 -0.00239
Se20 -0.00003 0.00016 0.00388
Se21 0.00019 0.00021 -0.00162
Se22 0.00055 0.00001 0.00150
Se23 0.01544 0.03598 -0.04909
Se24 0.00046 -0.00017 0.00187
Se25 -0.00286 0.00254 0.00264
Se26 -0.00047 -0.00053 0.00085
Se27 0.00011 -0.00007 0.00104
Se28 -0.00378 -0.00180 0.00120
Se29 0.00036 0.00014 -0.00005
Se30 0.00047 -0.00021 0.00096
Se31 -0.00149 0.00012 -0.00091
Se32 0.00002 -0.00023 0.00105
Se33 0.00037 -0.00011 0.00082
Se34 -0.00015 0.00021 0.00036
Se35 0.00063 -0.00083 -0.00118
Se36 -0.00002 0.00055 0.00059
Y1 -0.00268 0.00438 0.00174
Y2 -0.00032 0.00154 -0.00274
Y3 -0.00165 0.00009 -0.00284
Y4 0.00030 0.00061 -0.00239
La1 -0.01019 0.00173 0.00280
La2 0.00364 -0.00359 0.00276
La3 0.00169 0.00649 0.00206
La4 0.00076 -0.00110 -0.00259

Ge2 moved by 0.01500 -0.00002 0.00000; energy -294489.569244
Li1 -0.00002 0.00063 0.00032
Li2 0.00231 0.00074 -0.00002
Li3 0.00162 -0.00339 0.00153
Li4 0.00028 0.00092 0.00161
Cl1 0.00017 0.00011 0.00020
Cl2 -0.00067 -0.00142 -0.00211
Cl3 0.00049 -0.00165 -0.00160
Cl4 0.00263 0.00076 0.00051
Ge1 -0.00559 -0.00727 -0.00411
Ge2 -0.22047 -0.01820 0.00407
Ge3 0.00182 0.00184 -0.00065
Ge4 0.00324 -0.00119 0.00067
Ge5 0.00045 -0.00050 0.00045
Ge6 0.00059 0.00010 0.00096
Ge7 -0.00195 -0.00438 0.00237
Ge8 -0.00163 -0.00078 -0.00087
Ge9 0.00077 0.00019 -0.00061
Ge10 0.00114 -0.00013 -0.00069
Ge11 0.00669 0.00098 -0.00053
Ge12 0.00020 0.00006 -0.00139
Se1 -0.00073 0.00046 -0.00037
Se2 0.01797 0.02285 -0.01778
Se3 0.00028 0.00007 0.00032
Se4 -0.00037 0.00050 -0.00007
Se5 0.01389 0.01557 0.01162
Se6 -0.00209 -0.00165 0.00087
Se7 0.03552 -0.04377 0.00486
Se8 0.00006 0.00213 0.00177
Se9 0.00176 0.00263 -0.00289
Se10 0.00053 -0.00003 0.00021
Se11 -0.00396 -0.00070 -0.00003
Se12 -0.00121 -0.00036 -0.00056
Se13 -0.00008 0.00003 0.00080
Se14 0.00002 -0.00080 -0.00027
Se15 -0.00045 -0.00017 0.00010
Se16 0.00005 -0.00010 -0.00008
Se17 -0.00182 0.00203 -0.00067
Se18 -0.00029 -0.00038 -0.00018
Se19 -0.00050 -0.00045 0.00103
Se20 0.00060 0.00064 0.00008
Se21 -0.00150 0.00015 0.00001
Se22 -0.00061 0.00025 -0.00009
Se23 0.00059 0.00156 0.00194
Se24 0.00025 -0.00012 -0.00036
Se25 -0.00021 -0.00026 0.00031
Se26 -0.00051 -0.00042 -0.00150
Se27 0.00200 0.00130 0.00275
Se28 0.14380 0.03745 0.00124
Se29 -0.00012 0.00000 -0.00024
Se30 -0.00074 -0.00039 0.00155
Se31 -0.00036 -0.00037 -0.00006
Se32 -0.00094 -0.00054 0.00036
Se33 0.00003 0.00009 -0.00021
Se34 -0.00070 0.00131 0.00030
Se35 0.00005 0.00083 0.00029
Se36 0.00098 0.00056 0.00144
Y1 0.00830 -0.00205 -0.00352
Y2 -0.00029 -0.00057 -0.00117
Y3 0.00600 -0.00193 0.00386
Y4 -0.00013 0.00103 -0.00025
La1 -0.00040 -0.00230 0.00105
La2 0.00144 0.00066 -0.00015
La3 -0.01406 0.01235 0.00845
La4 0.00591 -0.01451 -0.01488

Ge2 moved by -0.01500 0.00002 0.00000; energy -294489.569289
Li1 0.00042 -0.00117 0.00044
Li2 0.00261 0.00075 -0.00053
Li3 0.00052 0.00185 -0.00129
Li4 0.00007 -0.00043 0.00083
Cl1 -0.00107 -0.00028 -0.00068
Cl2 0.00016 0.00183 0.00032
Cl3 0.00037 0.00125 0.00131
Cl4 -0.00211 0.00101 -0.00010
Ge1 0.00674 0.00834 0.00283
Ge2 0.21125 0.01277 -0.00319
Ge3 0.00008 0.00017 -0.00042
Ge4 -0.00320 0.00286 0.00037
Ge5 -0.00072 -0.00014 0.00055
Ge6 -0.00051 0.00110 -0.00039
Ge7 0.00304 0.00474 -0.00197
Ge8 0.00242 0.00235 0.00042
Ge9 -0.00116 -0.00090 0.00018
Ge10 -0.00042 0.00003 -0.00068
Ge11 -0.00615 0.00015 -0.00031
Ge12 -0.00098 0.00031 0.00118
Se1 0.00122 0.00045 0.00022
Se2 -0.01787 -0.02329 0.01759
Se3 0.00039 0.00003 -0.00066
Se4 -0.00028 0.00051 0.00017
Se5 -0.01405 -0.01623 -0.01204
Se6 0.00026 -0.00299 -0.00049
Se7 -0.03715 0.04600 -0.00570
Se8 -0.00172 -0.00004 -0.00125
Se9 -0.00249 -0.00264 0.00394
Se10 -0.00041 -0.00035 0.00003
Se11 0.00260 -0.00157 0.00041
Se12 -0.00096 -0.00058 0.00021
Se13 0.00055 0.00016 -0.00007
Se14 0.00050 -0.00038 -0.00078
Se15 0.00006 -0.00045 -0.00077
Se16 0.00029 0.00006 -0.00003
Se17 0.00085 -0.00311 -0.00018
Se18 0.00044 -0.00082 0.00118
Se19 -0.00039 0.00033 -0.00037
Se20 -0.00087 -0.00154 -0.00001
Se21 0.00085 -0.00011 -0.00017
Se22 0.00058 -0.00028 0.00015
Se23 -0.00165 -0.00250 -0.00248
Se24 0.00014 0.00080 0.00066
Se25 -0.00036 -0.00029 0.00030
Se26 -0.00040 -0.00051 0.00128
Se27 -0.00176 -0.00155 -0.00276
Se28 -0.13472 -0.03380 -0.00097
Se29 0.00017 0.00019 -0.00052
Se30 0.00157 -0.00014 -0.00107
Se31 0.00016 -0.00002 0.00002
Se32 0.00120 0.00013 -0.00001
Se33 0.00066 -0.00025 0.00061
Se34 0.00036 -0.00109 0.00041
Se35 -0.00024 0.00016 0.00013
Se36 -0.00090 0.00042 -0.00158
Y1 -0.00641 0.00231 0.00381
Y2 0.00068 0.00148 0.00066
Y3 -0.00725 0.00213 -0.00453
Y4 -0.00155 -0.00019 -0.00005
La1 0.00043 0.00109 -0.00041
La2 -0.00047 -0.00039 0.00057
La3 0.01235 -0.01253 -0.00855
La4 -0.00572 0.01482 0.01424

Ge2 moved by 0.00723 0.01314 0.00000; energy -294489.569220
Li1 0.00074 0.00085 0.00041
Li2 0.00261 0.00120 0.00039
Li3 0.00050 -0.00218 0.00124
Li4 0.00043 0.00105 0.00156
Cl1 -0.00040 -0.00036 -0.00019
Cl2 -0.00137 -0.00084 -0.00143
Cl3 0.00055 -0.00190 -0.00190
Cl4 0.00062 -0.00069 0.00014
Ge1 -0.00931 -0.01751 -0.00911
Ge2 -0.11901 -0.18790 -0.00543
Ge3 0.00056 0.00219 0.00108
Ge4 0.00038 0.00426 0.00058
Ge5 0.00037 -0.00039 0.00040
Ge6 0.00098 0.00040 0.00229
Ge7 -0.00493 -0.01815 0.00836
Ge8 -0.00138 -0.00532 -0.00056
Ge9 -0.00033 0.00065 -0.00206
Ge10 0.00035 0.00110 -0.00061
Ge11 0.00349 0.00226 -0.00056
Ge12 -0.00010 -0.00022 -0.00219
Se1 0.00047 -0.00039 0.00068
Se2 0.02795 0.05654 -0.03620
Se3 0.00040 0.00009 0.00026
Se4 -0.00080 0.00065 0.00027
Se5 0.02056 0.05452 0.03137
Se6 -0.00031 -0.00341 -0.00067
Se7 -0.01535 0.06028 0.00018
Se8 -0.00048 0.00478 -0.00122
Se9 0.00253 0.00424 -0.00175
Se10 0.00107 0.00019 0.00011
Se11 -0.00185 -0.00019 0.00047
Se12 -0.00104 -0.00056 -0.00082
Se13 0.00183 -0.00091 0.00069
Se14 -0.00064 -0.00030 -0.00232
Se15 -0.00022 -0.00102 -0.00108
Se16 0.00013 -0.00025 -0.00001
Se17 -0.00077 0.00054 -0.00055
Se18 0.00024 -0.00134 -0.00065
Se19 -0.00035 -0.00063 0.00038
Se20 0.00077 0.00383 -0.00266
Se21 -0.00094 0.00004 -0.00086
Se22 -0.00073 0.00039 0.00119
Se23 0.00081 0.00416 0.00390
Se24 0.00026 -0.00026 0.00012
Se25 -0.00070 0.00033 0.00044
Se26 -0.00140 0.00194 0.00094
Se27 0.00349 0.00182 0.00151
Se28 0.09700 0.04224 0.00544
Se29 0.00008 0.00006 -0.00029
Se30 0.00000 -0.00040 0.00118
Se31 -0.00007 -0.00022 -0.00001
Se32 -0.00098 0.00025 0.00156
Se33 0.00038 -0.00093 0.00114
Se34 0.00235 -0.00149 0.00040
Se35 0.00018 0.00005 0.00022
Se36 0.00083 -0.00002 0.00201
Y1 -0.00134 -0.00493 0.00713
Y2 -0.00103 0.00081 -0.00108
Y3 -0.00448 -0.00261 -0.00890
Y4 -0.00025 0.00038 -0.00106
La1 -0.00117 -0.00075 0.00137
La2 0.00112 -0.00020 0.00085
La3 0.00126 0.01426 0.01528
La4 -0.00358 -0.01007 -0.01140

Ge2 moved by -0.00723 -0.01314 0.00000; energy -294489.569233
Li1 -0.00034 -0.00139 0.00035
Li2 0.00231 0.00030 -0.00095
Li3 0.00164 0.00066 -0.00101
Li4 -0.00008 -0.00055 0.00087
Cl1 -0.00050 0.00019 -0.00030
Cl2 0.00086 0.00125 -0.00036
Cl3 0.00030 0.00151 0.00162
Cl4 -0.00010 0.00246 0.00027
Ge1 0.01058 0.01867 0.00787
Ge2 0.11643 0.18738 0.00605
Ge3 0.00133 -0.00017 -0.00215
Ge4 -0.00036 -0.00257 0.00046
Ge5 -0.00065 -0.00025 0.00060
Ge6 -0.00091 0.00081 -0.00173
Ge7 0.00608 0.01865 -0.00804
Ge8 0.00218 0.00692 0.00010
Ge9 -0.00006 -0.00134 0.00163
Ge10 0.00038 -0.00121 -0.00075
Ge11 -0.00287 -0.00113 -0.00028
Ge12 -0.00069 0.00058 0.00199
Se1 0.00001 0.00129 -0.00084
Se2 -0.02879 -0.05805 0.03810
Se3 0.00026 0.00000 -0.00060
Se4 0.00014 0.00037 -0.00016
Se5 -0.02125 -0.05654 -0.03387
Se6 -0.00153 -0.00124 0.00105
Se7 0.01299 -0.05854 -0.00099
Se8 -0.00118 -0.00272 0.00172
Se9 -0.00328 -0.00428 0.00284
Se10 -0.00095 -0.00056 0.00012
Se11 0.00048 -0.00208 -0.00008
Se12 -0.00113 -0.00037 0.00047
Se13 -0.00134 0.00111 0.00005
Se14 0.00118 -0.00087 0.00127
Se15 -0.00017 0.00039 0.00041
Se16 0.00021 0.00020 -0.00009
Se17 -0.00018 -0.00167 -0.00030
Se18 -0.00009 0.00012 0.00164
Se19 -0.00054 0.00050 0.00028
Se20 -0.00104 -0.00476 0.00276
Se21 0.00027 0.00001 0.00071
Se22 0.00069 -0.00041 -0.00114
Se23 -0.00189 -0.00511 -0.00445
Se24 0.00015 0.00094 0.00017
Se25 0.00013 -0.00089 0.00017
Se26 0.00049 -0.00288 -0.00115
Se27 -0.00328 -0.00208 -0.00154
Se28 -0.09260 -0.04094 -0.00519
Se29 -0.00003 0.00014 -0.00046
Se30 0.00083 -0.00013 -0.00070
Se31 -0.00013 -0.00017 -0.00002
Se32 0.00124 -0.00066 -0.00121
Se33 0.00032 0.00076 -0.00074
Se34 -0.00265 0.00169 0.00030
Se35 -0.00036 0.00094 0.00020
Se36 -0.00074 0.00098 -0.00215
Y1 0.00322 0.00513 -0.00683
Y2 0.00142 0.00009 0.00058
Y3 0.00322 0.00276 0.00821
Y4 -0.00144 0.00047 0.00076
La1 0.00120 -0.00045 -0.00075
La2 -0.00017 0.00048 -0.00043
La3 -0.00280 -0.01419 -0.01521
La4 0.00362 0.01048 0.01090

Ge2 moved by 0.00002 0.00002 0.01500; energy -294489.569690
Li1 0.00045 -0.00041 -0.00073
Li2 0.00171 0.00070 -0.00067
Li3 0.00196 -0.00138 -0.00054
Li4 -0.00002 -0.00049 0.00131
Cl1 0.00086 0.00086 0.00081
Cl2 -0.00029 0.00064 -0.00048
Cl3 0.00056 -0.00024 0.00015
Cl4 0.00040 0.00085 0.00090
Ge1 0.00469 0.00935 0.02098
Ge2 0.00483 -0.00610 -0.15999
Ge3 0.00255 0.00045 -0.00203
Ge4 -0.00026 0.00133 0.00120
Ge5 -0.00011 -0.00053 0.00213
Ge6 -0.00146 0.00120 -0.00089
Ge7 -0.00207 -0.00676 0.02093
Ge8 0.00057 0.00100 0.00379
Ge9 -0.00200 0.00055 -0.00190
Ge10 0.00032 0.00007 0.00106
Ge11 0.00024 0.00006 -0.00008
Ge12 0.00025 -0.00127 -0.00125
Se1 0.00099 -0.00030 0.00254
Se2 -0.02097 -0.04313 0.05369
Se3 0.00026 0.00037 -0.00132
Se4 0.00030 0.00034 -0.00161
Se5 0.01525 0.03719 0.04949
Se6 -0.00151 -0.00120 0.00285
Se7 0.00314 -0.00097 0.01236
Se8 0.00105 -0.00274 -0.00173
Se9 -0.00417 -0.00229 -0.00065
Se10 0.00003 -0.00014 -0.00101
Se11 0.00038 -0.00135 0.00102
Se12 -0.00084 -0.00034 -0.00001
Se13 0.00046 0.00013 -0.00088
Se14 0.00118 -0.00034 0.00091
Se15 -0.00024 -0.00011 -0.00023
Se16 0.00018 -0.00011 -0.00068
Se17 -0.00031 -0.00133 -0.00199
Se18 -0.00025 0.00018 0.00205
Se19 -0.00080 0.00038 -0.00148
Se20 -0.00002 0.00022 -0.00386
Se21 0.00016 0.00022 0.00174
Se22 -0.00045 0.00086 0.00260
Se23 -0.00073 -0.00151 -0.00437
Se24 0.00053 -0.00019 -0.00160
Se25 -0.00029 -0.00030 -0.00063
Se26 -0.00296 0.00242 -0.00240
Se27 0.00316 -0.00021 -0.00239
Se28 0.00224 0.00539 0.01302
Se29 0.00009 0.00017 -0.00113
Se30 0.00080 -0.00022 -0.00016
Se31 -0.00010 -0.00025 -0.00083
Se32 -0.00135 -0.00006 0.00105
Se33 0.00036 -0.00032 0.00034
Se34 -0.00024 0.00017 0.00064
Se35 -0.00010 0.00050 -0.00047
Se36 0.00078 -0.00073 0.00127
Y1 -0.00244 0.00465 -0.00215
Y2 -0.00037 0.00151 0.00230
Y3 0.00180 -0.00347 -0.00282
Y4 0.00028 0.00065 0.00206
La1 0.00072 -0.00191 0.00270
La2 -0.00056 0.00027 0.00275
La3 0.00139 0.00590 -0.00300
La4 -0.01001 0.00212 -0.00267

Ge2 moved by -0.00002 -0.00002 -0.01500; energy -294489.569673
Li1 -0.00006 -0.00014 0.00149
Li2 0.00320 0.00078 0.00011
Li3 0.00018 -0.00013 0.00076
Li4 0.00036 0.00099 0.00113
Cl1 -0.00173 -0.00102 -0.00128
Cl2 -0.00022 -0.00022 -0.00131
Cl3 0.00029 -0.00014 -0.00042
Cl4 0.00012 0.00094 -0.00048
Ge1 -0.00346 -0.00828 -0.02195
Ge2 -0.00185 0.01171 0.16107
Ge3 -0.00066 0.00156 0.00096
Ge4 0.00026 0.00036 -0.00017
Ge5 -0.00017 -0.00012 -0.00113
Ge6 0.00152 0.00000 0.00145
Ge7 0.00322 0.00712 -0.02086
Ge8 0.00022 0.00055 -0.00425
Ge9 0.00160 -0.00125 0.00147
Ge10 0.00041 -0.00018 -0.00242
Ge11 0.00041 0.00107 -0.00077
Ge12 -0.00105 0.00163 0.00105
Se1 -0.00048 0.00120 -0.00269
Se2 0.01930 0.04013 -0.05086
Se3 0.00040 -0.00027 0.00099
Se4 -0.00096 0.00068 0.00172
Se5 -0.01656 -0.04071 -0.05307
Se6 -0.00031 -0.00346 -0.00248
Se7 -0.00393 0.00081 -0.01314
Se8 -0.00272 0.00481 0.00223
Se9 0.00342 0.00226 0.00173
Se10 0.00009 -0.00024 0.00124
Se11 -0.00175 -0.00093 -0.00064
Se12 -0.00133 -0.00059 -0.00033
Se13 0.00003 0.00005 0.00163
Se14 -0.00065 -0.00084 -0.00196
Se15 -0.00015 -0.00051 -0.00043
Se16 0.00015 0.00007 0.00058
Se17 -0.00066 0.00023 0.00114
Se18 0.00039 -0.00139 -0.00106
Se19 -0.00009 -0.00051 0.00213
Se20 -0.00026 -0.00112 0.00391
Se21 -0.00084 -0.00017 -0.00188
Se22 0.00040 -0.00087 -0.00254
Se23 -0.00034 0.00058 0.00385
Se24 -0.00012 0.00087 0.00189
Se25 -0.00027 -0.00025 0.00124
Se26 0.00207 -0.00335 0.00220
Se27 -0.00295 -0.00005 0.00236
Se28 -0.00348 -0.00505 -0.01298
Se29 -0.00004 0.00003 0.00037
Se30 0.00004 -0.00031 0.00062
Se31 -0.00010 -0.00013 0.00080
Se32 0.00161 -0.00035 -0.00070
Se33 0.00033 0.00016 0.00005
Se34 -0.00009 0.00005 0.00006
Se35 -0.00009 0.00049 0.00089
Se36 -0.00070 0.00168 -0.00141
Y1 0.00430 -0.00444 0.00239
Y2 0.00075 -0.00061 -0.00280
Y3 -0.00308 0.00362 0.00219
Y4 -0.00198 0.00019 -0.00236
La1 -0.00068 0.00070 -0.00207
La2 0.00151 0.00001 -0.00232
La3 -0.00297 -0.00597 0.00284
La4 0.01018 -0.00172 0.00219

Ge3 moved by 0.01500 -0.00002 0.00000; energy -294489.569488
Li1 0.00060 -0.00026 0.00098
Li2 0.00385 0.00183 -0.00005
Li3 -0.00297 0.00230 0.00311
Li4 0.00221 0.00033 0.00166
Cl1 -0.00096 -0.00025 -0.00074
Cl2 -0.00161 -0.00024 -0.00154
Cl3 -0.00073 0.00005 -0.00006
Cl4 -0.00093 0.00123 0.00001
Ge1 0.00382 -0.00087 -0.00042
Ge2 0.00094 -0.00121 0.00217
Ge3 -0.18734 0.01421 -0.01362
Ge4 -0.02021 0.00380 -0.00814
Ge5 -0.00021 -0.00015 -0.00130
Ge6 0.00248 0.00214 0.00063
Ge7 0.00154 -0.00036 -0.00003
Ge8 0.00121 0.00033 -0.00212
Ge9 -0.00637 0.00132 -0.00027
Ge10 -0.01871 0.00470 0.00731
Ge11 0.00027 0.00168 0.00157
Ge12 -0.00029 0.00080 -0.00008
Se1 0.00489 -0.00056 0.00325
Se2 -0.00081 0.00004 -0.00076
Se3 0.00022 0.00004 0.00010
Se4 -0.00008 0.00006 0.00093
Se5 -0.00066 -0.00010 -0.00008
Se6 0.04900 -0.00677 -0.02112
Se7 -0.00058 0.00130 -0.00186
Se8 -0.00025 0.00030 -0.00022
Se9 -0.00147 0.00231 -0.00008
Se10 -0.00086 0.00031 0.00116
Se11 -0.00129 -0.00225 -0.00067
Se12 0.00076 -0.00007 -0.00080
Se13 -0.00024 -0.00044 -0.00072
Se14 0.00081 -0.00313 -0.00026
Se15 0.06694 0.05306 0.00428
Se16 0.00312 0.00201 0.00079
Se17 0.00188 -0.00299 -0.00122
Se18 0.05679 -0.05744 0.00701
Se19 0.05665 -0.00810 0.02931
Se20 -0.00063 -0.00020 0.00025
Se21 -0.00029 -0.00062 -0.00158
Se22 0.00011 -0.00015 -0.00034
Se23 -0.00077 -0.00002 0.00040
Se24 0.00462 -0.00101 -0.00284
Se25 -0.00014 0.00083 0.00241
Se26 -0.00067 -0.00012 -0.00011
Se27 -0.00012 -0.00007 0.00015
Se28 -0.00036 0.00027 -0.00033
Se29 0.00038 -0.00074 0.00135
Se30 0.00037 -0.00019 0.00034
Se31 -0.00052 -0.00043 0.00076
Se32 0.00017 -0.00006 0.00015
Se33 0.00108 0.00068 0.00006
Se34 0.00255 0.00254 -0.00063
Se35 0.00165 -0.00193 0.00134
Se36 0.00040 -0.00023 0.00005
Y1 -0.00683 -0.00005 0.00997
Y2 0.00058 0.00105 -0.00134
Y3 -0.00088 -0.00142 0.00037
Y4 -0.00098 -0.00104 -0.00095
La1 -0.00597 -0.00374 -0.00846
La2 -0.00787 -0.00099 -0.01049
La3 0.00237 -0.00222 0.00117
La4 0.00036 0.00091 0.00017

Ge3 moved by -0.01500 0.00002 0.00000; energy -294489.569462
Li1 -0.00022 -0.00028 -0.00023
Li2 0.00106 -0.00037 -0.00052
Li3 0.00513 -0.00382 -0.00292
Li4 -0.00189 0.00016 0.00077
Cl1 0.00008 0.00007 0.00028
Cl2 0.00113 0.00066 -0.00024
Cl3 0.00159 -0.00043 -0.00020
Cl4 0.00150 0.00055 0.00039
Ge1 -0.00255 0.00198 -0.00082
Ge2 -0.00080 0.00063 -0.00103
Ge3 0.18867 -0.01113 0.01276
Ge4 0.02018 -0.00208 0.00915
Ge5 -0.00008 -0.00049 0.00230
Ge6 -0.00240 -0.00089 -0.00007
Ge7 -0.00037 0.00082 0.00037
Ge8 -0.00042 0.00129 0.00167
Ge9 0.00598 -0.00203 -0.00016
Ge10 0.01941 -0.00477 -0.00870
Ge11 0.00036 -0.00055 -0.00242
Ge12 -0.00051 -0.00044 -0.00011
Se1 -0.00441 0.00147 -0.00339
Se2 0.00052 -0.00045 0.00044
Se3 0.00045 0.00006 -0.00044
Se4 -0.00057 0.00095 -0.00082
Se5 0.00019 -0.00080 -0.00043
Se6 -0.04965 0.00189 0.01983
Se7 -0.00056 -0.00081 0.00107
Se8 -0.00142 0.00177 0.00073
Se9 0.00072 -0.00235 0.00121
Se10 0.00098 -0.00070 -0.00095
Se11 -0.00007 -0.00004 0.00106
Se12 -0.00295 -0.00089 0.00045
Se13 0.00072 0.00064 0.00148
Se14 -0.00030 0.00197 -0.00078
Se15 -0.06862 -0.05644 -0.00513
Se16 -0.00278 -0.00205 -0.00091
Se17 -0.00285 0.00186 0.00038
Se18 -0.05709 0.05833 -0.00613
Se19 -0.05638 0.00765 -0.02676
Se20 0.00035 -0.00074 -0.00014
Se21 -0.00036 0.00068 0.00143
Se22 -0.00013 0.00014 0.00038
Se23 -0.00030 -0.00095 -0.00095
Se24 -0.00424 0.00169 0.00315
Se25 -0.00043 -0.00138 -0.00182
Se26 -0.00024 -0.00082 -0.00011
Se27 0.00034 -0.00020 -0.00021
Se28 0.00006 0.00037 0.00043
Se29 -0.00033 0.00092 -0.00210
Se30 0.00047 -0.00033 0.00012
Se31 0.00033 0.00004 -0.00081
Se32 0.00007 -0.00034 0.00020
Se33 -0.00039 -0.00084 0.00034
Se34 -0.00285 -0.00231 0.00135
Se35 -0.00184 0.00292 -0.00093
Se36 -0.00030 0.00117 -0.00020
Y1 0.00871 0.00024 -0.00970
Y2 -0.00019 -0.00013 0.00085
Y3 -0.00038 0.00155 -0.00106
Y4 -0.00070 0.00188 0.00066
La1 0.00599 0.00256 0.00911
La2 0.00883 0.00134 0.01088
La3 -0.00402 0.00213 -0.00132
La4 -0.00025 -0.00049 -0.00070

Ge3 moved by 0.00723 0.01314 0.00000; energy -294489.569221
Li1 0.00026 -0.00080 0.00067
Li2 0.00225 0.00039 -0.00090
Li3 0.00321 0.00334 -0.00402
Li4 0.00015 -0.00105 0.00105
Cl1 -0.00014 -0.00014 -0.00010
Cl2 -0.00192 0.00018 -0.00160
Cl3 -0.00002 0.00010 0.00001
Cl4 -0.00013 0.00066 0.00011
Ge1 0.00045 0.00411 -0.00107
Ge2 0.00123 0.00003 0.00086
Ge3 -0.07477 -0.21181 -0.00239
Ge4 -0.00694 -0.00030 -0.00214
Ge5 0.00013 0.00066 -0.00079
Ge6 0.00283 0.00660 -0.00011
Ge7 0.00088 0.00101 0.00034
Ge8 0.00099 0.00131 -0.00027
Ge9 -0.00221 -0.00146 -0.00027
Ge10 -0.00509 -0.00031 0.00211
Ge11 0.00025 0.00150 0.00112
Ge12 -0.00029 0.00105 0.00013
Se1 0.00189 0.00068 0.00089
Se2 -0.00128 -0.00053 -0.00014
Se3 0.00020 -0.00012 0.00001
Se4 -0.00110 -0.00115 0.00071
Se5 -0.00060 -0.00024 0.00012
Se6 0.01778 0.00460 -0.00789
Se7 0.00012 0.00107 -0.00155
Se8 0.00098 -0.00082 -0.00021
Se9 0.00054 -0.00174 0.00113
Se10 0.00013 -0.00073 -0.00063
Se11 -0.00153 -0.00221 0.00002
Se12 -0.00222 -0.00272 -0.00015
Se13 -0.00048 -0.00101 -0.00138
Se14 -0.00043 -0.00468 -0.00021
Se15 0.09013 0.09731 0.00752
Se16 0.00194 0.00150 0.00229
Se17 -0.00027 -0.00030 0.00124
Se18 -0.03510 0.07262 -0.00455
Se19 0.01948 0.00629 0.00998
Se20 -0.00051 -0.00021 -0.00068
Se21 0.00024 0.00001 -0.00045
Se22 -0.00004 -0.00015 -0.00067
Se23 -0.00123 -0.00048 -0.00044
Se24 0.00173 0.00049 -0.00053
Se25 0.00113 0.00043 0.00220
Se26 -0.00003 -0.00059 -0.00023
Se27 -0.00002 -0.00025 -0.00017
Se28 -0.00037 -0.00017 -0.00001
Se29 -0.00099 -0.00081 -0.00038
Se30 0.00006 -0.00043 0.00009
Se31 -0.00099 -0.00140 0.00137
Se32 -0.00004 -0.00022 0.00004
Se33 0.00062 0.00036 0.00000
Se34 0.00172 0.00181 -0.00237
Se35 -0.00011 0.00023 -0.00141
Se36 0.00000 0.00051 -0.00018
Y1 -0.00745 0.00860 0.01297
Y2 0.00128 0.00104 0.00019
Y3 -0.00177 -0.00020 0.00079
Y4 -0.00192 0.00026 -0.00074
La1 0.00347 0.00900 0.00576
La2 -0.00940 0.00859 -0.01527
La3 0.00189 -0.00039 0.00041
La4 0.00147 0.00109 -0.00025

Ge3 moved by -0.00723 -0.01314 0.00000; energy -294489.569133
Li1 0.00013 0.00026 0.00008
Li2 0.00267 0.00109 0.00032
Li3 -0.00107 -0.00481 0.00417
Li4 0.00017 0.00155 0.00138
Cl1 -0.00075 -0.00004 -0.00036
Cl2 0.00144 0.00024 -0.00018
Cl3 0.00088 -0.00048 -0.00029
Cl4 0.00068 0.00112 0.00030
Ge1 0.00082 -0.00303 -0.00018
Ge2 -0.00108 -0.00063 0.00029
Ge3 0.08472 0.22034 0.00214
Ge4 0.00706 0.00205 0.00322
Ge5 -0.00043 -0.00131 0.00180
Ge6 -0.00275 -0.00531 0.00068
Ge7 0.00030 -0.00055 0.00000
Ge8 -0.00018 0.00028 -0.00018
Ge9 0.00185 0.00075 -0.00016
Ge10 0.00593 0.00022 -0.00353
Ge11 0.00036 -0.00037 -0.00196
Ge12 -0.00051 -0.00069 -0.00033
Se1 -0.00143 0.00023 -0.00106
Se2 0.00099 0.00012 -0.00017
Se3 0.00047 0.00021 -0.00035
Se4 0.00046 0.00216 -0.00060
Se5 0.00013 -0.00065 -0.00063
Se6 -0.01978 -0.00940 0.00823
Se7 -0.00127 -0.00055 0.00076
Se8 -0.00267 0.00292 0.00073
Se9 -0.00129 0.00171 -0.00001
Se10 -0.00002 0.00035 0.00085
Se11 0.00017 -0.00009 0.00037
Se12 0.00007 0.00174 -0.00020
Se13 0.00096 0.00121 0.00214
Se14 0.00094 0.00351 -0.00083
Se15 -0.09659 -0.10569 -0.00874
Se16 -0.00161 -0.00155 -0.00244
Se17 -0.00071 -0.00082 -0.00208
Se18 0.03351 -0.07237 0.00544
Se19 -0.02063 -0.00654 -0.00936
Se20 0.00022 -0.00073 0.00078
Se21 -0.00088 0.00003 0.00027
Se22 0.00002 0.00013 0.00071
Se23 0.00016 -0.00049 -0.00012
Se24 -0.00137 0.00019 0.00085
Se25 -0.00172 -0.00095 -0.00161
Se26 -0.00088 -0.00034 0.00001
Se27 0.00024 -0.00002 0.00011
Se28 0.00008 0.00081 0.00011
Se29 0.00104 0.00099 -0.00038
Se30 0.00078 -0.00010 0.00038
Se31 0.00081 0.00103 -0.00142
Se32 0.00028 -0.00019 0.00032
Se33 0.00006 -0.00052 0.00039
Se34 -0.00205 -0.00161 0.00313
Se35 -0.00009 0.00077 0.00182
Se36 0.00009 0.00044 0.00002
Y1 0.00934 -0.00850 -0.01276
Y2 -0.00089 -0.00012 -0.00067
Y3 0.00051 0.00033 -0.00149
Y4 0.00024 0.00058 0.00046
La1 -0.00348 -0.01015 -0.00511
La2 0.01038 -0.00839 0.01575
La3 -0.00352 0.00028 -0.00055
La4 -0.00135 -0.00068 -0.00027

Ge3 moved by 0.00002 0.00002 0.01500; energy -294489.569911
Li1 -0.00018 -0.00056 0.00005
Li2 -0.00016 -0.00142 -0.00115
Li3 0.00205 -0.00594 -0.00011
Li4 0.00012 0.00013 0.00080
Cl1 -0.00019 0.00018 0.00019
Cl2 -0.00009 0.00010 -0.00041
Cl3 0.00123 0.00013 0.00184
Cl4 0.00316 0.00040 -0.00085
Ge1 0.00036 0.00086 0.00009
Ge2 -0.00004 0.00161 -0.00092
Ge3 -0.01537 0.00578 -0.12945
Ge4 0.00843 -0.00066 0.02036
Ge5 -0.00079 0.00098 -0.00080
Ge6 0.00011 0.00063 0.00080
Ge7 0.00068 0.00011 0.00200
Ge8 0.00023 -0.00116 -0.00215
Ge9 -0.00024 -0.00020 0.00393
Ge10 -0.00838 0.00202 0.02183
Ge11 0.00107 -0.00113 -0.00180
Ge12 -0.00028 0.00016 0.00145
Se1 -0.00049 0.00058 -0.00464
Se2 0.00023 -0.00111 0.00198
Se3 0.00032 -0.00013 -0.00130
Se4 -0.00019 -0.00006 0.00218
Se5 0.00006 -0.00099 -0.00201
Se6 -0.02787 -0.00091 0.03448
Se7 0.00012 -0.00151 0.00061
Se8 -0.00131 0.00036 -0.00028
Se9 -0.00002 -0.00106 0.00100
Se10 -0.00018 -0.00012 0.00031
Se11 -0.00014 0.00054 0.00079
Se12 -0.00142 0.00006 -0.00107
Se13 0.00027 0.00002 0.00012
Se14 0.00039 -0.00040 0.00059
Se15 0.00369 0.00513 0.01219
Se16 0.00170 0.00307 -0.00256
Se17 -0.00193 0.00285 -0.00188
Se18 0.00423 -0.00730 0.01156
Se19 0.03799 -0.00415 0.04036
Se20 -0.00051 0.00014 -0.00161
Se21 -0.00071 0.00114 0.00249
Se22 -0.00016 0.00040 -0.00102
Se23 -0.00025 0.00010 0.00242
Se24 0.00115 0.00004 -0.00422
Se25 -0.00101 0.00133 0.00190
Se26 -0.00046 -0.00045 -0.00088
Se27 0.00010 -0.00015 -0.00067
Se28 0.00008 -0.00007 0.00001
Se29 -0.00042 -0.00109 0.00058
Se30 0.00045 -0.00013 -0.00063
Se31 -0.00005 0.00010 -0.00038
Se32 0.00015 -0.00018 -0.00060
Se33 0.00037 0.00004 -0.00116
Se34 -0.00165 -0.00268 -0.00209
Se35 0.00108 -0.00349 -0.00197
Se36 0.00007 0.00033 -0.00095
Y1 0.00417 0.00798 -0.00140
Y2 0.00100 0.00159 0.00212
Y3 -0.00127 0.00104 0.00247
Y4 -0.00001 -0.00085 0.00239
La1 -0.00132 0.00489 -0.00148
La2 -0.00263 -0.01025 -0.00303
La3 -0.00473 0.00409 -0.00265
La4 -0.00066 -0.00074 0.00222

Ge3 moved by -0.00002 -0.00002 -0.01500; energy -294489.569929
Li1 0.00057 0.00001 0.00071
Li2 0.00509 0.00291 0.00058
Li3 0.00012 0.00448 0.00033
Li4 0.00023 0.00036 0.00164
Cl1 -0.00070 -0.00036 -0.00065
Cl2 -0.00042 0.00031 -0.00138
Cl3 -0.00040 -0.00051 -0.00211
Cl4 -0.00262 0.00138 0.00126
Ge1 0.00092 0.00026 -0.00134
Ge2 0.00018 -0.00220 0.00207
Ge3 0.01141 -0.00278 0.12795
Ge4 -0.00830 0.00234 -0.01958
Ge5 0.00051 -0.00162 0.00180
Ge6 -0.00003 0.00058 -0.00023
Ge7 0.00049 0.00035 -0.00166
Ge8 0.00057 0.00277 0.00170
Ge9 -0.00010 -0.00052 -0.00436
Ge10 0.00920 -0.00215 -0.02294
Ge11 -0.00043 0.00227 0.00095
Ge12 -0.00052 0.00020 -0.00164
Se1 0.00093 0.00034 0.00446
Se2 -0.00052 0.00069 -0.00230
Se3 0.00035 0.00023 0.00097
Se4 -0.00046 0.00108 -0.00207
Se5 -0.00053 0.00009 0.00150
Se6 0.02810 -0.00402 -0.03646
Se7 -0.00125 0.00201 -0.00140
Se8 -0.00037 0.00174 0.00080
Se9 -0.00073 0.00103 0.00012
Se10 0.00030 -0.00026 -0.00008
Se11 -0.00123 -0.00284 -0.00040
Se12 -0.00077 -0.00101 0.00072
Se13 0.00021 0.00017 0.00063
Se14 0.00012 -0.00077 -0.00163
Se15 -0.00351 -0.00502 -0.01275
Se16 -0.00137 -0.00310 0.00243
Se17 0.00095 -0.00399 0.00107
Se18 -0.00350 0.00508 -0.01043
Se19 -0.03651 0.00359 -0.03711
Se20 0.00023 -0.00109 0.00172
Se21 0.00004 -0.00107 -0.00264
Se22 0.00014 -0.00042 0.00106
Se23 -0.00083 -0.00109 -0.00299
Se24 -0.00079 0.00066 0.00456
Se25 0.00045 -0.00188 -0.00131
Se26 -0.00045 -0.00049 0.00067
Se27 0.00013 -0.00011 0.00062
Se28 -0.00037 0.00070 0.00009
Se29 0.00047 0.00127 -0.00133
Se30 0.00038 -0.00040 0.00109
Se31 -0.00015 -0.00048 0.00034
Se32 0.00009 -0.00023 0.00095
Se33 0.00032 -0.00020 0.00156
Se34 0.00133 0.00291 0.00281
Se35 -0.00128 0.00448 0.00236
Se36 0.00002 0.00062 0.00080
Y1 -0.00230 -0.00784 0.00172
Y2 -0.00061 -0.00066 -0.00260
Y3 0.00000 -0.00090 -0.00317
Y4 -0.00167 0.00170 -0.00267
La1 0.00137 -0.00604 0.00207
La2 0.00358 0.01049 0.00340
La3 0.00314 -0.00424 0.00251
La4 0.00079 0.00117 -0.00276

Ge4 moved by 0.01500 -0.00002 0.00000; energy -294489.569465
Li1 0.00218 -0.00013 0.00011
Li2 0.00388 0.00182 -0.00051
Li3 -0.00305 0.00219 -0.00298
Li4 0.00060 0.00025 0.00054
Cl1 -0.00099 -0.00028 0.00029
Cl2 -0.00169 -0.00029 -0.00024
Cl3 -0.00061 0.00010 0.00014
Cl4 -0.00094 0.00124 0.00007
Ge1 0.00151 -0.00042 -0.00217
Ge2 0.00330 -0.00166 0.00032
Ge3 -0.01927 0.00413 0.00787
Ge4 -0.18943 0.01678 0.01106
Ge5 0.00001 0.00029 0.00049
Ge6 0.00012 0.00166 -0.00155
Ge7 0.00138 -0.00029 0.00212
Ge8 0.00132 0.00021 -0.00005
Ge9 -0.01944 0.00400 -0.00766
Ge10 -0.00583 0.00176 -0.00052
Ge11 0.00299 0.00208 -0.00097
Ge12 -0.00029 0.00036 0.00153
Se1 0.05826 -0.00724 -0.03040
Se2 -0.00080 0.00005 0.00060
Se3 0.00021 0.00000 -0.00044
Se4 -0.00037 0.00029 0.00042
Se5 -0.00033 -0.00006 -0.00095
Se6 0.04998 -0.00688 0.02295
Se7 -0.00007 -0.00064 0.00002
Se8 -0.00086 0.00202 0.00169
Se9 -0.00063 -0.00008 0.00096
Se10 -0.00016 -0.00013 -0.00006
Se11 0.00110 -0.00077 0.00085
Se12 -0.00171 -0.00149 0.00066
Se13 0.00114 -0.00336 0.00000
Se14 -0.00017 -0.00112 0.00053
Se15 0.00255 0.00214 0.00050
Se16 0.00096 0.00074 -0.00013
Se17 0.05825 -0.05879 -0.00800
Se18 0.00238 -0.00300 0.00144
Se19 0.00423 -0.00108 -0.00295
Se20 -0.00066 -0.00018 -0.00015
Se21 -0.00037 -0.00054 0.00135
Se22 0.00003 -0.00031 -0.00056
Se23 -0.00092 -0.00012 -0.00046
Se24 0.00475 -0.00099 0.00325
Se25 -0.00049 0.00007 0.00022
Se26 -0.00028 0.00050 -0.00238
Se27 -0.00078 0.00037 -0.00107
Se28 -0.00117 0.00275 0.00071
Se29 -0.00002 0.00015 -0.00050
Se30 0.00092 -0.00094 -0.00141
Se31 -0.00006 -0.00009 -0.00009
Se32 -0.00026 -0.00041 -0.00063
Se33 0.00344 0.00207 -0.00070
Se34 0.06371 0.05437 -0.00059
Se35 0.00026 -0.00020 0.00011
Se36 0.00181 -0.00188 -0.00119
Y1 -0.00632 -0.00030 -0.00979
Y2 0.00052 0.00107 0.00084
Y3 -0.00950 -0.00224 0.01009
Y4 -0.00097 -0.00096 0.00083
La1 0.00032 0.00010 -0.00012
La2 0.00020 -0.00140 -0.00056
La3 0.00235 -0.00222 -0.00126
La4 -0.00621 -0.00306 0.00849

Ge4 moved by -0.01500 0.00002 0.00000; energy -294489.569469
Li1 -0.00181 -0.00042 0.00066
Li2 0.00103 -0.00036 -0.00003
Li3 0.00522 -0.00371 0.00323
Li4 -0.00027 0.00024 0.00190
Cl1 0.00010 0.00011 -0.00077
Cl2 0.00121 0.00071 -0.00157
Cl3 0.00152 -0.00049 -0.00041
Cl4 0.00145 0.00055 0.00033
Ge1 -0.00026 0.00155 0.00093
Ge2 -0.00314 0.00105 0.00083
Ge3 0.02112 -0.00211 -0.00891
Ge4 0.18873 -0.01428 -0.01009
Ge5 -0.00028 -0.00093 0.00051
Ge6 -0.00007 -0.00046 0.00212
Ge7 -0.00022 0.00075 -0.00179
Ge8 -0.00051 0.00140 -0.00040
Ge9 0.01902 -0.00467 0.00726
Ge10 0.00657 -0.00186 -0.00084
Ge11 -0.00234 -0.00090 0.00013
Ge12 -0.00051 0.00000 -0.00173
Se1 -0.05655 0.00781 0.02830
Se2 0.00051 -0.00045 -0.00092
Se3 0.00046 0.00009 0.00010
Se4 -0.00029 0.00073 -0.00031
Se5 -0.00012 -0.00085 0.00044
Se6 -0.05064 0.00201 -0.02090
Se7 -0.00108 0.00112 -0.00082
Se8 -0.00080 0.00007 -0.00118
Se9 -0.00012 0.00004 0.00016
Se10 0.00027 -0.00025 0.00029
Se11 -0.00248 -0.00152 -0.00046
Se12 -0.00046 0.00053 -0.00100
Se13 -0.00067 0.00355 0.00075
Se14 0.00068 -0.00004 -0.00158
Se15 -0.00293 -0.00276 -0.00118
Se16 -0.00063 -0.00079 0.00003
Se17 -0.05975 0.05989 0.00732
Se18 -0.00222 0.00177 -0.00046
Se19 -0.00514 0.00096 0.00359
Se20 0.00037 -0.00077 0.00023
Se21 -0.00028 0.00060 -0.00150
Se22 -0.00005 0.00028 0.00061
Se23 -0.00016 -0.00085 -0.00009
Se24 -0.00436 0.00167 -0.00295
Se25 -0.00007 -0.00063 0.00039
Se26 -0.00063 -0.00142 0.00218
Se27 0.00101 -0.00064 0.00102
Se28 0.00088 -0.00212 -0.00061
Se29 0.00007 0.00005 -0.00025
Se30 -0.00008 0.00040 0.00188
Se31 -0.00014 -0.00030 0.00006
Se32 0.00050 0.00001 0.00099
Se33 -0.00274 -0.00222 0.00112
Se34 -0.06512 -0.05673 0.00132
Se35 -0.00045 0.00119 0.00031
Se36 -0.00171 0.00283 0.00104
Y1 0.00819 0.00051 0.01008
Y2 -0.00013 -0.00014 -0.00133
Y3 0.00823 0.00242 -0.01075
Y4 -0.00071 0.00180 -0.00114
La1 -0.00028 -0.00129 0.00074
La2 0.00076 0.00167 0.00098
La3 -0.00400 0.00212 0.00118
La4 0.00632 0.00350 -0.00905

Ge4 moved by 0.00723 0.01314 0.00000; energy -294489.569220
Li1 0.00019 -0.00144 0.00052
Li2 0.00227 0.00038 0.00041
Li3 0.00311 0.00333 0.00412
Li4 0.00014 -0.00033 0.00100
Cl1 -0.00003 -0.00017 -0.00043
Cl2 -0.00188 0.00024 -0.00023
Cl3 0.00018 -0.00041 -0.00001
Cl4 -0.00022 0.00123 0.00007
Ge1 0.00184 0.00088 -0.00099
Ge2 -0.00015 0.00343 0.00087
Ge3 -0.00615 -0.00007 0.00218
Ge4 -0.07382 -0.21180 -0.00209
Ge5 -0.00002 0.00055 0.00021
Ge6 -0.00013 0.00153 -0.00120
Ge7 0.00126 0.00087 0.00031
Ge8 0.00069 0.00167 -0.00043
Ge9 -0.00602 -0.00111 -0.00304
Ge10 -0.00173 -0.00112 -0.00058
Ge11 0.00324 0.00662 -0.00023
Ge12 -0.00001 0.00117 0.00101
Se1 0.02072 0.00648 -0.01051
Se2 -0.00121 -0.00056 -0.00003
Se3 0.00017 -0.00013 -0.00028
Se4 -0.00040 0.00032 0.00082
Se5 -0.00111 -0.00023 -0.00032
Se6 0.01835 0.00434 0.00878
Se7 0.00123 -0.00187 0.00012
Se8 -0.00020 0.00188 0.00148
Se9 -0.00065 -0.00049 0.00063
Se10 -0.00006 -0.00031 0.00026
Se11 -0.00181 -0.00341 0.00022
Se12 -0.00196 -0.00153 0.00001
Se13 -0.00021 -0.00437 -0.00002
Se14 -0.00043 -0.00173 0.00122
Se15 0.00155 0.00167 0.00234
Se16 0.00046 0.00050 -0.00021
Se17 -0.03599 0.07228 0.00503
Se18 0.00026 -0.00044 -0.00122
Se19 0.00127 0.00017 -0.00060
Se20 -0.00055 -0.00028 0.00086
Se21 0.00022 -0.00024 0.00049
Se22 -0.00109 -0.00195 -0.00063
Se23 -0.00088 -0.00028 -0.00068
Se24 0.00188 0.00051 0.00090
Se25 0.00016 -0.00041 0.00027
Se26 0.00097 -0.00003 -0.00226
Se27 0.00014 -0.00068 0.00071
Se28 0.00088 -0.00138 -0.00047
Se29 -0.00034 -0.00009 -0.00024
Se30 -0.00048 -0.00100 0.00032
Se31 -0.00025 -0.00027 0.00001
Se32 -0.00082 -0.00130 -0.00108
Se33 0.00243 0.00152 -0.00258
Se34 0.08828 0.09954 -0.00178
Se35 -0.00016 0.00056 0.00028
Se36 0.00016 0.00019 0.00150
Y1 -0.00722 0.00870 -0.01319
Y2 0.00125 0.00105 -0.00069
Y3 -0.01114 0.00782 0.01512
Y4 -0.00195 0.00043 0.00073
La1 0.00146 0.00029 0.00030
La2 -0.00069 -0.00014 -0.00100
La3 0.00173 -0.00043 -0.00061
La4 0.00333 0.00984 -0.00549

Ge4 moved by -0.00723 -0.01314 0.00000; energy -294489.569149
Li1 0.00019 0.00090 0.00024
Li2 0.00265 0.00110 -0.00095
Li3 -0.00098 -0.00479 -0.00382
Li4 0.00020 0.00083 0.00144
Cl1 -0.00086 0.00000 -0.00005
Cl2 0.00141 0.00017 -0.00158
Cl3 0.00070 0.00002 -0.00027
Cl4 0.00074 0.00056 0.00035
Ge1 -0.00058 0.00023 -0.00025
Ge2 0.00030 -0.00406 0.00028
Ge3 0.00815 0.00211 -0.00328
Ge4 0.08168 0.22029 0.00278
Ge5 -0.00026 -0.00120 0.00079
Ge6 0.00017 -0.00033 0.00176
Ge7 -0.00009 -0.00043 0.00003
Ge8 0.00011 -0.00007 -0.00003
Ge9 0.00574 0.00043 0.00267
Ge10 0.00250 0.00101 -0.00078
Ge11 -0.00259 -0.00539 -0.00063
Ge12 -0.00080 -0.00081 -0.00121
Se1 -0.02047 -0.00570 0.01039
Se2 0.00092 0.00015 -0.00030
Se3 0.00050 0.00022 -0.00005
Se4 -0.00025 0.00069 -0.00071
Se5 0.00066 -0.00068 -0.00019
Se6 -0.02035 -0.00915 -0.00839
Se7 -0.00239 0.00239 -0.00093
Se8 -0.00148 0.00022 -0.00098
Se9 -0.00011 0.00047 0.00049
Se10 0.00017 -0.00007 -0.00003
Se11 0.00048 0.00110 0.00018
Se12 -0.00021 0.00056 -0.00036
Se13 0.00069 0.00456 0.00077
Se14 0.00096 0.00058 -0.00228
Se15 -0.00195 -0.00231 -0.00306
Se16 -0.00013 -0.00055 0.00010
Se17 0.03331 -0.07203 -0.00576
Se18 -0.00011 -0.00078 0.00221
Se19 -0.00220 -0.00029 0.00127
Se20 0.00027 -0.00066 -0.00077
Se21 -0.00086 0.00028 -0.00063
Se22 0.00108 0.00192 0.00067
Se23 -0.00020 -0.00068 0.00013
Se24 -0.00151 0.00017 -0.00062
Se25 -0.00072 -0.00015 0.00034
Se26 -0.00191 -0.00087 0.00206
Se27 0.00009 0.00041 -0.00076
Se28 -0.00117 0.00202 0.00057
Se29 0.00040 0.00029 -0.00051
Se30 0.00132 0.00046 0.00014
Se31 0.00006 -0.00012 -0.00005
Se32 0.00107 0.00091 0.00144
Se33 -0.00175 -0.00168 0.00303
Se34 -0.09449 -0.10723 0.00257
Se35 -0.00003 0.00043 0.00014
Se36 -0.00007 0.00076 -0.00165
Y1 0.00911 -0.00860 0.01355
Y2 -0.00087 -0.00014 0.00020
Y3 0.00991 -0.00776 -0.01587
Y4 0.00027 0.00041 -0.00105
La1 -0.00143 -0.00148 0.00031
La2 0.00166 0.00042 0.00143
La3 -0.00336 0.00031 0.00052
La4 -0.00325 -0.00937 0.00492

Ge4 moved by 0.00002 0.00002 0.01500; energy -294489.569903
Li1 0.00024 -0.00022 -0.00009
Li2 0.00511 0.00286 -0.00131
Li3 0.00011 0.00444 -0.00006
Li4 0.00050 0.00053 0.00077
Cl1 -0.00067 -0.00032 0.00025
Cl2 -0.00042 0.00030 -0.00031
Cl3 -0.00250 0.00027 -0.00093
Cl4 -0.00041 0.00052 0.00241
Ge1 0.00085 -0.00146 -0.00205
Ge2 0.00023 -0.00030 0.00126
Ge3 -0.00767 0.00268 0.01958
Ge4 0.00737 -0.00766 -0.13140
Ge5 -0.00024 -0.00022 0.00204
Ge6 -0.00066 0.00241 -0.00100
Ge7 0.00072 0.00219 -0.00173
Ge8 0.00029 0.00092 0.00160
Ge9 0.00850 -0.00194 0.02196
Ge10 0.00042 -0.00018 0.00348
Ge11 0.00044 0.00079 0.00012
Ge12 0.00022 -0.00107 -0.00120
Se1 -0.03644 0.00340 0.03830
Se2 -0.00045 0.00060 0.00209
Se3 0.00036 0.00028 -0.00135
Se4 -0.00034 0.00004 -0.00106
Se5 -0.00064 -0.00111 0.00242
Se6 0.02978 -0.00418 0.03911
Se7 0.00002 0.00084 -0.00095
Se8 -0.00146 0.00272 0.00140
Se9 -0.00065 0.00034 0.00052
Se10 0.00007 -0.00018 -0.00054
Se11 -0.00041 -0.00170 -0.00063
Se12 -0.00170 -0.00219 0.00041
Se13 0.00000 -0.00016 0.00138
Se14 0.00024 -0.00060 -0.00063
Se15 0.00143 0.00266 -0.00280
Se16 0.00011 -0.00014 -0.00135
Se17 -0.00514 0.00592 0.01066
Se18 0.00151 -0.00398 -0.00103
Se19 0.00038 -0.00027 -0.00424
Se20 0.00024 -0.00105 -0.00161
Se21 0.00008 -0.00094 0.00242
Se22 0.00036 0.00063 0.00179
Se23 -0.00080 0.00006 -0.00215
Se24 -0.00081 0.00066 -0.00419
Se25 -0.00028 -0.00023 -0.00042
Se26 0.00036 -0.00187 0.00175
Se27 0.00040 -0.00025 0.00016
Se28 -0.00036 0.00127 0.00047
Se29 0.00002 0.00002 -0.00124
Se30 0.00070 0.00076 0.00112
Se31 -0.00009 -0.00021 -0.00078
Se32 0.00000 -0.00058 -0.00006
Se33 -0.00139 -0.00331 -0.00217
Se34 -0.00026 -0.00088 0.01300
Se35 -0.00010 0.00062 -0.00067
Se36 -0.00117 0.00435 -0.00222
Y1 -0.00268 -0.00791 -0.00235
Y2 -0.00058 -0.00068 0.00213
Y3 0.00254 0.01077 -0.00324
Y4 -0.00172 0.00161 0.00235
La1 0.00076 0.00037 0.00284
La2 0.00109 -0.00095 0.00303
La3 0.00306 -0.00408 -0.00297
La4 0.00155 -0.00501 -0.00210

Ge4 moved by -0.00002 -0.00002 -0.01500; energy -294489.569886
Li1 0.00016 -0.00032 0.00085
Li2 -0.00017 -0.00137 0.00076
Li3 0.00205 -0.00590 0.00028
Li4 -0.00016 -0.00004 0.00167
Cl1 -0.00022 0.00014 -0.00072
Cl2 -0.00008 0.00011 -0.00148
Cl3 0.00338 -0.00066 0.00065
Cl4 0.00090 0.00127 -0.00199
Ge1 0.00041 0.00259 0.00080
Ge2 -0.00007 -0.00029 -0.00011
Ge3 0.00967 -0.00070 -0.02040
Ge4 -0.01334 0.01031 0.13269
Ge5 -0.00003 -0.00042 -0.00104
Ge6 0.00073 -0.00121 0.00157
Ge7 0.00044 -0.00172 0.00206
Ge8 0.00052 0.00069 -0.00206
Ge9 -0.00881 0.00121 -0.02265
Ge10 0.00036 0.00006 -0.00485
Ge11 0.00022 0.00034 -0.00097
Ge12 -0.00102 0.00143 0.00100
Se1 0.03935 -0.00292 -0.04103
Se2 0.00016 -0.00102 -0.00242
Se3 0.00031 -0.00018 0.00101
Se4 -0.00032 0.00098 0.00117
Se5 0.00018 0.00019 -0.00292
Se6 -0.02945 -0.00074 -0.03626
Se7 -0.00117 -0.00033 0.00015
Se8 -0.00020 -0.00063 -0.00090
Se9 -0.00010 -0.00037 0.00060
Se10 0.00004 -0.00020 0.00078
Se11 -0.00096 -0.00058 0.00102
Se12 -0.00048 0.00123 -0.00075
Se13 0.00048 0.00033 -0.00064
Se14 0.00026 -0.00056 -0.00041
Se15 -0.00183 -0.00328 0.00211
Se16 0.00022 0.00009 0.00124
Se17 0.00475 -0.00804 -0.01165
Se18 -0.00136 0.00276 0.00199
Se19 -0.00132 0.00016 0.00492
Se20 -0.00053 0.00010 0.00170
Se21 -0.00074 0.00101 -0.00257
Se22 -0.00038 -0.00064 -0.00174
Se23 -0.00029 -0.00103 0.00159
Se24 0.00117 0.00003 0.00446
Se25 -0.00028 -0.00033 0.00103
Se26 -0.00126 0.00095 -0.00195
Se27 -0.00017 -0.00002 -0.00022
Se28 0.00007 -0.00063 -0.00037
Se29 0.00003 0.00018 0.00049
Se30 0.00014 -0.00130 -0.00065
Se31 -0.00011 -0.00018 0.00074
Se32 0.00024 0.00017 0.00041
Se33 0.00207 0.00316 0.00258
Se34 0.00053 0.00187 -0.01232
Se35 -0.00009 0.00038 0.00109
Se36 0.00126 -0.00340 0.00208
Y1 0.00455 0.00806 0.00259
Y2 0.00097 0.00161 -0.00263
Y3 -0.00382 -0.01069 0.00261
Y4 0.00004 -0.00077 -0.00265
La1 -0.00072 -0.00155 -0.00221
La2 -0.00012 0.00122 -0.00260
La3 -0.00465 0.00393 0.00287
La4 -0.00142 0.00548 0.00160

Ge5 moved by 0.01500 -0.00002 0.00000; energy -294489.569089
Li1 0.00018 -0.00034 0.00038
Li2 0.00199 0.00105 -0.00015
Li3 0.00149 -0.00063 0.00024
Li4 0.00016 0.00009 0.00100
Cl1 -0.00031 0.00001 -0.00014
Cl2 -0.00033 0.00024 -0.00085
Cl3 0.00053 -0.00034 -0.00004
Cl4 0.00038 0.00075 0.00028
Ge1 0.00113 0.00063 -0.00136
Ge2 0.00066 -0.00004 0.00060
Ge3 0.00087 0.00136 -0.00118
Ge4 0.00014 0.00091 0.00041
Ge5 -0.24114 -0.03534 -0.00099
Ge6 -0.00665 0.00768 0.00403
Ge7 0.00151 0.00033 0.00108
Ge8 0.00774 0.00035 -0.00032
Ge9 -0.00024 -0.00017 0.00058
Ge10 0.00348 0.00223 -0.00082
Ge11 -0.00219 0.00226 -0.00016
Ge12 -0.00691 0.00665 -0.00383
Se1 0.00060 0.00047 0.00016
Se2 0.00003 -0.00023 0.00011
Se3 0.02042 -0.02138 -0.01444
Se4 0.01995 -0.01775 0.01209
Se5 -0.00020 -0.00053 -0.00061
Se6 -0.00070 -0.00241 0.00002
Se7 -0.00070 0.00027 -0.00042
Se8 -0.00198 0.00122 0.00141
Se9 -0.00051 0.00076 0.00000
Se10 -0.00170 -0.00052 0.00013
Se11 -0.00059 -0.00131 0.00018
Se12 -0.00029 -0.00099 -0.00174
Se13 0.00088 0.00023 -0.00012
Se14 0.00304 -0.00078 0.00207
Se15 0.00159 -0.00099 0.00199
Se16 -0.00042 -0.00333 -0.00005
Se17 -0.00055 -0.00071 -0.00036
Se18 -0.00016 -0.00142 0.00003
Se19 -0.00133 -0.00157 0.00022
Se20 -0.00227 -0.00065 -0.00041
Se21 0.00093 -0.00190 -0.00169
Se22 0.00179 -0.00120 0.00134
Se23 -0.00242 -0.00078 0.00035
Se24 -0.00075 -0.00107 0.00017
Se25 -0.00533 -0.00108 0.00034
Se26 -0.00133 0.00004 -0.00118
Se27 -0.00039 0.00031 0.00051
Se28 -0.00048 0.00050 0.00016
Se29 0.03517 0.05673 -0.00177
Se30 0.00045 -0.00053 0.00218
Se31 0.14997 -0.01626 0.00545
Se32 0.00340 -0.00096 -0.00237
Se33 0.00192 -0.00041 -0.00206
Se34 -0.00001 0.00006 0.00031
Se35 0.00141 -0.00096 0.00025
Se36 -0.00001 -0.00008 0.00030
Y1 0.00037 0.00066 -0.00064
Y2 0.00968 0.00245 -0.00506
Y3 -0.00099 0.00091 0.00060
Y4 -0.00155 0.01354 0.01324
La1 0.00899 0.00070 0.00613
La2 0.00034 0.01302 -0.01441
La3 -0.00026 0.00030 -0.00049
La4 0.00150 -0.00005 -0.00071

Ge5 moved by -0.01500 0.00002 0.00000; energy -294489.569144
Li1 0.00022 -0.00021 0.00038
Li2 0.00292 0.00044 -0.00040
Li3 0.00065 -0.00087 -0.00002
Li4 0.00018 0.00040 0.00143
Cl1 -0.00059 -0.00019 -0.00033
Cl2 -0.00018 0.00017 -0.00094
Cl3 0.00032 -0.00005 -0.00024
Cl4 0.00013 0.00104 0.00014
Ge1 0.00014 0.00049 0.00011
Ge2 -0.00051 -0.00055 0.00055
Ge3 0.00101 0.00065 0.00012
Ge4 -0.00015 0.00080 0.00062
Ge5 0.23062 0.03618 0.00164
Ge6 0.00661 -0.00642 -0.00340
Ge7 -0.00032 0.00013 -0.00074
Ge8 -0.00703 0.00123 -0.00014
Ge9 -0.00015 -0.00053 -0.00101
Ge10 -0.00273 -0.00232 -0.00054
Ge11 0.00280 -0.00109 -0.00069
Ge12 0.00600 -0.00623 0.00355
Se1 -0.00010 0.00044 -0.00030
Se2 -0.00033 -0.00018 -0.00043
Se3 -0.01954 0.02159 0.01440
Se4 -0.02043 0.01886 -0.01228
Se5 -0.00027 -0.00037 0.00010
Se6 -0.00113 -0.00224 0.00035
Se7 -0.00044 0.00022 -0.00038
Se8 0.00031 0.00086 -0.00088
Se9 -0.00024 -0.00079 0.00113
Se10 0.00181 0.00019 0.00010
Se11 -0.00077 -0.00097 0.00021
Se12 -0.00188 0.00004 0.00140
Se13 -0.00040 -0.00004 0.00086
Se14 -0.00252 -0.00039 -0.00307
Se15 -0.00198 0.00035 -0.00264
Se16 0.00075 0.00325 -0.00006
Se17 -0.00041 -0.00043 -0.00048
Se18 0.00032 0.00019 0.00097
Se19 0.00043 0.00143 0.00044
Se20 0.00200 -0.00029 0.00050
Se21 -0.00158 0.00192 0.00152
Se22 -0.00179 0.00116 -0.00126
Se23 0.00134 -0.00018 -0.00090
Se24 0.00115 0.00174 0.00012
Se25 0.00478 0.00058 0.00027
Se26 0.00041 -0.00097 0.00095
Se27 0.00062 -0.00057 -0.00057
Se28 0.00018 0.00014 -0.00006
Se29 -0.03545 -0.05843 0.00101
Se30 0.00038 -0.00001 -0.00171
Se31 -0.13979 0.01592 -0.00511
Se32 -0.00315 0.00055 0.00265
Se33 -0.00123 0.00023 0.00243
Se34 -0.00029 0.00015 0.00039
Se35 -0.00160 0.00196 0.00016
Se36 0.00011 0.00102 -0.00046
Y1 0.00150 -0.00046 0.00091
Y2 -0.00932 -0.00157 0.00464
Y3 -0.00028 -0.00077 -0.00126
Y4 -0.00009 -0.01260 -0.01348
La1 -0.00898 -0.00192 -0.00560
La2 0.00063 -0.01269 0.01478
La3 -0.00133 -0.00043 0.00037
La4 -0.00138 0.00047 0.00019

Ge5 moved by 0.00723 0.01314 0.00000; energy -294489.569099
Li1 0.00017 -0.00030 0.00035
Li2 0.00231 0.00085 -0.00006
Li3 0.00113 -0.00077 0.00047
Li4 0.00013 0.00024 0.00143
Cl1 -0.00035 0.00009 -0.00031
Cl2 -0.00014 0.00013 -0.00097
Cl3 0.00042 -0.00038 -0.00047
Cl4 0.00038 0.00091 0.00015
Ge1 0.00088 0.00031 0.00026
Ge2 0.00020 -0.00016 0.00041
Ge3 0.00106 0.00206 0.00029
Ge4 0.00060 0.00146 0.00055
Ge5 -0.14345 -0.19057 -0.00422
Ge6 0.00358 -0.00910 -0.00365
Ge7 0.00099 0.00024 -0.00040
Ge8 0.00444 0.00258 -0.00022
Ge9 0.00008 0.00053 -0.00097
Ge10 0.00323 0.00614 -0.00090
Ge11 0.00081 -0.00308 -0.00038
Ge12 0.00241 -0.01115 0.00430
Se1 0.00019 0.00039 0.00038
Se2 -0.00002 -0.00012 -0.00003
Se3 -0.00910 0.03339 0.01588
Se4 -0.00697 0.02810 -0.01305
Se5 -0.00014 -0.00029 -0.00055
Se6 -0.00081 -0.00239 -0.00024
Se7 -0.00076 0.00024 -0.00045
Se8 -0.00128 0.00106 0.00065
Se9 -0.00036 0.00226 -0.00128
Se10 -0.00306 0.00028 0.00007
Se11 -0.00029 -0.00046 0.00006
Se12 0.00052 0.00200 -0.00223
Se13 -0.00014 0.00011 0.00034
Se14 -0.00023 -0.00044 0.00096
Se15 0.00047 -0.00107 0.00022
Se16 -0.00102 -0.00219 -0.00001
Se17 -0.00050 -0.00074 -0.00042
Se18 -0.00006 -0.00224 -0.00042
Se19 -0.00153 -0.00192 -0.00032
Se20 -0.00199 -0.00067 0.00002
Se21 -0.00065 0.00242 0.00145
Se22 -0.00099 0.00251 -0.00188
Se23 -0.00192 -0.00074 -0.00013
Se24 -0.00090 -0.00147 0.00071
Se25 -0.00148 0.00168 0.00017
Se26 -0.00100 -0.00023 -0.00048
Se27 -0.00011 0.00120 0.00229
Se28 -0.00021 0.00042 0.00021
Se29 0.05364 0.13076 -0.00154
Se30 0.00171 0.00314 0.00283
Se31 0.06864 0.00310 0.00305
Se32 -0.00040 -0.00017 -0.00184
Se33 0.00095 -0.00047 -0.00011
Se34 -0.00023 -0.00040 0.00030
Se35 -0.00323 -0.00338 0.00012
Se36 0.00003 -0.00073 0.00109
Y1 0.00142 0.00138 -0.00007
Y2 0.01196 -0.00515 -0.01389
Y3 -0.00023 0.00152 0.00001
Y4 0.00524 0.00803 0.00457
La1 0.00997 -0.00653 0.01437
La2 0.00631 0.00807 -0.00541
La3 -0.00070 0.00035 0.00031
La4 0.00040 -0.00064 -0.00134

Ge5 moved by -0.00723 -0.01314 0.00000; energy -294489.569059
Li1 0.00023 -0.00025 0.00041
Li2 0.00261 0.00064 -0.00050
Li3 0.00101 -0.00074 -0.00025
Li4 0.00021 0.00025 0.00100
Cl1 -0.00055 -0.00027 -0.00016
Cl2 -0.00037 0.00028 -0.00082
Cl3 0.00043 0.00000 0.00019
Cl4 0.00014 0.00087 0.00027
Ge1 0.00038 0.00081 -0.00151
Ge2 -0.00005 -0.00044 0.00074
Ge3 0.00083 -0.00008 -0.00136
Ge4 -0.00060 0.00024 0.00048
Ge5 0.14691 0.19947 0.00495
Ge6 -0.00351 0.01043 0.00428
Ge7 0.00017 0.00022 0.00074
Ge8 -0.00366 -0.00098 -0.00024
Ge9 -0.00048 -0.00125 0.00054
Ge10 -0.00245 -0.00620 -0.00047
Ge11 -0.00018 0.00425 -0.00047
Ge12 -0.00318 0.01162 -0.00456
Se1 0.00031 0.00052 -0.00052
Se2 -0.00028 -0.00029 -0.00029
Se3 0.00944 -0.03324 -0.01570
Se4 0.00614 -0.02718 0.01284
Se5 -0.00033 -0.00060 0.00004
Se6 -0.00101 -0.00226 0.00061
Se7 -0.00037 0.00025 -0.00035
Se8 -0.00038 0.00102 -0.00013
Se9 -0.00037 -0.00231 0.00242
Se10 0.00322 -0.00067 0.00016
Se11 -0.00107 -0.00182 0.00033
Se12 -0.00271 -0.00296 0.00193
Se13 0.00062 0.00008 0.00041
Se14 0.00075 -0.00073 -0.00199
Se15 -0.00086 0.00045 -0.00088
Se16 0.00132 0.00216 -0.00009
Se17 -0.00046 -0.00039 -0.00043
Se18 0.00023 0.00103 0.00143
Se19 0.00064 0.00180 0.00098
Se20 0.00172 -0.00027 0.00008
Se21 -0.00001 -0.00241 -0.00162
Se22 0.00098 -0.00255 0.00194
Se23 0.00085 -0.00022 -0.00042
Se24 0.00130 0.00214 -0.00041
Se25 0.00092 -0.00223 0.00044
Se26 0.00009 -0.00071 0.00026
Se27 0.00036 -0.00147 -0.00237
Se28 -0.00008 0.00022 -0.00011
Se29 -0.05864 -0.13971 0.00084
Se30 -0.00088 -0.00369 -0.00244
Se31 -0.06700 -0.00407 -0.00302
Se32 0.00065 -0.00024 0.00220
Se33 -0.00027 0.00032 0.00050
Se34 -0.00008 0.00062 0.00040
Se35 0.00299 0.00439 0.00029
Se36 0.00007 0.00170 -0.00126
Y1 0.00045 -0.00121 0.00035
Y2 -0.01168 0.00607 0.01347
Y3 -0.00105 -0.00139 -0.00069
Y4 -0.00689 -0.00718 -0.00481
La1 -0.01000 0.00535 -0.01382
La2 -0.00530 -0.00778 0.00575
La3 -0.00090 -0.00049 -0.00043
La4 -0.00030 0.00107 0.00083

Ge5 moved by 0.00002 0.00002 0.01500; energy -294489.569863
Li1 0.00018 -0.00029 0.00089
Li2 0.00207 0.00109 0.00072
Li3 0.00172 -0.00060 0.00119
Li4 0.00019 0.00013 0.00140
Cl1 -0.00035 -0.00021 -0.00066
Cl2 -0.00043 0.00029 -0.00128
Cl3 0.00037 -0.00056 -0.00042
Cl4 0.00019 0.00105 -0.00039
Ge1 0.00187 0.00220 -0.00191
Ge2 0.00002 -0.00038 0.00220
Ge3 -0.00086 0.00052 -0.00182
Ge4 -0.00001 0.00053 0.00205
Ge5 -0.00036 -0.00786 -0.13670
Ge6 -0.00558 0.00808 0.02113
Ge7 -0.00038 -0.00102 -0.00061
Ge8 0.00074 0.00074 0.00013
Ge9 0.00143 0.00019 -0.00104
Ge10 0.00050 0.00006 -0.00039
Ge11 0.00087 0.00113 0.00393
Ge12 0.00294 -0.00622 0.02182
Se1 -0.00015 0.00041 -0.00158
Se2 -0.00034 -0.00060 -0.00173
Se3 -0.01853 0.03371 0.04193
Se4 0.01625 -0.02804 0.03753
Se5 0.00013 -0.00005 -0.00180
Se6 -0.00054 -0.00233 -0.00119
Se7 -0.00072 0.00012 -0.00117
Se8 -0.00104 0.00121 0.00004
Se9 -0.00155 -0.00066 0.00154
Se10 -0.00011 -0.00020 -0.00093
Se11 -0.00122 -0.00089 -0.00119
Se12 -0.00251 -0.00397 -0.00276
Se13 0.00055 0.00008 -0.00107
Se14 0.00378 0.00067 -0.00267
Se15 0.00092 0.00049 0.00090
Se16 0.00024 0.00029 -0.00073
Se17 -0.00045 -0.00014 -0.00090
Se18 -0.00014 -0.00073 0.00035
Se19 -0.00024 0.00049 0.00191
Se20 0.00059 -0.00070 0.00139
Se21 0.00015 -0.00107 -0.00462
Se22 -0.00063 0.00075 -0.00421
Se23 -0.00117 -0.00041 0.00133
Se24 -0.00005 -0.00036 0.00132
Se25 -0.00022 -0.00029 0.00095
Se26 -0.00054 -0.00061 -0.00023
Se27 0.00074 0.00027 0.00141
Se28 0.00034 -0.00023 -0.00061
Se29 -0.00055 0.00116 0.01605
Se30 0.00302 0.00288 -0.00212
Se31 0.00288 0.00028 0.01553
Se32 -0.00370 -0.00085 -0.00224
Se33 -0.00050 -0.00083 0.00145
Se34 -0.00003 0.00031 -0.00046
Se35 -0.00015 0.00018 0.00064
Se36 0.00017 0.00022 -0.00003
Y1 0.00051 -0.00096 0.00291
Y2 -0.00487 -0.00552 -0.00346
Y3 -0.00041 0.00105 0.00290
Y4 0.00779 0.00235 -0.00283
La1 0.00727 0.00626 -0.00250
La2 -0.00876 -0.00303 -0.00363
La3 -0.00035 0.00002 0.00165
La4 -0.00099 0.00039 0.00270

Ge5 moved by -0.00002 -0.00002 -0.01500; energy -294489.569846
Li1 0.00022 -0.00025 -0.00013
Li2 0.00285 0.00040 -0.00128
Li3 0.00041 -0.00091 -0.00097
Li4 0.00015 0.00036 0.00104
Cl1 -0.00054 0.00003 0.00020
Cl2 -0.00008 0.00012 -0.00051
Cl3 0.00048 0.00017 0.00015
Cl4 0.00032 0.00074 0.00080
Ge1 -0.00060 -0.00108 0.00067
Ge2 0.00012 -0.00021 -0.00105
Ge3 0.00274 0.00148 0.00076
Ge4 0.00001 0.00118 -0.00102
Ge5 0.00299 0.00194 0.13809
Ge6 0.00560 -0.00679 -0.02081
Ge7 0.00155 0.00148 0.00095
Ge8 0.00006 0.00088 -0.00059
Ge9 -0.00182 -0.00091 0.00061
Ge10 0.00022 -0.00015 -0.00097
Ge11 -0.00025 0.00006 -0.00477
Ge12 -0.00378 0.00667 -0.02175
Se1 0.00065 0.00050 0.00144
Se2 0.00003 0.00019 0.00141
Se3 0.01806 -0.03144 -0.03977
Se4 -0.01807 0.03104 -0.04028
Se5 -0.00060 -0.00085 0.00129
Se6 -0.00128 -0.00232 0.00155
Se7 -0.00041 0.00037 0.00037
Se8 -0.00063 0.00087 0.00048
Se9 0.00081 0.00063 -0.00040
Se10 0.00025 -0.00019 0.00116
Se11 -0.00014 -0.00139 0.00158
Se12 0.00035 0.00304 0.00244
Se13 -0.00006 0.00011 0.00181
Se14 -0.00328 -0.00185 0.00165
Se15 -0.00132 -0.00113 -0.00156
Se16 0.00009 -0.00036 0.00062
Se17 -0.00051 -0.00100 0.00006
Se18 0.00031 -0.00049 0.00065
Se19 -0.00065 -0.00061 -0.00125
Se20 -0.00088 -0.00024 -0.00129
Se21 -0.00080 0.00108 0.00443
Se22 0.00063 -0.00080 0.00428
Se23 0.00009 -0.00055 -0.00188
Se24 0.00045 0.00105 -0.00102
Se25 -0.00034 -0.00026 -0.00035
Se26 -0.00037 -0.00033 0.00002
Se27 -0.00050 -0.00054 -0.00147
Se28 -0.00064 0.00087 0.00071
Se29 0.00110 -0.00003 -0.01681
Se30 -0.00217 -0.00342 0.00256
Se31 -0.00410 -0.00066 -0.01564
Se32 0.00393 0.00043 0.00257
Se33 0.00119 0.00066 -0.00106
Se34 -0.00028 -0.00010 0.00116
Se35 -0.00004 0.00081 -0.00023
Se36 -0.00007 0.00073 -0.00013
Y1 0.00136 0.00115 -0.00263
Y2 0.00520 0.00643 0.00294
Y3 -0.00087 -0.00090 -0.00356
Y4 -0.00943 -0.00147 0.00250
La1 -0.00728 -0.00746 0.00314
La2 0.00974 0.00333 0.00409
La3 -0.00124 -0.00016 -0.00176
La4 0.00109 0.00004 -0.00321

Ge6 moved by 0.01500 -0.00002 0.00000; energy -294489.569113
Li1 0.00021 -0.00082 -0.00009
Li2 -0.00063 0.00138 0.00196
Li3 0.00365 0.00114 0.00124
Li4 -0.00013 -0.00091 0.00146
Cl1 -0.00043 0.00140 0.00096
Cl2 0.00000 0.00014 -0.00111
Cl3 0.00151 -0.00211 -0.00066
Cl4 0.00059 0.00083 0.00023
Ge1 0.00678 0.00097 -0.00028
Ge2 0.00063 0.00048 -0.00092
Ge3 0.00340 0.00284 -0.00046
Ge4 0.00010 0.00063 -0.00018
Ge5 -0.00682 0.00740 -0.00512
Ge6 -0.23815 -0.03772 0.00076
Ge7 0.00123 0.00065 0.00003
Ge8 0.00127 0.00095 0.00078
Ge9 -0.00001 -0.00036 -0.00012
Ge10 0.00019 0.00019 0.00005
Ge11 -0.00413 0.00536 0.00284
Ge12 -0.00284 0.00166 -0.00055
Se1 0.00064 0.00059 -0.00042
Se2 -0.00062 -0.00035 0.00098
Se3 0.00179 -0.00169 0.00201
Se4 0.02111 -0.01854 -0.01046
Se5 -0.00021 -0.00069 0.00034
Se6 -0.00186 -0.00333 0.00003
Se7 -0.00131 0.00038 0.00057
Se8 -0.00613 -0.00015 0.00133
Se9 -0.00301 0.00010 -0.00031
Se10 -0.00023 0.00042 0.00033
Se11 -0.00067 -0.00123 -0.00181
Se12 0.03438 0.05537 -0.00154
Se13 0.00290 -0.00030 0.00231
Se14 0.15698 -0.01463 0.00036
Se15 -0.00080 -0.00357 -0.00031
Se16 0.00209 -0.00058 -0.00231
Se17 -0.00061 -0.00055 -0.00058
Se18 0.00007 -0.00262 0.00004
Se19 -0.00108 -0.00119 0.00029
Se20 -0.00009 -0.00060 -0.00027
Se21 0.01720 -0.01821 0.01458
Se22 0.00138 -0.00084 -0.00054
Se23 -0.00266 -0.00072 -0.00108
Se24 0.00046 0.00032 0.00034
Se25 -0.00133 0.00025 -0.00074
Se26 -0.00050 -0.00043 -0.00007
Se27 -0.00025 0.00003 0.00008
Se28 -0.00103 0.00038 0.00010
Se29 -0.00051 -0.00048 0.00144
Se30 0.00029 -0.00042 0.00035
Se31 0.00299 -0.00048 -0.00192
Se32 0.00064 -0.00012 0.00038
Se33 0.00043 -0.00014 0.00022
Se34 0.00175 0.00001 0.00262
Se35 -0.00024 -0.00006 0.00059
Se36 -0.00004 0.00036 -0.00005
Y1 -0.00081 0.01317 -0.01502
Y2 0.00159 0.00013 -0.00066
Y3 -0.00110 0.00076 -0.00103
Y4 -0.00135 0.00092 0.00041
La1 0.01186 0.00153 -0.00535
La2 -0.00061 0.01274 0.01374
La3 0.00049 0.00064 0.00038
La4 0.00165 -0.00029 -0.00018

Ge6 moved by -0.01500 0.00002 0.00000; energy -294489.569167
Li1 0.00019 0.00027 0.00085
Li2 0.00553 0.00011 -0.00254
Li3 -0.00152 -0.00267 -0.00104
Li4 0.00048 0.00139 0.00098
Cl1 -0.00047 -0.00154 -0.00140
Cl2 -0.00051 0.00028 -0.00068
Cl3 -0.00066 0.00175 0.00039
Cl4 -0.00008 0.00096 0.00020
Ge1 -0.00559 0.00012 -0.00096
Ge2 -0.00047 -0.00108 0.00207
Ge3 -0.00149 -0.00083 -0.00060
Ge4 -0.00009 0.00108 0.00121
Ge5 0.00644 -0.00800 0.00606
Ge6 0.22724 0.03977 -0.00071
Ge7 -0.00005 -0.00019 0.00031
Ge8 -0.00044 0.00065 -0.00124
Ge9 -0.00039 -0.00035 -0.00031
Ge10 0.00054 -0.00029 -0.00142
Ge11 0.00468 -0.00415 -0.00361
Ge12 0.00201 -0.00127 0.00035
Se1 -0.00014 0.00032 0.00027
Se2 0.00033 -0.00004 -0.00131
Se3 -0.00111 0.00176 -0.00233
Se4 -0.02163 0.01973 0.01095
Se5 -0.00026 -0.00021 -0.00086
Se6 0.00004 -0.00133 0.00034
Se7 0.00017 0.00011 -0.00137
Se8 0.00448 0.00225 -0.00082
Se9 0.00229 -0.00011 0.00144
Se10 0.00034 -0.00079 -0.00011
Se11 -0.00069 -0.00106 0.00220
Se12 -0.03647 -0.05758 0.00126
Se13 -0.00242 0.00049 -0.00152
Se14 -0.14578 0.01367 -0.00127
Se15 0.00041 0.00290 -0.00035
Se16 -0.00176 0.00051 0.00218
Se17 -0.00035 -0.00058 -0.00027
Se18 0.00009 0.00140 0.00095
Se19 0.00019 0.00106 0.00036
Se20 -0.00021 -0.00034 0.00037
Se21 -0.01760 0.01820 -0.01484
Se22 -0.00137 0.00080 0.00056
Se23 0.00159 -0.00023 0.00052
Se24 -0.00006 0.00035 -0.00004
Se25 0.00075 -0.00080 0.00134
Se26 -0.00041 -0.00051 -0.00015
Se27 0.00047 -0.00029 -0.00014
Se28 0.00074 0.00028 0.00001
Se29 0.00056 0.00066 -0.00218
Se30 0.00054 -0.00012 0.00011
Se31 -0.00317 0.00009 0.00184
Se32 -0.00039 -0.00028 -0.00003
Se33 0.00027 -0.00001 0.00017
Se34 -0.00206 0.00017 -0.00189
Se35 0.00006 0.00104 -0.00017
Se36 0.00013 0.00058 -0.00011
Y1 0.00270 -0.01290 0.01522
Y2 -0.00119 0.00079 0.00017
Y3 -0.00018 -0.00062 0.00033
Y4 -0.00034 -0.00007 -0.00069
La1 -0.01189 -0.00279 0.00606
La2 0.00157 -0.01242 -0.01329
La3 -0.00208 -0.00078 -0.00051
La4 -0.00152 0.00071 -0.00035

Ge6 moved by 0.00723 0.01314 0.00000; energy -294489.568981
Li1 0.00009 -0.00012 0.00055
Li2 -0.00102 0.00475 0.00536
Li3 0.00665 0.00108 0.00631
Li4 -0.00058 0.00020 0.00163
Cl1 0.00099 0.00036 -0.00057
Cl2 0.00023 -0.00027 -0.00132
Cl3 0.00162 -0.00323 -0.00135
Cl4 0.00040 0.00076 -0.00035
Ge1 0.00368 0.00203 -0.00007
Ge2 -0.00010 0.00011 0.00038
Ge3 0.00348 0.00712 -0.00048
Ge4 0.00097 0.00116 0.00176
Ge5 0.00284 -0.00972 0.00431
Ge6 -0.14468 -0.20878 0.00954
Ge7 0.00068 0.00040 0.00019
Ge8 0.00070 0.00081 -0.00089
Ge9 0.00044 0.00005 -0.00024
Ge10 0.00066 0.00061 -0.00157
Ge11 0.00260 -0.01303 -0.00562
Ge12 0.00035 -0.00360 -0.00055
Se1 0.00018 0.00051 -0.00050
Se2 -0.00039 -0.00080 0.00023
Se3 -0.00007 0.00241 -0.00136
Se4 -0.00747 0.02838 0.01254
Se5 -0.00035 -0.00048 -0.00003
Se6 -0.00242 -0.00440 -0.00089
Se7 -0.00128 0.00011 -0.00020
Se8 -0.00178 0.00214 0.00013
Se9 -0.00301 0.00171 -0.00039
Se10 0.00022 0.00136 0.00235
Se11 -0.00009 0.00280 -0.00376
Se12 0.05309 0.14016 0.00069
Se13 -0.00072 0.00028 0.00252
Se14 0.07457 0.00226 -0.00052
Se15 -0.00129 -0.00268 -0.00052
Se16 0.00086 -0.00059 -0.00058
Se17 -0.00079 -0.00077 -0.00119
Se18 -0.00386 -0.00521 0.00080
Se19 -0.00142 -0.00173 0.00084
Se20 0.00000 -0.00025 -0.00014
Se21 -0.00915 0.03671 -0.01882
Se22 -0.00121 0.00258 0.00260
Se23 -0.00253 -0.00061 -0.00054
Se24 0.00017 0.00040 0.00059
Se25 -0.00096 -0.00001 -0.00017
Se26 -0.00059 -0.00045 -0.00010
Se27 0.00013 0.00009 0.00010
Se28 -0.00040 0.00019 -0.00059
Se29 0.00076 0.00318 0.00226
Se30 0.00080 0.00046 0.00052
Se31 -0.00047 0.00000 -0.00152
Se32 -0.00018 -0.00023 0.00029
Se33 0.00028 -0.00051 0.00026
Se34 0.00061 -0.00009 0.00051
Se35 -0.00021 -0.00058 0.00136
Se36 0.00005 0.00037 0.00002
Y1 0.00720 0.00856 -0.00583
Y2 0.00072 -0.00036 -0.00120
Y3 -0.00023 0.00158 -0.00073
Y4 -0.00052 0.00173 -0.00005
La1 0.01616 -0.00821 -0.01537
La2 0.00567 0.00826 0.00604
La3 -0.00090 0.00213 0.00268
La4 0.00080 -0.00108 0.00066

Ge6 moved by -0.00723 -0.01314 0.00000; energy -294489.568911
Li1 0.00030 -0.00043 0.00021
Li2 0.00597 -0.00332 -0.00598
Li3 -0.00460 -0.00264 -0.00615
Li4 0.00093 0.00028 0.00081
Cl1 -0.00190 -0.00051 0.00012
Cl2 -0.00075 0.00069 -0.00046
Cl3 -0.00078 0.00289 0.00109
Cl4 0.00012 0.00104 0.00077
Ge1 -0.00244 -0.00091 -0.00117
Ge2 0.00025 -0.00071 0.00077
Ge3 -0.00154 -0.00509 -0.00057
Ge4 -0.00097 0.00053 -0.00074
Ge5 -0.00311 0.00920 -0.00337
Ge6 0.14788 0.22055 -0.00871
Ge7 0.00049 0.00006 0.00015
Ge8 0.00010 0.00080 0.00044
Ge9 -0.00084 -0.00076 -0.00019
Ge10 0.00006 -0.00073 0.00021
Ge11 -0.00191 0.01425 0.00483
Ge12 -0.00116 0.00399 0.00034
Se1 0.00032 0.00041 0.00035
Se2 0.00009 0.00040 -0.00055
Se3 0.00074 -0.00234 0.00105
Se4 0.00661 -0.02742 -0.01208
Se5 -0.00012 -0.00042 -0.00048
Se6 0.00059 -0.00025 0.00126
Se7 0.00015 0.00038 -0.00060
Se8 0.00011 -0.00006 0.00038
Se9 0.00228 -0.00176 0.00151
Se10 -0.00009 -0.00174 -0.00214
Se11 -0.00127 -0.00511 0.00423
Se12 -0.05987 -0.15130 -0.00098
Se13 0.00120 -0.00011 -0.00177
Se14 -0.07205 -0.00402 -0.00051
Se15 0.00088 0.00208 -0.00016
Se16 -0.00054 0.00054 0.00046
Se17 -0.00016 -0.00036 0.00036
Se18 0.00402 0.00401 0.00019
Se19 0.00052 0.00161 -0.00019
Se20 -0.00029 -0.00069 0.00024
Se21 0.00809 -0.03651 0.01802
Se22 0.00119 -0.00262 -0.00255
Se23 0.00146 -0.00036 -0.00002
Se24 0.00023 0.00029 -0.00029
Se25 0.00041 -0.00055 0.00078
Se26 -0.00031 -0.00049 -0.00012
Se27 0.00010 -0.00035 -0.00016
Se28 0.00012 0.00046 0.00070
Se29 -0.00070 -0.00300 -0.00306
Se30 0.00004 -0.00101 -0.00005
Se31 0.00029 -0.00040 0.00148
Se32 0.00043 -0.00017 0.00007
Se33 0.00041 0.00036 0.00013
Se34 -0.00094 0.00030 0.00020
Se35 0.00003 0.00158 -0.00096
Se36 0.00005 0.00058 -0.00018
Y1 -0.00528 -0.00836 0.00606
Y2 -0.00034 0.00128 0.00072
Y3 -0.00105 -0.00145 0.00005
Y4 -0.00117 -0.00089 -0.00025
La1 -0.01621 0.00706 0.01605
La2 -0.00466 -0.00798 -0.00556
La3 -0.00069 -0.00228 -0.00281
La4 -0.00071 0.00151 -0.00120

Ge6 moved by 0.00002 0.00002 0.01500; energy -294489.569888
Li1 0.00030 -0.00047 0.00075
Li2 0.00328 0.00201 -0.00134
Li3 0.00076 0.00088 -0.00203
Li4 0.00017 0.00006 0.00021
Cl1 -0.00007 -0.00017 0.00010
Cl2 -0.00157 0.00140 -0.00039
Cl3 0.00016 0.00007 0.00047
Cl4 0.00000 0.00057 0.00044
Ge1 0.00038 0.00084 -0.00005
Ge2 0.00075 0.00163 -0.00060
Ge3 0.00130 0.00038 -0.00002
Ge4 -0.00183 0.00017 -0.00077
Ge5 0.00353 -0.00684 0.02158
Ge6 0.00183 0.00746 -0.13322
Ge7 0.00067 0.00043 0.00158
Ge8 -0.00093 -0.00042 -0.00138
Ge9 -0.00003 -0.00042 0.00131
Ge10 0.00225 0.00019 -0.00185
Ge11 -0.00249 0.00768 0.02186
Ge12 -0.00071 -0.00006 0.00426
Se1 0.00088 0.00060 -0.00162
Se2 -0.00145 -0.00024 0.00198
Se3 -0.00001 0.00090 -0.00471
Se4 -0.01803 0.02841 0.03531
Se5 -0.00026 -0.00085 -0.00125
Se6 -0.00050 -0.00113 0.00198
Se7 -0.00028 0.00028 -0.00046
Se8 -0.00104 0.00066 0.00120
Se9 0.00002 -0.00077 0.00001
Se10 0.00132 0.00019 0.00123
Se11 -0.00307 -0.00457 -0.00170
Se12 -0.00313 0.00111 0.01521
Se13 0.00377 0.00105 -0.00270
Se14 0.00381 -0.00113 0.01289
Se15 -0.00043 -0.00064 -0.00108
Se16 -0.00106 -0.00092 0.00100
Se17 -0.00045 -0.00017 -0.00034
Se18 0.00090 0.00068 0.00085
Se19 -0.00078 -0.00077 0.00190
Se20 0.00008 -0.00006 -0.00135
Se21 0.01897 -0.03420 0.04196
Se22 0.00062 -0.00048 -0.00459
Se23 0.00052 -0.00064 0.00120
Se24 -0.00036 0.00034 -0.00107
Se25 -0.00025 -0.00045 0.00009
Se26 -0.00041 -0.00050 -0.00079
Se27 -0.00010 -0.00019 -0.00076
Se28 -0.00086 -0.00025 0.00087
Se29 0.00258 0.00301 -0.00284
Se30 0.00028 -0.00041 -0.00113
Se31 -0.00368 -0.00128 -0.00269
Se32 0.00004 -0.00020 -0.00133
Se33 0.00024 -0.00014 -0.00064
Se34 0.00085 0.00103 0.00199
Se35 0.00007 0.00050 0.00007
Se36 0.00002 0.00049 -0.00074
Y1 -0.00958 -0.00290 -0.00289
Y2 -0.00085 0.00060 0.00270
Y3 -0.00097 -0.00098 0.00279
Y4 -0.00052 0.00155 0.00275
La1 -0.00697 -0.00705 -0.00262
La2 0.00950 0.00374 -0.00246
La3 0.00107 0.00044 -0.00171
La4 0.00175 -0.00003 0.00258

Ge6 moved by -0.00002 -0.00002 -0.01500; energy -294489.569878
Li1 0.00010 -0.00007 0.00002
Li2 0.00165 -0.00054 0.00079
Li3 0.00134 -0.00239 0.00226
Li4 0.00017 0.00043 0.00223
Cl1 -0.00082 -0.00001 -0.00058
Cl2 0.00107 -0.00100 -0.00139
Cl3 0.00069 -0.00046 -0.00075
Cl4 0.00051 0.00122 -0.00002
Ge1 0.00087 0.00029 -0.00119
Ge2 -0.00061 -0.00222 0.00175
Ge3 0.00058 0.00164 -0.00105
Ge4 0.00183 0.00153 0.00179
Ge5 -0.00388 0.00632 -0.02037
Ge6 0.00106 -0.01171 0.13410
Ge7 0.00051 0.00003 -0.00125
Ge8 0.00175 0.00203 0.00092
Ge9 -0.00036 -0.00028 -0.00174
Ge10 -0.00154 -0.00030 0.00049
Ge11 0.00310 -0.00646 -0.02298
Ge12 -0.00012 0.00047 -0.00447
Se1 -0.00038 0.00032 0.00147
Se2 0.00114 -0.00016 -0.00229
Se3 0.00070 -0.00085 0.00442
Se4 0.01625 -0.02556 -0.03275
Se5 -0.00021 -0.00005 0.00074
Se6 -0.00132 -0.00351 -0.00161
Se7 -0.00085 0.00021 -0.00034
Se8 -0.00061 0.00142 -0.00069
Se9 -0.00076 0.00073 0.00111
Se10 -0.00120 -0.00057 -0.00101
Se11 0.00172 0.00229 0.00213
Se12 0.00144 -0.00099 -0.01557
Se13 -0.00331 -0.00088 0.00347
Se14 -0.00437 -0.00004 -0.01397
Se15 0.00004 -0.00001 0.00042
Se16 0.00139 0.00087 -0.00112
Se17 -0.00051 -0.00095 -0.00050
Se18 -0.00074 -0.00190 0.00015
Se19 -0.00011 0.00065 -0.00125
Se20 -0.00038 -0.00088 0.00145
Se21 -0.02064 0.03663 -0.04477
Se22 -0.00062 0.00043 0.00462
Se23 -0.00161 -0.00033 -0.00176
Se24 0.00076 0.00035 0.00138
Se25 -0.00031 -0.00011 0.00052
Se26 -0.00049 -0.00044 0.00058
Se27 0.00032 -0.00008 0.00070
Se28 0.00058 0.00089 -0.00077
Se29 -0.00251 -0.00282 0.00206
Se30 0.00055 -0.00013 0.00160
Se31 0.00348 0.00088 0.00263
Se32 0.00021 -0.00020 0.00168
Se33 0.00046 -0.00001 0.00104
Se34 -0.00117 -0.00083 -0.00127
Se35 -0.00025 0.00049 0.00034
Se36 0.00007 0.00045 0.00059
Y1 0.01151 0.00312 0.00322
Y2 0.00123 0.00033 -0.00318
Y3 -0.00031 0.00113 -0.00348
Y4 -0.00118 -0.00070 -0.00303
La1 0.00696 0.00585 0.00319
La2 -0.00852 -0.00345 0.00285
La3 -0.00267 -0.00058 0.00160
La4 -0.00166 0.00046 -0.00313

Ge7 moved by 0.01500 -0.00002 0.00000; energy -294489.569195
Li1 0.00017 -0.00026 0.00058
Li2 0.00254 0.00041 -0.00002
Li3 0.00078 -0.00113 0.00026
Li4 0.00017 0.00024 0.00125
Cl1 -0.00055 -0.00010 -0.00036
Cl2 -0.00022 0.00019 -0.00098
Cl3 0.00060 -0.00020 -0.00024
Cl4 0.00045 0.00099 0.00006
Ge1 -0.00134 -0.00019 -0.00072
Ge2 -0.00247 -0.00524 -0.00208
Ge3 0.00190 0.00081 -0.00044
Ge4 0.00081 0.00118 0.00065
Ge5 0.00079 -0.00035 -0.00046
Ge6 0.00067 0.00036 0.00036
Ge7 -0.22765 0.01696 0.00118
Ge8 -0.00303 -0.00364 0.00254
Ge9 0.00307 -0.00275 -0.00014
Ge10 0.00139 0.00026 -0.00094
Ge11 0.00130 0.00024 0.00099
Ge12 0.00702 0.00099 0.00001
Se1 -0.00066 0.00043 0.00031
Se2 0.00085 0.00079 0.00070
Se3 -0.00132 0.00000 -0.00010
Se4 -0.00057 0.00049 0.00030
Se5 0.01319 0.01397 -0.00863
Se6 -0.00067 -0.00257 0.00082
Se7 -0.00012 0.00056 0.00108
Se8 -0.00052 0.00106 0.00031
Se9 0.00015 -0.00009 0.00053
Se10 0.00243 0.00080 0.00326
Se11 -0.00234 -0.00110 -0.00113
Se12 -0.00121 -0.00053 -0.00011
Se13 -0.00111 -0.00035 0.00044
Se14 -0.00005 -0.00080 -0.00058
Se15 -0.00033 -0.00040 -0.00032
Se16 -0.00023 0.00027 -0.00073
Se17 0.00105 -0.00005 -0.00244
Se18 0.00006 -0.00025 0.00063
Se19 -0.00048 -0.00054 -0.00045
Se20 0.01431 0.01492 0.01055
Se21 -0.00054 0.00016 -0.00057
Se22 -0.00122 0.00033 -0.00025
Se23 0.00037 0.00051 -0.00082
Se24 -0.00054 0.00000 -0.00005
Se25 -0.00021 -0.00010 -0.00142
Se26 0.03369 -0.05059 0.00016
Se27 0.14775 0.03590 -0.00348
Se28 0.00243 -0.00022 -0.00227
Se29 -0.00136 -0.00022 0.00086
Se30 -0.00380 0.00097 0.00030
Se31 -0.00122 -0.00051 -0.00008
Se32 -0.00114 -0.00032 0.00012
Se33 -0.00041 0.00126 0.00015
Se34 -0.00048 0.00048 0.00106
Se35 0.00111 0.00092 0.00228
Se36 -0.00150 0.00333 -0.00016
Y1 0.00169 0.00065 0.00003
Y2 0.00201 -0.01228 -0.01495
Y3 0.00695 -0.00225 -0.00520
Y4 0.00665 -0.00182 0.00409
La1 -0.00045 -0.00169 -0.00070
La2 0.00137 0.00084 0.00056
La3 -0.00216 0.00044 0.00044
La4 0.00219 -0.01114 0.01396

Ge7 moved by -0.01500 0.00002 0.00000; energy -294489.569228
Li1 0.00022 -0.00028 0.00019
Li2 0.00238 0.00108 -0.00053
Li3 0.00135 -0.00038 -0.00004
Li4 0.00017 0.00025 0.00118
Cl1 -0.00034 -0.00008 -0.00011
Cl2 -0.00028 0.00022 -0.00081
Cl3 0.00026 -0.00018 -0.00004
Cl4 0.00007 0.00080 0.00036
Ge1 0.00258 0.00127 -0.00053
Ge2 0.00252 0.00453 0.00316
Ge3 -0.00001 0.00120 -0.00063
Ge4 -0.00079 0.00053 0.00038
Ge5 -0.00105 -0.00028 0.00146
Ge6 -0.00060 0.00084 0.00020
Ge7 0.21868 -0.02022 -0.00060
Ge8 0.00374 0.00514 -0.00293
Ge9 -0.00343 0.00201 -0.00029
Ge10 -0.00064 -0.00037 -0.00042
Ge11 -0.00064 0.00090 -0.00183
Ge12 -0.00793 -0.00063 -0.00022
Se1 0.00116 0.00047 -0.00046
Se2 -0.00112 -0.00115 -0.00100
Se3 0.00201 0.00009 -0.00023
Se4 -0.00009 0.00052 -0.00019
Se5 -0.01343 -0.01469 0.00808
Se6 -0.00116 -0.00208 -0.00044
Se7 -0.00101 -0.00006 -0.00188
Se8 -0.00114 0.00102 0.00021
Se9 -0.00089 0.00006 0.00059
Se10 -0.00230 -0.00117 -0.00296
Se11 0.00096 -0.00117 0.00150
Se12 -0.00096 -0.00041 -0.00023
Se13 0.00159 0.00052 0.00031
Se14 0.00055 -0.00037 -0.00046
Se15 -0.00006 -0.00023 -0.00035
Se16 0.00056 -0.00031 0.00063
Se17 -0.00203 -0.00104 0.00158
Se18 0.00010 -0.00098 0.00037
Se19 -0.00042 0.00042 0.00110
Se20 -0.01434 -0.01568 -0.01044
Se21 -0.00013 -0.00011 0.00042
Se22 0.00119 -0.00036 0.00029
Se23 -0.00143 -0.00144 0.00025
Se24 0.00094 0.00067 0.00035
Se25 -0.00035 -0.00045 0.00203
Se26 -0.03498 0.05142 -0.00037
Se27 -0.13741 -0.03441 0.00318
Se28 -0.00269 0.00086 0.00233
Se29 0.00139 0.00041 -0.00160
Se30 0.00462 -0.00151 0.00017
Se31 0.00103 0.00011 0.00005
Se32 0.00139 -0.00008 0.00024
Se33 0.00108 -0.00140 0.00024
Se34 0.00017 -0.00026 -0.00036
Se35 -0.00131 0.00011 -0.00184
Se36 0.00158 -0.00234 0.00000
Y1 0.00020 -0.00046 0.00026
Y2 -0.00158 0.01310 0.01436
Y3 -0.00821 0.00246 0.00453
Y4 -0.00834 0.00272 -0.00441
La1 0.00048 0.00049 0.00130
La2 -0.00040 -0.00056 -0.00014
La3 0.00055 -0.00057 -0.00054
La4 -0.00204 0.01149 -0.01439

Ge7 moved by 0.00723 0.01314 0.00000; energy -294489.569450
Li1 0.00035 0.00010 0.00059
Li2 0.00270 0.00067 0.00002
Li3 0.00079 -0.00085 0.00038
Li4 0.00021 0.00043 0.00123
Cl1 -0.00090 -0.00026 -0.00035
Cl2 -0.00016 0.00034 -0.00101
Cl3 0.00046 -0.00014 -0.00021
Cl4 0.00032 0.00110 -0.00040
Ge1 -0.00188 -0.00508 -0.00079
Ge2 -0.00515 -0.01884 -0.00675
Ge3 0.00089 0.00197 -0.00059
Ge4 -0.00007 0.00192 0.00230
Ge5 0.00040 -0.00037 -0.00106
Ge6 0.00071 0.00045 0.00049
Ge7 -0.09139 -0.16861 -0.00261
Ge8 -0.00529 -0.01823 0.00738
Ge9 0.00058 0.00319 -0.00026
Ge10 0.00033 0.00115 -0.00243
Ge11 0.00087 0.00036 0.00125
Ge12 0.00264 0.00273 0.00000
Se1 0.00027 -0.00037 -0.00055
Se2 0.00236 0.00440 0.00305
Se3 -0.00042 -0.00026 0.00063
Se4 -0.00052 0.00057 0.00024
Se5 0.01877 0.05018 -0.02479
Se6 -0.00068 -0.00261 0.00013
Se7 -0.00191 0.00252 -0.00136
Se8 -0.00115 0.00179 0.00008
Se9 0.00035 0.00055 0.00037
Se10 0.00355 0.00144 0.00117
Se11 -0.00138 -0.00118 -0.00040
Se12 -0.00105 -0.00046 -0.00025
Se13 -0.00068 0.00057 -0.00096
Se14 0.00008 -0.00059 -0.00068
Se15 -0.00028 -0.00054 -0.00037
Se16 0.00017 -0.00094 0.00095
Se17 0.00073 -0.00085 -0.00238
Se18 0.00021 -0.00095 0.00056
Se19 -0.00031 -0.00066 0.00019
Se20 0.02045 0.05316 0.02776
Se21 -0.00059 0.00015 -0.00051
Se22 -0.00064 0.00011 -0.00106
Se23 0.00075 0.00398 -0.00261
Se24 0.00023 -0.00046 0.00083
Se25 -0.00150 0.00247 0.00133
Se26 -0.01723 0.07011 0.00003
Se27 0.08952 0.03308 -0.00180
Se28 0.00280 0.00199 -0.00067
Se29 -0.00036 -0.00007 0.00043
Se30 -0.00156 0.00194 0.00040
Se31 -0.00067 0.00037 0.00129
Se32 0.00109 -0.00116 0.00020
Se33 0.00276 -0.00170 0.00022
Se34 -0.00013 -0.00104 -0.00084
Se35 0.00080 -0.00014 0.00250
Se36 -0.00062 0.00150 0.00000
Y1 0.00168 -0.00028 0.00096
Y2 -0.00608 -0.00610 -0.01050
Y3 -0.00448 -0.00274 0.00885
Y4 -0.00454 -0.00281 -0.00864
La1 -0.00133 -0.00006 -0.00036
La2 0.00127 -0.00018 -0.00069
La3 -0.00103 -0.00129 0.00062
La4 -0.00510 -0.00544 0.00946

Ge7 moved by -0.00723 -0.01314 0.00000; energy -294489.569434
Li1 0.00005 -0.00063 0.00017
Li2 0.00222 0.00082 -0.00057
Li3 0.00134 -0.00066 -0.00016
Li4 0.00013 0.00007 0.00121
Cl1 0.00001 0.00008 -0.00011
Cl2 -0.00035 0.00006 -0.00079
Cl3 0.00040 -0.00024 -0.00007
Cl4 0.00019 0.00068 0.00081
Ge1 0.00314 0.00619 -0.00046
Ge2 0.00528 0.01827 0.00788
Ge3 0.00100 0.00003 -0.00047
Ge4 0.00007 -0.00019 -0.00126
Ge5 -0.00067 -0.00026 0.00206
Ge6 -0.00064 0.00075 0.00007
Ge7 0.09130 0.17008 0.00319
Ge8 0.00607 0.01986 -0.00782
Ge9 -0.00096 -0.00392 -0.00017
Ge10 0.00040 -0.00123 0.00106
Ge11 -0.00022 0.00078 -0.00210
Ge12 -0.00349 -0.00236 -0.00020
Se1 0.00022 0.00127 0.00040
Se2 -0.00266 -0.00479 -0.00338
Se3 0.00110 0.00035 -0.00096
Se4 -0.00014 0.00045 -0.00013
Se5 -0.01945 -0.05215 0.02602
Se6 -0.00113 -0.00205 0.00025
Se7 0.00078 -0.00202 0.00055
Se8 -0.00051 0.00029 0.00044
Se9 -0.00110 -0.00058 0.00076
Se10 -0.00345 -0.00182 -0.00092
Se11 0.00001 -0.00109 0.00077
Se12 -0.00112 -0.00048 -0.00010
Se13 0.00116 -0.00038 0.00170
Se14 0.00043 -0.00057 -0.00036
Se15 -0.00011 -0.00009 -0.00029
Se16 0.00017 0.00088 -0.00104
Se17 -0.00168 -0.00028 0.00151
Se18 -0.00005 -0.00027 0.00044
Se19 -0.00057 0.00053 0.00046
Se20 -0.02100 -0.05528 -0.02960
Se21 -0.00008 -0.00010 0.00036
Se22 0.00061 -0.00013 0.00110
Se23 -0.00182 -0.00493 0.00206
Se24 0.00017 0.00113 -0.00052
Se25 0.00094 -0.00303 -0.00071
Se26 0.01489 -0.06968 -0.00023
Se27 -0.08605 -0.03356 0.00167
Se28 -0.00309 -0.00135 0.00076
Se29 0.00041 0.00027 -0.00118
Se30 0.00239 -0.00247 0.00007
Se31 0.00049 -0.00077 -0.00132
Se32 -0.00081 0.00077 0.00016
Se33 -0.00206 0.00154 0.00017
Se34 -0.00018 0.00124 0.00153
Se35 -0.00099 0.00114 -0.00206
Se36 0.00072 -0.00054 -0.00016
Y1 0.00020 0.00046 -0.00067
Y2 0.00643 0.00702 0.01002
Y3 0.00321 0.00290 -0.00949
Y4 0.00284 0.00367 0.00830
La1 0.00137 -0.00115 0.00096
La2 -0.00032 0.00046 0.00110
La3 -0.00058 0.00116 -0.00072
La4 0.00516 0.00587 -0.00999

Ge7 moved by 0.00002 0.00002 0.01500; energy -294489.569859
Li1 -0.00011 -0.00083 0.00083
Li2 0.00219 0.00081 0.00007
Li3 0.00121 -0.00081 0.00071
Li4 0.00025 0.00020 0.00174
Cl1 -0.00011 -0.00004 -0.00082
Cl2 -0.00044 0.00002 -0.00124
Cl3 0.00041 -0.00053 -0.00080
Cl4 0.00036 0.00066 0.00009
Ge1 0.00117 0.00042 0.00327
Ge2 0.00221 0.00777 0.02156
Ge3 0.00074 0.00130 0.00130
Ge4 0.00195 -0.00005 -0.00137
Ge5 0.00077 -0.00147 -0.00028
Ge6 -0.00010 0.00070 0.00170
Ge7 0.00224 -0.00103 -0.13704
Ge8 -0.00267 -0.00692 0.02142
Ge9 -0.00025 -0.00015 0.00058
Ge10 -0.00134 0.00072 -0.00243
Ge11 -0.00066 0.00190 -0.00145
Ge12 -0.00058 0.00008 0.00010
Se1 -0.00070 0.00122 0.00263
Se2 -0.00047 -0.00115 -0.00473
Se3 -0.00081 0.00005 0.00183
Se4 -0.00048 0.00055 -0.00135
Se5 -0.01378 -0.03324 0.03953
Se6 -0.00128 -0.00218 -0.00150
Se7 0.00111 -0.00257 -0.00278
Se8 -0.00043 0.00112 -0.00093
Se9 -0.00058 0.00090 -0.00073
Se10 0.00348 -0.00018 -0.00225
Se11 -0.00100 -0.00108 -0.00021
Se12 -0.00071 -0.00059 -0.00077
Se13 0.00165 0.00007 0.00124
Se14 0.00039 -0.00056 -0.00119
Se15 -0.00016 -0.00029 -0.00096
Se16 0.00020 -0.00030 0.00011
Se17 -0.00193 0.00110 0.00120
Se18 0.00014 -0.00108 0.00001
Se19 -0.00013 -0.00067 -0.00139
Se20 0.01491 0.03300 0.04151
Se21 0.00001 -0.00025 -0.00109
Se22 0.00071 -0.00071 0.00243
Se23 -0.00025 0.00045 -0.00467
Se24 0.00105 -0.00024 0.00278
Se25 -0.00285 0.00276 -0.00192
Se26 -0.00012 -0.00027 0.01203
Se27 -0.00182 -0.00002 0.01274
Se28 -0.00310 -0.00180 -0.00243
Se29 0.00032 0.00009 -0.00066
Se30 0.00054 -0.00022 0.00145
Se31 -0.00113 0.00002 0.00085
Se32 0.00004 -0.00021 -0.00065
Se33 0.00045 -0.00017 0.00035
Se34 -0.00012 0.00046 0.00055
Se35 0.00075 -0.00090 0.00198
Se36 0.00000 0.00036 -0.00134
Y1 -0.00025 0.00006 0.00211
Y2 -0.01007 0.00271 -0.00256
Y3 -0.00312 0.00373 -0.00247
Y4 0.00152 -0.00321 -0.00262
La1 -0.00042 0.00036 0.00293
La2 0.00166 0.00020 0.00280
La3 -0.00053 0.00157 0.00310
La4 0.01008 -0.00168 -0.00288

Ge7 moved by -0.00002 -0.00002 -0.01500; energy -294489.569853
Li1 0.00051 0.00029 -0.00007
Li2 0.00273 0.00068 -0.00063
Li3 0.00092 -0.00069 -0.00048
Li4 0.00010 0.00029 0.00069
Cl1 -0.00078 -0.00013 0.00035
Cl2 -0.00007 0.00038 -0.00055
Cl3 0.00044 0.00015 0.00052
Cl4 0.00015 0.00112 0.00033
Ge1 0.00006 0.00065 -0.00453
Ge2 -0.00210 -0.00849 -0.02017
Ge3 0.00114 0.00070 -0.00236
Ge4 -0.00195 0.00177 0.00241
Ge5 -0.00105 0.00083 0.00129
Ge6 0.00017 0.00050 -0.00114
Ge7 0.00097 0.00718 0.13743
Ge8 0.00346 0.00845 -0.02216
Ge9 -0.00016 -0.00058 -0.00101
Ge10 0.00207 -0.00082 0.00105
Ge11 0.00130 -0.00077 0.00060
Ge12 -0.00022 0.00028 -0.00030
Se1 0.00121 -0.00033 -0.00279
Se2 0.00020 0.00079 0.00445
Se3 0.00147 0.00005 -0.00217
Se4 -0.00018 0.00047 0.00147
Se5 0.01264 0.03018 -0.03743
Se6 -0.00054 -0.00248 0.00188
Se7 -0.00224 0.00306 0.00196
Se8 -0.00123 0.00096 0.00145
Se9 -0.00016 -0.00092 0.00185
Se10 -0.00338 -0.00019 0.00251
Se11 -0.00036 -0.00120 0.00059
Se12 -0.00146 -0.00035 0.00043
Se13 -0.00116 0.00011 -0.00049
Se14 0.00012 -0.00061 0.00015
Se15 -0.00023 -0.00034 0.00029
Se16 0.00014 0.00026 -0.00021
Se17 0.00096 -0.00223 -0.00207
Se18 0.00002 -0.00015 0.00099
Se19 -0.00076 0.00054 0.00204
Se20 -0.01597 -0.03629 -0.04409
Se21 -0.00069 0.00030 0.00094
Se22 -0.00075 0.00070 -0.00239
Se23 -0.00082 -0.00138 0.00409
Se24 -0.00063 0.00090 -0.00246
Se25 0.00230 -0.00331 0.00256
Se26 -0.00033 -0.00147 -0.01226
Se27 0.00102 -0.00040 -0.01276
Se28 0.00281 0.00244 0.00251
Se29 -0.00027 0.00011 -0.00009
Se30 0.00030 -0.00032 -0.00098
Se31 0.00095 -0.00041 -0.00089
Se32 0.00022 -0.00020 0.00100
Se33 0.00023 0.00002 0.00004
Se34 -0.00019 -0.00025 0.00015
Se35 -0.00094 0.00189 -0.00155
Se36 0.00008 0.00062 0.00119
Y1 0.00212 0.00013 -0.00182
Y2 0.01052 -0.00183 0.00210
Y3 0.00182 -0.00358 0.00176
Y4 -0.00324 0.00406 0.00236
La1 0.00046 -0.00157 -0.00233
La2 -0.00071 0.00007 -0.00239
La3 -0.00107 -0.00170 -0.00320
La4 -0.00993 0.00207 0.00234

Ge8 moved by 0.01500 -0.00002 0.00000; energy -294489.569173
Li1 0.00018 -0.00026 0.00037
Li2 0.00256 0.00043 -0.00054
Li3 0.00079 -0.00111 -0.00006
Li4 0.00017 0.00028 0.00105
Cl1 -0.00057 -0.00013 -0.00014
Cl2 -0.00023 0.00017 -0.00082
Cl3 0.00060 -0.00009 0.00002
Cl4 0.00045 0.00086 0.00033
Ge1 -0.00229 -0.00509 0.00238
Ge2 -0.00197 -0.00123 0.00075
Ge3 0.00176 0.00122 -0.00070
Ge4 0.00092 0.00068 0.00040
Ge5 0.00719 0.00025 0.00083
Ge6 0.00090 0.00048 -0.00106
Ge7 -0.00285 -0.00442 -0.00290
Ge8 -0.23038 0.02130 0.00169
Ge9 0.00077 -0.00004 0.00004
Ge10 0.00360 -0.00244 -0.00055
Ge11 0.00098 0.00040 -0.00051
Ge12 0.00047 0.00020 0.00099
Se1 0.00020 0.00000 0.00069
Se2 0.00101 0.00099 -0.00127
Se3 -0.00132 0.00008 -0.00037
Se4 -0.00204 0.00057 0.00046
Se5 0.00067 0.00071 0.00023
Se6 -0.00072 -0.00255 -0.00038
Se7 -0.00029 0.00030 -0.00033
Se8 -0.00039 0.00146 -0.00100
Se9 0.00241 -0.00061 0.00292
Se10 0.14829 0.03432 0.00163
Se11 -0.00080 -0.00119 0.00015
Se12 -0.00280 -0.00045 0.00119
Se13 -0.00007 -0.00010 0.00050
Se14 -0.00078 -0.00117 -0.00079
Se15 -0.00057 0.00007 -0.00101
Se16 -0.00074 0.00148 0.00001
Se17 -0.00050 -0.00023 -0.00052
Se18 0.00162 0.00010 0.00258
Se19 -0.00123 -0.00015 0.00007
Se20 0.01460 0.01515 -0.00990
Se21 -0.00045 0.00008 0.00032
Se22 -0.00024 -0.00006 -0.00023
Se23 0.01361 0.01482 0.00867
Se24 -0.00042 -0.00024 0.00013
Se25 0.03585 -0.05329 -0.00246
Se26 -0.00059 -0.00032 0.00158
Se27 0.00256 0.00089 -0.00311
Se28 0.00039 0.00029 0.00011
Se29 -0.00417 0.00146 -0.00049
Se30 -0.00092 -0.00058 -0.00100
Se31 -0.00159 -0.00021 -0.00043
Se32 -0.00095 -0.00058 0.00010
Se33 -0.00004 0.00017 0.00088
Se34 -0.00026 0.00002 0.00039
Se35 -0.00165 0.00338 0.00019
Se36 0.00116 0.00108 -0.00223
Y1 0.00166 0.00060 0.00017
Y2 0.00190 -0.01251 0.01467
Y3 0.00019 0.00069 -0.00067
Y4 0.00665 -0.00174 -0.00428
La1 0.00183 -0.01202 -0.01413
La2 0.00840 -0.00167 0.00522
La3 -0.00213 0.00043 -0.00059
La4 -0.00041 -0.00090 0.00076

Ge8 moved by -0.01500 0.00002 0.00000; energy -294489.569212
Li1 0.00021 -0.00028 0.00039
Li2 0.00236 0.00106 -0.00002
Li3 0.00134 -0.00039 0.00028
Li4 0.00017 0.00022 0.00139
Cl1 -0.00032 -0.00005 -0.00033
Cl2 -0.00028 0.00023 -0.00097
Cl3 0.00026 -0.00029 -0.00030
Cl4 0.00007 0.00092 0.00009
Ge1 0.00346 0.00610 -0.00356
Ge2 0.00209 0.00059 0.00040
Ge3 0.00014 0.00078 -0.00036
Ge4 -0.00091 0.00103 0.00064
Ge5 -0.00758 -0.00087 0.00016
Ge6 -0.00081 0.00074 0.00162
Ge7 0.00393 0.00477 0.00317
Ge8 0.22100 -0.02329 -0.00226
Ge9 -0.00115 -0.00067 -0.00047
Ge10 -0.00284 0.00231 -0.00081
Ge11 -0.00033 0.00073 -0.00034
Ge12 -0.00125 0.00017 -0.00118
Se1 0.00029 0.00091 -0.00083
Se2 -0.00129 -0.00135 0.00093
Se3 0.00201 0.00001 0.00003
Se4 0.00139 0.00043 -0.00035
Se5 -0.00113 -0.00157 -0.00073
Se6 -0.00110 -0.00210 0.00075
Se7 -0.00084 0.00020 -0.00048
Se8 -0.00127 0.00062 0.00151
Se9 -0.00313 0.00057 -0.00176
Se10 -0.13800 -0.03308 -0.00134
Se11 -0.00056 -0.00108 0.00023
Se12 0.00061 -0.00049 -0.00152
Se13 0.00053 0.00029 0.00025
Se14 0.00129 0.00000 -0.00025
Se15 0.00018 -0.00070 0.00034
Se16 0.00106 -0.00152 -0.00012
Se17 -0.00046 -0.00090 -0.00033
Se18 -0.00147 -0.00129 -0.00156
Se19 0.00034 0.00003 0.00059
Se20 -0.01465 -0.01592 0.01001
Se21 -0.00022 -0.00003 -0.00047
Se22 0.00021 0.00004 0.00028
Se23 -0.01446 -0.01565 -0.00923
Se24 0.00082 0.00091 0.00017
Se25 -0.03679 0.05457 0.00311
Se26 -0.00032 -0.00061 -0.00180
Se27 -0.00231 -0.00115 0.00299
Se28 -0.00067 0.00036 -0.00001
Se29 0.00420 -0.00127 -0.00026
Se30 0.00174 0.00005 0.00146
Se31 0.00141 -0.00019 0.00041
Se32 0.00120 0.00016 0.00025
Se33 0.00073 -0.00032 -0.00049
Se34 -0.00006 0.00019 0.00031
Se35 0.00145 -0.00235 0.00023
Se36 -0.00108 -0.00009 0.00205
Y1 0.00023 -0.00041 0.00011
Y2 -0.00148 0.01333 -0.01506
Y3 -0.00146 -0.00055 -0.00001
Y4 -0.00834 0.00264 0.00401
La1 -0.00176 0.01077 0.01465
La2 -0.00743 0.00200 -0.00482
La3 0.00052 -0.00057 0.00046
La4 0.00052 0.00131 -0.00127

Ge8 moved by 0.00723 0.01314 0.00000; energy -294489.569461
Li1 0.00024 -0.00010 0.00039
Li2 0.00269 0.00067 -0.00058
Li3 0.00080 -0.00084 -0.00019
Li4 0.00029 0.00057 0.00102
Cl1 -0.00091 -0.00028 -0.00007
Cl2 -0.00016 0.00034 -0.00079
Cl3 0.00048 0.00002 0.00041
Cl4 0.00028 0.00095 0.00027
Ge1 -0.00534 -0.01766 0.00684
Ge2 -0.00228 -0.00611 0.00086
Ge3 0.00091 0.00187 -0.00234
Ge4 -0.00008 0.00193 0.00056
Ge5 0.00301 0.00194 0.00060
Ge6 0.00058 0.00047 -0.00143
Ge7 -0.00492 -0.01890 -0.00801
Ge8 -0.08940 -0.16848 0.00273
Ge9 -0.00027 0.00098 0.00164
Ge10 0.00107 0.00343 -0.00083
Ge11 0.00096 0.00049 -0.00067
Ge12 -0.00004 0.00017 0.00146
Se1 0.00034 -0.00009 0.00010
Se2 0.00247 0.00449 -0.00368
Se3 -0.00042 -0.00017 -0.00087
Se4 -0.00091 0.00072 0.00098
Se5 0.00088 0.00416 0.00206
Se6 -0.00076 -0.00255 0.00029
Se7 -0.00092 0.00096 -0.00044
Se8 -0.00204 0.00326 0.00099
Se9 0.00264 0.00146 0.00134
Se10 0.08827 0.03149 0.00059
Se11 -0.00064 -0.00112 0.00028
Se12 -0.00183 -0.00053 0.00045
Se13 0.00011 0.00006 0.00045
Se14 -0.00050 0.00006 0.00085
Se15 -0.00024 -0.00147 0.00076
Se16 0.00206 -0.00154 -0.00013
Se17 -0.00034 -0.00096 -0.00049
Se18 0.00129 -0.00075 0.00237
Se19 -0.00025 -0.00074 0.00095
Se20 0.02080 0.05370 -0.02703
Se21 -0.00058 0.00013 0.00027
Se22 -0.00023 -0.00009 -0.00016
Se23 0.01936 0.04865 0.02351
Se24 0.00019 -0.00046 -0.00046
Se25 -0.01816 0.07270 0.00136
Se26 -0.00166 0.00206 -0.00127
Se27 0.00365 0.00162 -0.00101
Se28 0.00059 0.00096 0.00029
Se29 -0.00218 0.00239 -0.00052
Se30 0.00010 -0.00042 -0.00053
Se31 0.00105 -0.00063 -0.00026
Se32 -0.00047 0.00045 -0.00122
Se33 0.00037 -0.00107 -0.00088
Se34 -0.00025 -0.00010 0.00028
Se35 -0.00074 0.00146 0.00021
Se36 0.00098 -0.00017 -0.00242
Y1 0.00175 -0.00029 -0.00058
Y2 -0.00635 -0.00606 0.00998
Y3 0.00010 -0.00010 0.00065
Y4 -0.00490 -0.00292 0.00872
La1 -0.00517 -0.00614 -0.00932
La2 -0.00293 -0.00324 -0.00815
La3 -0.00110 -0.00131 -0.00063
La4 -0.00132 0.00069 0.00045

Ge8 moved by -0.00723 -0.01314 0.00000; energy -294489.569432
Li1 0.00016 -0.00044 0.00038
Li2 0.00223 0.00082 0.00002
Li3 0.00134 -0.00066 0.00041
Li4 0.00006 -0.00007 0.00142
Cl1 0.00002 0.00011 -0.00039
Cl2 -0.00035 0.00007 -0.00099
Cl3 0.00038 -0.00041 -0.00069
Cl4 0.00023 0.00083 0.00015
Ge1 0.00659 0.01881 -0.00807
Ge2 0.00242 0.00550 0.00028
Ge3 0.00097 0.00016 0.00127
Ge4 0.00008 -0.00022 0.00047
Ge5 -0.00334 -0.00258 0.00040
Ge6 -0.00050 0.00074 0.00200
Ge7 0.00607 0.01939 0.00832
Ge8 0.08923 0.17114 -0.00356
Ge9 -0.00011 -0.00166 -0.00206
Ge10 -0.00034 -0.00355 -0.00053
Ge11 -0.00031 0.00064 -0.00018
Ge12 -0.00075 0.00019 -0.00166
Se1 0.00017 0.00099 -0.00025
Se2 -0.00276 -0.00488 0.00337
Se3 0.00110 0.00027 0.00053
Se4 0.00025 0.00029 -0.00087
Se5 -0.00134 -0.00504 -0.00257
Se6 -0.00105 -0.00211 0.00007
Se7 -0.00021 -0.00046 -0.00036
Se8 0.00037 -0.00118 -0.00047
Se9 -0.00340 -0.00149 -0.00022
Se10 -0.08505 -0.03214 -0.00035
Se11 -0.00072 -0.00115 0.00011
Se12 -0.00035 -0.00041 -0.00079
Se13 0.00036 0.00013 0.00030
Se14 0.00102 -0.00123 -0.00189
Se15 -0.00014 0.00083 -0.00142
Se16 -0.00172 0.00149 0.00002
Se17 -0.00063 -0.00017 -0.00036
Se18 -0.00112 -0.00047 -0.00135
Se19 -0.00064 0.00061 -0.00029
Se20 -0.02139 -0.05591 0.02913
Se21 -0.00009 -0.00008 -0.00042
Se22 0.00021 0.00007 0.00020
Se23 -0.02069 -0.05065 -0.02577
Se24 0.00020 0.00113 0.00076
Se25 0.01610 -0.07184 -0.00070
Se26 0.00075 -0.00300 0.00105
Se27 -0.00343 -0.00190 0.00093
Se28 -0.00088 -0.00031 -0.00019
Se29 0.00222 -0.00220 -0.00023
Se30 0.00073 -0.00010 0.00099
Se31 -0.00121 0.00025 0.00023
Se32 0.00072 -0.00085 0.00157
Se33 0.00032 0.00090 0.00126
Se34 -0.00006 0.00031 0.00042
Se35 0.00055 -0.00047 0.00021
Se36 -0.00089 0.00113 0.00225
Y1 0.00013 0.00048 0.00086
Y2 0.00670 0.00699 -0.01047
Y3 -0.00137 0.00024 -0.00132
Y4 0.00319 0.00379 -0.00897
La1 0.00515 0.00496 0.00994
La2 0.00390 0.00352 0.00854
La3 -0.00050 0.00117 0.00051
La4 0.00143 -0.00028 -0.00097

Ge8 moved by 0.00002 0.00002 0.01500; energy -294489.569876
Li1 0.00012 -0.00027 0.00091
Li2 0.00269 0.00067 0.00008
Li3 0.00094 -0.00070 0.00070
Li4 0.00041 0.00072 0.00171
Cl1 -0.00078 -0.00017 -0.00074
Cl2 -0.00005 0.00041 -0.00127
Cl3 0.00033 0.00001 -0.00030
Cl4 0.00025 0.00126 -0.00050
Ge1 -0.00189 -0.00786 0.02005
Ge2 -0.00059 -0.00035 0.00460
Ge3 -0.00095 0.00200 -0.00246
Ge4 0.00017 0.00053 0.00235
Ge5 -0.00022 -0.00027 0.00086
Ge6 0.00104 -0.00071 -0.00087
Ge7 0.00329 0.00731 0.02206
Ge8 0.00318 0.00581 -0.13425
Ge9 0.00147 -0.00104 -0.00200
Ge10 0.00040 0.00001 0.00008
Ge11 0.00044 0.00046 0.00107
Ge12 -0.00115 0.00129 -0.00087
Se1 0.00002 0.00095 -0.00180
Se2 0.00034 0.00100 -0.00481
Se3 0.00143 0.00008 0.00171
Se4 -0.00104 0.00093 0.00231
Se5 -0.00041 -0.00130 -0.00455
Se6 -0.00064 -0.00242 -0.00150
Se7 -0.00097 0.00017 -0.00160
Se8 -0.00254 0.00384 -0.00222
Se9 0.00267 0.00205 -0.00193
Se10 -0.00043 -0.00091 0.01313
Se11 -0.00106 -0.00103 -0.00041
Se12 -0.00076 -0.00054 -0.00055
Se13 0.00000 0.00011 -0.00036
Se14 -0.00100 -0.00028 0.00039
Se15 -0.00023 -0.00081 -0.00016
Se16 0.00011 0.00000 0.00015
Se17 -0.00058 -0.00007 -0.00089
Se18 0.00152 -0.00236 0.00211
Se19 0.00047 -0.00046 0.00300
Se20 -0.01561 -0.03538 0.04224
Se21 -0.00070 0.00030 -0.00118
Se22 0.00018 0.00004 -0.00133
Se23 0.01303 0.02954 0.03577
Se24 -0.00073 0.00102 0.00281
Se25 -0.00169 0.00066 0.01188
Se26 0.00196 -0.00310 -0.00234
Se27 -0.00331 -0.00009 -0.00236
Se28 0.00009 -0.00057 -0.00120
Se29 0.00003 0.00005 0.00083
Se30 0.00011 -0.00027 -0.00003
Se31 -0.00041 -0.00007 -0.00098
Se32 0.00132 -0.00042 0.00088
Se33 0.00035 0.00015 0.00025
Se34 -0.00018 0.00013 -0.00027
Se35 -0.00009 0.00064 -0.00100
Se36 -0.00081 0.00173 0.00174
Y1 0.00209 0.00004 0.00215
Y2 0.01060 -0.00186 -0.00274
Y3 -0.00176 -0.00009 0.00229
Y4 -0.00343 0.00389 -0.00197
La1 -0.01006 0.00164 -0.00217
La2 0.00365 -0.00367 -0.00201
La3 -0.00112 -0.00168 0.00319
La4 0.00049 -0.00072 0.00232

Ge8 moved by -0.00002 -0.00002 -0.01500; energy -294489.569882
Li1 0.00027 -0.00027 -0.00015
Li2 0.00223 0.00082 -0.00064
Li3 0.00120 -0.00081 -0.00048
Li4 -0.00007 -0.00023 0.00073
Cl1 -0.00011 0.00000 0.00027
Cl2 -0.00046 -0.00001 -0.00052
Cl3 0.00053 -0.00040 0.00002
Cl4 0.00027 0.00052 0.00092
Ge1 0.00311 0.00885 -0.02153
Ge2 0.00071 -0.00029 -0.00344
Ge3 0.00283 0.00002 0.00139
Ge4 -0.00017 0.00117 -0.00131
Ge5 -0.00006 -0.00038 0.00014
Ge6 -0.00097 0.00192 0.00144
Ge7 -0.00215 -0.00694 -0.02145
Ge8 -0.00028 0.00143 0.13398
Ge9 -0.00186 0.00034 0.00158
Ge10 0.00032 -0.00013 -0.00144
Ge11 0.00021 0.00067 -0.00191
Ge12 0.00035 -0.00093 0.00067
Se1 0.00048 -0.00005 0.00165
Se2 -0.00062 -0.00135 0.00445
Se3 -0.00078 0.00001 -0.00204
Se4 0.00037 0.00008 -0.00220
Se5 -0.00004 0.00044 0.00405
Se6 -0.00117 -0.00225 0.00186
Se7 -0.00016 0.00033 0.00079
Se8 0.00087 -0.00176 0.00276
Se9 -0.00342 -0.00208 0.00307
Se10 -0.00049 0.00039 -0.01291
Se11 -0.00030 -0.00124 0.00079
Se12 -0.00141 -0.00040 0.00021
Se13 0.00047 0.00007 0.00111
Se14 0.00152 -0.00089 -0.00143
Se15 -0.00016 0.00018 -0.00051
Se16 0.00021 -0.00004 -0.00026
Se17 -0.00038 -0.00107 0.00005
Se18 -0.00136 0.00114 -0.00109
Se19 -0.00135 0.00032 -0.00233
Se20 0.01455 0.03216 -0.03963
Se21 0.00003 -0.00025 0.00103
Se22 -0.00020 -0.00006 0.00138
Se23 -0.01485 -0.03263 -0.03899
Se24 0.00114 -0.00036 -0.00252
Se25 0.00160 -0.00206 -0.01131
Se26 -0.00286 0.00218 0.00210
Se27 0.00353 -0.00016 0.00227
Se28 -0.00037 0.00122 0.00130
Se29 0.00002 0.00014 -0.00158
Se30 0.00073 -0.00026 0.00050
Se31 0.00023 -0.00032 0.00093
Se32 -0.00107 0.00001 -0.00053
Se33 0.00034 -0.00031 0.00014
Se34 -0.00013 0.00008 0.00097
Se35 -0.00011 0.00037 0.00142
Se36 0.00089 -0.00078 -0.00192
Y1 -0.00022 0.00014 -0.00188
Y2 -0.01015 0.00274 0.00222
Y3 0.00048 0.00023 -0.00295
Y4 0.00170 -0.00303 0.00165
La1 0.01013 -0.00285 0.00280
La2 -0.00272 0.00396 0.00246
La3 -0.00048 0.00154 -0.00333
La4 -0.00038 0.00113 -0.00283

Ge9 moved by 0.01500 -0.00002 0.00000; energy -294489.569422
Li1 0.00052 -0.00019 -0.00011
Li2 0.00267 0.00118 -0.00048
Li3 0.00114 -0.00028 -0.00012
Li4 0.00020 0.00031 0.00114
Cl1 -0.00044 -0.00024 -0.00005
Cl2 -0.00022 0.00027 -0.00078
Cl3 0.00006 -0.00004 0.00000
Cl4 -0.00013 0.00095 0.00036
Ge1 0.00140 0.00013 -0.00056
Ge2 0.00103 -0.00098 -0.00122
Ge3 -0.00523 0.00208 -0.00059
Ge4 -0.01925 0.00473 0.00920
Ge5 -0.00019 0.00001 0.00213
Ge6 0.00023 0.00123 0.00045
Ge7 0.00384 -0.00069 0.00012
Ge8 0.00135 0.00019 0.00143
Ge9 -0.19496 0.01170 -0.00133
Ge10 -0.01825 0.00478 -0.00818
Ge11 0.00033 0.00103 -0.00215
Ge12 0.00295 0.00167 0.00003
Se1 0.06154 -0.00772 0.03249
Se2 -0.00039 0.00012 -0.00017
Se3 -0.00017 -0.00057 -0.00120
Se4 -0.00038 0.00035 -0.00039
Se5 -0.00054 -0.00019 0.00025
Se6 0.00297 -0.00288 -0.00330
Se7 -0.00061 0.00139 0.00145
Se8 -0.00107 0.00124 0.00031
Se9 -0.00064 0.00006 0.00049
Se10 -0.00083 0.00043 -0.00097
Se11 -0.00005 -0.00211 0.00156
Se12 -0.00115 -0.00050 -0.00028
Se13 -0.00023 -0.00024 0.00123
Se14 0.00028 -0.00053 -0.00050
Se15 0.00046 0.00045 -0.00023
Se16 0.00325 0.00218 -0.00076
Se17 0.00176 -0.00317 0.00074
Se18 0.00055 -0.00129 0.00040
Se19 0.00406 -0.00099 0.00343
Se20 -0.00074 -0.00014 -0.00047
Se21 -0.00064 -0.00007 0.00008
Se22 -0.00044 -0.00072 0.00087
Se23 -0.00098 -0.00015 -0.00015
Se24 0.05788 -0.00909 -0.03119
Se25 -0.00007 0.00036 -0.00189
Se26 0.00032 -0.00163 -0.00016
Se27 -0.00015 0.00257 -0.00005
Se28 -0.00122 0.00133 0.00096
Se29 0.00026 -0.00072 -0.00180
Se30 0.00034 0.00087 0.00015
Se31 -0.00043 -0.00045 -0.00082
Se32 0.00122 -0.00357 0.00019
Se33 0.06832 0.05385 -0.00055
Se34 0.00284 0.00224 0.00124
Se35 0.00157 -0.00192 -0.00100
Se36 0.05165 -0.04897 -0.00073
Y1 0.00086 -0.00110 -0.00051
Y2 -0.00425 -0.00112 0.00874
Y3 -0.00957 -0.00170 -0.01086
Y4 -0.00906 -0.00126 0.01027
La1 0.00036 0.00025 0.00133
La2 0.00038 -0.00128 0.00108
La3 -0.00016 -0.00118 -0.00060
La4 -0.00418 -0.00026 -0.00798

Ge9 moved by -0.01500 0.00002 0.00000; energy -294489.569431
Li1 -0.00014 -0.00035 0.00087
Li2 0.00225 0.00031 -0.00008
Li3 0.00099 -0.00123 0.00035
Li4 0.00014 0.00018 0.00129
Cl1 -0.00045 0.00007 -0.00041
Cl2 -0.00028 0.00014 -0.00101
Cl3 0.00080 -0.00034 -0.00027
Cl4 0.00068 0.00083 0.00008
Ge1 -0.00013 0.00099 -0.00068
Ge2 -0.00090 0.00040 0.00238
Ge3 0.00712 -0.00008 -0.00046
Ge4 0.01922 -0.00299 -0.00818
Ge5 -0.00010 -0.00066 -0.00112
Ge6 -0.00016 -0.00003 0.00012
Ge7 -0.00266 0.00113 0.00022
Ge8 -0.00056 0.00142 -0.00190
Ge9 0.19396 -0.01076 0.00070
Ge10 0.01895 -0.00484 0.00683
Ge11 0.00030 0.00010 0.00130
Ge12 -0.00374 -0.00126 -0.00023
Se1 -0.05981 0.00826 -0.03059
Se2 0.00010 -0.00052 -0.00015
Se3 0.00084 0.00066 0.00087
Se4 -0.00028 0.00067 0.00049
Se5 0.00008 -0.00071 -0.00077
Se6 -0.00481 -0.00178 0.00366
Se7 -0.00053 -0.00089 -0.00227
Se8 -0.00060 0.00084 0.00021
Se9 -0.00011 -0.00009 0.00063
Se10 0.00095 -0.00081 0.00121
Se11 -0.00132 -0.00017 -0.00118
Se12 -0.00102 -0.00043 -0.00007
Se13 0.00070 0.00043 -0.00049
Se14 0.00022 -0.00063 -0.00054
Se15 -0.00086 -0.00108 -0.00043
Se16 -0.00291 -0.00221 0.00068
Se17 -0.00273 0.00204 -0.00158
Se18 -0.00039 0.00006 0.00061
Se19 -0.00497 0.00087 -0.00278
Se20 0.00047 -0.00080 0.00058
Se21 -0.00003 0.00012 -0.00024
Se22 0.00042 0.00068 -0.00082
Se23 -0.00010 -0.00083 -0.00041
Se24 -0.05637 0.00937 0.02957
Se25 -0.00049 -0.00090 0.00252
Se26 -0.00123 0.00069 -0.00006
Se27 0.00037 -0.00284 -0.00001
Se28 0.00093 -0.00070 -0.00087
Se29 -0.00021 0.00090 0.00105
Se30 0.00047 -0.00142 0.00031
Se31 0.00023 0.00006 0.00079
Se32 -0.00098 0.00317 0.00016
Se33 -0.06902 -0.05681 0.00101
Se34 -0.00314 -0.00202 -0.00056
Se35 -0.00176 0.00290 0.00141
Se36 -0.05187 0.05169 0.00057
Y1 0.00103 0.00128 0.00081
Y2 0.00462 0.00206 -0.00927
Y3 0.00830 0.00188 0.01016
Y4 0.00738 0.00214 -0.01055
La1 -0.00033 -0.00144 -0.00072
La2 0.00059 0.00155 -0.00068
La3 -0.00144 0.00106 0.00046
La4 0.00429 0.00069 0.00749

Ge9 moved by 0.00723 0.01314 0.00000; energy -294489.569269
Li1 0.00023 -0.00049 0.00018
Li2 0.00247 0.00076 -0.00038
Li3 0.00148 -0.00057 0.00016
Li4 0.00014 0.00017 0.00117
Cl1 -0.00030 -0.00014 -0.00013
Cl2 -0.00037 0.00014 -0.00079
Cl3 0.00031 -0.00026 -0.00017
Cl4 0.00052 0.00060 0.00071
Ge1 0.00096 0.00161 -0.00070
Ge2 0.00101 0.00010 0.00050
Ge3 -0.00054 -0.00039 -0.00042
Ge4 -0.00541 -0.00013 0.00328
Ge5 -0.00002 0.00064 0.00176
Ge6 0.00012 0.00130 0.00030
Ge7 0.00008 0.00447 0.00033
Ge8 0.00114 0.00167 -0.00004
Ge9 -0.08028 -0.19951 -0.00014
Ge10 -0.00443 -0.00075 -0.00296
Ge11 0.00059 0.00136 -0.00139
Ge12 0.00324 0.00614 0.00011
Se1 0.02125 0.00651 0.01125
Se2 -0.00061 -0.00024 -0.00085
Se3 -0.00018 -0.00123 -0.00066
Se4 -0.00042 0.00025 -0.00039
Se5 -0.00127 -0.00051 -0.00019
Se6 0.00017 -0.00199 -0.00063
Se7 0.00040 0.00097 0.00099
Se8 -0.00042 0.00086 0.00028
Se9 -0.00044 -0.00027 0.00070
Se10 0.00010 -0.00070 0.00090
Se11 -0.00146 -0.00180 -0.00008
Se12 -0.00137 -0.00065 -0.00012
Se13 -0.00070 -0.00098 0.00163
Se14 0.00013 -0.00071 -0.00045
Se15 0.00000 0.00008 -0.00016
Se16 0.00199 0.00152 -0.00279
Se17 -0.00019 -0.00028 -0.00187
Se18 0.00009 -0.00033 0.00048
Se19 0.00080 0.00034 0.00087
Se20 -0.00105 -0.00073 0.00014
Se21 -0.00042 0.00000 0.00011
Se22 -0.00100 -0.00188 0.00051
Se23 -0.00092 -0.00037 0.00043
Se24 0.01882 0.00562 -0.00947
Se25 0.00096 -0.00001 -0.00168
Se26 0.00153 -0.00339 -0.00026
Se27 0.00085 -0.00148 -0.00010
Se28 -0.00015 -0.00054 -0.00057
Se29 -0.00095 -0.00089 -0.00038
Se30 -0.00039 -0.00186 -0.00001
Se31 -0.00093 -0.00131 -0.00132
Se32 -0.00053 -0.00484 0.00016
Se33 0.09041 0.09369 -0.00124
Se34 0.00192 0.00156 0.00313
Se35 -0.00007 0.00049 0.00197
Se36 -0.03094 0.06382 -0.00043
Y1 -0.00016 0.00028 -0.00069
Y2 0.00254 0.00854 -0.00528
Y3 -0.01112 0.00854 -0.01521
Y4 -0.01011 0.00885 0.01437
La1 0.00119 -0.00019 0.00005
La2 -0.00073 0.00031 0.00124
La3 -0.00041 0.00064 0.00001
La4 0.00281 0.00756 0.00423

Ge9 moved by -0.00723 -0.01314 0.00000; energy -294489.569235
Li1 0.00016 -0.00005 0.00059
Li2 0.00244 0.00073 -0.00018
Li3 0.00065 -0.00094 0.00006
Li4 0.00020 0.00032 0.00126
Cl1 -0.00059 -0.00004 -0.00034
Cl2 -0.00014 0.00027 -0.00100
Cl3 0.00054 -0.00013 -0.00011
Cl4 0.00001 0.00118 -0.00028
Ge1 0.00029 -0.00049 -0.00055
Ge2 -0.00087 -0.00070 0.00065
Ge3 0.00247 0.00240 -0.00064
Ge4 0.00553 0.00187 -0.00232
Ge5 -0.00029 -0.00129 -0.00076
Ge6 -0.00006 -0.00011 0.00027
Ge7 0.00110 -0.00405 0.00001
Ge8 -0.00034 -0.00007 -0.00043
Ge9 0.08792 0.20494 -0.00049
Ge10 0.00528 0.00067 0.00166
Ge11 0.00003 -0.00023 0.00054
Ge12 -0.00402 -0.00569 -0.00030
Se1 -0.02107 -0.00574 -0.01147
Se2 0.00032 -0.00016 0.00054
Se3 0.00086 0.00131 0.00032
Se4 -0.00023 0.00076 0.00049
Se5 0.00082 -0.00039 -0.00033
Se6 -0.00203 -0.00266 0.00103
Se7 -0.00155 -0.00046 -0.00181
Se8 -0.00125 0.00122 0.00024
Se9 -0.00031 0.00024 0.00042
Se10 0.00001 0.00032 -0.00067
Se11 0.00011 -0.00049 0.00047
Se12 -0.00080 -0.00028 -0.00023
Se13 0.00118 0.00117 -0.00090
Se14 0.00038 -0.00045 -0.00059
Se15 -0.00040 -0.00072 -0.00051
Se16 -0.00167 -0.00157 0.00274
Se17 -0.00079 -0.00085 0.00102
Se18 0.00007 -0.00089 0.00052
Se19 -0.00173 -0.00046 -0.00024
Se20 0.00078 -0.00021 -0.00004
Se21 -0.00025 0.00005 -0.00026
Se22 0.00097 0.00184 -0.00046
Se23 -0.00016 -0.00059 -0.00099
Se24 -0.01874 -0.00504 0.00988
Se25 -0.00155 -0.00051 0.00231
Se26 -0.00246 0.00249 0.00004
Se27 -0.00063 0.00123 0.00004
Se28 -0.00015 0.00118 0.00067
Se29 0.00101 0.00107 -0.00038
Se30 0.00124 0.00132 0.00047
Se31 0.00074 0.00093 0.00130
Se32 0.00079 0.00445 0.00019
Se33 -0.09571 -0.10128 0.00181
Se34 -0.00224 -0.00136 -0.00249
Se35 -0.00012 0.00050 -0.00155
Se36 0.02945 -0.06135 0.00027
Y1 0.00205 -0.00010 0.00099
Y2 -0.00220 -0.00758 0.00475
Y3 0.00989 -0.00849 0.01461
Y4 0.00846 -0.00810 -0.01474
La1 -0.00116 -0.00101 0.00057
La2 0.00169 -0.00004 -0.00084
La3 -0.00119 -0.00077 -0.00012
La4 -0.00274 -0.00711 -0.00472

Ge9 moved by 0.00002 0.00002 0.01500; energy -294489.569775
Li1 0.00041 -0.00006 0.00053
Li2 0.00244 0.00114 0.00031
Li3 0.00148 -0.00050 0.00103
Li4 0.00022 0.00030 0.00169
Cl1 -0.00050 -0.00032 -0.00066
Cl2 -0.00023 0.00039 -0.00138
Cl3 0.00034 -0.00037 -0.00087
Cl4 -0.00098 0.00156 -0.00149
Ge1 0.00062 0.00044 0.00109
Ge2 -0.00032 -0.00218 -0.00110
Ge3 0.00091 0.00097 0.00361
Ge4 -0.00745 0.00168 0.02297
Ge5 0.00066 -0.00162 -0.00031
Ge6 0.00013 0.00052 0.00181
Ge7 0.00067 0.00014 0.00096
Ge8 0.00066 0.00278 -0.00203
Ge9 -0.00459 0.00066 -0.14781
Ge10 0.00836 -0.00163 0.02070
Ge11 -0.00036 0.00194 -0.00135
Ge12 -0.00047 0.00013 0.00021
Se1 0.04371 -0.00366 0.04758
Se2 -0.00009 0.00037 -0.00161
Se3 0.00041 0.00101 0.00197
Se4 -0.00034 0.00075 -0.00118
Se5 0.00012 0.00047 0.00227
Se6 -0.00032 -0.00230 -0.00404
Se7 -0.00164 0.00160 0.00083
Se8 -0.00052 0.00114 -0.00068
Se9 -0.00059 0.00055 -0.00004
Se10 0.00039 -0.00038 0.00026
Se11 -0.00083 -0.00225 0.00114
Se12 -0.00071 -0.00055 -0.00085
Se13 0.00027 0.00039 0.00016
Se14 0.00019 -0.00064 -0.00125
Se15 -0.00024 -0.00036 -0.00154
Se16 -0.00159 -0.00326 -0.00276
Se17 0.00127 -0.00410 -0.00223
Se18 0.00006 -0.00087 -0.00034
Se19 -0.00158 0.00020 -0.00387
Se20 -0.00017 -0.00154 0.00288
Se21 -0.00059 -0.00025 -0.00138
Se22 -0.00042 -0.00082 0.00173
Se23 -0.00017 -0.00106 -0.00203
Se24 -0.03747 0.00502 0.04390
Se25 0.00037 -0.00157 0.00235
Se26 -0.00053 -0.00044 -0.00136
Se27 0.00015 -0.00010 0.00019
Se28 -0.00049 0.00060 0.00015
Se29 0.00042 0.00127 0.00053
Se30 0.00032 -0.00049 -0.00056
Se31 -0.00022 -0.00043 -0.00025
Se32 0.00012 -0.00017 0.00135
Se33 -0.00036 -0.00085 0.01372
Se34 0.00150 0.00326 -0.00192
Se35 -0.00145 0.00434 -0.00199
Se36 -0.00047 0.00012 0.01193
Y1 0.00174 -0.00093 0.00260
Y2 0.00221 -0.00378 -0.00256
Y3 -0.00384 -0.01022 -0.00282
Y4 0.00284 0.01053 -0.00318
La1 -0.00081 -0.00153 0.00264
La2 -0.00033 0.00145 0.00297
La3 -0.00075 -0.00165 0.00213
La4 -0.00153 0.00515 -0.00274

Ge9 moved by -0.00002 -0.00002 -0.01500; energy -294489.569781
Li1 -0.00003 -0.00048 0.00023
Li2 0.00248 0.00035 -0.00087
Li3 0.00066 -0.00100 -0.00080
Li4 0.00012 0.00019 0.00074
Cl1 -0.00038 0.00015 0.00019
Cl2 -0.00027 0.00001 -0.00041
Cl3 0.00051 -0.00002 0.00059
Cl4 0.00151 0.00022 0.00191
Ge1 0.00065 0.00068 -0.00234
Ge2 0.00047 0.00159 0.00226
Ge3 0.00103 0.00103 -0.00467
Ge4 0.00754 0.00000 -0.02167
Ge5 -0.00094 0.00098 0.00132
Ge6 -0.00006 0.00068 -0.00124
Ge7 0.00052 0.00032 -0.00063
Ge8 0.00014 -0.00117 0.00156
Ge9 -0.00213 -0.00010 0.14747
Ge10 -0.00754 0.00150 -0.02233
Ge11 0.00101 -0.00080 0.00049
Ge12 -0.00032 0.00023 -0.00040
Se1 -0.04064 0.00409 -0.04500
Se2 -0.00020 -0.00078 0.00129
Se3 0.00026 -0.00090 -0.00231
Se4 -0.00031 0.00026 0.00129
Se5 -0.00058 -0.00139 -0.00280
Se6 -0.00155 -0.00234 0.00444
Se7 0.00051 -0.00110 -0.00164
Se8 -0.00114 0.00093 0.00120
Se9 -0.00016 -0.00058 0.00116
Se10 -0.00028 0.00000 -0.00002
Se11 -0.00053 -0.00003 -0.00075
Se12 -0.00146 -0.00038 0.00051
Se13 0.00020 -0.00020 0.00059
Se14 0.00032 -0.00053 0.00021
Se15 -0.00015 -0.00027 0.00087
Se16 0.00192 0.00323 0.00268
Se17 -0.00223 0.00296 0.00137
Se18 0.00009 -0.00035 0.00134
Se19 0.00065 -0.00031 0.00450
Se20 -0.00011 0.00058 -0.00277
Se21 -0.00008 0.00030 0.00122
Se22 0.00040 0.00081 -0.00167
Se23 -0.00091 0.00008 0.00146
Se24 0.04037 -0.00490 -0.04640
Se25 -0.00093 0.00104 -0.00172
Se26 -0.00040 -0.00047 0.00114
Se27 0.00008 -0.00016 -0.00025
Se28 0.00020 0.00004 -0.00005
Se29 -0.00037 -0.00109 -0.00128
Se30 0.00051 -0.00005 0.00102
Se31 0.00003 0.00005 0.00021
Se32 0.00013 -0.00024 -0.00100
Se33 0.00163 0.00142 -0.01335
Se34 -0.00182 -0.00303 0.00260
Se35 0.00126 -0.00337 0.00243
Se36 0.00106 -0.00005 -0.01209
Y1 0.00014 0.00111 -0.00230
Y2 -0.00182 0.00475 0.00210
Y3 0.00256 0.01030 0.00210
Y4 -0.00454 -0.00975 0.00293
La1 0.00084 0.00034 -0.00204
La2 0.00129 -0.00118 -0.00257
La3 -0.00085 0.00152 -0.00225
La4 0.00165 -0.00468 0.00220

Ge10 moved by 0.01500 -0.00002 0.00000; energy -294489.569441
Li1 0.00026 -0.00019 0.00042
Li2 0.00265 0.00118 -0.00005
Li3 0.00116 -0.00028 0.00035
Li4 0.00038 0.00032 0.00163
Cl1 -0.00043 -0.00025 -0.00039
Cl2 -0.00019 0.00029 -0.00098
Cl3 0.00005 -0.00019 -0.00026
Cl4 -0.00017 0.00106 0.00005
Ge1 0.00162 -0.00009 0.00116
Ge2 0.00085 -0.00074 0.00053
Ge3 -0.01813 0.00521 -0.00930
Ge4 -0.00619 0.00185 0.00055
Ge5 0.00297 0.00123 0.00063
Ge6 -0.00015 0.00104 0.00218
Ge7 0.00159 -0.00037 -0.00153
Ge8 0.00363 -0.00018 -0.00019
Ge9 -0.01881 0.00435 0.00775
Ge10 -0.19296 0.00874 0.00078
Ge11 0.00049 0.00120 -0.00058
Ge12 -0.00055 0.00056 -0.00188
Se1 0.00476 -0.00049 -0.00336
Se2 -0.00035 0.00010 -0.00014
Se3 -0.00025 -0.00067 0.00089
Se4 -0.00053 -0.00030 -0.00107
Se5 -0.00075 -0.00010 -0.00034
Se6 0.00289 -0.00289 0.00352
Se7 -0.00078 0.00042 -0.00040
Se8 -0.00091 0.00221 -0.00153
Se9 -0.00149 0.00100 -0.00039
Se10 -0.00024 0.00253 0.00013
Se11 -0.00074 -0.00116 0.00029
Se12 -0.00052 -0.00160 -0.00161
Se13 0.00028 0.00017 0.00045
Se14 -0.00027 -0.00094 -0.00136
Se15 0.00266 0.00169 -0.00117
Se16 0.07193 0.05347 -0.00329
Se17 0.00001 -0.00125 -0.00035
Se18 0.00224 -0.00320 -0.00072
Se19 0.05803 -0.00853 -0.02961
Se20 -0.00067 -0.00019 0.00051
Se21 -0.00063 -0.00005 -0.00023
Se22 0.00007 -0.00009 0.00042
Se23 -0.00092 -0.00022 -0.00076
Se24 0.05790 -0.00892 0.03049
Se25 0.00050 -0.00127 0.00038
Se26 -0.00040 0.00039 0.00203
Se27 -0.00072 0.00040 0.00099
Se28 -0.00040 0.00041 0.00011
Se29 -0.00017 0.00122 -0.00038
Se30 0.00066 -0.00113 0.00169
Se31 0.00073 -0.00257 0.00000
Se32 -0.00025 -0.00046 0.00102
Se33 0.00339 0.00214 0.00104
Se34 0.00045 0.00085 0.00047
Se35 0.04964 -0.04796 0.00180
Se36 0.00178 -0.00199 0.00100
Y1 0.00083 -0.00117 0.00070
Y2 -0.00414 -0.00081 -0.00898
Y3 -0.00071 -0.00129 -0.00113
Y4 -0.00950 -0.00109 -0.01028
La1 -0.00393 -0.00094 0.00804
La2 -0.00778 -0.00037 0.01103
La3 -0.00016 -0.00114 0.00054
La4 0.00040 0.00104 -0.00127

Ge10 moved by -0.01500 0.00002 0.00000; energy -294489.569432
Li1 0.00014 -0.00035 0.00034
Li2 0.00227 0.00030 -0.00050
Li3 0.00098 -0.00123 -0.00013
Li4 -0.00005 0.00017 0.00081
Cl1 -0.00046 0.00008 -0.00008
Cl2 -0.00031 0.00012 -0.00081
Cl3 0.00082 -0.00020 -0.00003
Cl4 0.00069 0.00072 0.00036
Ge1 -0.00037 0.00121 -0.00241
Ge2 -0.00070 0.00015 0.00062
Ge3 0.01999 -0.00317 0.00824
Ge4 0.00621 -0.00014 0.00048
Ge5 -0.00323 -0.00183 0.00037
Ge6 0.00021 0.00016 -0.00161
Ge7 -0.00044 0.00083 0.00188
Ge8 -0.00282 0.00177 -0.00027
Ge9 0.01840 -0.00502 -0.00820
Ge10 0.19331 -0.00692 -0.00227
Ge11 0.00016 -0.00007 -0.00027
Ge12 -0.00026 -0.00020 0.00168
Se1 -0.00428 0.00140 0.00321
Se2 0.00006 -0.00051 -0.00018
Se3 0.00093 0.00076 -0.00122
Se4 -0.00012 0.00131 0.00118
Se5 0.00028 -0.00080 -0.00016
Se6 -0.00473 -0.00176 -0.00315
Se7 -0.00035 0.00007 -0.00040
Se8 -0.00076 -0.00013 0.00206
Se9 0.00074 -0.00104 0.00152
Se10 0.00036 -0.00292 0.00010
Se11 -0.00062 -0.00111 0.00009
Se12 -0.00166 0.00065 0.00127
Se13 0.00019 0.00002 0.00030
Se14 0.00078 -0.00022 0.00033
Se15 -0.00304 -0.00231 0.00051
Se16 -0.07321 -0.05651 0.00330
Se17 -0.00098 0.00012 -0.00050
Se18 -0.00208 0.00197 0.00171
Se19 -0.05780 0.00804 0.02835
Se20 0.00040 -0.00075 -0.00042
Se21 -0.00004 0.00011 0.00008
Se22 -0.00009 0.00007 -0.00037
Se23 -0.00015 -0.00074 0.00020
Se24 -0.05634 0.00919 -0.02824
Se25 -0.00106 0.00071 0.00024
Se26 -0.00051 -0.00132 -0.00227
Se27 0.00095 -0.00068 -0.00106
Se28 0.00011 0.00024 -0.00001
Se29 0.00019 -0.00105 -0.00037
Se30 0.00018 0.00058 -0.00122
Se31 -0.00092 0.00219 -0.00003
Se32 0.00049 0.00006 -0.00067
Se33 -0.00269 -0.00229 -0.00067
Se34 -0.00077 -0.00064 0.00023
Se35 -0.05009 0.05062 -0.00141
Se36 -0.00169 0.00294 -0.00116
Y1 0.00105 0.00136 -0.00042
Y2 0.00452 0.00175 0.00853
Y3 -0.00055 0.00142 0.00046
Y4 0.00782 0.00196 0.00998
La1 0.00396 -0.00024 -0.00746
La2 0.00873 0.00071 -0.01058
La3 -0.00144 0.00102 -0.00064
La4 -0.00029 -0.00063 0.00076

Ge10 moved by 0.00723 0.01314 0.00000; energy -294489.569267
Li1 0.00019 -0.00032 0.00041
Li2 0.00248 0.00077 -0.00016
Li3 0.00150 -0.00057 0.00008
Li4 0.00015 0.00007 0.00140
Cl1 -0.00028 -0.00013 -0.00036
Cl2 -0.00035 0.00015 -0.00097
Cl3 0.00062 -0.00044 -0.00058
Cl4 0.00014 0.00082 0.00025
Ge1 0.00153 0.00087 -0.00062
Ge2 0.00038 0.00068 0.00066
Ge3 -0.00403 0.00049 -0.00290
Ge4 -0.00138 -0.00060 0.00043
Ge5 0.00337 0.00553 0.00065
Ge6 0.00015 0.00137 0.00140
Ge7 0.00135 0.00097 0.00003
Ge8 -0.00011 0.00495 -0.00015
Ge9 -0.00488 -0.00111 0.00222
Ge10 -0.08195 -0.19965 0.00289
Ge11 0.00043 0.00126 -0.00037
Ge12 -0.00022 0.00118 -0.00140
Se1 0.00144 0.00084 -0.00069
Se2 -0.00058 -0.00016 0.00044
Se3 -0.00017 -0.00101 0.00008
Se4 -0.00107 -0.00118 -0.00044
Se5 -0.00064 -0.00034 -0.00093
Se6 0.00003 -0.00203 0.00087
Se7 -0.00015 0.00006 -0.00033
Se8 0.00004 0.00190 -0.00096
Se9 -0.00036 -0.00086 0.00119
Se10 0.00075 -0.00151 0.00014
Se11 -0.00095 -0.00129 0.00013
Se12 -0.00196 -0.00123 0.00009
Se13 0.00010 0.00002 0.00041
Se14 -0.00067 -0.00177 -0.00191
Se15 0.00152 0.00104 -0.00271
Se16 0.09272 0.09232 -0.00480
Se17 -0.00048 -0.00029 -0.00038
Se18 0.00026 -0.00025 0.00195
Se19 0.01926 0.00614 -0.00971
Se20 -0.00108 -0.00070 -0.00005
Se21 -0.00040 0.00001 -0.00033
Se22 -0.00005 -0.00022 0.00036
Se23 -0.00139 -0.00075 -0.00021
Se24 0.01895 0.00590 0.00986
Se25 0.00175 -0.00302 0.00030
Se26 0.00071 0.00000 0.00164
Se27 0.00021 -0.00067 -0.00082
Se28 -0.00022 0.00008 -0.00009
Se29 -0.00067 -0.00143 -0.00032
Se30 -0.00056 -0.00132 0.00022
Se31 -0.00101 -0.00434 0.00001
Se32 -0.00073 -0.00133 0.00151
Se33 0.00233 0.00122 0.00292
Se34 0.00005 0.00042 0.00052
Se35 -0.03104 0.06394 -0.00004
Se36 0.00013 0.00048 -0.00185
Y1 -0.00014 0.00013 0.00079
Y2 0.00259 0.00867 0.00493
Y3 -0.00187 0.00024 -0.00122
Y4 -0.01036 0.00857 -0.01411
La1 0.00289 0.00663 -0.00441
La2 -0.00910 0.00950 0.01523
La3 -0.00039 0.00067 -0.00017
La4 0.00122 0.00064 -0.00001

Ge10 moved by -0.00723 -0.01314 0.00000; energy -294489.569217
Li1 0.00021 -0.00022 0.00036
Li2 0.00244 0.00072 -0.00040
Li3 0.00064 -0.00094 0.00014
Li4 0.00019 0.00042 0.00103
Cl1 -0.00062 -0.00004 -0.00011
Cl2 -0.00015 0.00026 -0.00082
Cl3 0.00024 0.00006 0.00029
Cl4 0.00038 0.00096 0.00017
Ge1 -0.00027 0.00025 -0.00063
Ge2 -0.00024 -0.00127 0.00048
Ge3 0.00603 0.00154 0.00190
Ge4 0.00143 0.00231 0.00060
Ge5 -0.00362 -0.00609 0.00036
Ge6 -0.00010 -0.00017 -0.00084
Ge7 -0.00019 -0.00052 0.00032
Ge8 0.00093 -0.00338 -0.00031
Ge9 0.00461 0.00043 -0.00272
Ge10 0.09094 0.20547 -0.00457
Ge11 0.00022 -0.00014 -0.00048
Ge12 -0.00061 -0.00082 0.00120
Se1 -0.00098 0.00007 0.00057
Se2 0.00028 -0.00023 -0.00076
Se3 0.00085 0.00109 -0.00040
Se4 0.00043 0.00218 0.00056
Se5 0.00017 -0.00055 0.00042
Se6 -0.00189 -0.00262 -0.00053
Se7 -0.00099 0.00043 -0.00047
Se8 -0.00173 0.00020 0.00150
Se9 -0.00039 0.00083 -0.00006
Se10 -0.00064 0.00115 0.00009
Se11 -0.00041 -0.00098 0.00026
Se12 -0.00021 0.00028 -0.00043
Se13 0.00037 0.00017 0.00034
Se14 0.00118 0.00062 0.00089
Se15 -0.00193 -0.00167 0.00209
Se16 -0.09859 -0.09967 0.00503
Se17 -0.00048 -0.00084 -0.00046
Se18 -0.00011 -0.00097 -0.00095
Se19 -0.02046 -0.00639 0.01045
Se20 0.00081 -0.00025 0.00014
Se21 -0.00027 0.00004 0.00018
Se22 0.00003 0.00021 -0.00031
Se23 0.00032 -0.00022 -0.00034
Se24 -0.01886 -0.00532 -0.00964
Se25 -0.00234 0.00249 0.00031
Se26 -0.00164 -0.00091 -0.00188
Se27 0.00001 0.00040 0.00075
Se28 -0.00008 0.00056 0.00019
Se29 0.00073 0.00162 -0.00044
Se30 0.00140 0.00077 0.00025
Se31 0.00083 0.00396 -0.00005
Se32 0.00098 0.00093 -0.00117
Se33 -0.00165 -0.00138 -0.00258
Se34 -0.00036 -0.00021 0.00018
Se35 0.02925 -0.06135 0.00043
Se36 -0.00005 0.00047 0.00169
Y1 0.00202 0.00006 -0.00052
Y2 -0.00224 -0.00771 -0.00539
Y3 0.00060 -0.00011 0.00056
Y4 0.00871 -0.00781 0.01389
La1 -0.00290 -0.00780 0.00500
La2 0.01008 -0.00932 -0.01488
La3 -0.00121 -0.00080 0.00005
La4 -0.00111 -0.00023 -0.00051

Ge10 moved by 0.00002 0.00002 0.01500; energy -294489.569799
Li1 0.00015 -0.00032 0.00086
Li2 0.00247 0.00037 0.00028
Li3 0.00065 -0.00100 0.00101
Li4 0.00004 0.00006 0.00145
Cl1 -0.00042 0.00010 -0.00067
Cl2 -0.00030 0.00004 -0.00138
Cl3 0.00134 -0.00074 -0.00156
Cl4 0.00029 0.00107 -0.00058
Ge1 0.00097 0.00243 -0.00247
Ge2 0.00007 -0.00021 0.00232
Ge3 0.00896 -0.00019 0.02171
Ge4 0.00018 0.00088 0.00468
Ge5 -0.00027 -0.00048 0.00079
Ge6 0.00077 -0.00081 -0.00088
Ge7 0.00033 -0.00162 -0.00156
Ge8 0.00054 0.00057 0.00053
Ge9 -0.00768 0.00112 0.02145
Ge10 -0.00142 0.00362 -0.14415
Ge11 0.00021 0.00056 0.00109
Ge12 -0.00128 0.00135 -0.00098
Se1 0.00129 0.00030 -0.00423
Se2 -0.00020 -0.00074 -0.00164
Se3 0.00016 -0.00108 0.00202
Se4 -0.00039 0.00123 0.00205
Se5 -0.00066 0.00009 -0.00183
Se6 -0.00156 -0.00236 -0.00416
Se7 -0.00083 0.00012 -0.00136
Se8 0.00020 -0.00035 0.00135
Se9 -0.00002 -0.00027 0.00070
Se10 -0.00010 -0.00001 0.00035
Se11 -0.00107 -0.00108 -0.00048
Se12 -0.00082 0.00080 0.00089
Se13 0.00026 0.00015 -0.00039
Se14 0.00030 -0.00080 -0.00086
Se15 -0.00170 -0.00332 -0.00267
Se16 -0.00112 -0.00146 0.01318
Se17 -0.00048 -0.00031 -0.00123
Se18 -0.00166 0.00294 -0.00126
Se19 -0.03890 0.00434 0.04287
Se20 -0.00009 0.00048 0.00262
Se21 -0.00007 0.00028 -0.00134
Se22 0.00014 -0.00017 -0.00115
Se23 -0.00076 -0.00136 0.00238
Se24 0.03933 -0.00444 0.04479
Se25 -0.00024 -0.00032 -0.00088
Se26 -0.00129 0.00100 0.00160
Se27 -0.00018 0.00000 0.00011
Se28 0.00006 -0.00023 -0.00052
Se29 0.00011 0.00020 -0.00121
Se30 0.00010 -0.00139 0.00116
Se31 -0.00004 -0.00020 0.00123
Se32 0.00024 0.00020 -0.00021
Se33 0.00191 0.00295 -0.00252
Se34 -0.00011 0.00013 -0.00093
Se35 0.00173 -0.00083 0.01237
Se36 0.00138 -0.00344 -0.00229
Y1 0.00019 0.00116 0.00258
Y2 -0.00180 0.00479 -0.00270
Y3 0.00026 -0.00112 0.00243
Y4 -0.00415 -0.00955 -0.00200
La1 0.00153 -0.00560 -0.00215
La2 0.00348 0.01002 -0.00269
La3 -0.00093 0.00134 0.00203
La4 0.00089 0.00116 0.00205

Ge10 moved by -0.00002 -0.00002 -0.01500; energy -294489.569819
Li1 0.00024 -0.00022 -0.00010
Li2 0.00245 0.00111 -0.00084
Li3 0.00149 -0.00050 -0.00080
Li4 0.00030 0.00043 0.00098
Cl1 -0.00047 -0.00028 0.00020
Cl2 -0.00021 0.00037 -0.00041
Cl3 -0.00047 0.00035 0.00127
Cl4 0.00022 0.00071 0.00100
Ge1 0.00029 -0.00130 0.00122
Ge2 0.00008 -0.00038 -0.00117
Ge3 -0.00699 0.00217 -0.02303
Ge4 -0.00012 0.00082 -0.00365
Ge5 -0.00001 -0.00016 0.00021
Ge6 -0.00070 0.00202 0.00145
Ge7 0.00084 0.00208 0.00191
Ge8 0.00028 0.00104 -0.00099
Ge9 0.00738 -0.00186 -0.02162
Ge10 -0.00403 -0.00246 0.14288
Ge11 0.00044 0.00057 -0.00194
Ge12 0.00048 -0.00099 0.00078
Se1 -0.00083 0.00062 0.00411
Se2 -0.00009 0.00033 0.00132
Se3 0.00051 0.00119 -0.00235
Se4 -0.00026 -0.00021 -0.00194
Se5 0.00019 -0.00100 0.00132
Se6 -0.00030 -0.00228 0.00449
Se7 -0.00030 0.00037 0.00055
Se8 -0.00187 0.00243 -0.00082
Se9 -0.00073 0.00024 0.00042
Se10 0.00021 -0.00036 -0.00011
Se11 -0.00029 -0.00119 0.00086
Se12 -0.00135 -0.00175 -0.00123
Se13 0.00021 0.00004 0.00113
Se14 0.00021 -0.00036 -0.00018
Se15 0.00131 0.00270 0.00202
Se16 0.00206 0.00212 -0.01335
Se17 -0.00048 -0.00082 0.00039
Se18 0.00182 -0.00417 0.00228
Se19 0.04048 -0.00496 -0.04496
Se20 -0.00019 -0.00144 -0.00254
Se21 -0.00060 -0.00023 0.00119
Se22 -0.00016 0.00016 0.00120
Se23 -0.00032 0.00038 -0.00292
Se24 -0.03649 0.00458 -0.04181
Se25 -0.00034 -0.00021 0.00149
Se26 0.00039 -0.00192 -0.00183
Se27 0.00040 -0.00027 -0.00017
Se28 -0.00035 0.00087 0.00062
Se29 -0.00006 -0.00002 0.00045
Se30 0.00073 0.00085 -0.00069
Se31 -0.00015 -0.00020 -0.00127
Se32 -0.00001 -0.00060 0.00056
Se33 -0.00122 -0.00309 0.00289
Se34 -0.00021 0.00008 0.00163
Se35 -0.00144 0.00094 -0.01193
Se36 -0.00129 0.00438 0.00212
Y1 0.00169 -0.00098 -0.00231
Y2 0.00219 -0.00383 0.00218
Y3 -0.00153 0.00125 -0.00309
Y4 0.00245 0.01033 0.00167
La1 -0.00148 0.00445 0.00279
La2 -0.00254 -0.00979 0.00315
La3 -0.00068 -0.00147 -0.00213
La4 -0.00077 -0.00073 -0.00256

Ge11 moved by 0.01500 -0.00002 0.00000; energy -294489.569161
Li1 -0.00015 -0.00130 0.00004
Li2 -0.00059 0.00148 -0.00258
Li3 0.00350 0.00114 -0.00086
Li4 0.00022 -0.00026 0.00170
Cl1 -0.00026 0.00134 -0.00123
Cl2 -0.00003 0.00020 -0.00063
Cl3 0.00075 -0.00028 -0.00017
Cl4 0.00125 -0.00114 0.00073
Ge1 0.00120 0.00111 0.00063
Ge2 0.00646 -0.00021 0.00048
Ge3 0.00090 0.00097 0.00022
Ge4 0.00268 0.00272 0.00062
Ge5 -0.00265 0.00164 0.00106
Ge6 -0.00442 0.00565 -0.00256
Ge7 0.00157 0.00032 -0.00082
Ge8 0.00107 0.00117 -0.00011
Ge9 -0.00018 -0.00004 -0.00090
Ge10 0.00052 -0.00002 -0.00079
Ge11 -0.23198 -0.03685 0.00013
Ge12 -0.00941 0.00859 0.00622
Se1 -0.00030 -0.00060 0.00010
Se2 -0.00084 -0.00029 -0.00145
Se3 0.00209 -0.00207 -0.00278
Se4 0.00107 -0.00056 0.00040
Se5 -0.00240 -0.00068 0.00051
Se6 -0.00181 -0.00326 0.00020
Se7 -0.00604 -0.00076 -0.00166
Se8 -0.00166 0.00120 -0.00069
Se9 -0.00112 0.00020 0.00055
Se10 -0.00030 -0.00002 0.00004
Se11 0.03292 0.05180 0.00131
Se12 -0.00107 -0.00050 0.00176
Se13 0.14961 -0.00901 -0.00767
Se14 0.00295 -0.00078 -0.00260
Se15 0.00178 -0.00078 -0.00268
Se16 0.00029 -0.00010 0.00009
Se17 -0.00046 -0.00276 0.00006
Se18 0.00001 -0.00048 0.00063
Se19 -0.00009 0.00004 0.00064
Se20 -0.00012 -0.00059 0.00035
Se21 0.01627 -0.01749 -0.01415
Se22 0.02644 -0.02257 0.01445
Se23 -0.00057 -0.00063 -0.00088
Se24 0.00035 0.00027 -0.00001
Se25 -0.00037 -0.00025 0.00037
Se26 -0.00141 0.00016 0.00101
Se27 0.00008 0.00052 -0.00007
Se28 -0.00249 0.00046 0.00076
Se29 -0.00013 -0.00006 -0.00051
Se30 -0.00012 -0.00118 -0.00164
Se31 0.00062 -0.00003 0.00019
Se32 0.00371 -0.00059 0.00235
Se33 0.00166 -0.00077 0.00237
Se34 -0.00112 -0.00308 0.00033
Se35 -0.00018 0.00037 0.00018
Se36 -0.00013 -0.00019 -0.00046
Y1 -0.00049 0.01234 0.01562
Y2 0.00171 0.00019 0.00020
Y3 -0.00130 0.01221 -0.01314
Y4 -0.00126 0.00101 -0.00101
La1 0.00156 -0.00114 0.00024
La2 -0.00003 0.00074 0.00107
La3 0.00052 0.00066 -0.00053
La4 0.01177 0.00286 0.00494

Ge11 moved by -0.01500 0.00002 0.00000; energy -294489.569204
Li1 0.00055 0.00074 0.00072
Li2 0.00550 0.00000 0.00205
Li3 -0.00137 -0.00266 0.00110
Li4 0.00013 0.00075 0.00074
Cl1 -0.00064 -0.00149 0.00074
Cl2 -0.00048 0.00022 -0.00117
Cl3 0.00010 -0.00010 -0.00012
Cl4 -0.00073 0.00295 -0.00032
Ge1 0.00007 0.00000 -0.00187
Ge2 -0.00639 -0.00041 0.00067
Ge3 0.00099 0.00104 -0.00128
Ge4 -0.00265 -0.00100 0.00041
Ge5 0.00234 -0.00225 -0.00006
Ge6 0.00439 -0.00437 0.00304
Ge7 -0.00038 0.00013 0.00115
Ge8 -0.00025 0.00044 -0.00034
Ge9 -0.00021 -0.00066 0.00047
Ge10 0.00020 -0.00008 -0.00057
Ge11 0.22214 0.03807 0.00032
Ge12 0.00851 -0.00822 -0.00637
Se1 0.00079 0.00150 -0.00024
Se2 0.00054 -0.00010 0.00112
Se3 -0.00140 0.00215 0.00244
Se4 -0.00170 0.00155 -0.00027
Se5 0.00195 -0.00021 -0.00102
Se6 -0.00001 -0.00140 0.00016
Se7 0.00495 0.00130 0.00087
Se8 -0.00001 0.00088 0.00120
Se9 0.00037 -0.00022 0.00056
Se10 0.00041 -0.00036 0.00019
Se11 -0.03413 -0.05515 -0.00098
Se12 -0.00110 -0.00045 -0.00210
Se13 -0.13896 0.00978 0.00772
Se14 -0.00243 -0.00038 0.00152
Se15 -0.00218 0.00012 0.00198
Se16 0.00004 0.00006 -0.00020
Se17 -0.00050 0.00163 -0.00090
Se18 0.00016 -0.00074 0.00036
Se19 -0.00080 -0.00016 0.00002
Se20 -0.00017 -0.00035 -0.00025
Se21 -0.01667 0.01747 0.01408
Se22 -0.02641 0.02292 -0.01498
Se23 -0.00051 -0.00033 0.00033
Se24 0.00004 0.00041 0.00031
Se25 -0.00020 -0.00031 0.00024
Se26 0.00049 -0.00109 -0.00122
Se27 0.00014 -0.00078 0.00003
Se28 0.00222 0.00020 -0.00067
Se29 0.00018 0.00025 -0.00025
Se30 0.00096 0.00065 0.00210
Se31 -0.00080 -0.00036 -0.00023
Se32 -0.00346 0.00018 -0.00193
Se33 -0.00097 0.00059 -0.00196
Se34 0.00080 0.00324 0.00037
Se35 -0.00001 0.00061 0.00024
Se36 0.00022 0.00113 0.00030
Y1 0.00238 -0.01208 -0.01526
Y2 -0.00131 0.00073 -0.00069
Y3 0.00007 -0.01200 0.01241
Y4 -0.00043 -0.00015 0.00070
La1 -0.00151 -0.00006 0.00038
La2 0.00098 -0.00046 -0.00064
La3 -0.00212 -0.00080 0.00042
La4 -0.01173 -0.00251 -0.00556

Ge11 moved by 0.00723 0.01314 0.00000; energy -294489.568994
Li1 -0.00059 -0.00013 0.00004
Li2 -0.00114 0.00507 -0.00593
Li3 0.00671 0.00108 -0.00602
Li4 0.00006 0.00048 0.00096
Cl1 0.00144 0.00021 0.00023
Cl2 0.00021 -0.00028 -0.00051
Cl3 0.00057 -0.00040 0.00042
Cl4 0.00135 -0.00208 0.00134
Ge1 0.00052 0.00094 -0.00049
Ge2 0.00352 0.00125 0.00009
Ge3 0.00189 0.00137 -0.00166
Ge4 0.00262 0.00705 0.00075
Ge5 0.00011 -0.00384 0.00125
Ge6 0.00209 -0.01287 0.00513
Ge7 0.00076 0.00023 0.00087
Ge8 0.00058 0.00099 -0.00027
Ge9 0.00021 0.00036 0.00065
Ge10 0.00100 0.00036 -0.00074
Ge11 -0.14088 -0.20903 -0.00532
Ge12 0.00192 -0.00743 -0.00274
Se1 -0.00066 -0.00122 -0.00042
Se2 -0.00070 -0.00077 -0.00058
Se3 0.00016 0.00198 0.00053
Se4 -0.00107 0.00309 -0.00262
Se5 -0.00249 -0.00067 0.00008
Se6 -0.00247 -0.00448 0.00115
Se7 -0.00099 0.00178 -0.00003
Se8 -0.00161 0.00089 0.00008
Se9 -0.00054 -0.00002 0.00126
Se10 -0.00003 0.00003 0.00001
Se11 0.05032 0.13872 -0.00217
Se12 -0.00051 0.00343 0.00379
Se13 0.07399 0.00414 -0.00443
Se14 -0.00055 -0.00006 -0.00283
Se15 0.00058 -0.00059 -0.00075
Se16 0.00010 -0.00045 -0.00003
Se17 -0.00430 -0.00510 -0.00076
Se18 -0.00023 -0.00079 0.00125
Se19 -0.00050 -0.00002 0.00075
Se20 0.00009 -0.00018 0.00033
Se21 -0.00906 0.03571 0.01887
Se22 -0.00834 0.02571 -0.01308
Se23 -0.00064 -0.00048 -0.00051
Se24 0.00010 0.00036 -0.00026
Se25 -0.00046 -0.00025 0.00030
Se26 -0.00092 -0.00019 0.00030
Se27 0.00069 0.00146 -0.00220
Se28 -0.00277 0.00187 0.00095
Se29 0.00036 0.00072 -0.00063
Se30 0.00094 0.00271 -0.00241
Se31 -0.00038 -0.00012 0.00004
Se32 0.00018 -0.00013 0.00200
Se33 0.00059 -0.00082 0.00076
Se34 -0.00116 -0.00201 0.00038
Se35 -0.00010 0.00036 0.00014
Se36 -0.00012 -0.00060 -0.00117
Y1 0.00738 0.00879 0.00673
Y2 0.00089 -0.00035 0.00060
Y3 0.00455 0.00787 -0.00566
Y4 -0.00054 0.00170 -0.00040
La1 0.00085 -0.00184 -0.00058
La2 0.00096 0.00162 0.00068
La3 -0.00091 0.00213 -0.00277
La4 0.01633 -0.00723 0.01524

Ge11 moved by -0.00723 -0.01314 0.00000; energy -294489.568923
Li1 0.00099 -0.00043 0.00072
Li2 0.00608 -0.00365 0.00543
Li3 -0.00465 -0.00264 0.00630
Li4 0.00028 0.00000 0.00148
Cl1 -0.00236 -0.00036 -0.00072
Cl2 -0.00072 0.00070 -0.00128
Cl3 0.00028 0.00002 -0.00070
Cl4 -0.00085 0.00390 -0.00094
Ge1 0.00074 0.00017 -0.00076
Ge2 -0.00340 -0.00184 0.00106
Ge3 -0.00001 0.00062 0.00060
Ge4 -0.00256 -0.00532 0.00028
Ge5 -0.00041 0.00324 -0.00024
Ge6 -0.00197 0.01416 -0.00462
Ge7 0.00041 0.00024 -0.00053
Ge8 0.00023 0.00062 -0.00019
Ge9 -0.00061 -0.00108 -0.00109
Ge10 -0.00027 -0.00046 -0.00062
Ge11 0.14399 0.22074 0.00404
Ge12 -0.00273 0.00792 0.00262
Se1 0.00115 0.00213 0.00027
Se2 0.00040 0.00038 0.00026
Se3 0.00052 -0.00191 -0.00089
Se4 0.00043 -0.00210 0.00273
Se5 0.00203 -0.00023 -0.00059
Se6 0.00064 -0.00018 -0.00078
Se7 -0.00014 -0.00127 -0.00077
Se8 -0.00005 0.00118 0.00044
Se9 -0.00020 -0.00001 -0.00015
Se10 0.00014 -0.00041 0.00022
Se11 -0.05600 -0.15116 0.00266
Se12 -0.00166 -0.00440 -0.00422
Se13 -0.07119 -0.00448 0.00504
Se14 0.00106 -0.00111 0.00179
Se15 -0.00099 -0.00004 0.00006
Se16 0.00024 0.00041 -0.00007
Se17 0.00334 0.00399 -0.00008
Se18 0.00040 -0.00042 -0.00025
Se19 -0.00038 -0.00010 -0.00009
Se20 -0.00038 -0.00075 -0.00024
Se21 0.00802 -0.03555 -0.01840
Se22 0.00817 -0.02588 0.01291
Se23 -0.00044 -0.00048 -0.00005
Se24 0.00030 0.00033 0.00056
Se25 -0.00010 -0.00031 0.00031
Se26 0.00002 -0.00075 -0.00051
Se27 -0.00045 -0.00173 0.00217
Se28 0.00250 -0.00125 -0.00086
Se29 -0.00031 -0.00053 -0.00012
Se30 -0.00010 -0.00326 0.00293
Se31 0.00019 -0.00027 -0.00008
Se32 0.00007 -0.00028 -0.00164
Se33 0.00009 0.00066 -0.00036
Se34 0.00083 0.00226 0.00032
Se35 -0.00008 0.00062 0.00028
Se36 0.00022 0.00156 0.00102
Y1 -0.00546 -0.00858 -0.00638
Y2 -0.00051 0.00127 -0.00110
Y3 -0.00577 -0.00773 0.00493
Y4 -0.00116 -0.00086 0.00011
La1 -0.00083 0.00066 0.00121
La2 -0.00001 -0.00135 -0.00026
La3 -0.00068 -0.00228 0.00267
La4 -0.01631 0.00768 -0.01583

Ge11 moved by 0.00002 0.00002 0.01500; energy -294489.569830
Li1 0.00017 -0.00011 -0.00066
Li2 0.00158 -0.00047 -0.00136
Li3 0.00138 -0.00240 -0.00198
Li4 0.00008 0.00047 0.00146
Cl1 -0.00074 -0.00004 0.00030
Cl2 0.00095 -0.00090 -0.00023
Cl3 0.00065 0.00015 0.00015
Cl4 0.00051 0.00072 0.00083
Ge1 -0.00023 -0.00126 -0.00169
Ge2 -0.00003 -0.00039 0.00092
Ge3 0.00294 0.00166 -0.00191
Ge4 -0.00054 0.00140 0.00106
Ge5 0.00010 -0.00039 0.00486
Ge6 0.00323 -0.00711 0.02286
Ge7 0.00200 0.00137 -0.00086
Ge8 0.00032 0.00057 0.00126
Ge9 -0.00192 -0.00050 -0.00113
Ge10 0.00021 0.00009 0.00084
Ge11 0.00139 -0.00787 -0.14033
Ge12 -0.00438 0.00580 0.02108
Se1 0.00056 0.00112 0.00139
Se2 0.00061 -0.00017 0.00191
Se3 0.00069 -0.00070 -0.00446
Se4 -0.00091 0.00122 -0.00460
Se5 -0.00117 -0.00022 0.00099
Se6 -0.00135 -0.00352 0.00214
Se7 -0.00023 0.00088 0.00033
Se8 -0.00096 0.00097 0.00030
Se9 0.00044 0.00052 0.00142
Se10 0.00018 -0.00018 -0.00067
Se11 0.00151 -0.00316 0.01553
Se12 0.00122 0.00296 -0.00206
Se13 -0.00892 -0.00079 0.01518
Se14 -0.00337 -0.00142 -0.00363
Se15 -0.00136 -0.00086 0.00155
Se16 0.00017 -0.00009 -0.00086
Se17 -0.00116 -0.00174 -0.00004
Se18 0.00000 -0.00112 0.00058
Se19 -0.00108 -0.00025 -0.00132
Se20 -0.00056 -0.00092 -0.00147
Se21 -0.02050 0.03660 0.04537
Se22 0.02004 -0.02747 0.03706
Se23 -0.00048 -0.00009 -0.00135
Se24 0.00066 0.00034 -0.00109
Se25 -0.00038 -0.00023 -0.00039
Se26 -0.00057 -0.00018 -0.00005
Se27 -0.00113 -0.00058 0.00114
Se28 -0.00041 0.00102 -0.00059
Se29 0.00019 0.00027 -0.00176
Se30 -0.00186 -0.00304 -0.00217
Se31 -0.00018 -0.00024 -0.00141
Se32 0.00403 0.00072 -0.00231
Se33 0.00119 0.00069 0.00129
Se34 0.00003 0.00034 -0.00056
Se35 -0.00005 0.00044 -0.00047
Se36 -0.00009 0.00036 -0.00031
Y1 0.01209 0.00286 -0.00423
Y2 0.00113 0.00040 0.00271
Y3 -0.00820 -0.00229 -0.00286
Y4 -0.00102 -0.00074 0.00276
La1 -0.00165 -0.00033 0.00323
La2 0.00103 0.00126 0.00334
La3 -0.00266 -0.00057 -0.00186
La4 0.00681 0.00713 -0.00319

Ge11 moved by -0.00002 -0.00002 -0.01500; energy -294489.569845
Li1 0.00022 -0.00043 0.00142
Li2 0.00335 0.00195 0.00079
Li3 0.00072 0.00088 0.00220
Li4 0.00026 0.00003 0.00098
Cl1 -0.00015 -0.00014 -0.00076
Cl2 -0.00145 0.00130 -0.00157
Cl3 0.00021 -0.00053 -0.00043
Cl4 0.00001 0.00106 -0.00041
Ge1 0.00149 0.00238 0.00044
Ge2 0.00017 -0.00019 0.00022
Ge3 -0.00106 0.00033 0.00085
Ge4 0.00054 0.00031 -0.00003
Ge5 -0.00041 -0.00020 -0.00385
Ge6 -0.00319 0.00840 -0.02202
Ge7 -0.00082 -0.00091 0.00119
Ge8 0.00049 0.00104 -0.00172
Ge9 0.00152 -0.00021 0.00070
Ge10 0.00052 -0.00020 -0.00220
Ge11 0.00230 0.00355 0.13896
Ge12 0.00351 -0.00534 -0.02151
Se1 -0.00005 -0.00020 -0.00154
Se2 -0.00092 -0.00023 -0.00223
Se3 0.00000 0.00075 0.00409
Se4 0.00028 -0.00024 0.00474
Se5 0.00070 -0.00068 -0.00150
Se6 -0.00047 -0.00113 -0.00177
Se7 -0.00089 -0.00038 -0.00112
Se8 -0.00070 0.00111 0.00021
Se9 -0.00118 -0.00055 -0.00030
Se10 -0.00007 -0.00020 0.00090
Se11 -0.00244 0.00194 -0.01515
Se12 -0.00338 -0.00391 0.00168
Se13 0.00840 0.00093 -0.01432
Se14 0.00387 0.00025 0.00256
Se15 0.00096 0.00023 -0.00224
Se16 0.00016 0.00005 0.00075
Se17 0.00018 0.00061 -0.00081
Se18 0.00017 -0.00010 0.00042
Se19 0.00020 0.00013 0.00198
Se20 0.00027 -0.00002 0.00156
Se21 0.01882 -0.03414 -0.04271
Se22 -0.02146 0.02933 -0.03943
Se23 -0.00061 -0.00088 0.00079
Se24 -0.00026 0.00034 0.00139
Se25 -0.00018 -0.00033 0.00100
Se26 -0.00034 -0.00076 -0.00017
Se27 0.00136 0.00031 -0.00118
Se28 0.00014 -0.00038 0.00069
Se29 -0.00015 -0.00009 0.00100
Se30 0.00272 0.00251 0.00265
Se31 0.00000 -0.00015 0.00137
Se32 -0.00379 -0.00114 0.00268
Se33 -0.00051 -0.00085 -0.00089
Se34 -0.00035 -0.00015 0.00126
Se35 -0.00014 0.00054 0.00089
Se36 0.00019 0.00058 0.00015
Y1 -0.01016 -0.00264 0.00447
Y2 -0.00075 0.00053 -0.00320
Y3 0.00696 0.00245 0.00221
Y4 -0.00067 0.00159 -0.00307
La1 0.00168 -0.00086 -0.00260
La2 -0.00008 -0.00097 -0.00291
La3 0.00105 0.00043 0.00174
La4 -0.00674 -0.00672 0.00271

Ge12 moved by 0.01500 -0.00002 0.00000; energy -294489.569133
Li1 0.00019 -0.00050 0.00061
Li2 0.00195 0.00107 -0.00043
Li3 0.00151 -0.00061 0.00000
Li4 0.00016 0.00016 0.00123
Cl1 -0.00031 0.00004 -0.00038
Cl2 -0.00035 0.00026 -0.00090
Cl3 0.00053 -0.00033 -0.00020
Cl4 0.00033 0.00073 0.00011
Ge1 0.00121 0.00084 -0.00062
Ge2 0.00067 -0.00029 0.00123
Ge3 0.00105 0.00106 -0.00041
Ge4 0.00011 0.00125 0.00114
Ge5 -0.00665 0.00646 0.00391
Ge6 -0.00240 0.00282 -0.00001
Ge7 0.00801 -0.00039 -0.00002
Ge8 0.00127 0.00074 -0.00099
Ge9 0.00316 0.00194 -0.00030
Ge10 0.00022 0.00025 -0.00156
Ge11 -0.00869 0.00817 -0.00439
Ge12 -0.23491 -0.03440 -0.00242
Se1 -0.00059 -0.00093 -0.00010
Se2 0.00001 -0.00020 -0.00055
Se3 0.01987 -0.02104 0.01411
Se4 0.00141 -0.00098 -0.00112
Se5 -0.00211 -0.00077 -0.00085
Se6 -0.00080 -0.00244 0.00031
Se7 -0.00164 0.00047 -0.00152
Se8 -0.00099 0.00104 0.00020
Se9 -0.00072 0.00015 0.00043
Se10 -0.00031 0.00030 -0.00037
Se11 0.00027 -0.00194 0.00185
Se12 -0.00104 -0.00065 -0.00014
Se13 0.00355 -0.00015 -0.00258
Se14 0.00105 -0.00040 -0.00044
Se15 0.00003 -0.00037 -0.00047
Se16 0.00170 -0.00067 0.00233
Se17 -0.00075 -0.00147 0.00007
Se18 0.00002 -0.00074 0.00044
Se19 -0.00010 -0.00007 0.00009
Se20 -0.00224 -0.00065 0.00058
Se21 0.00115 -0.00227 0.00196
Se22 0.02444 -0.02104 -0.01565
Se23 -0.00054 -0.00048 0.00012
Se24 -0.00069 -0.00102 0.00027
Se25 -0.00127 0.00026 0.00140
Se26 -0.00559 -0.00125 -0.00009
Se27 -0.00147 -0.00046 0.00017
Se28 -0.00001 0.00110 0.00053
Se29 -0.00003 -0.00013 -0.00231
Se30 0.03343 0.05372 0.00334
Se31 0.00335 -0.00059 0.00249
Se32 0.14324 -0.01135 0.00304
Se33 -0.00057 -0.00331 0.00025
Se34 0.00099 -0.00067 -0.00181
Se35 -0.00011 0.00008 -0.00010
Se36 0.00147 -0.00124 -0.00011
Y1 0.00039 0.00074 0.00133
Y2 0.00910 0.00263 0.00406
Y3 -0.00043 0.01244 0.01316
Y4 -0.00121 0.01280 -0.01402
La1 0.00146 -0.00092 0.00072
La2 0.00004 0.00084 -0.00095
La3 -0.00018 0.00034 0.00031
La4 0.00933 0.00205 -0.00598

Ge12 moved by -0.01500 0.00002 0.00000; energy -294489.569195
Li1 0.00021 -0.00004 0.00016
Li2 0.00296 0.00042 -0.00013
Li3 0.00062 -0.00089 0.00022
Li4 0.00018 0.00033 0.00120
Cl1 -0.00058 -0.00021 -0.00009
Cl2 -0.00016 0.00015 -0.00089
Cl3 0.00033 -0.00005 -0.00008
Cl4 0.00018 0.00105 0.00031
Ge1 0.00005 0.00029 -0.00063
Ge2 -0.00052 -0.00031 -0.00007
Ge3 0.00083 0.00094 -0.00065
Ge4 -0.00011 0.00047 -0.00011
Ge5 0.00626 -0.00705 -0.00283
Ge6 0.00245 -0.00158 0.00058
Ge7 -0.00693 0.00084 0.00036
Ge8 -0.00045 0.00087 0.00052
Ge9 -0.00353 -0.00265 -0.00014
Ge10 0.00051 -0.00035 0.00020
Ge11 0.00923 -0.00702 0.00349
Ge12 0.22422 0.03553 0.00181
Se1 0.00108 0.00183 -0.00005
Se2 -0.00031 -0.00021 0.00023
Se3 -0.01898 0.02122 -0.01472
Se4 -0.00204 0.00197 0.00121
Se5 0.00165 -0.00013 0.00033
Se6 -0.00102 -0.00221 0.00006
Se7 0.00050 0.00002 0.00070
Se8 -0.00068 0.00103 0.00032
Se9 -0.00004 -0.00018 0.00069
Se10 0.00042 -0.00067 0.00061
Se11 -0.00162 -0.00034 -0.00146
Se12 -0.00113 -0.00029 -0.00021
Se13 -0.00307 0.00034 0.00325
Se14 -0.00053 -0.00077 -0.00060
Se15 -0.00041 -0.00025 -0.00020
Se16 -0.00137 0.00060 -0.00241
Se17 -0.00022 0.00034 -0.00092
Se18 0.00015 -0.00049 0.00056
Se19 -0.00079 -0.00005 0.00056
Se20 0.00196 -0.00028 -0.00047
Se21 -0.00181 0.00230 -0.00210
Se22 -0.02433 0.02126 0.01615
Se23 -0.00055 -0.00048 -0.00068
Se24 0.00109 0.00169 0.00003
Se25 0.00069 -0.00082 -0.00078
Se26 0.00472 0.00040 -0.00012
Se27 0.00169 0.00024 -0.00023
Se28 -0.00028 -0.00046 -0.00044
Se29 0.00008 0.00031 0.00155
Se30 -0.03281 -0.05593 -0.00291
Se31 -0.00353 0.00020 -0.00247
Se32 -0.13312 0.01136 -0.00244
Se33 0.00125 0.00311 0.00015
Se34 -0.00130 0.00086 0.00249
Se35 -0.00008 0.00091 0.00052
Se36 -0.00137 0.00220 -0.00005
Y1 0.00148 -0.00055 -0.00103
Y2 -0.00873 -0.00175 -0.00461
Y3 -0.00080 -0.01223 -0.01379
Y4 -0.00044 -0.01188 0.01365
La1 -0.00141 -0.00028 -0.00010
La2 0.00091 -0.00056 0.00135
La3 -0.00141 -0.00048 -0.00042
La4 -0.00926 -0.00167 0.00555

Ge12 moved by 0.00723 0.01314 0.00000; energy -294489.569112
Li1 0.00014 -0.00029 0.00014
Li2 0.00230 0.00088 -0.00049
Li3 0.00117 -0.00076 -0.00023
Li4 0.00015 0.00021 0.00123
Cl1 -0.00032 0.00010 -0.00012
Cl2 -0.00017 0.00013 -0.00081
Cl3 0.00052 -0.00018 -0.00009
Cl4 0.00022 0.00068 0.00057
Ge1 0.00081 0.00075 -0.00045
Ge2 0.00025 -0.00063 -0.00038
Ge3 0.00154 0.00160 -0.00049
Ge4 0.00021 0.00193 -0.00028
Ge5 0.00240 -0.01150 -0.00348
Ge6 0.00014 -0.00282 -0.00008
Ge7 0.00489 0.00208 -0.00001
Ge8 0.00082 0.00076 0.00038
Ge9 0.00273 0.00599 -0.00031
Ge10 0.00063 0.00090 -0.00009
Ge11 0.00335 -0.00743 0.00253
Ge12 -0.14029 -0.19070 -0.00042
Se1 -0.00084 -0.00142 0.00044
Se2 0.00008 -0.00005 -0.00036
Se3 -0.00905 0.03258 -0.01670
Se4 -0.00087 0.00296 0.00221
Se5 -0.00177 -0.00080 -0.00043
Se6 -0.00088 -0.00243 0.00058
Se7 -0.00081 0.00025 -0.00069
Se8 -0.00105 0.00101 0.00030
Se9 -0.00051 0.00009 0.00041
Se10 -0.00005 0.00114 -0.00217
Se11 0.00073 0.00127 0.00212
Se12 -0.00070 0.00013 -0.00007
Se13 0.00010 0.00007 -0.00148
Se14 -0.00006 -0.00046 -0.00063
Se15 -0.00026 -0.00080 -0.00037
Se16 0.00073 -0.00051 0.00052
Se17 -0.00064 -0.00216 0.00047
Se18 0.00005 -0.00081 0.00047
Se19 -0.00046 -0.00014 -0.00012
Se20 -0.00202 -0.00068 0.00008
Se21 -0.00051 0.00199 -0.00113
Se22 -0.00752 0.02523 0.01302
Se23 -0.00044 -0.00030 0.00006
Se24 -0.00088 -0.00148 -0.00025
Se25 -0.00093 0.00004 0.00073
Se26 -0.00102 0.00176 -0.00010
Se27 -0.00298 0.00034 0.00011
Se28 0.00017 0.00260 0.00193
Se29 0.00124 0.00339 -0.00320
Se30 0.05073 0.13062 0.00528
Se31 -0.00042 0.00021 0.00211
Se32 0.06826 0.00460 0.00190
Se33 -0.00070 -0.00203 0.00034
Se34 0.00006 -0.00080 -0.00020
Se35 -0.00010 -0.00071 -0.00091
Se36 -0.00308 -0.00345 0.00005
Y1 0.00137 0.00136 0.00053
Y2 0.01193 -0.00496 0.01307
Y3 0.00499 0.00751 0.00445
Y4 0.00542 0.00829 -0.00556
La1 0.00045 -0.00141 0.00131
La2 0.00095 0.00156 -0.00029
La3 -0.00065 0.00045 -0.00037
La4 0.01048 -0.00576 -0.01456

Ge12 moved by -0.00723 -0.01314 0.00000; energy -294489.569064
Li1 0.00025 -0.00026 0.00063
Li2 0.00262 0.00060 -0.00007
Li3 0.00096 -0.00075 0.00045
Li4 0.00019 0.00028 0.00121
Cl1 -0.00057 -0.00027 -0.00035
Cl2 -0.00034 0.00028 -0.00098
Cl3 0.00033 -0.00021 -0.00019
Cl4 0.00030 0.00111 -0.00015
Ge1 0.00045 0.00037 -0.00079
Ge2 -0.00011 0.00004 0.00153
Ge3 0.00034 0.00040 -0.00057
Ge4 -0.00021 -0.00024 0.00131
Ge5 -0.00265 0.01097 0.00454
Ge6 -0.00009 0.00407 0.00065
Ge7 -0.00374 -0.00164 0.00035
Ge8 -0.00003 0.00085 -0.00084
Ge9 -0.00307 -0.00665 -0.00013
Ge10 0.00010 -0.00102 -0.00128
Ge11 -0.00273 0.00869 -0.00345
Ge12 0.14260 0.20070 0.00086
Se1 0.00134 0.00232 -0.00059
Se2 -0.00038 -0.00035 0.00005
Se3 0.00942 -0.03247 0.01589
Se4 0.00023 -0.00198 -0.00212
Se5 0.00131 -0.00010 -0.00009
Se6 -0.00094 -0.00222 -0.00021
Se7 -0.00032 0.00024 -0.00012
Se8 -0.00061 0.00106 0.00022
Se9 -0.00024 -0.00013 0.00071
Se10 0.00019 -0.00153 0.00241
Se11 -0.00211 -0.00356 -0.00177
Se12 -0.00148 -0.00108 -0.00027
Se13 0.00039 0.00011 0.00222
Se14 0.00058 -0.00070 -0.00041
Se15 -0.00013 0.00018 -0.00030
Se16 -0.00041 0.00047 -0.00062
Se17 -0.00032 0.00105 -0.00132
Se18 0.00011 -0.00041 0.00053
Se19 -0.00042 0.00002 0.00077
Se20 0.00174 -0.00026 0.00002
Se21 -0.00016 -0.00197 0.00100
Se22 0.00737 -0.02541 -0.01278
Se23 -0.00064 -0.00066 -0.00061
Se24 0.00127 0.00215 0.00056
Se25 0.00037 -0.00060 -0.00011
Se26 0.00011 -0.00268 -0.00012
Se27 0.00326 -0.00062 -0.00017
Se28 -0.00044 -0.00197 -0.00186
Se29 -0.00119 -0.00321 0.00252
Se30 -0.05466 -0.14035 -0.00523
Se31 0.00024 -0.00061 -0.00214
Se32 -0.06587 -0.00552 -0.00151
Se33 0.00137 0.00191 0.00005
Se34 -0.00038 0.00102 0.00090
Se35 -0.00008 0.00171 0.00134
Se36 0.00313 0.00442 -0.00021
Y1 0.00050 -0.00119 -0.00024
Y2 -0.01165 0.00587 -0.01362
Y3 -0.00623 -0.00737 -0.00507
Y4 -0.00707 -0.00744 0.00520
La1 -0.00042 0.00022 -0.00072
La2 0.00000 -0.00130 0.00071
La3 -0.00095 -0.00058 0.00026
La4 -0.01044 0.00619 0.01411

Ge12 moved by 0.00002 0.00002 0.01500; energy -294489.569808
Li1 0.00016 -0.00012 0.00052
Li2 0.00287 0.00037 0.00074
Li3 0.00043 -0.00094 0.00119
Li4 0.00019 0.00029 0.00172
Cl1 -0.00059 0.00002 -0.00063
Cl2 -0.00005 0.00012 -0.00131
Cl3 0.00049 -0.00036 -0.00072
Cl4 0.00035 0.00121 -0.00004
Ge1 0.00068 0.00061 0.00102
Ge2 -0.00121 -0.00197 -0.00058
Ge3 0.00096 0.00126 0.00101
Ge4 0.00164 0.00122 -0.00059
Ge5 -0.00385 0.00678 0.02214
Ge6 -0.00043 0.00036 0.00465
Ge7 0.00071 0.00029 0.00037
Ge8 0.00149 0.00199 -0.00100
Ge9 -0.00006 -0.00017 0.00009
Ge10 -0.00142 -0.00055 -0.00156
Ge11 0.00659 -0.00593 0.02101
Ge12 -0.00125 -0.00240 -0.14355
Se1 -0.00002 -0.00011 0.00142
Se2 0.00030 0.00033 -0.00179
Se3 0.01849 -0.03207 0.04145
Se4 0.00019 -0.00049 -0.00428
Se5 0.00024 -0.00058 0.00119
Se6 -0.00119 -0.00230 -0.00118
Se7 -0.00025 0.00001 -0.00045
Se8 -0.00058 0.00116 -0.00055
Se9 -0.00079 0.00059 -0.00016
Se10 -0.00071 -0.00052 0.00150
Se11 0.00048 0.00234 -0.00245
Se12 -0.00059 -0.00075 -0.00155
Se13 -0.00378 -0.00104 -0.00165
Se14 0.00009 -0.00050 -0.00186
Se15 -0.00024 -0.00039 -0.00111
Se16 0.00110 0.00032 0.00150
Se17 -0.00025 -0.00034 -0.00065
Se18 0.00003 -0.00103 0.00001
Se19 0.00003 0.00003 -0.00130
Se20 -0.00066 -0.00031 0.00143
Se21 -0.00078 0.00095 -0.00436
Se22 -0.02123 0.03132 0.04377
Se23 -0.00090 -0.00088 -0.00192
Se24 0.00042 0.00098 0.00151
Se25 -0.00034 -0.00016 0.00029
Se26 -0.00065 -0.00066 0.00013
Se27 0.00018 -0.00006 -0.00110
Se28 0.00097 0.00098 0.00115
Se29 -0.00242 -0.00307 -0.00270
Se30 0.00321 0.00403 0.01667
Se31 0.00385 0.00051 -0.00249
Se32 0.00272 -0.00001 0.01640
Se33 0.00030 -0.00033 -0.00063
Se34 -0.00088 -0.00060 0.00155
Se35 -0.00015 0.00084 0.00023
Se36 -0.00020 0.00055 0.00044
Y1 0.00117 0.00115 0.00293
Y2 0.00527 0.00626 -0.00299
Y3 0.00711 0.00202 -0.00388
Y4 -0.00991 -0.00114 -0.00407
La1 0.00102 -0.00080 0.00332
La2 0.00009 -0.00091 0.00340
La3 -0.00134 -0.00005 0.00176
La4 -0.00710 -0.00732 -0.00343

Ge12 moved by -0.00002 -0.00002 -0.01500; energy -294489.569812
Li1 0.00024 -0.00043 0.00024
Li2 0.00206 0.00111 -0.00129
Li3 0.00170 -0.00057 -0.00096
Li4 0.00015 0.00020 0.00071
Cl1 -0.00031 -0.00019 0.00016
Cl2 -0.00046 0.00029 -0.00048
Cl3 0.00037 -0.00002 0.00044
Cl4 0.00016 0.00058 0.00046
Ge1 0.00058 0.00051 -0.00227
Ge2 0.00136 0.00138 0.00173
Ge3 0.00092 0.00075 -0.00207
Ge4 -0.00163 0.00048 0.00162
Ge5 0.00353 -0.00735 -0.02141
Ge6 0.00048 0.00090 -0.00408
Ge7 0.00045 0.00018 -0.00003
Ge8 -0.00068 -0.00038 0.00054
Ge9 -0.00034 -0.00053 -0.00052
Ge10 0.00215 0.00045 0.00020
Ge11 -0.00598 0.00713 -0.02159
Ge12 0.00366 -0.00250 0.14317
Se1 0.00052 0.00102 -0.00157
Se2 -0.00061 -0.00073 0.00147
Se3 -0.01899 0.03440 -0.04448
Se4 -0.00083 0.00147 0.00436
Se5 -0.00071 -0.00032 -0.00171
Se6 -0.00064 -0.00235 0.00155
Se7 -0.00089 0.00048 -0.00035
Se8 -0.00108 0.00092 0.00107
Se9 0.00003 -0.00063 0.00128
Se10 0.00084 0.00015 -0.00126
Se11 -0.00183 -0.00461 0.00281
Se12 -0.00158 -0.00020 0.00120
Se13 0.00424 0.00121 0.00237
Se14 0.00043 -0.00066 0.00082
Se15 -0.00015 -0.00024 0.00044
Se16 -0.00079 -0.00038 -0.00160
Se17 -0.00071 -0.00079 -0.00020
Se18 0.00013 -0.00020 0.00099
Se19 -0.00092 -0.00014 0.00195
Se20 0.00037 -0.00063 -0.00133
Se21 0.00013 -0.00093 0.00424
Se22 0.01978 -0.02932 -0.04086
Se23 -0.00018 -0.00008 0.00136
Se24 -0.00001 -0.00029 -0.00121
Se25 -0.00022 -0.00041 0.00032
Se26 -0.00026 -0.00026 -0.00035
Se27 0.00007 -0.00021 0.00104
Se28 -0.00125 -0.00034 -0.00107
Se29 0.00249 0.00326 0.00198
Se30 -0.00191 -0.00364 -0.01614
Se31 -0.00405 -0.00092 0.00248
Se32 -0.00347 -0.00041 -0.01608
Se33 0.00039 0.00015 0.00102
Se34 0.00055 0.00081 -0.00085
Se35 -0.00003 0.00015 0.00018
Se36 0.00028 0.00040 -0.00059
Y1 0.00070 -0.00095 -0.00262
Y2 -0.00494 -0.00536 0.00254
Y3 -0.00835 -0.00185 0.00316
Y4 0.00827 0.00202 0.00382
La1 -0.00099 -0.00039 -0.00272
La2 0.00087 0.00119 -0.00299
La3 -0.00026 -0.00009 -0.00187
La4 0.00716 0.00772 0.00287

Se1 moved by 0.01500 -0.00002 0.00000; energy -294489.569866
Li1 0.00040 -0.00011 0.00056
Li2 0.00208 0.00083 0.00001
Li3 0.00157 -0.00121 0.00049
Li4 0.00015 0.00028 0.00144
Cl1 -0.00051 -0.00025 -0.00051
Cl2 -0.00006 0.00032 -0.00123
Cl3 0.00071 -0.00025 -0.00036
Cl4 0.00286 0.00111 0.00125
Ge1 0.00052 0.00064 -0.00032
Ge2 -0.00090 0.00050 0.00131
Ge3 0.00559 0.00034 -0.00124
Ge4 0.05683 -0.00700 -0.03642
Ge5 0.00021 -0.00058 0.00010
Ge6 0.00042 0.00031 0.00091
Ge7 -0.00033 0.00076 -0.00079
Ge8 0.00037 0.00092 -0.00046
Ge9 0.05988 -0.00935 0.04084
Ge10 0.00488 -0.00116 0.00037
Ge11 -0.00023 -0.00017 -0.00011
Ge12 -0.00124 -0.00061 -0.00037
Se1 -0.13575 0.01545 -0.00587
Se2 0.00020 -0.00144 -0.00024
Se3 0.00042 0.00102 0.00036
Se4 -0.00033 0.00060 -0.00008
Se5 -0.00027 -0.00026 -0.00017
Se6 -0.00688 -0.00164 0.00527
Se7 0.00058 -0.00201 -0.00038
Se8 -0.00068 0.00069 0.00000
Se9 -0.00032 0.00013 0.00045
Se10 0.00021 -0.00021 0.00014
Se11 -0.00034 -0.00047 -0.00033
Se12 -0.00085 -0.00009 -0.00044
Se13 0.00045 0.00066 -0.00009
Se14 0.00026 -0.00060 -0.00071
Se15 -0.00068 -0.00084 -0.00046
Se16 -0.00045 -0.00063 0.00001
Se17 0.00018 -0.00394 -0.00285
Se18 -0.00030 -0.00018 0.00036
Se19 -0.00229 0.00035 0.00007
Se20 0.00016 -0.00195 0.00015
Se21 -0.00056 0.00097 -0.00082
Se22 -0.00010 -0.00014 0.00008
Se23 -0.00040 -0.00053 -0.00030
Se24 -0.00600 0.00157 -0.00528
Se25 -0.00016 -0.00068 0.00063
Se26 0.00032 -0.00264 0.00044
Se27 0.00046 -0.00047 0.00017
Se28 0.00027 0.00011 -0.00009
Se29 0.00014 0.00045 -0.00009
Se30 0.00101 0.00030 0.00060
Se31 -0.00008 -0.00019 0.00013
Se32 0.00027 0.00024 0.00065
Se33 0.00440 0.00491 0.00735
Se34 0.00346 0.00516 -0.00627
Se35 -0.00026 0.00087 0.00020
Se36 0.00021 -0.00276 0.00305
Y1 0.00288 0.00010 0.00182
Y2 0.00099 0.00059 -0.00119
Y3 0.00535 0.00240 -0.00056
Y4 0.00105 0.00088 -0.00196
La1 -0.00030 -0.00094 0.00040
La2 0.00051 0.00079 0.00033
La3 -0.00163 -0.00100 0.00091
La4 0.00166 0.00005 -0.00087

Se1 moved by -0.01500 0.00002 0.00000; energy -294489.569846
Li1 0.00000 -0.00043 0.00020
Li2 0.00284 0.00066 -0.00057
Li3 0.00057 -0.00029 -0.00027
Li4 0.00019 0.00022 0.00100
Cl1 -0.00038 0.00007 0.00004
Cl2 -0.00044 0.00009 -0.00057
Cl3 0.00014 -0.00013 0.00008
Cl4 -0.00226 0.00067 -0.00078
Ge1 0.00074 0.00048 -0.00092
Ge2 0.00104 -0.00109 -0.00016
Ge3 -0.00371 0.00166 0.00020
Ge4 -0.05798 0.00914 0.03947
Ge5 -0.00049 -0.00006 0.00091
Ge6 -0.00035 0.00089 -0.00035
Ge7 0.00149 -0.00029 0.00112
Ge8 0.00045 0.00068 0.00001
Ge9 -0.06145 0.00909 -0.04338
Ge10 -0.00416 0.00105 -0.00174
Ge11 0.00086 0.00130 -0.00073
Ge12 0.00043 0.00096 0.00016
Se1 0.13863 -0.01515 0.00578
Se2 -0.00050 0.00102 -0.00007
Se3 0.00025 -0.00092 -0.00071
Se4 -0.00032 0.00041 0.00019
Se5 -0.00019 -0.00064 -0.00034
Se6 0.00506 -0.00301 -0.00493
Se7 -0.00171 0.00251 -0.00045
Se8 -0.00099 0.00139 0.00052
Se9 -0.00044 -0.00015 0.00066
Se10 -0.00010 -0.00017 0.00008
Se11 -0.00101 -0.00180 0.00070
Se12 -0.00132 -0.00085 0.00010
Se13 0.00002 -0.00046 0.00083
Se14 0.00025 -0.00057 -0.00034
Se15 0.00029 0.00021 -0.00022
Se16 0.00078 0.00059 -0.00011
Se17 -0.00114 0.00285 0.00207
Se18 0.00046 -0.00105 0.00063
Se19 0.00140 -0.00047 0.00058
Se20 -0.00045 0.00099 -0.00008
Se21 -0.00011 -0.00090 0.00068
Se22 0.00009 0.00014 -0.00003
Se23 -0.00068 -0.00043 -0.00025
Se24 0.00642 -0.00089 0.00559
Se25 -0.00040 0.00013 -0.00003
Se26 -0.00123 0.00172 -0.00062
Se27 -0.00024 0.00020 -0.00023
Se28 -0.00056 0.00054 0.00020
Se29 -0.00009 -0.00026 -0.00067
Se30 -0.00017 -0.00083 -0.00011
Se31 -0.00011 -0.00020 -0.00017
Se32 -0.00003 -0.00064 -0.00029
Se33 -0.00380 -0.00519 -0.00711
Se34 -0.00383 -0.00505 0.00711
Se35 0.00008 0.00011 0.00022
Se36 -0.00014 0.00376 -0.00326
Y1 -0.00101 0.00007 -0.00153
Y2 -0.00060 0.00034 0.00070
Y3 -0.00661 -0.00243 -0.00014
Y4 -0.00275 -0.00004 0.00166
La1 0.00034 -0.00025 0.00022
La2 0.00044 -0.00052 0.00009
La3 0.00003 0.00083 -0.00101
La4 -0.00152 0.00040 0.00034

Se1 moved by 0.00723 0.01314 0.00000; energy -294489.570565
Li1 0.00056 0.00007 0.00045
Li2 0.00231 0.00097 -0.00014
Li3 0.00080 -0.00103 -0.00017
Li4 0.00021 0.00037 0.00134
Cl1 -0.00063 -0.00017 -0.00036
Cl2 -0.00006 0.00027 -0.00119
Cl3 0.00056 -0.00018 -0.00027
Cl4 0.00078 0.00108 0.00012
Ge1 0.00029 0.00028 -0.00073
Ge2 -0.00038 -0.00077 0.00026
Ge3 0.00232 0.00139 -0.00078
Ge4 0.02126 0.00679 -0.01500
Ge5 0.00004 -0.00052 0.00027
Ge6 0.00034 0.00045 0.00071
Ge7 0.00014 -0.00035 0.00041
Ge8 -0.00001 0.00055 0.00009
Ge9 0.02224 0.00530 0.01668
Ge10 0.00174 0.00025 -0.00031
Ge11 -0.00085 -0.00096 0.00031
Ge12 -0.00200 -0.00140 -0.00073
Se1 -0.05258 -0.02036 -0.00198
Se2 0.00000 0.00008 0.00013
Se3 0.00058 0.00126 -0.00004
Se4 -0.00033 0.00060 -0.00006
Se5 0.00001 -0.00061 -0.00013
Se6 -0.00287 -0.00295 0.00176
Se7 -0.00242 0.00276 -0.00260
Se8 -0.00091 0.00111 0.00017
Se9 -0.00033 0.00020 0.00049
Se10 0.00013 -0.00012 -0.00003
Se11 0.00096 0.00139 0.00011
Se12 -0.00087 -0.00013 -0.00036
Se13 0.00076 0.00155 -0.00120
Se14 0.00028 -0.00054 -0.00078
Se15 -0.00038 -0.00057 -0.00065
Se16 -0.00007 -0.00030 0.00027
Se17 -0.00476 -0.00048 0.00205
Se18 0.00009 -0.00064 0.00057
Se19 -0.00098 -0.00011 0.00025
Se20 0.00008 -0.00015 -0.00047
Se21 -0.00048 0.00107 -0.00038
Se22 0.00037 0.00022 0.00010
Se23 -0.00043 -0.00041 -0.00039
Se24 -0.00208 -0.00017 -0.00128
Se25 -0.00052 -0.00018 0.00034
Se26 -0.00247 0.00259 0.00232
Se27 -0.00008 0.00028 -0.00021
Se28 -0.00030 0.00094 0.00038
Se29 0.00025 0.00041 -0.00029
Se30 0.00228 0.00218 0.00008
Se31 -0.00003 -0.00013 0.00024
Se32 0.00060 0.00120 0.00165
Se33 0.00693 0.00370 0.00783
Se34 0.00581 0.00371 -0.00696
Se35 -0.00009 0.00050 0.00003
Se36 -0.00431 0.00178 -0.00319
Y1 0.00300 -0.00071 0.00209
Y2 -0.00052 -0.00071 0.00074
Y3 0.00468 -0.00289 -0.00023
Y4 0.00123 -0.00017 -0.00215
La1 -0.00041 -0.00081 0.00040
La2 0.00089 0.00028 0.00029
La3 -0.00135 -0.00100 0.00054
La4 0.00098 -0.00604 -0.00042

Se1 moved by -0.00723 -0.01314 0.00000; energy -294489.570548
Li1 -0.00018 -0.00061 0.00031
Li2 0.00261 0.00051 -0.00042
Li3 0.00134 -0.00048 0.00040
Li4 0.00013 0.00012 0.00110
Cl1 -0.00026 0.00000 -0.00010
Cl2 -0.00045 0.00014 -0.00060
Cl3 0.00030 -0.00020 -0.00001
Cl4 -0.00024 0.00070 0.00032
Ge1 0.00098 0.00086 -0.00050
Ge2 0.00055 0.00014 0.00086
Ge3 -0.00039 0.00060 -0.00029
Ge4 -0.02088 -0.00487 0.01602
Ge5 -0.00032 -0.00012 0.00073
Ge6 -0.00027 0.00076 -0.00014
Ge7 0.00106 0.00077 -0.00003
Ge8 0.00083 0.00108 -0.00057
Ge9 -0.02222 -0.00577 -0.01708
Ge10 -0.00096 -0.00037 -0.00104
Ge11 0.00152 0.00209 -0.00114
Ge12 0.00122 0.00176 0.00051
Se1 0.05285 0.02165 0.00182
Se2 -0.00030 -0.00047 -0.00048
Se3 0.00009 -0.00114 -0.00030
Se4 -0.00033 0.00041 0.00017
Se5 -0.00048 -0.00028 -0.00038
Se6 0.00099 -0.00169 -0.00134
Se7 0.00127 -0.00222 0.00182
Se8 -0.00075 0.00096 0.00034
Se9 -0.00042 -0.00023 0.00063
Se10 -0.00002 -0.00026 0.00027
Se11 -0.00230 -0.00362 0.00029
Se12 -0.00130 -0.00081 0.00001
Se13 -0.00029 -0.00137 0.00197
Se14 0.00023 -0.00063 -0.00026
Se15 -0.00001 -0.00006 -0.00002
Se16 0.00040 0.00025 -0.00038
Se17 0.00380 -0.00068 -0.00291
Se18 0.00007 -0.00058 0.00043
Se19 0.00006 0.00000 0.00040
Se20 -0.00037 -0.00078 0.00059
Se21 -0.00019 -0.00100 0.00024
Se22 -0.00039 -0.00023 -0.00005
Se23 -0.00065 -0.00056 -0.00017
Se24 0.00242 0.00087 0.00153
Se25 -0.00003 -0.00039 0.00028
Se26 0.00156 -0.00347 -0.00259
Se27 0.00030 -0.00054 0.00015
Se28 0.00000 -0.00030 -0.00027
Se29 -0.00021 -0.00022 -0.00046
Se30 -0.00143 -0.00267 0.00037
Se31 -0.00017 -0.00026 -0.00029
Se32 -0.00036 -0.00161 -0.00132
Se33 -0.00633 -0.00392 -0.00753
Se34 -0.00621 -0.00357 0.00775
Se35 -0.00010 0.00050 0.00038
Se36 0.00439 -0.00086 0.00305
Y1 -0.00115 0.00089 -0.00180
Y2 0.00093 0.00163 -0.00124
Y3 -0.00641 0.00227 -0.00045
Y4 -0.00294 0.00102 0.00184
La1 0.00045 -0.00039 0.00021
La2 0.00006 0.00000 0.00013
La3 -0.00024 0.00090 -0.00066
La4 -0.00082 0.00637 -0.00011

Se1 moved by 0.00002 0.00002 0.01500; energy -294489.569951
Li1 0.00062 -0.00032 0.00068
Li2 0.00225 0.00056 -0.00017
Li3 0.00058 -0.00127 -0.00050
Li4 0.00019 0.00015 0.00098
Cl1 -0.00066 0.00001 -0.00022
Cl2 -0.00072 0.00007 -0.00066
Cl3 0.00073 -0.00016 0.00012
Cl4 0.00321 0.00083 0.00143
Ge1 -0.00003 0.00087 -0.00235
Ge2 -0.00022 0.00073 0.00319
Ge3 0.00432 0.00029 -0.00508
Ge4 -0.03049 0.00526 0.04148
Ge5 0.00009 0.00006 -0.00102
Ge6 -0.00031 0.00030 -0.00126
Ge7 0.00097 -0.00053 0.00288
Ge8 0.00117 0.00059 -0.00196
Ge9 0.03013 -0.00449 0.04470
Ge10 -0.00286 0.00102 -0.00485
Ge11 0.00048 0.00008 0.00104
Ge12 -0.00044 0.00078 0.00139
Se1 -0.00314 0.00111 -0.12452
Se2 0.00001 -0.00053 0.00168
Se3 0.00015 0.00019 0.00097
Se4 -0.00031 0.00056 0.00150
Se5 -0.00027 -0.00053 -0.00169
Se6 -0.00493 -0.00168 0.01192
Se7 0.00157 -0.00454 -0.00047
Se8 -0.00088 0.00122 0.00075
Se9 -0.00013 -0.00033 0.00094
Se10 -0.00007 -0.00017 0.00052
Se11 -0.00018 0.00012 -0.00050
Se12 -0.00134 -0.00061 0.00033
Se13 0.00056 0.00017 -0.00050
Se14 0.00022 -0.00065 -0.00004
Se15 -0.00032 -0.00058 0.00021
Se16 0.00044 0.00036 0.00053
Se17 -0.00398 0.00380 -0.00087
Se18 0.00003 -0.00013 0.00074
Se19 -0.00025 -0.00010 0.00494
Se20 -0.00085 -0.00008 0.00227
Se21 0.00026 -0.00010 0.00125
Se22 0.00009 0.00004 -0.00154
Se23 -0.00057 -0.00050 0.00131
Se24 0.00541 -0.00127 0.01100
Se25 -0.00034 -0.00034 0.00054
Se26 -0.00230 0.00414 -0.00100
Se27 -0.00043 0.00012 -0.00078
Se28 0.00050 -0.00005 -0.00050
Se29 0.00002 0.00036 0.00020
Se30 -0.00024 -0.00155 -0.00046
Se31 -0.00003 -0.00006 0.00044
Se32 -0.00019 -0.00022 -0.00063
Se33 0.00651 0.00489 0.00240
Se34 -0.00634 -0.00515 0.00275
Se35 -0.00001 0.00013 0.00061
Se36 0.00265 -0.00401 0.00027
Y1 -0.00032 0.00204 -0.00155
Y2 0.00129 0.00180 -0.00165
Y3 -0.00085 -0.00027 0.00952
Y4 0.00034 -0.00160 -0.00142
La1 0.00010 -0.00069 -0.00180
La2 0.00040 0.00005 -0.00219
La3 -0.00094 0.00040 -0.00016
La4 -0.00035 -0.00058 0.00480

Se1 moved by -0.00002 -0.00002 -0.01500; energy -294489.569952
Li1 -0.00023 -0.00023 0.00008
Li2 0.00266 0.00092 -0.00038
Li3 0.00157 -0.00024 0.00073
Li4 0.00015 0.00035 0.00146
Cl1 -0.00023 -0.00018 -0.00025
Cl2 0.00022 0.00033 -0.00113
Cl3 0.00013 -0.00023 -0.00041
Cl4 -0.00260 0.00095 -0.00100
Ge1 0.00130 0.00026 0.00111
Ge2 0.00036 -0.00133 -0.00204
Ge3 -0.00233 0.00170 0.00403
Ge4 0.02811 -0.00316 -0.03783
Ge5 -0.00037 -0.00071 0.00201
Ge6 0.00038 0.00089 0.00183
Ge7 0.00020 0.00097 -0.00254
Ge8 -0.00035 0.00102 0.00149
Ge9 -0.03309 0.00424 -0.04791
Ge10 0.00369 -0.00115 0.00348
Ge11 0.00015 0.00106 -0.00189
Ge12 -0.00038 -0.00041 -0.00159
Se1 0.00878 -0.00089 0.12451
Se2 -0.00031 0.00010 -0.00200
Se3 0.00052 -0.00008 -0.00130
Se4 -0.00034 0.00046 -0.00139
Se5 -0.00020 -0.00037 0.00118
Se6 0.00297 -0.00295 -0.01128
Se7 -0.00268 0.00498 -0.00036
Se8 -0.00078 0.00085 -0.00024
Se9 -0.00063 0.00029 0.00018
Se10 0.00018 -0.00021 -0.00029
Se11 -0.00117 -0.00239 0.00088
Se12 -0.00083 -0.00033 -0.00068
Se13 -0.00008 0.00003 0.00123
Se14 0.00029 -0.00051 -0.00101
Se15 -0.00008 -0.00005 -0.00089
Se16 -0.00011 -0.00042 -0.00063
Se17 0.00300 -0.00496 0.00005
Se18 0.00012 -0.00109 0.00024
Se19 -0.00070 -0.00001 -0.00429
Se20 0.00057 -0.00089 -0.00217
Se21 -0.00094 0.00017 -0.00141
Se22 -0.00012 -0.00006 0.00159
Se23 -0.00051 -0.00047 -0.00186
Se24 -0.00516 0.00197 -0.01101
Se25 -0.00022 -0.00021 0.00008
Se26 0.00139 -0.00509 0.00082
Se27 0.00067 -0.00040 0.00073
Se28 -0.00078 0.00068 0.00060
Se29 0.00004 -0.00016 -0.00095
Se30 0.00108 0.00102 0.00093
Se31 -0.00017 -0.00033 -0.00048
Se32 0.00043 -0.00017 0.00100
Se33 -0.00590 -0.00505 -0.00200
Se34 0.00592 0.00533 -0.00204
Se35 -0.00018 0.00087 -0.00019
Se36 -0.00259 0.00493 -0.00043
Y1 0.00220 -0.00184 0.00186
Y2 -0.00088 -0.00088 0.00114
Y3 -0.00042 0.00033 -0.01020
Y4 -0.00202 0.00246 0.00108
La1 -0.00006 -0.00050 0.00242
La2 0.00055 0.00023 0.00260
La3 -0.00066 -0.00052 0.00005
La4 0.00049 0.00106 -0.00533

Se2 moved by 0.01500 -0.00002 0.00000; energy -294489.570474
Li1 -0.00012 0.00064 0.00129
Li2 0.00414 0.00091 -0.00038
Li3 0.00068 0.00013 0.00008
Li4 -0.00020 0.00119 0.00029
Cl1 0.00395 0.00363 0.00037
Cl2 -0.00021 -0.00009 -0.00086
Cl3 -0.00040 -0.00070 0.00018
Cl4 -0.00061 0.00035 -0.00007
Ge1 0.01949 0.02423 0.01979
Ge2 0.01774 0.02219 -0.01964
Ge3 0.00027 0.00006 -0.00016
Ge4 -0.00066 -0.00001 0.00022
Ge5 0.00004 -0.00027 0.00032
Ge6 -0.00046 0.00058 -0.00100
Ge7 0.00158 0.00252 -0.00016
Ge8 0.00156 0.00312 0.00023
Ge9 -0.00045 -0.00074 -0.00017
Ge10 0.00015 -0.00042 -0.00073
Ge11 -0.00038 0.00032 0.00033
Ge12 -0.00024 0.00035 0.00035
Se1 0.00060 0.00044 0.00010
Se2 -0.05457 -0.05325 0.00026
Se3 0.00029 0.00006 -0.00025
Se4 0.00071 -0.00010 -0.00040
Se5 -0.00178 -0.00343 0.00239
Se6 -0.00110 -0.00183 0.00024
Se7 -0.00253 -0.00275 0.00150
Se8 -0.00281 -0.00246 -0.00164
Se9 0.00400 0.00467 0.00583
Se10 -0.00036 -0.00045 0.00041
Se11 -0.00065 -0.00109 -0.00006
Se12 -0.00091 -0.00037 0.00017
Se13 0.00413 0.00036 0.00155
Se14 0.00528 -0.00037 -0.00197
Se15 0.00002 -0.00059 -0.00045
Se16 0.00017 0.00007 0.00000
Se17 0.00114 -0.00173 -0.00088
Se18 0.00200 -0.00208 0.00110
Se19 -0.00010 0.00002 0.00022
Se20 -0.00037 -0.00149 -0.00005
Se21 -0.00066 0.00020 -0.00001
Se22 0.00077 -0.00050 -0.00008
Se23 -0.00223 -0.00343 -0.00309
Se24 0.00028 0.00047 0.00012
Se25 -0.00014 -0.00050 0.00026
Se26 -0.00033 -0.00062 -0.00004
Se27 -0.00029 -0.00041 -0.00030
Se28 0.00443 0.00527 -0.00551
Se29 0.00009 0.00011 -0.00023
Se30 0.00045 -0.00028 0.00004
Se31 0.00011 -0.00014 0.00020
Se32 0.00042 -0.00016 -0.00011
Se33 0.00037 0.00001 0.00014
Se34 0.00003 -0.00010 0.00045
Se35 -0.00022 0.00055 0.00023
Se36 -0.00009 0.00056 -0.00013
Y1 -0.00314 0.00356 0.00003
Y2 0.00057 0.00058 -0.00020
Y3 -0.00155 0.00009 -0.00045
Y4 -0.00118 0.00023 -0.00008
La1 0.00036 0.00146 -0.00102
La2 -0.00046 0.00016 0.00044
La3 0.00294 -0.00107 -0.00021
La4 0.00046 0.00234 0.00122

Se2 moved by -0.01500 0.00002 0.00000; energy -294489.570473
Li1 0.00053 -0.00120 -0.00055
Li2 0.00074 0.00057 -0.00018
Li3 0.00146 -0.00163 0.00015
Li4 0.00056 -0.00071 0.00216
Cl1 -0.00501 -0.00389 -0.00086
Cl2 -0.00029 0.00051 -0.00093
Cl3 0.00126 0.00033 -0.00046
Cl4 0.00113 0.00145 0.00049
Ge1 -0.01873 -0.02297 -0.02080
Ge2 -0.01809 -0.02269 0.02060
Ge3 0.00161 0.00192 -0.00092
Ge4 0.00066 0.00169 0.00083
Ge5 -0.00032 -0.00037 0.00069
Ge6 0.00048 0.00061 0.00158
Ge7 -0.00040 -0.00212 0.00051
Ge8 -0.00074 -0.00157 -0.00071
Ge9 0.00004 0.00004 -0.00028
Ge10 0.00056 0.00033 -0.00062
Ge11 0.00100 0.00081 -0.00120
Ge12 -0.00056 0.00001 -0.00055
Se1 -0.00010 0.00048 -0.00022
Se2 0.05530 0.05256 -0.00065
Se3 0.00038 0.00003 -0.00008
Se4 -0.00138 0.00112 0.00052
Se5 0.00132 0.00257 -0.00295
Se6 -0.00073 -0.00282 0.00012
Se7 0.00140 0.00324 -0.00229
Se8 0.00115 0.00455 0.00214
Se9 -0.00464 -0.00461 -0.00461
Se10 0.00049 0.00007 -0.00017
Se11 -0.00070 -0.00118 0.00046
Se12 -0.00125 -0.00057 -0.00052
Se13 -0.00372 -0.00017 -0.00085
Se14 -0.00485 -0.00079 0.00100
Se15 -0.00041 -0.00003 -0.00022
Se16 0.00016 -0.00011 -0.00011
Se17 -0.00209 0.00058 -0.00002
Se18 -0.00182 0.00083 -0.00004
Se19 -0.00080 -0.00013 0.00041
Se20 0.00009 0.00058 0.00015
Se21 0.00000 -0.00016 -0.00014
Se22 -0.00081 0.00049 0.00013
Se23 0.00115 0.00251 0.00259
Se24 0.00012 0.00021 0.00018
Se25 -0.00043 -0.00005 0.00036
Se26 -0.00058 -0.00032 -0.00018
Se27 0.00053 0.00015 0.00024
Se28 -0.00460 -0.00453 0.00551
Se29 -0.00004 0.00008 -0.00053
Se30 0.00039 -0.00025 0.00043
Se31 -0.00030 -0.00025 -0.00024
Se32 -0.00017 -0.00024 0.00046
Se33 0.00033 -0.00016 0.00026
Se34 -0.00035 0.00032 0.00025
Se35 0.00004 0.00042 0.00018
Se36 0.00019 0.00038 -0.00002
Y1 0.00507 -0.00342 0.00025
Y2 -0.00019 0.00035 -0.00029
Y3 0.00028 0.00004 -0.00024
Y4 -0.00050 0.00062 -0.00021
La1 -0.00033 -0.00263 0.00166
La2 0.00142 0.00011 -0.00001
La3 -0.00453 0.00089 0.00010
La4 -0.00035 -0.00190 -0.00176

Se2 moved by 0.00723 0.01314 0.00000; energy -294489.569704
Li1 0.00004 0.00074 0.00128
Li2 0.00416 0.00088 -0.00036
Li3 0.00138 -0.00037 0.00007
Li4 0.00006 0.00140 0.00029
Cl1 0.00696 0.00662 0.00070
Cl2 -0.00013 -0.00027 -0.00088
Cl3 0.00002 -0.00038 0.00007
Cl4 -0.00016 0.00073 0.00002
Ge1 0.03116 0.06073 0.04673
Ge2 0.02932 0.05728 -0.04688
Ge3 0.00084 0.00012 -0.00113
Ge4 -0.00009 -0.00003 0.00108
Ge5 -0.00008 -0.00020 0.00006
Ge6 -0.00033 0.00008 -0.00037
Ge7 0.00192 0.00548 -0.00086
Ge8 0.00199 0.00605 0.00103
Ge9 -0.00003 -0.00074 0.00032
Ge10 0.00053 -0.00035 -0.00118
Ge11 -0.00010 -0.00007 -0.00003
Ge12 -0.00032 0.00042 0.00058
Se1 -0.00065 0.00131 -0.00028
Se2 -0.07378 -0.13932 -0.00026
Se3 0.00026 0.00005 -0.00026
Se4 0.00043 0.00003 0.00006
Se5 -0.00241 -0.00712 0.00611
Se6 -0.00108 -0.00228 0.00019
Se7 -0.00349 0.00456 -0.00545
Se8 -0.00378 0.00633 0.00565
Se9 0.00373 0.00135 0.00544
Se10 -0.00082 -0.00055 0.00032
Se11 -0.00086 -0.00100 -0.00008
Se12 -0.00115 -0.00030 0.00015
Se13 0.00108 0.00037 -0.00002
Se14 0.00108 -0.00032 0.00002
Se15 -0.00034 0.00015 -0.00018
Se16 0.00018 0.00016 0.00010
Se17 -0.00050 0.00016 -0.00124
Se18 -0.00001 0.00017 0.00130
Se19 -0.00141 0.00078 0.00049
Se20 -0.00048 -0.00260 -0.00010
Se21 -0.00055 0.00021 0.00008
Se22 0.00068 -0.00047 -0.00050
Se23 -0.00284 -0.00709 -0.00686
Se24 0.00017 0.00060 0.00013
Se25 0.00005 -0.00071 0.00040
Se26 -0.00016 -0.00081 -0.00023
Se27 -0.00072 -0.00053 -0.00021
Se28 0.00438 0.00196 -0.00529
Se29 0.00002 0.00012 -0.00023
Se30 0.00038 -0.00025 0.00004
Se31 0.00015 -0.00026 0.00032
Se32 0.00045 -0.00025 -0.00026
Se33 0.00035 0.00009 0.00002
Se34 -0.00032 0.00055 0.00018
Se35 -0.00046 0.00109 0.00053
Se36 -0.00035 0.00111 -0.00040
Y1 0.00241 0.00065 0.00016
Y2 0.00079 0.00010 -0.00020
Y3 0.00011 0.00069 0.00127
Y4 -0.00124 0.00036 -0.00004
La1 0.00106 0.00071 -0.00143
La2 0.00125 0.00080 -0.00144
La3 0.00011 -0.00041 -0.00011
La4 0.00116 0.00170 0.00160

Se2 moved by -0.00723 -0.01314 0.00000; energy -294489.569726
Li1 0.00037 -0.00133 -0.00055
Li2 0.00069 0.00060 -0.00019
Li3 0.00076 -0.00114 0.00015
Li4 0.00030 -0.00095 0.00218
Cl1 -0.00809 -0.00700 -0.00120
Cl2 -0.00038 0.00070 -0.00091
Cl3 0.00085 0.00001 -0.00036
Cl4 0.00069 0.00107 0.00040
Ge1 -0.02911 -0.05826 -0.04553
Ge2 -0.02853 -0.05671 0.04571
Ge3 0.00105 0.00190 0.00008
Ge4 0.00010 0.00174 -0.00005
Ge5 -0.00020 -0.00044 0.00093
Ge6 0.00040 0.00114 0.00094
Ge7 -0.00074 -0.00501 0.00118
Ge8 -0.00118 -0.00445 -0.00148
Ge9 -0.00036 0.00002 -0.00074
Ge10 0.00020 0.00024 -0.00019
Ge11 0.00074 0.00122 -0.00082
Ge12 -0.00048 -0.00005 -0.00078
Se1 0.00116 -0.00041 0.00011
Se2 0.07216 0.13639 -0.00017
Se3 0.00041 0.00004 -0.00008
Se4 -0.00109 0.00098 0.00006
Se5 0.00193 0.00620 -0.00658
Se6 -0.00073 -0.00239 0.00018
Se7 0.00227 -0.00399 0.00454
Se8 0.00201 -0.00413 -0.00503
Se9 -0.00431 -0.00131 -0.00418
Se10 0.00093 0.00017 -0.00009
Se11 -0.00049 -0.00128 0.00047
Se12 -0.00102 -0.00065 -0.00050
Se13 -0.00058 -0.00019 0.00079
Se14 -0.00054 -0.00086 -0.00109
Se15 -0.00005 -0.00078 -0.00049
Se16 0.00016 -0.00020 -0.00020
Se17 -0.00048 -0.00129 0.00041
Se18 0.00015 -0.00140 -0.00032
Se19 0.00053 -0.00091 0.00019
Se20 0.00019 0.00166 0.00020
Se21 -0.00012 -0.00016 -0.00024
Se22 -0.00070 0.00045 0.00054
Se23 0.00175 0.00611 0.00628
Se24 0.00022 0.00009 0.00018
Se25 -0.00061 0.00015 0.00021
Se26 -0.00075 -0.00013 0.00001
Se27 0.00094 0.00027 0.00016
Se28 -0.00451 -0.00127 0.00526
Se29 0.00003 0.00007 -0.00052
Se30 0.00045 -0.00028 0.00042
Se31 -0.00034 -0.00013 -0.00036
Se32 -0.00021 -0.00015 0.00061
Se33 0.00035 -0.00024 0.00037
Se34 0.00001 -0.00034 0.00052
Se35 0.00027 -0.00010 -0.00011
Se36 0.00043 -0.00016 0.00024
Y1 -0.00057 -0.00043 0.00014
Y2 -0.00040 0.00082 -0.00029
Y3 -0.00139 -0.00054 -0.00196
Y4 -0.00045 0.00048 -0.00025
La1 -0.00103 -0.00189 0.00204
La2 -0.00029 -0.00052 0.00186
La3 -0.00171 0.00022 0.00001
La4 -0.00104 -0.00127 -0.00212

Se2 moved by 0.00002 0.00002 0.01500; energy -294489.569894
Li1 0.00029 -0.00016 0.00077
Li2 0.00247 0.00079 0.00041
Li3 0.00112 -0.00081 0.00120
Li4 0.00013 0.00027 0.00169
Cl1 0.00068 0.00097 -0.00239
Cl2 -0.00028 0.00014 -0.00164
Cl3 0.00075 0.00012 -0.00104
Cl4 -0.00010 0.00046 -0.00062
Ge1 0.01842 0.03403 0.05041
Ge2 -0.01695 -0.03157 0.05120
Ge3 0.00035 0.00134 0.00161
Ge4 0.00077 0.00058 0.00277
Ge5 0.00014 -0.00033 -0.00106
Ge6 0.00117 0.00042 0.00241
Ge7 0.00142 0.00338 -0.00443
Ge8 -0.00072 -0.00265 -0.00485
Ge9 -0.00021 -0.00114 -0.00166
Ge10 0.00039 0.00061 -0.00216
Ge11 -0.00096 0.00080 0.00165
Ge12 -0.00078 0.00015 -0.00173
Se1 0.00017 0.00085 0.00177
Se2 -0.00117 -0.00349 -0.13197
Se3 0.00033 0.00005 0.00115
Se4 -0.00122 0.00073 0.00173
Se5 -0.00129 -0.00522 0.01069
Se6 -0.00097 -0.00237 -0.00193
Se7 0.00072 -0.00652 0.00112
Se8 -0.00188 0.00834 0.00144
Se9 0.00429 0.00465 0.00022
Se10 0.00042 -0.00020 0.00055
Se11 -0.00077 -0.00091 -0.00031
Se12 -0.00111 -0.00073 -0.00068
Se13 0.00390 0.00017 0.00015
Se14 -0.00367 -0.00088 -0.00114
Se15 -0.00021 -0.00080 -0.00098
Se16 0.00016 -0.00003 0.00041
Se17 -0.00162 0.00156 -0.00141
Se18 0.00129 -0.00294 -0.00050
Se19 -0.00021 -0.00071 0.00222
Se20 -0.00012 -0.00044 0.00437
Se21 -0.00036 0.00001 -0.00187
Se22 0.00077 0.00014 0.00143
Se23 0.00098 0.00457 0.01177
Se24 0.00017 0.00037 0.00172
Se25 -0.00054 0.00002 0.00092
Se26 -0.00023 -0.00076 0.00047
Se27 -0.00022 -0.00012 0.00045
Se28 -0.00524 -0.00491 0.00002
Se29 0.00010 0.00006 0.00024
Se30 0.00034 -0.00026 0.00084
Se31 0.00003 -0.00024 0.00052
Se32 -0.00016 -0.00011 0.00081
Se33 0.00039 -0.00006 0.00063
Se34 -0.00007 0.00048 -0.00024
Se35 -0.00016 0.00036 0.00048
Se36 0.00001 0.00075 0.00018
Y1 0.00067 0.00031 0.00504
Y2 0.00018 0.00049 -0.00253
Y3 -0.00232 0.00022 -0.00220
Y4 -0.00084 0.00045 -0.00212
La1 -0.00094 0.00122 -0.00068
La2 0.00215 -0.00004 -0.00159
La3 -0.00094 0.00027 0.00764
La4 0.00113 -0.00170 -0.00136

Se2 moved by -0.00002 -0.00002 -0.01500; energy -294489.569897
Li1 0.00010 -0.00037 -0.00001
Li2 0.00246 0.00070 -0.00097
Li3 0.00103 -0.00071 -0.00098
Li4 0.00021 0.00024 0.00075
Cl1 -0.00152 -0.00108 0.00195
Cl2 -0.00024 0.00026 -0.00015
Cl3 0.00011 -0.00052 0.00076
Cl4 0.00062 0.00131 0.00104
Ge1 -0.01585 -0.03043 -0.04867
Ge2 0.01843 0.03351 -0.05333
Ge3 0.00155 0.00066 -0.00267
Ge4 -0.00075 0.00112 -0.00174
Ge5 -0.00041 -0.00032 0.00208
Ge6 -0.00111 0.00079 -0.00185
Ge7 -0.00030 -0.00303 0.00477
Ge8 0.00148 0.00415 0.00439
Ge9 -0.00019 0.00043 0.00123
Ge10 0.00034 -0.00072 0.00081
Ge11 0.00161 0.00035 -0.00249
Ge12 -0.00001 0.00020 0.00152
Se1 0.00035 0.00005 -0.00192
Se2 -0.00183 -0.00231 0.13195
Se3 0.00033 0.00005 -0.00149
Se4 0.00055 0.00029 -0.00163
Se5 0.00091 0.00444 -0.01153
Se6 -0.00086 -0.00229 0.00230
Se7 -0.00185 0.00711 -0.00192
Se8 0.00023 -0.00619 -0.00094
Se9 -0.00505 -0.00465 0.00084
Se10 -0.00029 -0.00017 -0.00033
Se11 -0.00060 -0.00136 0.00070
Se12 -0.00107 -0.00021 0.00033
Se13 -0.00346 0.00001 0.00060
Se14 0.00417 -0.00030 0.00008
Se15 -0.00017 0.00017 0.00031
Se16 0.00018 -0.00001 -0.00052
Se17 0.00066 -0.00270 0.00057
Se18 -0.00112 0.00171 0.00150
Se19 -0.00066 0.00057 -0.00157
Se20 -0.00014 -0.00045 -0.00427
Se21 -0.00031 0.00005 0.00172
Se22 -0.00081 -0.00014 -0.00137
Se23 -0.00198 -0.00541 -0.01200
Se24 0.00022 0.00031 -0.00142
Se25 -0.00003 -0.00057 -0.00031
Se26 -0.00068 -0.00017 -0.00069
Se27 0.00046 -0.00013 -0.00050
Se28 0.00496 0.00559 0.00013
Se29 -0.00005 0.00013 -0.00100
Se30 0.00049 -0.00027 -0.00037
Se31 -0.00023 -0.00015 -0.00056
Se32 0.00039 -0.00030 -0.00045
Se33 0.00031 -0.00009 -0.00024
Se34 -0.00024 -0.00027 0.00095
Se35 -0.00002 0.00063 -0.00007
Se36 0.00009 0.00021 -0.00033
Y1 0.00113 -0.00004 -0.00476
Y2 0.00019 0.00043 0.00204
Y3 0.00105 -0.00009 0.00151
Y4 -0.00083 0.00040 0.00183
La1 0.00097 -0.00246 0.00134
La2 -0.00120 0.00031 0.00203
La3 -0.00067 -0.00035 -0.00776
La4 -0.00102 0.00208 0.00079

Se3 moved by 0.01500 -0.00002 0.00000; energy -294489.570520
Li1 0.00020 -0.00026 0.00035
Li2 0.00257 0.00068 -0.00027
Li3 0.00098 -0.00078 0.00011
Li4 0.00017 0.00026 0.00125
Cl1 -0.00046 -0.00011 -0.00023
Cl2 -0.00024 0.00020 -0.00090
Cl3 0.00038 -0.00016 -0.00016
Cl4 0.00021 0.00093 0.00021
Ge1 0.00066 0.00063 -0.00051
Ge2 0.00002 -0.00019 0.00050
Ge3 0.00082 0.00091 -0.00055
Ge4 -0.00013 0.00073 0.00055
Ge5 0.01966 -0.02196 -0.01796
Ge6 0.00147 -0.00063 -0.00007
Ge7 -0.00110 0.00029 -0.00096
Ge8 -0.00129 0.00087 0.00087
Ge9 -0.00070 -0.00066 -0.00016
Ge10 -0.00022 -0.00030 -0.00084
Ge11 0.00205 -0.00058 -0.00008
Ge12 0.01884 -0.02112 0.01883
Se1 0.00033 0.00069 -0.00027
Se2 -0.00019 -0.00026 -0.00016
Se3 -0.04892 0.04873 0.00036
Se4 -0.00236 0.00247 0.00181
Se5 0.00098 0.00008 -0.00074
Se6 -0.00087 -0.00227 0.00019
Se7 -0.00041 0.00018 -0.00021
Se8 -0.00065 0.00098 0.00009
Se9 -0.00022 -0.00005 0.00058
Se10 0.00546 0.00000 0.00126
Se11 -0.00076 -0.00104 0.00004
Se12 -0.00114 -0.00038 -0.00004
Se13 -0.00040 0.00005 0.00097
Se14 -0.00024 -0.00060 -0.00092
Se15 -0.00037 -0.00020 -0.00054
Se16 0.00167 0.00338 -0.00241
Se17 -0.00048 -0.00047 -0.00050
Se18 0.00009 -0.00054 0.00058
Se19 -0.00034 0.00021 0.00054
Se20 -0.00001 -0.00077 0.00009
Se21 -0.00085 0.00065 -0.00010
Se22 -0.00221 0.00200 -0.00200
Se23 0.00074 0.00006 0.00016
Se24 0.00027 0.00078 0.00008
Se25 0.00141 -0.00066 -0.00061
Se26 0.00127 -0.00084 0.00080
Se27 0.00537 0.00016 -0.00092
Se28 0.00003 0.00026 0.00002
Se29 -0.00150 0.00341 0.00212
Se30 -0.00121 0.00306 -0.00209
Se31 0.00869 -0.00314 -0.00925
Se32 0.00823 -0.00250 0.00900
Se33 0.00117 0.00285 0.00238
Se34 -0.00027 0.00023 0.00057
Se35 -0.00015 0.00123 0.00066
Se36 -0.00002 0.00119 -0.00051
Y1 0.00106 -0.00011 0.00009
Y2 -0.00747 -0.00710 -0.00038
Y3 -0.00020 -0.00240 -0.00261
Y4 -0.00780 -0.00523 -0.00066
La1 -0.00089 -0.00063 -0.00037
La2 0.00102 -0.00223 0.00254
La3 -0.00092 -0.00011 -0.00003
La4 -0.00084 0.00010 0.00038

Se3 moved by -0.01500 0.00002 0.00000; energy -294489.570508
Li1 0.00020 -0.00029 0.00042
Li2 0.00235 0.00081 -0.00028
Li3 0.00116 -0.00072 0.00011
Li4 0.00017 0.00023 0.00118
Cl1 -0.00043 -0.00007 -0.00024
Cl2 -0.00027 0.00021 -0.00089
Cl3 0.00047 -0.00022 -0.00012
Cl4 0.00030 0.00085 0.00020
Ge1 0.00060 0.00049 -0.00073
Ge2 0.00013 -0.00040 0.00065
Ge3 0.00105 0.00110 -0.00053
Ge4 0.00012 0.00097 0.00050
Ge5 -0.02030 0.02123 0.01863
Ge6 -0.00143 0.00189 0.00065
Ge7 0.00223 0.00019 0.00131
Ge8 0.00204 0.00076 -0.00134
Ge9 0.00031 -0.00003 -0.00030
Ge10 0.00096 0.00021 -0.00050
Ge11 -0.00144 0.00176 -0.00078
Ge12 -0.02001 0.02141 -0.01873
Se1 0.00016 0.00022 0.00010
Se2 -0.00011 -0.00014 -0.00016
Se3 0.04994 -0.04846 -0.00065
Se4 0.00173 -0.00151 -0.00176
Se5 -0.00145 -0.00099 0.00023
Se6 -0.00095 -0.00239 0.00018
Se7 -0.00072 0.00031 -0.00059
Se8 -0.00102 0.00109 0.00043
Se9 -0.00053 0.00001 0.00054
Se10 -0.00541 -0.00039 -0.00109
Se11 -0.00060 -0.00125 0.00034
Se12 -0.00104 -0.00057 -0.00030
Se13 0.00088 0.00013 -0.00023
Se14 0.00076 -0.00056 -0.00012
Se15 -0.00002 -0.00042 -0.00013
Se16 -0.00140 -0.00342 0.00225
Se17 -0.00048 -0.00067 -0.00035
Se18 0.00008 -0.00069 0.00042
Se19 -0.00056 -0.00033 0.00014
Se20 -0.00028 -0.00016 0.00000
Se21 0.00018 -0.00062 -0.00005
Se22 0.00223 -0.00207 0.00211
Se23 -0.00182 -0.00103 -0.00072
Se24 0.00013 -0.00009 0.00022
Se25 -0.00196 0.00010 0.00121
Se26 -0.00217 -0.00010 -0.00101
Se27 -0.00521 -0.00044 0.00091
Se28 -0.00032 0.00037 0.00008
Se29 0.00158 -0.00315 -0.00281
Se30 0.00208 -0.00352 0.00249
Se31 -0.00871 0.00269 0.00907
Se32 -0.00784 0.00206 -0.00851
Se33 -0.00054 -0.00303 -0.00195
Se34 -0.00004 -0.00001 0.00012
Se35 -0.00005 -0.00027 -0.00026
Se36 0.00011 -0.00027 0.00037
Y1 0.00081 0.00029 0.00020
Y2 0.00788 0.00808 -0.00010
Y3 -0.00107 0.00250 0.00193
Y4 0.00640 0.00607 0.00036
La1 0.00092 -0.00056 0.00094
La2 -0.00006 0.00247 -0.00213
La3 -0.00068 -0.00003 -0.00009
La4 0.00096 0.00033 -0.00087

Se3 moved by 0.00723 0.01314 0.00000; energy -294489.570466
Li1 0.00020 -0.00028 0.00043
Li2 0.00245 0.00073 -0.00028
Li3 0.00112 -0.00073 0.00011
Li4 0.00017 0.00024 0.00118
Cl1 -0.00045 -0.00013 -0.00024
Cl2 -0.00028 0.00022 -0.00090
Cl3 0.00045 -0.00020 -0.00013
Cl4 0.00028 0.00089 0.00019
Ge1 0.00059 0.00065 -0.00087
Ge2 0.00007 -0.00020 0.00082
Ge3 0.00087 0.00080 -0.00070
Ge4 -0.00010 0.00064 0.00073
Ge5 -0.00911 0.03297 0.01992
Ge6 -0.00079 0.00321 0.00088
Ge7 -0.00026 -0.00002 -0.00038
Ge8 -0.00037 0.00060 0.00034
Ge9 -0.00097 -0.00144 0.00065
Ge10 -0.00054 -0.00084 -0.00176
Ge11 -0.00070 0.00297 -0.00090
Ge12 -0.00932 0.03268 -0.01996
Se1 0.00114 0.00129 -0.00005
Se2 -0.00016 -0.00023 -0.00016
Se3 0.01855 -0.07434 0.00105
Se4 0.00086 -0.00281 -0.00261
Se5 0.00024 -0.00030 -0.00042
Se6 -0.00092 -0.00228 0.00018
Se7 -0.00054 0.00023 -0.00035
Se8 -0.00076 0.00101 0.00022
Se9 -0.00037 -0.00030 0.00081
Se10 0.00404 -0.00026 0.00171
Se11 -0.00103 -0.00179 0.00002
Se12 -0.00146 -0.00108 0.00008
Se13 0.00050 0.00017 0.00050
Se14 0.00059 -0.00057 -0.00057
Se15 -0.00012 -0.00006 -0.00026
Se16 0.00329 0.00477 -0.00211
Se17 -0.00049 -0.00035 -0.00057
Se18 0.00007 -0.00039 0.00064
Se19 0.00054 0.00075 0.00021
Se20 0.00013 -0.00064 0.00006
Se21 -0.00016 -0.00108 -0.00009
Se22 0.00138 -0.00319 0.00255
Se23 -0.00013 -0.00034 -0.00010
Se24 0.00012 0.00081 0.00013
Se25 0.00082 -0.00083 -0.00047
Se26 0.00059 -0.00108 0.00070
Se27 0.00404 -0.00012 -0.00145
Se28 -0.00019 0.00002 -0.00023
Se29 0.00144 0.00731 0.00761
Se30 0.00198 0.00760 -0.00811
Se31 0.00106 -0.00316 -0.00157
Se32 0.00181 -0.00311 0.00208
Se33 0.00254 0.00444 0.00211
Se34 -0.00005 0.00039 0.00031
Se35 0.00042 0.00192 0.00085
Se36 0.00051 0.00171 -0.00066
Y1 0.00075 -0.00030 0.00013
Y2 -0.00846 -0.00475 -0.00045
Y3 -0.00123 -0.00084 -0.00087
Y4 -0.01092 -0.00282 -0.00057
La1 -0.00148 0.00080 -0.00204
La2 0.00002 -0.00062 0.00050
La3 -0.00081 -0.00008 -0.00006
La4 -0.00143 0.00173 0.00219

Se3 moved by -0.00723 -0.01314 0.00000; energy -294489.570462
Li1 0.00019 -0.00026 0.00033
Li2 0.00246 0.00076 -0.00028
Li3 0.00102 -0.00078 0.00011
Li4 0.00017 0.00025 0.00126
Cl1 -0.00044 -0.00005 -0.00022
Cl2 -0.00022 0.00019 -0.00089
Cl3 0.00041 -0.00018 -0.00015
Cl4 0.00023 0.00090 0.00023
Ge1 0.00068 0.00048 -0.00038
Ge2 0.00009 -0.00038 0.00033
Ge3 0.00100 0.00121 -0.00037
Ge4 0.00010 0.00107 0.00030
Ge5 0.00924 -0.03356 -0.01945
Ge6 0.00082 -0.00198 -0.00030
Ge7 0.00142 0.00050 0.00071
Ge8 0.00117 0.00102 -0.00079
Ge9 0.00059 0.00080 -0.00109
Ge10 0.00128 0.00081 0.00040
Ge11 0.00131 -0.00182 0.00004
Ge12 0.00891 -0.03223 0.02027
Se1 -0.00064 -0.00040 -0.00010
Se2 -0.00014 -0.00018 -0.00016
Se3 -0.01885 0.07432 -0.00135
Se4 -0.00149 0.00380 0.00267
Se5 -0.00071 -0.00059 -0.00012
Se6 -0.00091 -0.00237 0.00019
Se7 -0.00060 0.00026 -0.00046
Se8 -0.00090 0.00106 0.00030
Se9 -0.00038 0.00027 0.00031
Se10 -0.00394 -0.00010 -0.00154
Se11 -0.00032 -0.00049 0.00037
Se12 -0.00071 0.00013 -0.00043
Se13 -0.00001 0.00003 0.00024
Se14 -0.00007 -0.00059 -0.00046
Se15 -0.00027 -0.00057 -0.00041
Se16 -0.00293 -0.00477 0.00192
Se17 -0.00047 -0.00079 -0.00027
Se18 0.00010 -0.00084 0.00036
Se19 -0.00142 -0.00088 0.00046
Se20 -0.00042 -0.00029 0.00004
Se21 -0.00050 0.00112 -0.00006
Se22 -0.00137 0.00316 -0.00247
Se23 -0.00095 -0.00062 -0.00043
Se24 0.00028 -0.00012 0.00017
Se25 -0.00137 0.00026 0.00107
Se26 -0.00148 0.00014 -0.00091
Se27 -0.00383 -0.00014 0.00144
Se28 -0.00011 0.00062 0.00033
Se29 -0.00141 -0.00728 -0.00851
Se30 -0.00117 -0.00831 0.00874
Se31 -0.00132 0.00281 0.00162
Se32 -0.00164 0.00273 -0.00180
Se33 -0.00184 -0.00457 -0.00165
Se34 -0.00026 -0.00017 0.00039
Se35 -0.00061 -0.00095 -0.00044
Se36 -0.00042 -0.00078 0.00052
Y1 0.00112 0.00048 0.00015
Y2 0.00893 0.00570 -0.00004
Y3 -0.00005 0.00097 0.00021
Y4 0.00938 0.00372 0.00027
La1 0.00154 -0.00201 0.00266
La2 0.00094 0.00089 -0.00011
La3 -0.00078 -0.00006 -0.00005
La4 0.00157 -0.00133 -0.00272

Se3 moved by 0.00002 0.00002 0.01500; energy -294489.569971
Li1 0.00020 -0.00024 0.00008
Li2 0.00247 0.00075 -0.00093
Li3 0.00106 -0.00074 -0.00058
Li4 0.00016 0.00022 0.00090
Cl1 -0.00043 -0.00009 0.00014
Cl2 -0.00026 0.00020 -0.00061
Cl3 0.00039 0.00004 0.00031
Cl4 0.00030 0.00067 0.00067
Ge1 0.00021 0.00044 -0.00183
Ge2 0.00056 -0.00008 -0.00058
Ge3 0.00121 0.00106 -0.00167
Ge4 -0.00027 0.00087 -0.00066
Ge5 -0.01400 0.02460 0.04008
Ge6 0.00218 -0.00192 -0.00428
Ge7 0.00065 0.00109 0.00217
Ge8 0.00020 0.00011 0.00165
Ge9 -0.00123 -0.00035 0.00193
Ge10 0.00142 -0.00035 0.00150
Ge11 -0.00231 0.00286 -0.00470
Ge12 0.01457 -0.02741 0.04424
Se1 0.00079 0.00032 0.00106
Se2 -0.00023 -0.00026 0.00116
Se3 -0.00035 0.00330 -0.12174
Se4 -0.00277 0.00483 0.01081
Se5 -0.00040 -0.00098 0.00102
Se6 -0.00094 -0.00234 0.00137
Se7 -0.00041 0.00033 0.00015
Se8 -0.00107 0.00096 0.00089
Se9 0.00001 -0.00057 0.00097
Se10 0.00350 0.00022 -0.00053
Se11 -0.00040 -0.00154 0.00089
Se12 -0.00132 -0.00012 0.00054
Se13 0.00019 0.00030 0.00107
Se14 0.00002 -0.00082 0.00021
Se15 -0.00010 -0.00038 0.00006
Se16 -0.00262 -0.00329 -0.00064
Se17 -0.00055 -0.00092 -0.00006
Se18 0.00016 -0.00029 0.00086
Se19 -0.00100 0.00004 0.00157
Se20 -0.00025 -0.00050 -0.00164
Se21 -0.00031 -0.00001 0.00471
Se22 0.00299 -0.00412 0.01089
Se23 -0.00031 0.00001 0.00110
Se24 0.00018 0.00030 -0.00141
Se25 0.00006 -0.00059 -0.00028
Se26 -0.00069 -0.00005 -0.00064
Se27 -0.00313 -0.00061 -0.00082
Se28 -0.00072 0.00081 0.00037
Se29 0.00298 0.00576 0.00128
Se30 -0.00249 -0.00640 0.00193
Se31 -0.00831 0.00096 0.00270
Se32 0.00868 -0.00122 0.00334
Se33 0.00289 0.00353 -0.00015
Se34 -0.00044 0.00001 0.00082
Se35 -0.00001 -0.00020 -0.00035
Se36 -0.00012 0.00103 -0.00066
Y1 0.00096 0.00005 -0.00191
Y2 0.00021 0.00043 0.00585
Y3 -0.00113 -0.00200 -0.00276
Y4 -0.00099 0.00044 0.00755
La1 -0.00194 -0.00034 -0.00176
La2 0.00100 0.00219 -0.00175
La3 -0.00077 -0.00011 -0.00173
La4 0.00207 0.00009 -0.00215

Se3 moved by -0.00002 -0.00002 -0.01500; energy -294489.569977
Li1 0.00019 -0.00030 0.00068
Li2 0.00245 0.00074 0.00037
Li3 0.00107 -0.00077 0.00080
Li4 0.00018 0.00027 0.00153
Cl1 -0.00046 -0.00009 -0.00060
Cl2 -0.00025 0.00020 -0.00118
Cl3 0.00047 -0.00042 -0.00059
Cl4 0.00022 0.00111 -0.00026
Ge1 0.00105 0.00068 0.00059
Ge2 -0.00042 -0.00052 0.00173
Ge3 0.00067 0.00095 0.00060
Ge4 0.00027 0.00084 0.00170
Ge5 0.01485 -0.02742 -0.04164
Ge6 -0.00216 0.00321 0.00485
Ge7 0.00052 -0.00065 -0.00183
Ge8 0.00061 0.00149 -0.00211
Ge9 0.00084 -0.00036 -0.00235
Ge10 -0.00069 0.00026 -0.00287
Ge11 0.00290 -0.00164 0.00386
Ge12 -0.01420 0.02555 -0.04168
Se1 -0.00028 0.00060 -0.00121
Se2 -0.00006 -0.00015 -0.00148
Se3 -0.00146 0.00135 0.12118
Se4 0.00220 -0.00395 -0.01097
Se5 -0.00008 0.00008 -0.00152
Se6 -0.00089 -0.00231 -0.00100
Se7 -0.00073 0.00016 -0.00096
Se8 -0.00059 0.00111 -0.00037
Se9 -0.00076 0.00053 0.00015
Se10 -0.00341 -0.00060 0.00078
Se11 -0.00097 -0.00075 -0.00050
Se12 -0.00086 -0.00083 -0.00088
Se13 0.00030 -0.00012 -0.00034
Se14 0.00050 -0.00036 -0.00124
Se15 -0.00029 -0.00025 -0.00072
Se16 0.00297 0.00326 0.00056
Se17 -0.00042 -0.00022 -0.00079
Se18 0.00001 -0.00094 0.00014
Se19 0.00012 -0.00016 -0.00092
Se20 -0.00004 -0.00044 0.00174
Se21 -0.00034 0.00002 -0.00486
Se22 -0.00294 0.00398 -0.01058
Se23 -0.00079 -0.00098 -0.00166
Se24 0.00021 0.00038 0.00171
Se25 -0.00064 0.00004 0.00090
Se26 -0.00024 -0.00088 0.00041
Se27 0.00334 0.00034 0.00074
Se28 0.00043 -0.00017 -0.00027
Se29 -0.00287 -0.00559 -0.00200
Se30 0.00338 0.00585 -0.00150
Se31 0.00813 -0.00142 -0.00270
Se32 -0.00842 0.00074 -0.00299
Se33 -0.00217 -0.00366 0.00052
Se34 0.00013 0.00021 -0.00012
Se35 -0.00017 0.00121 0.00077
Se36 0.00022 -0.00006 0.00050
Y1 0.00091 0.00013 0.00219
Y2 0.00011 0.00049 -0.00634
Y3 -0.00015 0.00216 0.00211
Y4 -0.00063 0.00046 -0.00784
La1 0.00197 -0.00083 0.00234
La2 -0.00005 -0.00190 0.00213
La3 -0.00082 -0.00002 0.00162
La4 -0.00197 0.00035 0.00167

Se4 moved by 0.01500 -0.00002 0.00000; energy -294489.570455
Li1 0.00018 -0.00019 0.00045
Li2 0.00288 0.00056 -0.00054
Li3 0.00095 -0.00083 -0.00001
Li4 0.00014 0.00039 0.00122
Cl1 -0.00047 -0.00027 -0.00041
Cl2 -0.00023 0.00019 -0.00094
Cl3 0.00027 0.00005 -0.00017
Cl4 0.00017 0.00092 0.00022
Ge1 -0.00043 0.00014 -0.00029
Ge2 0.00003 -0.00080 0.00120
Ge3 0.00119 -0.00001 -0.00038
Ge4 -0.00005 0.00080 0.00050
Ge5 0.01989 -0.01899 0.01784
Ge6 0.02126 -0.01929 -0.01706
Ge7 0.00035 0.00015 0.00002
Ge8 -0.00134 0.00109 -0.00093
Ge9 -0.00026 -0.00043 -0.00023
Ge10 0.00016 -0.00079 -0.00076
Ge11 0.00171 -0.00103 -0.00101
Ge12 0.00132 -0.00137 0.00041
Se1 0.00024 0.00046 -0.00006
Se2 0.00089 0.00009 -0.00104
Se3 -0.00170 0.00249 -0.00263
Se4 -0.05695 0.04126 0.00170
Se5 -0.00022 -0.00036 -0.00039
Se6 -0.00094 -0.00209 0.00033
Se7 -0.00051 0.00026 -0.00058
Se8 0.00106 0.00081 -0.00102
Se9 0.00357 -0.00011 0.00268
Se10 0.00470 -0.00052 -0.00167
Se11 -0.00064 -0.00102 0.00034
Se12 -0.00400 0.00117 0.00156
Se13 -0.00031 0.00007 0.00027
Se14 0.00674 -0.00186 -0.00815
Se15 -0.00008 0.00198 -0.00222
Se16 0.00007 0.00203 0.00154
Se17 -0.00050 -0.00055 -0.00022
Se18 0.00044 0.00128 0.00183
Se19 -0.00039 0.00073 0.00025
Se20 0.00118 -0.00010 -0.00005
Se21 -0.00218 0.00253 0.00214
Se22 -0.00078 0.00053 0.00003
Se23 -0.00002 -0.00072 -0.00027
Se24 0.00028 0.00060 0.00001
Se25 0.00154 -0.00072 0.00164
Se26 -0.00038 -0.00056 0.00014
Se27 0.00038 -0.00017 -0.00003
Se28 0.00017 0.00044 -0.00012
Se29 -0.00159 0.00282 -0.00240
Se30 0.00050 -0.00017 0.00008
Se31 0.00654 -0.00151 0.00791
Se32 -0.00063 -0.00016 0.00059
Se33 0.00019 0.00000 0.00041
Se34 -0.00035 0.00012 0.00018
Se35 -0.00009 0.00149 -0.00068
Se36 0.00004 0.00052 -0.00020
Y1 0.00176 -0.00208 0.00226
Y2 -0.00083 0.00041 0.00049
Y3 -0.00044 -0.00009 -0.00041
Y4 -0.00016 -0.00190 -0.00227
La1 -0.00397 -0.00391 -0.00062
La2 0.00108 -0.00399 -0.00016
La3 -0.00106 -0.00015 -0.00009
La4 -0.00038 0.00038 -0.00019

Se4 moved by -0.01500 0.00002 0.00000; energy -294489.570464
Li1 0.00021 -0.00035 0.00031
Li2 0.00205 0.00093 -0.00003
Li3 0.00118 -0.00067 0.00023
Li4 0.00021 0.00010 0.00122
Cl1 -0.00043 0.00010 -0.00006
Cl2 -0.00028 0.00022 -0.00086
Cl3 0.00058 -0.00043 -0.00011
Cl4 0.00034 0.00086 0.00020
Ge1 0.00164 0.00098 -0.00095
Ge2 0.00012 0.00022 -0.00006
Ge3 0.00070 0.00203 -0.00066
Ge4 0.00004 0.00091 0.00052
Ge5 -0.02049 0.01825 -0.01654
Ge6 -0.02148 0.02033 0.01723
Ge7 0.00083 0.00032 0.00032
Ge8 0.00209 0.00054 0.00048
Ge9 -0.00015 -0.00028 -0.00019
Ge10 0.00057 0.00070 -0.00063
Ge11 -0.00107 0.00221 0.00018
Ge12 -0.00213 0.00178 -0.00062
Se1 0.00026 0.00045 -0.00009
Se2 -0.00119 -0.00049 0.00073
Se3 0.00238 -0.00243 0.00234
Se4 0.05646 -0.03984 -0.00148
Se5 -0.00025 -0.00054 -0.00012
Se6 -0.00089 -0.00256 0.00006
Se7 -0.00062 0.00023 -0.00022
Se8 -0.00271 0.00127 0.00152
Se9 -0.00433 0.00007 -0.00162
Se10 -0.00462 0.00014 0.00195
Se11 -0.00072 -0.00126 0.00005
Se12 0.00184 -0.00205 -0.00184
Se13 0.00079 0.00012 0.00048
Se14 -0.00609 0.00066 0.00698
Se15 -0.00037 -0.00263 0.00153
Se16 0.00021 -0.00210 -0.00164
Se17 -0.00046 -0.00058 -0.00063
Se18 -0.00028 -0.00254 -0.00086
Se19 -0.00050 -0.00084 0.00041
Se20 -0.00147 -0.00085 0.00015
Se21 0.00152 -0.00253 -0.00233
Se22 0.00077 -0.00056 0.00002
Se23 -0.00106 -0.00024 -0.00029
Se24 0.00012 0.00008 0.00028
Se25 -0.00208 0.00015 -0.00101
Se26 -0.00053 -0.00038 -0.00036
Se27 -0.00016 -0.00010 -0.00003
Se28 -0.00047 0.00020 0.00023
Se29 0.00167 -0.00256 0.00158
Se30 0.00033 -0.00037 0.00038
Se31 -0.00661 0.00110 -0.00782
Se32 0.00087 -0.00024 -0.00023
Se33 0.00051 -0.00014 -0.00002
Se34 0.00004 0.00010 0.00053
Se35 -0.00010 -0.00052 0.00111
Se36 0.00006 0.00042 0.00004
Y1 0.00012 0.00224 -0.00199
Y2 0.00122 0.00051 -0.00095
Y3 -0.00084 0.00022 -0.00027
Y4 -0.00152 0.00272 0.00198
La1 0.00379 0.00252 0.00124
La2 0.00043 0.00437 0.00058
La3 -0.00054 0.00002 -0.00003
La4 0.00050 0.00004 -0.00034

Se4 moved by 0.00723 0.01314 0.00000; energy -294489.570478
Li1 0.00020 -0.00027 0.00035
Li2 0.00346 0.00019 -0.00141
Li3 0.00024 -0.00059 -0.00077
Li4 0.00022 0.00028 0.00109
Cl1 -0.00064 -0.00023 -0.00017
Cl2 -0.00028 0.00027 -0.00076
Cl3 0.00019 0.00039 0.00005
Cl4 0.00024 0.00092 0.00031
Ge1 0.00023 0.00072 -0.00087
Ge2 0.00005 -0.00039 0.00072
Ge3 0.00066 -0.00090 -0.00096
Ge4 -0.00021 0.00075 0.00010
Ge5 -0.00630 0.02728 -0.01698
Ge6 -0.00629 0.02828 0.01546
Ge7 0.00046 0.00026 0.00014
Ge8 -0.00037 0.00112 -0.00021
Ge9 -0.00037 -0.00057 -0.00001
Ge10 -0.00044 -0.00168 -0.00008
Ge11 0.00005 0.00291 -0.00006
Ge12 -0.00088 0.00262 -0.00072
Se1 0.00033 0.00050 -0.00002
Se2 -0.00018 -0.00024 -0.00039
Se3 0.00110 -0.00304 0.00250
Se4 0.00763 -0.06655 0.00390
Se5 -0.00019 -0.00042 -0.00022
Se6 0.00001 -0.00131 0.00050
Se7 -0.00051 0.00030 -0.00046
Se8 0.00032 0.00080 -0.00075
Se9 0.00158 -0.00099 0.00250
Se10 0.00257 -0.00101 -0.00185
Se11 -0.00080 -0.00180 0.00068
Se12 -0.00227 0.00623 0.00709
Se13 0.00049 0.00007 0.00022
Se14 0.00122 -0.00345 -0.00234
Se15 0.00160 0.00367 -0.00212
Se16 0.00160 0.00361 0.00139
Se17 -0.00049 -0.00054 -0.00016
Se18 0.00086 0.00189 0.00199
Se19 -0.00047 0.00070 0.00024
Se20 0.00019 -0.00053 0.00014
Se21 0.00023 -0.00302 -0.00242
Se22 0.00032 -0.00090 0.00014
Se23 0.00009 -0.00071 -0.00036
Se24 0.00099 0.00109 0.00011
Se25 0.00100 -0.00089 0.00156
Se26 -0.00041 -0.00052 0.00007
Se27 0.00016 -0.00033 -0.00028
Se28 -0.00010 0.00033 0.00004
Se29 0.00230 0.00729 -0.00858
Se30 0.00000 -0.00099 -0.00013
Se31 0.00126 -0.00307 0.00199
Se32 0.00031 -0.00018 0.00036
Se33 0.00043 0.00019 0.00019
Se34 -0.00005 0.00040 0.00049
Se35 0.00038 0.00196 -0.00076
Se36 0.00002 0.00062 -0.00030
Y1 0.00042 -0.00079 0.00066
Y2 -0.00164 0.00207 0.00191
Y3 -0.00069 -0.00030 -0.00045
Y4 -0.00134 -0.00046 -0.00092
La1 -0.00317 0.00130 -0.00054
La2 -0.00433 -0.00229 -0.00011
La3 -0.00097 -0.00059 -0.00042
La4 -0.00002 0.00055 -0.00029

Se4 moved by -0.00723 -0.01314 0.00000; energy -294489.570469
Li1 0.00019 -0.00027 0.00041
Li2 0.00146 0.00130 0.00085
Li3 0.00189 -0.00092 0.00100
Li4 0.00012 0.00021 0.00134
Cl1 -0.00025 0.00006 -0.00029
Cl2 -0.00023 0.00014 -0.00103
Cl3 0.00066 -0.00078 -0.00034
Cl4 0.00028 0.00086 0.00011
Ge1 0.00103 0.00038 -0.00035
Ge2 0.00010 -0.00019 0.00041
Ge3 0.00122 0.00296 -0.00010
Ge4 0.00021 0.00096 0.00093
Ge5 0.00626 -0.02770 0.01830
Ge6 0.00662 -0.02687 -0.01523
Ge7 0.00072 0.00021 0.00021
Ge8 0.00116 0.00049 -0.00028
Ge9 -0.00003 -0.00014 -0.00042
Ge10 0.00117 0.00162 -0.00128
Ge11 0.00057 -0.00173 -0.00077
Ge12 0.00005 -0.00222 0.00051
Se1 0.00017 0.00041 -0.00013
Se2 -0.00012 -0.00016 0.00008
Se3 -0.00041 0.00310 -0.00280
Se4 -0.00866 0.06765 -0.00378
Se5 -0.00028 -0.00048 -0.00029
Se6 -0.00183 -0.00335 -0.00013
Se7 -0.00062 0.00019 -0.00034
Se8 -0.00196 0.00127 0.00126
Se9 -0.00228 0.00099 -0.00139
Se10 -0.00241 0.00067 0.00211
Se11 -0.00056 -0.00048 -0.00029
Se12 0.00010 -0.00730 -0.00754
Se13 -0.00001 0.00012 0.00052
Se14 -0.00077 0.00228 0.00137
Se15 -0.00198 -0.00427 0.00140
Se16 -0.00126 -0.00362 -0.00146
Se17 -0.00047 -0.00060 -0.00068
Se18 -0.00070 -0.00316 -0.00102
Se19 -0.00042 -0.00081 0.00041
Se20 -0.00047 -0.00041 -0.00006
Se21 -0.00089 0.00302 0.00222
Se22 -0.00032 0.00087 -0.00009
Se23 -0.00118 -0.00025 -0.00020
Se24 -0.00059 -0.00042 0.00019
Se25 -0.00154 0.00033 -0.00093
Se26 -0.00050 -0.00042 -0.00029
Se27 0.00006 0.00006 0.00022
Se28 -0.00020 0.00031 0.00007
Se29 -0.00229 -0.00723 0.00797
Se30 0.00084 0.00046 0.00059
Se31 -0.00152 0.00268 -0.00209
Se32 -0.00006 -0.00022 -0.00001
Se33 0.00026 -0.00034 0.00020
Se34 -0.00027 -0.00018 0.00021
Se35 -0.00057 -0.00099 0.00119
Se36 0.00007 0.00033 0.00015
Y1 0.00145 0.00097 -0.00040
Y2 0.00204 -0.00117 -0.00239
Y3 -0.00058 0.00043 -0.00023
Y4 -0.00036 0.00131 0.00065
La1 0.00283 -0.00294 0.00117
La2 0.00555 0.00266 0.00052
La3 -0.00062 0.00047 0.00030
La4 0.00014 -0.00013 -0.00023

Se4 moved by 0.00002 0.00002 0.01500; energy -294489.570047
Li1 0.00024 -0.00036 0.00002
Li2 0.00322 0.00017 -0.00144
Li3 0.00017 -0.00090 -0.00066
Li4 0.00031 0.00014 0.00144
Cl1 -0.00064 0.00016 0.00009
Cl2 -0.00015 0.00018 -0.00088
Cl3 0.00018 0.00041 -0.00019
Cl4 0.00029 0.00095 0.00055
Ge1 0.00058 -0.00044 0.00184
Ge2 -0.00004 0.00002 -0.00110
Ge3 0.00182 0.00126 0.00159
Ge4 0.00037 0.00152 -0.00060
Ge5 0.01261 -0.02275 0.04083
Ge6 -0.01011 0.01965 0.03309
Ge7 0.00083 0.00030 -0.00124
Ge8 0.00081 0.00163 0.00203
Ge9 -0.00064 -0.00061 -0.00145
Ge10 -0.00077 -0.00001 0.00132
Ge11 0.00063 -0.00262 -0.00509
Ge12 -0.00159 0.00334 -0.00443
Se1 0.00011 0.00040 0.00137
Se2 -0.00063 0.00005 0.00153
Se3 0.00215 -0.00401 0.01087
Se4 0.00009 0.00590 -0.11187
Se5 -0.00032 -0.00051 0.00104
Se6 -0.00109 -0.00207 0.00132
Se7 -0.00059 0.00034 0.00014
Se8 -0.00011 0.00079 -0.00030
Se9 0.00286 0.00107 0.00047
Se10 -0.00386 -0.00069 -0.00055
Se11 -0.00009 -0.00123 0.00099
Se12 0.00014 0.00565 0.00190
Se13 -0.00039 0.00007 0.00148
Se14 -0.00715 -0.00112 0.00046
Se15 -0.00246 -0.00307 -0.00107
Se16 0.00234 0.00261 -0.00072
Se17 -0.00047 -0.00088 -0.00015
Se18 0.00032 -0.00122 0.00010
Se19 -0.00047 -0.00008 -0.00128
Se20 0.00010 -0.00104 0.00131
Se21 -0.00194 0.00438 0.01115
Se22 0.00005 -0.00022 0.00491
Se23 -0.00052 -0.00057 -0.00189
Se24 0.00067 0.00002 0.00114
Se25 -0.00060 0.00010 -0.00016
Se26 -0.00037 -0.00048 0.00041
Se27 0.00024 0.00005 0.00035
Se28 -0.00073 0.00044 0.00042
Se29 -0.00376 -0.00731 0.00223
Se30 0.00031 -0.00015 0.00087
Se31 0.00786 -0.00016 0.00225
Se32 0.00041 -0.00005 0.00100
Se33 0.00043 0.00020 0.00075
Se34 -0.00040 -0.00044 0.00084
Se35 -0.00031 0.00099 -0.00038
Se36 0.00002 0.00040 0.00036
Y1 0.00171 0.00204 -0.00186
Y2 0.00225 0.00008 -0.00258
Y3 -0.00064 0.00000 -0.00313
Y4 -0.00145 -0.00164 -0.00238
La1 -0.00073 -0.00075 0.00795
La2 -0.00014 0.00011 0.00817
La3 -0.00104 -0.00033 -0.00067
La4 0.00004 0.00028 -0.00254

Se4 moved by -0.00002 -0.00002 -0.01500; energy -294489.570048
Li1 0.00015 -0.00018 0.00074
Li2 0.00171 0.00130 0.00087
Li3 0.00195 -0.00060 0.00088
Li4 0.00003 0.00035 0.00099
Cl1 -0.00026 -0.00033 -0.00055
Cl2 -0.00036 0.00023 -0.00091
Cl3 0.00067 -0.00079 -0.00009
Cl4 0.00022 0.00083 -0.00013
Ge1 0.00068 0.00157 -0.00309
Ge2 0.00019 -0.00060 0.00223
Ge3 0.00007 0.00074 -0.00266
Ge4 -0.00037 0.00019 0.00163
Ge5 -0.01173 0.02014 -0.03698
Ge6 0.01131 -0.02032 -0.03498
Ge7 0.00034 0.00016 0.00158
Ge8 0.00000 -0.00003 -0.00248
Ge9 0.00024 -0.00009 0.00102
Ge10 0.00149 -0.00010 -0.00268
Ge11 -0.00004 0.00384 0.00423
Ge12 0.00073 -0.00289 0.00422
Se1 0.00038 0.00051 -0.00152
Se2 0.00030 -0.00046 -0.00183
Se3 -0.00141 0.00398 -0.01093
Se4 -0.00313 -0.00092 0.11153
Se5 -0.00015 -0.00039 -0.00155
Se6 -0.00072 -0.00257 -0.00095
Se7 -0.00054 0.00015 -0.00094
Se8 -0.00158 0.00129 0.00083
Se9 -0.00365 -0.00112 0.00067
Se10 0.00393 0.00031 0.00076
Se11 -0.00126 -0.00106 -0.00059
Se12 -0.00227 -0.00660 -0.00224
Se13 0.00087 0.00011 -0.00073
Se14 0.00768 -0.00012 -0.00149
Se15 0.00209 0.00247 0.00043
Se16 -0.00197 -0.00263 0.00059
Se17 -0.00049 -0.00025 -0.00069
Se18 -0.00015 0.00001 0.00091
Se19 -0.00043 -0.00004 0.00193
Se20 -0.00040 0.00010 -0.00121
Se21 0.00135 -0.00444 -0.01158
Se22 -0.00004 0.00016 -0.00486
Se23 -0.00056 -0.00039 0.00133
Se24 -0.00025 0.00067 -0.00083
Se25 0.00002 -0.00065 0.00076
Se26 -0.00054 -0.00045 -0.00063
Se27 -0.00002 -0.00032 -0.00042
Se28 0.00043 0.00020 -0.00031
Se29 0.00387 0.00747 -0.00298
Se30 0.00052 -0.00041 -0.00041
Se31 -0.00803 -0.00029 -0.00227
Se32 -0.00015 -0.00037 -0.00065
Se33 0.00026 -0.00035 -0.00036
Se34 0.00008 0.00065 -0.00014
Se35 0.00013 0.00001 0.00079
Se36 0.00008 0.00055 -0.00052
Y1 0.00014 -0.00183 0.00211
Y2 -0.00187 0.00086 0.00212
Y3 -0.00064 0.00013 0.00244
Y4 -0.00025 0.00249 0.00211
La1 0.00074 -0.00041 -0.00735
La2 0.00108 0.00020 -0.00773
La3 -0.00055 0.00019 0.00055
La4 0.00008 0.00014 0.00201

Se5 moved by 0.01500 -0.00002 0.00000; energy -294489.570511
Li1 0.00028 -0.00017 0.00024
Li2 0.00248 0.00103 -0.00052
Li3 0.00134 -0.00022 -0.00001
Li4 0.00016 0.00021 0.00108
Cl1 -0.00049 -0.00010 0.00002
Cl2 -0.00017 0.00050 -0.00061
Cl3 0.00031 -0.00006 0.00005
Cl4 -0.00011 0.00078 0.00023
Ge1 0.00166 0.00130 -0.00054
Ge2 0.01386 0.01567 0.01636
Ge3 0.00050 0.00082 -0.00023
Ge4 -0.00009 -0.00011 0.00010
Ge5 -0.00011 -0.00023 0.00086
Ge6 0.00006 0.00046 0.00026
Ge7 0.01375 0.01452 -0.01300
Ge8 0.00130 0.00154 -0.00041
Ge9 -0.00050 -0.00138 0.00016
Ge10 -0.00016 -0.00023 -0.00112
Ge11 -0.00186 -0.00082 -0.00135
Ge12 -0.00228 -0.00055 0.00037
Se1 0.00021 0.00075 -0.00011
Se2 -0.00168 -0.00179 -0.00122
Se3 0.00155 -0.00008 -0.00033
Se4 -0.00031 0.00054 -0.00003
Se5 -0.04980 -0.03362 -0.00056
Se6 -0.00101 -0.00228 -0.00051
Se7 -0.00295 -0.00271 -0.00360
Se8 -0.00108 0.00102 0.00028
Se9 -0.00074 -0.00037 0.00088
Se10 -0.00023 -0.00034 -0.00025
Se11 0.00154 -0.00166 0.00221
Se12 -0.00116 -0.00039 0.00005
Se13 0.00479 0.00051 -0.00019
Se14 0.00042 -0.00052 -0.00047
Se15 -0.00012 -0.00024 -0.00040
Se16 0.00028 0.00007 0.00007
Se17 -0.00084 -0.00211 0.00223
Se18 0.00016 -0.00077 0.00034
Se19 -0.00028 -0.00001 0.00035
Se20 -0.00159 -0.00210 0.00103
Se21 0.00072 -0.00016 -0.00069
Se22 0.00045 0.00043 0.00005
Se23 -0.00088 -0.00084 -0.00025
Se24 0.00039 0.00064 0.00084
Se25 -0.00035 -0.00022 0.00036
Se26 -0.00175 -0.00372 0.00230
Se27 0.00623 0.00261 -0.00702
Se28 0.00351 0.00702 0.00672
Se29 0.00009 0.00015 -0.00068
Se30 0.00156 -0.00048 -0.00128
Se31 0.00022 -0.00018 -0.00018
Se32 0.00291 0.00026 0.00031
Se33 0.00045 -0.00004 0.00021
Se34 -0.00009 0.00005 0.00030
Se35 -0.00017 0.00024 0.00023
Se36 0.00051 -0.00120 -0.00249
Y1 0.00026 0.00021 0.00072
Y2 0.00076 0.00283 0.00149
Y3 -0.00280 0.00184 -0.00017
Y4 -0.00190 0.00026 -0.00070
La1 0.00029 -0.00012 0.00034
La2 0.00031 -0.00008 0.00022
La3 0.00184 -0.00196 -0.00135
La4 0.01037 0.00565 -0.00100

Se5 moved by -0.01500 0.00002 0.00000; energy -294489.570521
Li1 0.00012 -0.00037 0.00052
Li2 0.00244 0.00047 -0.00004
Li3 0.00080 -0.00128 0.00023
Li4 0.00018 0.00029 0.00135
Cl1 -0.00041 -0.00007 -0.00049
Cl2 -0.00033 -0.00009 -0.00118
Cl3 0.00055 -0.00032 -0.00033
Cl4 0.00062 0.00100 0.00018
Ge1 -0.00042 -0.00022 -0.00072
Ge2 -0.01407 -0.01658 -0.01529
Ge3 0.00136 0.00118 -0.00082
Ge4 0.00012 0.00179 0.00090
Ge5 -0.00017 -0.00041 0.00014
Ge6 0.00001 0.00074 0.00030
Ge7 -0.01288 -0.01433 0.01340
Ge8 -0.00050 0.00001 -0.00004
Ge9 0.00013 0.00065 -0.00055
Ge10 0.00087 0.00013 -0.00026
Ge11 0.00249 0.00194 0.00052
Ge12 0.00147 0.00091 -0.00058
Se1 0.00029 0.00015 -0.00004
Se2 0.00142 0.00144 0.00095
Se3 -0.00089 0.00018 -0.00001
Se4 -0.00034 0.00047 0.00014
Se5 0.04876 0.03318 0.00002
Se6 -0.00082 -0.00237 0.00086
Se7 0.00185 0.00318 0.00276
Se8 -0.00059 0.00106 0.00024
Se9 -0.00001 0.00035 0.00023
Se10 0.00034 -0.00004 0.00048
Se11 -0.00287 -0.00062 -0.00179
Se12 -0.00101 -0.00055 -0.00039
Se13 -0.00440 -0.00032 0.00097
Se14 0.00009 -0.00064 -0.00057
Se15 -0.00026 -0.00038 -0.00027
Se16 0.00006 -0.00011 -0.00017
Se17 -0.00018 0.00103 -0.00304
Se18 0.00001 -0.00047 0.00066
Se19 -0.00060 -0.00011 0.00030
Se20 0.00131 0.00122 -0.00098
Se21 -0.00140 0.00022 0.00056
Se22 -0.00046 -0.00043 0.00000
Se23 -0.00020 -0.00010 -0.00030
Se24 0.00001 0.00004 -0.00052
Se25 -0.00022 -0.00033 0.00025
Se26 0.00088 0.00278 -0.00251
Se27 -0.00590 -0.00283 0.00689
Se28 -0.00373 -0.00630 -0.00655
Se29 -0.00004 0.00004 -0.00008
Se30 -0.00072 -0.00005 0.00172
Se31 -0.00042 -0.00021 0.00015
Se32 -0.00272 -0.00067 0.00004
Se33 0.00024 -0.00011 0.00019
Se34 -0.00022 0.00018 0.00041
Se35 -0.00001 0.00073 0.00019
Se36 -0.00046 0.00217 0.00229
Y1 0.00161 -0.00004 -0.00042
Y2 -0.00036 -0.00190 -0.00199
Y3 0.00156 -0.00176 -0.00051
Y4 0.00020 0.00057 0.00038
La1 -0.00025 -0.00106 0.00028
La2 0.00065 0.00034 0.00020
La3 -0.00342 0.00181 0.00124
La4 -0.00912 -0.00523 0.00050

Se5 moved by 0.00723 0.01314 0.00000; energy -294489.569885
Li1 0.00021 -0.00047 0.00024
Li2 0.00237 0.00075 -0.00047
Li3 0.00114 -0.00063 -0.00017
Li4 0.00017 0.00004 0.00109
Cl1 -0.00031 0.00013 0.00001
Cl2 -0.00009 0.00058 -0.00061
Cl3 0.00032 0.00001 0.00011
Cl4 0.00025 0.00112 0.00030
Ge1 0.00304 0.00456 0.00027
Ge2 0.02082 0.05590 0.04328
Ge3 0.00104 0.00095 -0.00086
Ge4 0.00030 0.00044 -0.00025
Ge5 -0.00019 -0.00009 0.00103
Ge6 -0.00017 0.00062 -0.00008
Ge7 0.01966 0.05198 -0.03499
Ge8 0.00184 0.00523 -0.00110
Ge9 -0.00012 -0.00102 0.00077
Ge10 0.00042 -0.00021 -0.00040
Ge11 -0.00092 -0.00020 -0.00067
Ge12 -0.00157 -0.00036 0.00002
Se1 0.00040 0.00034 -0.00016
Se2 -0.00354 -0.00621 -0.00492
Se3 0.00138 -0.00013 -0.00071
Se4 -0.00024 0.00051 -0.00004
Se5 -0.05359 -0.12253 -0.00655
Se6 -0.00223 -0.00133 0.00028
Se7 -0.00260 0.00296 0.00312
Se8 -0.00090 0.00044 0.00049
Se9 -0.00112 -0.00089 0.00097
Se10 -0.00079 -0.00047 -0.00015
Se11 0.00012 -0.00127 0.00074
Se12 -0.00110 -0.00040 0.00000
Se13 0.00155 0.00026 0.00047
Se14 0.00056 -0.00059 -0.00023
Se15 -0.00015 -0.00025 -0.00025
Se16 0.00024 0.00008 -0.00009
Se17 -0.00220 0.00134 -0.00006
Se18 -0.00006 -0.00036 0.00075
Se19 -0.00044 0.00009 0.00036
Se20 -0.00216 -0.00647 0.00517
Se21 0.00035 -0.00013 -0.00010
Se22 0.00005 0.00019 0.00009
Se23 -0.00113 -0.00233 -0.00062
Se24 -0.00091 0.00129 0.00001
Se25 -0.00008 -0.00060 0.00032
Se26 -0.00312 0.00123 -0.00316
Se27 0.00658 0.00035 -0.00727
Se28 0.00569 0.00505 0.00665
Se29 0.00008 0.00013 -0.00056
Se30 0.00085 -0.00032 -0.00031
Se31 0.00025 -0.00029 -0.00032
Se32 0.00103 0.00012 -0.00003
Se33 0.00021 0.00032 -0.00002
Se34 -0.00036 0.00050 0.00060
Se35 -0.00042 0.00092 -0.00011
Se36 -0.00134 0.00228 -0.00060
Y1 0.00135 0.00086 -0.00055
Y2 0.00149 0.00198 0.00163
Y3 0.00012 0.00085 -0.00038
Y4 -0.00043 0.00105 0.00066
La1 0.00047 -0.00071 0.00016
La2 0.00014 0.00019 0.00022
La3 0.00003 -0.00179 -0.00286
La4 0.00774 0.00439 -0.00015

Se5 moved by -0.00723 -0.01314 0.00000; energy -294489.569911
Li1 0.00019 -0.00007 0.00052
Li2 0.00255 0.00074 -0.00008
Li3 0.00099 -0.00088 0.00039
Li4 0.00017 0.00045 0.00134
Cl1 -0.00058 -0.00030 -0.00047
Cl2 -0.00042 -0.00018 -0.00118
Cl3 0.00053 -0.00040 -0.00039
Cl4 0.00027 0.00066 0.00012
Ge1 -0.00178 -0.00344 -0.00150
Ge2 -0.02059 -0.05538 -0.04004
Ge3 0.00084 0.00105 -0.00021
Ge4 -0.00030 0.00128 0.00129
Ge5 -0.00009 -0.00056 -0.00003
Ge6 0.00023 0.00059 0.00064
Ge7 -0.01841 -0.05044 0.03350
Ge8 -0.00103 -0.00361 0.00063
Ge9 -0.00028 0.00033 -0.00121
Ge10 0.00031 0.00009 -0.00095
Ge11 0.00159 0.00134 -0.00017
Ge12 0.00080 0.00073 -0.00022
Se1 0.00010 0.00057 0.00001
Se2 0.00323 0.00578 0.00457
Se3 -0.00073 0.00023 0.00037
Se4 -0.00041 0.00050 0.00015
Se5 0.05266 0.11945 0.00575
Se6 0.00043 -0.00334 0.00011
Se7 0.00143 -0.00242 -0.00387
Se8 -0.00076 0.00163 0.00002
Se9 0.00037 0.00086 0.00014
Se10 0.00090 0.00009 0.00038
Se11 -0.00149 -0.00100 -0.00036
Se12 -0.00107 -0.00054 -0.00034
Se13 -0.00108 -0.00007 0.00026
Se14 -0.00005 -0.00057 -0.00081
Se15 -0.00024 -0.00038 -0.00041
Se16 0.00010 -0.00013 -0.00002
Se17 0.00124 -0.00247 -0.00083
Se18 0.00023 -0.00087 0.00025
Se19 -0.00046 -0.00021 0.00029
Se20 0.00187 0.00552 -0.00505
Se21 -0.00103 0.00018 -0.00004
Se22 -0.00008 -0.00021 -0.00005
Se23 0.00005 0.00136 0.00007
Se24 0.00133 -0.00063 0.00027
Se25 -0.00048 0.00004 0.00030
Se26 0.00218 -0.00213 0.00289
Se27 -0.00625 -0.00064 0.00708
Se28 -0.00582 -0.00437 -0.00642
Se29 -0.00003 0.00006 -0.00019
Se30 -0.00002 -0.00020 0.00078
Se31 -0.00045 -0.00010 0.00028
Se32 -0.00080 -0.00052 0.00039
Se33 0.00048 -0.00047 0.00041
Se34 0.00006 -0.00029 0.00010
Se35 0.00023 0.00008 0.00052
Se36 0.00143 -0.00134 0.00049
Y1 0.00052 -0.00067 0.00083
Y2 -0.00109 -0.00107 -0.00213
Y3 -0.00143 -0.00071 -0.00030
Y4 -0.00127 -0.00020 -0.00095
La1 -0.00044 -0.00048 0.00045
La2 0.00082 0.00008 0.00020
La3 -0.00163 0.00166 0.00275
La4 -0.00749 -0.00408 -0.00035

Se5 moved by 0.00002 0.00002 0.01500; energy -294489.569952
Li1 0.00015 -0.00022 0.00065
Li2 0.00269 0.00054 -0.00031
Li3 0.00093 -0.00069 0.00004
Li4 0.00017 0.00026 0.00092
Cl1 -0.00079 -0.00016 -0.00028
Cl2 0.00001 0.00065 -0.00068
Cl3 0.00050 0.00020 0.00030
Cl4 0.00035 0.00144 -0.00014
Ge1 -0.00155 -0.00289 -0.00454
Ge2 0.01241 0.03184 0.05343
Ge3 0.00111 0.00133 -0.00228
Ge4 -0.00069 0.00115 0.00319
Ge5 -0.00049 -0.00047 -0.00105
Ge6 0.00064 0.00053 -0.00071
Ge7 -0.00743 -0.02299 0.03731
Ge8 0.00087 0.00315 -0.00454
Ge9 0.00032 -0.00056 0.00232
Ge10 0.00027 -0.00078 -0.00226
Ge11 0.00109 0.00054 0.00082
Ge12 -0.00099 0.00032 0.00135
Se1 0.00033 0.00055 -0.00151
Se2 0.00254 0.00563 0.01107
Se3 -0.00016 0.00015 0.00111
Se4 -0.00047 0.00062 0.00135
Se5 -0.00149 -0.01002 -0.12426
Se6 -0.00056 -0.00247 0.00198
Se7 -0.00280 0.00439 0.00047
Se8 -0.00133 0.00129 0.00086
Se9 -0.00001 -0.00058 0.00102
Se10 -0.00012 -0.00019 0.00066
Se11 -0.00121 -0.00114 -0.00032
Se12 -0.00129 -0.00039 0.00011
Se13 -0.00210 0.00021 -0.00003
Se14 0.00009 -0.00068 -0.00025
Se15 -0.00024 -0.00036 0.00004
Se16 0.00016 0.00011 0.00036
Se17 0.00291 -0.00464 -0.00076
Se18 -0.00019 -0.00025 0.00074
Se19 -0.00045 0.00004 0.00183
Se20 -0.00080 -0.00487 0.00938
Se21 -0.00055 0.00017 0.00057
Se22 -0.00006 0.00004 -0.00148
Se23 -0.00054 -0.00006 0.00426
Se24 0.00014 0.00098 0.00230
Se25 -0.00012 -0.00041 0.00071
Se26 0.00181 -0.00436 0.00033
Se27 -0.00779 -0.00303 0.00215
Se28 0.00523 0.00522 0.00155
Se29 -0.00011 0.00009 0.00012
Se30 0.00065 0.00002 -0.00052
Se31 -0.00039 -0.00006 0.00060
Se32 0.00193 -0.00035 -0.00029
Se33 0.00039 0.00029 -0.00055
Se34 -0.00027 -0.00042 -0.00055
Se35 -0.00010 0.00059 0.00038
Se36 -0.00289 0.00419 -0.00047
Y1 0.00246 -0.00005 -0.00084
Y2 0.00113 -0.00169 -0.00173
Y3 -0.00079 0.00032 0.00479
Y4 -0.00210 0.00037 -0.00148
La1 -0.00011 -0.00032 -0.00185
La2 0.00063 0.00000 -0.00188
La3 -0.00097 -0.00253 -0.00234
La4 0.00003 0.00042 0.00881

Se5 moved by -0.00002 -0.00002 -0.01500; energy -294489.569962
Li1 0.00024 -0.00033 0.00012
Li2 0.00224 0.00095 -0.00024
Li3 0.00120 -0.00082 0.00018
Li4 0.00017 0.00024 0.00152
Cl1 -0.00011 -0.00002 -0.00019
Cl2 -0.00052 -0.00025 -0.00111
Cl3 0.00036 -0.00059 -0.00058
Cl4 0.00017 0.00034 0.00055
Ge1 0.00277 0.00392 0.00329
Ge2 -0.01139 -0.02982 -0.04917
Ge3 0.00076 0.00067 0.00123
Ge4 0.00071 0.00054 -0.00215
Ge5 0.00022 -0.00018 0.00204
Ge6 -0.00056 0.00067 0.00128
Ge7 0.00928 0.02559 -0.03961
Ge8 -0.00010 -0.00163 0.00407
Ge9 -0.00070 -0.00016 -0.00276
Ge10 0.00045 0.00066 0.00089
Ge11 -0.00044 0.00062 -0.00167
Ge12 0.00020 0.00006 -0.00155
Se1 0.00016 0.00036 0.00136
Se2 -0.00279 -0.00588 -0.01110
Se3 0.00081 -0.00004 -0.00143
Se4 -0.00019 0.00040 -0.00124
Se5 -0.00072 0.00419 0.12320
Se6 -0.00124 -0.00220 -0.00161
Se7 0.00165 -0.00386 -0.00126
Se8 -0.00034 0.00080 -0.00034
Se9 -0.00073 0.00056 0.00009
Se10 0.00024 -0.00017 -0.00041
Se11 -0.00018 -0.00113 0.00069
Se12 -0.00088 -0.00055 -0.00046
Se13 0.00256 -0.00003 0.00077
Se14 0.00042 -0.00049 -0.00079
Se15 -0.00015 -0.00026 -0.00071
Se16 0.00018 -0.00016 -0.00046
Se17 -0.00383 0.00348 -0.00013
Se18 0.00036 -0.00098 0.00026
Se19 -0.00044 -0.00016 -0.00118
Se20 0.00058 0.00406 -0.00955
Se21 -0.00014 -0.00012 -0.00073
Se22 0.00003 -0.00007 0.00153
Se23 -0.00052 -0.00086 -0.00480
Se24 0.00029 -0.00032 -0.00200
Se25 -0.00045 -0.00014 -0.00009
Se26 -0.00269 0.00344 -0.00056
Se27 0.00807 0.00286 -0.00222
Se28 -0.00549 -0.00452 -0.00141
Se29 0.00017 0.00010 -0.00087
Se30 0.00018 -0.00055 0.00100
Se31 0.00019 -0.00033 -0.00063
Se32 -0.00170 -0.00006 0.00064
Se33 0.00031 -0.00045 0.00095
Se34 -0.00004 0.00062 0.00124
Se35 -0.00009 0.00040 0.00004
Se36 0.00302 -0.00327 0.00034
Y1 -0.00057 0.00024 0.00113
Y2 -0.00076 0.00259 0.00120
Y3 -0.00051 -0.00016 -0.00545
Y4 0.00041 0.00047 0.00117
La1 0.00014 -0.00086 0.00246
La2 0.00034 0.00027 0.00230
La3 -0.00064 0.00239 0.00224
La4 0.00007 -0.00005 -0.00931

Se6 moved by 0.01500 -0.00002 0.00000; energy -294489.569960
Li1 -0.00040 -0.00038 0.00035
Li2 0.00128 0.00072 -0.00027
Li3 0.00331 -0.00185 0.00011
Li4 -0.00044 0.00014 0.00123
Cl1 0.00002 0.00004 -0.00026
Cl2 0.00058 0.00054 -0.00091
Cl3 0.00500 -0.00011 0.00308
Cl4 0.00462 0.00087 -0.00321
Ge1 -0.00064 0.00195 0.00006
Ge2 -0.00110 0.00105 -0.00003
Ge3 0.04968 -0.00456 -0.02764
Ge4 0.04972 -0.00462 0.02914
Ge5 0.00007 -0.00032 0.00087
Ge6 -0.00092 -0.00059 0.00070
Ge7 0.00084 0.00035 -0.00020
Ge8 0.00060 0.00086 0.00003
Ge9 0.00368 -0.00124 0.00039
Ge10 0.00416 -0.00105 -0.00131
Ge11 -0.00058 -0.00071 -0.00086
Ge12 -0.00029 0.00015 -0.00037
Se1 -0.00570 0.00153 -0.00399
Se2 -0.00033 -0.00031 -0.00022
Se3 0.00037 0.00002 -0.00019
Se4 -0.00035 0.00157 -0.00013
Se5 -0.00033 -0.00192 0.00008
Se6 -0.12199 0.01157 -0.00117
Se7 0.00011 -0.00254 -0.00079
Se8 -0.00002 -0.00199 0.00078
Se9 -0.00012 -0.00061 0.00087
Se10 0.00015 -0.00023 0.00008
Se11 -0.00024 0.00052 0.00015
Se12 -0.00065 0.00115 -0.00010
Se13 0.00032 0.00073 0.00082
Se14 0.00035 0.00001 -0.00091
Se15 0.00479 0.00565 -0.00762
Se16 -0.00040 -0.00045 -0.00021
Se17 0.00211 -0.00651 0.00483
Se18 0.00248 -0.00625 -0.00451
Se19 -0.00633 0.00094 0.00408
Se20 -0.00005 -0.00053 0.00008
Se21 -0.00032 0.00005 -0.00004
Se22 0.00011 0.00113 0.00004
Se23 -0.00054 -0.00201 -0.00042
Se24 -0.00130 0.00081 0.00013
Se25 -0.00018 -0.00073 0.00006
Se26 -0.00032 -0.00097 0.00018
Se27 0.00020 -0.00017 0.00002
Se28 0.00006 -0.00031 -0.00029
Se29 0.00007 0.00040 -0.00065
Se30 0.00040 -0.00004 0.00047
Se31 -0.00001 -0.00017 -0.00011
Se32 0.00022 -0.00016 0.00030
Se33 -0.00025 -0.00057 0.00046
Se34 0.00385 0.00557 0.00718
Se35 -0.00026 0.00076 0.00014
Se36 -0.00012 0.00074 -0.00003
Y1 0.00337 -0.00306 0.00005
Y2 0.00006 0.00026 -0.00023
Y3 0.00158 -0.00008 -0.00203
Y4 -0.00091 0.00084 -0.00019
La1 0.00175 0.00065 0.00153
La2 0.00271 -0.00016 0.00203
La3 -0.00539 0.00221 0.00005
La4 0.00190 0.00141 -0.00149

Se6 moved by -0.01500 0.00002 0.00000; energy -294489.569976
Li1 0.00079 -0.00016 0.00042
Li2 0.00366 0.00082 -0.00029
Li3 -0.00114 0.00040 0.00011
Li4 0.00078 0.00035 0.00120
Cl1 -0.00090 -0.00021 -0.00021
Cl2 -0.00107 -0.00011 -0.00088
Cl3 -0.00402 -0.00027 -0.00325
Cl4 -0.00398 0.00092 0.00352
Ge1 0.00189 -0.00081 -0.00131
Ge2 0.00124 -0.00163 0.00118
Ge3 -0.04897 0.00682 0.02840
Ge4 -0.05088 0.00655 -0.02996
Ge5 -0.00035 -0.00032 0.00013
Ge6 0.00098 0.00179 -0.00013
Ge7 0.00034 0.00011 0.00054
Ge8 0.00022 0.00074 -0.00050
Ge9 -0.00410 0.00053 -0.00083
Ge10 -0.00346 0.00095 -0.00004
Ge11 0.00122 0.00184 0.00000
Ge12 -0.00051 0.00021 0.00018
Se1 0.00623 -0.00063 0.00388
Se2 0.00003 -0.00011 -0.00010
Se3 0.00030 0.00008 -0.00014
Se4 -0.00031 -0.00054 0.00025
Se5 -0.00014 0.00101 -0.00061
Se6 0.12250 -0.01668 0.00157
Se7 -0.00124 0.00303 0.00000
Se8 -0.00165 0.00408 -0.00028
Se9 -0.00063 0.00056 0.00026
Se10 -0.00005 -0.00015 0.00015
Se11 -0.00112 -0.00279 0.00025
Se12 -0.00152 -0.00208 -0.00025
Se13 0.00016 -0.00054 -0.00007
Se14 0.00016 -0.00117 -0.00014
Se15 -0.00528 -0.00639 0.00707
Se16 0.00073 0.00041 0.00010
Se17 -0.00310 0.00546 -0.00574
Se18 -0.00234 0.00509 0.00557
Se19 0.00547 -0.00107 -0.00347
Se20 -0.00024 -0.00041 0.00001
Se21 -0.00035 0.00001 -0.00011
Se22 -0.00013 -0.00113 0.00000
Se23 -0.00054 0.00103 -0.00012
Se24 0.00171 -0.00014 0.00017
Se25 -0.00038 0.00018 0.00056
Se26 -0.00059 0.00004 -0.00040
Se27 0.00002 -0.00010 -0.00008
Se28 -0.00035 0.00094 0.00038
Se29 -0.00001 -0.00020 -0.00010
Se30 0.00043 -0.00049 0.00000
Se31 -0.00019 -0.00021 0.00007
Se32 0.00002 -0.00024 0.00005
Se33 0.00094 0.00042 -0.00006
Se34 -0.00423 -0.00546 -0.00661
Se35 0.00007 0.00022 0.00027
Se36 0.00021 0.00020 -0.00012
Y1 -0.00151 0.00315 0.00023
Y2 0.00033 0.00066 -0.00025
Y3 -0.00285 0.00020 0.00136
Y4 -0.00078 0.00000 -0.00011
La1 -0.00171 -0.00182 -0.00091
La2 -0.00176 0.00042 -0.00162
La3 0.00371 -0.00235 -0.00017
La4 -0.00178 -0.00097 0.00096

Se6 moved by 0.00723 0.01314 0.00000; energy -294489.570524
Li1 0.00011 -0.00002 0.00034
Li2 0.00278 0.00248 -0.00031
Li3 0.00248 -0.00401 0.00011
Li4 0.00009 0.00052 0.00125
Cl1 -0.00029 -0.00006 -0.00023
Cl2 0.00019 0.00029 -0.00090
Cl3 0.00213 -0.00016 0.00119
Cl4 0.00178 0.00089 -0.00113
Ge1 0.00056 -0.00021 -0.00142
Ge2 0.00011 -0.00107 0.00129
Ge3 0.02104 0.00750 -0.01262
Ge4 0.02047 0.00721 0.01317
Ge5 -0.00011 -0.00035 0.00068
Ge6 -0.00129 -0.00155 0.00153
Ge7 0.00049 0.00014 0.00011
Ge8 0.00030 0.00073 -0.00017
Ge9 0.00121 -0.00019 0.00010
Ge10 0.00172 0.00002 -0.00103
Ge11 -0.00092 -0.00174 -0.00168
Ge12 -0.00045 0.00012 -0.00021
Se1 -0.00205 0.00002 -0.00144
Se2 0.00020 -0.00043 -0.00022
Se3 0.00040 0.00005 -0.00019
Se4 -0.00013 0.00193 0.00018
Se5 -0.00025 -0.00017 -0.00019
Se6 -0.04773 -0.02604 0.00021
Se7 -0.00253 0.00376 0.00100
Se8 -0.00289 0.00510 -0.00137
Se9 -0.00077 0.00023 0.00069
Se10 0.00003 -0.00010 0.00018
Se11 0.00116 0.00312 -0.00014
Se12 0.00075 0.00373 0.00022
Se13 0.00062 0.00129 0.00131
Se14 0.00067 0.00064 -0.00144
Se15 0.00712 0.00399 -0.00835
Se16 -0.00010 -0.00025 -0.00033
Se17 -0.00431 -0.00046 -0.00256
Se18 -0.00366 -0.00033 0.00271
Se19 -0.00269 -0.00049 0.00165
Se20 -0.00008 -0.00046 0.00004
Se21 -0.00015 0.00014 -0.00003
Se22 0.00033 0.00159 -0.00020
Se23 -0.00062 -0.00011 -0.00034
Se24 -0.00041 0.00043 0.00017
Se25 -0.00049 -0.00028 0.00019
Se26 -0.00067 -0.00043 0.00008
Se27 0.00009 -0.00004 -0.00009
Se28 -0.00051 0.00053 -0.00009
Se29 0.00019 0.00037 -0.00046
Se30 0.00054 -0.00005 0.00028
Se31 0.00003 -0.00006 -0.00017
Se32 0.00027 -0.00008 0.00036
Se33 0.00000 -0.00038 0.00061
Se34 0.00639 0.00435 0.00816
Se35 -0.00015 0.00055 0.00034
Se36 -0.00002 0.00053 -0.00020
Y1 -0.00005 -0.01082 -0.00007
Y2 0.00001 0.00031 -0.00023
Y3 0.00134 -0.00082 -0.00258
Y4 -0.00062 0.00045 -0.00021
La1 0.00001 -0.00162 -0.00064
La2 0.00245 -0.00080 0.00239
La3 -0.00420 0.00137 0.00003
La4 0.00008 -0.00076 0.00065

Se6 moved by -0.00723 -0.01314 0.00000; energy -294489.570604
Li1 0.00027 -0.00053 0.00042
Li2 0.00233 -0.00093 -0.00025
Li3 -0.00037 0.00259 0.00011
Li4 0.00024 -0.00003 0.00119
Cl1 -0.00060 -0.00010 -0.00024
Cl2 -0.00068 0.00012 -0.00089
Cl3 -0.00119 -0.00021 -0.00143
Cl4 -0.00118 0.00091 0.00151
Ge1 0.00075 0.00131 0.00015
Ge2 0.00007 0.00045 -0.00011
Ge3 -0.01892 -0.00518 0.01167
Ge4 -0.02022 -0.00518 -0.01225
Ge5 -0.00017 -0.00030 0.00033
Ge6 0.00138 0.00278 -0.00096
Ge7 0.00069 0.00034 0.00021
Ge8 0.00051 0.00089 -0.00028
Ge9 -0.00157 -0.00054 -0.00052
Ge10 -0.00096 -0.00015 -0.00035
Ge11 0.00159 0.00289 0.00082
Ge12 -0.00035 0.00024 0.00001
Se1 0.00250 0.00090 0.00125
Se2 -0.00049 0.00003 -0.00010
Se3 0.00026 0.00005 -0.00014
Se4 -0.00053 -0.00090 -0.00007
Se5 -0.00023 -0.00072 -0.00029
Se6 0.04537 0.02046 0.00016
Se7 0.00139 -0.00323 -0.00183
Se8 0.00122 -0.00300 0.00193
Se9 0.00001 -0.00027 0.00043
Se10 0.00008 -0.00028 0.00005
Se11 -0.00251 -0.00535 0.00050
Se12 -0.00291 -0.00463 -0.00053
Se13 -0.00015 -0.00111 -0.00059
Se14 -0.00017 -0.00181 0.00042
Se15 -0.00762 -0.00466 0.00776
Se16 0.00043 0.00020 0.00022
Se17 0.00335 -0.00070 0.00174
Se18 0.00383 -0.00093 -0.00174
Se19 0.00175 0.00039 -0.00096
Se20 -0.00020 -0.00048 0.00006
Se21 -0.00054 -0.00009 -0.00012
Se22 -0.00036 -0.00160 0.00024
Se23 -0.00047 -0.00085 -0.00024
Se24 0.00079 0.00026 0.00013
Se25 -0.00007 -0.00028 0.00041
Se26 -0.00023 -0.00051 -0.00029
Se27 0.00013 -0.00023 0.00004
Se28 0.00021 0.00010 0.00018
Se29 -0.00014 -0.00018 -0.00030
Se30 0.00030 -0.00048 0.00019
Se31 -0.00023 -0.00033 0.00014
Se32 -0.00003 -0.00033 -0.00001
Se33 0.00069 0.00022 -0.00022
Se34 -0.00679 -0.00418 -0.00754
Se35 -0.00004 0.00044 0.00008
Se36 0.00012 0.00042 0.00004
Y1 0.00184 0.01099 0.00036
Y2 0.00037 0.00061 -0.00026
Y3 -0.00263 0.00096 0.00189
Y4 -0.00108 0.00040 -0.00009
La1 0.00004 0.00043 0.00127
La2 -0.00151 0.00108 -0.00196
La3 0.00257 -0.00137 -0.00015
La4 0.00005 0.00118 -0.00119

Se6 moved by 0.00002 0.00002 0.01500; energy -294489.570036
Li1 0.00006 -0.00021 0.00104
Li2 0.00249 0.00077 0.00141
Li3 0.00109 -0.00078 0.00278
Li4 0.00037 0.00018 0.00197
Cl1 -0.00047 -0.00010 -0.00090
Cl2 -0.00026 0.00020 -0.00179
Cl3 0.00492 -0.00057 0.00113
Cl4 -0.00442 0.00133 0.00196
Ge1 -0.00007 0.00182 0.00194
Ge2 0.00075 -0.00165 0.00324
Ge3 -0.02052 0.00320 0.03609
Ge4 0.02091 -0.00126 0.03699
Ge5 -0.00030 -0.00072 -0.00086
Ge6 -0.00013 -0.00054 0.00208
Ge7 0.00122 -0.00018 -0.00153
Ge8 -0.00016 0.00124 -0.00190
Ge9 -0.00361 0.00060 -0.00445
Ge10 0.00376 -0.00110 -0.00501
Ge11 0.00034 0.00166 0.00153
Ge12 -0.00027 0.00056 -0.00147
Se1 0.00525 -0.00058 0.01137
Se2 -0.00008 -0.00023 -0.00228
Se3 0.00034 0.00004 0.00102
Se4 -0.00019 0.00080 0.00118
Se5 -0.00092 0.00001 0.00155
Se6 -0.00029 -0.00175 -0.11334
Se7 -0.00289 0.00495 -0.00079
Se8 0.00161 -0.00389 -0.00012
Se9 -0.00008 0.00039 -0.00003
Se10 0.00009 -0.00020 0.00063
Se11 -0.00206 -0.00332 -0.00044
Se12 0.00035 0.00174 -0.00076
Se13 -0.00008 -0.00003 -0.00030
Se14 0.00057 -0.00036 -0.00126
Se15 -0.00559 -0.00541 0.00156
Se16 -0.00006 -0.00026 0.00060
Se17 0.00312 -0.00532 0.00017
Se18 -0.00340 0.00409 0.00118
Se19 -0.00572 0.00105 0.01182
Se20 -0.00013 -0.00050 0.00173
Se21 -0.00026 0.00001 -0.00166
Se22 0.00018 -0.00009 0.00106
Se23 0.00007 -0.00099 0.00163
Se24 0.00022 0.00030 0.00465
Se25 -0.00018 -0.00030 0.00061
Se26 -0.00056 -0.00056 0.00023
Se27 0.00007 -0.00010 0.00047
Se28 -0.00036 -0.00005 -0.00052
Se29 0.00003 -0.00008 0.00025
Se30 0.00038 -0.00013 0.00084
Se31 -0.00018 -0.00029 0.00052
Se32 0.00020 -0.00007 0.00068
Se33 0.00050 0.00013 0.00078
Se34 0.00487 0.00529 0.00245
Se35 -0.00012 0.00071 0.00061
Se36 0.00006 0.00027 0.00034
Y1 0.00083 -0.00013 0.00668
Y2 0.00021 0.00045 -0.00227
Y3 0.00053 -0.00187 -0.00200
Y4 -0.00085 0.00042 -0.00233
La1 -0.00116 -0.00234 -0.00150
La2 -0.00065 0.00207 -0.00116
La3 -0.00054 -0.00021 0.00392
La4 0.00119 0.00188 -0.00200

Se6 moved by -0.00002 -0.00002 -0.01500; energy -294489.570030
Li1 0.00034 -0.00034 -0.00028
Li2 0.00246 0.00076 -0.00197
Li3 0.00108 -0.00073 -0.00256
Li4 -0.00003 0.00031 0.00046
Cl1 -0.00043 -0.00007 0.00044
Cl2 -0.00025 0.00020 0.00000
Cl3 -0.00400 0.00019 -0.00143
Cl4 0.00501 0.00045 -0.00154
Ge1 0.00132 -0.00071 -0.00319
Ge2 -0.00061 0.00105 -0.00209
Ge3 0.02035 -0.00093 -0.03483
Ge4 -0.02307 0.00322 -0.03841
Ge5 0.00002 0.00007 0.00187
Ge6 0.00019 0.00176 -0.00152
Ge7 -0.00004 0.00065 0.00185
Ge8 0.00097 0.00037 0.00146
Ge9 0.00334 -0.00133 0.00401
Ge10 -0.00292 0.00097 0.00365
Ge11 0.00030 -0.00051 -0.00237
Ge12 -0.00052 -0.00020 0.00126
Se1 -0.00493 0.00150 -0.01181
Se2 -0.00021 -0.00017 0.00196
Se3 0.00033 0.00005 -0.00135
Se4 -0.00046 0.00023 -0.00108
Se5 0.00045 -0.00094 -0.00205
Se6 0.00268 -0.00324 0.11389
Se7 0.00178 -0.00448 0.00001
Se8 -0.00326 0.00595 0.00061
Se9 -0.00066 -0.00042 0.00115
Se10 0.00002 -0.00018 -0.00040
Se11 0.00070 0.00104 0.00084
Se12 -0.00252 -0.00268 0.00040
Se13 0.00056 0.00022 0.00105
Se14 -0.00005 -0.00080 0.00021
Se15 0.00513 0.00478 -0.00223
Se16 0.00038 0.00020 -0.00071
Se17 -0.00413 0.00416 -0.00099
Se18 0.00352 -0.00534 -0.00021
Se19 0.00466 -0.00114 -0.01089
Se20 -0.00015 -0.00044 -0.00163
Se21 -0.00040 0.00004 0.00151
Se22 -0.00020 0.00008 -0.00101
Se23 -0.00115 0.00000 -0.00220
Se24 0.00012 0.00039 -0.00434
Se25 -0.00038 -0.00026 -0.00001
Se26 -0.00034 -0.00038 -0.00044
Se27 0.00015 -0.00016 -0.00053
Se28 0.00007 0.00070 0.00063
Se29 0.00002 0.00027 -0.00101
Se30 0.00046 -0.00040 -0.00037
Se31 -0.00001 -0.00010 -0.00056
Se32 0.00004 -0.00033 -0.00033
Se33 0.00018 -0.00029 -0.00037
Se34 -0.00524 -0.00508 -0.00176
Se35 -0.00007 0.00028 -0.00021
Se36 0.00003 0.00068 -0.00049
Y1 0.00103 0.00025 -0.00639
Y2 0.00018 0.00046 0.00178
Y3 -0.00180 0.00202 0.00129
Y4 -0.00084 0.00044 0.00203
La1 0.00122 0.00117 0.00215
La2 0.00161 -0.00178 0.00161
La3 -0.00096 -0.00001 -0.00404
La4 -0.00106 -0.00144 0.00144

Se7 moved by 0.01500 -0.00002 0.00000; energy -294489.569978
Li1 -0.00019 -0.00070 0.00071
Li2 0.00319 0.00001 -0.00025
Li3 0.00070 0.00030 0.00001
Li4 -0.00018 -0.00023 0.00098
Cl1 -0.00081 0.00041 -0.00036
Cl2 0.00306 0.00176 -0.00164
Cl3 -0.00023 0.00250 0.00157
Cl4 0.00116 0.00619 -0.00063
Ge1 0.00129 0.00058 -0.00251
Ge2 0.03670 -0.03740 0.00418
Ge3 0.00094 0.00180 0.00014
Ge4 0.00052 0.00265 0.00111
Ge5 -0.00027 -0.00048 0.00035
Ge6 -0.00071 0.00019 0.00057
Ge7 0.00105 -0.00155 0.00183
Ge8 0.00069 0.00024 -0.00063
Ge9 -0.00023 0.00077 -0.00128
Ge10 0.00014 0.00054 -0.00095
Ge11 -0.00518 0.00308 -0.00009
Ge12 -0.00146 0.00049 0.00023
Se1 0.00138 -0.00226 0.00204
Se2 -0.00213 -0.00239 0.00111
Se3 0.00049 0.00000 -0.00001
Se4 -0.00027 0.00054 0.00003
Se5 -0.00266 -0.00140 -0.00246
Se6 -0.00025 -0.00492 -0.00212
Se7 -0.12018 0.03437 -0.02160
Se8 -0.00463 0.00123 0.00243
Se9 -0.00027 -0.00190 0.00218
Se10 0.00010 -0.00025 0.00028
Se11 0.00279 -0.00052 0.00019
Se12 -0.00085 -0.00029 -0.00017
Se13 0.01160 0.00405 0.00047
Se14 0.00055 0.00076 -0.00221
Se15 -0.00022 -0.00226 -0.00205
Se16 0.00013 0.00001 0.00021
Se17 -0.00014 -0.00150 -0.00023
Se18 0.00041 -0.00165 0.00019
Se19 -0.00034 -0.00027 0.00037
Se20 -0.00026 -0.00021 0.00002
Se21 0.00147 0.00043 0.00006
Se22 0.00116 -0.00038 -0.00068
Se23 -0.00074 -0.00042 0.00024
Se24 0.00022 0.00003 0.00052
Se25 -0.00060 -0.00016 0.00062
Se26 -0.00264 0.00046 0.00008
Se27 0.00006 -0.00011 -0.00079
Se28 0.01549 -0.01298 -0.00080
Se29 0.00023 0.00022 -0.00027
Se30 0.00094 -0.00022 0.00003
Se31 0.00002 -0.00020 0.00017
Se32 0.00107 0.00106 0.00129
Se33 0.00066 -0.00279 0.00237
Se34 0.00400 -0.00324 0.00011
Se35 -0.00015 0.00028 0.00027
Se36 0.00048 -0.00122 0.00002
Y1 0.02066 0.00487 -0.00830
Y2 0.00004 0.00096 -0.00041
Y3 0.01837 0.00514 0.01121
Y4 -0.00032 0.00018 -0.00118
La1 -0.00041 0.00045 -0.00026
La2 0.00160 0.00003 0.00017
La3 0.01482 -0.00011 0.01022
La4 -0.00186 0.00548 0.00332

Se7 moved by -0.01500 0.00002 0.00000; energy -294489.569992
Li1 0.00059 0.00015 0.00006
Li2 0.00173 0.00148 -0.00030
Li3 0.00144 -0.00181 0.00021
Li4 0.00052 0.00071 0.00146
Cl1 -0.00008 -0.00058 -0.00012
Cl2 -0.00354 -0.00134 -0.00017
Cl3 0.00106 -0.00285 -0.00183
Cl4 -0.00069 -0.00437 0.00103
Ge1 0.00001 0.00055 0.00131
Ge2 -0.03598 0.03505 -0.00292
Ge3 0.00096 0.00021 -0.00123
Ge4 -0.00049 -0.00093 -0.00007
Ge5 -0.00001 -0.00017 0.00066
Ge6 0.00078 0.00101 -0.00001
Ge7 0.00016 0.00201 -0.00153
Ge8 0.00013 0.00137 0.00017
Ge9 -0.00016 -0.00149 0.00087
Ge10 0.00058 -0.00065 -0.00042
Ge11 0.00580 -0.00199 -0.00076
Ge12 0.00067 -0.00013 -0.00042
Se1 -0.00090 0.00321 -0.00223
Se2 0.00180 0.00203 -0.00149
Se3 0.00018 0.00010 -0.00033
Se4 -0.00038 0.00048 0.00008
Se5 0.00214 0.00056 0.00199
Se6 -0.00160 0.00031 0.00255
Se7 0.11970 -0.03203 0.02006
Se8 0.00297 0.00084 -0.00204
Se9 -0.00049 0.00186 -0.00106
Se10 0.00001 -0.00012 -0.00005
Se11 -0.00418 -0.00178 0.00019
Se12 -0.00132 -0.00064 -0.00017
Se13 -0.01123 -0.00394 0.00027
Se14 -0.00003 -0.00195 0.00119
Se15 -0.00016 0.00165 0.00140
Se16 0.00021 -0.00005 -0.00032
Se17 -0.00083 0.00035 -0.00062
Se18 -0.00026 0.00044 0.00083
Se19 -0.00056 0.00016 0.00029
Se20 -0.00002 -0.00072 0.00008
Se21 -0.00214 -0.00037 -0.00022
Se22 -0.00118 0.00037 0.00073
Se23 -0.00035 -0.00055 -0.00080
Se24 0.00018 0.00065 -0.00022
Se25 0.00004 -0.00039 0.00000
Se26 0.00176 -0.00140 -0.00018
Se27 0.00015 -0.00015 0.00073
Se28 -0.01537 0.01340 0.00089
Se29 -0.00018 -0.00003 -0.00048
Se30 -0.00010 -0.00031 0.00044
Se31 -0.00022 -0.00019 -0.00021
Se32 -0.00083 -0.00149 -0.00096
Se33 0.00003 0.00268 -0.00200
Se34 -0.00438 0.00348 0.00060
Se35 -0.00004 0.00071 0.00015
Se36 -0.00040 0.00219 -0.00019
Y1 -0.01985 -0.00487 0.00948
Y2 0.00035 -0.00004 -0.00007
Y3 -0.02067 -0.00512 -0.01289
Y4 -0.00141 0.00067 0.00088
La1 0.00046 -0.00165 0.00086
La2 -0.00068 0.00024 0.00025
La3 -0.01566 0.00024 -0.00959
La4 0.00200 -0.00504 -0.00380

Se7 moved by 0.00723 0.01314 0.00000; energy -294489.570085
Li1 -0.00047 -0.00085 0.00050
Li2 0.00289 -0.00018 -0.00035
Li3 0.00103 -0.00068 0.00032
Li4 -0.00018 -0.00036 0.00103
Cl1 -0.00012 0.00062 -0.00002
Cl2 0.00233 0.00148 -0.00141
Cl3 0.00009 0.00176 0.00115
Cl4 0.00497 0.00885 -0.00033
Ge1 0.00177 0.00371 0.00138
Ge2 -0.02092 0.06266 0.00145
Ge3 0.00186 0.00171 -0.00175
Ge4 -0.00051 0.00002 0.00132
Ge5 -0.00018 -0.00042 0.00032
Ge6 -0.00021 0.00020 0.00045
Ge7 0.00109 0.00148 -0.00150
Ge8 0.00058 0.00122 -0.00049
Ge9 0.00079 0.00037 0.00045
Ge10 0.00041 -0.00003 -0.00092
Ge11 -0.00325 0.00376 0.00028
Ge12 -0.00072 0.00023 -0.00015
Se1 -0.00120 0.00273 -0.00325
Se2 -0.00368 0.00442 -0.00547
Se3 0.00035 0.00004 -0.00002
Se4 -0.00029 0.00057 0.00013
Se5 -0.00394 0.00316 0.00225
Se6 -0.00306 0.00129 0.00323
Se7 -0.02999 -0.10518 -0.01149
Se8 -0.00246 -0.00060 0.00222
Se9 -0.00060 -0.00212 0.00162
Se10 0.00000 -0.00025 0.00030
Se11 0.00203 -0.00021 0.00001
Se12 -0.00102 -0.00033 -0.00024
Se13 0.01267 0.00326 0.00025
Se14 0.00036 -0.00033 -0.00083
Se15 -0.00044 -0.00140 -0.00101
Se16 0.00013 0.00007 0.00014
Se17 0.00001 -0.00054 -0.00057
Se18 -0.00064 0.00008 0.00122
Se19 -0.00071 0.00010 0.00021
Se20 -0.00019 -0.00060 0.00026
Se21 0.00014 0.00014 -0.00030
Se22 0.00041 -0.00037 -0.00004
Se23 -0.00069 -0.00098 -0.00023
Se24 -0.00010 0.00050 0.00044
Se25 -0.00036 -0.00033 0.00050
Se26 -0.00089 -0.00083 -0.00034
Se27 -0.00023 -0.00025 -0.00004
Se28 0.00600 -0.00692 -0.00108
Se29 0.00009 0.00014 -0.00025
Se30 0.00061 -0.00025 0.00024
Se31 -0.00010 -0.00020 0.00013
Se32 0.00050 -0.00014 0.00034
Se33 0.00059 -0.00148 0.00133
Se34 -0.00190 0.00025 0.00005
Se35 -0.00011 0.00039 0.00033
Se36 -0.00095 0.00134 -0.00061
Y1 0.01674 0.00880 -0.01004
Y2 0.00019 0.00055 -0.00050
Y3 0.01370 0.00662 0.01235
Y4 -0.00063 0.00023 -0.00068
La1 -0.00014 -0.00018 -0.00025
La2 0.00111 0.00003 -0.00021
La3 0.00752 0.00087 0.00665
La4 -0.00004 0.00237 0.00150

Se7 moved by -0.00723 -0.01314 0.00000; energy -294489.570085
Li1 0.00087 0.00031 0.00026
Li2 0.00202 0.00166 -0.00021
Li3 0.00111 -0.00083 -0.00010
Li4 0.00052 0.00085 0.00141
Cl1 -0.00076 -0.00078 -0.00045
Cl2 -0.00281 -0.00105 -0.00040
Cl3 0.00077 -0.00212 -0.00141
Cl4 -0.00430 -0.00682 0.00073
Ge1 -0.00047 -0.00261 -0.00261
Ge2 0.02260 -0.06451 -0.00026
Ge3 0.00003 0.00033 0.00067
Ge4 0.00054 0.00171 -0.00028
Ge5 -0.00010 -0.00023 0.00069
Ge6 0.00026 0.00099 0.00011
Ge7 0.00011 -0.00104 0.00183
Ge8 0.00022 0.00039 0.00003
Ge9 -0.00118 -0.00105 -0.00088
Ge10 0.00031 -0.00007 -0.00044
Ge11 0.00385 -0.00273 -0.00114
Ge12 -0.00009 0.00013 -0.00005
Se1 0.00166 -0.00179 0.00305
Se2 0.00345 -0.00489 0.00525
Se3 0.00032 0.00005 -0.00032
Se4 -0.00036 0.00045 -0.00002
Se5 0.00353 -0.00412 -0.00283
Se6 0.00117 -0.00587 -0.00278
Se7 0.02760 0.10671 0.01023
Se8 0.00078 0.00266 -0.00178
Se9 -0.00016 0.00207 -0.00049
Se10 0.00011 -0.00013 -0.00007
Se11 -0.00344 -0.00208 0.00038
Se12 -0.00114 -0.00060 -0.00010
Se13 -0.01249 -0.00316 0.00050
Se14 0.00015 -0.00082 -0.00022
Se15 0.00006 0.00077 0.00033
Se16 0.00021 -0.00012 -0.00024
Se17 -0.00098 -0.00061 -0.00028
Se18 0.00078 -0.00129 -0.00021
Se19 -0.00019 -0.00022 0.00045
Se20 -0.00010 -0.00033 -0.00016
Se21 -0.00079 -0.00008 0.00014
Se22 -0.00042 0.00037 0.00009
Se23 -0.00039 0.00002 -0.00032
Se24 0.00050 0.00018 -0.00015
Se25 -0.00020 -0.00022 0.00011
Se26 -0.00002 -0.00010 0.00019
Se27 0.00044 -0.00001 -0.00002
Se28 -0.00629 0.00753 0.00116
Se29 -0.00003 0.00005 -0.00050
Se30 0.00023 -0.00028 0.00022
Se31 -0.00009 -0.00018 -0.00017
Se32 -0.00025 -0.00025 0.00003
Se33 0.00010 0.00132 -0.00093
Se34 0.00166 -0.00010 0.00065
Se35 -0.00008 0.00059 0.00009
Se36 0.00103 -0.00038 0.00045
Y1 -0.01521 -0.00855 0.01068
Y2 0.00020 0.00037 0.00002
Y3 -0.01519 -0.00635 -0.01336
Y4 -0.00107 0.00061 0.00037
La1 0.00017 -0.00101 0.00086
La2 -0.00016 0.00025 0.00063
La3 -0.00875 -0.00102 -0.00639
La4 0.00017 -0.00196 -0.00201

Se7 moved by 0.00002 0.00002 0.01500; energy -294489.570306
Li1 0.00006 -0.00059 0.00087
Li2 0.00292 0.00037 0.00005
Li3 0.00089 -0.00054 0.00056
Li4 0.00004 -0.00002 0.00112
Cl1 -0.00078 0.00013 -0.00059
Cl2 0.00230 0.00134 -0.00172
Cl3 0.00000 0.00120 0.00060
Cl4 -0.00050 0.00113 -0.00141
Ge1 -0.00086 0.00299 -0.00274
Ge2 0.00517 -0.00216 0.01329
Ge3 -0.00053 0.00048 0.00048
Ge4 0.00041 0.00119 -0.00003
Ge5 -0.00016 -0.00037 -0.00026
Ge6 0.00100 0.00029 0.00022
Ge7 0.00206 -0.00166 -0.00221
Ge8 0.00048 0.00073 -0.00143
Ge9 0.00165 0.00020 0.00100
Ge10 0.00036 0.00003 -0.00164
Ge11 -0.00096 0.00172 0.00031
Ge12 -0.00150 0.00047 -0.00015
Se1 0.00030 -0.00209 -0.00010
Se2 0.00173 -0.00697 0.00136
Se3 0.00052 0.00001 0.00039
Se4 -0.00051 0.00054 0.00059
Se5 -0.00341 0.00525 0.00060
Se6 -0.00131 -0.00049 -0.00022
Se7 -0.02073 -0.00112 -0.07685
Se8 -0.00229 0.00023 0.01474
Se9 0.00035 -0.00141 0.00155
Se10 0.00003 -0.00023 0.00055
Se11 -0.00017 -0.00076 -0.00013
Se12 -0.00133 -0.00057 -0.00019
Se13 0.00283 -0.00014 -0.00113
Se14 -0.00043 -0.00115 -0.00002
Se15 -0.00044 0.00104 0.00041
Se16 0.00014 0.00002 0.00089
Se17 -0.00050 -0.00040 -0.00026
Se18 0.00036 -0.00081 0.00006
Se19 -0.00022 -0.00018 0.00091
Se20 -0.00024 -0.00037 0.00062
Se21 -0.00162 -0.00053 -0.00104
Se22 0.00065 -0.00002 -0.00051
Se23 -0.00056 -0.00074 0.00045
Se24 -0.00013 0.00050 0.00073
Se25 -0.00041 -0.00023 0.00242
Se26 0.00052 0.00029 0.01046
Se27 -0.00039 0.00022 0.00035
Se28 -0.00128 -0.00067 -0.00359
Se29 0.00007 0.00012 -0.00003
Se30 0.00064 -0.00016 0.00033
Se31 -0.00007 -0.00018 0.00067
Se32 0.00078 0.00064 0.00088
Se33 0.00053 -0.00262 0.00191
Se34 0.00087 -0.00036 -0.00109
Se35 -0.00013 0.00046 0.00056
Se36 -0.00063 0.00087 -0.00035
Y1 -0.01362 -0.00507 0.01965
Y2 0.00026 0.00038 -0.00126
Y3 0.01570 0.00689 0.01254
Y4 -0.00209 0.00027 -0.00261
La1 -0.00019 -0.00003 -0.00083
La2 0.00237 0.00022 -0.00280
La3 0.01073 0.00230 0.01261
La4 0.00126 0.00010 0.00048

Se7 moved by -0.00002 -0.00002 -0.01500; energy -294489.570319
Li1 0.00034 0.00004 -0.00011
Li2 0.00200 0.00112 -0.00060
Li3 0.00124 -0.00096 -0.00033
Li4 0.00030 0.00051 0.00131
Cl1 -0.00011 -0.00030 0.00013
Cl2 -0.00278 -0.00092 -0.00007
Cl3 0.00085 -0.00159 -0.00087
Cl4 0.00099 0.00064 0.00183
Ge1 0.00212 -0.00185 0.00152
Ge2 -0.00533 0.00211 -0.01221
Ge3 0.00239 0.00151 -0.00152
Ge4 -0.00043 0.00046 0.00107
Ge5 -0.00012 -0.00028 0.00127
Ge6 -0.00093 0.00091 0.00035
Ge7 -0.00090 0.00214 0.00253
Ge8 0.00033 0.00090 0.00097
Ge9 -0.00208 -0.00095 -0.00146
Ge10 0.00036 -0.00014 0.00027
Ge11 0.00159 -0.00054 -0.00114
Ge12 0.00072 -0.00011 -0.00005
Se1 0.00024 0.00299 0.00000
Se2 -0.00203 0.00649 -0.00168
Se3 0.00014 0.00009 -0.00072
Se4 -0.00015 0.00047 -0.00049
Se5 0.00296 -0.00623 -0.00113
Se6 -0.00051 -0.00417 0.00058
Se7 0.02112 0.00113 0.07582
Se8 0.00060 0.00185 -0.01383
Se9 -0.00111 0.00138 -0.00043
Se10 0.00008 -0.00015 -0.00032
Se11 -0.00118 -0.00151 0.00051
Se12 -0.00084 -0.00037 -0.00016
Se13 -0.00225 0.00035 0.00188
Se14 0.00093 -0.00002 -0.00103
Se15 0.00005 -0.00166 -0.00108
Se16 0.00019 -0.00006 -0.00100
Se17 -0.00045 -0.00073 -0.00059
Se18 -0.00019 -0.00041 0.00093
Se19 -0.00067 0.00006 -0.00025
Se20 -0.00005 -0.00057 -0.00052
Se21 0.00093 0.00058 0.00089
Se22 -0.00069 -0.00001 0.00057
Se23 -0.00052 -0.00023 -0.00102
Se24 0.00053 0.00018 -0.00043
Se25 -0.00015 -0.00033 -0.00182
Se26 -0.00145 -0.00125 -0.01099
Se27 0.00061 -0.00048 -0.00041
Se28 0.00092 0.00137 0.00369
Se29 -0.00001 0.00007 -0.00073
Se30 0.00020 -0.00038 0.00013
Se31 -0.00013 -0.00021 -0.00071
Se32 -0.00055 -0.00106 -0.00053
Se33 0.00016 0.00251 -0.00154
Se34 -0.00120 0.00061 0.00180
Se35 -0.00006 0.00053 -0.00015
Se36 0.00072 0.00009 0.00021
Y1 0.01470 0.00516 -0.01892
Y2 0.00014 0.00054 0.00077
Y3 -0.01789 -0.00689 -0.01371
Y4 0.00042 0.00058 0.00233
La1 0.00022 -0.00116 0.00145
La2 -0.00139 0.00006 0.00321
La3 -0.01180 -0.00224 -0.01244
La4 -0.00116 0.00031 -0.00103

Se8 moved by 0.01500 -0.00002 0.00000; energy -294489.569977
Li1 -0.00015 -0.00076 0.00070
Li2 0.00321 -0.00001 -0.00027
Li3 0.00077 0.00028 0.00024
Li4 -0.00029 -0.00023 0.00088
Cl1 -0.00093 0.00035 -0.00018
Cl2 0.00334 0.00185 -0.00038
Cl3 0.00136 0.00467 0.00055
Cl4 -0.00056 0.00353 -0.00169
Ge1 0.03945 -0.03819 -0.00275
Ge2 0.00098 -0.00038 0.00244
Ge3 0.00154 0.00276 -0.00101
Ge4 -0.00002 0.00161 -0.00010
Ge5 -0.00128 -0.00020 0.00030
Ge6 -0.00528 0.00242 0.00007
Ge7 0.00090 -0.00030 0.00057
Ge8 0.00086 -0.00081 -0.00191
Ge9 -0.00044 0.00024 0.00010
Ge10 0.00029 0.00099 0.00034
Ge11 -0.00050 0.00013 -0.00055
Ge12 -0.00056 0.00001 0.00015
Se1 0.00040 0.00028 -0.00013
Se2 -0.00215 -0.00239 -0.00118
Se3 0.00052 0.00003 -0.00040
Se4 0.00155 0.00077 0.00078
Se5 -0.00048 -0.00040 -0.00075
Se6 -0.00011 -0.00510 0.00260
Se7 -0.00435 0.00048 -0.00178
Se8 -0.12015 0.03720 0.02164
Se9 0.01564 -0.01354 0.00223
Se10 -0.00002 -0.00022 0.00091
Se11 -0.00046 -0.00095 0.00014
Se12 0.00188 -0.00008 -0.00021
Se13 0.00052 0.00149 0.00205
Se14 0.00940 0.00302 -0.00060
Se15 0.00295 -0.00349 0.00003
Se16 0.00041 -0.00274 -0.00210
Se17 -0.00010 -0.00160 -0.00012
Se18 0.00035 -0.00161 0.00029
Se19 0.00070 -0.00242 -0.00175
Se20 -0.00027 -0.00022 0.00007
Se21 0.00142 0.00043 -0.00034
Se22 0.00008 0.00005 -0.00001
Se23 -0.00316 -0.00126 0.00192
Se24 0.00021 0.00006 -0.00027
Se25 -0.00241 0.00047 0.00028
Se26 -0.00076 -0.00036 -0.00034
Se27 0.00015 -0.00020 -0.00020
Se28 -0.00009 -0.00176 -0.00158
Se29 0.00058 0.00018 -0.00016
Se30 0.00063 -0.00014 0.00011
Se31 0.00071 0.00142 -0.00141
Se32 0.00027 -0.00024 0.00006
Se33 0.00028 -0.00004 0.00004
Se34 -0.00017 -0.00182 0.00208
Se35 0.00031 -0.00124 0.00016
Se36 0.00000 0.00024 -0.00014
Y1 0.01860 0.00476 0.00667
Y2 0.00005 0.00097 -0.00005
Y3 0.00042 -0.00011 -0.00029
Y4 -0.00027 0.00027 0.00082
La1 -0.00177 0.00472 -0.00361
La2 0.01970 0.00513 -0.01191
La3 0.01669 0.00072 -0.01143
La4 -0.00036 0.00125 0.00038

Se8 moved by -0.01500 0.00002 0.00000; energy -294489.570001
Li1 0.00055 0.00021 0.00006
Li2 0.00170 0.00150 -0.00030
Li3 0.00137 -0.00179 -0.00002
Li4 0.00064 0.00072 0.00155
Cl1 0.00004 -0.00052 -0.00028
Cl2 -0.00383 -0.00143 -0.00139
Cl3 -0.00054 -0.00503 -0.00081
Cl4 0.00106 -0.00171 0.00209
Ge1 -0.03756 0.03743 0.00147
Ge2 -0.00080 -0.00020 -0.00134
Ge3 0.00036 -0.00076 -0.00006
Ge4 0.00004 0.00011 0.00116
Ge5 0.00101 -0.00044 0.00070
Ge6 0.00533 -0.00125 0.00049
Ge7 0.00028 0.00077 -0.00023
Ge8 -0.00002 0.00243 0.00150
Ge9 0.00004 -0.00096 -0.00052
Ge10 0.00044 -0.00111 -0.00173
Ge11 0.00115 0.00100 -0.00029
Ge12 -0.00024 0.00035 -0.00035
Se1 0.00009 0.00064 -0.00003
Se2 0.00181 0.00205 0.00093
Se3 0.00015 0.00007 0.00007
Se4 -0.00222 0.00023 -0.00068
Se5 0.00001 -0.00050 0.00024
Se6 -0.00173 0.00050 -0.00229
Se7 0.00324 0.00000 0.00109
Se8 0.11877 -0.03320 -0.02038
Se9 -0.01600 0.01328 -0.00109
Se10 0.00011 -0.00015 -0.00069
Se11 -0.00090 -0.00132 0.00025
Se12 -0.00407 -0.00088 -0.00013
Se13 -0.00005 -0.00133 -0.00133
Se14 -0.00897 -0.00425 -0.00044
Se15 -0.00339 0.00290 -0.00071
Se16 -0.00008 0.00274 0.00202
Se17 -0.00088 0.00049 -0.00074
Se18 -0.00019 0.00038 0.00071
Se19 -0.00160 0.00233 0.00244
Se20 -0.00002 -0.00072 0.00002
Se21 -0.00209 -0.00038 0.00019
Se22 -0.00010 -0.00007 0.00005
Se23 0.00203 0.00035 -0.00252
Se24 0.00019 0.00063 0.00057
Se25 0.00189 -0.00104 0.00027
Se26 -0.00015 -0.00058 0.00013
Se27 0.00006 -0.00007 0.00014
Se28 -0.00021 0.00239 0.00169
Se29 -0.00053 0.00002 -0.00060
Se30 0.00021 -0.00039 0.00036
Se31 -0.00090 -0.00184 0.00140
Se32 -0.00003 -0.00016 0.00029
Se33 0.00041 -0.00012 0.00036
Se34 -0.00013 0.00205 -0.00140
Se35 -0.00051 0.00225 0.00027
Se36 0.00010 0.00071 -0.00001
Y1 -0.01771 -0.00476 -0.00719
Y2 0.00034 -0.00006 -0.00044
Y3 -0.00173 0.00024 -0.00039
Y4 -0.00145 0.00057 -0.00111
La1 0.00184 -0.00589 0.00418
La2 -0.01963 -0.00501 0.01320
La3 -0.01748 -0.00058 0.01050
La4 0.00048 -0.00084 -0.00089

Se8 moved by 0.00723 0.01314 0.00000; energy -294489.570109
Li1 -0.00013 -0.00089 0.00061
Li2 0.00288 -0.00020 -0.00015
Li3 0.00109 -0.00068 -0.00006
Li4 -0.00055 -0.00043 0.00116
Cl1 -0.00004 0.00064 -0.00050
Cl2 0.00272 0.00167 -0.00053
Cl3 0.00459 0.00685 0.00013
Cl4 -0.00018 0.00292 -0.00128
Ge1 -0.02070 0.06345 -0.00211
Ge2 0.00147 0.00288 -0.00184
Ge3 0.00060 0.00034 -0.00137
Ge4 0.00085 0.00159 0.00168
Ge5 -0.00054 -0.00034 0.00056
Ge6 -0.00358 0.00312 -0.00015
Ge7 0.00076 0.00071 0.00043
Ge8 0.00100 0.00203 0.00141
Ge9 -0.00014 -0.00034 0.00003
Ge10 0.00136 0.00075 -0.00141
Ge11 0.00006 0.00013 -0.00055
Ge12 -0.00047 0.00007 0.00013
Se1 0.00002 0.00061 0.00006
Se2 -0.00414 0.00560 0.00564
Se3 0.00037 0.00004 -0.00035
Se4 0.00039 0.00052 0.00019
Se5 -0.00037 -0.00101 -0.00028
Se6 -0.00321 0.00189 -0.00300
Se7 -0.00223 -0.00136 -0.00176
Se8 -0.02830 -0.10298 0.01449
Se9 0.00582 -0.00742 0.00182
Se10 -0.00033 -0.00032 0.00016
Se11 -0.00063 -0.00100 0.00025
Se12 0.00118 0.00022 -0.00007
Se13 0.00038 0.00036 0.00068
Se14 0.01031 0.00196 -0.00067
Se15 -0.00148 -0.00044 -0.00003
Se16 0.00037 -0.00147 -0.00121
Se17 -0.00118 0.00010 -0.00115
Se18 0.00048 -0.00064 0.00067
Se19 -0.00207 0.00144 0.00337
Se20 -0.00019 -0.00064 -0.00020
Se21 0.00017 0.00020 0.00007
Se22 0.00004 0.00009 -0.00007
Se23 -0.00414 0.00299 -0.00301
Se24 -0.00010 0.00047 -0.00010
Se25 -0.00081 -0.00044 0.00054
Se26 -0.00055 -0.00052 -0.00031
Se27 0.00004 -0.00021 -0.00021
Se28 -0.00043 -0.00204 -0.00105
Se29 0.00024 0.00012 -0.00036
Se30 0.00049 -0.00022 0.00010
Se31 0.00023 0.00003 -0.00031
Se32 0.00013 -0.00021 0.00004
Se33 0.00029 0.00001 0.00004
Se34 -0.00037 -0.00106 0.00103
Se35 -0.00103 0.00133 0.00077
Se36 0.00003 0.00038 -0.00020
Y1 0.01544 0.00903 0.00918
Y2 0.00018 0.00053 -0.00001
Y3 -0.00003 -0.00013 0.00005
Y4 -0.00061 0.00031 0.00038
La1 0.00001 0.00154 -0.00158
La2 0.01603 0.00620 -0.01253
La3 0.00864 0.00120 -0.00758
La4 -0.00009 0.00063 0.00033

Se8 moved by -0.00723 -0.01314 0.00000; energy -294489.570093
Li1 0.00053 0.00034 0.00015
Li2 0.00204 0.00168 -0.00041
Li3 0.00104 -0.00083 0.00028
Li4 0.00089 0.00092 0.00127
Cl1 -0.00084 -0.00080 0.00003
Cl2 -0.00320 -0.00124 -0.00124
Cl3 -0.00360 -0.00703 -0.00040
Cl4 0.00069 -0.00111 0.00168
Ge1 0.02349 -0.06357 0.00090
Ge2 -0.00129 -0.00349 0.00297
Ge3 0.00131 0.00168 0.00030
Ge4 -0.00083 0.00015 -0.00064
Ge5 0.00025 -0.00031 0.00045
Ge6 0.00363 -0.00200 0.00072
Ge7 0.00042 -0.00025 -0.00009
Ge8 -0.00017 -0.00044 -0.00186
Ge9 -0.00026 -0.00037 -0.00046
Ge10 -0.00063 -0.00083 0.00004
Ge11 0.00057 0.00099 -0.00030
Ge12 -0.00033 0.00029 -0.00032
Se1 0.00048 0.00030 -0.00021
Se2 0.00390 -0.00610 -0.00607
Se3 0.00030 0.00005 0.00001
Se4 -0.00103 0.00050 -0.00008
Se5 -0.00010 0.00011 -0.00023
Se6 0.00132 -0.00645 0.00329
Se7 0.00109 0.00184 0.00104
Se8 0.02532 0.10612 -0.01354
Se9 -0.00658 0.00735 -0.00069
Se10 0.00043 -0.00005 0.00006
Se11 -0.00072 -0.00127 0.00014
Se12 -0.00340 -0.00117 -0.00027
Se13 0.00009 -0.00016 0.00008
Se14 -0.01005 -0.00319 -0.00036
Se15 0.00114 -0.00024 -0.00064
Se16 -0.00004 0.00142 0.00111
Se17 0.00020 -0.00122 0.00030
Se18 -0.00033 -0.00060 0.00033
Se19 0.00114 -0.00154 -0.00266
Se20 -0.00009 -0.00030 0.00029
Se21 -0.00082 -0.00014 -0.00022
Se22 -0.00005 -0.00010 0.00012
Se23 0.00311 -0.00401 0.00252
Se24 0.00049 0.00021 0.00041
Se25 0.00025 -0.00012 0.00003
Se26 -0.00036 -0.00042 0.00010
Se27 0.00018 -0.00006 0.00015
Se28 0.00014 0.00266 0.00114
Se29 -0.00019 0.00007 -0.00039
Se30 0.00035 -0.00031 0.00037
Se31 -0.00042 -0.00041 0.00027
Se32 0.00011 -0.00019 0.00031
Se33 0.00040 -0.00016 0.00035
Se34 0.00007 0.00127 -0.00033
Se35 0.00083 -0.00033 -0.00035
Se36 0.00007 0.00057 0.00004
Y1 -0.01392 -0.00880 -0.00926
Y2 0.00021 0.00038 -0.00048
Y3 -0.00125 0.00027 -0.00073
Y4 -0.00109 0.00054 -0.00067
La1 0.00004 -0.00276 0.00219
La2 -0.01529 -0.00582 0.01324
La3 -0.00985 -0.00134 0.00707
La4 0.00020 -0.00021 -0.00084

Se8 moved by 0.00002 0.00002 0.01500; energy -294489.570347
Li1 0.00034 0.00002 0.00021
Li2 0.00197 0.00113 0.00004
Li3 0.00123 -0.00097 0.00054
Li4 0.00032 0.00057 0.00171
Cl1 -0.00007 -0.00033 -0.00054
Cl2 -0.00307 -0.00104 -0.00151
Cl3 0.00094 -0.00081 -0.00164
Cl4 0.00070 -0.00047 0.00105
Ge1 -0.00248 0.00068 0.01142
Ge2 0.00159 -0.00279 -0.00143
Ge3 0.00046 0.00070 -0.00107
Ge4 0.00144 0.00147 0.00166
Ge5 0.00101 -0.00051 0.00029
Ge6 0.00109 -0.00011 0.00123
Ge7 0.00064 0.00001 -0.00102
Ge8 -0.00085 0.00234 -0.00271
Ge9 -0.00015 -0.00036 -0.00116
Ge10 -0.00145 -0.00049 0.00043
Ge11 -0.00062 0.00088 -0.00038
Ge12 -0.00046 0.00026 -0.00091
Se1 -0.00001 0.00050 0.00042
Se2 -0.00204 0.00691 0.00104
Se3 0.00016 0.00009 0.00046
Se4 -0.00161 0.00005 -0.00051
Se5 -0.00021 -0.00019 0.00035
Se6 -0.00039 -0.00450 -0.00018
Se7 0.00164 0.00129 0.01369
Se8 0.02072 0.00505 -0.07198
Se9 0.00114 0.00057 -0.00301
Se10 0.00052 -0.00052 0.00047
Se11 -0.00044 -0.00102 0.00016
Se12 -0.00130 -0.00078 -0.00053
Se13 0.00088 0.00059 0.00083
Se14 -0.00146 -0.00059 -0.00218
Se15 -0.00096 0.00026 -0.00194
Se16 0.00008 0.00243 0.00173
Se17 -0.00073 -0.00042 -0.00085
Se18 0.00011 -0.00077 0.00065
Se19 -0.00061 0.00245 0.00035
Se20 -0.00007 -0.00056 0.00068
Se21 0.00087 0.00045 -0.00104
Se22 0.00015 -0.00006 0.00054
Se23 0.00270 -0.00637 0.00078
Se24 0.00052 0.00015 0.00074
Se25 -0.00094 -0.00077 0.00715
Se26 -0.00032 -0.00041 0.00204
Se27 0.00010 -0.00005 0.00040
Se28 -0.00087 0.00183 0.00101
Se29 -0.00020 -0.00002 -0.00025
Se30 0.00039 -0.00029 0.00059
Se31 -0.00074 -0.00124 0.00104
Se32 0.00011 -0.00018 0.00087
Se33 0.00040 -0.00018 0.00114
Se34 0.00013 -0.00132 0.00112
Se35 0.00049 0.00014 -0.00003
Se36 0.00007 0.00049 0.00027
Y1 0.01243 0.00503 0.01741
Y2 0.00015 0.00052 -0.00133
Y3 -0.00270 0.00014 -0.00319
Y4 -0.00005 0.00045 -0.00262
La1 -0.00112 -0.00027 0.00110
La2 -0.01706 -0.00601 0.01422
La3 -0.01282 -0.00271 0.01358
La4 0.00029 -0.00036 -0.00135

Se8 moved by -0.00002 -0.00002 -0.01500; energy -294489.570337
Li1 0.00006 -0.00056 0.00055
Li2 0.00295 0.00036 -0.00059
Li3 0.00090 -0.00053 -0.00032
Li4 0.00002 -0.00008 0.00072
Cl1 -0.00082 0.00016 0.00008
Cl2 0.00260 0.00146 -0.00028
Cl3 -0.00010 0.00041 0.00137
Cl4 -0.00019 0.00225 -0.00063
Ge1 0.00344 0.00099 -0.01266
Ge2 -0.00144 0.00221 0.00253
Ge3 0.00140 0.00126 0.00000
Ge4 -0.00144 0.00023 -0.00064
Ge5 -0.00128 -0.00013 0.00072
Ge6 -0.00104 0.00135 -0.00066
Ge7 0.00054 0.00047 0.00135
Ge8 0.00165 -0.00071 0.00227
Ge9 -0.00026 -0.00035 0.00073
Ge10 0.00213 0.00034 -0.00175
Ge11 0.00127 0.00026 -0.00047
Ge12 -0.00034 0.00010 0.00071
Se1 0.00051 0.00041 -0.00057
Se2 0.00174 -0.00737 -0.00134
Se3 0.00050 0.00000 -0.00080
Se4 0.00093 0.00095 0.00061
Se5 -0.00026 -0.00070 -0.00084
Se6 -0.00144 -0.00016 0.00054
Se7 -0.00281 -0.00081 -0.01487
Se8 -0.02112 -0.00348 0.07295
Se9 -0.00194 -0.00055 0.00413
Se10 -0.00041 0.00014 -0.00024
Se11 -0.00092 -0.00125 0.00023
Se12 -0.00086 -0.00016 0.00019
Se13 -0.00041 -0.00040 -0.00008
Se14 0.00206 -0.00055 0.00113
Se15 0.00055 -0.00086 0.00125
Se16 0.00025 -0.00243 -0.00182
Se17 -0.00023 -0.00070 0.00001
Se18 0.00007 -0.00046 0.00035
Se19 -0.00024 -0.00256 0.00026
Se20 -0.00022 -0.00038 -0.00059
Se21 -0.00156 -0.00040 0.00090
Se22 -0.00018 0.00005 -0.00048
Se23 -0.00376 0.00533 -0.00131
Se24 -0.00012 0.00053 -0.00044
Se25 0.00036 0.00019 -0.00634
Se26 -0.00059 -0.00053 -0.00226
Se27 0.00012 -0.00022 -0.00046
Se28 0.00056 -0.00119 -0.00091
Se29 0.00024 0.00021 -0.00050
Se30 0.00045 -0.00024 -0.00012
Se31 0.00053 0.00084 -0.00107
Se32 0.00013 -0.00023 -0.00052
Se33 0.00029 0.00003 -0.00074
Se34 -0.00044 0.00153 -0.00042
Se35 -0.00068 0.00085 0.00044
Se36 0.00002 0.00046 -0.00043
Y1 -0.01128 -0.00494 -0.01753
Y2 0.00024 0.00040 0.00085
Y3 0.00146 0.00000 0.00251
Y4 -0.00161 0.00040 0.00231
La1 0.00115 -0.00092 -0.00047
La2 0.01722 0.00614 -0.01337
La3 0.01181 0.00279 -0.01399
La4 -0.00017 0.00078 0.00082

Se9 moved by 0.01500 -0.00002 0.00000; energy -294489.569563
Li1 0.00059 -0.00075 0.00050
Li2 0.00191 0.00113 0.00028
Li3 0.00114 0.00102 0.00136
Li4 0.00033 -0.00051 0.00142
Cl1 0.00062 0.00104 -0.00044
Cl2 -0.00051 0.00157 -0.00228
Cl3 0.00002 -0.00048 -0.00076
Cl4 0.00026 -0.00015 0.00123
Ge1 0.13547 0.03089 -0.00225
Ge2 0.00216 0.00183 -0.00321
Ge3 -0.00015 0.00264 -0.00018
Ge4 -0.00026 0.00069 0.00024
Ge5 -0.00026 -0.00024 -0.00067
Ge6 -0.00260 -0.00098 0.00068
Ge7 0.00110 0.00077 -0.00005
Ge8 0.00315 0.00271 0.00279
Ge9 -0.00046 -0.00028 -0.00043
Ge10 -0.00076 0.00059 -0.00033
Ge11 -0.00042 0.00078 0.00038
Ge12 -0.00074 0.00021 -0.00051
Se1 0.00031 0.00048 0.00018
Se2 0.00411 0.00195 0.00444
Se3 0.00049 -0.00004 0.00022
Se4 0.00365 0.00054 0.00333
Se5 -0.00060 -0.00109 0.00011
Se6 -0.00066 -0.00291 0.00047
Se7 -0.00044 -0.00006 0.00033
Se8 0.01475 -0.00049 0.00176
Se9 -0.17426 -0.02873 -0.00836
Se10 -0.00188 -0.00033 0.00215
Se11 -0.00051 -0.00115 -0.00014
Se12 0.00196 -0.00178 -0.00039
Se13 0.00118 0.00032 0.00012
Se14 0.00108 -0.00007 -0.00063
Se15 0.00091 -0.00122 -0.00049
Se16 0.00041 -0.00039 -0.00030
Se17 -0.00036 -0.00081 -0.00055
Se18 -0.00005 -0.00269 -0.00012
Se19 -0.00003 -0.00033 -0.00031
Se20 -0.00050 -0.00107 -0.00005
Se21 0.00245 0.00070 -0.00188
Se22 0.00027 -0.00006 0.00045
Se23 0.00276 0.00389 -0.00540
Se24 0.00037 0.00033 0.00015
Se25 -0.00043 -0.00042 -0.00019
Se26 -0.00046 -0.00044 0.00000
Se27 -0.00015 -0.00017 0.00036
Se28 -0.00291 -0.00032 -0.00001
Se29 0.00098 0.00037 0.00052
Se30 0.00049 -0.00019 0.00047
Se31 0.00130 0.00004 0.00051
Se32 0.00019 -0.00014 0.00034
Se33 0.00041 -0.00009 0.00031
Se34 -0.00009 -0.00007 0.00061
Se35 -0.00082 -0.00127 0.00196
Se36 0.00005 0.00037 0.00020
Y1 -0.00166 -0.00076 -0.00197
Y2 0.00031 0.00080 -0.00141
Y3 -0.00096 0.00006 -0.00086
Y4 -0.00119 0.00024 -0.00042
La1 0.00241 0.00265 -0.00359
La2 -0.00259 -0.00070 0.00320
La3 0.00883 -0.00778 0.00755
La4 0.00028 0.00035 -0.00046

Se9 moved by -0.01500 0.00002 0.00000; energy -294489.569525
Li1 -0.00019 0.00021 0.00026
Li2 0.00300 0.00037 -0.00084
Li3 0.00100 -0.00254 -0.00113
Li4 0.00002 0.00100 0.00102
Cl1 -0.00152 -0.00123 -0.00002
Cl2 -0.00001 -0.00114 0.00047
Cl3 0.00084 0.00006 0.00048
Cl4 0.00024 0.00191 -0.00080
Ge1 -0.14371 -0.03285 0.00109
Ge2 -0.00208 -0.00246 0.00439
Ge3 0.00204 -0.00066 -0.00089
Ge4 0.00026 0.00102 0.00079
Ge5 0.00001 -0.00040 0.00168
Ge6 0.00271 0.00215 -0.00011
Ge7 0.00006 -0.00032 0.00038
Ge8 -0.00239 -0.00113 -0.00327
Ge9 0.00007 -0.00043 0.00000
Ge10 0.00148 -0.00069 -0.00104
Ge11 0.00107 0.00035 -0.00124
Ge12 -0.00006 0.00015 0.00031
Se1 0.00019 0.00044 -0.00033
Se2 -0.00453 -0.00247 -0.00488
Se3 0.00018 0.00013 -0.00055
Se4 -0.00425 0.00048 -0.00316
Se5 0.00014 0.00021 -0.00062
Se6 -0.00117 -0.00173 -0.00011
Se7 -0.00067 0.00056 -0.00114
Se8 -0.01691 0.00276 -0.00128
Se9 0.18345 0.03163 0.00952
Se10 0.00199 -0.00001 -0.00199
Se11 -0.00085 -0.00112 0.00053
Se12 -0.00411 0.00082 0.00006
Se13 -0.00070 -0.00015 0.00062
Se14 -0.00059 -0.00109 -0.00042
Se15 -0.00132 0.00061 -0.00017
Se16 -0.00008 0.00035 0.00019
Se17 -0.00061 -0.00032 -0.00030
Se18 0.00020 0.00149 0.00112
Se19 -0.00086 0.00022 0.00097
Se20 0.00022 0.00014 0.00015
Se21 -0.00306 -0.00063 0.00169
Se22 -0.00029 0.00004 -0.00040
Se23 -0.00394 -0.00497 0.00497
Se24 0.00003 0.00035 0.00015
Se25 -0.00012 -0.00013 0.00081
Se26 -0.00044 -0.00049 -0.00022
Se27 0.00038 -0.00009 -0.00042
Se28 0.00263 0.00100 0.00025
Se29 -0.00095 -0.00018 -0.00128
Se30 0.00034 -0.00034 0.00000
Se31 -0.00147 -0.00044 -0.00053
Se32 0.00005 -0.00026 0.00002
Se33 0.00028 -0.00007 0.00009
Se34 -0.00023 0.00029 0.00009
Se35 0.00063 0.00225 -0.00155
Se36 0.00005 0.00058 -0.00036
Y1 0.00357 0.00097 0.00230
Y2 0.00008 0.00009 0.00092
Y3 -0.00031 0.00007 0.00018
Y4 -0.00050 0.00061 0.00011
La1 -0.00231 -0.00382 0.00415
La2 0.00358 0.00098 -0.00283
La3 -0.01042 0.00782 -0.00783
La4 -0.00016 0.00004 -0.00007

Se9 moved by 0.00723 0.01314 0.00000; energy -294489.570009
Li1 -0.00008 -0.00123 0.00054
Li2 0.00269 -0.00028 -0.00015
Li3 0.00184 -0.00104 -0.00071
Li4 -0.00047 -0.00120 0.00122
Cl1 0.00075 0.00166 -0.00035
Cl2 0.00178 0.00234 -0.00213
Cl3 -0.00037 0.00283 0.00026
Cl4 0.00046 0.00446 -0.00292
Ge1 0.09730 0.04036 -0.00565
Ge2 0.00339 0.00373 -0.00327
Ge3 0.00244 -0.00105 -0.00128
Ge4 -0.00018 0.00032 0.00070
Ge5 0.00049 0.00163 -0.00063
Ge6 -0.00115 0.00155 -0.00019
Ge7 0.00077 0.00109 0.00086
Ge8 0.00120 0.00348 0.00303
Ge9 -0.00026 -0.00061 0.00018
Ge10 0.00072 -0.00109 -0.00073
Ge11 0.00015 0.00057 0.00044
Ge12 -0.00041 0.00022 0.00024
Se1 0.00040 0.00061 -0.00023
Se2 0.00594 -0.00006 0.00610
Se3 0.00038 -0.00027 -0.00046
Se4 0.00150 -0.00044 0.00260
Se5 -0.00073 -0.00146 -0.00058
Se6 -0.00130 -0.00207 0.00068
Se7 -0.00217 -0.00109 -0.00127
Se8 -0.00492 -0.00067 0.00151
Se9 -0.11050 -0.07162 0.02382
Se10 -0.00042 -0.00129 -0.00117
Se11 -0.00063 -0.00116 0.00012
Se12 -0.00243 -0.00068 0.00061
Se13 0.00098 0.00005 -0.00029
Se14 0.00005 -0.00063 -0.00027
Se15 -0.00064 0.00057 -0.00017
Se16 0.00012 0.00029 0.00001
Se17 -0.00048 -0.00055 -0.00041
Se18 -0.00061 0.00201 0.00114
Se19 -0.00048 0.00045 0.00035
Se20 -0.00023 -0.00105 -0.00067
Se21 0.00140 0.00027 -0.00089
Se22 0.00018 -0.00002 0.00003
Se23 0.00664 0.00286 -0.00655
Se24 0.00024 0.00050 -0.00018
Se25 0.00013 -0.00090 0.00014
Se26 -0.00042 -0.00055 -0.00034
Se27 -0.00005 -0.00032 -0.00064
Se28 -0.00208 -0.00425 -0.00201
Se29 -0.00193 -0.00068 -0.00186
Se30 0.00050 -0.00026 -0.00015
Se31 0.00072 -0.00066 0.00065
Se32 0.00006 -0.00022 0.00001
Se33 0.00034 -0.00001 0.00001
Se34 -0.00018 0.00021 0.00031
Se35 0.00030 0.00129 -0.00038
Se36 -0.00002 0.00049 -0.00036
Y1 0.00067 0.00062 0.00026
Y2 0.00023 0.00048 0.00075
Y3 -0.00041 0.00002 0.00042
Y4 -0.00096 0.00039 0.00020
La1 0.00054 0.01948 -0.01269
La2 0.00038 0.00032 -0.00092
La3 -0.00101 0.00109 0.00247
La4 -0.00015 0.00118 0.00085

Se9 moved by -0.00723 -0.01314 0.00000; energy -294489.569998
Li1 0.00047 0.00068 0.00022
Li2 0.00223 0.00176 -0.00041
Li3 0.00030 -0.00049 0.00092
Li4 0.00081 0.00168 0.00122
Cl1 -0.00163 -0.00182 -0.00011
Cl2 -0.00226 -0.00189 0.00032
Cl3 0.00121 -0.00317 -0.00054
Cl4 0.00006 -0.00265 0.00333
Ge1 -0.10106 -0.03981 0.00451
Ge2 -0.00328 -0.00432 0.00440
Ge3 -0.00058 0.00305 0.00021
Ge4 0.00017 0.00138 0.00033
Ge5 -0.00075 -0.00226 0.00163
Ge6 0.00122 -0.00031 0.00076
Ge7 0.00040 -0.00064 -0.00052
Ge8 -0.00044 -0.00190 -0.00350
Ge9 -0.00014 -0.00010 -0.00061
Ge10 0.00001 0.00097 -0.00063
Ge11 0.00051 0.00057 -0.00128
Ge12 -0.00038 0.00014 -0.00044
Se1 0.00010 0.00030 0.00008
Se2 -0.00636 -0.00037 -0.00653
Se3 0.00029 0.00036 0.00013
Se4 -0.00215 0.00143 -0.00246
Se5 0.00026 0.00056 0.00006
Se6 -0.00052 -0.00258 -0.00031
Se7 0.00103 0.00157 0.00046
Se8 0.00334 0.00274 -0.00097
Se9 0.11481 0.07267 -0.02330
Se10 0.00053 0.00093 0.00133
Se11 -0.00074 -0.00112 0.00027
Se12 0.00022 -0.00024 -0.00096
Se13 -0.00050 0.00014 0.00103
Se14 0.00046 -0.00054 -0.00077
Se15 0.00026 -0.00120 -0.00050
Se16 0.00022 -0.00033 -0.00012
Se17 -0.00048 -0.00058 -0.00043
Se18 0.00079 -0.00325 -0.00013
Se19 -0.00040 -0.00058 0.00030
Se20 -0.00005 0.00012 0.00078
Se21 -0.00204 -0.00023 0.00072
Se22 -0.00020 0.00000 0.00001
Se23 -0.00788 -0.00388 0.00618
Se24 0.00016 0.00018 0.00048
Se25 -0.00068 0.00035 0.00047
Se26 -0.00049 -0.00039 0.00012
Se27 0.00027 0.00006 0.00057
Se28 0.00178 0.00487 0.00220
Se29 0.00199 0.00088 0.00112
Se30 0.00033 -0.00027 0.00061
Se31 -0.00090 0.00028 -0.00068
Se32 0.00018 -0.00019 0.00035
Se33 0.00036 -0.00014 0.00038
Se34 -0.00013 0.00001 0.00039
Se35 -0.00048 -0.00028 0.00077
Se36 0.00012 0.00045 0.00020
Y1 0.00118 -0.00045 0.00000
Y2 0.00017 0.00043 -0.00122
Y3 -0.00086 0.00011 -0.00110
Y4 -0.00073 0.00044 -0.00049
La1 -0.00028 -0.02123 0.01387
La2 0.00056 -0.00007 0.00136
La3 -0.00066 -0.00111 -0.00271
La4 0.00027 -0.00078 -0.00137

Se9 moved by 0.00002 0.00002 0.01500; energy -294489.570522
Li1 0.00061 -0.00007 0.00028
Li2 0.00182 0.00144 0.00010
Li3 0.00143 -0.00141 0.00043
Li4 0.00055 0.00057 0.00164
Cl1 0.00011 0.00010 -0.00048
Cl2 -0.00173 -0.00046 -0.00085
Cl3 0.00062 -0.00180 -0.00142
Cl4 0.00016 -0.00186 0.00299
Ge1 0.00090 -0.00455 0.01285
Ge2 -0.00333 -0.00102 -0.00065
Ge3 0.00030 0.00201 -0.00009
Ge4 0.00039 0.00072 0.00048
Ge5 -0.00071 -0.00213 0.00148
Ge6 -0.00086 -0.00001 -0.00027
Ge7 0.00057 0.00003 -0.00112
Ge8 0.00276 0.00041 -0.00272
Ge9 -0.00027 -0.00015 -0.00081
Ge10 -0.00059 0.00119 -0.00054
Ge11 0.00031 0.00137 0.00044
Ge12 -0.00053 0.00007 -0.00082
Se1 0.00014 0.00043 0.00031
Se2 0.00509 0.00240 -0.00044
Se3 0.00035 0.00033 0.00024
Se4 0.00182 0.00155 -0.00005
Se5 0.00009 -0.00015 0.00022
Se6 -0.00061 -0.00235 -0.00040
Se7 0.00105 0.00054 0.00058
Se8 0.00086 0.00156 -0.00330
Se9 -0.00996 0.03162 -0.04895
Se10 0.00014 -0.00196 0.00896
Se11 -0.00087 -0.00122 -0.00002
Se12 0.00038 -0.00062 -0.00134
Se13 0.00080 0.00003 -0.00005
Se14 0.00047 -0.00038 -0.00030
Se15 -0.00005 -0.00056 -0.00051
Se16 0.00026 -0.00038 -0.00012
Se17 -0.00059 -0.00034 -0.00061
Se18 -0.00015 -0.00194 -0.00027
Se19 -0.00026 -0.00048 -0.00029
Se20 -0.00045 -0.00043 0.00063
Se21 -0.00048 -0.00039 -0.00061
Se22 0.00020 -0.00006 0.00037
Se23 -0.00725 -0.00418 0.00115
Se24 0.00026 0.00021 0.00055
Se25 -0.00106 0.00018 0.00049
Se26 -0.00042 -0.00046 0.00023
Se27 -0.00002 0.00018 0.00215
Se28 0.00033 0.00318 0.01479
Se29 0.00199 0.00099 0.00101
Se30 0.00044 -0.00018 0.00092
Se31 -0.00052 0.00016 -0.00044
Se32 0.00012 -0.00018 0.00049
Se33 0.00039 -0.00012 0.00044
Se34 -0.00010 0.00023 0.00039
Se35 -0.00079 -0.00107 0.00172
Se36 0.00003 0.00040 0.00063
Y1 -0.00031 0.00014 0.00063
Y2 -0.00012 0.00147 -0.00279
Y3 -0.00105 0.00009 -0.00130
Y4 -0.00077 0.00048 -0.00091
La1 0.00138 -0.01539 0.01075
La2 0.00068 -0.00015 0.00134
La3 0.00498 -0.00545 0.00539
La4 0.00106 -0.00215 -0.00255

Se9 moved by -0.00002 -0.00002 -0.01500; energy -294489.570505
Li1 -0.00022 -0.00048 0.00048
Li2 0.00310 0.00005 -0.00066
Li3 0.00071 -0.00010 -0.00021
Li4 -0.00021 -0.00008 0.00079
Cl1 -0.00100 -0.00027 0.00001
Cl2 0.00124 0.00088 -0.00095
Cl3 0.00023 0.00143 0.00115
Cl4 0.00036 0.00366 -0.00260
Ge1 0.00113 0.00594 -0.01416
Ge2 0.00348 0.00044 0.00173
Ge3 0.00159 0.00000 -0.00097
Ge4 -0.00040 0.00099 0.00055
Ge5 0.00042 0.00146 -0.00046
Ge6 0.00090 0.00120 0.00083
Ge7 0.00062 0.00044 0.00146
Ge8 -0.00193 0.00120 0.00228
Ge9 -0.00014 -0.00055 0.00038
Ge10 0.00131 -0.00128 -0.00082
Ge11 0.00033 -0.00024 -0.00129
Ge12 -0.00027 0.00028 0.00062
Se1 0.00035 0.00048 -0.00045
Se2 -0.00539 -0.00283 0.00018
Se3 0.00031 -0.00023 -0.00057
Se4 -0.00249 -0.00052 0.00014
Se5 -0.00055 -0.00074 -0.00071
Se6 -0.00122 -0.00231 0.00077
Se7 -0.00218 -0.00007 -0.00139
Se8 -0.00246 0.00052 0.00384
Se9 0.00845 -0.03165 0.05022
Se10 -0.00002 0.00155 -0.00850
Se11 -0.00049 -0.00105 0.00041
Se12 -0.00254 -0.00031 0.00099
Se13 -0.00032 0.00016 0.00080
Se14 0.00003 -0.00078 -0.00073
Se15 -0.00033 -0.00007 -0.00016
Se16 0.00007 0.00033 0.00001
Se17 -0.00037 -0.00080 -0.00024
Se18 0.00031 0.00072 0.00127
Se19 -0.00063 0.00036 0.00094
Se20 0.00016 -0.00050 -0.00055
Se21 -0.00020 0.00045 0.00045
Se22 -0.00021 0.00005 -0.00032
Se23 0.00612 0.00316 -0.00167
Se24 0.00014 0.00047 -0.00025
Se25 0.00050 -0.00074 0.00012
Se26 -0.00049 -0.00048 -0.00045
Se27 0.00024 -0.00045 -0.00221
Se28 -0.00060 -0.00257 -0.01510
Se29 -0.00192 -0.00079 -0.00176
Se30 0.00040 -0.00035 -0.00045
Se31 0.00032 -0.00055 0.00040
Se32 0.00012 -0.00022 -0.00014
Se33 0.00031 -0.00003 -0.00004
Se34 -0.00020 -0.00002 0.00031
Se35 0.00060 0.00205 -0.00129
Se36 0.00007 0.00054 -0.00078
Y1 0.00218 0.00006 -0.00036
Y2 0.00051 -0.00054 0.00229
Y3 -0.00023 0.00005 0.00061
Y4 -0.00092 0.00036 0.00062
La1 -0.00118 0.01355 -0.00987
La2 0.00028 0.00042 -0.00091
La3 -0.00679 0.00573 -0.00566
La4 -0.00095 0.00260 0.00203

Se10 moved by 0.01500 -0.00002 0.00000; energy -294489.569484
Li1 0.00021 -0.00031 0.00039
Li2 0.00232 0.00088 -0.00015
Li3 0.00117 -0.00071 0.00029
Li4 0.00015 0.00009 0.00116
Cl1 -0.00034 -0.00006 -0.00021
Cl2 -0.00030 0.00017 -0.00091
Cl3 0.00042 -0.00028 -0.00021
Cl4 0.00027 0.00088 0.00017
Ge1 0.00267 0.00335 -0.00376
Ge2 0.00053 0.00058 0.00055
Ge3 0.00002 0.00159 -0.00077
Ge4 -0.00021 0.00084 0.00053
Ge5 -0.00184 -0.00296 0.00033
Ge6 -0.00023 0.00095 0.00154
Ge7 0.00291 0.00290 0.00356
Ge8 0.13843 0.02027 -0.00047
Ge9 -0.00108 0.00018 0.00012
Ge10 0.00008 0.00089 -0.00084
Ge11 -0.00003 0.00067 -0.00029
Ge12 -0.00074 0.00025 -0.00086
Se1 0.00041 0.00045 -0.00020
Se2 -0.00057 -0.00096 0.00019
Se3 0.00583 0.00164 0.00331
Se4 0.00438 0.00079 -0.00390
Se5 -0.00051 -0.00125 -0.00043
Se6 -0.00081 -0.00241 0.00022
Se7 -0.00052 0.00015 -0.00042
Se8 -0.00089 0.00064 0.00072
Se9 -0.00229 0.00050 0.00068
Se10 -0.18520 -0.02099 0.00084
Se11 -0.00067 -0.00110 0.00013
Se12 -0.00029 -0.00027 -0.00075
Se13 0.00034 0.00015 0.00029
Se14 0.00164 -0.00037 -0.00102
Se15 0.00000 -0.00076 -0.00010
Se16 0.00077 -0.00044 0.00000
Se17 -0.00038 -0.00055 -0.00036
Se18 -0.00131 -0.00282 -0.00120
Se19 -0.00012 -0.00033 0.00082
Se20 0.00669 0.00366 -0.00765
Se21 -0.00006 -0.00015 -0.00026
Se22 0.00024 -0.00004 0.00000
Se23 0.00551 0.00340 0.00755
Se24 0.00058 0.00002 -0.00037
Se25 0.01002 -0.00028 0.00036
Se26 -0.00029 -0.00082 -0.00066
Se27 -0.00207 0.00037 0.00009
Se28 -0.00042 0.00026 0.00014
Se29 0.00589 -0.00455 -0.00012
Se30 0.00083 -0.00026 0.00099
Se31 0.00055 0.00030 0.00002
Se32 0.00124 -0.00011 0.00060
Se33 0.00051 -0.00043 -0.00007
Se34 -0.00010 0.00010 0.00031
Se35 -0.00072 -0.00031 0.00035
Se36 -0.00098 -0.00146 0.00206
Y1 0.00052 0.00003 0.00026
Y2 0.00783 -0.00009 -0.00358
Y3 -0.00110 0.00002 -0.00022
Y4 -0.00342 -0.00016 0.00179
La1 0.00670 -0.00142 0.00194
La2 -0.00201 -0.00040 -0.00174
La3 -0.00046 0.00015 0.00001
La4 0.00035 -0.00006 -0.00076

Se10 moved by -0.01500 0.00002 0.00000; energy -294489.569429
Li1 0.00019 -0.00023 0.00038
Li2 0.00260 0.00060 -0.00041
Li3 0.00096 -0.00079 -0.00007
Li4 0.00020 0.00041 0.00128
Cl1 -0.00055 -0.00012 -0.00026
Cl2 -0.00020 0.00023 -0.00088
Cl3 0.00043 -0.00011 -0.00007
Cl4 0.00025 0.00090 0.00025
Ge1 -0.00148 -0.00229 0.00257
Ge2 -0.00041 -0.00120 0.00061
Ge3 0.00186 0.00041 -0.00029
Ge4 0.00021 0.00086 0.00050
Ge5 0.00167 0.00229 0.00067
Ge6 0.00034 0.00029 -0.00098
Ge7 -0.00182 -0.00249 -0.00327
Ge8 -0.14783 -0.02018 -0.00007
Ge9 0.00070 -0.00089 -0.00055
Ge10 0.00068 -0.00104 -0.00052
Ge11 0.00068 0.00047 -0.00055
Ge12 -0.00002 0.00013 0.00068
Se1 0.00009 0.00046 0.00005
Se2 0.00028 0.00058 -0.00053
Se3 -0.00505 -0.00149 -0.00357
Se4 -0.00495 0.00023 0.00391
Se5 0.00006 0.00037 -0.00008
Se6 -0.00101 -0.00224 0.00015
Se7 -0.00061 0.00034 -0.00038
Se8 -0.00076 0.00144 -0.00021
Se9 0.00158 -0.00055 0.00051
Se10 0.19588 0.02236 -0.00046
Se11 -0.00069 -0.00117 0.00025
Se12 -0.00193 -0.00067 0.00044
Se13 0.00012 0.00004 0.00045
Se14 -0.00112 -0.00081 -0.00003
Se15 -0.00039 0.00013 -0.00057
Se16 -0.00046 0.00042 -0.00010
Se17 -0.00058 -0.00057 -0.00049
Se18 0.00148 0.00160 0.00222
Se19 -0.00078 0.00022 -0.00017
Se20 -0.00717 -0.00476 0.00800
Se21 -0.00061 0.00019 0.00010
Se22 -0.00026 0.00002 0.00005
Se23 -0.00680 -0.00452 -0.00838
Se24 -0.00019 0.00067 0.00068
Se25 -0.01094 -0.00018 0.00025
Se26 -0.00061 -0.00011 0.00045
Se27 0.00233 -0.00063 -0.00027
Se28 0.00014 0.00038 -0.00004
Se29 -0.00579 0.00463 -0.00063
Se30 -0.00003 -0.00028 -0.00055
Se31 -0.00077 -0.00069 -0.00005
Se32 -0.00100 -0.00031 -0.00024
Se33 0.00018 0.00028 0.00046
Se34 -0.00021 0.00011 0.00039
Se35 0.00051 0.00136 0.00007
Se36 0.00109 0.00243 -0.00223
Y1 0.00136 0.00016 0.00003
Y2 -0.00746 0.00105 0.00309
Y3 -0.00017 0.00012 -0.00047
Y4 0.00178 0.00101 -0.00213
La1 -0.00664 0.00030 -0.00131
La2 0.00301 0.00068 0.00219
La3 -0.00115 -0.00028 -0.00013
La4 -0.00024 0.00045 0.00026

Se10 moved by 0.00723 0.01314 0.00000; energy -294489.569968
Li1 0.00019 -0.00033 0.00039
Li2 0.00250 0.00058 -0.00035
Li3 0.00107 -0.00067 0.00005
Li4 0.00008 0.00006 0.00123
Cl1 -0.00044 -0.00005 -0.00021
Cl2 -0.00022 0.00024 -0.00094
Cl3 0.00035 -0.00008 -0.00024
Cl4 0.00024 0.00096 0.00014
Ge1 0.00291 0.00306 -0.00205
Ge2 0.00044 0.00043 0.00060
Ge3 0.00094 0.00050 -0.00059
Ge4 -0.00005 0.00070 0.00053
Ge5 -0.00131 -0.00091 0.00041
Ge6 0.00044 0.00203 0.00123
Ge7 0.00257 0.00268 0.00182
Ge8 0.09718 0.02641 -0.00097
Ge9 -0.00008 -0.00091 -0.00022
Ge10 0.00258 -0.00224 -0.00060
Ge11 0.00030 0.00075 -0.00035
Ge12 -0.00014 0.00132 -0.00077
Se1 0.00031 0.00054 -0.00012
Se2 -0.00058 -0.00080 0.00000
Se3 0.00315 0.00063 0.00187
Se4 0.00165 -0.00005 -0.00228
Se5 -0.00050 -0.00105 -0.00035
Se6 -0.00090 -0.00225 0.00019
Se7 -0.00060 0.00017 -0.00045
Se8 -0.00089 0.00073 0.00020
Se9 -0.00145 -0.00081 -0.00092
Se10 -0.10921 -0.07896 0.00171
Se11 -0.00061 -0.00117 0.00021
Se12 -0.00277 -0.00061 0.00072
Se13 0.00025 0.00008 0.00034
Se14 0.00102 -0.00099 -0.00117
Se15 -0.00023 -0.00004 -0.00041
Se16 -0.00062 0.00142 0.00001
Se17 -0.00051 -0.00056 -0.00038
Se18 0.00020 -0.00039 0.00064
Se19 -0.00060 0.00028 0.00038
Se20 0.00627 0.00112 -0.00627
Se21 -0.00025 -0.00020 -0.00008
Se22 0.00008 -0.00019 -0.00011
Se23 0.00467 0.00041 0.00581
Se24 0.00003 0.00069 0.00020
Se25 -0.00735 0.00021 0.00066
Se26 -0.00035 -0.00090 -0.00004
Se27 -0.00052 -0.00175 0.00081
Se28 -0.00032 0.00011 -0.00019
Se29 0.00043 -0.00190 -0.00026
Se30 -0.00102 -0.00103 -0.00046
Se31 -0.00028 -0.00003 -0.00001
Se32 0.00070 -0.00060 0.00074
Se33 0.00029 0.00015 0.00027
Se34 -0.00013 0.00016 0.00034
Se35 -0.00218 0.00484 0.00035
Se36 0.00031 0.00082 -0.00040
Y1 0.00090 0.00006 0.00029
Y2 0.00174 0.02601 -0.01774
Y3 -0.00069 0.00004 -0.00039
Y4 -0.00040 0.00061 -0.00157
La1 0.00095 0.02024 0.01722
La2 0.00110 0.00012 0.00138
La3 -0.00053 -0.00035 0.00035
La4 -0.00009 0.00068 -0.00020

Se10 moved by -0.00723 -0.01314 0.00000; energy -294489.569964
Li1 0.00021 -0.00021 0.00037
Li2 0.00242 0.00091 -0.00021
Li3 0.00107 -0.00083 0.00017
Li4 0.00026 0.00043 0.00120
Cl1 -0.00045 -0.00012 -0.00026
Cl2 -0.00029 0.00017 -0.00085
Cl3 0.00051 -0.00030 -0.00004
Cl4 0.00027 0.00082 0.00028
Ge1 -0.00167 -0.00195 0.00079
Ge2 -0.00030 -0.00103 0.00055
Ge3 0.00094 0.00149 -0.00048
Ge4 0.00004 0.00101 0.00050
Ge5 0.00100 0.00033 0.00059
Ge6 -0.00035 -0.00080 -0.00065
Ge7 -0.00143 -0.00223 -0.00147
Ge8 -0.09975 -0.02424 0.00050
Ge9 -0.00031 0.00019 -0.00021
Ge10 -0.00190 0.00213 -0.00076
Ge11 0.00034 0.00039 -0.00049
Ge12 -0.00065 -0.00094 0.00056
Se1 0.00019 0.00038 -0.00003
Se2 0.00029 0.00041 -0.00032
Se3 -0.00242 -0.00053 -0.00217
Se4 -0.00226 0.00104 0.00235
Se5 0.00003 0.00016 -0.00016
Se6 -0.00093 -0.00239 0.00018
Se7 -0.00053 0.00032 -0.00036
Se8 -0.00077 0.00135 0.00032
Se9 0.00070 0.00075 0.00207
Se10 0.11241 0.07886 -0.00166
Se11 -0.00075 -0.00110 0.00018
Se12 0.00059 -0.00034 -0.00105
Se13 0.00022 0.00011 0.00041
Se14 -0.00049 -0.00018 0.00012
Se15 -0.00015 -0.00058 -0.00025
Se16 0.00096 -0.00147 -0.00011
Se17 -0.00045 -0.00057 -0.00047
Se18 -0.00002 -0.00080 0.00038
Se19 -0.00029 -0.00039 0.00028
Se20 -0.00667 -0.00209 0.00652
Se21 -0.00042 0.00024 -0.00008
Se22 -0.00010 0.00017 0.00016
Se23 -0.00584 -0.00139 -0.00651
Se24 0.00037 0.00000 0.00010
Se25 0.00683 -0.00077 -0.00005
Se26 -0.00055 -0.00003 -0.00018
Se27 0.00074 0.00148 -0.00094
Se28 0.00003 0.00053 0.00029
Se29 -0.00048 0.00213 -0.00050
Se30 0.00186 0.00050 0.00092
Se31 0.00008 -0.00037 -0.00002
Se32 -0.00044 0.00020 -0.00038
Se33 0.00041 -0.00030 0.00013
Se34 -0.00017 0.00006 0.00036
Se35 0.00203 -0.00394 0.00006
Se36 -0.00020 0.00015 0.00023
Y1 0.00097 0.00011 -0.00001
Y2 -0.00111 -0.02562 0.01796
Y3 -0.00058 0.00009 -0.00030
Y4 -0.00132 0.00023 0.00128
La1 -0.00071 -0.02165 -0.01707
La2 -0.00017 0.00014 -0.00097
La3 -0.00106 0.00022 -0.00047
La4 0.00021 -0.00027 -0.00032

Se10 moved by 0.00002 0.00002 0.01500; energy -294489.570364
Li1 0.00024 -0.00025 0.00012
Li2 0.00244 0.00062 -0.00068
Li3 0.00112 -0.00088 -0.00045
Li4 0.00008 0.00015 0.00107
Cl1 -0.00041 -0.00009 0.00000
Cl2 -0.00036 0.00011 -0.00070
Cl3 0.00049 -0.00024 -0.00006
Cl4 0.00025 0.00064 0.00066
Ge1 -0.00221 0.00024 -0.00290
Ge2 0.00018 -0.00034 -0.00055
Ge3 0.00199 -0.00042 -0.00033
Ge4 -0.00017 0.00112 -0.00014
Ge5 -0.00016 -0.00041 -0.00055
Ge6 0.00025 0.00302 0.00139
Ge7 0.00371 -0.00028 -0.00219
Ge8 0.00254 0.00062 0.01279
Ge9 -0.00129 0.00114 -0.00008
Ge10 0.00039 -0.00004 -0.00045
Ge11 0.00025 0.00049 -0.00121
Ge12 -0.00090 -0.00217 0.00130
Se1 0.00028 0.00027 0.00033
Se2 0.00014 -0.00013 0.00029
Se3 0.00150 0.00126 -0.00082
Se4 -0.00215 -0.00074 -0.00058
Se5 -0.00060 -0.00055 0.00027
Se6 -0.00095 -0.00223 0.00070
Se7 -0.00041 0.00037 0.00003
Se8 -0.00004 0.00065 0.00062
Se9 0.00167 -0.00255 0.00917
Se10 -0.00017 0.00216 -0.06963
Se11 -0.00023 -0.00114 0.00093
Se12 -0.00388 -0.00116 0.00152
Se13 0.00036 0.00012 0.00065
Se14 0.00068 -0.00099 -0.00097
Se15 -0.00025 0.00010 -0.00037
Se16 0.00013 -0.00003 -0.00021
Se17 -0.00065 -0.00093 0.00024
Se18 0.00152 0.00162 0.00204
Se19 -0.00065 0.00023 -0.00047
Se20 -0.00785 -0.00490 0.00264
Se21 -0.00026 -0.00022 0.00037
Se22 -0.00008 0.00023 0.00040
Se23 0.00650 0.00371 0.00181
Se24 0.00041 0.00007 -0.00071
Se25 -0.00057 0.00002 -0.00247
Se26 -0.00127 -0.00003 0.00024
Se27 -0.00029 -0.00105 0.01474
Se28 -0.00050 0.00126 0.00225
Se29 0.00009 0.00013 -0.00243
Se30 0.00267 0.00057 0.00128
Se31 -0.00017 -0.00019 0.00017
Se32 -0.00039 0.00014 -0.00042
Se33 0.00041 -0.00043 0.00020
Se34 -0.00013 0.00008 0.00056
Se35 -0.00014 0.00042 -0.00136
Se36 -0.00105 -0.00156 0.00169
Y1 0.00077 0.00002 -0.00066
Y2 0.00112 -0.01928 0.01712
Y3 -0.00048 0.00016 -0.00114
Y4 0.00001 0.00020 0.00062
La1 -0.00149 0.01819 0.01873
La2 -0.00014 0.00038 0.00100
La3 -0.00127 0.00112 -0.00208
La4 -0.00062 0.00159 -0.00331

Se10 moved by -0.00002 -0.00002 -0.01500; energy -294489.570361
Li1 0.00015 -0.00030 0.00064
Li2 0.00248 0.00087 0.00013
Li3 0.00102 -0.00062 0.00068
Li4 0.00026 0.00034 0.00137
Cl1 -0.00048 -0.00009 -0.00047
Cl2 -0.00015 0.00030 -0.00109
Cl3 0.00036 -0.00014 -0.00021
Cl4 0.00026 0.00115 -0.00025
Ge1 0.00350 0.00090 0.00162
Ge2 0.00000 -0.00024 0.00170
Ge3 -0.00011 0.00243 -0.00073
Ge4 0.00017 0.00059 0.00118
Ge5 -0.00018 -0.00028 0.00155
Ge6 -0.00020 -0.00186 -0.00085
Ge7 -0.00252 0.00075 0.00257
Ge8 -0.00094 0.00107 -0.01325
Ge9 0.00089 -0.00184 -0.00036
Ge10 0.00035 -0.00006 -0.00091
Ge11 0.00039 0.00064 0.00036
Ge12 0.00009 0.00250 -0.00147
Se1 0.00022 0.00064 -0.00048
Se2 -0.00044 -0.00027 -0.00059
Se3 -0.00087 -0.00116 0.00047
Se4 0.00146 0.00178 0.00072
Se5 0.00013 -0.00035 -0.00081
Se6 -0.00087 -0.00242 -0.00033
Se7 -0.00073 0.00012 -0.00084
Se8 -0.00163 0.00142 -0.00009
Se9 -0.00246 0.00258 -0.00829
Se10 -0.00089 -0.00064 0.06978
Se11 -0.00113 -0.00113 -0.00054
Se12 0.00174 0.00024 -0.00188
Se13 0.00011 0.00007 0.00009
Se14 -0.00018 -0.00017 -0.00006
Se15 -0.00014 -0.00073 -0.00030
Se16 0.00020 -0.00001 0.00010
Se17 -0.00031 -0.00020 -0.00109
Se18 -0.00137 -0.00285 -0.00105
Se19 -0.00024 -0.00035 0.00113
Se20 0.00752 0.00391 -0.00255
Se21 -0.00041 0.00028 -0.00052
Se22 0.00006 -0.00024 -0.00035
Se23 -0.00764 -0.00474 -0.00236
Se24 -0.00001 0.00061 0.00101
Se25 0.00008 -0.00057 0.00308
Se26 0.00037 -0.00091 -0.00046
Se27 0.00052 0.00078 -0.01440
Se28 0.00020 -0.00062 -0.00216
Se29 0.00001 0.00004 0.00168
Se30 -0.00182 -0.00109 -0.00081
Se31 -0.00003 -0.00019 -0.00021
Se32 0.00063 -0.00054 0.00076
Se33 0.00029 0.00028 0.00019
Se34 -0.00018 0.00013 0.00014
Se35 -0.00007 0.00058 0.00178
Se36 0.00114 0.00250 -0.00183
Y1 0.00110 0.00017 0.00094
Y2 -0.00052 0.01920 -0.01711
Y3 -0.00079 -0.00003 0.00046
Y4 -0.00169 0.00064 -0.00090
La1 0.00177 -0.02034 -0.01869
La2 0.00110 -0.00011 -0.00060
La3 -0.00031 -0.00128 0.00197
La4 0.00072 -0.00115 0.00277

Se11 moved by 0.01500 -0.00002 0.00000; energy -294489.570319
Li1 -0.00025 0.00036 0.00076
Li2 0.00637 0.00097 0.00255
Li3 0.00641 -0.00233 -0.00312
Li4 0.00008 0.00068 0.00081
Cl1 0.00170 -0.00117 0.00071
Cl2 -0.00047 0.00006 -0.00108
Cl3 0.00023 -0.00070 -0.00011
Cl4 0.00058 -0.00112 0.00023
Ge1 0.00053 0.00078 -0.00079
Ge2 -0.00320 0.00019 0.00163
Ge3 0.00034 0.00036 0.00001
Ge4 0.00180 -0.00145 0.00078
Ge5 -0.00005 0.00007 -0.00004
Ge6 0.00006 0.00127 -0.00210
Ge7 -0.00105 0.00035 -0.00015
Ge8 0.00028 0.00092 -0.00061
Ge9 0.00043 -0.00159 -0.00036
Ge10 0.00030 -0.00033 -0.00107
Ge11 0.03382 0.04316 0.00146
Ge12 0.00056 0.00127 0.00104
Se1 0.00057 0.00211 0.00041
Se2 -0.00012 -0.00042 -0.00024
Se3 0.00025 -0.00031 0.00012
Se4 -0.00029 0.00035 0.00063
Se5 0.00197 -0.00074 -0.00077
Se6 -0.00048 -0.00050 -0.00118
Se7 0.00292 0.00145 0.00010
Se8 -0.00061 0.00096 0.00050
Se9 -0.00021 -0.00005 0.00037
Se10 0.00007 -0.00012 0.00056
Se11 -0.07471 -0.04764 -0.01872
Se12 -0.00363 -0.00071 0.00067
Se13 0.00472 0.01217 -0.00063
Se14 0.00034 -0.00048 0.00017
Se15 -0.00001 0.00045 -0.00031
Se16 0.00016 0.00011 0.00008
Se17 0.00396 0.00496 -0.00026
Se18 0.00021 -0.00029 -0.00003
Se19 -0.00023 0.00006 0.00061
Se20 -0.00005 -0.00044 0.00035
Se21 -0.00162 0.00268 0.00259
Se22 -0.00286 -0.00043 -0.00043
Se23 -0.00061 -0.00048 -0.00006
Se24 0.00018 0.00051 0.00044
Se25 -0.00014 -0.00035 0.00042
Se26 0.00015 -0.00074 -0.00034
Se27 0.00091 -0.00244 0.00267
Se28 0.00289 -0.00282 -0.00137
Se29 -0.00013 0.00000 0.00006
Se30 -0.00186 -0.00092 0.00152
Se31 -0.00014 -0.00019 0.00010
Se32 -0.00016 -0.00026 -0.00034
Se33 0.00007 0.00060 -0.00011
Se34 -0.00033 0.00131 0.00028
Se35 -0.00014 0.00052 0.00049
Se36 0.00013 0.00238 0.00117
Y1 0.00109 -0.00277 -0.00250
Y2 0.00034 0.00034 -0.00156
Y3 -0.00016 -0.00300 0.00317
Y4 -0.00096 0.00008 -0.00031
La1 0.00064 -0.00062 -0.00008
La2 0.00031 -0.00016 -0.00048
La3 -0.00112 0.00130 0.00036
La4 0.02025 -0.00720 0.01131

Se11 moved by -0.01500 0.00002 0.00000; energy -294489.570334
Li1 0.00066 -0.00090 0.00000
Li2 -0.00137 0.00042 -0.00292
Li3 -0.00455 0.00077 0.00370
Li4 0.00026 -0.00018 0.00162
Cl1 -0.00255 0.00097 -0.00116
Cl2 -0.00004 0.00035 -0.00072
Cl3 0.00063 0.00032 -0.00017
Cl4 -0.00009 0.00294 0.00018
Ge1 0.00073 0.00034 -0.00046
Ge2 0.00336 -0.00077 -0.00050
Ge3 0.00156 0.00163 -0.00109
Ge4 -0.00178 0.00312 0.00023
Ge5 -0.00022 -0.00072 0.00105
Ge6 0.00004 -0.00006 0.00268
Ge7 0.00225 0.00011 0.00049
Ge8 0.00053 0.00069 0.00015
Ge9 -0.00084 0.00089 -0.00006
Ge10 0.00042 0.00022 -0.00029
Ge11 -0.03320 -0.04088 -0.00228
Ge12 -0.00133 -0.00092 -0.00126
Se1 -0.00010 -0.00124 -0.00057
Se2 -0.00018 0.00002 -0.00007
Se3 0.00041 0.00041 -0.00045
Se4 -0.00037 0.00066 -0.00053
Se5 -0.00245 -0.00015 0.00027
Se6 -0.00137 -0.00419 0.00158
Se7 -0.00405 -0.00095 -0.00089
Se8 -0.00105 0.00111 0.00002
Se9 -0.00054 0.00001 0.00075
Se10 0.00005 -0.00026 -0.00034
Se11 0.07439 0.04394 0.01949
Se12 0.00146 -0.00024 -0.00112
Se13 -0.00403 -0.01177 0.00137
Se14 0.00016 -0.00069 -0.00121
Se15 -0.00040 -0.00109 -0.00035
Se16 0.00018 -0.00015 -0.00019
Se17 -0.00495 -0.00614 -0.00058
Se18 -0.00005 -0.00093 0.00102
Se19 -0.00067 -0.00018 0.00004
Se20 -0.00024 -0.00050 -0.00026
Se21 0.00088 -0.00267 -0.00277
Se22 0.00282 0.00036 0.00052
Se23 -0.00047 -0.00048 -0.00049
Se24 0.00022 0.00017 -0.00014
Se25 -0.00042 -0.00021 0.00019
Se26 -0.00105 -0.00020 0.00012
Se27 -0.00070 0.00222 -0.00277
Se28 -0.00321 0.00350 0.00149
Se29 0.00018 0.00019 -0.00081
Se30 0.00275 0.00039 -0.00099
Se31 -0.00005 -0.00020 -0.00014
Se32 0.00039 -0.00015 0.00069
Se33 0.00062 -0.00076 0.00049
Se34 0.00002 -0.00109 0.00043
Se35 -0.00004 0.00047 -0.00008
Se36 -0.00003 -0.00146 -0.00134
Y1 0.00080 0.00295 0.00275
Y2 0.00003 0.00059 0.00108
Y3 -0.00110 0.00313 -0.00383
Y4 -0.00073 0.00076 0.00002
La1 -0.00063 -0.00056 0.00071
La2 0.00065 0.00043 0.00090
La3 -0.00048 -0.00147 -0.00047
La4 -0.02113 0.00807 -0.01273

Se11 moved by 0.00723 0.01314 0.00000; energy -294489.569414
Li1 0.00034 -0.00038 0.00068
Li2 0.00403 0.00061 0.00113
Li3 0.00113 -0.00048 0.00166
Li4 0.00026 0.00013 0.00122
Cl1 -0.00054 -0.00043 -0.00030
Cl2 -0.00070 0.00067 -0.00118
Cl3 0.00023 0.00000 -0.00036
Cl4 -0.00159 0.00472 -0.00028
Ge1 0.00069 0.00054 -0.00076
Ge2 -0.00115 0.00067 0.00091
Ge3 -0.00032 0.00015 0.00122
Ge4 0.00117 -0.00272 0.00016
Ge5 -0.00025 0.00065 0.00046
Ge6 -0.00002 0.00497 -0.00391
Ge7 -0.00018 0.00023 0.00006
Ge8 0.00029 0.00090 -0.00032
Ge9 -0.00075 -0.00115 -0.00126
Ge10 0.00031 -0.00033 -0.00082
Ge11 0.06571 0.14506 -0.00211
Ge12 -0.00064 0.00356 0.00353
Se1 0.00099 0.00342 0.00124
Se2 -0.00009 -0.00020 0.00000
Se3 0.00039 -0.00084 -0.00038
Se4 -0.00020 -0.00029 0.00026
Se5 0.00039 -0.00048 -0.00051
Se6 0.00075 0.00196 -0.00238
Se7 0.00168 0.00146 0.00016
Se8 -0.00056 0.00105 0.00048
Se9 -0.00031 -0.00004 0.00040
Se10 0.00009 -0.00021 0.00033
Se11 -0.07916 -0.18100 0.00393
Se12 -0.00252 -0.00367 -0.00154
Se13 0.00321 0.00791 -0.00006
Se14 0.00064 -0.00089 0.00033
Se15 0.00095 0.00126 -0.00091
Se16 0.00017 0.00010 -0.00001
Se17 0.00646 0.00356 0.00090
Se18 0.00044 0.00002 -0.00013
Se19 0.00000 0.00015 0.00061
Se20 -0.00009 -0.00046 0.00014
Se21 0.00176 0.00627 0.00601
Se22 -0.00049 0.00668 -0.00623
Se23 -0.00051 -0.00045 -0.00025
Se24 0.00046 0.00047 0.00011
Se25 -0.00013 -0.00036 0.00033
Se26 -0.00005 -0.00065 -0.00036
Se27 0.00071 -0.00153 0.00198
Se28 0.00022 -0.00083 -0.00052
Se29 -0.00009 -0.00015 -0.00031
Se30 -0.00107 -0.00212 0.00102
Se31 -0.00008 -0.00023 -0.00003
Se32 0.00050 -0.00034 -0.00050
Se33 0.00070 0.00082 0.00039
Se34 -0.00041 0.00126 0.00046
Se35 -0.00014 0.00061 0.00028
Se36 0.00023 0.00095 0.00054
Y1 -0.00015 -0.00255 -0.00150
Y2 0.00016 0.00042 -0.00083
Y3 -0.00106 -0.00270 0.00179
Y4 -0.00104 0.00009 0.00005
La1 -0.00021 -0.00028 0.00056
La2 0.00028 -0.00004 -0.00016
La3 -0.00077 -0.00147 0.00059
La4 -0.00009 0.00600 -0.00599

Se11 moved by -0.00723 -0.01314 0.00000; energy -294489.569511
Li1 0.00006 -0.00017 0.00009
Li2 0.00089 0.00086 -0.00168
Li3 0.00088 -0.00106 -0.00131
Li4 0.00008 0.00036 0.00121
Cl1 -0.00037 0.00026 -0.00017
Cl2 0.00018 -0.00026 -0.00061
Cl3 0.00062 -0.00038 0.00008
Cl4 0.00214 -0.00296 0.00070
Ge1 0.00057 0.00058 -0.00048
Ge2 0.00126 -0.00126 0.00025
Ge3 0.00220 0.00183 -0.00227
Ge4 -0.00121 0.00436 0.00087
Ge5 -0.00003 -0.00126 0.00055
Ge6 0.00011 -0.00366 0.00442
Ge7 0.00135 0.00024 0.00027
Ge8 0.00051 0.00071 -0.00014
Ge9 0.00035 0.00042 0.00083
Ge10 0.00041 0.00022 -0.00054
Ge11 -0.06069 -0.13379 0.00109
Ge12 -0.00015 -0.00310 -0.00367
Se1 -0.00051 -0.00257 -0.00142
Se2 -0.00020 -0.00021 -0.00032
Se3 0.00028 0.00092 0.00003
Se4 -0.00045 0.00129 -0.00016
Se5 -0.00082 -0.00043 0.00000
Se6 -0.00260 -0.00669 0.00279
Se7 -0.00278 -0.00096 -0.00096
Se8 -0.00110 0.00103 0.00004
Se9 -0.00044 0.00001 0.00072
Se10 0.00002 -0.00017 -0.00010
Se11 0.07338 0.16814 -0.00349
Se12 0.00035 0.00269 0.00106
Se13 -0.00249 -0.00747 0.00081
Se14 -0.00013 -0.00028 -0.00135
Se15 -0.00135 -0.00187 0.00024
Se16 0.00017 -0.00014 -0.00009
Se17 -0.00753 -0.00466 -0.00176
Se18 -0.00027 -0.00123 0.00113
Se19 -0.00089 -0.00026 0.00005
Se20 -0.00019 -0.00048 -0.00004
Se21 -0.00242 -0.00598 -0.00595
Se22 0.00043 -0.00640 0.00602
Se23 -0.00057 -0.00051 -0.00030
Se24 -0.00006 0.00021 0.00019
Se25 -0.00043 -0.00021 0.00028
Se26 -0.00085 -0.00029 0.00014
Se27 -0.00048 0.00124 -0.00202
Se28 -0.00048 0.00144 0.00061
Se29 0.00014 0.00034 -0.00044
Se30 0.00192 0.00156 -0.00046
Se31 -0.00012 -0.00016 -0.00001
Se32 -0.00026 -0.00007 0.00084
Se33 -0.00001 -0.00097 0.00001
Se34 0.00010 -0.00103 0.00024
Se35 -0.00004 0.00038 0.00014
Se36 -0.00013 0.00002 -0.00069
Y1 0.00200 0.00270 0.00174
Y2 0.00021 0.00051 0.00033
Y3 -0.00024 0.00279 -0.00243
Y4 -0.00066 0.00075 -0.00034
La1 0.00022 -0.00090 0.00006
La2 0.00067 0.00031 0.00058
La3 -0.00083 0.00133 -0.00071
La4 0.00026 -0.00561 0.00554

Se11 moved by 0.00002 0.00002 0.01500; energy -294489.570465
Li1 -0.00004 -0.00012 0.00083
Li2 0.00644 -0.00031 0.00341
Li3 -0.00364 0.00124 0.00657
Li4 0.00010 0.00044 0.00102
Cl1 0.00080 -0.00049 -0.00005
Cl2 -0.00049 0.00019 -0.00104
Cl3 0.00035 -0.00073 -0.00020
Cl4 0.00031 0.00033 0.00005
Ge1 0.00106 0.00104 -0.00050
Ge2 -0.00015 0.00013 0.00140
Ge3 0.00007 0.00129 0.00007
Ge4 0.00066 0.00054 -0.00031
Ge5 -0.00016 -0.00047 -0.00088
Ge6 -0.00197 -0.00285 -0.00161
Ge7 -0.00072 0.00028 -0.00023
Ge8 0.00037 0.00092 -0.00083
Ge9 0.00116 -0.00142 0.00072
Ge10 0.00046 -0.00017 -0.00135
Ge11 0.00141 -0.00297 0.01493
Ge12 0.00126 0.00149 -0.00274
Se1 -0.00026 0.00065 -0.00076
Se2 -0.00041 -0.00037 -0.00066
Se3 0.00018 -0.00008 0.00053
Se4 -0.00018 0.00098 0.00084
Se5 0.00175 -0.00091 -0.00076
Se6 -0.00095 -0.00264 -0.00047
Se7 -0.00057 0.00003 -0.00072
Se8 -0.00089 0.00113 0.00023
Se9 -0.00071 0.00008 0.00034
Se10 -0.00001 -0.00014 0.00085
Se11 -0.01930 0.01360 -0.05624
Se12 -0.00219 0.00160 0.01342
Se13 -0.00001 -0.00014 -0.00298
Se14 0.00083 0.00006 -0.00021
Se15 0.00048 0.00012 -0.00083
Se16 0.00017 0.00002 0.00020
Se17 -0.00076 0.00044 -0.00171
Se18 -0.00027 -0.00095 0.00058
Se19 -0.00019 0.00001 0.00086
Se20 0.00009 -0.00047 0.00046
Se21 0.00162 0.00680 0.00055
Se22 -0.00104 -0.00787 0.00248
Se23 -0.00078 -0.00053 0.00002
Se24 -0.00007 0.00043 0.00059
Se25 -0.00021 -0.00031 0.00052
Se26 -0.00019 -0.00074 -0.00007
Se27 0.00068 -0.00145 0.00157
Se28 0.00007 -0.00064 -0.00105
Se29 -0.00023 0.00018 0.00162
Se30 0.00202 -0.00113 0.00825
Se31 -0.00009 -0.00015 0.00039
Se32 -0.00052 -0.00063 0.00045
Se33 -0.00025 -0.00032 -0.00032
Se34 -0.00026 0.00010 0.00054
Se35 -0.00014 0.00052 0.00074
Se36 0.00019 0.00178 0.00058
Y1 -0.00076 -0.00043 0.00126
Y2 -0.00087 0.00050 -0.00237
Y3 0.00035 0.00083 0.00067
Y4 -0.00084 0.00061 -0.00100
La1 0.00250 -0.00136 -0.00195
La2 0.00028 -0.00006 -0.00073
La3 -0.00029 0.00106 0.00044
La4 0.01479 -0.00853 0.01456

Se11 moved by -0.00002 -0.00002 -0.01500; energy -294489.570460
Li1 0.00043 -0.00042 -0.00007
Li2 -0.00130 0.00162 -0.00384
Li3 0.00539 -0.00278 -0.00611
Li4 0.00024 0.00005 0.00141
Cl1 -0.00168 0.00032 -0.00041
Cl2 -0.00001 0.00022 -0.00075
Cl3 0.00051 0.00035 -0.00008
Cl4 0.00021 0.00144 0.00038
Ge1 0.00021 0.00008 -0.00074
Ge2 0.00030 -0.00074 -0.00026
Ge3 0.00181 0.00073 -0.00113
Ge4 -0.00065 0.00122 0.00134
Ge5 -0.00013 -0.00019 0.00189
Ge6 0.00204 0.00404 0.00222
Ge7 0.00190 0.00017 0.00057
Ge8 0.00045 0.00069 0.00037
Ge9 -0.00157 0.00072 -0.00116
Ge10 0.00026 0.00008 -0.00001
Ge11 -0.00114 0.00323 -0.01576
Ge12 -0.00206 -0.00114 0.00252
Se1 0.00077 0.00028 0.00061
Se2 0.00011 -0.00003 0.00034
Se3 0.00048 0.00017 -0.00086
Se4 -0.00047 0.00004 -0.00074
Se5 -0.00225 0.00003 0.00025
Se6 -0.00086 -0.00198 0.00083
Se7 -0.00058 0.00045 -0.00009
Se8 -0.00078 0.00095 0.00029
Se9 -0.00005 -0.00011 0.00078
Se10 0.00011 -0.00024 -0.00062
Se11 0.01920 -0.01516 0.05639
Se12 0.00000 -0.00253 -0.01343
Se13 0.00046 0.00027 0.00374
Se14 -0.00033 -0.00123 -0.00084
Se15 -0.00088 -0.00076 0.00016
Se16 0.00017 -0.00007 -0.00031
Se17 -0.00022 -0.00157 0.00087
Se18 0.00043 -0.00028 0.00041
Se19 -0.00070 -0.00013 -0.00021
Se20 -0.00038 -0.00046 -0.00037
Se21 -0.00231 -0.00669 -0.00071
Se22 0.00100 0.00795 -0.00244
Se23 -0.00031 -0.00043 -0.00058
Se24 0.00047 0.00025 -0.00029
Se25 -0.00035 -0.00025 0.00009
Se26 -0.00072 -0.00020 -0.00014
Se27 -0.00045 0.00118 -0.00164
Se28 -0.00035 0.00128 0.00115
Se29 0.00028 0.00002 -0.00237
Se30 -0.00123 0.00060 -0.00800
Se31 -0.00010 -0.00023 -0.00042
Se32 0.00076 0.00023 -0.00009
Se33 0.00095 0.00016 0.00072
Se34 -0.00005 0.00011 0.00016
Se35 -0.00004 0.00046 -0.00033
Se36 -0.00009 -0.00084 -0.00074
Y1 0.00263 0.00062 -0.00096
Y2 0.00127 0.00041 0.00188
Y3 -0.00163 -0.00069 -0.00137
Y4 -0.00084 0.00023 0.00071
La1 -0.00244 0.00016 0.00256
La2 0.00068 0.00033 0.00115
La3 -0.00130 -0.00118 -0.00056
La4 -0.01531 0.00919 -0.01537

Se12 moved by 0.01500 -0.00002 0.00000; energy -294489.570293
Li1 0.00014 0.00009 0.00072
Li2 0.00519 0.00183 -0.00178
Li3 0.00667 -0.00232 0.00368
Li4 -0.00034 0.00078 0.00091
Cl1 0.00092 -0.00085 -0.00098
Cl2 -0.00047 0.00013 -0.00074
Cl3 0.00093 -0.00263 -0.00023
Cl4 0.00007 0.00045 0.00021
Ge1 -0.00267 0.00084 -0.00181
Ge2 -0.00005 -0.00017 0.00082
Ge3 0.00281 -0.00134 -0.00085
Ge4 -0.00061 0.00019 -0.00008
Ge5 0.00067 0.00107 -0.00092
Ge6 0.03548 0.04604 -0.00214
Ge7 0.00046 0.00034 0.00055
Ge8 -0.00129 0.00090 0.00009
Ge9 -0.00026 -0.00065 0.00016
Ge10 0.00093 -0.00136 -0.00042
Ge11 0.00035 0.00122 0.00186
Ge12 -0.00035 0.00060 0.00039
Se1 0.00048 0.00057 -0.00033
Se2 0.00002 -0.00037 -0.00018
Se3 0.00028 -0.00035 -0.00040
Se4 -0.00326 0.00074 0.00124
Se5 -0.00031 -0.00043 -0.00046
Se6 -0.00049 -0.00050 0.00160
Se7 -0.00033 0.00018 -0.00065
Se8 0.00215 0.00202 0.00003
Se9 0.00265 -0.00318 0.00202
Se10 0.00087 -0.00253 -0.00267
Se11 -0.00322 -0.00138 -0.00085
Se12 -0.07774 -0.05123 0.01821
Se13 0.00033 0.00024 -0.00033
Se14 0.00630 0.01251 -0.00005
Se15 -0.00045 0.00097 -0.00029
Se16 -0.00007 0.00083 0.00024
Se17 -0.00036 -0.00025 0.00013
Se18 0.00479 0.00514 0.00025
Se19 -0.00007 0.00163 -0.00022
Se20 -0.00003 -0.00042 -0.00027
Se21 -0.00155 0.00260 -0.00260
Se22 0.00007 -0.00014 -0.00050
Se23 0.00177 -0.00082 0.00025
Se24 0.00022 0.00052 -0.00012
Se25 0.00039 -0.00054 0.00051
Se26 -0.00032 -0.00054 -0.00024
Se27 0.00011 -0.00006 -0.00049
Se28 0.00007 0.00033 0.00022
Se29 -0.00230 -0.00061 -0.00162
Se30 0.00025 -0.00037 -0.00023
Se31 -0.00029 -0.00028 0.00052
Se32 0.00007 -0.00018 -0.00001
Se33 0.00034 0.00002 0.00004
Se34 0.00004 0.00094 0.00026
Se35 -0.00002 0.00246 -0.00111
Se36 0.00000 0.00050 -0.00037
Y1 0.00115 -0.00303 0.00285
Y2 0.00037 0.00031 0.00110
Y3 -0.00081 -0.00021 0.00031
Y4 -0.00097 0.00011 0.00006
La1 0.02105 -0.00868 -0.01160
La2 0.00066 -0.00313 -0.00332
La3 -0.00109 0.00126 -0.00051
La4 0.00073 0.00018 0.00012

Se12 moved by -0.01500 0.00002 0.00000; energy -294489.570321
Li1 0.00025 -0.00063 0.00005
Li2 -0.00020 -0.00041 0.00107
Li3 -0.00482 0.00076 -0.00383
Li4 0.00068 -0.00028 0.00152
Cl1 -0.00179 0.00066 0.00050
Cl2 -0.00004 0.00028 -0.00105
Cl3 -0.00010 0.00227 -0.00003
Cl4 0.00045 0.00134 0.00021
Ge1 0.00394 0.00030 0.00057
Ge2 0.00020 -0.00042 0.00033
Ge3 -0.00090 0.00330 -0.00020
Ge4 0.00063 0.00150 0.00113
Ge5 -0.00093 -0.00173 0.00194
Ge6 -0.03535 -0.04348 0.00267
Ge7 0.00072 0.00012 -0.00021
Ge8 0.00212 0.00072 -0.00056
Ge9 -0.00014 -0.00006 -0.00059
Ge10 -0.00021 0.00126 -0.00096
Ge11 0.00033 -0.00007 -0.00273
Ge12 -0.00044 -0.00024 -0.00060
Se1 0.00001 0.00034 0.00018
Se2 -0.00032 -0.00003 -0.00014
Se3 0.00038 0.00045 0.00006
Se4 0.00258 0.00023 -0.00117
Se5 -0.00016 -0.00047 -0.00005
Se6 -0.00136 -0.00419 -0.00126
Se7 -0.00080 0.00030 -0.00015
Se8 -0.00381 0.00007 0.00048
Se9 -0.00342 0.00319 -0.00091
Se10 -0.00077 0.00220 0.00295
Se11 0.00186 -0.00091 0.00134
Se12 0.07656 0.04860 -0.01898
Se13 0.00013 -0.00006 0.00108
Se14 -0.00554 -0.01344 -0.00100
Se15 0.00006 -0.00159 -0.00038
Se16 0.00039 -0.00088 -0.00034
Se17 -0.00060 -0.00088 -0.00097
Se18 -0.00465 -0.00642 0.00075
Se19 -0.00085 -0.00179 0.00090
Se20 -0.00025 -0.00052 0.00037
Se21 0.00082 -0.00258 0.00248
Se22 -0.00009 0.00012 0.00055
Se23 -0.00286 -0.00014 -0.00081
Se24 0.00018 0.00016 0.00042
Se25 -0.00095 -0.00002 0.00011
Se26 -0.00059 -0.00040 0.00002
Se27 0.00011 -0.00021 0.00044
Se28 -0.00036 0.00031 -0.00013
Se29 0.00240 0.00080 0.00081
Se30 0.00059 -0.00016 0.00069
Se31 0.00009 -0.00011 -0.00055
Se32 0.00016 -0.00022 0.00036
Se33 0.00035 -0.00018 0.00036
Se34 -0.00037 -0.00073 0.00042
Se35 -0.00016 -0.00150 0.00153
Se36 0.00010 0.00044 0.00021
Y1 0.00075 0.00320 -0.00253
Y2 0.00000 0.00062 -0.00160
Y3 -0.00046 0.00034 -0.00100
Y4 -0.00071 0.00073 -0.00037
La1 -0.02201 0.00797 0.01313
La2 0.00032 0.00338 0.00371
La3 -0.00052 -0.00144 0.00038
La4 -0.00065 0.00024 -0.00065

Se12 moved by 0.00723 0.01314 0.00000; energy -294489.569402
Li1 0.00029 -0.00037 0.00040
Li2 0.00439 0.00039 -0.00217
Li3 0.00128 -0.00054 -0.00125
Li4 0.00027 0.00018 0.00085
Cl1 -0.00067 -0.00039 -0.00013
Cl2 -0.00073 0.00068 -0.00061
Cl3 -0.00150 0.00344 0.00048
Cl4 0.00008 0.00104 0.00044
Ge1 -0.00055 0.00131 -0.00104
Ge2 0.00011 -0.00038 0.00080
Ge3 0.00217 -0.00258 -0.00021
Ge4 -0.00119 -0.00003 -0.00128
Ge5 -0.00020 0.00313 -0.00330
Ge6 0.06912 0.14577 -0.00021
Ge7 0.00047 0.00032 0.00025
Ge8 -0.00041 0.00079 -0.00013
Ge9 -0.00026 -0.00066 -0.00011
Ge10 -0.00035 -0.00091 0.00057
Ge11 0.00032 0.00486 0.00371
Ge12 -0.00054 0.00109 -0.00011
Se1 0.00070 0.00067 -0.00033
Se2 0.00002 -0.00015 -0.00040
Se3 0.00039 -0.00080 0.00004
Se4 -0.00033 0.00676 0.00613
Se5 -0.00020 -0.00041 -0.00028
Se6 0.00070 0.00192 0.00278
Se7 -0.00030 0.00027 -0.00061
Se8 0.00097 0.00201 -0.00013
Se9 -0.00004 -0.00116 0.00113
Se10 0.00063 -0.00157 -0.00186
Se11 -0.00212 -0.00434 0.00155
Se12 -0.08460 -0.18038 -0.00169
Se13 0.00061 -0.00012 -0.00047
Se14 0.00430 0.00764 -0.00041
Se15 -0.00045 0.00093 -0.00053
Se16 0.00076 0.00111 -0.00026
Se17 -0.00015 0.00002 0.00024
Se18 0.00734 0.00362 -0.00089
Se19 0.00041 0.00295 -0.00112
Se20 -0.00006 -0.00045 -0.00004
Se21 0.00191 0.00598 -0.00578
Se22 0.00021 -0.00077 -0.00016
Se23 0.00013 -0.00052 -0.00004
Se24 0.00053 0.00049 0.00023
Se25 0.00017 -0.00046 0.00055
Se26 -0.00030 -0.00055 -0.00014
Se27 0.00014 -0.00015 -0.00024
Se28 -0.00002 0.00035 0.00020
Se29 -0.00154 -0.00178 -0.00109
Se30 0.00030 -0.00053 0.00016
Se31 0.00030 -0.00033 0.00065
Se32 0.00010 -0.00022 0.00015
Se33 0.00037 0.00002 0.00015
Se34 0.00095 0.00176 0.00087
Se35 0.00010 0.00101 -0.00045
Se36 0.00001 0.00060 -0.00015
Y1 -0.00017 -0.00266 0.00173
Y2 0.00017 0.00039 0.00034
Y3 -0.00086 -0.00008 0.00001
Y4 -0.00107 0.00017 -0.00033
La1 -0.00068 0.00521 0.00659
La2 -0.00049 -0.00264 -0.00168
La3 -0.00077 -0.00147 -0.00082
La4 -0.00017 0.00055 -0.00055

Se12 moved by -0.00723 -0.01314 0.00000; energy -294489.569488
Li1 0.00011 -0.00018 0.00037
Li2 0.00054 0.00107 0.00159
Li3 0.00072 -0.00101 0.00134
Li4 0.00008 0.00031 0.00158
Cl1 -0.00024 0.00022 -0.00033
Cl2 0.00022 -0.00027 -0.00118
Cl3 0.00239 -0.00384 -0.00076
Cl4 0.00043 0.00075 -0.00002
Ge1 0.00178 -0.00019 -0.00022
Ge2 0.00004 -0.00021 0.00035
Ge3 -0.00033 0.00451 -0.00085
Ge4 0.00118 0.00171 0.00230
Ge5 -0.00007 -0.00367 0.00423
Ge6 -0.06438 -0.13439 0.00080
Ge7 0.00070 0.00014 0.00009
Ge8 0.00121 0.00083 -0.00032
Ge9 -0.00014 -0.00005 -0.00032
Ge10 0.00107 0.00078 -0.00193
Ge11 0.00034 -0.00362 -0.00451
Ge12 -0.00026 -0.00070 -0.00010
Se1 -0.00019 0.00024 0.00017
Se2 -0.00031 -0.00025 0.00007
Se3 0.00028 0.00088 -0.00036
Se4 -0.00034 -0.00546 -0.00575
Se5 -0.00026 -0.00049 -0.00023
Se6 -0.00255 -0.00666 -0.00246
Se7 -0.00083 0.00022 -0.00020
Se8 -0.00260 0.00007 0.00064
Se9 -0.00068 0.00110 0.00000
Se10 -0.00051 0.00117 0.00207
Se11 0.00075 0.00203 -0.00103
Se12 0.07767 0.16885 0.00148
Se13 -0.00014 0.00029 0.00120
Se14 -0.00352 -0.00856 -0.00064
Se15 0.00007 -0.00154 -0.00014
Se16 -0.00043 -0.00114 0.00015
Se17 -0.00081 -0.00114 -0.00107
Se18 -0.00729 -0.00481 0.00191
Se19 -0.00131 -0.00313 0.00181
Se20 -0.00022 -0.00049 0.00014
Se21 -0.00256 -0.00570 0.00542
Se22 -0.00023 0.00074 0.00021
Se23 -0.00117 -0.00045 -0.00051
Se24 -0.00013 0.00019 0.00008
Se25 -0.00072 -0.00011 0.00007
Se26 -0.00060 -0.00039 -0.00008
Se27 0.00008 -0.00012 0.00018
Se28 -0.00026 0.00029 -0.00010
Se29 0.00160 0.00194 0.00024
Se30 0.00054 -0.00001 0.00030
Se31 -0.00049 -0.00007 -0.00067
Se32 0.00013 -0.00019 0.00020
Se33 0.00033 -0.00017 0.00025
Se34 -0.00128 -0.00154 -0.00017
Se35 -0.00028 0.00000 0.00086
Se36 0.00009 0.00035 -0.00001
Y1 0.00202 0.00280 -0.00140
Y2 0.00020 0.00054 -0.00082
Y3 -0.00042 0.00021 -0.00068
Y4 -0.00062 0.00067 0.00003
La1 0.00078 -0.00644 -0.00606
La2 0.00141 0.00286 0.00205
La3 -0.00083 0.00133 0.00070
La4 0.00025 -0.00012 0.00001

Se12 moved by 0.00002 0.00002 0.01500; energy -294489.570467
Li1 0.00025 -0.00045 0.00018
Li2 0.00010 0.00055 0.00206
Li3 0.00582 -0.00281 0.00670
Li4 0.00045 0.00014 0.00160
Cl1 -0.00136 0.00017 -0.00004
Cl2 0.00000 0.00019 -0.00100
Cl3 0.00025 0.00060 -0.00029
Cl4 0.00035 0.00137 0.00015
Ge1 0.00090 0.00007 0.00020
Ge2 -0.00031 -0.00082 0.00073
Ge3 0.00033 0.00139 -0.00142
Ge4 0.00083 0.00061 0.00109
Ge5 -0.00171 -0.00184 -0.00209
Ge6 -0.00142 0.00218 0.01566
Ge7 0.00065 0.00011 -0.00043
Ge8 0.00176 0.00077 -0.00062
Ge9 -0.00031 -0.00023 -0.00090
Ge10 -0.00108 0.00104 0.00038
Ge11 0.00225 0.00408 -0.00232
Ge12 -0.00037 0.00026 -0.00148
Se1 -0.00002 0.00039 0.00043
Se2 0.00020 -0.00002 -0.00067
Se3 0.00046 0.00027 0.00053
Se4 0.00138 0.00797 0.00213
Se5 -0.00002 -0.00037 0.00003
Se6 -0.00083 -0.00191 -0.00038
Se7 -0.00056 0.00016 -0.00041
Se8 -0.00087 0.00117 -0.00010
Se9 -0.00059 0.00100 -0.00060
Se10 -0.00054 0.00115 0.00181
Se11 0.00020 -0.00312 0.01345
Se12 0.01800 -0.01253 -0.05552
Se13 -0.00031 -0.00055 0.00074
Se14 -0.00010 -0.00082 -0.00396
Se15 -0.00005 -0.00031 -0.00017
Se16 0.00095 0.00028 -0.00055
Se17 -0.00013 -0.00022 -0.00034
Se18 0.00038 -0.00164 -0.00083
Se19 0.00011 -0.00030 -0.00041
Se20 -0.00036 -0.00048 0.00047
Se21 -0.00250 -0.00641 0.00036
Se22 -0.00013 -0.00049 0.00078
Se23 -0.00265 0.00006 -0.00082
Se24 0.00050 0.00025 0.00059
Se25 -0.00058 -0.00003 0.00038
Se26 -0.00051 -0.00045 0.00011
Se27 0.00018 -0.00016 0.00072
Se28 0.00016 0.00025 -0.00015
Se29 -0.00154 0.00107 0.00788
Se30 0.00071 -0.00030 0.00223
Se31 0.00051 0.00031 0.00024
Se32 0.00012 -0.00023 0.00060
Se33 0.00038 -0.00008 0.00047
Se34 -0.00081 -0.00043 -0.00007
Se35 -0.00022 -0.00083 0.00089
Se36 0.00010 0.00044 0.00045
Y1 0.00258 0.00071 0.00100
Y2 0.00124 0.00040 -0.00238
Y3 -0.00050 0.00024 -0.00127
Y4 -0.00085 0.00027 -0.00103
La1 -0.01617 0.00896 0.01593
La2 -0.00095 -0.00076 0.00135
La3 -0.00131 -0.00119 0.00039
La4 -0.00240 0.00091 -0.00248

Se12 moved by -0.00002 -0.00002 -0.01500; energy -294489.570471
Li1 0.00014 -0.00009 0.00058
Li2 0.00499 0.00081 -0.00272
Li3 -0.00409 0.00127 -0.00674
Li4 -0.00011 0.00035 0.00084
Cl1 0.00048 -0.00034 -0.00044
Cl2 -0.00051 0.00022 -0.00080
Cl3 0.00061 -0.00100 0.00000
Cl4 0.00016 0.00041 0.00026
Ge1 0.00037 0.00103 -0.00144
Ge2 0.00046 0.00022 0.00041
Ge3 0.00157 0.00067 0.00036
Ge4 -0.00083 0.00111 -0.00006
Ge5 0.00143 0.00118 0.00312
Ge6 0.00109 -0.00184 -0.01511
Ge7 0.00053 0.00035 0.00077
Ge8 -0.00095 0.00084 0.00015
Ge9 -0.00010 -0.00047 0.00046
Ge10 0.00180 -0.00114 -0.00174
Ge11 -0.00161 -0.00296 0.00142
Ge12 -0.00044 0.00007 0.00128
Se1 0.00052 0.00052 -0.00058
Se2 -0.00050 -0.00038 0.00035
Se3 0.00021 -0.00017 -0.00088
Se4 -0.00204 -0.00687 -0.00201
Se5 -0.00045 -0.00052 -0.00054
Se6 -0.00098 -0.00271 0.00076
Se7 -0.00057 0.00033 -0.00039
Se8 -0.00080 0.00090 0.00062
Se9 -0.00015 -0.00103 0.00172
Se10 0.00065 -0.00152 -0.00157
Se11 -0.00157 0.00085 -0.01340
Se12 -0.01880 0.01223 0.05537
Se13 0.00078 0.00074 0.00001
Se14 0.00059 -0.00042 0.00292
Se15 -0.00034 -0.00032 -0.00050
Se16 -0.00061 -0.00033 0.00043
Se17 -0.00083 -0.00092 -0.00051
Se18 -0.00023 0.00042 0.00182
Se19 -0.00099 0.00020 0.00106
Se20 0.00007 -0.00046 -0.00037
Se21 0.00182 0.00652 -0.00050
Se22 0.00011 0.00047 -0.00071
Se23 0.00154 -0.00101 0.00026
Se24 -0.00010 0.00043 -0.00029
Se25 0.00002 -0.00053 0.00023
Se26 -0.00040 -0.00049 -0.00033
Se27 0.00005 -0.00010 -0.00077
Se28 -0.00046 0.00039 0.00026
Se29 0.00154 -0.00086 -0.00841
Se30 0.00013 -0.00022 -0.00176
Se31 -0.00071 -0.00069 -0.00028
Se32 0.00012 -0.00017 -0.00025
Se33 0.00032 -0.00007 -0.00007
Se34 0.00049 0.00063 0.00078
Se35 0.00004 0.00182 -0.00047
Se36 0.00000 0.00050 -0.00061
Y1 -0.00072 -0.00052 -0.00074
Y2 -0.00084 0.00051 0.00189
Y3 -0.00078 -0.00011 0.00058
Y4 -0.00083 0.00057 0.00074
La1 0.01556 -0.00989 -0.01502
La2 0.00190 0.00104 -0.00091
La3 -0.00028 0.00107 -0.00050
La4 0.00254 -0.00050 0.00196

Se13 moved by 0.01500 -0.00002 0.00000; energy -294489.569459
Li1 0.00000 -0.00004 0.00030
Li2 0.00301 0.00025 -0.00001
Li3 0.00033 -0.00089 0.00103
Li4 0.00010 0.00038 0.00127
Cl1 -0.00063 -0.00069 0.00035
Cl2 0.00045 -0.00021 -0.00085
Cl3 0.00036 0.00010 0.00003
Cl4 0.00056 0.00162 0.00020
Ge1 0.00028 -0.00057 -0.00186
Ge2 -0.00017 0.00168 0.00078
Ge3 0.00046 0.00045 -0.00050
Ge4 0.00093 -0.00013 0.00028
Ge5 0.00049 -0.00109 0.00081
Ge6 0.00265 -0.00193 0.00380
Ge7 -0.00075 -0.00009 0.00157
Ge8 0.00010 0.00082 -0.00047
Ge9 -0.00067 -0.00116 -0.00018
Ge10 0.00041 -0.00023 -0.00065
Ge11 0.13954 0.00371 -0.00899
Ge12 0.00287 -0.00179 -0.00408
Se1 0.00046 0.00092 0.00025
Se2 0.00382 -0.00143 0.00356
Se3 -0.00030 0.00069 -0.00022
Se4 -0.00087 0.00109 -0.00057
Se5 0.00442 -0.00148 -0.00263
Se6 -0.00084 -0.00195 -0.00014
Se7 0.01091 0.00842 0.00212
Se8 -0.00056 0.00105 0.00090
Se9 0.00057 0.00032 0.00111
Se10 0.00016 -0.00023 0.00024
Se11 0.00356 -0.00034 -0.00005
Se12 -0.00098 -0.00010 -0.00071
Se13 -0.18870 0.00006 0.00932
Se14 -0.00123 -0.00123 -0.00063
Se15 -0.00140 0.00115 0.00177
Se16 0.00022 -0.00006 -0.00014
Se17 0.00025 -0.00001 -0.00029
Se18 0.00015 -0.00030 0.00028
Se19 -0.00041 -0.00005 0.00040
Se20 0.00026 -0.00013 0.00041
Se21 0.00745 -0.00281 -0.00979
Se22 0.00793 -0.00143 0.00671
Se23 -0.00038 -0.00020 -0.00008
Se24 0.00027 0.00040 0.00005
Se25 -0.00022 -0.00036 0.00027
Se26 0.00026 -0.00060 -0.00083
Se27 0.00179 0.00010 -0.00052
Se28 0.00071 -0.00038 -0.00018
Se29 0.00009 0.00014 -0.00038
Se30 0.00054 0.00025 0.00091
Se31 -0.00047 -0.00027 -0.00009
Se32 -0.00315 -0.00125 0.00033
Se33 -0.00113 0.00097 -0.00168
Se34 -0.00148 -0.00091 0.00053
Se35 -0.00007 0.00066 0.00022
Se36 0.00014 0.00085 0.00014
Y1 0.00871 -0.00076 -0.00450
Y2 -0.00008 0.00027 -0.00055
Y3 0.00564 -0.00127 0.00357
Y4 -0.00097 0.00071 0.00042
La1 -0.00058 -0.00060 0.00037
La2 0.00054 0.00051 -0.00014
La3 -0.00266 -0.00055 -0.00140
La4 -0.00270 -0.00004 -0.00117

Se13 moved by -0.01500 0.00002 0.00000; energy -294489.569400
Li1 0.00039 -0.00051 0.00047
Li2 0.00191 0.00125 -0.00055
Li3 0.00181 -0.00061 -0.00082
Li4 0.00024 0.00011 0.00116
Cl1 -0.00026 0.00054 -0.00082
Cl2 -0.00096 0.00062 -0.00094
Cl3 0.00049 -0.00049 -0.00030
Cl4 -0.00005 0.00017 0.00022
Ge1 0.00101 0.00165 0.00062
Ge2 0.00045 -0.00228 0.00036
Ge3 0.00142 0.00157 -0.00056
Ge4 -0.00088 0.00188 0.00075
Ge5 -0.00079 0.00047 0.00020
Ge6 -0.00266 0.00319 -0.00328
Ge7 0.00195 0.00052 -0.00124
Ge8 0.00071 0.00078 0.00001
Ge9 0.00026 0.00047 -0.00026
Ge10 0.00031 0.00013 -0.00071
Ge11 -0.14906 -0.00341 0.00877
Ge12 -0.00375 0.00218 0.00394
Se1 0.00003 -0.00004 -0.00039
Se2 -0.00403 0.00100 -0.00379
Se3 0.00098 -0.00060 -0.00012
Se4 0.00023 -0.00009 0.00069
Se5 -0.00477 0.00056 0.00205
Se6 -0.00100 -0.00273 0.00051
Se7 -0.01192 -0.00773 -0.00291
Se8 -0.00113 0.00103 -0.00039
Se9 -0.00131 -0.00033 0.00000
Se10 -0.00006 -0.00015 -0.00001
Se11 -0.00516 -0.00203 0.00044
Se12 -0.00119 -0.00084 0.00038
Se13 0.19955 0.00091 -0.00933
Se14 0.00177 0.00007 -0.00049
Se15 0.00103 -0.00180 -0.00247
Se16 0.00011 0.00001 0.00003
Se17 -0.00124 -0.00115 -0.00055
Se18 0.00001 -0.00093 0.00072
Se19 -0.00047 -0.00007 0.00025
Se20 -0.00055 -0.00081 -0.00032
Se21 -0.00836 0.00299 0.00997
Se22 -0.00823 0.00152 -0.00692
Se23 -0.00071 -0.00075 -0.00047
Se24 0.00013 0.00027 0.00025
Se25 -0.00035 -0.00020 0.00034
Se26 -0.00119 -0.00031 0.00062
Se27 -0.00157 -0.00036 0.00047
Se28 -0.00102 0.00102 0.00028
Se29 -0.00004 0.00006 -0.00037
Se30 0.00030 -0.00079 -0.00046
Se31 0.00028 -0.00012 0.00005
Se32 0.00343 0.00084 0.00013
Se33 0.00183 -0.00114 0.00209
Se34 0.00117 0.00104 0.00018
Se35 -0.00011 0.00032 0.00020
Se36 -0.00005 0.00009 -0.00029
Y1 -0.00684 0.00083 0.00474
Y2 0.00048 0.00065 0.00006
Y3 -0.00687 0.00133 -0.00423
Y4 -0.00072 0.00015 -0.00073
La1 0.00062 -0.00059 0.00025
La2 0.00041 -0.00023 0.00058
La3 0.00108 0.00041 0.00128
La4 0.00289 0.00047 0.00068

Se13 moved by 0.00723 0.01314 0.00000; energy -294489.570064
Li1 0.00036 -0.00059 0.00026
Li2 0.00274 -0.00032 0.00059
Li3 -0.00029 -0.00097 0.00181
Li4 0.00024 0.00004 0.00151
Cl1 -0.00194 0.00398 -0.00315
Cl2 -0.00003 0.00015 -0.00086
Cl3 0.00058 0.00020 -0.00017
Cl4 0.00036 0.00156 0.00002
Ge1 0.00020 0.00048 -0.00141
Ge2 -0.00010 -0.00037 0.00071
Ge3 0.00023 -0.00012 -0.00058
Ge4 -0.00260 -0.00242 0.00019
Ge5 0.00028 -0.00075 0.00064
Ge6 0.00095 -0.00025 0.00283
Ge7 -0.00044 0.00077 0.00083
Ge8 0.00009 0.00087 -0.00032
Ge9 -0.00073 -0.00167 0.00006
Ge10 0.00045 -0.00025 -0.00062
Ge11 0.06048 0.01127 -0.00540
Ge12 0.00097 -0.00068 -0.00301
Se1 0.00084 0.00187 0.00014
Se2 0.00199 -0.00063 0.00169
Se3 -0.00001 0.00045 -0.00001
Se4 -0.00061 0.00078 -0.00027
Se5 0.00235 -0.00098 -0.00127
Se6 -0.00031 -0.00125 -0.00008
Se7 0.00848 0.00548 0.00057
Se8 0.00054 0.00063 0.00100
Se9 0.00028 -0.00001 0.00077
Se10 0.00016 -0.00025 0.00019
Se11 0.01174 0.00111 -0.00012
Se12 -0.00090 -0.00056 -0.00100
Se13 -0.09260 -0.07443 0.00288
Se14 -0.00098 -0.00236 -0.00167
Se15 -0.00204 0.00165 0.00237
Se16 0.00030 -0.00012 -0.00016
Se17 0.00176 0.00212 -0.00028
Se18 0.00026 -0.00021 0.00031
Se19 -0.00045 -0.00004 0.00043
Se20 0.00010 -0.00036 0.00015
Se21 0.00215 -0.00299 -0.00391
Se22 0.00237 -0.00289 0.00374
Se23 -0.00042 -0.00039 -0.00013
Se24 0.00027 0.00041 -0.00005
Se25 -0.00026 -0.00032 0.00025
Se26 0.00095 -0.00143 -0.00110
Se27 0.00111 -0.00045 -0.00003
Se28 0.00062 -0.00015 -0.00017
Se29 0.00010 0.00008 -0.00037
Se30 0.00058 -0.00017 0.00102
Se31 -0.00032 -0.00041 0.00000
Se32 -0.00238 -0.00282 0.00151
Se33 -0.00133 0.00135 -0.00223
Se34 0.00025 0.00712 0.00035
Se35 -0.00006 0.00067 0.00021
Se36 0.00023 0.00101 0.00011
Y1 0.00639 0.02776 0.01815
Y2 -0.00025 0.00036 -0.00045
Y3 0.00424 0.02706 -0.01396
Y4 -0.00087 0.00134 0.00057
La1 -0.00067 -0.00051 0.00041
La2 0.00051 0.00110 -0.00036
La3 -0.00189 -0.00084 0.00003
La4 -0.00403 0.00128 -0.00318

Se13 moved by -0.00723 -0.01314 0.00000; energy -294489.570063
Li1 0.00004 0.00004 0.00050
Li2 0.00217 0.00182 -0.00116
Li3 0.00244 -0.00053 -0.00161
Li4 0.00010 0.00044 0.00093
Cl1 0.00110 -0.00425 0.00275
Cl2 -0.00048 0.00025 -0.00093
Cl3 0.00028 -0.00059 -0.00011
Cl4 0.00015 0.00021 0.00040
Ge1 0.00107 0.00063 0.00016
Ge2 0.00031 -0.00032 0.00043
Ge3 0.00164 0.00212 -0.00048
Ge4 0.00259 0.00415 0.00083
Ge5 -0.00057 0.00010 0.00037
Ge6 -0.00091 0.00144 -0.00227
Ge7 0.00162 -0.00031 -0.00049
Ge8 0.00072 0.00074 -0.00013
Ge9 0.00031 0.00095 -0.00049
Ge10 0.00027 0.00015 -0.00075
Ge11 -0.06201 -0.00982 0.00466
Ge12 -0.00179 0.00103 0.00283
Se1 -0.00035 -0.00097 -0.00028
Se2 -0.00226 0.00023 -0.00199
Se3 0.00068 -0.00035 -0.00033
Se4 -0.00004 0.00024 0.00037
Se5 -0.00281 0.00008 0.00077
Se6 -0.00151 -0.00341 0.00045
Se7 -0.00953 -0.00487 -0.00140
Se8 -0.00220 0.00145 -0.00050
Se9 -0.00103 -0.00001 0.00035
Se10 -0.00005 -0.00013 0.00004
Se11 -0.01347 -0.00355 0.00051
Se12 -0.00126 -0.00037 0.00066
Se13 0.09524 0.07226 -0.00242
Se14 0.00150 0.00119 0.00056
Se15 0.00163 -0.00225 -0.00302
Se16 0.00004 0.00007 0.00005
Se17 -0.00273 -0.00325 -0.00057
Se18 -0.00009 -0.00102 0.00069
Se19 -0.00044 -0.00009 0.00023
Se20 -0.00039 -0.00057 -0.00006
Se21 -0.00277 0.00310 0.00375
Se22 -0.00241 0.00295 -0.00374
Se23 -0.00067 -0.00057 -0.00043
Se24 0.00013 0.00027 0.00035
Se25 -0.00030 -0.00024 0.00036
Se26 -0.00185 0.00048 0.00088
Se27 -0.00088 0.00019 -0.00003
Se28 -0.00093 0.00082 0.00028
Se29 -0.00005 0.00011 -0.00039
Se30 0.00026 -0.00036 -0.00056
Se31 0.00013 0.00002 -0.00004
Se32 0.00263 0.00241 -0.00104
Se33 0.00199 -0.00148 0.00260
Se34 -0.00058 -0.00685 0.00036
Se35 -0.00012 0.00032 0.00020
Se36 -0.00013 -0.00007 -0.00027
Y1 -0.00450 -0.02665 -0.01678
Y2 0.00064 0.00055 -0.00003
Y3 -0.00541 -0.02579 0.01226
Y4 -0.00082 -0.00048 -0.00086
La1 0.00071 -0.00069 0.00020
La2 0.00044 -0.00081 0.00078
La3 0.00033 0.00071 -0.00012
La4 0.00420 -0.00089 0.00271

Se13 moved by 0.00002 0.00002 0.01500; energy -294489.570290
Li1 0.00027 -0.00050 0.00069
Li2 0.00230 0.00086 -0.00002
Li3 0.00112 -0.00070 0.00055
Li4 0.00027 0.00005 0.00127
Cl1 0.00013 -0.00212 0.00070
Cl2 -0.00063 0.00062 -0.00114
Cl3 0.00043 -0.00019 -0.00026
Cl4 0.00023 0.00100 -0.00008
Ge1 0.00059 0.00251 0.00040
Ge2 0.00047 -0.00015 -0.00070
Ge3 -0.00016 -0.00041 -0.00078
Ge4 -0.00036 0.00059 0.00153
Ge5 -0.00061 -0.00010 -0.00094
Ge6 0.00197 0.00199 -0.00279
Ge7 0.00064 -0.00131 0.00104
Ge8 0.00052 0.00083 -0.00097
Ge9 0.00066 0.00061 -0.00043
Ge10 0.00043 -0.00005 -0.00144
Ge11 -0.00678 -0.00054 0.01428
Ge12 -0.00331 -0.00034 -0.00213
Se1 -0.00021 -0.00108 -0.00093
Se2 0.00104 -0.00133 -0.00039
Se3 0.00093 -0.00013 0.00054
Se4 -0.00044 0.00039 0.00115
Se5 -0.00082 -0.00001 -0.00066
Se6 -0.00047 -0.00147 -0.00050
Se7 -0.00040 0.00008 -0.00188
Se8 0.00087 0.00044 0.00072
Se9 -0.00063 -0.00063 0.00013
Se10 -0.00002 -0.00019 0.00040
Se11 -0.00161 -0.00108 -0.00318
Se12 -0.00179 -0.00104 0.00019
Se13 0.00879 -0.00334 -0.07977
Se14 0.00005 -0.00038 0.00859
Se15 -0.00171 0.00145 0.00162
Se16 0.00019 -0.00003 0.00097
Se17 -0.00035 -0.00012 -0.00074
Se18 0.00012 -0.00021 0.00060
Se19 -0.00028 0.00013 0.00091
Se20 0.00000 -0.00021 0.00058
Se21 -0.00915 0.00325 0.00488
Se22 0.00823 -0.00131 0.00105
Se23 -0.00062 -0.00076 0.00013
Se24 -0.00002 0.00012 0.00059
Se25 -0.00029 -0.00028 0.00097
Se26 -0.00167 0.00028 0.00052
Se27 0.00071 0.00036 -0.00048
Se28 0.00002 0.00004 0.00021
Se29 0.00001 0.00005 0.00008
Se30 0.00110 -0.00002 0.00050
Se31 0.00006 -0.00014 0.00216
Se32 0.00098 -0.00203 0.01474
Se33 0.00123 -0.00138 0.00158
Se34 0.00030 0.00095 -0.00168
Se35 -0.00010 0.00048 0.00047
Se36 0.00009 0.00016 -0.00002
Y1 0.00026 0.02457 0.02452
Y2 0.00012 0.00041 -0.00122
Y3 -0.00121 -0.01838 0.01813
Y4 -0.00034 0.00215 -0.00272
La1 0.00038 -0.00060 -0.00076
La2 -0.00009 -0.00090 -0.00283
La3 -0.00046 0.00011 0.00087
La4 -0.00099 -0.00105 0.00117

Se13 moved by -0.00002 -0.00002 -0.01500; energy -294489.570279
Li1 0.00013 -0.00005 0.00007
Li2 0.00262 0.00062 -0.00053
Li3 0.00101 -0.00080 -0.00031
Li4 0.00008 0.00044 0.00117
Cl1 -0.00102 0.00191 -0.00116
Cl2 0.00013 -0.00021 -0.00065
Cl3 0.00042 -0.00019 -0.00002
Cl4 0.00029 0.00079 0.00050
Ge1 0.00066 -0.00136 -0.00163
Ge2 -0.00040 -0.00039 0.00182
Ge3 0.00204 0.00240 -0.00029
Ge4 0.00040 0.00110 -0.00050
Ge5 0.00036 -0.00055 0.00194
Ge6 -0.00187 -0.00079 0.00338
Ge7 0.00053 0.00178 -0.00070
Ge8 0.00028 0.00079 0.00051
Ge9 -0.00106 -0.00132 0.00000
Ge10 0.00029 -0.00005 0.00008
Ge11 0.00822 0.00177 -0.01522
Ge12 0.00251 0.00069 0.00189
Se1 0.00071 0.00202 0.00079
Se2 -0.00137 0.00092 0.00005
Se3 -0.00026 0.00023 -0.00086
Se4 -0.00022 0.00062 -0.00105
Se5 0.00033 -0.00088 0.00014
Se6 -0.00136 -0.00316 0.00086
Se7 -0.00064 0.00045 0.00111
Se8 -0.00252 0.00162 -0.00020
Se9 -0.00012 0.00059 0.00098
Se10 0.00013 -0.00019 -0.00016
Se11 0.00033 -0.00119 0.00355
Se12 -0.00038 0.00010 -0.00054
Se13 -0.00933 0.00115 0.08039
Se14 0.00045 -0.00078 -0.00937
Se15 0.00131 -0.00207 -0.00228
Se16 0.00014 -0.00001 -0.00108
Se17 -0.00061 -0.00101 -0.00011
Se18 0.00005 -0.00101 0.00041
Se19 -0.00061 -0.00025 -0.00025
Se20 -0.00029 -0.00073 -0.00048
Se21 0.00838 -0.00312 -0.00500
Se22 -0.00830 0.00132 -0.00097
Se23 -0.00046 -0.00021 -0.00068
Se24 0.00042 0.00057 -0.00029
Se25 -0.00027 -0.00028 -0.00036
Se26 0.00077 -0.00122 -0.00074
Se27 -0.00047 -0.00063 0.00042
Se28 -0.00031 0.00058 -0.00012
Se29 0.00004 0.00014 -0.00083
Se30 -0.00026 -0.00050 -0.00002
Se31 -0.00026 -0.00025 -0.00220
Se32 -0.00073 0.00166 -0.01481
Se33 -0.00053 0.00123 -0.00118
Se34 -0.00064 -0.00078 0.00238
Se35 -0.00008 0.00050 -0.00006
Se36 0.00000 0.00079 -0.00013
Y1 0.00173 -0.02316 -0.02341
Y2 0.00027 0.00051 0.00072
Y3 0.00006 0.01940 -0.01926
Y4 -0.00135 -0.00133 0.00243
La1 -0.00034 -0.00060 0.00137
La2 0.00104 0.00114 0.00323
La3 -0.00116 -0.00025 -0.00100
La4 0.00108 0.00148 -0.00172

Se14 moved by 0.01500 -0.00002 0.00000; energy -294489.569412
Li1 0.00011 -0.00006 0.00035
Li2 0.00310 0.00028 -0.00055
Li3 0.00030 -0.00091 -0.00088
Li4 -0.00004 0.00062 0.00135
Cl1 -0.00052 -0.00079 -0.00101
Cl2 0.00050 -0.00036 -0.00094
Cl3 0.00071 0.00046 -0.00019
Cl4 0.00019 0.00112 0.00005
Ge1 0.00037 0.00285 -0.00025
Ge2 -0.00015 -0.00122 0.00148
Ge3 0.00151 -0.00006 -0.00040
Ge4 -0.00043 0.00030 0.00051
Ge5 0.00260 -0.00239 0.00400
Ge6 0.14607 0.00090 0.00412
Ge7 0.00029 0.00019 0.00030
Ge8 -0.00062 0.00050 -0.00149
Ge9 -0.00017 -0.00051 -0.00028
Ge10 -0.00017 -0.00081 -0.00063
Ge11 0.00297 -0.00181 -0.00402
Ge12 0.00038 -0.00061 -0.00027
Se1 0.00025 0.00048 -0.00011
Se2 0.00496 -0.00208 -0.00413
Se3 -0.00015 0.00068 -0.00040
Se4 0.00596 -0.00182 -0.00722
Se5 -0.00007 -0.00019 -0.00042
Se6 -0.00083 -0.00191 0.00049
Se7 -0.00029 0.00021 -0.00108
Se8 0.00841 0.00769 -0.00153
Se9 0.00045 -0.00070 0.00078
Se10 0.00143 -0.00007 0.00054
Se11 -0.00059 -0.00075 0.00077
Se12 0.00470 0.00068 -0.00053
Se13 -0.00126 -0.00049 0.00022
Se14 -0.19494 0.00431 -0.00359
Se15 -0.00115 -0.00042 -0.00054
Se16 -0.00121 0.00141 0.00205
Se17 -0.00044 -0.00019 -0.00022
Se18 0.00105 0.00007 0.00033
Se19 -0.00021 0.00044 -0.00005
Se20 0.00017 -0.00020 -0.00015
Se21 0.00806 -0.00353 0.00906
Se22 -0.00070 0.00050 0.00053
Se23 0.00415 -0.00136 0.00214
Se24 0.00027 0.00039 0.00025
Se25 0.00031 -0.00033 0.00097
Se26 -0.00041 -0.00055 -0.00011
Se27 0.00025 -0.00017 -0.00011
Se28 0.00078 0.00067 -0.00046
Se29 0.00021 0.00057 -0.00100
Se30 0.00050 -0.00018 0.00025
Se31 -0.00189 -0.00097 0.00002
Se32 -0.00022 -0.00025 0.00016
Se33 0.00042 -0.00014 0.00022
Se34 -0.00127 0.00150 -0.00167
Se35 0.00001 0.00084 -0.00002
Se36 0.00008 0.00063 -0.00007
Y1 0.00841 -0.00172 0.00528
Y2 -0.00018 0.00034 -0.00004
Y3 -0.00060 0.00034 -0.00003
Y4 -0.00085 0.00075 -0.00061
La1 -0.00290 -0.00017 0.00173
La2 0.00563 -0.00166 -0.00397
La3 -0.00273 -0.00053 0.00137
La4 -0.00058 0.00020 -0.00036

Se14 moved by -0.01500 0.00002 0.00000; energy -294489.569349
Li1 0.00028 -0.00048 0.00042
Li2 0.00182 0.00122 0.00000
Li3 0.00185 -0.00059 0.00111
Li4 0.00037 -0.00013 0.00109
Cl1 -0.00038 0.00063 0.00055
Cl2 -0.00101 0.00078 -0.00085
Cl3 0.00015 -0.00085 -0.00009
Cl4 0.00032 0.00067 0.00036
Ge1 0.00103 -0.00169 -0.00097
Ge2 0.00033 0.00060 -0.00036
Ge3 0.00040 0.00211 -0.00067
Ge4 0.00043 0.00142 0.00052
Ge5 -0.00296 0.00179 -0.00305
Ge6 -0.15672 -0.00007 -0.00362
Ge7 0.00089 0.00026 0.00003
Ge8 0.00145 0.00109 0.00103
Ge9 -0.00023 -0.00019 -0.00015
Ge10 0.00089 0.00072 -0.00072
Ge11 -0.00240 0.00298 0.00322
Ge12 -0.00120 0.00099 0.00007
Se1 0.00025 0.00043 -0.00004
Se2 -0.00516 0.00163 0.00372
Se3 0.00084 -0.00060 0.00008
Se4 -0.00687 0.00295 0.00761
Se5 -0.00040 -0.00071 -0.00009
Se6 -0.00101 -0.00276 -0.00012
Se7 -0.00087 0.00029 0.00029
Se8 -0.00997 -0.00544 0.00204
Se9 -0.00122 0.00067 0.00034
Se10 -0.00132 -0.00029 -0.00031
Se11 -0.00077 -0.00153 -0.00039
Se12 -0.00711 -0.00172 0.00019
Se13 0.00175 0.00068 0.00060
Se14 0.20642 -0.00517 0.00270
Se15 0.00075 -0.00027 -0.00013
Se16 0.00157 -0.00147 -0.00218
Se17 -0.00053 -0.00095 -0.00062
Se18 -0.00091 -0.00131 0.00067
Se19 -0.00069 -0.00059 0.00070
Se20 -0.00046 -0.00074 0.00025
Se21 -0.00898 0.00372 -0.00953
Se22 0.00070 -0.00053 -0.00049
Se23 -0.00512 0.00037 -0.00262
Se24 0.00013 0.00029 0.00005
Se25 -0.00090 -0.00021 -0.00038
Se26 -0.00050 -0.00038 -0.00011
Se27 -0.00003 -0.00010 0.00005
Se28 -0.00107 -0.00002 0.00057
Se29 -0.00016 -0.00039 0.00026
Se30 0.00034 -0.00035 0.00022
Se31 0.00172 0.00058 -0.00011
Se32 0.00047 -0.00015 0.00020
Se33 0.00027 -0.00002 0.00018
Se34 0.00098 -0.00131 0.00239
Se35 -0.00020 0.00014 0.00043
Se36 0.00002 0.00031 -0.00009
Y1 -0.00653 0.00182 -0.00496
Y2 0.00058 0.00058 -0.00046
Y3 -0.00067 -0.00019 -0.00067
Y4 -0.00084 0.00010 0.00033
La1 0.00300 -0.00101 -0.00114
La2 -0.00467 0.00179 0.00429
La3 0.00115 0.00040 -0.00147
La4 0.00070 0.00022 -0.00016

Se14 moved by 0.00723 0.01314 0.00000; energy -294489.570100
Li1 0.00023 -0.00052 0.00009
Li2 0.00267 -0.00041 -0.00124
Li3 -0.00027 -0.00098 -0.00173
Li4 0.00036 -0.00014 0.00128
Cl1 -0.00191 0.00360 0.00288
Cl2 0.00002 0.00014 -0.00090
Cl3 0.00058 0.00060 0.00007
Cl4 0.00042 0.00128 0.00023
Ge1 0.00069 0.00114 -0.00069
Ge2 -0.00023 -0.00036 0.00125
Ge3 -0.00103 -0.00238 -0.00029
Ge4 -0.00069 -0.00031 0.00049
Ge5 0.00103 -0.00110 0.00330
Ge6 0.05955 0.01101 0.00167
Ge7 0.00026 0.00031 0.00026
Ge8 -0.00061 0.00159 -0.00057
Ge9 -0.00014 -0.00058 -0.00030
Ge10 -0.00022 -0.00144 -0.00085
Ge11 0.00144 0.00002 -0.00291
Ge12 0.00014 -0.00018 -0.00012
Se1 0.00024 0.00052 -0.00016
Se2 0.00250 -0.00093 -0.00233
Se3 0.00008 0.00038 -0.00048
Se4 0.00166 -0.00287 -0.00396
Se5 -0.00010 -0.00036 -0.00042
Se6 -0.00035 -0.00119 0.00052
Se7 0.00076 -0.00019 -0.00122
Se8 0.00682 0.00507 -0.00061
Se9 0.00046 -0.00063 0.00084
Se10 0.00091 -0.00064 -0.00003
Se11 -0.00054 -0.00130 0.00104
Se12 0.01296 0.00188 -0.00053
Se13 -0.00106 -0.00166 0.00049
Se14 -0.09133 -0.06897 -0.00261
Se15 0.00003 0.00478 -0.00045
Se16 -0.00187 0.00187 0.00263
Se17 -0.00033 -0.00012 -0.00021
Se18 0.00239 0.00183 0.00032
Se19 0.00020 0.00148 0.00002
Se20 0.00008 -0.00042 -0.00003
Se21 0.00167 -0.00308 0.00300
Se22 -0.00040 0.00019 0.00026
Se23 0.00198 -0.00108 0.00071
Se24 0.00026 0.00043 0.00031
Se25 0.00141 -0.00124 0.00134
Se26 -0.00042 -0.00054 -0.00012
Se27 0.00024 -0.00021 -0.00011
Se28 0.00052 0.00037 -0.00012
Se29 0.00021 0.00015 -0.00120
Se30 0.00048 -0.00027 0.00020
Se31 -0.00167 -0.00246 -0.00072
Se32 -0.00012 -0.00041 0.00009
Se33 0.00047 -0.00016 0.00018
Se34 -0.00198 0.00200 -0.00236
Se35 0.00011 0.00109 -0.00003
Se36 0.00008 0.00065 -0.00009
Y1 0.00553 0.02593 -0.01412
Y2 -0.00029 0.00041 0.00001
Y3 -0.00063 0.00077 0.00029
Y4 -0.00079 0.00132 -0.00079
La1 -0.00416 0.00092 0.00373
La2 0.00444 0.02604 0.01522
La3 -0.00211 -0.00099 -0.00005
La4 -0.00064 0.00032 -0.00037

Se14 moved by -0.00723 -0.01314 0.00000; energy -294489.570117
Li1 0.00017 -0.00003 0.00066
Li2 0.00224 0.00191 0.00069
Li3 0.00241 -0.00053 0.00197
Li4 -0.00001 0.00062 0.00116
Cl1 0.00106 -0.00384 -0.00340
Cl2 -0.00053 0.00026 -0.00089
Cl3 0.00027 -0.00099 -0.00035
Cl4 0.00010 0.00050 0.00019
Ge1 0.00062 -0.00009 -0.00055
Ge2 0.00038 -0.00026 -0.00008
Ge3 0.00290 0.00440 -0.00077
Ge4 0.00068 0.00201 0.00054
Ge5 -0.00131 0.00043 -0.00230
Ge6 -0.06143 -0.00936 -0.00110
Ge7 0.00092 0.00015 0.00008
Ge8 0.00141 0.00002 0.00011
Ge9 -0.00026 -0.00013 -0.00014
Ge10 0.00093 0.00133 -0.00051
Ge11 -0.00080 0.00108 0.00204
Ge12 -0.00094 0.00053 -0.00009
Se1 0.00026 0.00039 0.00000
Se2 -0.00274 0.00052 0.00196
Se3 0.00059 -0.00028 0.00015
Se4 -0.00230 0.00394 0.00406
Se5 -0.00036 -0.00054 -0.00010
Se6 -0.00148 -0.00347 -0.00015
Se7 -0.00189 0.00068 0.00043
Se8 -0.00841 -0.00290 0.00115
Se9 -0.00123 0.00061 0.00028
Se10 -0.00080 0.00027 0.00027
Se11 -0.00081 -0.00096 -0.00065
Se12 -0.01548 -0.00297 0.00020
Se13 0.00153 0.00183 0.00032
Se14 0.09377 0.06564 0.00170
Se15 -0.00041 -0.00537 -0.00023
Se16 0.00218 -0.00188 -0.00271
Se17 -0.00063 -0.00102 -0.00064
Se18 -0.00223 -0.00305 0.00068
Se19 -0.00110 -0.00162 0.00064
Se20 -0.00037 -0.00052 0.00013
Se21 -0.00228 0.00318 -0.00310
Se22 0.00038 -0.00020 -0.00020
Se23 -0.00305 0.00011 -0.00126
Se24 0.00014 0.00025 0.00000
Se25 -0.00196 0.00067 -0.00073
Se26 -0.00048 -0.00040 -0.00010
Se27 -0.00002 -0.00006 0.00005
Se28 -0.00080 0.00028 0.00022
Se29 -0.00015 0.00005 0.00045
Se30 0.00036 -0.00026 0.00026
Se31 0.00147 0.00205 0.00064
Se32 0.00035 0.00000 0.00027
Se33 0.00022 0.00001 0.00021
Se34 0.00165 -0.00176 0.00303
Se35 -0.00029 -0.00011 0.00044
Se36 0.00002 0.00030 -0.00007
Y1 -0.00364 -0.02480 0.01343
Y2 0.00068 0.00051 -0.00051
Y3 -0.00065 -0.00062 -0.00097
Y4 -0.00090 -0.00046 0.00048
La1 0.00423 -0.00214 -0.00315
La2 -0.00346 -0.02487 -0.01391
La3 0.00053 0.00085 -0.00008
La4 0.00075 0.00010 -0.00015

Se14 moved by 0.00002 0.00002 0.01500; energy -294489.570378
Li1 0.00009 -0.00010 0.00038
Li2 0.00260 0.00057 -0.00004
Li3 0.00096 -0.00082 0.00060
Li4 0.00013 0.00049 0.00154
Cl1 -0.00117 0.00190 0.00092
Cl2 0.00019 -0.00026 -0.00109
Cl3 0.00043 -0.00032 -0.00040
Cl4 0.00026 0.00088 0.00010
Ge1 0.00069 0.00023 -0.00218
Ge2 0.00032 -0.00247 0.00200
Ge3 0.00121 0.00119 0.00058
Ge4 0.00106 0.00226 0.00040
Ge5 0.00245 -0.00006 -0.00164
Ge6 0.00145 0.00020 0.01373
Ge7 0.00052 0.00009 -0.00050
Ge8 0.00013 0.00253 0.00068
Ge9 -0.00018 -0.00029 -0.00095
Ge10 -0.00048 -0.00119 -0.00103
Ge11 -0.00172 -0.00094 -0.00353
Ge12 -0.00030 0.00000 -0.00144
Se1 0.00006 0.00026 0.00041
Se2 -0.00165 0.00125 -0.00077
Se3 -0.00007 0.00020 0.00055
Se4 -0.00791 0.00256 0.00102
Se5 -0.00018 -0.00014 0.00001
Se6 -0.00130 -0.00316 -0.00055
Se7 -0.00225 0.00082 0.00010
Se8 -0.00086 0.00094 -0.00141
Se9 -0.00048 0.00032 0.00078
Se10 -0.00043 -0.00065 -0.00034
Se11 0.00001 -0.00056 0.00052
Se12 -0.00055 -0.00060 -0.00361
Se13 0.00016 -0.00113 0.00923
Se14 -0.00361 -0.00250 -0.06702
Se15 -0.00052 -0.00069 -0.00261
Se16 -0.00119 0.00149 0.00196
Se17 -0.00050 -0.00097 -0.00034
Se18 -0.00008 -0.00097 0.00020
Se19 0.00014 0.00188 -0.00049
Se20 -0.00022 -0.00069 0.00054
Se21 0.00886 -0.00365 0.00430
Se22 0.00007 0.00010 0.00091
Se23 0.00023 -0.00106 -0.00078
Se24 0.00035 0.00048 0.00062
Se25 0.00119 -0.00099 0.00125
Se26 -0.00051 -0.00043 0.00053
Se27 0.00020 -0.00011 0.00022
Se28 0.00014 0.00098 -0.00044
Se29 -0.00063 -0.00015 -0.00013
Se30 0.00049 -0.00022 0.00066
Se31 -0.00054 0.00091 0.00746
Se32 0.00013 -0.00023 0.00225
Se33 0.00035 -0.00011 0.00120
Se34 0.00136 -0.00158 0.00227
Se35 -0.00014 0.00082 0.00028
Se36 0.00006 0.00046 0.00017
Y1 0.00192 -0.01826 0.01849
Y2 0.00025 0.00046 -0.00119
Y3 -0.00008 0.00132 -0.00289
Y4 -0.00116 -0.00062 -0.00270
La1 0.00094 0.00026 0.00150
La2 0.00076 0.02012 0.02016
La3 -0.00112 -0.00030 0.00073
La4 -0.00037 0.00024 -0.00118

Se14 moved by -0.00002 -0.00002 -0.01500; energy -294489.570393
Li1 0.00030 -0.00045 0.00038
Li2 0.00231 0.00091 -0.00052
Li3 0.00117 -0.00069 -0.00039
Li4 0.00021 0.00000 0.00090
Cl1 0.00029 -0.00211 -0.00141
Cl2 -0.00069 0.00067 -0.00070
Cl3 0.00043 -0.00005 0.00011
Cl4 0.00025 0.00091 0.00032
Ge1 0.00050 0.00094 0.00094
Ge2 -0.00018 0.00190 -0.00088
Ge3 0.00069 0.00079 -0.00164
Ge4 -0.00105 -0.00056 0.00064
Ge5 -0.00270 -0.00059 0.00267
Ge6 -0.00056 0.00107 -0.01314
Ge7 0.00065 0.00038 0.00083
Ge8 0.00068 -0.00090 -0.00113
Ge9 -0.00022 -0.00042 0.00052
Ge10 0.00121 0.00108 -0.00035
Ge11 0.00239 0.00207 0.00265
Ge12 -0.00047 0.00035 0.00124
Se1 0.00043 0.00065 -0.00056
Se2 0.00130 -0.00165 0.00046
Se3 0.00073 -0.00011 -0.00090
Se4 0.00720 -0.00151 -0.00092
Se5 -0.00029 -0.00075 -0.00052
Se6 -0.00053 -0.00147 0.00092
Se7 0.00113 -0.00034 -0.00091
Se8 -0.00073 0.00118 0.00190
Se9 -0.00027 -0.00037 0.00035
Se10 0.00055 0.00027 0.00057
Se11 -0.00137 -0.00171 -0.00012
Se12 -0.00156 -0.00034 0.00327
Se13 0.00031 0.00135 -0.00873
Se14 0.00320 -0.00080 0.06619
Se15 0.00011 0.00004 0.00194
Se16 0.00152 -0.00153 -0.00206
Se17 -0.00046 -0.00016 -0.00051
Se18 0.00025 -0.00025 0.00080
Se19 -0.00102 -0.00197 0.00114
Se20 -0.00007 -0.00025 -0.00044
Se21 -0.00961 0.00377 -0.00447
Se22 -0.00009 -0.00012 -0.00084
Se23 -0.00135 0.00010 0.00021
Se24 0.00004 0.00020 -0.00032
Se25 -0.00174 0.00042 -0.00063
Se26 -0.00039 -0.00050 -0.00075
Se27 0.00003 -0.00016 -0.00028
Se28 -0.00043 -0.00034 0.00055
Se29 0.00068 0.00035 -0.00063
Se30 0.00035 -0.00031 -0.00020
Se31 0.00034 -0.00127 -0.00729
Se32 0.00011 -0.00018 -0.00190
Se33 0.00034 -0.00004 -0.00081
Se34 -0.00168 0.00180 -0.00157
Se35 -0.00005 0.00016 0.00014
Se36 0.00004 0.00048 -0.00032
Y1 0.00004 0.01947 -0.01881
Y2 0.00014 0.00045 0.00070
Y3 -0.00120 -0.00121 0.00221
Y4 -0.00054 0.00144 0.00239
La1 -0.00091 -0.00145 -0.00086
La2 0.00028 -0.01899 -0.01927
La3 -0.00050 0.00015 -0.00083
La4 0.00048 0.00018 0.00065

Se15 moved by 0.01500 -0.00002 0.00000; energy -294489.569955
Li1 -0.00003 -0.00011 0.00014
Li2 0.00171 0.00018 -0.00044
Li3 0.00164 -0.00112 -0.00051
Li4 -0.00086 0.00057 0.00089
Cl1 -0.00027 -0.00012 -0.00003
Cl2 0.00281 0.00040 0.00087
Cl3 0.00086 -0.00015 -0.00009
Cl4 0.00101 0.00070 0.00006
Ge1 -0.00006 0.00327 -0.00055
Ge2 -0.00018 -0.00018 0.00053
Ge3 0.06932 0.07165 0.00295
Ge4 0.00274 0.00136 0.00213
Ge5 0.00163 -0.00054 0.00161
Ge6 -0.00059 -0.00028 0.00005
Ge7 0.00045 0.00021 0.00021
Ge8 0.00003 0.00095 -0.00026
Ge9 0.00046 -0.00049 -0.00026
Ge10 0.00322 0.00036 -0.00218
Ge11 0.00227 0.00037 -0.00158
Ge12 -0.00018 -0.00001 -0.00015
Se1 -0.00024 0.00051 -0.00020
Se2 0.00007 -0.00048 -0.00018
Se3 0.00016 0.00023 -0.00007
Se4 -0.00018 0.00244 -0.00220
Se5 -0.00017 -0.00044 -0.00030
Se6 0.00417 0.00336 -0.00525
Se7 -0.00060 -0.00003 -0.00064
Se8 0.00237 -0.00224 -0.00050
Se9 0.00075 -0.00115 0.00070
Se10 0.00025 -0.00034 0.00006
Se11 -0.00049 0.00004 0.00086
Se12 -0.00134 -0.00063 -0.00003
Se13 -0.00097 -0.00133 -0.00113
Se14 -0.00069 0.00023 -0.00084
Se15 -0.12410 -0.05136 -0.01105
Se16 -0.00124 0.00043 -0.00101
Se17 -0.00090 -0.00031 -0.00048
Se18 -0.00311 -0.00718 0.00023
Se19 0.00223 0.00392 0.00599
Se20 -0.00006 -0.00043 0.00005
Se21 -0.00001 0.00295 0.00376
Se22 -0.00025 0.00023 0.00019
Se23 -0.00039 -0.00076 -0.00016
Se24 -0.00038 0.00043 0.00042
Se25 -0.00004 -0.00019 0.00038
Se26 -0.00051 -0.00051 -0.00014
Se27 0.00018 -0.00015 -0.00006
Se28 -0.00007 0.00027 0.00001
Se29 0.00002 0.00092 -0.00114
Se30 0.00041 -0.00026 0.00022
Se31 -0.00153 -0.00176 0.00126
Se32 0.00017 -0.00006 0.00012
Se33 0.00012 -0.00015 0.00017
Se34 -0.00143 0.00037 0.00103
Se35 -0.00038 0.00073 0.00008
Se36 0.00001 0.00051 -0.00008
Y1 0.02263 -0.01188 -0.01560
Y2 0.00007 0.00048 -0.00008
Y3 -0.00029 -0.00031 -0.00031
Y4 -0.00051 -0.00002 -0.00012
La1 0.00041 0.00024 0.00145
La2 0.02249 -0.01326 0.02103
La3 -0.00256 -0.00031 0.00047
La4 -0.00008 0.00024 -0.00033

Se15 moved by -0.01500 0.00002 0.00000; energy -294489.569969
Li1 0.00042 -0.00044 0.00062
Li2 0.00320 0.00131 -0.00012
Li3 0.00050 -0.00038 0.00072
Li4 0.00121 -0.00008 0.00155
Cl1 -0.00062 -0.00005 -0.00043
Cl2 -0.00340 0.00001 -0.00272
Cl3 -0.00001 -0.00024 -0.00019
Cl4 -0.00049 0.00108 0.00035
Ge1 0.00134 -0.00212 -0.00069
Ge2 0.00034 -0.00041 0.00061
Ge3 -0.06627 -0.06653 -0.00383
Ge4 -0.00273 0.00037 -0.00111
Ge5 -0.00194 -0.00010 -0.00062
Ge6 0.00061 0.00152 0.00052
Ge7 0.00073 0.00025 0.00013
Ge8 0.00079 0.00064 -0.00020
Ge9 -0.00086 -0.00022 -0.00017
Ge10 -0.00248 -0.00044 0.00083
Ge11 -0.00169 0.00075 0.00074
Ge12 -0.00062 0.00038 -0.00005
Se1 0.00073 0.00040 0.00004
Se2 -0.00036 0.00008 -0.00014
Se3 0.00051 -0.00014 -0.00026
Se4 -0.00047 -0.00147 0.00235
Se5 -0.00030 -0.00046 -0.00021
Se6 -0.00590 -0.00791 0.00549
Se7 -0.00055 0.00051 -0.00015
Se8 -0.00397 0.00424 0.00101
Se9 -0.00149 0.00111 0.00042
Se10 -0.00015 -0.00003 0.00017
Se11 -0.00088 -0.00235 -0.00049
Se12 -0.00082 -0.00031 -0.00032
Se13 0.00146 0.00152 0.00188
Se14 0.00121 -0.00130 -0.00021
Se15 0.12214 0.04838 0.01025
Se16 0.00158 -0.00048 0.00087
Se17 -0.00007 -0.00082 -0.00036
Se18 0.00325 0.00591 0.00076
Se19 -0.00308 -0.00398 -0.00521
Se20 -0.00023 -0.00051 0.00005
Se21 -0.00060 -0.00294 -0.00397
Se22 0.00024 -0.00025 -0.00016
Se23 -0.00070 -0.00020 -0.00039
Se24 0.00077 0.00025 -0.00012
Se25 -0.00055 -0.00037 0.00020
Se26 -0.00040 -0.00043 -0.00008
Se27 0.00004 -0.00012 0.00000
Se28 -0.00023 0.00037 0.00009
Se29 0.00002 -0.00075 0.00040
Se30 0.00043 -0.00027 0.00025
Se31 0.00135 0.00137 -0.00129
Se32 0.00008 -0.00035 0.00023
Se33 0.00057 -0.00001 0.00023
Se34 0.00112 -0.00015 -0.00026
Se35 0.00019 0.00025 0.00033
Se36 0.00008 0.00043 -0.00007
Y1 -0.02061 0.01163 0.01534
Y2 0.00033 0.00044 -0.00041
Y3 -0.00098 0.00044 -0.00038
Y4 -0.00119 0.00086 -0.00017
La1 -0.00036 -0.00141 -0.00082
La2 -0.02142 0.01316 -0.02005
La3 0.00098 0.00017 -0.00059
La4 0.00021 0.00018 -0.00019

Se15 moved by 0.00723 0.01314 0.00000; energy -294489.569501
Li1 0.00004 -0.00027 0.00018
Li2 0.00143 -0.00017 -0.00038
Li3 0.00015 -0.00135 0.00100
Li4 0.00014 0.00036 0.00133
Cl1 -0.00047 0.00025 -0.00007
Cl2 0.00091 -0.00006 -0.00021
Cl3 0.00085 -0.00042 -0.00015
Cl4 0.00144 0.00057 -0.00017
Ge1 0.00139 -0.00028 -0.00062
Ge2 0.00007 -0.00102 0.00073
Ge3 0.08474 0.11330 0.00570
Ge4 0.00350 0.00193 0.00392
Ge5 0.00011 -0.00088 0.00176
Ge6 -0.00309 -0.00070 -0.00008
Ge7 0.00045 0.00003 0.00021
Ge8 0.00056 -0.00046 -0.00068
Ge9 0.00080 -0.00038 -0.00028
Ge10 0.00352 0.00055 -0.00408
Ge11 0.00087 0.00039 -0.00148
Ge12 -0.00035 -0.00037 -0.00019
Se1 -0.00046 0.00048 -0.00036
Se2 -0.00029 0.00027 -0.00060
Se3 0.00035 0.00034 -0.00018
Se4 0.00175 0.00427 -0.00344
Se5 -0.00014 -0.00041 -0.00032
Se6 0.00692 0.00186 -0.00699
Se7 -0.00229 -0.00002 0.00067
Se8 -0.00212 0.00093 0.00039
Se9 -0.00064 0.00078 0.00041
Se10 -0.00024 0.00023 0.00045
Se11 0.00009 0.00062 0.00090
Se12 -0.00007 0.00009 -0.00010
Se13 0.00096 0.00067 0.00120
Se14 -0.00024 0.00486 -0.00100
Se15 -0.10661 -0.15360 -0.00827
Se16 -0.00007 -0.00194 -0.00021
Se17 -0.00080 -0.00042 -0.00095
Se18 0.00505 0.01011 0.00235
Se19 0.00466 0.00229 0.00737
Se20 -0.00004 -0.00034 0.00015
Se21 0.00232 0.00483 0.00540
Se22 -0.00013 0.00038 0.00039
Se23 -0.00064 -0.00009 0.00034
Se24 -0.00059 0.00049 0.00060
Se25 -0.00282 -0.00011 -0.00187
Se26 -0.00045 -0.00041 -0.00015
Se27 0.00015 -0.00008 -0.00003
Se28 -0.00028 0.00048 -0.00008
Se29 0.00097 0.00123 -0.00087
Se30 0.00055 -0.00019 0.00029
Se31 0.00040 0.00021 -0.00066
Se32 0.00014 -0.00024 0.00020
Se33 0.00014 -0.00042 0.00028
Se34 -0.00063 -0.00205 0.00077
Se35 -0.00024 0.00080 0.00088
Se36 0.00006 0.00057 -0.00004
Y1 0.00279 0.00614 -0.00173
Y2 -0.00023 0.00009 -0.00033
Y3 -0.00056 0.00051 -0.00086
Y4 -0.00092 0.00092 0.00032
La1 -0.00239 -0.00318 -0.00226
La2 0.00164 0.00719 0.00168
La3 -0.00156 0.00106 0.00004
La4 -0.00052 -0.00020 -0.00020

Se15 moved by -0.00723 -0.01314 0.00000; energy -294489.569562
Li1 0.00035 -0.00027 0.00058
Li2 0.00348 0.00165 -0.00018
Li3 0.00197 -0.00017 -0.00076
Li4 0.00020 0.00014 0.00111
Cl1 -0.00041 -0.00042 -0.00040
Cl2 -0.00141 0.00048 -0.00158
Cl3 0.00001 0.00004 -0.00012
Cl4 -0.00090 0.00120 0.00058
Ge1 -0.00012 0.00135 -0.00062
Ge2 0.00007 0.00042 0.00042
Ge3 -0.07685 -0.10352 -0.00610
Ge4 -0.00343 -0.00017 -0.00285
Ge5 -0.00043 0.00021 -0.00074
Ge6 0.00315 0.00181 0.00068
Ge7 0.00073 0.00042 0.00013
Ge8 0.00025 0.00207 0.00022
Ge9 -0.00117 -0.00032 -0.00015
Ge10 -0.00273 -0.00062 0.00266
Ge11 -0.00025 0.00069 0.00059
Ge12 -0.00046 0.00073 -0.00001
Se1 0.00093 0.00043 0.00021
Se2 -0.00001 -0.00066 0.00027
Se3 0.00033 -0.00024 -0.00015
Se4 -0.00244 -0.00333 0.00363
Se5 -0.00033 -0.00048 -0.00019
Se6 -0.00850 -0.00642 0.00714
Se7 0.00116 0.00052 -0.00147
Se8 0.00042 0.00118 0.00014
Se9 -0.00012 -0.00079 0.00071
Se10 0.00035 -0.00060 -0.00022
Se11 -0.00145 -0.00292 -0.00052
Se12 -0.00208 -0.00100 -0.00025
Se13 -0.00046 -0.00044 -0.00042
Se14 0.00079 -0.00609 -0.00004
Se15 0.09985 0.14495 0.00702
Se16 0.00038 0.00188 0.00005
Se17 -0.00016 -0.00072 0.00010
Se18 -0.00481 -0.01096 -0.00133
Se19 -0.00534 -0.00233 -0.00648
Se20 -0.00024 -0.00059 -0.00005
Se21 -0.00305 -0.00484 -0.00563
Se22 0.00012 -0.00040 -0.00036
Se23 -0.00044 -0.00086 -0.00089
Se24 0.00097 0.00019 -0.00029
Se25 0.00224 -0.00045 0.00246
Se26 -0.00047 -0.00053 -0.00006
Se27 0.00007 -0.00018 -0.00003
Se28 -0.00001 0.00017 0.00018
Se29 -0.00091 -0.00105 0.00013
Se30 0.00030 -0.00033 0.00018
Se31 -0.00056 -0.00057 0.00059
Se32 0.00011 -0.00016 0.00015
Se33 0.00054 0.00026 0.00012
Se34 0.00029 0.00224 0.00004
Se35 0.00004 0.00019 -0.00045
Se36 0.00004 0.00037 -0.00011
Y1 -0.00094 -0.00601 0.00197
Y2 0.00061 0.00082 -0.00017
Y3 -0.00070 -0.00038 0.00016
Y4 -0.00076 -0.00008 -0.00060
La1 0.00239 0.00194 0.00284
La2 -0.00078 -0.00685 -0.00133
La3 -0.00004 -0.00118 -0.00017
La4 0.00063 0.00061 -0.00032

Se15 moved by 0.00002 0.00002 0.01500; energy -294489.570365
Li1 0.00025 -0.00023 0.00052
Li2 0.00326 0.00135 0.00003
Li3 0.00087 -0.00011 0.00048
Li4 0.00024 0.00021 0.00140
Cl1 -0.00053 -0.00010 -0.00046
Cl2 0.00066 0.00019 -0.00056
Cl3 0.00021 -0.00026 -0.00066
Cl4 -0.00040 0.00107 0.00036
Ge1 0.00062 0.00056 -0.00029
Ge2 0.00050 -0.00139 0.00068
Ge3 0.00562 0.00764 0.01188
Ge4 0.00085 0.00347 -0.00196
Ge5 0.00219 -0.00097 0.00175
Ge6 0.00007 0.00040 -0.00046
Ge7 0.00060 0.00018 -0.00046
Ge8 -0.00027 0.00242 -0.00006
Ge9 -0.00011 -0.00022 -0.00142
Ge10 -0.00048 -0.00234 -0.00302
Ge11 -0.00199 0.00139 0.00146
Ge12 -0.00052 0.00021 -0.00088
Se1 0.00013 0.00016 0.00048
Se2 -0.00026 0.00004 -0.00081
Se3 0.00013 0.00025 0.00022
Se4 -0.00220 -0.00045 -0.00071
Se5 -0.00030 -0.00032 0.00012
Se6 -0.00822 -0.00746 0.00209
Se7 -0.00229 0.00043 0.00034
Se8 -0.00047 0.00119 -0.00134
Se9 -0.00054 0.00026 0.00039
Se10 0.00029 -0.00041 0.00008
Se11 -0.00066 -0.00180 -0.00029
Se12 -0.00104 -0.00071 -0.00001
Se13 0.00235 0.00200 0.00231
Se14 0.00004 -0.00061 -0.00280
Se15 -0.01159 -0.00252 -0.06891
Se16 0.00097 -0.00010 0.00770
Se17 -0.00046 -0.00148 -0.00012
Se18 0.00018 -0.00092 -0.00230
Se19 0.00547 0.00418 0.00220
Se20 -0.00005 -0.00058 0.00047
Se21 0.00258 0.00178 -0.00040
Se22 0.00031 -0.00023 0.00036
Se23 -0.00039 -0.00080 -0.00112
Se24 0.00039 0.00056 0.00081
Se25 0.00204 -0.00027 0.00231
Se26 -0.00060 -0.00047 0.00084
Se27 0.00013 -0.00012 0.00017
Se28 -0.00039 0.00050 0.00006
Se29 -0.00008 0.00061 -0.00085
Se30 0.00042 -0.00030 0.00054
Se31 -0.00230 -0.00214 0.00193
Se32 0.00018 -0.00016 0.00122
Se33 0.00027 -0.00012 0.00254
Se34 -0.00156 0.00115 0.01429
Se35 -0.00005 0.00140 0.00050
Se36 0.00003 0.00045 0.00023
Y1 -0.01359 0.00873 0.01415
Y2 0.00007 0.00037 -0.00104
Y3 0.00075 -0.00110 -0.00349
Y4 -0.00153 0.00127 -0.00312
La1 0.00001 -0.00125 0.00099
La2 0.02002 -0.01401 0.02170
La3 -0.00004 -0.00080 0.00095
La4 0.00021 0.00035 -0.00103

Se15 moved by -0.00002 -0.00002 -0.01500; energy -294489.570375
Li1 0.00014 -0.00031 0.00024
Li2 0.00166 0.00014 -0.00059
Li3 0.00127 -0.00140 -0.00026
Li4 0.00010 0.00029 0.00103
Cl1 -0.00036 -0.00008 -0.00001
Cl2 -0.00119 0.00022 -0.00125
Cl3 0.00064 -0.00013 0.00038
Cl4 0.00091 0.00071 0.00006
Ge1 0.00063 0.00055 -0.00095
Ge2 -0.00036 0.00080 0.00047
Ge3 -0.00417 -0.00620 -0.01306
Ge4 -0.00086 -0.00177 0.00295
Ge5 -0.00244 0.00033 -0.00071
Ge6 0.00005 0.00083 0.00104
Ge7 0.00057 0.00029 0.00079
Ge8 0.00108 -0.00080 -0.00040
Ge9 -0.00031 -0.00050 0.00099
Ge10 0.00119 0.00221 0.00168
Ge11 0.00267 -0.00025 -0.00234
Ge12 -0.00026 0.00015 0.00068
Se1 0.00037 0.00075 -0.00061
Se2 -0.00003 -0.00044 0.00049
Se3 0.00054 -0.00015 -0.00056
Se4 0.00154 0.00149 0.00079
Se5 -0.00017 -0.00058 -0.00063
Se6 0.00645 0.00282 -0.00171
Se7 0.00117 0.00006 -0.00115
Se8 -0.00121 0.00091 0.00185
Se9 -0.00022 -0.00029 0.00074
Se10 -0.00018 0.00003 0.00015
Se11 -0.00070 -0.00047 0.00069
Se12 -0.00113 -0.00022 -0.00034
Se13 -0.00189 -0.00182 -0.00158
Se14 0.00045 -0.00060 0.00176
Se15 0.01019 0.00382 0.06841
Se16 -0.00062 0.00006 -0.00762
Se17 -0.00051 0.00034 -0.00072
Se18 -0.00005 -0.00034 0.00329
Se19 -0.00628 -0.00427 -0.00154
Se20 -0.00023 -0.00036 -0.00037
Se21 -0.00328 -0.00170 0.00028
Se22 -0.00033 0.00021 -0.00030
Se23 -0.00069 -0.00017 0.00055
Se24 0.00001 0.00012 -0.00052
Se25 -0.00259 -0.00029 -0.00169
Se26 -0.00031 -0.00047 -0.00106
Se27 0.00009 -0.00015 -0.00023
Se28 0.00010 0.00014 0.00004
Se29 0.00013 -0.00041 0.00008
Se30 0.00042 -0.00023 -0.00007
Se31 0.00208 0.00174 -0.00195
Se32 0.00005 -0.00025 -0.00087
Se33 0.00043 -0.00003 -0.00215
Se34 0.00127 -0.00095 -0.01400
Se35 -0.00013 -0.00041 -0.00009
Se36 0.00007 0.00050 -0.00038
Y1 0.01608 -0.00921 -0.01428
Y2 0.00032 0.00055 0.00056
Y3 -0.00204 0.00125 0.00282
Y4 -0.00017 -0.00041 0.00281
La1 0.00002 0.00006 -0.00036
La2 -0.01828 0.01353 -0.02069
La3 -0.00155 0.00067 -0.00107
La4 -0.00010 0.00007 0.00050

Se16 moved by 0.01500 -0.00002 0.00000; energy -294489.569922
Li1 0.00017 -0.00024 0.00041
Li2 0.00255 0.00068 -0.00028
Li3 0.00104 -0.00080 0.00005
Li4 -0.00006 0.00029 0.00097
Cl1 -0.00038 -0.00015 -0.00029
Cl2 -0.00017 0.00020 -0.00086
Cl3 0.00077 -0.00023 -0.00035
Cl4 0.00027 0.00088 0.00021
Ge1 0.00027 0.00069 -0.00064
Ge2 -0.00005 -0.00027 0.00059
Ge3 0.00389 0.00142 0.00099
Ge4 0.00080 0.00075 0.00046
Ge5 -0.00074 -0.00132 0.00058
Ge6 0.00194 0.00034 -0.00094
Ge7 0.00020 0.00045 0.00020
Ge8 -0.00049 0.00347 -0.00028
Ge9 0.00289 0.00006 -0.00197
Ge10 0.07369 0.07070 -0.00255
Ge11 0.00044 0.00042 -0.00042
Ge12 0.00112 -0.00002 0.00084
Se1 -0.00036 0.00052 0.00020
Se2 -0.00014 -0.00019 -0.00017
Se3 0.00187 0.00272 -0.00294
Se4 -0.00039 0.00215 0.00218
Se5 -0.00013 -0.00043 -0.00027
Se6 -0.00148 -0.00232 -0.00003
Se7 -0.00060 0.00022 -0.00043
Se8 -0.00060 0.00114 0.00018
Se9 -0.00013 -0.00020 0.00066
Se10 0.00067 -0.00143 0.00008
Se11 -0.00069 -0.00113 0.00020
Se12 -0.00132 0.00032 0.00060
Se13 0.00029 0.00021 0.00040
Se14 -0.00113 -0.00213 -0.00187
Se15 -0.00160 0.00021 0.00048
Se16 -0.12895 -0.05215 0.00521
Se17 -0.00054 -0.00050 -0.00043
Se18 -0.00030 -0.00035 0.00067
Se19 0.00253 0.00415 -0.00546
Se20 0.00003 -0.00070 0.00005
Se21 -0.00047 0.00019 -0.00011
Se22 -0.00021 0.00017 0.00004
Se23 -0.00033 -0.00072 -0.00035
Se24 0.00572 0.00551 0.00699
Se25 0.00198 -0.00344 0.00031
Se26 -0.00030 -0.00051 0.00007
Se27 0.00027 -0.00027 -0.00009
Se28 -0.00009 0.00029 0.00002
Se29 0.00007 -0.00015 -0.00039
Se30 0.00040 0.00055 -0.00048
Se31 -0.00133 0.00066 -0.00001
Se32 -0.00125 -0.00139 0.00105
Se33 -0.00123 0.00020 -0.00041
Se34 -0.00039 0.00001 0.00042
Se35 -0.00311 -0.00540 -0.00006
Se36 -0.00031 0.00079 -0.00014
Y1 0.00119 -0.00043 0.00013
Y2 0.00050 0.00065 0.00111
Y3 -0.00033 -0.00026 -0.00041
Y4 0.02163 -0.01042 0.01647
La1 0.00022 -0.00039 -0.00089
La2 0.02327 -0.01337 -0.01922
La3 -0.00098 0.00015 0.00003
La4 -0.00005 0.00017 -0.00010

Se16 moved by -0.01500 0.00002 0.00000; energy -294489.569927
Li1 0.00023 -0.00030 0.00036
Li2 0.00237 0.00082 -0.00027
Li3 0.00110 -0.00071 0.00017
Li4 0.00041 0.00020 0.00147
Cl1 -0.00051 -0.00002 -0.00018
Cl2 -0.00034 0.00021 -0.00093
Cl3 0.00009 -0.00016 0.00007
Cl4 0.00024 0.00091 0.00021
Ge1 0.00100 0.00042 -0.00061
Ge2 0.00020 -0.00032 0.00056
Ge3 -0.00200 0.00061 -0.00206
Ge4 -0.00079 0.00096 0.00057
Ge5 0.00042 0.00071 0.00042
Ge6 -0.00191 0.00086 0.00152
Ge7 0.00099 0.00000 0.00013
Ge8 0.00132 -0.00184 -0.00018
Ge9 -0.00327 -0.00074 0.00155
Ge10 -0.07148 -0.06747 0.00106
Ge11 0.00020 0.00072 -0.00043
Ge12 -0.00195 0.00037 -0.00105
Se1 0.00086 0.00039 -0.00035
Se2 -0.00015 -0.00021 -0.00015
Se3 -0.00120 -0.00268 0.00265
Se4 -0.00025 -0.00117 -0.00211
Se5 -0.00034 -0.00047 -0.00025
Se6 -0.00035 -0.00233 0.00040
Se7 -0.00053 0.00027 -0.00038
Se8 -0.00109 0.00094 0.00036
Se9 -0.00063 0.00018 0.00046
Se10 -0.00056 0.00104 0.00015
Se11 -0.00067 -0.00114 0.00019
Se12 -0.00085 -0.00128 -0.00096
Se13 0.00018 -0.00002 0.00035
Se14 0.00165 0.00097 0.00083
Se15 0.00122 -0.00084 -0.00112
Se16 0.12723 0.04954 -0.00528
Se17 -0.00042 -0.00063 -0.00042
Se18 0.00046 -0.00088 0.00033
Se19 -0.00336 -0.00421 0.00598
Se20 -0.00032 -0.00024 0.00004
Se21 -0.00020 -0.00014 -0.00004
Se22 0.00019 -0.00019 0.00001
Se23 -0.00075 -0.00025 -0.00020
Se24 -0.00522 -0.00474 -0.00653
Se25 -0.00250 0.00282 0.00030
Se26 -0.00063 -0.00042 -0.00030
Se27 -0.00006 0.00001 0.00003
Se28 -0.00021 0.00036 0.00008
Se29 -0.00001 0.00034 -0.00036
Se30 0.00043 -0.00110 0.00096
Se31 0.00115 -0.00096 -0.00003
Se32 0.00149 0.00099 -0.00070
Se33 0.00193 -0.00035 0.00074
Se34 0.00008 0.00020 0.00027
Se35 0.00290 0.00635 0.00047
Se36 0.00040 0.00015 -0.00002
Y1 0.00069 0.00061 0.00015
Y2 -0.00009 0.00029 -0.00158
Y3 -0.00095 0.00039 -0.00026
Y4 -0.02303 0.01082 -0.01614
La1 -0.00016 -0.00079 0.00149
La2 -0.02218 0.01324 0.01909
La3 -0.00061 -0.00028 -0.00015
La4 0.00017 0.00025 -0.00043

Se16 moved by 0.00723 0.01314 0.00000; energy -294489.569546
Li1 0.00020 -0.00028 0.00036
Li2 0.00249 0.00058 -0.00026
Li3 0.00084 -0.00089 0.00011
Li4 0.00005 0.00021 0.00121
Cl1 -0.00045 0.00004 -0.00023
Cl2 -0.00025 0.00012 -0.00095
Cl3 0.00088 -0.00039 -0.00063
Cl4 0.00033 0.00082 0.00024
Ge1 0.00062 -0.00031 -0.00034
Ge2 -0.00005 -0.00047 0.00050
Ge3 0.00417 0.00176 0.00293
Ge4 0.00107 0.00096 0.00039
Ge5 -0.00331 -0.00144 0.00082
Ge6 0.00046 0.00016 -0.00109
Ge7 0.00065 -0.00072 -0.00006
Ge8 0.00129 -0.00018 -0.00023
Ge9 0.00325 0.00035 -0.00393
Ge10 0.08675 0.10640 -0.00352
Ge11 0.00031 0.00010 -0.00048
Ge12 -0.00023 -0.00012 0.00068
Se1 -0.00059 0.00050 0.00040
Se2 -0.00007 -0.00006 -0.00018
Se3 0.00402 0.00445 -0.00436
Se4 0.00144 0.00390 0.00334
Se5 -0.00010 -0.00038 -0.00014
Se6 -0.00157 -0.00235 -0.00013
Se7 -0.00056 0.00031 -0.00038
Se8 -0.00312 0.00096 0.00235
Se9 -0.00058 0.00038 0.00030
Se10 -0.00003 0.00088 0.00009
Se11 -0.00057 -0.00107 0.00023
Se12 -0.00044 0.00062 0.00046
Se13 0.00023 0.00008 0.00037
Se14 0.00086 -0.00013 0.00017
Se15 -0.00049 -0.00220 0.00001
Se16 -0.10956 -0.14546 0.00292
Se17 -0.00052 -0.00052 -0.00047
Se18 -0.00022 -0.00050 0.00005
Se19 0.00482 0.00250 -0.00673
Se20 -0.00018 -0.00010 0.00048
Se21 -0.00026 0.00026 0.00007
Se22 -0.00006 0.00030 -0.00004
Se23 -0.00056 -0.00010 -0.00072
Se24 0.00838 0.00421 0.00834
Se25 -0.00170 -0.00003 0.00018
Se26 -0.00246 -0.00039 -0.00197
Se27 -0.00016 0.00020 0.00026
Se28 -0.00013 0.00040 0.00010
Se29 0.00074 0.00047 -0.00046
Se30 0.00116 0.00084 -0.00029
Se31 -0.00066 0.00540 -0.00018
Se32 0.00047 0.00019 -0.00058
Se33 -0.00023 -0.00205 -0.00012
Se34 -0.00035 -0.00026 0.00039
Se35 0.00524 0.01020 -0.00012
Se36 -0.00022 0.00081 0.00058
Y1 0.00089 0.00049 -0.00037
Y2 -0.00171 -0.00164 -0.00259
Y3 -0.00069 0.00045 0.00011
Y4 0.00203 0.00755 0.00245
La1 -0.00202 -0.00265 0.00242
La2 0.00144 0.00649 -0.00141
La3 -0.00057 0.00053 -0.00001
La4 -0.00039 -0.00021 -0.00035

Se16 moved by -0.00723 -0.01314 0.00000; energy -294489.569593
Li1 0.00020 -0.00027 0.00040
Li2 0.00243 0.00090 -0.00029
Li3 0.00130 -0.00062 0.00012
Li4 0.00029 0.00029 0.00122
Cl1 -0.00044 -0.00021 -0.00024
Cl2 -0.00025 0.00029 -0.00085
Cl3 -0.00002 0.00000 0.00034
Cl4 0.00018 0.00096 0.00018
Ge1 0.00064 0.00143 -0.00090
Ge2 0.00020 -0.00012 0.00065
Ge3 -0.00223 0.00028 -0.00395
Ge4 -0.00105 0.00075 0.00065
Ge5 0.00301 0.00071 0.00016
Ge6 -0.00044 0.00102 0.00166
Ge7 0.00052 0.00117 0.00039
Ge8 -0.00046 0.00174 -0.00023
Ge9 -0.00357 -0.00101 0.00346
Ge10 -0.07986 -0.09919 0.00173
Ge11 0.00033 0.00103 -0.00036
Ge12 -0.00060 0.00044 -0.00085
Se1 0.00107 0.00040 -0.00055
Se2 -0.00023 -0.00034 -0.00015
Se3 -0.00343 -0.00442 0.00410
Se4 -0.00212 -0.00295 -0.00331
Se5 -0.00036 -0.00052 -0.00037
Se6 -0.00027 -0.00231 0.00048
Se7 -0.00057 0.00018 -0.00043
Se8 0.00145 0.00112 -0.00183
Se9 -0.00018 -0.00041 0.00082
Se10 0.00013 -0.00123 0.00014
Se11 -0.00079 -0.00120 0.00015
Se12 -0.00172 -0.00158 -0.00081
Se13 0.00024 0.00011 0.00037
Se14 -0.00032 -0.00100 -0.00117
Se15 0.00008 0.00155 -0.00063
Se16 0.10337 0.13785 -0.00263
Se17 -0.00045 -0.00062 -0.00038
Se18 0.00037 -0.00073 0.00094
Se19 -0.00550 -0.00254 0.00716
Se20 -0.00011 -0.00083 -0.00037
Se21 -0.00041 -0.00021 -0.00022
Se22 0.00005 -0.00031 0.00009
Se23 -0.00052 -0.00086 0.00016
Se24 -0.00774 -0.00346 -0.00781
Se25 0.00110 -0.00048 0.00044
Se26 0.00154 -0.00055 0.00174
Se27 0.00039 -0.00046 -0.00032
Se28 -0.00016 0.00024 0.00000
Se29 -0.00067 -0.00025 -0.00029
Se30 -0.00031 -0.00139 0.00077
Se31 0.00052 -0.00586 0.00015
Se32 -0.00020 -0.00057 0.00091
Se33 0.00090 0.00188 0.00042
Se34 0.00004 0.00047 0.00030
Se35 -0.00533 -0.00886 0.00053
Se36 0.00031 0.00014 -0.00073
Y1 0.00100 -0.00030 0.00064
Y2 0.00207 0.00253 0.00207
Y3 -0.00057 -0.00033 -0.00077
Y4 -0.00374 -0.00672 -0.00275
La1 0.00203 0.00142 -0.00178
La2 -0.00059 -0.00617 0.00188
La3 -0.00103 -0.00066 -0.00009
La4 0.00050 0.00062 -0.00017

Se16 moved by 0.00002 0.00002 0.01500; energy -294489.570386
Li1 0.00023 -0.00026 0.00013
Li2 0.00240 0.00082 -0.00049
Li3 0.00111 -0.00072 -0.00019
Li4 0.00017 0.00031 0.00114
Cl1 -0.00049 -0.00006 0.00001
Cl2 -0.00024 0.00022 -0.00071
Cl3 0.00019 -0.00009 0.00024
Cl4 0.00029 0.00077 0.00055
Ge1 0.00105 -0.00065 -0.00052
Ge2 0.00005 -0.00024 -0.00006
Ge3 0.00179 0.00322 -0.00304
Ge4 -0.00009 0.00071 -0.00078
Ge5 -0.00012 -0.00027 -0.00017
Ge6 -0.00219 0.00124 0.00133
Ge7 -0.00009 0.00174 0.00033
Ge8 0.00046 0.00068 -0.00002
Ge9 -0.00092 -0.00312 -0.00291
Ge10 -0.00297 -0.00388 0.01262
Ge11 0.00047 0.00051 -0.00123
Ge12 0.00198 -0.00047 0.00146
Se1 0.00031 0.00079 0.00049
Se2 -0.00009 -0.00006 0.00031
Se3 -0.00199 -0.00094 -0.00078
Se4 0.00126 0.00128 -0.00058
Se5 -0.00012 -0.00055 0.00015
Se6 -0.00106 -0.00256 0.00084
Se7 -0.00030 0.00032 0.00054
Se8 -0.00289 0.00085 0.00204
Se9 -0.00062 0.00019 0.00049
Se10 0.00011 -0.00015 -0.00004
Se11 -0.00055 -0.00116 0.00045
Se12 -0.00080 -0.00086 -0.00065
Se13 0.00015 0.00001 0.00140
Se14 0.00236 0.00130 0.00148
Se15 -0.00113 0.00005 0.00723
Se16 0.00466 0.00088 -0.06660
Se17 -0.00046 -0.00062 -0.00020
Se18 0.00011 -0.00147 0.00062
Se19 -0.00689 -0.00428 0.00217
Se20 -0.00004 -0.00068 -0.00071
Se21 -0.00023 -0.00020 0.00037
Se22 -0.00034 0.00011 0.00043
Se23 -0.00065 -0.00023 -0.00097
Se24 0.00861 0.00506 0.00317
Se25 -0.00048 -0.00024 -0.00136
Se26 0.00155 -0.00069 0.00139
Se27 0.00037 -0.00034 -0.00006
Se28 -0.00023 0.00056 0.00028
Se29 0.00009 0.00021 -0.00027
Se30 0.00040 0.00029 -0.00039
Se31 0.00000 -0.00013 -0.00212
Se32 -0.00189 -0.00199 0.00160
Se33 0.00169 -0.00104 0.01373
Se34 -0.00009 0.00005 0.00270
Se35 -0.00002 0.00072 -0.00257
Se36 0.00002 0.00146 0.00023
Y1 0.00163 -0.00069 -0.00268
Y2 0.00001 -0.00040 0.00054
Y3 -0.00187 0.00160 -0.00352
Y4 0.01437 -0.00842 0.01538
La1 -0.00009 -0.00005 0.00121
La2 -0.01719 0.01180 0.01853
La3 -0.00063 -0.00032 -0.00103
La4 -0.00014 0.00006 -0.00097

Se16 moved by -0.00002 -0.00002 -0.01500; energy -294489.570388
Li1 0.00017 -0.00029 0.00063
Li2 0.00252 0.00067 -0.00007
Li3 0.00102 -0.00078 0.00041
Li4 0.00017 0.00019 0.00130
Cl1 -0.00040 -0.00012 -0.00048
Cl2 -0.00027 0.00018 -0.00108
Cl3 0.00066 -0.00030 -0.00052
Cl4 0.00023 0.00101 -0.00013
Ge1 0.00021 0.00178 -0.00073
Ge2 0.00009 -0.00035 0.00121
Ge3 0.00007 -0.00123 0.00195
Ge4 0.00006 0.00098 0.00181
Ge5 -0.00011 -0.00035 0.00117
Ge6 0.00229 -0.00004 -0.00079
Ge7 0.00126 -0.00127 0.00001
Ge8 0.00034 0.00092 -0.00044
Ge9 0.00051 0.00240 0.00253
Ge10 0.00324 0.00324 -0.01392
Ge11 0.00019 0.00062 0.00038
Ge12 -0.00276 0.00083 -0.00164
Se1 0.00019 0.00012 -0.00067
Se2 -0.00020 -0.00034 -0.00063
Se3 0.00266 0.00107 0.00043
Se4 -0.00193 -0.00024 0.00072
Se5 -0.00035 -0.00034 -0.00067
Se6 -0.00076 -0.00209 -0.00046
Se7 -0.00083 0.00017 -0.00134
Se8 0.00123 0.00123 -0.00152
Se9 -0.00013 -0.00022 0.00063
Se10 0.00000 -0.00023 0.00027
Se11 -0.00081 -0.00111 -0.00006
Se12 -0.00138 -0.00008 0.00032
Se13 0.00032 0.00017 -0.00065
Se14 -0.00187 -0.00247 -0.00253
Se15 0.00076 -0.00069 -0.00809
Se16 -0.00534 0.00090 0.06625
Se17 -0.00050 -0.00051 -0.00065
Se18 0.00005 0.00024 0.00039
Se19 0.00607 0.00418 -0.00152
Se20 -0.00025 -0.00026 0.00081
Se21 -0.00044 0.00026 -0.00052
Se22 0.00031 -0.00013 -0.00039
Se23 -0.00043 -0.00074 0.00042
Se24 -0.00814 -0.00437 -0.00288
Se25 -0.00009 -0.00029 0.00197
Se26 -0.00246 -0.00025 -0.00160
Se27 -0.00014 0.00007 0.00000
Se28 -0.00006 0.00008 -0.00018
Se29 -0.00003 -0.00001 -0.00048
Se30 0.00044 -0.00082 0.00084
Se31 -0.00021 -0.00030 0.00209
Se32 0.00211 0.00158 -0.00124
Se33 -0.00099 0.00087 -0.01296
Se34 -0.00022 0.00017 -0.00199
Se35 -0.00020 0.00023 0.00299
Se36 0.00007 -0.00052 -0.00039
Y1 0.00023 0.00089 0.00298
Y2 0.00037 0.00131 -0.00101
Y3 0.00057 -0.00145 0.00282
Y4 -0.01538 0.00862 -0.01522
La1 0.00012 -0.00115 -0.00062
La2 0.01884 -0.01221 -0.01861
La3 -0.00097 0.00018 0.00091
La4 0.00026 0.00036 0.00046

Se17 moved by 0.01500 -0.00002 0.00000; energy -294489.570168
Li1 -0.00182 -0.00073 0.00085
Li2 0.00187 0.00082 -0.00055
Li3 0.00954 0.00092 0.00517
Li4 -0.00020 0.00020 0.00156
Cl1 0.00028 -0.00033 -0.00054
Cl2 0.00037 0.00066 -0.00122
Cl3 0.00092 -0.00018 -0.00011
Cl4 0.00069 0.00078 0.00018
Ge1 0.00020 0.00106 -0.00029
Ge2 -0.00127 0.00008 0.00075
Ge3 0.00331 -0.00006 -0.00197
Ge4 0.05921 -0.07254 -0.00447
Ge5 -0.00021 -0.00031 0.00053
Ge6 -0.00009 0.00032 0.00031
Ge7 0.00210 0.00076 -0.00127
Ge8 0.00038 0.00097 -0.00033
Ge9 0.00205 -0.00126 0.00153
Ge10 0.00086 -0.00032 -0.00068
Ge11 0.00036 -0.00380 -0.00109
Ge12 -0.00065 0.00015 0.00013
Se1 0.00092 -0.00483 -0.00360
Se2 0.00145 -0.00109 -0.00129
Se3 0.00033 0.00003 -0.00023
Se4 -0.00035 0.00050 0.00006
Se5 -0.00055 -0.00221 0.00309
Se6 0.00171 -0.00817 0.00386
Se7 -0.00021 0.00062 -0.00042
Se8 -0.00044 0.00004 0.00001
Se9 -0.00025 -0.00009 0.00045
Se10 0.00016 -0.00028 -0.00005
Se11 0.00380 0.00445 -0.00010
Se12 -0.00097 -0.00016 0.00018
Se13 0.00099 0.00225 0.00050
Se14 0.00030 -0.00044 -0.00054
Se15 -0.00061 -0.00045 -0.00031
Se16 0.00011 -0.00003 -0.00004
Se17 -0.09523 0.06290 0.01256
Se18 -0.00169 -0.00041 -0.00032
Se19 -0.00083 0.00015 0.00042
Se20 -0.00020 -0.00083 0.00021
Se21 -0.00032 0.00039 -0.00009
Se22 0.00043 0.00074 -0.00021
Se23 -0.00046 -0.00073 0.00006
Se24 -0.00009 0.00050 0.00007
Se25 -0.00030 -0.00026 0.00031
Se26 0.00010 -0.00212 0.00074
Se27 -0.00124 0.00073 -0.00137
Se28 -0.00021 -0.00060 0.00024
Se29 -0.00004 0.00007 -0.00039
Se30 0.00037 -0.00003 0.00019
Se31 -0.00009 -0.00019 -0.00003
Se32 0.00027 -0.00008 0.00013
Se33 -0.00009 -0.00026 0.00014
Se34 -0.00325 0.00681 0.00031
Se35 -0.00020 0.00049 0.00026
Se36 -0.00082 0.00000 0.00079
Y1 0.00226 -0.00030 0.00149
Y2 0.00034 0.00099 -0.00026
Y3 0.00091 -0.00008 -0.00193
Y4 -0.00094 0.00036 -0.00025
La1 0.00039 -0.00027 0.00045
La2 0.00058 0.00012 0.00022
La3 -0.00246 0.00057 0.00039
La4 0.01853 0.01401 -0.01421

Se17 moved by -0.01500 0.00002 0.00000; energy -294489.570187
Li1 0.00225 0.00020 -0.00009
Li2 0.00306 0.00066 0.00000
Li3 -0.00713 -0.00229 -0.00456
Li4 0.00054 0.00029 0.00087
Cl1 -0.00118 0.00016 0.00008
Cl2 -0.00089 -0.00026 -0.00057
Cl3 -0.00007 -0.00021 -0.00017
Cl4 -0.00018 0.00100 0.00023
Ge1 0.00106 0.00006 -0.00096
Ge2 0.00141 -0.00071 0.00039
Ge3 -0.00142 0.00204 0.00092
Ge4 -0.05875 0.07158 0.00537
Ge5 -0.00007 -0.00034 0.00047
Ge6 0.00017 0.00089 0.00025
Ge7 -0.00098 -0.00030 0.00163
Ge8 0.00042 0.00062 -0.00012
Ge9 -0.00244 0.00052 -0.00197
Ge10 -0.00013 0.00022 -0.00068
Ge11 0.00033 0.00493 0.00024
Ge12 -0.00013 0.00022 -0.00033
Se1 -0.00040 0.00565 0.00337
Se2 -0.00179 0.00072 0.00100
Se3 0.00034 0.00006 -0.00010
Se4 -0.00031 0.00051 0.00005
Se5 0.00011 0.00134 -0.00367
Se6 -0.00350 0.00343 -0.00341
Se7 -0.00091 -0.00013 -0.00038
Se8 -0.00123 0.00205 0.00051
Se9 -0.00050 0.00006 0.00067
Se10 -0.00004 -0.00010 0.00028
Se11 -0.00511 -0.00662 0.00048
Se12 -0.00120 -0.00079 -0.00053
Se13 -0.00051 -0.00204 0.00025
Se14 0.00021 -0.00073 -0.00051
Se15 0.00022 -0.00017 -0.00036
Se16 0.00023 -0.00001 -0.00007
Se17 0.09338 -0.06183 -0.01324
Se18 0.00186 -0.00080 0.00123
Se19 -0.00007 -0.00026 0.00023
Se20 -0.00008 -0.00010 -0.00014
Se21 -0.00036 -0.00034 -0.00006
Se22 -0.00047 -0.00077 0.00026
Se23 -0.00062 -0.00023 -0.00062
Se24 0.00048 0.00019 0.00023
Se25 -0.00026 -0.00030 0.00030
Se26 -0.00102 0.00123 -0.00097
Se27 0.00148 -0.00101 0.00131
Se28 -0.00005 0.00120 -0.00014
Se29 0.00009 0.00013 -0.00036
Se30 0.00045 -0.00050 0.00030
Se31 -0.00011 -0.00020 -0.00001
Se32 -0.00004 -0.00033 0.00023
Se33 0.00078 0.00011 0.00026
Se34 0.00292 -0.00659 0.00039
Se35 0.00001 0.00049 0.00015
Se36 0.00092 0.00095 -0.00087
Y1 -0.00037 0.00047 -0.00121
Y2 0.00005 -0.00006 -0.00024
Y3 -0.00216 0.00021 0.00124
Y4 -0.00074 0.00048 -0.00004
La1 -0.00035 -0.00091 0.00017
La2 0.00038 0.00015 0.00020
La3 0.00086 -0.00070 -0.00050
La4 -0.01843 -0.01320 0.01334

Se17 moved by 0.00723 0.01314 0.00000; energy -294489.570192
Li1 -0.00094 -0.00010 0.00060
Li2 0.00237 0.00162 -0.00096
Li3 0.00564 0.00288 0.00197
Li4 0.00007 0.00044 0.00131
Cl1 -0.00018 -0.00032 -0.00022
Cl2 0.00034 0.00060 -0.00104
Cl3 0.00002 -0.00005 -0.00018
Cl4 0.00028 0.00079 0.00032
Ge1 0.00067 -0.00013 -0.00108
Ge2 0.00168 -0.00024 -0.00003
Ge3 -0.00005 0.00191 0.00178
Ge4 -0.02265 0.06613 0.00412
Ge5 -0.00030 -0.00042 0.00089
Ge6 -0.00001 0.00025 0.00064
Ge7 0.00176 -0.00005 0.00094
Ge8 0.00069 0.00034 0.00016
Ge9 -0.00141 0.00074 -0.00248
Ge10 0.00000 0.00042 -0.00046
Ge11 -0.00160 -0.00503 -0.00177
Ge12 -0.00132 -0.00101 0.00022
Se1 -0.00241 -0.00031 0.00210
Se2 -0.00038 0.00067 0.00118
Se3 0.00042 0.00021 -0.00051
Se4 -0.00032 0.00052 -0.00022
Se5 -0.00177 0.00138 -0.00222
Se6 -0.00490 -0.00209 -0.00223
Se7 -0.00121 0.00091 -0.00027
Se8 -0.00155 0.00173 0.00027
Se9 -0.00053 0.00008 0.00071
Se10 0.00011 -0.00023 -0.00029
Se11 0.00638 0.00297 0.00093
Se12 -0.00076 0.00011 0.00030
Se13 0.00110 0.00354 0.00082
Se14 0.00061 -0.00025 -0.00088
Se15 -0.00017 -0.00035 -0.00112
Se16 0.00020 0.00000 -0.00009
Se17 0.00725 -0.10872 0.01387
Se18 -0.00056 -0.00318 0.00011
Se19 -0.00023 -0.00023 -0.00006
Se20 -0.00037 -0.00026 -0.00041
Se21 -0.00032 0.00075 -0.00031
Se22 0.00217 0.00226 0.00043
Se23 -0.00062 -0.00023 -0.00050
Se24 0.00038 0.00011 0.00011
Se25 -0.00044 -0.00023 0.00022
Se26 -0.00187 0.00073 -0.00014
Se27 -0.00239 0.00153 -0.00255
Se28 -0.00205 0.00368 0.00127
Se29 0.00004 0.00022 -0.00071
Se30 0.00231 -0.00035 -0.00170
Se31 0.00005 -0.00010 -0.00015
Se32 0.00057 0.00030 0.00041
Se33 0.00038 -0.00009 0.00100
Se34 -0.00756 0.01568 0.00083
Se35 -0.00009 0.00027 0.00006
Se36 -0.00061 -0.00237 0.00001
Y1 0.00345 -0.00244 0.00337
Y2 0.00047 0.00114 0.00085
Y3 0.00213 -0.00228 -0.00452
Y4 -0.00048 0.00004 -0.00003
La1 0.00022 -0.00022 0.00059
La2 0.00077 -0.00019 0.00081
La3 -0.00031 -0.00190 -0.00105
La4 0.01785 0.01843 -0.01502

Se17 moved by -0.00723 -0.01314 0.00000; energy -294489.570218
Li1 0.00132 -0.00046 0.00016
Li2 0.00255 -0.00012 0.00040
Li3 -0.00326 -0.00429 -0.00149
Li4 0.00027 0.00005 0.00113
Cl1 -0.00070 0.00014 -0.00025
Cl2 -0.00084 -0.00019 -0.00075
Cl3 0.00083 -0.00033 -0.00010
Cl4 0.00024 0.00100 0.00010
Ge1 0.00057 0.00124 -0.00018
Ge2 -0.00154 -0.00036 0.00117
Ge3 0.00192 0.00007 -0.00283
Ge4 0.02437 -0.06594 -0.00320
Ge5 0.00002 -0.00022 0.00011
Ge6 0.00009 0.00096 -0.00008
Ge7 -0.00059 0.00050 -0.00059
Ge8 0.00013 0.00127 -0.00062
Ge9 0.00099 -0.00147 0.00202
Ge10 0.00072 -0.00053 -0.00090
Ge11 0.00225 0.00615 0.00091
Ge12 0.00052 0.00136 -0.00041
Se1 0.00291 0.00127 -0.00222
Se2 0.00009 -0.00103 -0.00145
Se3 0.00025 -0.00012 0.00017
Se4 -0.00033 0.00049 0.00033
Se5 0.00129 -0.00224 0.00166
Se6 0.00308 -0.00250 0.00258
Se7 0.00008 -0.00042 -0.00054
Se8 -0.00011 0.00037 0.00026
Se9 -0.00023 -0.00011 0.00041
Se10 0.00000 -0.00015 0.00051
Se11 -0.00765 -0.00523 -0.00053
Se12 -0.00142 -0.00105 -0.00064
Se13 -0.00062 -0.00335 -0.00007
Se14 -0.00010 -0.00092 -0.00016
Se15 -0.00022 -0.00026 0.00045
Se16 0.00014 -0.00004 -0.00002
Se17 -0.01094 0.10828 -0.01375
Se18 0.00073 0.00196 0.00078
Se19 -0.00066 0.00011 0.00072
Se20 0.00008 -0.00067 0.00051
Se21 -0.00035 -0.00070 0.00016
Se22 -0.00218 -0.00227 -0.00038
Se23 -0.00047 -0.00072 -0.00005
Se24 0.00002 0.00057 0.00019
Se25 -0.00012 -0.00033 0.00038
Se26 0.00095 -0.00164 -0.00009
Se27 0.00258 -0.00178 0.00246
Se28 0.00175 -0.00301 -0.00117
Se29 0.00001 -0.00003 -0.00004
Se30 -0.00145 -0.00019 0.00214
Se31 -0.00025 -0.00029 0.00011
Se32 -0.00034 -0.00071 -0.00006
Se33 0.00032 -0.00005 -0.00060
Se34 0.00728 -0.01585 -0.00014
Se35 -0.00010 0.00072 0.00036
Se36 0.00069 0.00328 -0.00008
Y1 -0.00159 0.00263 -0.00312
Y2 -0.00006 -0.00020 -0.00133
Y3 -0.00344 0.00240 0.00388
Y4 -0.00121 0.00080 -0.00025
La1 -0.00017 -0.00095 0.00003
La2 0.00019 0.00045 -0.00039
La3 -0.00128 0.00175 0.00093
La4 -0.01699 -0.01708 0.01348

Se17 moved by 0.00002 0.00002 0.01500; energy -294489.570512
Li1 0.00038 -0.00024 0.00058
Li2 0.00216 0.00041 -0.00003
Li3 0.00580 0.00021 0.00469
Li4 0.00025 0.00019 0.00130
Cl1 -0.00047 0.00002 -0.00029
Cl2 -0.00036 0.00009 -0.00099
Cl3 0.00090 -0.00030 -0.00006
Cl4 0.00033 0.00096 -0.00013
Ge1 0.00123 0.00151 0.00082
Ge2 -0.00014 -0.00032 -0.00099
Ge3 0.00015 0.00333 -0.00198
Ge4 -0.00790 0.01168 0.01178
Ge5 -0.00008 -0.00035 0.00003
Ge6 -0.00012 -0.00020 0.00037
Ge7 -0.00140 -0.00088 0.00179
Ge8 0.00031 0.00078 -0.00070
Ge9 0.00096 -0.00263 -0.00202
Ge10 0.00042 -0.00004 -0.00149
Ge11 0.00079 -0.00008 -0.00004
Ge12 0.00009 0.00092 -0.00032
Se1 -0.00218 0.00461 -0.00055
Se2 -0.00057 -0.00091 -0.00114
Se3 0.00026 -0.00008 0.00020
Se4 -0.00012 0.00069 0.00032
Se5 0.00238 -0.00146 -0.00056
Se6 0.00438 -0.00769 0.00076
Se7 -0.00037 -0.00003 -0.00023
Se8 -0.00053 0.00005 -0.00017
Se9 -0.00050 0.00007 0.00037
Se10 0.00012 -0.00017 0.00078
Se11 -0.00052 0.00028 -0.00109
Se12 -0.00053 -0.00002 -0.00009
Se13 0.00037 0.00019 0.00006
Se14 0.00045 -0.00044 -0.00043
Se15 -0.00025 -0.00088 -0.00003
Se16 0.00016 -0.00007 0.00017
Se17 0.01222 0.00719 -0.04945
Se18 0.00078 -0.00027 0.01551
Se19 -0.00039 -0.00014 0.00048
Se20 -0.00011 -0.00020 -0.00004
Se21 -0.00028 0.00024 -0.00038
Se22 -0.00159 -0.00122 -0.00035
Se23 -0.00042 -0.00082 -0.00002
Se24 0.00007 0.00048 0.00042
Se25 -0.00027 -0.00027 0.00048
Se26 -0.00057 0.00035 -0.00060
Se27 0.00172 -0.00120 0.00142
Se28 0.00044 -0.00066 -0.00069
Se29 0.00002 0.00011 0.00013
Se30 -0.00040 -0.00058 0.00097
Se31 -0.00013 -0.00021 0.00015
Se32 -0.00019 -0.00031 0.00021
Se33 0.00022 0.00049 0.00030
Se34 0.00018 -0.00124 -0.00251
Se35 -0.00008 0.00070 0.00210
Se36 -0.00109 -0.00044 0.00841
Y1 0.00079 0.00157 0.00035
Y2 0.00072 0.00146 -0.00239
Y3 -0.00088 -0.00087 0.00076
Y4 -0.00064 0.00037 -0.00069
La1 -0.00104 -0.00232 -0.00151
La2 0.00025 0.00039 -0.00038
La3 -0.00168 0.00113 0.00068
La4 -0.01345 -0.01289 0.01598

Se17 moved by -0.00002 -0.00002 -0.01500; energy -294489.570526
Li1 0.00002 -0.00030 0.00019
Li2 0.00276 0.00108 -0.00052
Li3 -0.00331 -0.00157 -0.00423
Li4 0.00009 0.00030 0.00114
Cl1 -0.00042 -0.00019 -0.00018
Cl2 -0.00014 0.00032 -0.00080
Cl3 -0.00004 -0.00009 -0.00022
Cl4 0.00019 0.00083 0.00055
Ge1 0.00003 -0.00039 -0.00205
Ge2 0.00034 -0.00031 0.00215
Ge3 0.00174 -0.00135 0.00097
Ge4 0.00743 -0.00920 -0.01053
Ge5 -0.00020 -0.00030 0.00098
Ge6 0.00019 0.00140 0.00020
Ge7 0.00261 0.00135 -0.00149
Ge8 0.00051 0.00082 0.00024
Ge9 -0.00136 0.00193 0.00158
Ge10 0.00028 -0.00005 0.00013
Ge11 -0.00016 0.00124 -0.00081
Ge12 -0.00089 -0.00057 0.00012
Se1 0.00274 -0.00374 0.00036
Se2 0.00029 0.00049 0.00083
Se3 0.00041 0.00018 -0.00053
Se4 -0.00053 0.00032 -0.00022
Se5 -0.00287 0.00054 0.00009
Se6 -0.00616 0.00303 -0.00040
Se7 -0.00076 0.00051 -0.00057
Se8 -0.00114 0.00203 0.00069
Se9 -0.00026 -0.00010 0.00075
Se10 -0.00001 -0.00021 -0.00055
Se11 -0.00088 -0.00260 0.00149
Se12 -0.00163 -0.00092 -0.00026
Se13 0.00010 -0.00001 0.00069
Se14 0.00006 -0.00072 -0.00061
Se15 -0.00014 0.00026 -0.00064
Se16 0.00018 0.00002 -0.00028
Se17 -0.01356 -0.00979 0.04827
Se18 -0.00063 -0.00093 -0.01411
Se19 -0.00050 0.00003 0.00014
Se20 -0.00018 -0.00074 0.00013
Se21 -0.00038 -0.00018 0.00023
Se22 0.00159 0.00122 0.00040
Se23 -0.00066 -0.00014 -0.00053
Se24 0.00033 0.00020 -0.00011
Se25 -0.00030 -0.00029 0.00013
Se26 -0.00034 -0.00128 0.00040
Se27 -0.00150 0.00094 -0.00148
Se28 -0.00075 0.00132 0.00079
Se29 0.00004 0.00009 -0.00089
Se30 0.00124 0.00005 -0.00050
Se31 -0.00007 -0.00018 -0.00019
Se32 0.00044 -0.00009 0.00015
Se33 0.00047 -0.00065 0.00010
Se34 -0.00052 0.00148 0.00321
Se35 -0.00010 0.00029 -0.00169
Se36 0.00121 0.00141 -0.00882
Y1 0.00109 -0.00138 -0.00006
Y2 -0.00035 -0.00057 0.00191
Y3 -0.00040 0.00102 -0.00146
Y4 -0.00105 0.00048 0.00039
La1 0.00106 0.00111 0.00213
La2 0.00070 -0.00012 0.00080
La3 0.00009 -0.00128 -0.00079
La4 0.01398 0.01391 -0.01681

Se18 moved by 0.01500 -0.00002 0.00000; energy -294489.570188
Li1 -0.00009 -0.00032 0.00009
Li2 0.00191 0.00083 0.00001
Li3 0.00937 0.00082 -0.00486
Li4 -0.00198 -0.00027 0.00056
Cl1 0.00013 -0.00030 0.00005
Cl2 0.00030 0.00063 -0.00060
Cl3 0.00090 -0.00027 -0.00008
Cl4 0.00075 0.00090 0.00014
Ge1 -0.00063 0.00100 -0.00082
Ge2 -0.00030 0.00010 0.00025
Ge3 0.05805 -0.07081 0.00343
Ge4 0.00231 -0.00022 0.00195
Ge5 -0.00037 -0.00034 0.00028
Ge6 0.00005 -0.00389 0.00111
Ge7 0.00056 0.00039 0.00023
Ge8 0.00192 0.00133 0.00120
Ge9 0.00028 -0.00060 -0.00023
Ge10 0.00253 -0.00105 -0.00243
Ge11 0.00025 0.00026 -0.00051
Ge12 -0.00046 0.00018 -0.00015
Se1 -0.00013 0.00067 -0.00012
Se2 0.00174 -0.00133 0.00103
Se3 0.00033 0.00003 -0.00009
Se4 0.00002 0.00119 0.00029
Se5 -0.00016 -0.00066 -0.00053
Se6 0.00152 -0.00797 -0.00332
Se7 -0.00023 -0.00074 -0.00013
Se8 -0.00056 0.00135 0.00028
Se9 -0.00049 -0.00077 0.00033
Se10 -0.00133 0.00069 0.00156
Se11 -0.00055 -0.00080 -0.00015
Se12 0.00367 0.00533 0.00012
Se13 0.00031 0.00025 0.00041
Se14 0.00124 0.00152 -0.00069
Se15 -0.00337 0.00704 -0.00022
Se16 -0.00022 -0.00015 -0.00002
Se17 -0.00225 -0.00032 0.00034
Se18 -0.09307 0.06011 -0.01245
Se19 0.00014 -0.00530 0.00387
Se20 -0.00020 -0.00080 -0.00004
Se21 -0.00034 0.00045 0.00006
Se22 -0.00005 -0.00002 0.00004
Se23 -0.00082 -0.00223 -0.00336
Se24 -0.00007 0.00049 0.00022
Se25 0.00015 -0.00184 -0.00045
Se26 -0.00048 -0.00045 -0.00011
Se27 0.00021 -0.00022 0.00015
Se28 -0.00005 0.00026 0.00015
Se29 0.00002 0.00037 -0.00036
Se30 0.00035 -0.00029 0.00025
Se31 0.00006 -0.00006 0.00003
Se32 0.00012 -0.00020 0.00019
Se33 0.00029 -0.00008 0.00021
Se34 -0.00054 -0.00002 0.00032
Se35 -0.00100 0.00007 -0.00065
Se36 -0.00004 0.00047 -0.00013
Y1 0.00237 -0.00032 -0.00121
Y2 0.00031 0.00102 -0.00027
Y3 -0.00055 0.00006 -0.00036
Y4 -0.00089 0.00037 -0.00009
La1 0.01914 0.01367 0.01430
La2 0.00190 -0.00025 0.00184
La3 -0.00237 0.00051 -0.00043
La4 0.00042 0.00052 -0.00041

Se18 moved by -0.01500 0.00002 0.00000; energy -294489.570190
Li1 0.00049 -0.00022 0.00067
Li2 0.00302 0.00066 -0.00057
Li3 -0.00697 -0.00220 0.00470
Li4 0.00236 0.00078 0.00188
Cl1 -0.00103 0.00013 -0.00053
Cl2 -0.00081 -0.00022 -0.00119
Cl3 -0.00005 -0.00011 -0.00020
Cl4 -0.00024 0.00088 0.00028
Ge1 0.00189 0.00009 -0.00041
Ge2 0.00044 -0.00069 0.00089
Ge3 -0.05579 0.07026 -0.00439
Ge4 -0.00229 0.00190 -0.00092
Ge5 0.00011 -0.00029 0.00072
Ge6 0.00007 0.00508 -0.00054
Ge7 0.00061 0.00007 0.00010
Ge8 -0.00116 0.00028 -0.00168
Ge9 -0.00067 -0.00010 -0.00020
Ge10 -0.00179 0.00091 0.00107
Ge11 0.00040 0.00088 -0.00034
Ge12 -0.00033 0.00018 -0.00005
Se1 0.00062 0.00024 -0.00003
Se2 -0.00209 0.00096 -0.00138
Se3 0.00033 0.00007 -0.00024
Se4 -0.00070 -0.00019 -0.00018
Se5 -0.00031 -0.00024 0.00002
Se6 -0.00331 0.00324 0.00361
Se7 -0.00090 0.00125 -0.00068
Se8 -0.00110 0.00072 0.00024
Se9 -0.00024 0.00070 0.00079
Se10 0.00146 -0.00108 -0.00133
Se11 -0.00081 -0.00147 0.00055
Se12 -0.00578 -0.00616 -0.00045
Se13 0.00016 -0.00007 0.00034
Se14 -0.00072 -0.00266 -0.00035
Se15 0.00296 -0.00766 -0.00045
Se16 0.00055 0.00011 -0.00009
Se17 0.00130 -0.00080 -0.00109
Se18 0.09245 -0.05927 0.01330
Se19 -0.00101 0.00509 -0.00313
Se20 -0.00008 -0.00013 0.00016
Se21 -0.00034 -0.00040 -0.00020
Se22 0.00003 0.00000 0.00001
Se23 -0.00024 0.00130 0.00287
Se24 0.00046 0.00019 0.00008
Se25 -0.00072 0.00132 0.00108
Se26 -0.00043 -0.00049 -0.00011
Se27 0.00002 -0.00004 -0.00021
Se28 -0.00024 0.00038 -0.00005
Se29 0.00002 -0.00017 -0.00041
Se30 0.00048 -0.00024 0.00022
Se31 -0.00027 -0.00033 -0.00007
Se32 0.00011 -0.00021 0.00016
Se33 0.00040 -0.00007 0.00019
Se34 0.00023 0.00025 0.00038
Se35 0.00081 0.00092 0.00100
Se36 0.00014 0.00048 -0.00002
Y1 -0.00048 0.00049 0.00150
Y2 0.00008 -0.00009 -0.00021
Y3 -0.00072 0.00007 -0.00032
Y4 -0.00079 0.00048 -0.00021
La1 -0.01912 -0.01446 -0.01333
La2 -0.00093 0.00051 -0.00142
La3 0.00077 -0.00064 0.00031
La4 -0.00030 -0.00009 -0.00012

Se18 moved by 0.00723 0.01314 0.00000; energy -294489.570180
Li1 0.00014 -0.00010 0.00029
Li2 0.00238 0.00158 0.00040
Li3 0.00544 0.00284 -0.00157
Li4 -0.00107 0.00041 0.00091
Cl1 -0.00022 -0.00032 -0.00024
Cl2 0.00029 0.00058 -0.00077
Cl3 0.00047 -0.00031 -0.00026
Cl4 -0.00015 0.00106 0.00026
Ge1 0.00236 0.00060 0.00001
Ge2 0.00008 -0.00095 0.00112
Ge3 -0.02141 0.06660 -0.00412
Ge4 -0.00099 0.00164 -0.00176
Ge5 -0.00096 -0.00159 0.00029
Ge6 -0.00173 -0.00521 0.00183
Ge7 0.00090 -0.00021 -0.00021
Ge8 0.00176 0.00058 -0.00108
Ge9 -0.00056 0.00013 -0.00045
Ge10 -0.00087 0.00107 0.00162
Ge11 0.00040 0.00017 -0.00091
Ge12 -0.00054 0.00004 -0.00049
Se1 0.00045 0.00032 0.00033
Se2 -0.00050 0.00075 -0.00164
Se3 0.00040 0.00023 0.00016
Se4 0.00153 0.00245 -0.00038
Se5 -0.00033 -0.00022 -0.00007
Se6 -0.00472 -0.00196 0.00266
Se7 -0.00132 0.00097 -0.00045
Se8 -0.00157 0.00165 0.00013
Se9 -0.00227 0.00328 -0.00072
Se10 -0.00257 0.00152 0.00279
Se11 -0.00034 -0.00051 -0.00027
Se12 0.00631 0.00373 -0.00095
Se13 0.00054 0.00042 0.00074
Se14 0.00134 0.00253 -0.00092
Se15 -0.00744 0.01672 -0.00055
Se16 0.00022 -0.00009 -0.00079
Se17 -0.00117 -0.00311 0.00027
Se18 0.00620 -0.11028 -0.01535
Se19 -0.00312 -0.00086 -0.00168
Se20 -0.00040 -0.00031 0.00050
Se21 -0.00040 0.00096 0.00040
Se22 -0.00002 0.00001 0.00031
Se23 -0.00217 0.00136 0.00160
Se24 0.00038 0.00010 0.00021
Se25 -0.00172 0.00088 0.00039
Se26 -0.00059 -0.00043 0.00000
Se27 0.00016 -0.00017 0.00040
Se28 -0.00029 0.00041 -0.00011
Se29 0.00196 0.00007 0.00156
Se30 0.00043 -0.00015 0.00058
Se31 0.00033 0.00039 -0.00026
Se32 0.00027 -0.00012 0.00034
Se33 0.00037 -0.00003 0.00030
Se34 -0.00018 0.00014 0.00114
Se35 -0.00070 -0.00240 0.00028
Se36 0.00004 0.00025 0.00012
Y1 0.00370 -0.00250 -0.00296
Y2 0.00045 0.00114 -0.00140
Y3 -0.00032 -0.00023 -0.00090
Y4 -0.00050 0.00006 -0.00033
La1 0.01875 0.01860 0.01493
La2 0.00311 -0.00296 0.00430
La3 -0.00026 -0.00187 0.00100
La4 0.00026 0.00065 -0.00057

Se18 moved by -0.00723 -0.01314 0.00000; energy -294489.570198
Li1 0.00026 -0.00044 0.00047
Li2 0.00254 -0.00008 -0.00095
Li3 -0.00307 -0.00426 0.00155
Li4 0.00139 0.00007 0.00152
Cl1 -0.00066 0.00014 -0.00023
Cl2 -0.00079 -0.00017 -0.00102
Cl3 0.00038 -0.00007 -0.00002
Cl4 0.00066 0.00073 0.00015
Ge1 -0.00110 0.00052 -0.00125
Ge2 0.00005 0.00035 0.00005
Ge3 0.02504 -0.06621 0.00315
Ge4 0.00098 0.00003 0.00277
Ge5 0.00068 0.00094 0.00070
Ge6 0.00181 0.00640 -0.00124
Ge7 0.00028 0.00067 0.00055
Ge8 -0.00095 0.00102 0.00060
Ge9 0.00016 -0.00084 0.00002
Ge10 0.00157 -0.00120 -0.00294
Ge11 0.00025 0.00097 0.00006
Ge12 -0.00026 0.00032 0.00029
Se1 0.00005 0.00059 -0.00047
Se2 0.00021 -0.00112 0.00128
Se3 0.00027 -0.00013 -0.00049
Se4 -0.00217 -0.00143 0.00048
Se5 -0.00014 -0.00067 -0.00045
Se6 0.00289 -0.00263 -0.00228
Se7 0.00019 -0.00046 -0.00037
Se8 -0.00008 0.00042 0.00038
Se9 0.00151 -0.00328 0.00184
Se10 0.00264 -0.00187 -0.00252
Se11 -0.00103 -0.00177 0.00066
Se12 -0.00839 -0.00466 0.00060
Se13 -0.00008 -0.00024 0.00001
Se14 -0.00082 -0.00369 -0.00012
Se15 0.00707 -0.01775 -0.00012
Se16 0.00012 0.00006 0.00068
Se17 0.00021 0.00199 -0.00100
Se18 -0.00881 0.10983 0.01540
Se19 0.00223 0.00080 0.00230
Se20 0.00011 -0.00062 -0.00039
Se21 -0.00027 -0.00090 -0.00056
Se22 0.00000 -0.00003 -0.00027
Se23 0.00107 -0.00228 -0.00211
Se24 0.00002 0.00058 0.00009
Se25 0.00115 -0.00141 0.00024
Se26 -0.00031 -0.00051 -0.00022
Se27 0.00006 -0.00010 -0.00045
Se28 0.00000 0.00023 0.00022
Se29 -0.00189 0.00011 -0.00229
Se30 0.00040 -0.00038 -0.00011
Se31 -0.00053 -0.00078 0.00022
Se32 -0.00003 -0.00028 0.00002
Se33 0.00033 -0.00012 0.00009
Se34 -0.00013 0.00009 -0.00044
Se35 0.00049 0.00335 0.00005
Se36 0.00005 0.00069 -0.00028
Y1 -0.00185 0.00268 0.00328
Y2 -0.00004 -0.00019 0.00092
Y3 -0.00095 0.00036 0.00022
Y4 -0.00119 0.00078 0.00003
La1 -0.01795 -0.01883 -0.01329
La2 -0.00219 0.00321 -0.00393
La3 -0.00133 0.00172 -0.00110
La4 -0.00013 -0.00021 0.00003

Se18 moved by 0.00002 0.00002 0.01500; energy -294489.570526
Li1 0.00014 -0.00022 0.00044
Li2 0.00276 0.00107 -0.00005
Li3 -0.00317 -0.00146 0.00441
Li4 -0.00011 0.00021 0.00137
Cl1 -0.00045 -0.00020 -0.00029
Cl2 -0.00014 0.00033 -0.00098
Cl3 0.00033 -0.00024 -0.00044
Cl4 -0.00021 0.00101 0.00033
Ge1 0.00095 0.00044 -0.00220
Ge2 -0.00061 -0.00122 0.00213
Ge3 0.00725 -0.00783 0.01037
Ge4 0.00095 -0.00163 -0.00102
Ge5 -0.00061 -0.00113 0.00035
Ge6 -0.00043 0.00120 0.00064
Ge7 0.00072 0.00022 -0.00032
Ge8 0.00249 0.00179 0.00138
Ge9 -0.00031 -0.00031 -0.00105
Ge10 -0.00085 0.00227 -0.00244
Ge11 0.00046 0.00135 -0.00035
Ge12 -0.00046 0.00018 -0.00059
Se1 0.00012 0.00061 0.00019
Se2 0.00043 0.00040 -0.00117
Se3 0.00041 0.00017 0.00019
Se4 0.00103 0.00149 -0.00036
Se5 -0.00039 -0.00008 -0.00002
Se6 -0.00593 0.00297 0.00088
Se7 -0.00089 0.00124 -0.00084
Se8 -0.00104 0.00134 0.00041
Se9 -0.00101 0.00107 -0.00022
Se10 -0.00166 0.00090 0.00167
Se11 -0.00120 -0.00157 0.00028
Se12 -0.00133 -0.00194 -0.00150
Se13 0.00001 0.00000 0.00047
Se14 0.00009 -0.00070 -0.00082
Se15 -0.00049 0.00198 -0.00313
Se16 0.00034 -0.00062 0.00006
Se17 -0.00127 -0.00052 0.01419
Se18 -0.01303 -0.01197 -0.04826
Se19 0.00209 -0.00435 -0.00008
Se20 -0.00019 -0.00071 0.00002
Se21 -0.00040 -0.00018 -0.00035
Se22 -0.00019 -0.00022 0.00029
Se23 -0.00290 0.00031 -0.00081
Se24 0.00035 0.00017 0.00041
Se25 -0.00027 -0.00104 -0.00013
Se26 -0.00048 -0.00050 0.00008
Se27 0.00003 -0.00015 0.00064
Se28 0.00000 0.00025 -0.00014
Se29 0.00087 0.00045 0.00035
Se30 0.00043 -0.00027 0.00075
Se31 0.00023 -0.00003 0.00002
Se32 0.00015 -0.00018 0.00036
Se33 0.00036 -0.00003 0.00044
Se34 -0.00014 0.00072 0.00071
Se35 0.00120 0.00132 0.00918
Se36 0.00005 0.00023 0.00181
Y1 0.00122 -0.00142 0.00021
Y2 -0.00038 -0.00054 -0.00242
Y3 -0.00038 -0.00018 -0.00094
Y4 -0.00103 0.00047 -0.00071
La1 0.01461 0.01362 0.01661
La2 0.00072 0.00103 0.00139
La3 0.00010 -0.00133 0.00066
La4 0.00108 0.00194 -0.00205

Se18 moved by -0.00002 -0.00002 -0.01500; energy -294489.570510
Li1 0.00026 -0.00033 0.00032
Li2 0.00216 0.00041 -0.00051
Li3 0.00565 0.00009 -0.00443
Li4 0.00045 0.00028 0.00106
Cl1 -0.00044 0.00003 -0.00018
Cl2 -0.00036 0.00008 -0.00081
Cl3 0.00052 -0.00014 0.00016
Cl4 0.00073 0.00078 0.00009
Ge1 0.00037 0.00065 0.00095
Ge2 0.00076 0.00064 -0.00099
Ge3 -0.00584 0.01061 -0.01163
Ge4 -0.00095 0.00332 0.00200
Ge5 0.00033 0.00047 0.00066
Ge6 0.00048 0.00003 -0.00007
Ge7 0.00046 0.00024 0.00066
Ge8 -0.00165 -0.00018 -0.00181
Ge9 -0.00010 -0.00038 0.00062
Ge10 0.00157 -0.00237 0.00109
Ge11 0.00019 -0.00022 -0.00051
Ge12 -0.00034 0.00017 0.00039
Se1 0.00038 0.00030 -0.00031
Se2 -0.00071 -0.00083 0.00084
Se3 0.00026 -0.00007 -0.00053
Se4 -0.00167 -0.00047 0.00046
Se5 -0.00007 -0.00082 -0.00050
Se6 0.00415 -0.00764 -0.00051
Se7 -0.00025 -0.00075 0.00004
Se8 -0.00062 0.00072 0.00011
Se9 0.00024 -0.00108 0.00133
Se10 0.00176 -0.00128 -0.00144
Se11 -0.00015 -0.00071 0.00011
Se12 -0.00087 0.00095 0.00115
Se13 0.00046 0.00019 0.00028
Se14 0.00042 -0.00048 -0.00022
Se15 0.00007 -0.00258 0.00247
Se16 0.00000 0.00058 -0.00017
Se17 0.00030 -0.00060 -0.01544
Se18 0.01280 0.00928 0.04958
Se19 -0.00292 0.00418 0.00077
Se20 -0.00010 -0.00023 0.00008
Se21 -0.00027 0.00024 0.00020
Se22 0.00017 0.00020 -0.00024
Se23 0.00181 -0.00130 0.00023
Se24 0.00004 0.00052 -0.00012
Se25 -0.00030 0.00049 0.00073
Se26 -0.00044 -0.00043 -0.00029
Se27 0.00019 -0.00012 -0.00070
Se28 -0.00029 0.00040 0.00024
Se29 -0.00080 -0.00025 -0.00110
Se30 0.00041 -0.00025 -0.00028
Se31 -0.00042 -0.00036 -0.00006
Se32 0.00009 -0.00022 -0.00001
Se33 0.00033 -0.00013 -0.00004
Se34 -0.00017 -0.00050 -0.00001
Se35 -0.00136 -0.00031 -0.00851
Se36 0.00004 0.00072 -0.00196
Y1 0.00066 0.00162 0.00007
Y2 0.00075 0.00143 0.00192
Y3 -0.00090 0.00032 0.00025
Y4 -0.00066 0.00037 0.00042
La1 -0.01415 -0.01421 -0.01569
La2 0.00023 -0.00075 -0.00095
La3 -0.00170 0.00119 -0.00077
La4 -0.00098 -0.00153 0.00152

Se19 moved by 0.01500 -0.00002 0.00000; energy -294489.569898
Li1 0.00015 -0.00025 0.00020
Li2 0.00211 0.00074 -0.00048
Li3 0.00157 -0.00122 -0.00025
Li4 0.00021 0.00035 0.00104
Cl1 -0.00049 -0.00019 0.00000
Cl2 -0.00002 0.00030 -0.00061
Cl3 0.00179 0.00001 -0.00043
Cl4 0.00058 0.00082 0.00037
Ge1 -0.00021 0.00143 -0.00138
Ge2 0.00002 -0.00016 0.00022
Ge3 0.05690 -0.00698 0.03567
Ge4 0.00468 0.00026 0.00135
Ge5 -0.00103 -0.00108 0.00071
Ge6 -0.00060 -0.00016 -0.00005
Ge7 0.00056 0.00040 0.00048
Ge8 -0.00039 0.00146 0.00069
Ge9 0.00432 -0.00140 -0.00133
Ge10 0.05775 -0.00901 -0.03943
Ge11 0.00068 0.00030 -0.00106
Ge12 -0.00005 -0.00003 0.00038
Se1 -0.00160 0.00087 0.00015
Se2 0.00020 -0.00152 0.00006
Se3 0.00044 0.00111 -0.00072
Se4 -0.00027 0.00045 0.00003
Se5 -0.00007 -0.00052 -0.00026
Se6 -0.00681 -0.00162 -0.00498
Se7 -0.00046 -0.00011 -0.00018
Se8 0.00032 -0.00143 0.00008
Se9 0.00004 -0.00029 0.00075
Se10 0.00039 -0.00055 -0.00009
Se11 -0.00046 -0.00076 0.00045
Se12 -0.00070 0.00029 0.00038
Se13 0.00027 0.00007 0.00054
Se14 0.00049 0.00003 0.00006
Se15 0.00244 0.00389 0.00547
Se16 0.00309 0.00419 -0.00647
Se17 -0.00086 -0.00011 -0.00037
Se18 0.00065 -0.00396 0.00298
Se19 -0.13077 0.01414 0.00387
Se20 0.00008 -0.00189 -0.00018
Se21 -0.00053 0.00104 0.00064
Se22 -0.00006 0.00004 0.00013
Se23 -0.00056 -0.00030 -0.00032
Se24 -0.00591 0.00161 0.00563
Se25 0.00045 -0.00265 -0.00008
Se26 -0.00032 -0.00089 -0.00041
Se27 0.00025 -0.00015 -0.00007
Se28 -0.00010 0.00041 0.00013
Se29 0.00067 0.00066 -0.00071
Se30 0.00053 0.00010 -0.00008
Se31 0.00003 0.00029 -0.00060
Se32 0.00015 -0.00022 0.00003
Se33 -0.00026 -0.00062 0.00007
Se34 -0.00064 -0.00038 0.00052
Se35 0.00009 -0.00295 -0.00306
Se36 -0.00014 0.00087 -0.00005
Y1 0.00281 0.00014 -0.00136
Y2 0.00105 0.00055 0.00069
Y3 -0.00063 0.00067 -0.00043
Y4 0.00107 0.00083 0.00144
La1 0.00165 -0.00070 0.00084
La2 0.00736 0.00459 0.00040
La3 -0.00166 -0.00067 -0.00071
La4 -0.00025 -0.00014 -0.00030

Se19 moved by -0.01500 0.00002 0.00000; energy -294489.569901
Li1 0.00025 -0.00029 0.00056
Li2 0.00281 0.00075 -0.00007
Li3 0.00057 -0.00028 0.00047
Li4 0.00013 0.00014 0.00140
Cl1 -0.00040 0.00001 -0.00047
Cl2 -0.00048 0.00011 -0.00118
Cl3 -0.00088 -0.00039 0.00012
Cl4 -0.00007 0.00096 0.00005
Ge1 0.00146 -0.00029 0.00013
Ge2 0.00013 -0.00044 0.00093
Ge3 -0.05612 0.00941 -0.03870
Ge4 -0.00468 0.00145 -0.00033
Ge5 0.00073 0.00043 0.00030
Ge6 0.00066 0.00136 0.00061
Ge7 0.00062 0.00006 -0.00015
Ge8 0.00118 0.00016 -0.00113
Ge9 -0.00471 0.00069 0.00091
Ge10 -0.05808 0.00936 0.04005
Ge11 -0.00003 0.00083 0.00021
Ge12 -0.00074 0.00039 -0.00058
Se1 0.00209 0.00003 -0.00030
Se2 -0.00050 0.00109 -0.00040
Se3 0.00022 -0.00100 0.00040
Se4 -0.00038 0.00057 0.00007
Se5 -0.00040 -0.00037 -0.00025
Se6 0.00499 -0.00304 0.00537
Se7 -0.00068 0.00060 -0.00063
Se8 -0.00198 0.00350 0.00046
Se9 -0.00079 0.00026 0.00037
Se10 -0.00027 0.00017 0.00032
Se11 -0.00090 -0.00152 -0.00006
Se12 -0.00147 -0.00123 -0.00071
Se13 0.00021 0.00012 0.00021
Se14 0.00002 -0.00119 -0.00110
Se15 -0.00287 -0.00461 -0.00626
Se16 -0.00281 -0.00434 0.00650
Se17 -0.00011 -0.00102 -0.00047
Se18 -0.00050 0.00278 -0.00205
Se19 0.13207 -0.01489 -0.00321
Se20 -0.00037 0.00093 0.00029
Se21 -0.00014 -0.00097 -0.00080
Se22 0.00004 -0.00006 -0.00008
Se23 -0.00052 -0.00067 -0.00024
Se24 0.00632 -0.00094 -0.00534
Se25 -0.00101 0.00210 0.00066
Se26 -0.00059 -0.00004 0.00020
Se27 -0.00003 -0.00012 0.00001
Se28 -0.00020 0.00023 -0.00003
Se29 -0.00061 -0.00047 -0.00006
Se30 0.00031 -0.00063 0.00055
Se31 -0.00023 -0.00067 0.00055
Se32 0.00009 -0.00018 0.00032
Se33 0.00094 0.00047 0.00032
Se34 0.00033 0.00060 0.00019
Se35 -0.00029 0.00400 0.00353
Se36 0.00024 0.00007 -0.00011
Y1 -0.00094 0.00003 0.00164
Y2 -0.00067 0.00038 -0.00118
Y3 -0.00065 -0.00053 -0.00025
Y4 -0.00277 0.00000 -0.00173
La1 -0.00159 -0.00046 -0.00022
La2 -0.00638 -0.00447 0.00003
La3 0.00006 0.00051 0.00059
La4 0.00036 0.00055 -0.00023

Se19 moved by 0.00723 0.01314 0.00000; energy -294489.570537
Li1 0.00021 -0.00017 0.00027
Li2 0.00233 0.00089 -0.00039
Li3 0.00079 -0.00101 0.00038
Li4 0.00046 0.00055 0.00115
Cl1 -0.00061 -0.00013 -0.00011
Cl2 -0.00002 0.00028 -0.00064
Cl3 0.00061 0.00004 0.00013
Cl4 0.00041 0.00091 0.00031
Ge1 0.00008 0.00035 -0.00059
Ge2 -0.00029 -0.00060 0.00078
Ge3 0.02146 0.00735 0.01399
Ge4 0.00139 0.00128 0.00073
Ge5 -0.00187 -0.00182 0.00109
Ge6 -0.00125 -0.00089 -0.00050
Ge7 0.00015 -0.00005 -0.00020
Ge8 -0.00004 0.00048 -0.00015
Ge9 0.00119 -0.00002 -0.00053
Ge10 0.02121 0.00588 -0.01578
Ge11 0.00058 0.00043 -0.00090
Ge12 -0.00024 0.00000 0.00020
Se1 -0.00029 0.00041 -0.00001
Se2 0.00008 -0.00002 -0.00060
Se3 0.00063 0.00125 -0.00035
Se4 0.00038 0.00085 0.00002
Se5 -0.00012 -0.00036 -0.00017
Se6 -0.00290 -0.00290 -0.00138
Se7 -0.00070 0.00033 -0.00039
Se8 -0.00237 0.00251 0.00236
Se9 -0.00042 0.00050 0.00028
Se10 -0.00003 0.00011 0.00027
Se11 -0.00046 -0.00081 0.00038
Se12 0.00061 0.00214 -0.00014
Se13 0.00026 0.00011 0.00062
Se14 0.00082 0.00101 0.00143
Se15 0.00451 0.00211 0.00615
Se16 0.00521 0.00252 -0.00686
Se17 -0.00049 -0.00061 -0.00047
Se18 -0.00419 -0.00058 -0.00202
Se19 -0.05116 -0.02447 0.00108
Se20 0.00016 -0.00028 0.00063
Se21 -0.00042 0.00109 0.00026
Se22 -0.00003 0.00006 0.00013
Se23 -0.00040 -0.00059 -0.00034
Se24 -0.00211 -0.00010 0.00158
Se25 -0.00209 0.00128 -0.00198
Se26 -0.00071 -0.00037 -0.00007
Se27 0.00020 -0.00007 0.00011
Se28 -0.00008 0.00051 0.00010
Se29 0.00192 0.00240 -0.00023
Se30 0.00065 0.00004 0.00013
Se31 0.00041 0.00133 -0.00189
Se32 0.00019 -0.00018 -0.00009
Se33 0.00009 -0.00026 -0.00011
Se34 -0.00036 -0.00007 0.00066
Se35 -0.00435 0.00170 0.00335
Se36 0.00005 0.00045 0.00007
Y1 0.00299 -0.00058 -0.00165
Y2 -0.00058 -0.00064 -0.00117
Y3 -0.00020 0.00023 -0.00042
Y4 0.00121 -0.00008 0.00168
La1 0.00081 -0.00661 0.00041
La2 0.00850 0.00376 0.00018
La3 -0.00138 -0.00089 -0.00045
La4 -0.00038 0.00002 -0.00033

Se19 moved by -0.00723 -0.01314 0.00000; energy -294489.570543
Li1 0.00018 -0.00037 0.00049
Li2 0.00259 0.00059 -0.00016
Li3 0.00135 -0.00050 -0.00016
Li4 -0.00012 -0.00006 0.00129
Cl1 -0.00028 -0.00004 -0.00036
Cl2 -0.00048 0.00013 -0.00115
Cl3 0.00027 -0.00042 -0.00043
Cl4 0.00011 0.00087 0.00011
Ge1 0.00121 0.00074 -0.00062
Ge2 0.00044 0.00002 0.00035
Ge3 -0.01921 -0.00517 -0.01503
Ge4 -0.00134 0.00042 0.00031
Ge5 0.00161 0.00118 -0.00007
Ge6 0.00134 0.00210 0.00105
Ge7 0.00103 0.00052 0.00056
Ge8 0.00087 0.00110 -0.00034
Ge9 -0.00153 -0.00071 0.00009
Ge10 -0.02009 -0.00579 0.01437
Ge11 0.00006 0.00070 0.00005
Ge12 -0.00056 0.00036 -0.00040
Se1 0.00077 0.00051 -0.00014
Se2 -0.00039 -0.00038 0.00031
Se3 0.00004 -0.00114 0.00002
Se4 -0.00105 0.00016 0.00008
Se5 -0.00035 -0.00054 -0.00034
Se6 0.00102 -0.00174 0.00170
Se7 -0.00043 0.00015 -0.00040
Se8 0.00068 -0.00038 -0.00185
Se9 -0.00034 -0.00053 0.00084
Se10 0.00014 -0.00048 -0.00004
Se11 -0.00090 -0.00147 0.00001
Se12 -0.00277 -0.00303 -0.00022
Se13 0.00021 0.00008 0.00013
Se14 -0.00031 -0.00218 -0.00250
Se15 -0.00497 -0.00279 -0.00690
Se16 -0.00496 -0.00260 0.00682
Se17 -0.00048 -0.00051 -0.00038
Se18 0.00435 -0.00068 0.00303
Se19 0.05010 0.02496 -0.00039
Se20 -0.00045 -0.00066 -0.00056
Se21 -0.00025 -0.00102 -0.00042
Se22 0.00001 -0.00007 -0.00008
Se23 -0.00069 -0.00037 -0.00022
Se24 0.00246 0.00080 -0.00123
Se25 0.00153 -0.00177 0.00262
Se26 -0.00019 -0.00057 -0.00016
Se27 0.00002 -0.00020 -0.00018
Se28 -0.00022 0.00013 0.00001
Se29 -0.00184 -0.00217 -0.00051
Se30 0.00018 -0.00057 0.00033
Se31 -0.00061 -0.00173 0.00188
Se32 0.00005 -0.00022 0.00045
Se33 0.00059 0.00010 0.00051
Se34 0.00005 0.00028 0.00005
Se35 0.00415 -0.00075 -0.00296
Se36 0.00004 0.00051 -0.00022
Y1 -0.00114 0.00077 0.00193
Y2 0.00099 0.00155 0.00070
Y3 -0.00109 -0.00009 -0.00026
Y4 -0.00292 0.00092 -0.00197
La1 -0.00073 0.00533 0.00021
La2 -0.00806 -0.00443 0.00024
La3 -0.00021 0.00078 0.00034
La4 0.00050 0.00039 -0.00019

Se19 moved by 0.00002 0.00002 0.01500; energy -294489.569991
Li1 0.00021 -0.00016 0.00010
Li2 0.00268 0.00097 -0.00022
Li3 0.00155 -0.00025 -0.00053
Li4 -0.00028 0.00031 0.00139
Cl1 -0.00026 -0.00019 -0.00016
Cl2 0.00023 0.00034 -0.00061
Cl3 -0.00121 -0.00017 0.00055
Cl4 -0.00003 0.00086 0.00057
Ge1 0.00088 -0.00044 0.00209
Ge2 0.00077 -0.00062 -0.00124
Ge3 0.02787 -0.00315 0.03691
Ge4 -0.00320 0.00158 -0.00407
Ge5 -0.00027 -0.00100 0.00208
Ge6 -0.00001 0.00120 0.00185
Ge7 -0.00018 0.00050 -0.00154
Ge8 0.00014 0.00165 0.00244
Ge9 0.00296 -0.00144 -0.00440
Ge10 -0.02980 0.00462 0.04461
Ge11 0.00064 0.00086 -0.00208
Ge12 -0.00063 -0.00020 -0.00172
Se1 -0.00004 0.00052 0.00455
Se2 -0.00024 0.00001 0.00173
Se3 0.00054 -0.00019 0.00107
Se4 -0.00040 0.00045 -0.00155
Se5 -0.00021 -0.00042 0.00125
Se6 0.00278 -0.00291 0.01139
Se7 -0.00052 0.00009 0.00018
Se8 -0.00292 0.00560 0.00032
Se9 -0.00101 0.00036 -0.00005
Se10 0.00055 -0.00041 -0.00068
Se11 -0.00039 -0.00097 0.00073
Se12 -0.00164 -0.00182 -0.00090
Se13 0.00031 0.00017 0.00095
Se14 -0.00012 -0.00072 -0.00132
Se15 0.00537 0.00450 0.00152
Se16 -0.00559 -0.00480 0.00179
Se17 -0.00040 -0.00106 -0.00025
Se18 0.00355 -0.00482 0.00006
Se19 0.00547 -0.00160 -0.11954
Se20 0.00053 -0.00090 0.00224
Se21 -0.00096 0.00020 0.00138
Se22 -0.00002 -0.00007 0.00143
Se23 -0.00048 -0.00039 -0.00182
Se24 -0.00478 0.00193 0.01092
Se25 0.00141 -0.00467 -0.00051
Se26 -0.00036 -0.00049 0.00024
Se27 0.00024 -0.00014 0.00036
Se28 -0.00040 0.00066 0.00043
Se29 0.00073 0.00141 -0.00108
Se30 0.00041 -0.00059 0.00086
Se31 0.00027 -0.00008 -0.00081
Se32 0.00002 -0.00037 0.00073
Se33 0.00011 -0.00049 0.00096
Se34 -0.00004 0.00039 0.00107
Se35 -0.00285 0.00517 0.00073
Se36 -0.00008 0.00090 0.00031
Y1 0.00215 -0.00185 -0.00158
Y2 -0.00088 -0.00091 -0.00170
Y3 -0.00059 0.00016 -0.00287
Y4 -0.00203 0.00254 -0.00153
La1 0.00042 0.00022 0.00566
La2 0.00068 0.00049 0.00998
La3 -0.00060 -0.00063 -0.00029
La4 -0.00004 0.00026 -0.00237

Se19 moved by -0.00002 -0.00002 -0.01500; energy -294489.569982
Li1 0.00018 -0.00039 0.00066
Li2 0.00223 0.00052 -0.00034
Li3 0.00060 -0.00126 0.00074
Li4 0.00062 0.00018 0.00105
Cl1 -0.00063 0.00002 -0.00030
Cl2 -0.00073 0.00006 -0.00118
Cl3 0.00213 -0.00022 -0.00084
Cl4 0.00055 0.00093 -0.00015
Ge1 0.00037 0.00156 -0.00334
Ge2 -0.00062 0.00003 0.00237
Ge3 -0.02833 0.00557 -0.04060
Ge4 0.00332 0.00012 0.00509
Ge5 -0.00003 0.00036 -0.00108
Ge6 0.00007 0.00000 -0.00129
Ge7 0.00136 -0.00003 0.00188
Ge8 0.00066 -0.00005 -0.00289
Ge9 -0.00325 0.00071 0.00398
Ge10 0.02807 -0.00425 -0.04320
Ge11 0.00001 0.00026 0.00122
Ge12 -0.00016 0.00056 0.00153
Se1 0.00048 0.00040 -0.00469
Se2 -0.00005 -0.00045 -0.00205
Se3 0.00013 0.00031 -0.00142
Se4 -0.00025 0.00056 0.00166
Se5 -0.00026 -0.00048 -0.00176
Se6 -0.00474 -0.00173 -0.01130
Se7 -0.00061 0.00040 -0.00098
Se8 0.00127 -0.00359 0.00023
Se9 0.00027 -0.00040 0.00118
Se10 -0.00043 0.00002 0.00091
Se11 -0.00096 -0.00130 -0.00034
Se12 -0.00053 0.00089 0.00057
Se13 0.00016 0.00002 -0.00021
Se14 0.00063 -0.00043 0.00030
Se15 -0.00586 -0.00516 -0.00221
Se16 0.00584 0.00474 -0.00190
Se17 -0.00058 -0.00007 -0.00058
Se18 -0.00342 0.00357 0.00092
Se19 -0.00136 0.00071 0.12006
Se20 -0.00081 -0.00008 -0.00215
Se21 0.00029 -0.00013 -0.00152
Se22 0.00000 0.00005 -0.00138
Se23 -0.00060 -0.00057 0.00127
Se24 0.00504 -0.00123 -0.01031
Se25 -0.00196 0.00407 0.00108
Se26 -0.00054 -0.00044 -0.00046
Se27 -0.00002 -0.00013 -0.00042
Se28 0.00011 -0.00002 -0.00033
Se29 -0.00067 -0.00122 0.00032
Se30 0.00043 0.00006 -0.00040
Se31 -0.00045 -0.00030 0.00075
Se32 0.00022 -0.00004 -0.00038
Se33 0.00057 0.00033 -0.00057
Se34 -0.00028 -0.00019 -0.00036
Se35 0.00262 -0.00420 -0.00031
Se36 0.00016 0.00006 -0.00047
Y1 -0.00027 0.00205 0.00184
Y2 0.00128 0.00183 0.00123
Y3 -0.00069 -0.00001 0.00219
Y4 0.00035 -0.00168 0.00127
La1 -0.00036 -0.00135 -0.00504
La2 0.00031 -0.00022 -0.00956
La3 -0.00101 0.00050 0.00018
La4 0.00015 0.00015 0.00185

Se20 moved by 0.01500 -0.00002 0.00000; energy -294489.570526
Li1 0.00020 -0.00027 0.00033
Li2 0.00243 0.00084 -0.00028
Li3 0.00121 -0.00063 0.00011
Li4 0.00017 0.00025 0.00125
Cl1 -0.00041 -0.00009 -0.00023
Cl2 -0.00026 0.00022 -0.00089
Cl3 0.00036 -0.00021 -0.00014
Cl4 0.00018 0.00088 0.00021
Ge1 0.00139 0.00117 -0.00073
Ge2 0.00080 0.00030 0.00068
Ge3 0.00044 0.00086 -0.00092
Ge4 -0.00052 0.00067 0.00091
Ge5 -0.00228 -0.00127 0.00123
Ge6 0.00009 0.00073 0.00051
Ge7 0.01474 0.01581 0.01551
Ge8 0.01486 0.01663 -0.01529
Ge9 -0.00079 -0.00108 -0.00026
Ge10 -0.00017 -0.00084 -0.00061
Ge11 0.00035 0.00082 -0.00084
Ge12 -0.00250 -0.00082 -0.00060
Se1 0.00056 0.00055 -0.00080
Se2 -0.00037 -0.00044 -0.00015
Se3 0.00047 0.00029 -0.00027
Se4 0.00099 0.00016 0.00029
Se5 -0.00168 -0.00191 -0.00091
Se6 -0.00081 -0.00231 0.00019
Se7 -0.00069 0.00027 -0.00050
Se8 -0.00096 0.00105 0.00034
Se9 -0.00073 0.00008 0.00026
Se10 0.00704 0.00341 -0.00763
Se11 -0.00058 -0.00113 0.00043
Se12 -0.00097 -0.00044 -0.00039
Se13 0.00064 0.00015 0.00052
Se14 0.00057 -0.00050 -0.00060
Se15 -0.00010 -0.00025 -0.00024
Se16 0.00034 -0.00015 0.00005
Se17 -0.00054 -0.00080 -0.00039
Se18 0.00002 -0.00087 0.00046
Se19 -0.00022 0.00017 0.00101
Se20 -0.04786 -0.03529 -0.00073
Se21 -0.00030 0.00000 0.00000
Se22 0.00105 -0.00036 0.00023
Se23 -0.00199 -0.00193 0.00042
Se24 0.00012 0.00073 0.00015
Se25 -0.00165 -0.00400 0.00291
Se26 -0.00170 -0.00387 -0.00267
Se27 0.00745 0.00373 0.00787
Se28 -0.00047 0.00042 0.00032
Se29 0.00158 -0.00007 -0.00193
Se30 0.00192 -0.00041 0.00172
Se31 0.00337 0.00043 0.00001
Se32 0.00321 0.00024 -0.00003
Se33 0.00051 -0.00021 0.00011
Se34 -0.00007 0.00018 0.00024
Se35 0.00082 -0.00194 -0.00245
Se36 0.00114 -0.00210 0.00250
Y1 0.00076 -0.00014 0.00012
Y2 0.00396 0.00665 -0.00005
Y3 -0.00169 0.00000 0.00048
Y4 -0.00347 0.00256 -0.00012
La1 0.00048 0.00173 0.00233
La2 -0.00056 0.00002 -0.00069
La3 -0.00046 -0.00021 -0.00006
La4 0.00057 0.00257 -0.00233

Se20 moved by -0.01500 0.00002 0.00000; energy -294489.570533
Li1 0.00019 -0.00027 0.00044
Li2 0.00249 0.00065 -0.00027
Li3 0.00093 -0.00087 0.00012
Li4 0.00018 0.00025 0.00118
Cl1 -0.00049 -0.00009 -0.00024
Cl2 -0.00025 0.00019 -0.00090
Cl3 0.00049 -0.00018 -0.00013
Cl4 0.00034 0.00090 0.00021
Ge1 -0.00015 -0.00010 -0.00051
Ge2 -0.00066 -0.00095 0.00046
Ge3 0.00142 0.00115 -0.00017
Ge4 0.00051 0.00104 0.00014
Ge5 0.00199 0.00062 -0.00025
Ge6 -0.00003 0.00048 0.00006
Ge7 -0.01392 -0.01562 -0.01521
Ge8 -0.01440 -0.01528 0.01485
Ge9 0.00042 0.00035 -0.00021
Ge10 0.00091 0.00071 -0.00072
Ge11 0.00030 0.00031 -0.00001
Ge12 0.00170 0.00117 0.00042
Se1 -0.00006 0.00037 0.00063
Se2 0.00008 0.00007 -0.00017
Se3 0.00020 -0.00020 -0.00006
Se4 -0.00166 0.00086 -0.00021
Se5 0.00122 0.00107 0.00044
Se6 -0.00101 -0.00234 0.00018
Se7 -0.00045 0.00023 -0.00031
Se8 -0.00071 0.00103 0.00018
Se9 -0.00002 -0.00011 0.00086
Se10 -0.00681 -0.00373 0.00777
Se11 -0.00078 -0.00114 -0.00004
Se12 -0.00119 -0.00050 0.00004
Se13 -0.00017 0.00004 0.00023
Se14 -0.00006 -0.00066 -0.00044
Se15 -0.00028 -0.00037 -0.00042
Se16 -0.00001 0.00012 -0.00016
Se17 -0.00042 -0.00035 -0.00046
Se18 0.00014 -0.00036 0.00055
Se19 -0.00067 -0.00028 -0.00033
Se20 0.04708 0.03478 0.00085
Se21 -0.00037 0.00005 -0.00016
Se22 -0.00109 0.00035 -0.00017
Se23 0.00092 0.00102 -0.00102
Se24 0.00028 -0.00005 0.00015
Se25 0.00113 0.00343 -0.00227
Se26 0.00083 0.00293 0.00243
Se27 -0.00710 -0.00394 -0.00784
Se28 0.00018 0.00023 -0.00022
Se29 -0.00152 0.00026 0.00115
Se30 -0.00107 -0.00012 -0.00123
Se31 -0.00363 -0.00082 -0.00006
Se32 -0.00302 -0.00064 0.00039
Se33 0.00019 0.00006 0.00028
Se34 -0.00024 0.00004 0.00045
Se35 -0.00105 0.00295 0.00282
Se36 -0.00109 0.00307 -0.00262
Y1 0.00112 0.00032 0.00016
Y2 -0.00255 -0.00573 -0.00044
Y3 0.00040 0.00011 -0.00114
Y4 0.00182 -0.00178 -0.00018
La1 -0.00043 -0.00290 -0.00172
La2 0.00150 0.00023 0.00108
La3 -0.00114 0.00006 -0.00006
La4 -0.00044 -0.00213 0.00181

Se20 moved by 0.00723 0.01314 0.00000; energy -294489.569865
Li1 0.00019 -0.00035 0.00032
Li2 0.00235 0.00080 -0.00028
Li3 0.00118 -0.00073 0.00012
Li4 0.00017 0.00018 0.00128
Cl1 -0.00028 -0.00002 -0.00024
Cl2 -0.00032 0.00015 -0.00090
Cl3 0.00038 -0.00027 -0.00021
Cl4 0.00020 0.00082 0.00027
Ge1 0.00214 0.00448 -0.00122
Ge2 0.00139 0.00377 0.00122
Ge3 0.00094 0.00106 -0.00017
Ge4 0.00002 0.00081 0.00019
Ge5 -0.00131 -0.00089 0.00065
Ge6 -0.00005 0.00095 0.00075
Ge7 0.02099 0.05525 0.03884
Ge8 0.02121 0.05644 -0.03822
Ge9 -0.00019 -0.00111 -0.00115
Ge10 0.00035 -0.00078 0.00018
Ge11 0.00023 0.00103 -0.00102
Ge12 -0.00156 -0.00041 -0.00020
Se1 -0.00088 0.00151 -0.00006
Se2 -0.00117 -0.00195 -0.00014
Se3 0.00013 0.00013 -0.00024
Se4 0.00063 0.00010 -0.00033
Se5 -0.00239 -0.00638 -0.00450
Se6 -0.00092 -0.00228 0.00016
Se7 -0.00040 0.00000 -0.00036
Se8 -0.00067 0.00075 0.00022
Se9 -0.00108 -0.00026 0.00045
Se10 0.00715 0.00111 -0.00753
Se11 -0.00060 -0.00114 0.00030
Se12 -0.00099 -0.00046 -0.00028
Se13 0.00073 0.00006 0.00067
Se14 0.00064 -0.00062 -0.00075
Se15 -0.00012 -0.00018 -0.00039
Se16 0.00005 0.00039 -0.00019
Se17 -0.00083 -0.00029 -0.00017
Se18 -0.00024 -0.00042 0.00026
Se19 -0.00156 0.00091 0.00028
Se20 -0.05413 -0.12541 -0.00057
Se21 -0.00024 -0.00007 -0.00001
Se22 0.00089 -0.00048 0.00075
Se23 -0.00281 -0.00624 0.00367
Se24 0.00034 0.00022 0.00020
Se25 -0.00309 0.00209 -0.00314
Se26 -0.00293 0.00098 0.00295
Se27 0.00758 0.00133 0.00793
Se28 -0.00081 0.00001 0.00009
Se29 0.00051 0.00007 -0.00083
Se30 0.00087 -0.00030 0.00065
Se31 0.00076 0.00009 -0.00027
Se32 0.00098 0.00008 0.00039
Se33 0.00021 0.00035 0.00039
Se34 -0.00010 0.00025 0.00041
Se35 -0.00151 0.00247 -0.00016
Se36 -0.00137 0.00244 0.00041
Y1 0.00057 0.00007 0.00012
Y2 0.00578 0.00453 -0.00024
Y3 -0.00004 0.00063 -0.00123
Y4 -0.00005 0.00120 -0.00026
La1 0.00120 0.00075 0.00226
La2 0.00113 0.00070 0.00116
La3 -0.00062 0.00045 -0.00006
La4 0.00136 0.00163 -0.00222

Se20 moved by -0.00723 -0.01314 0.00000; energy -294489.569891
Li1 0.00021 -0.00020 0.00045
Li2 0.00257 0.00069 -0.00028
Li3 0.00096 -0.00077 0.00010
Li4 0.00017 0.00031 0.00116
Cl1 -0.00062 -0.00015 -0.00023
Cl2 -0.00019 0.00026 -0.00090
Cl3 0.00047 -0.00012 -0.00007
Cl4 0.00031 0.00096 0.00014
Ge1 -0.00087 -0.00336 -0.00004
Ge2 -0.00124 -0.00436 -0.00005
Ge3 0.00094 0.00094 -0.00089
Ge4 -0.00001 0.00089 0.00083
Ge5 0.00105 0.00025 0.00034
Ge6 0.00011 0.00026 -0.00019
Ge7 -0.01971 -0.05360 -0.03651
Ge8 -0.02024 -0.05357 0.03571
Ge9 -0.00020 0.00042 0.00073
Ge10 0.00038 0.00069 -0.00155
Ge11 0.00041 0.00010 0.00017
Ge12 0.00078 0.00078 0.00001
Se1 0.00140 -0.00062 -0.00007
Se2 0.00087 0.00155 -0.00018
Se3 0.00052 -0.00004 -0.00009
Se4 -0.00130 0.00092 0.00043
Se5 0.00192 0.00545 0.00396
Se6 -0.00091 -0.00237 0.00020
Se7 -0.00073 0.00049 -0.00045
Se8 -0.00099 0.00132 0.00030
Se9 0.00033 0.00024 0.00067
Se10 -0.00691 -0.00148 0.00762
Se11 -0.00076 -0.00113 0.00008
Se12 -0.00118 -0.00048 -0.00006
Se13 -0.00026 0.00013 0.00008
Se14 -0.00013 -0.00055 -0.00029
Se15 -0.00027 -0.00045 -0.00028
Se16 0.00028 -0.00044 0.00008
Se17 -0.00014 -0.00083 -0.00067
Se18 0.00040 -0.00080 0.00073
Se19 0.00069 -0.00105 0.00035
Se20 0.05325 0.12207 0.00071
Se21 -0.00043 0.00011 -0.00014
Se22 -0.00092 0.00047 -0.00069
Se23 0.00172 0.00526 -0.00420
Se24 0.00006 0.00045 0.00010
Se25 0.00249 -0.00260 0.00371
Se26 0.00199 -0.00188 -0.00312
Se27 -0.00721 -0.00159 -0.00785
Se28 0.00052 0.00064 0.00001
Se29 -0.00048 0.00013 0.00008
Se30 -0.00005 -0.00023 -0.00019
Se31 -0.00096 -0.00049 0.00025
Se32 -0.00074 -0.00048 -0.00005
Se33 0.00048 -0.00051 0.00001
Se34 -0.00021 -0.00003 0.00029
Se35 0.00131 -0.00147 0.00062
Se36 0.00145 -0.00148 -0.00061
Y1 0.00131 0.00011 0.00017
Y2 -0.00525 -0.00372 -0.00025
Y3 -0.00125 -0.00049 0.00056
Y4 -0.00167 -0.00035 -0.00003
La1 -0.00115 -0.00194 -0.00166
La2 -0.00018 -0.00043 -0.00075
La3 -0.00098 -0.00059 -0.00006
La4 -0.00123 -0.00122 0.00171

Se20 moved by 0.00002 0.00002 0.01500; energy -294489.569992
Li1 0.00025 -0.00023 0.00007
Li2 0.00245 0.00075 -0.00069
Li3 0.00106 -0.00076 -0.00054
Li4 0.00012 0.00021 0.00090
Cl1 -0.00041 -0.00006 0.00010
Cl2 -0.00026 0.00020 -0.00060
Cl3 0.00046 -0.00006 0.00030
Cl4 0.00026 0.00075 0.00068
Ge1 0.00085 0.00385 -0.00444
Ge2 0.00010 -0.00346 -0.00330
Ge3 0.00114 0.00005 -0.00220
Ge4 -0.00019 0.00188 -0.00114
Ge5 -0.00060 -0.00010 0.00184
Ge6 -0.00029 0.00056 -0.00112
Ge7 0.01154 0.02846 0.04436
Ge8 -0.00916 -0.02452 0.03939
Ge9 -0.00071 0.00003 0.00261
Ge10 0.00083 -0.00042 0.00189
Ge11 0.00062 0.00073 -0.00194
Ge12 0.00013 -0.00006 0.00128
Se1 0.00038 -0.00022 0.00215
Se2 -0.00024 -0.00030 0.00416
Se3 0.00038 0.00003 -0.00185
Se4 -0.00044 0.00068 0.00132
Se5 0.00080 0.00489 0.00933
Se6 -0.00088 -0.00235 0.00186
Se7 -0.00060 0.00050 0.00017
Se8 -0.00081 0.00075 0.00090
Se9 -0.00047 -0.00079 0.00115
Se10 -0.00774 -0.00314 0.00272
Se11 -0.00037 -0.00120 0.00061
Se12 -0.00141 -0.00039 0.00025
Se13 0.00059 0.00001 0.00090
Se14 0.00005 -0.00056 -0.00003
Se15 -0.00019 -0.00020 0.00008
Se16 0.00018 0.00046 -0.00081
Se17 -0.00031 -0.00119 -0.00051
Se18 -0.00002 -0.00005 0.00047
Se19 -0.00067 0.00074 0.00252
Se20 -0.00196 -0.00339 -0.11913
Se21 -0.00033 0.00002 0.00113
Se22 -0.00001 -0.00040 0.00134
Se23 -0.00181 -0.00574 0.00942
Se24 0.00026 0.00038 -0.00138
Se25 0.00218 -0.00449 0.00087
Se26 -0.00273 0.00305 0.00033
Se27 0.00810 0.00340 0.00258
Se28 -0.00004 0.00111 0.00060
Se29 0.00021 0.00034 -0.00116
Se30 0.00020 -0.00051 -0.00058
Se31 0.00174 -0.00020 -0.00059
Se32 -0.00164 -0.00003 -0.00031
Se33 0.00033 -0.00056 -0.00055
Se34 -0.00018 -0.00002 0.00073
Se35 -0.00336 0.00478 -0.00022
Se36 0.00333 -0.00375 -0.00074
Y1 0.00094 0.00009 -0.00163
Y2 0.00024 0.00040 0.00969
Y3 0.00095 0.00022 -0.00177
Y4 -0.00094 0.00039 0.00461
La1 0.00124 -0.00268 -0.00116
La2 -0.00124 0.00006 -0.00125
La3 -0.00078 -0.00004 -0.00209
La4 -0.00112 0.00211 -0.00157

Se20 moved by -0.00002 -0.00002 -0.01500; energy -294489.569992
Li1 0.00014 -0.00031 0.00069
Li2 0.00247 0.00074 0.00013
Li3 0.00107 -0.00074 0.00077
Li4 0.00022 0.00029 0.00153
Cl1 -0.00048 -0.00012 -0.00057
Cl2 -0.00024 0.00021 -0.00119
Cl3 0.00040 -0.00032 -0.00058
Cl4 0.00026 0.00104 -0.00027
Ge1 0.00037 -0.00283 0.00319
Ge2 0.00001 0.00276 0.00446
Ge3 0.00074 0.00194 0.00113
Ge4 0.00019 -0.00019 0.00218
Ge5 0.00032 -0.00052 -0.00083
Ge6 0.00036 0.00063 0.00168
Ge7 -0.00958 -0.02568 -0.04128
Ge8 0.01076 0.02839 -0.04244
Ge9 0.00034 -0.00075 -0.00304
Ge10 -0.00009 0.00030 -0.00326
Ge11 0.00003 0.00040 0.00110
Ge12 -0.00091 0.00045 -0.00148
Se1 0.00015 0.00111 -0.00230
Se2 -0.00003 -0.00005 -0.00448
Se3 0.00029 0.00006 0.00152
Se4 -0.00024 0.00034 -0.00120
Se5 -0.00121 -0.00564 -0.00957
Se6 -0.00095 -0.00229 -0.00149
Se7 -0.00053 -0.00001 -0.00097
Se8 -0.00086 0.00133 -0.00038
Se9 -0.00027 0.00076 -0.00003
Se10 0.00789 0.00284 -0.00247
Se11 -0.00099 -0.00107 -0.00022
Se12 -0.00076 -0.00055 -0.00059
Se13 -0.00013 0.00017 -0.00016
Se14 0.00045 -0.00061 -0.00101
Se15 -0.00020 -0.00043 -0.00075
Se16 0.00016 -0.00051 0.00071
Se17 -0.00066 0.00006 -0.00034
Se18 0.00018 -0.00117 0.00053
Se19 -0.00019 -0.00088 -0.00186
Se20 -0.00020 -0.00230 0.11907
Se21 -0.00034 0.00003 -0.00128
Se22 -0.00003 0.00039 -0.00130
Se23 0.00079 0.00492 -0.01024
Se24 0.00014 0.00030 0.00168
Se25 -0.00272 0.00394 -0.00024
Se26 0.00184 -0.00396 -0.00055
Se27 -0.00782 -0.00358 -0.00266
Se28 -0.00024 -0.00046 -0.00051
Se29 -0.00017 -0.00015 0.00042
Se30 0.00062 -0.00002 0.00103
Se31 -0.00194 -0.00019 0.00056
Se32 0.00187 -0.00037 0.00066
Se33 0.00037 0.00039 0.00095
Se34 -0.00013 0.00024 -0.00003
Se35 0.00321 -0.00382 0.00068
Se36 -0.00321 0.00468 0.00054
Y1 0.00095 0.00009 0.00191
Y2 0.00022 0.00047 -0.01018
Y3 -0.00224 -0.00009 0.00111
Y4 -0.00079 0.00047 -0.00490
La1 -0.00123 0.00149 0.00173
La2 0.00219 0.00021 0.00165
La3 -0.00082 -0.00012 0.00197
La4 0.00122 -0.00169 0.00109

Se21 moved by 0.01500 -0.00002 0.00000; energy -294489.570412
Li1 0.00032 -0.00040 0.00068
Li2 0.00309 0.00051 -0.00027
Li3 0.00053 -0.00144 0.00009
Li4 0.00026 0.00013 0.00094
Cl1 -0.00065 -0.00014 -0.00025
Cl2 0.00015 -0.00200 -0.00077
Cl3 0.00005 0.00021 0.00003
Cl4 -0.00012 0.00132 0.00004
Ge1 -0.00053 0.00045 -0.00114
Ge2 -0.00111 -0.00033 0.00106
Ge3 0.00099 0.00162 -0.00092
Ge4 -0.00002 0.00150 0.00094
Ge5 0.00110 -0.00135 0.00097
Ge6 0.01721 -0.01878 0.02017
Ge7 0.00039 0.00005 0.00052
Ge8 0.00029 0.00059 -0.00060
Ge9 -0.00051 -0.00029 -0.00047
Ge10 0.00006 0.00003 -0.00041
Ge11 0.01657 -0.01818 -0.02011
Ge12 0.00107 -0.00082 -0.00055
Se1 0.00002 0.00041 0.00053
Se2 -0.00048 -0.00026 -0.00018
Se3 -0.00018 0.00052 -0.00015
Se4 -0.00216 0.00214 -0.00156
Se5 0.00082 -0.00024 -0.00046
Se6 -0.00090 -0.00210 0.00025
Se7 0.00124 -0.00022 -0.00168
Se8 0.00092 0.00063 0.00148
Se9 0.00235 0.00043 0.00044
Se10 0.00033 -0.00024 0.00019
Se11 -0.00191 0.00194 0.00217
Se12 -0.00225 0.00274 -0.00234
Se13 0.00821 -0.00144 -0.00846
Se14 0.00886 -0.00303 0.00878
Se15 0.00005 0.00258 0.00259
Se16 0.00003 0.00014 0.00005
Se17 -0.00046 -0.00057 -0.00037
Se18 0.00008 -0.00069 0.00044
Se19 -0.00064 -0.00006 -0.00030
Se20 -0.00011 -0.00038 0.00006
Se21 -0.06275 0.03743 -0.00130
Se22 -0.00198 0.00166 0.00192
Se23 0.00058 -0.00021 -0.00004
Se24 0.00030 0.00031 0.00014
Se25 -0.00023 -0.00032 0.00049
Se26 -0.00044 -0.00052 -0.00036
Se27 0.00038 -0.00019 -0.00008
Se28 0.00234 0.00078 0.00000
Se29 0.00010 0.00014 -0.00046
Se30 0.00049 -0.00021 0.00031
Se31 -0.00055 -0.00018 0.00019
Se32 -0.00047 -0.00019 -0.00020
Se33 0.00025 0.00010 0.00009
Se34 -0.00031 0.00243 -0.00241
Se35 -0.00005 0.00051 0.00009
Se36 0.00009 0.00050 0.00004
Y1 0.01063 -0.00301 0.00061
Y2 -0.00010 0.00059 -0.00025
Y3 0.00024 -0.00259 0.00138
Y4 -0.00066 0.00014 -0.00009
La1 -0.00116 -0.00008 0.00076
La2 0.00139 -0.00242 -0.00152
La3 0.00004 -0.00023 -0.00006
La4 -0.00110 0.00063 -0.00066

Se21 moved by -0.01500 0.00002 0.00000; energy -294489.570424
Li1 0.00007 -0.00014 0.00008
Li2 0.00183 0.00098 -0.00029
Li3 0.00160 -0.00006 0.00013
Li4 0.00008 0.00036 0.00149
Cl1 -0.00024 -0.00003 -0.00021
Cl2 -0.00069 0.00245 -0.00102
Cl3 0.00080 -0.00059 -0.00031
Cl4 0.00063 0.00047 0.00038
Ge1 0.00177 0.00068 -0.00009
Ge2 0.00124 -0.00025 0.00007
Ge3 0.00093 0.00039 -0.00017
Ge4 0.00006 0.00022 0.00012
Ge5 -0.00141 0.00076 0.00002
Ge6 -0.01759 0.02012 -0.01953
Ge7 0.00079 0.00041 -0.00018
Ge8 0.00052 0.00102 0.00014
Ge9 0.00010 -0.00042 0.00003
Ge10 0.00065 -0.00013 -0.00094
Ge11 -0.01637 0.01947 0.01922
Ge12 -0.00190 0.00122 0.00037
Se1 0.00047 0.00050 -0.00067
Se2 0.00018 -0.00014 -0.00014
Se3 0.00085 -0.00044 -0.00019
Se4 0.00153 -0.00117 0.00172
Se5 -0.00130 -0.00066 -0.00005
Se6 -0.00093 -0.00254 0.00011
Se7 -0.00237 0.00070 0.00087
Se8 -0.00258 0.00144 -0.00095
Se9 -0.00316 -0.00046 0.00072
Se10 -0.00022 -0.00014 0.00004
Se11 0.00059 -0.00419 -0.00175
Se12 0.00012 -0.00365 0.00197
Se13 -0.00760 0.00162 0.00909
Se14 -0.00819 0.00183 -0.00969
Se15 -0.00054 -0.00323 -0.00325
Se16 0.00031 -0.00018 -0.00016
Se17 -0.00050 -0.00057 -0.00047
Se18 0.00008 -0.00055 0.00056
Se19 -0.00025 -0.00006 0.00095
Se20 -0.00018 -0.00055 0.00004
Se21 0.06172 -0.03781 0.00110
Se22 0.00199 -0.00172 -0.00193
Se23 -0.00166 -0.00076 -0.00052
Se24 0.00010 0.00037 0.00016
Se25 -0.00033 -0.00024 0.00012
Se26 -0.00047 -0.00041 0.00014
Se27 -0.00016 -0.00008 0.00003
Se28 -0.00269 -0.00015 0.00007
Se29 -0.00005 0.00004 -0.00029
Se30 0.00034 -0.00033 0.00016
Se31 0.00036 -0.00021 -0.00023
Se32 0.00071 -0.00021 0.00055
Se33 0.00044 -0.00025 0.00031
Se34 -0.00009 -0.00225 0.00310
Se35 -0.00013 0.00048 0.00033
Se36 0.00000 0.00044 -0.00019
Y1 -0.00754 0.00343 -0.00034
Y2 0.00050 0.00033 -0.00023
Y3 -0.00150 0.00270 -0.00208
Y4 -0.00103 0.00069 -0.00020
La1 0.00119 -0.00110 -0.00011
La2 -0.00042 0.00267 0.00195
La3 -0.00165 0.00011 -0.00005
La4 0.00121 -0.00019 0.00011

Se21 moved by 0.00723 0.01314 0.00000; energy -294489.570295
Li1 0.00027 -0.00010 0.00036
Li2 0.00319 0.00006 -0.00023
Li3 -0.00033 -0.00155 0.00013
Li4 0.00023 0.00044 0.00124
Cl1 -0.00081 -0.00019 -0.00025
Cl2 -0.00223 0.00431 -0.00110
Cl3 0.00027 0.00034 0.00001
Cl4 0.00010 0.00147 0.00006
Ge1 0.00025 0.00049 -0.00104
Ge2 -0.00038 -0.00036 0.00099
Ge3 0.00041 0.00165 0.00026
Ge4 -0.00050 0.00122 -0.00014
Ge5 -0.00121 0.00250 -0.00022
Ge6 -0.00724 0.03658 -0.02095
Ge7 0.00061 0.00021 0.00010
Ge8 0.00040 0.00079 -0.00016
Ge9 -0.00043 -0.00030 -0.00058
Ge10 0.00015 0.00001 -0.00033
Ge11 -0.00680 0.03552 0.02076
Ge12 -0.00169 0.00276 0.00050
Se1 0.00096 0.00101 0.00009
Se2 -0.00015 -0.00013 -0.00019
Se3 0.00064 -0.00112 -0.00017
Se4 0.00100 -0.00294 0.00313
Se5 0.00011 -0.00041 -0.00023
Se6 -0.00089 -0.00211 0.00020
Se7 0.00066 -0.00006 -0.00151
Se8 0.00037 0.00082 0.00122
Se9 0.00153 0.00014 0.00014
Se10 0.00004 -0.00035 -0.00007
Se11 0.00105 0.00508 0.00697
Se12 0.00061 0.00556 -0.00682
Se13 0.00149 -0.00229 -0.00104
Se14 0.00117 -0.00313 0.00066
Se15 0.00253 0.00453 0.00264
Se16 0.00024 0.00021 -0.00021
Se17 -0.00016 -0.00002 -0.00021
Se18 0.00045 0.00008 0.00028
Se19 0.00034 0.00050 0.00017
Se20 -0.00015 -0.00051 0.00004
Se21 0.00185 -0.09078 -0.00033
Se22 0.00155 -0.00324 -0.00302
Se23 -0.00028 -0.00044 -0.00031
Se24 0.00025 0.00030 0.00016
Se25 -0.00027 -0.00030 0.00037
Se26 -0.00049 -0.00048 -0.00020
Se27 0.00004 -0.00031 0.00018
Se28 0.00165 0.00055 0.00033
Se29 -0.00027 -0.00064 -0.00058
Se30 0.00015 -0.00107 0.00045
Se31 0.00031 -0.00011 0.00002
Se32 0.00042 -0.00006 0.00012
Se33 0.00045 0.00018 0.00035
Se34 0.00184 0.00469 -0.00249
Se35 -0.00009 0.00061 0.00004
Se36 0.00006 0.00058 0.00009
Y1 0.00338 -0.00042 0.00065
Y2 0.00025 0.00068 -0.00024
Y3 -0.00092 -0.00119 -0.00008
Y4 -0.00092 -0.00008 -0.00014
La1 -0.00199 0.00114 0.00211
La2 0.00027 -0.00102 0.00018
La3 -0.00141 -0.00128 0.00000
La4 -0.00196 0.00199 -0.00216

Se21 moved by -0.00723 -0.01314 0.00000; energy -294489.570302
Li1 0.00012 -0.00045 0.00041
Li2 0.00173 0.00143 -0.00033
Li3 0.00246 0.00005 0.00009
Li4 0.00011 0.00005 0.00119
Cl1 -0.00008 0.00003 -0.00022
Cl2 0.00163 -0.00380 -0.00070
Cl3 0.00058 -0.00073 -0.00029
Cl4 0.00041 0.00032 0.00036
Ge1 0.00101 0.00064 -0.00021
Ge2 0.00052 -0.00022 0.00016
Ge3 0.00152 0.00044 -0.00132
Ge4 0.00054 0.00057 0.00117
Ge5 0.00091 -0.00314 0.00122
Ge6 0.00781 -0.03544 0.02210
Ge7 0.00057 0.00026 0.00024
Ge8 0.00041 0.00083 -0.00029
Ge9 0.00003 -0.00040 0.00014
Ge10 0.00057 -0.00011 -0.00103
Ge11 0.00792 -0.03444 -0.02217
Ge12 0.00088 -0.00241 -0.00070
Se1 -0.00046 -0.00011 -0.00024
Se2 -0.00015 -0.00027 -0.00013
Se3 0.00003 0.00122 -0.00016
Se4 -0.00164 0.00395 -0.00303
Se5 -0.00058 -0.00048 -0.00028
Se6 -0.00094 -0.00254 0.00017
Se7 -0.00178 0.00055 0.00069
Se8 -0.00203 0.00126 -0.00069
Se9 -0.00230 -0.00015 0.00101
Se10 0.00007 -0.00002 0.00030
Se11 -0.00244 -0.00754 -0.00673
Se12 -0.00280 -0.00669 0.00662
Se13 -0.00104 0.00249 0.00182
Se14 -0.00068 0.00198 -0.00174
Se15 -0.00292 -0.00511 -0.00322
Se16 0.00009 -0.00025 0.00010
Se17 -0.00081 -0.00112 -0.00063
Se18 -0.00029 -0.00131 0.00071
Se19 -0.00123 -0.00063 0.00048
Se20 -0.00014 -0.00043 0.00005
Se21 -0.00396 0.09090 0.00015
Se22 -0.00156 0.00323 0.00308
Se23 -0.00081 -0.00052 -0.00025
Se24 0.00014 0.00038 0.00015
Se25 -0.00030 -0.00026 0.00024
Se26 -0.00042 -0.00046 -0.00002
Se27 0.00018 0.00005 -0.00024
Se28 -0.00197 0.00011 -0.00025
Se29 0.00032 0.00083 -0.00017
Se30 0.00068 0.00053 0.00001
Se31 -0.00050 -0.00027 -0.00006
Se32 -0.00017 -0.00034 0.00024
Se33 0.00024 -0.00033 0.00005
Se34 -0.00216 -0.00443 0.00311
Se35 -0.00010 0.00037 0.00037
Se36 0.00003 0.00036 -0.00025
Y1 -0.00095 0.00067 -0.00036
Y2 0.00015 0.00023 -0.00025
Y3 -0.00035 0.00130 -0.00061
Y4 -0.00077 0.00092 -0.00015
La1 0.00205 -0.00235 -0.00150
La2 0.00069 0.00127 0.00026
La3 -0.00017 0.00116 -0.00012
La4 0.00210 -0.00158 0.00164

Se21 moved by 0.00002 0.00002 0.01500; energy -294489.569916
Li1 0.00026 -0.00036 0.00073
Li2 0.00252 0.00066 0.00156
Li3 0.00096 -0.00077 0.00234
Li4 0.00014 0.00034 0.00167
Cl1 -0.00050 -0.00009 -0.00107
Cl2 0.00000 -0.00021 -0.00220
Cl3 0.00062 -0.00083 -0.00085
Cl4 0.00007 0.00154 -0.00049
Ge1 0.00069 0.00127 0.00092
Ge2 0.00016 -0.00125 0.00239
Ge3 -0.00057 0.00143 0.00204
Ge4 0.00143 0.00072 0.00300
Ge5 -0.00177 0.00237 -0.00403
Ge6 0.01522 -0.02964 0.04502
Ge7 0.00009 0.00001 -0.00085
Ge8 0.00080 0.00098 -0.00134
Ge9 -0.00004 -0.00023 -0.00152
Ge10 0.00021 -0.00025 -0.00195
Ge11 -0.01328 0.02847 0.04218
Ge12 0.00160 -0.00210 -0.00440
Se1 -0.00049 0.00052 0.00125
Se2 -0.00008 -0.00006 -0.00195
Se3 0.00032 0.00001 0.00462
Se4 0.00193 -0.00344 0.01157
Se5 -0.00087 -0.00014 0.00040
Se6 -0.00088 -0.00229 -0.00140
Se7 -0.00044 -0.00008 -0.00136
Se8 -0.00111 0.00135 -0.00071
Se9 -0.00217 0.00004 0.00003
Se10 -0.00012 -0.00009 0.00055
Se11 0.00204 0.00423 0.00085
Se12 -0.00360 -0.00545 0.00023
Se13 -0.00961 0.00110 0.00531
Se14 0.00958 -0.00226 0.00386
Se15 0.00370 0.00388 -0.00070
Se16 0.00013 0.00016 0.00039
Se17 -0.00049 -0.00081 -0.00072
Se18 0.00022 -0.00012 0.00022
Se19 0.00029 -0.00007 0.00178
Se20 -0.00006 -0.00044 0.00125
Se21 -0.00271 0.00272 -0.12917
Se22 -0.00260 0.00339 0.01145
Se23 -0.00010 -0.00071 0.00051
Se24 0.00022 0.00036 0.00131
Se25 -0.00011 -0.00034 0.00080
Se26 -0.00055 -0.00044 0.00031
Se27 0.00054 -0.00017 0.00033
Se28 0.00150 0.00029 -0.00053
Se29 -0.00032 -0.00018 0.00034
Se30 0.00077 0.00000 0.00097
Se31 0.00024 -0.00008 0.00077
Se32 0.00012 -0.00031 0.00087
Se33 0.00057 -0.00010 0.00071
Se34 -0.00358 -0.00441 0.00027
Se35 -0.00016 0.00045 0.00074
Se36 0.00011 0.00057 0.00045
Y1 0.00104 0.00016 0.01139
Y2 0.00018 0.00042 -0.00253
Y3 -0.00008 0.00222 -0.00270
Y4 -0.00085 0.00046 -0.00233
La1 0.00202 -0.00114 -0.00137
La2 -0.00015 -0.00188 -0.00162
La3 -0.00078 -0.00009 0.00233
La4 -0.00222 0.00071 -0.00191

Se21 moved by -0.00002 -0.00002 -0.01500; energy -294489.569917
Li1 0.00014 -0.00019 0.00003
Li2 0.00241 0.00081 -0.00211
Li3 0.00113 -0.00075 -0.00212
Li4 0.00021 0.00015 0.00077
Cl1 -0.00039 -0.00008 0.00060
Cl2 -0.00048 0.00057 0.00042
Cl3 0.00023 0.00046 0.00058
Cl4 0.00045 0.00025 0.00090
Ge1 0.00059 -0.00015 -0.00216
Ge2 -0.00001 0.00065 -0.00124
Ge3 0.00245 0.00059 -0.00309
Ge4 -0.00142 0.00100 -0.00198
Ge5 0.00144 -0.00291 0.00503
Ge6 -0.01413 0.02848 -0.04171
Ge7 0.00109 0.00045 0.00118
Ge8 0.00001 0.00063 0.00088
Ge9 -0.00036 -0.00048 0.00108
Ge10 0.00052 0.00015 0.00058
Ge11 0.01495 -0.02972 -0.04590
Ge12 -0.00246 0.00255 0.00419
Se1 0.00101 0.00041 -0.00141
Se2 -0.00022 -0.00034 0.00163
Se3 0.00037 0.00003 -0.00495
Se4 -0.00253 0.00432 -0.01118
Se5 0.00039 -0.00076 -0.00091
Se6 -0.00094 -0.00236 0.00176
Se7 -0.00072 0.00058 0.00057
Se8 -0.00058 0.00073 0.00122
Se9 0.00139 -0.00008 0.00109
Se10 0.00023 -0.00029 -0.00033
Se11 -0.00334 -0.00650 -0.00041
Se12 0.00149 0.00451 -0.00063
Se13 0.01014 -0.00101 -0.00458
Se14 -0.00901 0.00101 -0.00491
Se15 -0.00405 -0.00448 0.00000
Se16 0.00020 -0.00021 -0.00050
Se17 -0.00046 -0.00030 -0.00012
Se18 -0.00004 -0.00108 0.00078
Se19 -0.00116 -0.00004 -0.00111
Se20 -0.00022 -0.00050 -0.00115
Se21 -0.00034 0.00226 0.12918
Se22 0.00263 -0.00352 -0.01168
Se23 -0.00100 -0.00026 -0.00106
Se24 0.00018 0.00032 -0.00101
Se25 -0.00045 -0.00022 -0.00020
Se26 -0.00036 -0.00049 -0.00052
Se27 -0.00031 -0.00010 -0.00038
Se28 -0.00182 0.00035 0.00063
Se29 0.00037 0.00035 -0.00109
Se30 0.00006 -0.00056 -0.00050
Se31 -0.00042 -0.00032 -0.00081
Se32 0.00014 -0.00011 -0.00051
Se33 0.00012 -0.00005 -0.00031
Se34 0.00331 0.00466 0.00046
Se35 -0.00003 0.00054 -0.00033
Se36 -0.00001 0.00038 -0.00061
Y1 0.00089 0.00006 -0.01111
Y2 0.00022 0.00051 0.00204
Y3 -0.00120 -0.00207 0.00199
Y4 -0.00085 0.00038 0.00204
La1 -0.00202 -0.00002 0.00202
La2 0.00110 0.00216 0.00208
La3 -0.00081 -0.00007 -0.00244
La4 0.00230 -0.00026 0.00135

Se22 moved by 0.01500 -0.00002 0.00000; energy -294489.570395
Li1 0.00014 -0.00011 0.00040
Li2 0.00276 0.00055 -0.00010
Li3 0.00103 -0.00086 0.00015
Li4 0.00014 0.00033 0.00115
Cl1 -0.00050 -0.00029 -0.00006
Cl2 -0.00020 0.00018 -0.00086
Cl3 0.00039 -0.00017 -0.00012
Cl4 0.00014 0.00111 0.00024
Ge1 0.00058 0.00008 -0.00118
Ge2 -0.00057 -0.00078 0.00015
Ge3 0.00105 0.00091 -0.00068
Ge4 0.00003 -0.00040 0.00088
Ge5 0.00165 -0.00242 -0.00013
Ge6 0.00141 -0.00151 0.00090
Ge7 -0.00066 0.00019 0.00090
Ge8 0.00018 0.00068 -0.00004
Ge9 -0.00063 -0.00124 -0.00062
Ge10 0.00044 -0.00014 -0.00053
Ge11 0.02665 -0.02364 0.02068
Ge12 0.02386 -0.02190 -0.02085
Se1 0.00016 0.00094 0.00003
Se2 0.00064 0.00015 0.00063
Se3 -0.00189 0.00283 0.00280
Se4 -0.00110 0.00129 0.00010
Se5 0.00022 -0.00062 -0.00031
Se6 -0.00079 -0.00200 0.00037
Se7 0.00062 0.00008 0.00027
Se8 -0.00074 0.00104 0.00042
Se9 -0.00010 0.00005 0.00076
Se10 0.00031 -0.00023 0.00004
Se11 -0.00353 -0.00008 -0.00084
Se12 -0.00101 -0.00027 -0.00030
Se13 0.00841 -0.00165 0.00872
Se14 -0.00044 -0.00064 -0.00043
Se15 -0.00044 -0.00032 -0.00002
Se16 -0.00003 0.00002 -0.00038
Se17 -0.00003 0.00166 -0.00201
Se18 0.00004 -0.00060 0.00032
Se19 -0.00049 -0.00005 0.00032
Se20 0.00093 -0.00003 0.00006
Se21 -0.00232 0.00288 -0.00268
Se22 -0.06524 0.04678 -0.00154
Se23 -0.00051 -0.00040 -0.00015
Se24 0.00042 0.00070 0.00001
Se25 -0.00016 -0.00037 0.00009
Se26 0.00068 -0.00064 -0.00063
Se27 0.00486 -0.00057 0.00235
Se28 0.00409 0.00028 -0.00277
Se29 0.00022 0.00029 -0.00025
Se30 -0.00138 0.00193 0.00163
Se31 -0.00103 -0.00026 -0.00033
Se32 0.00823 -0.00209 -0.00860
Se33 0.00141 0.00270 -0.00091
Se34 0.00118 0.00312 0.00161
Se35 -0.00012 0.00053 0.00030
Se36 0.00022 0.00169 0.00096
Y1 0.00180 -0.00192 -0.00246
Y2 -0.00083 0.00042 -0.00071
Y3 -0.00805 -0.00495 -0.00009
Y4 -0.00018 -0.00180 0.00237
La1 -0.00046 -0.00041 0.00023
La2 0.00067 0.00015 0.00027
La3 -0.00101 -0.00019 -0.00015
La4 -0.00108 -0.00003 0.00062

Se22 moved by -0.01500 0.00002 0.00000; energy -294489.570392
Li1 0.00026 -0.00044 0.00036
Li2 0.00217 0.00093 -0.00045
Li3 0.00110 -0.00064 0.00008
Li4 0.00021 0.00016 0.00128
Cl1 -0.00039 0.00012 -0.00041
Cl2 -0.00031 0.00023 -0.00092
Cl3 0.00046 -0.00022 -0.00016
Cl4 0.00037 0.00068 0.00018
Ge1 0.00068 0.00105 -0.00006
Ge2 0.00063 0.00018 0.00099
Ge3 0.00082 0.00110 -0.00038
Ge4 -0.00004 0.00212 0.00014
Ge5 -0.00193 0.00181 0.00114
Ge6 -0.00134 0.00274 -0.00034
Ge7 0.00176 0.00029 -0.00057
Ge8 0.00063 0.00094 -0.00042
Ge9 0.00023 0.00053 0.00020
Ge10 0.00028 0.00003 -0.00084
Ge11 -0.02619 0.02434 -0.02088
Ge12 -0.02491 0.02195 0.02016
Se1 0.00034 -0.00003 -0.00018
Se2 -0.00094 -0.00055 -0.00095
Se3 0.00256 -0.00276 -0.00315
Se4 0.00045 -0.00029 0.00001
Se5 -0.00069 -0.00027 -0.00021
Se6 -0.00103 -0.00265 -0.00001
Se7 -0.00173 0.00041 -0.00106
Se8 -0.00092 0.00103 0.00009
Se9 -0.00066 -0.00008 0.00035
Se10 -0.00020 -0.00015 0.00019
Se11 0.00216 -0.00214 0.00117
Se12 -0.00117 -0.00068 -0.00005
Se13 -0.00774 0.00177 -0.00780
Se14 0.00096 -0.00052 -0.00060
Se15 0.00005 -0.00030 -0.00065
Se16 0.00037 -0.00006 0.00027
Se17 -0.00093 -0.00281 0.00118
Se18 0.00012 -0.00063 0.00068
Se19 -0.00040 -0.00007 0.00034
Se20 -0.00121 -0.00092 0.00004
Se21 0.00165 -0.00286 0.00255
Se22 0.06578 -0.04564 0.00140
Se23 -0.00057 -0.00057 -0.00040
Se24 -0.00002 -0.00002 0.00030
Se25 -0.00039 -0.00019 0.00052
Se26 -0.00157 -0.00030 0.00040
Se27 -0.00466 0.00032 -0.00248
Se28 -0.00438 0.00035 0.00296
Se29 -0.00017 -0.00010 -0.00049
Se30 0.00224 -0.00241 -0.00111
Se31 0.00084 -0.00013 0.00029
Se32 -0.00781 0.00163 0.00879
Se33 -0.00072 -0.00284 0.00127
Se34 -0.00150 -0.00289 -0.00088
Se35 -0.00007 0.00046 0.00011
Se36 -0.00012 -0.00075 -0.00113
Y1 0.00008 0.00209 0.00274
Y2 0.00122 0.00049 0.00020
Y3 0.00670 0.00504 -0.00058
Y4 -0.00150 0.00262 -0.00265
La1 0.00050 -0.00079 0.00038
La2 0.00029 0.00012 0.00015
La3 -0.00059 0.00007 0.00004
La4 0.00090 0.00012 -0.00114

Se22 moved by 0.00723 0.01314 0.00000; energy -294489.570488
Li1 0.00024 -0.00020 0.00051
Li2 0.00351 0.00011 0.00089
Li3 0.00027 -0.00063 0.00096
Li4 0.00016 0.00027 0.00127
Cl1 -0.00070 -0.00027 -0.00030
Cl2 -0.00023 0.00023 -0.00108
Cl3 0.00045 -0.00016 -0.00024
Cl4 0.00005 0.00147 0.00000
Ge1 0.00060 0.00028 -0.00090
Ge2 0.00001 -0.00027 0.00111
Ge3 0.00087 0.00089 -0.00024
Ge4 -0.00025 -0.00152 0.00126
Ge5 -0.00032 0.00177 0.00088
Ge6 -0.00002 0.00259 0.00017
Ge7 0.00029 0.00016 -0.00008
Ge8 0.00026 0.00069 -0.00010
Ge9 -0.00102 -0.00229 -0.00113
Ge10 0.00033 -0.00027 -0.00075
Ge11 -0.00677 0.02591 -0.01522
Ge12 -0.00709 0.02528 0.01645
Se1 0.00008 0.00098 0.00002
Se2 -0.00021 -0.00025 0.00034
Se3 0.00105 -0.00278 -0.00230
Se4 -0.00021 -0.00027 -0.00009
Se5 0.00036 -0.00054 -0.00023
Se6 0.00014 -0.00112 0.00020
Se7 -0.00032 -0.00002 -0.00008
Se8 -0.00074 0.00111 0.00029
Se9 -0.00029 0.00003 0.00061
Se10 0.00015 -0.00037 0.00029
Se11 -0.00238 0.00602 -0.00719
Se12 -0.00116 -0.00107 -0.00065
Se13 0.00279 -0.00294 0.00317
Se14 0.00038 -0.00066 -0.00038
Se15 -0.00010 -0.00005 -0.00038
Se16 0.00023 0.00022 -0.00010
Se17 0.00040 0.00240 -0.00225
Se18 0.00006 -0.00058 0.00023
Se19 -0.00042 -0.00002 0.00027
Se20 0.00006 -0.00055 -0.00028
Se21 0.00019 -0.00266 0.00173
Se22 0.00903 -0.06534 -0.00275
Se23 -0.00049 -0.00041 -0.00031
Se24 0.00110 0.00127 -0.00015
Se25 -0.00019 -0.00033 0.00017
Se26 -0.00004 -0.00100 -0.00057
Se27 0.00228 -0.00123 0.00251
Se28 0.00174 -0.00081 -0.00251
Se29 -0.00028 -0.00055 0.00009
Se30 0.00233 0.00690 0.00823
Se31 -0.00006 -0.00023 -0.00022
Se32 0.00306 -0.00336 -0.00280
Se33 0.00237 0.00393 -0.00059
Se34 0.00221 0.00445 0.00133
Se35 -0.00012 0.00064 0.00043
Se36 0.00061 0.00220 0.00112
Y1 0.00042 -0.00084 -0.00070
Y2 -0.00183 0.00210 -0.00221
Y3 -0.01081 -0.00344 -0.00011
Y4 -0.00142 -0.00051 0.00081
La1 -0.00017 -0.00023 0.00033
La2 0.00040 -0.00016 0.00031
La3 -0.00094 -0.00071 0.00030
La4 0.00011 0.00674 0.00063

Se22 moved by -0.00723 -0.01314 0.00000; energy -294489.570486
Li1 0.00015 -0.00035 0.00025
Li2 0.00140 0.00138 -0.00144
Li3 0.00187 -0.00088 -0.00073
Li4 0.00018 0.00022 0.00116
Cl1 -0.00019 0.00010 -0.00017
Cl2 -0.00028 0.00018 -0.00070
Cl3 0.00040 -0.00022 -0.00005
Cl4 0.00047 0.00032 0.00042
Ge1 0.00066 0.00085 -0.00033
Ge2 0.00013 -0.00035 0.00001
Ge3 0.00101 0.00112 -0.00082
Ge4 0.00024 0.00327 -0.00021
Ge5 0.00002 -0.00238 0.00013
Ge6 0.00008 -0.00134 0.00038
Ge7 0.00085 0.00030 0.00045
Ge8 0.00055 0.00093 -0.00038
Ge9 0.00062 0.00161 0.00068
Ge10 0.00039 0.00017 -0.00061
Ge11 0.00756 -0.02448 0.01459
Ge12 0.00644 -0.02462 -0.01685
Se1 0.00041 -0.00007 -0.00017
Se2 -0.00009 -0.00015 -0.00067
Se3 -0.00037 0.00283 0.00193
Se4 -0.00043 0.00127 0.00020
Se5 -0.00083 -0.00036 -0.00028
Se6 -0.00196 -0.00353 0.00017
Se7 -0.00079 0.00051 -0.00071
Se8 -0.00092 0.00097 0.00023
Se9 -0.00047 -0.00006 0.00051
Se10 -0.00005 0.00000 -0.00005
Se11 0.00102 -0.00843 0.00768
Se12 -0.00101 0.00013 0.00031
Se13 -0.00240 0.00312 -0.00249
Se14 0.00015 -0.00050 -0.00066
Se15 -0.00029 -0.00058 -0.00029
Se16 0.00010 -0.00026 0.00000
Se17 -0.00136 -0.00356 0.00143
Se18 0.00011 -0.00064 0.00077
Se19 -0.00047 -0.00010 0.00039
Se20 -0.00034 -0.00038 0.00040
Se21 -0.00084 0.00266 -0.00182
Se22 -0.00868 0.06560 0.00276
Se23 -0.00059 -0.00056 -0.00025
Se24 -0.00069 -0.00059 0.00045
Se25 -0.00037 -0.00023 0.00044
Se26 -0.00085 0.00005 0.00034
Se27 -0.00198 0.00100 -0.00259
Se28 -0.00197 0.00150 0.00261
Se29 0.00033 0.00073 -0.00084
Se30 -0.00153 -0.00755 -0.00788
Se31 -0.00012 -0.00016 0.00018
Se32 -0.00290 0.00295 0.00322
Se33 -0.00164 -0.00404 0.00095
Se34 -0.00248 -0.00419 -0.00059
Se35 -0.00006 0.00035 -0.00001
Se36 -0.00050 -0.00126 -0.00129
Y1 0.00144 0.00103 0.00101
Y2 0.00224 -0.00121 0.00171
Y3 0.00943 0.00358 -0.00056
Y4 -0.00028 0.00136 -0.00113
La1 0.00021 -0.00096 0.00028
La2 0.00055 0.00042 0.00010
La3 -0.00065 0.00060 -0.00040
La4 -0.00063 -0.00710 -0.00115

Se22 moved by 0.00002 0.00002 0.01500; energy -294489.569995
Li1 0.00005 -0.00020 0.00066
Li2 0.00162 0.00132 -0.00146
Li3 0.00192 -0.00057 -0.00061
Li4 0.00012 0.00032 0.00091
Cl1 -0.00024 -0.00027 -0.00004
Cl2 -0.00033 0.00022 -0.00091
Cl3 0.00042 -0.00025 0.00017
Cl4 0.00050 0.00033 0.00010
Ge1 0.00074 0.00046 -0.00209
Ge2 -0.00005 0.00110 0.00315
Ge3 0.00058 0.00042 -0.00157
Ge4 -0.00058 0.00042 0.00228
Ge5 0.00113 -0.00317 -0.00374
Ge6 -0.00053 0.00388 -0.00432
Ge7 0.00031 -0.00085 0.00257
Ge8 0.00015 0.00074 -0.00158
Ge9 0.00064 -0.00027 0.00148
Ge10 0.00076 0.00012 -0.00185
Ge11 0.01572 -0.02328 0.03905
Ge12 -0.01561 0.02270 0.04079
Se1 0.00031 0.00051 -0.00164
Se2 -0.00026 -0.00074 0.00124
Se3 -0.00168 0.00398 0.01043
Se4 -0.00031 0.00062 0.00494
Se5 -0.00021 -0.00038 -0.00176
Se6 -0.00089 -0.00258 0.00122
Se7 -0.00128 0.00056 -0.00095
Se8 -0.00086 0.00094 0.00077
Se9 0.00004 -0.00024 0.00090
Se10 0.00003 -0.00033 0.00049
Se11 -0.00115 -0.00785 0.00265
Se12 -0.00161 -0.00040 0.00057
Se13 0.00705 0.00058 0.00136
Se14 0.00077 -0.00060 0.00035
Se15 -0.00003 0.00002 -0.00001
Se16 0.00018 -0.00011 0.00036
Se17 -0.00071 0.00005 -0.00081
Se18 0.00010 -0.00029 0.00076
Se19 -0.00034 0.00000 0.00173
Se20 0.00004 0.00024 0.00136
Se21 0.00163 -0.00456 0.01163
Se22 -0.00290 -0.00042 -0.11860
Se23 -0.00048 -0.00044 0.00099
Se24 -0.00012 0.00068 0.00107
Se25 -0.00031 -0.00028 0.00077
Se26 -0.00021 -0.00098 -0.00070
Se27 0.00499 0.00061 -0.00036
Se28 -0.00448 -0.00111 0.00023
Se29 0.00011 -0.00009 0.00036
Se30 0.00398 0.00761 0.00303
Se31 -0.00026 -0.00033 0.00052
Se32 -0.00705 -0.00010 0.00237
Se33 -0.00116 -0.00237 -0.00045
Se34 0.00130 0.00246 -0.00033
Se35 -0.00009 0.00058 0.00065
Se36 0.00018 0.00003 -0.00061
Y1 0.00030 -0.00160 -0.00166
Y2 -0.00191 0.00082 -0.00252
Y3 -0.00002 0.00012 0.00572
Y4 -0.00044 0.00227 -0.00229
La1 0.00004 -0.00064 -0.00193
La2 0.00049 0.00017 -0.00235
La3 -0.00064 0.00008 -0.00073
La4 0.00056 0.00034 0.00820

Se22 moved by -0.00002 -0.00002 -0.01500; energy -294489.569992
Li1 0.00034 -0.00034 0.00010
Li2 0.00331 0.00016 0.00092
Li3 0.00021 -0.00094 0.00084
Li4 0.00022 0.00017 0.00152
Cl1 -0.00066 0.00011 -0.00043
Cl2 -0.00017 0.00019 -0.00088
Cl3 0.00044 -0.00014 -0.00045
Cl4 0.00002 0.00145 0.00032
Ge1 0.00053 0.00067 0.00085
Ge2 0.00019 -0.00169 -0.00199
Ge3 0.00130 0.00159 0.00051
Ge4 0.00059 0.00127 -0.00126
Ge5 -0.00146 0.00262 0.00475
Ge6 0.00056 -0.00260 0.00490
Ge7 0.00086 0.00131 -0.00225
Ge8 0.00066 0.00087 0.00113
Ge9 -0.00104 -0.00044 -0.00191
Ge10 -0.00004 -0.00022 0.00049
Ge11 -0.01367 0.02250 -0.03744
Ge12 0.01621 -0.02432 -0.04386
Se1 0.00019 0.00040 0.00149
Se2 -0.00006 0.00033 -0.00156
Se3 0.00243 -0.00401 -0.01103
Se4 -0.00032 0.00035 -0.00484
Se5 -0.00026 -0.00051 0.00125
Se6 -0.00093 -0.00206 -0.00085
Se7 0.00012 -0.00007 0.00014
Se8 -0.00080 0.00113 -0.00025
Se9 -0.00080 0.00020 0.00021
Se10 0.00008 -0.00005 -0.00025
Se11 -0.00017 0.00556 -0.00226
Se12 -0.00056 -0.00055 -0.00092
Se13 -0.00659 -0.00045 -0.00065
Se14 -0.00025 -0.00057 -0.00140
Se15 -0.00037 -0.00065 -0.00067
Se16 0.00015 0.00006 -0.00046
Se17 -0.00024 -0.00115 -0.00005
Se18 0.00007 -0.00094 0.00023
Se19 -0.00055 -0.00012 -0.00108
Se20 -0.00035 -0.00119 -0.00128
Se21 -0.00221 0.00451 -0.01151
Se22 0.00000 0.00446 0.11911
Se23 -0.00061 -0.00053 -0.00155
Se24 0.00053 0.00001 -0.00078
Se25 -0.00025 -0.00028 -0.00016
Se26 -0.00072 0.00005 0.00048
Se27 -0.00483 -0.00089 0.00033
Se28 0.00414 0.00172 -0.00015
Se29 -0.00006 0.00026 -0.00110
Se30 -0.00308 -0.00819 -0.00259
Se31 0.00009 -0.00007 -0.00055
Se32 0.00730 -0.00037 -0.00200
Se33 0.00187 0.00223 0.00086
Se34 -0.00160 -0.00223 0.00102
Se35 -0.00010 0.00040 -0.00023
Se36 -0.00008 0.00094 0.00046
Y1 0.00156 0.00180 0.00198
Y2 0.00229 0.00011 0.00200
Y3 -0.00122 0.00007 -0.00642
Y4 -0.00127 -0.00141 0.00197
La1 0.00001 -0.00054 0.00255
La2 0.00046 0.00009 0.00277
La3 -0.00096 -0.00023 0.00062
La4 -0.00046 0.00012 -0.00871

Se23 moved by 0.01500 -0.00002 0.00000; energy -294489.570514
Li1 0.00021 -0.00033 0.00049
Li2 0.00243 0.00100 -0.00002
Li3 0.00132 -0.00026 0.00025
Li4 0.00021 0.00028 0.00136
Cl1 -0.00044 -0.00005 -0.00041
Cl2 -0.00019 0.00046 -0.00119
Cl3 0.00013 -0.00029 -0.00019
Cl4 0.00014 0.00103 0.00002
Ge1 0.01539 0.01717 -0.01704
Ge2 0.00118 0.00060 0.00038
Ge3 0.00072 0.00032 -0.00022
Ge4 -0.00039 0.00067 0.00025
Ge5 -0.00203 -0.00087 -0.00012
Ge6 -0.00210 -0.00052 0.00134
Ge7 0.00148 0.00117 0.00044
Ge8 0.01428 0.01578 0.01363
Ge9 -0.00065 -0.00054 0.00017
Ge10 -0.00002 -0.00083 -0.00092
Ge11 0.00029 0.00047 -0.00036
Ge12 -0.00039 0.00030 -0.00046
Se1 0.00039 0.00050 -0.00011
Se2 -0.00181 -0.00186 0.00130
Se3 0.00161 -0.00018 0.00007
Se4 0.00020 0.00095 0.00007
Se5 -0.00058 -0.00092 -0.00026
Se6 -0.00091 -0.00241 0.00080
Se7 -0.00077 0.00019 -0.00042
Se8 -0.00342 -0.00169 0.00352
Se9 0.00301 0.00646 -0.00618
Se10 0.00626 0.00244 0.00721
Se11 -0.00075 -0.00107 -0.00004
Se12 0.00125 -0.00100 -0.00229
Se13 0.00040 0.00015 0.00030
Se14 0.00485 -0.00026 0.00024
Se15 -0.00004 -0.00050 -0.00019
Se16 0.00038 -0.00015 -0.00016
Se17 -0.00040 -0.00070 -0.00030
Se18 -0.00024 -0.00228 -0.00187
Se19 -0.00047 0.00012 0.00039
Se20 -0.00160 -0.00221 -0.00121
Se21 0.00078 -0.00028 0.00037
Se22 0.00002 0.00003 0.00009
Se23 -0.04909 -0.03648 -0.00041
Se24 0.00042 0.00055 -0.00043
Se25 -0.00170 -0.00333 -0.00216
Se26 -0.00047 -0.00044 -0.00019
Se27 -0.00023 -0.00027 0.00031
Se28 -0.00052 -0.00004 -0.00021
Se29 0.00119 -0.00011 0.00116
Se30 0.00049 -0.00021 0.00053
Se31 0.00293 0.00025 -0.00031
Se32 0.00045 -0.00019 0.00035
Se33 0.00043 0.00001 0.00009
Se34 -0.00011 0.00017 0.00040
Se35 0.00052 -0.00130 0.00241
Se36 -0.00003 0.00025 -0.00005
Y1 0.00022 0.00024 -0.00040
Y2 0.00078 0.00274 -0.00208
Y3 -0.00081 -0.00012 -0.00034
Y4 -0.00191 0.00030 0.00041
La1 0.00903 0.00485 0.00114
La2 -0.00345 0.00338 0.00006
La3 0.00180 -0.00176 0.00130
La4 0.00034 0.00063 -0.00028

Se23 moved by -0.01500 0.00002 0.00000; energy -294489.570533
Li1 0.00018 -0.00021 0.00027
Li2 0.00249 0.00049 -0.00054
Li3 0.00082 -0.00124 -0.00003
Li4 0.00014 0.00022 0.00108
Cl1 -0.00045 -0.00012 -0.00006
Cl2 -0.00032 -0.00005 -0.00060
Cl3 0.00072 -0.00010 -0.00008
Cl4 0.00037 0.00075 0.00040
Ge1 -0.01451 -0.01631 0.01580
Ge2 -0.00106 -0.00124 0.00078
Ge3 0.00119 0.00166 -0.00080
Ge4 0.00037 0.00103 0.00076
Ge5 0.00173 0.00022 0.00114
Ge6 0.00215 0.00170 -0.00080
Ge7 -0.00031 -0.00077 -0.00012
Ge8 -0.01379 -0.01439 -0.01409
Ge9 0.00024 -0.00016 -0.00058
Ge10 0.00076 0.00070 -0.00048
Ge11 0.00035 0.00067 -0.00049
Ge12 -0.00040 0.00006 0.00026
Se1 0.00011 0.00041 -0.00004
Se2 0.00156 0.00151 -0.00167
Se3 -0.00095 0.00028 -0.00040
Se4 -0.00085 0.00007 0.00004
Se5 0.00011 0.00004 -0.00026
Se6 -0.00091 -0.00224 -0.00041
Se7 -0.00037 0.00031 -0.00038
Se8 0.00178 0.00374 -0.00296
Se9 -0.00369 -0.00641 0.00722
Se10 -0.00604 -0.00278 -0.00690
Se11 -0.00061 -0.00121 0.00043
Se12 -0.00338 0.00005 0.00191
Se13 0.00007 0.00004 0.00045
Se14 -0.00442 -0.00090 -0.00132
Se15 -0.00035 -0.00011 -0.00048
Se16 -0.00004 0.00012 0.00006
Se17 -0.00056 -0.00044 -0.00054
Se18 0.00034 0.00110 0.00283
Se19 -0.00042 -0.00024 0.00027
Se20 0.00132 0.00133 0.00136
Se21 -0.00146 0.00034 -0.00053
Se22 -0.00004 -0.00005 -0.00004
Se23 0.04750 0.03594 -0.00012
Se24 -0.00001 0.00014 0.00071
Se25 0.00118 0.00275 0.00276
Se26 -0.00044 -0.00049 -0.00003
Se27 0.00046 0.00001 -0.00037
Se28 0.00023 0.00068 0.00032
Se29 -0.00113 0.00030 -0.00189
Se30 0.00035 -0.00032 -0.00006
Se31 -0.00317 -0.00065 0.00029
Se32 -0.00021 -0.00021 0.00000
Se33 0.00027 -0.00017 0.00031
Se34 -0.00020 0.00005 0.00030
Se35 -0.00076 0.00230 -0.00195
Se36 0.00013 0.00069 -0.00011
Y1 0.00164 -0.00007 0.00067
Y2 -0.00038 -0.00180 0.00160
Y3 -0.00046 0.00025 -0.00034
Y4 0.00021 0.00053 -0.00068
La1 -0.00791 -0.00605 -0.00055
La2 0.00446 -0.00319 0.00035
La3 -0.00338 0.00161 -0.00142
La4 -0.00022 -0.00020 -0.00024

Se23 moved by 0.00723 0.01314 0.00000; energy -294489.569897
Li1 0.00021 -0.00047 0.00049
Li2 0.00236 0.00073 -0.00008
Li3 0.00117 -0.00064 0.00035
Li4 0.00015 0.00003 0.00137
Cl1 -0.00026 0.00016 -0.00044
Cl2 -0.00008 0.00055 -0.00120
Cl3 0.00041 0.00003 -0.00026
Cl4 0.00015 0.00110 -0.00004
Ge1 0.02273 0.05507 -0.04274
Ge2 0.00239 0.00381 -0.00045
Ge3 0.00123 0.00047 0.00013
Ge4 0.00013 0.00079 0.00087
Ge5 -0.00130 -0.00070 0.00027
Ge6 -0.00119 0.00006 0.00066
Ge7 0.00188 0.00469 0.00111
Ge8 0.02063 0.05089 0.03451
Ge9 -0.00011 -0.00051 -0.00054
Ge10 0.00041 -0.00080 -0.00154
Ge11 0.00018 0.00059 -0.00004
Ge12 -0.00040 0.00042 -0.00062
Se1 0.00027 0.00058 -0.00010
Se2 -0.00358 -0.00619 0.00496
Se3 0.00142 -0.00018 0.00038
Se4 -0.00029 0.00061 -0.00001
Se5 -0.00073 -0.00235 0.00009
Se6 -0.00223 -0.00127 0.00003
Se7 -0.00060 -0.00031 -0.00064
Se8 -0.00280 0.00365 -0.00334
Se9 0.00521 0.00434 -0.00596
Se10 0.00654 0.00006 0.00728
Se11 -0.00071 -0.00107 0.00003
Se12 -0.00027 -0.00060 -0.00071
Se13 0.00056 0.00008 0.00009
Se14 0.00173 -0.00060 -0.00064
Se15 -0.00036 0.00011 -0.00054
Se16 0.00006 0.00040 0.00011
Se17 -0.00066 -0.00026 -0.00067
Se18 -0.00161 0.00124 0.00009
Se19 -0.00030 -0.00017 0.00043
Se20 -0.00214 -0.00637 -0.00525
Se21 0.00044 -0.00022 -0.00007
Se22 0.00008 0.00004 0.00009
Se23 -0.05593 -0.11915 0.00565
Se24 -0.00096 0.00133 0.00037
Se25 -0.00312 0.00139 0.00335
Se26 -0.00025 -0.00073 -0.00006
Se27 -0.00072 -0.00043 0.00019
Se28 -0.00087 -0.00057 -0.00027
Se29 0.00047 0.00003 0.00014
Se30 0.00046 -0.00023 0.00041
Se31 0.00094 -0.00003 0.00024
Se32 0.00046 -0.00030 0.00048
Se33 0.00039 0.00005 0.00024
Se34 -0.00013 0.00018 0.00028
Se35 -0.00142 0.00227 0.00074
Se36 -0.00031 0.00095 0.00026
Y1 0.00133 0.00087 0.00083
Y2 0.00150 0.00200 -0.00211
Y3 -0.00094 0.00007 -0.00037
Y4 -0.00033 0.00108 -0.00099
La1 0.00738 0.00352 0.00021
La2 0.00090 0.00144 0.00029
La3 -0.00008 -0.00159 0.00278
La4 0.00053 0.00007 -0.00013

Se23 moved by -0.00723 -0.01314 0.00000; energy -294489.569928
Li1 0.00018 -0.00008 0.00028
Li2 0.00256 0.00076 -0.00047
Li3 0.00097 -0.00087 -0.00013
Li4 0.00020 0.00047 0.00106
Cl1 -0.00063 -0.00033 -0.00003
Cl2 -0.00043 -0.00014 -0.00059
Cl3 0.00044 -0.00042 -0.00002
Cl4 0.00037 0.00068 0.00046
Ge1 -0.02133 -0.05289 0.03943
Ge2 -0.00225 -0.00439 0.00159
Ge3 0.00065 0.00155 -0.00120
Ge4 -0.00013 0.00091 0.00017
Ge5 0.00104 0.00006 0.00074
Ge6 0.00128 0.00115 -0.00010
Ge7 -0.00070 -0.00422 -0.00075
Ge8 -0.01968 -0.04825 -0.03317
Ge9 -0.00028 -0.00021 0.00010
Ge10 0.00032 0.00072 0.00019
Ge11 0.00047 0.00055 -0.00080
Ge12 -0.00040 -0.00006 0.00043
Se1 0.00022 0.00033 -0.00005
Se2 0.00327 0.00577 -0.00524
Se3 -0.00077 0.00029 -0.00071
Se4 -0.00038 0.00041 0.00013
Se5 0.00026 0.00145 -0.00061
Se6 0.00043 -0.00340 0.00031
Se7 -0.00053 0.00080 -0.00017
Se8 0.00110 -0.00152 0.00380
Se9 -0.00580 -0.00432 0.00695
Se10 -0.00633 -0.00045 -0.00692
Se11 -0.00065 -0.00120 0.00035
Se12 -0.00191 -0.00034 0.00037
Se13 -0.00008 0.00011 0.00065
Se14 -0.00122 -0.00056 -0.00038
Se15 -0.00003 -0.00074 -0.00013
Se16 0.00027 -0.00045 -0.00022
Se17 -0.00031 -0.00086 -0.00018
Se18 0.00177 -0.00247 0.00095
Se19 -0.00059 0.00005 0.00022
Se20 0.00185 0.00542 0.00531
Se21 -0.00112 0.00027 -0.00010
Se22 -0.00010 -0.00006 -0.00005
Se23 0.05429 0.11611 -0.00593
Se24 0.00138 -0.00067 -0.00005
Se25 0.00252 -0.00192 -0.00269
Se26 -0.00065 -0.00021 -0.00016
Se27 0.00095 0.00016 -0.00026
Se28 0.00058 0.00121 0.00038
Se29 -0.00043 0.00016 -0.00090
Se30 0.00037 -0.00030 0.00006
Se31 -0.00114 -0.00036 -0.00029
Se32 -0.00022 -0.00011 -0.00013
Se33 0.00030 -0.00020 0.00016
Se34 -0.00018 0.00004 0.00042
Se35 0.00123 -0.00128 -0.00037
Se36 0.00040 0.00001 -0.00041
Y1 0.00054 -0.00068 -0.00054
Y2 -0.00110 -0.00109 0.00163
Y3 -0.00034 0.00006 -0.00031
Y4 -0.00137 -0.00023 0.00070
La1 -0.00723 -0.00482 0.00038
La2 0.00003 -0.00117 0.00011
La3 -0.00152 0.00146 -0.00289
La4 -0.00041 0.00034 -0.00039

Se23 moved by 0.00002 0.00002 0.01500; energy -294489.569963
Li1 0.00021 -0.00029 0.00002
Li2 0.00220 0.00096 -0.00032
Li3 0.00121 -0.00078 0.00002
Li4 0.00021 0.00017 0.00143
Cl1 0.00003 0.00010 -0.00025
Cl2 -0.00052 -0.00020 -0.00064
Cl3 0.00035 -0.00072 -0.00043
Cl4 0.00024 0.00049 0.00073
Ge1 -0.01128 -0.02721 0.04815
Ge2 0.00227 0.00321 -0.00355
Ge3 0.00162 0.00044 0.00217
Ge4 -0.00019 0.00049 -0.00136
Ge5 0.00049 -0.00049 0.00211
Ge6 -0.00076 0.00076 0.00177
Ge7 0.00003 -0.00217 -0.00420
Ge8 0.00979 0.02515 0.03850
Ge9 -0.00007 0.00038 -0.00196
Ge10 -0.00011 0.00028 0.00197
Ge11 -0.00028 0.00064 -0.00149
Ge12 0.00000 0.00034 -0.00174
Se1 0.00022 0.00034 0.00151
Se2 -0.00298 -0.00608 0.01160
Se3 0.00077 0.00000 0.00121
Se4 -0.00032 0.00041 -0.00156
Se5 -0.00020 -0.00084 0.00427
Se6 -0.00105 -0.00231 0.00210
Se7 -0.00005 0.00002 0.00033
Se8 0.00137 -0.00331 0.00129
Se9 -0.00554 -0.00439 0.00196
Se10 0.00806 0.00251 0.00220
Se11 -0.00047 -0.00123 0.00049
Se12 -0.00057 -0.00049 -0.00070
Se13 0.00043 0.00015 0.00078
Se14 0.00263 -0.00077 -0.00102
Se15 -0.00008 0.00032 -0.00117
Se16 0.00009 -0.00048 -0.00075
Se17 -0.00014 -0.00101 -0.00017
Se18 -0.00301 0.00320 0.00000
Se19 -0.00048 -0.00011 -0.00122
Se20 0.00060 0.00367 0.01000
Se21 -0.00010 -0.00014 0.00071
Se22 0.00011 -0.00011 0.00130
Se23 -0.00169 0.00355 -0.12264
Se24 0.00006 -0.00024 0.00249
Se25 -0.00283 0.00400 0.00080
Se26 -0.00060 -0.00038 0.00043
Se27 0.00029 -0.00009 0.00040
Se28 -0.00053 0.00089 0.00046
Se29 -0.00023 -0.00019 -0.00119
Se30 0.00055 -0.00028 0.00074
Se31 -0.00206 -0.00004 -0.00058
Se32 0.00038 -0.00034 0.00090
Se33 0.00035 -0.00014 0.00069
Se34 -0.00011 0.00011 0.00079
Se35 0.00261 -0.00302 -0.00048
Se36 -0.00005 0.00051 0.00014
Y1 -0.00065 0.00021 -0.00098
Y2 -0.00075 0.00260 -0.00178
Y3 -0.00080 0.00020 -0.00257
Y4 0.00059 0.00056 -0.00173
La1 0.00017 -0.00087 0.00943
La2 0.00080 -0.00016 0.00559
La3 -0.00045 0.00232 -0.00256
La4 0.00020 -0.00008 -0.00245

Se23 moved by -0.00002 -0.00002 -0.01500; energy -294489.569968
Li1 0.00018 -0.00025 0.00074
Li2 0.00272 0.00053 -0.00025
Li3 0.00092 -0.00073 0.00020
Li4 0.00013 0.00033 0.00100
Cl1 -0.00092 -0.00028 -0.00022
Cl2 0.00002 0.00061 -0.00115
Cl3 0.00050 0.00034 0.00015
Cl4 0.00028 0.00129 -0.00031
Ge1 0.01349 0.03088 -0.05251
Ge2 -0.00216 -0.00390 0.00469
Ge3 0.00027 0.00155 -0.00324
Ge4 0.00018 0.00121 0.00238
Ge5 -0.00076 -0.00014 -0.00110
Ge6 0.00084 0.00047 -0.00120
Ge7 0.00110 0.00254 0.00455
Ge8 -0.00825 -0.02144 -0.03630
Ge9 -0.00033 -0.00110 0.00154
Ge10 0.00085 -0.00040 -0.00333
Ge11 0.00093 0.00049 0.00064
Ge12 -0.00080 0.00001 0.00155
Se1 0.00027 0.00057 -0.00166
Se2 0.00273 0.00582 -0.01222
Se3 -0.00012 0.00010 -0.00155
Se4 -0.00034 0.00060 0.00167
Se5 -0.00025 -0.00002 -0.00479
Se6 -0.00075 -0.00236 -0.00173
Se7 -0.00108 0.00049 -0.00113
Se8 -0.00305 0.00543 -0.00079
Se9 0.00481 0.00441 -0.00086
Se10 -0.00790 -0.00279 -0.00197
Se11 -0.00089 -0.00104 -0.00010
Se12 -0.00163 -0.00045 0.00038
Se13 0.00004 0.00003 -0.00003
Se14 -0.00214 -0.00040 -0.00002
Se15 -0.00031 -0.00096 0.00051
Se16 0.00025 0.00043 0.00064
Se17 -0.00082 -0.00013 -0.00068
Se18 0.00321 -0.00445 0.00104
Se19 -0.00041 -0.00002 0.00187
Se20 -0.00083 -0.00449 -0.00963
Se21 -0.00058 0.00019 -0.00086
Se22 -0.00014 0.00009 -0.00125
Se23 -0.00123 -0.00933 0.12261
Se24 0.00037 0.00090 -0.00219
Se25 0.00229 -0.00453 -0.00017
Se26 -0.00031 -0.00055 -0.00066
Se27 -0.00005 -0.00017 -0.00048
Se28 0.00025 -0.00023 -0.00035
Se29 0.00027 0.00038 0.00042
Se30 0.00029 -0.00026 -0.00028
Se31 0.00184 -0.00035 0.00054
Se32 -0.00015 -0.00006 -0.00055
Se33 0.00034 -0.00001 -0.00029
Se34 -0.00021 0.00010 -0.00009
Se35 -0.00276 0.00398 0.00087
Se36 0.00014 0.00044 -0.00031
Y1 0.00254 -0.00003 0.00126
Y2 0.00113 -0.00169 0.00133
Y3 -0.00047 -0.00006 0.00190
Y4 -0.00228 0.00027 0.00144
La1 -0.00015 -0.00037 -0.00884
La2 0.00013 0.00045 -0.00519
La3 -0.00117 -0.00247 0.00243
La4 -0.00010 0.00051 0.00193

Se24 moved by 0.01500 -0.00002 0.00000; energy -294489.569897
Li1 0.00014 -0.00029 0.00046
Li2 0.00240 0.00057 -0.00029
Li3 0.00094 -0.00097 0.00011
Li4 0.00014 0.00024 0.00116
Cl1 -0.00046 -0.00002 -0.00023
Cl2 -0.00026 0.00017 -0.00090
Cl3 0.00059 -0.00022 -0.00013
Cl4 0.00047 0.00085 0.00022
Ge1 0.00066 0.00054 -0.00088
Ge2 0.00013 -0.00027 0.00090
Ge3 0.00537 0.00034 0.00042
Ge4 0.00456 0.00028 -0.00048
Ge5 -0.00109 -0.00106 0.00025
Ge6 0.00029 0.00043 -0.00028
Ge7 -0.00016 0.00067 0.00101
Ge8 -0.00022 0.00114 -0.00117
Ge9 0.05640 -0.01007 -0.03817
Ge10 0.05693 -0.00962 0.03616
Ge11 0.00048 0.00037 0.00004
Ge12 -0.00129 -0.00056 0.00012
Se1 -0.00595 0.00130 0.00521
Se2 -0.00007 -0.00027 -0.00018
Se3 0.00041 -0.00007 -0.00018
Se4 -0.00025 0.00137 0.00051
Se5 -0.00004 -0.00184 -0.00032
Se6 -0.00241 -0.00218 0.00024
Se7 -0.00055 -0.00010 -0.00073
Se8 -0.00083 0.00070 0.00058
Se9 -0.00020 -0.00006 0.00062
Se10 0.00044 -0.00060 0.00033
Se11 -0.00070 -0.00083 -0.00007
Se12 -0.00107 -0.00011 0.00013
Se13 0.00030 0.00013 0.00016
Se14 0.00032 -0.00055 -0.00036
Se15 -0.00077 -0.00089 -0.00014
Se16 0.00559 0.00611 0.00823
Se17 -0.00077 -0.00020 -0.00055
Se18 -0.00018 -0.00027 0.00066
Se19 -0.00655 0.00070 -0.00456
Se20 -0.00022 -0.00027 0.00011
Se21 -0.00023 0.00003 -0.00005
Se22 0.00021 0.00090 -0.00030
Se23 -0.00033 -0.00194 -0.00044
Se24 -0.13152 0.01721 0.00094
Se25 0.00033 -0.00218 0.00097
Se26 0.00025 -0.00243 -0.00071
Se27 0.00044 -0.00050 -0.00021
Se28 0.00002 0.00026 -0.00002
Se29 0.00072 0.00058 -0.00005
Se30 0.00107 0.00014 -0.00012
Se31 0.00005 0.00027 0.00046
Se32 0.00027 0.00030 -0.00038
Se33 0.00464 0.00544 -0.00756
Se34 -0.00075 -0.00054 0.00003
Se35 0.00014 -0.00276 0.00325
Se36 0.00034 -0.00302 -0.00332
Y1 0.00094 0.00057 0.00017
Y2 0.00126 0.00064 -0.00030
Y3 0.00148 0.00029 0.00170
Y4 0.00518 0.00194 0.00001
La1 0.00062 -0.00051 -0.00066
La2 0.00260 0.00013 -0.00204
La3 -0.00095 0.00034 -0.00008
La4 0.00074 0.00025 0.00074

Se24 moved by -0.01500 0.00002 0.00000; energy -294489.569880
Li1 0.00026 -0.00026 0.00030
Li2 0.00252 0.00092 -0.00027
Li3 0.00119 -0.00053 0.00012
Li4 0.00020 0.00026 0.00128
Cl1 -0.00043 -0.00015 -0.00023
Cl2 -0.00024 0.00024 -0.00089
Cl3 0.00026 -0.00017 -0.00015
Cl4 0.00004 0.00094 0.00019
Ge1 0.00061 0.00058 -0.00036
Ge2 0.00002 -0.00033 0.00025
Ge3 -0.00349 0.00167 -0.00150
Ge4 -0.00456 0.00143 0.00152
Ge5 0.00080 0.00041 0.00074
Ge6 -0.00022 0.00078 0.00084
Ge7 0.00132 -0.00021 -0.00067
Ge8 0.00101 0.00047 0.00070
Ge9 -0.05785 0.00988 0.03975
Ge10 -0.05730 0.01005 -0.03954
Ge11 0.00017 0.00076 -0.00089
Ge12 0.00048 0.00091 -0.00031
Se1 0.00647 -0.00039 -0.00539
Se2 -0.00023 -0.00013 -0.00014
Se3 0.00027 0.00018 -0.00015
Se4 -0.00041 -0.00035 -0.00041
Se5 -0.00042 0.00092 -0.00017
Se6 0.00059 -0.00247 0.00013
Se7 -0.00059 0.00060 -0.00007
Se8 -0.00084 0.00138 -0.00006
Se9 -0.00055 0.00003 0.00050
Se10 -0.00033 0.00021 -0.00010
Se11 -0.00066 -0.00144 0.00046
Se12 -0.00110 -0.00083 -0.00047
Se13 0.00017 0.00005 0.00059
Se14 0.00019 -0.00061 -0.00068
Se15 0.00038 0.00026 -0.00052
Se16 -0.00535 -0.00628 -0.00848
Se17 -0.00020 -0.00093 -0.00030
Se18 0.00035 -0.00096 0.00035
Se19 0.00568 -0.00082 0.00525
Se20 -0.00006 -0.00067 -0.00001
Se21 -0.00044 0.00002 -0.00010
Se22 -0.00023 -0.00090 0.00036
Se23 -0.00075 0.00095 -0.00014
Se24 0.13421 -0.01728 -0.00063
Se25 -0.00089 0.00166 -0.00030
Se26 -0.00116 0.00151 0.00044
Se27 -0.00022 0.00023 0.00015
Se28 -0.00031 0.00038 0.00012
Se29 -0.00066 -0.00038 -0.00069
Se30 -0.00023 -0.00067 0.00057
Se31 -0.00024 -0.00065 -0.00049
Se32 -0.00003 -0.00069 0.00073
Se33 -0.00401 -0.00570 0.00810
Se34 0.00044 0.00075 0.00066
Se35 -0.00034 0.00377 -0.00288
Se36 -0.00025 0.00401 0.00321
Y1 0.00093 -0.00038 0.00011
Y2 -0.00085 0.00030 -0.00018
Y3 -0.00275 -0.00017 -0.00237
Y4 -0.00687 -0.00128 -0.00030
La1 -0.00058 -0.00067 0.00127
La2 -0.00165 0.00012 0.00245
La3 -0.00064 -0.00049 -0.00004
La4 -0.00063 0.00018 -0.00126

Se24 moved by 0.00723 0.01314 0.00000; energy -294489.570571
Li1 0.00019 -0.00023 0.00043
Li2 0.00247 0.00072 -0.00028
Li3 0.00094 -0.00082 0.00011
Li4 0.00018 0.00028 0.00118
Cl1 -0.00050 -0.00007 -0.00023
Cl2 -0.00021 0.00023 -0.00090
Cl3 0.00046 -0.00014 -0.00007
Cl4 0.00031 0.00094 0.00014
Ge1 0.00026 0.00022 -0.00031
Ge2 -0.00029 -0.00065 0.00028
Ge3 0.00192 0.00147 -0.00033
Ge4 0.00106 0.00138 0.00030
Ge5 -0.00183 -0.00180 -0.00024
Ge6 0.00014 0.00058 0.00001
Ge7 -0.00005 -0.00020 0.00006
Ge8 -0.00039 0.00043 -0.00006
Ge9 0.01946 0.00469 -0.01469
Ge10 0.02016 0.00526 0.01363
Ge11 0.00034 0.00052 -0.00020
Ge12 -0.00201 -0.00134 0.00058
Se1 -0.00170 -0.00024 0.00108
Se2 0.00000 -0.00004 -0.00014
Se3 0.00074 0.00024 -0.00021
Se4 -0.00006 0.00156 -0.00002
Se5 0.00012 -0.00030 0.00026
Se6 -0.00123 -0.00240 0.00017
Se7 -0.00083 0.00038 -0.00042
Se8 -0.00107 0.00113 0.00025
Se9 -0.00030 0.00012 0.00047
Se10 -0.00004 0.00012 -0.00002
Se11 -0.00054 -0.00094 0.00014
Se12 -0.00092 -0.00023 -0.00010
Se13 0.00033 0.00016 0.00008
Se14 0.00033 -0.00050 -0.00032
Se15 -0.00040 -0.00049 -0.00005
Se16 0.00724 0.00429 0.00806
Se17 -0.00049 -0.00069 -0.00036
Se18 0.00008 -0.00075 0.00042
Se19 -0.00230 -0.00075 -0.00067
Se20 0.00016 -0.00068 0.00011
Se21 -0.00031 0.00000 -0.00005
Se22 0.00041 0.00119 0.00017
Se23 -0.00026 -0.00027 -0.00084
Se24 -0.04885 -0.02127 -0.00045
Se25 -0.00219 0.00290 0.00288
Se26 -0.00228 0.00196 -0.00240
Se27 0.00003 0.00016 0.00011
Se28 -0.00007 0.00046 0.00013
Se29 0.00200 0.00243 -0.00035
Se30 0.00233 0.00187 0.00008
Se31 0.00038 0.00118 0.00139
Se32 0.00055 0.00118 -0.00133
Se33 0.00651 0.00403 -0.00764
Se34 -0.00045 -0.00012 -0.00007
Se35 -0.00422 0.00157 -0.00261
Se36 -0.00422 0.00144 0.00273
Y1 0.00131 0.00008 0.00020
Y2 0.00082 -0.00373 -0.00026
Y3 0.00168 -0.00071 0.00173
Y4 0.00448 -0.00265 0.00033
La1 -0.00064 -0.00149 0.00106
La2 0.00282 -0.00070 -0.00188
La3 -0.00096 -0.00028 -0.00005
La4 -0.00060 -0.00069 -0.00095

Se24 moved by -0.00723 -0.01314 0.00000; energy -294489.570558
Li1 0.00020 -0.00031 0.00033
Li2 0.00245 0.00077 -0.00027
Li3 0.00120 -0.00068 0.00011
Li4 0.00017 0.00021 0.00126
Cl1 -0.00039 -0.00010 -0.00023
Cl2 -0.00030 0.00017 -0.00089
Cl3 0.00039 -0.00025 -0.00021
Cl4 0.00021 0.00084 0.00028
Ge1 0.00101 0.00092 -0.00095
Ge2 0.00045 0.00007 0.00089
Ge3 0.00001 0.00051 -0.00072
Ge4 -0.00100 0.00031 0.00071
Ge5 0.00156 0.00116 0.00123
Ge6 -0.00008 0.00062 0.00056
Ge7 0.00124 0.00064 0.00024
Ge8 0.00122 0.00114 -0.00036
Ge9 -0.01942 -0.00525 0.01417
Ge10 -0.01901 -0.00521 -0.01492
Ge11 0.00031 0.00061 -0.00065
Ge12 0.00123 0.00170 -0.00076
Se1 0.00214 0.00117 -0.00118
Se2 -0.00030 -0.00036 -0.00018
Se3 -0.00008 -0.00015 -0.00013
Se4 -0.00060 -0.00053 0.00011
Se5 -0.00060 -0.00060 -0.00080
Se6 -0.00061 -0.00225 0.00020
Se7 -0.00030 0.00011 -0.00039
Se8 -0.00059 0.00093 0.00027
Se9 -0.00045 -0.00016 0.00065
Se10 0.00015 -0.00049 0.00025
Se11 -0.00082 -0.00133 0.00024
Se12 -0.00125 -0.00071 -0.00024
Se13 0.00014 0.00003 0.00067
Se14 0.00018 -0.00067 -0.00072
Se15 0.00000 -0.00014 -0.00062
Se16 -0.00701 -0.00440 -0.00825
Se17 -0.00048 -0.00043 -0.00049
Se18 0.00007 -0.00046 0.00058
Se19 0.00136 0.00065 0.00128
Se20 -0.00045 -0.00026 -0.00002
Se21 -0.00035 0.00004 -0.00010
Se22 -0.00043 -0.00119 -0.00010
Se23 -0.00083 -0.00069 0.00031
Se24 0.04901 0.02251 0.00079
Se25 0.00165 -0.00341 -0.00232
Se26 0.00138 -0.00285 0.00222
Se27 0.00019 -0.00042 -0.00016
Se28 -0.00023 0.00018 -0.00003
Se29 -0.00192 -0.00220 -0.00042
Se30 -0.00147 -0.00236 0.00039
Se31 -0.00057 -0.00158 -0.00145
Se32 -0.00031 -0.00159 0.00172
Se33 -0.00591 -0.00425 0.00812
Se34 0.00013 0.00033 0.00077
Se35 0.00402 -0.00062 0.00304
Se36 0.00430 -0.00054 -0.00290
Y1 0.00055 0.00012 0.00009
Y2 -0.00040 0.00458 -0.00023
Y3 -0.00298 0.00084 -0.00240
Y4 -0.00665 0.00274 -0.00063
La1 0.00070 0.00030 -0.00046
La2 -0.00189 0.00097 0.00229
La3 -0.00063 0.00016 -0.00006
La4 0.00073 0.00111 0.00045

Se24 moved by 0.00002 0.00002 0.01500; energy -294489.569941
Li1 0.00024 -0.00029 0.00004
Li2 0.00246 0.00073 -0.00074
Li3 0.00106 -0.00076 -0.00056
Li4 0.00011 0.00025 0.00087
Cl1 -0.00043 -0.00007 0.00011
Cl2 -0.00026 0.00019 -0.00055
Cl3 0.00036 -0.00001 0.00040
Cl4 0.00043 0.00069 0.00082
Ge1 0.00113 0.00037 -0.00234
Ge2 -0.00043 -0.00005 -0.00117
Ge3 -0.00200 0.00186 -0.00492
Ge4 0.00316 0.00001 -0.00381
Ge5 -0.00013 0.00030 0.00167
Ge6 0.00023 0.00100 -0.00095
Ge7 0.00038 0.00110 0.00279
Ge8 0.00038 0.00011 0.00244
Ge9 -0.03178 0.00557 0.04634
Ge10 0.02857 -0.00480 0.04128
Ge11 0.00016 0.00018 -0.00166
Ge12 -0.00029 -0.00035 0.00126
Se1 -0.00527 0.00185 0.01109
Se2 -0.00018 -0.00021 0.00141
Se3 0.00027 0.00006 -0.00173
Se4 -0.00046 0.00055 0.00104
Se5 0.00044 -0.00099 0.00189
Se6 -0.00096 -0.00229 0.00468
Se7 -0.00020 0.00038 0.00017
Se8 -0.00125 0.00097 0.00085
Se9 -0.00038 -0.00039 0.00096
Se10 -0.00047 0.00015 -0.00074
Se11 -0.00039 -0.00134 0.00063
Se12 -0.00135 -0.00023 0.00027
Se13 0.00014 -0.00008 0.00081
Se14 0.00035 -0.00046 -0.00005
Se15 0.00007 0.00004 0.00033
Se16 0.00690 0.00549 0.00299
Se17 -0.00056 -0.00057 -0.00016
Se18 0.00015 -0.00058 0.00077
Se19 0.00495 -0.00146 0.01079
Se20 -0.00014 -0.00041 -0.00148
Se21 -0.00034 0.00003 0.00109
Se22 -0.00016 -0.00026 0.00095
Se23 -0.00111 0.00005 0.00206
Se24 0.00347 -0.00126 -0.12607
Se25 -0.00211 0.00458 -0.00043
Se26 0.00148 -0.00530 -0.00064
Se27 0.00059 -0.00042 -0.00089
Se28 -0.00014 0.00066 0.00042
Se29 -0.00066 -0.00116 -0.00099
Se30 0.00109 0.00093 -0.00044
Se31 -0.00036 -0.00027 -0.00080
Se32 0.00038 -0.00023 -0.00058
Se33 -0.00607 -0.00574 0.00347
Se34 -0.00037 -0.00022 0.00094
Se35 0.00233 -0.00410 0.00063
Se36 -0.00251 0.00513 0.00037
Y1 0.00094 0.00013 -0.00191
Y2 0.00015 0.00044 0.00482
Y3 -0.00219 0.00225 -0.00186
Y4 -0.00078 0.00062 0.00955
La1 0.00107 0.00080 -0.00108
La2 0.00199 -0.00198 -0.00108
La3 -0.00078 -0.00002 -0.00183
La4 -0.00095 -0.00115 -0.00154

Se24 moved by -0.00002 -0.00002 -0.01500; energy -294489.569937
Li1 0.00015 -0.00025 0.00072
Li2 0.00245 0.00075 0.00019
Li3 0.00108 -0.00075 0.00078
Li4 0.00023 0.00024 0.00157
Cl1 -0.00046 -0.00010 -0.00058
Cl2 -0.00025 0.00022 -0.00124
Cl3 0.00050 -0.00038 -0.00068
Cl4 0.00009 0.00110 -0.00040
Ge1 0.00013 0.00076 0.00109
Ge2 0.00059 -0.00055 0.00232
Ge3 0.00398 0.00014 0.00385
Ge4 -0.00306 0.00169 0.00485
Ge5 -0.00017 -0.00094 -0.00067
Ge6 -0.00016 0.00020 0.00151
Ge7 0.00079 -0.00066 -0.00245
Ge8 0.00043 0.00147 -0.00290
Ge9 0.02889 -0.00574 -0.04393
Ge10 -0.03029 0.00522 -0.04536
Ge11 0.00048 0.00094 0.00082
Ge12 -0.00052 0.00072 -0.00146
Se1 0.00562 -0.00092 -0.01095
Se2 -0.00012 -0.00019 -0.00173
Se3 0.00041 0.00003 0.00139
Se4 -0.00019 0.00048 -0.00093
Se5 -0.00091 0.00006 -0.00241
Se6 -0.00091 -0.00236 -0.00431
Se7 -0.00093 0.00011 -0.00099
Se8 -0.00042 0.00110 -0.00033
Se9 -0.00038 0.00036 0.00016
Se10 0.00059 -0.00054 0.00098
Se11 -0.00097 -0.00092 -0.00025
Se12 -0.00082 -0.00070 -0.00061
Se13 0.00033 0.00027 -0.00007
Se14 0.00015 -0.00070 -0.00099
Se15 -0.00047 -0.00067 -0.00099
Se16 -0.00666 -0.00553 -0.00307
Se17 -0.00041 -0.00055 -0.00069
Se18 0.00001 -0.00064 0.00024
Se19 -0.00599 0.00136 -0.01042
Se20 -0.00014 -0.00053 0.00158
Se21 -0.00033 0.00002 -0.00124
Se22 0.00014 0.00026 -0.00090
Se23 0.00003 -0.00105 -0.00262
Se24 0.00215 0.00108 0.12621
Se25 0.00155 -0.00516 0.00109
Se26 -0.00239 0.00432 0.00039
Se27 -0.00035 0.00015 0.00082
Se28 -0.00015 -0.00002 -0.00032
Se29 0.00072 0.00136 0.00024
Se30 -0.00025 -0.00146 0.00090
Se31 0.00017 -0.00011 0.00078
Se32 -0.00014 -0.00017 0.00091
Se33 0.00667 0.00559 -0.00307
Se34 0.00004 0.00043 -0.00025
Se35 -0.00254 0.00506 -0.00022
Se36 0.00258 -0.00421 -0.00053
Y1 0.00093 0.00007 0.00220
Y2 0.00024 0.00053 -0.00531
Y3 0.00092 -0.00210 0.00122
Y4 -0.00091 0.00013 -0.00983
La1 -0.00102 -0.00199 0.00168
La2 -0.00102 0.00226 0.00145
La3 -0.00082 -0.00011 0.00172
La4 0.00108 0.00157 0.00104

Se25 moved by 0.01500 -0.00002 0.00000; energy -294489.570126
Li1 0.00018 -0.00026 0.00037
Li2 0.00251 0.00071 -0.00024
Li3 0.00099 -0.00071 0.00012
Li4 0.00012 0.00028 0.00132
Cl1 -0.00053 0.00000 -0.00020
Cl2 -0.00007 0.00028 -0.00091
Cl3 0.00037 -0.00013 -0.00018
Cl4 0.00024 0.00099 0.00015
Ge1 0.00068 -0.00054 0.00195
Ge2 0.00015 -0.00081 0.00056
Ge3 0.00109 0.00255 -0.00125
Ge4 -0.00021 0.00146 0.00051
Ge5 -0.00520 0.00107 0.00056
Ge6 -0.00100 0.00039 0.00031
Ge7 0.00067 -0.00120 -0.00239
Ge8 0.03697 -0.03972 -0.00189
Ge9 0.00002 0.00097 0.00042
Ge10 0.00115 0.00186 -0.00064
Ge11 0.00024 0.00041 -0.00053
Ge12 -0.00138 -0.00002 -0.00016
Se1 0.00037 0.00011 -0.00013
Se2 0.00000 0.00010 -0.00041
Se3 0.00202 0.00037 0.00018
Se4 0.00148 0.00096 -0.00026
Se5 -0.00030 -0.00019 -0.00009
Se6 -0.00081 -0.00262 0.00029
Se7 -0.00088 0.00033 -0.00053
Se8 -0.00298 0.00162 -0.00036
Se9 -0.00054 0.00053 -0.00022
Se10 0.01068 -0.01413 -0.00021
Se11 -0.00054 -0.00104 0.00026
Se12 -0.00042 -0.00033 -0.00047
Se13 0.00030 0.00008 0.00036
Se14 0.00087 0.00099 0.00093
Se15 0.00005 -0.00332 0.00198
Se16 0.00239 -0.00284 -0.00025
Se17 -0.00050 -0.00073 -0.00041
Se18 0.00051 -0.00248 0.00051
Se19 0.00027 -0.00251 0.00200
Se20 -0.00155 -0.00289 0.00251
Se21 -0.00028 0.00002 0.00009
Se22 0.00010 0.00003 0.00000
Se23 -0.00200 -0.00291 -0.00282
Se24 0.00079 -0.00218 -0.00166
Se25 -0.10059 0.04784 -0.00227
Se26 -0.00304 0.00045 0.00049
Se27 0.00022 -0.00008 0.00080
Se28 -0.00016 0.00038 0.00002
Se29 0.00379 -0.00057 -0.00039
Se30 0.00100 -0.00007 0.00049
Se31 0.00787 0.00249 -0.00013
Se32 0.00082 0.00100 -0.00105
Se33 0.00052 -0.00253 -0.00187
Se34 -0.00024 0.00016 0.00038
Se35 0.00031 -0.00055 0.00017
Se36 0.00049 -0.00135 -0.00011
Y1 0.00187 -0.00003 -0.00048
Y2 -0.00062 0.00412 -0.00361
Y3 0.00031 -0.00016 0.00019
Y4 0.01902 0.00556 -0.00915
La1 -0.00136 0.00284 0.00374
La2 0.02488 0.00594 0.01375
La3 -0.00083 -0.00063 0.00042
La4 -0.00024 0.00065 -0.00054

Se25 moved by -0.01500 0.00002 0.00000; energy -294489.570128
Li1 0.00021 -0.00029 0.00039
Li2 0.00241 0.00078 -0.00032
Li3 0.00114 -0.00080 0.00010
Li4 0.00022 0.00021 0.00112
Cl1 -0.00036 -0.00018 -0.00027
Cl2 -0.00044 0.00012 -0.00088
Cl3 0.00049 -0.00026 -0.00010
Cl4 0.00028 0.00079 0.00027
Ge1 0.00061 0.00166 -0.00322
Ge2 0.00000 0.00022 0.00059
Ge3 0.00080 -0.00055 0.00021
Ge4 0.00021 0.00024 0.00052
Ge5 0.00491 -0.00174 0.00044
Ge6 0.00108 0.00081 0.00025
Ge7 0.00053 0.00166 0.00276
Ge8 -0.03570 0.03949 0.00137
Ge9 -0.00040 -0.00166 -0.00088
Ge10 -0.00041 -0.00196 -0.00073
Ge11 0.00041 0.00073 -0.00032
Ge12 0.00058 0.00038 -0.00004
Se1 0.00012 0.00080 -0.00002
Se2 -0.00030 -0.00050 0.00010
Se3 -0.00136 -0.00027 -0.00052
Se4 -0.00214 0.00005 0.00036
Se5 -0.00017 -0.00071 -0.00042
Se6 -0.00102 -0.00203 0.00008
Se7 -0.00024 0.00016 -0.00027
Se8 0.00133 0.00045 0.00093
Se9 -0.00022 -0.00056 0.00134
Se10 -0.01025 0.01355 0.00043
Se11 -0.00082 -0.00123 0.00013
Se12 -0.00175 -0.00061 0.00013
Se13 0.00017 0.00011 0.00039
Se14 -0.00035 -0.00218 -0.00199
Se15 -0.00044 0.00273 -0.00267
Se16 -0.00209 0.00281 0.00014
Se17 -0.00046 -0.00040 -0.00044
Se18 -0.00037 0.00128 0.00048
Se19 -0.00118 0.00242 -0.00138
Se20 0.00122 0.00195 -0.00242
Se21 -0.00039 0.00004 -0.00024
Se22 -0.00012 -0.00005 0.00005
Se23 0.00088 0.00194 0.00229
Se24 -0.00043 0.00288 0.00201
Se25 0.10144 -0.04618 0.00303
Se26 0.00215 -0.00139 -0.00081
Se27 -0.00001 -0.00019 -0.00086
Se28 -0.00014 0.00026 0.00008
Se29 -0.00376 0.00075 -0.00036
Se30 -0.00016 -0.00046 -0.00002
Se31 -0.00813 -0.00293 0.00009
Se32 -0.00058 -0.00141 0.00142
Se33 0.00017 0.00241 0.00228
Se34 -0.00007 0.00005 0.00032
Se35 -0.00049 0.00153 0.00025
Se36 -0.00042 0.00232 -0.00003
Y1 -0.00002 0.00021 0.00077
Y2 0.00102 -0.00319 0.00309
Y3 -0.00162 0.00030 -0.00087
Y4 -0.02171 -0.00482 0.00975
La1 0.00142 -0.00402 -0.00309
La2 -0.02490 -0.00582 -0.01428
La3 -0.00075 0.00050 -0.00053
La4 0.00036 -0.00024 0.00002

Se25 moved by 0.00723 0.01314 0.00000; energy -294489.570144
Li1 0.00018 -0.00028 0.00038
Li2 0.00249 0.00069 -0.00023
Li3 0.00107 -0.00071 0.00010
Li4 0.00008 0.00019 0.00126
Cl1 -0.00041 -0.00006 -0.00026
Cl2 -0.00017 0.00021 -0.00091
Cl3 0.00040 -0.00020 -0.00024
Cl4 0.00023 0.00091 0.00018
Ge1 0.00076 0.00236 -0.00185
Ge2 0.00012 0.00006 0.00054
Ge3 0.00199 0.00193 0.00053
Ge4 0.00021 0.00085 0.00056
Ge5 -0.00332 0.00267 0.00052
Ge6 -0.00001 0.00051 0.00015
Ge7 0.00078 0.00220 0.00159
Ge8 -0.02833 0.07925 0.00006
Ge9 0.00046 0.00025 -0.00105
Ge10 -0.00012 -0.00140 -0.00070
Ge11 0.00031 0.00050 -0.00043
Ge12 -0.00041 0.00014 -0.00002
Se1 -0.00005 0.00059 -0.00015
Se2 -0.00027 -0.00038 -0.00003
Se3 0.00082 -0.00016 -0.00027
Se4 0.00017 0.00033 0.00023
Se5 -0.00022 -0.00067 -0.00030
Se6 -0.00126 -0.00225 0.00021
Se7 -0.00062 0.00018 -0.00042
Se8 -0.00121 0.00079 -0.00045
Se9 -0.00058 -0.00031 0.00058
Se10 0.00507 -0.00635 0.00022
Se11 -0.00067 -0.00113 0.00020
Se12 -0.00099 -0.00045 -0.00010
Se13 0.00019 0.00008 0.00037
Se14 0.00050 -0.00074 -0.00042
Se15 0.00000 -0.00165 0.00079
Se16 -0.00148 0.00033 -0.00013
Se17 -0.00047 -0.00061 -0.00040
Se18 -0.00110 0.00040 -0.00017
Se19 -0.00220 0.00144 -0.00272
Se20 -0.00403 0.00246 -0.00243
Se21 -0.00034 0.00002 -0.00004
Se22 -0.00003 0.00000 0.00001
Se23 -0.00387 0.00145 0.00220
Se24 -0.00121 0.00322 0.00357
Se25 -0.00851 -0.10762 -0.00360
Se26 -0.00095 -0.00105 0.00072
Se27 -0.00020 -0.00039 -0.00005
Se28 -0.00014 0.00025 0.00001
Se29 0.00266 -0.00013 -0.00040
Se30 0.00053 -0.00026 0.00018
Se31 0.00872 0.00024 0.00031
Se32 0.00031 -0.00048 0.00020
Se33 0.00039 -0.00122 -0.00058
Se34 -0.00021 0.00022 0.00040
Se35 0.00063 0.00052 0.00025
Se36 -0.00106 0.00171 0.00063
Y1 0.00140 0.00004 0.00001
Y2 0.00064 0.00211 -0.00166
Y3 -0.00016 -0.00012 -0.00040
Y4 0.01498 0.00978 -0.01216
La1 0.00012 0.00089 0.00156
La2 0.01946 0.00863 0.01416
La3 -0.00101 -0.00003 0.00019
La4 -0.00003 0.00028 -0.00028

Se25 moved by -0.00723 -0.01314 0.00000; energy -294489.570153
Li1 0.00022 -0.00027 0.00038
Li2 0.00243 0.00080 -0.00033
Li3 0.00106 -0.00079 0.00012
Li4 0.00026 0.00030 0.00118
Cl1 -0.00048 -0.00011 -0.00021
Cl2 -0.00034 0.00020 -0.00088
Cl3 0.00045 -0.00018 -0.00004
Cl4 0.00029 0.00087 0.00024
Ge1 0.00051 -0.00125 0.00060
Ge2 0.00002 -0.00065 0.00060
Ge3 -0.00009 0.00012 -0.00158
Ge4 -0.00020 0.00086 0.00047
Ge5 0.00300 -0.00340 0.00049
Ge6 0.00007 0.00068 0.00042
Ge7 0.00041 -0.00176 -0.00125
Ge8 0.03103 -0.07909 -0.00057
Ge9 -0.00084 -0.00091 0.00061
Ge10 0.00087 0.00131 -0.00066
Ge11 0.00033 0.00063 -0.00042
Ge12 -0.00041 0.00022 -0.00018
Se1 0.00055 0.00032 0.00001
Se2 -0.00002 -0.00002 -0.00029
Se3 -0.00014 0.00026 -0.00006
Se4 -0.00081 0.00070 -0.00013
Se5 -0.00025 -0.00023 -0.00022
Se6 -0.00057 -0.00240 0.00015
Se7 -0.00051 0.00032 -0.00038
Se8 -0.00046 0.00128 0.00101
Se9 -0.00018 0.00028 0.00054
Se10 -0.00492 0.00596 0.00001
Se11 -0.00068 -0.00114 0.00019
Se12 -0.00118 -0.00049 -0.00024
Se13 0.00028 0.00011 0.00038
Se14 0.00001 -0.00041 -0.00060
Se15 -0.00039 0.00100 -0.00146
Se16 0.00185 -0.00042 0.00002
Se17 -0.00049 -0.00053 -0.00044
Se18 0.00124 -0.00160 0.00116
Se19 0.00126 -0.00153 0.00331
Se20 0.00381 -0.00347 0.00260
Se21 -0.00033 0.00003 -0.00011
Se22 0.00001 -0.00002 0.00004
Se23 0.00285 -0.00245 -0.00281
Se24 0.00156 -0.00250 -0.00320
Se25 0.00664 0.10828 0.00424
Se26 0.00004 0.00012 -0.00101
Se27 0.00042 0.00013 0.00000
Se28 -0.00016 0.00040 0.00009
Se29 -0.00265 0.00032 -0.00036
Se30 0.00032 -0.00026 0.00029
Se31 -0.00910 -0.00064 -0.00036
Se32 -0.00007 0.00010 0.00014
Se33 0.00031 0.00104 0.00097
Se34 -0.00010 -0.00001 0.00030
Se35 -0.00083 0.00045 0.00016
Se36 0.00113 -0.00074 -0.00078
Y1 0.00047 0.00015 0.00027
Y2 -0.00024 -0.00121 0.00116
Y3 -0.00112 0.00026 -0.00028
Y4 -0.01692 -0.00876 0.01220
La1 -0.00008 -0.00210 -0.00094
La2 -0.01871 -0.00816 -0.01403
La3 -0.00059 -0.00011 -0.00031
La4 0.00014 0.00013 -0.00024

Se25 moved by 0.00002 0.00002 0.01500; energy -294489.570479
Li1 0.00022 -0.00026 0.00019
Li2 0.00242 0.00077 -0.00044
Li3 0.00107 -0.00075 -0.00012
Li4 0.00014 0.00022 0.00113
Cl1 -0.00043 -0.00004 -0.00004
Cl2 -0.00032 0.00015 -0.00078
Cl3 0.00041 -0.00031 -0.00013
Cl4 0.00029 0.00075 0.00051
Ge1 0.00174 -0.00102 -0.00297
Ge2 0.00008 -0.00014 -0.00036
Ge3 0.00304 0.00199 0.00105
Ge4 -0.00009 0.00086 -0.00021
Ge5 -0.00012 -0.00047 0.00115
Ge6 -0.00100 0.00063 0.00007
Ge7 -0.00114 0.00235 -0.00205
Ge8 -0.00259 0.00396 0.01139
Ge9 -0.00242 -0.00143 0.00184
Ge10 0.00042 -0.00013 -0.00187
Ge11 0.00040 0.00053 -0.00112
Ge12 0.00069 0.00006 -0.00012
Se1 0.00058 0.00031 0.00016
Se2 -0.00020 -0.00007 0.00046
Se3 -0.00058 -0.00034 -0.00076
Se4 0.00099 0.00120 -0.00041
Se5 -0.00018 -0.00047 0.00013
Se6 -0.00116 -0.00231 0.00050
Se7 -0.00026 0.00030 0.00171
Se8 -0.00083 0.00132 0.00691
Se9 -0.00087 0.00007 0.00075
Se10 0.00012 0.00019 -0.00266
Se11 -0.00057 -0.00117 0.00041
Se12 -0.00089 -0.00031 -0.00010
Se13 0.00020 0.00005 0.00104
Se14 0.00093 0.00023 0.00042
Se15 -0.00011 -0.00283 0.00166
Se16 0.00015 -0.00015 -0.00171
Se17 -0.00047 -0.00066 -0.00025
Se18 -0.00068 -0.00011 0.00007
Se19 -0.00080 -0.00248 -0.00044
Se20 0.00243 -0.00582 0.00061
Se21 -0.00016 0.00000 0.00043
Se22 -0.00023 -0.00004 0.00049
Se23 -0.00300 0.00429 0.00020
Se24 0.00085 0.00296 -0.00063
Se25 -0.00205 -0.00367 -0.05451
Se26 -0.00186 -0.00106 0.01337
Se27 0.00070 -0.00053 0.00024
Se28 -0.00021 0.00059 0.00038
Se29 -0.00004 0.00011 -0.00079
Se30 0.00019 -0.00042 0.00026
Se31 -0.00034 0.00005 -0.00154
Se32 -0.00056 -0.00093 0.00077
Se33 0.00011 0.00230 0.00176
Se34 -0.00013 0.00023 0.00134
Se35 -0.00005 0.00037 0.00031
Se36 0.00072 -0.00003 -0.00068
Y1 0.00011 0.00004 -0.00180
Y2 -0.00118 0.00105 0.00071
Y3 0.00109 0.00015 -0.00319
Y4 -0.01357 -0.00619 0.01262
La1 0.00109 -0.00124 0.00105
La2 0.01798 0.00654 0.01598
La3 -0.00013 0.00038 -0.00137
La4 0.00002 0.00042 -0.00099

Se25 moved by -0.00002 -0.00002 -0.01500; energy -294489.570471
Li1 0.00018 -0.00028 0.00058
Li2 0.00250 0.00072 -0.00011
Li3 0.00107 -0.00076 0.00035
Li4 0.00020 0.00027 0.00130
Cl1 -0.00047 -0.00014 -0.00042
Cl2 -0.00018 0.00026 -0.00101
Cl3 0.00044 -0.00008 -0.00015
Cl4 0.00023 0.00104 -0.00009
Ge1 -0.00049 0.00216 0.00172
Ge2 0.00006 -0.00043 0.00151
Ge3 -0.00119 -0.00003 -0.00215
Ge4 0.00008 0.00084 0.00124
Ge5 -0.00017 -0.00013 -0.00015
Ge6 0.00108 0.00058 0.00049
Ge7 0.00231 -0.00188 0.00243
Ge8 0.00305 -0.00169 -0.01180
Ge9 0.00200 0.00070 -0.00223
Ge10 0.00028 -0.00004 0.00050
Ge11 0.00026 0.00061 0.00027
Ge12 -0.00148 0.00030 -0.00008
Se1 -0.00008 0.00061 -0.00031
Se2 -0.00010 -0.00033 -0.00077
Se3 0.00123 0.00043 0.00042
Se4 -0.00167 -0.00019 0.00052
Se5 -0.00029 -0.00042 -0.00066
Se6 -0.00066 -0.00233 -0.00013
Se7 -0.00087 0.00019 -0.00252
Se8 -0.00084 0.00074 -0.00658
Se9 0.00012 -0.00011 0.00038
Se10 -0.00002 -0.00053 0.00290
Se11 -0.00079 -0.00110 -0.00003
Se12 -0.00129 -0.00063 -0.00024
Se13 0.00027 0.00013 -0.00029
Se14 -0.00043 -0.00140 -0.00146
Se15 -0.00028 0.00222 -0.00234
Se16 0.00015 0.00015 0.00161
Se17 -0.00049 -0.00047 -0.00060
Se18 0.00085 -0.00112 0.00094
Se19 -0.00005 0.00236 0.00115
Se20 -0.00272 0.00483 -0.00050
Se21 -0.00052 0.00005 -0.00057
Se22 0.00020 0.00002 -0.00044
Se23 0.00193 -0.00531 -0.00077
Se24 -0.00042 -0.00229 0.00090
Se25 0.00337 0.00270 0.05491
Se26 0.00093 0.00012 -0.01321
Se27 -0.00048 0.00026 -0.00030
Se28 -0.00008 0.00005 -0.00028
Se29 0.00010 0.00009 0.00003
Se30 0.00064 -0.00011 0.00021
Se31 0.00023 -0.00044 0.00150
Se32 0.00079 0.00052 -0.00042
Se33 0.00058 -0.00244 -0.00135
Se34 -0.00018 -0.00001 -0.00064
Se35 -0.00012 0.00061 0.00010
Se36 -0.00063 0.00098 0.00051
Y1 0.00178 0.00015 0.00209
Y2 0.00156 -0.00013 -0.00119
Y3 -0.00234 -0.00001 0.00250
Y4 0.01113 0.00696 -0.01256
La1 -0.00106 0.00007 -0.00045
La2 -0.01782 -0.00636 -0.01595
La3 -0.00148 -0.00053 0.00126
La4 0.00009 0.00001 0.00048

Se26 moved by 0.01500 -0.00002 0.00000; energy -294489.570094
Li1 0.00015 -0.00022 0.00029
Li2 0.00252 0.00072 -0.00032
Li3 0.00100 -0.00071 0.00010
Li4 0.00015 0.00027 0.00122
Cl1 -0.00053 -0.00001 -0.00023
Cl2 -0.00006 0.00028 -0.00089
Cl3 0.00041 -0.00010 -0.00008
Cl4 0.00019 0.00096 0.00021
Ge1 0.00068 0.00010 -0.00061
Ge2 0.00003 -0.00135 -0.00193
Ge3 0.00072 0.00160 -0.00054
Ge4 0.00018 0.00240 0.00131
Ge5 -0.00100 -0.00047 0.00042
Ge6 -0.00001 0.00047 0.00032
Ge7 0.03517 -0.03792 0.00028
Ge8 0.00028 -0.00050 0.00217
Ge9 0.00059 0.00151 -0.00028
Ge10 0.00043 0.00125 -0.00151
Ge11 -0.00063 0.00055 -0.00054
Ge12 -0.00557 0.00234 -0.00029
Se1 0.00101 -0.00225 -0.00190
Se2 -0.00002 0.00007 0.00006
Se3 0.00205 0.00028 -0.00039
Se4 -0.00025 0.00052 0.00013
Se5 -0.00157 -0.00275 0.00200
Se6 -0.00078 -0.00265 0.00008
Se7 -0.00277 0.00096 0.00054
Se8 -0.00114 0.00110 0.00040
Se9 -0.00039 0.00003 0.00060
Se10 0.00021 -0.00016 -0.00071
Se11 -0.00008 -0.00101 0.00045
Se12 -0.00095 -0.00037 -0.00023
Se13 0.00097 0.00129 -0.00084
Se14 0.00030 -0.00057 -0.00058
Se15 -0.00025 -0.00027 -0.00048
Se16 0.00033 -0.00238 0.00195
Se17 0.00006 -0.00247 -0.00053
Se18 0.00005 -0.00076 0.00048
Se19 -0.00031 -0.00043 0.00041
Se20 -0.00143 -0.00258 -0.00223
Se21 -0.00032 -0.00002 -0.00017
Se22 0.00112 -0.00017 0.00028
Se23 -0.00056 -0.00024 -0.00042
Se24 0.00088 -0.00212 0.00207
Se25 -0.00288 0.00058 -0.00103
Se26 -0.10474 0.04455 0.00667
Se27 0.01053 -0.01382 -0.00040
Se28 -0.00029 0.00085 0.00078
Se29 0.00058 0.00027 -0.00058
Se30 0.00459 -0.00073 0.00032
Se31 0.00057 0.00093 0.00116
Se32 0.00989 0.00268 0.00026
Se33 0.00354 -0.00303 0.00029
Se34 0.00011 -0.00292 -0.00214
Se35 0.00034 -0.00128 0.00024
Se36 0.00051 -0.00049 -0.00004
Y1 0.00192 -0.00013 0.00081
Y2 -0.00067 0.00405 0.00280
Y3 0.02653 0.00613 -0.01519
Y4 0.01971 0.00534 0.00954
La1 -0.00028 -0.00016 0.00053
La2 0.00151 -0.00006 -0.00031
La3 -0.00088 -0.00063 -0.00049
La4 -0.00143 0.00367 -0.00328

Se26 moved by -0.01500 0.00002 0.00000; energy -294489.570099
Li1 0.00025 -0.00032 0.00048
Li2 0.00240 0.00077 -0.00024
Li3 0.00114 -0.00079 0.00012
Li4 0.00019 0.00022 0.00122
Cl1 -0.00036 -0.00016 -0.00023
Cl2 -0.00045 0.00012 -0.00090
Cl3 0.00044 -0.00029 -0.00020
Cl4 0.00033 0.00082 0.00021
Ge1 0.00059 0.00101 -0.00064
Ge2 0.00014 0.00075 0.00310
Ge3 0.00116 0.00040 -0.00052
Ge4 -0.00017 -0.00069 -0.00030
Ge5 0.00073 -0.00018 0.00059
Ge6 0.00008 0.00074 0.00024
Ge7 -0.03354 0.03668 0.00005
Ge8 0.00055 0.00210 -0.00265
Ge9 -0.00097 -0.00220 -0.00015
Ge10 0.00031 -0.00136 0.00017
Ge11 0.00127 0.00058 -0.00031
Ge12 0.00474 -0.00203 0.00009
Se1 -0.00054 0.00320 0.00180
Se2 -0.00028 -0.00047 -0.00038
Se3 -0.00138 -0.00018 0.00006
Se4 -0.00040 0.00049 -0.00003
Se5 0.00106 0.00184 -0.00251
Se6 -0.00105 -0.00200 0.00030
Se7 0.00163 -0.00047 -0.00144
Se8 -0.00052 0.00098 0.00012
Se9 -0.00037 -0.00006 0.00052
Se10 -0.00011 -0.00022 0.00094
Se11 -0.00128 -0.00126 -0.00007
Se12 -0.00122 -0.00056 -0.00011
Se13 -0.00049 -0.00112 0.00160
Se14 0.00021 -0.00059 -0.00046
Se15 -0.00014 -0.00035 -0.00019
Se16 0.00001 0.00236 -0.00207
Se17 -0.00105 0.00137 -0.00030
Se18 0.00011 -0.00047 0.00052
Se19 -0.00058 0.00032 0.00024
Se20 0.00110 0.00164 0.00233
Se21 -0.00035 0.00007 0.00002
Se22 -0.00113 0.00015 -0.00023
Se23 -0.00052 -0.00072 -0.00013
Se24 -0.00052 0.00283 -0.00182
Se25 0.00232 -0.00115 0.00175
Se26 0.10553 -0.04339 -0.00713
Se27 -0.00997 0.01335 0.00034
Se28 -0.00002 -0.00020 -0.00068
Se29 -0.00052 -0.00007 -0.00017
Se30 -0.00379 0.00017 0.00015
Se31 -0.00076 -0.00133 -0.00121
Se32 -0.00974 -0.00314 0.00010
Se33 -0.00289 0.00289 0.00011
Se34 -0.00043 0.00317 0.00286
Se35 -0.00055 0.00229 0.00016
Se36 -0.00042 0.00143 -0.00012
Y1 -0.00007 0.00031 -0.00053
Y2 0.00108 -0.00311 -0.00325
Y3 -0.02899 -0.00612 0.01566
Y4 -0.02241 -0.00460 -0.01075
La1 0.00032 -0.00104 0.00009
La2 -0.00059 0.00032 0.00072
La3 -0.00069 0.00050 0.00038
La4 0.00156 -0.00324 0.00271

Se26 moved by 0.00723 0.01314 0.00000; energy -294489.570134
Li1 0.00010 -0.00034 0.00034
Li2 0.00250 0.00068 -0.00032
Li3 0.00108 -0.00071 0.00015
Li4 0.00015 0.00024 0.00122
Cl1 -0.00041 -0.00008 -0.00021
Cl2 -0.00016 0.00020 -0.00089
Cl3 0.00040 -0.00017 -0.00012
Cl4 0.00022 0.00088 0.00028
Ge1 0.00065 0.00088 -0.00056
Ge2 0.00009 0.00158 0.00189
Ge3 0.00115 0.00100 -0.00051
Ge4 0.00094 0.00157 -0.00034
Ge5 -0.00013 -0.00039 0.00034
Ge6 0.00005 0.00053 0.00028
Ge7 -0.02658 0.07605 0.00065
Ge8 0.00048 0.00263 -0.00139
Ge9 -0.00083 -0.00183 -0.00023
Ge10 0.00115 0.00064 0.00020
Ge11 0.00040 0.00054 -0.00023
Ge12 -0.00363 0.00381 -0.00037
Se1 -0.00131 0.00325 0.00311
Se2 -0.00022 -0.00034 -0.00031
Se3 0.00084 -0.00026 0.00009
Se4 -0.00037 0.00050 0.00008
Se5 -0.00369 0.00166 -0.00255
Se6 -0.00129 -0.00220 0.00006
Se7 -0.00082 -0.00022 0.00072
Se8 -0.00088 0.00096 0.00037
Se9 -0.00036 -0.00008 0.00058
Se10 -0.00018 -0.00044 0.00010
Se11 -0.00063 -0.00112 0.00008
Se12 -0.00108 -0.00047 -0.00018
Se13 0.00046 -0.00021 0.00044
Se14 0.00020 -0.00061 -0.00052
Se15 -0.00026 -0.00022 -0.00040
Se16 0.00021 -0.00107 0.00072
Se17 -0.00169 0.00051 0.00024
Se18 0.00009 -0.00066 0.00046
Se19 -0.00075 0.00006 0.00034
Se20 -0.00371 0.00156 0.00199
Se21 -0.00038 0.00002 -0.00010
Se22 0.00039 -0.00052 -0.00030
Se23 -0.00053 -0.00064 -0.00027
Se24 -0.00121 0.00251 -0.00317
Se25 -0.00074 -0.00089 -0.00085
Se26 -0.01327 -0.10625 0.00358
Se27 0.00532 -0.00626 -0.00016
Se28 -0.00030 0.00000 0.00002
Se29 0.00015 0.00011 -0.00030
Se30 0.00355 -0.00032 0.00040
Se31 0.00007 -0.00044 0.00001
Se32 0.01086 0.00073 0.00024
Se33 -0.00185 0.00049 0.00026
Se34 0.00007 -0.00116 -0.00074
Se35 -0.00119 0.00172 -0.00045
Se36 0.00088 0.00053 -0.00012
Y1 0.00144 -0.00003 0.00028
Y2 0.00039 0.00218 0.00097
Y3 0.01906 0.00913 -0.01591
Y4 0.01516 0.00950 0.01210
La1 -0.00010 -0.00053 0.00034
La2 0.00100 0.00007 0.00027
La3 -0.00106 -0.00004 -0.00031
La4 0.00009 0.00176 -0.00139

Se26 moved by -0.00723 -0.01314 0.00000; energy -294489.570151
Li1 0.00029 -0.00020 0.00043
Li2 0.00242 0.00081 -0.00024
Li3 0.00105 -0.00080 0.00008
Li4 0.00019 0.00025 0.00122
Cl1 -0.00048 -0.00010 -0.00026
Cl2 -0.00035 0.00020 -0.00090
Cl3 0.00045 -0.00022 -0.00017
Cl4 0.00029 0.00090 0.00013
Ge1 0.00061 0.00024 -0.00069
Ge2 0.00007 -0.00219 -0.00074
Ge3 0.00074 0.00101 -0.00055
Ge4 -0.00092 0.00017 0.00136
Ge5 -0.00017 -0.00026 0.00067
Ge6 0.00002 0.00067 0.00029
Ge7 0.02957 -0.07695 -0.00034
Ge8 0.00035 -0.00104 0.00093
Ge9 0.00046 0.00114 -0.00020
Ge10 -0.00040 -0.00071 -0.00155
Ge11 0.00023 0.00059 -0.00062
Ge12 0.00278 -0.00354 0.00017
Se1 0.00176 -0.00229 -0.00320
Se2 -0.00008 -0.00006 -0.00001
Se3 -0.00016 0.00037 -0.00043
Se4 -0.00028 0.00051 0.00003
Se5 0.00327 -0.00261 0.00211
Se6 -0.00054 -0.00245 0.00032
Se7 -0.00033 0.00071 -0.00158
Se8 -0.00078 0.00111 0.00014
Se9 -0.00040 0.00005 0.00053
Se10 0.00029 0.00006 0.00013
Se11 -0.00073 -0.00115 0.00030
Se12 -0.00109 -0.00047 -0.00016
Se13 0.00002 0.00041 0.00030
Se14 0.00031 -0.00056 -0.00052
Se15 -0.00013 -0.00041 -0.00026
Se16 0.00013 0.00101 -0.00082
Se17 0.00070 -0.00162 -0.00108
Se18 0.00008 -0.00057 0.00054
Se19 -0.00014 -0.00018 0.00030
Se20 0.00347 -0.00255 -0.00196
Se21 -0.00029 0.00003 -0.00005
Se22 -0.00040 0.00052 0.00036
Se23 -0.00056 -0.00032 -0.00028
Se24 0.00156 -0.00181 0.00340
Se25 0.00016 0.00034 0.00153
Se26 0.01117 0.10641 -0.00377
Se27 -0.00504 0.00597 0.00010
Se28 0.00000 0.00065 0.00009
Se29 -0.00009 0.00009 -0.00046
Se30 -0.00276 -0.00023 0.00006
Se31 -0.00026 0.00006 -0.00004
Se32 -0.01083 -0.00117 0.00011
Se33 0.00259 -0.00069 0.00014
Se34 -0.00039 0.00134 0.00143
Se35 0.00098 -0.00071 0.00085
Se36 -0.00079 0.00040 -0.00003
Y1 0.00043 0.00021 0.00001
Y2 0.00001 -0.00127 -0.00145
Y3 -0.02055 -0.00874 0.01556
Y4 -0.01709 -0.00848 -0.01273
La1 0.00013 -0.00067 0.00028
La2 -0.00005 0.00021 0.00014
La3 -0.00053 -0.00009 0.00020
La4 0.00004 -0.00135 0.00085

Se26 moved by 0.00002 0.00002 0.01500; energy -294489.570421
Li1 0.00024 -0.00025 0.00033
Li2 0.00251 0.00070 -0.00041
Li3 0.00105 -0.00076 -0.00010
Li4 0.00015 0.00022 0.00103
Cl1 -0.00046 -0.00012 -0.00007
Cl2 -0.00015 0.00027 -0.00081
Cl3 0.00041 -0.00001 0.00015
Cl4 0.00025 0.00106 0.00014
Ge1 0.00049 0.00069 -0.00158
Ge2 -0.00132 0.00167 -0.00172
Ge3 0.00094 0.00086 -0.00131
Ge4 -0.00229 -0.00037 0.00239
Ge5 -0.00120 -0.00016 0.00038
Ge6 0.00008 0.00060 -0.00040
Ge7 0.00063 0.00068 0.01232
Ge8 0.00209 -0.00143 -0.00247
Ge9 -0.00026 -0.00053 -0.00147
Ge10 0.00250 0.00076 0.00101
Ge11 0.00145 0.00042 -0.00037
Ge12 -0.00040 0.00021 0.00014
Se1 0.00080 0.00296 -0.00100
Se2 -0.00008 -0.00037 0.00042
Se3 0.00124 0.00046 -0.00069
Se4 -0.00008 0.00058 0.00058
Se5 0.00216 -0.00525 0.00020
Se6 -0.00062 -0.00227 0.00052
Se7 -0.00044 -0.00013 0.01048
Se8 -0.00107 0.00093 0.00241
Se9 -0.00026 -0.00034 0.00090
Se10 -0.00050 0.00019 0.00046
Se11 -0.00091 -0.00129 0.00023
Se12 -0.00122 -0.00043 0.00005
Se13 -0.00049 -0.00064 0.00101
Se14 0.00025 -0.00059 0.00012
Se15 -0.00022 -0.00034 0.00062
Se16 0.00035 -0.00224 0.00144
Se17 0.00037 -0.00106 -0.00093
Se18 0.00008 -0.00049 0.00069
Se19 -0.00075 0.00016 0.00068
Se20 -0.00269 0.00436 0.00048
Se21 -0.00059 0.00006 0.00034
Se22 -0.00053 -0.00025 -0.00057
Se23 -0.00062 -0.00038 0.00027
Se24 -0.00036 -0.00198 -0.00034
Se25 0.00036 0.00034 0.01340
Se26 0.00743 -0.00044 -0.06176
Se27 -0.00034 0.00001 -0.00288
Se28 0.00046 0.00018 0.00022
Se29 0.00024 0.00024 -0.00032
Se30 0.00039 -0.00024 -0.00009
Se31 0.00059 0.00051 0.00055
Se32 0.00020 -0.00016 -0.00090
Se33 0.00016 0.00005 -0.00131
Se34 -0.00028 0.00292 0.00240
Se35 -0.00077 0.00102 -0.00029
Se36 0.00005 0.00055 0.00006
Y1 0.00224 0.00034 -0.00174
Y2 0.00146 -0.00011 0.00055
Y3 -0.02109 -0.00753 0.01700
Y4 0.01251 0.00707 0.01348
La1 0.00003 -0.00076 -0.00053
La2 -0.00106 -0.00011 -0.00273
La3 -0.00182 -0.00073 -0.00125
La4 -0.00125 0.00072 0.00062

Se26 moved by -0.00002 -0.00002 -0.01500; energy -294489.570425
Li1 0.00015 -0.00030 0.00043
Li2 0.00241 0.00079 -0.00015
Li3 0.00108 -0.00074 0.00033
Li4 0.00020 0.00027 0.00140
Cl1 -0.00043 -0.00006 -0.00039
Cl2 -0.00035 0.00013 -0.00098
Cl3 0.00044 -0.00037 -0.00043
Cl4 0.00026 0.00072 0.00028
Ge1 0.00077 0.00045 0.00033
Ge2 0.00146 -0.00225 0.00288
Ge3 0.00094 0.00113 0.00024
Ge4 0.00227 0.00205 -0.00132
Ge5 0.00093 -0.00048 0.00062
Ge6 0.00000 0.00061 0.00097
Ge7 0.00017 0.00043 -0.01197
Ge8 -0.00128 0.00306 0.00198
Ge9 -0.00016 -0.00024 0.00104
Ge10 -0.00180 -0.00090 -0.00241
Ge11 -0.00079 0.00072 -0.00048
Ge12 -0.00041 0.00020 -0.00034
Se1 -0.00026 -0.00207 0.00082
Se2 -0.00022 -0.00003 -0.00075
Se3 -0.00058 -0.00037 0.00036
Se4 -0.00058 0.00043 -0.00047
Se5 -0.00262 0.00428 -0.00069
Se6 -0.00120 -0.00238 -0.00015
Se7 -0.00069 0.00061 -0.01098
Se8 -0.00060 0.00114 -0.00188
Se9 -0.00049 0.00030 0.00022
Se10 0.00061 -0.00057 -0.00023
Se11 -0.00045 -0.00098 0.00016
Se12 -0.00095 -0.00051 -0.00039
Se13 0.00096 0.00082 -0.00026
Se14 0.00025 -0.00058 -0.00116
Se15 -0.00017 -0.00028 -0.00128
Se16 -0.00002 0.00221 -0.00156
Se17 -0.00133 -0.00006 0.00007
Se18 0.00008 -0.00073 0.00031
Se19 -0.00014 -0.00027 -0.00002
Se20 0.00241 -0.00537 -0.00040
Se21 -0.00009 -0.00001 -0.00049
Se22 0.00050 0.00022 0.00061
Se23 -0.00046 -0.00058 -0.00081
Se24 0.00080 0.00265 0.00069
Se25 -0.00093 -0.00091 -0.01317
Se26 -0.00625 -0.00090 0.06149
Se27 0.00055 -0.00022 0.00282
Se28 -0.00075 0.00046 -0.00013
Se29 -0.00019 -0.00005 -0.00043
Se30 0.00046 -0.00029 0.00056
Se31 -0.00079 -0.00091 -0.00059
Se32 0.00014 -0.00024 0.00125
Se33 0.00049 -0.00016 0.00171
Se34 -0.00003 -0.00268 -0.00169
Se35 0.00058 -0.00004 0.00072
Se36 0.00006 0.00039 -0.00022
Y1 -0.00034 -0.00014 0.00202
Y2 -0.00108 0.00104 -0.00106
Y3 0.01884 0.00759 -0.01722
Y4 -0.01499 -0.00631 -0.01416
La1 0.00001 -0.00042 0.00113
La2 0.00205 0.00039 0.00316
La3 0.00020 0.00059 0.00114
La4 0.00135 -0.00029 -0.00112

Se27 moved by 0.01500 -0.00002 0.00000; energy -294489.569482
Li1 0.00014 -0.00046 0.00045
Li2 0.00230 0.00090 -0.00042
Li3 0.00119 -0.00071 -0.00006
Li4 0.00019 0.00020 0.00122
Cl1 -0.00030 -0.00006 -0.00030
Cl2 -0.00031 0.00018 -0.00088
Cl3 0.00044 -0.00020 -0.00011
Cl4 0.00025 0.00080 0.00027
Ge1 0.00112 0.00142 -0.00062
Ge2 0.00192 0.00250 0.00359
Ge3 0.00071 0.00098 -0.00054
Ge4 -0.00089 0.00138 0.00080
Ge5 -0.00063 -0.00031 0.00111
Ge6 -0.00032 0.00082 0.00007
Ge7 0.13808 0.02122 -0.00137
Ge8 0.00280 0.00348 -0.00364
Ge9 -0.00044 0.00062 -0.00018
Ge10 -0.00047 0.00052 -0.00097
Ge11 0.00032 0.00125 -0.00166
Ge12 -0.00192 -0.00252 -0.00004
Se1 0.00060 0.00005 -0.00062
Se2 -0.00055 -0.00091 -0.00049
Se3 0.00568 0.00165 -0.00344
Se4 -0.00006 0.00041 0.00019
Se5 0.00574 0.00345 -0.00806
Se6 -0.00082 -0.00240 0.00015
Se7 -0.00061 -0.00011 -0.00090
Se8 -0.00079 0.00094 0.00025
Se9 -0.00064 -0.00005 0.00043
Se10 -0.00213 0.00031 -0.00022
Se11 0.00010 -0.00089 0.00074
Se12 -0.00109 -0.00044 -0.00010
Se13 0.00192 0.00030 0.00097
Se14 0.00039 -0.00052 -0.00043
Se15 -0.00013 -0.00030 -0.00031
Se16 0.00033 -0.00042 0.00020
Se17 -0.00184 -0.00265 0.00119
Se18 0.00018 -0.00061 0.00042
Se19 -0.00031 -0.00003 0.00046
Se20 0.00704 0.00388 0.00786
Se21 -0.00007 -0.00021 0.00036
Se22 0.00479 -0.00020 0.00498
Se23 -0.00088 -0.00124 -0.00010
Se24 0.00052 0.00007 0.00062
Se25 -0.00016 -0.00070 0.00089
Se26 0.00963 -0.00014 -0.00057
Se27 -0.18556 -0.02275 0.00043
Se28 -0.00188 0.00082 -0.00016
Se29 0.00047 0.00010 -0.00112
Se30 0.00612 -0.00454 -0.00010
Se31 0.00093 -0.00009 -0.00039
Se32 0.00066 0.00025 0.00014
Se33 0.00107 -0.00053 0.00017
Se34 -0.00001 -0.00029 0.00007
Se35 -0.00116 -0.00136 -0.00193
Se36 -0.00054 -0.00043 -0.00021
Y1 0.00049 -0.00010 -0.00004
Y2 0.00788 -0.00033 0.00289
Y3 -0.00293 -0.00054 0.00193
Y4 -0.00329 -0.00004 -0.00205
La1 0.00029 -0.00085 0.00079
La2 -0.00002 0.00010 0.00002
La3 -0.00047 0.00018 -0.00010
La4 0.00691 -0.00085 -0.00151

Se27 moved by -0.01500 0.00002 0.00000; energy -294489.569426
Li1 0.00026 -0.00008 0.00031
Li2 0.00263 0.00058 -0.00014
Li3 0.00094 -0.00080 0.00028
Li4 0.00015 0.00029 0.00122
Cl1 -0.00060 -0.00012 -0.00017
Cl2 -0.00019 0.00022 -0.00091
Cl3 0.00041 -0.00018 -0.00017
Cl4 0.00026 0.00098 0.00014
Ge1 0.00012 -0.00032 -0.00063
Ge2 -0.00184 -0.00316 -0.00250
Ge3 0.00117 0.00102 -0.00052
Ge4 0.00090 0.00033 0.00023
Ge5 0.00038 -0.00032 -0.00013
Ge6 0.00040 0.00039 0.00049
Ge7 -0.14706 -0.02241 0.00195
Ge8 -0.00207 -0.00192 0.00323
Ge9 0.00008 -0.00137 -0.00025
Ge10 0.00120 -0.00063 -0.00039
Ge11 0.00037 -0.00008 0.00083
Ge12 0.00125 0.00286 -0.00016
Se1 -0.00011 0.00087 0.00048
Se2 0.00027 0.00053 0.00018
Se3 -0.00490 -0.00151 0.00304
Se4 -0.00060 0.00060 -0.00008
Se5 -0.00640 -0.00451 0.00782
Se6 -0.00100 -0.00225 0.00022
Se7 -0.00051 0.00060 0.00010
Se8 -0.00088 0.00114 0.00027
Se9 -0.00010 0.00002 0.00069
Se10 0.00227 -0.00068 0.00057
Se11 -0.00151 -0.00138 -0.00038
Se12 -0.00109 -0.00050 -0.00024
Se13 -0.00143 -0.00013 -0.00021
Se14 0.00011 -0.00065 -0.00061
Se15 -0.00026 -0.00032 -0.00036
Se16 0.00000 0.00038 -0.00031
Se17 0.00089 0.00153 -0.00205
Se18 -0.00001 -0.00062 0.00058
Se19 -0.00058 -0.00009 0.00019
Se20 -0.00752 -0.00499 -0.00802
Se21 -0.00061 0.00025 -0.00049
Se22 -0.00473 0.00017 -0.00482
Se23 -0.00019 0.00029 -0.00045
Se24 -0.00013 0.00062 -0.00032
Se25 -0.00039 0.00015 -0.00029
Se26 -0.01090 -0.00069 0.00036
Se27 0.19629 0.02440 -0.00085
Se28 0.00163 -0.00020 0.00020
Se29 -0.00045 0.00008 0.00039
Se30 -0.00524 0.00390 0.00056
Se31 -0.00112 -0.00032 0.00034
Se32 -0.00046 -0.00066 0.00021
Se33 -0.00040 0.00040 0.00023
Se34 -0.00030 0.00050 0.00063
Se35 0.00098 0.00236 0.00236
Se36 0.00061 0.00144 0.00005
Y1 0.00139 0.00028 0.00031
Y2 -0.00750 0.00128 -0.00337
Y3 0.00169 0.00069 -0.00265
Y4 0.00165 0.00089 0.00179
La1 -0.00025 -0.00036 -0.00020
La2 0.00098 0.00018 0.00040
La3 -0.00114 -0.00030 -0.00001
La4 -0.00676 0.00132 0.00100

Se27 moved by 0.00723 0.01314 0.00000; energy -294489.569956
Li1 0.00009 -0.00050 0.00035
Li2 0.00247 0.00058 -0.00023
Li3 0.00108 -0.00066 0.00016
Li4 0.00016 0.00017 0.00121
Cl1 -0.00042 -0.00004 -0.00029
Cl2 -0.00022 0.00025 -0.00085
Cl3 0.00042 -0.00012 -0.00008
Cl4 0.00017 0.00098 0.00033
Ge1 0.00104 0.00131 -0.00068
Ge2 0.00222 0.00233 0.00197
Ge3 0.00088 0.00085 -0.00055
Ge4 0.00001 0.00031 0.00055
Ge5 0.00001 0.00081 0.00116
Ge6 0.00000 0.00085 0.00013
Ge7 0.09830 0.02737 -0.00049
Ge8 0.00246 0.00337 -0.00186
Ge9 0.00203 -0.00254 -0.00018
Ge10 0.00044 -0.00058 -0.00070
Ge11 0.00089 0.00219 -0.00142
Ge12 -0.00148 -0.00044 0.00000
Se1 0.00012 0.00083 -0.00011
Se2 -0.00059 -0.00081 -0.00032
Se3 0.00318 0.00068 -0.00216
Se4 -0.00023 0.00028 0.00028
Se5 0.00503 0.00064 -0.00659
Se6 -0.00090 -0.00225 0.00019
Se7 -0.00057 -0.00006 -0.00034
Se8 -0.00086 0.00095 0.00033
Se9 -0.00054 -0.00020 0.00077
Se10 -0.00057 -0.00181 -0.00084
Se11 -0.00234 -0.00129 -0.00069
Se12 -0.00102 -0.00051 -0.00017
Se13 0.00126 -0.00024 0.00110
Se14 0.00029 -0.00061 -0.00046
Se15 -0.00017 -0.00025 -0.00031
Se16 0.00012 0.00019 -0.00011
Se17 -0.00037 -0.00032 -0.00059
Se18 0.00005 -0.00061 0.00045
Se19 -0.00039 0.00003 0.00039
Se20 0.00667 0.00126 0.00685
Se21 -0.00025 -0.00024 0.00011
Se22 0.00190 -0.00102 0.00307
Se23 -0.00083 -0.00108 -0.00016
Se24 0.00004 0.00067 0.00013
Se25 -0.00017 -0.00077 0.00025
Se26 -0.00740 0.00010 -0.00022
Se27 -0.11094 -0.08002 -0.00156
Se28 -0.00106 -0.00052 0.00140
Se29 -0.00146 -0.00067 0.00035
Se30 0.00082 -0.00217 0.00005
Se31 0.00039 -0.00058 -0.00054
Se32 -0.00009 0.00003 0.00012
Se33 -0.00054 0.00130 0.00013
Se34 -0.00022 0.00039 0.00043
Se35 0.00016 0.00079 0.00049
Se36 -0.00201 0.00473 -0.00028
Y1 0.00087 -0.00002 -0.00010
Y2 0.00184 0.02565 0.01695
Y3 -0.00003 0.00002 -0.00158
Y4 -0.00040 0.00060 0.00123
La1 -0.00013 -0.00013 0.00022
La2 0.00042 0.00016 0.00021
La3 -0.00055 -0.00033 -0.00048
La4 0.00090 0.02067 -0.01641

Se27 moved by -0.00723 -0.01314 0.00000; energy -294489.569948
Li1 0.00031 -0.00004 0.00041
Li2 0.00245 0.00091 -0.00033
Li3 0.00105 -0.00084 0.00006
Li4 0.00018 0.00032 0.00122
Cl1 -0.00047 -0.00014 -0.00018
Cl2 -0.00028 0.00016 -0.00095
Cl3 0.00043 -0.00027 -0.00020
Cl4 0.00034 0.00080 0.00009
Ge1 0.00022 -0.00020 -0.00057
Ge2 -0.00210 -0.00293 -0.00081
Ge3 0.00099 0.00115 -0.00051
Ge4 -0.00001 0.00138 0.00048
Ge5 -0.00028 -0.00144 -0.00015
Ge6 0.00007 0.00036 0.00043
Ge7 -0.10065 -0.02641 0.00091
Ge8 -0.00168 -0.00177 0.00139
Ge9 -0.00246 0.00182 -0.00026
Ge10 0.00029 0.00046 -0.00066
Ge11 -0.00022 -0.00102 0.00056
Ge12 0.00066 0.00086 -0.00019
Se1 0.00038 0.00008 -0.00004
Se2 0.00030 0.00042 0.00000
Se3 -0.00244 -0.00057 0.00180
Se4 -0.00043 0.00073 -0.00017
Se5 -0.00559 -0.00156 0.00623
Se6 -0.00092 -0.00240 0.00018
Se7 -0.00055 0.00055 -0.00047
Se8 -0.00080 0.00113 0.00019
Se9 -0.00021 0.00017 0.00035
Se10 0.00068 0.00142 0.00114
Se11 0.00097 -0.00099 0.00107
Se12 -0.00115 -0.00043 -0.00017
Se13 -0.00076 0.00042 -0.00034
Se14 0.00022 -0.00056 -0.00058
Se15 -0.00021 -0.00037 -0.00035
Se16 0.00021 -0.00022 0.00000
Se17 -0.00058 -0.00078 -0.00027
Se18 0.00011 -0.00062 0.00055
Se19 -0.00050 -0.00015 0.00027
Se20 -0.00707 -0.00224 -0.00692
Se21 -0.00042 0.00028 -0.00025
Se22 -0.00190 0.00096 -0.00297
Se23 -0.00025 0.00012 -0.00040
Se24 0.00036 0.00001 0.00018
Se25 -0.00038 0.00021 0.00037
Se26 0.00653 -0.00103 -0.00001
Se27 0.11439 0.08007 0.00161
Se28 0.00077 0.00114 -0.00134
Se29 0.00152 0.00086 -0.00110
Se30 -0.00009 0.00167 0.00042
Se31 -0.00057 0.00019 0.00050
Se32 0.00033 -0.00044 0.00023
Se33 0.00124 -0.00147 0.00026
Se34 -0.00009 -0.00017 0.00027
Se35 -0.00033 0.00022 -0.00005
Se36 0.00214 -0.00387 0.00013
Y1 0.00100 0.00020 0.00038
Y2 -0.00121 -0.02525 -0.01812
Y3 -0.00127 0.00011 0.00091
Y4 -0.00132 0.00023 -0.00153
La1 0.00017 -0.00106 0.00039
La2 0.00053 0.00011 0.00021
La3 -0.00105 0.00019 0.00037
La4 -0.00057 -0.02046 0.01634

Se27 moved by 0.00002 0.00002 0.01500; energy -294489.570372
Li1 0.00030 -0.00015 0.00027
Li2 0.00251 0.00088 -0.00066
Li3 0.00100 -0.00061 -0.00045
Li4 0.00013 0.00024 0.00096
Cl1 -0.00046 -0.00009 0.00001
Cl2 -0.00015 0.00029 -0.00072
Cl3 0.00044 0.00005 0.00028
Cl4 0.00017 0.00095 0.00025
Ge1 0.00049 0.00057 -0.00169
Ge2 0.00285 -0.00005 -0.00179
Ge3 0.00112 0.00074 -0.00118
Ge4 -0.00104 0.00227 0.00070
Ge5 0.00040 0.00203 0.00193
Ge6 0.00014 0.00068 -0.00044
Ge7 -0.00209 0.00020 0.01290
Ge8 -0.00263 0.00138 -0.00257
Ge9 -0.00021 -0.00042 0.00000
Ge10 0.00138 -0.00151 -0.00054
Ge11 0.00026 -0.00192 0.00076
Ge12 -0.00023 0.00020 -0.00118
Se1 0.00045 0.00014 -0.00083
Se2 -0.00042 -0.00027 0.00030
Se3 -0.00059 -0.00110 -0.00095
Se4 -0.00033 0.00022 0.00044
Se5 -0.00720 -0.00484 0.00193
Se6 -0.00086 -0.00243 0.00069
Se7 -0.00133 0.00065 -0.00002
Se8 -0.00101 0.00092 0.00069
Se9 0.00001 -0.00092 0.00274
Se10 0.00023 0.00071 0.01449
Se11 0.00205 -0.00034 0.00180
Se12 -0.00155 -0.00045 0.00057
Se13 -0.00026 0.00037 -0.00009
Se14 0.00018 -0.00063 -0.00027
Se15 -0.00022 -0.00030 -0.00013
Se16 0.00011 0.00034 -0.00008
Se17 -0.00183 -0.00269 0.00104
Se18 0.00026 -0.00023 0.00117
Se19 -0.00049 0.00013 0.00072
Se20 0.00771 0.00419 0.00267
Se21 -0.00039 0.00030 0.00028
Se22 0.00240 0.00159 -0.00034
Se23 -0.00020 -0.00041 0.00018
Se24 0.00002 0.00059 -0.00070
Se25 0.00055 -0.00077 0.00058
Se26 -0.00080 -0.00040 -0.00296
Se27 -0.00013 -0.00153 -0.06839
Se28 -0.00203 0.00281 0.00883
Se29 -0.00228 -0.00075 0.00073
Se30 0.00040 -0.00034 -0.00177
Se31 0.00036 -0.00058 -0.00066
Se32 0.00019 -0.00022 0.00032
Se33 0.00032 -0.00003 0.00004
Se34 -0.00011 -0.00024 0.00031
Se35 0.00100 0.00247 0.00192
Se36 0.00008 0.00057 -0.00157
Y1 0.00113 0.00021 -0.00058
Y2 -0.00052 0.01905 0.01630
Y3 -0.00009 -0.00014 0.00039
Y4 -0.00164 0.00067 0.00076
La1 0.00058 -0.00193 -0.00272
La2 0.00034 0.00009 -0.00055
La3 -0.00031 -0.00136 -0.00200
La4 0.00185 -0.01886 0.01790

Se27 moved by -0.00002 -0.00002 -0.01500; energy -294489.570372
Li1 0.00010 -0.00040 0.00050
Li2 0.00241 0.00061 0.00010
Li3 0.00114 -0.00089 0.00067
Li4 0.00021 0.00025 0.00147
Cl1 -0.00042 -0.00008 -0.00048
Cl2 -0.00035 0.00012 -0.00107
Cl3 0.00041 -0.00043 -0.00056
Cl4 0.00034 0.00083 0.00017
Ge1 0.00080 0.00057 0.00045
Ge2 -0.00267 -0.00052 0.00297
Ge3 0.00076 0.00127 0.00011
Ge4 0.00104 -0.00055 0.00033
Ge5 -0.00068 -0.00269 -0.00094
Ge6 -0.00008 0.00051 0.00101
Ge7 0.00405 0.00037 -0.01260
Ge8 0.00345 0.00023 0.00206
Ge9 -0.00017 -0.00028 -0.00043
Ge10 -0.00066 0.00141 -0.00082
Ge11 0.00037 0.00300 -0.00157
Ge12 -0.00063 0.00012 0.00096
Se1 0.00005 0.00077 0.00068
Se2 0.00012 -0.00014 -0.00064
Se3 0.00122 0.00119 0.00062
Se4 -0.00033 0.00080 -0.00033
Se5 0.00668 0.00388 -0.00244
Se6 -0.00097 -0.00222 -0.00032
Se7 0.00019 -0.00016 -0.00078
Se8 -0.00066 0.00115 -0.00017
Se9 -0.00077 0.00089 -0.00162
Se10 -0.00011 -0.00109 -0.01465
Se11 -0.00339 -0.00191 -0.00140
Se12 -0.00062 -0.00048 -0.00092
Se13 0.00072 -0.00017 0.00082
Se14 0.00033 -0.00053 -0.00077
Se15 -0.00017 -0.00033 -0.00054
Se16 0.00023 -0.00038 -0.00003
Se17 0.00086 0.00155 -0.00187
Se18 -0.00010 -0.00100 -0.00017
Se19 -0.00041 -0.00025 -0.00006
Se20 -0.00804 -0.00518 -0.00257
Se21 -0.00028 -0.00025 -0.00043
Se22 -0.00244 -0.00157 0.00034
Se23 -0.00088 -0.00055 -0.00070
Se24 0.00038 0.00008 0.00101
Se25 -0.00111 0.00021 0.00004
Se26 -0.00005 -0.00052 0.00274
Se27 -0.00081 0.00310 0.06849
Se28 0.00170 -0.00212 -0.00849
Se29 0.00234 0.00095 -0.00149
Se30 0.00049 -0.00021 0.00223
Se31 -0.00055 0.00019 0.00063
Se32 0.00004 -0.00018 0.00003
Se33 0.00037 -0.00013 0.00035
Se34 -0.00020 0.00045 0.00039
Se35 -0.00119 -0.00149 -0.00151
Se36 -0.00001 0.00040 0.00141
Y1 0.00074 -0.00002 0.00087
Y2 0.00113 -0.01911 -0.01728
Y3 -0.00117 0.00028 -0.00105
Y4 -0.00004 0.00018 -0.00107
La1 -0.00055 0.00076 0.00335
La2 0.00061 0.00018 0.00096
La3 -0.00128 0.00120 0.00188
La4 -0.00149 0.01836 -0.01787

Se28 moved by 0.01500 -0.00002 0.00000; energy -294489.569558
Li1 0.00038 -0.00100 0.00029
Li2 0.00196 0.00116 -0.00079
Li3 0.00111 0.00110 -0.00118
Li4 0.00053 -0.00025 0.00101
Cl1 0.00041 0.00083 0.00010
Cl2 -0.00036 0.00193 0.00059
Cl3 0.00035 -0.00137 -0.00116
Cl4 -0.00012 0.00059 0.00079
Ge1 0.00276 0.00275 0.00300
Ge2 0.13460 0.02980 0.00313
Ge3 0.00073 0.00086 -0.00031
Ge4 -0.00102 0.00257 0.00030
Ge5 -0.00047 -0.00021 0.00100
Ge6 -0.00085 0.00079 -0.00043
Ge7 0.00312 0.00217 -0.00278
Ge8 0.00093 0.00135 0.00000
Ge9 -0.00127 0.00024 -0.00056
Ge10 0.00011 0.00001 -0.00048
Ge11 -0.00200 -0.00116 -0.00069
Ge12 -0.00024 0.00046 0.00100
Se1 0.00066 0.00006 0.00056
Se2 0.00429 0.00232 -0.00520
Se3 0.00051 -0.00010 -0.00075
Se4 -0.00001 0.00039 -0.00053
Se5 0.00334 0.00407 0.00502
Se6 -0.00071 -0.00285 -0.00003
Se7 0.01463 -0.00113 -0.00151
Se8 -0.00076 0.00069 -0.00046
Se9 -0.00314 -0.00067 0.00096
Se10 -0.00022 -0.00023 -0.00023
Se11 0.00238 -0.00243 0.00039
Se12 -0.00087 -0.00045 0.00014
Se13 0.00109 0.00051 0.00054
Se14 0.00118 -0.00035 -0.00024
Se15 -0.00011 -0.00051 -0.00058
Se16 0.00023 -0.00004 -0.00014
Se17 -0.00057 -0.00268 0.00017
Se18 0.00018 -0.00083 0.00065
Se19 -0.00040 -0.00001 0.00007
Se20 -0.00046 -0.00104 0.00014
Se21 0.00221 0.00072 0.00160
Se22 0.00425 -0.00021 -0.00433
Se23 -0.00091 -0.00110 -0.00067
Se24 0.00036 0.00034 0.00015
Se25 -0.00029 -0.00026 0.00024
Se26 -0.00058 -0.00056 0.00049
Se27 -0.00164 -0.00019 -0.00185
Se28 -0.17527 -0.02698 0.00911
Se29 0.00008 0.00017 -0.00061
Se30 0.00134 0.00007 -0.00064
Se31 0.00000 -0.00012 -0.00014
Se32 0.00180 -0.00002 -0.00051
Se33 0.00054 -0.00040 0.00049
Se34 0.00113 -0.00087 0.00051
Se35 -0.00009 0.00039 -0.00004
Se36 -0.00072 -0.00119 -0.00172
Y1 -0.00156 -0.00066 0.00222
Y2 0.00038 0.00078 0.00089
Y3 -0.00343 -0.00072 -0.00356
Y4 -0.00121 0.00012 0.00016
La1 0.00023 -0.00044 0.00050
La2 0.00014 0.00014 0.00077
La3 0.00890 -0.00926 -0.00811
La4 0.00245 0.00292 0.00326

Se28 moved by -0.01500 0.00002 0.00000; energy -294489.569513
Li1 0.00002 0.00046 0.00048
Li2 0.00296 0.00034 0.00023
Li3 0.00104 -0.00262 0.00140
Li4 -0.00019 0.00075 0.00142
Cl1 -0.00130 -0.00100 -0.00058
Cl2 -0.00015 -0.00150 -0.00236
Cl3 0.00050 0.00096 0.00086
Cl4 0.00064 0.00117 -0.00038
Ge1 -0.00157 -0.00165 -0.00427
Ge2 -0.14393 -0.03345 -0.00209
Ge3 0.00115 0.00114 -0.00076
Ge4 0.00103 -0.00089 0.00073
Ge5 0.00019 -0.00042 0.00001
Ge6 0.00092 0.00041 0.00100
Ge7 -0.00200 -0.00173 0.00314
Ge8 -0.00014 0.00025 -0.00045
Ge9 0.00088 -0.00094 0.00014
Ge10 0.00062 -0.00011 -0.00088
Ge11 0.00270 0.00227 -0.00015
Ge12 -0.00051 -0.00009 -0.00122
Se1 -0.00016 0.00086 -0.00072
Se2 -0.00473 -0.00285 0.00501
Se3 0.00016 0.00019 0.00040
Se4 -0.00065 0.00063 0.00063
Se5 -0.00390 -0.00508 -0.00566
Se6 -0.00112 -0.00180 0.00041
Se7 -0.01625 0.00181 0.00073
Se8 -0.00088 0.00140 0.00097
Se9 0.00240 0.00068 0.00002
Se10 0.00033 -0.00014 0.00046
Se11 -0.00372 0.00013 -0.00002
Se12 -0.00130 -0.00049 -0.00048
Se13 -0.00064 -0.00032 0.00021
Se14 -0.00067 -0.00083 -0.00080
Se15 -0.00028 -0.00011 -0.00009
Se16 0.00011 -0.00001 0.00003
Se17 -0.00041 0.00157 -0.00102
Se18 -0.00001 -0.00039 0.00036
Se19 -0.00050 -0.00011 0.00058
Se20 0.00019 0.00011 -0.00005
Se21 -0.00282 -0.00065 -0.00172
Se22 -0.00422 0.00021 0.00430
Se23 -0.00017 0.00014 0.00011
Se24 0.00003 0.00034 0.00015
Se25 -0.00027 -0.00030 0.00037
Se26 -0.00032 -0.00037 -0.00072
Se27 0.00187 -0.00004 0.00187
Se28 0.18488 0.03052 -0.00897
Se29 -0.00004 0.00002 -0.00014
Se30 -0.00053 -0.00060 0.00111
Se31 -0.00020 -0.00027 0.00011
Se32 -0.00153 -0.00040 0.00085
Se33 0.00015 0.00024 -0.00009
Se34 -0.00146 0.00110 0.00019
Se35 -0.00009 0.00060 0.00046
Se36 0.00081 0.00214 0.00156
Y1 0.00347 0.00086 -0.00199
Y2 0.00001 0.00011 -0.00138
Y3 0.00218 0.00087 0.00293
Y4 -0.00048 0.00072 -0.00045
La1 -0.00019 -0.00079 0.00013
La2 0.00081 0.00013 -0.00035
La3 -0.01047 0.00932 0.00815
La4 -0.00228 -0.00248 -0.00373

Se28 moved by 0.00723 0.01314 0.00000; energy -294489.570005
Li1 -0.00044 -0.00174 0.00053
Li2 0.00275 -0.00033 -0.00032
Li3 0.00189 -0.00107 0.00095
Li4 -0.00020 -0.00078 0.00106
Cl1 0.00049 0.00144 -0.00008
Cl2 0.00206 0.00269 0.00028
Cl3 0.00086 0.00357 0.00294
Cl4 -0.00066 0.00392 -0.00051
Ge1 0.00405 0.00482 0.00299
Ge2 0.09589 0.03909 0.00626
Ge3 0.00079 0.00046 -0.00076
Ge4 0.00164 -0.00118 0.00124
Ge5 -0.00014 -0.00026 0.00025
Ge6 -0.00034 0.00054 -0.00057
Ge7 0.00132 0.00309 -0.00311
Ge8 0.00063 0.00172 -0.00091
Ge9 0.00017 -0.00142 -0.00013
Ge10 0.00031 -0.00030 -0.00107
Ge11 -0.00070 0.00126 0.00006
Ge12 0.00036 0.00223 0.00101
Se1 0.00026 0.00099 -0.00008
Se2 0.00626 0.00029 -0.00717
Se3 0.00037 -0.00030 -0.00002
Se4 -0.00007 0.00041 -0.00012
Se5 0.00727 0.00323 0.00648
Se6 -0.00136 -0.00206 -0.00025
Se7 -0.00464 -0.00133 -0.00183
Se8 -0.00263 -0.00049 0.00125
Se9 -0.00230 -0.00460 0.00327
Se10 -0.00013 -0.00039 0.00077
Se11 -0.00200 -0.00135 -0.00054
Se12 -0.00097 -0.00044 -0.00008
Se13 0.00004 0.00014 0.00022
Se14 0.00101 -0.00059 0.00019
Se15 -0.00020 -0.00023 -0.00030
Se16 0.00017 0.00007 0.00012
Se17 -0.00130 0.00218 -0.00101
Se18 0.00007 -0.00060 0.00050
Se19 -0.00034 0.00011 0.00050
Se20 -0.00022 -0.00110 0.00078
Se21 0.00129 0.00034 0.00071
Se22 0.00200 -0.00126 -0.00331
Se23 -0.00104 -0.00150 0.00003
Se24 0.00023 0.00051 0.00045
Se25 -0.00023 -0.00037 0.00051
Se26 -0.00006 -0.00109 0.00006
Se27 -0.00029 -0.00123 0.00127
Se28 -0.10959 -0.07319 -0.02470
Se29 0.00012 0.00011 -0.00001
Se30 -0.00160 -0.00102 0.00173
Se31 -0.00015 -0.00022 0.00015
Se32 0.00110 -0.00059 -0.00058
Se33 0.00027 0.00020 0.00012
Se34 -0.00065 0.00100 0.00018
Se35 -0.00018 0.00051 0.00049
Se36 0.00039 0.00127 0.00047
Y1 0.00078 0.00063 0.00009
Y2 0.00027 0.00048 -0.00121
Y3 -0.00058 0.00012 0.00082
Y4 -0.00097 0.00032 -0.00039
La1 -0.00021 0.00048 -0.00081
La2 0.00072 0.00018 -0.00049
La3 -0.00218 0.00263 -0.00112
La4 0.00053 0.02004 0.01275

Se28 moved by -0.00723 -0.01314 0.00000; energy -294489.569983
Li1 0.00083 0.00119 0.00023
Li2 0.00217 0.00180 -0.00024
Li3 0.00024 -0.00047 -0.00071
Li4 0.00054 0.00126 0.00138
Cl1 -0.00137 -0.00160 -0.00039
Cl2 -0.00253 -0.00223 -0.00204
Cl3 0.00000 -0.00393 -0.00321
Cl4 0.00115 -0.00210 0.00092
Ge1 -0.00283 -0.00369 -0.00421
Ge2 -0.10073 -0.04023 -0.00524
Ge3 0.00108 0.00153 -0.00030
Ge4 -0.00165 0.00289 -0.00021
Ge5 -0.00014 -0.00038 0.00075
Ge6 0.00042 0.00068 0.00112
Ge7 -0.00020 -0.00266 0.00346
Ge8 0.00017 -0.00012 0.00045
Ge9 -0.00056 0.00070 -0.00029
Ge10 0.00041 0.00020 -0.00030
Ge11 0.00134 -0.00008 -0.00091
Ge12 -0.00113 -0.00185 -0.00121
Se1 0.00024 -0.00008 -0.00007
Se2 -0.00669 -0.00071 0.00697
Se3 0.00030 0.00039 -0.00033
Se4 -0.00058 0.00061 0.00023
Se5 -0.00789 -0.00419 -0.00719
Se6 -0.00047 -0.00259 0.00062
Se7 0.00361 0.00182 0.00100
Se8 0.00096 0.00255 -0.00073
Se9 0.00154 0.00454 -0.00224
Se10 0.00025 0.00002 -0.00054
Se11 0.00060 -0.00090 0.00094
Se12 -0.00120 -0.00050 -0.00026
Se13 0.00043 0.00004 0.00053
Se14 -0.00049 -0.00058 -0.00123
Se15 -0.00019 -0.00040 -0.00037
Se16 0.00017 -0.00011 -0.00022
Se17 0.00035 -0.00334 0.00016
Se18 0.00009 -0.00062 0.00050
Se19 -0.00055 -0.00023 0.00016
Se20 -0.00006 0.00017 -0.00069
Se21 -0.00194 -0.00030 -0.00083
Se22 -0.00202 0.00121 0.00332
Se23 -0.00005 0.00053 -0.00058
Se24 0.00017 0.00017 -0.00015
Se25 -0.00033 -0.00019 0.00010
Se26 -0.00085 0.00016 -0.00027
Se27 0.00051 0.00099 -0.00126
Se28 0.11435 0.07484 0.02536
Se29 -0.00007 0.00009 -0.00074
Se30 0.00245 0.00049 -0.00128
Se31 -0.00004 -0.00017 -0.00018
Se32 -0.00084 0.00019 0.00092
Se33 0.00043 -0.00035 0.00028
Se34 0.00035 -0.00079 0.00052
Se35 -0.00001 0.00048 -0.00007
Se36 -0.00029 -0.00030 -0.00060
Y1 0.00108 -0.00045 0.00022
Y2 0.00012 0.00043 0.00071
Y3 -0.00072 0.00000 -0.00152
Y4 -0.00072 0.00051 0.00010
La1 0.00024 -0.00168 0.00143
La2 0.00023 0.00009 0.00091
La3 0.00047 -0.00261 0.00118
La4 -0.00018 -0.02015 -0.01383

Se28 moved by 0.00002 0.00002 0.01500; energy -294489.570510
Li1 -0.00019 -0.00063 0.00084
Li2 0.00306 0.00004 0.00010
Li3 0.00070 -0.00009 0.00043
Li4 -0.00023 0.00002 0.00120
Cl1 -0.00088 -0.00014 -0.00063
Cl2 0.00127 0.00095 -0.00093
Cl3 0.00073 0.00263 0.00250
Cl4 -0.00001 0.00247 -0.00126
Ge1 0.00391 0.00121 -0.00172
Ge2 0.00182 0.00538 0.01361
Ge3 0.00056 0.00114 -0.00057
Ge4 0.00066 -0.00010 0.00093
Ge5 -0.00003 -0.00020 -0.00016
Ge6 0.00008 -0.00016 0.00110
Ge7 -0.00170 0.00068 -0.00231
Ge8 0.00048 0.00105 -0.00148
Ge9 0.00071 -0.00156 -0.00011
Ge10 0.00042 -0.00024 -0.00125
Ge11 0.00102 0.00120 -0.00106
Ge12 0.00008 0.00207 0.00099
Se1 0.00011 0.00090 -0.00062
Se2 -0.00565 -0.00320 -0.00025
Se3 0.00030 -0.00025 0.00015
Se4 -0.00050 0.00058 0.00042
Se5 0.00640 0.00333 0.00121
Se6 -0.00125 -0.00230 -0.00039
Se7 -0.00138 -0.00057 -0.00405
Se8 -0.00247 0.00068 0.00122
Se9 -0.00050 -0.00236 0.01572
Se10 0.00014 -0.00051 0.00232
Se11 -0.00211 -0.00099 -0.00090
Se12 -0.00091 -0.00040 -0.00038
Se13 0.00000 -0.00004 0.00054
Se14 -0.00026 -0.00050 -0.00101
Se15 -0.00023 -0.00044 -0.00033
Se16 0.00013 0.00005 0.00018
Se17 -0.00030 0.00073 -0.00116
Se18 0.00019 -0.00086 0.00031
Se19 -0.00036 -0.00005 0.00071
Se20 0.00013 -0.00058 0.00061
Se21 -0.00037 0.00038 -0.00065
Se22 -0.00287 -0.00135 0.00023
Se23 -0.00080 -0.00071 0.00012
Se24 0.00013 0.00047 0.00052
Se25 -0.00031 -0.00031 0.00063
Se26 0.00027 -0.00091 0.00007
Se27 -0.00006 0.00151 0.00852
Se28 0.00818 -0.03335 -0.05008
Se29 0.00001 0.00001 0.00030
Se30 -0.00163 -0.00122 0.00162
Se31 -0.00014 -0.00021 0.00027
Se32 0.00060 -0.00046 -0.00026
Se33 0.00027 0.00023 0.00013
Se34 -0.00025 0.00031 0.00018
Se35 -0.00009 0.00055 0.00090
Se36 0.00071 0.00197 0.00133
Y1 0.00210 -0.00003 0.00080
Y2 0.00055 -0.00054 -0.00276
Y3 -0.00077 0.00022 0.00072
Y4 -0.00093 0.00033 -0.00083
La1 -0.00092 0.00182 -0.00195
La2 0.00086 0.00012 -0.00069
La3 -0.00720 0.00739 0.00617
La4 -0.00128 0.01485 0.01022

Se28 moved by -0.00002 -0.00002 -0.01500; energy -294489.570509
Li1 0.00058 0.00008 -0.00008
Li2 0.00186 0.00145 -0.00066
Li3 0.00143 -0.00143 -0.00020
Li4 0.00057 0.00047 0.00124
Cl1 0.00000 -0.00002 0.00017
Cl2 -0.00177 -0.00052 -0.00085
Cl3 0.00013 -0.00300 -0.00276
Cl4 0.00052 -0.00067 0.00166
Ge1 -0.00266 -0.00009 0.00054
Ge2 -0.00090 -0.00572 -0.01239
Ge3 0.00132 0.00086 -0.00049
Ge4 -0.00066 0.00181 0.00010
Ge5 -0.00025 -0.00045 0.00117
Ge6 -0.00001 0.00136 -0.00053
Ge7 0.00289 -0.00023 0.00263
Ge8 0.00035 0.00057 0.00103
Ge9 -0.00111 0.00087 -0.00032
Ge10 0.00030 0.00014 -0.00011
Ge11 -0.00040 -0.00008 0.00022
Ge12 -0.00089 -0.00173 -0.00123
Se1 0.00039 0.00000 0.00048
Se2 0.00535 0.00277 -0.00013
Se3 0.00037 0.00035 -0.00049
Se4 -0.00016 0.00043 -0.00031
Se5 -0.00692 -0.00429 -0.00176
Se6 -0.00058 -0.00236 0.00076
Se7 0.00031 0.00107 0.00324
Se8 0.00081 0.00138 -0.00070
Se9 -0.00022 0.00231 -0.01419
Se10 -0.00003 0.00013 -0.00209
Se11 0.00076 -0.00127 0.00130
Se12 -0.00126 -0.00054 0.00003
Se13 0.00046 0.00022 0.00021
Se14 0.00077 -0.00067 -0.00003
Se15 -0.00016 -0.00019 -0.00034
Se16 0.00020 -0.00010 -0.00028
Se17 -0.00067 -0.00186 0.00032
Se18 -0.00002 -0.00037 0.00069
Se19 -0.00053 -0.00007 -0.00006
Se20 -0.00042 -0.00036 -0.00050
Se21 -0.00031 -0.00032 0.00050
Se22 0.00285 0.00136 -0.00015
Se23 -0.00028 -0.00025 -0.00069
Se24 0.00027 0.00021 -0.00022
Se25 -0.00025 -0.00025 -0.00002
Se26 -0.00118 -0.00003 -0.00029
Se27 0.00030 -0.00181 -0.00880
Se28 -0.00925 0.03399 0.05009
Se29 0.00005 0.00019 -0.00106
Se30 0.00248 0.00071 -0.00116
Se31 -0.00005 -0.00017 -0.00030
Se32 -0.00037 0.00005 0.00062
Se33 0.00043 -0.00039 0.00027
Se34 -0.00006 -0.00010 0.00052
Se35 -0.00010 0.00043 -0.00048
Se36 -0.00062 -0.00103 -0.00150
Y1 -0.00023 0.00023 -0.00050
Y2 -0.00017 0.00148 0.00227
Y3 -0.00050 -0.00008 -0.00142
Y4 -0.00076 0.00051 0.00054
La1 0.00095 -0.00299 0.00256
La2 0.00009 0.00016 0.00112
La3 0.00540 -0.00708 -0.00615
La4 0.00157 -0.01510 -0.01102

Se29 moved by 0.01500 -0.00002 0.00000; energy -294489.570232
Li1 0.00019 -0.00025 0.00039
Li2 0.00236 0.00081 -0.00026
Li3 0.00151 -0.00067 0.00004
Li4 0.00010 0.00027 0.00131
Cl1 -0.00037 -0.00013 -0.00028
Cl2 -0.00036 0.00014 -0.00089
Cl3 0.00040 -0.00036 -0.00024
Cl4 0.00024 0.00071 0.00033
Ge1 -0.00055 0.00066 -0.00096
Ge2 -0.00007 -0.00015 0.00064
Ge3 0.00129 -0.00035 -0.00097
Ge4 -0.00005 0.00045 0.00051
Ge5 0.03543 0.04498 -0.00044
Ge6 -0.00049 0.00174 0.00283
Ge7 -0.00078 0.00055 0.00046
Ge8 -0.00379 0.00061 -0.00022
Ge9 0.00003 -0.00160 0.00018
Ge10 0.00021 -0.00081 -0.00059
Ge11 0.00017 0.00104 -0.00026
Ge12 -0.00044 0.00160 -0.00256
Se1 0.00036 0.00066 -0.00008
Se2 -0.00009 -0.00024 -0.00009
Se3 -0.00124 0.00253 0.00276
Se4 -0.00199 0.00402 -0.00377
Se5 -0.00017 -0.00042 -0.00039
Se6 -0.00087 -0.00216 0.00019
Se7 -0.00036 0.00020 -0.00036
Se8 -0.00028 0.00098 0.00004
Se9 0.00058 -0.00277 0.00251
Se10 0.00588 -0.00286 0.00015
Se11 -0.00083 -0.00119 -0.00006
Se12 -0.00344 -0.00097 -0.00168
Se13 0.00030 0.00014 0.00035
Se14 0.00044 -0.00048 -0.00118
Se15 -0.00020 0.00076 -0.00044
Se16 0.00021 0.00077 0.00000
Se17 -0.00055 -0.00051 -0.00043
Se18 0.00009 0.00158 0.00134
Se19 0.00019 0.00173 0.00103
Se20 0.00141 -0.00076 0.00024
Se21 -0.00026 -0.00035 -0.00042
Se22 0.00018 -0.00047 0.00011
Se23 0.00063 -0.00061 -0.00053
Se24 0.00088 0.00218 -0.00054
Se25 0.00350 0.00068 0.00023
Se26 0.00010 -0.00063 0.00011
Se27 0.00057 -0.00207 -0.00232
Se28 -0.00009 0.00039 0.00003
Se29 -0.08692 -0.04679 0.00018
Se30 -0.00285 -0.00127 0.00138
Se31 0.00441 0.01046 0.00007
Se32 0.00015 -0.00015 0.00088
Se33 0.00035 0.00078 0.00026
Se34 -0.00014 0.00024 0.00035
Se35 0.00480 0.00504 0.00047
Se36 -0.00006 0.00229 -0.00112
Y1 0.00068 -0.00025 0.00034
Y2 0.02227 -0.00664 -0.01163
Y3 -0.00089 -0.00025 -0.00052
Y4 -0.00093 -0.00265 -0.00310
La1 0.01940 -0.00759 0.01332
La2 -0.00013 -0.00303 0.00328
La3 -0.00097 0.00061 -0.00044
La4 0.00086 -0.00015 0.00049

Se29 moved by -0.01500 0.00002 0.00000; energy -294489.570227
Li1 0.00021 -0.00029 0.00037
Li2 0.00256 0.00067 -0.00030
Li3 0.00061 -0.00083 0.00018
Li4 0.00024 0.00022 0.00113
Cl1 -0.00052 -0.00005 -0.00019
Cl2 -0.00014 0.00027 -0.00090
Cl3 0.00045 -0.00002 -0.00003
Cl4 0.00027 0.00107 0.00008
Ge1 0.00182 0.00047 -0.00029
Ge2 0.00022 -0.00044 0.00051
Ge3 0.00058 0.00235 -0.00009
Ge4 0.00004 0.00125 0.00052
Ge5 -0.03518 -0.04391 0.00144
Ge6 0.00058 -0.00052 -0.00225
Ge7 0.00197 -0.00009 -0.00013
Ge8 0.00458 0.00102 -0.00024
Ge9 -0.00044 0.00089 -0.00061
Ge10 0.00058 0.00058 -0.00077
Ge11 0.00049 0.00010 -0.00059
Ge12 -0.00033 -0.00122 0.00235
Se1 0.00014 0.00025 -0.00006
Se2 -0.00021 -0.00016 -0.00023
Se3 0.00185 -0.00240 -0.00307
Se4 0.00126 -0.00299 0.00385
Se5 -0.00030 -0.00048 -0.00012
Se6 -0.00095 -0.00249 0.00018
Se7 -0.00077 0.00029 -0.00044
Se8 -0.00138 0.00109 0.00048
Se9 -0.00134 0.00276 -0.00140
Se10 -0.00581 0.00252 0.00008
Se11 -0.00053 -0.00109 0.00045
Se12 0.00125 0.00002 0.00139
Se13 0.00017 0.00004 0.00039
Se14 0.00006 -0.00069 0.00013
Se15 -0.00020 -0.00138 -0.00023
Se16 0.00012 -0.00079 -0.00011
Se17 -0.00041 -0.00062 -0.00042
Se18 0.00008 -0.00281 -0.00033
Se19 -0.00110 -0.00186 -0.00036
Se20 -0.00169 -0.00018 -0.00014
Se21 -0.00041 0.00040 0.00027
Se22 -0.00021 0.00044 -0.00006
Se23 -0.00170 -0.00036 -0.00003
Se24 -0.00050 -0.00152 0.00084
Se25 -0.00405 -0.00123 0.00038
Se26 -0.00100 -0.00031 -0.00032
Se27 -0.00035 0.00183 0.00229
Se28 -0.00021 0.00025 0.00007
Se29 0.08794 0.04435 -0.00107
Se30 0.00369 0.00073 -0.00103
Se31 -0.00434 -0.01058 -0.00011
Se32 0.00008 -0.00025 -0.00053
Se33 0.00033 -0.00093 0.00015
Se34 -0.00017 -0.00003 0.00035
Se35 -0.00500 -0.00404 -0.00006
Se36 0.00016 -0.00136 0.00096
Y1 0.00119 0.00043 -0.00005
Y2 -0.02287 0.00795 0.01214
Y3 -0.00039 0.00038 -0.00017
Y4 -0.00075 0.00345 0.00276
La1 -0.01999 0.00670 -0.01352
La2 0.00109 0.00326 -0.00281
La3 -0.00062 -0.00075 0.00033
La4 -0.00076 0.00058 -0.00101

Se29 moved by 0.00723 0.01314 0.00000; energy -294489.569475
Li1 0.00020 -0.00028 0.00039
Li2 0.00240 0.00069 -0.00037
Li3 0.00121 -0.00079 0.00001
Li4 0.00020 0.00020 0.00117
Cl1 -0.00044 -0.00013 -0.00022
Cl2 -0.00038 0.00017 -0.00089
Cl3 0.00043 -0.00020 -0.00009
Cl4 0.00030 0.00075 0.00033
Ge1 -0.00009 0.00054 -0.00082
Ge2 -0.00008 -0.00022 0.00067
Ge3 0.00039 -0.00017 -0.00178
Ge4 0.00002 0.00044 0.00044
Ge5 0.07016 0.13309 0.00031
Ge6 -0.00072 0.00457 0.00409
Ge7 -0.00035 0.00037 0.00031
Ge8 -0.00045 0.00234 -0.00027
Ge9 -0.00079 -0.00156 0.00101
Ge10 0.00125 -0.00252 -0.00054
Ge11 0.00011 0.00151 -0.00019
Ge12 -0.00061 0.00432 -0.00409
Se1 0.00061 0.00070 0.00015
Se2 -0.00011 -0.00020 -0.00016
Se3 0.00247 0.00709 0.00633
Se4 0.00126 0.00830 -0.00843
Se5 -0.00015 -0.00043 -0.00033
Se6 -0.00063 -0.00212 0.00003
Se7 -0.00036 0.00021 -0.00036
Se8 -0.00049 0.00100 0.00006
Se9 0.00033 -0.00227 0.00229
Se10 -0.00112 -0.00130 0.00018
Se11 -0.00084 -0.00137 0.00014
Se12 -0.00285 -0.00224 -0.00003
Se13 0.00030 0.00008 0.00032
Se14 0.00077 -0.00072 -0.00106
Se15 0.00053 0.00095 0.00006
Se16 -0.00002 0.00084 0.00007
Se17 -0.00054 -0.00040 -0.00042
Se18 0.00032 0.00031 0.00121
Se19 0.00035 0.00279 0.00179
Se20 0.00047 -0.00056 0.00035
Se21 -0.00025 -0.00092 -0.00048
Se22 0.00026 -0.00097 -0.00008
Se23 -0.00015 -0.00051 -0.00065
Se24 0.00094 0.00328 -0.00127
Se25 0.00098 0.00028 0.00028
Se26 -0.00004 -0.00062 0.00012
Se27 0.00035 -0.00184 -0.00189
Se28 -0.00005 0.00033 -0.00004
Se29 -0.08496 -0.17013 0.00164
Se30 -0.00210 -0.00312 -0.00013
Se31 0.00129 0.00416 0.00004
Se32 0.00059 -0.00043 0.00087
Se33 0.00110 0.00112 -0.00023
Se34 -0.00013 0.00023 0.00036
Se35 0.00932 0.00512 0.00069
Se36 0.00028 0.00132 -0.00085
Y1 0.00068 -0.00010 0.00038
Y2 0.00181 0.00683 0.00417
Y3 -0.00091 -0.00005 -0.00062
Y4 -0.00186 -0.00150 -0.00145
La1 0.00124 0.00531 -0.00405
La2 -0.00070 -0.00189 0.00151
La3 -0.00090 0.00029 -0.00045
La4 0.00015 0.00005 0.00044

Se29 moved by -0.00723 -0.01314 0.00000; energy -294489.569526
Li1 0.00020 -0.00026 0.00037
Li2 0.00252 0.00080 -0.00020
Li3 0.00092 -0.00072 0.00021
Li4 0.00014 0.00029 0.00127
Cl1 -0.00045 -0.00004 -0.00025
Cl2 -0.00013 0.00024 -0.00090
Cl3 0.00042 -0.00018 -0.00019
Cl4 0.00021 0.00103 0.00009
Ge1 0.00135 0.00058 -0.00043
Ge2 0.00022 -0.00037 0.00048
Ge3 0.00150 0.00214 0.00072
Ge4 -0.00002 0.00126 0.00059
Ge5 -0.06515 -0.12471 0.00067
Ge6 0.00079 -0.00326 -0.00346
Ge7 0.00152 0.00010 0.00004
Ge8 0.00119 -0.00073 -0.00019
Ge9 0.00041 0.00082 -0.00145
Ge10 -0.00055 0.00229 -0.00082
Ge11 0.00053 -0.00034 -0.00066
Ge12 -0.00018 -0.00386 0.00383
Se1 -0.00011 0.00022 -0.00030
Se2 -0.00019 -0.00020 -0.00016
Se3 -0.00179 -0.00672 -0.00641
Se4 -0.00190 -0.00700 0.00822
Se5 -0.00032 -0.00047 -0.00019
Se6 -0.00119 -0.00253 0.00034
Se7 -0.00077 0.00028 -0.00045
Se8 -0.00116 0.00108 0.00046
Se9 -0.00107 0.00222 -0.00116
Se10 0.00130 0.00089 0.00005
Se11 -0.00053 -0.00091 0.00025
Se12 0.00065 0.00128 -0.00024
Se13 0.00017 0.00010 0.00042
Se14 -0.00025 -0.00045 0.00001
Se15 -0.00093 -0.00156 -0.00073
Se16 0.00036 -0.00086 -0.00018
Se17 -0.00042 -0.00073 -0.00043
Se18 -0.00016 -0.00150 -0.00020
Se19 -0.00126 -0.00297 -0.00117
Se20 -0.00073 -0.00039 -0.00026
Se21 -0.00041 0.00095 0.00032
Se22 -0.00027 0.00094 0.00014
Se23 -0.00091 -0.00046 0.00009
Se24 -0.00057 -0.00267 0.00161
Se25 -0.00150 -0.00083 0.00033
Se26 -0.00086 -0.00032 -0.00034
Se27 -0.00011 0.00157 0.00182
Se28 -0.00024 0.00031 0.00014
Se29 0.07960 0.16090 -0.00231
Se30 0.00293 0.00255 0.00046
Se31 -0.00126 -0.00433 -0.00008
Se32 -0.00035 0.00002 -0.00050
Se33 -0.00041 -0.00126 0.00062
Se34 -0.00018 -0.00001 0.00034
Se35 -0.00966 -0.00411 -0.00028
Se36 -0.00018 -0.00034 0.00068
Y1 0.00119 0.00028 -0.00009
Y2 -0.00142 -0.00597 -0.00465
Y3 -0.00037 0.00018 -0.00007
Y4 0.00015 0.00230 0.00111
La1 -0.00115 -0.00658 0.00472
La2 0.00162 0.00210 -0.00105
La3 -0.00070 -0.00042 0.00033
La4 -0.00006 0.00038 -0.00095

Se29 moved by 0.00002 0.00002 0.01500; energy -294489.570329
Li1 0.00021 -0.00027 0.00014
Li2 0.00272 0.00040 -0.00091
Li3 0.00058 -0.00095 -0.00073
Li4 0.00014 0.00025 0.00112
Cl1 -0.00051 -0.00005 -0.00001
Cl2 -0.00025 0.00016 -0.00071
Cl3 0.00046 -0.00004 -0.00004
Cl4 0.00026 0.00072 0.00060
Ge1 -0.00068 0.00018 -0.00095
Ge2 0.00021 -0.00028 -0.00018
Ge3 0.00266 0.00006 0.00042
Ge4 -0.00013 0.00108 -0.00035
Ge5 -0.00163 -0.00101 0.01692
Ge6 0.00184 0.00263 -0.00218
Ge7 0.00182 0.00047 -0.00012
Ge8 0.00028 0.00068 0.00097
Ge9 -0.00163 0.00044 0.00070
Ge10 0.00035 0.00006 -0.00151
Ge11 0.00019 0.00033 -0.00180
Ge12 -0.00233 -0.00201 -0.00242
Se1 0.00054 0.00039 0.00050
Se2 0.00000 -0.00011 0.00046
Se3 0.00281 0.00793 0.00146
Se4 -0.00233 -0.00777 0.00265
Se5 -0.00053 -0.00050 0.00023
Se6 -0.00118 -0.00227 0.00081
Se7 -0.00046 0.00033 -0.00005
Se8 -0.00061 0.00093 0.00038
Se9 0.00052 -0.00221 0.00195
Se10 0.00034 -0.00019 -0.00193
Se11 -0.00024 -0.00130 0.00219
Se12 -0.00230 -0.00057 0.00786
Se13 0.00023 0.00011 0.00083
Se14 -0.00038 -0.00118 -0.00026
Se15 -0.00096 -0.00047 -0.00079
Se16 0.00016 -0.00012 0.00006
Se17 -0.00050 -0.00094 0.00009
Se18 0.00012 0.00156 0.00122
Se19 -0.00076 0.00029 -0.00037
Se20 -0.00170 -0.00013 -0.00074
Se21 -0.00042 -0.00016 0.00064
Se22 0.00011 0.00046 0.00074
Se23 0.00097 -0.00072 -0.00108
Se24 0.00053 0.00022 -0.00047
Se25 -0.00030 -0.00030 -0.00010
Se26 -0.00066 -0.00026 -0.00005
Se27 -0.00064 0.00110 0.00108
Se28 -0.00039 0.00087 0.00073
Se29 0.00164 0.00171 -0.07380
Se30 -0.00035 0.00100 0.01501
Se31 0.00007 -0.00028 -0.00357
Se32 0.00073 0.00029 0.00052
Se33 0.00106 0.00025 -0.00033
Se34 -0.00017 0.00002 0.00068
Se35 -0.00007 0.00058 -0.00116
Se36 0.00004 -0.00102 0.00050
Y1 0.00102 0.00020 -0.00091
Y2 -0.01547 0.00879 0.01791
Y3 -0.00073 -0.00003 -0.00144
Y4 -0.00228 -0.00002 0.00118
La1 0.01533 -0.01021 0.02096
La2 0.00199 0.00088 0.00154
La3 -0.00105 0.00009 -0.00125
La4 0.00169 -0.00007 -0.00284

Se29 moved by -0.00002 -0.00002 -0.01500; energy -294489.570340
Li1 0.00018 -0.00028 0.00062
Li2 0.00219 0.00109 0.00035
Li3 0.00156 -0.00055 0.00095
Li4 0.00020 0.00025 0.00131
Cl1 -0.00038 -0.00012 -0.00045
Cl2 -0.00026 0.00024 -0.00108
Cl3 0.00040 -0.00035 -0.00024
Cl4 0.00026 0.00106 -0.00018
Ge1 0.00195 0.00094 -0.00029
Ge2 -0.00006 -0.00031 0.00132
Ge3 -0.00079 0.00196 -0.00149
Ge4 0.00012 0.00064 0.00138
Ge5 0.00087 -0.00035 -0.01594
Ge6 -0.00178 -0.00146 0.00271
Ge7 -0.00064 -0.00001 0.00045
Ge8 0.00052 0.00088 -0.00144
Ge9 0.00123 -0.00113 -0.00113
Ge10 0.00036 -0.00008 0.00015
Ge11 0.00045 0.00077 0.00096
Ge12 0.00153 0.00237 0.00226
Se1 -0.00004 0.00052 -0.00065
Se2 -0.00030 -0.00029 -0.00078
Se3 -0.00214 -0.00777 -0.00181
Se4 0.00167 0.00888 -0.00255
Se5 0.00006 -0.00040 -0.00075
Se6 -0.00064 -0.00239 -0.00044
Se7 -0.00067 0.00016 -0.00075
Se8 -0.00105 0.00114 0.00014
Se9 -0.00128 0.00219 -0.00083
Se10 -0.00017 -0.00018 0.00217
Se11 -0.00111 -0.00097 -0.00180
Se12 0.00015 -0.00038 -0.00843
Se13 0.00024 0.00008 -0.00009
Se14 0.00088 0.00001 -0.00077
Se15 0.00057 -0.00017 0.00013
Se16 0.00019 0.00006 -0.00016
Se17 -0.00046 -0.00020 -0.00093
Se18 0.00005 -0.00280 -0.00023
Se19 -0.00011 -0.00040 0.00103
Se20 0.00138 -0.00080 0.00083
Se21 -0.00025 0.00021 -0.00078
Se22 -0.00013 -0.00047 -0.00071
Se23 -0.00208 -0.00023 0.00054
Se24 -0.00012 0.00048 0.00077
Se25 -0.00027 -0.00028 0.00071
Se26 -0.00025 -0.00067 -0.00017
Se27 0.00086 -0.00137 -0.00113
Se28 0.00009 -0.00022 -0.00063
Se29 0.00075 -0.00145 0.07308
Se30 0.00117 -0.00154 -0.01414
Se31 -0.00030 -0.00020 0.00353
Se32 -0.00050 -0.00070 -0.00018
Se33 -0.00037 -0.00041 0.00072
Se34 -0.00015 0.00019 0.00002
Se35 -0.00022 0.00037 0.00159
Se36 0.00006 0.00196 -0.00065
Y1 0.00086 -0.00001 0.00119
Y2 0.01501 -0.00760 -0.01793
Y3 -0.00055 0.00016 0.00076
Y4 0.00058 0.00088 -0.00144
La1 -0.01616 0.00935 -0.02100
La2 -0.00105 -0.00059 -0.00116
La3 -0.00055 -0.00023 0.00114
La4 -0.00156 0.00048 0.00231

Se30 moved by 0.01500 -0.00002 0.00000; energy -294489.570273
Li1 0.00012 -0.00024 0.00026
Li2 0.00236 0.00082 -0.00031
Li3 0.00152 -0.00066 0.00018
Li4 0.00016 0.00026 0.00120
Cl1 -0.00038 -0.00014 -0.00018
Cl2 -0.00036 0.00014 -0.00088
Cl3 0.00039 -0.00037 -0.00026
Cl4 0.00023 0.00072 0.00034
Ge1 0.00049 0.00070 -0.00068
Ge2 -0.00107 -0.00013 0.00096
Ge3 0.00089 0.00062 -0.00050
Ge4 0.00050 -0.00045 0.00079
Ge5 -0.00009 0.00114 0.00309
Ge6 -0.00008 0.00110 0.00015
Ge7 -0.00363 0.00030 0.00030
Ge8 -0.00092 0.00118 -0.00054
Ge9 -0.00023 -0.00130 -0.00031
Ge10 0.00060 -0.00130 -0.00099
Ge11 -0.00020 0.00146 -0.00272
Ge12 0.03292 0.04265 0.00237
Se1 0.00083 0.00224 -0.00074
Se2 -0.00012 -0.00026 -0.00023
Se3 -0.00135 0.00275 -0.00311
Se4 -0.00024 -0.00002 -0.00005
Se5 0.00091 -0.00058 -0.00002
Se6 -0.00093 -0.00218 0.00014
Se7 -0.00004 0.00018 -0.00018
Se8 -0.00062 0.00100 0.00023
Se9 -0.00031 0.00004 0.00058
Se10 0.00048 -0.00205 0.00235
Se11 -0.00299 -0.00157 0.00180
Se12 -0.00126 -0.00051 0.00012
Se13 0.00035 0.00020 0.00106
Se14 0.00033 -0.00056 -0.00045
Se15 -0.00021 -0.00016 -0.00033
Se16 0.00015 0.00083 -0.00008
Se17 -0.00052 0.00160 -0.00125
Se18 0.00002 -0.00056 0.00051
Se19 -0.00034 0.00015 0.00031
Se20 0.00135 -0.00076 -0.00016
Se21 -0.00026 -0.00032 0.00028
Se22 -0.00186 0.00318 0.00354
Se23 -0.00047 -0.00047 -0.00015
Se24 0.00084 0.00213 0.00082
Se25 0.00030 -0.00048 0.00008
Se26 0.00374 0.00084 -0.00015
Se27 0.00578 -0.00272 -0.00007
Se28 0.00078 -0.00249 -0.00199
Se29 -0.00324 -0.00098 -0.00107
Se30 -0.08185 -0.04466 -0.00258
Se31 -0.00007 -0.00020 -0.00075
Se32 0.00315 0.00996 0.00075
Se33 0.00041 0.00069 0.00017
Se34 -0.00031 0.00099 0.00049
Se35 -0.00020 0.00238 0.00125
Se36 0.00466 0.00495 -0.00023
Y1 0.00070 -0.00030 -0.00008
Y2 0.02162 -0.00644 0.01026
Y3 -0.00075 -0.00304 -0.00355
Y4 -0.00099 -0.00251 0.00293
La1 0.00074 -0.00094 -0.00046
La2 0.00024 -0.00023 0.00045
La3 -0.00095 0.00061 0.00026
La4 0.01930 -0.00623 -0.01298

Se30 moved by -0.01500 0.00002 0.00000; energy -294489.570255
Li1 0.00028 -0.00031 0.00050
Li2 0.00256 0.00066 -0.00024
Li3 0.00061 -0.00084 0.00005
Li4 0.00019 0.00023 0.00123
Cl1 -0.00051 -0.00004 -0.00028
Cl2 -0.00014 0.00027 -0.00091
Cl3 0.00046 -0.00001 -0.00002
Cl4 0.00029 0.00107 0.00008
Ge1 0.00077 0.00043 -0.00057
Ge2 0.00123 -0.00046 0.00020
Ge3 0.00098 0.00138 -0.00057
Ge4 -0.00050 0.00215 0.00024
Ge5 -0.00017 -0.00177 -0.00208
Ge6 0.00016 0.00010 0.00042
Ge7 0.00479 0.00018 0.00004
Ge8 0.00174 0.00043 0.00008
Ge9 -0.00009 0.00048 -0.00012
Ge10 0.00012 0.00119 -0.00037
Ge11 0.00087 -0.00031 0.00186
Ge12 -0.03330 -0.04079 -0.00252
Se1 -0.00035 -0.00134 0.00058
Se2 -0.00018 -0.00014 -0.00009
Se3 0.00195 -0.00263 0.00275
Se4 -0.00041 0.00103 0.00015
Se5 -0.00137 -0.00032 -0.00049
Se6 -0.00090 -0.00247 0.00023
Se7 -0.00108 0.00031 -0.00062
Se8 -0.00104 0.00108 0.00029
Se9 -0.00045 -0.00007 0.00054
Se10 -0.00037 0.00170 -0.00214
Se11 0.00161 -0.00071 -0.00146
Se12 -0.00091 -0.00043 -0.00046
Se13 0.00011 -0.00002 -0.00030
Se14 0.00017 -0.00061 -0.00059
Se15 -0.00018 -0.00046 -0.00033
Se16 0.00018 -0.00087 -0.00003
Se17 -0.00044 -0.00274 0.00040
Se18 0.00015 -0.00067 0.00049
Se19 -0.00055 -0.00027 0.00034
Se20 -0.00164 -0.00018 0.00026
Se21 -0.00041 0.00036 -0.00043
Se22 0.00176 -0.00320 -0.00350
Se23 -0.00061 -0.00049 -0.00041
Se24 -0.00046 -0.00147 -0.00051
Se25 -0.00085 -0.00008 0.00053
Se26 -0.00464 -0.00176 -0.00007
Se27 -0.00559 0.00249 0.00002
Se28 -0.00109 0.00316 0.00210
Se29 0.00330 0.00117 0.00043
Se30 0.08381 0.04178 0.00311
Se31 -0.00013 -0.00019 0.00070
Se32 -0.00267 -0.01011 -0.00039
Se33 0.00027 -0.00082 0.00022
Se34 -0.00001 -0.00077 0.00022
Se35 0.00002 -0.00140 -0.00082
Se36 -0.00459 -0.00399 0.00007
Y1 0.00117 0.00049 0.00036
Y2 -0.02221 0.00773 -0.01172
Y3 -0.00051 0.00314 0.00283
Y4 -0.00069 0.00331 -0.00319
La1 -0.00072 -0.00024 0.00107
La2 0.00072 0.00049 -0.00003
La3 -0.00064 -0.00076 -0.00037
La4 -0.01983 0.00695 0.01327

Se30 moved by 0.00723 0.01314 0.00000; energy -294489.569484
Li1 0.00023 -0.00034 0.00044
Li2 0.00241 0.00069 -0.00020
Li3 0.00122 -0.00077 0.00022
Li4 0.00017 0.00023 0.00121
Cl1 -0.00045 -0.00013 -0.00027
Cl2 -0.00039 0.00018 -0.00088
Cl3 0.00044 -0.00033 -0.00026
Cl4 0.00025 0.00089 0.00017
Ge1 0.00048 0.00063 -0.00070
Ge2 -0.00059 -0.00029 0.00081
Ge3 0.00098 0.00062 -0.00039
Ge4 -0.00034 -0.00020 0.00155
Ge5 -0.00034 0.00397 0.00453
Ge6 -0.00015 0.00167 0.00009
Ge7 -0.00038 0.00187 0.00027
Ge8 -0.00052 0.00098 -0.00039
Ge9 0.00076 -0.00298 -0.00045
Ge10 -0.00027 -0.00130 -0.00181
Ge11 -0.00073 0.00447 -0.00399
Ge12 0.06629 0.13389 0.00438
Se1 0.00102 0.00344 -0.00151
Se2 -0.00015 -0.00021 -0.00019
Se3 0.00243 0.00786 -0.00710
Se4 -0.00020 -0.00053 0.00012
Se5 0.00014 -0.00047 0.00010
Se6 -0.00072 -0.00215 0.00028
Se7 -0.00027 0.00020 -0.00020
Se8 -0.00062 0.00100 0.00022
Se9 -0.00028 -0.00002 0.00065
Se10 0.00027 -0.00186 0.00193
Se11 -0.00238 -0.00288 0.00019
Se12 -0.00126 -0.00070 -0.00007
Se13 0.00075 -0.00001 0.00092
Se14 0.00037 -0.00062 -0.00045
Se15 -0.00019 -0.00017 -0.00036
Se16 0.00088 0.00111 0.00042
Se17 -0.00029 0.00031 -0.00110
Se18 0.00003 -0.00045 0.00050
Se19 -0.00007 0.00017 0.00003
Se20 0.00046 -0.00058 -0.00026
Se21 -0.00025 -0.00098 0.00034
Se22 0.00101 0.00785 0.00879
Se23 -0.00045 -0.00047 -0.00023
Se24 0.00086 0.00310 0.00150
Se25 0.00017 -0.00047 0.00006
Se26 0.00120 0.00033 -0.00011
Se27 -0.00082 -0.00129 -0.00010
Se28 0.00060 -0.00197 -0.00179
Se29 -0.00243 -0.00278 0.00045
Se30 -0.08011 -0.17125 -0.00668
Se31 0.00040 -0.00050 -0.00072
Se32 0.00068 0.00412 0.00054
Se33 0.00012 0.00070 0.00017
Se34 0.00025 0.00111 0.00000
Se35 0.00016 0.00144 0.00097
Se36 0.00908 0.00501 -0.00049
Y1 0.00071 -0.00020 -0.00007
Y2 0.00176 0.00687 -0.00459
Y3 -0.00119 -0.00209 -0.00202
Y4 -0.00186 -0.00144 0.00126
La1 0.00005 -0.00076 -0.00040
La2 0.00023 -0.00001 0.00054
La3 -0.00085 0.00028 0.00028
La4 0.00173 0.00624 0.00383

Se30 moved by -0.00723 -0.01314 0.00000; energy -294489.569539
Li1 0.00017 -0.00020 0.00033
Li2 0.00252 0.00079 -0.00035
Li3 0.00091 -0.00074 0.00001
Li4 0.00017 0.00027 0.00123
Cl1 -0.00044 -0.00004 -0.00020
Cl2 -0.00012 0.00023 -0.00091
Cl3 0.00041 -0.00006 -0.00002
Cl4 0.00027 0.00090 0.00025
Ge1 0.00078 0.00049 -0.00055
Ge2 0.00074 -0.00029 0.00035
Ge3 0.00090 0.00138 -0.00067
Ge4 0.00035 0.00187 -0.00053
Ge5 0.00008 -0.00451 -0.00348
Ge6 0.00022 -0.00043 0.00047
Ge7 0.00150 -0.00141 0.00007
Ge8 0.00132 0.00064 -0.00008
Ge9 -0.00118 0.00216 0.00002
Ge10 0.00100 0.00117 0.00045
Ge11 0.00138 -0.00324 0.00309
Ge12 -0.06208 -0.12445 -0.00421
Se1 -0.00055 -0.00259 0.00140
Se2 -0.00015 -0.00019 -0.00013
Se3 -0.00176 -0.00747 0.00650
Se4 -0.00045 0.00152 -0.00002
Se5 -0.00058 -0.00043 -0.00062
Se6 -0.00110 -0.00250 0.00009
Se7 -0.00085 0.00028 -0.00060
Se8 -0.00104 0.00107 0.00030
Se9 -0.00048 -0.00001 0.00048
Se10 -0.00015 0.00148 -0.00169
Se11 0.00099 0.00059 0.00013
Se12 -0.00091 -0.00025 -0.00028
Se13 -0.00028 0.00019 -0.00016
Se14 0.00014 -0.00055 -0.00059
Se15 -0.00019 -0.00045 -0.00030
Se16 -0.00056 -0.00114 -0.00053
Se17 -0.00067 -0.00140 0.00024
Se18 0.00014 -0.00077 0.00050
Se19 -0.00082 -0.00029 0.00062
Se20 -0.00072 -0.00037 0.00036
Se21 -0.00042 0.00101 -0.00049
Se22 -0.00105 -0.00759 -0.00843
Se23 -0.00063 -0.00049 -0.00033
Se24 -0.00048 -0.00248 -0.00123
Se25 -0.00072 -0.00009 0.00055
Se26 -0.00206 -0.00126 -0.00011
Se27 0.00111 0.00099 0.00004
Se28 -0.00088 0.00259 0.00187
Se29 0.00248 0.00295 -0.00107
Se30 0.07588 0.16120 0.00670
Se31 -0.00059 0.00010 0.00067
Se32 -0.00025 -0.00431 -0.00017
Se33 0.00058 -0.00083 0.00023
Se34 -0.00057 -0.00088 0.00070
Se35 -0.00035 -0.00042 -0.00054
Se36 -0.00914 -0.00404 0.00033
Y1 0.00116 0.00038 0.00035
Y2 -0.00139 -0.00601 0.00409
Y3 -0.00010 0.00218 0.00130
Y4 0.00015 0.00224 -0.00152
La1 -0.00003 -0.00043 0.00100
La2 0.00072 0.00028 -0.00012
La3 -0.00075 -0.00041 -0.00039
La4 -0.00157 -0.00589 -0.00440

Se30 moved by 0.00002 0.00002 0.01500; energy -294489.570347
Li1 0.00023 -0.00027 0.00032
Li2 0.00218 0.00114 -0.00090
Li3 0.00157 -0.00054 -0.00072
Li4 0.00015 0.00024 0.00098
Cl1 -0.00033 -0.00012 -0.00003
Cl2 -0.00028 0.00024 -0.00071
Cl3 0.00044 -0.00002 0.00022
Cl4 0.00020 0.00076 0.00028
Ge1 0.00049 0.00056 -0.00135
Ge2 0.00139 0.00005 0.00018
Ge3 0.00105 0.00078 -0.00139
Ge4 -0.00165 0.00187 0.00141
Ge5 0.00181 0.00162 -0.00186
Ge6 0.00015 0.00085 -0.00109
Ge7 0.00065 0.00036 0.00139
Ge8 -0.00083 0.00061 -0.00049
Ge9 -0.00028 -0.00055 -0.00101
Ge10 0.00181 -0.00087 0.00024
Ge11 -0.00155 -0.00146 -0.00282
Ge12 0.00264 0.00436 0.01628
Se1 0.00061 0.00011 -0.00077
Se2 -0.00035 -0.00031 0.00044
Se3 -0.00196 -0.00826 0.00156
Se4 -0.00048 0.00018 0.00071
Se5 -0.00175 -0.00025 -0.00102
Se6 -0.00068 -0.00241 0.00079
Se7 -0.00077 0.00037 -0.00030
Se8 -0.00096 0.00095 0.00061
Se9 -0.00014 -0.00058 0.00124
Se10 0.00082 -0.00140 0.00116
Se11 0.00058 -0.00099 0.00843
Se12 -0.00154 -0.00030 0.00183
Se13 0.00092 0.00062 0.00063
Se14 0.00027 -0.00062 -0.00009
Se15 -0.00021 -0.00025 -0.00003
Se16 -0.00056 -0.00023 -0.00067
Se17 -0.00053 -0.00273 0.00031
Se18 0.00010 -0.00023 0.00101
Se19 -0.00076 0.00000 0.00096
Se20 0.00132 -0.00080 -0.00075
Se21 -0.00026 0.00023 0.00065
Se22 0.00136 0.00849 0.00285
Se23 -0.00025 -0.00045 0.00023
Se24 -0.00014 0.00036 -0.00052
Se25 -0.00003 -0.00048 0.00033
Se26 -0.00037 -0.00033 -0.00043
Se27 -0.00019 -0.00016 -0.00203
Se28 -0.00102 0.00252 0.00144
Se29 0.00120 -0.00092 0.01400
Se30 -0.00147 -0.00661 -0.07199
Se31 -0.00077 -0.00068 0.00027
Se32 0.00042 0.00028 -0.00326
Se33 0.00032 -0.00001 0.00034
Se34 0.00039 0.00017 -0.00016
Se35 -0.00008 0.00195 0.00079
Se36 0.00022 0.00042 -0.00149
Y1 0.00090 -0.00004 -0.00085
Y2 0.01389 -0.00702 0.01634
Y3 -0.00161 -0.00052 0.00080
Y4 0.00066 0.00081 0.00138
La1 -0.00153 -0.00028 -0.00224
La2 0.00059 0.00025 -0.00088
La3 -0.00052 -0.00026 -0.00122
La4 -0.01552 0.00980 0.02065

Se30 moved by -0.00002 -0.00002 -0.01500; energy -294489.570340
Li1 0.00016 -0.00027 0.00044
Li2 0.00273 0.00036 0.00034
Li3 0.00057 -0.00096 0.00095
Li4 0.00019 0.00025 0.00146
Cl1 -0.00056 -0.00005 -0.00044
Cl2 -0.00023 0.00017 -0.00108
Cl3 0.00042 -0.00036 -0.00050
Cl4 0.00031 0.00102 0.00014
Ge1 0.00077 0.00056 0.00010
Ge2 -0.00123 -0.00065 0.00096
Ge3 0.00083 0.00123 0.00033
Ge4 0.00164 -0.00015 -0.00037
Ge5 -0.00208 -0.00227 0.00281
Ge6 -0.00009 0.00033 0.00165
Ge7 0.00053 0.00005 -0.00105
Ge8 0.00164 0.00099 0.00003
Ge9 -0.00013 -0.00008 0.00057
Ge10 -0.00109 0.00078 -0.00160
Ge11 0.00219 0.00256 0.00200
Ge12 -0.00388 -0.00470 -0.01652
Se1 -0.00010 0.00081 0.00062
Se2 0.00005 -0.00009 -0.00076
Se3 0.00263 0.00841 -0.00187
Se4 -0.00018 0.00083 -0.00058
Se5 0.00125 -0.00064 0.00049
Se6 -0.00115 -0.00225 -0.00042
Se7 -0.00036 0.00012 -0.00050
Se8 -0.00071 0.00112 -0.00010
Se9 -0.00061 0.00055 -0.00013
Se10 -0.00072 0.00102 -0.00094
Se11 -0.00191 -0.00129 -0.00782
Se12 -0.00062 -0.00064 -0.00217
Se13 -0.00045 -0.00043 0.00011
Se14 0.00024 -0.00054 -0.00095
Se15 -0.00018 -0.00038 -0.00064
Se16 0.00089 0.00018 0.00056
Se17 -0.00042 0.00159 -0.00116
Se18 0.00007 -0.00100 -0.00001
Se19 -0.00013 -0.00012 -0.00031
Se20 -0.00163 -0.00013 0.00086
Se21 -0.00041 -0.00018 -0.00082
Se22 -0.00140 -0.00840 -0.00278
Se23 -0.00084 -0.00051 -0.00079
Se24 0.00054 0.00033 0.00081
Se25 -0.00054 -0.00007 0.00028
Se26 -0.00055 -0.00062 0.00022
Se27 0.00047 -0.00009 0.00197
Se28 0.00073 -0.00187 -0.00133
Se29 -0.00119 0.00109 -0.01515
Se30 0.00456 0.00617 0.07246
Se31 0.00057 0.00029 -0.00030
Se32 -0.00019 -0.00076 0.00359
Se33 0.00038 -0.00015 0.00006
Se34 -0.00070 0.00004 0.00086
Se35 -0.00010 -0.00097 -0.00038
Se36 -0.00022 0.00050 0.00133
Y1 0.00098 0.00023 0.00113
Y2 -0.01431 0.00818 -0.01726
Y3 0.00032 0.00067 -0.00145
Y4 -0.00236 0.00006 -0.00171
La1 0.00158 -0.00092 0.00286
La2 0.00037 0.00003 0.00129
La3 -0.00108 0.00012 0.00111
La4 0.01478 -0.00906 -0.02053

Se31 moved by 0.01500 -0.00002 0.00000; energy -294489.569508
Li1 0.00021 -0.00028 0.00038
Li2 0.00260 0.00061 -0.00036
Li3 0.00089 -0.00085 0.00004
Li4 0.00021 0.00031 0.00126
Cl1 -0.00044 -0.00008 -0.00029
Cl2 -0.00030 0.00016 -0.00090
Cl3 0.00041 -0.00014 -0.00016
Cl4 0.00027 0.00091 0.00022
Ge1 -0.00018 -0.00012 0.00078
Ge2 -0.00018 -0.00012 0.00057
Ge3 0.00051 0.00022 -0.00048
Ge4 0.00004 0.00066 0.00053
Ge5 0.13957 -0.00268 0.00359
Ge6 0.00307 -0.00150 -0.00327
Ge7 -0.00052 0.00017 -0.00087
Ge8 -0.00104 0.00290 -0.00056
Ge9 -0.00053 -0.00112 -0.00034
Ge10 0.00120 -0.00153 -0.00062
Ge11 0.00102 -0.00014 -0.00051
Ge12 0.00300 -0.00207 0.00383
Se1 0.00026 0.00053 0.00000
Se2 0.00005 -0.00003 -0.00004
Se3 0.00890 -0.00329 -0.00825
Se4 0.00613 -0.00146 0.00785
Se5 0.00008 -0.00022 -0.00055
Se6 -0.00082 -0.00223 0.00010
Se7 -0.00044 0.00017 -0.00037
Se8 -0.00004 0.00097 -0.00037
Se9 0.00100 0.00015 0.00014
Se10 0.00071 -0.00076 0.00005
Se11 -0.00072 -0.00109 0.00020
Se12 -0.00127 0.00009 0.00043
Se13 -0.00014 0.00005 0.00053
Se14 -0.00154 -0.00138 -0.00093
Se15 -0.00162 0.00102 -0.00252
Se16 -0.00107 -0.00005 0.00005
Se17 -0.00047 -0.00040 -0.00045
Se18 0.00025 -0.00022 0.00083
Se19 -0.00032 0.00043 0.00069
Se20 0.00340 -0.00142 0.00191
Se21 -0.00078 0.00073 0.00025
Se22 -0.00094 0.00054 -0.00015
Se23 0.00254 -0.00098 -0.00226
Se24 0.00034 0.00079 -0.00011
Se25 0.00775 0.00557 -0.00001
Se26 0.00020 -0.00064 0.00057
Se27 0.00114 -0.00014 0.00043
Se28 -0.00005 0.00021 0.00001
Se29 0.00426 -0.00089 -0.00020
Se30 0.00045 0.00028 -0.00043
Se31 -0.18175 0.00775 -0.00257
Se32 -0.00296 -0.00079 0.00093
Se33 -0.00094 0.00102 0.00209
Se34 -0.00009 0.00006 0.00035
Se35 0.00134 0.00144 0.00023
Se36 0.00010 0.00088 -0.00032
Y1 0.00093 0.00033 0.00061
Y2 -0.00195 0.00077 0.00139
Y3 -0.00080 0.00013 -0.00098
Y4 0.00656 -0.00213 -0.00532
La1 -0.00231 -0.00061 -0.00115
La2 0.00625 -0.00067 0.00452
La3 -0.00112 0.00009 -0.00007
La4 -0.00027 0.00010 0.00005

Se31 moved by -0.01500 0.00002 0.00000; energy -294489.569457
Li1 0.00019 -0.00027 0.00038
Li2 0.00232 0.00088 -0.00020
Li3 0.00125 -0.00065 0.00018
Li4 0.00014 0.00018 0.00117
Cl1 -0.00045 -0.00009 -0.00017
Cl2 -0.00021 0.00024 -0.00090
Cl3 0.00044 -0.00025 -0.00012
Cl4 0.00025 0.00087 0.00020
Ge1 0.00147 0.00121 -0.00202
Ge2 0.00033 -0.00047 0.00058
Ge3 0.00136 0.00180 -0.00059
Ge4 -0.00004 0.00105 0.00051
Ge5 -0.15023 0.00176 -0.00299
Ge6 -0.00308 0.00274 0.00389
Ge7 0.00172 0.00026 0.00121
Ge8 0.00196 -0.00133 0.00008
Ge9 0.00013 0.00042 -0.00009
Ge10 -0.00045 0.00147 -0.00074
Ge11 -0.00039 0.00128 -0.00034
Ge12 -0.00388 0.00246 -0.00407
Se1 0.00024 0.00038 -0.00015
Se2 -0.00035 -0.00037 -0.00029
Se3 -0.00850 0.00355 0.00820
Se4 -0.00702 0.00259 -0.00803
Se5 -0.00056 -0.00067 0.00004
Se6 -0.00100 -0.00243 0.00027
Se7 -0.00069 0.00032 -0.00043
Se8 -0.00165 0.00112 0.00090
Se9 -0.00176 -0.00017 0.00098
Se10 -0.00061 0.00038 0.00018
Se11 -0.00063 -0.00118 0.00019
Se12 -0.00089 -0.00103 -0.00078
Se13 0.00062 0.00014 0.00020
Se14 0.00207 0.00021 -0.00005
Se15 0.00125 -0.00166 0.00187
Se16 0.00141 -0.00006 -0.00016
Se17 -0.00049 -0.00074 -0.00039
Se18 -0.00008 -0.00102 0.00017
Se19 -0.00058 -0.00059 -0.00003
Se20 -0.00360 0.00046 -0.00176
Se21 0.00012 -0.00070 -0.00041
Se22 0.00094 -0.00056 0.00020
Se23 -0.00356 0.00001 0.00165
Se24 0.00005 -0.00014 0.00041
Se25 -0.00825 -0.00597 0.00061
Se26 -0.00113 -0.00028 -0.00081
Se27 -0.00091 -0.00011 -0.00049
Se28 -0.00025 0.00044 0.00009
Se29 -0.00447 0.00101 -0.00056
Se30 0.00039 -0.00081 0.00091
Se31 0.19230 -0.00796 0.00292
Se32 0.00322 0.00037 -0.00069
Se33 0.00165 -0.00119 -0.00171
Se34 -0.00021 0.00015 0.00035
Se35 -0.00155 -0.00048 0.00019
Se36 -0.00001 0.00006 0.00016
Y1 0.00094 -0.00013 -0.00034
Y2 0.00238 0.00015 -0.00191
Y3 -0.00048 0.00002 0.00032
Y4 -0.00819 0.00294 0.00503
La1 0.00240 -0.00057 0.00180
La2 -0.00528 0.00084 -0.00402
La3 -0.00046 -0.00023 -0.00004
La4 0.00039 0.00032 -0.00057

Se31 moved by 0.00723 0.01314 0.00000; energy -294489.570210
Li1 0.00022 -0.00032 0.00038
Li2 0.00255 0.00057 -0.00042
Li3 0.00085 -0.00087 0.00000
Li4 0.00027 0.00015 0.00108
Cl1 -0.00048 -0.00009 -0.00021
Cl2 -0.00031 0.00019 -0.00089
Cl3 0.00050 0.00001 -0.00001
Cl4 0.00029 0.00095 0.00021
Ge1 -0.00019 0.00103 -0.00022
Ge2 -0.00020 -0.00015 0.00052
Ge3 0.00052 -0.00049 -0.00025
Ge4 0.00011 0.00064 0.00051
Ge5 0.05464 0.01013 0.00246
Ge6 0.00126 -0.00010 -0.00238
Ge7 -0.00022 0.00093 -0.00015
Ge8 -0.00029 0.00133 -0.00027
Ge9 -0.00059 -0.00172 -0.00048
Ge10 -0.00133 -0.00378 -0.00065
Ge11 0.00081 0.00022 -0.00051
Ge12 0.00091 -0.00032 0.00243
Se1 0.00026 0.00056 0.00008
Se2 0.00000 -0.00021 -0.00014
Se3 0.00198 -0.00315 -0.00308
Se4 0.00170 -0.00268 0.00394
Se5 -0.00006 -0.00044 -0.00028
Se6 -0.00085 -0.00215 0.00006
Se7 -0.00051 0.00020 -0.00037
Se8 0.00099 0.00044 -0.00096
Se9 0.00050 -0.00052 0.00067
Se10 0.00080 -0.00053 0.00009
Se11 -0.00070 -0.00115 0.00023
Se12 -0.00125 -0.00029 0.00056
Se13 -0.00001 -0.00011 0.00050
Se14 -0.00130 -0.00285 0.00026
Se15 -0.00227 0.00149 -0.00311
Se16 0.00028 0.00523 0.00007
Se17 -0.00047 -0.00040 -0.00045
Se18 0.00028 0.00010 0.00080
Se19 0.00004 0.00148 0.00059
Se20 0.00210 -0.00094 0.00093
Se21 -0.00054 0.00045 0.00019
Se22 -0.00052 0.00026 -0.00018
Se23 0.00133 -0.00077 -0.00108
Se24 0.00067 0.00172 -0.00005
Se25 0.00596 0.00165 0.00037
Se26 0.00086 -0.00135 0.00085
Se27 0.00071 -0.00058 -0.00014
Se28 -0.00004 0.00021 0.00001
Se29 0.01118 -0.00124 -0.00034
Se30 0.00043 -0.00030 -0.00051
Se31 -0.08242 -0.05739 0.00199
Se32 -0.00205 -0.00241 0.00015
Se33 -0.00131 0.00141 0.00267
Se34 -0.00001 0.00000 0.00040
Se35 0.00289 0.00313 0.00029
Se36 0.00017 0.00106 -0.00034
Y1 0.00094 0.00100 0.00067
Y2 -0.00275 0.00179 0.00314
Y3 -0.00069 0.00074 -0.00119
Y4 0.00352 0.02222 0.00970
La1 -0.00286 0.00034 -0.00287
La2 0.00541 0.02562 -0.01519
La3 -0.00124 -0.00014 -0.00008
La4 -0.00042 0.00018 0.00001

Se31 moved by -0.00723 -0.01314 0.00000; energy -294489.570222
Li1 0.00018 -0.00022 0.00038
Li2 0.00237 0.00092 -0.00013
Li3 0.00128 -0.00063 0.00023
Li4 0.00008 0.00034 0.00135
Cl1 -0.00041 -0.00009 -0.00026
Cl2 -0.00020 0.00022 -0.00090
Cl3 0.00036 -0.00039 -0.00027
Cl4 0.00023 0.00083 0.00021
Ge1 0.00145 0.00010 -0.00102
Ge2 0.00035 -0.00044 0.00063
Ge3 0.00135 0.00248 -0.00081
Ge4 -0.00011 0.00107 0.00052
Ge5 -0.05670 -0.01041 -0.00153
Ge6 -0.00121 0.00128 0.00295
Ge7 0.00140 -0.00047 0.00048
Ge8 0.00117 0.00017 -0.00018
Ge9 0.00018 0.00101 0.00005
Ge10 0.00205 0.00369 -0.00072
Ge11 -0.00017 0.00091 -0.00034
Ge12 -0.00172 0.00066 -0.00263
Se1 0.00024 0.00035 -0.00023
Se2 -0.00030 -0.00019 -0.00018
Se3 -0.00128 0.00331 0.00275
Se4 -0.00234 0.00376 -0.00383
Se5 -0.00041 -0.00046 -0.00023
Se6 -0.00097 -0.00250 0.00030
Se7 -0.00062 0.00029 -0.00043
Se8 -0.00264 0.00163 0.00148
Se9 -0.00125 0.00050 0.00045
Se10 -0.00070 0.00016 0.00014
Se11 -0.00066 -0.00112 0.00016
Se12 -0.00091 -0.00065 -0.00090
Se13 0.00049 0.00029 0.00024
Se14 0.00181 0.00168 -0.00124
Se15 0.00185 -0.00209 0.00241
Se16 0.00005 -0.00525 -0.00017
Se17 -0.00049 -0.00074 -0.00039
Se18 -0.00012 -0.00133 0.00020
Se19 -0.00093 -0.00161 0.00006
Se20 -0.00236 0.00000 -0.00083
Se21 -0.00013 -0.00039 -0.00034
Se22 0.00050 -0.00027 0.00022
Se23 -0.00240 -0.00019 0.00053
Se24 -0.00027 -0.00105 0.00035
Se25 -0.00650 -0.00218 0.00024
Se26 -0.00176 0.00041 -0.00107
Se27 -0.00048 0.00032 0.00009
Se28 -0.00026 0.00044 0.00009
Se29 -0.01147 0.00132 -0.00042
Se30 0.00041 -0.00023 0.00098
Se31 0.08404 0.05479 -0.00187
Se32 0.00229 0.00199 0.00011
Se33 0.00199 -0.00154 -0.00224
Se34 -0.00030 0.00021 0.00030
Se35 -0.00309 -0.00215 0.00013
Se36 -0.00007 -0.00012 0.00019
Y1 0.00094 -0.00080 -0.00039
Y2 0.00316 -0.00090 -0.00366
Y3 -0.00059 -0.00058 0.00050
Y4 -0.00511 -0.02038 -0.00911
La1 0.00293 -0.00156 0.00353
La2 -0.00439 -0.02444 0.01467
La3 -0.00036 0.00001 -0.00004
La4 0.00054 0.00024 -0.00054

Se31 moved by 0.00002 0.00002 0.01500; energy -294489.570372
Li1 0.00022 -0.00026 0.00013
Li2 0.00245 0.00068 -0.00057
Li3 0.00097 -0.00078 -0.00025
Li4 0.00015 0.00025 0.00116
Cl1 -0.00047 0.00000 0.00002
Cl2 -0.00019 0.00020 -0.00074
Cl3 0.00044 -0.00015 -0.00003
Cl4 0.00030 0.00078 0.00050
Ge1 0.00060 -0.00103 0.00027
Ge2 0.00003 -0.00027 -0.00024
Ge3 0.00173 0.00215 -0.00089
Ge4 -0.00008 0.00093 -0.00024
Ge5 0.00572 0.00028 0.01611
Ge6 -0.00183 -0.00008 -0.00239
Ge7 0.00052 0.00176 0.00103
Ge8 -0.00006 0.00078 -0.00118
Ge9 -0.00100 -0.00141 -0.00045
Ge10 0.00039 -0.00004 0.00057
Ge11 0.00055 0.00051 -0.00181
Ge12 0.00209 0.00123 -0.00256
Se1 0.00040 0.00068 0.00039
Se2 0.00007 0.00007 0.00038
Se3 -0.00884 0.00328 0.00251
Se4 0.00750 -0.00147 0.00231
Se5 -0.00040 -0.00070 0.00036
Se6 -0.00100 -0.00245 0.00072
Se7 -0.00037 0.00031 0.00029
Se8 -0.00223 0.00147 0.00131
Se9 0.00015 0.00045 0.00014
Se10 0.00009 -0.00021 0.00031
Se11 -0.00056 -0.00121 0.00060
Se12 -0.00055 -0.00001 0.00009
Se13 0.00016 0.00015 0.00256
Se14 0.00032 -0.00139 0.00676
Se15 0.00107 -0.00172 0.00160
Se16 0.00016 -0.00022 -0.00216
Se17 -0.00049 -0.00071 -0.00025
Se18 0.00013 -0.00091 0.00054
Se19 -0.00102 -0.00188 -0.00045
Se20 -0.00011 -0.00079 -0.00052
Se21 -0.00013 -0.00004 0.00072
Se22 -0.00032 -0.00006 0.00054
Se23 -0.00085 -0.00001 -0.00084
Se24 0.00068 0.00172 -0.00065
Se25 -0.00034 0.00021 -0.00121
Se26 0.00073 -0.00109 0.00046
Se27 -0.00025 -0.00053 -0.00068
Se28 -0.00027 0.00058 0.00034
Se29 0.00017 0.00011 -0.00392
Se30 -0.00030 -0.00066 0.00052
Se31 -0.00361 0.00243 -0.06837
Se32 -0.00012 0.00192 0.01344
Se33 -0.00056 0.00117 0.00154
Se34 -0.00014 0.00012 0.00134
Se35 -0.00001 0.00056 -0.00017
Se36 -0.00002 0.00082 -0.00008
Y1 0.00122 0.00098 -0.00255
Y2 0.00126 0.00124 0.00106
Y3 -0.00122 -0.00166 -0.00288
Y4 -0.00138 0.01517 0.01544
La1 -0.00120 -0.00153 0.00143
La2 0.00014 -0.01994 0.02080
La3 -0.00073 0.00001 -0.00098
La4 0.00024 0.00020 -0.00123

Se31 moved by -0.00002 -0.00002 -0.01500; energy -294489.570373
Li1 0.00018 -0.00028 0.00063
Li2 0.00247 0.00080 0.00002
Li3 0.00116 -0.00072 0.00047
Li4 0.00019 0.00024 0.00127
Cl1 -0.00042 -0.00018 -0.00048
Cl2 -0.00031 0.00021 -0.00105
Cl3 0.00042 -0.00023 -0.00025
Cl4 0.00022 0.00100 -0.00009
Ge1 0.00066 0.00216 -0.00152
Ge2 0.00011 -0.00032 0.00139
Ge3 0.00016 -0.00016 -0.00016
Ge4 0.00007 0.00078 0.00127
Ge5 -0.00519 -0.00088 -0.01505
Ge6 0.00192 0.00128 0.00294
Ge7 0.00065 -0.00129 -0.00070
Ge8 0.00079 0.00087 0.00073
Ge9 0.00061 0.00070 0.00001
Ge10 0.00037 -0.00008 -0.00193
Ge11 0.00012 0.00061 0.00097
Ge12 -0.00289 -0.00088 0.00240
Se1 0.00010 0.00024 -0.00054
Se2 -0.00037 -0.00047 -0.00070
Se3 0.00946 -0.00314 -0.00287
Se4 -0.00824 0.00253 -0.00222
Se5 -0.00007 -0.00020 -0.00087
Se6 -0.00083 -0.00220 -0.00035
Se7 -0.00075 0.00017 -0.00109
Se8 0.00057 0.00060 -0.00080
Se9 -0.00090 -0.00049 0.00098
Se10 0.00002 -0.00018 -0.00008
Se11 -0.00080 -0.00106 -0.00021
Se12 -0.00162 -0.00093 -0.00043
Se13 0.00031 0.00003 -0.00180
Se14 0.00020 0.00024 -0.00800
Se15 -0.00147 0.00110 -0.00227
Se16 0.00014 0.00015 0.00206
Se17 -0.00047 -0.00043 -0.00060
Se18 0.00003 -0.00031 0.00046
Se19 0.00013 0.00179 0.00111
Se20 -0.00019 -0.00015 0.00063
Se21 -0.00055 0.00009 -0.00086
Se22 0.00030 0.00005 -0.00052
Se23 -0.00026 -0.00095 0.00029
Se24 -0.00027 -0.00101 0.00094
Se25 -0.00015 -0.00070 0.00183
Se26 -0.00164 0.00015 -0.00068
Se27 0.00048 0.00026 0.00062
Se28 -0.00002 0.00006 -0.00024
Se29 -0.00005 0.00007 0.00317
Se30 0.00115 0.00013 -0.00006
Se31 0.00234 -0.00478 0.06822
Se32 0.00038 -0.00228 -0.01274
Se33 0.00125 -0.00133 -0.00114
Se34 -0.00018 0.00010 -0.00064
Se35 -0.00016 0.00043 0.00058
Se36 0.00011 0.00013 -0.00008
Y1 0.00066 -0.00081 0.00285
Y2 -0.00088 -0.00031 -0.00152
Y3 -0.00006 0.00178 0.00220
Y4 -0.00019 -0.01354 -0.01532
La1 0.00124 0.00035 -0.00085
La2 0.00095 0.02111 -0.02092
La3 -0.00087 -0.00014 0.00087
La4 -0.00013 0.00022 0.00071

Se32 moved by 0.01500 -0.00002 0.00000; energy -294489.569558
Li1 0.00022 -0.00020 0.00035
Li2 0.00259 0.00062 -0.00019
Li3 0.00091 -0.00086 0.00019
Li4 0.00018 0.00024 0.00122
Cl1 -0.00043 -0.00009 -0.00016
Cl2 -0.00032 0.00016 -0.00091
Cl3 0.00044 -0.00020 -0.00017
Cl4 0.00025 0.00093 0.00024
Ge1 0.00039 0.00079 -0.00053
Ge2 -0.00098 -0.00099 -0.00090
Ge3 0.00098 0.00079 -0.00050
Ge4 -0.00039 -0.00001 0.00041
Ge5 0.00309 -0.00270 -0.00328
Ge6 0.00054 -0.00002 0.00020
Ge7 -0.00061 0.00197 0.00008
Ge8 -0.00066 0.00070 0.00097
Ge9 0.00092 -0.00168 -0.00022
Ge10 -0.00001 -0.00081 -0.00056
Ge11 0.00386 -0.00133 0.00345
Ge12 0.13287 0.00042 0.00270
Se1 0.00040 0.00090 -0.00039
Se2 0.00014 0.00002 -0.00043
Se3 0.00825 -0.00233 0.00822
Se4 -0.00107 0.00112 0.00033
Se5 0.00261 -0.00096 0.00158
Se6 -0.00081 -0.00222 0.00027
Se7 0.00037 0.00016 0.00025
Se8 -0.00068 0.00097 0.00025
Se9 -0.00031 -0.00012 0.00056
Se10 0.00117 -0.00014 -0.00040
Se11 -0.00095 -0.00055 -0.00044
Se12 -0.00113 -0.00046 -0.00017
Se13 -0.00304 -0.00095 0.00117
Se14 -0.00009 -0.00066 -0.00051
Se15 -0.00015 -0.00032 -0.00027
Se16 -0.00119 0.00110 -0.00204
Se17 -0.00032 -0.00014 -0.00074
Se18 0.00009 -0.00045 0.00052
Se19 -0.00042 0.00000 0.00023
Se20 0.00301 -0.00121 -0.00174
Se21 -0.00092 0.00068 -0.00008
Se22 0.00787 -0.00096 -0.00702
Se23 -0.00021 -0.00028 -0.00001
Se24 0.00035 0.00073 0.00041
Se25 0.00041 -0.00044 -0.00036
Se26 0.00940 0.00659 -0.00010
Se27 0.00066 -0.00068 0.00005
Se28 0.00151 0.00052 0.00053
Se29 0.00007 0.00061 0.00023
Se30 0.00318 -0.00137 0.00053
Se31 -0.00317 -0.00096 -0.00020
Se32 -0.17542 0.00314 -0.00479
Se33 -0.00132 -0.00095 0.00017
Se34 -0.00160 0.00105 0.00222
Se35 -0.00001 0.00081 0.00042
Se36 0.00107 0.00122 -0.00007
Y1 0.00076 0.00024 -0.00051
Y2 -0.00175 0.00063 -0.00157
Y3 0.00606 -0.00062 -0.00439
Y4 0.00647 -0.00082 0.00423
La1 -0.00023 -0.00074 0.00005
La2 0.00031 0.00034 0.00090
La3 -0.00114 0.00021 0.00006
La4 -0.00207 -0.00047 0.00070

Se32 moved by -0.01500 0.00002 0.00000; energy -294489.569503
Li1 0.00017 -0.00035 0.00042
Li2 0.00232 0.00087 -0.00037
Li3 0.00122 -0.00064 0.00003
Li4 0.00017 0.00025 0.00122
Cl1 -0.00046 -0.00009 -0.00031
Cl2 -0.00019 0.00025 -0.00088
Cl3 0.00041 -0.00019 -0.00011
Cl4 0.00027 0.00085 0.00018
Ge1 0.00088 0.00032 -0.00072
Ge2 0.00116 0.00037 0.00205
Ge3 0.00089 0.00122 -0.00056
Ge4 0.00038 0.00172 0.00064
Ge5 -0.00346 0.00210 0.00434
Ge6 -0.00049 0.00124 0.00037
Ge7 0.00191 -0.00158 0.00026
Ge8 0.00149 0.00088 -0.00142
Ge9 -0.00128 0.00103 -0.00021
Ge10 0.00073 0.00072 -0.00082
Ge11 -0.00331 0.00249 -0.00436
Ge12 -0.14352 -0.00080 -0.00311
Se1 0.00009 -0.00002 0.00023
Se2 -0.00045 -0.00042 0.00012
Se3 -0.00783 0.00256 -0.00887
Se4 0.00043 -0.00012 -0.00023
Se5 -0.00301 0.00005 -0.00204
Se6 -0.00102 -0.00244 0.00010
Se7 -0.00153 0.00034 -0.00108
Se8 -0.00098 0.00111 0.00027
Se9 -0.00045 0.00009 0.00056
Se10 -0.00106 -0.00022 0.00063
Se11 -0.00040 -0.00173 0.00084
Se12 -0.00104 -0.00048 -0.00017
Se13 0.00354 0.00113 -0.00056
Se14 0.00061 -0.00051 -0.00053
Se15 -0.00024 -0.00031 -0.00040
Se16 0.00154 -0.00116 0.00195
Se17 -0.00064 -0.00101 -0.00011
Se18 0.00008 -0.00078 0.00047
Se19 -0.00047 -0.00013 0.00043
Se20 -0.00322 0.00026 0.00179
Se21 0.00026 -0.00064 -0.00007
Se22 -0.00817 0.00105 0.00736
Se23 -0.00088 -0.00068 -0.00055
Se24 0.00004 -0.00008 -0.00011
Se25 -0.00100 -0.00011 0.00099
Se26 -0.01024 -0.00736 -0.00011
Se27 -0.00045 0.00042 -0.00011
Se28 -0.00181 0.00014 -0.00043
Se29 -0.00001 -0.00042 -0.00100
Se30 -0.00261 0.00076 -0.00007
Se31 0.00301 0.00058 0.00028
Se32 0.18590 -0.00290 0.00540
Se33 0.00201 0.00071 0.00022
Se34 0.00129 -0.00085 -0.00153
Se35 -0.00017 0.00017 -0.00001
Se36 -0.00100 -0.00031 -0.00008
Y1 0.00111 -0.00004 0.00081
Y2 0.00218 0.00029 0.00112
Y3 -0.00730 0.00072 0.00371
Y4 -0.00812 0.00160 -0.00452
La1 0.00028 -0.00045 0.00057
La2 0.00065 -0.00006 -0.00050
La3 -0.00045 -0.00035 -0.00017
La4 0.00224 0.00091 -0.00126

Se32 moved by 0.00723 0.01314 0.00000; energy -294489.570163
Li1 0.00029 -0.00037 0.00051
Li2 0.00253 0.00058 -0.00015
Li3 0.00086 -0.00087 0.00020
Li4 0.00019 0.00020 0.00123
Cl1 -0.00048 -0.00008 -0.00026
Cl2 -0.00031 0.00019 -0.00091
Cl3 0.00046 -0.00014 -0.00015
Cl4 0.00034 0.00105 0.00010
Ge1 0.00037 0.00069 -0.00055
Ge2 -0.00073 0.00000 -0.00001
Ge3 0.00109 0.00082 -0.00049
Ge4 -0.00038 -0.00058 0.00013
Ge5 0.00076 -0.00108 -0.00189
Ge6 0.00035 0.00023 0.00024
Ge7 -0.00008 0.00011 0.00012
Ge8 -0.00043 0.00159 0.00016
Ge9 -0.00263 -0.00401 -0.00018
Ge10 -0.00006 -0.00143 -0.00027
Ge11 0.00169 -0.00010 0.00226
Ge12 0.05520 0.01113 0.00146
Se1 0.00071 0.00186 -0.00025
Se2 0.00003 -0.00016 -0.00021
Se3 0.00222 -0.00291 0.00308
Se4 -0.00065 0.00081 0.00033
Se5 0.00153 -0.00059 0.00048
Se6 -0.00083 -0.00216 0.00034
Se7 0.00101 -0.00036 0.00066
Se8 -0.00079 0.00101 0.00028
Se9 -0.00029 -0.00011 0.00057
Se10 0.00068 -0.00062 0.00017
Se11 -0.00086 -0.00096 -0.00049
Se12 -0.00109 -0.00049 -0.00020
Se13 -0.00226 -0.00253 -0.00089
Se14 0.00005 -0.00080 -0.00054
Se15 -0.00004 -0.00043 -0.00026
Se16 -0.00154 0.00149 -0.00259
Se17 -0.00030 0.00008 -0.00067
Se18 0.00009 -0.00045 0.00053
Se19 -0.00045 0.00000 0.00013
Se20 0.00174 -0.00075 -0.00064
Se21 -0.00061 0.00048 -0.00017
Se22 0.00221 -0.00271 -0.00328
Se23 -0.00037 -0.00049 -0.00027
Se24 0.00071 0.00168 0.00025
Se25 0.00112 -0.00123 -0.00065
Se26 0.00683 0.00247 -0.00008
Se27 0.00077 -0.00037 -0.00001
Se28 0.00082 -0.00006 0.00006
Se29 0.00009 0.00010 0.00035
Se30 0.01043 -0.00146 0.00082
Se31 -0.00209 -0.00248 0.00177
Se32 -0.08327 -0.06418 -0.00178
Se33 0.00073 0.00726 0.00021
Se34 -0.00179 0.00143 0.00280
Se35 0.00004 0.00105 0.00040
Se36 0.00290 0.00341 -0.00019
Y1 0.00080 0.00099 -0.00050
Y2 -0.00261 0.00160 -0.00318
Y3 0.00490 0.02588 0.01310
Y4 0.00438 0.02560 -0.01455
La1 -0.00042 -0.00066 0.00009
La2 0.00045 0.00114 0.00100
La3 -0.00121 -0.00009 -0.00001
La4 -0.00276 0.00079 0.00245

Se32 moved by -0.00723 -0.01314 0.00000; energy -294489.570173
Li1 0.00011 -0.00018 0.00025
Li2 0.00238 0.00092 -0.00041
Li3 0.00127 -0.00063 0.00002
Li4 0.00015 0.00030 0.00120
Cl1 -0.00041 -0.00009 -0.00021
Cl2 -0.00019 0.00021 -0.00088
Cl3 0.00039 -0.00024 -0.00013
Cl4 0.00018 0.00073 0.00031
Ge1 0.00089 0.00043 -0.00070
Ge2 0.00089 -0.00058 0.00116
Ge3 0.00079 0.00119 -0.00057
Ge4 0.00036 0.00227 0.00090
Ge5 -0.00108 0.00043 0.00291
Ge6 -0.00029 0.00097 0.00032
Ge7 0.00135 0.00022 0.00021
Ge8 0.00125 0.00002 -0.00062
Ge9 0.00223 0.00333 -0.00025
Ge10 0.00077 0.00131 -0.00109
Ge11 -0.00108 0.00122 -0.00314
Ge12 -0.05798 -0.01053 -0.00169
Se1 -0.00021 -0.00096 0.00010
Se2 -0.00033 -0.00024 -0.00011
Se3 -0.00153 0.00309 -0.00344
Se4 0.00000 0.00020 -0.00022
Se5 -0.00199 -0.00030 -0.00101
Se6 -0.00100 -0.00248 0.00003
Se7 -0.00214 0.00085 -0.00147
Se8 -0.00087 0.00106 0.00024
Se9 -0.00046 0.00008 0.00055
Se10 -0.00057 0.00024 0.00006
Se11 -0.00049 -0.00132 0.00089
Se12 -0.00108 -0.00045 -0.00014
Se13 0.00274 0.00271 0.00150
Se14 0.00047 -0.00037 -0.00050
Se15 -0.00034 -0.00020 -0.00040
Se16 0.00185 -0.00151 0.00246
Se17 -0.00066 -0.00122 -0.00017
Se18 0.00008 -0.00077 0.00047
Se19 -0.00044 -0.00012 0.00052
Se20 -0.00203 -0.00018 0.00076
Se21 -0.00005 -0.00043 0.00002
Se22 -0.00225 0.00278 0.00339
Se23 -0.00071 -0.00048 -0.00028
Se24 -0.00031 -0.00101 0.00005
Se25 -0.00167 0.00067 0.00127
Se26 -0.00773 -0.00335 -0.00014
Se27 -0.00057 0.00013 -0.00005
Se28 -0.00111 0.00071 0.00004
Se29 -0.00003 0.00010 -0.00111
Se30 -0.00996 0.00082 -0.00036
Se31 0.00192 0.00210 -0.00169
Se32 0.08554 0.06127 0.00217
Se33 -0.00006 -0.00735 0.00018
Se34 0.00146 -0.00120 -0.00207
Se35 -0.00023 -0.00007 0.00001
Se36 -0.00283 -0.00247 0.00003
Y1 0.00107 -0.00077 0.00079
Y2 0.00304 -0.00072 0.00275
Y3 -0.00602 -0.02461 -0.01271
Y4 -0.00597 -0.02370 0.01320
La1 0.00046 -0.00053 0.00053
La2 0.00050 -0.00084 -0.00059
La3 -0.00038 -0.00005 -0.00010
La4 0.00293 -0.00040 -0.00303

Se32 moved by 0.00002 0.00002 0.01500; energy -294489.570286
Li1 0.00020 -0.00027 0.00038
Li2 0.00247 0.00083 -0.00057
Li3 0.00117 -0.00071 -0.00024
Li4 0.00015 0.00025 0.00097
Cl1 -0.00039 -0.00019 -0.00004
Cl2 -0.00031 0.00020 -0.00076
Cl3 0.00041 -0.00008 0.00014
Cl4 0.00023 0.00087 0.00029
Ge1 0.00060 0.00061 -0.00149
Ge2 0.00026 0.00118 0.00144
Ge3 0.00091 0.00086 -0.00131
Ge4 -0.00081 -0.00014 0.00028
Ge5 -0.00264 -0.00125 -0.00192
Ge6 0.00025 0.00061 -0.00122
Ge7 0.00049 0.00031 -0.00065
Ge8 0.00032 -0.00074 0.00048
Ge9 -0.00016 -0.00039 0.00096
Ge10 0.00121 0.00100 -0.00106
Ge11 0.00247 0.00146 -0.00290
Ge12 0.00292 0.00070 0.01615
Se1 0.00072 0.00191 -0.00089
Se2 -0.00043 -0.00054 0.00047
Se3 0.00905 -0.00253 0.00300
Se4 0.00008 0.00049 0.00089
Se5 -0.00010 -0.00076 -0.00072
Se6 -0.00079 -0.00218 0.00069
Se7 0.00057 -0.00020 0.00031
Se8 -0.00094 0.00095 0.00095
Se9 -0.00022 -0.00030 0.00088
Se10 0.00049 0.00022 -0.00047
Se11 -0.00120 -0.00161 0.00046
Se12 -0.00127 -0.00040 0.00025
Se13 0.00035 0.00150 0.01535
Se14 0.00023 -0.00067 0.00155
Se15 -0.00025 -0.00025 0.00072
Se16 0.00103 -0.00135 0.00136
Se17 -0.00053 -0.00026 -0.00040
Se18 0.00010 -0.00044 0.00068
Se19 -0.00059 -0.00029 0.00088
Se20 -0.00035 -0.00011 -0.00044
Se21 -0.00071 0.00016 0.00061
Se22 -0.00873 0.00135 0.00220
Se23 -0.00037 -0.00022 0.00045
Se24 -0.00036 -0.00107 -0.00058
Se25 -0.00151 0.00043 0.00089
Se26 -0.00031 -0.00039 -0.00118
Se27 0.00008 -0.00018 0.00012
Se28 -0.00082 -0.00016 -0.00039
Se29 0.00073 0.00049 -0.00002
Se30 0.00105 -0.00018 -0.00319
Se31 0.00071 -0.00063 0.01289
Se32 -0.00580 -0.00087 -0.08009
Se33 0.00025 -0.00015 -0.00166
Se34 -0.00091 0.00138 0.00167
Se35 -0.00004 0.00014 0.00024
Se36 0.00015 0.00041 -0.00048
Y1 0.00055 -0.00148 -0.00262
Y2 -0.00074 -0.00018 0.00088
Y3 0.00030 0.01976 0.01911
Y4 -0.00056 -0.01925 0.02016
La1 -0.00014 -0.00061 -0.00079
La2 0.00104 0.00160 -0.00289
La3 -0.00086 -0.00021 -0.00096
La4 0.00133 0.00159 0.00119

Se32 moved by -0.00002 -0.00002 -0.01500; energy -294489.570280
Li1 0.00019 -0.00027 0.00039
Li2 0.00245 0.00066 0.00001
Li3 0.00096 -0.00079 0.00047
Li4 0.00019 0.00024 0.00147
Cl1 -0.00050 0.00001 -0.00042
Cl2 -0.00020 0.00020 -0.00103
Cl3 0.00045 -0.00030 -0.00042
Cl4 0.00028 0.00092 0.00013
Ge1 0.00066 0.00052 0.00025
Ge2 -0.00012 -0.00177 -0.00030
Ge3 0.00096 0.00114 0.00024
Ge4 0.00081 0.00185 0.00075
Ge5 0.00237 0.00060 0.00289
Ge6 -0.00016 0.00058 0.00179
Ge7 0.00061 0.00020 0.00099
Ge8 0.00048 0.00236 -0.00094
Ge9 -0.00019 -0.00033 -0.00139
Ge10 -0.00048 -0.00111 -0.00029
Ge11 -0.00182 -0.00034 0.00209
Ge12 -0.00290 -0.00024 -0.01633
Se1 -0.00022 -0.00097 0.00074
Se2 0.00014 0.00014 -0.00079
Se3 -0.00847 0.00268 -0.00334
Se4 -0.00074 0.00053 -0.00076
Se5 -0.00038 -0.00014 0.00020
Se6 -0.00104 -0.00247 -0.00032
Se7 -0.00169 0.00069 -0.00111
Se8 -0.00072 0.00113 -0.00043
Se9 -0.00053 0.00027 0.00024
Se10 -0.00037 -0.00060 0.00071
Se11 -0.00016 -0.00065 -0.00008
Se12 -0.00090 -0.00054 -0.00059
Se13 0.00016 -0.00129 -0.01420
Se14 0.00027 -0.00049 -0.00259
Se15 -0.00014 -0.00037 -0.00138
Se16 -0.00070 0.00131 -0.00147
Se17 -0.00043 -0.00087 -0.00045
Se18 0.00007 -0.00079 0.00032
Se19 -0.00030 0.00017 -0.00023
Se20 0.00005 -0.00083 0.00054
Se21 0.00004 -0.00011 -0.00078
Se22 0.00864 -0.00133 -0.00217
Se23 -0.00071 -0.00074 -0.00100
Se24 0.00076 0.00179 0.00090
Se25 0.00096 -0.00099 -0.00029
Se26 -0.00051 -0.00047 0.00096
Se27 0.00015 -0.00010 -0.00018
Se28 0.00054 0.00080 0.00049
Se29 -0.00068 -0.00029 -0.00072
Se30 -0.00013 -0.00036 0.00367
Se31 -0.00089 0.00023 -0.01329
Se32 0.00485 -0.00173 0.08045
Se33 0.00040 -0.00006 0.00206
Se34 0.00061 -0.00116 -0.00097
Se35 -0.00014 0.00084 0.00017
Se36 -0.00004 0.00054 0.00032
Y1 0.00133 0.00165 0.00290
Y2 0.00111 0.00111 -0.00141
Y3 -0.00140 -0.01871 -0.01929
Y4 -0.00098 0.02109 -0.02104
La1 0.00017 -0.00059 0.00140
La2 -0.00009 -0.00135 0.00332
La3 -0.00074 0.00007 0.00085
La4 -0.00123 -0.00115 -0.00168

Se33 moved by 0.01500 -0.00002 0.00000; energy -294489.569926
Li1 -0.00011 -0.00024 0.00066
Li2 0.00252 0.00067 -0.00034
Li3 0.00107 -0.00079 0.00011
Li4 0.00014 0.00028 0.00119
Cl1 -0.00038 -0.00013 -0.00019
Cl2 -0.00014 0.00021 -0.00093
Cl3 0.00043 -0.00019 -0.00011
Cl4 0.00075 0.00077 0.00056
Ge1 0.00053 0.00057 -0.00065
Ge2 -0.00023 -0.00009 0.00059
Ge3 0.00167 0.00091 -0.00051
Ge4 0.00310 0.00155 -0.00121
Ge5 0.00142 -0.00049 -0.00034
Ge6 0.00011 0.00049 0.00017
Ge7 -0.00014 0.00340 0.00028
Ge8 0.00003 0.00104 -0.00023
Ge9 0.06910 0.06947 -0.00145
Ge10 0.00340 0.00056 0.00086
Ge11 0.00162 0.00013 0.00042
Ge12 -0.00133 -0.00048 -0.00014
Se1 0.00439 0.00581 0.00619
Se2 -0.00013 -0.00021 -0.00012
Se3 0.00119 0.00206 0.00234
Se4 -0.00049 0.00069 0.00013
Se5 -0.00013 -0.00066 -0.00022
Se6 -0.00151 -0.00239 0.00035
Se7 -0.00026 0.00035 -0.00023
Se8 -0.00090 0.00101 0.00031
Se9 -0.00032 -0.00006 0.00060
Se10 0.00021 -0.00035 0.00018
Se11 -0.00095 -0.00059 -0.00040
Se12 -0.00109 -0.00044 -0.00014
Se13 -0.00125 -0.00099 0.00126
Se14 0.00033 -0.00048 -0.00052
Se15 -0.00042 -0.00042 -0.00041
Se16 -0.00140 0.00020 0.00132
Se17 -0.00092 -0.00029 -0.00055
Se18 0.00003 -0.00056 0.00052
Se19 -0.00105 -0.00002 0.00010
Se20 0.00001 -0.00071 0.00003
Se21 -0.00043 0.00019 0.00015
Se22 0.00104 0.00167 -0.00148
Se23 -0.00046 -0.00047 -0.00027
Se24 0.00456 0.00509 -0.00630
Se25 -0.00011 -0.00033 0.00008
Se26 0.00279 -0.00481 -0.00028
Se27 0.00085 -0.00157 -0.00005
Se28 0.00005 0.00012 -0.00003
Se29 0.00003 0.00094 0.00033
Se30 0.00049 -0.00057 0.00021
Se31 -0.00139 -0.00137 -0.00092
Se32 -0.00153 0.00121 0.00010
Se33 -0.12864 -0.05034 -0.00148
Se34 -0.00191 0.00036 -0.00077
Se35 -0.00041 0.00072 0.00031
Se36 -0.00299 -0.00569 0.00009
Y1 0.00116 -0.00045 0.00010
Y2 0.00053 0.00083 -0.00154
Y3 0.02515 -0.01339 0.01984
Y4 0.02206 -0.01142 -0.01855
La1 -0.00010 -0.00062 0.00012
La2 0.00089 -0.00031 0.00013
La3 -0.00098 0.00020 -0.00027
La4 0.00047 0.00042 0.00101

Se33 moved by -0.01500 0.00002 0.00000; energy -294489.569925
Li1 0.00051 -0.00030 0.00009
Li2 0.00240 0.00082 -0.00022
Li3 0.00106 -0.00072 0.00011
Li4 0.00020 0.00022 0.00124
Cl1 -0.00051 -0.00004 -0.00028
Cl2 -0.00037 0.00020 -0.00086
Cl3 0.00042 -0.00019 -0.00017
Cl4 -0.00024 0.00101 -0.00014
Ge1 0.00074 0.00055 -0.00060
Ge2 0.00039 -0.00051 0.00056
Ge3 0.00021 0.00109 -0.00055
Ge4 -0.00308 0.00018 0.00226
Ge5 -0.00173 -0.00016 0.00135
Ge6 -0.00005 0.00072 0.00040
Ge7 0.00134 -0.00291 0.00006
Ge8 0.00079 0.00056 -0.00023
Ge9 -0.06826 -0.06707 0.00095
Ge10 -0.00267 -0.00064 -0.00224
Ge11 -0.00100 0.00101 -0.00128
Ge12 0.00048 0.00088 -0.00006
Se1 -0.00381 -0.00481 -0.00619
Se2 -0.00017 -0.00019 -0.00020
Se3 -0.00052 -0.00200 -0.00271
Se4 -0.00017 0.00032 -0.00004
Se5 -0.00034 -0.00024 -0.00030
Se6 -0.00032 -0.00226 0.00002
Se7 -0.00090 0.00014 -0.00060
Se8 -0.00076 0.00107 0.00021
Se9 -0.00044 0.00003 0.00052
Se10 -0.00011 -0.00003 0.00006
Se11 -0.00040 -0.00170 0.00080
Se12 -0.00108 -0.00049 -0.00020
Se13 0.00172 0.00117 -0.00051
Se14 0.00018 -0.00068 -0.00052
Se15 0.00003 -0.00021 -0.00026
Se16 0.00175 -0.00025 -0.00137
Se17 -0.00005 -0.00084 -0.00030
Se18 0.00014 -0.00067 0.00048
Se19 0.00015 -0.00010 0.00055
Se20 -0.00031 -0.00023 0.00007
Se21 -0.00024 -0.00014 -0.00030
Se22 -0.00109 -0.00173 0.00155
Se23 -0.00062 -0.00049 -0.00028
Se24 -0.00408 -0.00433 0.00646
Se25 -0.00047 -0.00023 0.00055
Se26 -0.00364 0.00379 0.00005
Se27 -0.00062 0.00128 -0.00001
Se28 -0.00035 0.00052 0.00013
Se29 0.00001 -0.00077 -0.00110
Se30 0.00035 0.00004 0.00026
Se31 0.00120 0.00097 0.00089
Se32 0.00179 -0.00149 0.00025
Se33 0.12738 0.04792 0.00188
Se34 0.00161 -0.00015 0.00141
Se35 0.00023 0.00027 0.00011
Se36 0.00306 0.00660 -0.00024
Y1 0.00072 0.00063 0.00019
Y2 -0.00012 0.00011 0.00104
Y3 -0.02611 0.01301 -0.01979
Y4 -0.02351 0.01182 0.01763
La1 0.00015 -0.00058 0.00050
La2 0.00007 0.00057 0.00029
La3 -0.00060 -0.00033 0.00016
La4 -0.00034 0.00002 -0.00153

Se33 moved by 0.00723 0.01314 0.00000; energy -294489.569530
Li1 0.00000 -0.00034 0.00042
Li2 0.00248 0.00058 -0.00037
Li3 0.00089 -0.00088 0.00006
Li4 0.00017 0.00024 0.00121
Cl1 -0.00043 0.00005 -0.00021
Cl2 -0.00021 0.00011 -0.00082
Cl3 0.00049 -0.00025 -0.00013
Cl4 0.00100 0.00058 0.00092
Ge1 0.00051 0.00041 -0.00060
Ge2 0.00007 -0.00113 0.00037
Ge3 0.00197 0.00104 -0.00042
Ge4 0.00340 0.00177 -0.00318
Ge5 0.00032 -0.00065 -0.00057
Ge6 0.00002 0.00014 0.00017
Ge7 0.00140 -0.00053 0.00014
Ge8 0.00043 -0.00019 -0.00002
Ge9 0.08449 0.10709 -0.00205
Ge10 0.00380 0.00050 0.00274
Ge11 0.00034 -0.00006 0.00066
Ge12 -0.00367 -0.00061 -0.00032
Se1 0.00677 0.00443 0.00737
Se2 -0.00006 -0.00008 -0.00013
Se3 0.00330 0.00408 0.00415
Se4 -0.00034 0.00083 0.00033
Se5 -0.00016 -0.00017 0.00009
Se6 -0.00165 -0.00242 0.00045
Se7 -0.00282 0.00022 -0.00256
Se8 -0.00083 0.00109 0.00019
Se9 -0.00036 0.00003 0.00054
Se10 -0.00018 0.00013 -0.00017
Se11 -0.00021 -0.00030 -0.00031
Se12 -0.00100 -0.00041 -0.00016
Se13 0.00047 0.00049 -0.00036
Se14 0.00024 -0.00059 -0.00055
Se15 -0.00037 -0.00067 -0.00041
Se16 -0.00036 -0.00202 -0.00019
Se17 -0.00085 -0.00036 0.00002
Se18 0.00005 -0.00054 0.00055
Se19 -0.00122 0.00004 -0.00014
Se20 -0.00018 -0.00008 -0.00038
Se21 -0.00022 0.00027 0.00001
Se22 0.00290 0.00342 -0.00270
Se23 -0.00042 -0.00039 -0.00033
Se24 0.00728 0.00410 -0.00801
Se25 -0.00237 -0.00024 0.00228
Se26 -0.00152 -0.00049 -0.00010
Se27 0.00006 0.00080 0.00000
Se28 -0.00033 0.00066 0.00028
Se29 0.00078 0.00128 0.00025
Se30 0.00112 0.00001 0.00028
Se31 0.00026 0.00020 0.00065
Se32 -0.00136 0.00810 0.00009
Se33 -0.10772 -0.14895 0.00106
Se34 -0.00087 -0.00220 0.00006
Se35 -0.00033 0.00083 -0.00039
Se36 0.00486 0.00882 -0.00049
Y1 0.00082 0.00042 0.00061
Y2 -0.00166 -0.00153 0.00195
Y3 0.00201 0.00697 0.00243
Y4 0.00133 0.00802 -0.00196
La1 -0.00043 -0.00098 0.00026
La2 0.00039 0.00057 -0.00033
La3 -0.00054 0.00071 -0.00025
La4 -0.00171 -0.00194 -0.00199

Se33 moved by -0.00723 -0.01314 0.00000; energy -294489.569576
Li1 0.00039 -0.00021 0.00034
Li2 0.00244 0.00091 -0.00019
Li3 0.00125 -0.00062 0.00016
Li4 0.00017 0.00025 0.00122
Cl1 -0.00046 -0.00022 -0.00026
Cl2 -0.00029 0.00030 -0.00097
Cl3 0.00037 -0.00014 -0.00015
Cl4 -0.00047 0.00119 -0.00049
Ge1 0.00075 0.00071 -0.00064
Ge2 0.00008 0.00053 0.00077
Ge3 -0.00006 0.00097 -0.00064
Ge4 -0.00334 -0.00002 0.00417
Ge5 -0.00064 -0.00002 0.00155
Ge6 0.00005 0.00106 0.00039
Ge7 -0.00021 0.00094 0.00020
Ge8 0.00037 0.00179 -0.00043
Ge9 -0.07897 -0.10036 0.00148
Ge10 -0.00301 -0.00056 -0.00406
Ge11 0.00027 0.00118 -0.00150
Ge12 0.00284 0.00088 0.00013
Se1 -0.00604 -0.00343 -0.00729
Se2 -0.00023 -0.00032 -0.00019
Se3 -0.00269 -0.00405 -0.00457
Se4 -0.00031 0.00019 -0.00023
Se5 -0.00031 -0.00072 -0.00060
Se6 -0.00020 -0.00224 -0.00008
Se7 0.00167 0.00027 0.00175
Se8 -0.00084 0.00099 0.00033
Se9 -0.00040 -0.00006 0.00058
Se10 0.00029 -0.00051 0.00040
Se11 -0.00113 -0.00198 0.00070
Se12 -0.00117 -0.00053 -0.00018
Se13 0.00004 -0.00027 0.00108
Se14 0.00027 -0.00057 -0.00049
Se15 -0.00003 0.00004 -0.00026
Se16 0.00068 0.00195 0.00018
Se17 -0.00012 -0.00077 -0.00086
Se18 0.00011 -0.00069 0.00045
Se19 0.00031 -0.00017 0.00079
Se20 -0.00011 -0.00085 0.00047
Se21 -0.00044 -0.00022 -0.00017
Se22 -0.00299 -0.00352 0.00281
Se23 -0.00066 -0.00057 -0.00022
Se24 -0.00666 -0.00334 0.00808
Se25 0.00180 -0.00032 -0.00166
Se26 0.00057 -0.00038 -0.00012
Se27 0.00016 -0.00104 -0.00006
Se28 0.00004 -0.00001 -0.00018
Se29 -0.00072 -0.00111 -0.00101
Se30 -0.00027 -0.00051 0.00019
Se31 -0.00043 -0.00056 -0.00067
Se32 0.00168 -0.00861 0.00026
Se33 0.10214 0.14116 -0.00042
Se34 0.00054 0.00240 0.00054
Se35 0.00014 0.00015 0.00079
Se36 -0.00467 -0.00756 0.00033
Y1 0.00107 -0.00024 -0.00031
Y2 0.00203 0.00242 -0.00241
Y3 -0.00336 -0.00678 -0.00315
Y4 -0.00306 -0.00716 0.00165
La1 0.00046 -0.00022 0.00036
La2 0.00058 -0.00031 0.00073
La3 -0.00106 -0.00084 0.00013
La4 0.00180 0.00233 0.00144

Se33 moved by 0.00002 0.00002 0.01500; energy -294489.570316
Li1 0.00017 -0.00035 0.00035
Li2 0.00251 0.00064 -0.00049
Li3 0.00102 -0.00079 -0.00017
Li4 0.00015 0.00022 0.00097
Cl1 -0.00040 -0.00010 -0.00002
Cl2 -0.00028 0.00016 -0.00073
Cl3 0.00041 -0.00007 0.00018
Cl4 0.00062 0.00073 0.00069
Ge1 0.00063 0.00063 -0.00124
Ge2 -0.00034 0.00101 0.00072
Ge3 0.00079 0.00085 -0.00189
Ge4 -0.00091 -0.00185 -0.00184
Ge5 -0.00236 0.00056 0.00174
Ge6 0.00007 0.00066 -0.00056
Ge7 0.00054 0.00028 0.00032
Ge8 0.00108 -0.00079 -0.00017
Ge9 -0.00101 -0.00173 0.01333
Ge10 0.00122 0.00261 -0.00340
Ge11 0.00250 0.00001 0.00068
Ge12 -0.00033 0.00033 -0.00092
Se1 0.00753 0.00526 0.00212
Se2 -0.00021 -0.00036 0.00027
Se3 0.00251 0.00103 -0.00048
Se4 -0.00012 0.00039 0.00061
Se5 -0.00022 -0.00070 -0.00101
Se6 -0.00065 -0.00200 0.00075
Se7 0.00162 0.00034 0.00132
Se8 -0.00099 0.00095 0.00120
Se9 -0.00027 -0.00028 0.00080
Se10 -0.00021 0.00003 0.00012
Se11 -0.00098 -0.00076 -0.00033
Se12 -0.00124 -0.00044 0.00010
Se13 -0.00166 -0.00163 0.00176
Se14 0.00028 -0.00061 0.00049
Se15 -0.00022 -0.00021 0.00201
Se16 -0.00041 -0.00001 0.01311
Se17 -0.00054 0.00037 -0.00032
Se18 0.00009 -0.00049 0.00074
Se19 -0.00057 -0.00034 0.00110
Se20 -0.00023 -0.00021 -0.00070
Se21 -0.00045 0.00026 0.00043
Se22 -0.00109 -0.00027 -0.00064
Se23 -0.00065 -0.00037 0.00022
Se24 -0.00758 -0.00433 0.00342
Se25 -0.00235 -0.00003 0.00186
Se26 -0.00037 -0.00043 -0.00162
Se27 0.00008 -0.00019 -0.00018
Se28 0.00014 0.00007 -0.00002
Se29 0.00008 -0.00041 -0.00089
Se30 0.00039 -0.00028 0.00037
Se31 0.00179 0.00156 0.00131
Se32 0.00009 -0.00018 -0.00169
Se33 -0.00220 0.00241 -0.07611
Se34 0.00134 -0.00064 0.01338
Se35 -0.00005 -0.00048 0.00058
Se36 -0.00012 -0.00007 -0.00286
Y1 -0.00008 0.00144 -0.00275
Y2 0.00029 0.00119 0.00045
Y3 0.01858 -0.01179 0.01932
Y4 -0.01818 0.01130 0.01844
La1 0.00018 -0.00046 -0.00052
La2 0.00147 -0.00127 -0.00343
La3 -0.00099 0.00023 -0.00102
La4 0.00011 -0.00054 0.00076

Se33 moved by -0.00002 -0.00002 -0.01500; energy -294489.570310
Li1 0.00023 -0.00019 0.00041
Li2 0.00241 0.00085 -0.00007
Li3 0.00112 -0.00071 0.00039
Li4 0.00019 0.00027 0.00146
Cl1 -0.00049 -0.00008 -0.00045
Cl2 -0.00023 0.00024 -0.00106
Cl3 0.00044 -0.00031 -0.00046
Cl4 -0.00011 0.00106 -0.00027
Ge1 0.00063 0.00050 0.00000
Ge2 0.00048 -0.00159 0.00043
Ge3 0.00107 0.00114 0.00083
Ge4 0.00089 0.00355 0.00291
Ge5 0.00212 -0.00121 -0.00077
Ge6 0.00002 0.00054 0.00112
Ge7 0.00062 0.00017 0.00001
Ge8 -0.00028 0.00241 -0.00029
Ge9 0.00017 0.00043 -0.01374
Ge10 -0.00052 -0.00273 0.00200
Ge11 -0.00183 0.00112 -0.00151
Ge12 -0.00041 0.00006 0.00073
Se1 -0.00696 -0.00433 -0.00228
Se2 -0.00009 -0.00004 -0.00060
Se3 -0.00184 -0.00090 0.00018
Se4 -0.00054 0.00063 -0.00050
Se5 -0.00024 -0.00020 0.00049
Se6 -0.00117 -0.00265 -0.00040
Se7 -0.00274 0.00016 -0.00212
Se8 -0.00067 0.00113 -0.00068
Se9 -0.00049 0.00025 0.00032
Se10 0.00032 -0.00041 0.00011
Se11 -0.00038 -0.00152 0.00071
Se12 -0.00093 -0.00050 -0.00044
Se13 0.00211 0.00181 -0.00101
Se14 0.00023 -0.00055 -0.00153
Se15 -0.00016 -0.00041 -0.00267
Se16 0.00074 -0.00002 -0.01359
Se17 -0.00042 -0.00151 -0.00053
Se18 0.00008 -0.00073 0.00026
Se19 -0.00032 0.00023 -0.00043
Se20 -0.00006 -0.00073 0.00080
Se21 -0.00023 -0.00020 -0.00058
Se22 0.00108 0.00028 0.00068
Se23 -0.00043 -0.00059 -0.00077
Se24 0.00807 0.00502 -0.00312
Se25 0.00180 -0.00053 -0.00126
Se26 -0.00055 -0.00047 0.00140
Se27 0.00014 -0.00007 0.00012
Se28 -0.00043 0.00057 0.00012
Se29 -0.00003 0.00061 0.00015
Se30 0.00044 -0.00024 0.00009
Se31 -0.00201 -0.00196 -0.00136
Se32 0.00015 -0.00027 0.00204
Se33 0.00164 -0.00052 0.07652
Se34 -0.00164 0.00083 -0.01233
Se35 -0.00013 0.00147 -0.00016
Se36 0.00018 0.00097 0.00271
Y1 0.00194 -0.00123 0.00303
Y2 0.00009 -0.00028 -0.00096
Y3 -0.01904 0.01120 -0.01946
Y4 0.01727 -0.01119 -0.01930
La1 -0.00015 -0.00073 0.00113
La2 -0.00054 0.00157 0.00387
La3 -0.00060 -0.00037 0.00090
La4 0.00001 0.00095 -0.00126

Se34 moved by 0.01500 -0.00002 0.00000; energy -294489.569951
Li1 -0.00068 -0.00006 0.00060
Li2 0.00178 0.00022 -0.00011
Li3 0.00164 -0.00105 0.00073
Li4 -0.00003 0.00039 0.00146
Cl1 -0.00030 -0.00004 -0.00048
Cl2 0.00296 0.00028 -0.00264
Cl3 0.00110 -0.00033 -0.00004
Cl4 0.00061 0.00093 0.00023
Ge1 0.00040 0.00067 -0.00063
Ge2 -0.00044 0.00286 0.00049
Ge3 0.00364 0.00168 -0.00202
Ge4 0.06491 0.07100 -0.00009
Ge5 0.00000 -0.00048 0.00062
Ge6 0.00191 0.00044 0.00128
Ge7 0.00027 0.00043 0.00020
Ge8 0.00031 0.00075 -0.00026
Ge9 0.00280 0.00039 0.00143
Ge10 0.00097 -0.00015 -0.00063
Ge11 -0.00066 -0.00002 -0.00023
Ge12 0.00073 -0.00020 -0.00081
Se1 0.00393 0.00534 -0.00628
Se2 0.00004 -0.00050 -0.00008
Se3 0.00022 0.00023 -0.00045
Se4 -0.00052 0.00074 -0.00018
Se5 -0.00017 -0.00073 -0.00037
Se6 0.00317 0.00302 0.00528
Se7 0.00367 -0.00414 0.00064
Se8 -0.00086 0.00079 0.00054
Se9 -0.00031 -0.00008 0.00061
Se10 0.00011 -0.00020 0.00014
Se11 -0.00085 -0.00133 0.00009
Se12 -0.00089 0.00067 -0.00081
Se13 -0.00108 0.00135 0.00085
Se14 -0.00086 -0.00203 0.00100
Se15 -0.00147 -0.00014 -0.00178
Se16 -0.00007 -0.00011 0.00002
Se17 -0.00359 -0.00736 -0.00005
Se18 -0.00030 -0.00044 0.00051
Se19 -0.00093 -0.00003 0.00045
Se20 -0.00006 -0.00045 0.00002
Se21 -0.00042 0.00235 -0.00349
Se22 0.00132 0.00190 0.00145
Se23 -0.00050 -0.00047 -0.00023
Se24 -0.00040 0.00034 -0.00005
Se25 -0.00037 -0.00030 0.00033
Se26 -0.00020 -0.00035 -0.00023
Se27 0.00026 -0.00028 0.00002
Se28 0.00116 -0.00097 -0.00005
Se29 0.00004 0.00012 -0.00039
Se30 0.00027 0.00028 0.00077
Se31 -0.00004 -0.00006 0.00000
Se32 -0.00133 -0.00126 -0.00058
Se33 -0.00141 0.00009 0.00172
Se34 -0.12467 -0.04853 0.00805
Se35 -0.00012 0.00050 0.00020
Se36 -0.00028 0.00069 0.00001
Y1 0.02288 -0.01272 0.01768
Y2 0.00016 0.00045 -0.00027
Y3 0.02408 -0.01374 -0.02260
Y4 -0.00048 -0.00008 -0.00019
La1 -0.00012 -0.00053 0.00039
La2 0.00091 -0.00037 0.00031
La3 -0.00243 -0.00045 -0.00066
La4 0.00060 0.00107 -0.00146

Se34 moved by -0.01500 0.00002 0.00000; energy -294489.569963
Li1 0.00108 -0.00048 0.00016
Li2 0.00313 0.00127 -0.00044
Li3 0.00050 -0.00045 -0.00050
Li4 0.00037 0.00010 0.00097
Cl1 -0.00060 -0.00013 0.00000
Cl2 -0.00357 0.00014 0.00091
Cl3 -0.00024 -0.00006 -0.00024
Cl4 -0.00009 0.00085 0.00018
Ge1 0.00088 0.00045 -0.00062
Ge2 0.00061 -0.00342 0.00066
Ge3 -0.00175 0.00035 0.00097
Ge4 -0.06394 -0.06637 0.00110
Ge5 -0.00028 -0.00016 0.00038
Ge6 -0.00190 0.00076 -0.00073
Ge7 0.00091 0.00002 0.00014
Ge8 0.00051 0.00086 -0.00021
Ge9 -0.00318 -0.00107 -0.00188
Ge10 -0.00024 0.00005 -0.00073
Ge11 0.00126 0.00119 -0.00061
Ge12 -0.00155 0.00056 0.00062
Se1 -0.00336 -0.00435 0.00599
Se2 -0.00034 0.00009 -0.00025
Se3 0.00045 -0.00014 0.00012
Se4 -0.00013 0.00027 0.00030
Se5 -0.00030 -0.00017 -0.00014
Se6 -0.00492 -0.00758 -0.00479
Se7 -0.00471 0.00453 -0.00143
Se8 -0.00082 0.00128 -0.00003
Se9 -0.00045 0.00005 0.00051
Se10 0.00000 -0.00018 0.00009
Se11 -0.00050 -0.00094 0.00030
Se12 -0.00129 -0.00165 0.00049
Se13 0.00157 -0.00105 -0.00009
Se14 0.00139 0.00087 -0.00204
Se15 0.00109 -0.00050 0.00104
Se16 0.00040 0.00007 -0.00012
Se17 0.00261 0.00619 -0.00078
Se18 0.00046 -0.00079 0.00049
Se19 0.00003 -0.00009 0.00021
Se20 -0.00023 -0.00049 0.00008
Se21 -0.00020 -0.00232 0.00339
Se22 -0.00137 -0.00197 -0.00143
Se23 -0.00058 -0.00049 -0.00033
Se24 0.00079 0.00034 0.00035
Se25 -0.00019 -0.00026 0.00028
Se26 -0.00074 -0.00058 0.00003
Se27 -0.00004 0.00002 -0.00007
Se28 -0.00144 0.00160 0.00014
Se29 0.00001 0.00008 -0.00037
Se30 0.00057 -0.00082 -0.00031
Se31 -0.00016 -0.00032 -0.00004
Se32 0.00156 0.00085 0.00093
Se33 0.00211 -0.00025 -0.00127
Se34 0.12289 0.04663 -0.00724
Se35 -0.00006 0.00048 0.00021
Se36 0.00037 0.00025 -0.00016
Y1 -0.02092 0.01247 -0.01684
Y2 0.00023 0.00046 -0.00022
Y3 -0.02508 0.01341 0.02118
Y4 -0.00121 0.00092 -0.00011
La1 0.00017 -0.00066 0.00022
La2 0.00004 0.00063 0.00011
La3 0.00085 0.00031 0.00055
La4 -0.00047 -0.00062 0.00093

Se34 moved by 0.00723 0.01314 0.00000; energy -294489.569487
Li1 0.00012 -0.00023 0.00027
Li2 0.00147 -0.00014 -0.00016
Li3 0.00017 -0.00131 -0.00071
Li4 0.00006 0.00022 0.00143
Cl1 -0.00050 0.00035 -0.00045
Cl2 0.00090 -0.00010 -0.00154
Cl3 0.00154 -0.00044 0.00016
Cl4 0.00064 0.00064 0.00031
Ge1 0.00062 -0.00014 -0.00072
Ge2 0.00088 -0.00098 0.00059
Ge3 0.00440 0.00189 -0.00373
Ge4 0.08277 0.11453 -0.00125
Ge5 -0.00012 -0.00089 0.00074
Ge6 0.00086 0.00034 0.00160
Ge7 0.00076 -0.00100 0.00050
Ge8 0.00028 0.00061 -0.00022
Ge9 0.00315 0.00045 0.00336
Ge10 0.00132 -0.00014 -0.00063
Ge11 -0.00292 -0.00039 -0.00012
Ge12 -0.00054 -0.00055 -0.00106
Se1 0.00661 0.00402 -0.00776
Se2 -0.00024 0.00021 0.00021
Se3 0.00039 0.00036 -0.00039
Se4 -0.00041 0.00090 -0.00053
Se5 -0.00026 -0.00015 -0.00077
Se6 0.00598 0.00187 0.00725
Se7 -0.00152 -0.00003 -0.00033
Se8 -0.00253 0.00069 -0.00085
Se9 -0.00050 0.00014 0.00069
Se10 0.00007 -0.00014 0.00010
Se11 0.00029 -0.00065 0.00014
Se12 -0.00025 0.00133 -0.00095
Se13 -0.00121 0.00808 0.00134
Se14 0.00096 -0.00006 -0.00129
Se15 -0.00060 -0.00251 -0.00014
Se16 -0.00003 -0.00039 -0.00007
Se17 0.00395 0.00888 -0.00147
Se18 -0.00022 -0.00044 0.00104
Se19 -0.00112 0.00002 0.00064
Se20 -0.00004 -0.00035 -0.00008
Se21 0.00165 0.00455 -0.00566
Se22 0.00323 0.00376 0.00273
Se23 -0.00046 -0.00043 -0.00025
Se24 -0.00066 0.00042 -0.00023
Se25 -0.00027 -0.00020 0.00042
Se26 -0.00300 -0.00020 0.00230
Se27 -0.00016 0.00026 -0.00031
Se28 -0.00039 0.00108 0.00018
Se29 0.00015 0.00017 -0.00046
Se30 0.00112 0.00057 0.00055
Se31 -0.00010 -0.00022 0.00000
Se32 0.00027 0.00016 0.00093
Se33 -0.00029 -0.00243 0.00033
Se34 -0.10479 -0.15716 0.00467
Se35 -0.00008 0.00060 0.00017
Se36 -0.00017 0.00083 -0.00075
Y1 0.00193 0.00665 0.00103
Y2 -0.00011 0.00004 -0.00004
Y3 0.00163 0.00795 -0.00298
Y4 -0.00099 0.00082 -0.00064
La1 -0.00058 -0.00096 0.00036
La2 0.00053 0.00066 0.00077
La3 -0.00148 0.00100 -0.00023
La4 -0.00213 -0.00244 0.00197

Se34 moved by -0.00723 -0.01314 0.00000; energy -294489.569536
Li1 0.00028 -0.00031 0.00050
Li2 0.00344 0.00162 -0.00040
Li3 0.00195 -0.00021 0.00092
Li4 0.00028 0.00027 0.00100
Cl1 -0.00039 -0.00053 -0.00001
Cl2 -0.00140 0.00051 -0.00025
Cl3 -0.00067 0.00005 -0.00044
Cl4 -0.00012 0.00114 0.00011
Ge1 0.00064 0.00126 -0.00053
Ge2 -0.00072 0.00033 0.00056
Ge3 -0.00245 0.00016 0.00262
Ge4 -0.07698 -0.10491 0.00212
Ge5 -0.00017 0.00024 0.00026
Ge6 -0.00084 0.00082 -0.00100
Ge7 0.00042 0.00145 -0.00016
Ge8 0.00053 0.00099 -0.00024
Ge9 -0.00347 -0.00112 -0.00374
Ge10 -0.00057 0.00004 -0.00073
Ge11 0.00354 0.00141 -0.00075
Ge12 -0.00030 0.00090 0.00086
Se1 -0.00587 -0.00302 0.00736
Se2 -0.00006 -0.00060 -0.00053
Se3 0.00028 -0.00026 0.00006
Se4 -0.00024 0.00011 0.00065
Se5 -0.00021 -0.00074 0.00025
Se6 -0.00759 -0.00644 -0.00667
Se7 0.00034 0.00056 -0.00049
Se8 0.00087 0.00139 0.00137
Se9 -0.00025 -0.00017 0.00043
Se10 0.00003 -0.00024 0.00013
Se11 -0.00164 -0.00159 0.00025
Se12 -0.00191 -0.00229 0.00061
Se13 0.00176 -0.00799 -0.00060
Se14 -0.00042 -0.00106 0.00021
Se15 0.00018 0.00185 -0.00063
Se16 0.00036 0.00034 -0.00003
Se17 -0.00484 -0.00967 0.00062
Se18 0.00038 -0.00079 -0.00004
Se19 0.00021 -0.00014 0.00002
Se20 -0.00024 -0.00059 0.00018
Se21 -0.00235 -0.00456 0.00562
Se22 -0.00333 -0.00386 -0.00275
Se23 -0.00062 -0.00053 -0.00030
Se24 0.00104 0.00026 0.00053
Se25 -0.00029 -0.00036 0.00019
Se26 0.00208 -0.00074 -0.00250
Se27 0.00039 -0.00053 0.00025
Se28 0.00008 -0.00041 -0.00008
Se29 -0.00010 0.00003 -0.00030
Se30 -0.00028 -0.00111 -0.00009
Se31 -0.00008 -0.00017 -0.00004
Se32 0.00000 -0.00054 -0.00056
Se33 0.00096 0.00225 0.00017
Se34 0.09831 0.14927 -0.00398
Se35 -0.00011 0.00039 0.00025
Se36 0.00026 0.00012 0.00058
Y1 -0.00010 -0.00651 -0.00068
Y2 0.00050 0.00087 -0.00044
Y3 -0.00294 -0.00773 0.00237
Y4 -0.00069 0.00001 0.00033
La1 0.00062 -0.00024 0.00025
La2 0.00045 -0.00040 -0.00034
La3 -0.00012 -0.00111 0.00013
La4 0.00221 0.00281 -0.00246

Se34 moved by 0.00002 0.00002 0.01500; energy -294489.570300
Li1 0.00012 -0.00021 0.00058
Li2 0.00168 0.00020 0.00008
Li3 0.00131 -0.00136 0.00047
Li4 0.00012 0.00023 0.00140
Cl1 -0.00036 -0.00011 -0.00047
Cl2 -0.00119 0.00028 -0.00061
Cl3 0.00110 -0.00037 -0.00004
Cl4 0.00041 0.00099 -0.00037
Ge1 0.00021 0.00166 -0.00064
Ge2 0.00001 -0.00021 0.00086
Ge3 -0.00006 -0.00160 -0.00297
Ge4 -0.00099 -0.00118 0.01319
Ge5 -0.00017 -0.00036 -0.00031
Ge6 0.00231 -0.00046 0.00194
Ge7 0.00130 -0.00151 0.00037
Ge8 0.00045 0.00071 -0.00085
Ge9 0.00071 0.00236 -0.00249
Ge10 0.00047 0.00007 -0.00196
Ge11 0.00032 0.00063 -0.00135
Ge12 -0.00254 0.00073 0.00109
Se1 -0.00639 -0.00424 0.00232
Se2 -0.00005 -0.00045 -0.00076
Se3 0.00056 -0.00012 0.00030
Se4 -0.00050 0.00076 0.00054
Se5 -0.00029 -0.00013 -0.00115
Se6 0.00604 0.00286 0.00229
Se7 -0.00082 0.00005 -0.00185
Se8 0.00091 0.00086 0.00102
Se9 -0.00011 -0.00021 0.00060
Se10 0.00002 -0.00018 0.00033
Se11 -0.00075 -0.00096 0.00039
Se12 -0.00116 0.00017 -0.00061
Se13 0.00040 -0.00001 -0.00166
Se14 -0.00179 -0.00254 0.00141
Se15 0.00045 -0.00025 0.01401
Se16 0.00024 -0.00001 0.00229
Se17 -0.00054 0.00000 -0.00328
Se18 0.00005 0.00031 0.00086
Se19 -0.00028 0.00020 0.00103
Se20 -0.00025 -0.00035 0.00043
Se21 -0.00311 -0.00163 -0.00020
Se22 0.00125 0.00043 -0.00064
Se23 -0.00049 -0.00059 0.00017
Se24 -0.00011 0.00004 0.00076
Se25 -0.00025 -0.00024 0.00129
Se26 -0.00296 -0.00033 0.00193
Se27 -0.00017 0.00011 -0.00007
Se28 0.00001 0.00004 -0.00012
Se29 0.00002 0.00010 -0.00005
Se30 0.00055 -0.00074 -0.00027
Se31 -0.00010 -0.00014 0.00097
Se32 0.00199 0.00154 0.00149
Se33 -0.00075 0.00025 0.01288
Se34 0.00664 0.00161 -0.07834
Se35 -0.00010 0.00047 0.00052
Se36 0.00002 -0.00048 0.00022
Y1 0.01895 -0.01192 0.01806
Y2 0.00033 0.00057 -0.00101
Y3 -0.02045 0.01356 0.02173
Y4 0.00015 -0.00093 -0.00322
La1 -0.00009 -0.00073 -0.00055
La2 -0.00078 0.00116 -0.00344
La3 -0.00160 0.00057 0.00097
La4 0.00012 0.00106 0.00047

Se34 moved by -0.00002 -0.00002 -0.01500; energy -294489.570289
Li1 0.00028 -0.00033 0.00018
Li2 0.00324 0.00129 -0.00064
Li3 0.00083 -0.00014 -0.00024
Li4 0.00022 0.00027 0.00104
Cl1 -0.00053 -0.00006 0.00001
Cl2 0.00066 0.00013 -0.00117
Cl3 -0.00024 -0.00002 -0.00024
Cl4 0.00010 0.00079 0.00078
Ge1 0.00105 -0.00053 -0.00061
Ge2 0.00012 -0.00040 0.00029
Ge3 0.00191 0.00358 0.00193
Ge4 0.00056 0.00225 -0.01214
Ge5 -0.00009 -0.00029 0.00132
Ge6 -0.00219 0.00165 -0.00133
Ge7 -0.00013 0.00198 -0.00003
Ge8 0.00036 0.00091 0.00039
Ge9 -0.00112 -0.00307 0.00203
Ge10 0.00023 -0.00019 0.00059
Ge11 0.00038 0.00053 0.00048
Ge12 0.00176 -0.00038 -0.00131
Se1 0.00697 0.00517 -0.00247
Se2 -0.00025 0.00005 0.00043
Se3 0.00011 0.00022 -0.00064
Se4 -0.00016 0.00025 -0.00044
Se5 -0.00018 -0.00077 0.00065
Se6 -0.00779 -0.00749 -0.00191
Se7 -0.00033 0.00048 0.00104
Se8 -0.00256 0.00121 -0.00050
Se9 -0.00064 0.00018 0.00052
Se10 0.00009 -0.00020 -0.00010
Se11 -0.00061 -0.00130 0.00001
Se12 -0.00101 -0.00110 0.00025
Se13 0.00006 0.00015 0.00240
Se14 0.00227 0.00136 -0.00244
Se15 -0.00084 -0.00036 -0.01427
Se16 0.00010 -0.00003 -0.00240
Se17 -0.00047 -0.00119 0.00244
Se18 0.00011 -0.00154 0.00014
Se19 -0.00060 -0.00032 -0.00039
Se20 -0.00004 -0.00059 -0.00033
Se21 0.00240 0.00171 0.00000
Se22 -0.00126 -0.00042 0.00070
Se23 -0.00059 -0.00037 -0.00072
Se24 0.00052 0.00065 -0.00044
Se25 -0.00031 -0.00032 -0.00068
Se26 0.00206 -0.00060 -0.00217
Se27 0.00039 -0.00038 0.00001
Se28 -0.00031 0.00060 0.00021
Se29 0.00003 0.00009 -0.00070
Se30 0.00028 0.00021 0.00074
Se31 -0.00010 -0.00025 -0.00100
Se32 -0.00177 -0.00195 -0.00115
Se33 0.00145 -0.00041 -0.01283
Se34 -0.00819 0.00078 0.07913
Se35 -0.00008 0.00052 -0.00010
Se36 0.00007 0.00142 -0.00037
Y1 -0.01635 0.01135 -0.01725
Y2 0.00006 0.00035 0.00052
Y3 0.02009 -0.01423 -0.02307
Y4 -0.00186 0.00179 0.00294
La1 0.00013 -0.00046 0.00117
La2 0.00171 -0.00087 0.00383
La3 0.00000 -0.00071 -0.00107
La4 0.00000 -0.00064 -0.00102

Se35 moved by 0.01500 -0.00002 0.00000; energy -294489.570199
Li1 0.00017 -0.00029 0.00040
Li2 0.00244 0.00075 -0.00025
Li3 0.00130 -0.00063 0.00008
Li4 0.00002 0.00020 0.00103
Cl1 -0.00041 -0.00008 -0.00021
Cl2 -0.00021 0.00024 -0.00088
Cl3 0.00048 -0.00018 -0.00016
Cl4 0.00027 0.00095 0.00015
Ge1 0.00145 0.00096 -0.00135
Ge2 0.00022 -0.00007 0.00057
Ge3 0.00268 0.00002 0.00065
Ge4 0.00035 0.00059 0.00051
Ge5 0.00141 -0.00469 0.00046
Ge6 -0.00011 0.00056 0.00045
Ge7 0.00178 0.00059 0.00101
Ge8 -0.00116 0.00091 -0.00022
Ge9 0.00147 -0.00125 -0.00157
Ge10 0.05026 -0.06294 0.00095
Ge11 0.00024 0.00060 -0.00038
Ge12 -0.00041 0.00018 -0.00016
Se1 0.00008 0.00056 0.00001
Se2 -0.00028 -0.00054 -0.00023
Se3 0.00028 0.00066 -0.00009
Se4 -0.00033 0.00104 -0.00017
Se5 -0.00031 -0.00077 -0.00026
Se6 -0.00108 -0.00229 0.00016
Se7 -0.00062 0.00026 -0.00044
Se8 -0.00043 -0.00024 0.00084
Se9 -0.00110 0.00083 -0.00013
Se10 -0.00055 -0.00229 0.00009
Se11 -0.00073 -0.00116 0.00015
Se12 -0.00103 -0.00028 -0.00029
Se13 0.00026 0.00011 0.00037
Se14 0.00036 -0.00042 -0.00057
Se15 -0.00048 -0.00031 -0.00030
Se16 -0.00283 0.00762 0.00003
Se17 -0.00059 -0.00050 -0.00041
Se18 -0.00082 -0.00078 0.00181
Se19 -0.00025 -0.00505 -0.00243
Se20 0.00079 -0.00257 -0.00321
Se21 -0.00030 0.00001 -0.00014
Se22 -0.00004 -0.00003 0.00003
Se23 0.00010 -0.00232 0.00238
Se24 0.00045 -0.00453 0.00263
Se25 0.00013 0.00033 0.00034
Se26 -0.00001 -0.00194 -0.00078
Se27 -0.00094 0.00073 0.00106
Se28 -0.00015 0.00023 0.00006
Se29 0.00498 0.00830 -0.00032
Se30 0.00030 0.00009 0.00024
Se31 0.00137 0.00244 0.00005
Se32 0.00020 -0.00009 0.00023
Se33 0.00003 -0.00017 0.00024
Se34 -0.00019 0.00014 0.00034
Se35 -0.09132 0.04728 -0.00406
Se36 -0.00067 0.00023 -0.00118
Y1 0.00092 0.00001 0.00013
Y2 0.01728 0.01135 0.01459
Y3 -0.00070 -0.00003 -0.00027
Y4 0.00083 -0.00017 0.00108
La1 0.01372 0.00814 -0.01125
La2 0.00195 -0.00081 -0.00113
La3 -0.00076 -0.00015 0.00009
La4 0.00026 0.00071 -0.00030

Se35 moved by -0.01500 0.00002 0.00000; energy -294489.570203
Li1 0.00022 -0.00025 0.00037
Li2 0.00249 0.00074 -0.00031
Li3 0.00084 -0.00087 0.00014
Li4 0.00033 0.00029 0.00141
Cl1 -0.00048 -0.00009 -0.00026
Cl2 -0.00030 0.00016 -0.00091
Cl3 0.00037 -0.00020 -0.00012
Cl4 0.00024 0.00084 0.00027
Ge1 -0.00023 0.00016 0.00012
Ge2 -0.00007 -0.00053 0.00058
Ge3 -0.00080 0.00196 -0.00172
Ge4 -0.00035 0.00112 0.00052
Ge5 -0.00159 0.00405 0.00055
Ge6 0.00019 0.00066 0.00012
Ge7 -0.00064 -0.00012 -0.00068
Ge8 0.00195 0.00068 -0.00024
Ge9 -0.00186 0.00052 0.00115
Ge10 -0.04944 0.06082 -0.00229
Ge11 0.00041 0.00053 -0.00047
Ge12 -0.00038 0.00019 -0.00004
Se1 0.00042 0.00035 -0.00016
Se2 -0.00001 0.00014 -0.00009
Se3 0.00038 -0.00056 -0.00024
Se4 -0.00034 -0.00003 0.00027
Se5 -0.00015 -0.00012 -0.00025
Se6 -0.00075 -0.00236 0.00021
Se7 -0.00051 0.00023 -0.00036
Se8 -0.00124 0.00234 -0.00033
Se9 0.00035 -0.00087 0.00126
Se10 0.00068 0.00185 0.00015
Se11 -0.00063 -0.00111 0.00024
Se12 -0.00116 -0.00065 -0.00004
Se13 0.00021 0.00007 0.00038
Se14 0.00015 -0.00075 -0.00047
Se15 0.00009 -0.00030 -0.00037
Se16 0.00315 -0.00771 -0.00013
Se17 -0.00038 -0.00063 -0.00043
Se18 0.00099 -0.00043 -0.00076
Se19 -0.00063 0.00486 0.00303
Se20 -0.00108 0.00167 0.00337
Se21 -0.00038 0.00004 -0.00001
Se22 0.00001 0.00001 0.00002
Se23 -0.00118 0.00141 -0.00300
Se24 -0.00003 0.00514 -0.00227
Se25 -0.00068 -0.00089 0.00027
Se26 -0.00091 0.00103 0.00057
Se27 0.00119 -0.00101 -0.00113
Se28 -0.00015 0.00042 0.00004
Se29 -0.00482 -0.00796 -0.00043
Se30 0.00052 -0.00062 0.00022
Se31 -0.00153 -0.00279 -0.00009
Se32 0.00003 -0.00031 0.00013
Se33 0.00066 0.00002 0.00016
Se34 -0.00012 0.00008 0.00036
Se35 0.09095 -0.04488 0.00436
Se36 0.00077 0.00072 0.00095
Y1 0.00096 0.00018 0.00016
Y2 -0.01696 -0.01009 -0.01471
Y3 -0.00057 0.00017 -0.00042
Y4 -0.00251 0.00099 -0.00139
La1 -0.01372 -0.00910 0.01160
La2 -0.00098 0.00106 0.00156
La3 -0.00084 0.00001 -0.00021
La4 -0.00015 -0.00028 -0.00021

Se35 moved by 0.00723 0.01314 0.00000; energy -294489.570123
Li1 0.00017 -0.00025 0.00040
Li2 0.00239 0.00102 -0.00012
Li3 0.00146 -0.00048 0.00015
Li4 0.00008 0.00030 0.00105
Cl1 -0.00042 -0.00016 -0.00021
Cl2 -0.00016 0.00034 -0.00085
Cl3 0.00027 -0.00009 0.00015
Cl4 0.00020 0.00102 0.00010
Ge1 0.00126 0.00026 0.00020
Ge2 0.00044 -0.00079 0.00058
Ge3 -0.00035 0.00142 -0.00346
Ge4 -0.00044 0.00112 0.00062
Ge5 -0.00068 -0.00561 0.00021
Ge6 -0.00052 -0.00024 0.00037
Ge7 0.00152 -0.00044 -0.00065
Ge8 0.00215 0.00044 -0.00011
Ge9 -0.00151 0.00036 0.00252
Ge10 -0.01798 0.05570 -0.00076
Ge11 0.00018 0.00051 -0.00044
Ge12 -0.00077 -0.00083 0.00017
Se1 0.00050 0.00032 -0.00036
Se2 -0.00016 0.00020 -0.00032
Se3 0.00097 0.00142 -0.00075
Se4 0.00055 0.00176 0.00037
Se5 -0.00049 -0.00006 -0.00017
Se6 -0.00076 -0.00238 0.00036
Se7 -0.00078 0.00025 -0.00045
Se8 -0.00216 0.00210 0.00022
Se9 -0.00227 0.00203 -0.00115
Se10 -0.00096 0.00362 0.00003
Se11 -0.00068 -0.00104 0.00019
Se12 0.00070 -0.00084 -0.00140
Se13 0.00039 0.00019 0.00036
Se14 0.00061 -0.00008 -0.00026
Se15 -0.00012 -0.00012 0.00047
Se16 -0.00641 0.01583 0.00019
Se17 -0.00053 -0.00076 -0.00024
Se18 -0.00074 -0.00336 0.00187
Se19 -0.00338 0.00047 0.00313
Se20 -0.00184 0.00168 0.00226
Se21 -0.00030 0.00013 -0.00015
Se22 0.00001 0.00011 0.00011
Se23 -0.00181 0.00128 -0.00207
Se24 -0.00252 0.00069 -0.00268
Se25 -0.00099 0.00055 0.00022
Se26 -0.00180 0.00091 0.00003
Se27 -0.00204 0.00147 0.00224
Se28 -0.00024 0.00034 0.00011
Se29 0.00642 0.00646 -0.00027
Se30 0.00203 -0.00008 0.00152
Se31 0.00146 0.00325 0.00007
Se32 0.00044 0.00026 -0.00011
Se33 0.00039 0.00011 -0.00064
Se34 -0.00016 0.00022 0.00032
Se35 -0.00512 -0.11380 -0.00493
Se36 -0.00055 -0.00237 -0.00121
Y1 0.00123 -0.00036 -0.00001
Y2 0.01692 0.01864 0.01357
Y3 -0.00022 -0.00040 -0.00015
Y4 0.00184 -0.00235 0.00293
La1 0.01241 0.01334 -0.00942
La2 0.00300 -0.00347 -0.00318
La3 -0.00053 -0.00101 0.00029
La4 0.00042 0.00124 -0.00083

Se35 moved by -0.00723 -0.01314 0.00000; energy -294489.570116
Li1 0.00022 -0.00030 0.00037
Li2 0.00253 0.00047 -0.00043
Li3 0.00069 -0.00102 0.00007
Li4 0.00026 0.00019 0.00139
Cl1 -0.00047 -0.00002 -0.00026
Cl2 -0.00035 0.00007 -0.00094
Cl3 0.00059 -0.00029 -0.00043
Cl4 0.00031 0.00077 0.00032
Ge1 -0.00002 0.00085 -0.00142
Ge2 -0.00028 0.00019 0.00057
Ge3 0.00222 0.00056 0.00238
Ge4 0.00044 0.00058 0.00041
Ge5 0.00044 0.00497 0.00079
Ge6 0.00059 0.00144 0.00020
Ge7 -0.00036 0.00089 0.00097
Ge8 -0.00137 0.00116 -0.00035
Ge9 0.00111 -0.00110 -0.00293
Ge10 0.02025 -0.05746 -0.00060
Ge11 0.00047 0.00062 -0.00040
Ge12 -0.00002 0.00119 -0.00037
Se1 0.00000 0.00060 0.00021
Se2 -0.00014 -0.00060 -0.00001
Se3 -0.00030 -0.00132 0.00041
Se4 -0.00121 -0.00075 -0.00027
Se5 0.00001 -0.00083 -0.00033
Se6 -0.00107 -0.00226 0.00001
Se7 -0.00035 0.00023 -0.00036
Se8 0.00049 0.00000 0.00029
Se9 0.00150 -0.00205 0.00226
Se10 0.00108 -0.00396 0.00021
Se11 -0.00068 -0.00123 0.00019
Se12 -0.00285 -0.00011 0.00105
Se13 0.00008 -0.00001 0.00039
Se14 -0.00010 -0.00109 -0.00079
Se15 -0.00027 -0.00050 -0.00114
Se16 0.00676 -0.01628 -0.00029
Se17 -0.00043 -0.00037 -0.00061
Se18 0.00089 0.00214 -0.00080
Se19 0.00252 -0.00055 -0.00246
Se20 0.00155 -0.00258 -0.00212
Se21 -0.00037 -0.00008 -0.00001
Se22 -0.00003 -0.00013 -0.00006
Se23 0.00072 -0.00220 0.00148
Se24 0.00296 0.00002 0.00299
Se25 0.00045 -0.00111 0.00039
Se26 0.00089 -0.00182 -0.00024
Se27 0.00225 -0.00172 -0.00229
Se28 -0.00006 0.00030 -0.00001
Se29 -0.00627 -0.00623 -0.00048
Se30 -0.00118 -0.00046 -0.00104
Se31 -0.00163 -0.00363 -0.00010
Se32 -0.00020 -0.00066 0.00046
Se33 0.00030 -0.00026 0.00103
Se34 -0.00015 0.00000 0.00038
Se35 0.00218 0.11515 0.00502
Se36 0.00063 0.00331 0.00095
Y1 0.00064 0.00054 0.00030
Y2 -0.01589 -0.01687 -0.01300
Y3 -0.00106 0.00053 -0.00053
Y4 -0.00356 0.00319 -0.00327
La1 -0.01191 -0.01394 0.00929
La2 -0.00207 0.00374 0.00364
La3 -0.00107 0.00087 -0.00040
La4 -0.00029 -0.00080 0.00031

Se35 moved by 0.00002 0.00002 0.01500; energy -294489.570447
Li1 0.00023 -0.00026 0.00018
Li2 0.00250 0.00071 -0.00063
Li3 0.00156 -0.00055 -0.00066
Li4 0.00009 0.00025 0.00110
Cl1 -0.00045 -0.00012 -0.00006
Cl2 -0.00026 0.00023 -0.00073
Cl3 0.00034 -0.00007 0.00012
Cl4 0.00024 0.00074 0.00055
Ge1 -0.00093 -0.00093 0.00074
Ge2 0.00016 -0.00033 -0.00011
Ge3 0.00207 -0.00146 -0.00272
Ge4 -0.00011 0.00100 -0.00037
Ge5 -0.00011 -0.00044 0.00094
Ge6 0.00041 0.00171 0.00015
Ge7 0.00268 0.00170 0.00195
Ge8 0.00043 0.00081 -0.00144
Ge9 -0.00141 0.00232 -0.00241
Ge10 0.00177 -0.00079 0.01145
Ge11 0.00029 0.00050 -0.00110
Ge12 -0.00072 -0.00094 -0.00007
Se1 0.00024 0.00026 0.00032
Se2 -0.00012 0.00015 0.00011
Se3 0.00080 0.00054 -0.00073
Se4 -0.00122 -0.00011 -0.00053
Se5 -0.00022 -0.00082 -0.00009
Se6 -0.00098 -0.00214 0.00060
Se7 -0.00050 0.00035 -0.00005
Se8 -0.00089 0.00170 0.00003
Se9 0.00136 -0.00163 0.00205
Se10 0.00019 -0.00006 -0.00145
Se11 -0.00039 -0.00121 0.00073
Se12 -0.00240 -0.00049 0.00050
Se13 0.00025 0.00009 0.00064
Se14 0.00003 -0.00073 -0.00045
Se15 -0.00032 0.00051 -0.00003
Se16 -0.00013 -0.00019 -0.00283
Se17 -0.00042 -0.00077 0.00147
Se18 -0.00074 -0.00004 0.00922
Se19 -0.00371 0.00533 0.00084
Se20 -0.00279 0.00052 -0.00042
Se21 -0.00045 -0.00010 0.00046
Se22 0.00009 0.00019 0.00046
Se23 0.00163 -0.00106 -0.00093
Se24 0.00328 -0.00459 0.00059
Se25 -0.00032 -0.00022 0.00041
Se26 -0.00042 -0.00123 -0.00062
Se27 -0.00205 0.00136 0.00170
Se28 -0.00040 0.00078 0.00074
Se29 0.00028 0.00048 -0.00175
Se30 0.00146 0.00003 0.00082
Se31 -0.00008 -0.00011 -0.00039
Se32 0.00034 -0.00010 0.00021
Se33 0.00044 -0.00080 0.00056
Se34 -0.00016 0.00006 0.00066
Se35 -0.00468 -0.00403 -0.05857
Se36 0.00116 0.00094 0.01172
Y1 0.00110 -0.00011 -0.00069
Y2 0.01547 0.01187 0.01660
Y3 -0.00084 0.00025 -0.00116
Y4 -0.00057 0.00176 0.00075
La1 -0.01078 -0.00828 0.01423
La2 0.00042 -0.00141 0.00110
La3 -0.00083 -0.00010 -0.00114
La4 -0.00091 -0.00094 -0.00257

Se35 moved by -0.00002 -0.00002 -0.01500; energy -294489.570442
Li1 0.00017 -0.00029 0.00058
Li2 0.00242 0.00078 0.00007
Li3 0.00057 -0.00096 0.00089
Li4 0.00026 0.00024 0.00133
Cl1 -0.00044 -0.00005 -0.00041
Cl2 -0.00025 0.00018 -0.00106
Cl3 0.00051 -0.00031 -0.00039
Cl4 0.00027 0.00104 -0.00014
Ge1 0.00222 0.00206 -0.00202
Ge2 0.00000 -0.00026 0.00125
Ge3 -0.00020 0.00348 0.00162
Ge4 0.00009 0.00072 0.00140
Ge5 -0.00020 -0.00017 0.00006
Ge6 -0.00035 -0.00052 0.00042
Ge7 -0.00145 -0.00123 -0.00157
Ge8 0.00046 0.00078 0.00098
Ge9 0.00100 -0.00301 0.00201
Ge10 -0.00142 0.00137 -0.01285
Ge11 0.00035 0.00063 0.00025
Ge12 -0.00009 0.00129 -0.00013
Se1 0.00026 0.00065 -0.00048
Se2 -0.00018 -0.00055 -0.00043
Se3 -0.00013 -0.00043 0.00039
Se4 0.00058 0.00113 0.00064
Se5 -0.00026 -0.00008 -0.00043
Se6 -0.00085 -0.00251 -0.00022
Se7 -0.00063 0.00014 -0.00076
Se8 -0.00078 0.00037 0.00050
Se9 -0.00213 0.00160 -0.00095
Se10 -0.00009 -0.00025 0.00169
Se11 -0.00096 -0.00106 -0.00034
Se12 0.00023 -0.00044 -0.00085
Se13 0.00023 0.00009 0.00011
Se14 0.00048 -0.00044 -0.00059
Se15 -0.00007 -0.00114 -0.00063
Se16 0.00043 0.00019 0.00272
Se17 -0.00053 -0.00037 -0.00232
Se18 0.00092 -0.00120 -0.00848
Se19 0.00288 -0.00549 -0.00019
Se20 0.00249 -0.00149 0.00047
Se21 -0.00021 0.00015 -0.00061
Se22 -0.00010 -0.00021 -0.00042
Se23 -0.00272 0.00006 0.00042
Se24 -0.00283 0.00523 -0.00026
Se25 -0.00024 -0.00036 0.00020
Se26 -0.00050 0.00030 0.00038
Se27 0.00225 -0.00162 -0.00174
Se28 0.00010 -0.00014 -0.00064
Se29 -0.00028 -0.00037 0.00100
Se30 -0.00062 -0.00056 -0.00035
Se31 -0.00013 -0.00029 0.00035
Se32 -0.00010 -0.00031 0.00014
Se33 0.00025 0.00065 -0.00017
Se34 -0.00015 0.00015 0.00004
Se35 0.00382 0.00307 0.05886
Se36 -0.00104 0.00001 -0.01154
Y1 0.00078 0.00029 0.00097
Y2 -0.01452 -0.01020 -0.01662
Y3 -0.00044 -0.00012 0.00049
Y4 -0.00112 -0.00090 -0.00103
La1 0.01124 0.00764 -0.01399
La2 0.00053 0.00169 -0.00070
La3 -0.00076 -0.00004 0.00103
La4 0.00100 0.00134 0.00204

Se36 moved by 0.01500 -0.00002 0.00000; energy -294489.570193
Li1 -0.00001 -0.00032 0.00061
Li2 0.00243 0.00075 -0.00031
Li3 0.00129 -0.00064 0.00015
Li4 0.00014 0.00023 0.00121
Cl1 -0.00039 -0.00008 -0.00027
Cl2 -0.00019 0.00024 -0.00092
Cl3 0.00045 -0.00014 -0.00009
Cl4 0.00036 0.00088 0.00026
Ge1 0.00080 0.00079 -0.00056
Ge2 0.00099 0.00008 0.00130
Ge3 0.00129 0.00076 -0.00050
Ge4 0.00176 0.00000 -0.00070
Ge5 -0.00019 -0.00031 0.00063
Ge6 -0.00005 0.00065 0.00026
Ge7 -0.00096 0.00030 0.00013
Ge8 0.00150 0.00126 -0.00108
Ge9 0.05162 -0.06439 -0.00094
Ge10 0.00210 -0.00092 0.00065
Ge11 0.00016 0.00048 -0.00056
Ge12 0.00107 -0.00414 -0.00034
Se1 0.00043 -0.00464 0.00259
Se2 -0.00029 -0.00056 -0.00019
Se3 0.00026 0.00061 -0.00034
Se4 -0.00034 0.00048 0.00003
Se5 0.00025 -0.00227 -0.00319
Se6 -0.00108 -0.00231 0.00020
Se7 -0.00013 -0.00111 -0.00107
Se8 -0.00088 0.00104 0.00028
Se9 -0.00038 -0.00010 0.00054
Se10 -0.00097 0.00066 -0.00098
Se11 -0.00061 -0.00098 0.00033
Se12 -0.00113 -0.00049 -0.00012
Se13 0.00033 0.00025 0.00042
Se14 0.00028 -0.00057 -0.00051
Se15 -0.00023 -0.00028 -0.00035
Se16 -0.00019 -0.00013 -0.00008
Se17 -0.00135 -0.00082 -0.00159
Se18 -0.00001 -0.00057 0.00051
Se19 -0.00063 0.00005 0.00021
Se20 0.00097 -0.00267 0.00330
Se21 -0.00029 0.00002 -0.00001
Se22 0.00015 0.00053 0.00016
Se23 -0.00062 -0.00084 -0.00038
Se24 0.00050 -0.00471 -0.00242
Se25 0.00017 -0.00176 0.00098
Se26 0.00002 0.00023 -0.00012
Se27 -0.00045 -0.00221 0.00001
Se28 -0.00090 0.00113 0.00071
Se29 -0.00010 0.00042 -0.00038
Se30 0.00510 0.00766 0.00044
Se31 -0.00005 -0.00009 -0.00009
Se32 0.00117 0.00251 0.00027
Se33 -0.00267 0.00698 0.00004
Se34 -0.00048 0.00004 0.00032
Se35 -0.00081 0.00022 0.00135
Se36 -0.09233 0.04959 0.00410
Y1 0.00088 0.00000 0.00020
Y2 0.01698 0.01139 -0.01500
Y3 0.00105 -0.00059 0.00101
Y4 0.00075 -0.00016 -0.00148
La1 0.00020 -0.00009 0.00036
La2 0.00044 0.00004 0.00017
La3 -0.00075 -0.00009 -0.00017
La4 0.01358 0.00873 0.01100

Se36 moved by -0.01500 0.00002 0.00000; energy -294489.570193
Li1 0.00040 -0.00022 0.00015
Li2 0.00249 0.00074 -0.00025
Li3 0.00084 -0.00087 0.00008
Li4 0.00020 0.00026 0.00122
Cl1 -0.00050 -0.00009 -0.00020
Cl2 -0.00031 0.00016 -0.00087
Cl3 0.00041 -0.00025 -0.00019
Cl4 0.00016 0.00091 0.00015
Ge1 0.00046 0.00032 -0.00069
Ge2 -0.00089 -0.00068 -0.00017
Ge3 0.00059 0.00124 -0.00056
Ge4 -0.00176 0.00168 0.00174
Ge5 -0.00008 -0.00032 0.00038
Ge6 0.00012 0.00056 0.00031
Ge7 0.00212 0.00013 0.00021
Ge8 -0.00073 0.00035 0.00063
Ge9 -0.05188 0.06157 0.00052
Ge10 -0.00137 0.00079 -0.00202
Ge11 0.00050 0.00067 -0.00029
Ge12 -0.00177 0.00450 0.00013
Se1 0.00008 0.00548 -0.00268
Se2 -0.00001 0.00017 -0.00011
Se3 0.00039 -0.00052 0.00000
Se4 -0.00032 0.00053 0.00008
Se5 -0.00071 0.00142 0.00273
Se6 -0.00075 -0.00234 0.00017
Se7 -0.00101 0.00164 0.00028
Se8 -0.00078 0.00103 0.00024
Se9 -0.00038 0.00007 0.00058
Se10 0.00110 -0.00105 0.00121
Se11 -0.00077 -0.00129 0.00005
Se12 -0.00104 -0.00045 -0.00022
Se13 0.00014 -0.00006 0.00033
Se14 0.00023 -0.00060 -0.00053
Se15 -0.00016 -0.00034 -0.00031
Se16 0.00052 0.00009 -0.00003
Se17 0.00039 -0.00030 0.00070
Se18 0.00017 -0.00066 0.00049
Se19 -0.00026 -0.00017 0.00045
Se20 -0.00127 0.00178 -0.00326
Se21 -0.00038 0.00003 -0.00014
Se22 -0.00019 -0.00055 -0.00011
Se23 -0.00046 -0.00012 -0.00018
Se24 -0.00008 0.00532 0.00266
Se25 -0.00074 0.00124 -0.00038
Se26 -0.00091 -0.00117 -0.00010
Se27 0.00070 0.00189 -0.00008
Se28 0.00062 -0.00049 -0.00062
Se29 0.00013 -0.00023 -0.00036
Se30 -0.00416 -0.00804 0.00003
Se31 -0.00015 -0.00030 0.00005
Se32 -0.00090 -0.00288 0.00009
Se33 0.00335 -0.00719 0.00035
Se34 0.00017 0.00018 0.00038
Se35 0.00063 0.00077 -0.00086
Se36 0.09220 -0.04713 -0.00420
Y1 0.00101 0.00019 0.00008
Y2 -0.01666 -0.01014 0.01416
Y3 -0.00231 0.00071 -0.00170
Y4 -0.00243 0.00098 0.00119
La1 -0.00016 -0.00110 0.00024
La2 0.00052 0.00023 0.00025
La3 -0.00085 -0.00005 0.00006
La4 -0.01349 -0.00807 -0.01126

Se36 moved by 0.00723 0.01314 0.00000; energy -294489.570137
Li1 0.00010 -0.00020 0.00059
Li2 0.00238 0.00104 -0.00043
Li3 0.00146 -0.00047 0.00007
Li4 0.00014 0.00028 0.00121
Cl1 -0.00039 -0.00017 -0.00027
Cl2 -0.00016 0.00034 -0.00096
Cl3 0.00039 -0.00007 -0.00004
Cl4 0.00000 0.00103 -0.00018
Ge1 0.00096 0.00005 -0.00066
Ge2 0.00058 -0.00065 -0.00013
Ge3 0.00050 0.00125 -0.00065
Ge4 -0.00122 0.00129 0.00334
Ge5 -0.00065 -0.00127 0.00034
Ge6 -0.00010 0.00057 0.00029
Ge7 0.00231 -0.00007 0.00003
Ge8 0.00145 0.00008 0.00047
Ge9 -0.01855 0.05535 -0.00056
Ge10 -0.00096 0.00072 -0.00348
Ge11 -0.00034 -0.00024 -0.00059
Ge12 -0.00121 -0.00500 -0.00014
Se1 -0.00251 0.00093 -0.00273
Se2 -0.00014 0.00022 0.00006
Se3 0.00094 0.00121 0.00023
Se4 -0.00029 0.00062 -0.00002
Se5 -0.00148 0.00131 0.00161
Se6 -0.00076 -0.00239 0.00001
Se7 -0.00185 0.00128 -0.00038
Se8 -0.00106 0.00106 0.00029
Se9 -0.00047 0.00002 0.00049
Se10 -0.00216 0.00150 -0.00220
Se11 0.00105 -0.00152 0.00141
Se12 -0.00108 -0.00037 -0.00018
Se13 0.00061 0.00053 0.00012
Se14 0.00041 -0.00047 -0.00052
Se15 -0.00018 -0.00021 -0.00037
Se16 0.00028 0.00011 0.00080
Se17 -0.00132 -0.00329 -0.00181
Se18 0.00003 -0.00081 0.00029
Se19 -0.00019 -0.00022 0.00064
Se20 -0.00187 0.00169 -0.00209
Se21 -0.00029 0.00012 0.00004
Se22 0.00114 0.00139 -0.00031
Se23 -0.00077 -0.00007 -0.00030
Se24 -0.00272 0.00062 0.00302
Se25 -0.00167 0.00113 0.00018
Se26 -0.00106 0.00040 -0.00005
Se27 -0.00098 0.00365 0.00006
Se28 -0.00198 0.00231 0.00169
Se29 0.00158 0.00019 -0.00170
Se30 0.00662 0.00591 0.00029
Se31 0.00029 0.00025 0.00025
Se32 0.00131 0.00367 0.00015
Se33 -0.00647 0.01429 -0.00035
Se34 -0.00012 0.00033 -0.00050
Se35 -0.00066 -0.00237 0.00120
Se36 -0.00351 -0.11252 0.00645
Y1 0.00126 -0.00037 0.00034
Y2 0.01688 0.01854 -0.01391
Y3 0.00217 -0.00268 0.00313
Y4 0.00164 -0.00232 -0.00338
La1 0.00038 0.00043 0.00090
La2 0.00086 -0.00038 -0.00004
La3 -0.00057 -0.00107 -0.00032
La4 0.01203 0.01357 0.00925

Se36 moved by -0.00723 -0.01314 0.00000; energy -294489.570130
Li1 0.00029 -0.00035 0.00018
Li2 0.00254 0.00045 -0.00013
Li3 0.00068 -0.00103 0.00015
Li4 0.00020 0.00022 0.00123
Cl1 -0.00050 0.00000 -0.00020
Cl2 -0.00035 0.00006 -0.00083
Cl3 0.00046 -0.00031 -0.00023
Cl4 0.00051 0.00076 0.00059
Ge1 0.00031 0.00106 -0.00059
Ge2 -0.00045 0.00005 0.00127
Ge3 0.00138 0.00074 -0.00042
Ge4 0.00121 0.00039 -0.00228
Ge5 0.00037 0.00062 0.00067
Ge6 0.00017 0.00063 0.00028
Ge7 -0.00117 0.00053 0.00030
Ge8 -0.00066 0.00151 -0.00092
Ge9 0.01967 -0.05765 0.00015
Ge10 0.00168 -0.00085 0.00210
Ge11 0.00099 0.00137 -0.00027
Ge12 0.00045 0.00536 -0.00006
Se1 0.00304 0.00002 0.00257
Se2 -0.00016 -0.00061 -0.00037
Se3 -0.00027 -0.00112 -0.00056
Se4 -0.00037 0.00040 0.00013
Se5 0.00101 -0.00216 -0.00208
Se6 -0.00107 -0.00226 0.00036
Se7 0.00071 -0.00076 -0.00042
Se8 -0.00060 0.00102 0.00023
Se9 -0.00028 -0.00005 0.00063
Se10 0.00225 -0.00187 0.00242
Se11 -0.00239 -0.00076 -0.00101
Se12 -0.00109 -0.00057 -0.00017
Se13 -0.00015 -0.00034 0.00063
Se14 0.00010 -0.00069 -0.00052
Se15 -0.00021 -0.00041 -0.00030
Se16 0.00006 -0.00014 -0.00091
Se17 0.00035 0.00216 0.00091
Se18 0.00013 -0.00041 0.00071
Se19 -0.00070 0.00011 0.00002
Se20 0.00158 -0.00258 0.00214
Se21 -0.00038 -0.00007 -0.00019
Se22 -0.00117 -0.00141 0.00036
Se23 -0.00031 -0.00088 -0.00026
Se24 0.00316 0.00009 -0.00272
Se25 0.00110 -0.00165 0.00042
Se26 0.00017 -0.00134 -0.00017
Se27 0.00121 -0.00388 -0.00012
Se28 0.00167 -0.00165 -0.00158
Se29 -0.00151 -0.00001 0.00093
Se30 -0.00569 -0.00640 0.00018
Se31 -0.00049 -0.00064 -0.00029
Se32 -0.00104 -0.00407 0.00020
Se33 0.00718 -0.01483 0.00074
Se34 -0.00020 -0.00010 0.00120
Se35 0.00047 0.00335 -0.00068
Se36 0.00088 0.11376 -0.00631
Y1 0.00061 0.00055 -0.00006
Y2 -0.01586 -0.01676 0.01236
Y3 -0.00347 0.00282 -0.00385
Y4 -0.00336 0.00317 0.00312
La1 -0.00032 -0.00159 -0.00030
La2 0.00010 0.00064 0.00046
La3 -0.00103 0.00093 0.00020
La4 -0.01146 -0.01256 -0.00904

Se36 moved by 0.00002 0.00002 0.01500; energy -294489.570451
Li1 0.00026 -0.00028 0.00030
Li2 0.00242 0.00079 -0.00063
Li3 0.00058 -0.00096 -0.00066
Li4 0.00015 0.00023 0.00102
Cl1 -0.00041 -0.00004 -0.00007
Cl2 -0.00026 0.00016 -0.00074
Cl3 0.00046 -0.00005 0.00018
Cl4 0.00041 0.00076 0.00052
Ge1 0.00052 0.00060 -0.00129
Ge2 0.00160 0.00125 0.00193
Ge3 0.00105 0.00083 -0.00141
Ge4 -0.00112 0.00327 -0.00161
Ge5 0.00024 0.00080 0.00055
Ge6 0.00007 0.00070 -0.00038
Ge7 0.00055 0.00035 -0.00110
Ge8 -0.00171 -0.00068 0.00159
Ge9 -0.00105 0.00002 0.01180
Ge10 0.00143 -0.00266 -0.00290
Ge11 -0.00006 -0.00048 -0.00065
Ge12 -0.00045 0.00035 0.00042
Se1 0.00342 -0.00486 0.00028
Se2 -0.00020 -0.00054 0.00009
Se3 -0.00010 -0.00038 -0.00074
Se4 -0.00045 0.00032 0.00050
Se5 -0.00263 0.00022 -0.00068
Se6 -0.00087 -0.00248 0.00059
Se7 -0.00047 -0.00041 -0.00069
Se8 -0.00090 0.00094 0.00061
Se9 -0.00010 -0.00048 0.00126
Se10 0.00218 -0.00172 0.00186
Se11 0.00058 -0.00112 0.00086
Se12 -0.00137 -0.00039 0.00036
Se13 0.00046 0.00019 0.00042
Se14 0.00026 -0.00060 -0.00027
Se15 -0.00020 -0.00027 -0.00003
Se16 0.00011 0.00076 0.00026
Se17 0.00035 -0.00099 0.00832
Se18 0.00003 -0.00036 0.00238
Se19 -0.00042 0.00009 0.00072
Se20 0.00241 -0.00131 -0.00057
Se21 -0.00022 0.00015 0.00045
Se22 0.00104 0.00080 -0.00052
Se23 -0.00051 -0.00011 -0.00005
Se24 -0.00304 0.00532 0.00059
Se25 -0.00032 0.00055 -0.00028
Se26 -0.00042 -0.00055 0.00003
Se27 -0.00003 -0.00025 -0.00152
Se28 -0.00180 0.00184 0.00147
Se29 -0.00101 -0.00020 0.00020
Se30 0.00026 -0.00068 -0.00118
Se31 -0.00034 -0.00036 -0.00002
Se32 0.00012 -0.00033 -0.00023
Se33 0.00048 -0.00058 -0.00259
Se34 -0.00007 -0.00070 0.00064
Se35 -0.00116 -0.00015 0.01168
Se36 0.00385 0.00431 -0.05783
Y1 0.00077 0.00029 -0.00066
Y2 -0.01432 -0.01011 0.01582
Y3 -0.00057 0.00154 0.00049
Y4 -0.00117 -0.00092 0.00092
La1 0.00096 0.00053 -0.00205
La2 0.00066 -0.00006 -0.00059
La3 -0.00075 0.00001 -0.00112
La4 0.01080 0.00810 0.01394

Se36 moved by -0.00002 -0.00002 -0.01500; energy -294489.570452
Li1 0.00013 -0.00026 0.00046
Li2 0.00250 0.00070 0.00007
Li3 0.00155 -0.00055 0.00088
Li4 0.00019 0.00026 0.00142
Cl1 -0.00048 -0.00013 -0.00040
Cl2 -0.00025 0.00025 -0.00105
Cl3 0.00040 -0.00033 -0.00046
Cl4 0.00011 0.00102 -0.00010
Ge1 0.00075 0.00052 0.00004
Ge2 -0.00142 -0.00183 -0.00074
Ge3 0.00081 0.00119 0.00035
Ge4 0.00111 -0.00155 0.00268
Ge5 -0.00053 -0.00146 0.00045
Ge6 0.00000 0.00050 0.00095
Ge7 0.00070 0.00009 0.00144
Ge8 0.00256 0.00230 -0.00209
Ge9 0.00027 -0.00004 -0.01222
Ge10 -0.00072 0.00257 0.00151
Ge11 0.00070 0.00160 -0.00020
Ge12 -0.00039 0.00004 -0.00061
Se1 -0.00287 0.00573 -0.00042
Se2 -0.00010 0.00013 -0.00041
Se3 0.00078 0.00048 0.00041
Se4 -0.00020 0.00070 -0.00039
Se5 0.00214 -0.00116 0.00012
Se6 -0.00095 -0.00217 -0.00023
Se7 -0.00067 0.00090 -0.00013
Se8 -0.00077 0.00114 -0.00009
Se9 -0.00066 0.00045 -0.00015
Se10 -0.00209 0.00135 -0.00165
Se11 -0.00193 -0.00115 -0.00047
Se12 -0.00079 -0.00055 -0.00070
Se13 0.00002 0.00000 0.00032
Se14 0.00025 -0.00057 -0.00077
Se15 -0.00019 -0.00036 -0.00064
Se16 0.00023 -0.00080 -0.00036
Se17 -0.00130 -0.00016 -0.00890
Se18 0.00014 -0.00087 -0.00138
Se19 -0.00047 -0.00021 -0.00006
Se20 -0.00270 0.00033 0.00071
Se21 -0.00045 -0.00010 -0.00060
Se22 -0.00105 -0.00080 0.00056
Se23 -0.00057 -0.00085 -0.00050
Se24 0.00349 -0.00468 -0.00031
Se25 -0.00024 -0.00110 0.00091
Se26 -0.00050 -0.00040 -0.00025
Se27 0.00023 0.00006 0.00145
Se28 0.00148 -0.00119 -0.00136
Se29 0.00107 0.00040 -0.00095
Se30 0.00053 0.00006 0.00164
Se31 0.00015 -0.00003 -0.00002
Se32 0.00011 -0.00009 0.00058
Se33 0.00018 0.00047 0.00298
Se34 -0.00024 0.00091 0.00006
Se35 0.00099 0.00115 -0.01160
Se36 -0.00439 -0.00530 0.05784
Y1 0.00110 -0.00011 0.00096
Y2 0.01525 0.01177 -0.01675
Y3 -0.00071 -0.00139 -0.00115
Y4 -0.00052 0.00177 -0.00124
La1 -0.00094 -0.00174 0.00267
La2 0.00029 0.00033 0.00100
La3 -0.00085 -0.00016 0.00100
La4 -0.01028 -0.00715 -0.01409

Y1 moved by 0.01500 -0.00002 0.00000; energy -294489.570182
Li1 0.00061 -0.00034 0.00048
Li2 0.00227 0.00148 -0.00028
Li3 0.00114 0.00031 0.00014
Li4 0.00059 0.00015 0.00113
Cl1 -0.00006 -0.00026 -0.00022
Cl2 -0.00230 -0.00016 -0.00087
Cl3 0.00008 -0.00148 -0.00042
Cl4 -0.00007 -0.00041 0.00055
Ge1 0.00797 -0.00593 0.00303
Ge2 0.00747 -0.00694 -0.00284
Ge3 -0.00683 -0.00432 0.00270
Ge4 -0.00727 -0.00449 -0.00306
Ge5 -0.00070 0.00054 0.00007
Ge6 -0.00165 0.00866 -0.01023
Ge7 0.00134 0.00068 -0.00102
Ge8 0.00112 0.00134 0.00093
Ge9 -0.00030 -0.00157 0.00058
Ge10 0.00024 -0.00123 -0.00142
Ge11 -0.00105 0.00866 0.01063
Ge12 -0.00094 0.00098 0.00014
Se1 0.00220 0.00175 -0.00133
Se2 -0.00429 0.00378 -0.00039
Se3 0.00046 -0.00023 -0.00014
Se4 0.00048 -0.00053 0.00084
Se5 -0.00092 0.00040 0.00127
Se6 0.00156 -0.00470 0.00008
Se7 0.02023 0.00743 -0.01506
Se8 0.01782 0.00791 0.01250
Se9 -0.00299 0.00112 -0.00069
Se10 -0.00036 0.00000 -0.00005
Se11 -0.00054 -0.00244 -0.00149
Se12 -0.00089 -0.00183 0.00147
Se13 0.00802 0.00200 -0.00040
Se14 0.00773 0.00051 0.00044
Se15 0.02130 -0.00985 -0.01492
Se16 0.00042 -0.00022 0.00065
Se17 0.00084 0.00159 -0.00058
Se18 0.00151 0.00178 0.00077
Se19 0.00143 0.00126 0.00152
Se20 -0.00032 -0.00080 0.00004
Se21 0.00812 -0.00261 0.00000
Se22 0.00083 -0.00106 -0.00061
Se23 -0.00126 0.00036 -0.00188
Se24 0.00021 0.00077 0.00016
Se25 0.00067 -0.00027 -0.00054
Se26 0.00055 -0.00044 0.00118
Se27 -0.00034 0.00004 0.00017
Se28 -0.00266 0.00153 0.00123
Se29 -0.00023 -0.00006 -0.00030
Se30 0.00018 -0.00039 0.00019
Se31 -0.00011 -0.00019 0.00027
Se32 -0.00006 -0.00025 -0.00022
Se33 0.00057 -0.00034 -0.00082
Se34 0.02165 -0.01055 0.01772
Se35 -0.00011 0.00084 0.00037
Se36 -0.00002 0.00088 -0.00024
Y1 -0.09479 0.00366 0.00004
Y2 0.00080 0.00016 -0.00026
Y3 -0.00817 0.00146 -0.00041
Y4 -0.00255 0.00063 -0.00013
La1 0.00157 -0.00206 0.00019
La2 -0.00761 0.00134 -0.00023
La3 0.00583 0.00313 -0.00024
La4 0.00161 -0.00120 -0.00020

Y1 moved by -0.01500 0.00002 0.00000; energy -294489.570157
Li1 -0.00021 -0.00019 0.00028
Li2 0.00265 0.00001 -0.00028
Li3 0.00100 -0.00182 0.00009
Li4 -0.00025 0.00035 0.00130
Cl1 -0.00083 0.00007 -0.00025
Cl2 0.00179 0.00055 -0.00092
Cl3 0.00077 0.00109 0.00014
Cl4 0.00059 0.00218 -0.00012
Ge1 -0.00661 0.00704 -0.00419
Ge2 -0.00723 0.00634 0.00391
Ge3 0.00871 0.00630 -0.00380
Ge4 0.00726 0.00618 0.00413
Ge5 0.00043 -0.00119 0.00092
Ge6 0.00187 -0.00749 0.01088
Ge7 -0.00015 -0.00020 0.00135
Ge8 -0.00031 0.00028 -0.00138
Ge9 -0.00012 0.00085 -0.00102
Ge10 0.00046 0.00112 0.00007
Ge11 0.00184 -0.00756 -0.01158
Ge12 0.00016 -0.00062 -0.00033
Se1 -0.00171 -0.00085 0.00121
Se2 0.00391 -0.00412 0.00007
Se3 0.00020 0.00033 -0.00019
Se4 -0.00116 0.00155 -0.00072
Se5 0.00043 -0.00129 -0.00177
Se6 -0.00332 0.00013 0.00028
Se7 -0.02028 -0.00674 0.01332
Se8 -0.01849 -0.00563 -0.01114
Se9 0.00224 -0.00116 0.00179
Se10 0.00047 -0.00038 0.00028
Se11 -0.00083 0.00017 0.00190
Se12 -0.00129 0.00089 -0.00184
Se13 -0.00754 -0.00181 0.00114
Se14 -0.00722 -0.00168 -0.00146
Se15 -0.02194 0.00969 0.01478
Se16 -0.00008 0.00018 -0.00075
Se17 -0.00180 -0.00272 -0.00026
Se18 -0.00135 -0.00299 0.00022
Se19 -0.00232 -0.00138 -0.00089
Se20 0.00003 -0.00014 0.00005
Se21 -0.01005 0.00242 -0.00014
Se22 -0.00088 0.00105 0.00065
Se23 0.00016 -0.00132 0.00131
Se24 0.00019 -0.00009 0.00014
Se25 -0.00122 -0.00029 0.00114
Se26 -0.00145 -0.00050 -0.00139
Se27 0.00056 -0.00031 -0.00022
Se28 0.00237 -0.00090 -0.00111
Se29 0.00028 0.00025 -0.00045
Se30 0.00065 -0.00014 0.00027
Se31 -0.00009 -0.00019 -0.00029
Se32 0.00030 -0.00014 0.00056
Se33 0.00013 0.00019 0.00121
Se34 -0.02215 0.01123 -0.01758
Se35 -0.00007 0.00015 0.00005
Se36 0.00011 0.00007 0.00009
Y1 0.09603 -0.00451 0.00035
Y2 -0.00041 0.00076 -0.00022
Y3 0.00683 -0.00137 -0.00016
Y4 0.00085 0.00020 -0.00017
La1 -0.00152 0.00088 0.00043
La2 0.00851 -0.00113 0.00052
La3 -0.00737 -0.00325 0.00013
La4 -0.00149 0.00163 -0.00032

Y1 moved by 0.00723 0.01314 0.00000; energy -294489.570236
Li1 0.00006 0.00050 0.00075
Li2 0.00424 0.00260 -0.00030
Li3 0.00119 0.00185 0.00014
Li4 -0.00003 0.00106 0.00084
Cl1 0.00006 -0.00137 -0.00029
Cl2 -0.00046 0.00027 -0.00089
Cl3 -0.00016 -0.00079 -0.00051
Cl4 -0.00030 0.00035 0.00062
Ge1 0.00243 -0.00679 -0.00263
Ge2 0.00169 -0.00744 0.00295
Ge3 -0.00300 0.00704 0.00801
Ge4 -0.00392 0.00711 -0.00829
Ge5 0.00008 0.00111 -0.00062
Ge6 0.01057 0.00666 -0.00741
Ge7 0.00143 -0.00019 -0.00043
Ge8 0.00119 0.00044 0.00028
Ge9 -0.00128 -0.00018 -0.00072
Ge10 -0.00080 0.00002 -0.00011
Ge11 0.01028 0.00725 0.00727
Ge12 -0.00009 0.00152 0.00093
Se1 0.00122 0.00028 0.00101
Se2 0.00092 0.00055 -0.00012
Se3 0.00022 -0.00038 -0.00019
Se4 -0.00182 0.00017 0.00211
Se5 -0.00046 0.00067 0.00035
Se6 -0.00241 -0.01286 -0.00001
Se7 0.01369 0.00999 -0.01192
Se8 0.01231 0.01094 0.01048
Se9 -0.00239 0.00148 -0.00001
Se10 -0.00020 -0.00009 -0.00003
Se11 -0.00311 -0.00302 -0.00107
Se12 -0.00371 -0.00236 0.00116
Se13 0.00332 0.02816 0.02036
Se14 0.00234 0.02570 -0.01616
Se15 -0.00006 0.00679 0.00041
Se16 -0.00016 0.00052 -0.00041
Se17 -0.00017 -0.00186 0.00081
Se18 0.00043 -0.00184 -0.00070
Se19 0.00052 -0.00012 -0.00080
Se20 -0.00043 -0.00053 0.00005
Se21 0.00097 -0.00023 0.00001
Se22 -0.00135 -0.00048 -0.00175
Se23 -0.00075 0.00063 -0.00095
Se24 0.00062 0.00030 0.00018
Se25 0.00007 -0.00027 -0.00014
Se26 -0.00017 -0.00047 0.00072
Se27 -0.00027 -0.00007 0.00017
Se28 -0.00202 0.00180 0.00050
Se29 -0.00039 -0.00001 -0.00025
Se30 -0.00004 -0.00042 0.00010
Se31 0.00010 0.00059 0.00090
Se32 0.00015 0.00059 -0.00139
Se33 -0.00002 0.00038 0.00087
Se34 -0.00062 0.00757 -0.00139
Se35 -0.00018 0.00025 0.00011
Se36 -0.00007 0.00026 0.00002
Y1 -0.04161 -0.07628 -0.00111
Y2 0.00080 0.00085 -0.00024
Y3 -0.00265 -0.00808 -0.00205
Y4 -0.00152 -0.00147 -0.00014
La1 0.00214 -0.00033 0.00048
La2 -0.00199 -0.00901 0.00118
La3 0.00341 0.00007 -0.00020
La4 0.00218 0.00062 -0.00054

Y1 moved by -0.00723 -0.01314 0.00000; energy -294489.570214
Li1 0.00034 -0.00105 0.00001
Li2 0.00069 -0.00112 -0.00026
Li3 0.00093 -0.00334 0.00008
Li4 0.00037 -0.00057 0.00160
Cl1 -0.00096 0.00119 -0.00017
Cl2 -0.00004 0.00013 -0.00090
Cl3 0.00101 0.00042 0.00023
Cl4 0.00082 0.00144 -0.00020
Ge1 -0.00117 0.00796 0.00137
Ge2 -0.00155 0.00690 -0.00179
Ge3 0.00473 -0.00508 -0.00896
Ge4 0.00377 -0.00544 0.00920
Ge5 -0.00035 -0.00177 0.00164
Ge6 -0.01060 -0.00549 0.00808
Ge7 -0.00026 0.00066 0.00077
Ge8 -0.00038 0.00118 -0.00074
Ge9 0.00088 -0.00053 0.00030
Ge10 0.00152 -0.00013 -0.00126
Ge11 -0.00974 -0.00616 -0.00822
Ge12 -0.00070 -0.00118 -0.00114
Se1 -0.00069 0.00064 -0.00117
Se2 -0.00124 -0.00097 -0.00020
Se3 0.00044 0.00048 -0.00014
Se4 0.00117 0.00085 -0.00204
Se5 -0.00002 -0.00156 -0.00086
Se6 0.00070 0.00829 0.00038
Se7 -0.01438 -0.00949 0.01076
Se8 -0.01353 -0.00883 -0.00961
Se9 0.00165 -0.00153 0.00112
Se10 0.00031 -0.00029 0.00026
Se11 0.00177 0.00073 0.00148
Se12 0.00156 0.00141 -0.00153
Se13 -0.00283 -0.02885 -0.02065
Se14 -0.00181 -0.02780 0.01608
Se15 -0.00030 -0.00728 -0.00099
Se16 0.00051 -0.00057 0.00031
Se17 -0.00077 0.00077 -0.00164
Se18 -0.00024 0.00066 0.00169
Se19 -0.00139 0.00001 0.00146
Se20 0.00015 -0.00040 0.00005
Se21 -0.00213 0.00019 -0.00015
Se22 0.00134 0.00047 0.00183
Se23 -0.00034 -0.00159 0.00039
Se24 -0.00022 0.00038 0.00012
Se25 -0.00063 -0.00029 0.00076
Se26 -0.00074 -0.00047 -0.00094
Se27 0.00050 -0.00020 -0.00023
Se28 0.00173 -0.00118 -0.00040
Se29 0.00045 0.00020 -0.00051
Se30 0.00088 -0.00011 0.00037
Se31 -0.00030 -0.00098 -0.00093
Se32 0.00008 -0.00099 0.00174
Se33 0.00072 -0.00054 -0.00049
Se34 0.00033 -0.00723 0.00200
Se35 -0.00001 0.00074 0.00031
Se36 0.00016 0.00070 -0.00017
Y1 0.04331 0.07793 0.00151
Y2 -0.00042 0.00007 -0.00025
Y3 0.00136 0.00827 0.00149
Y4 -0.00017 0.00232 -0.00015
La1 -0.00212 -0.00086 0.00014
La2 0.00293 0.00934 -0.00090
La3 -0.00501 -0.00023 0.00009
La4 -0.00209 -0.00021 0.00002

Y1 moved by 0.00002 0.00002 0.01500; energy -294489.569687
Li1 0.00047 -0.00021 -0.00040
Li2 0.00244 0.00073 -0.00166
Li3 0.00104 -0.00074 -0.00230
Li4 -0.00013 0.00017 0.00030
Cl1 -0.00038 -0.00011 0.00198
Cl2 -0.00037 0.00015 0.00012
Cl3 0.00017 -0.00035 0.00109
Cl4 0.00056 0.00112 0.00146
Ge1 0.00413 -0.00934 -0.00218
Ge2 -0.00357 0.00966 -0.00172
Ge3 0.01079 0.01029 -0.00211
Ge4 -0.00993 -0.00891 -0.00193
Ge5 -0.00092 -0.00013 0.00327
Ge6 -0.01510 0.00217 -0.00280
Ge7 0.00048 0.00122 0.00213
Ge8 0.00044 -0.00004 0.00179
Ge9 -0.00086 -0.00094 0.00224
Ge10 0.00092 0.00039 0.00176
Ge11 0.01574 -0.00041 -0.00474
Ge12 0.00078 -0.00003 0.00268
Se1 0.00193 0.00175 -0.00179
Se2 -0.00025 -0.00013 0.00474
Se3 0.00028 0.00007 -0.00222
Se4 0.00180 -0.00006 -0.00192
Se5 0.00033 -0.00154 -0.00124
Se6 -0.00099 -0.00248 0.00672
Se7 -0.00908 -0.00662 0.01862
Se8 0.00646 0.00782 0.01798
Se9 -0.00251 0.00130 0.00104
Se10 0.00017 -0.00008 -0.00068
Se11 -0.00330 -0.00155 0.00130
Se12 0.00161 -0.00017 0.00070
Se13 -0.00438 0.02204 0.02392
Se14 0.00535 -0.01954 0.01845
Se15 -0.01593 0.00637 0.01412
Se16 0.00016 -0.00060 -0.00289
Se17 0.00087 0.00239 -0.00022
Se18 -0.00128 -0.00342 0.00057
Se19 -0.00195 -0.00129 -0.00138
Se20 -0.00017 -0.00049 -0.00172
Se21 0.00007 0.00031 0.01118
Se22 -0.00260 0.00044 -0.00180
Se23 -0.00108 0.00060 -0.00140
Se24 0.00023 0.00039 -0.00190
Se25 -0.00091 -0.00008 -0.00164
Se26 0.00021 -0.00068 -0.00199
Se27 -0.00006 -0.00031 -0.00076
Se28 0.00196 -0.00091 0.00071
Se29 0.00022 0.00026 -0.00142
Se30 0.00020 -0.00038 -0.00076
Se31 0.00038 0.00016 -0.00272
Se32 -0.00053 -0.00057 -0.00257
Se33 0.00030 0.00047 -0.00268
Se34 0.01680 -0.00809 0.01772
Se35 -0.00011 0.00032 -0.00062
Se36 0.00011 0.00067 -0.00089
Y1 0.00066 -0.00121 -0.15978
Y2 0.00017 0.00046 0.00274
Y3 -0.00310 -0.00174 0.02587
Y4 -0.00089 0.00037 0.00411
La1 -0.00008 -0.00076 0.00245
La2 0.00284 0.00163 0.03059
La3 -0.00071 -0.00014 -0.00918
La4 0.00013 0.00037 0.00167

Y1 moved by -0.00002 -0.00002 -0.01500; energy -294489.569682
Li1 -0.00008 -0.00033 0.00115
Li2 0.00247 0.00075 0.00110
Li3 0.00110 -0.00077 0.00252
Li4 0.00048 0.00033 0.00214
Cl1 -0.00051 -0.00005 -0.00245
Cl2 -0.00014 0.00026 -0.00192
Cl3 0.00068 -0.00004 -0.00138
Cl4 -0.00005 0.00067 -0.00104
Ge1 -0.00286 0.01047 0.00096
Ge2 0.00373 -0.01026 0.00285
Ge3 -0.00887 -0.00826 0.00104
Ge4 0.00999 0.01065 0.00298
Ge5 0.00063 -0.00051 -0.00227
Ge6 0.01510 -0.00093 0.00331
Ge7 0.00070 -0.00076 -0.00179
Ge8 0.00037 0.00164 -0.00225
Ge9 0.00046 0.00025 -0.00267
Ge10 -0.00019 -0.00048 -0.00313
Ge11 -0.01517 0.00158 0.00395
Ge12 -0.00159 0.00039 -0.00287
Se1 -0.00144 -0.00085 0.00163
Se2 -0.00002 -0.00028 -0.00506
Se3 0.00039 0.00003 0.00188
Se4 -0.00244 0.00107 0.00204
Se5 -0.00081 0.00065 0.00072
Se6 -0.00081 -0.00205 -0.00635
Se7 0.00864 0.00721 -0.01994
Se8 -0.00746 -0.00565 -0.01697
Se9 0.00177 -0.00134 0.00006
Se10 -0.00006 -0.00030 0.00092
Se11 0.00196 -0.00073 -0.00092
Se12 -0.00376 -0.00078 -0.00104
Se13 0.00480 -0.02299 -0.02403
Se14 -0.00486 0.01740 -0.01883
Se15 0.01498 -0.00643 -0.01432
Se16 0.00018 0.00055 0.00277
Se17 -0.00184 -0.00353 -0.00062
Se18 0.00144 0.00220 0.00042
Se19 0.00105 0.00115 0.00204
Se20 -0.00012 -0.00045 0.00182
Se21 -0.00089 -0.00031 -0.01132
Se22 0.00260 -0.00046 0.00184
Se23 -0.00001 -0.00156 0.00085
Se24 0.00017 0.00029 0.00221
Se25 0.00034 -0.00048 0.00225
Se26 -0.00113 -0.00025 0.00178
Se27 0.00029 0.00004 0.00070
Se28 -0.00224 0.00155 -0.00060
Se29 -0.00017 -0.00006 0.00067
Se30 0.00064 -0.00015 0.00122
Se31 -0.00057 -0.00054 0.00268
Se32 0.00078 0.00018 0.00295
Se33 0.00039 -0.00063 0.00310
Se34 -0.01773 0.00892 -0.01759
Se35 -0.00008 0.00066 0.00104
Se36 -0.00002 0.00028 0.00073
Y1 0.00114 0.00190 0.16035
Y2 0.00022 0.00046 -0.00323
Y3 0.00188 0.00194 -0.02723
Y4 -0.00079 0.00047 -0.00441
La1 0.00012 -0.00042 -0.00185
La2 -0.00184 -0.00133 -0.02949
La3 -0.00090 0.00001 0.00907
La4 -0.00002 0.00005 -0.00218

Y2 moved by 0.01500 -0.00002 0.00000; energy -294489.570199
Li1 0.00026 -0.00028 0.00036
Li2 0.00278 0.00033 -0.00028
Li3 0.00022 -0.00104 0.00010
Li4 0.00024 0.00025 0.00124
Cl1 -0.00067 -0.00004 -0.00023
Cl2 -0.00015 0.00021 -0.00090
Cl3 0.00047 0.00002 -0.00010
Cl4 0.00033 0.00110 0.00019
Ge1 0.00014 -0.00054 -0.00011
Ge2 -0.00041 -0.00143 0.00001
Ge3 0.00132 0.00203 0.00027
Ge4 0.00032 0.00188 -0.00025
Ge5 0.00942 0.00795 -0.00462
Ge6 0.00143 0.00044 -0.00076
Ge7 0.00244 -0.00786 -0.01007
Ge8 0.00216 -0.00753 0.01011
Ge9 -0.00465 0.00479 0.00180
Ge10 -0.00399 0.00509 -0.00268
Ge11 0.00183 0.00053 0.00052
Ge12 0.00857 0.00875 0.00503
Se1 0.00104 -0.00081 0.00100
Se2 0.00023 0.00027 -0.00017
Se3 -0.00736 -0.00566 -0.00009
Se4 -0.00136 -0.00104 0.00213
Se5 0.00032 0.00071 0.00070
Se6 -0.00105 -0.00245 0.00020
Se7 -0.00072 0.00032 -0.00034
Se8 -0.00098 0.00110 0.00022
Se9 -0.00027 -0.00004 0.00024
Se10 0.00770 -0.00278 0.00092
Se11 -0.00053 -0.00125 -0.00088
Se12 -0.00090 -0.00059 0.00087
Se13 -0.00005 -0.00026 0.00030
Se14 -0.00013 -0.00093 -0.00046
Se15 -0.00032 -0.00072 -0.00046
Se16 0.00046 -0.00236 -0.00023
Se17 -0.00033 -0.00035 0.00011
Se18 0.00020 -0.00040 -0.00007
Se19 0.00041 -0.00142 -0.00074
Se20 0.00259 0.00407 0.00005
Se21 -0.00064 0.00025 -0.00010
Se22 -0.00105 -0.00177 -0.00209
Se23 0.00003 0.00067 -0.00123
Se24 0.00126 0.00046 0.00010
Se25 -0.00111 0.00067 -0.00105
Se26 -0.00135 0.00024 0.00115
Se27 0.00780 -0.00262 -0.00085
Se28 0.00003 0.00030 0.00041
Se29 0.02311 -0.01065 -0.01613
Se30 0.02284 -0.01070 0.01481
Se31 -0.00226 -0.00238 0.00107
Se32 -0.00184 -0.00235 -0.00075
Se33 0.00067 -0.00237 0.00030
Se34 -0.00019 -0.00022 0.00048
Se35 0.01700 0.00959 0.01497
Se36 0.01685 0.00970 -0.01471
Y1 0.00154 0.00046 0.00012
Y2 -0.09188 0.00592 0.00054
Y3 0.00033 0.00130 -0.00032
Y4 0.00333 0.00108 -0.00010
La1 -0.00800 0.00033 -0.00068
La2 0.00177 0.00156 0.00020
La3 -0.00107 -0.00068 -0.00005
La4 -0.00819 0.00110 0.00097

Y2 moved by -0.01500 0.00002 0.00000; energy -294489.570198
Li1 0.00013 -0.00027 0.00040
Li2 0.00214 0.00116 -0.00028
Li3 0.00190 -0.00046 0.00012
Li4 0.00010 0.00024 0.00120
Cl1 -0.00023 -0.00013 -0.00024
Cl2 -0.00036 0.00020 -0.00089
Cl3 0.00038 -0.00040 -0.00018
Cl4 0.00018 0.00069 0.00023
Ge1 0.00113 0.00166 -0.00113
Ge2 0.00056 0.00084 0.00113
Ge3 0.00055 -0.00002 -0.00134
Ge4 -0.00033 -0.00017 0.00129
Ge5 -0.00959 -0.00858 0.00549
Ge6 -0.00135 0.00075 0.00132
Ge7 -0.00116 0.00839 0.01050
Ge8 -0.00124 0.00921 -0.01067
Ge9 0.00420 -0.00547 -0.00224
Ge10 0.00466 -0.00516 0.00133
Ge11 -0.00118 0.00059 -0.00136
Ge12 -0.00927 -0.00837 -0.00511
Se1 -0.00054 0.00173 -0.00117
Se2 -0.00053 -0.00067 -0.00015
Se3 0.00798 0.00574 -0.00024
Se4 0.00069 0.00204 -0.00200
Se5 -0.00080 -0.00162 -0.00120
Se6 -0.00077 -0.00220 0.00017
Se7 -0.00041 0.00017 -0.00046
Se8 -0.00069 0.00098 0.00030
Se9 -0.00049 0.00001 0.00087
Se10 -0.00758 0.00244 -0.00074
Se11 -0.00083 -0.00102 0.00126
Se12 -0.00127 -0.00035 -0.00121
Se13 0.00052 0.00044 0.00045
Se14 0.00064 -0.00023 -0.00058
Se15 -0.00007 0.00009 -0.00021
Se16 -0.00013 0.00229 0.00013
Se17 -0.00062 -0.00079 -0.00095
Se18 -0.00003 -0.00083 0.00106
Se19 -0.00130 0.00131 0.00141
Se20 -0.00391 -0.00494 0.00005
Se21 -0.00004 -0.00019 -0.00005
Se22 0.00100 0.00175 0.00211
Se23 -0.00113 -0.00165 0.00066
Se24 -0.00085 0.00022 0.00020
Se25 0.00053 -0.00123 0.00168
Se26 0.00041 -0.00117 -0.00139
Se27 -0.00758 0.00240 0.00085
Se28 -0.00034 0.00034 -0.00030
Se29 -0.02204 0.01049 0.01440
Se30 -0.02098 0.00983 -0.01340
Se31 0.00207 0.00198 -0.00109
Se32 0.00209 0.00194 0.00108
Se33 0.00002 0.00219 0.00010
Se34 -0.00012 0.00044 0.00022
Se35 -0.01724 -0.00898 -0.01492
Se36 -0.01679 -0.00912 0.01491
Y1 0.00033 -0.00027 0.00017
Y2 0.09128 -0.00394 -0.00099
Y3 -0.00161 -0.00116 -0.00036
Y4 -0.00500 -0.00024 -0.00019
La1 0.00798 -0.00148 0.00141
La2 -0.00082 -0.00129 0.00021
La3 -0.00052 0.00053 -0.00006
La4 0.00824 -0.00064 -0.00160

Y2 moved by 0.00723 0.01314 0.00000; energy -294489.570209
Li1 0.00029 -0.00031 0.00032
Li2 0.00248 0.00052 -0.00028
Li3 0.00041 -0.00120 0.00012
Li4 0.00027 0.00022 0.00127
Cl1 -0.00050 0.00001 -0.00023
Cl2 -0.00032 0.00007 -0.00089
Cl3 0.00057 -0.00025 -0.00021
Cl4 0.00046 0.00082 0.00032
Ge1 -0.00049 0.00086 -0.00133
Ge2 -0.00105 0.00002 0.00124
Ge3 0.00163 0.00179 0.00083
Ge4 0.00068 0.00165 -0.00085
Ge5 0.00619 -0.00301 -0.00722
Ge6 0.00041 -0.00014 -0.00009
Ge7 -0.00964 -0.00414 -0.00280
Ge8 -0.01008 -0.00354 0.00279
Ge9 -0.00373 0.01090 -0.00296
Ge10 -0.00285 0.01118 0.00208
Ge11 0.00081 -0.00013 -0.00003
Ge12 0.00581 -0.00226 0.00750
Se1 0.00074 -0.00137 0.00161
Se2 0.00013 -0.00039 -0.00014
Se3 -0.01008 -0.00424 -0.00015
Se4 -0.00086 0.00142 0.00069
Se5 0.00211 0.00050 -0.00169
Se6 -0.00115 -0.00244 0.00019
Se7 -0.00020 0.00013 -0.00044
Se8 -0.00045 0.00089 0.00029
Se9 -0.00001 -0.00018 0.00129
Se10 0.00315 0.02498 -0.01675
Se11 -0.00072 -0.00117 -0.00028
Se12 -0.00113 -0.00052 0.00028
Se13 -0.00006 -0.00008 0.00030
Se14 -0.00003 -0.00074 -0.00049
Se15 -0.00024 -0.00088 -0.00047
Se16 0.00046 -0.00331 -0.00088
Se17 0.00005 -0.00005 0.00072
Se18 0.00063 -0.00011 -0.00064
Se19 0.00004 -0.00184 -0.00137
Se20 0.00677 0.00286 0.00000
Se21 -0.00037 0.00029 -0.00013
Se22 -0.00053 0.00083 -0.00067
Se23 0.00173 0.00053 0.00115
Se24 0.00086 -0.00380 0.00010
Se25 0.00253 0.00008 0.00016
Se26 0.00226 -0.00012 -0.00001
Se27 0.00302 0.02482 0.01660
Se28 0.00023 0.00017 -0.00066
Se29 0.00456 0.00496 -0.00056
Se30 0.00482 0.00469 0.00037
Se31 -0.00086 -0.00003 0.00119
Se32 -0.00067 -0.00013 -0.00084
Se33 0.00081 -0.00332 0.00089
Se34 -0.00017 -0.00046 0.00051
Se35 0.01725 0.01714 0.01652
Se36 0.01730 0.01705 -0.01632
Y1 0.00096 0.00080 0.00013
Y2 -0.03891 -0.08191 -0.00001
Y3 -0.00109 0.00157 -0.00017
Y4 0.00306 0.00350 -0.00002
La1 -0.00296 -0.00828 -0.00118
La2 0.00010 0.00180 0.00009
La3 -0.00136 0.00075 -0.00008
La4 -0.00304 -0.00748 0.00129

Y2 moved by -0.00723 -0.01314 0.00000; energy -294489.570188
Li1 0.00011 -0.00024 0.00044
Li2 0.00244 0.00097 -0.00028
Li3 0.00174 -0.00030 0.00011
Li4 0.00007 0.00028 0.00116
Cl1 -0.00039 -0.00018 -0.00023
Cl2 -0.00019 0.00034 -0.00090
Cl3 0.00028 -0.00014 -0.00007
Cl4 0.00005 0.00096 0.00009
Ge1 0.00176 0.00027 0.00008
Ge2 0.00122 -0.00060 -0.00008
Ge3 0.00023 0.00021 -0.00191
Ge4 -0.00070 0.00005 0.00190
Ge5 -0.00648 0.00218 0.00811
Ge6 -0.00035 0.00134 0.00067
Ge7 0.01088 0.00458 0.00310
Ge8 0.01095 0.00513 -0.00322
Ge9 0.00331 -0.01170 0.00261
Ge10 0.00355 -0.01137 -0.00352
Ge11 -0.00017 0.00126 -0.00083
Ge12 -0.00661 0.00243 -0.00760
Se1 -0.00024 0.00231 -0.00179
Se2 -0.00043 -0.00001 -0.00018
Se3 0.01062 0.00439 -0.00019
Se4 0.00021 -0.00038 -0.00061
Se5 -0.00258 -0.00139 0.00116
Se6 -0.00067 -0.00221 0.00018
Se7 -0.00093 0.00036 -0.00036
Se8 -0.00122 0.00118 0.00023
Se9 -0.00074 0.00014 -0.00017
Se10 -0.00327 -0.02470 0.01627
Se11 -0.00064 -0.00110 0.00067
Se12 -0.00104 -0.00041 -0.00063
Se13 0.00054 0.00027 0.00045
Se14 0.00055 -0.00042 -0.00055
Se15 -0.00015 0.00026 -0.00019
Se16 -0.00014 0.00327 0.00079
Se17 -0.00101 -0.00109 -0.00157
Se18 -0.00046 -0.00112 0.00164
Se19 -0.00093 0.00174 0.00206
Se20 -0.00721 -0.00377 0.00009
Se21 -0.00030 -0.00024 -0.00002
Se22 0.00051 -0.00082 0.00074
Se23 -0.00281 -0.00149 -0.00169
Se24 -0.00045 0.00455 0.00021
Se25 -0.00309 -0.00063 0.00046
Se26 -0.00317 -0.00080 -0.00021
Se27 -0.00303 -0.02444 -0.01596
Se28 -0.00053 0.00047 0.00077
Se29 -0.00442 -0.00468 -0.00021
Se30 -0.00389 -0.00513 0.00012
Se31 0.00068 -0.00032 -0.00121
Se32 0.00093 -0.00023 0.00118
Se33 -0.00013 0.00317 -0.00051
Se34 -0.00013 0.00068 0.00019
Se35 -0.01806 -0.01699 -0.01716
Se36 -0.01782 -0.01695 0.01721
Y1 0.00091 -0.00062 0.00015
Y2 0.04086 0.08325 -0.00046
Y3 -0.00018 -0.00146 -0.00051
Y4 -0.00470 -0.00270 -0.00028
La1 0.00306 0.00713 0.00191
La2 0.00085 -0.00155 0.00032
La3 -0.00022 -0.00089 -0.00003
La4 0.00321 0.00794 -0.00193

Y2 moved by 0.00002 0.00002 0.01500; energy -294489.569785
Li1 0.00010 -0.00032 0.00103
Li2 0.00245 0.00073 0.00076
Li3 0.00107 -0.00076 0.00150
Li4 0.00027 0.00028 0.00188
Cl1 -0.00047 -0.00010 -0.00089
Cl2 -0.00024 0.00022 -0.00146
Cl3 0.00038 -0.00056 -0.00102
Cl4 0.00027 0.00126 -0.00073
Ge1 0.00159 0.00103 0.00188
Ge2 -0.00085 -0.00074 0.00313
Ge3 -0.00015 0.00209 0.00183
Ge4 0.00108 -0.00025 0.00289
Ge5 -0.00499 -0.01325 -0.00268
Ge6 -0.00038 -0.00026 0.00323
Ge7 -0.01412 -0.00345 -0.00217
Ge8 0.01523 0.00426 -0.00270
Ge9 0.00878 -0.01102 -0.00252
Ge10 -0.00839 0.01064 -0.00314
Ge11 0.00077 0.00129 0.00253
Ge12 0.00396 0.01303 -0.00288
Se1 -0.00069 0.00211 -0.00147
Se2 -0.00010 -0.00017 -0.00245
Se3 0.00021 -0.00009 0.00593
Se4 0.00038 0.00256 -0.00230
Se5 0.00152 0.00074 -0.00172
Se6 -0.00090 -0.00232 -0.00184
Se7 -0.00073 0.00005 -0.00142
Se8 -0.00064 0.00121 -0.00083
Se9 -0.00153 0.00174 -0.00197
Se10 -0.00335 -0.01824 0.01697
Se11 -0.00200 -0.00107 -0.00193
Se12 0.00026 -0.00055 -0.00231
Se13 -0.00007 0.00002 -0.00059
Se14 0.00046 -0.00040 -0.00147
Se15 -0.00003 -0.00049 -0.00113
Se16 0.00151 -0.00342 0.00073
Se17 -0.00049 0.00069 -0.00257
Se18 0.00005 -0.00191 -0.00166
Se19 0.00049 -0.00163 -0.00114
Se20 -0.00002 -0.00053 0.00998
Se21 -0.00035 0.00003 -0.00236
Se22 -0.00047 -0.00200 -0.00223
Se23 -0.00237 -0.00160 -0.00184
Se24 0.00013 0.00035 0.00522
Se25 -0.00362 -0.00004 0.00126
Se26 0.00258 -0.00073 0.00069
Se27 0.00320 0.01862 0.01702
Se28 0.00099 -0.00141 -0.00247
Se29 -0.01145 0.01153 0.01727
Se30 0.01178 -0.01137 0.01729
Se31 0.00155 0.00277 0.00127
Se32 -0.00123 -0.00285 0.00132
Se33 -0.00094 0.00311 0.00089
Se34 -0.00018 0.00035 -0.00042
Se35 0.01437 0.00730 0.01656
Se36 -0.01473 -0.00678 0.01646
Y1 0.00092 0.00011 0.00313
Y2 0.00082 0.00017 -0.14647
Y3 -0.00038 -0.00011 0.00192
Y4 -0.00081 0.00043 -0.00774
La1 -0.00060 -0.00043 0.02495
La2 0.00008 0.00025 0.00234
La3 -0.00083 -0.00005 0.00343
La4 0.00087 -0.00005 0.02525

Y2 moved by -0.00002 -0.00002 -0.01500; energy -294489.569792
Li1 0.00030 -0.00023 -0.00027
Li2 0.00247 0.00075 -0.00132
Li3 0.00106 -0.00075 -0.00128
Li4 0.00008 0.00021 0.00056
Cl1 -0.00042 -0.00007 0.00042
Cl2 -0.00027 0.00019 -0.00033
Cl3 0.00047 0.00017 0.00074
Cl4 0.00024 0.00053 0.00114
Ge1 -0.00033 0.00009 -0.00312
Ge2 0.00099 0.00014 -0.00198
Ge3 0.00203 -0.00010 -0.00289
Ge4 -0.00108 0.00195 -0.00186
Ge5 0.00470 0.01263 0.00369
Ge6 0.00045 0.00147 -0.00266
Ge7 0.01524 0.00387 0.00246
Ge8 -0.01447 -0.00270 0.00229
Ge9 -0.00919 0.01027 0.00214
Ge10 0.00911 -0.01079 0.00173
Ge11 -0.00012 -0.00015 -0.00338
Ge12 -0.00477 -0.01265 0.00267
Se1 0.00119 -0.00118 0.00132
Se2 -0.00019 -0.00022 0.00213
Se3 0.00055 0.00024 -0.00626
Se4 -0.00105 -0.00156 0.00240
Se5 -0.00198 -0.00163 0.00122
Se6 -0.00092 -0.00233 0.00221
Se7 -0.00040 0.00045 0.00061
Se8 -0.00102 0.00087 0.00135
Se9 0.00079 -0.00178 0.00310
Se10 0.00334 0.01873 -0.01728
Se11 0.00063 -0.00120 0.00232
Se12 -0.00244 -0.00039 0.00197
Se13 0.00054 0.00016 0.00134
Se14 0.00005 -0.00077 0.00043
Se15 -0.00036 -0.00013 0.00046
Se16 -0.00118 0.00338 -0.00083
Se17 -0.00048 -0.00181 0.00172
Se18 0.00011 0.00070 0.00267
Se19 -0.00138 0.00153 0.00180
Se20 -0.00043 -0.00035 -0.00988
Se21 -0.00033 0.00001 0.00221
Se22 0.00044 0.00198 0.00229
Se23 0.00130 0.00064 0.00127
Se24 0.00025 0.00033 -0.00491
Se25 0.00307 -0.00050 -0.00065
Se26 -0.00348 -0.00018 -0.00091
Se27 -0.00311 -0.01803 -0.01655
Se28 -0.00128 0.00204 0.00256
Se29 0.01226 -0.01160 -0.01855
Se30 -0.01021 0.01060 -0.01633
Se31 -0.00175 -0.00317 -0.00130
Se32 0.00148 0.00244 -0.00097
Se33 0.00163 -0.00327 -0.00051
Se34 -0.00013 -0.00013 0.00112
Se35 -0.01502 -0.00698 -0.01668
Se36 0.01438 0.00708 -0.01610
Y1 0.00096 0.00007 -0.00284
Y2 -0.00056 0.00081 0.14603
Y3 -0.00090 0.00024 -0.00261
Y4 -0.00091 0.00039 0.00745
La1 0.00067 -0.00074 -0.02494
La2 0.00088 0.00001 -0.00191
La3 -0.00077 -0.00008 -0.00355
La4 -0.00072 0.00048 -0.02517

Y3 moved by 0.01500 -0.00002 0.00000; energy -294489.570147
Li1 0.00070 -0.00029 0.00025
Li2 0.00196 0.00102 -0.00025
Li3 0.00123 -0.00090 -0.00013
Li4 0.00025 0.00024 0.00121
Cl1 -0.00024 -0.00038 -0.00007
Cl2 -0.00128 -0.00026 -0.00069
Cl3 0.00068 -0.00089 -0.00044
Cl4 -0.00003 -0.00020 0.00023
Ge1 0.00152 0.00073 0.00040
Ge2 0.00673 -0.00835 0.00305
Ge3 0.00068 -0.00017 -0.00116
Ge4 -0.00887 -0.00631 0.00370
Ge5 -0.00049 0.00034 0.00074
Ge6 -0.00043 0.00133 -0.00005
Ge7 0.00821 -0.00833 -0.00234
Ge8 0.00124 0.00120 -0.00136
Ge9 -0.00915 -0.00747 -0.00337
Ge10 0.00027 -0.00142 0.00022
Ge11 -0.00028 0.00680 -0.00796
Ge12 -0.00014 0.00644 0.00757
Se1 0.00626 0.00356 -0.00030
Se2 -0.00107 0.00116 -0.00187
Se3 0.00076 -0.00086 -0.00066
Se4 -0.00013 0.00033 0.00006
Se5 -0.00244 0.00164 -0.00040
Se6 0.00130 -0.00129 0.00134
Se7 0.01945 0.00607 0.01687
Se8 0.00025 0.00114 -0.00183
Se9 -0.00070 0.00042 0.00015
Se10 -0.00041 0.00000 0.00027
Se11 -0.00023 -0.00186 0.00117
Se12 -0.00126 -0.00062 -0.00003
Se13 0.00646 0.00211 -0.00025
Se14 0.00029 -0.00059 0.00005
Se15 0.00015 -0.00042 0.00106
Se16 0.00048 -0.00026 -0.00128
Se17 0.00105 0.00178 -0.00067
Se18 0.00017 -0.00030 0.00076
Se19 -0.00043 0.00044 0.00038
Se20 -0.00120 0.00080 0.00166
Se21 0.00053 -0.00077 0.00049
Se22 -0.00738 -0.00743 0.00065
Se23 -0.00072 -0.00073 -0.00044
Se24 0.00231 0.00183 -0.00140
Se25 0.00069 -0.00026 0.00202
Se26 0.02788 0.00692 -0.02070
Se27 -0.00219 0.00185 0.00052
Se28 -0.00296 0.00195 -0.00009
Se29 -0.00023 -0.00008 -0.00047
Se30 0.00028 -0.00082 -0.00072
Se31 -0.00026 -0.00016 -0.00061
Se32 0.00675 0.00231 0.00099
Se33 0.02576 -0.01083 0.01862
Se34 0.02422 -0.01054 -0.01956
Se35 -0.00016 0.00101 0.00001
Se36 0.00173 0.00278 -0.00001
Y1 -0.00660 0.00191 -0.00239
Y2 0.00117 -0.00060 0.00002
Y3 -0.09793 0.00962 0.00347
Y4 -0.00954 0.00237 0.00136
La1 0.00076 -0.00111 0.00035
La2 -0.00183 0.00035 0.00025
La3 0.00268 0.00245 0.00225
La4 0.00373 0.00160 -0.00060

Y3 moved by -0.01500 0.00002 0.00000; energy -294489.570173
Li1 -0.00030 -0.00025 0.00051
Li2 0.00296 0.00048 -0.00031
Li3 0.00091 -0.00060 0.00036
Li4 0.00010 0.00025 0.00122
Cl1 -0.00065 0.00019 -0.00039
Cl2 0.00077 0.00066 -0.00110
Cl3 0.00017 0.00050 0.00016
Cl4 0.00053 0.00198 0.00018
Ge1 -0.00024 0.00041 -0.00163
Ge2 -0.00651 0.00771 -0.00184
Ge3 0.00118 0.00216 0.00010
Ge4 0.00886 0.00796 -0.00270
Ge5 0.00022 -0.00098 0.00028
Ge6 0.00050 -0.00012 0.00060
Ge7 -0.00694 0.00875 0.00260
Ge8 -0.00042 0.00043 0.00088
Ge9 0.00874 0.00670 0.00297
Ge10 0.00044 0.00131 -0.00159
Ge11 0.00111 -0.00572 0.00721
Ge12 -0.00049 -0.00615 -0.00787
Se1 -0.00570 -0.00251 0.00016
Se2 0.00075 -0.00155 0.00151
Se3 -0.00011 0.00097 0.00031
Se4 -0.00053 0.00068 0.00005
Se5 0.00192 -0.00252 -0.00012
Se6 -0.00313 -0.00337 -0.00098
Se7 -0.01959 -0.00544 -0.01665
Se8 -0.00190 0.00093 0.00233
Se9 -0.00005 -0.00045 0.00097
Se10 0.00051 -0.00038 -0.00004
Se11 -0.00118 -0.00041 -0.00081
Se12 -0.00091 -0.00032 -0.00031
Se13 -0.00607 -0.00194 0.00100
Se14 0.00022 -0.00057 -0.00108
Se15 -0.00054 -0.00020 -0.00172
Se16 -0.00014 0.00022 0.00117
Se17 -0.00202 -0.00289 -0.00018
Se18 0.00000 -0.00092 0.00024
Se19 -0.00046 -0.00056 0.00028
Se20 0.00089 -0.00173 -0.00153
Se21 -0.00122 0.00084 -0.00062
Se22 0.00738 0.00755 -0.00061
Se23 -0.00037 -0.00024 -0.00011
Se24 -0.00192 -0.00116 0.00172
Se25 -0.00124 -0.00030 -0.00140
Se26 -0.02764 -0.00775 0.01931
Se27 0.00242 -0.00210 -0.00056
Se28 0.00266 -0.00130 0.00018
Se29 0.00027 0.00027 -0.00029
Se30 0.00051 0.00029 0.00121
Se31 0.00006 -0.00022 0.00055
Se32 -0.00661 -0.00275 -0.00065
Se33 -0.02551 0.01126 -0.01899
Se34 -0.02494 0.01129 0.02103
Se35 -0.00003 -0.00002 0.00040
Se36 -0.00164 -0.00182 -0.00014
Y1 0.00840 -0.00177 0.00255
Y2 -0.00076 0.00151 -0.00051
Y3 0.09536 -0.01072 -0.00401
Y4 0.00777 -0.00155 -0.00151
La1 -0.00072 -0.00008 0.00026
La2 0.00277 -0.00009 0.00016
La3 -0.00426 -0.00258 -0.00234
La4 -0.00360 -0.00124 0.00008

Y3 moved by 0.00723 0.01314 0.00000; energy -294489.570204
Li1 0.00014 0.00024 0.00049
Li2 0.00251 0.00150 -0.00046
Li3 0.00179 -0.00041 -0.00005
Li4 0.00013 0.00050 0.00112
Cl1 -0.00010 -0.00068 0.00007
Cl2 -0.00023 0.00026 -0.00114
Cl3 0.00024 -0.00044 -0.00026
Cl4 -0.00009 0.00067 -0.00021
Ge1 0.00148 0.00025 -0.00015
Ge2 0.00149 -0.00585 -0.00135
Ge3 -0.00049 0.00089 0.00001
Ge4 -0.00636 0.00630 0.01151
Ge5 0.00043 0.00104 0.00146
Ge6 0.00042 0.00213 -0.00080
Ge7 0.00217 -0.00554 0.00219
Ge8 0.00135 0.00053 -0.00092
Ge9 -0.00613 0.00558 -0.01080
Ge10 -0.00087 0.00011 -0.00128
Ge11 0.01057 0.00551 -0.00611
Ge12 0.01048 0.00467 0.00523
Se1 0.00545 -0.00143 -0.00044
Se2 -0.00057 0.00106 -0.00085
Se3 -0.00160 -0.00011 -0.00221
Se4 -0.00037 0.00014 0.00000
Se5 0.00029 0.00046 -0.00012
Se6 0.00004 -0.00264 -0.00096
Se7 0.01348 0.00698 0.01385
Se8 -0.00047 0.00097 -0.00068
Se9 -0.00054 0.00015 0.00038
Se10 -0.00021 -0.00010 0.00027
Se11 -0.00313 -0.00276 0.00133
Se12 -0.00141 -0.00056 0.00005
Se13 0.00209 0.02755 -0.01601
Se14 0.00050 -0.00003 0.00085
Se15 -0.00035 0.00026 -0.00069
Se16 0.00004 0.00041 0.00068
Se17 0.00013 -0.00170 -0.00137
Se18 0.00012 -0.00075 0.00041
Se19 0.00009 0.00006 0.00043
Se20 -0.00070 0.00072 0.00096
Se21 -0.00222 -0.00032 0.00206
Se22 -0.00792 -0.00470 0.00036
Se23 -0.00079 -0.00051 -0.00024
Se24 0.00143 0.00018 0.00130
Se25 -0.00002 -0.00036 0.00120
Se26 0.01846 0.00895 -0.01656
Se27 -0.00153 0.00106 0.00005
Se28 -0.00219 0.00154 0.00012
Se29 -0.00037 0.00005 -0.00050
Se30 -0.00235 -0.00119 -0.00074
Se31 -0.00012 0.00045 -0.00180
Se32 0.00268 0.02602 0.01688
Se33 0.00113 0.00785 -0.00084
Se34 -0.00023 0.00922 0.00277
Se35 -0.00021 0.00033 0.00027
Se36 0.00030 -0.00085 0.00125
Y1 -0.00145 -0.00783 -0.00271
Y2 0.00174 0.00087 -0.00027
Y3 -0.03861 -0.08183 0.00154
Y4 -0.00350 -0.00767 0.00069
La1 0.00076 -0.00023 0.00035
La2 -0.00039 -0.00178 0.00020
La3 0.00053 0.00026 0.00081
La4 0.00305 0.00452 -0.00062

Y3 moved by -0.00723 -0.01314 0.00000; energy -294489.570205
Li1 0.00026 -0.00079 0.00027
Li2 0.00241 -0.00002 -0.00009
Li3 0.00035 -0.00109 0.00028
Li4 0.00021 -0.00001 0.00131
Cl1 -0.00079 0.00050 -0.00054
Cl2 -0.00027 0.00015 -0.00065
Cl3 0.00061 0.00006 -0.00002
Cl4 0.00059 0.00112 0.00062
Ge1 -0.00022 0.00089 -0.00109
Ge2 -0.00133 0.00530 0.00249
Ge3 0.00236 0.00111 -0.00108
Ge4 0.00625 -0.00465 -0.01037
Ge5 -0.00070 -0.00170 -0.00046
Ge6 -0.00035 -0.00094 0.00137
Ge7 -0.00099 0.00607 -0.00185
Ge8 -0.00053 0.00109 0.00045
Ge9 0.00560 -0.00635 0.01026
Ge10 0.00158 -0.00023 -0.00008
Ge11 -0.00999 -0.00446 0.00539
Ge12 -0.01133 -0.00439 -0.00556
Se1 -0.00454 0.00314 0.00030
Se2 0.00026 -0.00145 0.00051
Se3 0.00228 0.00022 0.00190
Se4 -0.00029 0.00088 0.00011
Se5 -0.00077 -0.00136 -0.00039
Se6 -0.00185 -0.00200 0.00133
Se7 -0.01432 -0.00659 -0.01434
Se8 -0.00120 0.00110 0.00120
Se9 -0.00022 -0.00019 0.00074
Se10 0.00032 -0.00028 -0.00004
Se11 0.00178 0.00048 -0.00097
Se12 -0.00076 -0.00038 -0.00039
Se13 -0.00173 -0.02851 0.01780
Se14 0.00000 -0.00114 -0.00190
Se15 -0.00003 -0.00089 0.00003
Se16 0.00031 -0.00045 -0.00080
Se17 -0.00108 0.00059 0.00051
Se18 0.00005 -0.00047 0.00059
Se19 -0.00097 -0.00017 0.00023
Se20 0.00040 -0.00166 -0.00084
Se21 0.00157 0.00039 -0.00224
Se22 0.00795 0.00473 -0.00031
Se23 -0.00029 -0.00046 -0.00031
Se24 -0.00101 0.00051 -0.00101
Se25 -0.00054 -0.00021 -0.00059
Se26 -0.01904 -0.01009 0.01600
Se27 0.00178 -0.00134 -0.00010
Se28 0.00191 -0.00091 -0.00002
Se29 0.00043 0.00015 -0.00025
Se30 0.00318 0.00065 0.00123
Se31 -0.00007 -0.00084 0.00177
Se32 -0.00263 -0.02755 -0.01757
Se33 -0.00046 -0.00798 0.00120
Se34 -0.00013 -0.00902 -0.00202
Se35 0.00003 0.00066 0.00014
Se36 -0.00019 0.00182 -0.00139
Y1 0.00331 0.00811 0.00288
Y2 -0.00135 0.00005 -0.00022
Y3 0.03686 0.08368 -0.00220
Y4 0.00180 0.00859 -0.00085
La1 -0.00072 -0.00097 0.00026
La2 0.00134 0.00207 0.00022
La3 -0.00214 -0.00041 -0.00093
La4 -0.00295 -0.00413 0.00009

Y3 moved by 0.00002 0.00002 0.01500; energy -294489.569679
Li1 0.00006 -0.00021 -0.00018
Li2 0.00230 0.00083 -0.00002
Li3 0.00103 -0.00077 0.00083
Li4 0.00024 0.00034 0.00185
Cl1 -0.00059 0.00029 -0.00077
Cl2 -0.00008 0.00004 -0.00107
Cl3 0.00050 -0.00071 -0.00097
Cl4 0.00016 -0.00011 0.00082
Ge1 0.00093 -0.00047 0.00188
Ge2 0.00429 -0.01239 -0.00190
Ge3 0.00166 0.00191 0.00229
Ge4 0.01046 0.01282 -0.00245
Ge5 0.00078 -0.00043 0.00374
Ge6 -0.00065 0.00053 0.00341
Ge7 -0.00424 0.01335 -0.00199
Ge8 0.00008 0.00211 0.00239
Ge9 -0.01070 -0.01157 -0.00264
Ge10 -0.00044 -0.00062 0.00208
Ge11 -0.01243 0.00157 -0.00296
Ge12 0.01309 -0.00178 -0.00362
Se1 0.00007 0.00078 0.00979
Se2 -0.00026 0.00170 -0.00202
Se3 -0.00193 0.00068 -0.00261
Se4 -0.00040 0.00042 -0.00273
Se5 -0.00006 -0.00058 0.00487
Se6 -0.00261 -0.00394 -0.00145
Se7 0.01192 0.00836 0.01300
Se8 -0.00079 0.00145 -0.00260
Se9 -0.00089 0.00113 -0.00039
Se10 0.00018 -0.00031 -0.00068
Se11 0.00282 -0.00066 0.00121
Se12 -0.00043 -0.00044 -0.00110
Se13 0.00406 -0.01735 0.01933
Se14 0.00058 -0.00003 -0.00307
Se15 -0.00016 -0.00092 -0.00350
Se16 0.00010 0.00052 -0.00321
Se17 -0.00208 -0.00449 0.00070
Se18 0.00006 -0.00124 -0.00009
Se19 -0.00054 -0.00010 -0.00220
Se20 0.00065 -0.00193 -0.00139
Se21 0.00140 -0.00062 -0.00241
Se22 0.00017 0.00007 0.00610
Se23 -0.00054 -0.00051 -0.00251
Se24 0.00223 0.00157 -0.00140
Se25 0.00025 -0.00063 -0.00253
Se26 -0.01542 -0.00990 0.01673
Se27 0.00240 -0.00282 0.00070
Se28 -0.00340 0.00345 0.00111
Se29 -0.00015 -0.00012 -0.00148
Se30 -0.00278 -0.00041 0.00136
Se31 -0.00074 -0.00079 -0.00256
Se32 -0.00399 0.01636 0.01911
Se33 0.01979 -0.00748 0.01929
Se34 -0.02245 0.00942 0.02311
Se35 -0.00002 0.00067 -0.00062
Se36 0.00140 0.00371 0.00074
Y1 0.00078 -0.00191 0.02702
Y2 0.00022 0.00064 0.00202
Y3 0.00308 0.00007 -0.16049
Y4 -0.00079 0.00107 0.02946
La1 -0.00003 -0.00074 0.00378
La2 0.00050 0.00021 0.00597
La3 0.00126 0.00095 0.00304
La4 0.00009 -0.00006 -0.00809

Y3 moved by -0.00002 -0.00002 -0.01500; energy -294489.569689
Li1 0.00033 -0.00033 0.00094
Li2 0.00262 0.00067 -0.00054
Li3 0.00111 -0.00073 -0.00061
Li4 0.00010 0.00015 0.00058
Cl1 -0.00030 -0.00047 0.00031
Cl2 -0.00043 0.00036 -0.00072
Cl3 0.00035 0.00033 0.00070
Cl4 0.00035 0.00189 -0.00041
Ge1 0.00034 0.00159 -0.00312
Ge2 -0.00409 0.01177 0.00308
Ge3 0.00023 0.00011 -0.00335
Ge4 -0.01037 -0.01108 0.00343
Ge5 -0.00107 -0.00022 -0.00273
Ge6 0.00071 0.00067 -0.00285
Ge7 0.00545 -0.01289 0.00227
Ge8 0.00074 -0.00051 -0.00285
Ge9 0.01037 0.01088 0.00225
Ge10 0.00117 0.00053 -0.00344
Ge11 0.01307 -0.00042 0.00210
Ge12 -0.01389 0.00216 0.00343
Se1 0.00046 0.00032 -0.00993
Se2 -0.00006 -0.00209 0.00169
Se3 0.00261 -0.00058 0.00226
Se4 -0.00025 0.00059 0.00284
Se5 -0.00041 -0.00031 -0.00537
Se6 0.00078 -0.00072 0.00183
Se7 -0.01225 -0.00776 -0.01326
Se8 -0.00089 0.00062 0.00311
Se9 0.00014 -0.00117 0.00152
Se10 -0.00007 -0.00007 0.00091
Se11 -0.00417 -0.00162 -0.00083
Se12 -0.00174 -0.00050 0.00076
Se13 -0.00371 0.01673 -0.01805
Se14 -0.00007 -0.00112 0.00203
Se15 -0.00023 0.00028 0.00280
Se16 0.00024 -0.00057 0.00313
Se17 0.00109 0.00335 -0.00154
Se18 0.00010 0.00002 0.00110
Se19 -0.00036 -0.00002 0.00286
Se20 -0.00096 0.00099 0.00149
Se21 -0.00206 0.00068 0.00228
Se22 -0.00028 -0.00015 -0.00604
Se23 -0.00054 -0.00045 0.00196
Se24 -0.00184 -0.00090 0.00168
Se25 -0.00082 0.00008 0.00316
Se26 0.01535 0.00901 -0.01748
Se27 -0.00217 0.00255 -0.00074
Se28 0.00310 -0.00280 -0.00103
Se29 0.00020 0.00031 0.00072
Se30 0.00362 -0.00013 -0.00089
Se31 0.00056 0.00042 0.00252
Se32 0.00407 -0.01762 -0.01932
Se33 -0.01984 0.00793 -0.01948
Se34 0.02130 -0.00856 -0.02171
Se35 -0.00017 0.00032 0.00103
Se36 -0.00133 -0.00276 -0.00090
Y1 0.00107 0.00202 -0.02606
Y2 0.00017 0.00028 -0.00250
Y3 -0.00425 0.00021 0.15979
Y4 -0.00092 -0.00025 -0.03049
La1 0.00007 -0.00045 -0.00317
La2 0.00046 0.00005 -0.00556
La3 -0.00286 -0.00110 -0.00315
La4 0.00005 0.00048 0.00755

Y4 moved by 0.01500 -0.00002 0.00000; energy -294489.570241
Li1 0.00023 -0.00031 0.00035
Li2 0.00233 0.00087 -0.00028
Li3 0.00124 -0.00072 0.00012
Li4 0.00020 0.00020 0.00125
Cl1 -0.00034 -0.00010 -0.00023
Cl2 -0.00046 0.00011 -0.00089
Cl3 0.00049 -0.00042 -0.00025
Cl4 0.00037 0.00065 0.00035
Ge1 0.00132 0.00096 -0.00178
Ge2 0.00079 0.00000 0.00171
Ge3 0.00080 -0.00016 0.00030
Ge4 -0.00014 -0.00035 -0.00036
Ge5 -0.00080 0.00697 0.00905
Ge6 -0.00047 0.00125 0.00062
Ge7 0.00812 -0.00811 0.00259
Ge8 0.00794 -0.00795 -0.00284
Ge9 -0.00843 -0.00646 0.00346
Ge10 -0.00830 -0.00620 -0.00393
Ge11 -0.00009 0.00115 -0.00061
Ge12 -0.00072 0.00748 -0.00915
Se1 0.00215 0.00178 0.00109
Se2 -0.00049 -0.00047 -0.00016
Se3 -0.00694 -0.00762 -0.00032
Se4 0.00034 -0.00042 -0.00055
Se5 -0.00129 0.00061 -0.00152
Se6 -0.00098 -0.00202 0.00018
Se7 -0.00002 0.00019 -0.00166
Se8 -0.00024 0.00098 0.00104
Se9 -0.00072 0.00005 0.00064
Se10 -0.00254 0.00177 0.00098
Se11 -0.00079 -0.00129 0.00019
Se12 -0.00122 -0.00066 -0.00018
Se13 0.00011 0.00014 0.00088
Se14 0.00025 -0.00051 -0.00084
Se15 0.00015 -0.00059 -0.00102
Se16 0.02229 -0.00877 0.01449
Se17 -0.00058 -0.00010 -0.00022
Se18 0.00004 -0.00019 0.00032
Se19 0.00147 0.00124 -0.00086
Se20 -0.00282 0.00192 -0.00003
Se21 -0.00015 -0.00016 -0.00008
Se22 0.00064 -0.00102 0.00045
Se23 -0.00161 0.00070 0.00117
Se24 0.00626 0.00347 0.00020
Se25 0.02058 0.00677 -0.01253
Se26 0.02111 0.00641 0.01408
Se27 -0.00236 0.00175 -0.00083
Se28 -0.00051 0.00038 -0.00004
Se29 -0.00008 -0.00100 -0.00179
Se30 0.00025 -0.00133 0.00173
Se31 0.00724 0.00064 -0.00064
Se32 0.00737 0.00165 0.00039
Se33 0.02295 -0.00987 -0.01721
Se34 0.00021 -0.00026 0.00136
Se35 0.00157 0.00266 0.00048
Se36 0.00163 0.00245 -0.00041
Y1 -0.00076 0.00025 0.00009
Y2 0.00438 0.00258 -0.00020
Y3 -0.00933 0.00180 -0.00032
Y4 -0.08525 0.00709 0.00112
La1 0.00121 -0.00150 0.00050
La2 -0.00882 0.00162 0.00109
La3 -0.00003 0.00070 -0.00007
La4 0.00126 -0.00067 -0.00048

Y4 moved by -0.01500 0.00002 0.00000; energy -294489.570270
Li1 0.00017 -0.00023 0.00041
Li2 0.00258 0.00063 -0.00028
Li3 0.00089 -0.00079 0.00011
Li4 0.00014 0.00029 0.00119
Cl1 -0.00055 -0.00008 -0.00024
Cl2 -0.00005 0.00030 -0.00090
Cl3 0.00036 0.00003 -0.00003
Cl4 0.00014 0.00113 0.00007
Ge1 -0.00005 0.00017 0.00052
Ge2 -0.00063 -0.00058 -0.00055
Ge3 0.00107 0.00215 -0.00137
Ge4 0.00012 0.00204 0.00140
Ge5 0.00067 -0.00767 -0.00814
Ge6 0.00054 -0.00004 -0.00004
Ge7 -0.00685 0.00854 -0.00218
Ge8 -0.00704 0.00952 0.00230
Ge9 0.00802 0.00570 -0.00394
Ge10 0.00902 0.00605 0.00261
Ge11 0.00074 -0.00001 -0.00026
Ge12 0.00007 -0.00719 0.00905
Se1 -0.00166 -0.00088 -0.00126
Se2 0.00019 0.00007 -0.00016
Se3 0.00727 0.00772 -0.00001
Se4 -0.00102 0.00144 0.00064
Se5 0.00080 -0.00149 0.00098
Se6 -0.00084 -0.00263 0.00019
Se7 -0.00111 0.00030 0.00085
Se8 -0.00142 0.00109 -0.00052
Se9 -0.00004 -0.00008 0.00049
Se10 0.00265 -0.00214 -0.00073
Se11 -0.00057 -0.00098 0.00020
Se12 -0.00096 -0.00028 -0.00016
Se13 0.00036 0.00005 -0.00012
Se14 0.00026 -0.00065 -0.00021
Se15 -0.00053 -0.00003 0.00035
Se16 -0.02236 0.00921 -0.01524
Se17 -0.00038 -0.00103 -0.00062
Se18 0.00013 -0.00103 0.00068
Se19 -0.00237 -0.00136 0.00154
Se20 0.00247 -0.00284 0.00012
Se21 -0.00052 0.00021 -0.00007
Se22 -0.00069 0.00101 -0.00038
Se23 0.00051 -0.00165 -0.00169
Se24 -0.00579 -0.00260 0.00010
Se25 -0.02015 -0.00721 0.01223
Se26 -0.02101 -0.00724 -0.01334
Se27 0.00258 -0.00201 0.00076
Se28 0.00021 0.00026 0.00014
Se29 0.00010 0.00120 0.00106
Se30 0.00055 0.00080 -0.00129
Se31 -0.00752 -0.00106 0.00059
Se32 -0.00722 -0.00207 -0.00005
Se33 -0.02262 0.01020 0.01828
Se34 -0.00051 0.00048 -0.00066
Se35 -0.00177 -0.00167 -0.00006
Se36 -0.00155 -0.00150 0.00025
Y1 0.00263 -0.00007 0.00019
Y2 -0.00395 -0.00169 -0.00028
Y3 0.00798 -0.00169 -0.00049
Y4 0.08264 -0.00729 -0.00149
La1 -0.00115 0.00031 0.00010
La2 0.00971 -0.00138 -0.00053
La3 -0.00155 -0.00084 -0.00005
La4 -0.00113 0.00109 -0.00004

Y4 moved by 0.00723 0.01314 0.00000; energy -294489.570242
Li1 0.00015 -0.00015 0.00044
Li2 0.00246 0.00102 -0.00029
Li3 0.00141 -0.00051 0.00010
Li4 0.00012 0.00035 0.00117
Cl1 -0.00036 -0.00025 -0.00023
Cl2 -0.00033 0.00024 -0.00090
Cl3 0.00030 -0.00029 -0.00011
Cl4 0.00011 0.00081 0.00016
Ge1 0.00148 0.00040 -0.00135
Ge2 0.00095 -0.00049 0.00132
Ge3 -0.00041 0.00098 -0.00125
Ge4 -0.00128 0.00095 0.00114
Ge5 0.01092 0.00448 0.00624
Ge6 0.00023 0.00198 0.00142
Ge7 0.00221 -0.00590 -0.00187
Ge8 0.00209 -0.00567 0.00158
Ge9 -0.00570 0.00599 0.01049
Ge10 -0.00520 0.00590 -0.01103
Ge11 0.00064 0.00184 -0.00153
Ge12 0.01019 0.00559 -0.00583
Se1 0.00158 0.00029 -0.00129
Se2 -0.00048 -0.00029 -0.00014
Se3 -0.00810 -0.00422 -0.00025
Se4 -0.00202 0.00029 -0.00203
Se5 -0.00088 0.00076 -0.00091
Se6 -0.00058 -0.00236 0.00018
Se7 -0.00052 0.00014 -0.00114
Se8 -0.00068 0.00097 0.00066
Se9 -0.00070 0.00008 0.00065
Se10 -0.00170 0.00122 0.00034
Se11 -0.00103 -0.00138 0.00036
Se12 -0.00142 -0.00066 -0.00031
Se13 0.00042 0.00089 0.00213
Se14 0.00053 0.00018 -0.00157
Se15 -0.00041 0.00026 0.00007
Se16 0.00161 0.00792 -0.00040
Se17 -0.00058 -0.00069 -0.00037
Se18 0.00001 -0.00074 0.00046
Se19 0.00085 -0.00013 0.00160
Se20 0.00048 0.00040 -0.00002
Se21 -0.00049 -0.00043 -0.00004
Se22 -0.00162 -0.00036 0.00183
Se23 -0.00116 0.00080 0.00054
Se24 0.00472 -0.00126 0.00039
Se25 0.01425 0.00981 -0.01160
Se26 0.01422 0.00936 0.01251
Se27 -0.00148 0.00118 -0.00020
Se28 -0.00059 0.00040 -0.00007
Se29 -0.00269 -0.00087 -0.00145
Se30 -0.00220 -0.00123 0.00128
Se31 0.00120 0.02224 0.01181
Se32 0.00254 0.02541 -0.01694
Se33 0.00112 0.00830 0.00154
Se34 -0.00041 0.00057 -0.00035
Se35 0.00021 -0.00095 0.00152
Se36 0.00032 -0.00103 -0.00142
Y1 0.00031 -0.00182 0.00008
Y2 0.00279 0.00426 -0.00021
Y3 -0.00311 -0.00813 0.00022
Y4 -0.03526 -0.07818 0.00181
La1 0.00180 0.00001 0.00037
La2 -0.00253 -0.00906 0.00105
La3 -0.00021 -0.00018 -0.00006
La4 0.00189 0.00093 -0.00030

Y4 moved by -0.00723 -0.01314 0.00000; energy -294489.570239
Li1 0.00025 -0.00039 0.00032
Li2 0.00246 0.00046 -0.00027
Li3 0.00072 -0.00099 0.00012
Li4 0.00022 0.00014 0.00127
Cl1 -0.00053 0.00007 -0.00024
Cl2 -0.00018 0.00017 -0.00089
Cl3 0.00055 -0.00009 -0.00017
Cl4 0.00041 0.00098 0.00026
Ge1 -0.00022 0.00073 0.00009
Ge2 -0.00080 -0.00009 -0.00017
Ge3 0.00228 0.00101 0.00019
Ge4 0.00127 0.00075 -0.00011
Ge5 -0.01129 -0.00519 -0.00535
Ge6 -0.00016 -0.00079 -0.00086
Ge7 -0.00103 0.00642 0.00220
Ge8 -0.00128 0.00734 -0.00203
Ge9 0.00519 -0.00674 -0.01082
Ge10 0.00581 -0.00605 0.00958
Ge11 0.00002 -0.00072 0.00068
Ge12 -0.01107 -0.00531 0.00575
Se1 -0.00106 0.00063 0.00114
Se2 0.00019 -0.00011 -0.00018
Se3 0.00866 0.00427 -0.00009
Se4 0.00138 0.00073 0.00216
Se5 0.00040 -0.00166 0.00039
Se6 -0.00125 -0.00229 0.00019
Se7 -0.00061 0.00034 0.00034
Se8 -0.00099 0.00111 -0.00014
Se9 -0.00005 -0.00011 0.00047
Se10 0.00183 -0.00161 -0.00010
Se11 -0.00033 -0.00090 0.00003
Se12 -0.00075 -0.00028 -0.00003
Se13 0.00005 -0.00071 -0.00139
Se14 -0.00003 -0.00135 0.00054
Se15 0.00003 -0.00089 -0.00074
Se16 -0.00132 -0.00791 0.00021
Se17 -0.00038 -0.00044 -0.00047
Se18 0.00015 -0.00048 0.00054
Se19 -0.00172 0.00001 -0.00095
Se20 -0.00078 -0.00135 0.00012
Se21 -0.00018 0.00049 -0.00011
Se22 0.00161 0.00036 -0.00180
Se23 0.00007 -0.00176 -0.00109
Se24 -0.00391 0.00275 -0.00010
Se25 -0.01448 -0.01047 0.01188
Se26 -0.01479 -0.01040 -0.01239
Se27 0.00172 -0.00146 0.00014
Se28 0.00029 0.00024 0.00017
Se29 0.00275 0.00105 0.00071
Se30 0.00305 0.00068 -0.00084
Se31 -0.00150 -0.02362 -0.01271
Se32 -0.00243 -0.02684 0.01830
Se33 -0.00047 -0.00841 -0.00107
Se34 0.00011 -0.00036 0.00106
Se35 -0.00038 0.00195 -0.00108
Se36 -0.00021 0.00200 0.00124
Y1 0.00157 0.00202 0.00020
Y2 -0.00240 -0.00335 -0.00027
Y3 0.00182 0.00834 -0.00104
Y4 0.03319 0.08030 -0.00227
La1 -0.00177 -0.00120 0.00024
La2 0.00347 0.00941 -0.00049
La3 -0.00139 0.00005 -0.00005
La4 -0.00178 -0.00051 -0.00022

Y4 moved by 0.00002 0.00002 0.01500; energy -294489.569723
Li1 0.00012 -0.00027 0.00100
Li2 0.00245 0.00075 0.00054
Li3 0.00107 -0.00075 0.00115
Li4 0.00024 0.00026 0.00186
Cl1 -0.00047 -0.00010 -0.00092
Cl2 -0.00024 0.00022 -0.00143
Cl3 0.00045 -0.00050 -0.00101
Cl4 0.00018 0.00119 -0.00071
Ge1 0.00077 0.00128 0.00163
Ge2 -0.00003 -0.00128 0.00279
Ge3 0.00013 0.00076 0.00200
Ge4 0.00098 0.00133 0.00301
Ge5 0.01323 -0.00229 -0.00215
Ge6 0.00058 0.00041 0.00318
Ge7 0.00485 -0.01178 -0.00229
Ge8 -0.00371 0.01316 -0.00208
Ge9 0.01025 0.01055 -0.00331
Ge10 -0.00976 -0.01043 -0.00248
Ge11 -0.00054 0.00074 0.00248
Ge12 -0.01423 0.00167 -0.00406
Se1 -0.00156 -0.00083 -0.00131
Se2 -0.00009 -0.00011 -0.00214
Se3 -0.00027 -0.00020 0.00753
Se4 -0.00245 0.00078 -0.00220
Se5 -0.00078 0.00077 -0.00158
Se6 -0.00096 -0.00237 -0.00200
Se7 -0.00160 0.00021 -0.00288
Se8 0.00013 0.00111 -0.00220
Se9 -0.00064 0.00052 -0.00021
Se10 0.00201 -0.00289 0.00089
Se11 -0.00084 -0.00082 -0.00066
Se12 -0.00087 -0.00080 -0.00106
Se13 0.00081 0.00060 -0.00221
Se14 -0.00021 -0.00104 -0.00306
Se15 -0.00016 0.00019 -0.00329
Se16 0.01616 -0.00574 0.01499
Se17 -0.00058 -0.00039 -0.00096
Se18 0.00014 -0.00085 -0.00007
Se19 0.00114 0.00115 -0.00108
Se20 -0.00011 -0.00061 0.00480
Se21 -0.00028 0.00000 -0.00226
Se22 0.00251 -0.00028 -0.00210
Se23 -0.00001 -0.00174 -0.00186
Se24 0.00038 0.00088 0.00984
Se25 -0.00936 -0.00894 0.01268
Se26 0.01007 0.00817 0.01394
Se27 -0.00181 0.00250 0.00087
Se28 0.00016 -0.00013 -0.00063
Se29 -0.00291 0.00024 0.00094
Se30 0.00348 -0.00037 0.00177
Se31 -0.00530 0.01305 0.01513
Se32 0.00442 -0.01884 0.02109
Se33 -0.01809 0.00812 0.01938
Se34 -0.00020 -0.00043 -0.00274
Se35 0.00113 0.00335 0.00109
Se36 -0.00130 -0.00250 0.00101
Y1 0.00096 0.00008 0.00440
Y2 0.00027 0.00060 -0.00784
Y3 0.00079 0.00015 0.03002
Y4 0.00046 0.00199 -0.15490
La1 0.00014 -0.00032 0.00235
La2 -0.00026 0.00096 0.03284
La3 -0.00078 -0.00005 0.00298
La4 -0.00008 -0.00008 0.00151

Y4 moved by -0.00002 -0.00002 -0.01500; energy -294489.569728
Li1 0.00027 -0.00027 -0.00024
Li2 0.00246 0.00074 -0.00109
Li3 0.00106 -0.00075 -0.00093
Li4 0.00010 0.00024 0.00057
Cl1 -0.00043 -0.00007 0.00045
Cl2 -0.00027 0.00019 -0.00036
Cl3 0.00040 0.00011 0.00073
Cl4 0.00034 0.00059 0.00113
Ge1 0.00050 -0.00017 -0.00287
Ge2 0.00018 0.00068 -0.00164
Ge3 0.00175 0.00125 -0.00306
Ge4 -0.00098 0.00039 -0.00199
Ge5 -0.01352 0.00167 0.00318
Ge6 -0.00052 0.00079 -0.00260
Ge7 -0.00364 0.01225 0.00267
Ge8 0.00454 -0.01154 0.00157
Ge9 -0.01056 -0.01122 0.00282
Ge10 0.01055 0.01035 0.00116
Ge11 0.00117 0.00039 -0.00334
Ge12 0.01340 -0.00128 0.00383
Se1 0.00205 0.00173 0.00118
Se2 -0.00021 -0.00028 0.00181
Se3 0.00080 0.00023 -0.00787
Se4 0.00181 0.00024 0.00229
Se5 0.00030 -0.00167 0.00108
Se6 -0.00087 -0.00228 0.00236
Se7 0.00046 0.00028 0.00206
Se8 -0.00181 0.00097 0.00273
Se9 -0.00011 -0.00055 0.00133
Se10 -0.00190 0.00251 -0.00064
Se11 -0.00051 -0.00145 0.00105
Se12 -0.00130 -0.00014 0.00071
Se13 -0.00034 -0.00040 0.00294
Se14 0.00073 -0.00011 0.00203
Se15 -0.00022 -0.00083 0.00264
Se16 -0.01647 0.00624 -0.01560
Se17 -0.00038 -0.00075 0.00012
Se18 0.00002 -0.00038 0.00106
Se19 -0.00204 -0.00128 0.00172
Se20 -0.00017 -0.00032 -0.00470
Se21 -0.00039 0.00005 0.00211
Se22 -0.00251 0.00027 0.00216
Se23 -0.00109 0.00078 0.00130
Se24 0.00005 -0.00004 -0.00954
Se25 0.00948 0.00842 -0.01250
Se26 -0.01030 -0.00905 -0.01370
Se27 0.00204 -0.00277 -0.00095
Se28 -0.00045 0.00077 0.00074
Se29 0.00296 -0.00006 -0.00169
Se30 -0.00263 -0.00017 -0.00131
Se31 0.00502 -0.01418 -0.01565
Se32 -0.00430 0.01751 -0.02009
Se33 0.01807 -0.00768 -0.01837
Se34 -0.00011 0.00063 0.00342
Se35 -0.00134 -0.00236 -0.00068
Se36 0.00137 0.00345 -0.00116
Y1 0.00092 0.00010 -0.00411
Y2 0.00015 0.00034 0.00735
Y3 -0.00204 -0.00001 -0.02993
Y4 -0.00204 -0.00092 0.15433
La1 -0.00010 -0.00087 -0.00172
La2 0.00122 -0.00072 -0.03315
La3 -0.00081 -0.00008 -0.00309
La4 0.00019 0.00050 -0.00204

La1 moved by 0.01500 -0.00002 0.00000; energy -294489.570146
Li1 0.00026 -0.00044 0.00031
Li2 0.00392 -0.00129 -0.00204
Li3 -0.00326 -0.00221 -0.00092
Li4 0.00074 0.00019 0.00139
Cl1 -0.00141 0.00014 0.00002
Cl2 0.00009 0.00048 -0.00107
Cl3 0.00005 0.00146 0.00036
Cl4 0.00050 0.00154 -0.00013
Ge1 0.00657 -0.00671 0.00955
Ge2 -0.00033 -0.00142 0.00128
Ge3 -0.00506 0.00826 -0.00188
Ge4 0.00030 0.00234 0.00125
Ge5 0.00890 0.00615 0.00781
Ge6 0.01199 0.01259 -0.00678
Ge7 0.00013 -0.00105 -0.00027
Ge8 0.00228 -0.00602 -0.01026
Ge9 0.00014 0.00080 -0.00104
Ge10 -0.00360 0.00542 0.00082
Ge11 0.00187 0.00068 -0.00210
Ge12 0.00104 -0.00012 0.00091
Se1 -0.00007 0.00014 0.00001
Se2 0.00018 0.00079 -0.00112
Se3 -0.00058 -0.00118 -0.00213
Se4 -0.00412 -0.00070 -0.00067
Se5 0.00003 -0.00008 -0.00038
Se6 0.00082 -0.00329 -0.00099
Se7 -0.00101 0.00031 -0.00061
Se8 -0.00265 0.00200 -0.00087
Se9 0.00195 -0.00082 0.00182
Se10 0.00669 -0.00289 -0.00147
Se11 -0.00005 -0.00173 0.00268
Se12 0.02096 -0.01340 -0.01652
Se13 -0.00037 -0.00036 0.00074
Se14 -0.00271 -0.00376 0.00043
Se15 0.00019 -0.00326 -0.00033
Se16 0.00035 -0.00244 -0.00016
Se17 -0.00011 -0.00055 -0.00147
Se18 0.01914 0.00955 0.01462
Se19 0.00118 -0.00007 0.00072
Se20 0.00030 0.00061 0.00129
Se21 -0.00152 -0.00164 0.00196
Se22 -0.00049 0.00004 0.00004
Se23 0.00739 0.00323 -0.00011
Se24 0.00080 -0.00075 0.00119
Se25 -0.00169 0.00060 0.00138
Se26 -0.00076 -0.00043 -0.00009
Se27 0.00038 -0.00046 0.00055
Se28 0.00006 -0.00006 -0.00089
Se29 0.02004 -0.00951 0.01577
Se30 0.00115 -0.00062 -0.00133
Se31 -0.00246 -0.00221 -0.00124
Se32 -0.00014 -0.00057 0.00002
Se33 0.00022 -0.00052 0.00037
Se34 -0.00030 -0.00050 0.00024
Se35 0.01358 0.00667 -0.01066
Se36 0.00023 0.00077 0.00087
Y1 0.00248 0.00168 0.00004
Y2 -0.00782 0.00145 -0.00092
Y3 0.00010 0.00050 -0.00039
Y4 0.00034 0.00181 -0.00003
La1 -0.09866 0.00166 -0.00089
La2 0.00534 0.00163 0.00024
La3 -0.00064 -0.00290 0.00139
La4 -0.00290 0.00049 -0.00025

La1 moved by -0.01500 0.00002 0.00000; energy -294489.570148
Li1 0.00014 -0.00010 0.00046
Li2 0.00101 0.00279 0.00149
Li3 0.00535 0.00072 0.00116
Li4 -0.00040 0.00030 0.00104
Cl1 0.00052 -0.00032 -0.00049
Cl2 -0.00059 -0.00006 -0.00072
Cl3 0.00080 -0.00183 -0.00063
Cl4 0.00002 0.00025 0.00054
Ge1 -0.00526 0.00797 -0.01093
Ge2 0.00049 0.00083 -0.00013
Ge3 0.00688 -0.00622 0.00082
Ge4 -0.00031 -0.00062 -0.00023
Ge5 -0.00909 -0.00677 -0.00667
Ge6 -0.01178 -0.01128 0.00721
Ge7 0.00106 0.00152 0.00060
Ge8 -0.00132 0.00773 0.00992
Ge9 -0.00055 -0.00150 0.00061
Ge10 0.00427 -0.00549 -0.00219
Ge11 -0.00121 0.00045 0.00124
Ge12 -0.00183 0.00046 -0.00110
Se1 0.00057 0.00077 -0.00015
Se2 -0.00051 -0.00121 0.00080
Se3 0.00123 0.00127 0.00177
Se4 0.00364 0.00190 0.00078
Se5 -0.00051 -0.00082 -0.00013
Se6 -0.00264 -0.00135 0.00138
Se7 -0.00013 0.00018 -0.00020
Se8 0.00097 0.00005 0.00141
Se9 -0.00276 0.00089 -0.00077
Se10 -0.00665 0.00258 0.00182
Se11 -0.00132 -0.00054 -0.00227
Se12 -0.02210 0.01194 0.01524
Se13 0.00084 0.00055 0.00002
Se14 0.00320 0.00256 -0.00145
Se15 -0.00058 0.00261 -0.00033
Se16 -0.00002 0.00237 0.00004
Se17 -0.00085 -0.00058 0.00062
Se18 -0.01911 -0.01125 -0.01403
Se19 -0.00206 -0.00006 -0.00006
Se20 -0.00061 -0.00156 -0.00118
Se21 0.00083 0.00168 -0.00209
Se22 0.00047 -0.00005 0.00001
Se23 -0.00955 -0.00414 -0.00041
Se24 -0.00040 0.00143 -0.00090
Se25 0.00110 -0.00116 -0.00078
Se26 -0.00016 -0.00050 -0.00012
Se27 -0.00016 0.00018 -0.00059
Se28 -0.00036 0.00069 0.00098
Se29 -0.01935 0.00943 -0.01574
Se30 -0.00031 0.00010 0.00179
Se31 0.00226 0.00181 0.00118
Se32 0.00037 0.00016 0.00033
Se33 0.00047 0.00036 0.00003
Se34 -0.00001 0.00071 0.00046
Se35 -0.01385 -0.00597 0.01139
Se36 -0.00013 0.00017 -0.00102
Y1 -0.00061 -0.00148 0.00024
Y2 0.00816 -0.00048 0.00032
Y3 -0.00138 -0.00037 -0.00029
Y4 -0.00203 -0.00096 -0.00026
La1 0.09813 -0.00204 0.00172
La2 -0.00439 -0.00136 0.00019
La3 -0.00093 0.00272 -0.00147
La4 0.00300 -0.00006 -0.00028

La1 moved by 0.00723 0.01314 0.00000; energy -294489.570205
Li1 0.00034 -0.00023 0.00026
Li2 0.00268 0.00025 -0.00099
Li3 -0.00199 -0.00276 0.00189
Li4 0.00114 0.00059 0.00152
Cl1 -0.00060 0.00020 -0.00029
Cl2 -0.00078 -0.00038 -0.00081
Cl3 0.00060 -0.00045 -0.00017
Cl4 0.00071 0.00039 0.00066
Ge1 -0.00991 -0.00620 0.00230
Ge2 -0.00160 -0.00017 -0.00023
Ge3 -0.00468 0.01551 0.00354
Ge4 0.00075 0.00211 0.00171
Ge5 0.00532 -0.00387 0.01008
Ge6 0.00765 -0.00242 -0.00880
Ge7 -0.00058 0.00069 0.00081
Ge8 -0.00869 -0.00257 -0.00312
Ge9 0.00070 0.00021 -0.00143
Ge10 -0.00185 0.00992 -0.00433
Ge11 0.00059 -0.00038 -0.00099
Ge12 0.00001 -0.00063 0.00020
Se1 -0.00020 0.00026 -0.00012
Se2 0.00182 0.00060 0.00100
Se3 -0.00013 0.00090 -0.00089
Se4 -0.00481 0.00380 -0.00044
Se5 0.00030 -0.00061 -0.00008
Se6 0.00100 -0.00440 -0.00191
Se7 0.00014 0.00018 -0.00001
Se8 0.00295 0.00111 0.00000
Se9 0.00350 0.01868 -0.01182
Se10 0.00243 0.02004 0.01645
Se11 -0.00040 -0.00109 0.00071
Se12 0.00201 0.00329 0.00045
Se13 -0.00006 -0.00003 0.00055
Se14 -0.00080 -0.00077 0.00069
Se15 0.00070 -0.00467 -0.00090
Se16 0.00042 -0.00331 0.00038
Se17 -0.00002 -0.00035 -0.00242
Se18 0.02123 0.01586 0.01901
Se19 0.00023 -0.00593 0.00121
Se20 0.00211 0.00028 -0.00119
Se21 -0.00045 0.00074 0.00040
Se22 -0.00008 0.00029 -0.00001
Se23 0.00823 0.00285 -0.00044
Se24 0.00056 -0.00111 0.00186
Se25 0.00205 0.00000 0.00024
Se26 -0.00021 -0.00060 -0.00025
Se27 0.00002 0.00029 -0.00094
Se28 0.00010 0.00113 0.00171
Se29 0.00330 0.00496 -0.00136
Se30 0.00046 -0.00043 -0.00023
Se31 -0.00125 -0.00018 -0.00144
Se32 -0.00012 -0.00037 0.00009
Se33 0.00027 -0.00066 0.00040
Se34 -0.00016 -0.00058 0.00019
Se35 0.01385 0.01271 -0.01173
Se36 0.00058 0.00138 0.00136
Y1 0.00040 0.00182 -0.00006
Y2 -0.00284 -0.00719 -0.00045
Y3 -0.00073 0.00089 -0.00050
Y4 -0.00107 0.00213 0.00015
La1 -0.04523 -0.07794 -0.00853
La2 0.00383 0.00435 0.00047
La3 -0.00268 0.00402 -0.00314
La4 -0.00103 -0.00221 -0.00027

La1 moved by -0.00723 -0.01314 0.00000; energy -294489.570217
Li1 0.00005 -0.00032 0.00050
Li2 0.00223 0.00126 0.00046
Li3 0.00417 0.00129 -0.00166
Li4 -0.00081 -0.00010 0.00091
Cl1 -0.00028 -0.00037 -0.00018
Cl2 0.00028 0.00080 -0.00098
Cl3 0.00026 0.00006 -0.00011
Cl4 -0.00020 0.00140 -0.00026
Ge1 0.01123 0.00728 -0.00350
Ge2 0.00176 -0.00041 0.00137
Ge3 0.00657 -0.01364 -0.00471
Ge4 -0.00076 -0.00041 -0.00069
Ge5 -0.00563 0.00304 -0.00895
Ge6 -0.00757 0.00343 0.00924
Ge7 0.00178 -0.00022 -0.00047
Ge8 0.00956 0.00417 0.00263
Ge9 -0.00112 -0.00091 0.00101
Ge10 0.00254 -0.01010 0.00306
Ge11 0.00005 0.00150 0.00015
Ge12 -0.00081 0.00097 -0.00041
Se1 0.00071 0.00065 -0.00003
Se2 -0.00211 -0.00100 -0.00129
Se3 0.00080 -0.00077 0.00057
Se4 0.00455 -0.00229 0.00056
Se5 -0.00078 -0.00029 -0.00043
Se6 -0.00284 -0.00023 0.00231
Se7 -0.00128 0.00031 -0.00080
Se8 -0.00461 0.00098 0.00053
Se9 -0.00449 -0.01808 0.01238
Se10 -0.00252 -0.02004 -0.01567
Se11 -0.00096 -0.00117 -0.00034
Se12 -0.00415 -0.00418 -0.00077
Se13 0.00053 0.00022 0.00020
Se14 0.00130 -0.00037 -0.00171
Se15 -0.00111 0.00406 0.00025
Se16 -0.00010 0.00327 -0.00050
Se17 -0.00094 -0.00078 0.00160
Se18 -0.02189 -0.01804 -0.01913
Se19 -0.00111 0.00590 -0.00056
Se20 -0.00239 -0.00122 0.00127
Se21 -0.00022 -0.00066 -0.00056
Se22 0.00006 -0.00030 0.00006
Se23 -0.00948 -0.00378 -0.00012
Se24 -0.00016 0.00181 -0.00159
Se25 -0.00262 -0.00054 0.00036
Se26 -0.00070 -0.00034 0.00003
Se27 0.00020 -0.00057 0.00088
Se28 -0.00040 -0.00050 -0.00160
Se29 -0.00317 -0.00469 0.00062
Se30 0.00037 -0.00009 0.00071
Se31 0.00106 -0.00017 0.00137
Se32 0.00037 -0.00003 0.00026
Se33 0.00042 0.00051 0.00000
Se34 -0.00014 0.00080 0.00052
Se35 -0.01451 -0.01234 0.01291
Se36 -0.00048 -0.00044 -0.00153
Y1 0.00148 -0.00165 0.00034
Y2 0.00329 0.00816 -0.00014
Y3 -0.00054 -0.00076 -0.00019
Y4 -0.00062 -0.00129 -0.00044
La1 0.04649 0.07689 0.00950
La2 -0.00288 -0.00412 -0.00004
La3 0.00110 -0.00418 0.00305
La4 0.00116 0.00263 -0.00025

La1 moved by 0.00002 0.00002 0.01500; energy -294489.569912
Li1 0.00015 -0.00031 0.00104
Li2 0.00210 0.00153 0.00121
Li3 0.00026 0.00210 0.00759
Li4 0.00049 0.00029 0.00106
Cl1 -0.00040 -0.00015 -0.00070
Cl2 -0.00011 0.00048 -0.00134
Cl3 0.00037 -0.00034 -0.00004
Cl4 0.00029 0.00158 -0.00101
Ge1 0.01538 0.00499 -0.00313
Ge2 0.00080 0.00051 0.00295
Ge3 -0.00785 0.01204 -0.00231
Ge4 -0.00043 0.00108 0.00305
Ge5 0.00576 0.01256 -0.00234
Ge6 -0.00566 -0.01416 -0.00260
Ge7 -0.00043 0.00003 0.00280
Ge8 -0.01405 -0.00231 -0.00273
Ge9 0.00083 -0.00122 0.00213
Ge10 0.00809 -0.00968 -0.00313
Ge11 0.00025 -0.00041 0.00250
Ge12 0.00002 0.00112 0.00292
Se1 0.00033 0.00052 -0.00218
Se2 -0.00149 -0.00144 -0.00117
Se3 -0.00033 -0.00228 -0.00221
Se4 -0.00122 0.00009 0.00771
Se5 -0.00020 -0.00063 -0.00241
Se6 0.00030 -0.00409 -0.00165
Se7 -0.00113 -0.00008 -0.00154
Se8 -0.00472 0.00104 0.00104
Se9 -0.00432 -0.01269 0.01070
Se10 0.00161 0.01894 0.01912
Se11 -0.00108 -0.00064 -0.00206
Se12 -0.01312 0.01338 0.01510
Se13 0.00029 0.00018 -0.00069
Se14 0.00169 0.00254 0.00066
Se15 0.00094 -0.00386 0.00035
Se16 -0.00102 0.00302 0.00085
Se17 -0.00034 -0.00032 -0.00224
Se18 0.01376 0.00764 0.01646
Se19 0.00007 -0.00025 0.00568
Se20 0.00190 0.00065 -0.00139
Se21 0.00010 0.00185 -0.00178
Se22 -0.00009 0.00006 -0.00221
Se23 0.00026 -0.00101 0.00888
Se24 -0.00076 0.00175 -0.00122
Se25 0.00315 -0.00072 0.00106
Se26 -0.00023 -0.00055 -0.00094
Se27 0.00062 -0.00051 -0.00309
Se28 0.00004 -0.00106 -0.00220
Se29 0.01387 -0.01246 0.02096
Se30 -0.00035 -0.00065 -0.00233
Se31 -0.00158 -0.00305 0.00112
Se32 -0.00014 -0.00031 -0.00092
Se33 0.00015 -0.00003 -0.00063
Se34 -0.00007 0.00012 -0.00051
Se35 -0.01168 -0.00412 0.01453
Se36 0.00011 0.00113 -0.00245
Y1 0.00081 0.00036 0.00230
Y2 -0.00088 -0.00075 0.02502
Y3 -0.00059 0.00009 0.00314
Y4 -0.00065 0.00039 0.00189
La1 -0.00152 -0.01016 -0.13023
La2 0.00075 0.00042 -0.00754
La3 0.00082 -0.00246 0.00443
La4 0.00007 0.00020 0.00471

La1 moved by -0.00002 -0.00002 -0.01500; energy -294489.569908
Li1 0.00024 -0.00023 -0.00028
Li2 0.00282 -0.00003 -0.00175
Li3 0.00191 -0.00368 -0.00752
Li4 -0.00015 0.00020 0.00138
Cl1 -0.00048 -0.00002 0.00023
Cl2 -0.00039 -0.00007 -0.00045
Cl3 0.00048 -0.00005 -0.00023
Cl4 0.00023 0.00022 0.00141
Ge1 -0.01416 -0.00389 0.00195
Ge2 -0.00065 -0.00111 -0.00180
Ge3 0.00973 -0.01008 0.00122
Ge4 0.00043 0.00061 -0.00201
Ge5 -0.00603 -0.01314 0.00331
Ge6 0.00573 0.01541 0.00319
Ge7 0.00158 0.00043 -0.00246
Ge8 0.01476 0.00387 0.00222
Ge9 -0.00122 0.00050 -0.00255
Ge10 -0.00737 0.00952 0.00181
Ge11 0.00040 0.00155 -0.00334
Ge12 -0.00080 -0.00075 -0.00312
Se1 0.00016 0.00039 0.00203
Se2 0.00119 0.00104 0.00084
Se3 0.00098 0.00236 0.00189
Se4 0.00068 0.00100 -0.00759
Se5 -0.00027 -0.00026 0.00190
Se6 -0.00214 -0.00055 0.00202
Se7 -0.00001 0.00057 0.00073
Se8 0.00306 0.00105 -0.00053
Se9 0.00343 0.01329 -0.00993
Se10 -0.00167 -0.01846 -0.01829
Se11 -0.00029 -0.00164 0.00245
Se12 0.01156 -0.01464 -0.01582
Se13 0.00017 0.00001 0.00144
Se14 -0.00118 -0.00372 -0.00169
Se15 -0.00133 0.00322 -0.00101
Se16 0.00136 -0.00307 -0.00097
Se17 -0.00062 -0.00081 0.00140
Se18 -0.01399 -0.00943 -0.01586
Se19 -0.00098 0.00012 -0.00501
Se20 -0.00217 -0.00159 0.00150
Se21 -0.00077 -0.00180 0.00162
Se22 0.00007 -0.00008 0.00226
Se23 -0.00146 0.00009 -0.00939
Se24 0.00117 -0.00105 0.00153
Se25 -0.00369 0.00019 -0.00044
Se26 -0.00067 -0.00038 0.00072
Se27 -0.00038 0.00023 0.00299
Se28 -0.00033 0.00170 0.00229
Se29 -0.01298 0.01229 -0.02101
Se30 0.00117 0.00011 0.00277
Se31 0.00138 0.00264 -0.00116
Se32 0.00038 -0.00010 0.00127
Se33 0.00054 -0.00012 0.00102
Se34 -0.00024 0.00010 0.00121
Se35 0.01112 0.00460 -0.01368
Se36 -0.00002 -0.00017 0.00227
Y1 0.00106 -0.00017 -0.00200
Y2 0.00125 0.00165 -0.02488
Y3 -0.00068 0.00004 -0.00381
Y4 -0.00105 0.00046 -0.00219
La1 0.00132 0.00925 0.12971
La2 0.00018 -0.00017 0.00795
La3 -0.00241 0.00232 -0.00452
La4 0.00005 0.00021 -0.00521

La2 moved by 0.01500 -0.00002 0.00000; energy -294489.570188
Li1 0.00027 -0.00028 0.00036
Li2 0.00185 0.00105 -0.00021
Li3 0.00137 -0.00087 0.00044
Li4 0.00064 0.00020 0.00137
Cl1 -0.00018 -0.00024 -0.00035
Cl2 -0.00124 -0.00020 -0.00101
Cl3 0.00007 -0.00134 -0.00011
Cl4 0.00052 0.00024 0.00050
Ge1 0.00761 -0.00691 -0.00383
Ge2 0.00104 -0.00007 -0.00047
Ge3 -0.00742 -0.00573 -0.00359
Ge4 -0.00029 -0.00034 0.00112
Ge5 -0.00021 0.00634 -0.00870
Ge6 -0.00097 0.00706 0.00923
Ge7 0.00148 0.00066 0.00136
Ge8 0.00836 -0.00746 0.00300
Ge9 -0.00031 -0.00168 -0.00102
Ge10 -0.00790 -0.00649 0.00232
Ge11 -0.00018 0.00140 0.00013
Ge12 -0.00083 0.00096 -0.00049
Se1 0.00029 0.00091 -0.00015
Se2 -0.00110 0.00120 0.00153
Se3 0.00086 -0.00077 0.00037
Se4 -0.00031 -0.00536 -0.00055
Se5 -0.00040 -0.00075 -0.00011
Se6 0.00132 -0.00130 -0.00094
Se7 0.00058 0.00034 0.00148
Se8 0.01928 0.00819 -0.01738
Se9 -0.00347 0.00158 0.00077
Se10 -0.00246 0.00193 -0.00052
Se11 -0.00085 -0.00127 0.00000
Se12 -0.00093 -0.00164 -0.00158
Se13 0.00030 0.00010 -0.00020
Se14 0.00538 0.00106 -0.00030
Se15 0.02163 -0.01079 0.01849
Se16 0.02275 -0.01112 -0.01777
Se17 -0.00038 -0.00029 -0.00065
Se18 0.00150 0.00164 0.00074
Se19 0.00646 0.00569 0.00049
Se20 -0.00118 0.00085 -0.00168
Se21 0.00056 -0.00071 -0.00071
Se22 0.00018 -0.00020 0.00003
Se23 -0.00453 0.00220 0.00006
Se24 0.00232 0.00186 0.00164
Se25 0.02511 0.00789 0.01866
Se26 0.00060 -0.00045 -0.00167
Se27 -0.00039 0.00008 -0.00016
Se28 -0.00048 0.00078 0.00043
Se29 -0.00060 -0.00088 0.00113
Se30 0.00017 -0.00041 0.00035
Se31 0.00564 0.00217 -0.00041
Se32 -0.00005 -0.00014 0.00075
Se33 0.00076 -0.00041 0.00121
Se34 0.00028 -0.00009 -0.00090
Se35 0.00137 0.00259 0.00015
Se36 0.00001 0.00093 0.00010
Y1 -0.00717 0.00171 0.00257
Y2 0.00149 -0.00068 -0.00064
Y3 -0.00295 0.00034 -0.00032
Y4 -0.01015 0.00209 -0.00094
La1 0.00490 0.00054 0.00058
La2 -0.09357 0.00215 -0.00100
La3 0.00271 0.00237 -0.00273
La4 0.00090 -0.00025 -0.00029

La2 moved by -0.01500 0.00002 0.00000; energy -294489.570177
Li1 0.00013 -0.00026 0.00040
Li2 0.00308 0.00044 -0.00035
Li3 0.00076 -0.00064 -0.00021
Li4 -0.00030 0.00030 0.00106
Cl1 -0.00070 0.00006 -0.00012
Cl2 0.00073 0.00061 -0.00077
Cl3 0.00077 0.00095 -0.00016
Cl4 -0.00001 0.00155 -0.00009
Ge1 -0.00626 0.00798 0.00252
Ge2 -0.00088 -0.00050 0.00160
Ge3 0.00928 0.00768 0.00256
Ge4 0.00027 0.00203 -0.00010
Ge5 0.00010 -0.00706 0.00982
Ge6 0.00121 -0.00591 -0.00877
Ge7 -0.00029 -0.00019 -0.00101
Ge8 -0.00746 0.00903 -0.00338
Ge9 -0.00010 0.00096 0.00060
Ge10 0.00861 0.00633 -0.00372
Ge11 0.00083 -0.00026 -0.00097
Ge12 0.00004 -0.00060 0.00028
Se1 0.00022 0.00000 0.00000
Se2 0.00078 -0.00158 -0.00182
Se3 -0.00022 0.00088 -0.00068
Se4 -0.00096 0.00626 0.00065
Se5 -0.00007 -0.00016 -0.00040
Se6 -0.00315 -0.00337 0.00133
Se7 -0.00170 0.00015 -0.00227
Se8 -0.02005 -0.00592 0.01696
Se9 0.00270 -0.00160 0.00037
Se10 0.00256 -0.00229 0.00073
Se11 -0.00051 -0.00101 0.00039
Se12 -0.00127 0.00071 0.00127
Se13 0.00017 0.00009 0.00093
Se14 -0.00493 -0.00224 -0.00074
Se15 -0.02229 0.01062 -0.01981
Se16 -0.02270 0.01157 0.01831
Se17 -0.00058 -0.00085 -0.00020
Se18 -0.00134 -0.00286 0.00026
Se19 -0.00729 -0.00563 0.00016
Se20 0.00087 -0.00177 0.00175
Se21 -0.00125 0.00077 0.00054
Se22 -0.00020 0.00018 0.00001
Se23 0.00338 -0.00313 -0.00061
Se24 -0.00193 -0.00119 -0.00136
Se25 -0.02468 -0.00829 -0.01705
Se26 -0.00150 -0.00049 0.00145
Se27 0.00061 -0.00035 0.00010
Se28 0.00018 -0.00014 -0.00033
Se29 0.00062 0.00109 -0.00191
Se30 0.00066 -0.00012 0.00012
Se31 -0.00590 -0.00259 0.00037
Se32 0.00029 -0.00026 -0.00038
Se33 -0.00006 0.00026 -0.00081
Se34 -0.00059 0.00030 0.00159
Se35 -0.00157 -0.00159 0.00026
Se36 0.00009 0.00002 -0.00026
Y1 0.00896 -0.00156 -0.00215
Y2 -0.00109 0.00160 0.00016
Y3 0.00166 -0.00021 -0.00036
Y4 0.00838 -0.00128 0.00050
La1 -0.00483 -0.00175 0.00003
La2 0.09380 -0.00295 0.00138
La3 -0.00428 -0.00250 0.00258
La4 -0.00078 0.00067 -0.00023

La2 moved by 0.00723 0.01314 0.00000; energy -294489.570167
Li1 0.00018 0.00001 0.00047
Li2 0.00247 0.00159 0.00000
Li3 0.00194 -0.00036 0.00033
Li4 0.00003 0.00081 0.00112
Cl1 -0.00007 -0.00065 -0.00059
Cl2 -0.00030 0.00028 -0.00066
Cl3 0.00004 -0.00064 0.00017
Cl4 0.00007 0.00063 0.00035
Ge1 0.00265 -0.00548 0.00114
Ge2 0.00100 -0.00078 0.00018
Ge3 -0.00417 0.00680 -0.01119
Ge4 -0.00149 0.00074 -0.00014
Ge5 0.01101 0.00460 -0.00669
Ge6 0.01049 0.00576 0.00769
Ge7 0.00163 -0.00022 0.00080
Ge8 0.00261 -0.00563 -0.00203
Ge9 -0.00149 -0.00014 0.00054
Ge10 -0.00416 0.00651 0.00952
Ge11 0.00061 0.00216 0.00081
Ge12 0.00001 0.00164 -0.00120
Se1 0.00084 0.00050 -0.00019
Se2 -0.00059 0.00112 0.00050
Se3 -0.00146 0.00003 0.00187
Se4 -0.00396 -0.00280 -0.00027
Se5 -0.00050 -0.00044 -0.00030
Se6 -0.00008 -0.00262 0.00133
Se7 -0.00011 0.00023 0.00057
Se8 0.01326 0.00797 -0.01353
Se9 -0.00259 0.00134 0.00041
Se10 -0.00162 0.00107 0.00003
Se11 -0.00102 -0.00123 -0.00007
Se12 -0.00385 -0.00221 -0.00162
Se13 0.00059 0.00087 -0.00079
Se14 0.00124 0.02604 0.01623
Se15 -0.00120 0.00794 -0.00323
Se16 -0.00054 0.00729 0.00182
Se17 -0.00044 -0.00074 -0.00031
Se18 0.00044 -0.00242 0.00141
Se19 0.00709 0.00505 0.00071
Se20 -0.00074 0.00078 -0.00085
Se21 -0.00212 -0.00024 -0.00212
Se22 0.00009 -0.00040 0.00006
Se23 0.00042 0.00051 -0.00039
Se24 0.00124 0.00024 -0.00098
Se25 0.01705 0.00911 0.01473
Se26 -0.00012 -0.00044 -0.00108
Se27 -0.00016 0.00001 -0.00013
Se28 -0.00030 0.00058 0.00021
Se29 -0.00302 -0.00086 0.00099
Se30 -0.00001 -0.00030 0.00038
Se31 0.00201 0.02589 -0.01778
Se32 0.00021 0.00072 0.00174
Se33 0.00016 0.00042 -0.00056
Se34 -0.00038 0.00078 0.00063
Se35 -0.00020 -0.00165 -0.00118
Se36 -0.00006 0.00023 -0.00016
Y1 -0.00189 -0.00885 0.00265
Y2 0.00206 0.00090 -0.00033
Y3 -0.00156 -0.00182 -0.00026
Y4 -0.00401 -0.00869 0.00018
La1 0.00368 0.00347 0.00069
La2 -0.04274 -0.08602 -0.00020
La3 0.00091 0.00036 -0.00110
La4 0.00091 0.00062 -0.00031

La2 moved by -0.00723 -0.01314 0.00000; energy -294489.570154
Li1 0.00022 -0.00056 0.00029
Li2 0.00246 -0.00010 -0.00056
Li3 0.00019 -0.00114 -0.00012
Li4 0.00032 -0.00032 0.00131
Cl1 -0.00082 0.00047 0.00012
Cl2 -0.00021 0.00013 -0.00114
Cl3 0.00081 0.00026 -0.00044
Cl4 0.00045 0.00116 0.00007
Ge1 -0.00138 0.00665 -0.00237
Ge2 -0.00085 0.00020 0.00095
Ge3 0.00590 -0.00484 0.00999
Ge4 0.00148 0.00096 0.00117
Ge5 -0.01139 -0.00532 0.00784
Ge6 -0.01052 -0.00461 -0.00726
Ge7 -0.00045 0.00069 -0.00045
Ge8 -0.00180 0.00731 0.00157
Ge9 0.00109 -0.00057 -0.00098
Ge10 0.00473 -0.00666 -0.01073
Ge11 0.00005 -0.00104 -0.00167
Ge12 -0.00080 -0.00130 0.00101
Se1 -0.00034 0.00042 0.00004
Se2 0.00028 -0.00152 -0.00080
Se3 0.00214 0.00008 -0.00223
Se4 0.00306 0.00373 0.00037
Se5 0.00003 -0.00046 -0.00021
Se6 -0.00172 -0.00202 -0.00096
Se7 -0.00103 0.00026 -0.00138
Se8 -0.01458 -0.00597 0.01369
Se9 0.00185 -0.00139 0.00072
Se10 0.00175 -0.00146 0.00020
Se11 -0.00033 -0.00104 0.00046
Se12 0.00170 0.00128 0.00131
Se13 -0.00012 -0.00069 0.00154
Se14 -0.00074 -0.02812 -0.01819
Se15 0.00077 -0.00851 0.00247
Se16 0.00086 -0.00726 -0.00184
Se17 -0.00052 -0.00039 -0.00054
Se18 -0.00025 0.00122 -0.00039
Se19 -0.00749 -0.00423 -0.00006
Se20 0.00044 -0.00172 0.00094
Se21 0.00147 0.00031 0.00201
Se22 -0.00012 0.00038 -0.00002
Se23 -0.00152 -0.00149 -0.00017
Se24 -0.00081 0.00045 0.00129
Se25 -0.01724 -0.00981 -0.01374
Se26 -0.00079 -0.00050 0.00087
Se27 0.00039 -0.00028 0.00007
Se28 0.00001 0.00005 -0.00012
Se29 0.00309 0.00105 -0.00178
Se30 0.00085 -0.00022 0.00008
Se31 -0.00229 -0.02719 0.01868
Se32 0.00002 -0.00113 -0.00139
Se33 0.00054 -0.00057 0.00096
Se34 0.00008 -0.00057 0.00006
Se35 0.00003 0.00265 0.00158
Se36 0.00015 0.00072 0.00001
Y1 0.00374 0.00912 -0.00224
Y2 -0.00168 0.00002 -0.00015
Y3 0.00028 0.00197 -0.00042
Y4 0.00231 0.00960 -0.00062
La1 -0.00364 -0.00466 -0.00007
La2 0.04323 0.08725 0.00059
La3 -0.00252 -0.00051 0.00099
La4 -0.00080 -0.00020 -0.00021

La2 moved by 0.00002 0.00002 0.01500; energy -294489.569629
Li1 0.00014 -0.00034 0.00107
Li2 0.00263 0.00068 0.00003
Li3 0.00111 -0.00075 0.00083
Li4 0.00033 0.00021 0.00090
Cl1 -0.00036 -0.00036 -0.00085
Cl2 -0.00041 0.00036 -0.00118
Cl3 0.00063 0.00069 0.00026
Cl4 0.00015 0.00136 -0.00068
Ge1 -0.00373 0.01192 -0.00322
Ge2 -0.00028 0.00063 0.00311
Ge3 -0.00973 -0.01078 -0.00370
Ge4 -0.00077 -0.00010 0.00333
Ge5 -0.01473 0.00136 -0.00338
Ge6 0.01355 -0.00019 -0.00235
Ge7 0.00094 -0.00099 0.00277
Ge8 0.00545 -0.01149 -0.00243
Ge9 0.00068 0.00036 0.00255
Ge10 0.01120 0.01121 -0.00364
Ge11 0.00117 0.00064 0.00271
Ge12 -0.00156 0.00024 0.00309
Se1 0.00037 0.00048 -0.00247
Se2 0.00006 -0.00220 -0.00196
Se3 0.00267 -0.00089 -0.00209
Se4 -0.00077 0.00030 0.00800
Se5 -0.00022 -0.00044 -0.00235
Se6 0.00091 -0.00085 -0.00121
Se7 -0.00061 -0.00021 -0.00340
Se8 -0.01299 -0.00669 0.01379
Se9 0.00262 -0.00297 0.00169
Se10 -0.00191 0.00223 0.00090
Se11 -0.00137 -0.00118 -0.00075
Se12 -0.00460 -0.00067 0.00096
Se13 -0.00012 -0.00035 -0.00265
Se14 -0.00388 0.01791 0.01892
Se15 0.01997 -0.00955 0.02053
Se16 -0.01932 0.00894 0.01880
Se17 -0.00047 0.00011 -0.00102
Se18 0.00171 0.00318 0.00166
Se19 -0.00024 -0.00010 0.01010
Se20 -0.00104 0.00111 -0.00140
Se21 -0.00207 0.00093 -0.00194
Se22 0.00005 0.00008 -0.00254
Se23 -0.00069 -0.00029 0.00511
Se24 -0.00205 -0.00080 -0.00110
Se25 0.01416 0.00815 0.01651
Se26 -0.00097 -0.00010 -0.00307
Se27 -0.00008 -0.00003 -0.00079
Se28 0.00041 -0.00079 -0.00086
Se29 0.00307 -0.00012 0.00097
Se30 0.00066 -0.00002 -0.00085
Se31 0.00411 -0.01999 0.02114
Se32 0.00083 0.00032 -0.00293
Se33 0.00027 -0.00064 -0.00347
Se34 -0.00005 0.00068 -0.00327
Se35 -0.00145 -0.00265 0.00111
Se36 0.00000 0.00021 -0.00087
Y1 0.00054 0.00145 0.02985
Y2 0.00019 0.00034 0.00187
Y3 -0.00059 0.00002 0.00543
Y4 -0.00005 0.00084 0.03319
La1 0.00007 -0.00030 -0.00743
La2 -0.00078 0.00028 -0.16769
La3 -0.00286 -0.00073 0.00320
La4 0.00010 0.00035 0.00316

La2 moved by -0.00002 -0.00002 -0.01500; energy -294489.569622
Li1 0.00026 -0.00021 -0.00030
Li2 0.00229 0.00081 -0.00058
Li3 0.00103 -0.00075 -0.00061
Li4 0.00001 0.00028 0.00154
Cl1 -0.00052 0.00018 0.00037
Cl2 -0.00009 0.00005 -0.00061
Cl3 0.00022 -0.00108 -0.00054
Cl4 0.00036 0.00043 0.00109
Ge1 0.00504 -0.01083 0.00196
Ge2 0.00043 -0.00123 -0.00196
Ge3 0.01169 0.01284 0.00270
Ge4 0.00078 0.00182 -0.00230
Ge5 0.01441 -0.00198 0.00434
Ge6 -0.01352 0.00141 0.00296
Ge7 0.00024 0.00143 -0.00243
Ge8 -0.00459 0.01310 0.00201
Ge9 -0.00107 -0.00105 -0.00299
Ge10 -0.01041 -0.01127 0.00222
Ge11 -0.00054 0.00050 -0.00355
Ge12 0.00074 0.00012 -0.00330
Se1 0.00012 0.00042 0.00232
Se2 -0.00038 0.00181 0.00164
Se3 -0.00200 0.00098 0.00179
Se4 -0.00001 0.00064 -0.00791
Se5 -0.00025 -0.00045 0.00184
Se6 -0.00275 -0.00381 0.00157
Se7 -0.00054 0.00070 0.00261
Se8 0.01207 0.00887 -0.01379
Se9 -0.00338 0.00294 -0.00056
Se10 0.00203 -0.00262 -0.00069
Se11 0.00002 -0.00110 0.00113
Se12 0.00245 -0.00027 -0.00131
Se13 0.00060 0.00055 0.00341
Se14 0.00434 -0.01996 -0.02052
Se15 -0.02111 0.00958 -0.02185
Se16 0.01897 -0.00837 -0.01836
Se17 -0.00049 -0.00125 0.00017
Se18 -0.00157 -0.00441 -0.00067
Se19 -0.00063 0.00015 -0.00945
Se20 0.00073 -0.00204 0.00151
Se21 0.00141 -0.00088 0.00176
Se22 -0.00007 -0.00010 0.00258
Se23 -0.00039 -0.00067 -0.00567
Se24 0.00244 0.00148 0.00142
Se25 -0.01396 -0.00866 -0.01543
Se26 0.00005 -0.00082 0.00283
Se27 0.00030 -0.00023 0.00073
Se28 -0.00071 0.00143 0.00095
Se29 -0.00301 0.00031 -0.00172
Se30 0.00018 -0.00051 0.00132
Se31 -0.00439 0.01866 -0.02056
Se32 -0.00057 -0.00072 0.00327
Se33 0.00042 0.00048 0.00384
Se34 -0.00026 -0.00047 0.00400
Se35 0.00125 0.00364 -0.00069
Se36 0.00009 0.00073 0.00072
Y1 0.00132 -0.00131 -0.03023
Y2 0.00020 0.00059 -0.00237
Y3 -0.00068 0.00010 -0.00610
Y4 -0.00163 0.00002 -0.03279
La1 0.00000 -0.00088 0.00806
La2 0.00175 0.00020 0.16818
La3 0.00128 0.00059 -0.00331
La4 0.00001 0.00007 -0.00368

La3 moved by 0.01500 -0.00002 0.00000; energy -294489.570148
Li1 -0.00281 0.00845 -0.00638
Li2 0.00030 -0.00025 -0.00043
Li3 0.00112 -0.00248 0.00014
Li4 -0.00204 0.00940 0.00765
Cl1 0.00209 -0.00417 -0.00010
Cl2 0.04646 0.01130 -0.00209
Cl3 0.00855 -0.00087 -0.00093
Cl4 0.00865 -0.00129 0.00259
Ge1 -0.01283 0.01025 -0.00310
Ge2 -0.01307 0.00927 0.00276
Ge3 0.00413 0.00233 -0.00445
Ge4 0.00317 0.00201 0.00434
Ge5 0.00040 -0.00051 0.00095
Ge6 0.00131 -0.00024 0.00217
Ge7 -0.00077 0.00072 0.00044
Ge8 -0.00091 0.00119 -0.00054
Ge9 0.00044 -0.00026 -0.00016
Ge10 0.00100 0.00006 -0.00081
Ge11 0.00164 -0.00031 -0.00229
Ge12 0.00022 0.00001 -0.00064
Se1 -0.00058 0.00028 -0.00021
Se2 0.00358 -0.00120 -0.00030
Se3 0.00021 0.00010 -0.00014
Se4 -0.00059 0.00045 -0.00019
Se5 0.00238 -0.00094 -0.00042
Se6 -0.00545 -0.00368 0.00041
Se7 0.01425 0.00102 0.01048
Se8 0.01581 0.00205 -0.01170
Se9 0.00922 -0.00557 0.00650
Se10 0.00039 -0.00008 -0.00037
Se11 -0.00100 -0.00092 0.00070
Se12 -0.00137 -0.00027 -0.00068
Se13 -0.00164 -0.00014 0.00073
Se14 -0.00169 -0.00101 -0.00083
Se15 -0.00197 -0.00021 0.00042
Se16 -0.00002 0.00034 0.00012
Se17 -0.00214 0.00089 -0.00130
Se18 -0.00149 0.00085 0.00139
Se19 -0.00130 -0.00025 0.00053
Se20 0.00020 -0.00045 0.00007
Se21 0.00051 -0.00113 -0.00006
Se22 -0.00023 -0.00005 0.00019
Se23 0.00204 -0.00108 0.00007
Se24 0.00004 0.00024 0.00017
Se25 -0.00032 -0.00050 0.00098
Se26 -0.00055 -0.00072 -0.00111
Se27 0.00044 -0.00003 0.00046
Se28 0.00950 -0.00659 -0.00631
Se29 -0.00015 0.00008 -0.00063
Se30 0.00027 -0.00023 0.00051
Se31 -0.00043 -0.00052 0.00005
Se32 -0.00023 -0.00048 0.00011
Se33 0.00015 0.00033 0.00000
Se34 -0.00180 0.00023 -0.00044
Se35 -0.00006 0.00078 0.00017
Se36 0.00010 0.00071 -0.00003
Y1 0.00752 0.00125 0.00022
Y2 -0.00008 -0.00004 -0.00028
Y3 0.00283 -0.00033 0.00172
Y4 -0.00009 0.00068 -0.00013
La1 0.00016 -0.00282 0.00193
La2 0.00396 0.00016 -0.00186
La3 -0.09774 -0.02382 0.00185
La4 0.00029 -0.00199 -0.00187

La3 moved by -0.01500 0.00002 0.00000; energy -294489.570178
Li1 0.00311 -0.00889 0.00705
Li2 0.00465 0.00167 -0.00012
Li3 0.00102 0.00099 0.00009
Li4 0.00229 -0.00879 -0.00512
Cl1 -0.00291 0.00397 -0.00037
Cl2 -0.04390 -0.00969 0.00019
Cl3 -0.00769 0.00034 0.00047
Cl4 -0.00811 0.00294 -0.00199
Ge1 0.01422 -0.00914 0.00183
Ge2 0.01335 -0.00988 -0.00159
Ge3 -0.00227 -0.00032 0.00344
Ge4 -0.00319 -0.00030 -0.00336
Ge5 -0.00067 -0.00015 0.00006
Ge6 -0.00126 0.00141 -0.00157
Ge7 0.00195 -0.00026 -0.00011
Ge8 0.00173 0.00042 0.00009
Ge9 -0.00085 -0.00045 -0.00027
Ge10 -0.00029 -0.00016 -0.00055
Ge11 -0.00100 0.00141 0.00142
Ge12 -0.00101 0.00034 0.00044
Se1 0.00109 0.00063 0.00007
Se2 -0.00389 0.00083 -0.00002
Se3 0.00045 0.00000 -0.00019
Se4 -0.00007 0.00056 0.00029
Se5 -0.00287 0.00005 -0.00009
Se6 0.00366 -0.00096 -0.00004
Se7 -0.01623 -0.00079 -0.01201
Se8 -0.01837 -0.00025 0.01297
Se9 -0.01003 0.00540 -0.00527
Se10 -0.00029 -0.00030 0.00060
Se11 -0.00036 -0.00134 -0.00031
Se12 -0.00080 -0.00066 0.00034
Se13 0.00210 0.00034 0.00003
Se14 0.00219 -0.00014 -0.00022
Se15 0.00157 -0.00041 -0.00110
Se16 0.00035 -0.00038 -0.00022
Se17 0.00118 -0.00204 0.00047
Se18 0.00166 -0.00210 -0.00041
Se19 0.00042 0.00014 0.00011
Se20 -0.00049 -0.00048 0.00003
Se21 -0.00118 0.00120 -0.00009
Se22 0.00020 0.00004 -0.00013
Se23 -0.00314 0.00013 -0.00063
Se24 0.00036 0.00044 0.00013
Se25 -0.00024 -0.00006 -0.00037
Se26 -0.00036 -0.00022 0.00091
Se27 -0.00022 -0.00024 -0.00052
Se28 -0.00987 0.00708 0.00630
Se29 0.00020 0.00012 -0.00013
Se30 0.00058 -0.00029 -0.00005
Se31 0.00023 0.00013 -0.00008
Se32 0.00047 0.00008 0.00024
Se33 0.00054 -0.00047 0.00039
Se34 0.00148 -0.00001 0.00115
Se35 -0.00013 0.00020 0.00024
Se36 0.00000 0.00024 -0.00013
Y1 -0.00567 -0.00110 0.00006
Y2 0.00047 0.00096 -0.00021
Y3 -0.00410 0.00044 -0.00239
Y4 -0.00161 0.00016 -0.00016
La1 -0.00012 0.00165 -0.00132
La2 -0.00302 0.00009 0.00229
La3 0.09490 0.02347 -0.00189
La4 -0.00018 0.00243 0.00136

La3 moved by 0.00723 0.01314 0.00000; energy -294489.569807
Li1 0.00560 0.00891 -0.00504
Li2 -0.00293 0.01133 -0.00064
Li3 0.00041 0.00008 0.00007
Li4 0.00637 0.00988 0.00579
Cl1 -0.00228 -0.00735 0.00007
Cl2 0.03251 0.01442 -0.00170
Cl3 0.00426 0.02830 0.02460
Cl4 0.00322 0.02794 -0.02413
Ge1 0.00432 0.01314 -0.00745
Ge2 0.00463 0.01245 0.00670
Ge3 0.00058 0.00236 0.00121
Ge4 -0.00037 0.00209 -0.00113
Ge5 0.00044 -0.00017 0.00079
Ge6 0.00128 0.00206 0.00163
Ge7 0.00038 -0.00099 0.00173
Ge8 0.00021 -0.00048 -0.00179
Ge9 -0.00087 0.00093 -0.00158
Ge10 -0.00028 0.00126 0.00049
Ge11 0.00160 0.00200 -0.00177
Ge12 0.00026 0.00041 -0.00035
Se1 -0.00094 -0.00014 0.00027
Se2 0.00079 -0.00052 0.00004
Se3 0.00024 0.00008 -0.00019
Se4 -0.00053 -0.00001 -0.00029
Se5 -0.00062 -0.00150 -0.00247
Se6 -0.00110 -0.00272 0.00020
Se7 0.00637 0.00169 0.00680
Se8 0.00771 0.00253 -0.00789
Se9 -0.00252 0.00209 -0.00141
Se10 0.00040 -0.00052 0.00094
Se11 0.00038 -0.00311 0.00143
Se12 -0.00003 -0.00243 -0.00141
Se13 -0.00109 -0.00057 0.00070
Se14 -0.00109 -0.00149 -0.00086
Se15 -0.00126 0.00097 -0.00062
Se16 0.00027 0.00065 -0.00019
Se17 -0.00073 -0.00199 0.00021
Se18 -0.00018 -0.00197 -0.00016
Se19 -0.00137 -0.00071 -0.00007
Se20 -0.00010 0.00012 0.00009
Se21 -0.00009 -0.00167 -0.00008
Se22 -0.00023 -0.00062 0.00024
Se23 -0.00077 -0.00148 0.00198
Se24 0.00049 -0.00013 0.00020
Se25 -0.00079 -0.00007 0.00103
Se26 -0.00099 -0.00029 -0.00117
Se27 0.00048 -0.00046 -0.00091
Se28 -0.00354 0.00398 0.00324
Se29 0.00054 0.00012 -0.00036
Se30 0.00095 -0.00023 0.00020
Se31 -0.00012 -0.00050 0.00008
Se32 0.00020 -0.00049 0.00002
Se33 0.00049 0.00076 0.00037
Se34 -0.00128 0.00140 0.00053
Se35 -0.00015 -0.00027 0.00017
Se36 0.00005 -0.00040 0.00002
Y1 0.00691 -0.00073 0.00011
Y2 -0.00047 0.00133 -0.00025
Y3 0.00324 -0.00101 0.00155
Y4 0.00019 0.00006 -0.00013
La1 -0.00237 0.00378 -0.00102
La2 0.00429 -0.00059 -0.00137
La3 -0.06844 -0.12623 0.00158
La4 -0.00249 0.00470 0.00133

La3 moved by -0.00723 -0.01314 0.00000; energy -294489.569830
Li1 -0.00512 -0.00934 0.00568
Li2 0.00778 -0.00975 0.00007
Li3 0.00173 -0.00159 0.00015
Li4 -0.00593 -0.00926 -0.00325
Cl1 0.00140 0.00713 -0.00053
Cl2 -0.03109 -0.01354 -0.00016
Cl3 -0.00361 -0.02767 -0.02369
Cl4 -0.00296 -0.02532 0.02346
Ge1 -0.00305 -0.01218 0.00642
Ge2 -0.00447 -0.01323 -0.00575
Ge3 0.00131 -0.00034 -0.00230
Ge4 0.00037 -0.00037 0.00218
Ge5 -0.00072 -0.00048 0.00021
Ge6 -0.00121 -0.00086 -0.00105
Ge7 0.00081 0.00148 -0.00140
Ge8 0.00061 0.00211 0.00134
Ge9 0.00047 -0.00164 0.00115
Ge10 0.00099 -0.00137 -0.00185
Ge11 -0.00096 -0.00087 0.00091
Ge12 -0.00106 -0.00006 0.00015
Se1 0.00146 0.00105 -0.00041
Se2 -0.00109 0.00014 -0.00037
Se3 0.00043 0.00001 -0.00014
Se4 -0.00013 0.00102 0.00040
Se5 0.00015 0.00061 0.00199
Se6 -0.00072 -0.00195 0.00017
Se7 -0.00800 -0.00124 -0.00801
Se8 -0.00989 -0.00050 0.00882
Se9 0.00187 -0.00234 0.00271
Se10 -0.00030 0.00014 -0.00071
Se11 -0.00173 0.00082 -0.00103
Se12 -0.00212 0.00148 0.00106
Se13 0.00156 0.00076 0.00005
Se14 0.00160 0.00032 -0.00018
Se15 0.00086 -0.00160 -0.00005
Se16 0.00007 -0.00069 0.00008
Se17 -0.00024 0.00086 -0.00106
Se18 0.00033 0.00075 0.00117
Se19 0.00049 0.00059 0.00071
Se20 -0.00019 -0.00107 0.00001
Se21 -0.00059 0.00173 -0.00008
Se22 0.00021 0.00061 -0.00019
Se23 -0.00031 0.00053 -0.00257
Se24 -0.00009 0.00081 0.00010
Se25 0.00024 -0.00049 -0.00042
Se26 0.00009 -0.00064 0.00096
Se27 -0.00026 0.00019 0.00086
Se28 0.00340 -0.00362 -0.00337
Se29 -0.00048 0.00008 -0.00039
Se30 -0.00011 -0.00029 0.00026
Se31 -0.00008 0.00011 -0.00012
Se32 0.00004 0.00008 0.00033
Se33 0.00020 -0.00091 0.00003
Se34 0.00096 -0.00119 0.00018
Se35 -0.00004 0.00125 0.00025
Se36 0.00004 0.00135 -0.00018
Y1 -0.00504 0.00092 0.00017
Y2 0.00086 -0.00041 -0.00024
Y3 -0.00451 0.00112 -0.00222
Y4 -0.00189 0.00079 -0.00017
La1 0.00240 -0.00497 0.00162
La2 -0.00334 0.00085 0.00179
La3 0.06603 0.12438 -0.00170
La4 0.00260 -0.00428 -0.00184

La3 moved by 0.00002 0.00002 0.01500; energy -294489.570062
Li1 -0.00691 -0.00416 -0.00278
Li2 0.00217 0.00075 -0.01043
Li3 0.00105 -0.00070 -0.00198
Li4 0.00719 0.00340 -0.00298
Cl1 -0.00027 0.00028 0.00520
Cl2 -0.00112 0.00016 0.00984
Cl3 -0.00096 0.02658 0.03373
Cl4 0.00276 -0.02526 0.03499
Ge1 -0.00807 -0.01289 -0.00270
Ge2 0.00859 0.01243 -0.00236
Ge3 0.00218 0.00087 -0.00312
Ge4 -0.00122 0.00088 -0.00239
Ge5 -0.00057 0.00034 0.00221
Ge6 0.00049 0.00349 -0.00138
Ge7 0.00107 0.00073 0.00332
Ge8 -0.00012 0.00044 0.00303
Ge9 -0.00073 0.00001 0.00197
Ge10 0.00095 -0.00050 0.00140
Ge11 -0.00015 -0.00228 -0.00222
Ge12 -0.00003 -0.00038 0.00172
Se1 0.00121 0.00062 -0.00018
Se2 -0.00029 -0.00017 0.00755
Se3 0.00036 0.00003 -0.00184
Se4 -0.00036 0.00011 -0.00055
Se5 -0.00153 -0.00293 -0.00254
Se6 -0.00081 -0.00229 0.00416
Se7 0.00908 0.00217 0.01195
Se8 -0.01206 -0.00138 0.01421
Se9 0.00742 -0.00149 0.00620
Se10 0.00012 0.00025 -0.00191
Se11 -0.00026 -0.00063 0.00069
Se12 -0.00153 -0.00110 0.00027
Se13 -0.00111 0.00092 0.00131
Se14 0.00167 -0.00134 0.00026
Se15 0.00033 -0.00048 0.00067
Se16 0.00026 -0.00002 -0.00102
Se17 -0.00004 -0.00194 0.00031
Se18 -0.00029 0.00079 0.00122
Se19 -0.00109 -0.00016 0.00009
Se20 -0.00014 -0.00047 -0.00198
Se21 -0.00034 0.00010 0.00231
Se22 -0.00011 0.00044 -0.00065
Se23 0.00083 0.00201 -0.00277
Se24 0.00018 0.00035 -0.00163
Se25 0.00020 -0.00025 -0.00101
Se26 -0.00089 -0.00051 -0.00131
Se27 0.00006 -0.00059 -0.00197
Se28 -0.00818 0.00326 0.00611
Se29 -0.00036 -0.00013 -0.00157
Se30 0.00074 -0.00006 -0.00093
Se31 -0.00011 -0.00021 -0.00094
Se32 0.00023 -0.00022 -0.00073
Se33 0.00013 -0.00017 -0.00076
Se34 -0.00076 0.00023 0.00137
Se35 0.00006 0.00081 -0.00088
Se36 -0.00007 0.00024 -0.00114
Y1 0.00076 0.00004 -0.00899
Y2 0.00020 0.00043 0.00325
Y3 0.00166 -0.00021 0.00276
Y4 -0.00086 0.00042 0.00289
La1 0.00144 -0.00492 0.00478
La2 -0.00218 0.00039 0.00346
La3 0.00144 -0.00038 -0.10965
La4 -0.00132 0.00425 0.00407

La3 moved by -0.00002 -0.00002 -0.01500; energy -294489.570063
Li1 0.00738 0.00361 0.00361
Li2 0.00274 0.00075 0.00987
Li3 0.00108 -0.00081 0.00220
Li4 -0.00679 -0.00293 0.00534
Cl1 -0.00066 -0.00045 -0.00567
Cl2 0.00053 0.00030 -0.01164
Cl3 0.00171 -0.02549 -0.03302
Cl4 -0.00243 0.02860 -0.03573
Ge1 0.00931 0.01396 0.00144
Ge2 -0.00844 -0.01306 0.00352
Ge3 -0.00031 0.00114 0.00204
Ge4 0.00121 0.00083 0.00345
Ge5 0.00029 -0.00099 -0.00120
Ge6 -0.00042 -0.00228 0.00193
Ge7 0.00010 -0.00026 -0.00298
Ge8 0.00093 0.00117 -0.00348
Ge9 0.00033 -0.00072 -0.00241
Ge10 -0.00023 0.00040 -0.00276
Ge11 0.00080 0.00341 0.00138
Ge12 -0.00076 0.00073 -0.00191
Se1 -0.00070 0.00030 0.00004
Se2 0.00001 -0.00020 -0.00786
Se3 0.00030 0.00007 0.00151
Se4 -0.00030 0.00090 0.00066
Se5 0.00107 0.00205 0.00203
Se6 -0.00102 -0.00237 -0.00379
Se7 -0.01076 -0.00184 -0.01310
Se8 0.00982 0.00327 -0.01335
Se9 -0.00796 0.00105 -0.00483
Se10 -0.00002 -0.00062 0.00214
Se11 -0.00110 -0.00165 -0.00030
Se12 -0.00064 0.00015 -0.00061
Se13 0.00158 -0.00072 -0.00056
Se14 -0.00116 0.00018 -0.00130
Se15 -0.00071 -0.00015 -0.00134
Se16 0.00008 -0.00002 0.00092
Se17 -0.00092 0.00082 -0.00116
Se18 0.00045 -0.00201 -0.00021
Se19 0.00021 0.00004 0.00056
Se20 -0.00014 -0.00047 0.00208
Se21 -0.00034 -0.00004 -0.00246
Se22 0.00008 -0.00046 0.00070
Se23 -0.00190 -0.00296 0.00222
Se24 0.00022 0.00033 0.00193
Se25 -0.00075 -0.00030 0.00162
Se26 -0.00001 -0.00042 0.00109
Se27 0.00016 0.00033 0.00191
Se28 0.00809 -0.00306 -0.00624
Se29 0.00041 0.00033 0.00082
Se30 0.00010 -0.00047 0.00140
Se31 -0.00008 -0.00018 0.00090
Se32 0.00000 -0.00019 0.00108
Se33 0.00057 0.00002 0.00115
Se34 0.00046 -0.00003 -0.00067
Se35 -0.00024 0.00018 0.00130
Se36 0.00016 0.00070 0.00098
Y1 0.00109 0.00017 0.00927
Y2 0.00019 0.00049 -0.00373
Y3 -0.00294 0.00033 -0.00342
Y4 -0.00084 0.00042 -0.00318
La1 -0.00140 0.00370 -0.00417
La2 0.00312 -0.00013 -0.00305
La3 -0.00202 -0.00158 0.10967
La4 0.00143 -0.00385 -0.00458

La4 moved by 0.01500 -0.00002 0.00000; energy -294489.570130
Li1 0.00080 -0.00033 0.00020
Li2 0.00403 -0.00142 0.00153
Li3 -0.00326 -0.00219 0.00115
Li4 0.00027 0.00007 0.00131
Cl1 -0.00154 0.00022 -0.00045
Cl2 0.00010 0.00053 -0.00073
Cl3 0.00066 0.00052 0.00017
Cl4 -0.00010 0.00255 -0.00032
Ge1 0.00022 -0.00059 -0.00133
Ge2 0.00592 -0.00753 -0.00945
Ge3 0.00124 0.00245 -0.00126
Ge4 -0.00628 0.00805 0.00200
Ge5 0.00130 -0.00072 -0.00054
Ge6 0.00162 0.00059 0.00199
Ge7 0.00277 -0.00673 0.01012
Ge8 -0.00006 -0.00051 0.00022
Ge9 -0.00445 0.00515 -0.00181
Ge10 0.00070 0.00109 0.00014
Ge11 0.01216 0.01279 0.00637
Ge12 0.00895 0.00702 -0.00731
Se1 0.00185 0.00062 -0.00050
Se2 0.00024 0.00083 0.00091
Se3 -0.00058 -0.00117 0.00186
Se4 -0.00077 0.00066 0.00003
Se5 0.00894 0.00291 -0.00030
Se6 0.00092 -0.00331 0.00130
Se7 -0.00251 0.00117 0.00080
Se8 -0.00126 0.00110 0.00049
Se9 -0.00016 -0.00039 0.00157
Se10 0.00035 -0.00053 -0.00057
Se11 0.02051 -0.01296 0.01570
Se12 -0.00039 -0.00109 -0.00265
Se13 -0.00257 -0.00308 -0.00066
Se14 -0.00039 -0.00103 -0.00095
Se15 -0.00034 -0.00089 -0.00018
Se16 0.00005 -0.00047 -0.00025
Se17 0.01793 0.00890 -0.01397
Se18 0.00045 -0.00059 0.00152
Se19 -0.00075 -0.00040 0.00024
Se20 0.00035 0.00072 -0.00113
Se21 -0.00150 -0.00167 -0.00234
Se22 -0.00088 0.00109 0.00053
Se23 -0.00026 -0.00010 -0.00013
Se24 0.00089 -0.00079 -0.00086
Se25 -0.00058 -0.00021 0.00027
Se26 -0.00196 0.00038 -0.00139
Se27 0.00690 -0.00304 0.00160
Se28 0.00218 -0.00054 -0.00135
Se29 0.00084 -0.00023 0.00125
Se30 0.02030 -0.00927 -0.01533
Se31 -0.00043 -0.00057 0.00017
Se32 -0.00204 -0.00227 0.00147
Se33 0.00075 -0.00231 0.00025
Se34 0.00038 -0.00267 0.00041
Se35 0.00011 0.00078 -0.00075
Se36 0.01353 0.00628 0.01028
Y1 0.00249 0.00168 0.00022
Y2 -0.00805 0.00145 0.00063
Y3 0.00301 0.00147 -0.00033
Y4 0.00035 0.00186 -0.00028
La1 -0.00294 -0.00022 0.00033
La2 0.00132 0.00065 0.00025
La3 -0.00055 -0.00313 -0.00145
La4 -0.10079 -0.00065 0.00128

La4 moved by -0.01500 0.00002 0.00000; energy -294489.570131
Li1 -0.00041 -0.00021 0.00057
Li2 0.00090 0.00292 -0.00209
Li3 0.00535 0.00070 -0.00094
Li4 0.00008 0.00042 0.00113
Cl1 0.00065 -0.00039 -0.00002
Cl2 -0.00060 -0.00012 -0.00106
Cl3 0.00019 -0.00089 -0.00044
Cl4 0.00061 -0.00075 0.00073
Ge1 0.00106 0.00171 0.00008
Ge2 -0.00572 0.00707 0.01074
Ge3 0.00063 -0.00044 0.00020
Ge4 0.00622 -0.00631 -0.00098
Ge5 -0.00158 0.00006 0.00154
Ge6 -0.00154 0.00060 -0.00142
Ge7 -0.00146 0.00729 -0.00991
Ge8 0.00088 0.00212 -0.00067
Ge9 0.00400 -0.00582 0.00139
Ge10 0.00001 -0.00119 -0.00151
Ge11 -0.01137 -0.01155 -0.00709
Ge12 -0.00965 -0.00663 0.00698
Se1 -0.00133 0.00029 0.00035
Se2 -0.00056 -0.00124 -0.00123
Se3 0.00123 0.00127 -0.00218
Se4 0.00011 0.00035 0.00007
Se5 -0.01054 -0.00377 -0.00024
Se6 -0.00274 -0.00133 -0.00094
Se7 0.00136 -0.00071 -0.00163
Se8 -0.00041 0.00097 0.00003
Se9 -0.00060 0.00034 -0.00044
Se10 -0.00024 0.00014 0.00078
Se11 -0.02085 0.01020 -0.01441
Se12 -0.00178 0.00015 0.00229
Se13 0.00303 0.00323 0.00139
Se14 0.00089 -0.00014 -0.00010
Se15 -0.00005 0.00026 -0.00049
Se16 0.00028 0.00043 0.00015
Se17 -0.01903 -0.01048 0.01352
Se18 -0.00028 -0.00064 -0.00053
Se19 -0.00014 0.00027 0.00042
Se20 -0.00066 -0.00168 0.00122
Se21 0.00081 0.00171 0.00217
Se22 0.00110 -0.00082 -0.00049
Se23 -0.00082 -0.00086 -0.00043
Se24 -0.00048 0.00148 0.00117
Se25 0.00002 -0.00034 0.00034
Se26 0.00103 -0.00132 0.00120
Se27 -0.00676 0.00285 -0.00178
Se28 -0.00255 0.00128 0.00153
Se29 -0.00078 0.00042 -0.00200
Se30 -0.01882 0.00848 0.01502
Se31 0.00023 0.00018 -0.00021
Se32 0.00228 0.00185 -0.00110
Se33 -0.00005 0.00214 0.00015
Se34 -0.00069 0.00286 0.00029
Se35 -0.00029 0.00020 0.00116
Se36 -0.01353 -0.00562 -0.01074
Y1 -0.00062 -0.00148 0.00007
Y2 0.00839 -0.00048 -0.00101
Y3 -0.00431 -0.00134 -0.00036
Y4 -0.00204 -0.00101 -0.00001
La1 0.00296 -0.00096 0.00029
La2 -0.00036 -0.00038 0.00017
La3 -0.00103 0.00294 0.00130
La4 0.10039 0.00169 -0.00198

La4 moved by 0.00723 0.01314 0.00000; energy -294489.570182
Li1 0.00110 0.00008 0.00014
Li2 0.00280 0.00018 0.00049
Li3 -0.00201 -0.00281 -0.00164
Li4 0.00037 0.00031 0.00131
Cl1 -0.00073 0.00015 -0.00012
Cl2 -0.00078 -0.00040 -0.00095
Cl3 0.00081 -0.00066 -0.00055
Cl4 0.00051 0.00066 0.00031
Ge1 -0.00105 0.00065 0.00018
Ge2 -0.00995 -0.00704 -0.00261
Ge3 0.00170 0.00224 -0.00172
Ge4 -0.00587 0.01543 -0.00333
Ge5 0.00032 -0.00125 0.00016
Ge6 0.00035 -0.00046 0.00088
Ge7 -0.00828 -0.00335 0.00338
Ge8 -0.00078 0.00119 -0.00083
Ge9 -0.00266 0.00982 0.00327
Ge10 0.00125 0.00053 0.00054
Ge11 0.00834 -0.00242 0.00897
Ge12 0.00570 -0.00350 -0.01020
Se1 0.00086 -0.00555 -0.00098
Se2 0.00191 0.00076 -0.00132
Se3 -0.00020 0.00106 0.00069
Se4 -0.00039 0.00084 0.00010
Se5 0.00913 0.00279 -0.00007
Se6 0.00101 -0.00433 0.00217
Se7 0.00311 0.00034 0.00008
Se8 -0.00012 0.00098 -0.00013
Se9 -0.00014 0.00071 -0.00104
Se10 -0.00003 0.00024 0.00099
Se11 0.00262 0.00279 -0.00034
Se12 -0.00078 -0.00042 -0.00074
Se13 -0.00134 -0.00021 -0.00125
Se14 -0.00006 -0.00068 -0.00070
Se15 -0.00024 -0.00101 -0.00014
Se16 0.00008 -0.00063 -0.00028
Se17 0.01997 0.01484 -0.01829
Se18 0.00052 -0.00032 0.00250
Se19 -0.00089 -0.00024 0.00033
Se20 0.00216 0.00040 0.00115
Se21 -0.00053 0.00082 -0.00073
Se22 -0.00023 0.00780 0.00035
Se23 -0.00005 -0.00063 -0.00046
Se24 0.00056 -0.00111 -0.00152
Se25 -0.00003 -0.00039 0.00047
Se26 0.00185 -0.00017 -0.00029
Se27 0.00238 0.01972 -0.01583
Se28 0.00325 0.01898 0.01273
Se29 0.00009 -0.00004 0.00016
Se30 0.00411 0.00474 0.00117
Se31 -0.00035 -0.00035 0.00006
Se32 -0.00152 -0.00025 0.00201
Se33 0.00071 -0.00337 -0.00042
Se34 0.00083 -0.00424 0.00111
Se35 0.00044 0.00141 -0.00125
Se36 0.01370 0.01205 0.01128
Y1 0.00045 0.00195 0.00032
Y2 -0.00298 -0.00718 -0.00002
Y3 0.00237 0.00437 -0.00058
Y4 -0.00104 0.00226 -0.00047
La1 -0.00115 -0.00296 0.00032
La2 0.00047 0.00102 0.00035
La3 -0.00261 0.00402 0.00282
La4 -0.04902 -0.08017 0.00799

La4 moved by -0.00723 -0.01314 0.00000; energy -294489.570174
Li1 -0.00072 -0.00062 0.00062
Li2 0.00211 0.00133 -0.00107
Li3 0.00419 0.00135 0.00185
Li4 -0.00003 0.00018 0.00113
Cl1 -0.00014 -0.00032 -0.00035
Cl2 0.00028 0.00081 -0.00084
Cl3 0.00004 0.00028 0.00028
Cl4 0.00000 0.00112 0.00010
Ge1 0.00233 0.00048 -0.00142
Ge2 0.01016 0.00642 0.00370
Ge3 0.00017 -0.00025 0.00067
Ge4 0.00588 -0.01385 0.00446
Ge5 -0.00061 0.00059 0.00085
Ge6 -0.00029 0.00165 -0.00033
Ge7 0.00952 0.00381 -0.00301
Ge8 0.00161 0.00043 0.00036
Ge9 0.00223 -0.01060 -0.00379
Ge10 -0.00055 -0.00064 -0.00191
Ge11 -0.00768 0.00336 -0.00968
Ge12 -0.00651 0.00366 0.00986
Se1 -0.00035 0.00655 0.00084
Se2 -0.00220 -0.00117 0.00097
Se3 0.00087 -0.00093 -0.00103
Se4 -0.00026 0.00017 0.00000
Se5 -0.00979 -0.00366 -0.00043
Se6 -0.00284 -0.00029 -0.00183
Se7 -0.00424 0.00016 -0.00089
Se8 -0.00155 0.00109 0.00065
Se9 -0.00062 -0.00075 0.00216
Se10 0.00014 -0.00063 -0.00076
Se11 -0.00394 -0.00502 0.00071
Se12 -0.00139 -0.00051 0.00041
Se13 0.00180 0.00042 0.00196
Se14 0.00058 -0.00049 -0.00034
Se15 -0.00015 0.00039 -0.00054
Se16 0.00026 0.00059 0.00018
Se17 -0.02173 -0.01689 0.01853
Se18 -0.00036 -0.00090 -0.00153
Se19 0.00001 0.00012 0.00032
Se20 -0.00244 -0.00134 -0.00104
Se21 -0.00014 -0.00073 0.00059
Se22 0.00083 -0.00702 -0.00031
Se23 -0.00104 -0.00033 -0.00009
Se24 -0.00016 0.00182 0.00184
Se25 -0.00053 -0.00017 0.00014
Se26 -0.00277 -0.00076 0.00007
Se27 -0.00236 -0.01962 0.01524
Se28 -0.00379 -0.01773 -0.01207
Se29 -0.00005 0.00024 -0.00093
Se30 -0.00320 -0.00520 -0.00073
Se31 0.00016 -0.00004 -0.00010
Se32 0.00176 -0.00012 -0.00163
Se33 -0.00002 0.00323 0.00083
Se34 -0.00116 0.00448 -0.00044
Se35 -0.00063 -0.00043 0.00167
Se36 -0.01408 -0.01171 -0.01218
Y1 0.00143 -0.00177 -0.00003
Y2 0.00343 0.00815 -0.00037
Y3 -0.00367 -0.00427 -0.00011
Y4 -0.00066 -0.00142 0.00017
La1 0.00121 0.00178 0.00030
La2 0.00048 -0.00075 0.00007
La3 0.00103 -0.00417 -0.00295
La4 0.05013 0.08047 -0.00886

La4 moved by 0.00002 0.00002 0.01500; energy -294489.569909
Li1 -0.00006 -0.00032 0.00000
Li2 0.00286 -0.00011 0.00121
Li3 0.00192 -0.00367 0.00785
Li4 0.00019 0.00028 0.00183
Cl1 -0.00064 -0.00004 -0.00060
Cl2 -0.00041 -0.00009 -0.00124
Cl3 0.00032 -0.00090 -0.00126
Cl4 0.00041 0.00095 0.00050
Ge1 -0.00011 -0.00027 0.00170
Ge2 -0.01453 -0.00505 -0.00187
Ge3 0.00137 0.00078 0.00195
Ge4 0.00874 -0.00989 -0.00132
Ge5 -0.00058 -0.00131 0.00346
Ge6 0.00012 0.00162 0.00313
Ge7 0.01471 0.00350 -0.00243
Ge8 0.00141 0.00106 0.00234
Ge9 -0.00793 0.00900 -0.00271
Ge10 -0.00065 0.00079 0.00162
Ge11 0.00561 0.01543 -0.00340
Ge12 -0.00615 -0.01297 -0.00322
Se1 -0.00036 0.00060 0.00498
Se2 0.00134 0.00111 -0.00124
Se3 0.00095 0.00250 -0.00208
Se4 -0.00025 0.00043 -0.00222
Se5 -0.00101 0.00011 0.00879
Se6 -0.00213 -0.00060 -0.00153
Se7 0.00300 0.00030 0.00035
Se8 -0.00020 0.00135 -0.00083
Se9 -0.00057 0.00135 -0.00173
Se10 -0.00045 0.00016 -0.00290
Se11 0.01163 -0.01446 0.01536
Se12 -0.00070 -0.00100 -0.00239
Se13 -0.00069 -0.00276 0.00182
Se14 0.00015 -0.00065 -0.00144
Se15 -0.00026 -0.00021 -0.00110
Se16 0.00033 -0.00022 -0.00077
Se17 -0.01442 -0.00949 0.01617
Se18 -0.00006 -0.00087 -0.00128
Se19 -0.00048 -0.00012 -0.00178
Se20 -0.00220 -0.00156 -0.00128
Se21 -0.00072 -0.00193 -0.00169
Se22 0.00092 0.00058 0.00847
Se23 -0.00056 -0.00032 -0.00246
Se24 0.00120 -0.00101 -0.00115
Se25 -0.00056 -0.00015 -0.00043
Se26 -0.00344 -0.00009 0.00076
Se27 -0.00125 -0.01767 0.01758
Se28 0.00330 0.01392 0.01084
Se29 0.00077 0.00048 -0.00294
Se30 -0.01227 0.01147 0.02047
Se31 0.00021 -0.00005 -0.00099
Se32 0.00110 0.00238 0.00160
Se33 0.00161 -0.00274 0.00122
Se34 -0.00134 0.00328 0.00109
Se35 -0.00014 -0.00013 -0.00209
Se36 0.01103 0.00455 0.01373
Y1 0.00099 -0.00025 0.00206
Y2 0.00145 0.00156 0.02464
Y3 -0.00099 -0.00015 -0.00815
Y4 -0.00107 0.00051 0.00163
La1 0.00003 -0.00062 0.00526
La2 0.00044 0.00010 0.00363
La3 -0.00242 0.00263 0.00426
La4 0.00149 0.00889 -0.12977

La4 moved by -0.00002 -0.00002 -0.01500; energy -294489.569911
Li1 0.00045 -0.00022 0.00076
Li2 0.00206 0.00161 -0.00178
Li3 0.00025 0.00209 -0.00748
Li4 0.00015 0.00021 0.00060
Cl1 -0.00024 -0.00013 0.00013
Cl2 -0.00010 0.00049 -0.00055
Cl3 0.00053 0.00052 0.00099
Cl4 0.00010 0.00083 -0.00008
Ge1 0.00137 0.00139 -0.00295
Ge2 0.01463 0.00442 0.00296
Ge3 0.00051 0.00121 -0.00302
Ge4 -0.00874 0.01155 0.00238
Ge5 0.00031 0.00068 -0.00245
Ge6 -0.00005 -0.00041 -0.00258
Ge7 -0.01363 -0.00308 0.00282
Ge8 -0.00062 0.00055 -0.00281
Ge9 0.00753 -0.00975 0.00223
Ge10 0.00138 -0.00091 -0.00299
Ge11 -0.00496 -0.01424 0.00252
Ge12 0.00537 0.01340 0.00306
Se1 0.00085 0.00030 -0.00514
Se2 -0.00164 -0.00151 0.00093
Se3 -0.00030 -0.00242 0.00174
Se4 -0.00040 0.00058 0.00233
Se5 0.00044 -0.00096 -0.00933
Se6 0.00030 -0.00404 0.00190
Se7 -0.00413 0.00020 -0.00115
Se8 -0.00147 0.00072 0.00135
Se9 -0.00018 -0.00139 0.00286
Se10 0.00057 -0.00054 0.00317
Se11 -0.01240 0.01189 -0.01460
Se12 -0.00147 0.00006 0.00205
Se13 0.00117 0.00294 -0.00107
Se14 0.00036 -0.00051 0.00040
Se15 -0.00013 -0.00041 0.00043
Se16 0.00000 0.00018 0.00066
Se17 0.01307 0.00780 -0.01661
Se18 0.00023 -0.00035 0.00228
Se19 -0.00041 0.00000 0.00244
Se20 0.00193 0.00063 0.00136
Se21 0.00005 0.00198 0.00156
Se22 -0.00083 -0.00051 -0.00844
Se23 -0.00052 -0.00064 0.00192
Se24 -0.00080 0.00170 0.00145
Se25 0.00000 -0.00041 0.00104
Se26 0.00254 -0.00083 -0.00098
Se27 0.00129 0.01824 -0.01821
Se28 -0.00373 -0.01263 -0.01038
Se29 -0.00074 -0.00029 0.00221
Se30 0.01394 -0.01235 -0.02070
Se31 -0.00041 -0.00034 0.00095
Se32 -0.00085 -0.00280 -0.00126
Se33 -0.00092 0.00258 -0.00081
Se34 0.00103 -0.00307 -0.00040
Se35 -0.00005 0.00112 0.00253
Se36 -0.01130 -0.00412 -0.01431
Y1 0.00088 0.00044 -0.00179
Y2 -0.00108 -0.00067 -0.02577
Y3 -0.00032 0.00027 0.00749
Y4 -0.00062 0.00034 -0.00192
La1 0.00001 -0.00057 -0.00466
La2 0.00051 0.00017 -0.00322
La3 0.00082 -0.00277 -0.00439
La4 -0.00158 -0.00822 0.13033
```

The force constants are Φ(iα, jβ) = −ΔF(jβ)/Δu(iα), with the forces at rest taken off. In the first cell the force on Li1 changes by -0.03568 eV/Å along its shift, so its spring that way is 0.03568/0.015 = 2.379 eV/Å² from this one sense. The two senses are averaged, and symmetry supplies the other atoms.

An exact Φ is symmetric, and each row sums to zero over the atoms, since moving the whole crystal costs nothing. The raw one is asymmetric by 0.00024 eV/Å² in root mean square and 0.0047 at most, and its sums miss zero by up to 0.0023. Both faults were taken out. That repair, weighted by the masses and applied to a mode's eigenvector, measures the mode's noise, which is taken as no less than the root-mean-square asymmetry divided by the mode's mean mass, weighted by the squared displacements. For the lowest mode its size is 1.06e-05 eV/Å²/amu, which is worth 521.47 × √1.06e-05 = 1.7 cm⁻¹. A mode whose frequency is under its own noise can't be told from zero.

Each site's own block of Φ gives the springs that hold it when all other atoms stand still, and the frequencies at which it would rattle alone:

| Site | Atoms | Principal springs (eV/Å²) | Lone frequencies (cm⁻¹) |
| --- | --- | --- | --- |
| Li1 | 1 | 2.16 2.50 3.59 | 291 313 375 |
| Li2 | 1 | 0.76 1.30 2.53 | 172 226 315 |
| Li3 | 1 | 0.52 1.56 2.24 | 142 247 296 |
| Li4 | 1 | 2.11 2.43 3.46 | 287 308 368 |
| Cl1 | 1 | 3.02 3.13 6.12 | 152 155 217 |
| Cl2 | 1 | 2.09 3.48 5.58 | 127 163 207 |
| Cl3 | 1 | 1.35 3.89 5.55 | 102 173 206 |
| Cl4 | 1 | 1.19 4.19 5.68 | 96 179 209 |
| Ge1 | 1 | 10.26 13.24 15.37 | 196 223 240 |
| Ge2 | 1 | 10.55 13.10 15.15 | 199 221 238 |
| Ge3 | 1 | 8.39 12.54 17.07 | 177 217 253 |
| Ge4 | 1 | 8.66 12.47 17.28 | 180 216 254 |
| Ge5 | 1 | 9.14 12.00 17.27 | 185 212 254 |
| Ge6 | 1 | 8.83 12.65 17.85 | 182 218 259 |
| Ge7 | 1 | 9.13 12.83 15.62 | 185 219 242 |
| Ge8 | 1 | 8.93 12.78 16.00 | 183 219 245 |
| Ge9 | 1 | 9.84 12.79 15.97 | 192 219 245 |
| Ge10 | 1 | 9.55 12.79 15.78 | 189 219 243 |
| Ge11 | 1 | 9.28 12.56 17.57 | 186 217 257 |
| Ge12 | 1 | 9.55 11.96 16.95 | 189 212 252 |
| Se1 | 1 | 2.01 8.16 9.43 | 83 168 180 |
| Se2 | 1 | 1.81 8.80 10.40 | 79 174 189 |
| Se3 | 1 | 1.52 8.10 9.20 | 72 167 178 |
| Se4 | 1 | 2.13 7.43 8.25 | 86 160 169 |
| Se5 | 1 | 2.39 8.03 9.09 | 91 166 177 |
| Se6 | 1 | 2.14 7.56 8.31 | 86 161 169 |
| Se7 | 1 | 4.34 6.98 11.04 | 122 155 195 |
| Se8 | 1 | 4.01 6.94 11.09 | 117 155 195 |
| Se9 | 1 | 1.37 5.81 12.43 | 69 141 207 |
| Se10 | 1 | 4.62 4.96 12.97 | 126 131 211 |
| Se11 | 1 | 2.21 5.29 12.82 | 87 135 210 |
| Se12 | 1 | 2.24 5.15 12.90 | 88 133 211 |
| Se13 | 1 | 5.23 5.62 12.99 | 134 139 212 |
| Se14 | 1 | 4.43 5.28 13.40 | 124 135 215 |
| Se15 | 1 | 4.37 5.63 12.31 | 123 139 206 |
| Se16 | 1 | 4.36 5.38 12.14 | 123 136 204 |
| Se17 | 1 | 2.44 4.57 13.07 | 92 125 212 |
| Se18 | 1 | 2.41 4.68 12.90 | 91 127 211 |
| Se19 | 1 | 2.27 7.92 8.97 | 88 165 176 |
| Se20 | 1 | 2.23 7.94 9.06 | 88 165 177 |
| Se21 | 1 | 2.97 8.61 9.46 | 101 172 181 |
| Se22 | 1 | 2.23 7.92 8.81 | 88 165 174 |
| Se23 | 1 | 2.14 7.96 8.91 | 86 166 175 |
| Se24 | 1 | 2.10 8.40 9.06 | 85 170 177 |
| Se25 | 1 | 3.59 4.87 11.84 | 111 130 202 |
| Se26 | 1 | 3.96 5.27 11.57 | 117 135 200 |
| Se27 | 1 | 4.51 4.96 13.05 | 125 131 212 |
| Se28 | 1 | 1.38 6.07 12.47 | 69 145 207 |
| Se29 | 1 | 4.40 4.89 12.35 | 123 130 206 |
| Se30 | 1 | 4.29 4.79 12.32 | 121 128 206 |
| Se31 | 1 | 4.30 4.77 12.51 | 122 128 208 |
| Se32 | 1 | 4.87 5.34 12.07 | 130 136 204 |
| Se33 | 1 | 5.04 5.63 12.19 | 132 139 205 |
| Se34 | 1 | 5.04 5.98 12.39 | 132 143 207 |
| Se35 | 1 | 3.75 4.65 11.98 | 114 127 203 |
| Se36 | 1 | 3.64 4.63 12.11 | 112 126 204 |
| Y1 | 1 | 5.87 6.50 10.67 | 134 141 181 |
| Y2 | 1 | 5.91 6.65 9.75 | 134 143 173 |
| Y3 | 1 | 5.87 7.23 10.69 | 134 149 181 |
| Y4 | 1 | 5.35 6.53 10.31 | 128 141 178 |
| La1 | 1 | 5.79 6.58 8.81 | 106 114 131 |
| La2 | 1 | 6.19 6.74 11.20 | 110 115 148 |
| La3 | 1 | 5.60 7.31 9.49 | 105 120 136 |
| La4 | 1 | 5.94 6.70 8.80 | 108 115 131 |

#### The modes

Dividing Φ by the square roots of the two masses gives the dynamical matrix, whose eigenvalues are the squared frequencies. Three are the crystal's rigid translations, which leaves 189 optical modes. The matrix was first split by the point group's representations, so that each mode has a label however close two frequencies lie. By symmetry the optical modes are 189A, allowed in both Raman and infrared spectra.

For the highest mode the eigenvalue is 0.6687 eV/Å²/amu, and 521.47 × √0.6687 = 426.4 cm⁻¹. These are transverse frequencies, without the field of a long polar wave. The number of atoms that take part is the inverse of the sum of the squares of their shares of the kinetic energy.

| Mode | cm⁻¹ | THz | Symmetry | Allowed in | Atoms taking part | Kinetic energy and motion |
| --- | --- | --- | --- | --- | --- | --- |
| 1 | 26.9 | 0.81 | A | Raman and infrared | 14.0 | Cl 43%, Se 31% |
| 2 | 28.8 | 0.86 | A | Raman and infrared | 9.2 | Se 60%, Y 21% |
| 3 | 29.2 | 0.88 | A | Raman and infrared | 13.8 | Se 58%, Y 21% |
| 4 | 30.4 | 0.91 | A | Raman and infrared | 15.3 | Se 71% |
| 5 | 35.3 | 1.06 | A | Raman and infrared | 34.2 | Se 56%, Ge 17%, La 15% |
| 6 | 36.4 | 1.09 | A | Raman and infrared | 29.9 | Se 53%, La 22% |
| 7 | 38.6 | 1.16 | A | Raman and infrared | 24.1 | Se 54%, La 24% |
| 8 | 39.4 | 1.18 | A | Raman and infrared | 33.5 | Se 63% |
| 9 | 39.9 | 1.20 | A | Raman and infrared | 19.2 | Se 44%, Cl 24%, La 17% |
| 10 | 41.5 | 1.24 | A | Raman and infrared | 27.6 | Se 63%, Ge 16% |
| 11 | 42.0 | 1.26 | A | Raman and infrared | 33.7 | Se 64% |
| 12 | 46.3 | 1.39 | A | Raman and infrared | 31.4 | Se 50%, Cl 20% |
| 13 | 47.6 | 1.43 | A | Raman and infrared | 30.5 | Se 52%, Cl 15% |
| 14 | 48.6 | 1.46 | A | Raman and infrared | 20.4 | Se 53%, Cl 25% |
| 15 | 50.7 | 1.52 | A | Raman and infrared | 22.8 | Se 58%, La 21% |
| 16 | 53.7 | 1.61 | A | Raman and infrared | 19.6 | Se 49%, Cl 19% |
| 17 | 54.4 | 1.63 | A | Raman and infrared | 35.0 | Se 63%, Ge 21% |
| 18 | 55.4 | 1.66 | A | Raman and infrared | 38.6 | Se 57% |
| 19 | 56.2 | 1.68 | A | Raman and infrared | 31.4 | Se 71% |
| 20 | 59.2 | 1.77 | A | Raman and infrared | 33.9 | Se 54% |
| 21 | 59.9 | 1.80 | A | Raman and infrared | 25.4 | Se 65% |
| 22 | 60.4 | 1.81 | A | Raman and infrared | 28.1 | Se 65% |
| 23 | 62.0 | 1.86 | A | Raman and infrared | 30.5 | Se 63%, Ge 24% |
| 24 | 62.6 | 1.88 | A | Raman and infrared | 21.1 | Se 66%, Ge 16% |
| 25 | 63.6 | 1.91 | A | Raman and infrared | 32.4 | Se 64%, Ge 24% |
| 26 | 64.2 | 1.92 | A | Raman and infrared | 19.7 | Se 54% |
| 27 | 65.2 | 1.96 | A | Raman and infrared | 31.5 | Se 56%, Ge 18% |
| 28 | 66.3 | 1.99 | A | Raman and infrared | 26.7 | Se 69%, Ge 19% |
| 29 | 67.4 | 2.02 | A | Raman and infrared | 29.1 | Se 72% |
| 30 | 68.0 | 2.04 | A | Raman and infrared | 28.8 | Se 65%, Ge 20% |
| 31 | 69.0 | 2.07 | A | Raman and infrared | 28.7 | Se 68%, Ge 18% |
| 32 | 70.0 | 2.10 | A | Raman and infrared | 35.0 | Se 63%, Ge 21% |
| 33 | 70.6 | 2.12 | A | Raman and infrared | 37.9 | Se 63%, Ge 23% |
| 34 | 71.0 | 2.13 | A | Raman and infrared | 24.7 | Se 67%, Ge 19% |
| 35 | 72.2 | 2.16 | A | Raman and infrared | 28.5 | Se 75% |
| 36 | 72.5 | 2.17 | A | Raman and infrared | 15.1 | Se 74% |
| 37 | 74.6 | 2.24 | A | Raman and infrared | 24.9 | Se 58%, La 22% |
| 38 | 74.8 | 2.24 | A | Raman and infrared | 35.5 | Se 62%, Ge 23% |
| 39 | 76.0 | 2.28 | A | Raman and infrared | 28.9 | Se 66%, Ge 19% |
| 40 | 76.1 | 2.28 | A | Raman and infrared | 30.0 | Se 65%, Ge 17% |
| 41 | 76.8 | 2.30 | A | Raman and infrared | 32.3 | Se 62%, Ge 23% |
| 42 | 77.1 | 2.31 | A | Raman and infrared | 34.3 | Se 54%, Ge 18%, La 15% |
| 43 | 77.9 | 2.34 | A | Raman and infrared | 24.5 | Se 64%, Y 19% |
| 44 | 78.7 | 2.36 | A | Raman and infrared | 35.0 | Se 58%, Ge 19% |
| 45 | 79.0 | 2.37 | A | Raman and infrared | 26.7 | Se 57%, Ge 16% |
| 46 | 81.2 | 2.43 | A | Raman and infrared | 16.3 | Se 60%, La 25% |
| 47 | 81.7 | 2.45 | A | Raman and infrared | 25.3 | Se 63%, La 20% |
| 48 | 83.9 | 2.52 | A | Raman and infrared | 29.8 | Se 67%, Ge 17% |
| 49 | 84.6 | 2.54 | A | Raman and infrared | 38.7 | Se 63%, Ge 16% |
| 50 | 85.9 | 2.57 | A | Raman and infrared | 36.3 | Se 59%, Ge 16% |
| 51 | 87.8 | 2.63 | A | Raman and infrared | 37.5 | Se 62% |
| 52 | 89.3 | 2.68 | A | Raman and infrared | 37.6 | Se 72% |
| 53 | 90.3 | 2.71 | A | Raman and infrared | 26.9 | Se 58% |
| 54 | 92.9 | 2.79 | A | Raman and infrared | 25.7 | Se 72% |
| 55 | 93.7 | 2.81 | A | Raman and infrared | 26.5 | Se 69% |
| 56 | 95.5 | 2.86 | A | Raman and infrared | 14.9 | Se 43%, Cl 34% |
| 57 | 96.1 | 2.88 | A | Raman and infrared | 29.8 | Se 71% |
| 58 | 96.7 | 2.90 | A | Raman and infrared | 26.0 | Se 60%, Ge 17%, Cl 17% |
| 59 | 97.1 | 2.91 | A | Raman and infrared | 26.2 | Se 57%, Ge 19%, Cl 18% |
| 60 | 100.1 | 3.00 | A | Raman and infrared | 20.9 | Se 81% |
| 61 | 100.7 | 3.02 | A | Raman and infrared | 32.8 | Se 72%, Ge 16% |
| 62 | 102.8 | 3.08 | A | Raman and infrared | 31.6 | Se 73%, Ge 24% |
| 63 | 104.4 | 3.13 | A | Raman and infrared | 35.2 | Se 66%, Ge 24% |
| 64 | 105.3 | 3.16 | A | Raman and infrared | 34.5 | Se 65%, Ge 23% |
| 65 | 106.5 | 3.19 | A | Raman and infrared | 27.1 | Se 73%, Ge 19% |
| 66 | 108.4 | 3.25 | A | Raman and infrared | 27.9 | Se 67%, Ge 23% |
| 67 | 109.3 | 3.28 | A | Raman and infrared | 25.4 | Se 74% |
| 68 | 109.9 | 3.30 | A | Raman and infrared | 22.5 | Se 75% |
| 69 | 111.1 | 3.33 | A | Raman and infrared | 28.5 | Se 82% |
| 70 | 111.3 | 3.34 | A | Raman and infrared | 39.0 | Se 72%, Ge 22% |
| 71 | 112.5 | 3.37 | A | Raman and infrared | 26.8 | Se 63%, Ge 24% |
| 72 | 114.5 | 3.43 | A | Raman and infrared | 32.2 | Se 54%, Cl 21% |
| 73 | 115.0 | 3.45 | A | Raman and infrared | 41.4 | Se 61%, Ge 23% |
| 74 | 116.0 | 3.48 | A | Raman and infrared | 36.7 | Se 68%, Ge 18% |
| 75 | 116.8 | 3.50 | A | Raman and infrared | 19.7 | Se 83% |
| 76 | 117.5 | 3.52 | A | Raman and infrared | 26.4 | Se 55%, Cl 26% |
| 77 | 118.5 | 3.55 | A | Raman and infrared | 33.5 | Se 69%, Ge 20% |
| 78 | 119.6 | 3.59 | A | Raman and infrared | 37.8 | Se 66%, Ge 19% |
| 79 | 120.3 | 3.61 | A | Raman and infrared | 39.1 | Se 72%, Ge 20% |
| 80 | 120.9 | 3.62 | A | Raman and infrared | 39.5 | Se 76%, Ge 17% |
| 81 | 121.0 | 3.63 | A | Raman and infrared | 40.9 | Se 72%, Ge 20% |
| 82 | 123.2 | 3.69 | A | Raman and infrared | 23.0 | Se 80% |
| 83 | 124.7 | 3.74 | A | Raman and infrared | 28.1 | Se 80% |
| 84 | 125.4 | 3.76 | A | Raman and infrared | 29.8 | Se 71% |
| 85 | 126.2 | 3.78 | A | Raman and infrared | 27.4 | Se 72% |
| 86 | 128.4 | 3.85 | A | Raman and infrared | 24.7 | Se 67%, Ge 17% |
| 87 | 129.0 | 3.87 | A | Raman and infrared | 39.6 | Se 72% |
| 88 | 130.7 | 3.92 | A | Raman and infrared | 17.1 | Se 35%, Cl 33% |
| 89 | 133.7 | 4.01 | A | Raman and infrared | 20.7 | Se 82% |
| 90 | 134.4 | 4.03 | A | Raman and infrared | 24.9 | Se 76% |
| 91 | 135.2 | 4.05 | A | Raman and infrared | 18.2 | Se 84% |
| 92 | 135.7 | 4.07 | A | Raman and infrared | 20.7 | Se 91% |
| 93 | 136.4 | 4.09 | A | Raman and infrared | 15.1 | Se 38%, Cl 34%, Li 16% |
| 94 | 140.7 | 4.22 | A | Raman and infrared | 21.7 | Se 86% |
| 95 | 142.3 | 4.27 | A | Raman and infrared | 27.4 | Se 80% |
| 96 | 143.1 | 4.29 | A | Raman and infrared | 24.2 | Se 71%, La 18% |
| 97 | 145.6 | 4.36 | A | Raman and infrared | 24.9 | Se 78% |
| 98 | 146.4 | 4.39 | A | Raman and infrared | 25.2 | Se 71% |
| 99 | 146.9 | 4.40 | A | Raman and infrared | 23.0 | Se 82% |
| 100 | 147.5 | 4.42 | A | Raman and infrared | 18.6 | Se 55%, Cl 32% |
| 101 | 148.1 | 4.44 | A | Raman and infrared | 24.9 | Se 63%, La 23% |
| 102 | 148.9 | 4.46 | A | Raman and infrared | 21.7 | Se 61%, Cl 27% |
| 103 | 150.5 | 4.51 | A | Raman and infrared | 17.7 | Se 62%, La 28% |
| 104 | 151.0 | 4.53 | A | Raman and infrared | 28.6 | Se 77% |
| 105 | 152.2 | 4.56 | A | Raman and infrared | 30.2 | Se 60% |
| 106 | 153.3 | 4.60 | A | Raman and infrared | 18.1 | Se 73%, La 15% |
| 107 | 155.9 | 4.67 | A | Raman and infrared | 13.9 | Se 52%, La 26% |
| 108 | 158.7 | 4.76 | A | Raman and infrared | 14.3 | Se 65%, Li 21% |
| 109 | 159.6 | 4.78 | A | Raman and infrared | 23.1 | Se 62%, La 18% |
| 110 | 161.0 | 4.83 | A | Raman and infrared | 12.9 | Se 71%, La 19% |
| 111 | 161.9 | 4.85 | A | Raman and infrared | 18.4 | Se 54%, Y 22% |
| 112 | 162.8 | 4.88 | A | Raman and infrared | 8.8 | Se 36%, Li 32% |
| 113 | 165.0 | 4.95 | A | Raman and infrared | 21.4 | Se 75% |
| 114 | 166.2 | 4.98 | A | Raman and infrared | 20.3 | Se 61%, La 18%, Y 16% |
| 115 | 166.6 | 5.00 | A | Raman and infrared | 27.0 | Se 63%, Y 17% |
| 116 | 168.2 | 5.04 | A | Raman and infrared | 12.5 | Se 55%, Y 37% |
| 117 | 169.0 | 5.07 | A | Raman and infrared | 16.5 | Se 68%, Y 19% |
| 118 | 171.5 | 5.14 | A | Raman and infrared | 14.4 | Se 62%, Y 31% |
| 119 | 174.1 | 5.22 | A | Raman and infrared | 13.7 | Se 55%, Y 40% |
| 120 | 177.6 | 5.32 | A | Raman and infrared | 9.3 | Se 59%, Y 36% |
| 121 | 179.1 | 5.37 | A | Raman and infrared | 14.4 | Se 63%, Y 33% |
| 122 | 182.4 | 5.47 | A | Raman and infrared | 21.6 | Se 60%, Y 22% |
| 123 | 183.1 | 5.49 | A | Raman and infrared | 16.2 | Se 60%, Y 29% |
| 124 | 184.9 | 5.54 | A | Raman and infrared | 17.7 | Se 53%, Y 37% |
| 125 | 186.7 | 5.60 | A | Raman and infrared | 6.5 | Cl 53%, Se 22% |
| 126 | 187.5 | 5.62 | A | Raman and infrared | 18.1 | Se 51%, Y 20%, Cl 19% |
| 127 | 191.9 | 5.75 | A | Raman and infrared | 14.7 | Se 51%, Y 39% |
| 128 | 192.4 | 5.77 | A | Raman and infrared | 12.9 | Se 64%, Ge 17%; stretches Ge–Se |
| 129 | 193.5 | 5.80 | A | Raman and infrared | 24.0 | Se 66%, Y 19% |
| 130 | 194.3 | 5.82 | A | Raman and infrared | 25.2 | Se 84%; stretches Ge–Se |
| 131 | 195.9 | 5.87 | A | Raman and infrared | 21.6 | Se 61% |
| 132 | 197.1 | 5.91 | A | Raman and infrared | 24.0 | Se 84% |
| 133 | 197.5 | 5.92 | A | Raman and infrared | 13.3 | Se 58%, Ge 38%; stretches Ge–Se |
| 134 | 198.4 | 5.95 | A | Raman and infrared | 27.0 | Se 82% |
| 135 | 199.2 | 5.97 | A | Raman and infrared | 20.5 | Se 79%; stretches Ge–Se |
| 136 | 199.8 | 5.99 | A | Raman and infrared | 21.8 | Se 49%, Cl 26% |
| 137 | 201.8 | 6.05 | A | Raman and infrared | 10.6 | Se 68%, Ge 24%; stretches Ge–Se |
| 138 | 204.6 | 6.13 | A | Raman and infrared | 20.4 | Se 60%, Ge 23%, Y 16%; stretches Ge–Se |
| 139 | 204.9 | 6.14 | A | Raman and infrared | 27.2 | Se 76% |
| 140 | 206.9 | 6.20 | A | Raman and infrared | 15.9 | Se 56%, Ge 30%; stretches Ge–Se |
| 141 | 208.2 | 6.24 | A | Raman and infrared | 26.4 | Se 91% |
| 142 | 209.0 | 6.27 | A | Raman and infrared | 20.9 | Se 86% |
| 143 | 209.5 | 6.28 | A | Raman and infrared | 24.1 | Se 87% |
| 144 | 216.3 | 6.48 | A | Raman and infrared | 9.9 | Y 50%, Se 42% |
| 145 | 221.2 | 6.63 | A | Raman and infrared | 7.1 | Cl 58%, Li 15% |
| 146 | 223.4 | 6.70 | A | Raman and infrared | 11.7 | Ge 53%, Se 37%; stretches Ge–Se |
| 147 | 225.7 | 6.77 | A | Raman and infrared | 18.8 | Ge 45%, Se 42%; stretches Ge–Se |
| 148 | 226.7 | 6.80 | A | Raman and infrared | 13.2 | Ge 52%, Se 45%; stretches Ge–Se |
| 149 | 229.8 | 6.89 | A | Raman and infrared | 20.0 | Ge 43%, Se 34%; stretches Ge–Se |
| 150 | 231.7 | 6.95 | A | Raman and infrared | 12.2 | Li 32%, Ge 23%, Cl 22% |
| 151 | 234.4 | 7.03 | A | Raman and infrared | 24.0 | Ge 49%, Se 29%; stretches Ge–Se |
| 152 | 237.1 | 7.11 | A | Raman and infrared | 18.8 | Ge 56%, Se 34%; stretches Ge–Se |
| 153 | 237.8 | 7.13 | A | Raman and infrared | 11.3 | Cl 43%, Ge 27% |
| 154 | 241.4 | 7.24 | A | Raman and infrared | 13.8 | Ge 57%, Se 27%; stretches Ge–Se |
| 155 | 244.0 | 7.32 | A | Raman and infrared | 17.5 | Ge 48%, Se 38%; stretches Ge–Se |
| 156 | 252.3 | 7.56 | A | Raman and infrared | 7.8 | Ge 36%, Li 32%, Se 25%; stretches Ge–Se |
| 157 | 253.0 | 7.58 | A | Raman and infrared | 5.0 | Li 45%, Ge 31%, Se 22%; stretches Ge–Se |
| 158 | 257.6 | 7.72 | A | Raman and infrared | 14.3 | Se 49%, Ge 48%; stretches Ge–Se |
| 159 | 259.9 | 7.79 | A | Raman and infrared | 21.1 | Ge 53%, Se 47%; stretches Ge–Se |
| 160 | 266.8 | 8.00 | A | Raman and infrared | 28.7 | Ge 48%, Se 42%; stretches Ge–Se |
| 161 | 273.0 | 8.18 | A | Raman and infrared | 14.0 | Ge 49%, Se 41%; stretches Ge–Se |
| 162 | 275.3 | 8.25 | A | Raman and infrared | 8.4 | Ge 57%, Se 40%; stretches Ge–Se |
| 163 | 276.1 | 8.28 | A | Raman and infrared | 13.3 | Ge 58%, Se 40%; stretches Ge–Se |
| 164 | 276.1 | 8.28 | A | Raman and infrared | 24.9 | Ge 55%, Se 41%; stretches Ge–Se |
| 165 | 278.2 | 8.34 | A | Raman and infrared | 22.9 | Ge 54%, Se 41%; stretches Ge–Se |
| 166 | 278.6 | 8.35 | A | Raman and infrared | 12.4 | Ge 34%, Li 33%, Se 26%; stretches Ge–Se |
| 167 | 280.8 | 8.42 | A | Raman and infrared | 8.5 | Li 49%, Ge 25%, Se 18% |
| 168 | 290.2 | 8.70 | A | Raman and infrared | 10.3 | Ge 59%, Se 40%; stretches Ge–Se |
| 169 | 291.7 | 8.75 | A | Raman and infrared | 6.7 | Ge 53%, Se 36%; stretches Ge–Se |
| 170 | 295.3 | 8.85 | A | Raman and infrared | 12.0 | Ge 57%, Se 38%; stretches Ge–Se |
| 171 | 295.7 | 8.87 | A | Raman and infrared | 11.0 | Ge 43%, Se 30%, Li 25%; stretches Ge–Se |
| 172 | 296.7 | 8.90 | A | Raman and infrared | 9.2 | Ge 56%, Se 37%; stretches Ge–Se |
| 173 | 298.7 | 8.95 | A | Raman and infrared | 6.9 | Ge 59%, Se 40%; stretches Ge–Se |
| 174 | 300.8 | 9.02 | A | Raman and infrared | 9.2 | Ge 60%, Se 39%; stretches Ge–Se |
| 175 | 302.1 | 9.06 | A | Raman and infrared | 14.0 | Ge 61%, Se 37%; stretches Ge–Se |
| 176 | 306.7 | 9.20 | A | Raman and infrared | 15.7 | Ge 61%, Se 37%; stretches Ge–Se |
| 177 | 309.5 | 9.28 | A | Raman and infrared | 7.5 | Ge 62%, Se 36%; stretches Ge–Se |
| 178 | 311.3 | 9.33 | A | Raman and infrared | 13.9 | Ge 56%, Se 35%; stretches Ge–Se |
| 179 | 313.0 | 9.38 | A | Raman and infrared | 14.6 | Ge 55%, Se 33%; stretches Ge–Se |
| 180 | 314.4 | 9.43 | A | Raman and infrared | 13.5 | Li 40%, Ge 34%, Se 19%; stretches Ge–Se and Li–Cl |
| 181 | 314.8 | 9.44 | A | Raman and infrared | 6.1 | Ge 60%, Se 35%; stretches Ge–Se |
| 182 | 321.8 | 9.65 | A | Raman and infrared | 14.4 | Ge 47%, Se 28%, Li 23%; stretches Ge–Se |
| 183 | 324.3 | 9.72 | A | Raman and infrared | 6.4 | Li 52%, Ge 25%; stretches Li–Cl and Ge–Se |
| 184 | 327.9 | 9.83 | A | Raman and infrared | 8.8 | Ge 39%, Li 37%, Se 21%; stretches Ge–Se |
| 185 | 328.5 | 9.85 | A | Raman and infrared | 4.6 | Li 66%; stretches Li–Cl |
| 186 | 332.9 | 9.98 | A | Raman and infrared | 4.1 | Li 60%, Ge 22%; stretches Li–Cl and Ge–Se |
| 187 | 359.1 | 10.77 | A | Raman and infrared | 2.9 | Li 84%; stretches Li–Cl |
| 188 | 372.8 | 11.18 | A | Raman and infrared | 2.6 | Li 86%; stretches Li–Cl |
| 189 | 426.4 | 12.78 | A | Raman and infrared | 2.9 | Li 87%; stretches Li–Cl |

The eigenvectors of the lowest and highest modes follow, weighted by mass and of unit length, with one partner of any degenerate set:

| Atom | 27 cm⁻¹ (A) | 29 cm⁻¹ (A) | 29 cm⁻¹ (A) | 373 cm⁻¹ (A) | 426 cm⁻¹ (A) |
| --- | --- | --- | --- | --- | --- |
| Li1 | -0.019 -0.039 -0.162 | -0.035 -0.028 -0.086 | -0.058 0.022 -0.061 | 0.135 0.475 0.378 | 0.012 0.543 0.402 |
| Li2 | 0.053 0.018 -0.051 | 0.000 -0.013 -0.027 | -0.026 -0.013 -0.020 | -0.036 -0.013 0.069 | 0.224 0.079 -0.006 |
| Li3 | 0.020 -0.045 0.005 | -0.021 0.011 0.000 | -0.011 0.092 0.007 | 0.002 -0.001 0.032 | -0.005 0.005 -0.002 |
| Li4 | 0.093 0.006 -0.163 | 0.025 0.001 -0.090 | -0.005 0.029 -0.068 | -0.071 -0.523 0.436 | -0.021 0.461 -0.374 |
| Cl1 | 0.135 -0.026 -0.400 | -0.007 -0.026 -0.222 | -0.091 0.056 -0.141 | -0.004 0.012 -0.329 | 0.009 -0.344 -0.013 |
| Cl2 | 0.025 -0.052 -0.361 | -0.010 -0.033 -0.190 | -0.013 0.071 -0.165 | -0.007 0.009 -0.016 | 0.021 -0.062 0.001 |
| Cl3 | 0.203 0.105 -0.175 | 0.070 0.014 -0.092 | 0.031 0.003 -0.066 | 0.073 -0.002 -0.072 | -0.041 -0.028 0.024 |
| Cl4 | -0.088 -0.031 -0.147 | -0.085 -0.074 -0.070 | -0.119 -0.012 -0.023 | -0.086 0.004 -0.069 | -0.052 -0.028 -0.025 |
| Ge1 | 0.063 0.143 0.049 | -0.027 0.004 0.038 | 0.030 -0.057 -0.030 | 0.008 0.010 0.004 | -0.005 -0.007 -0.008 |
| Ge2 | -0.024 -0.041 0.045 | -0.051 -0.104 0.035 | -0.067 -0.043 -0.010 | -0.005 -0.009 0.003 | -0.006 -0.007 0.007 |
| Ge3 | 0.050 0.002 0.015 | -0.031 -0.006 -0.005 | -0.057 0.015 0.059 | -0.005 -0.001 0.005 | -0.006 0.010 0.006 |
| Ge4 | 0.010 -0.011 0.022 | -0.033 -0.013 0.021 | -0.099 0.050 -0.013 | 0.005 -0.002 0.008 | -0.007 0.012 -0.006 |
| Ge5 | 0.007 0.012 0.023 | 0.001 0.008 0.011 | 0.056 -0.067 0.018 | 0.000 -0.003 -0.005 | 0.002 0.000 0.000 |
| Ge6 | 0.026 -0.017 0.028 | -0.026 -0.023 0.009 | 0.044 0.027 -0.024 | -0.010 -0.018 0.006 | 0.017 -0.002 -0.004 |
| Ge7 | -0.044 -0.030 0.037 | 0.011 -0.005 0.042 | -0.009 -0.026 -0.006 | -0.002 -0.003 -0.003 | -0.001 -0.004 0.003 |
| Ge8 | 0.011 0.042 0.056 | 0.023 0.023 0.005 | 0.043 -0.022 -0.008 | 0.002 0.003 -0.003 | -0.001 -0.004 -0.002 |
| Ge9 | -0.064 -0.017 0.015 | 0.021 0.037 -0.008 | -0.016 -0.026 -0.016 | 0.003 0.001 -0.006 | -0.001 0.003 -0.001 |
| Ge10 | 0.006 0.004 -0.013 | 0.033 0.036 0.019 | 0.046 -0.045 0.019 | -0.003 -0.001 -0.006 | -0.001 0.002 0.000 |
| Ge11 | -0.014 0.004 0.014 | -0.027 -0.018 -0.008 | -0.032 0.085 0.057 | 0.005 0.017 0.005 | 0.015 -0.004 0.003 |
| Ge12 | -0.035 0.002 0.024 | -0.012 0.016 0.002 | 0.007 -0.026 0.035 | -0.001 0.003 -0.005 | 0.002 0.000 0.000 |
| Se1 | -0.031 0.027 -0.014 | -0.019 0.020 0.025 | -0.064 -0.021 0.023 | -0.001 -0.001 0.001 | 0.001 -0.002 0.000 |
| Se2 | 0.007 0.064 0.134 | -0.073 -0.035 0.082 | 0.084 -0.109 -0.005 | 0.002 0.002 -0.010 | -0.006 -0.001 0.000 |
| Se3 | 0.203 0.126 0.022 | -0.470 -0.236 -0.001 | 0.054 -0.050 0.004 | 0.000 0.000 0.004 | 0.000 0.000 0.000 |
| Se4 | 0.045 0.016 0.016 | -0.002 0.002 0.008 | 0.038 -0.059 0.037 | 0.000 0.002 0.002 | -0.002 0.000 0.002 |
| Se5 | -0.041 -0.039 0.048 | -0.043 -0.054 -0.004 | -0.018 -0.041 -0.026 | 0.001 0.002 0.001 | 0.000 0.003 -0.002 |
| Se6 | 0.054 0.096 0.000 | -0.027 -0.004 0.006 | -0.165 -0.294 0.011 | 0.000 0.000 -0.011 | 0.004 -0.004 0.000 |
| Se7 | -0.010 -0.035 -0.025 | -0.011 -0.078 0.014 | -0.031 -0.017 0.018 | -0.001 0.003 -0.003 | 0.001 0.005 0.000 |
| Se8 | 0.027 0.120 -0.025 | -0.028 0.006 -0.016 | 0.077 -0.026 0.014 | 0.001 -0.004 -0.003 | 0.001 0.005 0.000 |
| Se9 | 0.046 0.191 0.092 | -0.032 0.019 0.054 | 0.051 -0.106 -0.103 | -0.008 -0.003 -0.002 | 0.007 0.007 0.000 |
| Se10 | 0.015 0.013 0.095 | 0.014 0.063 -0.023 | 0.047 -0.027 -0.008 | -0.002 -0.001 0.002 | 0.001 0.001 0.001 |
| Se11 | 0.015 -0.010 0.001 | -0.017 -0.025 0.026 | -0.034 0.078 0.024 | -0.001 -0.010 -0.002 | -0.010 0.002 -0.006 |
| Se12 | 0.021 -0.009 0.035 | -0.043 -0.015 -0.024 | 0.071 0.008 -0.014 | 0.004 0.011 -0.003 | -0.008 0.000 0.005 |
| Se13 | -0.016 -0.015 -0.025 | -0.034 0.006 -0.062 | -0.037 0.230 0.149 | -0.001 -0.006 -0.001 | -0.006 0.008 0.000 |
| Se14 | 0.033 -0.090 -0.010 | -0.027 -0.041 0.023 | 0.043 0.164 -0.141 | 0.004 0.004 0.000 | -0.007 0.008 0.001 |
| Se15 | 0.068 -0.016 -0.011 | -0.034 -0.008 -0.026 | -0.144 0.073 0.205 | 0.004 0.000 -0.002 | -0.001 0.002 -0.001 |
| Se16 | 0.017 -0.007 -0.070 | 0.029 0.035 0.046 | 0.064 -0.059 0.030 | 0.001 0.000 0.002 | -0.001 0.001 0.000 |
| Se17 | -0.034 -0.038 0.044 | -0.054 -0.028 0.002 | 0.023 0.114 0.060 | -0.001 0.002 -0.003 | 0.004 -0.006 0.000 |
| Se18 | 0.036 0.000 0.046 | -0.033 -0.005 0.041 | 0.056 0.072 -0.026 | 0.001 -0.001 -0.002 | 0.003 -0.006 0.000 |
| Se19 | 0.042 -0.011 0.018 | -0.016 -0.013 -0.018 | 0.021 -0.017 -0.011 | 0.001 0.001 0.001 | 0.001 -0.001 0.000 |
| Se20 | -0.029 -0.011 0.011 | 0.038 0.046 0.013 | 0.013 -0.022 -0.020 | 0.000 0.000 0.004 | 0.000 0.001 0.000 |
| Se21 | 0.026 -0.011 0.038 | -0.013 -0.024 0.005 | -0.095 0.069 0.052 | 0.000 0.000 -0.008 | -0.002 0.001 0.000 |
| Se22 | -0.041 -0.005 0.029 | -0.062 -0.028 0.009 | -0.035 0.010 0.000 | 0.001 -0.002 0.002 | -0.002 0.000 -0.002 |
| Se23 | 0.025 0.109 0.013 | -0.015 0.007 0.041 | 0.050 -0.027 0.003 | -0.001 -0.003 0.001 | 0.000 0.002 0.003 |
| Se24 | -0.051 0.015 0.031 | 0.054 -0.012 0.012 | 0.038 -0.014 0.027 | 0.000 0.000 0.005 | 0.000 -0.001 0.000 |
| Se25 | -0.032 0.014 0.063 | 0.075 0.060 -0.089 | 0.047 -0.022 0.044 | 0.000 -0.001 0.001 | 0.000 0.001 0.000 |
| Se26 | -0.062 -0.039 -0.023 | 0.097 0.048 0.062 | -0.010 -0.025 0.047 | 0.000 0.001 0.001 | 0.000 0.001 0.000 |
| Se27 | -0.040 -0.054 0.052 | 0.002 0.029 0.104 | -0.008 -0.017 -0.055 | 0.001 0.001 0.002 | 0.001 0.001 -0.001 |
| Se28 | -0.013 -0.087 0.068 | -0.034 -0.172 0.098 | -0.073 0.022 -0.105 | 0.005 0.001 -0.002 | 0.007 0.007 0.000 |
| Se29 | -0.069 0.054 0.043 | 0.108 -0.047 -0.064 | 0.054 -0.066 0.025 | 0.000 0.001 0.003 | 0.000 0.000 0.000 |
| Se30 | -0.071 0.019 -0.015 | 0.124 -0.057 0.064 | 0.012 -0.029 0.015 | 0.000 -0.001 0.002 | 0.000 0.000 0.000 |
| Se31 | 0.010 -0.063 -0.019 | -0.001 0.148 0.090 | 0.060 -0.063 0.009 | 0.000 0.001 0.002 | -0.001 0.000 0.000 |
| Se32 | -0.035 -0.063 0.031 | -0.013 0.160 -0.077 | 0.003 -0.018 0.098 | 0.000 -0.001 0.002 | -0.001 0.001 -0.001 |
| Se33 | -0.059 -0.019 0.022 | 0.029 0.029 -0.044 | -0.022 -0.020 -0.055 | -0.001 0.001 0.002 | -0.001 0.001 0.000 |
| Se34 | 0.046 -0.034 0.035 | -0.014 -0.027 -0.001 | -0.193 0.126 -0.074 | -0.002 0.000 -0.003 | -0.001 0.002 0.001 |
| Se35 | -0.025 -0.009 -0.053 | 0.113 0.082 0.101 | 0.041 -0.049 -0.020 | 0.001 0.000 0.002 | 0.000 -0.001 0.000 |
| Se36 | -0.103 -0.040 0.042 | 0.088 0.071 -0.096 | -0.008 -0.023 -0.006 | 0.000 -0.001 0.002 | 0.000 -0.001 0.000 |
| Y1 | 0.038 -0.079 0.003 | -0.026 -0.062 -0.005 | -0.107 0.424 0.035 | 0.000 0.002 0.011 | 0.000 -0.012 0.000 |
| Y2 | -0.139 -0.076 0.027 | 0.266 0.183 0.016 | 0.021 -0.051 -0.012 | 0.000 0.000 -0.007 | 0.000 0.000 0.000 |
| Y3 | -0.026 -0.028 -0.010 | 0.013 0.059 -0.009 | -0.063 0.072 0.032 | 0.000 0.000 -0.002 | 0.001 -0.005 0.003 |
| Y4 | -0.132 -0.070 -0.001 | 0.235 0.199 -0.005 | 0.041 -0.081 0.031 | 0.000 0.000 -0.007 | 0.000 -0.002 0.000 |
| La1 | 0.014 0.117 -0.003 | 0.014 -0.003 0.026 | 0.106 -0.018 0.026 | 0.002 0.000 -0.004 | 0.000 -0.001 -0.001 |
| La2 | 0.086 -0.066 -0.016 | -0.041 0.041 -0.013 | 0.092 -0.045 0.032 | 0.000 0.001 -0.002 | 0.001 -0.004 -0.002 |
| La3 | 0.013 0.057 -0.196 | -0.007 -0.081 -0.078 | 0.048 -0.052 -0.075 | 0.004 0.001 0.058 | -0.013 -0.017 0.003 |
| La4 | -0.053 -0.079 0.046 | 0.010 -0.102 -0.002 | -0.009 0.025 -0.049 | -0.002 0.000 -0.003 | 0.000 -0.001 0.002 |

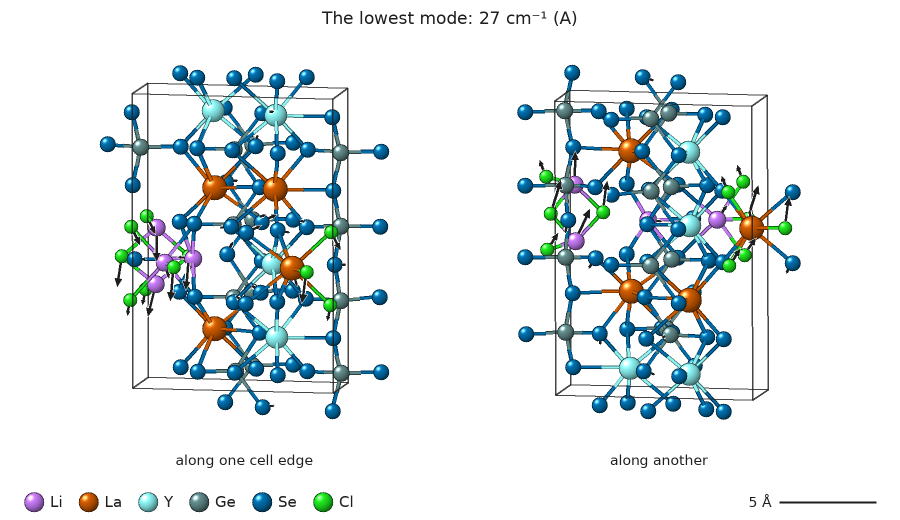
The lowest mode of ordering F1-4 (P1), at 27 cm⁻¹ (A). Its kinetic energy and motion: Cl 43%, Se 31%. The arrows give the atoms' displacements, much enlarged and seen along two edges of the cell. Those under 15% of the largest are left out.

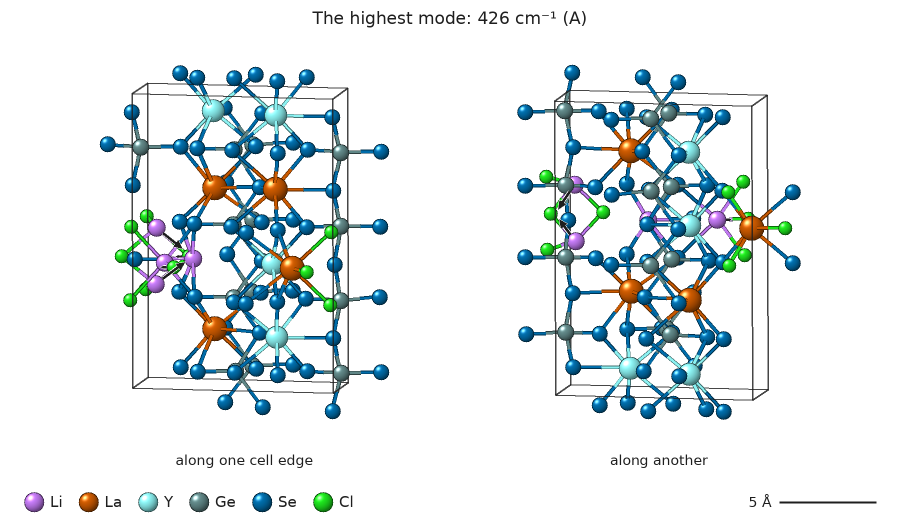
The highest mode of ordering F1-4 (P1), at 426 cm⁻¹ (A). Its kinetic energy and motion: Li 87%; stretches Li–Cl. The arrows give the atoms' displacements, much enlarged and seen along two edges of the cell. Those under 15% of the largest are left out.

#### Convergence and error bars

To test the settings, a mode was frozen in, by 0.03 Å for the atom that moves most, in both senses. The table has its normal coordinate Q in Å √amu, and the returned forces projected on it, in eV/(Å √amu). The frequency is 521.47 times the root of (F₋ − F₊)/2Q.

| Mode | k-mesh | Cutoff (eV) | Q | F₊ | F₋ | cm⁻¹ |
| --- | --- | --- | --- | --- | --- | --- |
| 29 cm⁻¹ (A) | 3×3×2 | 500 | 0.50673 | -0.001678 | 0.001452 | 28.98 |
| 29 cm⁻¹ (A) | 4×4×3 | 500 | 0.50673 | -0.001666 | 0.001465 | 28.99 |
| 29 cm⁻¹ (A) | 3×3×2 | 650 | 0.50673 | -0.001685 | 0.001448 | 29.00 |
| 426 cm⁻¹ (A) | 3×3×2 | 500 | 0.11691 | -0.082943 | 0.073763 | 426.90 |
| 426 cm⁻¹ (A) | 4×4×3 | 500 | 0.11691 | -0.082910 | 0.073801 | 426.91 |
| 426 cm⁻¹ (A) | 3×3×2 | 650 | 0.11691 | -0.082883 | 0.073847 | 426.93 |

So the mode at 29 cm⁻¹ (A) moves by 0.00 for the finer mesh, 0.01 for the higher cutoff, 0.20 for freezing the mode in place of single atoms and 0.06 for the noise in the force constants, which add in quadrature to ±0.3 cm⁻¹.

So the mode at 426 cm⁻¹ (A) moves by 0.01 for the finer mesh, 0.03 for the higher cutoff, 0.46 for freezing the mode in place of single atoms and 0.03 for the noise in the force constants, which add in quadrature to ±0.5 cm⁻¹.

The error bars are numerical, and rounded up. They leave out the functional's own error, which is usually the larger, and all effects of temperature.

#### Against the learned potential

The search for structures calculated the same modes in its learned interatomic potential, which is neither PET-MAD nor PET-OMat, and returned the frequencies in the last column.

| Place | DFT (cm⁻¹) | Potential (cm⁻¹) |
| --- | --- | --- |
| 1 | 27 | 29 |
| 2 | 29 | 32 |
| 3 | 29 | 34 |
| 4 | 30 | 36 |
| 5 | 35 | 37 |
| 6 | 36 | 38 |
| 7 | 39 | 41 |
| 8 | 39 | 41 |
| 9 | 40 | 42 |
| 10 | 42 | 44 |
| 11 | 42 | 45 |
| 12 | 46 | 47 |
| 13 | 48 | 50 |
| 14 | 49 | 50 |
| 15 | 51 | 53 |
| 16 | 54 | 55 |
| 17 | 54 | 56 |
| 18 | 55 | 58 |
| 19 | 56 | 59 |
| 20 | 59 | 61 |
| 21 | 60 | 62 |
| 22 | 60 | 63 |
| 23 | 62 | 64 |
| 24 | 63 | 65 |
| 25 | 64 | 66 |
| 26 | 64 | 68 |
| 27 | 65 | 68 |
| 28 | 66 | 69 |
| 29 | 67 | 70 |
| 30 | 68 | 71 |
| 31 | 69 | 72 |
| 32 | 70 | 72 |
| 33 | 71 | 73 |
| 34 | 71 | 74 |
| 35 | 72 | 75 |
| 36 | 72 | 76 |
| 37 | 75 | 77 |
| 38 | 75 | 78 |
| 39 | 76 | 78 |
| 40 | 76 | 79 |
| 41 | 77 | 79 |
| 42 | 77 | 80 |
| 43 | 78 | 81 |
| 44 | 79 | 82 |
| 45 | 79 | 83 |
| 46 | 81 | 85 |
| 47 | 82 | 86 |
| 48 | 84 | 86 |
| 49 | 85 | 87 |
| 50 | 86 | 88 |
| 51 | 88 | 91 |
| 52 | 89 | 92 |
| 53 | 90 | 93 |
| 54 | 93 | 96 |
| 55 | 94 | 97 |
| 56 | 95 | 98 |
| 57 | 96 | 99 |
| 58 | 97 | 100 |
| 59 | 97 | 100 |
| 60 | 100 | 103 |
| 61 | 101 | 103 |
| 62 | 103 | 105 |
| 63 | 104 | 107 |
| 64 | 105 | 108 |
| 65 | 107 | 109 |
| 66 | 108 | 111 |
| 67 | 109 | 112 |
| 68 | 110 | 113 |
| 69 | 111 | 114 |
| 70 | 111 | 114 |
| 71 | 113 | 116 |
| 72 | 114 | 117 |
| 73 | 115 | 118 |
| 74 | 116 | 119 |
| 75 | 117 | 120 |
| 76 | 117 | 120 |
| 77 | 118 | 121 |
| 78 | 120 | 123 |
| 79 | 120 | 123 |
| 80 | 121 | 124 |
| 81 | 121 | 124 |
| 82 | 123 | 127 |
| 83 | 125 | 128 |
| 84 | 125 | 129 |
| 85 | 126 | 130 |
| 86 | 128 | 132 |
| 87 | 129 | 133 |
| 88 | 131 | 134 |
| 89 | 134 | 137 |
| 90 | 134 | 138 |
| 91 | 135 | 138 |
| 92 | 136 | 139 |
| 93 | 136 | 141 |
| 94 | 141 | 145 |
| 95 | 142 | 146 |
| 96 | 143 | 148 |
| 97 | 146 | 149 |
| 98 | 146 | 150 |
| 99 | 147 | 151 |
| 100 | 148 | 152 |
| 101 | 148 | 153 |
| 102 | 149 | 154 |
| 103 | 150 | 155 |
| 104 | 151 | 156 |
| 105 | 152 | 158 |
| 106 | 153 | 159 |
| 107 | 156 | 162 |
| 108 | 159 | 164 |
| 109 | 160 | 165 |
| 110 | 161 | 167 |
| 111 | 162 | 168 |
| 112 | 163 | 169 |
| 113 | 165 | 171 |
| 114 | 166 | 173 |
| 115 | 167 | 173 |
| 116 | 168 | 175 |
| 117 | 169 | 176 |
| 118 | 171 | 177 |
| 119 | 174 | 181 |
| 120 | 178 | 184 |
| 121 | 179 | 186 |
| 122 | 182 | 189 |
| 123 | 183 | 190 |
| 124 | 185 | 192 |
| 125 | 187 | 194 |
| 126 | 187 | 195 |
| 127 | 192 | 199 |
| 128 | 192 | 201 |
| 129 | 193 | 202 |
| 130 | 194 | 203 |
| 131 | 196 | 204 |
| 132 | 197 | 205 |
| 133 | 197 | 206 |
| 134 | 198 | 207 |
| 135 | 199 | 209 |
| 136 | 200 | 211 |
| 137 | 202 | 211 |
| 138 | 205 | 212 |
| 139 | 205 | 214 |
| 140 | 207 | 215 |
| 141 | 208 | 216 |
| 142 | 209 | 216 |
| 143 | 210 | 222 |
| 144 | 216 | 224 |
| 145 | 221 | 228 |
| 146 | 223 | 234 |
| 147 | 226 | 236 |
| 148 | 227 | 239 |
| 149 | 230 | 240 |
| 150 | 232 | 243 |
| 151 | 234 | 244 |
| 152 | 237 | 248 |
| 153 | 238 | 248 |
| 154 | 241 | 252 |
| 155 | 244 | 257 |
| 156 | 252 | 261 |
| 157 | 253 | 265 |
| 158 | 258 | 267 |
| 159 | 260 | 271 |
| 160 | 267 | 278 |
| 161 | 273 | 280 |
| 162 | 275 | 283 |
| 163 | 276 | 285 |
| 164 | 276 | 286 |
| 165 | 278 | 286 |
| 166 | 279 | 288 |
| 167 | 281 | 289 |
| 168 | 290 | 299 |
| 169 | 292 | 300 |
| 170 | 295 | 304 |
| 171 | 296 | 306 |
| 172 | 297 | 306 |
| 173 | 299 | 308 |
| 174 | 301 | 310 |
| 175 | 302 | 312 |
| 176 | 307 | 317 |
| 177 | 310 | 320 |
| 178 | 311 | 321 |
| 179 | 313 | 323 |
| 180 | 314 | 324 |
| 181 | 315 | 325 |
| 182 | 322 | 332 |
| 183 | 324 | 333 |
| 184 | 328 | 337 |
| 185 | 329 | 337 |
| 186 | 333 | 343 |
| 187 | 359 | 366 |
| 188 | 373 | 380 |
| 189 | 426 | 436 |

Paired in order of frequency, the learned potential's 189 optical modes differ from DFT's by 6 cm⁻¹ in root mean square, and by 13 at most. Above 100 cm⁻¹ the potential is 3.2% higher at the median. Its lowest is 29 cm⁻¹ and its highest 436. Each method is on its own relaxed cell.

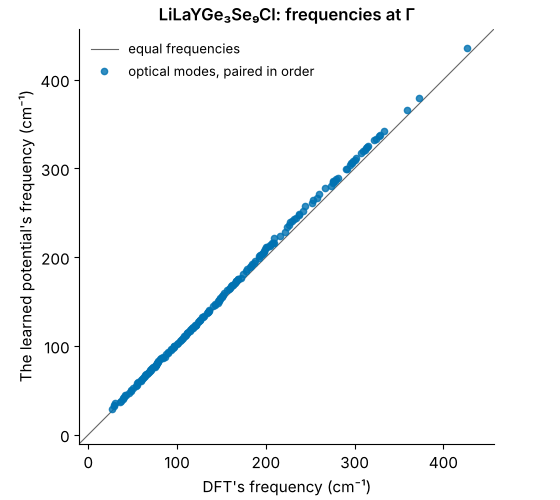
The optical frequencies at Γ of ordering F1-4 (P1), in the learned potential against DFT, paired in order of frequency and not by symmetry. An imaginary frequency is drawn as negative.

```
Our DFT code, r²SCAN+rVV10, a relaxation of the cell and the atoms: 64 atoms (Pm at rest), 3×3×2 k-points, 500 eV, 24 s on one NVIDIA H100 GPU
Our DFT code, r²SCAN+rVV10, the forces and stress at rest: 64 atoms (Pm at rest), 3×3×2 k-points, 500 eV, 7 s on one NVIDIA H100 GPU
Our DFT code, r²SCAN+rVV10, the forces of a displaced cell: 64 atoms (Pm at rest), 3×3×2 k-points, 500 eV, 7 s (median of 206 runs) on one NVIDIA H100 GPU
Our DFT code, r²SCAN+rVV10, the forces of a frozen mode: 64 atoms (Pm at rest), 3×3×2 k-points, 500 eV, 7 s (median of 4 runs) on one NVIDIA H100 GPU
Our DFT code, r²SCAN+rVV10, the forces of a frozen mode: 64 atoms (Pm at rest), 4×4×3 k-points, 500 eV, 10 s (median of 4 runs) on one NVIDIA H100 GPU
Our DFT code, r²SCAN+rVV10, the forces of a frozen mode: 64 atoms (Pm at rest), 3×3×2 k-points, 650 eV, 8 s (median of 4 runs) on one NVIDIA H100 GPU
Our DFT code, r²SCAN+rVV10, a relaxation of the cell and the atoms: 64 atoms (P1 at rest), 3×3×2 k-points, 500 eV, 25 s on one NVIDIA H100 GPU
Our DFT code, r²SCAN+rVV10, the forces and stress at rest: 64 atoms (P1 at rest), 3×3×2 k-points, 500 eV, 7 s on one NVIDIA H100 GPU
Our DFT code, r²SCAN+rVV10, the forces of a displaced cell: 64 atoms (P1 at rest), 3×3×2 k-points, 500 eV, 7 s (median of 384 runs) on one NVIDIA H100 GPU
Our DFT code, r²SCAN+rVV10, the forces of a frozen mode: 64 atoms (P1 at rest), 3×3×2 k-points, 500 eV, 6 s (median of 4 runs) on one NVIDIA H100 GPU
Our DFT code, r²SCAN+rVV10, the forces of a frozen mode: 64 atoms (P1 at rest), 4×4×3 k-points, 500 eV, 11 s (median of 4 runs) on one NVIDIA H100 GPU
Our DFT code, r²SCAN+rVV10, the forces of a frozen mode: 64 atoms (P1 at rest), 3×3×2 k-points, 650 eV, 8 s (median of 4 runs) on one NVIDIA H100 GPU
```

### Limits

Only Γ was calculated, so these modes say nothing of distortions that enlarge the cell. They are harmonic, at 0 K.

## Permittivity and Born charges: polymorph F1 of LiLaYGe3Se9Cl

Polymorph F1 of LiLaYGe3Se9Cl has several orderings, and each that is calculated stands for those nearest to it. At 300 K, ordering F1-1 (Pm) stands for 84% and ordering F1-4 (P1) stands for 15% of the polymorph. Orderings that stand for the other 1% weren't taken further.

### Ordering F1-1 (Pm)

#### The electrons' response

A steady field polarises the electrons while the nuclei stay where they are. Density-functional perturbation theory gives that response, local fields included, here in r²SCAN in our DFT code, starting from a mesh of 3×3×2 k-points. The cell is the one that was relaxed for the vibrations, in r²SCAN+rVV10, and the axes are its Cartesian ones. The gap in this run is 0.79 eV.

It returned the following, as our script lays it out, with the sites numbered from 0 in the order Li1, Li2, Li3, Li4, Cl1, Cl2, Cl3, Cl4, Ge1, Ge2, Ge3, Ge4, Ge5, Ge6, Ge7, Ge8, Ge9, Ge10, Ge11, Ge12, Se1, Se2, Se3, Se4, Se5, Se6, Se7, Se8, Se9, Se10, Se11, Se12, Se13, Se14, Se15, Se16, Se17, Se18, Se19, Se20, Se21, Se22, Se23, Se24, Se25, Se26, Se27, Se28, Se29, Se30, Se31, Se32, Se33, Se34, Se35, Se36, Y1, Y2, Y3, Y4, La1, La2, La3, La4.

```
  ε∞ (high-frequency dielectric tensor):
        5.104143    -0.200803     0.000320
       -0.200803     5.428660     0.000084
        0.000320     0.000084     6.238004
  Born effective charges Z* (e; rows j = field, columns β = displacement):
    site 0:
          1.264240     0.156829    -0.051428
          0.064418     1.358439     0.004682
         -0.068840    -0.024240     0.734483
    site 1:
          1.229675     0.085811    -0.000069
         -0.190176     1.599437     0.000031
         -0.000060    -0.000045     0.989661
    site 2:
          0.986640    -0.056579     0.000086
          0.554864     1.129413    -0.000147
          0.000065     0.000021     1.292354
    site 3:
          1.264306     0.156846     0.051124
          0.064420     1.358440    -0.004761
          0.068543     0.024110     0.734415
    site 4:
         -1.370046    -0.238882     0.000193
         -0.141706    -1.522218     0.000068
          0.000189     0.000094    -0.701958
    site 5:
         -1.836045    -0.358013     0.000353
         -0.241770    -1.316372     0.000092
          0.000349     0.000124    -0.600297
    site 6:
         -1.170132    -0.060191     0.076164
         -0.061457    -1.751853    -0.470245
         -0.005441    -0.376003    -1.018268
    site 7:
         -1.170171    -0.059989    -0.076076
         -0.061197    -1.751794     0.470330
          0.005529     0.376087    -1.018288
    site 8:
          2.527522    -0.802833     0.197595
         -0.457373     1.973580     0.046121
          0.349583    -0.040977     2.986741
    site 9:
          2.527220    -0.802824    -0.197285
         -0.457422     1.973580    -0.045798
         -0.349298     0.041490     2.987043
    site 10:
          1.393939     0.114877    -0.233121
         -0.420086     3.599951    -0.114525
         -0.195833     0.319887     3.168449
    site 11:
          1.394177     0.114717     0.234091
         -0.420009     3.599936     0.114726
          0.196841    -0.319980     3.168226
    site 12:
          2.661723     1.090335    -0.047695
          1.143406     1.696448     0.033252
         -0.015590     0.078520     3.310464
    site 13:
          2.578332     0.913829    -0.238459
          0.979820     2.017637    -0.193033
         -0.290761    -0.148520     3.224221
    site 14:
          3.151486    -1.343667    -0.010250
         -0.944413     1.911616    -0.020214
          0.015881     0.029986     3.202663
    site 15:
          3.151483    -1.343683     0.010372
         -0.944403     1.911615     0.020825
         -0.015787    -0.029155     3.202667
    site 16:
          1.134780     0.037741     0.036996
         -0.534665     3.884435     0.024335
         -0.024538    -0.016992     3.151005
    site 17:
          1.134774     0.037748    -0.035886
         -0.534676     3.884435    -0.024092
          0.025687     0.016920     3.151012
    site 18:
          2.578624     0.913928     0.238752
          0.979946     2.017661     0.192576
          0.291049     0.148099     3.223905
    site 19:
          2.661758     1.090295     0.047977
          1.143388     1.696441    -0.033770
          0.015868    -0.079009     3.310437
    site 20:
         -0.758007    -0.032842     0.107194
          0.112121    -1.604569    -0.004643
          0.158660     0.086150    -2.922557
    site 21:
         -0.522898     0.525903    -0.000692
          0.233523    -0.980585    -0.000134
         -0.000682    -0.000214    -2.967378
    site 22:
         -1.156525    -0.363983    -0.000494
         -0.487935    -0.988686     0.000065
         -0.000489     0.000031    -2.993032
    site 23:
         -1.322984    -0.320248     0.254887
         -0.483326    -1.068786     0.018473
          0.042403    -0.113402    -2.939191
    site 24:
         -1.123000     0.167470     0.192659
         -0.015612    -0.892828    -0.069620
          0.025363    -0.013301    -2.893442
    site 25:
         -1.282007     0.075743    -0.000468
          0.339940    -1.906433    -0.000131
         -0.000477    -0.000058    -2.967861
    site 26:
         -2.520208     0.511615    -0.370557
          0.613305    -1.429327    -0.143521
         -0.429067    -0.194928    -1.635018
    site 27:
         -2.519766     0.511748     0.371010
          0.613414    -1.429303     0.143168
          0.429512     0.194631    -1.635483
    site 28:
         -1.892483     0.614487    -0.396900
          0.527938    -1.714175     0.623095
         -0.520955     1.114972    -1.418159
    site 29:
         -1.902874     0.753470    -0.023529
          0.570731    -1.092452     0.041752
         -0.041886     0.024356    -1.449927
    site 30:
         -1.806805    -0.544588    -0.383783
         -0.737449    -1.560237     0.140956
         -0.645430     0.215763    -1.437709
    site 31:
         -1.806237    -0.544681     0.384024
         -0.737481    -1.560262    -0.140540
          0.645684    -0.215454    -1.438252
    site 32:
         -1.781402    -0.813773     0.090334
         -0.444712    -1.174803    -0.028309
          0.014259    -0.005093    -1.585944
    site 33:
         -1.781459    -0.813776    -0.090170
         -0.444697    -1.174801     0.028526
         -0.014120     0.005513    -1.585889
    site 34:
         -0.759454    -0.141082     0.040718
          0.097658    -2.161097     0.073232
         -0.069596    -0.104919    -1.542534
    site 35:
         -0.667610    -0.143779    -0.008437
          0.192275    -2.105018    -0.046101
         -0.010740    -0.021205    -1.667389
    site 36:
         -0.970497     0.109918    -0.051449
         -0.008402    -2.876834     0.440238
         -0.040745     0.617941    -1.059372
    site 37:
         -0.970446     0.109581     0.051392
         -0.008642    -2.876908    -0.440107
          0.040696    -0.617875    -1.059349
    site 38:
         -0.758154    -0.032898    -0.108385
          0.112113    -1.604575     0.004489
         -0.159861    -0.086223    -2.922404
    site 39:
         -1.291318     0.303169    -0.000498
          0.108289    -0.897283    -0.000105
         -0.000491    -0.000159    -3.059339
    site 40:
         -0.971226    -0.256192    -0.000510
         -0.184984    -0.723355    -0.000023
         -0.000513    -0.000004    -2.853590
    site 41:
         -1.323148    -0.320204    -0.255756
         -0.483339    -1.068779    -0.018336
         -0.043261     0.113448    -2.939033
    site 42:
         -1.123121     0.167464    -0.193647
         -0.015576    -0.892822     0.069489
         -0.026339     0.013069    -2.893327
    site 43:
         -0.812617    -0.023634    -0.000594
          0.212119    -1.629575    -0.000105
         -0.000602    -0.000040    -2.969462
    site 44:
         -2.430451     0.745589     0.039072
          1.053110    -1.353962    -0.027376
         -0.010000    -0.016694    -1.479866
    site 45:
         -2.430466     0.745596    -0.038599
          1.053126    -1.353959     0.026786
          0.010451     0.016274    -1.479854
    site 46:
         -1.902838     0.753459     0.023727
          0.570711    -1.092457    -0.042092
          0.042096    -0.024797    -1.449959
    site 47:
         -1.891977     0.613900     0.397118
          0.527631    -1.714296    -0.623366
          0.521179    -1.115290    -1.418544
    site 48:
         -1.832036    -0.510734     0.044430
         -0.817979    -1.041795    -0.000657
          0.020369     0.024668    -1.530764
    site 49:
         -1.832071    -0.510750    -0.044228
         -0.817980    -1.041796     0.001074
         -0.020145    -0.024421    -1.530727
    site 50:
         -1.855161    -0.853734     0.013645
         -0.495255    -1.185346    -0.008909
          0.039652    -0.030166    -1.664422
    site 51:
         -1.855191    -0.853719    -0.013480
         -0.495252    -1.185343     0.009148
         -0.039512     0.030604    -1.664395
    site 52:
         -0.667600    -0.143767     0.007895
          0.192301    -2.105013     0.046026
          0.010175     0.021315    -1.667404
    site 53:
         -0.759438    -0.141027    -0.041141
          0.097623    -2.161095    -0.073243
          0.069157     0.105039    -1.542552
    site 54:
         -0.791300     0.169843     0.008916
         -0.041192    -3.073769    -0.090314
         -0.011268     0.006749    -1.287713
    site 55:
         -0.791299     0.169839    -0.009202
         -0.041142    -3.073763     0.090461
          0.010997    -0.006718    -1.287720
    site 56:
          2.713739     0.873450    -0.130525
         -0.701005     2.936247    -0.016144
         -0.027202     0.042932     4.332731
    site 57:
          2.742173     0.792318     0.000270
         -0.520667     2.930996     0.000175
          0.000316    -0.000188     3.820998
    site 58:
          2.713827     0.873435     0.131357
         -0.700994     2.936245     0.016627
          0.028144    -0.043316     4.332645
    site 59:
          2.665858     0.955426     0.000419
         -0.771740     2.853125     0.000263
          0.000479    -0.000213     4.306528
    site 60:
          3.532202    -0.973059     0.019649
          0.894283     3.512168     0.121492
         -0.035244    -0.049461     3.917313
    site 61:
          3.771085    -0.143150    -0.000065
          0.017892     4.734604    -0.000047
         -0.000070    -0.000003     3.519045
    site 62:
          3.532211    -0.973033    -0.019368
          0.894218     3.512163    -0.121957
          0.035395     0.050026     3.917310
    site 63:
          3.098693    -0.735064     0.000328
          0.900130     3.109711    -0.000210
          0.000271     0.000240     4.194057
  Z* charge neutrality: 0.00839615 e pre-enforcement
  ε∞ is read to err by 0.016772, Z* by 0.008729 e
```

This build chooses its own k-points for the field. Its relative estimates, times the values, put the error of ε∞ at 0.0168 and that of the charges at 0.00873 e.

The principal values of the electronic permittivity ε∞ are 5.008, 5.525 and 6.238, with a mean of 5.590. Their square roots, 2.238, 2.350 and 2.498, are the refractive indices well below the gap and above the vibrations.

#### Born charges

A Born charge Z*(αβ) is the dipole along α that appears for each Å that the atom moves along β, which is also the force along β in a field along α. The charges have to sum to zero over the cell. Our DFT code's raw ones missed that by 0.0084 e, which it took off itself. The printed tensors come to the following in e, for one atom of each site:

| Site | Atoms | Mean | Principal values of the symmetric part |
| --- | --- | --- | --- |
| Li1 | 2 | 1.119 | 0.73 1.20 1.43 |
| Li2 | 1 | 1.273 | 0.99 1.22 1.61 |
| Li3 | 1 | 1.136 | 0.80 1.29 1.32 |
| Cl1 | 1 | -1.198 | -1.65 -1.24 -0.70 |
| Cl2 | 1 | -1.251 | -1.97 -1.18 -0.60 |
| Cl3 | 2 | -1.313 | -1.95 -1.18 -0.82 |
| Ge1 | 2 | 2.496 | 1.55 2.74 3.20 |
| Ge3 | 2 | 2.721 | 1.36 3.16 3.64 |
| Ge5 | 2 | 2.556 | 0.96 3.31 3.40 |
| Ge6 | 2 | 2.607 | 1.31 2.94 3.57 |
| Ge7 | 2 | 2.755 | 1.23 3.20 3.83 |
| Ge9 | 2 | 2.723 | 1.11 3.15 3.91 |
| Se1 | 2 | -1.762 | -2.93 -1.61 -0.75 |
| Se2 | 1 | -1.490 | -2.97 -1.20 -0.31 |
| Se3 | 1 | -1.713 | -2.99 -1.51 -0.64 |
| Se4 | 2 | -1.777 | -2.95 -1.61 -0.77 |
| Se5 | 2 | -1.636 | -2.90 -1.14 -0.87 |
| Se6 | 1 | -2.052 | -2.97 -1.97 -1.22 |
| Se7 | 2 | -1.862 | -2.84 -1.73 -1.02 |
| Se9 | 2 | -1.675 | -2.95 -1.39 -0.68 |
| Se10 | 2 | -1.482 | -2.28 -1.45 -0.72 |
| Se11 | 2 | -1.602 | -2.43 -1.66 -0.71 |
| Se13 | 2 | -1.514 | -2.18 -1.59 -0.78 |
| Se15 | 2 | -1.488 | -2.16 -1.54 -0.76 |
| Se16 | 2 | -1.480 | -2.11 -1.66 -0.67 |
| Se17 | 2 | -1.636 | -3.02 -0.98 -0.90 |
| Se20 | 1 | -1.749 | -3.06 -1.38 -0.81 |
| Se21 | 1 | -1.516 | -2.85 -1.10 -0.59 |
| Se24 | 1 | -1.804 | -2.97 -1.64 -0.80 |
| Se25 | 2 | -1.755 | -2.94 -1.48 -0.84 |
| Se29 | 2 | -1.468 | -2.21 -1.53 -0.66 |
| Se31 | 2 | -1.568 | -2.27 -1.67 -0.77 |
| Se35 | 2 | -1.718 | -3.08 -1.29 -0.79 |
| Y1 | 2 | 3.328 | 2.68 2.97 4.34 |
| Y2 | 1 | 3.165 | 2.67 3.00 3.82 |
| Y4 | 1 | 3.275 | 2.63 2.89 4.31 |
| La1 | 2 | 3.654 | 3.48 3.56 3.92 |
| La2 | 1 | 4.008 | 3.52 3.77 4.74 |
| La4 | 1 | 3.467 | 3.02 3.19 4.19 |

The mean Born charges are +1.16 on Li (nominally +1), -1.27 on Cl (nominally -1), +2.64 on Ge (nominally +4), -1.64 on Se (nominally -2), +3.27 on Y (nominally +3) and +3.70 on La (nominally +3). A Born charge differs from the ion's own charge because electrons shift along the bonds as their lengths change. The nominal charges are only those assumed for the formula, and needn't be the ions' own.

#### The lattice's part

In a slow field the ions move too, along the modes that were calculated for the vibrations at Γ. A mode with the mass-weighted eigenvector e has the dipole p(α) = Σ Z*(αβ) e(β)/√m, summed over the atoms, and adds 4π(e²/4πε₀) p(α) p(β)/(V ω²) to the permittivity, where e²/4πε₀ = 14.400 eV Å.

For the mode that adds most, at 28 cm⁻¹ (A′), |p|² is 0.03022 e²/amu, ω² is 0.00295 eV/Å²/amu and V is 2001.14 Å³. So it adds 4π × 14.400 × 0.03022/(2001.14 × 0.00295) = 0.928 to the trace, or 0.309 to the mean. All the real modes that carry a dipole follow.

| cm⁻¹ | Symmetry | Dipole p (e/√amu) | Δε xx | yy | zz | yz | xz | xy | Mean |
| --- | --- | --- | --- | --- | --- | --- | --- | --- | --- |
| 27.6 | A″ | 0.0000 0.0000 0.0463 | 0.000 | 0.000 | 0.069 | 0.000 | 0.000 | 0.000 | 0.023 |
| 28.3 | A′ | -0.0015 0.1738 0.0000 | 0.000 | 0.927 | 0.000 | 0.000 | 0.000 | -0.008 | 0.309 |
| 30.3 | A″ | 0.0000 0.0000 0.0178 | 0.000 | 0.000 | 0.009 | 0.000 | 0.000 | 0.000 | 0.003 |
| 33.7 | A′ | -0.0365 -0.0562 0.0000 | 0.029 | 0.068 | 0.000 | 0.000 | 0.000 | 0.044 | 0.032 |
| 36.9 | A′ | -0.1179 0.0864 0.0000 | 0.251 | 0.135 | 0.000 | 0.000 | 0.000 | -0.184 | 0.129 |
| 37.8 | A″ | 0.0000 0.0000 -0.0041 | 0.000 | 0.000 | 0.000 | 0.000 | 0.000 | 0.000 | 0.000 |
| 38.0 | A′ | -0.1266 0.1064 0.0000 | 0.273 | 0.193 | 0.000 | 0.000 | 0.000 | -0.230 | 0.155 |
| 38.8 | A′ | 0.0159 0.0508 0.0000 | 0.004 | 0.042 | 0.000 | 0.000 | 0.000 | 0.013 | 0.015 |
| 39.1 | A″ | 0.0000 0.0000 -0.0084 | 0.000 | 0.000 | 0.001 | 0.000 | 0.000 | 0.000 | 0.000 |
| 42.9 | A″ | 0.0000 0.0000 -0.0012 | 0.000 | 0.000 | 0.000 | 0.000 | 0.000 | 0.000 | 0.000 |
| 44.6 | A′ | 0.0602 -0.0421 0.0000 | 0.045 | 0.022 | 0.000 | 0.000 | 0.000 | -0.031 | 0.022 |
| 47.8 | A″ | 0.0000 0.0000 0.0197 | 0.000 | 0.000 | 0.004 | 0.000 | 0.000 | 0.000 | 0.001 |
| 50.0 | A″ | 0.0000 0.0000 -0.0608 | 0.000 | 0.000 | 0.036 | 0.000 | 0.000 | 0.000 | 0.012 |
| 50.6 | A′ | -0.0296 0.0846 0.0000 | 0.008 | 0.069 | 0.000 | 0.000 | 0.000 | -0.024 | 0.026 |
| 52.3 | A′ | -0.1159 -0.1383 0.0000 | 0.121 | 0.172 | 0.000 | 0.000 | 0.000 | 0.144 | 0.098 |
| 52.4 | A″ | 0.0000 0.0000 -0.0435 | 0.000 | 0.000 | 0.017 | 0.000 | 0.000 | 0.000 | 0.006 |
| 53.2 | A′ | -0.0452 0.1089 0.0000 | 0.018 | 0.103 | 0.000 | 0.000 | 0.000 | -0.043 | 0.040 |
| 56.2 | A″ | 0.0000 0.0000 -0.0119 | 0.000 | 0.000 | 0.001 | 0.000 | 0.000 | 0.000 | 0.000 |
| 57.4 | A′ | 0.0223 0.1580 0.0000 | 0.004 | 0.186 | 0.000 | 0.000 | 0.000 | 0.026 | 0.063 |
| 60.0 | A′ | 0.0180 -0.0523 0.0000 | 0.002 | 0.019 | 0.000 | 0.000 | 0.000 | -0.006 | 0.007 |
| 60.0 | A″ | 0.0000 0.0000 0.0199 | 0.000 | 0.000 | 0.003 | 0.000 | 0.000 | 0.000 | 0.001 |
| 61.0 | A′ | 0.0889 0.0117 0.0000 | 0.052 | 0.001 | 0.000 | 0.000 | 0.000 | 0.007 | 0.018 |
| 61.7 | A′ | 0.1019 0.1764 0.0000 | 0.067 | 0.201 | 0.000 | 0.000 | 0.000 | 0.116 | 0.089 |
| 61.9 | A″ | 0.0000 0.0000 -0.0214 | 0.000 | 0.000 | 0.003 | 0.000 | 0.000 | 0.000 | 0.001 |
| 64.1 | A′ | 0.0035 -0.1984 0.0000 | 0.000 | 0.236 | 0.000 | 0.000 | 0.000 | -0.004 | 0.079 |
| 64.5 | A″ | 0.0000 0.0000 0.0242 | 0.000 | 0.000 | 0.003 | 0.000 | 0.000 | 0.000 | 0.001 |
| 65.5 | A′ | -0.0080 0.0360 0.0000 | 0.000 | 0.007 | 0.000 | 0.000 | 0.000 | -0.002 | 0.003 |
| 65.5 | A″ | 0.0000 0.0000 -0.0447 | 0.000 | 0.000 | 0.011 | 0.000 | 0.000 | 0.000 | 0.004 |
| 67.3 | A′ | 0.0498 0.0682 0.0000 | 0.013 | 0.025 | 0.000 | 0.000 | 0.000 | 0.018 | 0.013 |
| 68.6 | A″ | 0.0000 0.0000 -0.0470 | 0.000 | 0.000 | 0.012 | 0.000 | 0.000 | 0.000 | 0.004 |
| 69.1 | A″ | 0.0000 0.0000 -0.0185 | 0.000 | 0.000 | 0.002 | 0.000 | 0.000 | 0.000 | 0.001 |
| 70.0 | A′ | 0.0250 0.0416 0.0000 | 0.003 | 0.009 | 0.000 | 0.000 | 0.000 | 0.005 | 0.004 |
| 70.3 | A′ | -0.0274 0.0281 0.0000 | 0.004 | 0.004 | 0.000 | 0.000 | 0.000 | -0.004 | 0.003 |
| 70.5 | A″ | 0.0000 0.0000 0.0269 | 0.000 | 0.000 | 0.004 | 0.000 | 0.000 | 0.000 | 0.001 |
| 72.6 | A′ | -0.0087 -0.0418 0.0000 | 0.000 | 0.008 | 0.000 | 0.000 | 0.000 | 0.002 | 0.003 |
| 73.6 | A″ | 0.0000 0.0000 0.0070 | 0.000 | 0.000 | 0.000 | 0.000 | 0.000 | 0.000 | 0.000 |
| 74.3 | A′ | 0.0489 -0.1616 0.0000 | 0.011 | 0.116 | 0.000 | 0.000 | 0.000 | -0.035 | 0.042 |
| 74.7 | A″ | 0.0000 0.0000 -0.0334 | 0.000 | 0.000 | 0.005 | 0.000 | 0.000 | 0.000 | 0.002 |
| 75.7 | A′ | 0.0089 -0.1873 0.0000 | 0.000 | 0.151 | 0.000 | 0.000 | 0.000 | -0.007 | 0.050 |
| 75.9 | A′ | -0.0896 0.1435 0.0000 | 0.034 | 0.088 | 0.000 | 0.000 | 0.000 | -0.055 | 0.041 |
| 76.6 | A″ | 0.0000 0.0000 0.0066 | 0.000 | 0.000 | 0.000 | 0.000 | 0.000 | 0.000 | 0.000 |
| 77.4 | A″ | 0.0000 0.0000 -0.0006 | 0.000 | 0.000 | 0.000 | 0.000 | 0.000 | 0.000 | 0.000 |
| 77.8 | A″ | 0.0000 0.0000 -0.0493 | 0.000 | 0.000 | 0.010 | 0.000 | 0.000 | 0.000 | 0.003 |
| 78.7 | A′ | 0.1188 -0.0594 0.0000 | 0.056 | 0.014 | 0.000 | 0.000 | 0.000 | -0.028 | 0.023 |
| 79.8 | A″ | 0.0000 0.0000 0.0047 | 0.000 | 0.000 | 0.000 | 0.000 | 0.000 | 0.000 | 0.000 |
| 81.0 | A′ | 0.0076 0.0627 0.0000 | 0.000 | 0.015 | 0.000 | 0.000 | 0.000 | 0.002 | 0.005 |
| 82.3 | A′ | 0.2030 -0.0420 -0.0001 | 0.150 | 0.006 | 0.000 | 0.000 | 0.000 | -0.031 | 0.052 |
| 83.4 | A″ | 0.0000 0.0000 0.1253 | 0.000 | 0.000 | 0.055 | 0.000 | 0.000 | 0.000 | 0.018 |
| 85.6 | A′ | 0.0195 -0.0652 0.0000 | 0.001 | 0.014 | 0.000 | 0.000 | 0.000 | -0.004 | 0.005 |
| 86.6 | A″ | 0.0000 0.0000 0.0277 | 0.000 | 0.000 | 0.003 | 0.000 | 0.000 | 0.000 | 0.001 |
| 87.7 | A′ | 0.1259 0.0850 0.0000 | 0.051 | 0.023 | 0.000 | 0.000 | 0.000 | 0.034 | 0.025 |
| 89.8 | A″ | 0.0000 0.0000 0.0367 | 0.000 | 0.000 | 0.004 | 0.000 | 0.000 | 0.000 | 0.001 |
| 90.5 | A′ | 0.0651 0.0601 0.0000 | 0.013 | 0.011 | 0.000 | 0.000 | 0.000 | 0.012 | 0.008 |
| 93.7 | A′ | 0.0046 -0.1015 0.0000 | 0.000 | 0.029 | 0.000 | 0.000 | 0.000 | -0.001 | 0.010 |
| 94.4 | A′ | -0.0832 0.0004 0.0000 | 0.019 | 0.000 | 0.000 | 0.000 | 0.000 | 0.000 | 0.006 |
| 95.1 | A″ | 0.0000 0.0000 -0.0140 | 0.000 | 0.000 | 0.001 | 0.000 | 0.000 | 0.000 | 0.000 |
| 96.1 | A″ | 0.0000 0.0000 -0.0790 | 0.000 | 0.000 | 0.017 | 0.000 | 0.000 | 0.000 | 0.006 |
| 97.0 | A′ | 0.0031 -0.2087 0.0000 | 0.000 | 0.114 | 0.000 | 0.000 | 0.000 | -0.002 | 0.038 |
| 97.6 | A′ | 0.0112 -0.0636 0.0000 | 0.000 | 0.010 | 0.000 | 0.000 | 0.000 | -0.002 | 0.004 |
| 98.8 | A″ | 0.0000 0.0000 -0.0369 | 0.000 | 0.000 | 0.003 | 0.000 | 0.000 | 0.000 | 0.001 |
| 101.1 | A″ | 0.0000 0.0000 0.0327 | 0.000 | 0.000 | 0.003 | 0.000 | 0.000 | 0.000 | 0.001 |
| 103.4 | A″ | 0.0000 0.0000 0.0857 | 0.000 | 0.000 | 0.017 | 0.000 | 0.000 | 0.000 | 0.006 |
| 104.9 | A′ | 0.0203 0.1553 0.0000 | 0.001 | 0.054 | 0.000 | 0.000 | 0.000 | 0.007 | 0.018 |
| 106.3 | A″ | 0.0000 0.0000 0.0290 | 0.000 | 0.000 | 0.002 | 0.000 | 0.000 | 0.000 | 0.001 |
| 107.3 | A′ | 0.0081 0.0608 0.0000 | 0.000 | 0.008 | 0.000 | 0.000 | 0.000 | 0.001 | 0.003 |
| 107.8 | A″ | 0.0000 0.0000 0.0561 | 0.000 | 0.000 | 0.007 | 0.000 | 0.000 | 0.000 | 0.002 |
| 110.4 | A′ | -0.0413 0.0190 0.0000 | 0.003 | 0.001 | 0.000 | 0.000 | 0.000 | -0.002 | 0.001 |
| 111.0 | A″ | 0.0000 0.0000 0.1419 | 0.000 | 0.000 | 0.040 | 0.000 | 0.000 | 0.000 | 0.013 |
| 111.7 | A″ | 0.0000 0.0000 -0.0779 | 0.000 | 0.000 | 0.012 | 0.000 | 0.000 | 0.000 | 0.004 |
| 111.8 | A′ | 0.0942 -0.0180 0.0000 | 0.017 | 0.001 | 0.000 | 0.000 | 0.000 | -0.003 | 0.006 |
| 112.3 | A″ | 0.0000 0.0000 0.1219 | 0.000 | 0.000 | 0.029 | 0.000 | 0.000 | 0.000 | 0.010 |
| 113.8 | A″ | 0.0000 0.0000 -0.0490 | 0.000 | 0.000 | 0.005 | 0.000 | 0.000 | 0.000 | 0.002 |
| 114.9 | A′ | -0.0076 0.0029 0.0000 | 0.000 | 0.000 | 0.000 | 0.000 | 0.000 | 0.000 | 0.000 |
| 115.3 | A″ | 0.0000 0.0000 0.0552 | 0.000 | 0.000 | 0.006 | 0.000 | 0.000 | 0.000 | 0.002 |
| 117.0 | A″ | 0.0000 0.0000 -0.1703 | 0.000 | 0.000 | 0.052 | 0.000 | 0.000 | 0.000 | 0.017 |
| 117.6 | A′ | -0.0668 -0.1394 0.0000 | 0.008 | 0.035 | 0.000 | 0.000 | 0.000 | 0.017 | 0.014 |
| 118.2 | A″ | 0.0000 0.0000 0.0342 | 0.000 | 0.000 | 0.002 | 0.000 | 0.000 | 0.000 | 0.001 |
| 118.8 | A′ | 0.0265 0.0778 0.0000 | 0.001 | 0.011 | 0.000 | 0.000 | 0.000 | 0.004 | 0.004 |
| 120.2 | A″ | 0.0000 0.0000 -0.0355 | 0.000 | 0.000 | 0.002 | 0.000 | 0.000 | 0.000 | 0.001 |
| 120.3 | A′ | -0.0635 0.0518 0.0000 | 0.007 | 0.005 | 0.000 | 0.000 | 0.000 | -0.006 | 0.004 |
| 121.1 | A′ | 0.1226 0.1377 0.0000 | 0.025 | 0.032 | 0.000 | 0.000 | 0.000 | 0.028 | 0.019 |
| 122.5 | A″ | 0.0000 0.0000 -0.0064 | 0.000 | 0.000 | 0.000 | 0.000 | 0.000 | 0.000 | 0.000 |
| 123.7 | A′ | -0.2967 0.0740 0.0001 | 0.142 | 0.009 | 0.000 | 0.000 | 0.000 | -0.035 | 0.050 |
| 124.9 | A′ | 0.0507 -0.3466 0.0000 | 0.004 | 0.189 | 0.000 | 0.000 | 0.000 | -0.028 | 0.065 |
| 125.7 | A″ | 0.0000 0.0000 0.0145 | 0.000 | 0.000 | 0.000 | 0.000 | 0.000 | 0.000 | 0.000 |
| 128.0 | A′ | 0.1725 0.3717 -0.0001 | 0.045 | 0.207 | 0.000 | 0.000 | 0.000 | 0.096 | 0.084 |
| 128.8 | A′ | 0.0648 0.1040 0.0000 | 0.006 | 0.016 | 0.000 | 0.000 | 0.000 | 0.010 | 0.007 |
| 130.8 | A′ | 0.0565 0.0616 0.0000 | 0.005 | 0.005 | 0.000 | 0.000 | 0.000 | 0.005 | 0.003 |
| 132.7 | A″ | -0.0001 0.0000 -0.3497 | 0.000 | 0.000 | 0.171 | 0.000 | 0.000 | 0.000 | 0.057 |
| 133.9 | A′ | 0.2058 -0.0861 -0.0001 | 0.058 | 0.010 | 0.000 | 0.000 | 0.000 | -0.024 | 0.023 |
| 134.6 | A″ | 0.0000 0.0000 0.0075 | 0.000 | 0.000 | 0.000 | 0.000 | 0.000 | 0.000 | 0.000 |
| 136.1 | A′ | -0.0926 -0.0822 0.0000 | 0.011 | 0.009 | 0.000 | 0.000 | 0.000 | 0.010 | 0.007 |
| 137.4 | A″ | -0.0001 0.0000 -0.2500 | 0.000 | 0.000 | 0.081 | 0.000 | 0.000 | 0.000 | 0.027 |
| 139.3 | A″ | 0.0001 0.0000 0.2336 | 0.000 | 0.000 | 0.069 | 0.000 | 0.000 | 0.000 | 0.023 |
| 140.4 | A′ | -0.0615 -0.0295 0.0000 | 0.005 | 0.001 | 0.000 | 0.000 | 0.000 | 0.002 | 0.002 |
| 143.7 | A″ | -0.0001 0.0000 -0.3703 | 0.000 | 0.000 | 0.163 | 0.000 | 0.000 | 0.000 | 0.054 |
| 144.0 | A′ | -0.0612 0.0396 0.0000 | 0.004 | 0.002 | 0.000 | 0.000 | 0.000 | -0.003 | 0.002 |
| 145.0 | A″ | 0.0000 0.0000 -0.1377 | 0.000 | 0.000 | 0.022 | 0.000 | 0.000 | 0.000 | 0.007 |
| 145.1 | A′ | 0.0508 0.0554 0.0000 | 0.003 | 0.004 | 0.000 | 0.000 | 0.000 | 0.003 | 0.002 |
| 146.8 | A′ | 0.0708 -0.0870 0.0000 | 0.006 | 0.009 | 0.000 | 0.000 | 0.000 | -0.007 | 0.005 |
| 149.0 | A″ | 0.0000 0.0000 -0.0890 | 0.000 | 0.000 | 0.009 | 0.000 | 0.000 | 0.000 | 0.003 |
| 149.4 | A″ | 0.0000 0.0000 0.1161 | 0.000 | 0.000 | 0.015 | 0.000 | 0.000 | 0.000 | 0.005 |
| 149.7 | A′ | -0.1916 -0.0294 0.0001 | 0.040 | 0.001 | 0.000 | 0.000 | 0.000 | 0.006 | 0.014 |
| 150.8 | A′ | -0.2279 0.0114 0.0001 | 0.056 | 0.000 | 0.000 | 0.000 | 0.000 | -0.003 | 0.019 |
| 152.1 | A″ | 0.0000 0.0000 0.0917 | 0.000 | 0.000 | 0.009 | 0.000 | 0.000 | 0.000 | 0.003 |
| 153.7 | A′ | -0.4724 -0.2262 0.0001 | 0.232 | 0.053 | 0.000 | 0.000 | 0.000 | 0.111 | 0.095 |
| 156.2 | A′ | 0.0925 -0.2959 0.0000 | 0.009 | 0.088 | 0.000 | 0.000 | 0.000 | -0.028 | 0.032 |
| 157.5 | A′ | -0.3416 0.1448 0.0001 | 0.116 | 0.021 | 0.000 | 0.000 | 0.000 | -0.049 | 0.046 |
| 157.5 | A″ | 0.0000 0.0000 -0.0267 | 0.000 | 0.000 | 0.001 | 0.000 | 0.000 | 0.000 | 0.000 |
| 160.2 | A′ | 0.0594 -0.2264 0.0000 | 0.003 | 0.049 | 0.000 | 0.000 | 0.000 | -0.013 | 0.017 |
| 161.4 | A′ | 0.0796 -0.5333 0.0000 | 0.006 | 0.269 | 0.000 | 0.000 | 0.000 | -0.040 | 0.092 |
| 163.0 | A′ | 0.4727 -0.2061 -0.0001 | 0.207 | 0.039 | 0.000 | 0.000 | 0.000 | -0.090 | 0.082 |
| 165.9 | A″ | -0.0003 0.0000 -0.9266 | 0.000 | 0.000 | 0.767 | 0.000 | 0.000 | 0.000 | 0.256 |
| 168.0 | A′ | -0.1068 -0.2014 0.0000 | 0.010 | 0.035 | 0.000 | 0.000 | 0.000 | 0.019 | 0.015 |
| 169.0 | A′ | -0.0566 -0.1064 0.0000 | 0.003 | 0.010 | 0.000 | 0.000 | 0.000 | 0.005 | 0.004 |
| 169.2 | A″ | 0.0001 0.0000 0.2509 | 0.000 | 0.000 | 0.054 | 0.000 | 0.000 | 0.000 | 0.018 |
| 171.3 | A″ | 0.0001 0.0000 0.2833 | 0.000 | 0.000 | 0.067 | 0.000 | 0.000 | 0.000 | 0.022 |
| 173.2 | A′ | 0.0912 -0.1200 0.0000 | 0.007 | 0.012 | 0.000 | 0.000 | 0.000 | -0.009 | 0.006 |
| 173.9 | A″ | -0.0001 0.0000 -0.2120 | 0.000 | 0.000 | 0.037 | 0.000 | 0.000 | 0.000 | 0.012 |
| 175.0 | A′ | -0.0089 0.1258 0.0000 | 0.000 | 0.013 | 0.000 | 0.000 | 0.000 | -0.001 | 0.004 |
| 178.3 | A″ | 0.0000 0.0000 -0.0769 | 0.000 | 0.000 | 0.005 | 0.000 | 0.000 | 0.000 | 0.002 |
| 178.7 | A′ | -0.0062 0.0255 0.0000 | 0.000 | 0.001 | 0.000 | 0.000 | 0.000 | 0.000 | 0.000 |
| 183.5 | A′ | -0.3911 -0.2721 0.0001 | 0.112 | 0.054 | 0.000 | 0.000 | 0.000 | 0.078 | 0.055 |
| 185.2 | A′ | 0.1529 0.4035 -0.0001 | 0.017 | 0.117 | 0.000 | 0.000 | 0.000 | 0.044 | 0.045 |
| 186.3 | A′ | -0.0806 0.0843 0.0000 | 0.005 | 0.005 | 0.000 | 0.000 | 0.000 | -0.005 | 0.003 |
| 186.8 | A″ | 0.0000 0.0000 -0.0937 | 0.000 | 0.000 | 0.006 | 0.000 | 0.000 | 0.000 | 0.002 |
| 190.7 | A″ | 0.0000 0.0000 0.0301 | 0.000 | 0.000 | 0.001 | 0.000 | 0.000 | 0.000 | 0.000 |
| 194.5 | A″ | 0.0000 0.0000 -0.0393 | 0.000 | 0.000 | 0.001 | 0.000 | 0.000 | 0.000 | 0.000 |
| 194.7 | A′ | 0.1318 -0.6046 0.0000 | 0.011 | 0.237 | 0.000 | 0.000 | 0.000 | -0.052 | 0.083 |
| 195.0 | A′ | 0.2250 0.1723 -0.0001 | 0.033 | 0.019 | 0.000 | 0.000 | 0.000 | 0.025 | 0.017 |
| 196.0 | A″ | -0.0003 0.0000 -1.0533 | 0.000 | 0.000 | 0.710 | 0.000 | 0.000 | 0.000 | 0.237 |
| 197.6 | A″ | 0.0000 0.0000 -0.0903 | 0.000 | 0.000 | 0.005 | 0.000 | 0.000 | 0.000 | 0.002 |
| 198.1 | A′ | 0.0164 0.0748 0.0000 | 0.000 | 0.004 | 0.000 | 0.000 | 0.000 | 0.001 | 0.001 |
| 198.6 | A″ | -0.0001 0.0000 -0.3555 | 0.000 | 0.000 | 0.079 | 0.000 | 0.000 | 0.000 | 0.026 |
| 198.8 | A′ | -0.2383 0.1545 0.0001 | 0.035 | 0.015 | 0.000 | 0.000 | 0.000 | -0.023 | 0.017 |
| 200.1 | A″ | -0.0001 0.0000 -0.4685 | 0.000 | 0.000 | 0.135 | 0.000 | 0.000 | 0.000 | 0.045 |
| 202.2 | A″ | -0.0002 0.0000 -0.8031 | 0.000 | 0.000 | 0.388 | 0.000 | 0.000 | 0.000 | 0.129 |
| 205.1 | A″ | -0.0002 0.0000 -0.6582 | 0.000 | 0.000 | 0.253 | 0.000 | 0.000 | 0.000 | 0.084 |
| 206.6 | A′ | -0.0835 -0.1897 0.0000 | 0.004 | 0.021 | 0.000 | 0.000 | 0.000 | 0.009 | 0.008 |
| 206.9 | A″ | 0.0002 0.0000 0.8007 | 0.000 | 0.000 | 0.368 | 0.000 | 0.000 | 0.000 | 0.123 |
| 208.6 | A′ | -0.1466 -0.0822 0.0000 | 0.012 | 0.004 | 0.000 | 0.000 | 0.000 | 0.007 | 0.005 |
| 209.6 | A′ | -0.2530 0.1549 0.0001 | 0.036 | 0.013 | 0.000 | 0.000 | 0.000 | -0.022 | 0.016 |
| 210.5 | A′ | 0.0578 0.0435 0.0000 | 0.002 | 0.001 | 0.000 | 0.000 | 0.000 | 0.001 | 0.001 |
| 216.8 | A″ | 0.0000 0.0000 -0.0547 | 0.000 | 0.000 | 0.002 | 0.000 | 0.000 | 0.000 | 0.001 |
| 223.8 | A″ | 0.0001 0.0000 0.2739 | 0.000 | 0.000 | 0.037 | 0.000 | 0.000 | 0.000 | 0.012 |
| 223.9 | A′ | -0.1115 0.0281 0.0000 | 0.006 | 0.000 | 0.000 | 0.000 | 0.000 | -0.002 | 0.002 |
| 225.7 | A′ | -0.0165 0.1361 0.0000 | 0.000 | 0.009 | 0.000 | 0.000 | 0.000 | -0.001 | 0.003 |
| 226.9 | A″ | -0.0001 0.0000 -0.3486 | 0.000 | 0.000 | 0.058 | 0.000 | 0.000 | 0.000 | 0.019 |
| 230.9 | A′ | 0.0815 -0.3075 0.0000 | 0.003 | 0.044 | 0.000 | 0.000 | 0.000 | -0.012 | 0.016 |
| 231.6 | A″ | -0.0001 0.0000 -0.1910 | 0.000 | 0.000 | 0.017 | 0.000 | 0.000 | 0.000 | 0.006 |
| 235.4 | A′ | 0.1768 0.0650 -0.0001 | 0.014 | 0.002 | 0.000 | 0.000 | 0.000 | 0.005 | 0.005 |
| 236.9 | A′ | -0.1087 0.1062 0.0000 | 0.005 | 0.005 | 0.000 | 0.000 | 0.000 | -0.005 | 0.003 |
| 238.2 | A′ | 0.1571 0.3279 -0.0001 | 0.011 | 0.047 | 0.000 | 0.000 | 0.000 | 0.022 | 0.019 |
| 241.5 | A′ | -0.0203 -0.1947 0.0000 | 0.000 | 0.016 | 0.000 | 0.000 | 0.000 | 0.002 | 0.005 |
| 244.3 | A″ | 0.0000 0.0000 -0.1318 | 0.000 | 0.000 | 0.007 | 0.000 | 0.000 | 0.000 | 0.002 |
| 254.0 | A′ | 0.0165 -0.0107 0.0000 | 0.000 | 0.000 | 0.000 | 0.000 | 0.000 | 0.000 | 0.000 |
| 257.2 | A″ | 0.0000 0.0000 0.0329 | 0.000 | 0.000 | 0.000 | 0.000 | 0.000 | 0.000 | 0.000 |
| 260.2 | A″ | 0.0000 0.0000 -0.0674 | 0.000 | 0.000 | 0.002 | 0.000 | 0.000 | 0.000 | 0.001 |
| 260.5 | A′ | -0.3399 -0.5916 0.0001 | 0.042 | 0.127 | 0.000 | 0.000 | 0.000 | 0.073 | 0.056 |
| 267.3 | A″ | 0.0000 0.0000 0.1002 | 0.000 | 0.000 | 0.003 | 0.000 | 0.000 | 0.000 | 0.001 |
| 273.2 | A″ | 0.0000 0.0000 -0.1322 | 0.000 | 0.000 | 0.006 | 0.000 | 0.000 | 0.000 | 0.002 |
| 274.6 | A′ | 0.2309 -0.0430 -0.0001 | 0.017 | 0.001 | 0.000 | 0.000 | 0.000 | -0.003 | 0.006 |
| 275.7 | A′ | -0.2340 0.0707 0.0001 | 0.018 | 0.002 | 0.000 | 0.000 | 0.000 | -0.005 | 0.006 |
| 276.3 | A″ | 0.0000 0.0000 0.1626 | 0.000 | 0.000 | 0.009 | 0.000 | 0.000 | 0.000 | 0.003 |
| 277.8 | A′ | -0.0635 -0.2070 0.0000 | 0.001 | 0.014 | 0.000 | 0.000 | 0.000 | 0.004 | 0.005 |
| 278.6 | A″ | -0.0001 0.0000 -0.2287 | 0.000 | 0.000 | 0.017 | 0.000 | 0.000 | 0.000 | 0.006 |
| 280.7 | A″ | 0.0000 0.0000 0.1630 | 0.000 | 0.000 | 0.008 | 0.000 | 0.000 | 0.000 | 0.003 |
| 290.1 | A′ | 0.5836 -0.5275 -0.0001 | 0.099 | 0.081 | 0.000 | 0.000 | 0.000 | -0.090 | 0.060 |
| 291.0 | A″ | 0.0000 0.0000 0.0496 | 0.000 | 0.000 | 0.001 | 0.000 | 0.000 | 0.000 | 0.000 |
| 296.0 | A′ | -0.2115 -0.5475 0.0001 | 0.013 | 0.084 | 0.000 | 0.000 | 0.000 | 0.033 | 0.032 |
| 298.0 | A′ | 0.8944 -0.0828 -0.0002 | 0.221 | 0.002 | 0.000 | 0.000 | 0.000 | -0.020 | 0.074 |
| 298.5 | A″ | 0.0000 0.0000 0.0355 | 0.000 | 0.000 | 0.000 | 0.000 | 0.000 | 0.000 | 0.000 |
| 300.4 | A″ | -0.0001 0.0000 -0.2820 | 0.000 | 0.000 | 0.022 | 0.000 | 0.000 | 0.000 | 0.007 |
| 301.9 | A″ | 0.0000 0.0000 -0.1114 | 0.000 | 0.000 | 0.003 | 0.000 | 0.000 | 0.000 | 0.001 |
| 302.7 | A′ | -0.0474 -0.4752 0.0000 | 0.001 | 0.061 | 0.000 | 0.000 | 0.000 | 0.006 | 0.020 |
| 307.4 | A′ | -0.1733 -0.1837 0.0001 | 0.008 | 0.009 | 0.000 | 0.000 | 0.000 | 0.008 | 0.006 |
| 309.9 | A″ | 0.0000 0.0000 -0.0002 | 0.000 | 0.000 | 0.000 | 0.000 | 0.000 | 0.000 | 0.000 |
| 311.4 | A″ | 0.0000 0.0000 -0.1055 | 0.000 | 0.000 | 0.003 | 0.000 | 0.000 | 0.000 | 0.001 |
| 313.4 | A′ | 0.2361 0.4208 -0.0001 | 0.014 | 0.044 | 0.000 | 0.000 | 0.000 | 0.025 | 0.019 |
| 313.9 | A′ | -0.0803 -0.3366 0.0000 | 0.002 | 0.028 | 0.000 | 0.000 | 0.000 | 0.007 | 0.010 |
| 317.2 | A′ | -0.4715 0.2870 0.0001 | 0.054 | 0.020 | 0.000 | 0.000 | 0.000 | -0.033 | 0.025 |
| 322.6 | A′ | 0.4014 0.1428 -0.0001 | 0.038 | 0.005 | 0.000 | 0.000 | 0.000 | 0.014 | 0.014 |
| 328.1 | A″ | 0.0000 0.0000 0.0602 | 0.000 | 0.000 | 0.001 | 0.000 | 0.000 | 0.000 | 0.000 |
| 328.2 | A′ | 0.2047 0.6690 -0.0001 | 0.010 | 0.102 | 0.000 | 0.000 | 0.000 | 0.031 | 0.037 |
| 330.7 | A″ | 0.0001 0.0000 0.4112 | 0.000 | 0.000 | 0.038 | 0.000 | 0.000 | 0.000 | 0.013 |
| 337.1 | A′ | -0.4532 0.0913 0.0001 | 0.044 | 0.002 | 0.000 | 0.000 | 0.000 | -0.009 | 0.015 |
| 361.0 | A′ | 0.5168 -0.1879 -0.0001 | 0.050 | 0.007 | 0.000 | 0.000 | 0.000 | -0.018 | 0.019 |
| 371.6 | A″ | -0.0001 0.0000 -0.3416 | 0.000 | 0.000 | 0.021 | 0.000 | 0.000 | 0.000 | 0.007 |
| 425.5 | A′ | -0.1964 -0.6606 0.0001 | 0.005 | 0.059 | 0.000 | 0.000 | 0.000 | 0.018 | 0.022 |

With ε∞, the static permittivity is:

```
 8.319  -0.381   0.001
-0.381  10.903   0.000
 0.001   0.000  10.355
```

Its principal values are 8.26, 10.36 and 10.96, with a mean of 9.86, of which the lattice gives 43%. It is the value at fixed cell shape, harmonic and at 0 K.

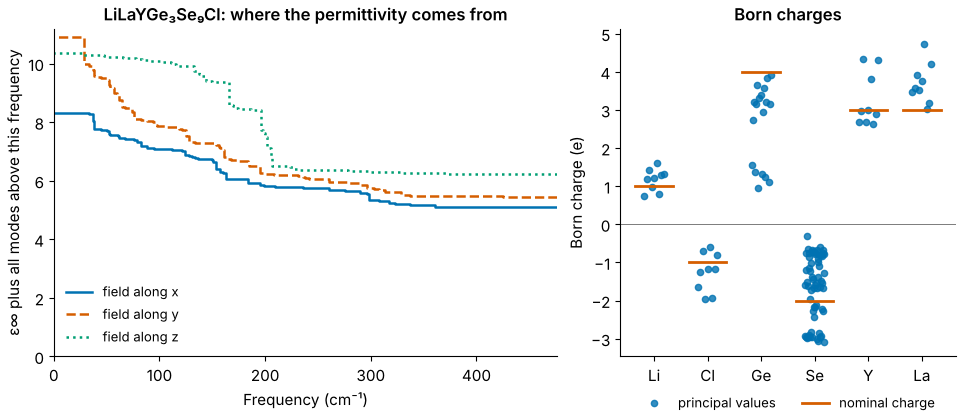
Left: the diagonal entries of the permittivity of ordering F1-1 (Pm), as ε∞ plus what each real polar mode adds, summed from the highest mode down, so that they reach the static values at zero frequency. Right: the three principal values of the Born charge of each site, by element.

#### Longitudinal modes

A long longitudinal wave of polarisation carries its own field, which stiffens it. For a wave along the unit vector q, the dynamical matrix gains 4π(e²/4πε₀) (q·p)(q·p)′/(V q·ε∞·q) between any two polar modes. The table has the polar modes' frequencies in cm⁻¹, in order, without that field and for waves along each axis. A row needn't be one mode throughout, since the field mixes them.

| No field | q along x | q along y | q along z |
| --- | --- | --- | --- |
| 27.6 | 27.6 | 27.6 | 27.7 |
| 28.3 | 28.3 | 29.4 | 28.3 |
| 30.3 | 30.3 | 30.3 | 30.3 |
| 33.7 | 33.8 | 33.8 | 33.7 |
| 36.9 | 37.2 | 37.1 | 36.9 |
| 37.8 | 37.8 | 37.8 | 37.8 |
| 38.0 | 38.7 | 38.4 | 38.0 |
| 38.8 | 38.9 | 39.0 | 38.8 |
| 39.1 | 39.1 | 39.1 | 39.1 |
| 42.9 | 42.9 | 42.9 | 42.9 |
| 44.6 | 44.7 | 44.6 | 44.6 |
| 47.8 | 47.8 | 47.8 | 47.8 |
| 50.0 | 50.0 | 50.0 | 50.1 |
| 50.6 | 50.6 | 50.7 | 50.6 |
| 52.3 | 52.4 | 52.4 | 52.3 |
| 52.4 | 52.7 | 52.6 | 52.5 |
| 53.2 | 53.3 | 53.6 | 53.2 |
| 56.2 | 56.2 | 56.2 | 56.2 |
| 57.4 | 57.4 | 57.9 | 57.4 |
| 60.0 | 60.0 | 60.0 | 60.0 |
| 60.0 | 60.0 | 60.0 | 60.0 |
| 61.0 | 61.2 | 61.1 | 61.0 |
| 61.7 | 61.9 | 61.9 | 61.7 |
| 61.9 | 62.0 | 62.2 | 61.9 |
| 64.1 | 64.1 | 64.5 | 64.1 |
| 64.5 | 64.5 | 65.1 | 64.5 |
| 65.5 | 65.5 | 65.5 | 65.5 |
| 65.5 | 65.5 | 65.6 | 65.6 |
| 67.3 | 67.3 | 67.4 | 67.3 |
| 68.6 | 68.6 | 68.6 | 68.6 |
| 69.1 | 69.1 | 69.1 | 69.1 |
| 70.0 | 70.0 | 70.1 | 70.0 |
| 70.3 | 70.3 | 70.3 | 70.3 |
| 70.5 | 70.5 | 70.5 | 70.5 |
| 72.6 | 72.6 | 72.6 | 72.6 |
| 73.6 | 73.6 | 73.6 | 73.6 |
| 74.3 | 74.4 | 74.6 | 74.3 |
| 74.7 | 74.7 | 74.7 | 74.8 |
| 75.7 | 75.7 | 75.8 | 75.7 |
| 75.9 | 76.1 | 76.6 | 75.9 |
| 76.6 | 76.6 | 77.2 | 76.6 |
| 77.4 | 77.4 | 77.4 | 77.4 |
| 77.8 | 77.8 | 77.8 | 77.8 |
| 78.7 | 79.0 | 78.8 | 78.7 |
| 79.8 | 79.8 | 79.8 | 79.8 |
| 81.0 | 81.0 | 81.1 | 81.0 |
| 82.3 | 83.1 | 82.3 | 82.3 |
| 83.4 | 83.4 | 83.4 | 83.6 |
| 85.6 | 85.6 | 85.7 | 85.6 |
| 86.6 | 86.6 | 86.6 | 86.6 |
| 87.7 | 88.1 | 87.9 | 87.7 |
| 89.8 | 89.8 | 89.8 | 89.8 |
| 90.5 | 90.6 | 90.5 | 90.5 |
| 93.7 | 93.7 | 93.8 | 93.7 |
| 94.4 | 94.5 | 94.4 | 94.4 |
| 95.1 | 95.1 | 95.1 | 95.1 |
| 96.1 | 96.1 | 96.1 | 96.2 |
| 97.0 | 97.0 | 97.5 | 97.0 |
| 97.6 | 97.6 | 97.9 | 97.6 |
| 98.8 | 98.8 | 98.8 | 98.8 |
| 101.1 | 101.1 | 101.1 | 101.1 |
| 103.4 | 103.4 | 103.4 | 103.5 |
| 104.9 | 104.9 | 105.3 | 104.9 |
| 106.3 | 106.3 | 106.3 | 106.3 |
| 107.3 | 107.3 | 107.4 | 107.3 |
| 107.8 | 107.8 | 107.8 | 107.8 |
| 110.4 | 110.4 | 110.4 | 110.4 |
| 111.0 | 111.0 | 111.0 | 111.2 |
| 111.7 | 111.7 | 111.7 | 111.7 |
| 111.8 | 112.0 | 111.9 | 111.8 |
| 112.3 | 112.3 | 112.3 | 112.5 |
| 113.8 | 113.8 | 113.8 | 113.8 |
| 114.9 | 114.9 | 114.9 | 114.9 |
| 115.3 | 115.3 | 115.3 | 115.3 |
| 117.0 | 117.0 | 117.0 | 117.3 |
| 117.6 | 117.6 | 117.7 | 117.6 |
| 118.2 | 118.2 | 118.2 | 118.2 |
| 118.8 | 118.8 | 118.8 | 118.8 |
| 120.2 | 120.2 | 120.2 | 120.2 |
| 120.3 | 120.3 | 120.3 | 120.3 |
| 121.1 | 121.2 | 121.2 | 121.1 |
| 122.5 | 122.5 | 122.5 | 122.5 |
| 123.7 | 124.6 | 123.7 | 123.7 |
| 124.9 | 125.0 | 125.7 | 124.9 |
| 125.7 | 125.7 | 125.8 | 125.7 |
| 128.0 | 128.4 | 128.7 | 128.0 |
| 128.8 | 128.9 | 130.3 | 128.8 |
| 130.8 | 130.8 | 131.0 | 130.8 |
| 132.7 | 132.7 | 132.7 | 133.5 |
| 133.9 | 134.4 | 134.0 | 133.9 |
| 134.6 | 134.6 | 134.6 | 134.6 |
| 136.1 | 136.3 | 136.2 | 136.1 |
| 137.4 | 137.4 | 137.4 | 137.7 |
| 139.3 | 139.3 | 139.3 | 139.7 |
| 140.4 | 140.4 | 140.4 | 140.4 |
| 143.7 | 143.7 | 143.7 | 144.0 |
| 144.0 | 144.0 | 144.0 | 144.5 |
| 145.0 | 145.0 | 145.0 | 145.1 |
| 145.1 | 145.1 | 145.1 | 145.3 |
| 146.8 | 146.9 | 146.9 | 146.8 |
| 149.0 | 149.0 | 149.0 | 149.0 |
| 149.4 | 149.4 | 149.4 | 149.5 |
| 149.7 | 149.8 | 149.7 | 149.7 |
| 150.8 | 151.1 | 150.8 | 150.8 |
| 152.1 | 152.1 | 152.1 | 152.2 |
| 153.7 | 155.2 | 154.0 | 153.7 |
| 156.2 | 156.2 | 156.7 | 156.2 |
| 157.5 | 157.5 | 157.5 | 157.5 |
| 157.5 | 158.9 | 157.6 | 157.5 |
| 160.2 | 160.3 | 160.4 | 160.2 |
| 161.4 | 161.4 | 162.7 | 161.4 |
| 163.0 | 165.9 | 165.3 | 163.0 |
| 165.9 | 166.7 | 165.9 | 168.0 |
| 168.0 | 168.4 | 168.5 | 168.6 |
| 169.0 | 169.2 | 169.2 | 169.0 |
| 169.2 | 169.2 | 169.4 | 170.3 |
| 171.3 | 171.3 | 171.3 | 172.6 |
| 173.2 | 173.4 | 173.4 | 173.2 |
| 173.9 | 173.9 | 173.9 | 174.7 |
| 175.0 | 175.0 | 175.2 | 175.0 |
| 178.3 | 178.3 | 178.3 | 178.3 |
| 178.7 | 178.7 | 178.7 | 178.7 |
| 183.5 | 184.7 | 183.8 | 183.5 |
| 185.2 | 185.9 | 186.2 | 185.2 |
| 186.3 | 186.7 | 186.8 | 186.3 |
| 186.8 | 186.8 | 187.0 | 186.9 |
| 190.7 | 190.7 | 190.7 | 190.7 |
| 194.5 | 194.5 | 194.5 | 194.5 |
| 194.7 | 194.8 | 195.0 | 194.7 |
| 195.0 | 195.8 | 196.0 | 195.0 |
| 196.0 | 196.0 | 197.6 | 197.5 |
| 197.6 | 197.6 | 197.9 | 197.9 |
| 198.1 | 198.1 | 198.4 | 198.1 |
| 198.6 | 198.6 | 198.6 | 198.8 |
| 198.8 | 199.7 | 200.1 | 199.1 |
| 200.1 | 200.1 | 200.7 | 200.7 |
| 202.2 | 202.2 | 202.2 | 203.9 |
| 205.1 | 205.1 | 205.1 | 206.1 |
| 206.6 | 206.6 | 206.9 | 206.6 |
| 206.9 | 206.9 | 207.1 | 208.6 |
| 208.6 | 208.7 | 208.7 | 209.6 |
| 209.6 | 210.4 | 210.1 | 210.5 |
| 210.5 | 210.8 | 210.6 | 216.7 |
| 216.8 | 216.8 | 216.8 | 222.2 |
| 223.8 | 223.8 | 223.8 | 223.9 |
| 223.9 | 224.0 | 223.9 | 225.5 |
| 225.7 | 225.7 | 225.8 | 225.7 |
| 226.9 | 226.9 | 226.9 | 230.9 |
| 230.9 | 231.0 | 231.6 | 231.0 |
| 231.6 | 231.6 | 231.7 | 235.4 |
| 235.4 | 235.7 | 235.4 | 236.9 |
| 236.9 | 237.0 | 236.9 | 238.2 |
| 238.2 | 238.5 | 239.2 | 240.0 |
| 241.5 | 241.5 | 242.0 | 241.5 |
| 244.3 | 244.3 | 244.3 | 245.3 |
| 254.0 | 254.0 | 254.0 | 254.0 |
| 257.2 | 257.2 | 257.2 | 257.2 |
| 260.2 | 260.2 | 260.2 | 260.3 |
| 260.5 | 261.3 | 263.4 | 260.5 |
| 267.3 | 267.3 | 267.3 | 267.4 |
| 273.2 | 273.2 | 273.2 | 273.4 |
| 274.6 | 274.9 | 274.6 | 274.6 |
| 275.7 | 276.1 | 275.7 | 275.7 |
| 276.3 | 276.3 | 276.3 | 276.5 |
| 277.8 | 277.8 | 278.1 | 277.8 |
| 278.6 | 278.6 | 278.6 | 279.2 |
| 280.7 | 280.7 | 280.7 | 281.2 |
| 290.1 | 291.0 | 291.0 | 290.1 |
| 291.0 | 291.5 | 291.5 | 291.0 |
| 296.0 | 296.0 | 297.7 | 296.0 |
| 298.0 | 298.5 | 298.3 | 298.0 |
| 298.5 | 300.4 | 298.5 | 298.5 |
| 300.4 | 301.9 | 300.4 | 301.1 |
| 301.9 | 302.6 | 301.9 | 302.2 |
| 302.7 | 304.4 | 304.6 | 302.7 |
| 307.4 | 307.9 | 307.7 | 307.4 |
| 309.9 | 309.9 | 309.9 | 309.9 |
| 311.4 | 311.4 | 311.4 | 311.5 |
| 313.4 | 313.7 | 313.7 | 313.4 |
| 313.9 | 314.0 | 315.6 | 313.9 |
| 317.2 | 319.1 | 318.5 | 317.2 |
| 322.6 | 324.8 | 322.8 | 322.6 |
| 328.1 | 328.1 | 328.1 | 328.1 |
| 328.2 | 328.9 | 330.7 | 328.2 |
| 330.7 | 330.7 | 333.7 | 332.1 |
| 337.1 | 339.7 | 337.4 | 337.1 |
| 361.0 | 363.7 | 361.3 | 361.0 |
| 371.6 | 371.6 | 371.6 | 372.4 |
| 425.5 | 425.8 | 428.3 | 425.5 |

The Lyddane–Sachs–Teller relation checks the bookkeeping: the product of the squared frequencies with the field, over that without it, has to equal ε(0)/ε∞ along q. Along x the product is 1.630, and 8.319/5.104 = 1.630. Along y the product is 2.008, and 10.903/5.429 = 2.008. Along z the product is 1.660, and 10.355/6.238 = 1.660.

Over all directions the highest polar vibration reaches 429 cm⁻¹, against 425 without the field.

#### Error bars

The response was calculated again on the same structure in HSE06, from a mesh of 2×2×2, to see how much rests on the functional. That run printed:

```
  ε∞ (high-frequency dielectric tensor):
        4.782854    -0.125149     0.000284
       -0.125149     5.033089     0.000061
        0.000284     0.000061     5.797015
  Born effective charges Z* (e; rows j = field, columns β = displacement):
    site 0:
         1.26349    0.13942   -0.04498
         0.05781    1.35223    0.00669
        -0.05957   -0.02117    0.73511
    site 1:
         1.23689    0.07484   -0.00007
        -0.19445    1.59808    0.00003
        -0.00006   -0.00004    1.00490
    site 2:
         0.99921   -0.04959    0.00008
         0.56900    1.12452   -0.00015
         0.00006    0.00002    1.29409
    site 3:
         1.26355    0.13943    0.04468
         0.05782    1.35223   -0.00676
         0.05928    0.02105    0.73506
    site 4:
        -1.35200   -0.21479    0.00019
        -0.12033   -1.50291    0.00006
         0.00018    0.00009   -0.70507
    site 5:
        -1.81206   -0.33788    0.00035
        -0.23275   -1.31888    0.00009
         0.00034    0.00012   -0.60196
    site 6:
        -1.16516   -0.06054    0.06968
        -0.06227   -1.73219   -0.45346
         0.00025   -0.35946   -1.01479
    site 7:
        -1.16520   -0.06035   -0.06959
        -0.06202   -1.73213    0.45355
        -0.00016    0.35954   -1.01481
    site 8:
         2.50498   -0.77889    0.20485
        -0.47295    1.94356    0.01996
         0.31440   -0.04657    2.99084
    site 9:
         2.50470   -0.77887   -0.20453
        -0.47298    1.94356   -0.01963
        -0.31409    0.04707    2.99113
    site 10:
         1.39559    0.10581   -0.23652
        -0.35506    3.48247   -0.10568
        -0.18637    0.26690    3.20196
    site 11:
         1.39582    0.10568    0.23751
        -0.35499    3.48246    0.10586
         0.18739   -0.26698    3.20174
    site 12:
         2.62383    1.04286   -0.04044
         1.09330    1.67991    0.02966
        -0.01600    0.07519    3.33707
    site 13:
         2.53261    0.86838   -0.22942
         0.94689    2.00172   -0.19095
        -0.26710   -0.12501    3.23630
    site 14:
         3.08265   -1.26533   -0.01759
        -0.91915    1.86998   -0.01277
         0.02028    0.02127    3.24034
    site 15:
         3.08265   -1.26534    0.01776
        -0.91914    1.86998    0.01338
        -0.02013   -0.02048    3.24034
    site 16:
         1.14633    0.03793    0.04154
        -0.47580    3.76514    0.01763
        -0.02809   -0.00932    3.19354
    site 17:
         1.14632    0.03793   -0.04042
        -0.47581    3.76513   -0.01740
         0.02925    0.00925    3.19355
    site 18:
         2.53289    0.86847    0.22975
         0.94701    2.00175    0.19052
         0.26742    0.12462    3.23600
    site 19:
         2.62386    1.04282    0.04076
         1.09328    1.67991   -0.03014
         0.01632   -0.07565    3.33704
    site 20:
        -0.73035   -0.00991    0.08670
         0.08732   -1.59529    0.00576
         0.14570    0.07158   -2.86190
    site 21:
        -0.54870    0.48945   -0.00065
         0.24529   -0.93368   -0.00013
        -0.00065   -0.00020   -2.85656
    site 22:
        -1.19462   -0.38601   -0.00047
        -0.48884   -0.97810    0.00007
        -0.00046    0.00004   -2.93960
    site 23:
        -1.34219   -0.34332    0.21554
        -0.49124   -1.06443    0.01777
         0.03549   -0.10981   -2.88776
    site 24:
        -1.14185    0.17761    0.17467
         0.05236   -0.88603   -0.06320
         0.01265   -0.00040   -2.85015
    site 25:
        -1.27971    0.08614   -0.00045
         0.29477   -1.90282   -0.00012
        -0.00046   -0.00006   -2.91748
    site 26:
        -2.50128    0.48712   -0.37149
         0.60314   -1.41238   -0.15316
        -0.42544   -0.19839   -1.63678
    site 27:
        -2.50084    0.48725    0.37194
         0.60325   -1.41236    0.15281
         0.42587    0.19810   -1.63725
    site 28:
        -1.86193    0.60940   -0.40183
         0.51497   -1.70602    0.62385
        -0.48717    1.09355   -1.45714
    site 29:
        -1.89043    0.74611   -0.02449
         0.54746   -1.09181    0.04171
        -0.03278    0.02726   -1.49608
    site 30:
        -1.77899   -0.50502   -0.37386
        -0.70823   -1.53638    0.16394
        -0.62529    0.23489   -1.46844
    site 31:
        -1.77844   -0.50513    0.37407
        -0.70828   -1.53641   -0.16355
         0.62551   -0.23460   -1.46896
    site 32:
        -1.76406   -0.80782    0.07356
        -0.44023   -1.18634   -0.02540
         0.01363   -0.00291   -1.59842
    site 33:
        -1.76411   -0.80782   -0.07341
        -0.44021   -1.18634    0.02561
        -0.01351    0.00333   -1.59837
    site 34:
        -0.77809   -0.16000    0.03756
         0.09868   -2.14408    0.06209
        -0.05733   -0.08814   -1.54930
    site 35:
        -0.68708   -0.15568   -0.00597
         0.18858   -2.09565   -0.04313
        -0.00998   -0.01736   -1.66524
    site 36:
        -0.96555    0.11039   -0.04955
        -0.04538   -2.78445    0.42981
        -0.01290    0.56311   -1.11451
    site 37:
        -0.96552    0.11009    0.04946
        -0.04561   -2.78452   -0.42967
         0.01282   -0.56306   -1.11447
    site 38:
        -0.73048   -0.00995   -0.08787
         0.08731   -1.59530   -0.00590
        -0.14688   -0.07167   -2.86176
    site 39:
        -1.29298    0.30031   -0.00048
         0.16712   -0.88526   -0.00012
        -0.00047   -0.00016   -2.98335
    site 40:
        -1.00001   -0.24971   -0.00049
        -0.21657   -0.74451   -0.00001
        -0.00049   -0.00000   -2.80712
    site 41:
        -1.34232   -0.34327   -0.21637
        -0.49125   -1.06442   -0.01763
        -0.03631    0.10987   -2.88763
    site 42:
        -1.14196    0.17759   -0.17563
         0.05239   -0.88603    0.06303
        -0.01360    0.00017   -2.85005
    site 43:
        -0.78358   -0.00112   -0.00059
         0.17616   -1.63134   -0.00009
        -0.00060   -0.00005   -2.93427
    site 44:
        -2.37741    0.69989    0.03165
         1.02815   -1.32619   -0.01803
        -0.01174   -0.01020   -1.49563
    site 45:
        -2.37742    0.69989   -0.03121
         1.02816   -1.32619    0.01745
         0.01215    0.00981   -1.49562
    site 46:
        -1.89039    0.74609    0.02465
         0.54744   -1.09181   -0.04204
         0.03296   -0.02770   -1.49610
    site 47:
        -1.86144    0.60882    0.40201
         0.51466   -1.70614   -0.62412
         0.48736   -1.09387   -1.45751
    site 48:
        -1.80652   -0.48153    0.04133
        -0.79067   -1.03127   -0.00286
         0.02008    0.02006   -1.55116
    site 49:
        -1.80655   -0.48154   -0.04115
        -0.79066   -1.03127    0.00326
        -0.01988   -0.01983   -1.55112
    site 50:
        -1.81820   -0.85553    0.00930
        -0.47878   -1.19041   -0.00738
         0.03166   -0.02798   -1.67639
    site 51:
        -1.81822   -0.85552   -0.00917
        -0.47878   -1.19041    0.00761
        -0.03154    0.02842   -1.67637
    site 52:
        -0.68707   -0.15567    0.00544
         0.18860   -2.09564    0.04305
         0.00942    0.01747   -1.66525
    site 53:
        -0.77807   -0.15995   -0.03797
         0.09865   -2.14408   -0.06211
         0.05690    0.08827   -1.54931
    site 54:
        -0.77906    0.16347    0.01022
        -0.07723   -2.97256   -0.08726
        -0.01092   -0.00325   -1.32655
    site 55:
        -0.77906    0.16347   -0.01053
        -0.07718   -2.97255    0.08742
         0.01062    0.00327   -1.32656
    site 56:
         2.70692    0.87195   -0.12804
        -0.67143    2.96597   -0.02396
        -0.03883    0.03922    4.26019
    site 57:
         2.76242    0.81563    0.00025
        -0.48000    2.95165    0.00016
         0.00030   -0.00020    3.77642
    site 58:
         2.70702    0.87194    0.12884
        -0.67141    2.96597    0.02442
         0.03973   -0.03961    4.26010
    site 59:
         2.65214    0.94445    0.00041
        -0.74589    2.89379    0.00025
         0.00046   -0.00021    4.23999
    site 60:
         3.51506   -0.95534    0.02540
         0.84035    3.47141    0.11304
        -0.02309   -0.04052    3.86507
    site 61:
         3.74843   -0.11282   -0.00007
         0.02736    4.69944   -0.00005
        -0.00007   -0.00001    3.49092
    site 62:
         3.51506   -0.95532   -0.02514
         0.84029    3.47141   -0.11347
         0.02322    0.04108    3.86507
    site 63:
         3.09644   -0.72110    0.00031
         0.85799    3.07629   -0.00020
         0.00025    0.00024    4.11999
  Z* charge neutrality: 2.681e-5 e pre-enforcement
```

Its mean ε∞ is 5.2043, and its Born charges differ from the first run's by at most 0.120 e. Our DFT code warns that this run's mesh is coarse for a field.

The mean of ε∞ is 5.59 ± 0.02. Worked out again, it changes by 0.017 with ε∞ raised by the program's estimate of its error. With the field's response in HSE06 instead it is 5.20, which the error bar leaves out.

The mean static permittivity is 9.86 ± 0.06. Worked out again, it changes by 0.050 with every frequency raised by 0.53%, as the tests moved the first frozen mode, with its noise added in quadrature; by 0.016 with the Born charges raised by the program's estimate of their error; by 0.017 with ε∞ raised by the program's estimate of its error. In quadrature those give 0.055. With the field's response in HSE06 instead it is 9.44, which the error bar leaves out.

The error bars are numerical, and rounded up. They leave out the functional's own error, which is usually the larger, and all effects of temperature.

### Ordering F1-4 (P1)

#### The electrons' response

A steady field polarises the electrons while the nuclei stay where they are. Density-functional perturbation theory gives that response, local fields included, here in r²SCAN in our DFT code, starting from a mesh of 3×3×2 k-points. The cell is the one that was relaxed for the vibrations, in r²SCAN+rVV10, and the axes are its Cartesian ones. The gap in this run is 0.82 eV.

It returned the following, as our script lays it out, with the sites numbered from 0 in the order Li1, Li2, Li3, Li4, Cl1, Cl2, Cl3, Cl4, Ge1, Ge2, Ge3, Ge4, Ge5, Ge6, Ge7, Ge8, Ge9, Ge10, Ge11, Ge12, Se1, Se2, Se3, Se4, Se5, Se6, Se7, Se8, Se9, Se10, Se11, Se12, Se13, Se14, Se15, Se16, Se17, Se18, Se19, Se20, Se21, Se22, Se23, Se24, Se25, Se26, Se27, Se28, Se29, Se30, Se31, Se32, Se33, Se34, Se35, Se36, Y1, Y2, Y3, Y4, La1, La2, La3, La4.

```
  ε∞ (high-frequency dielectric tensor):
        5.101969    -0.183794    -0.001607
       -0.183794     5.466386     0.009591
       -0.001607     0.009591     6.247087
  Born effective charges Z* (e; rows j = field, columns β = displacement):
    site 0:
          1.271766     0.150565    -0.056559
          0.062212     1.353117     0.000312
         -0.073855    -0.027105     0.738345
    site 1:
          1.239015     0.094514    -0.012862
         -0.182257     1.600972    -0.018821
         -0.006137    -0.003689     0.984704
    site 2:
          1.003978    -0.029690     0.003950
          0.545920     1.155996    -0.002933
          0.006390    -0.002727     1.295856
    site 3:
          1.285920     0.150182     0.051606
          0.060621     1.360046    -0.016790
          0.073967     0.022286     0.728917
    site 4:
         -1.357413    -0.232236     0.005447
         -0.139625    -1.538353     0.003253
         -0.026626    -0.020330    -0.708503
    site 5:
         -1.875194    -0.353621     0.026007
         -0.235169    -1.312408     0.015109
          0.011189     0.013711    -0.603055
    site 6:
         -1.161338    -0.074842     0.054376
         -0.069905    -1.769091    -0.448571
         -0.023959    -0.371562    -0.978598
    site 7:
         -1.200078    -0.055225    -0.084594
         -0.055749    -1.734108     0.476011
         -0.018712     0.377636    -1.042845
    site 8:
          2.474698    -0.754271     0.279889
         -0.449782     1.979496     0.033333
          0.321653    -0.126272     2.979811
    site 9:
          2.523749    -0.770999    -0.220899
         -0.420443     1.965165    -0.050532
         -0.338372     0.013402     3.016030
    site 10:
          1.416923     0.103583    -0.266177
         -0.318197     3.607532     0.016141
         -0.160359     0.340329     3.194369
    site 11:
          1.398196     0.086265     0.242417
         -0.415165     3.609000     0.148235
          0.199379    -0.322844     3.164594
    site 12:
          2.695527     1.162702    -0.002221
          1.046359     1.633295     0.103684
          0.075848     0.031406     3.320977
    site 13:
          2.584313     0.958861    -0.228123
          0.933166     2.034551    -0.218412
         -0.306657    -0.114721     3.271217
    site 14:
          3.084339    -1.439619    -0.121870
         -0.917467     1.919122     0.068666
          0.002406     0.026304     3.220151
    site 15:
          3.043486    -1.466682     0.040327
         -0.926645     1.943075    -0.039933
         -0.016046     0.044371     3.264752
    site 16:
          1.156357     0.066910    -0.000357
         -0.482082     3.950433    -0.045221
          0.055251    -0.038972     3.103251
    site 17:
          1.169573     0.074733     0.026248
         -0.392378     3.946362    -0.093468
         -0.079297     0.037866     3.127233
    site 18:
          2.538859     0.953350     0.244570
          0.947941     2.050242     0.218102
          0.294171     0.149263     3.221446
    site 19:
          2.624130     1.156160     0.030891
          1.069100     1.651889    -0.048754
         -0.036610    -0.087185     3.296413
    site 20:
         -0.755450    -0.004410     0.091606
          0.122011    -1.646842    -0.051257
          0.158269     0.070957    -2.941817
    site 21:
         -0.558520     0.481297     0.097344
          0.204259    -0.935097     0.019657
          0.071834     0.058798    -2.962761
    site 22:
         -1.376545    -0.455867     0.054408
         -0.361050    -0.911487     0.033010
         -0.000572     0.008028    -2.936991
    site 23:
         -1.423108    -0.390587     0.204163
         -0.425695    -1.000106    -0.039009
          0.028625    -0.107774    -3.106219
    site 24:
         -1.109755     0.181583     0.171585
         -0.037883    -0.868682    -0.043811
          0.012987    -0.032208    -2.868043
    site 25:
         -1.279205     0.089169    -0.008142
          0.337025    -1.911856    -0.004285
         -0.010189    -0.003802    -2.985980
    site 26:
         -2.525503     0.510295    -0.359743
          0.585538    -1.405503    -0.148719
         -0.423645    -0.182653    -1.602208
    site 27:
         -2.531150     0.510408     0.370732
          0.592849    -1.402144     0.143002
          0.446574     0.184690    -1.625844
    site 28:
         -1.874115     0.557151    -0.438559
          0.493834    -1.674284     0.643505
         -0.481126     1.116549    -1.442295
    site 29:
         -1.762879     0.798888     0.050605
          0.514530    -1.079532     0.041992
          0.043807     0.048735    -1.540768
    site 30:
         -1.788653    -0.548191    -0.391748
         -0.721723    -1.579203     0.137739
         -0.642909     0.215912    -1.434689
    site 31:
         -1.832415    -0.573966     0.401878
         -0.745107    -1.561893    -0.129218
          0.645376    -0.229017    -1.442129
    site 32:
         -1.769188    -0.821313     0.076960
         -0.454763    -1.156902    -0.048802
          0.019296     0.000639    -1.588693
    site 33:
         -1.725842    -0.859031    -0.158365
         -0.479002    -1.199273     0.033009
         -0.008316     0.052952    -1.526686
    site 34:
         -0.788231    -0.107817     0.077139
          0.060469    -2.259450     0.128344
         -0.018051    -0.061497    -1.544710
    site 35:
         -0.682056    -0.125165    -0.049844
          0.140458    -2.203807    -0.145014
          0.005825    -0.093800    -1.605856
    site 36:
         -0.993982     0.136263    -0.056933
          0.035318    -2.883304     0.438084
         -0.044879     0.621890    -1.064027
    site 37:
         -0.980323     0.107691     0.084142
         -0.042527    -2.854756    -0.493744
          0.010054    -0.634969    -1.091982
    site 38:
         -0.783123    -0.072558    -0.068685
          0.065309    -1.583991     0.038115
         -0.107404    -0.068210    -3.029012
    site 39:
         -1.262499     0.303572    -0.050759
          0.108977    -0.905863     0.018423
         -0.024671     0.016943    -2.922814
    site 40:
         -0.952822    -0.288087    -0.066100
         -0.165878    -0.765715    -0.054303
          0.013913    -0.015085    -2.859227
    site 41:
         -1.255572    -0.353316    -0.163979
         -0.466243    -1.069873     0.018405
         -0.043872     0.106855    -2.921200
    site 42:
         -1.169473     0.243267    -0.165421
          0.039240    -0.963869     0.018164
         -0.006739     0.012177    -3.037283
    site 43:
         -0.807577    -0.050485     0.012864
          0.168379    -1.527711    -0.019120
          0.003647     0.012634    -2.833434
    site 44:
         -2.435773     0.838907    -0.049990
          1.061716    -1.339793     0.068381
         -0.021006    -0.009602    -1.423434
    site 45:
         -2.421897     0.753348    -0.001112
          1.049308    -1.349036    -0.052038
          0.017054     0.034427    -1.417746
    site 46:
         -1.775438     0.777547    -0.005807
          0.503201    -1.072222    -0.059743
         -0.075624    -0.088573    -1.495802
    site 47:
         -1.872462     0.570423     0.387929
          0.495795    -1.708614    -0.638342
          0.497380    -1.079125    -1.391380
    site 48:
         -1.848780    -0.502687    -0.003214
         -0.796463    -1.072330    -0.033769
          0.051517     0.056686    -1.608706
    site 49:
         -1.837373    -0.506012    -0.012557
         -0.807875    -1.067951     0.015165
         -0.053828    -0.038503    -1.591327
    site 50:
         -1.806759    -0.853723     0.062244
         -0.509039    -1.127087     0.013808
         -0.012267    -0.037591    -1.606970
    site 51:
         -1.757376    -0.803896    -0.029648
         -0.455561    -1.136259     0.003729
         -0.026960     0.010273    -1.642480
    site 52:
         -0.683531    -0.152675     0.010696
          0.172860    -2.118789     0.085164
         -0.068702     0.022585    -1.625778
    site 53:
         -0.758815    -0.125339    -0.051354
          0.090745    -2.193084    -0.076720
          0.063613     0.116306    -1.568475
    site 54:
         -0.846104     0.186786    -0.003326
         -0.112318    -3.067049    -0.016090
          0.026556    -0.005480    -1.351988
    site 55:
         -0.849709     0.211486    -0.012539
         -0.070930    -3.076939     0.034545
          0.021626    -0.017648    -1.329784
    site 56:
          2.727256     0.780728     0.024092
         -0.547739     2.944701    -0.006084
         -0.024232     0.000377     3.760079
    site 57:
          2.913404    -0.830489     0.007522
          0.922319     2.827611     0.004318
         -0.011704     0.002663     4.089063
    site 58:
          2.673789     0.832417     0.121545
         -0.736082     2.871085     0.073352
          0.044909    -0.056712     4.359089
    site 59:
          2.755124     0.969214    -0.023650
         -0.678703     2.847104     0.002639
          0.006483    -0.019184     4.031099
    site 60:
          3.554655    -1.016796     0.014858
          0.863886     3.452912     0.145924
         -0.029281    -0.080287     4.121972
    site 61:
          2.973532     0.816672    -0.111827
         -0.627997     3.139683    -0.047609
         -0.020419     0.064934     4.547096
    site 62:
          3.806257    -0.064055    -0.013796
          0.064131     4.694140    -0.023562
         -0.013161     0.002174     3.476933
    site 63:
          3.561181    -0.931285    -0.037283
          0.889965     3.496727    -0.126644
          0.026587     0.082368     3.988142
  Z* charge neutrality: 0.01110675 e pre-enforcement
  ε∞ is read to err by 0.016875, Z* by 0.008104 e
```

This build chooses its own k-points for the field. Its relative estimates, times the values, put the error of ε∞ at 0.0169 and that of the charges at 0.0081 e.

The principal values of the electronic permittivity ε∞ are 5.025, 5.543 and 6.247, with a mean of 5.605. Their square roots, 2.242, 2.354 and 2.499, are the refractive indices well below the gap and above the vibrations.

#### Born charges

A Born charge Z*(αβ) is the dipole along α that appears for each Å that the atom moves along β, which is also the force along β in a field along α. The charges have to sum to zero over the cell. Our DFT code's raw ones missed that by 0.011 e, which it took off itself. The printed tensors come to the following in e, for one atom of each site:

| Site | Atoms | Mean | Principal values of the symmetric part |
| --- | --- | --- | --- |
| Li1 | 1 | 1.121 | 0.73 1.20 1.43 |
| Li2 | 1 | 1.275 | 0.98 1.23 1.61 |
| Li3 | 1 | 1.152 | 0.81 1.30 1.35 |
| Li4 | 1 | 1.125 | 0.72 1.22 1.44 |
| Cl1 | 1 | -1.201 | -1.65 -1.24 -0.71 |
| Cl2 | 1 | -1.264 | -2.00 -1.19 -0.60 |
| Cl3 | 1 | -1.303 | -1.95 -1.16 -0.80 |
| Cl4 | 1 | -1.326 | -1.94 -1.21 -0.83 |
| Ge1 | 1 | 2.478 | 1.56 2.65 3.22 |
| Ge2 | 1 | 2.502 | 1.57 2.73 3.20 |
| Ge3 | 1 | 2.740 | 1.39 3.14 3.69 |
| Ge4 | 1 | 2.724 | 1.36 3.17 3.64 |
| Ge5 | 1 | 2.550 | 0.94 3.28 3.43 |
| Ge6 | 1 | 2.630 | 1.32 2.97 3.60 |
| Ge7 | 1 | 2.741 | 1.19 3.21 3.83 |
| Ge8 | 1 | 2.750 | 1.18 3.26 3.81 |
| Ge9 | 1 | 2.737 | 1.14 3.10 3.97 |
| Ge10 | 1 | 2.748 | 1.16 3.13 3.96 |
| Ge11 | 1 | 2.604 | 1.31 2.92 3.58 |
| Ge12 | 1 | 2.524 | 0.92 3.28 3.37 |
| Se1 | 1 | -1.781 | -2.95 -1.65 -0.74 |
| Se2 | 1 | -1.485 | -2.97 -1.14 -0.35 |
| Se3 | 1 | -1.742 | -2.94 -1.61 -0.67 |
| Se4 | 1 | -1.843 | -3.12 -1.67 -0.75 |
| Se5 | 1 | -1.615 | -2.87 -1.12 -0.85 |
| Se6 | 1 | -2.059 | -2.99 -1.98 -1.21 |
| Se7 | 1 | -1.844 | -2.83 -1.69 -1.01 |
| Se8 | 1 | -1.853 | -2.84 -1.71 -1.01 |
| Se9 | 1 | -1.664 | -2.91 -1.41 -0.67 |
| Se10 | 1 | -1.461 | -2.16 -1.54 -0.68 |
| Se11 | 1 | -1.601 | -2.42 -1.67 -0.71 |
| Se12 | 1 | -1.612 | -2.47 -1.67 -0.70 |
| Se13 | 1 | -1.505 | -2.17 -1.59 -0.75 |
| Se14 | 1 | -1.484 | -2.18 -1.53 -0.73 |
| Se15 | 1 | -1.531 | -2.26 -1.54 -0.79 |
| Se16 | 1 | -1.497 | -2.23 -1.58 -0.68 |
| Se17 | 1 | -1.647 | -3.03 -1.00 -0.91 |
| Se18 | 1 | -1.642 | -3.02 -1.00 -0.91 |
| Se19 | 1 | -1.799 | -3.03 -1.58 -0.78 |
| Se20 | 1 | -1.697 | -2.92 -1.36 -0.81 |
| Se21 | 1 | -1.526 | -2.86 -1.10 -0.61 |
| Se22 | 1 | -1.749 | -2.93 -1.58 -0.74 |
| Se23 | 1 | -1.724 | -3.04 -1.24 -0.89 |
| Se24 | 1 | -1.723 | -2.83 -1.53 -0.80 |
| Se25 | 1 | -1.733 | -2.99 -1.42 -0.79 |
| Se26 | 1 | -1.730 | -2.93 -1.42 -0.84 |
| Se27 | 1 | -1.448 | -2.15 -1.50 -0.68 |
| Se28 | 1 | -1.657 | -2.89 -1.40 -0.68 |
| Se29 | 1 | -1.510 | -2.22 -1.61 -0.70 |
| Se30 | 1 | -1.499 | -2.22 -1.59 -0.69 |
| Se31 | 1 | -1.514 | -2.23 -1.61 -0.70 |
| Se32 | 1 | -1.512 | -2.15 -1.64 -0.74 |
| Se33 | 1 | -1.476 | -2.12 -1.62 -0.68 |
| Se34 | 1 | -1.507 | -2.19 -1.57 -0.76 |
| Se35 | 1 | -1.755 | -3.07 -1.35 -0.85 |
| Se36 | 1 | -1.752 | -3.08 -1.33 -0.85 |
| Y1 | 1 | 3.144 | 2.68 3.00 3.76 |
| Y2 | 1 | 3.277 | 2.81 2.93 4.09 |
| Y3 | 1 | 3.301 | 2.66 2.88 4.36 |
| Y4 | 1 | 3.211 | 2.65 2.95 4.03 |
| La1 | 1 | 3.710 | 3.41 3.59 4.12 |
| La2 | 1 | 3.553 | 2.93 3.18 4.55 |
| La3 | 1 | 3.992 | 3.48 3.81 4.69 |
| La4 | 1 | 3.682 | 3.49 3.57 3.99 |

The mean Born charges are +1.17 on Li (nominally +1), -1.27 on Cl (nominally -1), +2.64 on Ge (nominally +4), -1.64 on Se (nominally -2), +3.23 on Y (nominally +3) and +3.73 on La (nominally +3). A Born charge differs from the ion's own charge because electrons shift along the bonds as their lengths change. The nominal charges are only those assumed for the formula, and needn't be the ions' own.

#### The lattice's part

In a slow field the ions move too, along the modes that were calculated for the vibrations at Γ. A mode with the mass-weighted eigenvector e has the dipole p(α) = Σ Z*(αβ) e(β)/√m, summed over the atoms, and adds 4π(e²/4πε₀) p(α) p(β)/(V ω²) to the permittivity, where e²/4πε₀ = 14.400 eV Å.

For the mode that adds most, at 29 cm⁻¹ (A), |p|² is 0.03309 e²/amu, ω² is 0.00305 eV/Å²/amu and V is 2000.27 Å³. So it adds 4π × 14.400 × 0.03309/(2000.27 × 0.00305) = 0.983 to the trace, or 0.328 to the mean. All the real modes that carry a dipole follow.

| cm⁻¹ | Symmetry | Dipole p (e/√amu) | Δε xx | yy | zz | yz | xz | xy | Mean |
| --- | --- | --- | --- | --- | --- | --- | --- | --- | --- |
| 26.9 | A | -0.0491 -0.0960 -0.0392 | 0.082 | 0.313 | 0.052 | 0.128 | 0.065 | 0.160 | 0.149 |
| 28.8 | A | 0.1621 0.0795 -0.0225 | 0.780 | 0.188 | 0.015 | -0.053 | -0.108 | 0.383 | 0.328 |
| 29.2 | A | -0.0023 0.1343 -0.0007 | 0.000 | 0.520 | 0.000 | -0.003 | 0.000 | -0.009 | 0.174 |
| 30.4 | A | 0.0281 -0.0647 0.0227 | 0.021 | 0.112 | 0.014 | -0.039 | 0.017 | -0.049 | 0.049 |
| 35.3 | A | -0.0386 0.0114 -0.0013 | 0.029 | 0.003 | 0.000 | 0.000 | 0.001 | -0.009 | 0.011 |
| 36.4 | A | -0.0209 0.0138 -0.0018 | 0.008 | 0.004 | 0.000 | 0.000 | 0.001 | -0.005 | 0.004 |
| 38.6 | A | -0.1146 0.0872 0.0064 | 0.217 | 0.126 | 0.001 | 0.009 | -0.012 | -0.165 | 0.114 |
| 39.4 | A | -0.0167 0.0160 -0.0040 | 0.004 | 0.004 | 0.000 | -0.001 | 0.001 | -0.004 | 0.003 |
| 39.9 | A | 0.0227 -0.0110 -0.0042 | 0.008 | 0.002 | 0.000 | 0.001 | -0.001 | -0.004 | 0.003 |
| 41.5 | A | -0.1212 -0.0017 -0.0053 | 0.210 | 0.000 | 0.000 | 0.000 | 0.009 | 0.003 | 0.070 |
| 42.0 | A | -0.0255 -0.1353 -0.0024 | 0.009 | 0.255 | 0.000 | 0.005 | 0.001 | 0.048 | 0.088 |
| 46.3 | A | 0.0614 -0.1141 0.0283 | 0.043 | 0.149 | 0.009 | -0.037 | 0.020 | -0.080 | 0.067 |
| 47.6 | A | -0.0623 0.0654 0.0257 | 0.042 | 0.046 | 0.007 | 0.018 | -0.017 | -0.044 | 0.032 |
| 48.6 | A | 0.0308 -0.0350 -0.0374 | 0.010 | 0.013 | 0.015 | 0.014 | -0.012 | -0.011 | 0.012 |
| 50.7 | A | -0.0070 -0.0537 0.0147 | 0.000 | 0.028 | 0.002 | -0.008 | -0.001 | 0.004 | 0.010 |
| 53.7 | A | -0.0343 -0.1002 -0.0131 | 0.010 | 0.086 | 0.001 | 0.011 | 0.004 | 0.029 | 0.032 |
| 54.4 | A | -0.0135 -0.0473 0.0153 | 0.002 | 0.019 | 0.002 | -0.006 | -0.002 | 0.005 | 0.007 |
| 55.4 | A | 0.0063 0.0003 -0.0024 | 0.000 | 0.000 | 0.000 | 0.000 | 0.000 | 0.000 | 0.000 |
| 56.2 | A | -0.0411 0.0403 0.0171 | 0.013 | 0.013 | 0.002 | 0.005 | -0.005 | -0.013 | 0.009 |
| 59.2 | A | 0.0043 0.0047 0.0179 | 0.000 | 0.000 | 0.002 | 0.001 | 0.001 | 0.000 | 0.001 |
| 59.9 | A | -0.0372 0.1031 -0.0134 | 0.009 | 0.073 | 0.001 | -0.009 | 0.003 | -0.026 | 0.028 |
| 60.4 | A | -0.0146 -0.0603 -0.0318 | 0.001 | 0.025 | 0.007 | 0.013 | 0.003 | 0.006 | 0.011 |
| 62.0 | A | 0.0343 0.0494 0.0450 | 0.008 | 0.016 | 0.013 | 0.014 | 0.010 | 0.011 | 0.012 |
| 62.6 | A | -0.1057 -0.1955 0.0177 | 0.070 | 0.240 | 0.002 | -0.022 | -0.012 | 0.130 | 0.104 |
| 63.6 | A | 0.0184 0.0615 0.0098 | 0.002 | 0.023 | 0.001 | 0.004 | 0.001 | 0.007 | 0.009 |
| 64.2 | A | 0.0131 -0.0956 0.0305 | 0.001 | 0.055 | 0.006 | -0.017 | 0.002 | -0.007 | 0.020 |
| 65.2 | A | 0.0206 0.0838 0.0396 | 0.002 | 0.041 | 0.009 | 0.019 | 0.005 | 0.010 | 0.017 |
| 66.3 | A | -0.0118 -0.0232 0.0027 | 0.001 | 0.003 | 0.000 | 0.000 | 0.000 | 0.002 | 0.001 |
| 67.4 | A | 0.0312 -0.0396 0.0388 | 0.005 | 0.008 | 0.008 | -0.008 | 0.007 | -0.007 | 0.007 |
| 68.0 | A | -0.0542 0.0474 -0.0117 | 0.016 | 0.012 | 0.001 | -0.003 | 0.003 | -0.014 | 0.009 |
| 69.0 | A | 0.0250 0.0061 -0.0217 | 0.003 | 0.000 | 0.002 | -0.001 | -0.003 | 0.001 | 0.002 |
| 70.0 | A | -0.0167 -0.0824 0.0239 | 0.001 | 0.034 | 0.003 | -0.010 | -0.002 | 0.007 | 0.013 |
| 70.6 | A | 0.0165 -0.0922 -0.0015 | 0.001 | 0.042 | 0.000 | 0.001 | 0.000 | -0.008 | 0.014 |
| 71.0 | A | 0.0520 0.0256 0.0001 | 0.013 | 0.003 | 0.000 | 0.000 | 0.000 | 0.007 | 0.005 |
| 72.2 | A | -0.0050 0.0313 -0.0128 | 0.000 | 0.005 | 0.001 | -0.002 | 0.000 | -0.001 | 0.002 |
| 72.5 | A | 0.0171 -0.0909 -0.0081 | 0.001 | 0.039 | 0.000 | 0.003 | -0.001 | -0.007 | 0.013 |
| 74.6 | A | 0.1311 -0.1778 0.0077 | 0.076 | 0.140 | 0.000 | -0.006 | 0.004 | -0.103 | 0.072 |
| 74.8 | A | -0.0188 0.0427 0.0229 | 0.002 | 0.008 | 0.002 | 0.004 | -0.002 | -0.004 | 0.004 |
| 76.0 | A | -0.0025 -0.0147 -0.0518 | 0.000 | 0.001 | 0.011 | 0.003 | 0.001 | 0.000 | 0.004 |
| 76.1 | A | -0.0021 -0.0558 0.0266 | 0.000 | 0.013 | 0.003 | -0.006 | 0.000 | 0.001 | 0.005 |
| 76.8 | A | -0.0017 0.0891 -0.0198 | 0.000 | 0.033 | 0.002 | -0.007 | 0.000 | -0.001 | 0.012 |
| 77.1 | A | 0.0576 -0.0222 0.0146 | 0.014 | 0.002 | 0.001 | -0.001 | 0.003 | -0.005 | 0.006 |
| 77.9 | A | -0.0349 0.0873 0.0001 | 0.005 | 0.031 | 0.000 | 0.000 | 0.000 | -0.012 | 0.012 |
| 78.7 | A | 0.1081 0.0360 0.0129 | 0.046 | 0.005 | 0.001 | 0.002 | 0.006 | 0.015 | 0.017 |
| 79.0 | A | 0.0737 -0.0325 -0.0019 | 0.021 | 0.004 | 0.000 | 0.000 | -0.001 | -0.009 | 0.009 |
| 81.2 | A | 0.1522 -0.0282 0.0056 | 0.086 | 0.003 | 0.000 | -0.001 | 0.003 | -0.016 | 0.030 |
| 81.7 | A | 0.0053 0.0599 0.0007 | 0.000 | 0.013 | 0.000 | 0.000 | 0.000 | 0.001 | 0.004 |
| 83.9 | A | -0.0430 0.0632 0.0096 | 0.006 | 0.014 | 0.000 | 0.002 | -0.001 | -0.009 | 0.007 |
| 84.6 | A | -0.0358 0.0281 0.0751 | 0.004 | 0.003 | 0.019 | 0.007 | -0.009 | -0.003 | 0.009 |
| 85.9 | A | 0.0129 0.0495 -0.0273 | 0.001 | 0.008 | 0.002 | -0.005 | -0.001 | 0.002 | 0.004 |
| 87.8 | A | -0.1193 -0.0798 0.0128 | 0.045 | 0.020 | 0.001 | -0.003 | -0.005 | 0.030 | 0.022 |
| 89.3 | A | 0.0275 0.0155 -0.0745 | 0.002 | 0.001 | 0.017 | -0.004 | -0.006 | 0.001 | 0.007 |
| 90.3 | A | -0.0600 -0.0698 -0.0267 | 0.011 | 0.015 | 0.002 | 0.006 | 0.005 | 0.013 | 0.009 |
| 92.9 | A | -0.0611 0.0026 -0.0106 | 0.011 | 0.000 | 0.000 | 0.000 | 0.002 | 0.000 | 0.004 |
| 93.7 | A | -0.0014 -0.0665 -0.0123 | 0.000 | 0.012 | 0.000 | 0.002 | 0.000 | 0.000 | 0.004 |
| 95.5 | A | 0.0050 -0.1819 0.0006 | 0.000 | 0.089 | 0.000 | 0.000 | 0.000 | -0.002 | 0.030 |
| 96.1 | A | 0.0157 0.0537 0.0339 | 0.001 | 0.008 | 0.003 | 0.005 | 0.001 | 0.002 | 0.004 |
| 96.7 | A | -0.0034 0.0926 -0.0088 | 0.000 | 0.023 | 0.000 | -0.002 | 0.000 | -0.001 | 0.008 |
| 97.1 | A | 0.0138 -0.1106 -0.1012 | 0.000 | 0.032 | 0.027 | 0.029 | -0.004 | -0.004 | 0.020 |
| 100.1 | A | 0.0116 -0.0022 0.0543 | 0.000 | 0.000 | 0.007 | 0.000 | 0.002 | 0.000 | 0.003 |
| 100.7 | A | -0.0100 0.0126 -0.0336 | 0.000 | 0.000 | 0.003 | -0.001 | 0.001 | 0.000 | 0.001 |
| 102.8 | A | 0.0021 -0.0045 0.0436 | 0.000 | 0.000 | 0.004 | 0.000 | 0.000 | 0.000 | 0.001 |
| 104.4 | A | 0.0379 0.1382 0.0481 | 0.003 | 0.043 | 0.005 | 0.015 | 0.004 | 0.012 | 0.017 |
| 105.3 | A | 0.0368 0.0915 0.0520 | 0.003 | 0.019 | 0.006 | 0.011 | 0.004 | 0.007 | 0.009 |
| 106.5 | A | 0.0032 0.0243 0.0229 | 0.000 | 0.001 | 0.001 | 0.001 | 0.000 | 0.000 | 0.001 |
| 108.4 | A | -0.0013 -0.0020 -0.0170 | 0.000 | 0.000 | 0.001 | 0.000 | 0.000 | 0.000 | 0.000 |
| 109.3 | A | -0.0093 -0.0056 0.1257 | 0.000 | 0.000 | 0.033 | -0.001 | -0.002 | 0.000 | 0.011 |
| 109.9 | A | 0.0053 0.0534 -0.1718 | 0.000 | 0.006 | 0.060 | -0.019 | -0.002 | 0.001 | 0.022 |
| 111.1 | A | 0.0183 0.0009 -0.0129 | 0.001 | 0.000 | 0.000 | 0.000 | 0.000 | 0.000 | 0.000 |
| 111.3 | A | -0.0642 0.0130 0.0437 | 0.008 | 0.000 | 0.004 | 0.001 | -0.006 | -0.002 | 0.004 |
| 112.5 | A | 0.0893 0.0155 0.0345 | 0.016 | 0.000 | 0.002 | 0.001 | 0.006 | 0.003 | 0.006 |
| 114.5 | A | -0.0216 -0.0307 0.0377 | 0.001 | 0.002 | 0.003 | -0.002 | -0.002 | 0.001 | 0.002 |
| 115.0 | A | 0.0379 0.0462 0.0326 | 0.003 | 0.004 | 0.002 | 0.003 | 0.002 | 0.003 | 0.003 |
| 116.0 | A | 0.0358 -0.0047 0.0348 | 0.002 | 0.000 | 0.002 | 0.000 | 0.002 | 0.000 | 0.002 |
| 116.8 | A | -0.0286 -0.0500 -0.0259 | 0.001 | 0.005 | 0.001 | 0.002 | 0.001 | 0.003 | 0.002 |
| 117.5 | A | -0.0303 0.0548 -0.1096 | 0.002 | 0.005 | 0.021 | -0.011 | 0.006 | -0.003 | 0.009 |
| 118.5 | A | -0.0345 0.1681 0.0184 | 0.002 | 0.050 | 0.001 | 0.005 | -0.001 | -0.010 | 0.017 |
| 119.6 | A | -0.0927 -0.0191 0.0145 | 0.015 | 0.001 | 0.000 | 0.000 | -0.002 | 0.003 | 0.005 |
| 120.3 | A | 0.0860 -0.0101 -0.0128 | 0.013 | 0.000 | 0.000 | 0.000 | -0.002 | -0.001 | 0.004 |
| 120.9 | A | -0.0279 -0.0144 0.0038 | 0.001 | 0.000 | 0.000 | 0.000 | 0.000 | 0.001 | 0.001 |
| 121.0 | A | 0.1113 0.1071 0.0129 | 0.021 | 0.019 | 0.000 | 0.002 | 0.002 | 0.020 | 0.013 |
| 123.2 | A | 0.0133 -0.2527 -0.0153 | 0.000 | 0.103 | 0.000 | 0.006 | 0.000 | -0.005 | 0.035 |
| 124.7 | A | -0.0817 0.0390 -0.0350 | 0.011 | 0.002 | 0.002 | -0.002 | 0.005 | -0.005 | 0.005 |
| 125.4 | A | 0.1216 -0.2746 0.0073 | 0.023 | 0.118 | 0.000 | -0.003 | 0.001 | -0.052 | 0.047 |
| 126.2 | A | -0.3094 -0.2078 0.0094 | 0.148 | 0.067 | 0.000 | -0.003 | -0.004 | 0.099 | 0.072 |
| 128.4 | A | 0.0025 0.0539 -0.0106 | 0.000 | 0.004 | 0.000 | -0.001 | 0.000 | 0.000 | 0.002 |
| 129.0 | A | -0.0609 -0.3276 -0.0206 | 0.005 | 0.159 | 0.001 | 0.010 | 0.002 | 0.029 | 0.055 |
| 130.7 | A | -0.0652 0.0857 0.0329 | 0.006 | 0.011 | 0.002 | 0.004 | -0.003 | -0.008 | 0.006 |
| 133.7 | A | -0.1460 0.0096 0.0522 | 0.029 | 0.000 | 0.004 | 0.001 | -0.010 | -0.002 | 0.011 |
| 134.4 | A | -0.0218 -0.0413 0.1128 | 0.001 | 0.002 | 0.017 | -0.006 | -0.003 | 0.001 | 0.007 |
| 135.2 | A | 0.1166 -0.0162 0.0053 | 0.018 | 0.000 | 0.000 | 0.000 | 0.001 | -0.003 | 0.006 |
| 135.7 | A | 0.0256 -0.1015 0.1005 | 0.001 | 0.014 | 0.013 | -0.014 | 0.003 | -0.003 | 0.009 |
| 136.4 | A | 0.0256 -0.0008 0.1150 | 0.001 | 0.000 | 0.017 | 0.000 | 0.004 | 0.000 | 0.006 |
| 140.7 | A | -0.0032 0.0098 0.2251 | 0.000 | 0.000 | 0.063 | 0.003 | -0.001 | 0.000 | 0.021 |
| 142.3 | A | 0.2022 0.0276 0.0930 | 0.050 | 0.001 | 0.011 | 0.003 | 0.023 | 0.007 | 0.020 |
| 143.1 | A | 0.0678 -0.0153 -0.0890 | 0.006 | 0.000 | 0.010 | 0.002 | -0.007 | -0.001 | 0.005 |
| 145.6 | A | 0.0424 0.0036 0.3280 | 0.002 | 0.000 | 0.125 | 0.001 | 0.016 | 0.000 | 0.042 |
| 146.4 | A | 0.0065 -0.0254 -0.3067 | 0.000 | 0.001 | 0.108 | 0.009 | -0.002 | 0.000 | 0.036 |
| 146.9 | A | -0.0581 -0.1137 -0.0994 | 0.004 | 0.015 | 0.011 | 0.013 | 0.007 | 0.008 | 0.010 |
| 147.5 | A | -0.0278 -0.0703 0.1455 | 0.001 | 0.006 | 0.024 | -0.012 | -0.005 | 0.002 | 0.010 |
| 148.1 | A | 0.0908 -0.0103 -0.0494 | 0.009 | 0.000 | 0.003 | 0.001 | -0.005 | -0.001 | 0.004 |
| 148.9 | A | -0.0555 -0.0910 -0.0601 | 0.003 | 0.009 | 0.004 | 0.006 | 0.004 | 0.006 | 0.006 |
| 150.5 | A | 0.0539 0.0902 0.1719 | 0.003 | 0.009 | 0.032 | 0.017 | 0.010 | 0.005 | 0.015 |
| 151.0 | A | -0.1191 -0.1085 0.1251 | 0.015 | 0.013 | 0.017 | -0.015 | -0.016 | 0.014 | 0.015 |
| 152.2 | A | 0.0866 0.0177 0.2213 | 0.008 | 0.000 | 0.052 | 0.004 | 0.020 | 0.002 | 0.020 |
| 153.3 | A | -0.3022 0.0948 0.2875 | 0.096 | 0.009 | 0.086 | 0.029 | -0.091 | -0.030 | 0.064 |
| 155.9 | A | 0.2544 -0.0587 0.6939 | 0.066 | 0.003 | 0.488 | -0.041 | 0.179 | -0.015 | 0.186 |
| 158.7 | A | 0.0977 -0.0907 -0.1532 | 0.009 | 0.008 | 0.023 | 0.014 | -0.015 | -0.009 | 0.013 |
| 159.6 | A | 0.1000 0.4106 -0.1176 | 0.010 | 0.163 | 0.013 | -0.047 | -0.011 | 0.040 | 0.062 |
| 161.0 | A | 0.3859 -0.2424 -0.2780 | 0.141 | 0.056 | 0.073 | 0.064 | -0.102 | -0.089 | 0.090 |
| 161.9 | A | -0.1091 0.0372 0.0140 | 0.011 | 0.001 | 0.000 | 0.000 | -0.001 | -0.004 | 0.004 |
| 162.8 | A | 0.0500 -0.2335 -0.1288 | 0.002 | 0.051 | 0.015 | 0.028 | -0.006 | -0.011 | 0.023 |
| 165.0 | A | -0.2683 0.2026 -0.0241 | 0.065 | 0.037 | 0.001 | -0.004 | 0.006 | -0.049 | 0.034 |
| 166.2 | A | 0.2594 -0.0493 -0.1693 | 0.060 | 0.002 | 0.026 | 0.007 | -0.039 | -0.011 | 0.029 |
| 166.6 | A | -0.1371 0.1619 -0.3143 | 0.017 | 0.023 | 0.088 | -0.045 | 0.038 | -0.020 | 0.042 |
| 168.2 | A | 0.2929 0.1790 0.2044 | 0.075 | 0.028 | 0.036 | 0.032 | 0.052 | 0.046 | 0.046 |
| 169.0 | A | 0.1472 0.4105 -0.1761 | 0.019 | 0.145 | 0.027 | -0.062 | -0.022 | 0.052 | 0.063 |
| 171.5 | A | -0.2344 -0.0352 0.1032 | 0.046 | 0.001 | 0.009 | -0.003 | -0.020 | 0.007 | 0.019 |
| 174.1 | A | 0.1481 -0.0004 -0.0230 | 0.018 | 0.000 | 0.000 | 0.000 | -0.003 | 0.000 | 0.006 |
| 177.6 | A | 0.3086 -0.1392 -0.1151 | 0.074 | 0.015 | 0.010 | 0.012 | -0.028 | -0.034 | 0.033 |
| 179.1 | A | 0.0153 -0.0242 -0.0961 | 0.000 | 0.000 | 0.007 | 0.002 | -0.001 | 0.000 | 0.003 |
| 182.4 | A | -0.1774 -0.2398 -0.3154 | 0.023 | 0.043 | 0.074 | 0.056 | 0.041 | 0.031 | 0.046 |
| 183.1 | A | 0.0142 -0.1654 0.0236 | 0.000 | 0.020 | 0.000 | -0.003 | 0.000 | -0.002 | 0.007 |
| 184.9 | A | 0.1340 0.4480 -0.2475 | 0.013 | 0.144 | 0.044 | -0.080 | -0.024 | 0.043 | 0.067 |
| 186.7 | A | -0.2152 0.0479 0.0281 | 0.033 | 0.002 | 0.001 | 0.001 | -0.004 | -0.007 | 0.012 |
| 187.5 | A | 0.0041 0.1002 0.1873 | 0.000 | 0.007 | 0.025 | 0.013 | 0.001 | 0.000 | 0.011 |
| 191.9 | A | 0.0066 0.2102 0.1762 | 0.000 | 0.030 | 0.021 | 0.025 | 0.001 | 0.001 | 0.017 |
| 192.4 | A | -0.0255 0.3284 0.5667 | 0.000 | 0.072 | 0.213 | 0.124 | -0.010 | -0.006 | 0.095 |
| 193.5 | A | -0.0058 -0.3264 0.2039 | 0.000 | 0.070 | 0.027 | -0.044 | -0.001 | 0.001 | 0.032 |
| 194.3 | A | -0.0516 -0.1100 0.3993 | 0.002 | 0.008 | 0.104 | -0.029 | -0.013 | 0.004 | 0.038 |
| 195.9 | A | 0.1876 -0.2477 0.3901 | 0.023 | 0.039 | 0.098 | -0.062 | 0.047 | -0.030 | 0.053 |
| 197.1 | A | 0.0504 0.1213 -0.0725 | 0.002 | 0.009 | 0.003 | -0.006 | -0.002 | 0.004 | 0.005 |
| 197.5 | A | 0.0478 -0.0440 -0.7341 | 0.001 | 0.001 | 0.340 | 0.020 | -0.022 | -0.001 | 0.114 |
| 198.4 | A | -0.0254 0.0238 0.1558 | 0.000 | 0.000 | 0.015 | 0.002 | -0.002 | 0.000 | 0.005 |
| 199.2 | A | -0.0580 0.0156 -0.1549 | 0.002 | 0.000 | 0.015 | -0.002 | 0.006 | -0.001 | 0.006 |
| 199.8 | A | 0.2007 -0.0599 -0.2137 | 0.025 | 0.002 | 0.028 | 0.008 | -0.026 | -0.007 | 0.018 |
| 201.8 | A | 0.0572 -0.0544 0.8261 | 0.002 | 0.002 | 0.412 | -0.027 | 0.029 | -0.002 | 0.139 |
| 204.6 | A | 0.0013 0.0218 -0.6021 | 0.000 | 0.000 | 0.213 | -0.008 | 0.000 | 0.000 | 0.071 |
| 204.9 | A | -0.0208 0.1698 0.2958 | 0.000 | 0.017 | 0.051 | 0.029 | -0.004 | -0.002 | 0.023 |
| 206.9 | A | -0.0047 -0.0231 -0.7172 | 0.000 | 0.000 | 0.295 | 0.010 | 0.002 | 0.000 | 0.099 |
| 208.2 | A | -0.1353 -0.1023 0.1665 | 0.010 | 0.006 | 0.016 | -0.010 | -0.013 | 0.008 | 0.011 |
| 209.0 | A | -0.2042 0.0454 0.0770 | 0.023 | 0.001 | 0.003 | 0.002 | -0.009 | -0.005 | 0.009 |
| 209.5 | A | 0.1270 0.0034 0.2072 | 0.009 | 0.000 | 0.024 | 0.000 | 0.015 | 0.000 | 0.011 |
| 216.3 | A | -0.0228 0.0733 -0.0279 | 0.000 | 0.003 | 0.000 | -0.001 | 0.000 | -0.001 | 0.001 |
| 221.2 | A | -0.0297 -0.0459 -0.2279 | 0.000 | 0.001 | 0.026 | 0.005 | 0.003 | 0.001 | 0.009 |
| 223.4 | A | -0.1191 0.0388 0.0518 | 0.007 | 0.001 | 0.001 | 0.001 | -0.003 | -0.002 | 0.003 |
| 225.7 | A | 0.0153 0.1199 -0.1326 | 0.000 | 0.007 | 0.008 | -0.008 | -0.001 | 0.001 | 0.005 |
| 226.7 | A | -0.0108 0.0479 0.2836 | 0.000 | 0.001 | 0.038 | 0.006 | -0.001 | 0.000 | 0.013 |
| 229.8 | A | -0.0907 0.0945 -0.3612 | 0.004 | 0.004 | 0.061 | -0.016 | 0.015 | -0.004 | 0.023 |
| 231.7 | A | 0.1268 -0.1447 -0.0532 | 0.007 | 0.010 | 0.001 | 0.004 | -0.003 | -0.008 | 0.006 |
| 234.4 | A | 0.2070 0.1150 -0.0198 | 0.019 | 0.006 | 0.000 | -0.001 | -0.002 | 0.011 | 0.008 |
| 237.1 | A | 0.0540 -0.1395 0.1282 | 0.001 | 0.009 | 0.007 | -0.008 | 0.003 | -0.003 | 0.006 |
| 237.8 | A | -0.1884 -0.3225 -0.0468 | 0.015 | 0.045 | 0.001 | 0.007 | 0.004 | 0.026 | 0.021 |
| 241.4 | A | 0.0449 0.2683 0.0430 | 0.001 | 0.030 | 0.001 | 0.005 | 0.001 | 0.005 | 0.011 |
| 244.0 | A | -0.0534 0.0135 -0.0257 | 0.001 | 0.000 | 0.000 | 0.000 | 0.001 | 0.000 | 0.001 |
| 252.3 | A | 0.1847 0.3216 0.0117 | 0.013 | 0.040 | 0.000 | 0.001 | 0.001 | 0.023 | 0.018 |
| 253.0 | A | -0.2716 -0.4896 0.0642 | 0.028 | 0.092 | 0.002 | -0.012 | -0.007 | 0.051 | 0.041 |
| 257.6 | A | -0.0307 -0.0635 0.0380 | 0.000 | 0.001 | 0.001 | -0.001 | 0.000 | 0.001 | 0.001 |
| 259.9 | A | -0.0083 -0.0157 -0.0721 | 0.000 | 0.000 | 0.002 | 0.000 | 0.000 | 0.000 | 0.001 |
| 266.8 | A | 0.0248 0.0298 0.0731 | 0.000 | 0.000 | 0.002 | 0.001 | 0.001 | 0.000 | 0.001 |
| 273.0 | A | 0.0460 0.0172 0.1310 | 0.001 | 0.000 | 0.006 | 0.001 | 0.002 | 0.000 | 0.002 |
| 275.3 | A | -0.3268 0.0548 0.0514 | 0.035 | 0.001 | 0.001 | 0.001 | -0.005 | -0.006 | 0.012 |
| 276.1 | A | -0.0324 0.0081 -0.0982 | 0.000 | 0.000 | 0.003 | 0.000 | 0.001 | 0.000 | 0.001 |
| 276.1 | A | -0.1060 -0.0051 -0.0939 | 0.004 | 0.000 | 0.003 | 0.000 | 0.003 | 0.000 | 0.002 |
| 278.2 | A | 0.0138 0.2140 0.0095 | 0.000 | 0.015 | 0.000 | 0.001 | 0.000 | 0.001 | 0.005 |
| 278.6 | A | -0.0083 0.0132 -0.1804 | 0.000 | 0.000 | 0.010 | -0.001 | 0.000 | 0.000 | 0.003 |
| 280.8 | A | 0.0129 -0.0138 0.1714 | 0.000 | 0.000 | 0.009 | -0.001 | 0.001 | 0.000 | 0.003 |
| 290.2 | A | -0.3989 0.5706 -0.0184 | 0.046 | 0.095 | 0.000 | -0.003 | 0.002 | -0.066 | 0.047 |
| 291.7 | A | -0.0728 0.1440 0.1561 | 0.002 | 0.006 | 0.007 | 0.006 | -0.003 | -0.003 | 0.005 |
| 295.3 | A | -0.2869 -0.5443 -0.1065 | 0.023 | 0.084 | 0.003 | 0.016 | 0.009 | 0.044 | 0.037 |
| 295.7 | A | -0.0888 -0.2303 0.2811 | 0.002 | 0.015 | 0.022 | -0.018 | -0.007 | 0.006 | 0.013 |
| 296.7 | A | 0.0247 0.0349 -0.1285 | 0.000 | 0.000 | 0.005 | -0.001 | -0.001 | 0.000 | 0.002 |
| 298.7 | A | -0.7966 0.1588 -0.0300 | 0.175 | 0.007 | 0.000 | -0.001 | 0.007 | -0.035 | 0.061 |
| 300.8 | A | 0.4716 -0.0342 -0.0149 | 0.060 | 0.000 | 0.000 | 0.000 | -0.002 | -0.004 | 0.020 |
| 302.1 | A | -0.0220 0.3768 0.0105 | 0.000 | 0.038 | 0.000 | 0.001 | 0.000 | -0.002 | 0.013 |
| 306.7 | A | -0.2808 0.1195 0.0155 | 0.021 | 0.004 | 0.000 | 0.000 | -0.001 | -0.009 | 0.008 |
| 309.5 | A | -0.0003 -0.0566 -0.0138 | 0.000 | 0.001 | 0.000 | 0.000 | 0.000 | 0.000 | 0.000 |
| 311.3 | A | -0.0785 0.0690 0.1404 | 0.002 | 0.001 | 0.005 | 0.002 | -0.003 | -0.001 | 0.003 |
| 313.0 | A | 0.0176 -0.5924 0.0001 | 0.000 | 0.088 | 0.000 | 0.000 | 0.000 | -0.003 | 0.029 |
| 314.4 | A | 0.5376 0.0320 -0.0230 | 0.072 | 0.000 | 0.000 | 0.000 | -0.003 | 0.004 | 0.024 |
| 314.8 | A | 0.0112 0.1623 0.0186 | 0.000 | 0.007 | 0.000 | 0.001 | 0.000 | 0.000 | 0.002 |
| 321.8 | A | 0.3497 0.1395 0.0231 | 0.029 | 0.005 | 0.000 | 0.001 | 0.002 | 0.012 | 0.011 |
| 324.3 | A | 0.1016 0.3667 0.0891 | 0.002 | 0.031 | 0.002 | 0.008 | 0.002 | 0.009 | 0.012 |
| 327.9 | A | 0.1135 0.3682 -0.3260 | 0.003 | 0.031 | 0.024 | -0.027 | -0.008 | 0.010 | 0.019 |
| 328.5 | A | -0.2151 -0.3859 -0.1694 | 0.011 | 0.034 | 0.007 | 0.015 | 0.008 | 0.019 | 0.017 |
| 332.9 | A | -0.4354 0.0069 0.0008 | 0.042 | 0.000 | 0.000 | 0.000 | 0.000 | -0.001 | 0.014 |
| 359.1 | A | -0.5207 0.2187 0.0249 | 0.052 | 0.009 | 0.000 | 0.001 | -0.002 | -0.022 | 0.020 |
| 372.8 | A | 0.0150 -0.0410 0.3353 | 0.000 | 0.000 | 0.020 | -0.002 | 0.001 | 0.000 | 0.007 |
| 426.4 | A | 0.1755 0.6655 0.0066 | 0.004 | 0.060 | 0.000 | 0.001 | 0.000 | 0.016 | 0.021 |

With ε∞, the static permittivity is:

```
 9.060   0.159  -0.018
 0.159  10.931   0.082
-0.018   0.082  10.396
```

Its principal values are 9.05, 10.38 and 10.96, with a mean of 10.13, of which the lattice gives 45%. It is the value at fixed cell shape, harmonic and at 0 K.

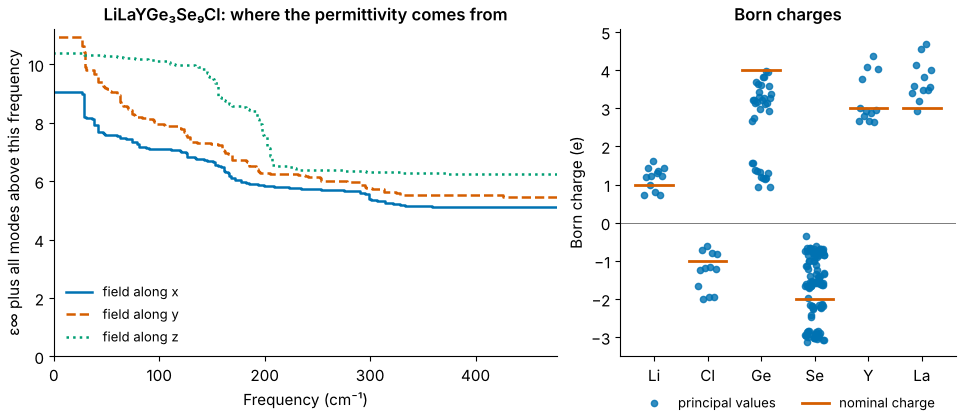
Left: the diagonal entries of the permittivity of ordering F1-4 (P1), as ε∞ plus what each real polar mode adds, summed from the highest mode down, so that they reach the static values at zero frequency. Right: the three principal values of the Born charge of each site, by element.

#### Longitudinal modes

A long longitudinal wave of polarisation carries its own field, which stiffens it. For a wave along the unit vector q, the dynamical matrix gains 4π(e²/4πε₀) (q·p)(q·p)′/(V q·ε∞·q) between any two polar modes. The table has the polar modes' frequencies in cm⁻¹, in order, without that field and for waves along each axis. A row needn't be one mode throughout, since the field mixes them.

| No field | q along x | q along y | q along z |
| --- | --- | --- | --- |
| 26.9 | 27.0 | 27.2 | 27.0 |
| 28.8 | 29.2 | 28.9 | 28.8 |
| 29.2 | 29.9 | 29.9 | 29.2 |
| 30.4 | 30.5 | 30.8 | 30.4 |
| 35.3 | 35.4 | 35.3 | 35.3 |
| 36.4 | 36.4 | 36.4 | 36.4 |
| 38.6 | 39.0 | 38.8 | 38.6 |
| 39.4 | 39.4 | 39.4 | 39.4 |
| 39.9 | 39.9 | 39.9 | 39.9 |
| 41.5 | 41.9 | 41.5 | 41.5 |
| 42.0 | 42.3 | 42.5 | 42.0 |
| 46.3 | 46.4 | 46.6 | 46.3 |
| 47.6 | 47.7 | 47.7 | 47.6 |
| 48.6 | 48.6 | 48.6 | 48.6 |
| 50.7 | 50.7 | 50.8 | 50.7 |
| 53.7 | 53.8 | 53.9 | 53.7 |
| 54.4 | 54.4 | 54.5 | 54.4 |
| 55.4 | 55.4 | 55.4 | 55.4 |
| 56.2 | 56.2 | 56.2 | 56.2 |
| 59.2 | 59.2 | 59.2 | 59.2 |
| 59.9 | 60.0 | 60.1 | 59.9 |
| 60.4 | 60.4 | 60.4 | 60.4 |
| 62.0 | 62.0 | 62.0 | 62.0 |
| 62.6 | 62.9 | 63.2 | 62.6 |
| 63.6 | 63.6 | 63.7 | 63.6 |
| 64.2 | 64.2 | 64.5 | 64.2 |
| 65.2 | 65.2 | 65.5 | 65.3 |
| 66.3 | 66.3 | 66.4 | 66.3 |
| 67.4 | 67.4 | 67.4 | 67.4 |
| 68.0 | 68.1 | 68.1 | 68.0 |
| 69.0 | 69.0 | 69.0 | 69.0 |
| 70.0 | 70.0 | 70.1 | 70.0 |
| 70.6 | 70.6 | 70.8 | 70.6 |
| 71.0 | 71.0 | 71.0 | 71.0 |
| 72.2 | 72.2 | 72.2 | 72.2 |
| 72.5 | 72.5 | 72.6 | 72.5 |
| 74.6 | 74.8 | 74.7 | 74.6 |
| 74.8 | 74.9 | 75.3 | 74.8 |
| 76.0 | 76.0 | 76.0 | 76.0 |
| 76.1 | 76.1 | 76.2 | 76.1 |
| 76.8 | 76.8 | 77.0 | 76.8 |
| 77.1 | 77.1 | 77.1 | 77.1 |
| 77.9 | 78.0 | 78.2 | 77.9 |
| 78.7 | 78.8 | 78.7 | 78.7 |
| 79.0 | 79.2 | 79.1 | 79.0 |
| 81.2 | 81.7 | 81.2 | 81.2 |
| 81.7 | 81.8 | 81.8 | 81.7 |
| 83.9 | 84.0 | 84.0 | 83.9 |
| 84.6 | 84.6 | 84.6 | 84.6 |
| 85.9 | 85.9 | 85.9 | 85.9 |
| 87.8 | 88.1 | 87.9 | 87.8 |
| 89.3 | 89.4 | 89.3 | 89.4 |
| 90.3 | 90.3 | 90.3 | 90.3 |
| 92.9 | 93.0 | 92.9 | 92.9 |
| 93.7 | 93.7 | 93.8 | 93.7 |
| 95.5 | 95.5 | 95.8 | 95.5 |
| 96.1 | 96.1 | 96.2 | 96.1 |
| 96.7 | 96.7 | 96.8 | 96.7 |
| 97.1 | 97.1 | 97.4 | 97.2 |
| 100.1 | 100.1 | 100.1 | 100.2 |
| 100.7 | 100.7 | 100.7 | 100.7 |
| 102.8 | 102.8 | 102.8 | 102.8 |
| 104.4 | 104.4 | 104.6 | 104.4 |
| 105.3 | 105.3 | 105.4 | 105.3 |
| 106.5 | 106.5 | 106.5 | 106.5 |
| 108.4 | 108.4 | 108.4 | 108.4 |
| 109.3 | 109.3 | 109.3 | 109.4 |
| 109.9 | 109.9 | 110.0 | 110.2 |
| 111.1 | 111.1 | 111.1 | 111.1 |
| 111.3 | 111.4 | 111.3 | 111.4 |
| 112.5 | 112.6 | 112.5 | 112.5 |
| 114.5 | 114.5 | 114.5 | 114.5 |
| 115.0 | 115.0 | 115.0 | 115.0 |
| 116.0 | 116.0 | 116.0 | 116.0 |
| 116.8 | 116.8 | 116.8 | 116.8 |
| 117.5 | 117.5 | 117.5 | 117.6 |
| 118.5 | 118.5 | 118.7 | 118.5 |
| 119.6 | 119.7 | 119.7 | 119.7 |
| 120.3 | 120.4 | 120.3 | 120.3 |
| 120.9 | 120.9 | 120.9 | 120.9 |
| 121.0 | 121.1 | 121.0 | 121.0 |
| 123.2 | 123.2 | 123.7 | 123.2 |
| 124.7 | 124.7 | 124.7 | 124.7 |
| 125.4 | 125.5 | 125.8 | 125.4 |
| 126.2 | 127.5 | 126.9 | 126.2 |
| 128.4 | 128.4 | 128.4 | 128.4 |
| 129.0 | 129.1 | 130.5 | 129.0 |
| 130.7 | 130.8 | 131.4 | 130.7 |
| 133.7 | 134.0 | 133.7 | 133.7 |
| 134.4 | 134.4 | 134.4 | 134.4 |
| 135.2 | 135.4 | 135.3 | 135.2 |
| 135.7 | 135.7 | 135.9 | 135.8 |
| 136.4 | 136.4 | 136.4 | 136.4 |
| 140.7 | 140.7 | 140.7 | 140.9 |
| 142.3 | 142.7 | 142.3 | 142.3 |
| 143.1 | 143.2 | 143.1 | 143.1 |
| 145.6 | 145.6 | 145.6 | 145.9 |
| 146.4 | 146.4 | 146.4 | 146.8 |
| 146.9 | 147.0 | 147.0 | 147.1 |
| 147.5 | 147.5 | 147.6 | 147.7 |
| 148.1 | 148.1 | 148.1 | 148.1 |
| 148.9 | 148.9 | 149.0 | 148.9 |
| 150.5 | 150.5 | 150.5 | 150.6 |
| 151.0 | 151.1 | 151.1 | 151.0 |
| 152.2 | 152.2 | 152.2 | 152.3 |
| 153.3 | 154.0 | 153.4 | 153.6 |
| 155.9 | 156.5 | 155.9 | 158.2 |
| 158.7 | 158.7 | 158.7 | 159.1 |
| 159.6 | 159.6 | 160.3 | 159.8 |
| 161.0 | 161.8 | 161.6 | 161.8 |
| 161.9 | 162.4 | 161.9 | 161.9 |
| 162.8 | 162.8 | 163.4 | 163.0 |
| 165.0 | 165.4 | 165.4 | 165.0 |
| 166.2 | 166.5 | 166.3 | 166.3 |
| 166.6 | 167.1 | 166.9 | 167.3 |
| 168.2 | 168.8 | 168.3 | 168.5 |
| 169.0 | 170.0 | 171.3 | 169.6 |
| 171.5 | 172.6 | 171.7 | 171.6 |
| 174.1 | 174.5 | 174.1 | 174.1 |
| 177.6 | 179.1 | 177.8 | 177.7 |
| 179.1 | 179.3 | 179.1 | 179.1 |
| 182.4 | 182.9 | 182.6 | 182.7 |
| 183.1 | 183.1 | 183.3 | 183.1 |
| 184.9 | 185.2 | 186.6 | 185.2 |
| 186.7 | 187.5 | 186.9 | 186.7 |
| 187.5 | 187.7 | 187.8 | 187.6 |
| 191.9 | 191.9 | 192.0 | 192.0 |
| 192.4 | 192.4 | 192.9 | 193.0 |
| 193.5 | 193.5 | 194.2 | 193.6 |
| 194.3 | 194.3 | 195.1 | 194.7 |
| 195.9 | 196.4 | 196.8 | 196.2 |
| 197.1 | 197.1 | 197.4 | 197.1 |
| 197.5 | 197.5 | 198.3 | 198.3 |
| 198.4 | 198.4 | 199.0 | 198.9 |
| 199.2 | 199.2 | 199.2 | 199.4 |
| 199.8 | 200.4 | 200.0 | 200.0 |
| 201.8 | 201.9 | 201.9 | 203.4 |
| 204.6 | 204.6 | 204.6 | 204.8 |
| 204.9 | 204.9 | 205.4 | 206.0 |
| 206.9 | 206.9 | 207.0 | 208.2 |
| 208.2 | 208.4 | 208.4 | 209.0 |
| 209.0 | 209.3 | 209.0 | 209.4 |
| 209.5 | 210.1 | 209.5 | 216.3 |
| 216.3 | 216.3 | 216.3 | 220.3 |
| 221.2 | 221.3 | 221.3 | 223.4 |
| 223.4 | 223.6 | 223.4 | 224.4 |
| 225.7 | 225.7 | 225.8 | 225.9 |
| 226.7 | 226.7 | 226.7 | 228.3 |
| 229.8 | 229.9 | 229.9 | 231.7 |
| 231.7 | 231.9 | 231.9 | 234.4 |
| 234.4 | 234.8 | 234.5 | 236.4 |
| 237.1 | 237.1 | 237.1 | 237.8 |
| 237.8 | 238.2 | 238.6 | 241.0 |
| 241.4 | 241.4 | 242.1 | 242.3 |
| 244.0 | 244.0 | 244.0 | 244.1 |
| 252.3 | 252.5 | 252.5 | 252.3 |
| 253.0 | 253.8 | 255.9 | 253.1 |
| 257.6 | 257.6 | 257.7 | 257.6 |
| 259.9 | 259.9 | 259.9 | 260.0 |
| 266.8 | 266.8 | 266.8 | 266.8 |
| 273.0 | 273.0 | 273.0 | 273.2 |
| 275.3 | 275.9 | 275.3 | 275.4 |
| 276.1 | 276.1 | 276.1 | 276.1 |
| 276.1 | 276.3 | 276.1 | 276.3 |
| 278.2 | 278.2 | 278.5 | 278.2 |
| 278.6 | 278.6 | 278.6 | 278.9 |
| 280.8 | 280.8 | 280.8 | 281.2 |
| 290.2 | 290.9 | 291.4 | 290.2 |
| 291.7 | 291.7 | 292.0 | 291.9 |
| 295.3 | 295.6 | 295.7 | 295.4 |
| 295.7 | 295.8 | 296.7 | 296.4 |
| 296.7 | 296.8 | 297.7 | 297.3 |
| 298.7 | 300.1 | 299.1 | 298.7 |
| 300.8 | 302.1 | 300.8 | 300.8 |
| 302.1 | 304.5 | 303.6 | 302.1 |
| 306.7 | 308.0 | 306.9 | 306.7 |
| 309.5 | 309.5 | 309.5 | 309.5 |
| 311.3 | 311.3 | 311.3 | 311.5 |
| 313.0 | 313.0 | 314.4 | 313.0 |
| 314.4 | 314.8 | 314.6 | 314.4 |
| 314.8 | 317.4 | 316.6 | 314.8 |
| 321.8 | 323.3 | 321.9 | 321.8 |
| 324.3 | 324.6 | 325.2 | 324.3 |
| 327.9 | 328.0 | 328.2 | 328.3 |
| 328.5 | 329.1 | 332.7 | 329.3 |
| 332.9 | 335.7 | 332.9 | 332.9 |
| 359.1 | 361.9 | 359.6 | 359.1 |
| 372.8 | 372.8 | 372.8 | 373.5 |
| 426.4 | 426.7 | 429.3 | 426.4 |

The Lyddane–Sachs–Teller relation checks the bookkeeping: the product of the squared frequencies with the field, over that without it, has to equal ε(0)/ε∞ along q. Along x the product is 1.776, and 9.060/5.102 = 1.776. Along y the product is 2.000, and 10.931/5.466 = 2.000. Along z the product is 1.664, and 10.396/6.247 = 1.664.

Over all directions the highest polar vibration reaches 430 cm⁻¹, against 426 without the field.

#### Error bars

The response was calculated again on the same structure in HSE06, from a mesh of 2×2×2, to see how much rests on the functional. That run printed:

```
  ε∞ (high-frequency dielectric tensor):
        4.780420    -0.110557    -0.000600
       -0.110557     5.063080     0.007786
       -0.000600     0.007786     5.807549
  Born effective charges Z* (e; rows j = field, columns β = displacement):
    site 0:
         1.27091    0.13353   -0.04984
         0.05607    1.34674    0.00223
        -0.06430   -0.02471    0.73852
    site 1:
         1.24828    0.08230   -0.01236
        -0.18724    1.59968   -0.01902
        -0.00605   -0.00470    1.00137
    site 2:
         1.01260   -0.02157    0.00356
         0.55896    1.14961   -0.00253
         0.00511   -0.00320    1.29899
    site 3:
         1.28495    0.13305    0.04551
         0.05386    1.35389   -0.01830
         0.06481    0.01876    0.73023
    site 4:
        -1.34135   -0.20840    0.00630
        -0.11895   -1.51853    0.00298
        -0.02388   -0.01796   -0.71133
    site 5:
        -1.84826   -0.33376    0.02519
        -0.22754   -1.31572    0.01512
         0.01194    0.01362   -0.60455
    site 6:
        -1.15677   -0.07299    0.04984
        -0.06992   -1.74975   -0.43299
        -0.01734   -0.35500   -0.97678
    site 7:
        -1.19336   -0.05504   -0.07718
        -0.05670   -1.71538    0.45995
        -0.02213    0.36164   -1.03732
    site 8:
         2.45879   -0.72916    0.27656
        -0.46367    1.95020    0.00947
         0.30023   -0.12058    2.98768
    site 9:
         2.50540   -0.75101   -0.21689
        -0.43717    1.93795   -0.02417
        -0.30511    0.02337    3.01919
    site 10:
         1.41640    0.09951   -0.26753
        -0.26387    3.49297    0.00650
        -0.16180    0.29186    3.22528
    site 11:
         1.39618    0.08379    0.24353
        -0.34799    3.48948    0.13643
         0.18837   -0.26795    3.20068
    site 12:
         2.64966    1.10171    0.00838
         1.00442    1.62591    0.09661
         0.06509    0.03860    3.34533
    site 13:
         2.53583    0.90553   -0.21364
         0.90377    2.01975   -0.20845
        -0.27790   -0.08990    3.27937
    site 14:
         3.02398   -1.34730   -0.11598
        -0.89491    1.87420    0.07007
         0.00338    0.01963    3.25692
    site 15:
         2.98696   -1.36953    0.04173
        -0.90084    1.89341   -0.04603
        -0.02209    0.03661    3.29573
    site 16:
         1.16331    0.06342    0.00834
        -0.42451    3.82597   -0.04399
         0.03846   -0.03190    3.15242
    site 17:
         1.18030    0.07133    0.01749
        -0.34529    3.82555   -0.07722
        -0.05449    0.02638    3.17052
    site 18:
         2.50113    0.89894    0.23380
         0.91666    2.03232    0.21269
         0.26918    0.12864    3.23578
    site 19:
         2.58874    1.09788    0.01090
         1.02364    1.64092   -0.05091
        -0.03636   -0.08522    3.32752
    site 20:
        -0.72486    0.01553    0.07382
         0.09285   -1.63370   -0.03820
         0.14665    0.05911   -2.87603
    site 21:
        -0.57987    0.45154    0.07932
         0.21686   -0.89454    0.01970
         0.06045    0.05041   -2.86325
    site 22:
        -1.39350   -0.46204    0.04655
        -0.38585   -0.91206    0.02817
        -0.00265    0.00668   -2.89041
    site 23:
        -1.44954   -0.42071    0.16886
        -0.45252   -1.01087   -0.03457
         0.02411   -0.10514   -3.03808
    site 24:
        -1.12932    0.18864    0.15314
         0.03161   -0.86312   -0.04315
         0.00501   -0.01232   -2.82710
    site 25:
        -1.27710    0.09678   -0.00346
         0.29008   -1.90705   -0.00125
        -0.00698   -0.00499   -2.93771
    site 26:
        -2.50684    0.48620   -0.36332
         0.57821   -1.39124   -0.15637
        -0.42055   -0.18911   -1.60720
    site 27:
        -2.50279    0.48638    0.35977
         0.58196   -1.38571    0.15458
         0.43089    0.19323   -1.62743
    site 28:
        -1.85009    0.55485   -0.43812
         0.48355   -1.66681    0.64422
        -0.45564    1.09631   -1.47756
    site 29:
        -1.77078    0.78764    0.04468
         0.49258   -1.08463    0.04316
         0.03818    0.05454   -1.56778
    site 30:
        -1.76343   -0.50941   -0.38228
        -0.69342   -1.55702    0.16209
        -0.62336    0.23587   -1.46496
    site 31:
        -1.80090   -0.53386    0.38994
        -0.71874   -1.54079   -0.15416
         0.62373   -0.24682   -1.47208
    site 32:
        -1.75483   -0.81528    0.06174
        -0.44830   -1.16924   -0.04441
         0.01599    0.00230   -1.60054
    site 33:
        -1.71944   -0.83782   -0.12631
        -0.46847   -1.20334    0.02962
        -0.01094    0.04955   -1.54305
    site 34:
        -0.79852   -0.12707    0.07408
         0.06587   -2.23049    0.11286
        -0.00976   -0.05219   -1.55950
    site 35:
        -0.69769   -0.14096   -0.04319
         0.13840   -2.18533   -0.13135
        -0.00200   -0.08425   -1.61693
    site 36:
        -0.98634    0.13178   -0.05527
        -0.00406   -2.78704    0.42951
        -0.01873    0.56687   -1.12111
    site 37:
        -0.97676    0.10754    0.07768
        -0.06999   -2.77223   -0.47905
        -0.00783   -0.58406   -1.14245
    site 38:
        -0.75273   -0.04876   -0.05098
         0.05015   -1.57471    0.02414
        -0.10052   -0.05958   -2.94810
    site 39:
        -1.26797    0.29579   -0.04349
         0.17226   -0.89489    0.01686
        -0.01799    0.01669   -2.87878
    site 40:
        -0.98173   -0.27339   -0.05409
        -0.19955   -0.78257   -0.04807
         0.01653   -0.01889   -2.81646
    site 41:
        -1.28453   -0.37231   -0.13568
        -0.47456   -1.06576    0.01539
        -0.03787    0.10055   -2.86863
    site 42:
        -1.18650    0.24445   -0.14958
         0.09944   -0.94473    0.02154
        -0.00003   -0.00392   -2.97350
    site 43:
        -0.77939   -0.02072    0.00797
         0.13187   -1.53778   -0.01793
         0.00495    0.01073   -2.81970
    site 44:
        -2.37603    0.78094   -0.04269
         1.03247   -1.30160    0.06545
        -0.01615    0.00004   -1.44554
    site 45:
        -2.36977    0.69964    0.00692
         1.02464   -1.31547   -0.05709
         0.01854    0.02308   -1.44047
    site 46:
        -1.78216    0.76793   -0.00522
         0.48253   -1.07879   -0.06063
        -0.06265   -0.08718   -1.53028
    site 47:
        -1.84820    0.56791    0.39363
         0.48413   -1.70220   -0.63902
         0.46494   -1.06381   -1.43259
    site 48:
        -1.83051   -0.46953   -0.00183
        -0.77851   -1.05524   -0.03108
         0.04838    0.04185   -1.62641
    site 49:
        -1.81923   -0.47136   -0.01241
        -0.78666   -1.05170    0.01282
        -0.04996   -0.02679   -1.61237
    site 50:
        -1.77074   -0.83782    0.05044
        -0.48725   -1.13070    0.01333
        -0.00499   -0.03604   -1.62453
    site 51:
        -1.72741   -0.80609   -0.02734
        -0.43850   -1.14413    0.00154
        -0.02300    0.01064   -1.65874
    site 52:
        -0.70293   -0.16484    0.00584
         0.17143   -2.11085    0.07600
        -0.05744    0.02226   -1.62507
    site 53:
        -0.77565   -0.14513   -0.04753
         0.09587   -2.17473   -0.06613
         0.05150    0.09718   -1.57051
    site 54:
        -0.83527    0.18286   -0.00037
        -0.14455   -2.97807   -0.02881
         0.01485   -0.01478   -1.38295
    site 55:
        -0.83745    0.20320   -0.01487
        -0.10966   -2.98207    0.04597
         0.02251   -0.00222   -1.36347
    site 56:
         2.75030    0.80658    0.02170
        -0.50848    2.96166   -0.00583
        -0.02351    0.00222    3.71543
    site 57:
         2.95324   -0.83663    0.00591
         0.89146    2.82770    0.00485
        -0.00938    0.00322    4.03900
    site 58:
         2.67193    0.83476    0.12010
        -0.70842    2.91206    0.07608
         0.05262   -0.04839    4.27906
    site 59:
         2.75456    0.96460   -0.02248
        -0.63999    2.89100    0.00367
         0.00579   -0.02024    3.98881
    site 60:
         3.53581   -0.99098    0.02077
         0.81531    3.41929    0.13649
        -0.01771   -0.06818    4.05673
    site 61:
         2.93879    0.80292   -0.10621
        -0.58974    3.13115   -0.04899
        -0.02314    0.05671    4.44644
    site 62:
         3.78363   -0.04322   -0.01363
         0.07125    4.66374   -0.02357
        -0.01252    0.00083    3.45546
    site 63:
         3.53882   -0.91279   -0.04022
         0.83368    3.45541   -0.11684
         0.01458    0.07005    3.93483
  Z* charge neutrality: 2.261e-5 e pre-enforcement
```

Its mean ε∞ is 5.2170, and its Born charges differ from the first run's by at most 0.125 e. Our DFT code warns that this run's mesh is coarse for a field.

The mean of ε∞ is 5.61 ± 0.02. Worked out again, it changes by 0.017 with ε∞ raised by the program's estimate of its error. With the field's response in HSE06 instead it is 5.22, which the error bar leaves out.

The mean static permittivity is 10.13 ± 0.08. Worked out again, it changes by 0.067 with every frequency raised by 0.70%, as the tests moved the first frozen mode, with its noise added in quadrature; by 0.016 with the Born charges raised by the program's estimate of their error; by 0.017 with ε∞ raised by the program's estimate of its error. In quadrature those give 0.071. With the field's response in HSE06 instead it is 9.73, which the error bar leaves out.

The error bars are numerical, and rounded up. They leave out the functional's own error, which is usually the larger, and all effects of temperature.

Weighted over these orderings, which stand for 99% of the polymorph, the mean of ε∞ is 5.59 ± 0.02, with a spread among them of 0.01, and that of the static permittivity is 9.9 ± 0.1, with a spread among them of 0.1.

```
Our DFT code, r²SCAN, ε∞ and the Born charges: 64 atoms (Pm at rest), 3×3×2 k-points, 500 eV, 138 s on one NVIDIA H100 GPU
Our DFT code, HSE06, ε∞ and the Born charges: 64 atoms (Pm at rest), 2×2×2 k-points, 500 eV, 27.8 min on one NVIDIA H100 GPU
Our DFT code, r²SCAN, ε∞ and the Born charges: 64 atoms (P1 at rest), 3×3×2 k-points, 500 eV, 98 s on one NVIDIA H100 GPU
Our DFT code, HSE06, ε∞ and the Born charges: 64 atoms (P1 at rest), 2×2×2 k-points, 500 eV, 24.3 min on one NVIDIA H100 GPU
```

### Limits

The static value is harmonic, at 0 K and fixed cell shape, and leaves out any conduction by ions or electrons. The gap in r²SCAN is 0.79 eV. Such functionals usually make gaps too narrow, which makes ε∞ too high.

## Piezoelectricity, polarisation and second harmonics: polymorph F1 of LiLaYGe3Se9Cl

Polymorph F1 of LiLaYGe3Se9Cl has several orderings, and each that is calculated stands for those nearest to it. At 300 K, ordering F1-1 (Pm) stands for 84% and ordering F1-4 (P1) stands for 15% of the polymorph. Orderings that stand for the other 1% weren't taken further.

### Ordering F1-1 (Pm)

#### Strained cells

The point group m has no inversion centre, so a strain can polarise the crystal. The relaxed cell was strained in each of the six ways, in both senses, with the atoms held at their fractional places. Each cell gave its polarisation as a Berry phase, its stress and its forces, in r²SCAN+rVV10 in our DFT code, on a mesh of 3×3×2 k-points. Shears are engineering strains, and a positive stress is a tension. The phases are along the cell's three vectors, in cycles, and only their changes mean anything. For each cell our DFT code printed the axis, the mesh, and the electronic, ionic and total phases, and returned the stress in GPa, as xx, yy, zz, yz, xz and xy, and the forces in eV/Å:

```
strain xx +1%
b1 3×3×2 0.20243602 395.69790589 395.90034191
b2 3×3×2 0.37539872 504.72731691 505.10271563
b3 3×3×2 -0.85066612 404.85066576 403.99999965
stress 0.9192 0.3137 0.2370 0.0000 0.0000 0.0392
Li1 -0.03979 -0.01456 0.00681
Li2 0.03573 0.01382 -0.00002
Li3 0.00591 -0.00707 0.00000
Li4 -0.03980 -0.01455 -0.00679
Cl1 -0.02663 -0.00898 0.00000
Cl2 -0.10182 -0.01164 0.00001
Cl3 0.03329 -0.00191 -0.03492
Cl4 0.03334 -0.00190 0.03491
Ge1 0.12309 0.07516 0.00760
Ge2 0.12307 0.07518 -0.00770
Ge3 0.00751 -0.01693 -0.00590
Ge4 0.00751 -0.01693 0.00594
Ge5 0.10850 0.00689 0.00276
Ge6 0.13558 0.00445 0.02033
Ge7 0.14759 0.06087 0.00286
Ge8 0.14759 0.06088 -0.00296
Ge9 0.01576 -0.02882 0.00161
Ge10 0.01575 -0.02882 -0.00156
Ge11 0.13555 0.00444 -0.02044
Ge12 0.10850 0.00689 -0.00285
Se1 -0.14652 0.01022 0.00417
Se2 0.02552 0.01284 0.00002
Se3 0.02913 -0.04095 0.00002
Se4 0.02957 -0.04249 -0.00604
Se5 0.04840 0.02430 -0.00549
Se6 -0.13485 0.00254 0.00000
Se7 0.01068 -0.04874 0.02047
Se8 0.01065 -0.04875 -0.02050
Se9 -0.22785 -0.05042 0.00644
Se10 -0.20917 -0.06200 0.00375
Se11 -0.01676 0.04050 -0.01841
Se12 -0.01673 0.04048 0.01839
Se13 -0.21540 0.01707 0.01518
Se14 -0.21543 0.01707 -0.01509
Se15 0.12877 0.02838 0.00521
Se16 0.14056 0.02981 -0.00185
Se17 0.10195 -0.02507 -0.01570
Se18 0.10198 -0.02506 0.01567
Se19 -0.14652 0.01021 -0.00419
Se20 0.05023 0.02478 0.00001
Se21 0.05654 -0.01748 0.00002
Se22 0.02957 -0.04248 0.00608
Se23 0.04840 0.02431 0.00551
Se24 -0.14576 0.00859 -0.00001
Se25 -0.04746 -0.06234 -0.00144
Se26 -0.04746 -0.06235 0.00142
Se27 -0.20917 -0.06200 -0.00363
Se28 -0.22785 -0.05043 -0.00632
Se29 -0.04174 0.05082 0.00833
Se30 -0.04175 0.05082 -0.00835
Se31 -0.21097 0.01498 -0.00145
Se32 -0.21097 0.01498 0.00154
Se33 0.14056 0.02981 0.00184
Se34 0.12877 0.02839 -0.00523
Se35 0.09401 -0.01816 0.00399
Se36 0.09401 -0.01816 -0.00400
Y1 0.04321 0.02139 0.00105
Y2 0.01936 0.01713 -0.00001
Y3 0.04321 0.02138 -0.00108
Y4 0.04249 0.02003 -0.00001
La1 0.02509 -0.01247 -0.01615
La2 0.03322 -0.00296 -0.00002
La3 0.02512 -0.01247 0.01614
La4 0.03519 -0.01254 -0.00001

strain xx -1%
b1 3×3×2 0.23756598 395.69790595 395.93547193
b2 3×3×2 0.37766351 504.72731691 505.10498042
b3 3×3×2 -0.85066507 404.85066576 404.00000069
stress -0.9898 -0.3330 -0.2561 0.0000 0.0000 -0.0466
Li1 0.04248 0.01714 -0.00345
Li2 -0.03509 -0.00984 0.00001
Li3 -0.00663 0.00705 0.00000
Li4 0.04248 0.01713 0.00343
Cl1 0.03102 0.00697 0.00000
Cl2 0.11083 0.01669 -0.00002
Cl3 -0.03576 0.00300 0.03786
Cl4 -0.03582 0.00299 -0.03785
Ge1 -0.14605 -0.08204 -0.00699
Ge2 -0.14603 -0.08207 0.00711
Ge3 -0.00969 0.02019 0.00742
Ge4 -0.00970 0.02019 -0.00747
Ge5 -0.13343 -0.00845 -0.00263
Ge6 -0.15812 -0.00085 -0.02407
Ge7 -0.17111 -0.06497 -0.00374
Ge8 -0.17110 -0.06497 0.00386
Ge9 -0.01749 0.02936 -0.00205
Ge10 -0.01749 0.02936 0.00199
Ge11 -0.15808 -0.00084 0.02419
Ge12 -0.13342 -0.00845 0.00274
Se1 0.15014 -0.01032 -0.00136
Se2 -0.02528 -0.01347 -0.00002
Se3 -0.02696 0.04243 -0.00002
Se4 -0.02907 0.04466 0.00621
Se5 -0.05261 -0.02623 0.00441
Se6 0.13692 -0.00876 0.00000
Se7 -0.00778 0.05082 -0.02250
Se8 -0.00775 0.05083 0.02253
Se9 0.25194 0.05676 -0.00697
Se10 0.23396 0.06543 -0.00535
Se11 0.01966 -0.04676 0.02253
Se12 0.01963 -0.04675 -0.02251
Se13 0.23945 -0.01455 -0.01702
Se14 0.23948 -0.01455 0.01691
Se15 -0.13195 -0.03130 -0.00587
Se16 -0.14278 -0.03232 0.00155
Se17 -0.10392 0.02633 0.01467
Se18 -0.10395 0.02632 -0.01465
Se19 0.15014 -0.01032 0.00139
Se20 -0.05589 -0.02822 -0.00001
Se21 -0.05954 0.01314 -0.00002
Se22 -0.02907 0.04466 -0.00624
Se23 -0.05261 -0.02623 -0.00443
Se24 0.14974 -0.00811 0.00002
Se25 0.05007 0.06537 0.00243
Se26 0.05006 0.06537 -0.00241
Se27 0.23397 0.06543 0.00521
Se28 0.25195 0.05677 0.00684
Se29 0.04498 -0.05395 -0.00890
Se30 0.04500 -0.05395 0.00893
Se31 0.23737 -0.01373 0.00212
Se32 0.23737 -0.01373 -0.00223
Se33 -0.14279 -0.03233 -0.00154
Se34 -0.13195 -0.03131 0.00588
Se35 -0.09571 0.01999 -0.00522
Se36 -0.09570 0.02000 0.00523
Y1 -0.04927 -0.02355 -0.00019
Y2 -0.01963 -0.01849 0.00001
Y3 -0.04927 -0.02354 0.00022
Y4 -0.04953 -0.01988 0.00001
La1 -0.02408 0.01438 0.02078
La2 -0.03972 -0.00310 0.00002
La3 -0.02411 0.01438 -0.02077
La4 -0.03267 0.01480 0.00001

strain yy +1%
b1 3×3×2 0.24159806 395.69790587 395.93950392
b2 3×3×2 0.37363221 504.72731693 505.10094914
b3 3×3×2 -0.85066577 404.85066577 404.00000000
stress 0.3116 0.9489 0.2629 0.0000 0.0000 -0.0024
Li1 -0.01227 0.00432 0.02856
Li2 0.00760 -0.00443 0.00000
Li3 -0.00220 -0.01538 0.00000
Li4 -0.01229 0.00432 -0.02855
Cl1 0.01717 -0.06986 0.00000
Cl2 -0.03540 0.02496 0.00001
Cl3 -0.00232 -0.04566 -0.05573
Cl4 -0.00229 -0.04565 0.05574
Ge1 -0.04228 0.03325 -0.01211
Ge2 -0.04227 0.03325 0.01213
Ge3 -0.12928 0.02370 -0.01132
Ge4 -0.12927 0.02370 0.01139
Ge5 -0.08209 -0.08022 -0.00293
Ge6 -0.07911 -0.07823 -0.01358
Ge7 -0.05894 0.03348 -0.00085
Ge8 -0.05894 0.03348 0.00088
Ge9 -0.11860 0.01531 0.00409
Ge10 -0.11860 0.01531 -0.00403
Ge11 -0.07910 -0.07823 0.01363
Ge12 -0.08209 -0.08022 0.00298
Se1 -0.01844 -0.00928 -0.00073
Se2 0.04231 0.11539 -0.00002
Se3 0.03918 -0.10796 -0.00001
Se4 0.03578 -0.11291 0.00384
Se5 0.03433 0.11525 0.00482
Se6 -0.00637 0.01232 0.00000
Se7 0.03942 -0.12515 0.00590
Se8 0.03941 -0.12515 -0.00592
Se9 -0.04470 -0.02470 0.01102
Se10 -0.00645 -0.09115 0.00290
Se11 0.05482 0.21200 -0.01684
Se12 0.05483 0.21200 0.01679
Se13 0.00564 0.09404 0.01230
Se14 0.00564 0.09404 -0.01231
Se15 0.10027 0.06940 -0.00402
Se16 0.10185 0.07076 -0.00396
Se17 0.10436 -0.14500 -0.04052
Se18 0.10438 -0.14500 0.04047
Se19 -0.01844 -0.00928 0.00074
Se20 0.03213 0.11361 -0.00001
Se21 0.02532 -0.09864 0.00000
Se22 0.03578 -0.11291 -0.00385
Se23 0.03433 0.11525 -0.00484
Se24 -0.02066 -0.00941 0.00001
Se25 0.03205 -0.15147 -0.00006
Se26 0.03205 -0.15147 0.00006
Se27 -0.00645 -0.09115 -0.00289
Se28 -0.04471 -0.02470 -0.01099
Se29 0.03993 0.22051 0.00397
Se30 0.03992 0.22051 -0.00400
Se31 0.00560 0.09928 0.00023
Se32 0.00560 0.09928 -0.00024
Se33 0.10185 0.07076 0.00389
Se34 0.10027 0.06940 0.00396
Se35 0.10186 -0.11145 0.01163
Se36 0.10185 -0.11145 -0.01168
Y1 -0.03947 -0.02069 0.00378
Y2 -0.05092 -0.03152 0.00002
Y3 -0.03947 -0.02069 -0.00376
Y4 -0.03878 -0.01911 0.00001
La1 -0.02431 0.01294 -0.01687
La2 0.02913 0.04731 -0.00001
La3 -0.02430 0.01294 0.01688
La4 -0.03383 0.02604 0.00001

strain yy -1%
b1 3×3×2 0.19889504 395.69790593 395.89680096
b2 3×3×2 0.37922453 504.72731681 505.10654134
b3 3×3×2 -0.85066577 404.85066577 404.00000000
stress -0.3354 -1.0120 -0.2852 0.0000 0.0000 0.0018
Li1 0.01053 -0.00360 -0.02864
Li2 -0.00262 0.01075 0.00000
Li3 0.00230 0.01528 0.00000
Li4 0.01055 -0.00360 0.02863
Cl1 -0.01844 0.07013 0.00000
Cl2 0.03566 -0.02610 -0.00001
Cl3 0.00399 0.05041 0.06100
Cl4 0.00396 0.05040 -0.06100
Ge1 0.04740 -0.04064 0.01325
Ge2 0.04739 -0.04064 -0.01327
Ge3 0.14337 -0.02528 0.01383
Ge4 0.14336 -0.02528 -0.01391
Ge5 0.08998 0.09479 0.00390
Ge6 0.09090 0.09794 0.01305
Ge7 0.06765 -0.04081 0.00031
Ge8 0.06765 -0.04081 -0.00034
Ge9 0.13254 -0.01998 -0.00479
Ge10 0.13254 -0.01998 0.00472
Ge11 0.09090 0.09794 -0.01310
Ge12 0.08997 0.09479 -0.00395
Se1 0.02013 0.01387 0.00415
Se2 -0.04486 -0.11796 0.00002
Se3 -0.03927 0.11010 0.00001
Se4 -0.03716 0.11613 -0.00397
Se5 -0.03449 -0.11994 -0.00592
Se6 0.00638 -0.01745 0.00000
Se7 -0.04541 0.13476 -0.00610
Se8 -0.04540 0.13476 0.00611
Se9 0.04690 0.02578 -0.01129
Se10 0.00610 0.09511 -0.00453
Se11 -0.06501 -0.23342 0.01931
Se12 -0.06502 -0.23342 -0.01926
Se13 -0.00686 -0.09932 -0.01289
Se14 -0.00685 -0.09932 0.01290
Se15 -0.10802 -0.07817 0.00419
Se16 -0.10805 -0.07910 0.00391
Se17 -0.11352 0.15862 0.04258
Se18 -0.11355 0.15862 -0.04252
Se19 0.02012 0.01387 -0.00417
Se20 -0.03405 -0.11973 0.00001
Se21 -0.02410 0.09772 0.00000
Se22 -0.03716 0.11613 0.00398
Se23 -0.03448 -0.11994 0.00595
Se24 0.02245 0.01454 -0.00001
Se25 -0.04176 0.16321 0.00091
Se26 -0.04176 0.16321 -0.00089
Se27 0.00610 0.09511 0.00452
Se28 0.04690 0.02578 0.01126
Se29 -0.04888 -0.23704 -0.00423
Se30 -0.04888 -0.23704 0.00427
Se31 -0.00482 -0.10694 0.00014
Se32 -0.00482 -0.10694 -0.00013
Se33 -0.10805 -0.07910 -0.00385
Se34 -0.10803 -0.07817 -0.00413
Se35 -0.11032 0.12433 -0.01352
Se36 -0.11031 0.12433 0.01357
Y1 0.03862 0.02210 -0.00246
Y2 0.05237 0.03333 -0.00002
Y3 0.03862 0.02210 0.00244
Y4 0.03721 0.02230 -0.00001
La1 0.02702 -0.01762 0.02138
La2 -0.03225 -0.05295 0.00001
La3 0.02701 -0.01763 -0.02139
La4 0.03763 -0.03032 -0.00001

strain zz +1%
b1 3×3×2 0.21686097 395.69790587 395.91476684
b2 3×3×2 0.38060756 504.72731691 505.10792447
b3 3×3×2 -0.85066553 404.85066576 404.00000024
stress 0.2398 0.2645 0.8876 0.0000 0.0000 -0.0225
Li1 -0.00840 0.00944 0.03618
Li2 0.00069 0.00506 0.00001
Li3 -0.00234 -0.00021 0.00000
Li4 -0.00841 0.00943 -0.03616
Cl1 -0.00476 -0.03857 0.00001
Cl2 -0.03502 0.00955 0.00002
Cl3 0.01161 -0.03941 -0.07578
Cl4 0.01162 -0.03941 0.07577
Ge1 -0.03191 -0.06830 -0.00269
Ge2 -0.03189 -0.06833 0.00275
Ge3 0.05431 -0.00910 0.01175
Ge4 0.05430 -0.00910 -0.01182
Ge5 -0.03576 0.04395 -0.00230
Ge6 -0.03079 0.05766 -0.00832
Ge7 -0.01473 -0.05506 -0.00458
Ge8 -0.01472 -0.05507 0.00461
Ge9 0.06220 -0.01434 0.00179
Ge10 0.06220 -0.01434 -0.00187
Ge11 -0.03076 0.05767 0.00835
Ge12 -0.03575 0.04395 0.00235
Se1 -0.08604 -0.00756 -0.00094
Se2 0.03226 0.08867 -0.00005
Se3 0.04126 -0.07158 -0.00002
Se4 0.04188 -0.06768 0.00382
Se5 0.04350 0.07264 0.02036
Se6 -0.05886 -0.01226 0.00005
Se7 -0.02547 -0.00003 0.02625
Se8 -0.02546 -0.00003 -0.02621
Se9 0.00576 -0.01364 -0.00723
Se10 0.01508 -0.06459 -0.00383
Se11 -0.03129 0.01011 0.00074
Se12 -0.03130 0.01012 -0.00071
Se13 -0.00136 0.05495 0.00144
Se14 -0.00134 0.05496 -0.00143
Se15 0.05067 -0.04096 0.00361
Se16 0.05536 -0.03779 -0.00129
Se17 0.02332 0.02891 -0.00426
Se18 0.02330 0.02890 0.00421
Se19 -0.08604 -0.00756 0.00109
Se20 0.04461 0.07075 -0.00005
Se21 0.06356 -0.07517 -0.00004
Se22 0.04188 -0.06768 -0.00388
Se23 0.04349 0.07264 -0.02044
Se24 -0.08520 -0.00599 0.00008
Se25 -0.05570 -0.00513 0.00086
Se26 -0.05570 -0.00513 -0.00078
Se27 0.01508 -0.06459 0.00383
Se28 0.00577 -0.01363 0.00724
Se29 -0.04628 0.02659 -0.00399
Se30 -0.04627 0.02659 0.00405
Se31 0.00205 0.04909 -0.00234
Se32 0.00205 0.04909 0.00235
Se33 0.05536 -0.03779 0.00120
Se34 0.05067 -0.04097 -0.00370
Se35 0.02920 0.04087 -0.00288
Se36 0.02920 0.04088 0.00282
Y1 -0.01226 0.00931 0.00979
Y2 -0.01290 -0.01086 0.00001
Y3 -0.01227 0.00931 -0.00978
Y4 -0.00668 0.01146 0.00000
La1 0.00100 0.00419 0.05055
La2 -0.00891 0.04804 0.00001
La3 0.00096 0.00418 -0.05055
La4 0.00042 0.01288 0.00000

strain zz -1%
b1 3×3×2 0.22330813 395.69790587 395.92121400
b2 3×3×2 0.37239098 504.72731691 505.09970789
b3 3×3×2 -0.85066588 404.85066576 403.99999988
stress -0.2531 -0.2835 -0.9544 0.0000 0.0000 0.0249
Li1 0.00651 -0.00905 -0.03556
Li2 0.00444 0.00058 0.00000
Li3 0.00254 -0.00050 0.00000
Li4 0.00653 -0.00905 0.03555
Cl1 0.00493 0.03826 -0.00001
Cl2 0.03505 -0.00929 -0.00002
Cl3 -0.01068 0.04427 0.08063
Cl4 -0.01069 0.04428 -0.08062
Ge1 0.03251 0.07643 0.00339
Ge2 0.03249 0.07646 -0.00346
Ge3 -0.06122 0.01154 -0.01059
Ge4 -0.06122 0.01154 0.01067
Ge5 0.03778 -0.04960 0.00327
Ge6 0.03584 -0.05881 0.00759
Ge7 0.01709 0.06307 0.00424
Ge8 0.01709 0.06307 -0.00427
Ge9 -0.06928 0.01428 -0.00185
Ge10 -0.06929 0.01428 0.00196
Ge11 0.03581 -0.05882 -0.00764
Ge12 0.03778 -0.04960 -0.00332
Se1 0.09283 0.00712 0.00427
Se2 -0.03803 -0.09562 0.00006
Se3 -0.04430 0.07564 0.00003
Se4 -0.04634 0.07226 -0.00476
Se5 -0.04462 -0.08032 -0.02235
Se6 0.06484 0.00581 -0.00006
Se7 0.02765 -0.00042 -0.02675
Se8 0.02764 -0.00042 0.02670
Se9 -0.00410 0.01385 0.00853
Se10 -0.01557 0.06666 0.00338
Se11 0.03179 -0.01447 0.00056
Se12 0.03180 -0.01449 -0.00060
Se13 0.00037 -0.05680 -0.00132
Se14 0.00035 -0.05680 0.00131
Se15 -0.05306 0.04209 -0.00411
Se16 -0.05634 0.03866 0.00084
Se17 -0.02352 -0.02910 0.00240
Se18 -0.02350 -0.02909 -0.00235
Se19 0.09283 0.00712 -0.00444
Se20 -0.04755 -0.07951 0.00005
Se21 -0.06383 0.07850 0.00005
Se22 -0.04634 0.07226 0.00482
Se23 -0.04461 -0.08032 0.02245
Se24 0.09234 0.00619 -0.00009
Se25 0.05576 0.00507 -0.00008
Se26 0.05576 0.00507 -0.00001
Se27 -0.01557 0.06666 -0.00339
Se28 -0.00410 0.01385 -0.00855
Se29 0.04863 -0.02809 0.00490
Se30 0.04862 -0.02809 -0.00496
Se31 -0.00130 -0.05192 0.00289
Se32 -0.00130 -0.05192 -0.00290
Se33 -0.05633 0.03866 -0.00075
Se34 -0.05306 0.04210 0.00420
Se35 -0.02975 -0.04214 0.00241
Se36 -0.02976 -0.04215 -0.00234
Y1 0.01140 -0.00891 -0.00861
Y2 0.01273 0.01072 -0.00001
Y3 0.01141 -0.00892 0.00861
Y4 0.00458 -0.00870 0.00000
La1 -0.00082 -0.00300 -0.05173
La2 0.00830 -0.05585 -0.00001
La3 -0.00078 -0.00300 0.05173
La4 0.00091 -0.01154 0.00000

strain yz +2%
b1 3×3×2 0.21994971 395.69790587 395.91785558
b2 3×3×2 0.37618298 504.72731693 505.10349991
b3 3×3×2 -0.84109014 404.85066576 404.00957563
stress -0.0104 -0.0293 -0.0213 0.6303 -0.0457 0.0024
Li1 -0.01071 0.06730 0.01677
Li2 0.00315 0.00263 0.02280
Li3 -0.00014 0.00081 -0.00132
Li4 0.00961 -0.06773 0.02091
Cl1 0.00005 0.00366 -0.10001
Cl2 0.00138 -0.00218 0.03869
Cl3 -0.00855 -0.09996 -0.06975
Cl4 0.00797 0.11122 -0.08352
Ge1 -0.06926 -0.03185 -0.13062
Ge2 0.07074 0.04765 -0.12889
Ge3 -0.00743 -0.00229 -0.00772
Ge4 0.00827 0.00530 -0.00890
Ge5 -0.00479 -0.01076 0.08752
Ge6 -0.00169 -0.04902 0.10608
Ge7 0.00135 0.00674 -0.09278
Ge8 0.00056 0.01135 -0.09275
Ge9 -0.00798 0.00602 -0.02892
Ge10 0.00944 -0.00620 -0.02865
Ge11 0.00979 0.03962 0.10406
Ge12 0.00873 0.00059 0.08720
Se1 0.00059 -0.00180 -0.01311
Se2 -0.00550 -0.00848 0.21738
Se3 -0.00421 0.00491 -0.16987
Se4 0.00029 0.01144 -0.15855
Se5 -0.00761 -0.00817 0.16339
Se6 -0.00075 -0.00251 -0.02528
Se7 0.00414 0.01217 -0.02561
Se8 -0.00092 -0.01349 -0.02620
Se9 0.03478 0.03936 -0.02190
Se10 -0.00287 0.01958 -0.11552
Se11 0.03506 -0.02903 0.06051
Se12 -0.03156 0.02547 0.05741
Se13 -0.00900 0.01668 0.12180
Se14 0.00535 -0.03267 0.12485
Se15 -0.00047 -0.00909 -0.06041
Se16 -0.00108 -0.00524 -0.04627
Se17 -0.01825 -0.06408 0.03155
Se18 0.01439 0.05832 0.02791
Se19 -0.00047 0.00515 -0.01586
Se20 -0.00318 -0.00980 0.16532
Se21 -0.00343 0.00590 -0.17650
Se22 -0.01019 -0.00070 -0.15836
Se23 0.00304 -0.00970 0.16682
Se24 0.00014 0.00191 -0.01407
Se25 0.00300 -0.00260 -0.03556
Se26 -0.00166 -0.00015 -0.03657
Se27 -0.00012 -0.00383 -0.11368
Se28 -0.03066 -0.03731 -0.01993
Se29 -0.00009 0.00645 0.08709
Se30 0.00586 -0.00881 0.08760
Se31 -0.00187 -0.00810 0.11528
Se32 -0.00073 -0.00967 0.11473
Se33 -0.00411 0.01092 -0.04606
Se34 -0.00644 0.01659 -0.06088
Se35 0.00497 0.01777 0.05538
Se36 -0.01047 -0.02568 0.05736
Y1 0.00178 0.00621 -0.00315
Y2 0.00402 0.00568 -0.02235
Y3 0.00683 0.00494 -0.00454
Y4 0.00382 0.00694 -0.00757
La1 0.01287 -0.04614 -0.02057
La2 -0.00331 -0.00708 0.06643
La3 -0.00665 0.03875 -0.02625
La4 0.00423 -0.00392 -0.00643

strain yz -2%
b1 3×3×2 0.21993687 395.69790588 395.91784276
b2 3×3×2 0.37620627 504.72731690 505.10352316
b3 3×3×2 -0.86024077 404.85066576 403.99042499
stress -0.0102 -0.0293 -0.0214 -0.6303 0.0457 0.0024
Li1 0.00959 -0.06774 -0.02091
Li2 0.00315 0.00263 -0.02281
Li3 -0.00014 0.00080 0.00133
Li4 -0.01074 0.06729 -0.01676
Cl1 0.00009 0.00368 0.10001
Cl2 0.00134 -0.00222 -0.03870
Cl3 0.00801 0.11123 0.08351
Cl4 -0.00851 -0.09995 0.06977
Ge1 0.07087 0.04760 0.12883
Ge2 -0.06914 -0.03189 0.13068
Ge3 0.00823 0.00515 0.00889
Ge4 -0.00747 -0.00243 0.00772
Ge5 0.00868 0.00048 -0.08722
Ge6 0.00972 0.03950 -0.10408
Ge7 0.00066 0.01129 0.09275
Ge8 0.00146 0.00668 0.09278
Ge9 0.00940 -0.00633 0.02864
Ge10 -0.00803 0.00590 0.02893
Ge11 -0.00176 -0.04914 -0.10608
Ge12 -0.00484 -0.01087 -0.08752
Se1 -0.00045 0.00512 0.01586
Se2 -0.00558 -0.00844 -0.21737
Se3 -0.00417 0.00496 0.16988
Se4 -0.01016 -0.00066 0.15838
Se5 0.00299 -0.00965 -0.16682
Se6 -0.00071 -0.00252 0.02528
Se7 -0.00096 -0.01345 0.02620
Se8 0.00410 0.01221 0.02560
Se9 -0.03071 -0.03736 0.01996
Se10 -0.00012 -0.00385 0.11368
Se11 -0.03152 0.02558 -0.05739
Se12 0.03510 -0.02892 -0.06053
Se13 0.00530 -0.03269 -0.12485
Se14 -0.00905 0.01666 -0.12179
Se15 -0.00635 0.01674 0.06088
Se16 -0.00402 0.01106 0.04606
Se17 0.01433 0.05841 -0.02793
Se18 -0.01831 -0.06399 -0.03153
Se19 0.00062 -0.00183 0.01310
Se20 -0.00324 -0.00976 -0.16531
Se21 -0.00337 0.00595 0.17650
Se22 0.00032 0.01148 0.15855
Se23 -0.00766 -0.00813 -0.16338
Se24 0.00016 0.00188 0.01406
Se25 -0.00170 -0.00011 0.03657
Se26 0.00296 -0.00256 0.03556
Se27 -0.00287 0.01956 0.11552
Se28 0.03474 0.03930 0.02187
Se29 0.00590 -0.00872 -0.08761
Se30 -0.00005 0.00654 -0.08709
Se31 -0.00078 -0.00968 -0.11472
Se32 -0.00192 -0.00812 -0.11528
Se33 -0.00099 -0.00510 0.04627
Se34 -0.00038 -0.00894 0.06041
Se35 -0.01053 -0.02559 -0.05735
Se36 0.00491 0.01786 -0.05539
Y1 0.00685 0.00489 0.00453
Y2 0.00404 0.00562 0.02234
Y3 0.00180 0.00616 0.00314
Y4 0.00384 0.00689 0.00756
La1 -0.00665 0.03873 0.02623
La2 -0.00334 -0.00706 -0.06643
La3 0.01287 -0.04616 0.02058
La4 0.00422 -0.00395 0.00642

strain xz +2%
b1 3×3×2 0.22059774 395.69790588 395.91850363
b2 3×3×2 0.37655896 504.72731684 505.10387579
b3 3×3×2 -0.85255563 404.85066576 403.99811014
stress -0.0236 -0.0120 -0.0159 -0.0458 0.5682 0.0035
Li1 0.00246 -0.01446 -0.01120
Li2 0.00307 0.00222 -0.00829
Li3 -0.00010 0.00060 -0.00170
Li4 -0.00327 0.01573 -0.01323
Cl1 0.00061 -0.00015 -0.01391
Cl2 0.00055 -0.00031 -0.05361
Cl3 -0.06160 -0.00754 0.01943
Cl4 0.06258 0.00962 0.01749
Ge1 0.03459 -0.04584 -0.05547
Ge2 -0.03604 0.04765 -0.05806
Ge3 -0.00663 0.00845 0.08728
Ge4 -0.01140 -0.00423 0.08721
Ge5 0.00476 -0.00223 -0.06838
Ge6 0.04951 0.02230 -0.05814
Ge7 0.00223 -0.00351 -0.02499
Ge8 -0.00283 0.00560 -0.02484
Ge9 -0.00315 -0.00674 0.11294
Ge10 -0.01600 0.00825 0.11331
Ge11 -0.04419 -0.01997 -0.05386
Ge12 0.00028 0.00019 -0.06866
Se1 0.00744 0.00154 -0.19210
Se2 -0.00009 -0.00268 0.11009
Se3 -0.00097 0.00155 0.08543
Se4 -0.00306 -0.00176 0.09095
Se5 0.00349 -0.00283 0.09638
Se6 0.00924 -0.00345 -0.13285
Se7 0.04445 0.00463 -0.04964
Se8 -0.03389 -0.00409 -0.04635
Se9 0.00100 0.00972 -0.02472
Se10 0.00486 -0.00144 -0.00241
Se11 -0.02349 0.02385 -0.03999
Se12 0.03086 -0.03022 -0.04356
Se13 0.03994 0.00099 -0.04463
Se14 -0.04082 -0.00266 -0.04276
Se15 -0.00359 -0.01293 0.11531
Se16 -0.00997 0.00176 0.12912
Se17 -0.03742 -0.01575 0.05934
Se18 0.03379 0.01039 0.05843
Se19 0.01393 -0.00402 -0.19476
Se20 -0.00093 -0.00246 0.10769
Se21 -0.00054 -0.00046 0.13184
Se22 -0.00076 0.00557 0.09132
Se23 -0.00393 0.00060 0.09749
Se24 0.01091 -0.00108 -0.20140
Se25 0.00305 0.00175 -0.09547
Se26 0.01101 0.00043 -0.09621
Se27 -0.00923 0.00413 -0.00082
Se28 -0.00289 -0.00849 -0.02267
Se29 0.02305 -0.00401 -0.08094
Se30 -0.01063 -0.00146 -0.08027
Se31 -0.00034 -0.00136 -0.03735
Se32 0.00189 -0.00262 -0.03776
Se33 0.00045 0.00677 0.12915
Se34 -0.00525 0.02042 0.11607
Se35 0.00786 0.00315 0.07213
Se36 -0.01027 -0.00969 0.07453
Y1 -0.00304 0.00418 0.00032
Y2 -0.00439 -0.00407 -0.00336
Y3 -0.00562 -0.01274 -0.00201
Y4 -0.00471 -0.00298 0.00177
La1 -0.03732 0.00454 0.00469
La2 0.00454 0.00139 -0.03040
La3 0.02981 0.00488 -0.00007
La4 -0.00382 0.00538 0.00712

strain xz -2%
b1 3×3×2 0.22057994 395.69790583 395.91848576
b2 3×3×2 0.37655620 504.72731683 505.10387303
b3 3×3×2 -0.84877679 404.85066576 404.00188898
stress -0.0235 -0.0120 -0.0160 0.0458 -0.5682 0.0036
Li1 -0.00331 0.01571 0.01319
Li2 0.00312 0.00223 0.00828
Li3 -0.00008 0.00059 0.00170
Li4 0.00243 -0.01449 0.01123
Cl1 0.00059 -0.00011 0.01391
Cl2 0.00050 -0.00034 0.05361
Cl3 0.06259 0.00967 -0.01748
Cl4 -0.06158 -0.00750 -0.01944
Ge1 -0.03582 0.04782 0.05809
Ge2 0.03481 -0.04568 0.05545
Ge3 -0.01150 -0.00426 -0.08723
Ge4 -0.00674 0.00841 -0.08727
Ge5 0.00050 0.00014 0.06867
Ge6 -0.04396 -0.02004 0.05393
Ge7 -0.00262 0.00572 0.02486
Ge8 0.00245 -0.00338 0.02498
Ge9 -0.01612 0.00821 -0.11331
Ge10 -0.00327 -0.00678 -0.11294
Ge11 0.04973 0.02223 0.05808
Ge12 0.00498 -0.00228 0.06838
Se1 0.01397 -0.00399 0.19477
Se2 -0.00016 -0.00277 -0.11010
Se3 -0.00104 0.00158 -0.08543
Se4 -0.00083 0.00560 -0.09134
Se5 -0.00397 0.00054 -0.09752
Se6 0.00924 -0.00343 0.13285
Se7 -0.03383 -0.00414 0.04636
Se8 0.04450 0.00459 0.04962
Se9 -0.00315 -0.00854 0.02270
Se10 -0.00949 0.00413 0.00083
Se11 0.03091 -0.03017 0.04352
Se12 -0.02345 0.02389 0.04002
Se13 -0.04104 -0.00270 0.04280
Se14 0.03971 0.00095 0.04459
Se15 -0.00522 0.02051 -0.11607
Se16 0.00048 0.00686 -0.12915
Se17 0.03384 0.01033 -0.05847
Se18 -0.03737 -0.01580 -0.05930
Se19 0.00748 0.00157 0.19210
Se20 -0.00098 -0.00251 -0.10769
Se21 -0.00063 -0.00039 -0.13184
Se22 -0.00313 -0.00173 -0.09095
Se23 0.00345 -0.00289 -0.09636
Se24 0.01096 -0.00106 0.20140
Se25 0.01106 0.00038 0.09620
Se26 0.00310 0.00170 0.09546
Se27 0.00459 -0.00144 0.00240
Se28 0.00073 0.00967 0.02470
Se29 -0.01057 -0.00142 0.08029
Se30 0.02311 -0.00397 0.08091
Se31 0.00166 -0.00266 0.03776
Se32 -0.00057 -0.00140 0.03735
Se33 -0.00994 0.00184 -0.12912
Se34 -0.00356 -0.01284 -0.11531
Se35 -0.01024 -0.00975 -0.07452
Se36 0.00789 0.00310 -0.07214
Y1 -0.00555 -0.01273 0.00201
Y2 -0.00435 -0.00405 0.00337
Y3 -0.00297 0.00419 -0.00030
Y4 -0.00465 -0.00297 -0.00177
La1 0.02984 0.00486 -0.00002
La2 0.00460 0.00134 0.03040
La3 -0.03730 0.00452 -0.00459
La4 -0.00379 0.00535 -0.00712

strain xy +2%
b1 3×3×2 0.19085541 395.69790580 395.88876121
b2 3×3×2 0.42029146 504.72731694 505.14760840
b3 3×3×2 -0.85066347 404.85066576 404.00000230
stress 0.0705 -0.0319 -0.0553 0.0000 -0.0001 0.6696
Li1 -0.02413 -0.02641 -0.01164
Li2 0.02257 0.01289 0.00000
Li3 0.00068 -0.00580 0.00000
Li4 -0.02412 -0.02644 0.01167
Cl1 -0.03034 0.02788 -0.00002
Cl2 -0.02612 -0.06000 0.00002
Cl3 0.00574 0.01015 0.00047
Cl4 0.00574 0.01021 -0.00051
Ge1 0.10625 -0.12799 -0.03042
Ge2 0.10630 -0.12796 0.03030
Ge3 -0.02421 -0.27577 0.01062
Ge4 -0.02421 -0.27576 -0.01059
Ge5 0.01345 -0.14643 -0.00675
Ge6 0.00267 -0.15314 -0.00406
Ge7 0.11123 -0.15956 -0.00151
Ge8 0.11123 -0.15955 0.00141
Ge9 -0.04396 -0.24182 -0.01153
Ge10 -0.04395 -0.24182 0.01156
Ge11 0.00267 -0.15312 0.00413
Ge12 0.01345 -0.14642 0.00680
Se1 0.01447 -0.05099 0.00748
Se2 0.06584 0.09316 0.00004
Se3 -0.09538 0.06551 -0.00002
Se4 -0.10205 0.06228 0.00833
Se5 0.06849 0.09527 -0.00107
Se6 0.04286 -0.03546 -0.00002
Se7 -0.11106 0.11177 0.00963
Se8 -0.11107 0.11176 -0.00959
Se9 -0.08907 -0.09790 0.01231
Se10 -0.10937 -0.04127 -0.00231
Se11 0.10928 0.14130 0.01644
Se12 0.10925 0.14131 -0.01648
Se13 0.03155 -0.03179 -0.00881
Se14 0.03155 -0.03180 0.00886
Se15 0.07692 0.21747 -0.00112
Se16 0.08692 0.21756 -0.00020
Se17 -0.09775 0.22120 -0.00481
Se18 -0.09773 0.22124 0.00487
Se19 0.01447 -0.05098 -0.00750
Se20 0.06382 0.08942 0.00003
Se21 -0.06253 0.07401 -0.00003
Se22 -0.10205 0.06227 -0.00837
Se23 0.06849 0.09527 0.00112
Se24 0.00805 -0.05278 -0.00001
Se25 -0.13671 0.11421 0.00146
Se26 -0.13671 0.11421 -0.00142
Se27 -0.10937 -0.04128 0.00231
Se28 -0.08910 -0.09792 -0.01227
Se29 0.13410 0.11263 0.00158
Se30 0.13410 0.11263 -0.00162
Se31 0.02341 -0.03213 0.00062
Se32 0.02341 -0.03213 -0.00057
Se33 0.08692 0.21756 0.00012
Se34 0.07692 0.21747 0.00103
Se35 -0.07588 0.20874 0.00139
Se36 -0.07588 0.20873 -0.00133
Y1 0.03641 -0.08499 0.00320
Y2 0.02730 -0.10583 -0.00001
Y3 0.03641 -0.08499 -0.00321
Y4 0.03473 -0.08366 -0.00001
La1 -0.01792 -0.04376 -0.00007
La2 -0.00393 0.04421 0.00002
La3 -0.01792 -0.04374 0.00007
La4 -0.02512 -0.06091 0.00001

strain xy -2%
b1 3×3×2 0.24967326 395.69790577 395.94757903
b2 3×3×2 0.33261425 504.72731682 505.05993108
b3 3×3×2 -0.85066862 404.85066576 403.99999715
stress -0.1009 -0.0236 0.0392 0.0000 0.0001 -0.6789
Li1 0.02448 0.02835 0.01285
Li2 -0.01805 -0.00841 0.00000
Li3 0.00054 0.00571 0.00000
Li4 0.02446 0.02839 -0.01288
Cl1 0.02972 -0.03029 0.00002
Cl2 0.03104 0.06388 -0.00002
Cl3 -0.00509 -0.00857 0.00217
Cl4 -0.00510 -0.00862 -0.00213
Ge1 -0.10749 0.11498 0.03227
Ge2 -0.10754 0.11495 -0.03214
Ge3 0.04605 0.27663 -0.00645
Ge4 0.04605 0.27663 0.00640
Ge5 -0.00835 0.15622 0.00738
Ge6 0.00409 0.16693 0.00110
Ge7 -0.10781 0.14753 0.00115
Ge8 -0.10781 0.14753 -0.00104
Ge9 0.06570 0.24034 0.01057
Ge10 0.06569 0.24034 -0.01062
Ge11 0.00409 0.16690 -0.00116
Ge12 -0.00836 0.15621 -0.00743
Se1 -0.00789 0.05693 -0.00390
Se2 -0.06988 -0.08976 -0.00004
Se3 0.09600 -0.06140 0.00002
Se4 0.10183 -0.05678 -0.00710
Se5 -0.07179 -0.09548 0.00025
Se6 -0.03683 0.03171 0.00002
Se7 0.10615 -0.09649 -0.00966
Se8 0.10616 -0.09648 0.00962
Se9 0.09998 0.09801 -0.01026
Se10 0.11465 0.04094 0.00119
Se11 -0.11357 -0.15941 -0.01372
Se12 -0.11354 -0.15942 0.01376
Se13 -0.03442 0.03203 0.00833
Se14 -0.03443 0.03205 -0.00839
Se15 -0.09547 -0.23191 0.00064
Se16 -0.10448 -0.23268 0.00004
Se17 0.08431 -0.20548 0.00844
Se18 0.08429 -0.20551 -0.00850
Se19 -0.00788 0.05692 0.00392
Se20 -0.06817 -0.09059 -0.00003
Se21 0.06133 -0.08011 0.00003
Se22 0.10184 -0.05678 0.00712
Se23 -0.07179 -0.09548 -0.00031
Se24 -0.00134 0.05929 0.00001
Se25 0.13030 -0.09624 -0.00073
Se26 0.13031 -0.09624 0.00069
Se27 0.11465 0.04095 -0.00119
Se28 0.10000 0.09803 0.01021
Se29 -0.13685 -0.12931 -0.00188
Se30 -0.13685 -0.12931 0.00193
Se31 -0.02438 0.03102 -0.00018
Se32 -0.02438 0.03102 0.00012
Se33 -0.10448 -0.23269 0.00005
Se34 -0.09547 -0.23192 -0.00055
Se35 0.06273 -0.19522 -0.00368
Se36 0.06274 -0.19520 0.00362
Y1 -0.03487 0.07702 -0.00206
Y2 -0.02095 0.09946 0.00001
Y3 -0.03487 0.07702 0.00208
Y4 -0.03387 0.07831 0.00001
La1 0.01696 0.04438 0.00540
La2 -0.00499 -0.04705 -0.00001
La3 0.01696 0.04435 -0.00540
La4 0.02598 0.06189 -0.00001
```

A change of one cycle is a polarisation of one electron's charge times that vector over the volume. For the strain yy the phases change by 0.04270, -0.00559, 0.00000 over 2%. Multiplying by the unstrained vectors, dividing by 2001.14 Å³ and by the strain, and taking 1 e/Å² as 16.022 C/m² gives 0.195, -0.024, 0.000 C/m² along x, y and z. Here and below a 3×6 matrix has the polarisation along x, y and z as rows and the strains xx, yy, zz, yz, xz and xy as columns. With the atoms held, and averaged over the symmetry, the piezoelectric tensor e in C/m² is:

```
-0.177   0.195  -0.012   0.000   0.000  -0.039
-0.010  -0.024   0.035   0.000   0.000   0.189
 0.000   0.000   0.000   0.058  -0.012   0.000
```

Real atoms don't stay put. The strain's forces on them, Λ, shift them by Φ⁻¹Λ, where Φ is the force constants, and the Born charges turn those shifts into a polarisation. The shifts, in Å for a strain of 1, are the following for one atom of each site, along x, y and z:

| Site | xx | yy | zz | yz | xz | xy |
| --- | --- | --- | --- | --- | --- | --- |
| Li1 | -4.92 -1.37 0.40 | -0.80 -1.53 0.62 | -2.32 0.86 1.79 | -0.43 2.20 -0.67 | 0.26 -0.86 -4.85 | -0.30 -2.87 -0.09 |
| Li2 | -1.04 1.04 0.00 | 0.84 -0.26 0.00 | -3.08 -0.94 0.00 | 0.00 0.00 1.23 | 0.00 0.00 -2.80 | 1.66 1.11 0.00 |
| Li3 | 2.96 -0.80 0.00 | 2.85 -8.35 0.00 | -2.90 8.08 0.00 | 0.00 0.00 1.04 | 0.00 0.00 0.74 | 1.56 -1.89 0.00 |
| Cl1 | -2.31 -0.48 0.00 | 1.37 -1.72 0.00 | -3.26 0.99 0.00 | 0.00 0.00 0.35 | 0.00 0.00 -5.57 | 1.91 -1.86 0.00 |
| Cl2 | -5.13 -1.60 0.00 | -0.75 -0.70 0.00 | -0.86 0.84 0.00 | 0.00 0.00 -1.70 | 0.00 0.00 -4.30 | -1.97 -3.58 0.00 |
| Cl3 | -2.78 -0.31 -0.34 | -1.01 -0.93 -1.32 | -1.52 -1.02 -2.29 | 0.20 -2.19 -1.00 | -0.27 0.92 -2.55 | -0.59 0.02 0.20 |
| Ge1 | -0.78 -1.65 -0.03 | -0.53 0.28 -0.29 | 0.08 -1.15 -0.22 | -0.19 -0.21 0.21 | 0.50 0.40 0.95 | -0.13 -0.13 -0.07 |
| Ge3 | 2.60 -0.07 -0.03 | 1.03 -1.01 0.04 | 0.46 0.10 -0.18 | -0.26 -0.04 -0.88 | -0.10 -0.20 0.55 | 0.56 0.11 -0.31 |
| Ge5 | -1.65 2.40 0.12 | -0.85 1.83 0.03 | 0.27 0.10 -0.12 | 0.07 -0.23 0.58 | 0.05 -0.08 0.12 | 0.07 0.46 0.01 |
| Ge6 | -0.15 1.37 0.34 | -0.38 0.88 0.01 | 0.10 0.42 -0.03 | 0.17 -0.63 0.60 | 0.15 -0.29 0.29 | 0.15 0.28 0.24 |
| Ge7 | 0.47 -1.15 0.18 | -0.90 -1.19 0.09 | 0.33 -0.39 0.07 | -0.02 0.13 -0.10 | -0.03 -0.20 1.16 | -0.19 -0.24 -0.02 |
| Ge9 | 2.72 0.10 -0.02 | 0.73 -0.07 0.19 | 0.66 -0.29 -0.03 | -0.03 0.11 -0.91 | 0.14 -0.01 0.48 | -0.21 0.23 0.08 |
| Se1 | 0.96 -0.87 0.03 | 0.70 -2.04 -0.13 | -0.55 -1.14 0.05 | 0.08 -0.33 -0.99 | 0.22 0.47 -0.86 | -0.05 -0.65 -0.12 |
| Se2 | -0.20 -1.93 0.00 | 0.46 0.66 0.00 | -0.38 -0.18 0.00 | 0.00 0.00 1.24 | 0.00 0.00 2.01 | -0.65 0.67 0.00 |
| Se3 | -2.49 1.42 0.00 | -1.47 0.17 0.00 | 0.42 -1.00 0.00 | 0.00 0.00 -0.81 | 0.00 0.00 0.83 | -0.81 0.69 0.00 |
| Se4 | -1.38 1.11 -0.58 | -1.04 -0.24 -0.45 | 0.35 -0.65 0.17 | 0.12 -0.48 -0.75 | 0.52 0.25 0.97 | -0.74 0.75 0.00 |
| Se5 | 1.15 -1.58 -0.24 | -0.16 0.62 0.71 | 1.21 -0.04 0.00 | 0.29 0.18 1.32 | -0.46 -0.33 1.51 | 0.56 0.28 0.04 |
| Se6 | 1.10 -0.05 0.00 | 1.53 1.96 0.00 | -0.89 -2.70 0.00 | 0.00 0.00 -0.77 | 0.00 0.00 -0.75 | 1.38 2.15 0.00 |
| Se7 | -0.94 -2.19 0.45 | -0.47 -1.28 0.46 | 0.30 -0.93 0.28 | 0.10 0.21 -0.82 | 0.43 -0.02 -0.83 | -1.53 0.06 0.03 |
| Se9 | -3.28 0.04 -0.08 | -0.87 0.41 0.34 | 0.43 -2.00 -0.99 | -0.05 -0.51 -0.97 | 0.24 1.08 0.50 | -0.69 -0.63 -0.32 |
| Se10 | -1.85 0.54 -0.35 | -0.77 -2.19 -0.13 | 0.46 -0.65 -0.01 | 0.04 -0.33 -1.67 | 0.05 0.34 1.30 | -0.58 -0.29 -0.04 |
| Se11 | 0.14 1.55 -0.33 | 1.23 2.04 -0.48 | -1.52 1.12 0.84 | -0.40 0.72 1.91 | 0.18 0.09 -0.49 | 1.65 0.50 0.04 |
| Se13 | -1.98 0.00 -0.58 | -0.43 2.14 -0.43 | 0.10 1.55 -0.03 | -0.09 0.39 1.42 | 0.01 0.50 -0.43 | 0.10 -1.17 -0.90 |
| Se15 | 3.27 0.29 -0.04 | 0.96 0.51 -0.92 | 0.68 -0.17 0.30 | -0.04 -0.18 -1.20 | -0.36 -0.06 1.51 | 0.50 1.26 -0.98 |
| Se16 | 3.90 0.18 0.13 | 0.31 1.66 -0.41 | 0.92 -0.49 0.08 | 0.09 -0.18 -1.36 | -0.21 0.05 1.95 | -0.75 1.85 -0.28 |
| Se17 | 4.34 0.26 0.11 | 1.88 -2.11 -1.03 | 1.41 0.75 -0.04 | 0.12 -0.30 0.90 | -0.19 0.00 2.54 | 0.61 1.26 -0.03 |
| Se20 | 1.63 -1.05 0.00 | -0.29 -0.13 0.00 | 1.51 0.23 0.00 | 0.00 0.00 1.23 | 0.00 0.00 1.65 | 0.77 0.10 0.00 |
| Se21 | 1.30 1.36 0.00 | -0.51 -0.36 0.00 | 1.43 0.09 0.00 | 0.00 0.00 -0.23 | 0.00 0.00 1.28 | 0.10 0.47 0.00 |
| Se24 | 1.14 -0.63 0.00 | 0.36 -1.64 0.00 | -0.36 -1.15 0.00 | 0.00 0.00 -0.89 | 0.00 0.00 -0.95 | -0.37 -0.74 0.00 |
| Se25 | -0.31 -2.09 -0.21 | 0.03 -2.32 -0.08 | -0.31 -0.66 0.07 | 0.03 -0.09 -0.86 | -0.29 -0.02 -1.54 | -1.57 -0.10 0.09 |
| Se29 | -1.16 2.44 0.15 | -0.34 3.44 -0.25 | -0.29 0.30 0.00 | 0.19 -0.26 2.12 | -0.20 0.10 -0.91 | 2.13 0.33 -0.09 |
| Se31 | -3.40 0.98 0.14 | -0.94 4.17 0.24 | 0.21 1.14 -0.15 | 0.06 -0.17 1.62 | 0.04 -0.17 -0.12 | -0.03 0.19 0.19 |
| Se35 | 4.07 0.26 -0.16 | 2.49 -0.60 -0.24 | 1.42 0.29 0.26 | -0.03 -0.02 1.50 | 0.10 0.17 2.14 | 0.66 1.72 0.09 |
| Y1 | 1.65 -0.02 -0.07 | -0.42 1.35 -0.13 | 0.34 0.57 -0.04 | 0.05 -0.37 -0.24 | -0.61 -0.29 0.14 | -0.84 -0.22 0.01 |
| Y2 | 0.30 -1.05 0.00 | -0.78 -0.85 0.00 | 0.32 1.04 0.00 | 0.00 0.00 -0.15 | 0.00 0.00 0.18 | -0.30 -2.66 0.00 |
| Y4 | 2.04 -0.08 0.00 | -0.71 2.19 0.00 | 0.22 0.19 0.00 | 0.00 0.00 -0.20 | 0.00 0.00 0.09 | -1.17 0.12 0.00 |
| La1 | 1.04 1.25 -0.38 | -0.42 0.83 -1.04 | 0.40 0.14 1.10 | 0.17 -0.81 0.57 | -0.20 0.79 0.69 | 0.81 -0.25 -0.06 |
| La2 | -3.31 -0.69 0.00 | -0.42 -0.69 0.00 | -0.04 -1.43 0.00 | 0.00 0.00 -1.63 | 0.00 0.00 -1.64 | -2.55 0.08 0.00 |
| La4 | 0.63 1.68 0.00 | -0.56 0.38 0.00 | 0.63 0.38 0.00 | 0.00 0.00 0.63 | 0.00 0.00 0.81 | 1.23 -0.19 0.00 |

They add this to e, in C/m²:

```
 0.313  -0.243  -0.030   0.000   0.000   0.012
 0.047   0.022   0.178   0.000   0.000  -0.370
 0.000   0.000   0.000  -0.026  -0.032   0.000
```

So the whole tensor is:

```
 0.136  -0.048  -0.042   0.000   0.000  -0.027
 0.038  -0.003   0.213   0.000   0.000  -0.181
 0.000   0.000   0.000   0.033  -0.043   0.000
```

Its largest entry has a size of 0.21 ± 0.01 C/m². Worked out again, it changes by 0.003 with every frequency raised by 0.53%, as the tests moved the first frozen mode, with its noise added in quadrature. With the field's response in HSE06 instead it is 0.21 C/m², which the error bar leaves out.

The same shifts lower the elastic constants by ΛᵀΦ⁻¹Λ/V, from a mean of 95.2 GPa for C₁₁, C₂₂ and C₃₃ with the atoms held to 42.6. At zero field, in GPa, they are:

```
23.9   7.0   7.3   0.0   0.0  -1.3
 7.0  34.4  11.0   0.0   0.0  -1.7
 7.3  11.0  69.5   0.0   0.0  -2.0
 0.0   0.0   0.0  12.4  -1.4   0.0
 0.0   0.0   0.0  -1.4  11.2   0.0
-1.3  -1.7  -2.0   0.0   0.0  11.1
```

The response to a stress is d = e C⁻¹, in pC/N:

```
  6.61   -2.54   -0.97    0.00   -0.01   -2.20
  0.36   -1.86    2.87    0.00    0.00  -15.97
  0.00    0.00    0.00    2.25   -3.59    0.00
```

Over all directions, the largest longitudinal coefficient, the charge on two faces for a force across them, is 7.7 ± 0.4 pC/N, along (-0.48, -0.88, 0.00). Worked out again, it changes by 0.34 with every frequency raised by 0.53%, as the tests moved the first frozen mode, with its noise added in quadrature; by 0.03 with the Born charges raised by the program's estimate of their error. In quadrature those give 0.34. With the field's response in HSE06 instead it is 7.5 pC/N, which the error bar leaves out. The strained cells' mesh, cutoff and step weren't tested, and aren't in these error bars. In Kelvin's form, which doubles the shear constants, the lowest eigenvalue of the elastic constants is 20.2 GPa.

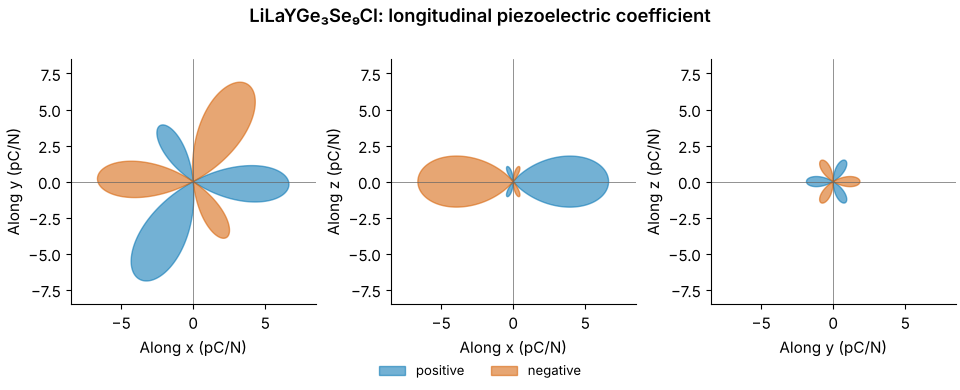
The longitudinal piezoelectric coefficient of ordering F1-1 (Pm) in the three Cartesian planes. The distance from the centre is its size along that direction, and the colour its sign. A plane that looks empty has almost none.

#### Polarisation

The point group m is polar. A polarisation has a meaning only against a non-polar reference, and no centrosymmetric arrangement was found in this cell, so none is given.

#### Second harmonics

Third-order perturbation theory in r²SCAN gives the electrons' static second-order susceptibility, half of which is the second-harmonic tensor. In pm/V, with the harmonic's polarisation as rows and the pump's pairs xx, yy, zz, yz, xz and xy as columns, it returned the susceptibility:

```
 41.4384  -58.5469   18.0618   -0.0136   -0.0017    6.3865
  6.3865    6.0997  -52.7351    0.0123   -0.0136  -58.5469
 -0.0017    0.0123   -0.0094  -52.7351   18.0618   -0.0136
```

Halved and averaged over the symmetry, that is:

```
 20.719  -29.273    9.031   -0.007   -0.001    3.193
  3.193    3.050  -26.368    0.006   -0.007  -29.273
 -0.001    0.006   -0.005  -26.368    9.031   -0.007
```

The largest static second-harmonic coefficient is d₁₂ = -29.2735 ± 0.0015 pm/V, and the root mean square for a powder is 25.8. That error bar is the program's own estimate, and leaves out the cutoff and the relaxation's tolerance, which can matter more. These are the limits at long wavelength. The indices' dispersion, which decides whether the phases can be matched, isn't included.

### Ordering F1-4 (P1)

#### Strained cells

The point group 1 has no inversion centre, so a strain can polarise the crystal. The relaxed cell was strained in each of the six ways, in both senses, with the atoms held at their fractional places. Each cell gave its polarisation as a Berry phase, its stress and its forces, in r²SCAN+rVV10 in our DFT code, on a mesh of 3×3×2 k-points. Shears are engineering strains, and a positive stress is a tension. The phases are along the cell's three vectors, in cycles, and only their changes mean anything. For each cell our DFT code printed the axis, the mesh, and the electronic, ionic and total phases, and returned the stress in GPa, as xx, yy, zz, yz, xz and xy, and the forces in eV/Å:

```
strain xx +1%
b1 3×3×2 0.02119139 395.83538131 395.85657270
b2 3×3×2 0.20299353 504.83784314 505.04083666
b3 3×3×2 0.75580264 405.23744072 405.99324337
stress 0.9250 0.3126 0.2353 -0.0004 -0.0009 0.0395
Li1 -0.03951 -0.01553 0.00737
Li2 0.03476 0.01030 -0.00307
Li3 0.00654 -0.00732 0.00085
Li4 -0.03849 -0.01363 -0.00504
Cl1 -0.02703 -0.00862 0.00277
Cl2 -0.10145 -0.01335 0.00072
Cl3 0.03125 -0.00379 -0.03663
Cl4 0.03620 -0.00120 0.03435
Ge1 0.12506 0.07661 0.00880
Ge2 0.12703 0.07543 -0.00893
Ge3 0.00507 -0.01687 -0.00869
Ge4 0.00861 -0.01309 0.00652
Ge5 0.11907 -0.01280 0.00402
Ge6 0.14584 -0.00970 0.01200
Ge7 0.14849 0.05525 -0.00219
Ge8 0.14616 0.05612 -0.00015
Ge9 0.01590 -0.03469 0.00167
Ge10 0.01030 -0.03856 0.00095
Ge11 0.13558 0.00303 -0.02206
Ge12 0.11080 -0.00083 0.00603
Se1 -0.14652 0.00843 0.00340
Se2 0.02331 0.01210 -0.00091
Se3 0.03405 -0.03695 -0.00222
Se4 0.04394 -0.03332 -0.00536
Se5 0.04988 0.02283 -0.00461
Se6 -0.13734 0.00219 -0.00035
Se7 0.00505 -0.04833 0.01987
Se8 0.01748 -0.04958 -0.01378
Se9 -0.23072 -0.05106 0.00154
Se10 -0.21182 -0.05721 -0.00362
Se11 -0.01401 0.03998 -0.01770
Se12 -0.01428 0.04622 0.01805
Se13 -0.21525 0.01752 0.01493
Se14 -0.22662 0.02245 -0.00350
Se15 0.12812 0.02927 0.00759
Se16 0.14312 0.03416 -0.00291
Se17 0.10126 -0.02890 -0.01482
Se18 0.10029 -0.02575 0.01421
Se19 -0.14224 0.01035 -0.00172
Se20 0.04555 0.02647 0.00068
Se21 0.05518 -0.01646 0.00174
Se22 0.03192 -0.04309 0.00615
Se23 0.05064 0.02371 0.00475
Se24 -0.14907 0.00969 -0.00018
Se25 -0.03992 -0.06496 -0.01132
Se26 -0.04985 -0.06210 0.00545
Se27 -0.20933 -0.05860 0.00913
Se28 -0.22822 -0.04830 -0.00460
Se29 -0.03890 0.05787 -0.00211
Se30 -0.04163 0.05307 0.00582
Se31 -0.22750 0.02735 -0.00869
Se32 -0.21500 0.02165 -0.00537
Se33 0.14405 0.03091 0.00016
Se34 0.12771 0.02634 -0.00499
Se35 0.09185 -0.01071 0.00304
Se36 0.09247 -0.01333 -0.00180
Y1 0.01963 0.01755 -0.00507
Y2 0.03500 -0.01386 -0.00240
Y3 0.04632 0.02274 0.00005
Y4 0.03887 0.01792 0.00365
La1 0.02144 -0.01891 -0.00960
La2 0.03606 0.02777 -0.00074
La3 0.03208 -0.00171 0.00087
La4 0.02275 -0.01216 0.00803

strain xx -1%
b1 3×3×2 0.05694738 395.83538131 395.89232869
b2 3×3×2 0.20358665 504.83784314 505.04142978
b3 3×3×2 0.75576146 405.23744072 405.99320218
stress -0.9982 -0.3300 -0.2547 0.0004 0.0011 -0.0449
Li1 0.04350 0.01681 -0.00437
Li2 -0.03471 -0.01018 0.00282
Li3 -0.00490 0.00566 -0.00062
Li4 0.04214 0.01558 0.00514
Cl1 0.03060 0.00753 -0.00356
Cl2 0.11034 0.01837 -0.00282
Cl3 -0.03305 0.00243 0.03765
Cl4 -0.03865 0.00188 -0.03476
Ge1 -0.14414 -0.08348 -0.01012
Ge2 -0.14722 -0.08395 0.01015
Ge3 -0.00426 0.02073 0.00809
Ge4 -0.00994 0.01616 -0.00567
Ge5 -0.14362 0.01310 -0.00394
Ge6 -0.17153 0.01135 -0.01218
Ge7 -0.17095 -0.06000 0.00295
Ge8 -0.16920 -0.05948 -0.00040
Ge9 -0.01756 0.03650 -0.00235
Ge10 -0.01041 0.04151 -0.00253
Ge11 -0.15958 -0.00298 0.02348
Ge12 -0.13507 0.00063 -0.00691
Se1 0.15016 -0.00855 -0.00403
Se2 -0.02216 -0.01322 0.00057
Se3 -0.03415 0.03890 0.00189
Se4 -0.04636 0.03519 0.00566
Se5 -0.05581 -0.02489 0.00408
Se6 0.13807 -0.00677 0.00064
Se7 -0.00474 0.05144 -0.02250
Se8 -0.01843 0.05447 0.01591
Se9 0.25286 0.05742 -0.00063
Se10 0.23706 0.05984 0.00414
Se11 0.01562 -0.04478 0.02018
Se12 0.01514 -0.04999 -0.02051
Se13 0.24112 -0.01494 -0.01577
Se14 0.25341 -0.02200 0.00284
Se15 -0.13109 -0.03320 -0.00831
Se16 -0.14611 -0.03785 0.00280
Se17 -0.10458 0.02932 0.01344
Se18 -0.10265 0.02580 -0.01283
Se19 0.14434 -0.01158 0.00272
Se20 -0.05071 -0.02860 -0.00053
Se21 -0.06081 0.01604 -0.00192
Se22 -0.03105 0.04576 -0.00641
Se23 -0.05684 -0.02554 -0.00520
Se24 0.15310 -0.01027 0.00059
Se25 0.04299 0.06781 0.01223
Se26 0.05319 0.06447 -0.00586
Se27 0.23448 0.06159 -0.01007
Se28 0.25078 0.05529 0.00531
Se29 0.04171 -0.06063 0.00053
Se30 0.04551 -0.05637 -0.00473
Se31 0.25403 -0.02664 0.00966
Se32 0.24120 -0.02014 0.00619
Se33 -0.14661 -0.03401 0.00007
Se34 -0.13057 -0.02878 0.00590
Se35 -0.09435 0.01294 -0.00262
Se36 -0.09460 0.01573 0.00159
Y1 -0.01763 -0.01814 0.00543
Y2 -0.03423 0.01623 0.00190
Y3 -0.05233 -0.02464 -0.00040
Y4 -0.04373 -0.01850 -0.00388
La1 -0.02026 0.01914 0.01168
La2 -0.03648 -0.02879 0.00098
La3 -0.03891 -0.00040 -0.00084
La4 -0.02145 0.01366 -0.00995

strain yy +1%
b1 3×3×2 0.06060814 395.83538131 395.89598945
b2 3×3×2 0.19969974 504.83784314 505.03754288
b3 3×3×2 0.75592636 405.23744072 405.99336708
stress 0.3095 0.9453 0.2664 0.0008 0.0000 -0.0049
Li1 -0.01096 0.00673 0.03029
Li2 0.00756 -0.00680 0.00035
Li3 -0.00150 -0.01562 0.00053
Li4 -0.01165 0.00219 -0.02603
Cl1 0.01519 -0.06750 -0.00027
Cl2 -0.03543 0.02518 0.00027
Cl3 -0.00360 -0.04890 -0.05682
Cl4 -0.00101 -0.04517 0.05584
Ge1 -0.04172 0.03430 -0.01667
Ge2 -0.03735 0.03390 0.01102
Ge3 -0.13130 0.03111 -0.01538
Ge4 -0.12966 0.02640 0.01151
Ge5 -0.07882 -0.05204 0.00264
Ge6 -0.07931 -0.07880 -0.00615
Ge7 -0.05977 0.02807 -0.00155
Ge8 -0.06558 0.03408 0.00677
Ge9 -0.11512 0.01802 0.00152
Ge10 -0.11705 0.02235 0.00057
Ge11 -0.08107 -0.08300 0.00969
Ge12 -0.08150 -0.05703 -0.00912
Se1 -0.01782 -0.00777 -0.00239
Se2 0.04135 0.11585 0.00026
Se3 0.04721 -0.10728 -0.00055
Se4 0.03133 -0.10253 0.00269
Se5 0.03090 0.11577 0.00624
Se6 -0.00656 0.01264 0.00099
Se7 0.03705 -0.12535 0.00538
Se8 0.03916 -0.12736 -0.00262
Se9 -0.04576 -0.02686 0.01150
Se10 0.00094 -0.09137 0.00021
Se11 0.05430 0.21350 -0.01539
Se12 0.05580 0.21077 0.01355
Se13 0.00831 0.09648 0.01403
Se14 0.00487 0.09110 -0.00408
Se15 0.10169 0.06997 0.01042
Se16 0.10030 0.06398 -0.01062
Se17 0.10320 -0.14689 -0.03874
Se18 0.10237 -0.14695 0.03494
Se19 -0.02276 -0.01559 0.00236
Se20 0.03425 0.11778 -0.00051
Se21 0.02563 -0.09355 0.00038
Se22 0.03685 -0.11003 -0.00214
Se23 0.03411 0.11006 -0.00576
Se24 -0.01615 -0.00300 -0.00101
Se25 0.03876 -0.15899 -0.00442
Se26 0.03358 -0.15189 0.00019
Se27 -0.00049 -0.09112 -0.00060
Se28 -0.04689 -0.02117 -0.00884
Se29 0.04167 0.20056 -0.00385
Se30 0.04136 0.20543 0.00860
Se31 0.00344 0.09390 -0.00927
Se32 0.00671 0.10243 -0.00323
Se33 0.10053 0.06143 -0.00404
Se34 0.10284 0.06767 0.00397
Se35 0.09481 -0.10311 0.00501
Se36 0.09601 -0.10330 -0.00126
Y1 -0.04939 -0.03379 -0.00794
Y2 -0.04153 0.00299 -0.00145
Y3 -0.04225 -0.02588 -0.00079
Y4 -0.03643 -0.02194 0.00971
La1 -0.02990 0.00570 -0.01259
La2 -0.03793 -0.01548 0.00156
La3 0.02901 0.05076 -0.00260
La4 -0.02486 0.01496 0.01372

strain yy -1%
b1 3×3×2 0.01791927 395.83538131 395.85330058
b2 3×3×2 0.20665597 504.83784314 505.04449911
b3 3×3×2 0.75563014 405.23744072 405.99307087
stress -0.3334 -1.0055 -0.2901 -0.0010 0.0000 0.0070
Li1 0.01027 -0.00763 -0.03070
Li2 -0.00321 0.00923 -0.00092
Li3 0.00382 0.01411 -0.00029
Li4 0.01109 -0.00162 0.02961
Cl1 -0.01714 0.06851 0.00006
Cl2 0.03546 -0.02645 -0.00223
Cl3 0.00585 0.05138 0.06006
Cl4 0.00291 0.04936 -0.05872
Ge1 0.05094 -0.04167 0.01666
Ge2 0.04520 -0.04316 -0.01034
Ge3 0.14800 -0.03339 0.01561
Ge4 0.14462 -0.02800 -0.01153
Ge5 0.08783 0.06225 -0.00215
Ge6 0.08931 0.09471 0.00718
Ge7 0.06963 -0.03670 0.00192
Ge8 0.07541 -0.04197 -0.00801
Ge9 0.12843 -0.02290 -0.00221
Ge10 0.13129 -0.02754 -0.00189
Ge11 0.09150 0.09966 -0.01127
Ge12 0.08998 0.06918 0.00995
Se1 0.01959 0.01199 0.00251
Se2 -0.04312 -0.11892 -0.00072
Se3 -0.04889 0.11078 0.00027
Se4 -0.03285 0.10657 -0.00262
Se5 -0.03230 -0.12074 -0.00699
Se6 0.00498 -0.01652 -0.00068
Se7 -0.04577 0.13620 -0.00616
Se8 -0.04840 0.13994 0.00278
Se9 0.04589 0.02818 -0.01109
Se10 -0.00120 0.09571 -0.00060
Se11 -0.06563 -0.23380 0.01610
Se12 -0.06798 -0.22907 -0.01398
Se13 -0.00786 -0.10165 -0.01376
Se14 -0.00426 -0.09733 0.00345
Se15 -0.10896 -0.07890 -0.01123
Se16 -0.10642 -0.07146 0.01100
Se17 -0.11367 0.15944 0.04035
Se18 -0.11181 0.15960 -0.03619
Se19 0.02348 0.01913 -0.00190
Se20 -0.03577 -0.12299 0.00070
Se21 -0.02716 0.09615 -0.00056
Se22 -0.03771 0.11345 0.00220
Se23 -0.03632 -0.11438 0.00549
Se24 0.01771 0.00688 0.00140
Se25 -0.04805 0.17094 0.00539
Se26 -0.04292 0.16309 -0.00038
Se27 0.00039 0.09555 0.00124
Se28 0.04775 0.02267 0.00927
Se29 -0.05084 -0.21336 0.00305
Se30 -0.04978 -0.21984 -0.00859
Se31 -0.00363 -0.10002 0.00938
Se32 -0.00646 -0.10920 0.00359
Se33 -0.10661 -0.06916 0.00481
Se34 -0.11053 -0.07597 -0.00381
Se35 -0.10361 0.11686 -0.00510
Se36 -0.10465 0.11683 0.00123
Y1 0.05325 0.03710 0.00818
Y2 0.04525 -0.00618 0.00097
Y3 0.04178 0.02820 0.00001
Y4 0.03551 0.02438 -0.01007
La1 0.03262 -0.01170 0.01459
La2 0.03893 0.01659 -0.00117
La3 -0.03232 -0.05267 0.00247
La4 0.02712 -0.01977 -0.01561

strain zz +1%
b1 3×3×2 0.03563087 395.83538131 395.87101218
b2 3×3×2 0.20677959 504.83784314 505.04462273
b3 3×3×2 0.75560269 405.23744072 405.99304341
stress 0.2382 0.2693 0.8858 -0.0008 0.0000 -0.0213
Li1 -0.00669 0.00920 0.03638
Li2 0.00186 0.00136 -0.00117
Li3 -0.00168 -0.00148 -0.00015
Li4 -0.00866 0.00938 -0.03452
Cl1 -0.00551 -0.03841 0.00378
Cl2 -0.03442 0.00990 0.00083
Cl3 0.01222 -0.03837 -0.07649
Cl4 0.01134 -0.04124 0.07725
Ge1 -0.03116 -0.06786 -0.00381
Ge2 -0.03129 -0.06941 0.00599
Ge3 0.05532 -0.00991 0.00954
Ge4 0.05581 -0.00975 -0.01006
Ge5 -0.02868 0.04784 0.00695
Ge6 -0.02841 0.05623 -0.01416
Ge7 -0.01330 -0.05420 -0.00755
Ge8 -0.01440 -0.05363 0.00752
Ge9 0.06342 -0.01668 -0.00081
Ge10 0.06123 -0.01579 0.00215
Ge11 -0.03049 0.05637 0.00711
Ge12 -0.03161 0.04765 -0.00253
Se1 -0.08563 -0.00640 -0.00320
Se2 0.03197 0.08790 -0.00352
Se3 0.04530 -0.07071 0.00357
Se4 0.04056 -0.06606 0.00817
Se5 0.04422 0.07231 0.01877
Se6 -0.05854 -0.00977 -0.00361
Se7 -0.02669 -0.00024 0.02585
Se8 -0.02825 0.00151 -0.03421
Se9 0.00462 -0.01651 -0.00604
Se10 0.00872 -0.06359 0.00541
Se11 -0.03316 0.01038 0.00112
Se12 -0.03476 0.01323 0.00106
Se13 -0.00126 0.05497 0.00267
Se14 0.00182 0.05831 -0.00834
Se15 0.05048 -0.04459 -0.00463
Se16 0.05435 -0.04540 0.00604
Se17 0.02314 0.03071 -0.00575
Se18 0.02397 0.02934 0.00612
Se19 -0.08573 -0.00413 0.00309
Se20 0.04882 0.06952 0.00106
Se21 0.06054 -0.07334 -0.00256
Se22 0.04013 -0.06931 -0.00694
Se23 0.04269 0.07223 -0.02102
Se24 -0.08648 -0.00426 0.00379
Se25 -0.05480 -0.00430 0.00866
Se26 -0.05177 -0.00434 0.00243
Se27 0.01097 -0.06385 -0.00595
Se28 0.00592 -0.01397 0.00676
Se29 -0.04207 0.02608 0.00266
Se30 -0.04219 0.02499 -0.00153
Se31 0.00060 0.05711 0.00259
Se32 -0.00019 0.05015 0.00122
Se33 0.05339 -0.04032 0.00076
Se34 0.04945 -0.04011 -0.00296
Se35 0.02779 0.03956 0.00781
Se36 0.02722 0.04088 -0.00880
Y1 -0.01145 -0.01030 -0.00233
Y2 -0.00743 0.01399 -0.00021
Y3 -0.01160 0.00935 -0.00900
Y4 -0.01282 0.00970 0.00181
La1 0.00206 0.00243 0.05237
La2 -0.00980 0.00162 0.00541
La3 -0.01111 0.04937 -0.00392
La4 0.00210 0.00467 -0.05091

strain zz -1%
b1 3×3×2 0.04261965 395.83538131 395.87800096
b2 3×3×2 0.19968203 504.83784314 505.03752516
b3 3×3×2 0.75596135 405.23744072 405.99340207
stress -0.2516 -0.2870 -0.9531 0.0008 -0.0001 0.0258
Li1 0.00580 -0.01011 -0.03593
Li2 0.00260 0.00045 0.00061
Li3 0.00418 -0.00086 0.00041
Li4 0.00807 -0.00951 0.03750
Cl1 0.00489 0.03895 -0.00448
Cl2 0.03427 -0.00978 -0.00263
Cl3 -0.01071 0.04040 0.07903
Cl4 -0.01021 0.04592 -0.08005
Ge1 0.03585 0.07594 0.00247
Ge2 0.03492 0.07596 -0.00559
Ge3 -0.05960 0.01255 -0.01081
Ge4 -0.06190 0.01234 0.01124
Ge5 0.03164 -0.05413 -0.00518
Ge6 0.03134 -0.06069 0.01546
Ge7 0.01657 0.06071 0.00790
Ge8 0.01731 0.06134 -0.00762
Ge9 -0.07074 0.01750 0.00046
Ge10 -0.06749 0.01693 -0.00340
Ge11 0.03392 -0.06103 -0.00887
Ge12 0.03407 -0.05314 0.00184
Se1 0.09259 0.00583 0.00338
Se2 -0.03681 -0.09535 0.00395
Se3 -0.04752 0.07674 -0.00436
Se4 -0.04436 0.07216 -0.00927
Se5 -0.04666 -0.08014 -0.02003
Se6 0.06301 0.00501 0.00416
Se7 0.02613 0.00098 -0.02686
Se8 0.02736 0.00078 0.03578
Se9 -0.00498 0.01684 0.00827
Se10 -0.00868 0.06538 -0.00539
Se11 0.03271 -0.01338 -0.00148
Se12 0.03346 -0.01505 -0.00069
Se13 0.00215 -0.05664 -0.00167
Se14 -0.00110 -0.06161 0.00795
Se15 -0.05280 0.04566 0.00474
Se16 -0.05598 0.04690 -0.00711
Se17 -0.02479 -0.03217 0.00376
Se18 -0.02458 -0.03078 -0.00404
Se19 0.09132 0.00253 -0.00286
Se20 -0.05111 -0.07684 -0.00125
Se21 -0.06360 0.08036 0.00269
Se22 -0.04420 0.07429 0.00825
Se23 -0.04581 -0.07973 0.02136
Se24 0.09383 0.00331 -0.00374
Se25 0.05583 0.00390 -0.00906
Se26 0.05206 0.00365 -0.00256
Se27 -0.01093 0.06578 0.00619
Se28 -0.00588 0.01500 -0.00761
Se29 0.04355 -0.02690 -0.00373
Se30 0.04463 -0.02647 0.00227
Se31 -0.00082 -0.05966 -0.00348
Se32 0.00055 -0.05198 -0.00106
Se33 -0.05439 0.04122 -0.00030
Se34 -0.05162 0.04151 0.00380
Se35 -0.02873 -0.03949 -0.00759
Se36 -0.02793 -0.04097 0.00886
Y1 0.01341 0.01088 0.00310
Y2 0.00724 -0.01328 -0.00030
Y3 0.01094 -0.00870 0.00833
Y4 0.01130 -0.00837 -0.00261
La1 -0.00253 -0.00320 -0.05694
La2 0.01099 -0.00075 -0.00462
La3 0.01030 -0.05322 0.00411
La4 -0.00235 -0.00378 0.05536

strain yz +2%
b1 3×3×2 0.03882831 395.83538131 395.87420962
b2 3×3×2 0.20304878 504.83784314 505.04089191
b3 3×3×2 0.76431595 405.23744072 406.00175667
stress -0.0108 -0.0277 -0.0240 0.6411 -0.0452 0.0042
Li1 -0.00873 0.07017 0.01713
Li2 0.00421 0.00065 0.01933
Li3 0.00053 0.00047 -0.00197
Li4 0.01077 -0.06641 0.02319
Cl1 0.00130 0.00407 -0.09972
Cl2 0.00232 -0.00022 0.03855
Cl3 -0.00969 -0.10127 -0.06663
Cl4 0.00603 0.10960 -0.08463
Ge1 -0.06397 -0.04155 -0.12728
Ge2 0.07078 0.04329 -0.12963
Ge3 -0.01282 -0.00548 -0.00709
Ge4 0.01017 0.00416 -0.00636
Ge5 -0.00725 0.00901 0.09605
Ge6 0.00809 -0.04732 0.10020
Ge7 -0.00173 0.00270 -0.09276
Ge8 -0.00178 0.02742 -0.09215
Ge9 0.00416 0.00110 -0.03606
Ge10 0.00528 0.00399 -0.03517
Ge11 0.00813 0.03327 0.10021
Ge12 -0.00159 -0.02778 0.09965
Se1 -0.00066 -0.00027 -0.01110
Se2 -0.00851 -0.00688 0.21583
Se3 -0.00442 0.00465 -0.17249
Se4 0.00088 0.01213 -0.14286
Se5 -0.00813 -0.00550 0.16208
Se6 -0.00198 0.00082 -0.02203
Se7 0.00191 0.01270 -0.02792
Se8 -0.00376 -0.00960 -0.02799
Se9 0.03209 0.03969 -0.02532
Se10 -0.00062 0.01408 -0.12525
Se11 0.03474 -0.02436 0.06040
Se12 -0.03690 0.02042 0.06146
Se13 -0.00913 0.01972 0.12509
Se14 0.01198 -0.02030 0.12559
Se15 -0.00133 0.01154 -0.06353
Se16 0.00501 -0.00954 -0.05417
Se17 -0.01986 -0.06148 0.03229
Se18 0.01771 0.04618 0.02571
Se19 0.00021 0.00021 -0.00937
Se20 -0.00265 -0.00964 0.16510
Se21 -0.00446 0.01046 -0.17484
Se22 -0.00880 0.00120 -0.15832
Se23 0.00167 -0.01208 0.16022
Se24 0.00047 -0.00159 -0.00857
Se25 0.00413 -0.00437 -0.03437
Se26 0.00068 -0.00393 -0.03381
Se27 -0.00102 0.00354 -0.12357
Se28 -0.03109 -0.03351 -0.01966
Se29 -0.00347 -0.01055 0.09087
Se30 0.01257 0.01813 0.08802
Se31 -0.00878 -0.02346 0.12014
Se32 0.00311 -0.01484 0.11722
Se33 -0.01034 -0.00478 -0.05036
Se34 -0.00564 0.01594 -0.06046
Se35 0.00250 0.01678 0.05690
Se36 -0.01034 -0.01651 0.05908
Y1 0.00667 -0.00855 -0.02332
Y2 0.00572 -0.00627 -0.00527
Y3 0.00550 0.00818 -0.00801
Y4 0.00191 0.02382 -0.00703
La1 0.00713 -0.03598 -0.02149
La2 0.00129 0.00714 -0.01076
La3 0.00264 -0.01170 0.06340
La4 -0.00284 0.02850 -0.02238

strain yz -2%
b1 3×3×2 0.03910244 395.83538131 395.87448375
b2 3×3×2 0.20277843 504.83784314 505.04062157
b3 3×3×2 0.74727540 405.23744072 405.98471613
stress -0.0093 -0.0313 -0.0209 -0.6408 0.0453 0.0029
Li1 0.00849 -0.07223 -0.02166
Li2 0.00118 0.00105 -0.01999
Li3 0.00149 -0.00054 0.00220
Li4 -0.01057 0.06575 -0.01540
Cl1 -0.00178 0.00391 0.09881
Cl2 0.00027 -0.00439 -0.04041
Cl3 0.01004 0.10988 0.07818
Cl4 -0.00654 -0.09859 0.07322
Ge1 0.06984 0.05749 0.12443
Ge2 -0.06635 -0.02898 0.13291
Ge3 0.01657 0.00934 0.00581
Ge4 -0.00844 -0.00127 0.00755
Ge5 0.01132 -0.02280 -0.09620
Ge6 -0.00313 0.03349 -0.09692
Ge7 0.00504 0.01425 0.09385
Ge8 0.00489 -0.00936 0.09066
Ge9 -0.00316 -0.00044 0.03603
Ge10 -0.00311 -0.00219 0.03363
Ge11 -0.00168 -0.04630 -0.10456
Ge12 0.00595 0.01594 -0.09770
Se1 0.00116 0.00355 0.01064
Se2 -0.00183 -0.01060 -0.21571
Se3 -0.00373 0.01002 0.17174
Se4 -0.00818 0.00105 0.14237
Se5 0.00242 -0.01263 -0.16475
Se6 -0.00122 -0.00423 0.02238
Se7 -0.00148 -0.01292 0.02779
Se8 0.00396 0.01086 0.02683
Se9 -0.03010 -0.03783 0.02465
Se10 -0.00225 0.00265 0.12602
Se11 -0.03267 0.02241 -0.05893
Se12 0.03868 -0.02122 -0.06309
Se13 0.00699 -0.03649 -0.12742
Se14 -0.01327 0.00287 -0.12521
Se15 -0.00543 -0.00410 0.06276
Se16 -0.01062 0.01656 0.05454
Se17 0.01479 0.05490 -0.02903
Se18 -0.02181 -0.05313 -0.02915
Se19 -0.00137 0.00106 0.01011
Se20 -0.00390 -0.00896 -0.16517
Se21 -0.00495 0.00528 0.17466
Se22 -0.00046 0.01008 0.15882
Se23 -0.00796 -0.00502 -0.15862
Se24 -0.00009 0.00522 0.00871
Se25 -0.00171 0.00120 0.03587
Se26 0.00120 0.00051 0.03350
Se27 -0.00169 0.01301 0.12294
Se28 0.03373 0.03591 0.02176
Se29 0.00875 0.00900 -0.08991
Se30 -0.00684 -0.02064 -0.08907
Se31 0.00628 0.00668 -0.11840
Se32 -0.00595 -0.00311 -0.11625
Se33 0.00507 0.01172 0.05108
Se34 -0.00137 -0.00750 0.06041
Se35 -0.00893 -0.02459 -0.05716
Se36 0.00428 0.00873 -0.05836
Y1 0.00339 0.02127 0.02533
Y2 0.00186 -0.00194 0.00501
Y3 0.00357 0.00332 0.00691
Y4 0.00465 -0.01230 0.00490
La1 -0.00154 0.02639 0.02246
La2 0.00862 0.00394 0.01131
La3 -0.00934 0.00116 -0.06290
La4 0.00892 -0.03613 0.02121

strain xz +2%
b1 3×3×2 0.04000767 395.83538131 395.87538898
b2 3×3×2 0.20322402 504.83784314 505.04106715
b3 3×3×2 0.75207144 405.23744072 405.98951217
stress -0.0251 -0.0113 -0.0155 -0.0452 0.5649 0.0039
Li1 0.00399 -0.01309 -0.00955
Li2 -0.00297 0.00063 -0.00590
Li3 0.00144 -0.00077 -0.00355
Li4 -0.00216 0.01585 -0.01316
Cl1 0.00702 0.00368 -0.01426
Cl2 0.00477 0.00046 -0.05211
Cl3 -0.06356 -0.01033 0.01981
Cl4 0.05941 0.00793 0.01788
Ge1 0.04085 -0.04396 -0.05544
Ge2 -0.03856 0.04508 -0.05701
Ge3 -0.00846 -0.00160 0.08146
Ge4 -0.01268 -0.00224 0.08982
Ge5 0.01158 -0.00503 -0.05048
Ge6 0.02657 0.02862 -0.04910
Ge7 -0.00897 -0.00543 -0.02373
Ge8 0.00687 0.00229 -0.02618
Ge9 -0.00510 0.00708 0.11783
Ge10 -0.00354 0.00715 0.10953
Ge11 -0.04673 -0.02221 -0.05890
Ge12 0.01503 -0.00706 -0.06479
Se1 0.00761 0.00065 -0.19582
Se2 0.00549 -0.00701 0.10913
Se3 -0.00501 0.00105 0.10263
Se4 -0.00344 -0.00027 0.09127
Se5 0.00487 -0.00356 0.09879
Se6 0.00718 -0.00205 -0.13075
Se7 0.04153 0.00385 -0.05309
Se8 -0.02868 -0.00350 -0.04763
Se9 -0.01233 0.00929 -0.02744
Se10 -0.00582 0.00473 -0.01460
Se11 -0.02348 0.02544 -0.03993
Se12 0.03039 -0.03483 -0.04581
Se13 0.04015 0.00050 -0.04369
Se14 -0.01694 0.00337 -0.03947
Se15 0.00251 -0.00993 0.10681
Se16 -0.00973 0.00657 0.11365
Se17 -0.03583 -0.01730 0.05840
Se18 0.03049 0.01407 0.05902
Se19 0.01323 -0.00512 -0.18908
Se20 -0.00167 -0.00130 0.11273
Se21 0.00293 0.00246 0.13333
Se22 0.00305 0.00573 0.09474
Se23 -0.00698 -0.00090 0.09548
Se24 0.01116 -0.00301 -0.20934
Se25 -0.00985 -0.00003 -0.08866
Se26 0.02166 0.00384 -0.09152
Se27 0.01416 -0.00248 -0.01071
Se28 -0.00204 -0.00687 -0.02047
Se29 0.00434 -0.00512 -0.08265
Se30 0.01470 0.00353 -0.08109
Se31 -0.01563 -0.00790 -0.04108
Se32 -0.01228 -0.00014 -0.04186
Se33 -0.00612 -0.00168 0.12229
Se34 -0.00427 0.02170 0.11623
Se35 0.00713 0.00171 0.07243
Se36 -0.00655 -0.00864 0.07121
Y1 -0.01537 -0.00104 -0.00284
Y2 -0.00797 0.00618 0.00394
Y3 -0.00495 -0.01487 -0.00073
Y4 0.00533 -0.00519 0.00244
La1 -0.02698 -0.00050 0.00751
La2 -0.00959 0.00505 0.00708
La3 0.00343 0.00876 -0.03552
La4 0.01535 0.00770 0.00251

strain xz -2%
b1 3×3×2 0.03927728 395.83538131 395.87465859
b2 3×3×2 0.20338606 504.83784314 505.04122919
b3 3×3×2 0.75946289 405.23744072 405.99690361
stress -0.0212 -0.0114 -0.0157 0.0454 -0.5647 0.0045
Li1 -0.00401 0.01307 0.01124
Li2 0.00836 0.00010 0.00545
Li3 0.00100 0.00005 0.00367
Li4 0.00269 -0.01515 0.01452
Cl1 -0.00661 -0.00312 0.01375
Cl2 -0.00432 -0.00119 0.05032
Cl3 0.06446 0.00977 -0.01973
Cl4 -0.05766 -0.00609 -0.01732
Ge1 -0.03774 0.04619 0.05615
Ge2 0.04026 -0.04480 0.05614
Ge3 -0.00703 0.00626 -0.08382
Ge4 -0.00500 0.00631 -0.08766
Ge5 -0.00789 0.00261 0.05250
Ge6 -0.02377 -0.02946 0.04814
Ge7 0.00986 0.00590 0.02406
Ge8 -0.00593 -0.00082 0.02591
Ge9 -0.01425 -0.00434 -0.11854
Ge10 -0.01406 -0.00361 -0.11108
Ge11 0.05091 0.02080 0.06070
Ge12 -0.01089 0.00546 0.06278
Se1 0.01387 -0.00335 0.19516
Se2 -0.00449 0.00121 -0.10941
Se3 0.00413 0.00310 -0.10329
Se4 0.00035 0.00467 -0.09137
Se5 -0.00656 0.00080 -0.09913
Se6 0.00989 -0.00319 0.13186
Se7 -0.03316 -0.00209 0.04950
Se8 0.03502 0.00704 0.05096
Se9 0.00824 -0.00828 0.02657
Se10 0.00270 -0.00223 0.01556
Se11 0.02917 -0.03016 0.04206
Se12 -0.02518 0.03091 0.04350
Se13 -0.03962 -0.00229 0.04254
Se14 0.01656 -0.00635 0.03897
Se15 -0.00960 0.01674 -0.10901
Se16 0.00149 0.00132 -0.11278
Se17 0.03095 0.01121 -0.05816
Se18 -0.03425 -0.02024 -0.05906
Se19 0.00641 0.00100 0.19039
Se20 -0.00041 -0.00200 -0.11266
Se21 -0.00649 0.00074 -0.13317
Se22 -0.00630 -0.00119 -0.09424
Se23 0.00466 -0.00197 -0.09596
Se24 0.01093 -0.00069 0.20929
Se25 0.02346 0.00216 0.09020
Se26 -0.00716 -0.00257 0.09000
Se27 -0.01718 0.00505 0.00966
Se28 -0.00173 0.00885 0.02278
Se29 0.00838 0.00019 0.08242
Se30 -0.00139 -0.00893 0.08106
Se31 0.01554 0.00543 0.04229
Se32 0.01299 -0.00289 0.04187
Se33 -0.00309 0.01042 -0.12137
Se34 -0.00433 -0.01316 -0.11499
Se35 -0.00971 -0.00688 -0.07262
Se36 0.00428 0.00330 -0.07114
Y1 0.00880 -0.00641 0.00414
Y2 -0.00210 0.00384 -0.00424
Y3 -0.00421 0.00645 -0.00107
Y4 -0.01353 -0.00160 -0.00378
La1 0.01859 0.00793 -0.00710
La2 0.00320 -0.01304 -0.00527
La3 0.00614 -0.00199 0.03464
La4 -0.02366 0.00117 -0.00281

strain xy +2%
b1 3×3×2 0.01152196 395.83538131 395.84690327
b2 3×3×2 0.24743949 504.83784314 505.08528263
b3 3×3×2 0.75591983 405.23744072 405.99336056
stress 0.0691 -0.0384 -0.0553 0.0006 -0.0004 0.6667
Li1 -0.02447 -0.02567 -0.00993
Li2 0.01944 0.01126 0.00032
Li3 0.00318 -0.00694 0.00014
Li4 -0.02164 -0.02681 0.01373
Cl1 -0.03076 0.02542 0.00244
Cl2 -0.02924 -0.05936 -0.00056
Cl3 0.00474 0.00576 -0.00220
Cl4 0.00625 0.01304 -0.00136
Ge1 0.10935 -0.12938 -0.02660
Ge2 0.11109 -0.12445 0.03093
Ge3 -0.01979 -0.27263 -0.00114
Ge4 -0.01823 -0.27770 -0.00729
Ge5 -0.03801 -0.15381 -0.00730
Ge6 -0.02279 -0.15982 0.00800
Ge7 0.10638 -0.15660 -0.00371
Ge8 0.10363 -0.16401 -0.00238
Ge9 -0.05206 -0.23629 0.00187
Ge10 -0.05432 -0.23282 0.00771
Ge11 0.00470 -0.15428 0.00252
Ge12 -0.01354 -0.14812 -0.00434
Se1 0.01228 -0.04761 0.00478
Se2 0.06437 0.09155 -0.00667
Se3 -0.07105 0.10207 0.00088
Se4 -0.07239 0.06757 0.00679
Se5 0.06769 0.09105 -0.00097
Se6 0.03811 -0.03271 0.00006
Se7 -0.11328 0.11440 0.00794
Se8 -0.11155 0.11938 -0.01814
Se9 -0.09132 -0.09743 0.01446
Se10 -0.10421 -0.03686 0.00572
Se11 0.10671 0.14028 0.01613
Se12 0.11384 0.14576 -0.02279
Se13 0.03110 -0.02921 -0.00747
Se14 0.03763 -0.03540 0.01379
Se15 0.07680 0.20987 0.00167
Se16 0.09000 0.20776 0.00208
Se17 -0.10187 0.22086 -0.00466
Se18 -0.09669 0.21265 0.00665
Se19 0.01227 -0.05897 -0.00381
Se20 0.07006 0.09468 0.00060
Se21 -0.06617 0.07917 -0.00039
Se22 -0.10309 0.06247 -0.00821
Se23 0.05986 0.09231 0.00013
Se24 0.01230 -0.05277 0.00013
Se25 -0.14249 0.12594 0.00824
Se26 -0.13998 0.11434 -0.00089
Se27 -0.11037 -0.03911 -0.00638
Se28 -0.08897 -0.09943 -0.01242
Se29 0.15025 0.11266 0.00118
Se30 0.14293 0.10887 0.00411
Se31 0.04723 -0.03613 -0.00740
Se32 0.03936 -0.03169 0.00057
Se33 0.08608 0.21619 -0.00457
Se34 0.07403 0.22062 0.00120
Se35 -0.06128 0.19640 0.00179
Se36 -0.06404 0.20264 -0.00358
Y1 0.02860 -0.10429 -0.00131
Y2 -0.03499 -0.07112 0.00070
Y3 0.03673 -0.09027 -0.00312
Y4 0.02655 -0.07435 0.00184
La1 -0.02803 -0.05622 -0.00404
La2 0.05235 -0.08065 0.00415
La3 -0.00324 0.04371 0.00660
La4 -0.01604 -0.04580 0.00378

strain xy -2%
b1 3×3×2 0.06699363 395.83538131 395.90237494
b2 3×3×2 0.15907801 504.83784314 504.99692115
b3 3×3×2 0.75562844 405.23744072 405.99306916
stress -0.0996 -0.0147 0.0389 -0.0007 0.0002 -0.6737
Li1 0.02578 0.02630 0.01088
Li2 -0.01551 -0.01060 -0.00064
Li3 0.00010 0.00533 0.00010
Li4 0.02310 0.02817 -0.01145
Cl1 0.02947 -0.02719 -0.00343
Cl2 0.03398 0.06313 -0.00142
Cl3 -0.00327 -0.00680 0.00254
Cl4 -0.00543 -0.01175 0.00087
Ge1 -0.10641 0.11674 0.02692
Ge2 -0.10987 0.10982 -0.03076
Ge3 0.04490 0.27401 0.00356
Ge4 0.04103 0.27834 0.00564
Ge5 0.04629 0.16552 0.00797
Ge6 0.02770 0.17117 -0.00852
Ge7 -0.10119 0.14333 0.00415
Ge8 -0.09814 0.15170 0.00124
Ge9 0.07351 0.23645 -0.00278
Ge10 0.07758 0.23403 -0.00955
Ge11 0.00043 0.16458 -0.00183
Ge12 0.02050 0.16014 0.00460
Se1 -0.00555 0.05305 -0.00467
Se2 -0.06772 -0.08860 0.00662
Se3 0.06775 -0.10098 -0.00075
Se4 0.07187 -0.06268 -0.00606
Se5 -0.07202 -0.09127 0.00027
Se6 -0.03370 0.02989 0.00038
Se7 0.10582 -0.09819 -0.00872
Se8 0.10258 -0.10155 0.01810
Se9 0.10052 0.09768 -0.01117
Se10 0.10792 0.03656 -0.00569
Se11 -0.11211 -0.15683 -0.01527
Se12 -0.12059 -0.16190 0.02204
Se13 -0.03211 0.02963 0.00797
Se14 -0.03784 0.03497 -0.01402
Se15 -0.09586 -0.22465 -0.00355
Se16 -0.10975 -0.22250 -0.00137
Se17 0.08692 -0.20587 0.00782
Se18 0.08326 -0.19831 -0.00954
Se19 -0.00743 0.06344 0.00425
Se20 -0.07443 -0.09454 -0.00048
Se21 0.06195 -0.08143 -0.00008
Se22 0.10332 -0.05662 0.00731
Se23 -0.06527 -0.09262 -0.00051
Se24 -0.00530 0.05829 0.00005
Se25 0.13589 -0.10774 -0.00718
Se26 0.13399 -0.09653 0.00085
Se27 0.11461 0.03899 0.00637
Se28 0.09824 0.09996 0.01056
Se29 -0.15505 -0.13165 -0.00179
Se30 -0.14611 -0.12769 -0.00469
Se31 -0.04872 0.03653 0.00646
Se32 -0.04098 0.03160 0.00000
Se33 -0.10479 -0.23088 0.00542
Se34 -0.09245 -0.23433 -0.00036
Se35 0.04856 -0.18315 -0.00190
Se36 0.05117 -0.18911 0.00360
Y1 -0.01987 0.09859 0.00180
Y2 0.03836 0.07576 -0.00108
Y3 -0.03472 0.08217 0.00259
Y4 -0.02409 0.06756 -0.00227
La1 0.02722 0.05637 0.00660
La2 -0.04708 0.07287 -0.00386
La3 -0.00578 -0.04273 -0.00612
La4 0.01479 0.04597 -0.00606
```

A change of one cycle is a polarisation of one electron's charge times that vector over the volume. For the strain xy the phases change by -0.05547, 0.08836, 0.00029 over 4%. Multiplying by the unstrained vectors, dividing by 2000.27 Å³ and by the strain, and taking 1 e/Å² as 16.022 C/m² gives -0.030, 0.191, 0.001 C/m² along x, y and z. Here and below a 3×6 matrix has the polarisation along x, y and z as rows and the strains xx, yy, zz, yz, xz and xy as columns. With the atoms held, and averaged over the symmetry, the piezoelectric tensor e in C/m² is:

```
-0.175   0.191  -0.017   0.000   0.002  -0.030
-0.002  -0.030   0.031   0.001   0.000   0.191
 0.000   0.002  -0.002   0.052  -0.023   0.001
```

Real atoms don't stay put. The strain's forces on them, Λ, shift them by Φ⁻¹Λ, where Φ is the force constants, and the Born charges turn those shifts into a polarisation. The shifts, in Å for a strain of 1, are the following for one atom of each site, along x, y and z:

| Site | xx | yy | zz | yz | xz | xy |
| --- | --- | --- | --- | --- | --- | --- |
| Li1 | -4.66 -1.45 1.12 | -0.89 -0.45 1.93 | -2.12 1.08 2.51 | -0.29 2.37 -0.46 | 0.58 -0.83 -4.31 | -0.49 -2.31 0.37 |
| Li2 | -1.18 0.73 -0.18 | 0.13 -0.50 0.14 | -3.19 -1.14 -0.05 | 0.10 0.02 1.18 | 0.38 0.12 -2.85 | 1.40 1.20 0.64 |
| Li3 | 2.72 0.06 -0.03 | 2.21 -5.98 -0.02 | -2.51 6.42 -0.04 | 0.06 -0.07 0.99 | -0.04 0.22 0.70 | 1.48 -1.46 -0.02 |
| Li4 | -5.44 -1.60 0.20 | -1.60 -1.32 0.57 | -2.68 0.71 -1.05 | 0.41 -2.31 -0.41 | -0.27 0.70 -4.42 | -0.33 -3.21 0.55 |
| Cl1 | -2.49 -0.59 0.65 | 0.44 -1.11 1.57 | -3.43 1.00 0.95 | 0.08 0.08 0.72 | 0.49 0.04 -5.04 | 1.65 -1.82 0.92 |
| Cl2 | -5.08 -1.76 0.77 | -0.77 -0.05 0.92 | -0.77 0.94 0.59 | 0.01 0.00 -1.61 | 0.02 -0.13 -3.83 | -1.98 -3.44 -0.03 |
| Cl3 | -3.26 -0.43 -0.07 | -1.65 -1.37 -0.69 | -1.85 -1.32 -1.99 | 0.15 -2.36 -0.88 | -0.43 0.95 -2.57 | -0.58 -0.41 0.51 |
| Cl4 | -2.48 -0.34 0.67 | -0.76 -0.52 1.83 | -1.30 -0.91 2.51 | -0.06 2.26 -0.99 | 0.51 -0.64 -2.31 | -0.63 0.40 -0.03 |
| Ge1 | -0.96 -1.83 -0.07 | -0.54 0.00 -0.44 | 0.04 -1.21 -0.40 | -0.22 -0.29 0.09 | 0.29 0.20 0.83 | -0.20 -0.26 -0.26 |
| Ge2 | -0.66 -1.59 -0.06 | -0.22 0.43 0.17 | 0.17 -1.03 0.08 | 0.18 0.22 0.12 | -0.53 -0.39 0.93 | 0.01 -0.03 -0.08 |
| Ge3 | 2.35 0.03 -0.20 | 1.04 -0.75 -0.13 | 0.47 0.06 -0.24 | -0.16 -0.04 -0.87 | -0.16 -0.16 0.47 | 0.75 0.07 -0.35 |
| Ge4 | 2.40 -0.06 0.00 | 1.35 -0.89 -0.27 | 0.39 0.17 0.05 | 0.28 0.01 -0.80 | 0.14 0.21 0.46 | 0.74 0.11 0.27 |
| Ge5 | -1.05 1.87 0.10 | -0.65 2.22 -0.04 | 0.46 0.16 0.18 | -0.03 -0.20 0.79 | -0.19 -0.07 0.42 | 0.04 0.78 -0.02 |
| Ge6 | 0.21 1.06 0.14 | -0.26 1.17 -0.05 | 0.12 0.47 -0.33 | 0.17 -0.62 0.75 | 0.05 -0.16 0.48 | 0.24 0.23 0.32 |
| Ge7 | 0.50 -1.22 0.06 | -0.75 -1.33 -0.23 | 0.31 -0.24 -0.13 | 0.00 0.13 -0.18 | 0.09 -0.17 1.17 | -0.19 -0.10 -0.17 |
| Ge8 | 0.25 -1.29 -0.37 | -0.94 -1.51 -0.01 | 0.21 -0.29 -0.02 | -0.04 -0.04 -0.23 | -0.08 -0.05 1.04 | -0.26 -0.09 -0.04 |
| Ge9 | 2.75 0.13 -0.12 | 0.83 -0.46 0.09 | 0.52 -0.31 -0.09 | -0.01 0.00 -0.94 | 0.17 -0.02 0.33 | -0.23 0.05 0.13 |
| Ge10 | 2.58 0.07 0.12 | 0.57 -0.34 -0.33 | 0.55 -0.42 0.10 | -0.10 -0.02 -0.96 | -0.07 -0.01 0.36 | -0.13 0.01 -0.14 |
| Ge11 | -0.13 1.32 -0.39 | -0.22 0.99 -0.04 | 0.06 0.40 -0.12 | -0.20 0.65 0.66 | -0.19 0.37 0.41 | 0.16 0.27 -0.21 |
| Ge12 | -1.37 2.21 -0.07 | -0.58 2.07 -0.18 | 0.38 0.12 -0.01 | -0.02 0.19 0.70 | 0.07 0.00 0.33 | 0.00 0.73 -0.11 |
| Se1 | 0.83 -1.09 0.07 | 1.03 -2.12 -0.40 | -0.60 -1.10 -0.05 | 0.03 -0.42 -0.96 | 0.24 0.44 -0.96 | 0.08 -0.60 -0.20 |
| Se2 | -0.23 -1.93 -0.23 | 0.83 0.48 -0.36 | -0.27 -0.23 -0.31 | -0.15 0.03 1.10 | 0.14 -0.27 1.84 | -0.55 0.55 -0.31 |
| Se3 | -3.81 0.27 -0.22 | 2.83 2.81 -0.05 | 0.89 -0.52 0.09 | -0.44 -0.21 -0.68 | -0.51 -0.23 1.14 | 0.89 2.07 -0.03 |
| Se4 | 0.19 1.42 -0.47 | -0.71 0.24 -0.53 | 0.68 -0.74 0.23 | 0.10 -0.48 -0.61 | 0.08 0.12 1.17 | -0.57 0.99 -0.12 |
| Se5 | 1.23 -1.56 -0.29 | 0.00 0.80 0.66 | 1.34 0.12 -0.19 | 0.20 0.23 1.22 | -0.32 -0.33 1.48 | 0.75 0.34 -0.09 |
| Se6 | 0.89 -0.39 -0.05 | 1.52 1.41 -0.04 | -0.78 -2.17 -0.16 | 0.13 0.15 -0.74 | -0.04 -0.14 -0.80 | 1.50 2.12 -0.02 |
| Se7 | -0.89 -2.13 0.44 | -0.19 -1.19 0.30 | 0.36 -0.82 0.17 | 0.13 0.24 -0.90 | 0.39 -0.03 -0.84 | -1.50 0.08 -0.10 |
| Se8 | -1.18 -2.42 -0.03 | -0.44 -1.58 -0.43 | 0.16 -1.02 -0.60 | -0.10 -0.24 -0.92 | -0.44 -0.11 -0.90 | -1.53 -0.03 -0.24 |
| Se9 | -3.36 -0.17 -0.38 | -0.82 0.10 0.32 | 0.41 -2.13 -1.06 | -0.07 -0.59 -1.08 | 0.01 0.83 0.18 | -0.73 -0.82 -0.51 |
| Se10 | -2.01 0.80 -0.56 | -0.72 -3.08 0.50 | 0.32 -0.50 0.19 | 0.00 -0.27 -1.71 | -0.16 0.32 1.01 | -0.55 -0.35 0.02 |
| Se11 | 0.03 1.53 -0.26 | 1.01 2.32 -0.38 | -1.45 1.03 0.69 | -0.38 0.72 1.96 | 0.13 0.19 -0.36 | 1.58 0.54 0.03 |
| Se12 | 0.03 1.52 0.30 | 0.95 2.45 0.50 | -1.38 1.14 -0.81 | 0.38 -0.72 1.97 | -0.16 -0.05 -0.44 | 1.59 0.49 0.02 |
| Se13 | -1.96 0.14 -0.61 | -0.24 2.12 -0.17 | 0.05 1.50 -0.18 | -0.12 0.34 1.35 | -0.03 0.57 -0.34 | 0.13 -1.37 -0.77 |
| Se14 | -1.72 0.05 0.40 | -0.25 2.54 0.16 | 0.14 1.60 -0.39 | 0.13 -0.39 1.60 | -0.03 -0.29 -0.48 | 0.25 -1.31 0.91 |
| Se15 | 2.69 0.71 -0.54 | 0.88 0.91 -0.92 | 0.81 -0.33 -0.04 | 0.03 -0.05 -1.36 | -0.52 0.09 1.50 | 0.71 1.29 -0.92 |
| Se16 | 3.34 0.50 0.69 | 0.15 1.47 -0.51 | 0.86 -0.72 0.10 | 0.02 -0.19 -1.56 | -0.13 0.06 2.02 | -0.66 1.77 -0.39 |
| Se17 | 4.32 0.36 0.11 | 2.18 -1.99 -1.12 | 1.43 0.90 -0.21 | 0.10 -0.32 0.83 | -0.11 0.04 2.41 | 0.77 1.26 -0.05 |
| Se18 | 4.37 0.51 -0.16 | 1.92 -1.88 0.66 | 1.39 0.71 0.20 | -0.06 0.21 0.81 | 0.18 0.03 2.37 | 0.73 1.16 -0.03 |
| Se19 | 0.54 -1.18 -0.13 | 0.65 -1.80 0.06 | -0.63 -0.81 -0.02 | -0.08 0.22 -0.89 | -0.22 -0.55 -1.00 | 0.08 -1.01 0.13 |
| Se20 | 1.83 -1.12 -0.05 | -0.48 -0.63 -0.01 | 1.63 0.12 -0.04 | -0.01 0.06 1.10 | -0.03 -0.01 1.73 | 0.54 0.21 -0.11 |
| Se21 | 1.26 1.20 0.03 | -0.41 -0.09 -0.12 | 1.24 0.12 -0.25 | 0.08 0.01 -0.13 | -0.02 0.10 1.40 | 0.17 0.44 0.08 |
| Se22 | -1.30 1.00 0.48 | -0.71 -0.09 0.36 | 0.12 -0.83 -0.33 | -0.15 0.50 -0.67 | -0.39 -0.17 1.06 | -0.62 0.91 0.04 |
| Se23 | 1.56 -2.07 0.13 | 0.12 0.28 -0.83 | 1.20 0.05 -0.06 | -0.32 -0.20 1.23 | 0.28 0.10 1.44 | 0.41 0.36 -0.09 |
| Se24 | 1.17 -0.91 -0.09 | 0.28 -0.95 -0.26 | -0.50 -1.25 0.06 | -0.10 -0.16 -0.92 | 0.08 -0.02 -1.05 | -0.42 -0.70 0.03 |
| Se25 | -0.67 -2.21 -0.98 | -0.38 -2.88 -0.03 | -0.58 -0.65 0.30 | 0.07 0.01 -1.04 | -0.40 -0.14 -1.77 | -1.77 -0.05 0.32 |
| Se26 | -0.18 -2.04 0.04 | -0.16 -2.66 -0.60 | -0.31 -0.52 -0.17 | 0.00 0.10 -0.94 | 0.43 0.06 -1.51 | -1.82 -0.13 -0.23 |
| Se27 | -1.81 0.75 0.51 | -0.53 -2.94 -0.64 | 0.41 -0.45 -0.36 | -0.07 0.39 -1.60 | 0.17 -0.37 1.10 | -0.51 -0.31 -0.25 |
| Se28 | -3.16 0.17 0.02 | -0.57 0.65 -0.50 | 0.50 -1.82 0.85 | 0.05 0.45 -0.97 | -0.30 -0.90 0.29 | -0.56 -0.49 0.20 |
| Se29 | -0.71 2.14 -0.38 | -0.70 3.93 0.14 | -0.10 0.44 0.47 | 0.11 -0.31 1.99 | -0.31 -0.01 -0.83 | 1.74 0.77 0.14 |
| Se30 | -0.70 2.20 0.30 | -0.68 3.86 -0.22 | -0.17 0.39 -0.43 | -0.04 0.24 2.08 | 0.48 -0.13 -0.74 | 1.75 0.72 -0.30 |
| Se31 | -2.97 1.24 0.32 | -0.57 3.23 -0.78 | 0.46 1.30 0.11 | -0.06 -0.11 1.89 | -0.25 -0.15 -0.12 | 0.08 -0.28 -0.14 |
| Se32 | -3.19 1.37 -0.27 | -0.55 3.05 0.16 | 0.33 1.17 0.24 | -0.05 0.26 1.58 | 0.03 0.24 -0.19 | -0.02 -0.28 -0.04 |
| Se33 | 3.84 0.25 -0.29 | 0.55 1.21 0.30 | 0.70 -0.45 0.05 | -0.15 0.06 -1.45 | 0.26 -0.10 1.79 | -0.76 1.75 0.37 |
| Se34 | 2.93 0.38 -0.08 | 1.19 0.66 0.38 | 0.61 -0.08 -0.33 | 0.11 0.12 -1.17 | 0.32 0.14 1.34 | 0.64 1.27 0.91 |
| Se35 | 4.46 0.57 0.17 | 1.55 -1.35 -1.03 | 1.26 0.13 0.49 | -0.11 0.02 1.50 | 0.15 0.12 1.95 | 0.52 1.31 -0.25 |
| Se36 | 4.48 0.54 -0.23 | 1.82 -1.39 1.17 | 1.29 0.26 -0.45 | 0.21 0.14 1.41 | 0.03 -0.11 1.88 | 0.48 1.40 0.16 |
| Y1 | 0.25 -0.77 -0.07 | -0.78 -0.29 -0.15 | 0.34 0.98 -0.24 | 0.06 -0.15 -0.18 | -0.15 0.22 0.13 | -0.28 -2.73 -0.03 |
| Y2 | 1.88 2.24 -0.02 | -2.24 -1.95 -0.01 | 0.38 0.42 -0.01 | 0.14 0.15 0.59 | 0.17 0.05 0.73 | 0.31 -0.63 -0.07 |
| Y3 | 1.64 0.24 0.02 | -0.08 0.93 -0.07 | 0.45 0.70 -0.01 | 0.00 0.40 -0.30 | 0.62 0.30 0.08 | -0.91 -0.50 -0.03 |
| Y4 | 2.47 0.45 -0.08 | -1.86 0.64 -0.23 | -0.10 0.22 0.08 | 0.09 0.18 -0.27 | 0.24 0.08 0.07 | -1.73 -0.36 -0.02 |
| La1 | 1.00 1.34 -0.37 | -0.65 0.67 -0.92 | 0.50 0.14 1.21 | 0.11 -0.80 0.54 | -0.23 0.71 0.59 | 0.65 -0.29 -0.09 |
| La2 | 0.10 0.26 -0.14 | -0.85 1.46 -0.28 | 0.26 0.28 -0.16 | 0.03 -0.34 -0.27 | -0.72 -0.21 0.08 | -0.64 -0.29 -0.02 |
| La3 | -3.45 -0.81 0.35 | -0.30 -0.63 0.24 | 0.03 -1.51 0.04 | 0.00 -0.05 -1.68 | -0.06 0.05 -1.63 | -2.53 0.15 -0.11 |
| La4 | 0.99 1.32 0.33 | -0.34 1.00 0.88 | 0.49 0.29 -1.24 | -0.14 0.77 0.56 | 0.24 -0.72 0.60 | 0.85 -0.17 -0.03 |

They add this to e, in C/m²:

```
 0.299  -0.360  -0.045   0.011   0.009  -0.037
 0.070  -0.026   0.144   0.005   0.010  -0.391
 0.002   0.002  -0.002  -0.026  -0.032   0.003
```

So the whole tensor is:

```
 0.124  -0.169  -0.062   0.011   0.010  -0.067
 0.067  -0.057   0.175   0.005   0.010  -0.200
 0.003   0.004  -0.004   0.026  -0.054   0.003
```

Its largest entry has a size of 0.20 ± 0.01 C/m². Worked out again, it changes by 0.006 with every frequency raised by 0.70%, as the tests moved the first frozen mode, with its noise added in quadrature; by 0.001 with the Born charges raised by the program's estimate of their error. In quadrature those give 0.006. With the field's response in HSE06 instead it is 0.19 C/m², which the error bar leaves out.

The same shifts lower the elastic constants by ΛᵀΦ⁻¹Λ/V, from a mean of 95.2 GPa for C₁₁, C₂₂ and C₃₃ with the atoms held to 43.0. At zero field, in GPa, they are:

```
25.3   8.0   7.5  -0.1  -0.4  -1.0
 8.0  34.7  11.2   0.0   0.2  -2.1
 7.5  11.2  69.0   0.1   0.3  -2.0
-0.1   0.0   0.1  12.6  -1.3   0.0
-0.4   0.2   0.3  -1.3  11.4   0.2
-1.0  -2.1  -2.0   0.0   0.2  10.7
```

The response to a stress is d = e C⁻¹, in pC/N:

```
  7.00   -6.68   -0.78    1.09    1.48   -7.13
  2.56   -4.15    2.38    0.58    1.35  -18.87
  0.02    0.16   -0.06    1.57   -4.56    0.43
```

Over all directions, the largest longitudinal coefficient, the charge on two faces for a force across them, is 12.5 ± 0.7 pC/N, along (-0.50, -0.86, 0.05). Worked out again, it changes by 0.66 with every frequency raised by 0.70%, as the tests moved the first frozen mode, with its noise added in quadrature; by 0.04 with the Born charges raised by the program's estimate of their error. In quadrature those give 0.67. With the field's response in HSE06 instead it is 12.3 pC/N, which the error bar leaves out. The strained cells' mesh, cutoff and step weren't tested, and aren't in these error bars. In Kelvin's form, which doubles the shear constants, the lowest eigenvalue of the elastic constants is 20.0 GPa.

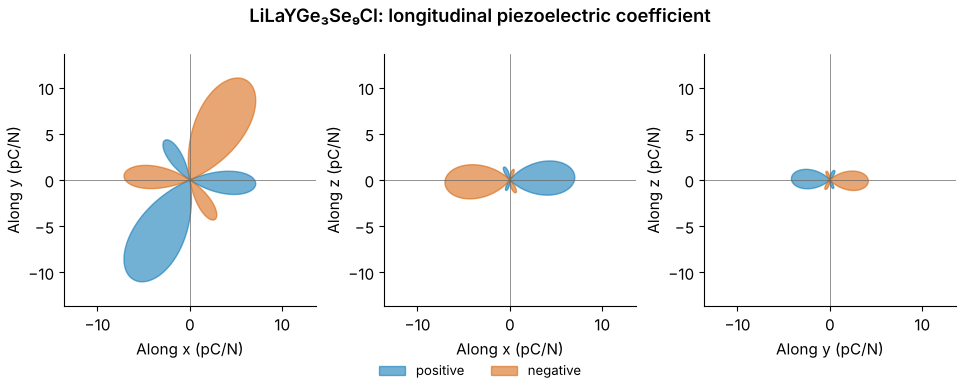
The longitudinal piezoelectric coefficient of ordering F1-4 (P1) in the three Cartesian planes. The distance from the centre is its size along that direction, and the colour its sign. A plane that looks empty has almost none.

#### Polarisation

The point group 1 is polar. A polarisation has a meaning only against a non-polar reference, and no centrosymmetric arrangement was found in this cell, so none is given.

#### Second harmonics

Third-order perturbation theory in r²SCAN gives the electrons' static second-order susceptibility, half of which is the second-harmonic tensor. In pm/V, with the harmonic's polarisation as rows and the pump's pairs xx, yy, zz, yz, xz and xy as columns, it returned the susceptibility:

```
 50.2633  -57.0121   36.2907   -0.5693   -0.4073    2.2767
  2.2767    9.2371  -51.6390    0.2886   -0.5693  -57.0121
 -0.4073    0.2886   -4.6339  -51.6390   36.2907   -0.5693
```

Halved and averaged over the symmetry, that is:

```
 25.132  -28.506   18.145   -0.285   -0.204    1.138
  1.138    4.619  -25.819    0.144   -0.285  -28.506
 -0.204    0.144   -2.317  -25.819   18.145   -0.285
```

The largest static second-harmonic coefficient is d₁₂ = -28.51 ± 0.03 pm/V, and the root mean square for a powder is 27.6. That error bar is the program's own estimate, and leaves out the cutoff and the relaxation's tolerance, which can matter more. These are the limits at long wavelength. The indices' dispersion, which decides whether the phases can be matched, isn't included.

These values belong to single orderings and aren't averaged. A disordered crystal that holds each ordering and its inverse equally has no net piezoelectricity, polarisation or second harmonic.

The error bars are numerical, and rounded up. They leave out the functional's own error, which is usually the larger, and all effects of temperature.

These are this log's own runs. The modes and the unstrained crystal's tensors are from those of the earlier logs, whose wall times name their builds.

```
Our DFT code, r²SCAN+rVV10, the stress and forces of a strained cell: 64 atoms (Pm at rest), 3×3×2 k-points, 500 eV, 84 s (median of 12 runs) on one NVIDIA H100 GPU
Our DFT code, r²SCAN+rVV10, the stress and forces of a strained cell: 64 atoms (P1 at rest), 3×3×2 k-points, 500 eV, 83 s (median of 12 runs) on one NVIDIA H100 GPU
```

### Limits

All values are at 0 K, for a single domain.

## Infrared spectrum and reflectivity: polymorph F1 of LiLaYGe3Se9Cl

Polymorph F1 of LiLaYGe3Se9Cl has several orderings, and each that is calculated stands for those nearest to it. At 300 K, ordering F1-1 (Pm) stands for 84% and ordering F1-4 (P1) stands for 15% of the polymorph. Orderings that stand for the other 1% weren't taken further.

### Ordering F1-1 (Pm)

#### The lines

A vibration absorbs infrared light if it moves charge. Its dipole p is the sum over the atoms of the Born charge times the mass-weighted eigenvector over the root of the mass. The modes are from r²SCAN+rVV10 and the Born charges from r²SCAN, both in our DFT code. A line's strength, averaged over directions, is 974.88 |p|² in km/mol of cells, with p in e/√amu. For the strongest, at 196 cm⁻¹ (A″), that is 974.88 × 1.10944 = 1081.6 km/mol, or 270.4 for each of the cell's 4 formula units.

| cm⁻¹ | µm | Symmetry | Strength (km/mol per formula unit) | Share of all (%) | Share along x, y, z (%) | Kinetic energy and motion |
| --- | --- | --- | --- | --- | --- | --- |
| 27.6 | 362.5 | A″ (∥ b) | 0.521 | 0.0 | 0 0 100 | Cl 52%, Se 24% |
| 28.3 | 353.3 | A′ (⊥ b) | 7.36 | 0.2 | 0 100 0 | Se 59%, Y 24% |
| 30.3 | 330.5 | A″ (∥ b) | 0.0773 | 0.0 | 0 0 100 | Se 70% |
| 33.7 | 296.4 | A′ (⊥ b) | 1.09 | 0.0 | 30 70 0 | Se 58%, La 15% |
| 36.9 | 270.9 | A′ (⊥ b) | 5.21 | 0.1 | 65 35 0 | Se 60%, La 23% |
| 37.8 | 264.4 | A″ (∥ b) | 0.0041 | 0.0 | 0 0 100 | Se 51%, La 17% |
| 38.0 | 263.3 | A′ (⊥ b) | 6.66 | 0.2 | 59 41 0 | Se 63%, Ge 22% |
| 38.8 | 257.8 | A′ (⊥ b) | 0.690 | 0.0 | 9 91 0 | Se 51%, La 22% |
| 39.1 | 255.6 | A″ (∥ b) | 0.0172 | 0.0 | 0 0 100 | Se 62% |
| 42.9 | 233.3 | A″ (∥ b) | 0.0003 | 0.0 | 0 0 100 | Se 36%, Cl 34% |
| 44.6 | 224.3 | A′ (⊥ b) | 1.32 | 0.0 | 67 33 0 | Se 58% |
| 47.8 | 209.3 | A″ (∥ b) | 0.0945 | 0.0 | 0 0 100 | Se 67%, Y 18% |
| 50.0 | 200.1 | A″ (∥ b) | 0.901 | 0.0 | 0 0 100 | Se 49%, Cl 31% |
| 50.6 | 197.6 | A′ (⊥ b) | 1.96 | 0.1 | 11 89 0 | Se 58% |
| 52.3 | 191.1 | A′ (⊥ b) | 7.94 | 0.2 | 41 59 0 | Se 57% |
| 52.4 | 190.8 | A″ (∥ b) | 0.462 | 0.0 | 0 0 100 | Se 54% |
| 53.2 | 188.0 | A′ (⊥ b) | 3.39 | 0.1 | 15 85 0 | Se 54%, Cl 20% |
| 56.2 | 177.9 | A″ (∥ b) | 0.0347 | 0.0 | 0 0 100 | Se 56%, Ge 24% |
| 57.4 | 174.2 | A′ (⊥ b) | 6.21 | 0.2 | 2 98 0 | Se 68% |
| 60.0 | 166.8 | A′ (⊥ b) | 0.746 | 0.0 | 11 89 0 | Se 59%, Cl 16% |
| 60.0 | 166.6 | A″ (∥ b) | 0.0969 | 0.0 | 0 0 100 | Se 61%, Ge 19% |
| 61.0 | 163.8 | A′ (⊥ b) | 1.96 | 0.1 | 98 2 0 | Se 74% |
| 61.7 | 162.2 | A′ (⊥ b) | 10.1 | 0.3 | 25 75 0 | Se 60%, La 17% |
| 61.9 | 161.6 | A″ (∥ b) | 0.111 | 0.0 | 0 0 100 | Se 57%, Ge 27% |
| 64.1 | 156.0 | A′ (⊥ b) | 9.60 | 0.3 | 0 100 0 | Se 49%, La 23%, Cl 16% |
| 64.5 | 155.1 | A″ (∥ b) | 0.142 | 0.0 | 0 0 100 | Se 65%, Ge 30% |
| 65.5 | 152.8 | A′ (⊥ b) | 0.331 | 0.0 | 5 95 0 | Se 68%, Ge 24% |
| 65.5 | 152.6 | A″ (∥ b) | 0.486 | 0.0 | 0 0 100 | Se 68%, Ge 25% |
| 67.3 | 148.6 | A′ (⊥ b) | 1.74 | 0.0 | 35 65 0 | Se 65% |
| 68.6 | 145.8 | A″ (∥ b) | 0.537 | 0.0 | 0 0 100 | Se 74%, Ge 15% |
| 69.1 | 144.6 | A″ (∥ b) | 0.0837 | 0.0 | 0 0 100 | Se 73%, Ge 19% |
| 70.0 | 142.8 | A′ (⊥ b) | 0.574 | 0.0 | 27 73 0 | Se 79% |
| 70.3 | 142.2 | A′ (⊥ b) | 0.375 | 0.0 | 49 51 0 | Se 63%, Ge 18% |
| 70.5 | 141.9 | A″ (∥ b) | 0.177 | 0.0 | 0 0 100 | Se 64%, Ge 29% |
| 72.6 | 137.8 | A′ (⊥ b) | 0.444 | 0.0 | 4 96 0 | Se 72% |
| 73.6 | 135.9 | A″ (∥ b) | 0.0120 | 0.0 | 0 0 100 | Se 63%, Ge 26% |
| 74.3 | 134.6 | A′ (⊥ b) | 6.95 | 0.2 | 8 92 0 | Se 53%, La 24% |
| 74.7 | 133.8 | A″ (∥ b) | 0.272 | 0.0 | 0 0 100 | Se 62%, Ge 25% |
| 75.7 | 132.1 | A′ (⊥ b) | 8.57 | 0.2 | 0 100 0 | Se 58% |
| 75.9 | 131.7 | A′ (⊥ b) | 6.97 | 0.2 | 28 72 0 | Se 69% |
| 76.6 | 130.5 | A″ (∥ b) | 0.0107 | 0.0 | 0 0 100 | Se 65%, Ge 21% |
| 77.4 | 129.2 | A″ (∥ b) | 0.0001 | 0.0 | 0 0 100 | Se 62%, Ge 23% |
| 77.8 | 128.6 | A″ (∥ b) | 0.591 | 0.0 | 0 0 100 | Se 61%, La 20%, Ge 16% |
| 78.7 | 127.1 | A′ (⊥ b) | 4.30 | 0.1 | 80 20 0 | Se 54%, La 21% |
| 79.8 | 125.4 | A″ (∥ b) | 0.0055 | 0.0 | 0 0 100 | Se 60%, Ge 18% |
| 81.0 | 123.5 | A′ (⊥ b) | 0.973 | 0.0 | 1 99 0 | Se 70%, La 15% |
| 82.3 | 121.6 | A′ (⊥ b) | 10.5 | 0.3 | 96 4 0 | Se 57%, La 29% |
| 83.4 | 119.9 | A″ (∥ b) | 3.82 | 0.1 | 0 0 100 | Se 63%, Ge 16%, La 15% |
| 85.6 | 116.9 | A′ (⊥ b) | 1.13 | 0.0 | 8 92 0 | Se 63% |
| 86.6 | 115.4 | A″ (∥ b) | 0.187 | 0.0 | 0 0 100 | Se 65%, Ge 30% |
| 87.7 | 114.0 | A′ (⊥ b) | 5.63 | 0.2 | 69 31 0 | Se 61% |
| 89.8 | 111.4 | A″ (∥ b) | 0.328 | 0.0 | 0 0 100 | Se 73% |
| 90.5 | 110.5 | A′ (⊥ b) | 1.91 | 0.1 | 54 46 0 | Se 58% |
| 93.7 | 106.7 | A′ (⊥ b) | 2.51 | 0.1 | 0 100 0 | Se 68% |
| 94.4 | 105.9 | A′ (⊥ b) | 1.69 | 0.0 | 100 0 0 | Se 73% |
| 95.1 | 105.1 | A″ (∥ b) | 0.0475 | 0.0 | 0 0 100 | Se 77%, Ge 21% |
| 96.1 | 104.0 | A″ (∥ b) | 1.52 | 0.0 | 0 0 100 | Se 69%, Ge 26% |
| 97.0 | 103.1 | A′ (⊥ b) | 10.6 | 0.3 | 0 100 0 | Cl 58%, Se 25% |
| 97.6 | 102.4 | A′ (⊥ b) | 1.02 | 0.0 | 3 97 0 | Se 58%, Cl 16% |
| 98.8 | 101.2 | A″ (∥ b) | 0.332 | 0.0 | 0 0 100 | Se 72%, Ge 21% |
| 101.1 | 98.9 | A″ (∥ b) | 0.260 | 0.0 | 0 0 100 | Se 79% |
| 103.4 | 96.7 | A″ (∥ b) | 1.79 | 0.1 | 0 0 100 | Se 74%, Ge 20% |
| 104.9 | 95.3 | A′ (⊥ b) | 5.98 | 0.2 | 2 98 0 | Se 66%, Ge 25% |
| 106.3 | 94.0 | A″ (∥ b) | 0.205 | 0.0 | 0 0 100 | Se 68%, Ge 23% |
| 107.3 | 93.2 | A′ (⊥ b) | 0.918 | 0.0 | 2 98 0 | Se 69%, Ge 20% |
| 107.8 | 92.8 | A″ (∥ b) | 0.766 | 0.0 | 0 0 100 | Se 70%, Ge 19% |
| 110.4 | 90.6 | A′ (⊥ b) | 0.504 | 0.0 | 82 18 0 | Se 65%, Ge 23% |
| 111.0 | 90.1 | A″ (∥ b) | 4.91 | 0.1 | 0 0 100 | Se 60% |
| 111.7 | 89.6 | A″ (∥ b) | 1.48 | 0.0 | 0 0 100 | Se 87% |
| 111.8 | 89.4 | A′ (⊥ b) | 2.24 | 0.1 | 96 4 0 | Se 71%, Ge 24% |
| 112.3 | 89.0 | A″ (∥ b) | 3.62 | 0.1 | 0 0 100 | Se 82% |
| 113.8 | 87.9 | A″ (∥ b) | 0.585 | 0.0 | 0 0 100 | Se 66%, Ge 16% |
| 114.9 | 87.0 | A′ (⊥ b) | 0.0160 | 0.0 | 87 13 0 | Se 63%, Ge 20% |
| 115.3 | 86.8 | A″ (∥ b) | 0.743 | 0.0 | 0 0 100 | Se 70%, Ge 20% |
| 117.0 | 85.4 | A″ (∥ b) | 7.07 | 0.2 | 0 0 100 | Se 39%, Cl 39% |
| 117.6 | 85.1 | A′ (⊥ b) | 5.83 | 0.2 | 19 81 0 | Se 72%, Ge 19% |
| 118.2 | 84.6 | A″ (∥ b) | 0.285 | 0.0 | 0 0 100 | Se 82% |
| 118.8 | 84.2 | A′ (⊥ b) | 1.65 | 0.0 | 10 90 0 | Se 67% |
| 120.2 | 83.2 | A″ (∥ b) | 0.307 | 0.0 | 0 0 100 | Se 77%, Ge 17% |
| 120.3 | 83.2 | A′ (⊥ b) | 1.64 | 0.0 | 60 40 0 | Se 71%, Ge 20% |
| 121.1 | 82.6 | A′ (⊥ b) | 8.28 | 0.2 | 44 56 0 | Se 79% |
| 122.5 | 81.6 | A″ (∥ b) | 0.0100 | 0.0 | 0 0 100 | Se 75%, Ge 18% |
| 123.7 | 80.8 | A′ (⊥ b) | 22.8 | 0.6 | 94 6 0 | Se 77% |
| 124.9 | 80.1 | A′ (⊥ b) | 29.9 | 0.8 | 2 98 0 | Se 62%, Ge 16% |
| 125.7 | 79.6 | A″ (∥ b) | 0.0513 | 0.0 | 0 0 100 | Se 81% |
| 128.0 | 78.1 | A′ (⊥ b) | 40.9 | 1.2 | 18 82 0 | Se 72%, Ge 18% |
| 128.8 | 77.6 | A′ (⊥ b) | 3.66 | 0.1 | 28 72 0 | Se 69%, Ge 17% |
| 130.8 | 76.5 | A′ (⊥ b) | 1.70 | 0.0 | 46 54 0 | Cl 35%, Se 33%, La 16% |
| 132.7 | 75.3 | A″ (∥ b) | 29.8 | 0.8 | 0 0 100 | Se 71%, La 21% |
| 133.9 | 74.7 | A′ (⊥ b) | 12.1 | 0.3 | 85 15 0 | Se 80% |
| 134.6 | 74.3 | A″ (∥ b) | 0.0139 | 0.0 | 0 0 100 | Se 83% |
| 136.1 | 73.5 | A′ (⊥ b) | 3.74 | 0.1 | 56 44 0 | Se 87% |
| 137.4 | 72.8 | A″ (∥ b) | 15.2 | 0.4 | 0 0 100 | Se 43%, Cl 27% |
| 139.3 | 71.8 | A″ (∥ b) | 13.3 | 0.4 | 0 0 100 | Se 74% |
| 140.4 | 71.2 | A′ (⊥ b) | 1.13 | 0.0 | 81 19 0 | Se 84% |
| 143.7 | 69.6 | A″ (∥ b) | 33.4 | 0.9 | 0 0 100 | Se 73%, La 20% |
| 144.0 | 69.5 | A′ (⊥ b) | 1.29 | 0.0 | 71 29 0 | Se 83% |
| 145.0 | 69.0 | A″ (∥ b) | 4.62 | 0.1 | 0 0 100 | Se 80% |
| 145.1 | 68.9 | A′ (⊥ b) | 1.38 | 0.0 | 46 54 0 | Se 77% |
| 146.8 | 68.1 | A′ (⊥ b) | 3.07 | 0.1 | 40 60 0 | Se 64%, Cl 22% |
| 149.0 | 67.1 | A″ (∥ b) | 1.93 | 0.1 | 0 0 100 | Se 72%, La 18% |
| 149.4 | 66.9 | A″ (∥ b) | 3.28 | 0.1 | 0 0 100 | Se 59%, Cl 26% |
| 149.7 | 66.8 | A′ (⊥ b) | 9.16 | 0.3 | 98 2 0 | Cl 46%, Se 39% |
| 150.8 | 66.3 | A′ (⊥ b) | 12.7 | 0.4 | 100 0 0 | Se 83% |
| 152.1 | 65.7 | A″ (∥ b) | 2.05 | 0.1 | 0 0 100 | Se 74%, La 17% |
| 153.7 | 65.1 | A′ (⊥ b) | 66.9 | 1.9 | 81 19 0 | Se 49%, La 32% |
| 156.2 | 64.0 | A′ (⊥ b) | 23.4 | 0.7 | 9 91 0 | Se 62%, La 21% |
| 157.5 | 63.5 | A′ (⊥ b) | 33.6 | 0.9 | 85 15 0 | Se 62%, La 24% |
| 157.5 | 63.5 | A″ (∥ b) | 0.174 | 0.0 | 0 0 100 | Se 82% |
| 160.2 | 62.4 | A′ (⊥ b) | 13.4 | 0.4 | 6 94 0 | Se 82% |
| 161.4 | 62.0 | A′ (⊥ b) | 70.9 | 2.0 | 2 98 0 | Se 59%, La 25% |
| 163.0 | 61.3 | A′ (⊥ b) | 64.8 | 1.8 | 84 16 0 | Se 62%, Y 16%, La 15% |
| 165.9 | 60.3 | A″ (∥ b) | 209 | 5.9 | 0 0 100 | Y 64%, Se 35% |
| 168.0 | 59.5 | A′ (⊥ b) | 12.7 | 0.4 | 22 78 0 | Se 78% |
| 169.0 | 59.2 | A′ (⊥ b) | 3.54 | 0.1 | 22 78 0 | Se 62%, Y 32% |
| 169.2 | 59.1 | A″ (∥ b) | 15.3 | 0.4 | 0 0 100 | La 35%, Se 31%, Li 18% |
| 171.3 | 58.4 | A″ (∥ b) | 19.6 | 0.6 | 0 0 100 | Se 59%, Y 32% |
| 173.2 | 57.7 | A′ (⊥ b) | 5.54 | 0.2 | 37 63 0 | Se 63%, Y 32% |
| 173.9 | 57.5 | A″ (∥ b) | 11.0 | 0.3 | 0 0 100 | Se 34%, Li 30%, La 17% |
| 175.0 | 57.2 | A′ (⊥ b) | 3.88 | 0.1 | 0 100 0 | Se 63%, Y 32% |
| 178.3 | 56.1 | A″ (∥ b) | 1.44 | 0.0 | 0 0 100 | Se 53%, Y 42% |
| 178.7 | 56.0 | A′ (⊥ b) | 0.168 | 0.0 | 6 94 0 | Se 67%, Y 31% |
| 183.5 | 54.5 | A′ (⊥ b) | 55.3 | 1.6 | 67 33 0 | Cl 40%, Se 31%, Y 15% |
| 185.2 | 54.0 | A′ (⊥ b) | 45.4 | 1.3 | 13 87 0 | Cl 36%, Se 33%, Y 22% |
| 186.3 | 53.7 | A′ (⊥ b) | 3.32 | 0.1 | 48 52 0 | Se 58%, Y 27% |
| 186.8 | 53.5 | A″ (∥ b) | 2.14 | 0.1 | 0 0 100 | Se 64%, Y 27% |
| 190.7 | 52.4 | A″ (∥ b) | 0.220 | 0.0 | 0 0 100 | Se 80%; stretches Ge–Se |
| 194.5 | 51.4 | A″ (∥ b) | 0.376 | 0.0 | 0 0 100 | Se 89%; stretches Ge–Se |
| 194.7 | 51.4 | A′ (⊥ b) | 93.3 | 2.6 | 5 95 0 | Se 53%, Y 33% |
| 195.0 | 51.3 | A′ (⊥ b) | 19.6 | 0.6 | 63 37 0 | Se 70% |
| 196.0 | 51.0 | A″ (∥ b) | 270 | 7.6 | 0 0 100 | Se 68%, Ge 30%; stretches Ge–Se |
| 197.6 | 50.6 | A″ (∥ b) | 1.99 | 0.1 | 0 0 100 | Se 75%, Ge 21%; stretches Ge–Se |
| 198.1 | 50.5 | A′ (⊥ b) | 1.43 | 0.0 | 5 95 0 | Se 79% |
| 198.6 | 50.4 | A″ (∥ b) | 30.8 | 0.9 | 0 0 100 | Se 72%, Ge 24%; stretches Ge–Se |
| 198.8 | 50.3 | A′ (⊥ b) | 19.7 | 0.6 | 70 30 0 | Se 39%, Cl 32%, Li 23% |
| 200.1 | 50.0 | A″ (∥ b) | 53.5 | 1.5 | 0 0 100 | Se 87%; stretches Ge–Se |
| 202.2 | 49.4 | A″ (∥ b) | 157 | 4.4 | 0 0 100 | Se 70%, Ge 26%; stretches Ge–Se |
| 205.1 | 48.7 | A″ (∥ b) | 106 | 3.0 | 0 0 100 | Se 59%, Ge 22%, Y 17%; stretches Ge–Se |
| 206.6 | 48.4 | A′ (⊥ b) | 10.5 | 0.3 | 16 84 0 | Se 81% |
| 206.9 | 48.3 | A″ (∥ b) | 156 | 4.4 | 0 0 100 | Se 52%, Ge 33%; stretches Ge–Se |
| 208.6 | 47.9 | A′ (⊥ b) | 6.89 | 0.2 | 76 24 0 | Se 92% |
| 209.6 | 47.7 | A′ (⊥ b) | 21.4 | 0.6 | 73 27 0 | Se 82% |
| 210.5 | 47.5 | A′ (⊥ b) | 1.28 | 0.0 | 64 36 0 | Se 85% |
| 216.8 | 46.1 | A″ (∥ b) | 0.729 | 0.0 | 0 0 100 | Y 57%, Se 39% |
| 223.8 | 44.7 | A″ (∥ b) | 18.3 | 0.5 | 0 0 100 | Cl 53%, Li 20% |
| 223.9 | 44.7 | A′ (⊥ b) | 3.22 | 0.1 | 94 6 0 | Ge 54%, Se 37%; stretches Ge–Se |
| 225.7 | 44.3 | A′ (⊥ b) | 4.58 | 0.1 | 1 99 0 | Ge 46%, Se 40%; stretches Ge–Se |
| 226.9 | 44.1 | A″ (∥ b) | 29.6 | 0.8 | 0 0 100 | Ge 51%, Se 46%; stretches Ge–Se |
| 230.9 | 43.3 | A′ (⊥ b) | 24.7 | 0.7 | 7 93 0 | Li 33%, Cl 33%, Ge 17% |
| 231.6 | 43.2 | A″ (∥ b) | 8.89 | 0.3 | 0 0 100 | Ge 50%, Se 41%; stretches Ge–Se |
| 235.4 | 42.5 | A′ (⊥ b) | 8.64 | 0.2 | 88 12 0 | Ge 50%, Se 26%; stretches Ge–Se |
| 236.9 | 42.2 | A′ (⊥ b) | 5.63 | 0.2 | 51 49 0 | Ge 54%, Se 34%; stretches Ge–Se |
| 238.2 | 42.0 | A′ (⊥ b) | 32.2 | 0.9 | 19 81 0 | Cl 45%, Ge 23% |
| 241.5 | 41.4 | A′ (⊥ b) | 9.34 | 0.3 | 1 99 0 | Ge 61%, Se 27%; stretches Ge–Se |
| 244.3 | 40.9 | A″ (∥ b) | 4.23 | 0.1 | 0 0 100 | Ge 48%, Se 40%; stretches Ge–Se |
| 254.0 | 39.4 | A′ (⊥ b) | 0.0939 | 0.0 | 70 30 0 | Ge 60%, Se 34%; stretches Ge–Se |
| 257.2 | 38.9 | A″ (∥ b) | 0.264 | 0.0 | 0 0 100 | Ge 49%, Se 49%; stretches Ge–Se |
| 260.2 | 38.4 | A″ (∥ b) | 1.11 | 0.0 | 0 0 100 | Ge 53%, Se 47%; stretches Ge–Se |
| 260.5 | 38.4 | A′ (⊥ b) | 113 | 3.2 | 25 75 0 | Li 77% |
| 267.3 | 37.4 | A″ (∥ b) | 2.44 | 0.1 | 0 0 100 | Ge 49%, Se 42%; stretches Ge–Se |
| 273.2 | 36.6 | A″ (∥ b) | 4.26 | 0.1 | 0 0 100 | Ge 49%, Se 39%; stretches Ge–Se |
| 274.6 | 36.4 | A′ (⊥ b) | 13.4 | 0.4 | 97 3 0 | Ge 57%, Se 42%; stretches Ge–Se |
| 275.7 | 36.3 | A′ (⊥ b) | 14.6 | 0.4 | 92 8 0 | Ge 56%, Se 41%; stretches Ge–Se |
| 276.3 | 36.2 | A″ (∥ b) | 6.44 | 0.2 | 0 0 100 | Ge 58%, Se 39%; stretches Ge–Se |
| 277.8 | 36.0 | A′ (⊥ b) | 11.4 | 0.3 | 9 91 0 | Ge 53%, Se 41%; stretches Ge–Se |
| 278.6 | 35.9 | A″ (∥ b) | 12.7 | 0.4 | 0 0 100 | Li 49%, Ge 24%, Se 18% |
| 280.7 | 35.6 | A″ (∥ b) | 6.47 | 0.2 | 0 0 100 | Ge 37%, Li 30%, Se 28%; stretches Ge–Se |
| 290.1 | 34.5 | A′ (⊥ b) | 151 | 4.2 | 55 45 0 | Ge 60%, Se 39%; stretches Ge–Se |
| 291.0 | 34.4 | A″ (∥ b) | 0.600 | 0.0 | 0 0 100 | Ge 58%, Se 39%; stretches Ge–Se |
| 296.0 | 33.8 | A′ (⊥ b) | 84.0 | 2.4 | 13 87 0 | Ge 59%, Se 39%; stretches Ge–Se |
| 298.0 | 33.6 | A′ (⊥ b) | 197 | 5.5 | 99 1 0 | Ge 58%, Se 41%; stretches Ge–Se |
| 298.5 | 33.5 | A″ (∥ b) | 0.308 | 0.0 | 0 0 100 | Ge 58%, Se 41%; stretches Ge–Se |
| 300.4 | 33.3 | A″ (∥ b) | 19.4 | 0.5 | 0 0 100 | Ge 39%, Li 31%, Se 26%; stretches Ge–Se |
| 301.9 | 33.1 | A″ (∥ b) | 3.02 | 0.1 | 0 0 100 | Ge 58%, Se 37%; stretches Ge–Se |
| 302.7 | 33.0 | A′ (⊥ b) | 55.6 | 1.6 | 1 99 0 | Ge 61%, Se 38%; stretches Ge–Se |
| 307.4 | 32.5 | A′ (⊥ b) | 15.5 | 0.4 | 47 53 0 | Ge 61%, Se 37%; stretches Ge–Se |
| 309.9 | 32.3 | A″ (∥ b) | 0 | 0.0 | 0 0 100 | Ge 62%, Se 36%; stretches Ge–Se |
| 311.4 | 32.1 | A″ (∥ b) | 2.71 | 0.1 | 0 0 100 | Ge 59%, Se 36%; stretches Ge–Se |
| 313.4 | 31.9 | A′ (⊥ b) | 56.7 | 1.6 | 24 76 0 | Ge 62%, Se 36%; stretches Ge–Se |
| 313.9 | 31.9 | A′ (⊥ b) | 29.2 | 0.8 | 5 95 0 | Ge 61%, Se 36%; stretches Ge–Se |
| 317.2 | 31.5 | A′ (⊥ b) | 74.3 | 2.1 | 73 27 0 | Li 46%, Ge 29%, Se 17%; stretches Ge–Se and Li–Cl |
| 322.6 | 31.0 | A′ (⊥ b) | 44.2 | 1.2 | 89 11 0 | Ge 53%, Se 31%; stretches Ge–Se |
| 328.1 | 30.5 | A″ (∥ b) | 0.883 | 0.0 | 0 0 100 | Li 78%, Cl 15%; stretches Li–Cl |
| 328.2 | 30.5 | A′ (⊥ b) | 119 | 3.4 | 9 91 0 | Li 45%, Ge 32%, Se 18%; stretches Ge–Se |
| 330.7 | 30.2 | A″ (∥ b) | 41.2 | 1.2 | 0 0 100 | Li 49%, Ge 32%, Se 17%; stretches Ge–Se |
| 337.1 | 29.7 | A′ (⊥ b) | 52.1 | 1.5 | 96 4 0 | Li 75%; stretches Li–Cl |
| 361.0 | 27.7 | A′ (⊥ b) | 73.7 | 2.1 | 88 12 0 | Li 84%; stretches Li–Cl |
| 371.6 | 26.9 | A″ (∥ b) | 28.4 | 0.8 | 0 0 100 | Li 86%; stretches Li–Cl |
| 425.5 | 23.5 | A′ (⊥ b) | 116 | 3.3 | 8 92 0 | Li 87%; stretches Li–Cl |

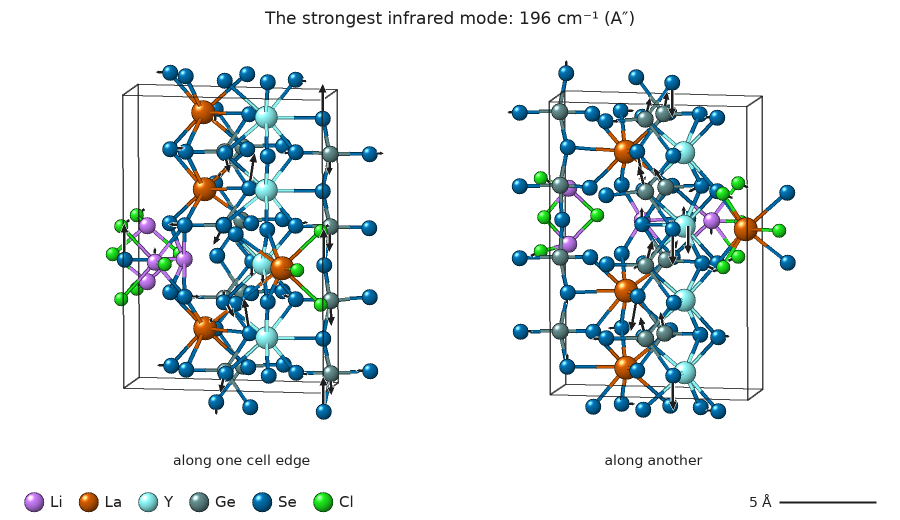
The strongest infrared mode of ordering F1-1 (Pm), at 196 cm⁻¹ (A″). Its kinetic energy and motion: Se 68%, Ge 30%; stretches Ge–Se. The arrows give the atoms' displacements, much enlarged and seen along two edges of the cell. Those under 15% of the largest are left out.

#### The spectrum

A line's oscillator tensor is S(αβ) = 4π(e²/4πε₀) p(α) p(β)/V, with e²/4πε₀ = 14.400 eV Å and V = 2001.14 Å³, times 521.47² to put it in cm⁻². With ε∞, from the permittivity's run, in the last row:

| cm⁻¹ | S xx | yy | zz | yz | xz | xy |
| --- | --- | --- | --- | --- | --- | --- |
| 27.6 | 0 | 0 | 53 | 0 | 0 | 0 |
| 28.3 | 0 | 743 | 0 | 0 | 0 | -7 |
| 30.3 | 0 | 0 | 8 | 0 | 0 | 0 |
| 33.7 | 33 | 78 | 0 | 0 | 0 | 50 |
| 36.9 | 342 | 184 | 0 | 0 | 0 | -251 |
| 37.8 | 0 | 0 | 0 | 0 | 0 | 0 |
| 38.0 | 394 | 278 | 0 | 0 | 0 | -331 |
| 38.8 | 6 | 63 | 0 | 0 | 0 | 20 |
| 39.1 | 0 | 0 | 2 | 0 | 0 | 0 |
| 42.9 | 0 | 0 | 0 | 0 | 0 | 0 |
| 44.6 | 89 | 44 | 0 | 0 | 0 | -62 |
| 47.8 | 0 | 0 | 10 | 0 | 0 | 0 |
| 50.0 | 0 | 0 | 91 | 0 | 0 | 0 |
| 50.6 | 22 | 176 | 0 | 0 | 0 | -62 |
| 52.3 | 330 | 470 | 0 | 0 | 0 | 394 |
| 52.4 | 0 | 0 | 47 | 0 | 0 | 0 |
| 53.2 | 50 | 291 | 0 | 0 | 0 | -121 |
| 56.2 | 0 | 0 | 4 | 0 | 0 | 0 |
| 57.4 | 12 | 614 | 0 | 0 | 0 | 87 |
| 60.0 | 8 | 67 | 0 | 0 | 0 | -23 |
| 60.0 | 0 | 0 | 10 | 0 | 0 | 0 |
| 61.0 | 194 | 3 | 0 | 0 | 0 | 26 |
| 61.7 | 255 | 765 | 0 | 0 | 0 | 442 |
| 61.9 | 0 | 0 | 11 | 0 | 0 | 0 |
| 64.1 | 0 | 968 | 0 | 0 | 0 | -17 |
| 64.5 | 0 | 0 | 14 | 0 | 0 | 0 |
| 65.5 | 2 | 32 | 0 | 0 | 0 | -7 |
| 65.5 | 0 | 0 | 49 | 0 | 0 | 0 |
| 67.3 | 61 | 114 | 0 | 0 | 0 | 84 |
| 68.6 | 0 | 0 | 54 | 0 | 0 | 0 |
| 69.1 | 0 | 0 | 8 | 0 | 0 | 0 |
| 70.0 | 15 | 43 | 0 | 0 | 0 | 26 |
| 70.3 | 18 | 19 | 0 | 0 | 0 | -19 |
| 70.5 | 0 | 0 | 18 | 0 | 0 | 0 |
| 72.6 | 2 | 43 | 0 | 0 | 0 | 9 |
| 73.6 | 0 | 0 | 1 | 0 | 0 | 0 |
| 74.3 | 59 | 642 | 0 | 0 | 0 | -194 |
| 74.7 | 0 | 0 | 27 | 0 | 0 | 0 |
| 75.7 | 2 | 863 | 0 | 0 | 0 | -41 |
| 75.9 | 197 | 506 | 0 | 0 | 0 | -316 |
| 76.6 | 0 | 0 | 1 | 0 | 0 | 0 |
| 77.4 | 0 | 0 | 0 | 0 | 0 | 0 |
| 77.8 | 0 | 0 | 60 | 0 | 0 | 0 |
| 78.7 | 347 | 87 | 0 | 0 | 0 | -174 |
| 79.8 | 0 | 0 | 1 | 0 | 0 | 0 |
| 81.0 | 1 | 97 | 0 | 0 | 0 | 12 |
| 82.3 | 1013 | 43 | 0 | 0 | 0 | -210 |
| 83.4 | 0 | 0 | 386 | 0 | 0 | 0 |
| 85.6 | 9 | 104 | 0 | 0 | 0 | -31 |
| 86.6 | 0 | 0 | 19 | 0 | 0 | 0 |
| 87.7 | 390 | 178 | 0 | 0 | 0 | 263 |
| 89.8 | 0 | 0 | 33 | 0 | 0 | 0 |
| 90.5 | 104 | 89 | 0 | 0 | 0 | 96 |
| 93.7 | 1 | 253 | 0 | 0 | 0 | -12 |
| 94.4 | 170 | 0 | 0 | 0 | 0 | -1 |
| 95.1 | 0 | 0 | 5 | 0 | 0 | 0 |
| 96.1 | 0 | 0 | 154 | 0 | 0 | 0 |
| 97.0 | 0 | 1071 | 0 | 0 | 0 | -16 |
| 97.6 | 3 | 99 | 0 | 0 | 0 | -17 |
| 98.8 | 0 | 0 | 34 | 0 | 0 | 0 |
| 101.1 | 0 | 0 | 26 | 0 | 0 | 0 |
| 103.4 | 0 | 0 | 181 | 0 | 0 | 0 |
| 104.9 | 10 | 593 | 0 | 0 | 0 | 78 |
| 106.3 | 0 | 0 | 21 | 0 | 0 | 0 |
| 107.3 | 2 | 91 | 0 | 0 | 0 | 12 |
| 107.8 | 0 | 0 | 77 | 0 | 0 | 0 |
| 110.4 | 42 | 9 | 0 | 0 | 0 | -19 |
| 111.0 | 0 | 0 | 495 | 0 | 0 | 0 |
| 111.7 | 0 | 0 | 149 | 0 | 0 | 0 |
| 111.8 | 218 | 8 | 0 | 0 | 0 | -42 |
| 112.3 | 0 | 0 | 365 | 0 | 0 | 0 |
| 113.8 | 0 | 0 | 59 | 0 | 0 | 0 |
| 114.9 | 1 | 0 | 0 | 0 | 0 | -1 |
| 115.3 | 0 | 0 | 75 | 0 | 0 | 0 |
| 117.0 | 0 | 0 | 713 | 0 | 0 | 0 |
| 117.6 | 110 | 478 | 0 | 0 | 0 | 229 |
| 118.2 | 0 | 0 | 29 | 0 | 0 | 0 |
| 118.8 | 17 | 149 | 0 | 0 | 0 | 51 |
| 120.2 | 0 | 0 | 31 | 0 | 0 | 0 |
| 120.3 | 99 | 66 | 0 | 0 | 0 | -81 |
| 121.1 | 369 | 466 | 0 | 0 | 0 | 415 |
| 122.5 | 0 | 0 | 1 | 0 | 0 | 0 |
| 123.7 | 2165 | 135 | 0 | 0 | -1 | -540 |
| 124.9 | 63 | 2954 | 0 | 0 | 0 | -432 |
| 125.7 | 0 | 0 | 5 | 0 | 0 | 0 |
| 128.0 | 732 | 3398 | 0 | -1 | 0 | 1577 |
| 128.8 | 103 | 266 | 0 | 0 | 0 | 166 |
| 130.8 | 78 | 93 | 0 | 0 | 0 | 86 |
| 132.7 | 0 | 0 | 3007 | 0 | 1 | 0 |
| 133.9 | 1041 | 182 | 0 | 0 | 0 | -436 |
| 134.6 | 0 | 0 | 1 | 0 | 0 | 0 |
| 136.1 | 211 | 166 | 0 | 0 | 0 | 187 |
| 137.4 | 0 | 0 | 1537 | 0 | 0 | 0 |
| 139.3 | 0 | 0 | 1342 | 0 | 0 | 0 |
| 140.4 | 93 | 21 | 0 | 0 | 0 | 45 |
| 143.7 | 0 | 0 | 3372 | 0 | 1 | 0 |
| 144.0 | 92 | 38 | 0 | 0 | 0 | -60 |
| 145.0 | 0 | 0 | 466 | 0 | 0 | 0 |
| 145.1 | 63 | 75 | 0 | 0 | 0 | 69 |
| 146.8 | 123 | 186 | 0 | 0 | 0 | -151 |
| 149.0 | 0 | 0 | 195 | 0 | 0 | 0 |
| 149.4 | 0 | 0 | 331 | 0 | 0 | 0 |
| 149.7 | 903 | 21 | 0 | 0 | 0 | 138 |
| 150.8 | 1277 | 3 | 0 | 0 | 0 | -64 |
| 152.1 | 0 | 0 | 207 | 0 | 0 | 0 |
| 153.7 | 5488 | 1258 | 0 | -1 | -2 | 2628 |
| 156.2 | 210 | 2154 | 0 | 0 | 0 | -673 |
| 157.5 | 2870 | 516 | 0 | 0 | -1 | -1217 |
| 157.5 | 0 | 0 | 18 | 0 | 0 | 0 |
| 160.2 | 87 | 1260 | 0 | 0 | 0 | -331 |
| 161.4 | 156 | 6994 | 0 | 0 | 0 | -1044 |
| 163.0 | 5493 | 1044 | 0 | 1 | -1 | -2395 |
| 165.9 | 0 | 0 | 21113 | 1 | 6 | 0 |
| 168.0 | 280 | 997 | 0 | 0 | 0 | 529 |
| 169.0 | 79 | 278 | 0 | 0 | 0 | 148 |
| 169.2 | 0 | 0 | 1548 | 0 | 0 | 0 |
| 171.3 | 0 | 0 | 1973 | 0 | 1 | 0 |
| 173.2 | 204 | 354 | 0 | 0 | 0 | -269 |
| 173.9 | 0 | 0 | 1105 | 0 | 0 | 0 |
| 175.0 | 2 | 389 | 0 | 0 | 0 | -27 |
| 178.3 | 0 | 0 | 145 | 0 | 0 | 0 |
| 178.7 | 1 | 16 | 0 | 0 | 0 | -4 |
| 183.5 | 3760 | 1821 | 0 | -1 | -1 | 2617 |
| 185.2 | 575 | 4004 | 0 | -1 | 0 | 1517 |
| 186.3 | 160 | 175 | 0 | 0 | 0 | -167 |
| 186.8 | 0 | 0 | 216 | 0 | 0 | 0 |
| 190.7 | 0 | 0 | 22 | 0 | 0 | 0 |
| 194.5 | 0 | 0 | 38 | 0 | 0 | 0 |
| 194.7 | 427 | 8990 | 0 | 0 | 0 | -1959 |
| 195.0 | 1245 | 730 | 0 | 0 | 0 | 953 |
| 196.0 | 0 | 0 | 27280 | 1 | 8 | 0 |
| 197.6 | 0 | 0 | 200 | 0 | 0 | 0 |
| 198.1 | 7 | 138 | 0 | 0 | 0 | 30 |
| 198.6 | 0 | 0 | 3107 | 0 | 1 | 0 |
| 198.8 | 1396 | 587 | 0 | 0 | 0 | -905 |
| 200.1 | 0 | 0 | 5396 | 0 | 1 | 0 |
| 202.2 | 0 | 0 | 15858 | 1 | 4 | 0 |
| 205.1 | 0 | 0 | 10654 | 0 | 3 | 0 |
| 206.6 | 172 | 885 | 0 | 0 | 0 | 390 |
| 206.9 | 0 | 0 | 15766 | 1 | 4 | 0 |
| 208.6 | 528 | 166 | 0 | 0 | 0 | 296 |
| 209.6 | 1573 | 590 | 0 | 0 | 0 | -964 |
| 210.5 | 82 | 46 | 0 | 0 | 0 | 62 |
| 216.8 | 0 | 0 | 74 | 0 | 0 | 0 |
| 223.8 | 0 | 0 | 1845 | 0 | 1 | 0 |
| 223.9 | 306 | 19 | 0 | 0 | 0 | -77 |
| 225.7 | 7 | 455 | 0 | 0 | 0 | -55 |
| 226.9 | 0 | 0 | 2988 | 0 | 1 | 0 |
| 230.9 | 163 | 2326 | 0 | 0 | 0 | -616 |
| 231.6 | 0 | 0 | 897 | 0 | 0 | 0 |
| 235.4 | 768 | 104 | 0 | 0 | 0 | 282 |
| 236.9 | 290 | 278 | 0 | 0 | 0 | -284 |
| 238.2 | 607 | 2643 | 0 | 0 | 0 | 1267 |
| 241.5 | 10 | 932 | 0 | 0 | 0 | 97 |
| 244.3 | 0 | 0 | 427 | 0 | 0 | 0 |
| 254.0 | 7 | 3 | 0 | 0 | 0 | -4 |
| 257.2 | 0 | 0 | 27 | 0 | 0 | 0 |
| 260.2 | 0 | 0 | 112 | 0 | 0 | 0 |
| 260.5 | 2840 | 8607 | 0 | -2 | -1 | 4944 |
| 267.3 | 0 | 0 | 247 | 0 | 0 | 0 |
| 273.2 | 0 | 0 | 430 | 0 | 0 | 0 |
| 274.6 | 1311 | 45 | 0 | 0 | 0 | -244 |
| 275.7 | 1346 | 123 | 0 | 0 | 0 | -407 |
| 276.3 | 0 | 0 | 650 | 0 | 0 | 0 |
| 277.8 | 99 | 1053 | 0 | 0 | 0 | 323 |
| 278.6 | 0 | 0 | 1286 | 0 | 0 | 0 |
| 280.7 | 0 | 0 | 653 | 0 | 0 | 0 |
| 290.1 | 8375 | 6842 | 0 | 2 | -2 | -7569 |
| 291.0 | 0 | 0 | 61 | 0 | 0 | 0 |
| 296.0 | 1100 | 7371 | 0 | -1 | 0 | 2848 |
| 298.0 | 19670 | 168 | 0 | 0 | -5 | -1820 |
| 298.5 | 0 | 0 | 31 | 0 | 0 | 0 |
| 300.4 | 0 | 0 | 1956 | 0 | 1 | 0 |
| 301.9 | 0 | 0 | 305 | 0 | 0 | 0 |
| 302.7 | 55 | 5553 | 0 | 0 | 0 | 553 |
| 307.4 | 739 | 830 | 0 | 0 | 0 | 783 |
| 309.9 | 0 | 0 | 0 | 0 | 0 | 0 |
| 311.4 | 0 | 0 | 274 | 0 | 0 | 0 |
| 313.4 | 1371 | 4353 | 0 | -1 | 0 | 2443 |
| 313.9 | 159 | 2787 | 0 | 0 | 0 | 665 |
| 317.2 | 5466 | 2026 | 0 | 1 | -1 | -3328 |
| 322.6 | 3961 | 501 | 0 | 0 | -1 | 1409 |
| 328.1 | 0 | 0 | 89 | 0 | 0 | 0 |
| 328.2 | 1030 | 11005 | 0 | -1 | 0 | 3367 |
| 330.7 | 0 | 0 | 4157 | 0 | 1 | 0 |
| 337.1 | 5050 | 205 | 0 | 0 | -1 | -1017 |
| 361.0 | 6567 | 868 | 0 | 1 | -2 | -2387 |
| 371.6 | 0 | 0 | 2869 | 0 | 1 | 0 |
| 425.5 | 949 | 10730 | 0 | -1 | 0 | 3191 |
| ε∞ | 5.104 | 5.429 | 6.238 | 0.000 | 0.000 | -0.201 |

Each line is a damped oscillator, which adds S/(ω₀² − ω² − iγω) to ε∞. A harmonic calculation gives no γ, so for drawing and tabulating the curves it is set to 3 cm⁻¹ plus 2% of ω₀, which is a setting and not a result. The peaks' heights rest on that, and their areas don't. With the complex index N = √ε, the reflectivity at normal incidence is |(N − 1)/(N + 1)|² and the absorption coefficient is 4πω Im N, with ω in cm⁻¹. Where a line is strong enough for its longitudinal frequency to lie well above it compared with the damping, the real part of the permittivity along its polarisation is negative over much of the range between the two, so light of that polarisation is strongly reflected there (a reststrahlen band), with a peak reflectivity that depends on the assumed damping. The permittivity has off-diagonal entries, which mix the polarisations, so these curves from its diagonal are approximate.

| cm⁻¹ | ε xx (real, imaginary) | ε yy (real, imaginary) | ε zz (real, imaginary) | Reflectivity along x, y, z (%) | Mean absorption (cm⁻¹) |
| --- | --- | --- | --- | --- | --- |
| 5 | 8.33, 0.01 | 10.95, 0.04 | 10.36, 0.01 | 23.6 28.7 27.7 | 0.197 |
| 10 | 8.38, 0.03 | 11.12, 0.09 | 10.38, 0.01 | 23.7 29.0 27.7 | 0.882 |
| 15 | 8.48, 0.05 | 11.46, 0.18 | 10.43, 0.03 | 23.9 29.6 27.8 | 2.49 |
| 20 | 8.64, 0.09 | 12.17, 0.42 | 10.51, 0.05 | 24.2 30.8 27.9 | 6.97 |
| 25 | 8.93, 0.16 | 14.06, 1.88 | 10.69, 0.21 | 24.9 33.8 28.3 | 32.5 |
| 30 | 9.54, 0.42 | 7.89, 4.19 | 10.23, 0.29 | 26.1 26.3 27.4 | 105 |
| 35 | 10.70, 2.31 | 10.36, 2.38 | 10.41, 0.09 | 29.0 28.4 27.7 | 107 |
| 40 | 6.01, 2.13 | 8.21, 2.05 | 10.56, 0.09 | 19.4 24.2 28.0 | 134 |
| 45 | 7.29, 1.01 | 10.15, 1.14 | 10.77, 0.16 | 21.4 27.5 28.4 | 73.5 |
| 50 | 8.33, 1.15 | 12.16, 2.82 | 10.72, 0.64 | 23.8 31.5 28.4 | 146 |
| 55 | 7.15, 1.06 | 9.94, 3.54 | 10.53, 0.25 | 21.1 28.7 28.0 | 182 |
| 60 | 8.12, 1.57 | 10.06, 4.46 | 10.82, 0.23 | 23.6 29.8 28.5 | 251 |
| 65 | 7.17, 0.81 | 6.25, 4.87 | 10.98, 0.42 | 21.0 25.3 28.8 | 307 |
| 70 | 7.87, 0.67 | 8.20, 2.26 | 10.94, 0.41 | 22.6 24.4 28.7 | 168 |
| 75 | 8.59, 1.39 | 7.85, 6.05 | 11.24, 0.39 | 24.5 29.4 29.2 | 411 |
| 80 | 8.24, 2.50 | 5.70, 2.03 | 11.53, 0.58 | 24.7 18.5 29.7 | 313 |
| 85 | 6.33, 1.85 | 7.21, 1.28 | 10.95, 0.92 | 19.8 21.4 28.8 | 264 |
| 90 | 6.38, 1.21 | 7.96, 1.32 | 11.40, 0.46 | 19.2 23.1 29.5 | 203 |
| 95 | 6.77, 0.75 | 8.64, 2.39 | 11.91, 0.63 | 20.0 25.4 30.4 | 254 |
| 100 | 7.32, 0.36 | 7.20, 1.66 | 12.19, 0.68 | 21.2 21.7 30.8 | 197 |
| 105 | 7.93, 0.39 | 7.97, 1.84 | 12.61, 0.95 | 22.7 23.5 31.5 | 231 |
| 110 | 8.54, 0.73 | 8.52, 1.01 | 13.26, 1.94 | 24.1 24.2 32.7 | 259 |
| 115 | 8.99, 0.95 | 10.08, 1.49 | 12.44, 2.05 | 25.1 27.5 31.6 | 328 |
| 120 | 9.94, 2.35 | 10.88, 3.26 | 12.34, 1.38 | 27.7 29.9 31.2 | 530 |
| 125 | 7.37, 3.85 | 9.57, 7.46 | 13.93, 1.25 | 24.9 33.2 33.5 | 1041 |
| 130 | 7.20, 2.34 | 3.86, 5.09 | 15.96, 3.13 | 22.4 24.0 36.5 | 1059 |
| 135 | 7.26, 2.31 | 5.56, 1.88 | 13.74, 5.06 | 22.5 17.9 35.0 | 841 |
| 140 | 8.29, 1.44 | 7.14, 1.15 | 12.94, 5.49 | 23.9 21.1 34.4 | 710 |
| 145 | 10.08, 2.19 | 8.64, 1.39 | 10.88, 5.64 | 27.8 24.6 32.2 | 855 |
| 150 | 11.28, 5.83 | 10.31, 2.25 | 12.33, 3.02 | 32.8 28.3 31.9 | 1016 |
| 155 | 6.28, 8.64 | 10.96, 5.67 | 15.22, 2.80 | 33.5 32.3 35.5 | 1735 |
| 160 | 4.68, 6.43 | 8.68, 9.63 | 19.75, 5.61 | 28.1 36.0 41.2 | 2258 |
| 165 | 1.24, 5.25 | 2.52, 5.45 | 18.36, 20.44 | 27.4 25.8 49.7 | 3384 |
| 170 | 2.73, 2.02 | 4.05, 2.92 | 3.55, 11.68 | 11.3 17.0 40.3 | 2380 |
| 175 | 4.35, 1.40 | 5.66, 2.23 | 6.00, 5.41 | 13.7 18.8 26.2 | 1328 |
| 180 | 5.88, 2.22 | 7.64, 2.78 | 10.26, 3.44 | 19.2 23.8 29.1 | 1111 |
| 185 | 3.75, 3.65 | 6.42, 5.84 | 14.86, 4.12 | 19.0 27.6 35.7 | 1902 |
| 190 | 4.09, 1.67 | 6.39, 4.35 | 20.91, 8.17 | 13.5 24.3 43.2 | 1672 |
| 195 | 4.56, 2.29 | 3.63, 8.22 | 21.99, 25.35 | 16.3 33.1 53.3 | 3727 |
| 200 | 3.90, 1.83 | 1.38, 3.26 | 6.78, 27.42 | 13.4 18.3 55.5 | 3993 |
| 205 | 4.58, 1.31 | 3.05, 1.92 | -5.13, 27.17 | 14.3 11.6 62.0 | 4189 |
| 210 | 4.12, 1.82 | 3.36, 1.54 | -13.85, 12.64 | 14.0 11.1 72.6 | 4297 |
| 215 | 4.16, 0.75 | 4.12, 0.83 | -7.85, 4.84 | 12.1 12.1 72.1 | 2979 |
| 220 | 4.77, 0.51 | 5.03, 0.75 | -3.61, 3.29 | 14.0 15.0 57.3 | 2161 |
| 225 | 5.10, 0.55 | 5.77, 1.16 | -2.11, 3.92 | 15.1 17.6 43.2 | 2049 |
| 230 | 5.49, 0.61 | 5.94, 2.05 | -2.27, 2.73 | 16.3 19.1 48.0 | 2168 |
| 235 | 5.61, 1.03 | 5.61, 2.13 | -1.19, 1.44 | 17.0 18.5 42.4 | 1866 |
| 240 | 5.25, 0.80 | 4.77, 2.27 | 0.06, 0.93 | 15.7 16.7 15.6 | 1347 |
| 245 | 5.64, 0.47 | 4.95, 1.21 | 0.83, 0.81 | 16.7 15.2 3.9 | 794 |
| 250 | 6.13, 0.48 | 5.92, 1.03 | 1.49, 0.55 | 18.1 17.9 2.1 | 556 |
| 255 | 6.67, 0.79 | 6.98, 1.83 | 2.11, 0.46 | 19.7 21.3 3.9 | 699 |
| 260 | 6.56, 1.68 | 5.91, 4.33 | 2.62, 0.47 | 20.2 23.6 6.0 | 1427 |
| 265 | 6.22, 1.11 | 3.89, 2.20 | 3.08, 0.51 | 18.7 14.5 7.9 | 1006 |
| 270 | 6.98, 1.13 | 4.92, 1.16 | 3.47, 0.67 | 20.7 15.1 9.6 | 737 |
| 275 | 7.16, 1.89 | 5.82, 1.22 | 3.66, 1.07 | 21.8 17.8 10.9 | 1015 |
| 280 | 7.43, 1.69 | 6.32, 1.43 | 3.21, 1.18 | 22.2 19.3 9.7 | 1071 |
| 285 | 8.78, 2.61 | 7.38, 2.11 | 3.29, 0.61 | 25.8 22.5 8.8 | 1178 |
| 290 | 8.48, 5.49 | 7.05, 4.30 | 3.72, 0.45 | 29.1 25.2 10.2 | 2181 |
| 295 | 7.22, 7.29 | 5.53, 4.86 | 4.10, 0.57 | 31.1 24.4 11.8 | 2880 |
| 300 | 1.54, 7.33 | 4.34, 4.12 | 4.03, 1.02 | 33.3 21.2 12.1 | 3626 |
| 305 | 1.70, 3.26 | 3.74, 3.49 | 3.75, 0.63 | 17.6 18.5 10.6 | 2538 |
| 310 | 3.15, 2.48 | 4.42, 3.23 | 4.03, 0.42 | 13.9 18.6 11.4 | 1930 |
| 315 | 3.65, 3.20 | 3.41, 3.87 | 4.27, 0.35 | 17.4 19.6 12.2 | 2370 |
| 320 | 2.70, 3.19 | 3.24, 2.73 | 4.58, 0.38 | 16.5 15.1 13.3 | 2218 |
| 325 | 2.26, 2.36 | 3.85, 3.34 | 4.89, 0.69 | 12.4 18.1 14.5 | 2251 |
| 330 | 2.72, 1.67 | 1.62, 3.60 | 4.53, 1.41 | 9.9 19.4 14.3 | 2617 |
| 335 | 3.11, 1.95 | 1.52, 1.55 | 3.83, 0.82 | 11.8 7.7 11.1 | 1832 |
| 340 | 2.38, 1.60 | 2.21, 0.79 | 4.06, 0.36 | 8.8 5.1 11.4 | 1206 |
| 345 | 2.78, 0.84 | 2.74, 0.49 | 4.31, 0.22 | 7.3 6.5 12.3 | 650 |
| 350 | 3.36, 0.70 | 3.15, 0.36 | 4.50, 0.17 | 9.2 8.0 12.9 | 489 |
| 355 | 3.86, 1.02 | 3.46, 0.34 | 4.68, 0.17 | 11.5 9.2 13.5 | 575 |
| 360 | 3.52, 1.91 | 3.61, 0.42 | 4.85, 0.21 | 12.7 9.8 14.1 | 981 |
| 365 | 2.52, 1.24 | 3.64, 0.31 | 5.02, 0.35 | 7.7 9.9 14.7 | 823 |
| 370 | 2.77, 0.55 | 3.82, 0.20 | 4.94, 0.74 | 6.7 10.5 14.7 | 590 |
| 375 | 3.09, 0.31 | 3.99, 0.15 | 4.47, 0.57 | 7.7 11.1 13.0 | 409 |
| 380 | 3.32, 0.21 | 4.14, 0.14 | 4.54, 0.25 | 8.5 11.6 13.1 | 237 |
| 385 | 3.49, 0.15 | 4.27, 0.13 | 4.68, 0.14 | 9.2 12.1 13.5 | 168 |
| 390 | 3.63, 0.12 | 4.40, 0.13 | 4.79, 0.09 | 9.7 12.6 13.9 | 138 |
| 395 | 3.75, 0.10 | 4.53, 0.14 | 4.87, 0.07 | 10.2 13.0 14.2 | 124 |
| 400 | 3.85, 0.09 | 4.67, 0.16 | 4.94, 0.06 | 10.5 13.5 14.4 | 123 |
| 405 | 3.93, 0.08 | 4.83, 0.21 | 5.00, 0.05 | 10.9 14.1 14.6 | 135 |
| 410 | 4.02, 0.08 | 5.03, 0.31 | 5.06, 0.04 | 11.2 14.7 14.8 | 171 |
| 415 | 4.10, 0.10 | 5.29, 0.55 | 5.10, 0.04 | 11.5 15.7 14.9 | 264 |
| 420 | 4.17, 0.15 | 5.51, 1.19 | 5.15, 0.03 | 11.7 16.9 15.1 | 522 |
| 425 | 4.14, 0.24 | 4.63, 2.21 | 5.19, 0.03 | 11.7 16.2 15.2 | 1007 |
| 430 | 4.07, 0.16 | 3.43, 1.38 | 5.22, 0.03 | 11.4 10.9 15.3 | 740 |
| 435 | 4.12, 0.09 | 3.56, 0.61 | 5.26, 0.03 | 11.6 9.8 15.4 | 344 |
| 440 | 4.18, 0.06 | 3.82, 0.32 | 5.29, 0.02 | 11.8 10.5 15.5 | 189 |
| 445 | 4.23, 0.05 | 4.00, 0.20 | 5.32, 0.02 | 11.9 11.2 15.6 | 123 |
| 450 | 4.27, 0.04 | 4.14, 0.14 | 5.35, 0.02 | 12.1 11.6 15.7 | 89.6 |
| 455 | 4.31, 0.03 | 4.24, 0.10 | 5.38, 0.02 | 12.2 12.0 15.8 | 70.4 |
| 460 | 4.34, 0.03 | 4.33, 0.08 | 5.40, 0.02 | 12.3 12.3 15.9 | 58.2 |
| 465 | 4.37, 0.03 | 4.39, 0.07 | 5.43, 0.02 | 12.5 12.5 15.9 | 49.8 |
| 470 | 4.40, 0.02 | 4.45, 0.05 | 5.45, 0.02 | 12.5 12.7 16.0 | 43.6 |
| 475 | 4.42, 0.02 | 4.50, 0.05 | 5.47, 0.02 | 12.6 12.9 16.1 | 39.0 |
| 480 | 4.45, 0.02 | 4.54, 0.04 | 5.49, 0.01 | 12.7 13.1 16.1 | 35.3 |
| 485 | 4.47, 0.02 | 4.58, 0.04 | 5.51, 0.01 | 12.8 13.2 16.2 | 32.3 |
| 490 | 4.49, 0.02 | 4.62, 0.03 | 5.53, 0.01 | 12.9 13.3 16.3 | 29.9 |
| 495 | 4.51, 0.02 | 4.65, 0.03 | 5.55, 0.01 | 12.9 13.4 16.3 | 27.8 |

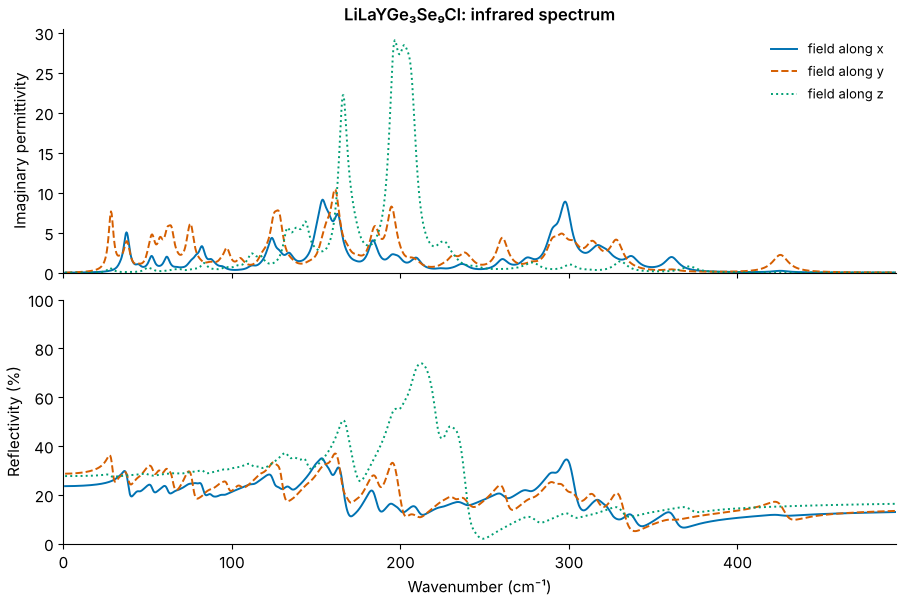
The imaginary permittivity (top) and the reflectivity at normal incidence (bottom) of ordering F1-1 (Pm), for light polarised along each Cartesian axis. Each line has an assumed width of 3 cm⁻¹ plus 2% of its frequency.

Without damping, the widest bands of negative permittivity are 298–304 cm⁻¹ along x; 328–333 cm⁻¹ along y; 207–216 cm⁻¹ along z.

#### Error bars

The whole strength is 3551 ± 14 km/mol per formula unit. Worked out again, it changes by 13.1 with the Born charges raised by the program's estimate of their error. With the field's response in HSE06 instead it is 3493 km/mol per formula unit, which the error bar leaves out.

The error bars are numerical, and rounded up. They leave out the functional's own error, which is usually the larger, and all effects of temperature.

### Ordering F1-4 (P1)

#### The lines

A vibration absorbs infrared light if it moves charge. Its dipole p is the sum over the atoms of the Born charge times the mass-weighted eigenvector over the root of the mass. The modes are from r²SCAN+rVV10 and the Born charges from r²SCAN, both in our DFT code. A line's strength, averaged over directions, is 974.88 |p|² in km/mol of cells, with p in e/√amu. For the strongest, at 202 cm⁻¹ (A), that is 974.88 × 0.68860 = 671.3 km/mol, or 167.8 for each of the cell's 4 formula units.

| cm⁻¹ | µm | Symmetry | Strength (km/mol per formula unit) | Share of all (%) | Share along x, y, z (%) | Kinetic energy and motion |
| --- | --- | --- | --- | --- | --- | --- |
| 26.9 | 371.4 | A | 3.21 | 0.1 | 18 70 12 | Cl 43%, Se 31% |
| 28.8 | 347.4 | A | 8.07 | 0.2 | 79 19 2 | Se 60%, Y 21% |
| 29.2 | 342.6 | A | 4.39 | 0.1 | 0 100 0 | Se 58%, Y 21% |
| 30.4 | 329.5 | A | 1.34 | 0.0 | 14 76 9 | Se 71% |
| 35.3 | 283.3 | A | 0.394 | 0.0 | 92 8 0 | Se 56%, Ge 17%, La 15% |
| 36.4 | 275.1 | A | 0.154 | 0.0 | 69 30 0 | Se 53%, La 22% |
| 38.6 | 259.2 | A | 5.07 | 0.1 | 63 37 0 | Se 54%, La 24% |
| 39.4 | 253.7 | A | 0.134 | 0.0 | 51 46 3 | Se 63% |
| 39.9 | 250.5 | A | 0.159 | 0.0 | 79 19 3 | Se 44%, Cl 24%, La 17% |
| 41.5 | 240.8 | A | 3.59 | 0.1 | 100 0 0 | Se 63%, Ge 16% |
| 42.0 | 238.2 | A | 4.62 | 0.1 | 3 97 0 | Se 64% |
| 46.3 | 215.9 | A | 4.28 | 0.1 | 21 74 5 | Se 50%, Cl 20% |
| 47.6 | 210.2 | A | 2.15 | 0.1 | 44 48 7 | Se 52%, Cl 15% |
| 48.6 | 205.9 | A | 0.869 | 0.0 | 27 34 39 | Se 53%, Cl 25% |
| 50.7 | 197.2 | A | 0.768 | 0.0 | 2 92 7 | Se 58%, La 21% |
| 53.7 | 186.2 | A | 2.77 | 0.1 | 10 88 1 | Se 49%, Cl 19% |
| 54.4 | 183.8 | A | 0.647 | 0.0 | 7 84 9 | Se 63%, Ge 21% |
| 55.4 | 180.6 | A | 0.0110 | 0.0 | 87 0 13 | Se 57% |
| 56.2 | 178.0 | A | 0.879 | 0.0 | 47 45 8 | Se 71% |
| 59.2 | 169.0 | A | 0.0882 | 0.0 | 5 6 89 | Se 54% |
| 59.9 | 166.9 | A | 2.97 | 0.1 | 11 87 1 | Se 65% |
| 60.4 | 165.7 | A | 1.19 | 0.0 | 4 75 21 | Se 65% |
| 62.0 | 161.4 | A | 1.37 | 0.0 | 21 43 36 | Se 63%, Ge 24% |
| 62.6 | 159.8 | A | 12.1 | 0.3 | 22 77 1 | Se 66%, Ge 16% |
| 63.6 | 157.3 | A | 1.03 | 0.0 | 8 90 2 | Se 64%, Ge 24% |
| 64.2 | 155.9 | A | 2.49 | 0.1 | 2 89 9 | Se 54% |
| 65.2 | 153.3 | A | 2.20 | 0.1 | 5 78 17 | Se 56%, Ge 18% |
| 66.3 | 150.7 | A | 0.167 | 0.0 | 20 79 1 | Se 69%, Ge 19% |
| 67.4 | 148.4 | A | 0.985 | 0.0 | 24 39 37 | Se 72% |
| 68.0 | 147.0 | A | 1.30 | 0.0 | 55 42 3 | Se 65%, Ge 20% |
| 69.0 | 144.9 | A | 0.275 | 0.0 | 55 3 42 | Se 68%, Ge 18% |
| 70.0 | 142.9 | A | 1.86 | 0.1 | 4 89 7 | Se 63%, Ge 21% |
| 70.6 | 141.7 | A | 2.14 | 0.1 | 3 97 0 | Se 63%, Ge 23% |
| 71.0 | 140.9 | A | 0.818 | 0.0 | 80 20 0 | Se 67%, Ge 19% |
| 72.2 | 138.5 | A | 0.285 | 0.0 | 2 84 14 | Se 75% |
| 72.5 | 137.9 | A | 2.10 | 0.1 | 3 96 1 | Se 74% |
| 74.6 | 134.0 | A | 11.9 | 0.3 | 35 65 0 | Se 58%, La 22% |
| 74.8 | 133.8 | A | 0.659 | 0.0 | 13 67 19 | Se 62%, Ge 23% |
| 76.0 | 131.6 | A | 0.709 | 0.0 | 0 7 92 | Se 66%, Ge 19% |
| 76.1 | 131.4 | A | 0.933 | 0.0 | 0 81 19 | Se 65%, Ge 17% |
| 76.8 | 130.2 | A | 2.03 | 0.1 | 0 95 5 | Se 62%, Ge 23% |
| 77.1 | 129.7 | A | 0.980 | 0.0 | 82 12 5 | Se 54%, Ge 18%, La 15% |
| 77.9 | 128.3 | A | 2.16 | 0.1 | 14 86 0 | Se 64%, Y 19% |
| 78.7 | 127.1 | A | 3.21 | 0.1 | 89 10 1 | Se 58%, Ge 19% |
| 79.0 | 126.5 | A | 1.58 | 0.0 | 84 16 0 | Se 57%, Ge 16% |
| 81.2 | 123.2 | A | 5.84 | 0.2 | 97 3 0 | Se 60%, La 25% |
| 81.7 | 122.3 | A | 0.882 | 0.0 | 1 99 0 | Se 63%, La 20% |
| 83.9 | 119.1 | A | 1.45 | 0.0 | 31 67 2 | Se 67%, Ge 17% |
| 84.6 | 118.2 | A | 1.88 | 0.1 | 17 10 73 | Se 63%, Ge 16% |
| 85.9 | 116.4 | A | 0.820 | 0.0 | 5 73 22 | Se 59%, Ge 16% |
| 87.8 | 113.9 | A | 5.06 | 0.1 | 69 31 1 | Se 62% |
| 89.3 | 111.9 | A | 1.59 | 0.0 | 12 4 85 | Se 72% |
| 90.3 | 110.8 | A | 2.24 | 0.1 | 39 53 8 | Se 58% |
| 92.9 | 107.6 | A | 0.939 | 0.0 | 97 0 3 | Se 72% |
| 93.7 | 106.7 | A | 1.11 | 0.0 | 0 97 3 | Se 69% |
| 95.5 | 104.7 | A | 8.07 | 0.2 | 0 100 0 | Se 43%, Cl 34% |
| 96.1 | 104.1 | A | 1.04 | 0.0 | 6 67 27 | Se 71% |
| 96.7 | 103.4 | A | 2.11 | 0.1 | 0 99 1 | Se 60%, Ge 17%, Cl 17% |
| 97.1 | 103.0 | A | 5.52 | 0.2 | 1 54 45 | Se 57%, Ge 19%, Cl 18% |
| 100.1 | 99.9 | A | 0.753 | 0.0 | 4 0 96 | Se 81% |
| 100.7 | 99.3 | A | 0.339 | 0.0 | 7 11 81 | Se 72%, Ge 16% |
| 102.8 | 97.3 | A | 0.470 | 0.0 | 0 1 99 | Se 73%, Ge 24% |
| 104.4 | 95.8 | A | 5.57 | 0.2 | 6 84 10 | Se 66%, Ge 24% |
| 105.3 | 95.0 | A | 3.03 | 0.1 | 11 67 22 | Se 65%, Ge 23% |
| 106.5 | 93.9 | A | 0.274 | 0.0 | 1 53 47 | Se 73%, Ge 19% |
| 108.4 | 92.3 | A | 0.0716 | 0.0 | 1 1 98 | Se 67%, Ge 23% |
| 109.3 | 91.5 | A | 3.88 | 0.1 | 1 0 99 | Se 74% |
| 109.9 | 91.0 | A | 7.90 | 0.2 | 0 9 91 | Se 75% |
| 111.1 | 90.0 | A | 0.122 | 0.0 | 67 0 33 | Se 82% |
| 111.3 | 89.8 | A | 1.51 | 0.0 | 66 3 31 | Se 72%, Ge 22% |
| 112.5 | 88.9 | A | 2.29 | 0.1 | 85 3 13 | Se 63%, Ge 24% |
| 114.5 | 87.4 | A | 0.689 | 0.0 | 16 33 50 | Se 54%, Cl 21% |
| 115.0 | 86.9 | A | 1.13 | 0.0 | 31 46 23 | Se 61%, Ge 23% |
| 116.0 | 86.2 | A | 0.612 | 0.0 | 51 1 48 | Se 68%, Ge 18% |
| 116.8 | 85.6 | A | 0.973 | 0.0 | 20 63 17 | Se 83% |
| 117.5 | 85.1 | A | 3.88 | 0.1 | 6 19 75 | Se 55%, Cl 26% |
| 118.5 | 84.4 | A | 7.26 | 0.2 | 4 95 1 | Se 69%, Ge 20% |
| 119.6 | 83.6 | A | 2.23 | 0.1 | 94 4 2 | Se 66%, Ge 19% |
| 120.3 | 83.1 | A | 1.87 | 0.1 | 97 1 2 | Se 72%, Ge 20% |
| 120.9 | 82.7 | A | 0.243 | 0.0 | 78 21 1 | Se 76%, Ge 17% |
| 121.0 | 82.7 | A | 5.86 | 0.2 | 52 48 1 | Se 72%, Ge 20% |
| 123.2 | 81.1 | A | 15.7 | 0.4 | 0 99 0 | Se 80% |
| 124.7 | 80.2 | A | 2.30 | 0.1 | 71 16 13 | Se 80% |
| 125.4 | 79.7 | A | 22.0 | 0.6 | 16 84 0 | Se 71% |
| 126.2 | 79.2 | A | 33.9 | 1.0 | 69 31 0 | Se 72% |
| 128.4 | 77.9 | A | 0.738 | 0.0 | 0 96 4 | Se 67%, Ge 17% |
| 129.0 | 77.5 | A | 27.2 | 0.8 | 3 96 0 | Se 72% |
| 130.7 | 76.5 | A | 3.09 | 0.1 | 34 58 9 | Se 35%, Cl 33% |
| 133.7 | 74.8 | A | 5.88 | 0.2 | 88 0 11 | Se 82% |
| 134.4 | 74.4 | A | 3.63 | 0.1 | 3 11 85 | Se 76% |
| 135.2 | 73.9 | A | 3.39 | 0.1 | 98 2 0 | Se 84% |
| 135.7 | 73.7 | A | 5.13 | 0.1 | 3 49 48 | Se 91% |
| 136.4 | 73.3 | A | 3.38 | 0.1 | 5 0 95 | Se 38%, Cl 34%, Li 16% |
| 140.7 | 71.1 | A | 12.4 | 0.3 | 0 0 100 | Se 86% |
| 142.3 | 70.3 | A | 12.3 | 0.3 | 81 2 17 | Se 80% |
| 143.1 | 69.9 | A | 3.11 | 0.1 | 36 2 62 | Se 71%, La 18% |
| 145.6 | 68.7 | A | 26.7 | 0.7 | 2 0 98 | Se 78% |
| 146.4 | 68.3 | A | 23.1 | 0.6 | 0 1 99 | Se 71% |
| 146.9 | 68.1 | A | 6.38 | 0.2 | 13 49 38 | Se 82% |
| 147.5 | 67.8 | A | 6.55 | 0.2 | 3 18 79 | Se 55%, Cl 32% |
| 148.1 | 67.5 | A | 2.63 | 0.1 | 76 1 23 | Se 63%, La 23% |
| 148.9 | 67.2 | A | 3.65 | 0.1 | 21 55 24 | Se 61%, Cl 27% |
| 150.5 | 66.5 | A | 9.89 | 0.3 | 7 20 73 | Se 62%, La 28% |
| 151.0 | 66.2 | A | 10.1 | 0.3 | 34 28 38 | Se 77% |
| 152.2 | 65.7 | A | 13.8 | 0.4 | 13 1 86 | Se 60% |
| 153.3 | 65.2 | A | 44.6 | 1.3 | 50 5 45 | Se 73%, La 15% |
| 155.9 | 64.2 | A | 134 | 3.8 | 12 1 88 | Se 52%, La 26% |
| 158.7 | 63.0 | A | 10.1 | 0.3 | 23 20 57 | Se 65%, Li 21% |
| 159.6 | 62.7 | A | 46.9 | 1.3 | 5 88 7 | Se 62%, La 18% |
| 161.0 | 62.1 | A | 69.4 | 2.0 | 52 21 27 | Se 71%, La 19% |
| 161.9 | 61.8 | A | 3.28 | 0.1 | 88 10 1 | Se 54%, Y 22% |
| 162.8 | 61.4 | A | 17.9 | 0.5 | 3 74 23 | Se 36%, Li 32% |
| 165.0 | 60.6 | A | 27.7 | 0.8 | 63 36 1 | Se 75% |
| 166.2 | 60.2 | A | 24.0 | 0.7 | 68 2 29 | Se 61%, La 18%, Y 16% |
| 166.6 | 60.0 | A | 35.0 | 1.0 | 13 18 69 | Se 63%, Y 17% |
| 168.2 | 59.5 | A | 38.9 | 1.1 | 54 20 26 | Se 55%, Y 37% |
| 169.0 | 59.2 | A | 53.9 | 1.5 | 10 76 14 | Se 68%, Y 19% |
| 171.5 | 58.3 | A | 16.3 | 0.5 | 82 2 16 | Se 62%, Y 31% |
| 174.1 | 57.5 | A | 5.47 | 0.2 | 98 0 2 | Se 55%, Y 40% |
| 177.6 | 56.3 | A | 31.2 | 0.9 | 74 15 10 | Se 59%, Y 36% |
| 179.1 | 55.8 | A | 2.45 | 0.1 | 2 6 92 | Se 63%, Y 33% |
| 182.4 | 54.8 | A | 45.9 | 1.3 | 17 31 53 | Se 60%, Y 22% |
| 183.1 | 54.6 | A | 6.86 | 0.2 | 1 97 2 | Se 60%, Y 29% |
| 184.9 | 54.1 | A | 68.2 | 1.9 | 6 72 22 | Se 53%, Y 37% |
| 186.7 | 53.6 | A | 12.0 | 0.3 | 94 5 2 | Cl 53%, Se 22% |
| 187.5 | 53.3 | A | 11.0 | 0.3 | 0 22 78 | Se 51%, Y 20%, Cl 19% |
| 191.9 | 52.1 | A | 18.3 | 0.5 | 0 59 41 | Se 51%, Y 39% |
| 192.4 | 52.0 | A | 105 | 2.9 | 0 25 75 | Se 64%, Ge 17%; stretches Ge–Se |
| 193.5 | 51.7 | A | 36.1 | 1.0 | 0 72 28 | Se 66%, Y 19% |
| 194.3 | 51.5 | A | 42.4 | 1.2 | 2 7 92 | Se 84%; stretches Ge–Se |
| 195.9 | 51.0 | A | 60.6 | 1.7 | 14 25 61 | Se 61% |
| 197.1 | 50.7 | A | 5.48 | 0.2 | 11 65 23 | Se 84% |
| 197.5 | 50.6 | A | 132 | 3.7 | 0 0 99 | Se 58%, Ge 38%; stretches Ge–Se |
| 198.4 | 50.4 | A | 6.21 | 0.2 | 3 2 95 | Se 82% |
| 199.2 | 50.2 | A | 6.73 | 0.2 | 12 1 87 | Se 79%; stretches Ge–Se |
| 199.8 | 50.0 | A | 21.8 | 0.6 | 45 4 51 | Se 49%, Cl 26% |
| 201.8 | 49.6 | A | 168 | 4.7 | 0 0 99 | Se 68%, Ge 24%; stretches Ge–Se |
| 204.6 | 48.9 | A | 88.5 | 2.5 | 0 0 100 | Se 60%, Ge 23%, Y 16%; stretches Ge–Se |
| 204.9 | 48.8 | A | 28.5 | 0.8 | 0 25 75 | Se 76% |
| 206.9 | 48.3 | A | 126 | 3.5 | 0 0 100 | Se 56%, Ge 30%; stretches Ge–Se |
| 208.2 | 48.0 | A | 13.8 | 0.4 | 32 19 49 | Se 91% |
| 209.0 | 47.8 | A | 12.1 | 0.3 | 84 4 12 | Se 86% |
| 209.5 | 47.7 | A | 14.4 | 0.4 | 27 0 73 | Se 87% |
| 216.3 | 46.2 | A | 1.63 | 0.0 | 8 80 12 | Y 50%, Se 42% |
| 221.2 | 45.2 | A | 13.4 | 0.4 | 2 4 95 | Cl 58%, Li 15% |
| 223.4 | 44.8 | A | 4.48 | 0.1 | 77 8 15 | Ge 53%, Se 37%; stretches Ge–Se |
| 225.7 | 44.3 | A | 7.84 | 0.2 | 1 45 55 | Ge 45%, Se 42%; stretches Ge–Se |
| 226.7 | 44.1 | A | 20.2 | 0.6 | 0 3 97 | Ge 52%, Se 45%; stretches Ge–Se |
| 229.8 | 43.5 | A | 36.0 | 1.0 | 6 6 88 | Ge 43%, Se 34%; stretches Ge–Se |
| 231.7 | 43.2 | A | 9.71 | 0.3 | 40 53 7 | Li 32%, Ge 23%, Cl 22% |
| 234.4 | 42.7 | A | 13.8 | 0.4 | 76 23 1 | Ge 49%, Se 29%; stretches Ge–Se |
| 237.1 | 42.2 | A | 9.46 | 0.3 | 8 50 42 | Ge 56%, Se 34%; stretches Ge–Se |
| 237.8 | 42.0 | A | 34.5 | 1.0 | 25 73 2 | Cl 43%, Ge 27% |
| 241.4 | 41.4 | A | 18.5 | 0.5 | 3 95 2 | Ge 57%, Se 27%; stretches Ge–Se |
| 244.0 | 41.0 | A | 0.899 | 0.0 | 77 5 18 | Ge 48%, Se 38%; stretches Ge–Se |
| 252.3 | 39.6 | A | 33.6 | 0.9 | 25 75 0 | Ge 36%, Li 32%, Se 25%; stretches Ge–Se |
| 253.0 | 39.5 | A | 77.4 | 2.2 | 23 75 1 | Li 45%, Ge 31%, Se 22%; stretches Ge–Se |
| 257.6 | 38.8 | A | 1.57 | 0.0 | 15 63 22 | Se 49%, Ge 48%; stretches Ge–Se |
| 259.9 | 38.5 | A | 1.35 | 0.0 | 1 4 94 | Ge 53%, Se 47%; stretches Ge–Se |
| 266.8 | 37.5 | A | 1.67 | 0.0 | 9 13 78 | Ge 48%, Se 42%; stretches Ge–Se |
| 273.0 | 36.6 | A | 4.77 | 0.1 | 11 2 88 | Ge 49%, Se 41%; stretches Ge–Se |
| 275.3 | 36.3 | A | 27.4 | 0.8 | 95 3 2 | Ge 57%, Se 40%; stretches Ge–Se |
| 276.1 | 36.2 | A | 2.62 | 0.1 | 10 1 90 | Ge 58%, Se 40%; stretches Ge–Se |
| 276.1 | 36.2 | A | 4.90 | 0.1 | 56 0 44 | Ge 55%, Se 41%; stretches Ge–Se |
| 278.2 | 35.9 | A | 11.2 | 0.3 | 0 99 0 | Ge 54%, Se 41%; stretches Ge–Se |
| 278.6 | 35.9 | A | 7.99 | 0.2 | 0 1 99 | Ge 34%, Li 33%, Se 26%; stretches Ge–Se |
| 280.8 | 35.6 | A | 7.24 | 0.2 | 1 1 99 | Li 49%, Ge 25%, Se 18% |
| 290.2 | 34.5 | A | 118 | 3.3 | 33 67 0 | Ge 59%, Se 40%; stretches Ge–Se |
| 291.7 | 34.3 | A | 12.3 | 0.3 | 11 41 48 | Ge 53%, Se 36%; stretches Ge–Se |
| 295.3 | 33.9 | A | 95.0 | 2.7 | 21 76 3 | Ge 57%, Se 38%; stretches Ge–Se |
| 295.7 | 33.8 | A | 34.1 | 1.0 | 6 38 56 | Ge 43%, Se 30%, Li 25%; stretches Ge–Se |
| 296.7 | 33.7 | A | 4.47 | 0.1 | 3 7 90 | Ge 56%, Se 37%; stretches Ge–Se |
| 298.7 | 33.5 | A | 161 | 4.5 | 96 4 0 | Ge 59%, Se 40%; stretches Ge–Se |
| 300.8 | 33.2 | A | 54.6 | 1.5 | 99 1 0 | Ge 60%, Se 39%; stretches Ge–Se |
| 302.1 | 33.1 | A | 34.8 | 1.0 | 0 100 0 | Ge 61%, Se 37%; stretches Ge–Se |
| 306.7 | 32.6 | A | 22.8 | 0.6 | 84 15 0 | Ge 61%, Se 37%; stretches Ge–Se |
| 309.5 | 32.3 | A | 0.827 | 0.0 | 0 94 6 | Ge 62%, Se 36%; stretches Ge–Se |
| 311.3 | 32.1 | A | 7.47 | 0.2 | 20 16 64 | Ge 56%, Se 35%; stretches Ge–Se |
| 313.0 | 31.9 | A | 85.6 | 2.4 | 0 100 0 | Ge 55%, Se 33%; stretches Ge–Se |
| 314.4 | 31.8 | A | 70.8 | 2.0 | 99 0 0 | Li 40%, Ge 34%, Se 19%; stretches Ge–Se and Li–Cl |
| 314.8 | 31.8 | A | 6.53 | 0.2 | 0 98 1 | Ge 60%, Se 35%; stretches Ge–Se |
| 321.8 | 31.1 | A | 34.7 | 1.0 | 86 14 0 | Ge 47%, Se 28%, Li 23%; stretches Ge–Se |
| 324.3 | 30.8 | A | 37.2 | 1.0 | 7 88 5 | Li 52%, Ge 25%; stretches Li–Cl and Ge–Se |
| 327.9 | 30.5 | A | 62.1 | 1.7 | 5 53 42 | Ge 39%, Li 37%, Se 21%; stretches Ge–Se |
| 328.5 | 30.4 | A | 54.6 | 1.5 | 21 67 13 | Li 66%; stretches Li–Cl |
| 332.9 | 30.0 | A | 46.2 | 1.3 | 100 0 0 | Li 60%, Ge 22%; stretches Li–Cl and Ge–Se |
| 359.1 | 27.8 | A | 77.9 | 2.2 | 85 15 0 | Li 84%; stretches Li–Cl |
| 372.8 | 26.8 | A | 27.9 | 0.8 | 0 1 98 | Li 86%; stretches Li–Cl |
| 426.4 | 23.5 | A | 115 | 3.2 | 7 93 0 | Li 87%; stretches Li–Cl |

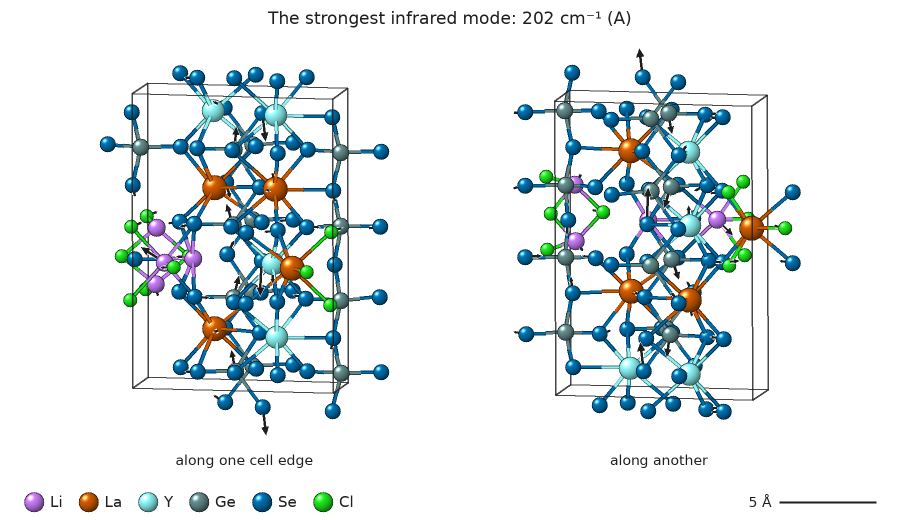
The strongest infrared mode of ordering F1-4 (P1), at 202 cm⁻¹ (A). Its kinetic energy and motion: Se 68%, Ge 24%; stretches Ge–Se. The arrows give the atoms' displacements, much enlarged and seen along two edges of the cell. Those under 15% of the largest are left out.

#### The spectrum

A line's oscillator tensor is S(αβ) = 4π(e²/4πε₀) p(α) p(β)/V, with e²/4πε₀ = 14.400 eV Å and V = 2000.27 Å³, times 521.47² to put it in cm⁻². With ε∞, from the permittivity's run, in the last row:

| cm⁻¹ | S xx | yy | zz | yz | xz | xy |
| --- | --- | --- | --- | --- | --- | --- |
| 26.9 | 59 | 227 | 38 | 93 | 47 | 116 |
| 28.8 | 646 | 155 | 12 | -44 | -90 | 317 |
| 29.2 | 0 | 443 | 0 | -2 | 0 | -8 |
| 30.4 | 19 | 103 | 13 | -36 | 16 | -45 |
| 35.3 | 37 | 3 | 0 | 0 | 1 | -11 |
| 36.4 | 11 | 5 | 0 | -1 | 1 | -7 |
| 38.6 | 323 | 187 | 1 | 14 | -18 | -246 |
| 39.4 | 7 | 6 | 0 | -2 | 2 | -7 |
| 39.9 | 13 | 3 | 0 | 1 | -2 | -6 |
| 41.5 | 362 | 0 | 1 | 0 | 16 | 5 |
| 42.0 | 16 | 450 | 0 | 8 | 2 | 85 |
| 46.3 | 93 | 320 | 20 | -79 | 43 | -172 |
| 47.6 | 95 | 105 | 16 | 41 | -39 | -100 |
| 48.6 | 23 | 30 | 34 | 32 | -28 | -26 |
| 50.7 | 1 | 71 | 5 | -19 | -3 | 9 |
| 53.7 | 29 | 247 | 4 | 32 | 11 | 85 |
| 54.4 | 4 | 55 | 6 | -18 | -5 | 16 |
| 55.4 | 1 | 0 | 0 | 0 | 0 | 0 |
| 56.2 | 42 | 40 | 7 | 17 | -17 | -41 |
| 59.2 | 0 | 1 | 8 | 2 | 2 | 1 |
| 59.9 | 34 | 262 | 4 | -34 | 12 | -94 |
| 60.4 | 5 | 89 | 25 | 47 | 11 | 22 |
| 62.0 | 29 | 60 | 50 | 55 | 38 | 42 |
| 62.6 | 275 | 940 | 8 | -85 | -46 | 508 |
| 63.6 | 8 | 93 | 2 | 15 | 4 | 28 |
| 64.2 | 4 | 225 | 23 | -72 | 10 | -31 |
| 65.2 | 10 | 173 | 39 | 82 | 20 | 42 |
| 66.3 | 3 | 13 | 0 | -2 | -1 | 7 |
| 67.4 | 24 | 39 | 37 | -38 | 30 | -30 |
| 68.0 | 72 | 55 | 3 | -14 | 16 | -63 |
| 69.0 | 15 | 1 | 12 | -3 | -13 | 4 |
| 70.0 | 7 | 167 | 14 | -48 | -10 | 34 |
| 70.6 | 7 | 209 | 0 | 3 | -1 | -37 |
| 71.0 | 66 | 16 | 0 | 0 | 0 | 33 |
| 72.2 | 1 | 24 | 4 | -10 | 2 | -4 |
| 72.5 | 7 | 203 | 2 | 18 | -3 | -38 |
| 74.6 | 423 | 778 | 1 | -34 | 25 | -574 |
| 74.8 | 9 | 45 | 13 | 24 | -11 | -20 |
| 76.0 | 0 | 5 | 66 | 19 | 3 | 1 |
| 76.1 | 0 | 77 | 17 | -37 | -1 | 3 |
| 76.8 | 0 | 195 | 10 | -43 | 1 | -4 |
| 77.1 | 82 | 12 | 5 | -8 | 21 | -31 |
| 77.9 | 30 | 188 | 0 | 0 | 0 | -75 |
| 78.7 | 287 | 32 | 4 | 11 | 34 | 96 |
| 79.0 | 134 | 26 | 0 | 1 | -3 | -59 |
| 81.2 | 569 | 20 | 1 | -4 | 21 | -106 |
| 81.7 | 1 | 88 | 0 | 1 | 0 | 8 |
| 83.9 | 46 | 98 | 2 | 15 | -10 | -67 |
| 84.6 | 32 | 19 | 139 | 52 | -66 | -25 |
| 85.9 | 4 | 60 | 18 | -33 | -9 | 16 |
| 87.8 | 350 | 157 | 4 | -25 | -38 | 234 |
| 89.3 | 19 | 6 | 136 | -28 | -50 | 10 |
| 90.3 | 88 | 120 | 18 | 46 | 39 | 103 |
| 92.9 | 92 | 0 | 3 | -1 | 16 | -4 |
| 93.7 | 0 | 109 | 4 | 20 | 0 | 2 |
| 95.5 | 1 | 814 | 0 | -3 | 0 | -23 |
| 96.1 | 6 | 71 | 28 | 45 | 13 | 21 |
| 96.7 | 0 | 211 | 2 | -20 | 1 | -8 |
| 97.1 | 5 | 301 | 252 | 275 | -34 | -37 |
| 100.1 | 3 | 0 | 73 | -3 | 15 | -1 |
| 100.7 | 2 | 4 | 28 | -10 | 8 | -3 |
| 102.8 | 0 | 0 | 47 | -5 | 2 | 0 |
| 104.4 | 35 | 470 | 57 | 164 | 45 | 129 |
| 105.3 | 33 | 206 | 67 | 117 | 47 | 83 |
| 106.5 | 0 | 15 | 13 | 14 | 2 | 2 |
| 108.4 | 0 | 0 | 7 | 1 | 1 | 0 |
| 109.3 | 2 | 1 | 389 | -17 | -29 | 1 |
| 109.9 | 1 | 70 | 726 | -226 | -23 | 7 |
| 111.1 | 8 | 0 | 4 | 0 | -6 | 0 |
| 111.3 | 101 | 4 | 47 | 14 | -69 | -20 |
| 112.5 | 196 | 6 | 29 | 13 | 76 | 34 |
| 114.5 | 11 | 23 | 35 | -28 | -20 | 16 |
| 115.0 | 35 | 53 | 26 | 37 | 30 | 43 |
| 116.0 | 31 | 1 | 30 | -4 | 31 | -4 |
| 116.8 | 20 | 62 | 17 | 32 | 18 | 35 |
| 117.5 | 23 | 74 | 295 | -148 | 82 | -41 |
| 118.5 | 29 | 695 | 8 | 76 | -16 | -143 |
| 119.6 | 211 | 9 | 5 | -7 | -33 | 44 |
| 120.3 | 182 | 2 | 4 | 3 | -27 | -21 |
| 120.9 | 19 | 5 | 0 | -1 | -3 | 10 |
| 121.0 | 305 | 282 | 4 | 34 | 35 | 293 |
| 123.2 | 4 | 1571 | 6 | 95 | -5 | -83 |
| 124.7 | 164 | 37 | 30 | -34 | 70 | -78 |
| 125.4 | 364 | 1855 | 1 | -49 | 22 | -821 |
| 126.2 | 2354 | 1062 | 2 | -48 | -71 | 1581 |
| 128.4 | 0 | 72 | 3 | -14 | -1 | 3 |
| 129.0 | 91 | 2640 | 10 | 166 | 31 | 491 |
| 130.7 | 105 | 181 | 27 | 69 | -53 | -137 |
| 133.7 | 524 | 2 | 67 | 12 | -188 | -34 |
| 134.4 | 12 | 42 | 313 | -114 | -61 | 22 |
| 135.2 | 335 | 6 | 1 | -2 | 15 | -47 |
| 135.7 | 16 | 254 | 248 | -251 | 63 | -64 |
| 136.4 | 16 | 0 | 325 | -2 | 72 | -1 |
| 140.7 | 0 | 2 | 1246 | 54 | -18 | -1 |
| 142.3 | 1005 | 19 | 213 | 63 | 463 | 137 |
| 143.1 | 113 | 6 | 195 | 34 | -148 | -26 |
| 145.6 | 44 | 0 | 2646 | 29 | 342 | 4 |
| 146.4 | 1 | 16 | 2314 | 191 | -49 | -4 |
| 146.9 | 83 | 318 | 243 | 278 | 142 | 162 |
| 147.5 | 19 | 122 | 521 | -252 | -100 | 48 |
| 148.1 | 203 | 3 | 60 | 13 | -110 | -23 |
| 148.9 | 76 | 204 | 89 | 134 | 82 | 124 |
| 150.5 | 72 | 200 | 727 | 381 | 228 | 120 |
| 151.0 | 349 | 290 | 385 | -334 | -367 | 318 |
| 152.2 | 184 | 8 | 1205 | 96 | 471 | 38 |
| 153.3 | 2247 | 221 | 2033 | 671 | -2137 | -705 |
| 155.9 | 1592 | 85 | 11845 | -1002 | 4343 | -367 |
| 158.7 | 235 | 203 | 578 | 342 | -368 | -218 |
| 159.6 | 246 | 4146 | 340 | -1187 | -289 | 1009 |
| 161.0 | 3663 | 1446 | 1901 | 1658 | -2639 | -2301 |
| 161.9 | 293 | 34 | 5 | 13 | -37 | -100 |
| 162.8 | 61 | 1341 | 408 | 740 | -158 | -287 |
| 165.0 | 1771 | 1009 | 14 | -120 | 159 | -1337 |
| 166.2 | 1655 | 60 | 705 | 205 | -1080 | -314 |
| 166.6 | 463 | 645 | 2430 | -1252 | 1060 | -546 |
| 168.2 | 2110 | 788 | 1027 | 900 | 1472 | 1289 |
| 169.0 | 533 | 4144 | 763 | -1778 | -638 | 1486 |
| 171.5 | 1351 | 30 | 262 | -89 | -595 | 203 |
| 174.1 | 539 | 0 | 13 | 0 | -84 | -1 |
| 177.6 | 2343 | 477 | 326 | 394 | -874 | -1057 |
| 179.1 | 6 | 14 | 227 | 57 | -36 | -9 |
| 182.4 | 774 | 1414 | 2448 | 1860 | 1376 | 1046 |
| 183.1 | 5 | 673 | 14 | -96 | 8 | -58 |
| 184.9 | 442 | 4937 | 1507 | -2728 | -816 | 1477 |
| 186.7 | 1139 | 56 | 19 | 33 | -149 | -254 |
| 187.5 | 0 | 247 | 863 | 462 | 19 | 10 |
| 191.9 | 1 | 1087 | 763 | 911 | 29 | 34 |
| 192.4 | 16 | 2653 | 7901 | 4579 | -356 | -206 |
| 193.5 | 1 | 2621 | 1023 | -1638 | -29 | 46 |
| 194.3 | 65 | 298 | 3921 | -1080 | -507 | 140 |
| 195.9 | 866 | 1510 | 3744 | -2377 | 1801 | -1143 |
| 197.1 | 62 | 362 | 129 | -216 | -90 | 150 |
| 197.5 | 56 | 48 | 13256 | 794 | -863 | -52 |
| 198.4 | 16 | 14 | 597 | 91 | -97 | -15 |
| 199.2 | 83 | 6 | 590 | -60 | 221 | -22 |
| 199.8 | 991 | 88 | 1123 | 315 | -1055 | -296 |
| 201.8 | 81 | 73 | 16786 | -1105 | 1163 | -77 |
| 204.6 | 0 | 12 | 8918 | -324 | -20 | 1 |
| 204.9 | 11 | 709 | 2152 | 1235 | -152 | -87 |
| 206.9 | 1 | 13 | 12654 | 407 | 84 | 3 |
| 208.2 | 450 | 257 | 682 | -419 | -554 | 340 |
| 209.0 | 1026 | 51 | 146 | 86 | -387 | -228 |
| 209.5 | 397 | 0 | 1056 | 17 | 647 | 11 |
| 216.3 | 13 | 132 | 19 | -50 | 16 | -41 |
| 221.2 | 22 | 52 | 1278 | 257 | 166 | 33 |
| 223.4 | 349 | 37 | 66 | 49 | -152 | -114 |
| 225.7 | 6 | 353 | 433 | -391 | -50 | 45 |
| 226.7 | 3 | 56 | 1979 | 334 | -75 | -13 |
| 229.8 | 202 | 220 | 3209 | -840 | 806 | -211 |
| 231.7 | 395 | 515 | 70 | 189 | -166 | -451 |
| 234.4 | 1054 | 326 | 10 | -56 | -101 | 586 |
| 237.1 | 72 | 479 | 404 | -440 | 170 | -185 |
| 237.8 | 873 | 2558 | 54 | 371 | 217 | 1495 |
| 241.4 | 50 | 1771 | 46 | 284 | 48 | 296 |
| 244.0 | 70 | 4 | 16 | -8 | 34 | -18 |
| 252.3 | 839 | 2544 | 3 | 93 | 53 | 1461 |
| 253.0 | 1815 | 5898 | 101 | -773 | -429 | 3271 |
| 257.6 | 23 | 99 | 36 | -59 | -29 | 48 |
| 259.9 | 2 | 6 | 128 | 28 | 15 | 3 |
| 266.8 | 15 | 22 | 131 | 54 | 45 | 18 |
| 273.0 | 52 | 7 | 422 | 56 | 148 | 19 |
| 275.3 | 2627 | 74 | 65 | 69 | -414 | -440 |
| 276.1 | 26 | 2 | 237 | -20 | 78 | -6 |
| 276.1 | 277 | 1 | 217 | 12 | 245 | 13 |
| 278.2 | 5 | 1126 | 2 | 50 | 3 | 73 |
| 278.6 | 2 | 4 | 800 | -59 | 37 | -3 |
| 280.8 | 4 | 5 | 722 | -58 | 54 | -4 |
| 290.2 | 3915 | 8008 | 8 | -259 | 181 | -5599 |
| 291.7 | 130 | 510 | 599 | 553 | -279 | -258 |
| 295.3 | 2025 | 7289 | 279 | 1426 | 752 | 3841 |
| 295.7 | 194 | 1304 | 1943 | -1592 | -614 | 503 |
| 296.7 | 15 | 30 | 406 | -110 | -78 | 21 |
| 298.7 | 15611 | 620 | 22 | -117 | 587 | -3112 |
| 300.8 | 5472 | 29 | 5 | 13 | -173 | -397 |
| 302.1 | 12 | 3493 | 3 | 97 | -6 | -204 |
| 306.7 | 1940 | 351 | 6 | 46 | -107 | -826 |
| 309.5 | 0 | 79 | 5 | 19 | 0 | 0 |
| 311.3 | 152 | 117 | 485 | 238 | -271 | -133 |
| 313.0 | 8 | 8634 | 0 | -1 | 0 | -257 |
| 314.4 | 7110 | 25 | 13 | -18 | -304 | 423 |
| 314.8 | 3 | 648 | 9 | 74 | 5 | 45 |
| 321.8 | 3008 | 479 | 13 | 79 | 199 | 1200 |
| 324.3 | 254 | 3309 | 195 | 804 | 223 | 916 |
| 327.9 | 317 | 3334 | 2614 | -2952 | -910 | 1028 |
| 328.5 | 1138 | 3664 | 706 | 1608 | 896 | 2042 |
| 332.9 | 4663 | 1 | 0 | 0 | -8 | -74 |
| 359.1 | 6670 | 1176 | 15 | 134 | -318 | -2801 |
| 372.8 | 5 | 41 | 2766 | -338 | 123 | -15 |
| 426.4 | 758 | 10895 | 1 | 109 | 29 | 2874 |
| ε∞ | 5.102 | 5.466 | 6.247 | 0.010 | -0.002 | -0.184 |

Each line is a damped oscillator, which adds S/(ω₀² − ω² − iγω) to ε∞. A harmonic calculation gives no γ, so for drawing and tabulating the curves it is set to 3 cm⁻¹ plus 2% of ω₀, which is a setting and not a result. The peaks' heights rest on that, and their areas don't. With the complex index N = √ε, the reflectivity at normal incidence is |(N − 1)/(N + 1)|² and the absorption coefficient is 4πω Im N, with ω in cm⁻¹. Where a line is strong enough for its longitudinal frequency to lie well above it compared with the damping, the real part of the permittivity along its polarisation is negative over much of the range between the two, so light of that polarisation is strongly reflected there (a reststrahlen band), with a peak reflectivity that depends on the assumed damping. The permittivity has off-diagonal entries, which mix the polarisations, so these curves from its diagonal are approximate.

| cm⁻¹ | ε xx (real, imaginary) | ε yy (real, imaginary) | ε zz (real, imaginary) | Reflectivity along x, y, z (%) | Mean absorption (cm⁻¹) |
| --- | --- | --- | --- | --- | --- |
| 5 | 9.10, 0.03 | 10.98, 0.04 | 10.40, 0.01 | 25.2 28.8 27.7 | 0.264 |
| 10 | 9.23, 0.07 | 11.16, 0.10 | 10.43, 0.02 | 25.5 29.1 27.8 | 1.21 |
| 15 | 9.51, 0.15 | 11.52, 0.20 | 10.47, 0.03 | 26.0 29.7 27.9 | 3.59 |
| 20 | 10.11, 0.35 | 12.29, 0.47 | 10.55, 0.05 | 27.2 31.0 28.0 | 10.9 |
| 25 | 11.70, 1.60 | 14.29, 2.31 | 10.73, 0.25 | 30.3 34.2 28.3 | 60.3 |
| 30 | 6.05, 4.74 | 7.82, 6.17 | 10.30, 0.33 | 24.7 29.5 27.6 | 250 |
| 35 | 8.21, 1.62 | 9.51, 1.41 | 10.43, 0.09 | 23.9 26.4 27.8 | 76.7 |
| 40 | 7.40, 3.35 | 10.47, 2.83 | 10.59, 0.10 | 24.2 28.9 28.1 | 176 |
| 45 | 6.44, 1.49 | 9.43, 2.79 | 10.79, 0.23 | 19.7 27.1 28.4 | 146 |
| 50 | 6.56, 0.78 | 8.98, 1.89 | 10.60, 0.29 | 19.4 25.6 28.1 | 107 |
| 55 | 7.39, 0.64 | 9.50, 2.19 | 10.81, 0.22 | 21.5 26.8 28.5 | 116 |
| 60 | 8.02, 0.96 | 11.09, 3.89 | 11.02, 0.42 | 23.1 30.7 28.9 | 203 |
| 65 | 7.44, 1.01 | 6.97, 4.14 | 10.88, 0.50 | 21.8 24.8 28.6 | 277 |
| 70 | 8.04, 1.08 | 8.40, 3.10 | 10.94, 0.36 | 23.2 25.6 28.7 | 226 |
| 75 | 8.04, 2.19 | 7.13, 4.19 | 11.22, 0.47 | 24.0 25.1 29.2 | 380 |
| 80 | 7.08, 2.72 | 6.56, 1.81 | 11.34, 0.35 | 22.6 20.3 29.4 | 303 |
| 85 | 6.51, 1.35 | 7.67, 1.34 | 11.54, 0.68 | 19.7 22.5 29.8 | 215 |
| 90 | 6.42, 1.12 | 8.43, 1.45 | 11.61, 0.69 | 19.3 24.2 29.9 | 215 |
| 95 | 6.82, 0.52 | 8.78, 3.16 | 12.12, 0.75 | 20.0 26.4 30.7 | 292 |
| 100 | 7.43, 0.36 | 7.51, 1.55 | 12.10, 0.90 | 21.5 22.3 30.7 | 199 |
| 105 | 7.93, 0.48 | 8.08, 1.89 | 12.69, 1.14 | 22.7 23.8 31.7 | 254 |
| 110 | 8.53, 0.76 | 8.83, 1.12 | 12.16, 2.49 | 24.1 24.9 31.3 | 310 |
| 115 | 8.80, 1.09 | 10.37, 1.72 | 12.11, 1.25 | 24.8 28.1 30.8 | 303 |
| 120 | 9.39, 2.17 | 11.01, 3.75 | 12.56, 0.94 | 26.6 30.5 31.4 | 525 |
| 125 | 9.04, 4.34 | 9.02, 7.49 | 13.68, 0.86 | 28.2 32.8 33.0 | 1037 |
| 130 | 6.59, 2.39 | 4.16, 5.59 | 15.07, 1.25 | 21.1 25.6 35.0 | 982 |
| 135 | 7.23, 2.05 | 5.34, 1.98 | 16.39, 2.68 | 22.1 17.5 36.9 | 638 |
| 140 | 8.31, 1.82 | 6.91, 1.14 | 17.85, 4.48 | 24.2 20.6 39.0 | 620 |
| 145 | 8.45, 2.14 | 8.44, 1.44 | 18.12, 8.83 | 24.8 24.2 41.5 | 984 |
| 150 | 9.87, 3.31 | 9.13, 2.24 | 16.30, 9.36 | 28.4 26.2 40.5 | 1260 |
| 155 | 8.49, 5.48 | 10.60, 3.15 | 12.97, 16.66 | 29.1 29.4 45.6 | 2205 |
| 160 | 8.09, 6.68 | 9.19, 7.79 | 5.62, 9.48 | 30.7 33.4 35.1 | 2637 |
| 165 | 5.72, 7.23 | 6.65, 6.35 | 8.01, 6.83 | 30.3 28.8 30.9 | 2469 |
| 170 | 2.75, 5.63 | 3.82, 6.02 | 7.36, 5.14 | 26.2 26.9 27.2 | 2501 |
| 175 | 3.22, 3.74 | 5.37, 2.79 | 10.68, 3.36 | 19.0 19.2 29.7 | 1480 |
| 180 | 2.89, 2.96 | 7.59, 3.80 | 14.09, 4.82 | 15.6 25.2 35.2 | 1579 |
| 185 | 3.35, 2.42 | 5.57, 6.75 | 15.72, 7.16 | 14.0 29.1 38.5 | 2145 |
| 190 | 3.52, 1.47 | 5.21, 5.42 | 20.10, 12.01 | 11.4 25.6 44.7 | 2186 |
| 195 | 4.39, 1.61 | 1.85, 5.78 | 15.75, 22.27 | 14.3 27.9 50.6 | 3455 |
| 200 | 4.11, 1.68 | 1.88, 2.42 | 6.51, 25.72 | 13.6 12.7 54.4 | 3634 |
| 205 | 4.50, 1.23 | 3.05, 1.61 | -5.45, 24.84 | 13.9 10.5 61.4 | 4006 |
| 210 | 4.12, 1.52 | 3.68, 0.99 | -12.27, 12.01 | 13.3 10.8 70.6 | 3924 |
| 215 | 4.38, 0.67 | 4.51, 0.71 | -6.97, 4.72 | 12.8 13.3 69.4 | 2792 |
| 220 | 4.97, 0.56 | 5.21, 0.70 | -3.07, 3.49 | 14.7 15.5 52.1 | 2065 |
| 225 | 5.30, 0.67 | 5.83, 0.95 | -1.32, 3.70 | 15.8 17.6 36.7 | 1849 |
| 230 | 5.68, 0.95 | 6.34, 1.35 | -1.87, 3.73 | 17.1 19.3 41.3 | 2122 |
| 235 | 5.43, 1.36 | 6.66, 2.20 | -1.31, 1.83 | 16.8 21.0 40.6 | 2012 |
| 240 | 5.17, 0.97 | 5.63, 2.76 | -0.21, 1.08 | 15.6 19.7 22.3 | 1596 |
| 245 | 5.65, 0.73 | 5.75, 2.01 | 0.75, 0.70 | 16.9 18.6 3.6 | 961 |
| 250 | 6.11, 1.22 | 6.60, 3.39 | 1.53, 0.55 | 18.5 22.8 2.2 | 1157 |
| 255 | 5.32, 1.31 | 3.45, 3.59 | 2.10, 0.50 | 16.5 18.6 4.0 | 1417 |
| 260 | 5.69, 0.68 | 3.85, 1.39 | 2.59, 0.48 | 17.0 12.2 5.8 | 695 |
| 265 | 6.31, 0.63 | 4.82, 0.84 | 3.05, 0.48 | 18.7 14.4 7.7 | 502 |
| 270 | 6.97, 0.96 | 5.65, 0.78 | 3.47, 0.61 | 20.6 16.9 9.5 | 575 |
| 275 | 7.01, 1.85 | 6.41, 1.09 | 3.67, 0.93 | 21.4 19.2 10.7 | 922 |
| 280 | 7.00, 1.47 | 6.88, 1.51 | 3.48, 1.04 | 21.0 20.8 10.2 | 984 |
| 285 | 8.17, 1.91 | 7.97, 2.39 | 3.63, 0.69 | 24.0 24.0 10.2 | 1111 |
| 290 | 8.79, 3.80 | 7.47, 5.20 | 4.06, 0.85 | 27.1 27.4 11.9 | 2114 |
| 295 | 8.65, 6.27 | 4.85, 5.74 | 3.84, 1.33 | 30.5 26.3 12.0 | 3084 |
| 300 | 3.66, 8.60 | 3.54, 4.03 | 3.43, 0.79 | 34.0 20.3 9.6 | 3586 |
| 305 | 1.84, 4.59 | 3.75, 3.00 | 3.78, 0.45 | 23.5 16.8 10.5 | 2666 |
| 310 | 2.91, 3.42 | 4.62, 3.48 | 4.07, 0.45 | 17.6 19.6 11.5 | 2287 |
| 315 | 2.52, 3.82 | 2.91, 3.82 | 4.24, 0.40 | 19.4 19.3 12.1 | 2752 |
| 320 | 2.36, 2.76 | 3.28, 2.65 | 4.54, 0.48 | 14.4 14.8 13.2 | 2138 |
| 325 | 2.48, 2.24 | 3.22, 3.37 | 4.67, 0.94 | 12.0 17.5 14.1 | 2344 |
| 330 | 2.71, 2.27 | 1.62, 2.84 | 3.94, 1.03 | 12.4 15.5 11.8 | 2501 |
| 335 | 2.03, 1.88 | 1.81, 1.23 | 3.95, 0.44 | 9.7 6.0 11.1 | 1619 |
| 340 | 2.40, 0.94 | 2.48, 0.65 | 4.20, 0.24 | 6.3 5.7 11.9 | 798 |
| 345 | 3.01, 0.66 | 2.97, 0.43 | 4.40, 0.17 | 7.8 7.3 12.6 | 514 |
| 350 | 3.56, 0.73 | 3.35, 0.36 | 4.56, 0.14 | 10.0 8.7 13.1 | 477 |
| 355 | 3.94, 1.33 | 3.63, 0.41 | 4.71, 0.14 | 12.3 9.9 13.6 | 700 |
| 360 | 2.94, 1.94 | 3.63, 0.49 | 4.86, 0.18 | 11.4 9.9 14.2 | 1067 |
| 365 | 2.51, 0.91 | 3.70, 0.29 | 5.02, 0.29 | 6.6 10.1 14.7 | 647 |
| 370 | 2.85, 0.44 | 3.89, 0.20 | 5.06, 0.61 | 6.9 10.7 15.0 | 490 |
| 375 | 3.14, 0.27 | 4.04, 0.16 | 4.57, 0.65 | 7.8 11.3 13.4 | 417 |
| 380 | 3.35, 0.19 | 4.19, 0.14 | 4.56, 0.29 | 8.6 11.8 13.2 | 240 |
| 385 | 3.51, 0.14 | 4.32, 0.13 | 4.69, 0.15 | 9.3 12.3 13.6 | 165 |
| 390 | 3.64, 0.11 | 4.45, 0.13 | 4.80, 0.10 | 9.8 12.7 13.9 | 134 |
| 395 | 3.75, 0.10 | 4.57, 0.14 | 4.89, 0.07 | 10.2 13.2 14.2 | 120 |
| 400 | 3.84, 0.08 | 4.71, 0.16 | 4.96, 0.06 | 10.5 13.6 14.5 | 118 |
| 405 | 3.93, 0.08 | 4.86, 0.20 | 5.02, 0.05 | 10.8 14.2 14.7 | 128 |
| 410 | 4.00, 0.08 | 5.06, 0.29 | 5.07, 0.04 | 11.1 14.8 14.8 | 158 |
| 415 | 4.08, 0.08 | 5.31, 0.49 | 5.12, 0.04 | 11.4 15.7 15.0 | 235 |
| 420 | 4.15, 0.12 | 5.56, 1.03 | 5.16, 0.03 | 11.7 16.8 15.1 | 445 |
| 425 | 4.16, 0.19 | 5.01, 2.13 | 5.20, 0.03 | 11.7 17.0 15.2 | 922 |
| 430 | 4.10, 0.15 | 3.54, 1.63 | 5.24, 0.03 | 11.5 11.9 15.4 | 836 |
| 435 | 4.13, 0.08 | 3.55, 0.72 | 5.27, 0.03 | 11.6 9.9 15.5 | 391 |
| 440 | 4.19, 0.06 | 3.81, 0.36 | 5.30, 0.02 | 11.8 10.5 15.6 | 206 |
| 445 | 4.23, 0.04 | 4.01, 0.22 | 5.33, 0.02 | 12.0 11.2 15.7 | 130 |
| 450 | 4.27, 0.04 | 4.16, 0.15 | 5.36, 0.02 | 12.1 11.7 15.7 | 93.2 |
| 455 | 4.31, 0.03 | 4.27, 0.11 | 5.39, 0.02 | 12.2 12.1 15.8 | 72.3 |
| 460 | 4.34, 0.03 | 4.35, 0.08 | 5.41, 0.02 | 12.4 12.4 15.9 | 59.2 |
| 465 | 4.37, 0.03 | 4.42, 0.07 | 5.44, 0.02 | 12.5 12.6 16.0 | 50.4 |
| 470 | 4.40, 0.02 | 4.48, 0.06 | 5.46, 0.02 | 12.6 12.8 16.0 | 44.0 |
| 475 | 4.42, 0.02 | 4.53, 0.05 | 5.48, 0.02 | 12.6 13.0 16.1 | 39.2 |
| 480 | 4.45, 0.02 | 4.58, 0.04 | 5.50, 0.01 | 12.7 13.2 16.2 | 35.4 |
| 485 | 4.47, 0.02 | 4.62, 0.04 | 5.52, 0.01 | 12.8 13.3 16.2 | 32.3 |
| 490 | 4.49, 0.02 | 4.65, 0.03 | 5.54, 0.01 | 12.9 13.4 16.3 | 29.8 |
| 495 | 4.51, 0.02 | 4.68, 0.03 | 5.56, 0.01 | 12.9 13.5 16.3 | 27.7 |

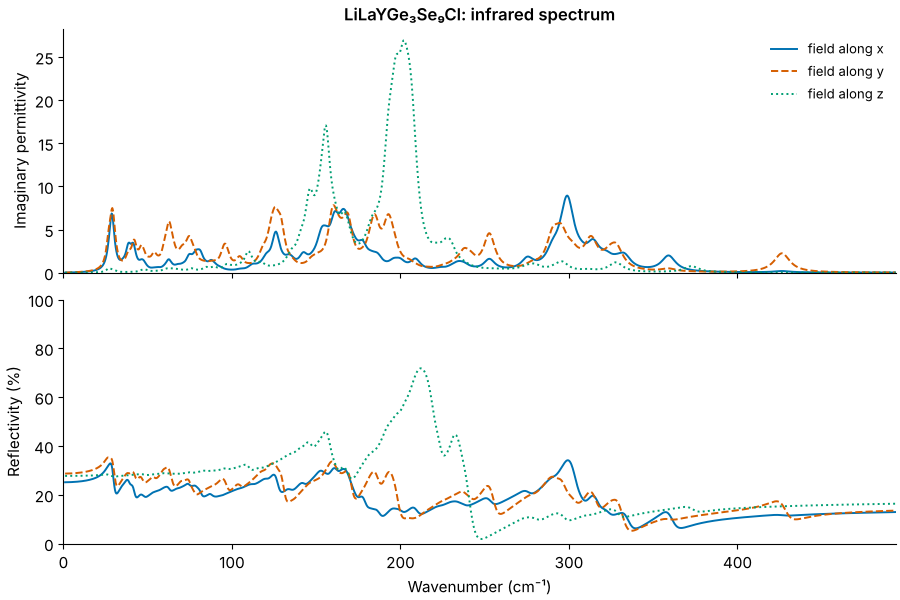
The imaginary permittivity (top) and the reflectivity at normal incidence (bottom) of ordering F1-4 (P1), for light polarised along each Cartesian axis. Each line has an assumed width of 3 cm⁻¹ plus 2% of its frequency.

Without damping, the widest bands of negative permittivity are 301–304 cm⁻¹ along x; 329–332 cm⁻¹ along y; 207–220 cm⁻¹ along z.

#### Error bars

The whole strength is 3554 ± 13 km/mol per formula unit. Worked out again, it changes by 12.3 with the Born charges raised by the program's estimate of their error. With the field's response in HSE06 instead it is 3499 km/mol per formula unit, which the error bar leaves out.

The error bars are numerical, and rounded up. They leave out the functional's own error, which is usually the larger, and all effects of temperature.

### The polymorph's average

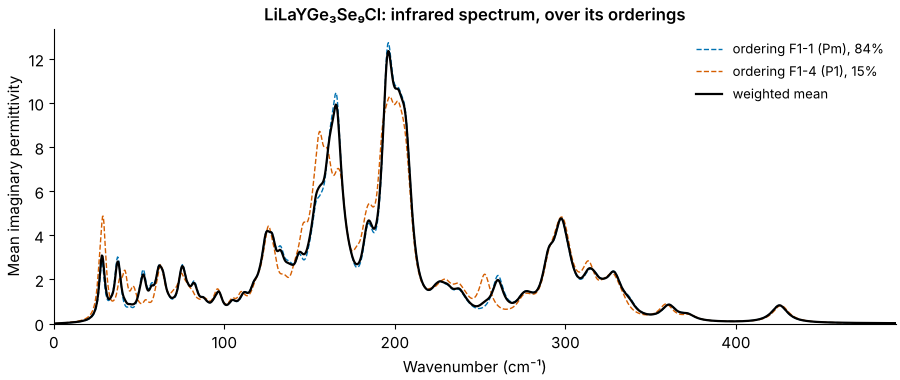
The infrared spectrum of each ordering that was calculated, with the share of the polymorph that it stands for at 300 K, and their mean, weighted by those shares alone. Real disorder would also widen the lines.

### Limits

Widths are assumed. Overtones, combinations, free carriers and the shifts that a powder's grains cause are left out.

## Raman spectrum: polymorph F1 of LiLaYGe3Se9Cl

Polymorph F1 of LiLaYGe3Se9Cl has several orderings, and each that is calculated stands for those nearest to it. At 300 K, ordering F1-1 (Pm) stands for 84% and ordering F1-4 (P1) stands for 15% of the polymorph. Orderings that stand for the other 1% weren't taken further.

### Ordering F1-1 (Pm)

#### The Raman tensors

A vibration scatters light if it changes the polarisability. The modes are from r²SCAN+rVV10. Third-order perturbation theory in r²SCAN, in our DFT code, gives how a shift of each atom changes the cell's polarisability. It also gives an estimate of its own error.

It returned these slopes of the polarisability in Å², for a shift of each atom along each axis, and 0.351 Å² as its estimate of any one's error. They were then made to sum to zero over the atoms, and averaged over the symmetry.

| Atom | Shift | xx | yy | zz | yz | xz | xy |
| --- | --- | --- | --- | --- | --- | --- | --- |
| Li1 | x | 3.2471 | 0.2319 | -0.1438 | -0.0592 | -0.3016 | 1.1015 |
| Li1 | y | 0.5222 | -1.3820 | -0.3093 | -0.7177 | 0.0826 | -0.5046 |
| Li1 | z | -3.2238 | -2.5824 | -1.0290 | -0.6431 | 0.4484 | -0.3932 |
| Li2 | x | -2.4841 | -1.3048 | 2.6487 | 0.0002 | 0.0018 | -2.2373 |
| Li2 | y | -2.3026 | -1.6814 | -3.2869 | 0.0001 | -0.0002 | -0.8281 |
| Li2 | z | 0.0014 | 0.0003 | -0.0011 | -1.8659 | 1.1678 | 0.0002 |
| Li3 | x | -0.0616 | 6.3754 | 9.6045 | -0.0004 | 0.0035 | -2.9247 |
| Li3 | y | 1.3072 | 5.8160 | 3.6076 | 0.0010 | 0.0009 | -4.5526 |
| Li3 | z | 0.0015 | -0.0023 | -0.0039 | -4.6712 | 2.7175 | -0.0002 |
| Li4 | x | 3.2492 | 0.2333 | -0.1436 | 0.0582 | 0.2999 | 1.1018 |
| Li4 | y | 0.5223 | -1.3817 | -0.3093 | 0.7180 | -0.0830 | -0.5042 |
| Li4 | z | 3.2225 | 2.5822 | 1.0287 | -0.6435 | 0.4471 | 0.3923 |
| Cl1 | x | 3.3550 | 1.2234 | -3.0346 | -0.0011 | -0.0023 | 5.0880 |
| Cl1 | y | 4.5210 | 4.5065 | 1.2186 | -0.0008 | -0.0011 | 2.6900 |
| Cl1 | z | -0.0019 | -0.0004 | 0.0015 | 1.7318 | -1.4739 | -0.0011 |
| Cl2 | x | 5.4221 | 5.0914 | 3.4711 | 0.0007 | -0.0001 | -2.5933 |
| Cl2 | y | -2.9808 | 2.6064 | 3.6445 | -0.0006 | 0.0018 | 2.4261 |
| Cl2 | z | -0.0006 | -0.0015 | -0.0018 | 0.2304 | 1.3489 | 0.0007 |
| Cl3 | x | -1.6548 | 1.9332 | 1.8610 | -0.7333 | 1.8631 | 0.4671 |
| Cl3 | y | 2.3653 | 5.5574 | 1.3201 | -0.2568 | 0.0193 | 0.7197 |
| Cl3 | z | 3.4463 | 2.0673 | 4.5187 | 0.6605 | -0.9745 | -0.6890 |
| Cl4 | x | -1.6587 | 1.9322 | 1.8604 | 0.7334 | -1.8617 | 0.4677 |
| Cl4 | y | 2.3650 | 5.5572 | 1.3197 | 0.2561 | -0.0200 | 0.7199 |
| Cl4 | z | -3.4466 | -2.0687 | -4.5189 | 0.6595 | -0.9741 | 0.6890 |
| Ge1 | x | -13.1822 | 10.1223 | -17.4222 | 6.8073 | -9.3416 | -4.6965 |
| Ge1 | y | -12.6381 | -19.5800 | -18.4320 | -1.5902 | 2.0998 | 10.2996 |
| Ge1 | z | 13.1918 | 5.7224 | -3.2602 | 11.4178 | 2.5525 | -3.8343 |
| Ge2 | x | -13.1792 | 10.1182 | -17.4298 | -6.8003 | 9.3410 | -4.6975 |
| Ge2 | y | -12.6414 | -19.5802 | -18.4297 | 1.5854 | -2.1035 | 10.3006 |
| Ge2 | z | -13.1809 | -5.7251 | 3.2667 | 11.4199 | 2.5563 | 3.8426 |
| Ge3 | x | 10.0348 | 23.6038 | 27.8968 | 7.6597 | -0.4662 | -4.4573 |
| Ge3 | y | -8.0334 | -20.6127 | -14.6106 | -6.1565 | 3.7178 | 22.8011 |
| Ge3 | z | 3.6157 | 6.9868 | 0.9305 | 10.8835 | -13.7609 | -3.2921 |
| Ge4 | x | 10.0333 | 23.5989 | 27.8968 | -7.6509 | 0.4688 | -4.4597 |
| Ge4 | y | -8.0378 | -20.6124 | -14.6074 | 6.1451 | -3.7240 | 22.8044 |
| Ge4 | z | -3.6359 | -6.9968 | -0.9312 | 10.8859 | -13.7596 | 3.2980 |
| Ge5 | x | -12.7249 | 0.7882 | -1.9018 | -0.6283 | 1.4065 | 2.8692 |
| Ge5 | y | -2.6785 | 10.4488 | 14.0765 | -0.0274 | -0.7047 | -1.1191 |
| Ge5 | z | -0.1880 | 1.7310 | 2.3214 | -6.9374 | 4.6931 | -1.0620 |
| Ge6 | x | -16.0782 | 1.1033 | -4.2437 | -1.3379 | -1.5402 | 3.7842 |
| Ge6 | y | 0.7916 | 12.2765 | 10.4358 | 2.8856 | -2.6611 | -0.0113 |
| Ge6 | z | -6.5051 | 4.5627 | 3.9476 | -8.9213 | 5.3455 | 1.3898 |
| Ge7 | x | -18.3267 | 12.1701 | -23.6806 | -0.1877 | 1.7880 | -6.2986 |
| Ge7 | y | -17.1275 | -25.5951 | -21.6742 | -0.2315 | -0.3058 | 15.2648 |
| Ge7 | z | -3.7096 | -4.3057 | -5.4674 | 13.4119 | 7.3948 | 2.2876 |
| Ge8 | x | -18.3266 | 12.1725 | -23.6757 | 0.1961 | -1.7865 | -6.2999 |
| Ge8 | y | -17.1269 | -25.5947 | -21.6742 | 0.2242 | 0.3028 | 15.2647 |
| Ge8 | z | 3.7290 | 4.3026 | 5.4719 | 13.4131 | 7.3968 | -2.2772 |
| Ge9 | x | 7.7953 | 18.1052 | 17.2371 | -0.2502 | -0.4511 | -3.7160 |
| Ge9 | y | -6.7803 | -19.0798 | -13.0801 | -0.4175 | 0.9607 | 20.8269 |
| Ge9 | z | -0.9296 | -0.0721 | 1.3914 | 15.0323 | -13.0086 | -1.1806 |
| Ge10 | x | 7.7963 | 18.1052 | 17.2358 | 0.2605 | 0.4494 | -3.7152 |
| Ge10 | y | -6.7813 | -19.0798 | -13.0792 | 0.4075 | -0.9665 | 20.8272 |
| Ge10 | z | 0.9114 | 0.0655 | -1.3878 | 15.0313 | -13.0101 | 1.1885 |
| Ge11 | x | -16.0729 | 1.1010 | -4.2478 | 1.3305 | 1.5494 | 3.7843 |
| Ge11 | y | 0.7950 | 12.2758 | 10.4330 | -2.8863 | 2.6668 | -0.0128 |
| Ge11 | z | 6.5198 | -4.5654 | -3.9506 | -8.9211 | 5.3387 | -1.3965 |
| Ge12 | x | -12.7263 | 0.7873 | -1.9016 | 0.6227 | -1.3981 | 2.8700 |
| Ge12 | y | -2.6777 | 10.4487 | 14.0756 | 0.0277 | 0.7143 | -1.1189 |
| Ge12 | z | 0.2003 | -1.7332 | -2.3256 | -6.9383 | 4.6923 | 1.0570 |
| Se1 | x | 7.1702 | 32.0541 | 15.0128 | 3.2752 | 2.3362 | -4.3347 |
| Se1 | y | -7.4231 | -5.9374 | -15.3401 | -4.8835 | 3.4072 | 21.0865 |
| Se1 | z | -0.2048 | -6.1847 | -2.1088 | -22.2795 | 21.8778 | 3.8751 |
| Se2 | x | -32.0961 | 12.0696 | 13.0296 | -0.0008 | 0.0105 | -11.9412 |
| Se2 | y | -21.0087 | -26.6997 | -10.6539 | -0.0024 | 0.0023 | 8.9243 |
| Se2 | z | 0.0049 | -0.0034 | 0.0025 | -14.8832 | -8.4462 | -0.0014 |
| Se3 | x | -29.0235 | 6.1008 | -24.9001 | 0.0002 | -0.0024 | 3.0731 |
| Se3 | y | 16.0702 | 14.6820 | 3.6083 | -0.0047 | -0.0044 | 16.6505 |
| Se3 | z | 0.0007 | -0.0017 | 0.0130 | 7.7674 | -12.2705 | 0.0003 |
| Se4 | x | -33.8843 | 6.7712 | -17.9846 | 2.2048 | -1.2583 | 3.7929 |
| Se4 | y | 18.1874 | 12.8973 | 10.3749 | 0.0275 | 0.6188 | 14.3535 |
| Se4 | z | 0.3986 | -1.3977 | -11.0596 | 10.1552 | -13.3556 | 1.2117 |
| Se5 | x | -13.1458 | 19.1609 | 18.2947 | -0.7653 | -0.1763 | -6.4246 |
| Se5 | y | -17.5547 | -42.2403 | -35.5476 | -0.1723 | 0.8162 | 25.2832 |
| Se5 | z | 8.0903 | 1.6009 | 3.7928 | -30.9325 | 3.8245 | -1.8331 |
| Se6 | x | 14.5901 | 24.9778 | 1.2856 | -0.0021 | 0.0004 | -3.0741 |
| Se6 | y | -6.6843 | -4.2249 | -6.1439 | -0.0055 | 0.0000 | 18.8538 |
| Se6 | z | 0.0041 | -0.0073 | -0.0075 | -7.5742 | 14.2532 | -0.0014 |
| Se7 | x | -16.8891 | -20.0414 | -10.2596 | 3.7538 | -0.6639 | 10.4268 |
| Se7 | y | 19.6184 | 43.4418 | 36.0777 | 4.4811 | -0.4464 | -24.6498 |
| Se7 | z | -1.2821 | 2.7258 | -1.0694 | 17.9215 | -14.3559 | -0.5328 |
| Se8 | x | -16.8876 | -20.0435 | -10.2593 | -3.7490 | 0.6589 | 10.4251 |
| Se8 | y | 19.6189 | 43.4410 | 36.0779 | -4.4668 | 0.4562 | -24.6522 |
| Se8 | z | 1.2743 | -2.7153 | 1.0859 | 17.9238 | -14.3565 | 0.5377 |
| Se9 | x | 51.7497 | 9.1627 | 31.3831 | -4.2340 | 16.9005 | -3.1370 |
| Se9 | y | 4.2660 | 1.5029 | 4.3855 | -3.1702 | -2.0110 | 2.0276 |
| Se9 | z | 1.4733 | -3.3025 | -11.8245 | -0.1514 | 11.8590 | 0.8464 |
| Se10 | x | 61.3036 | 12.7566 | 37.7813 | 0.6676 | -0.6153 | -4.8951 |
| Se10 | y | 15.5164 | 0.4937 | 8.5879 | -0.8191 | 1.6780 | 0.2439 |
| Se10 | z | -1.8789 | -1.4528 | -3.2284 | -4.6428 | 14.9444 | 0.8048 |
| Se11 | x | -14.1900 | -9.8388 | -7.4572 | -0.0169 | -4.8520 | -8.5364 |
| Se11 | y | -14.4827 | -44.5954 | -18.4661 | 1.2741 | -2.1112 | -11.6126 |
| Se11 | z | -1.0621 | 5.4031 | 3.2277 | -7.5215 | -7.3121 | 1.2809 |
| Se12 | x | -14.1841 | -9.8418 | -7.4643 | 0.0176 | 4.8522 | -8.5368 |
| Se12 | y | -14.4803 | -44.5960 | -18.4685 | -1.2664 | 2.1093 | -11.6133 |
| Se12 | z | 1.0628 | -5.3956 | -3.2132 | -7.5206 | -7.3172 | -1.2800 |
| Se13 | x | 53.2433 | 14.8130 | 17.9824 | 0.2180 | 6.9258 | -0.1991 |
| Se13 | y | -7.1491 | -1.0818 | -5.9218 | 0.5266 | -2.9843 | 9.2142 |
| Se13 | z | 3.8848 | 1.5654 | -1.5936 | 4.3772 | 10.4836 | -1.0208 |
| Se14 | x | 53.2335 | 14.8121 | 17.9910 | -0.2152 | -6.9394 | -0.1991 |
| Se14 | y | -7.1460 | -1.0819 | -5.9249 | -0.5317 | 2.9851 | 9.2142 |
| Se14 | z | -3.9021 | -1.5729 | 1.5719 | 4.3770 | 10.4902 | 1.0234 |
| Se15 | x | -14.9836 | -27.9611 | -23.2430 | -7.6841 | -3.1301 | -10.8979 |
| Se15 | y | -12.0525 | -34.7429 | -15.3210 | -5.9899 | -3.0447 | -10.4544 |
| Se15 | z | -1.7349 | -4.0602 | -1.6412 | -13.8185 | -4.4173 | -1.2909 |
| Se16 | x | -12.9471 | -23.0882 | -16.6083 | 0.1442 | 1.0255 | -10.0790 |
| Se16 | y | -12.0414 | -30.3653 | -8.7959 | 1.2028 | 1.1861 | -8.6039 |
| Se16 | z | 0.0815 | 0.3527 | 0.1826 | -13.7443 | -3.1396 | 0.4686 |
| Se17 | x | -17.6783 | -45.2968 | -43.3709 | 4.5641 | -2.8069 | 24.5471 |
| Se17 | y | 22.5824 | 65.0476 | 29.5011 | -8.9320 | -0.3708 | -26.9522 |
| Se17 | z | 5.6009 | 7.9836 | 23.7438 | 16.2189 | -3.7000 | -6.5191 |
| Se18 | x | -17.6783 | -45.3018 | -43.3865 | -4.5685 | 2.7889 | 24.5484 |
| Se18 | y | 22.5825 | 65.0483 | 29.4978 | 8.9455 | 0.3762 | -26.9468 |
| Se18 | z | -5.5968 | -7.9609 | -23.7201 | 16.2161 | -3.7120 | 6.5161 |
| Se19 | x | 7.1678 | 32.0571 | 15.0169 | -3.2863 | -2.3195 | -4.3388 |
| Se19 | y | -7.4268 | -5.9363 | -15.3369 | 4.8697 | -3.4115 | 21.0887 |
| Se19 | z | 0.2255 | 6.1643 | 2.0806 | -22.2761 | 21.8806 | -3.8850 |
| Se20 | x | -16.8835 | 15.6196 | 23.4754 | -0.0063 | 0.0116 | -3.6437 |
| Se20 | y | -14.6738 | -29.7426 | -24.8924 | -0.0061 | -0.0035 | 19.3914 |
| Se20 | z | 0.0058 | -0.0052 | -0.0043 | -27.4319 | 1.0929 | -0.0072 |
| Se21 | x | -18.6503 | 7.7875 | -2.0506 | 0.0053 | 0.0059 | 4.9276 |
| Se21 | y | 10.0358 | 30.9224 | 24.3585 | -0.0034 | 0.0036 | 14.7444 |
| Se21 | z | 0.0077 | -0.0015 | -0.0049 | 25.2825 | 5.2357 | 0.0053 |
| Se22 | x | -33.8831 | 6.7717 | -17.9796 | -2.2030 | 1.2594 | 3.7911 |
| Se22 | y | 18.1867 | 12.8974 | 10.3764 | -0.0349 | -0.6250 | 14.3534 |
| Se22 | z | -0.3959 | 1.3945 | 11.0821 | 10.1578 | -13.3499 | -1.2102 |
| Se23 | x | -13.1501 | 19.1601 | 18.2923 | 0.7517 | 0.1962 | -6.4231 |
| Se23 | y | -17.5561 | -42.2403 | -35.5470 | 0.1567 | -0.8276 | 25.2833 |
| Se23 | z | -8.0776 | -1.6128 | -3.8003 | -30.9341 | 3.8267 | 1.8181 |
| Se24 | x | 5.5645 | 36.5803 | 18.5112 | -0.0057 | 0.0089 | -6.7969 |
| Se24 | y | -8.2462 | -8.8691 | -16.2550 | -0.0067 | -0.0023 | 20.2808 |
| Se24 | z | 0.0088 | -0.0115 | -0.0129 | -25.3525 | 18.2996 | -0.0052 |
| Se25 | x | -21.6394 | -27.3861 | -13.8796 | -0.3812 | 0.9197 | 13.3485 |
| Se25 | y | 29.9914 | 60.5678 | 50.0479 | 0.0197 | 0.2416 | -40.1072 |
| Se25 | z | -1.1013 | -1.9826 | 0.8045 | 20.4342 | -17.8541 | 1.1479 |
| Se26 | x | -21.6398 | -27.3849 | -13.8791 | 0.3860 | -0.9262 | 13.3481 |
| Se26 | y | 29.9912 | 60.5679 | 50.0481 | 0.0031 | -0.2290 | -40.1073 |
| Se26 | z | 1.0914 | 1.9963 | -0.7835 | 20.4344 | -17.8546 | -1.1425 |
| Se27 | x | 61.3053 | 12.7574 | 37.7825 | -0.6657 | 0.6109 | -4.8959 |
| Se27 | y | 15.5147 | 0.4939 | 8.5898 | 0.8192 | -1.6808 | 0.2442 |
| Se27 | z | 1.8605 | 1.4451 | 3.1911 | -4.6419 | 14.9450 | -0.8036 |
| Se28 | x | 51.7302 | 9.1651 | 31.4077 | 4.2371 | -16.9050 | -3.1364 |
| Se28 | y | 4.2681 | 1.5036 | 4.3837 | 3.1693 | 2.0118 | 2.0295 |
| Se28 | z | -1.4891 | 3.2973 | 11.7938 | -0.1529 | 11.8755 | -0.8440 |
| Se29 | x | -13.3464 | -6.7424 | -8.5172 | -0.3980 | -0.3694 | -7.4213 |
| Se29 | y | -13.8565 | -36.5132 | -18.6024 | -0.5449 | -0.5154 | -10.5905 |
| Se29 | z | 0.5730 | -2.3336 | -2.0396 | -6.1419 | -8.6063 | -0.3087 |
| Se30 | x | -13.3463 | -6.7411 | -8.5165 | 0.3985 | 0.3678 | -7.4209 |
| Se30 | y | -13.8559 | -36.5130 | -18.6029 | 0.5515 | 0.5129 | -10.5901 |
| Se30 | z | -0.5742 | 2.3390 | 2.0560 | -6.1424 | -8.6051 | 0.3096 |
| Se31 | x | 48.4239 | 11.9395 | 21.7103 | -0.1271 | 0.4849 | 3.9058 |
| Se31 | y | -1.4954 | 0.9506 | -6.4026 | 0.3440 | -0.8409 | 9.9580 |
| Se31 | z | 1.7737 | -0.7668 | -1.2004 | 4.0977 | 11.2373 | 0.1365 |
| Se32 | x | 48.4224 | 11.9400 | 21.7115 | 0.1279 | -0.4937 | 3.9058 |
| Se32 | y | -1.4946 | 0.9506 | -6.4034 | -0.3497 | 0.8383 | 9.9578 |
| Se32 | z | -1.7879 | 0.7607 | 1.1759 | 4.0977 | 11.2392 | -0.1363 |
| Se33 | x | -12.9482 | -23.0884 | -16.6073 | -0.1458 | -1.0285 | -10.0794 |
| Se33 | y | -12.0427 | -30.3655 | -8.7945 | -1.1975 | -1.1840 | -8.6047 |
| Se33 | z | -0.0770 | -0.3398 | -0.1675 | -13.7439 | -3.1389 | -0.4702 |
| Se34 | x | -14.9792 | -27.9578 | -23.2466 | 7.6828 | 3.1238 | -10.8927 |
| Se34 | y | -12.0491 | -34.7417 | -15.3251 | 5.9961 | 3.0433 | -10.4508 |
| Se34 | z | 1.7392 | 4.0761 | 1.6618 | -13.8240 | -4.4193 | 1.2897 |
| Se35 | x | -13.0496 | -42.3180 | -39.9750 | 1.4506 | 0.0137 | 22.9869 |
| Se35 | y | 19.4190 | 58.5816 | 35.5915 | -4.7740 | 2.3600 | -24.3522 |
| Se35 | z | -1.5011 | -5.7831 | -8.5302 | 21.0881 | -4.5583 | 3.0281 |
| Se36 | x | -13.0488 | -42.3150 | -39.9701 | -1.4515 | -0.0326 | 22.9844 |
| Se36 | y | 19.4165 | 58.5826 | 35.5940 | 4.7873 | -2.3497 | -24.3499 |
| Se36 | z | 1.5019 | 5.8053 | 8.5519 | 21.0904 | -4.5541 | -3.0277 |
| Y1 | x | 7.8113 | -8.3238 | 3.0499 | 0.3980 | 1.0196 | -0.2018 |
| Y1 | y | 6.7613 | 0.9112 | -6.6912 | -1.5579 | -0.9466 | -10.1310 |
| Y1 | z | 3.0138 | 2.6034 | 5.4941 | 0.4519 | 3.7774 | -1.3263 |
| Y2 | x | 4.5876 | -8.1047 | 2.1408 | -0.0020 | -0.0005 | 3.9966 |
| Y2 | y | 6.0934 | -0.1479 | -1.3595 | 0.0020 | -0.0017 | -7.9794 |
| Y2 | z | -0.0008 | 0.0019 | -0.0009 | -4.5481 | 1.2289 | -0.0020 |
| Y3 | x | 7.8085 | -8.3253 | 3.0480 | -0.3968 | -1.0201 | -0.2013 |
| Y3 | y | 6.7622 | 0.9113 | -6.6929 | 1.5630 | 0.9402 | -10.1300 |
| Y3 | z | -3.0144 | -2.5988 | -5.4995 | 0.4511 | 3.7764 | 1.3277 |
| Y4 | x | 7.0323 | -9.3119 | 0.7562 | 0.0004 | -0.0006 | 0.0068 |
| Y4 | y | 5.1211 | 3.8904 | -5.5675 | 0.0019 | -0.0025 | -8.0341 |
| Y4 | z | 0.0001 | 0.0025 | -0.0023 | 0.3325 | 4.1072 | 0.0005 |
| La1 | x | 9.5368 | -8.2646 | 12.8819 | 1.8862 | -0.1196 | -3.2027 |
| La1 | y | -0.9286 | 10.0044 | 11.6822 | 4.6562 | -2.5537 | -15.1411 |
| La1 | z | -0.3144 | 4.0947 | 14.8764 | 0.4025 | -4.5259 | -2.8502 |
| La2 | x | -1.5885 | 1.6107 | -9.0690 | -0.0028 | -0.0027 | 0.4365 |
| La2 | y | 5.8014 | -0.8418 | -0.1870 | 0.0007 | -0.0016 | -3.6661 |
| La2 | z | -0.0010 | -0.0010 | 0.0043 | -8.4314 | -2.2106 | -0.0024 |
| La3 | x | 9.5371 | -8.2671 | 12.8738 | -1.8828 | 0.1192 | -3.2021 |
| La3 | y | -0.9258 | 10.0034 | 11.6790 | -4.6477 | 2.5614 | -15.1433 |
| La3 | z | 0.3042 | -4.0908 | -14.8794 | 0.4016 | -4.5347 | 2.8529 |
| La4 | x | 7.0661 | -9.6156 | 11.3185 | 0.0006 | 0.0005 | -1.7775 |
| La4 | y | -4.6138 | 7.8696 | 6.1431 | 0.0039 | 0.0034 | -14.6132 |
| La4 | z | -0.0033 | 0.0022 | -0.0016 | -2.2260 | -2.7984 | 0.0003 |

Summing over the atoms with a mode's eigenvector, over the roots of the masses, gives its Raman tensor, in Å²/√amu. A degenerate mode has one for each partner.

| cm⁻¹ | Symmetry | xx | yy | zz | yz | xz | xy |
| --- | --- | --- | --- | --- | --- | --- | --- |
| 27.6 | A″ | 0.000 | 0.000 | 0.000 | 0.296 | -0.541 | 0.000 |
| 28.3 | A′ | 0.455 | 0.645 | 0.784 | 0.000 | 0.000 | -1.380 |
| 30.3 | A″ | -0.001 | 0.000 | 0.001 | 0.684 | -1.073 | 0.000 |
| 33.7 | A′ | -0.275 | 1.751 | 0.244 | 0.000 | 0.000 | -0.056 |
| 36.9 | A′ | -0.292 | 2.231 | 0.798 | 0.000 | 0.000 | -1.377 |
| 37.8 | A″ | 0.000 | 0.000 | 0.000 | 0.156 | -0.277 | 0.000 |
| 38.0 | A′ | -1.419 | -0.300 | 0.051 | 0.000 | 0.000 | -0.571 |
| 38.8 | A′ | 0.959 | 0.815 | 0.687 | 0.000 | 0.000 | -0.369 |
| 39.1 | A″ | 0.000 | 0.000 | 0.000 | -0.957 | 0.411 | 0.000 |
| 42.9 | A″ | 0.000 | 0.000 | 0.000 | -0.092 | -0.111 | 0.000 |
| 44.6 | A′ | -0.224 | -0.688 | -0.107 | 0.000 | 0.000 | -0.625 |
| 47.8 | A″ | 0.000 | 0.000 | 0.000 | 0.021 | 0.272 | 0.000 |
| 50.0 | A″ | 0.000 | 0.000 | 0.000 | -0.920 | 0.805 | 0.000 |
| 50.6 | A′ | 0.794 | 1.112 | 1.025 | 0.000 | 0.000 | -0.918 |
| 52.3 | A′ | -0.320 | 0.141 | -1.230 | 0.000 | 0.000 | 1.257 |
| 52.4 | A″ | 0.000 | 0.000 | 0.000 | 0.644 | 0.328 | 0.000 |
| 53.2 | A′ | -0.264 | 0.617 | 0.700 | 0.000 | 0.000 | -0.557 |
| 56.2 | A″ | 0.000 | 0.000 | 0.000 | 0.076 | -0.360 | 0.000 |
| 57.4 | A′ | 1.362 | -0.365 | 1.631 | 0.000 | 0.000 | -0.471 |
| 60.0 | A′ | -0.151 | -0.241 | -0.247 | 0.000 | 0.000 | -0.126 |
| 60.0 | A″ | 0.000 | 0.000 | 0.000 | 0.663 | -0.570 | 0.000 |
| 61.0 | A′ | 0.033 | -0.169 | 0.090 | 0.000 | 0.000 | -0.711 |
| 61.7 | A′ | 1.712 | -2.072 | 0.806 | 0.000 | 0.000 | -0.633 |
| 61.9 | A″ | 0.000 | 0.000 | 0.000 | -0.866 | -0.010 | 0.000 |
| 64.1 | A′ | -1.184 | 0.657 | -0.107 | 0.000 | 0.000 | 1.010 |
| 64.5 | A″ | 0.000 | 0.000 | 0.000 | 1.673 | -0.270 | 0.000 |
| 65.5 | A′ | -0.887 | 0.295 | -1.005 | 0.000 | 0.000 | -0.047 |
| 65.5 | A″ | 0.000 | 0.000 | 0.000 | -0.966 | 0.006 | 0.000 |
| 67.3 | A′ | 0.379 | 0.582 | 0.006 | 0.000 | 0.000 | -0.882 |
| 68.6 | A″ | 0.000 | 0.000 | 0.000 | -0.072 | -0.413 | 0.000 |
| 69.1 | A″ | 0.000 | 0.000 | 0.000 | -0.088 | -0.246 | 0.000 |
| 70.0 | A′ | 0.565 | -0.724 | -1.528 | 0.000 | -0.001 | -0.281 |
| 70.3 | A′ | 0.116 | 0.774 | 1.057 | 0.000 | 0.000 | -0.286 |
| 70.5 | A″ | 0.000 | 0.000 | 0.000 | 0.415 | -0.008 | 0.000 |
| 72.6 | A′ | -0.365 | 2.288 | 2.007 | 0.000 | 0.001 | -0.345 |
| 73.6 | A″ | 0.000 | 0.000 | 0.000 | -2.093 | 0.833 | -0.001 |
| 74.3 | A′ | -0.122 | 0.164 | 0.679 | 0.000 | 0.000 | 0.483 |
| 74.7 | A″ | 0.000 | 0.000 | 0.000 | 0.655 | -0.072 | 0.000 |
| 75.7 | A′ | -0.290 | -1.328 | -0.788 | 0.000 | 0.000 | 0.889 |
| 75.9 | A′ | 0.433 | 2.351 | 1.553 | 0.000 | 0.000 | -0.239 |
| 76.6 | A″ | 0.001 | 0.000 | 0.000 | -2.338 | 1.012 | -0.001 |
| 77.4 | A″ | 0.000 | 0.000 | 0.000 | -0.452 | -0.360 | 0.000 |
| 77.8 | A″ | 0.000 | 0.000 | 0.000 | 0.557 | 0.129 | 0.000 |
| 78.7 | A′ | -0.330 | -0.042 | 0.286 | 0.000 | 0.000 | -0.372 |
| 79.8 | A″ | 0.000 | 0.000 | 0.000 | 1.482 | 0.553 | 0.000 |
| 81.0 | A′ | 0.591 | -1.567 | -1.210 | 0.000 | -0.001 | 0.184 |
| 82.3 | A′ | 0.421 | -0.746 | -0.334 | 0.000 | 0.000 | 0.059 |
| 83.4 | A″ | 0.000 | 0.000 | 0.000 | -0.695 | -0.277 | 0.000 |
| 85.6 | A′ | -0.151 | 0.408 | 0.753 | 0.000 | 0.000 | 0.235 |
| 86.6 | A″ | 0.000 | 0.000 | 0.000 | 1.019 | -0.159 | 0.000 |
| 87.7 | A′ | 0.481 | -1.252 | -0.221 | 0.000 | 0.000 | -0.880 |
| 89.8 | A″ | 0.000 | 0.000 | 0.000 | -0.523 | 0.079 | 0.000 |
| 90.5 | A′ | -0.335 | 0.653 | -0.759 | 0.000 | 0.000 | 0.179 |
| 93.7 | A′ | 0.277 | -0.102 | 0.152 | 0.000 | 0.000 | 0.142 |
| 94.4 | A′ | -0.632 | -0.179 | 0.289 | 0.000 | 0.000 | 0.370 |
| 95.1 | A″ | 0.000 | 0.000 | 0.000 | 2.429 | 0.432 | 0.001 |
| 96.1 | A″ | 0.001 | 0.000 | -0.001 | -0.633 | 1.904 | 0.000 |
| 97.0 | A′ | -0.740 | -0.453 | -1.391 | 0.000 | 0.000 | 0.808 |
| 97.6 | A′ | -0.058 | 1.785 | 1.127 | 0.000 | 0.000 | -0.815 |
| 98.8 | A″ | -0.001 | 0.000 | 0.001 | 2.671 | -2.132 | 0.001 |
| 101.1 | A″ | 0.002 | 0.000 | -0.002 | -1.541 | 3.369 | 0.000 |
| 103.4 | A″ | 0.001 | 0.000 | -0.001 | -1.428 | 1.788 | 0.000 |
| 104.9 | A′ | 0.256 | -0.858 | -0.322 | 0.000 | 0.000 | -0.815 |
| 106.3 | A″ | 0.000 | 0.000 | 0.000 | -1.538 | -0.101 | 0.000 |
| 107.3 | A′ | 0.186 | 0.717 | 0.374 | 0.000 | 0.000 | -0.484 |
| 107.8 | A″ | 0.000 | 0.000 | 0.000 | -3.072 | 0.218 | -0.001 |
| 110.4 | A′ | 0.200 | 0.799 | 1.621 | 0.000 | 0.000 | -0.144 |
| 111.0 | A″ | 0.000 | 0.000 | 0.000 | -0.062 | 0.172 | 0.000 |
| 111.7 | A″ | 0.001 | 0.000 | -0.001 | -0.120 | 2.628 | 0.000 |
| 111.8 | A′ | 0.897 | -1.882 | -3.455 | 0.000 | -0.001 | 1.494 |
| 112.3 | A″ | 0.001 | 0.000 | -0.001 | 2.102 | 1.472 | 0.001 |
| 113.8 | A″ | 0.000 | 0.000 | 0.000 | -0.943 | -0.279 | 0.000 |
| 114.9 | A′ | 0.075 | 0.432 | -0.874 | 0.000 | 0.000 | -0.442 |
| 115.3 | A″ | 0.000 | 0.000 | 0.000 | 1.459 | -0.650 | 0.000 |
| 117.0 | A″ | 0.000 | 0.000 | 0.000 | 0.723 | -0.035 | 0.000 |
| 117.6 | A′ | 0.091 | 0.081 | 0.405 | 0.000 | 0.000 | 0.907 |
| 118.2 | A″ | 0.000 | 0.000 | 0.000 | -0.343 | 0.249 | 0.000 |
| 118.8 | A′ | -0.145 | 0.341 | -0.275 | 0.000 | 0.000 | -0.268 |
| 120.2 | A″ | 0.000 | 0.000 | 0.000 | 0.398 | -0.302 | 0.000 |
| 120.3 | A′ | 0.720 | 0.699 | -0.150 | 0.000 | 0.000 | -0.941 |
| 121.1 | A′ | 0.025 | -1.726 | -1.537 | 0.000 | 0.000 | 0.042 |
| 122.5 | A″ | 0.000 | 0.000 | 0.000 | 0.169 | -0.056 | 0.000 |
| 123.7 | A′ | -2.278 | 4.155 | 2.696 | 0.000 | 0.001 | -1.840 |
| 124.9 | A′ | 0.167 | -3.186 | -4.666 | -0.001 | -0.001 | 4.154 |
| 125.7 | A″ | 0.000 | 0.000 | 0.000 | -1.266 | 0.627 | 0.000 |
| 128.0 | A′ | 3.150 | -0.506 | 3.506 | 0.001 | 0.000 | -4.060 |
| 128.8 | A′ | 0.057 | 0.300 | 1.174 | 0.001 | 0.000 | -1.952 |
| 130.8 | A′ | 0.204 | -1.208 | -1.793 | 0.000 | -0.001 | 1.093 |
| 132.7 | A″ | 0.000 | 0.000 | 0.000 | 0.483 | -0.078 | 0.000 |
| 133.9 | A′ | 2.754 | -3.971 | -1.872 | 0.000 | -0.001 | 1.131 |
| 134.6 | A″ | 0.000 | 0.000 | 0.000 | 0.511 | -0.779 | 0.000 |
| 136.1 | A′ | -0.263 | 0.742 | 0.748 | 0.000 | 0.000 | -0.250 |
| 137.4 | A″ | 0.000 | 0.000 | 0.000 | -0.031 | 0.850 | 0.000 |
| 139.3 | A″ | 0.000 | 0.000 | 0.000 | -0.252 | -0.117 | 0.000 |
| 140.4 | A′ | 0.163 | 0.293 | 0.328 | 0.000 | 0.000 | -0.380 |
| 143.7 | A″ | 0.000 | 0.000 | 0.000 | 0.727 | 0.631 | 0.000 |
| 144.0 | A′ | 0.904 | 0.167 | 1.682 | 0.000 | 0.000 | -1.042 |
| 145.0 | A″ | 0.000 | 0.000 | 0.000 | 0.655 | 0.394 | 0.000 |
| 145.1 | A′ | 1.031 | -0.119 | 2.002 | 0.000 | 0.000 | -1.087 |
| 146.8 | A′ | 0.700 | 0.244 | 0.376 | 0.000 | 0.000 | 0.222 |
| 149.0 | A″ | 0.000 | 0.000 | 0.000 | -0.269 | -0.244 | 0.000 |
| 149.4 | A″ | 0.000 | 0.000 | 0.000 | 0.505 | 0.150 | 0.000 |
| 149.7 | A′ | -0.887 | -1.048 | -1.081 | 0.000 | 0.000 | 0.933 |
| 150.8 | A′ | 1.667 | 2.987 | 2.827 | 0.000 | 0.000 | -1.082 |
| 152.1 | A″ | 0.000 | 0.000 | 0.000 | -0.204 | 0.284 | 0.000 |
| 153.7 | A′ | -0.923 | 0.788 | -1.567 | 0.000 | 0.000 | 0.294 |
| 156.2 | A′ | 0.006 | -0.178 | 1.125 | 0.000 | 0.000 | -0.293 |
| 157.5 | A′ | -0.899 | -1.301 | -2.162 | 0.000 | 0.000 | 0.335 |
| 157.5 | A″ | 0.000 | 0.000 | 0.000 | -1.158 | -0.681 | 0.000 |
| 160.2 | A′ | -2.596 | -2.248 | -2.883 | 0.000 | 0.000 | 1.153 |
| 161.4 | A′ | -0.763 | -1.470 | -3.187 | 0.000 | -0.001 | 0.351 |
| 163.0 | A′ | 1.273 | 0.718 | 1.086 | 0.000 | 0.000 | -0.070 |
| 165.9 | A″ | 0.000 | 0.000 | 0.000 | 0.750 | -0.793 | 0.000 |
| 168.0 | A′ | 0.454 | 2.294 | 2.911 | 0.000 | 0.001 | -0.840 |
| 169.0 | A′ | 0.105 | 0.721 | 0.306 | 0.000 | 0.000 | 0.395 |
| 169.2 | A″ | 0.000 | 0.000 | 0.000 | -0.605 | 0.611 | 0.000 |
| 171.3 | A″ | 0.000 | 0.000 | 0.000 | -1.000 | 0.179 | 0.000 |
| 173.2 | A′ | -0.052 | 0.952 | 0.871 | 0.000 | 0.000 | -0.495 |
| 173.9 | A″ | 0.000 | 0.000 | 0.000 | 0.070 | -0.866 | 0.000 |
| 175.0 | A′ | 0.480 | -0.978 | -1.376 | 0.000 | -0.001 | -0.053 |
| 178.3 | A″ | 0.000 | 0.000 | 0.000 | -0.308 | 0.010 | 0.000 |
| 178.7 | A′ | -0.236 | 0.825 | 1.114 | 0.000 | 0.000 | -0.139 |
| 183.5 | A′ | 1.532 | 2.054 | 1.878 | 0.000 | 0.000 | -1.003 |
| 185.2 | A′ | -0.190 | -1.311 | -1.928 | 0.000 | -0.001 | 0.685 |
| 186.3 | A′ | 0.429 | 0.120 | 1.731 | 0.000 | 0.000 | -1.091 |
| 186.8 | A″ | 0.000 | 0.000 | 0.000 | -0.277 | -0.240 | 0.000 |
| 190.7 | A″ | 0.000 | 0.000 | 0.000 | 0.349 | -0.841 | 0.000 |
| 194.5 | A″ | 0.000 | 0.000 | 0.000 | -1.221 | 0.900 | 0.000 |
| 194.7 | A′ | -2.281 | 0.165 | 0.683 | 0.000 | 0.001 | 1.052 |
| 195.0 | A′ | 0.906 | 0.140 | -0.551 | 0.000 | 0.000 | -0.580 |
| 196.0 | A″ | 0.000 | 0.000 | 0.000 | -1.682 | 0.865 | 0.000 |
| 197.6 | A″ | -0.002 | 0.000 | 0.001 | 3.493 | -2.941 | 0.001 |
| 198.1 | A′ | 0.416 | -2.103 | -0.566 | -0.001 | 0.000 | 2.147 |
| 198.6 | A″ | 0.003 | 0.000 | -0.002 | -3.831 | 4.726 | -0.001 |
| 198.8 | A′ | -3.737 | -2.010 | -1.969 | 0.000 | 0.000 | 0.193 |
| 200.1 | A″ | 0.000 | 0.000 | 0.000 | 0.038 | 0.497 | 0.000 |
| 202.2 | A″ | 0.000 | 0.000 | 0.000 | 2.179 | 0.573 | 0.001 |
| 205.1 | A″ | 0.000 | 0.000 | 0.000 | -2.914 | -0.268 | -0.001 |
| 206.6 | A′ | 10.118 | 12.529 | 9.431 | 0.000 | 0.000 | -0.498 |
| 206.9 | A″ | 0.001 | 0.000 | -0.001 | 4.362 | 1.154 | 0.001 |
| 208.6 | A′ | -2.635 | -10.645 | -6.610 | -0.002 | -0.001 | 7.964 |
| 209.6 | A′ | -4.520 | 4.638 | -1.730 | -0.001 | 0.001 | 1.548 |
| 210.5 | A′ | 13.714 | 14.217 | 9.844 | 0.000 | -0.001 | -1.651 |
| 216.8 | A″ | 0.000 | 0.000 | 0.000 | -0.111 | 0.157 | 0.000 |
| 223.8 | A″ | 0.000 | 0.000 | 0.000 | -0.015 | 0.414 | 0.000 |
| 223.9 | A′ | 1.306 | 0.198 | -0.635 | 0.000 | -0.001 | -0.215 |
| 225.7 | A′ | -1.608 | 0.289 | 0.565 | 0.000 | 0.001 | 0.559 |
| 226.9 | A″ | 0.001 | 0.000 | 0.000 | -2.128 | 1.146 | -0.001 |
| 230.9 | A′ | 2.758 | 2.016 | 3.387 | 0.000 | 0.000 | -1.015 |
| 231.6 | A″ | 0.000 | 0.000 | 0.000 | -2.445 | -0.277 | -0.001 |
| 235.4 | A′ | -0.033 | 0.164 | 0.434 | 0.000 | 0.000 | -0.286 |
| 236.9 | A′ | -0.311 | -0.448 | 0.176 | 0.000 | 0.000 | -0.096 |
| 238.2 | A′ | -1.549 | 0.012 | 0.161 | 0.000 | 0.000 | 0.244 |
| 241.5 | A′ | 0.292 | 2.118 | 2.251 | 0.000 | 0.001 | 0.080 |
| 244.3 | A″ | 0.000 | 0.000 | 0.000 | 0.540 | -0.144 | 0.000 |
| 254.0 | A′ | -2.465 | -0.021 | 1.083 | 0.000 | 0.001 | -0.383 |
| 257.2 | A″ | 0.000 | 0.000 | 0.000 | 0.037 | 0.065 | 0.000 |
| 260.2 | A″ | 0.000 | 0.000 | 0.000 | -1.247 | -0.196 | 0.000 |
| 260.5 | A′ | 0.162 | -0.970 | -2.182 | 0.000 | -0.001 | -0.790 |
| 267.3 | A″ | 0.000 | 0.000 | 0.000 | 1.881 | -0.475 | 0.001 |
| 273.2 | A″ | 0.000 | 0.000 | 0.000 | -0.156 | 0.063 | 0.000 |
| 274.6 | A′ | -3.657 | 1.384 | -0.353 | 0.000 | 0.001 | -0.227 |
| 275.7 | A′ | 0.746 | -1.941 | -0.295 | 0.000 | 0.000 | 0.594 |
| 276.3 | A″ | 0.000 | 0.000 | 0.000 | 1.237 | -0.768 | 0.000 |
| 277.8 | A′ | -1.297 | -1.988 | -3.636 | 0.000 | -0.001 | -0.398 |
| 278.6 | A″ | 0.000 | 0.000 | 0.000 | -0.252 | -0.630 | 0.000 |
| 280.7 | A″ | 0.000 | 0.000 | 0.000 | -0.655 | -0.581 | 0.000 |
| 290.1 | A′ | 1.786 | 9.054 | 4.501 | 0.001 | 0.001 | -5.047 |
| 291.0 | A″ | 0.001 | 0.000 | -0.001 | -1.411 | 2.559 | 0.000 |
| 296.0 | A′ | -4.895 | -5.360 | -4.881 | 0.001 | 0.000 | -3.190 |
| 298.0 | A′ | -6.741 | 3.776 | -1.378 | 0.000 | 0.001 | -0.092 |
| 298.5 | A″ | 0.000 | 0.000 | 0.000 | -0.091 | 0.470 | 0.000 |
| 300.4 | A″ | 0.000 | 0.000 | 0.000 | 0.822 | 0.310 | 0.000 |
| 301.9 | A″ | 0.000 | 0.000 | 0.000 | 0.618 | -0.426 | 0.000 |
| 302.7 | A′ | 2.934 | 6.712 | 3.801 | 0.001 | 0.000 | -5.453 |
| 307.4 | A′ | 2.123 | -0.282 | 2.138 | 0.000 | 0.000 | 0.927 |
| 309.9 | A″ | 0.000 | 0.000 | 0.000 | -0.352 | 0.056 | 0.000 |
| 311.4 | A″ | 0.000 | 0.000 | 0.000 | 0.920 | -0.689 | 0.000 |
| 313.4 | A′ | -5.414 | -1.289 | -4.053 | -0.001 | 0.000 | 1.891 |
| 313.9 | A′ | 5.806 | 1.941 | 8.071 | 0.000 | 0.001 | -1.005 |
| 317.2 | A′ | -2.795 | -2.942 | -2.895 | -0.001 | 0.000 | 4.736 |
| 322.6 | A′ | 0.795 | 7.521 | 5.260 | 0.000 | 0.001 | -1.722 |
| 328.1 | A″ | 0.000 | 0.000 | 0.000 | -0.684 | 0.386 | 0.000 |
| 328.2 | A′ | -0.335 | -5.757 | -4.395 | -0.001 | -0.001 | 4.559 |
| 330.7 | A″ | 0.001 | 0.000 | 0.000 | -2.175 | 1.080 | -0.001 |
| 337.1 | A′ | 2.985 | 0.132 | 0.155 | 0.000 | -0.001 | -0.106 |
| 361.0 | A′ | 0.080 | -0.696 | -1.209 | 0.000 | 0.000 | 0.726 |
| 371.6 | A″ | 0.000 | 0.000 | 0.000 | 0.836 | -0.341 | 0.000 |
| 425.5 | A′ | 1.250 | 2.005 | 0.438 | 0.000 | 0.000 | 0.585 |

#### The lines of a powder

A powder sees only a tensor's mean a and its anisotropy γ, summed in squares over any partners. The activity, here for each primitive cell, is 45a² + 7γ², and the depolarisation ratio is 3γ²/(45a² + 4γ²), which is 0.75 unless the mode keeps the whole symmetry. For the strongest line, at 211 cm⁻¹ (A′), a² = 158.5480 and γ² = 25.3611 Å⁴/amu, so 45a² + 7γ² = 7312.19. A line's area is the activity times (ν₀ − ν)⁴ (n + 1)/ν, where ν₀ is the laser's 18,797 cm⁻¹ and n is the mode's occupation, here 0.573 at 300 K. These modes include polar ones. Light that is sent straight back makes a wave along its own path, whose field mixes those modes and moves some of their scattering to other frequencies. So the waves were found for 300 directions, and each one's scattering was shared among the modes that it is made of, with a weight of 1/(1 + (Δ/15 cm⁻¹)⁴) for its distance Δ from each. That usually lowers a polar line's activity, and mixing can raise it. The depolarisation ratios are those of the plain tensors. For this line the activity that is seen becomes 6743.07. As the share of the light that is sent straight back, this line's is 1754 × 10⁻⁹ per cm and steradian.

| cm⁻¹ | Symmetry | a² | γ² | Activity (Å⁴/amu) | Activity seen | Depolarisation | Area (strongest = 100) | Kinetic energy and motion |
| --- | --- | --- | --- | --- | --- | --- | --- | --- |
| 27.6 | A″ | 0 | 1.14 | 7.99 | 9.91 | 0.75 | 6.0 | Cl 52%, Se 24% |
| 28.3 | A′ | 0.394 | 5.79 | 58.3 | 50.8 | 0.42 | 29.2 | Se 59%, Y 24% |
| 30.3 | A″ | 0 | 4.86 | 34.0 | 33.4 | 0.75 | 16.8 | Se 70% |
| 33.7 | A′ | 0.329 | 3.33 | 38.1 | 36.6 | 0.36 | 15.0 | Se 58%, La 15% |
| 36.9 | A′ | 0.833 | 10.5 | 111 | 103 | 0.40 | 35.6 | Se 60%, La 23% |
| 37.8 | A″ | 0 | 0.302 | 2.11 | 2.17 | 0.75 | 0.7 | Se 51%, La 17% |
| 38.0 | A′ | 0.309 | 2.74 | 33.1 | 40.1 | 0.33 | 13.1 | Se 63%, Ge 22% |
| 38.8 | A′ | 0.673 | 0.463 | 33.5 | 33.5 | 0.04 | 10.5 | Se 51%, La 22% |
| 39.1 | A″ | 0 | 3.25 | 22.8 | 22.2 | 0.75 | 6.8 | Se 62% |
| 42.9 | A″ | 0 | 0.0625 | 0.438 | 0.437 | 0.75 | 0.1 | Se 36%, Cl 34% |
| 44.6 | A′ | 0.115 | 1.46 | 15.4 | 14.4 | 0.40 | 3.5 | Se 58% |
| 47.8 | A″ | 0 | 0.224 | 1.57 | 1.57 | 0.75 | 0.3 | Se 67%, Y 18% |
| 50.0 | A″ | 0 | 4.48 | 31.4 | 33.4 | 0.75 | 6.5 | Se 49%, Cl 31% |
| 50.6 | A′ | 0.955 | 2.61 | 61.3 | 52.9 | 0.15 | 10.0 | Se 58% |
| 52.3 | A′ | 0.221 | 6.20 | 53.3 | 38.5 | 0.54 | 6.8 | Se 57% |
| 52.4 | A″ | 0 | 1.57 | 11.0 | 15.8 | 0.75 | 2.8 | Se 54% |
| 53.2 | A′ | 0.123 | 1.79 | 18.0 | 23.2 | 0.42 | 4.0 | Se 54%, Cl 20% |
| 56.2 | A″ | 0 | 0.406 | 2.84 | 2.85 | 0.75 | 0.4 | Se 56%, Ge 24% |
| 57.4 | A′ | 0.768 | 4.18 | 63.9 | 59.5 | 0.24 | 8.8 | Se 68% |
| 60.0 | A′ | 0.0454 | 0.0563 | 2.44 | 3.79 | 0.07 | 0.5 | Se 59%, Cl 16% |
| 60.0 | A″ | 0 | 2.29 | 16.1 | 14.6 | 0.75 | 2.0 | Se 61%, Ge 19% |
| 61.0 | A′ | 0.0002 | 1.57 | 11.0 | 12.0 | 0.75 | 1.6 | Se 74% |
| 61.7 | A′ | 0.0221 | 12.9 | 91.4 | 79.0 | 0.74 | 10.2 | Se 60%, La 17% |
| 61.9 | A″ | 0 | 2.25 | 15.7 | 21.4 | 0.75 | 2.8 | Se 57%, Ge 27% |
| 64.1 | A′ | 0.0447 | 5.63 | 41.4 | 49.2 | 0.69 | 5.9 | Se 49%, La 23%, Cl 16% |
| 64.5 | A″ | 0 | 8.61 | 60.3 | 60.5 | 0.75 | 7.2 | Se 65%, Ge 30% |
| 65.5 | A′ | 0.283 | 1.56 | 23.7 | 19.4 | 0.25 | 2.3 | Se 68%, Ge 24% |
| 65.5 | A″ | 0 | 2.80 | 19.6 | 22.1 | 0.75 | 2.6 | Se 68%, Ge 25% |
| 67.3 | A′ | 0.104 | 2.59 | 22.8 | 25.4 | 0.52 | 2.8 | Se 65% |
| 68.6 | A″ | 0 | 0.526 | 3.68 | 3.68 | 0.75 | 0.4 | Se 74%, Ge 15% |
| 69.1 | A″ | 0 | 0.205 | 1.43 | 1.46 | 0.75 | 0.2 | Se 73%, Ge 19% |
| 70.0 | A′ | 0.316 | 3.58 | 39.3 | 39.1 | 0.38 | 4.0 | Se 79% |
| 70.3 | A′ | 0.421 | 0.945 | 25.6 | 25.0 | 0.12 | 2.5 | Se 63%, Ge 18% |
| 70.5 | A″ | 0 | 0.517 | 3.62 | 3.73 | 0.75 | 0.4 | Se 64%, Ge 29% |
| 72.6 | A′ | 1.72 | 6.73 | 124 | 126 | 0.19 | 12.1 | Se 72% |
| 73.6 | A″ | 0 | 15.2 | 107 | 106 | 0.75 | 9.9 | Se 63%, Ge 26% |
| 74.3 | A′ | 0.0577 | 1.19 | 11.0 | 20.7 | 0.49 | 1.9 | Se 53%, La 24% |
| 74.7 | A″ | 0 | 1.30 | 9.11 | 7.68 | 0.75 | 0.7 | Se 62%, Ge 25% |
| 75.7 | A′ | 0.643 | 3.18 | 51.2 | 55.4 | 0.23 | 4.9 | Se 58% |
| 75.9 | A′ | 2.09 | 2.96 | 115 | 99.3 | 0.08 | 8.8 | Se 69% |
| 76.6 | A″ | 0 | 19.5 | 136 | 138 | 0.75 | 11.9 | Se 65%, Ge 21% |
| 77.4 | A″ | 0 | 1.00 | 7.01 | 7.03 | 0.75 | 0.6 | Se 62%, Ge 23% |
| 77.8 | A″ | 0 | 0.982 | 6.88 | 8.22 | 0.75 | 0.7 | Se 61%, La 20%, Ge 16% |
| 78.7 | A′ | 0.0008 | 0.699 | 4.93 | 6.19 | 0.74 | 0.5 | Se 54%, La 21% |
| 79.8 | A″ | 0 | 7.50 | 52.5 | 52.6 | 0.75 | 4.2 | Se 60%, Ge 18% |
| 81.0 | A′ | 0.531 | 4.12 | 52.7 | 51.7 | 0.31 | 4.0 | Se 70%, La 15% |
| 82.3 | A′ | 0.0482 | 1.06 | 9.60 | 9.77 | 0.50 | 0.7 | Se 57%, La 29% |
| 83.4 | A″ | 0 | 1.68 | 11.7 | 12.6 | 0.75 | 0.9 | Se 63%, Ge 16%, La 15% |
| 85.6 | A′ | 0.113 | 0.791 | 10.6 | 10.1 | 0.29 | 0.7 | Se 63% |
| 86.6 | A″ | 0 | 3.19 | 22.3 | 22.0 | 0.75 | 1.5 | Se 65%, Ge 30% |
| 87.7 | A′ | 0.109 | 4.60 | 37.1 | 38.8 | 0.59 | 2.6 | Se 61% |
| 89.8 | A″ | 0 | 0.840 | 5.88 | 5.71 | 0.75 | 0.4 | Se 73% |
| 90.5 | A′ | 0.0216 | 1.67 | 12.7 | 12.5 | 0.65 | 0.8 | Se 58% |
| 93.7 | A′ | 0.0119 | 0.172 | 1.74 | 2.11 | 0.42 | 0.1 | Se 68% |
| 94.4 | A′ | 0.0303 | 1.05 | 8.70 | 8.56 | 0.57 | 0.5 | Se 73% |
| 95.1 | A″ | 0 | 18.3 | 128 | 128 | 0.75 | 7.5 | Se 77%, Ge 21% |
| 96.1 | A″ | 0 | 12.1 | 84.6 | 87.4 | 0.75 | 5.0 | Se 69%, Ge 26% |
| 97.0 | A′ | 0.741 | 2.65 | 51.9 | 54.7 | 0.18 | 3.1 | Cl 58%, Se 25% |
| 97.6 | A′ | 0.905 | 4.61 | 73.0 | 67.1 | 0.23 | 3.7 | Se 58%, Cl 16% |
| 98.8 | A″ | 0 | 35.0 | 245 | 242 | 0.75 | 13.2 | Se 72%, Ge 21% |
| 101.1 | A″ | 0 | 41.2 | 288 | 286 | 0.75 | 15.0 | Se 79% |
| 103.4 | A″ | 0 | 15.7 | 110 | 110 | 0.75 | 5.5 | Se 74%, Ge 20% |
| 104.9 | A′ | 0.0951 | 2.92 | 24.7 | 24.5 | 0.55 | 1.2 | Se 66%, Ge 25% |
| 106.3 | A″ | 0 | 7.13 | 49.9 | 49.4 | 0.75 | 2.4 | Se 68%, Ge 23% |
| 107.3 | A′ | 0.181 | 0.919 | 14.6 | 13.9 | 0.23 | 0.7 | Se 69%, Ge 20% |
| 107.8 | A″ | 0 | 28.5 | 199 | 202 | 0.75 | 9.4 | Se 70%, Ge 19% |
| 110.4 | A′ | 0.763 | 1.59 | 45.5 | 42.9 | 0.12 | 1.9 | Se 65%, Ge 23% |
| 111.0 | A″ | 0 | 0.101 | 0.704 | 3.43 | 0.75 | 0.2 | Se 60% |
| 111.7 | A″ | 0 | 20.8 | 145 | 157 | 0.75 | 6.9 | Se 87% |
| 111.8 | A′ | 2.19 | 21.3 | 247 | 238 | 0.35 | 10.4 | Se 71%, Ge 24% |
| 112.3 | A″ | 0 | 19.8 | 138 | 128 | 0.75 | 5.6 | Se 82% |
| 113.8 | A″ | 0 | 2.90 | 20.3 | 21.1 | 0.75 | 0.9 | Se 66%, Ge 16% |
| 114.9 | A′ | 0.0150 | 1.95 | 14.3 | 14.3 | 0.69 | 0.6 | Se 63%, Ge 20% |
| 115.3 | A″ | 0 | 7.65 | 53.6 | 55.1 | 0.75 | 2.3 | Se 70%, Ge 20% |
| 117.0 | A″ | 0 | 1.57 | 11.0 | 11.6 | 0.75 | 0.5 | Se 39%, Cl 39% |
| 117.6 | A′ | 0.0371 | 2.57 | 19.7 | 17.4 | 0.65 | 0.7 | Se 72%, Ge 19% |
| 118.2 | A″ | 0 | 0.539 | 3.78 | 3.68 | 0.75 | 0.1 | Se 82% |
| 118.8 | A′ | 0.0007 | 0.531 | 3.75 | 5.00 | 0.74 | 0.2 | Se 67% |
| 120.2 | A″ | 0 | 0.749 | 5.25 | 4.79 | 0.75 | 0.2 | Se 77%, Ge 17% |
| 120.3 | A′ | 0.179 | 3.39 | 31.8 | 30.5 | 0.47 | 1.2 | Se 71%, Ge 20% |
| 121.1 | A′ | 1.16 | 2.78 | 71.8 | 84.7 | 0.13 | 3.2 | Se 79% |
| 122.5 | A″ | 0 | 0.0951 | 0.666 | 0.615 | 0.75 | 0.0 | Se 75%, Ge 18% |
| 123.7 | A′ | 2.32 | 44.3 | 415 | 430 | 0.47 | 15.7 | Se 77% |
| 124.9 | A′ | 6.56 | 70.2 | 786 | 635 | 0.37 | 22.8 | Se 62%, Ge 16% |
| 125.7 | A″ | 0 | 5.99 | 41.9 | 56.1 | 0.75 | 2.0 | Se 81% |
| 128.0 | A′ | 4.20 | 64.3 | 639 | 591 | 0.43 | 20.3 | Se 72%, Ge 18% |
| 128.8 | A′ | 0.260 | 12.5 | 99.0 | 219 | 0.61 | 7.4 | Se 69%, Ge 17% |
| 130.8 | A′ | 0.869 | 6.75 | 86.4 | 109 | 0.31 | 3.6 | Cl 35%, Se 33%, La 16% |
| 132.7 | A″ | 0 | 0.718 | 5.03 | 43.0 | 0.75 | 1.4 | Se 71%, La 21% |
| 133.9 | A′ | 1.06 | 39.4 | 323 | 334 | 0.58 | 10.6 | Se 80% |
| 134.6 | A″ | 0 | 2.61 | 18.2 | 17.6 | 0.75 | 0.6 | Se 83% |
| 136.1 | A′ | 0.167 | 1.20 | 16.0 | 21.3 | 0.29 | 0.7 | Se 87% |
| 137.4 | A″ | 0 | 2.17 | 15.2 | 16.0 | 0.75 | 0.5 | Se 43%, Cl 27% |
| 139.3 | A″ | 0 | 0.231 | 1.61 | 5.01 | 0.75 | 0.1 | Se 74% |
| 140.4 | A′ | 0.0683 | 0.457 | 6.27 | 6.46 | 0.28 | 0.2 | Se 84% |
| 143.7 | A″ | 0 | 2.78 | 19.5 | 27.0 | 0.75 | 0.8 | Se 73%, La 20% |
| 144.0 | A′ | 0.842 | 4.98 | 72.7 | 70.9 | 0.26 | 2.0 | Se 83% |
| 145.0 | A″ | 0 | 1.75 | 12.3 | 28.3 | 0.75 | 0.8 | Se 80% |
| 145.1 | A′ | 0.944 | 6.93 | 91.0 | 84.0 | 0.30 | 2.3 | Se 77% |
| 146.8 | A′ | 0.194 | 0.313 | 10.9 | 10.9 | 0.09 | 0.3 | Se 64%, Cl 22% |
| 149.0 | A″ | 0 | 0.396 | 2.77 | 2.60 | 0.75 | 0.1 | Se 72%, La 18% |
| 149.4 | A″ | 0 | 0.833 | 5.83 | 7.35 | 0.75 | 0.2 | Se 59%, Cl 26% |
| 149.7 | A′ | 1.01 | 2.64 | 64.0 | 80.8 | 0.14 | 2.1 | Cl 46%, Se 39% |
| 150.8 | A′ | 6.22 | 5.07 | 315 | 306 | 0.05 | 7.9 | Se 83% |
| 152.1 | A″ | 0 | 0.366 | 2.56 | 4.46 | 0.75 | 0.1 | Se 74%, La 17% |
| 153.7 | A′ | 0.322 | 4.71 | 47.4 | 53.1 | 0.42 | 1.3 | Se 49%, La 32% |
| 156.2 | A′ | 0.101 | 1.75 | 16.8 | 19.2 | 0.45 | 0.5 | Se 62%, La 21% |
| 157.5 | A′ | 2.11 | 1.59 | 106 | 103 | 0.05 | 2.5 | Se 62%, La 24% |
| 157.5 | A″ | 0 | 5.42 | 37.9 | 41.9 | 0.75 | 1.0 | Se 82% |
| 160.2 | A′ | 6.63 | 4.30 | 329 | 271 | 0.04 | 6.3 | Se 82% |
| 161.4 | A′ | 3.26 | 5.03 | 182 | 220 | 0.09 | 5.1 | Se 59%, La 25% |
| 163.0 | A′ | 1.05 | 0.254 | 49.1 | 123 | 0.02 | 2.8 | Se 62%, Y 16%, La 15% |
| 165.9 | A″ | 0 | 3.57 | 25.0 | 93.1 | 0.75 | 2.0 | Y 64%, Se 35% |
| 168.0 | A′ | 3.56 | 7.02 | 209 | 149 | 0.11 | 3.2 | Se 78% |
| 169.0 | A′ | 0.142 | 0.766 | 11.8 | 24.0 | 0.24 | 0.5 | Se 62%, Y 32% |
| 169.2 | A″ | 0 | 2.22 | 15.5 | 28.6 | 0.75 | 0.6 | La 35%, Se 31%, Li 18% |
| 171.3 | A″ | 0 | 3.10 | 21.7 | 62.4 | 0.75 | 1.3 | Se 59%, Y 32% |
| 173.2 | A′ | 0.348 | 1.67 | 27.4 | 20.2 | 0.22 | 0.4 | Se 63%, Y 32% |
| 173.9 | A″ | 0 | 2.26 | 15.8 | 35.8 | 0.75 | 0.7 | Se 34%, Li 30%, La 17% |
| 175.0 | A′ | 0.390 | 2.87 | 37.7 | 26.3 | 0.30 | 0.5 | Se 63%, Y 32% |
| 178.3 | A″ | 0 | 0.284 | 1.99 | 1.32 | 0.75 | 0.0 | Se 53%, Y 42% |
| 178.7 | A′ | 0.322 | 1.57 | 25.5 | 27.8 | 0.23 | 0.5 | Se 67%, Y 31% |
| 183.5 | A′ | 3.32 | 3.23 | 172 | 130 | 0.06 | 2.4 | Cl 40%, Se 31%, Y 15% |
| 185.2 | A′ | 1.31 | 3.74 | 84.9 | 90.3 | 0.15 | 1.7 | Cl 36%, Se 33%, Y 22% |
| 186.3 | A′ | 0.577 | 5.77 | 66.3 | 84.6 | 0.35 | 1.5 | Se 58%, Y 27% |
| 186.8 | A″ | 0 | 0.403 | 2.82 | 14.3 | 0.75 | 0.3 | Se 64%, Y 27% |
| 190.7 | A″ | 0 | 2.49 | 17.4 | 16.3 | 0.75 | 0.3 | Se 80%; stretches Ge–Se |
| 194.5 | A″ | 0 | 6.90 | 48.3 | 46.6 | 0.75 | 0.8 | Se 89%; stretches Ge–Se |
| 194.7 | A′ | 0.228 | 10.8 | 86.1 | 112 | 0.61 | 1.9 | Se 53%, Y 33% |
| 195.0 | A′ | 0.0272 | 2.60 | 19.4 | 47.1 | 0.67 | 0.8 | Se 70% |
| 196.0 | A″ | 0 | 10.7 | 75.1 | 204 | 0.75 | 3.4 | Se 68%, Ge 30%; stretches Ge–Se |
| 197.6 | A″ | 0 | 62.6 | 438 | 362 | 0.75 | 6.0 | Se 75%, Ge 21%; stretches Ge–Se |
| 198.1 | A′ | 0.564 | 18.7 | 156 | 222 | 0.56 | 3.6 | Se 79% |
| 198.6 | A″ | 0 | 111 | 777 | 434 | 0.75 | 7.1 | Se 72%, Ge 24%; stretches Ge–Se |
| 198.8 | A′ | 6.62 | 3.17 | 320 | 310 | 0.03 | 5.1 | Se 39%, Cl 32%, Li 23% |
| 200.1 | A″ | 0 | 0.744 | 5.21 | 119 | 0.75 | 1.9 | Se 87%; stretches Ge–Se |
| 202.2 | A″ | 0 | 15.2 | 107 | 288 | 0.75 | 4.6 | Se 70%, Ge 26%; stretches Ge–Se |
| 205.1 | A″ | 0 | 25.7 | 180 | 318 | 0.75 | 4.9 | Se 59%, Ge 22%, Y 17%; stretches Ge–Se |
| 206.6 | A′ | 114 | 8.68 | 5206 | 4338 | 0.01 | 66.4 | Se 81% |
| 206.9 | A″ | 0 | 61.1 | 427 | 1170 | 0.75 | 17.8 | Se 52%, Ge 33%; stretches Ge–Se |
| 208.6 | A′ | 44.0 | 238 | 3647 | 3266 | 0.24 | 49.2 | Se 92% |
| 209.6 | A′ | 0.289 | 73.3 | 526 | 1013 | 0.72 | 15.1 | Se 82% |
| 210.5 | A′ | 159 | 25.4 | 7312 | 6743 | 0.01 | 100.0 | Se 85% |
| 216.8 | A″ | 0 | 0.110 | 0.773 | 14.2 | 0.75 | 0.2 | Y 57%, Se 39% |
| 223.8 | A″ | 0 | 0.514 | 3.60 | 28.1 | 0.75 | 0.4 | Cl 53%, Li 20% |
| 223.9 | A′ | 0.0839 | 2.98 | 24.6 | 23.3 | 0.57 | 0.3 | Ge 54%, Se 37%; stretches Ge–Se |
| 225.7 | A′ | 0.0632 | 5.14 | 38.8 | 37.2 | 0.66 | 0.5 | Ge 46%, Se 40%; stretches Ge–Se |
| 226.9 | A″ | 0 | 17.5 | 123 | 118 | 0.75 | 1.6 | Ge 51%, Se 46%; stretches Ge–Se |
| 230.9 | A′ | 7.40 | 4.51 | 365 | 267 | 0.04 | 3.4 | Li 33%, Cl 33%, Ge 17% |
| 231.6 | A″ | 0 | 18.2 | 127 | 200 | 0.75 | 2.5 | Ge 50%, Se 41%; stretches Ge–Se |
| 235.4 | A′ | 0.0354 | 0.411 | 4.47 | 20.9 | 0.38 | 0.3 | Ge 50%, Se 26%; stretches Ge–Se |
| 236.9 | A′ | 0.0378 | 0.350 | 4.15 | 10.7 | 0.34 | 0.1 | Ge 54%, Se 34%; stretches Ge–Se |
| 238.2 | A′ | 0.210 | 2.87 | 29.6 | 37.9 | 0.41 | 0.5 | Cl 45%, Ge 23% |
| 241.5 | A′ | 2.41 | 3.61 | 134 | 157 | 0.09 | 1.9 | Ge 61%, Se 27%; stretches Ge–Se |
| 244.3 | A″ | 0 | 0.936 | 6.55 | 7.35 | 0.75 | 0.1 | Ge 48%, Se 40%; stretches Ge–Se |
| 254.0 | A′ | 0.219 | 10.3 | 82.2 | 81.4 | 0.61 | 0.9 | Ge 60%, Se 34%; stretches Ge–Se |
| 257.2 | A″ | 0 | 0.0165 | 0.116 | 0.226 | 0.75 | 0.0 | Ge 49%, Se 49%; stretches Ge–Se |
| 260.2 | A″ | 0 | 4.78 | 33.5 | 38.3 | 0.75 | 0.4 | Ge 53%, Se 47%; stretches Ge–Se |
| 260.5 | A′ | 0.994 | 6.00 | 86.7 | 74.0 | 0.26 | 0.8 | Li 77% |
| 267.3 | A″ | 0 | 11.3 | 79.1 | 78.1 | 0.75 | 0.8 | Ge 49%, Se 42%; stretches Ge–Se |
| 273.2 | A″ | 0 | 0.0845 | 0.592 | 2.75 | 0.75 | 0.0 | Ge 49%, Se 39%; stretches Ge–Se |
| 274.6 | A′ | 0.766 | 19.8 | 173 | 152 | 0.52 | 1.5 | Ge 57%, Se 42%; stretches Ge–Se |
| 275.7 | A′ | 0.247 | 6.56 | 57.1 | 45.2 | 0.53 | 0.4 | Ge 56%, Se 41%; stretches Ge–Se |
| 276.3 | A″ | 0 | 6.36 | 44.5 | 46.0 | 0.75 | 0.4 | Ge 58%, Se 39%; stretches Ge–Se |
| 277.8 | A′ | 5.32 | 4.81 | 273 | 278 | 0.06 | 2.7 | Ge 53%, Se 41%; stretches Ge–Se |
| 278.6 | A″ | 0 | 1.38 | 9.67 | 22.4 | 0.75 | 0.2 | Li 49%, Ge 24%, Se 18% |
| 280.7 | A″ | 0 | 2.30 | 16.1 | 21.0 | 0.75 | 0.2 | Ge 37%, Li 30%, Se 28%; stretches Ge–Se |
| 290.1 | A′ | 26.1 | 117 | 1995 | 1667 | 0.21 | 14.9 | Ge 60%, Se 39%; stretches Ge–Se |
| 291.0 | A″ | 0 | 25.6 | 179 | 292 | 0.75 | 2.6 | Ge 58%, Se 39%; stretches Ge–Se |
| 296.0 | A′ | 25.5 | 30.7 | 1361 | 1278 | 0.07 | 11.1 | Ge 59%, Se 39%; stretches Ge–Se |
| 298.0 | A′ | 2.10 | 83.0 | 675 | 825 | 0.58 | 7.1 | Ge 58%, Se 41%; stretches Ge–Se |
| 298.5 | A″ | 0 | 0.687 | 4.81 | 41.1 | 0.75 | 0.4 | Ge 58%, Se 41%; stretches Ge–Se |
| 300.4 | A″ | 0 | 2.31 | 16.2 | 251 | 0.75 | 2.1 | Ge 39%, Li 31%, Se 26%; stretches Ge–Se |
| 301.9 | A″ | 0 | 1.69 | 11.8 | 181 | 0.75 | 1.5 | Ge 58%, Se 37%; stretches Ge–Se |
| 302.7 | A′ | 20.1 | 101 | 1611 | 1014 | 0.23 | 8.5 | Ge 61%, Se 38%; stretches Ge–Se |
| 307.4 | A′ | 1.76 | 8.40 | 138 | 120 | 0.22 | 1.0 | Ge 61%, Se 37%; stretches Ge–Se |
| 309.9 | A″ | 0 | 0.382 | 2.67 | 2.67 | 0.75 | 0.0 | Ge 62%, Se 36%; stretches Ge–Se |
| 311.4 | A″ | 0 | 3.96 | 27.8 | 38.8 | 0.75 | 0.3 | Ge 59%, Se 36%; stretches Ge–Se |
| 313.4 | A′ | 12.9 | 24.0 | 746 | 785 | 0.11 | 6.3 | Ge 62%, Se 36%; stretches Ge–Se |
| 313.9 | A′ | 27.8 | 31.8 | 1474 | 1133 | 0.07 | 9.0 | Ge 61%, Se 36%; stretches Ge–Se |
| 317.2 | A′ | 8.28 | 67.3 | 844 | 961 | 0.31 | 7.5 | Li 46%, Ge 29%, Se 17%; stretches Ge–Se and Li–Cl |
| 322.6 | A′ | 20.5 | 44.0 | 1230 | 1431 | 0.12 | 10.9 | Ge 53%, Se 31%; stretches Ge–Se |
| 328.1 | A″ | 0 | 1.85 | 13.0 | 34.6 | 0.75 | 0.3 | Li 78%, Cl 15%; stretches Li–Cl |
| 328.2 | A′ | 12.2 | 86.2 | 1153 | 955 | 0.29 | 7.1 | Li 45%, Ge 32%, Se 18%; stretches Ge–Se |
| 330.7 | A″ | 0 | 17.7 | 124 | 286 | 0.75 | 2.1 | Li 49%, Ge 32%, Se 17%; stretches Ge–Se |
| 337.1 | A′ | 1.19 | 8.11 | 110 | 199 | 0.28 | 1.4 | Li 75%; stretches Li–Cl |
| 361.0 | A′ | 0.370 | 2.85 | 36.6 | 25.9 | 0.30 | 0.2 | Li 84%; stretches Li–Cl |
| 371.6 | A″ | 0 | 2.45 | 17.1 | 14.7 | 0.75 | 0.1 | Li 86%; stretches Li–Cl |
| 425.5 | A′ | 1.51 | 2.87 | 88.3 | 94.3 | 0.11 | 0.5 | Li 87%; stretches Li–Cl |

The Raman tensors are static ones, which hold for a laser well below the crystal's electronic transitions. On its k-mesh, r²SCAN+rVV10 gives a gap of 0.77 eV and a smallest direct gap of 0.78 eV. The r²SCAN run for the field gives a gap of 0.79 eV on its own mesh. HSE06 gives 1.26 eV, on the mesh of its run in a field. The laser's 2.33 eV is above every gap calculated here, so the crystal is likely to absorb the light and scatter it resonantly.

These gaps are only a guide to where absorption starts, since semilocal functionals tend to make gaps too small, a k-mesh can miss the band edges, and excitons are left out. The modes' frequencies and symmetries don't depend on the laser, but the strengths are those of scattering far from resonance, and a spectrum measured with this laser may have different ones.

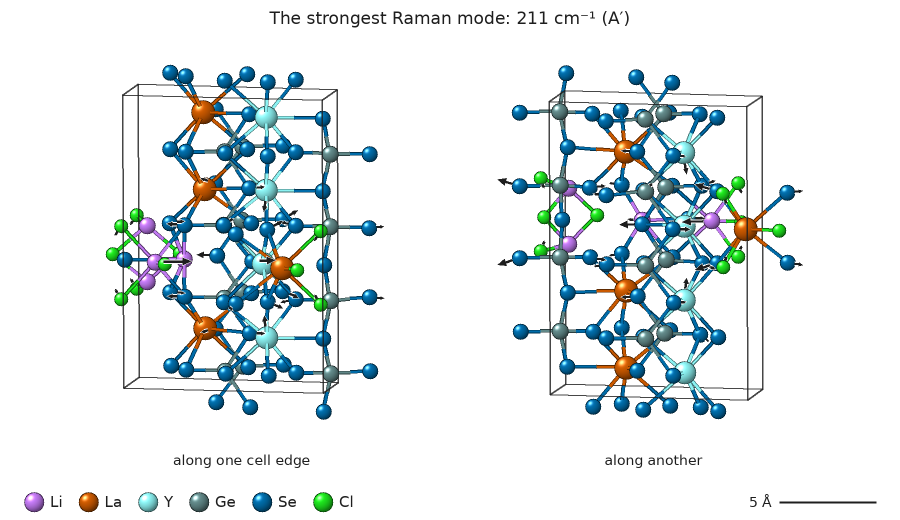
The strongest Raman mode of ordering F1-1 (Pm), at 211 cm⁻¹ (A′). Its kinetic energy and motion: Se 85%. The arrows give the atoms' displacements, much enlarged and seen along two edges of the cell. Those under 15% of the largest are left out.

With each line a Lorentzian of 6 cm⁻¹, an assumed width, the spectrum's peaks are as follows, in % of the tallest.

| cm⁻¹ | Height |
| --- | --- |
| 29 | 30.2 |
| 37 | 38.7 |
| 52 | 18.8 |
| 64 | 19.9 |
| 75 | 25.6 |
| 99 | 21.3 |
| 112 | 19.8 |
| 125 | 29.5 |
| 145 | 6.9 |
| 151 | 8.7 |
| 161 | 9.9 |
| 186 | 6.4 |
| 209 | 100.0 |
| 231 | 6.2 |
| 254 | 1.7 |
| 260 | 1.7 |
| 268 | 1.7 |
| 278 | 3.5 |
| 290 | 11.5 |
| 297 | 12.2 |
| 314 | 11.3 |
| 322 | 8.6 |
| 328 | 6.6 |
| 360 | 0.4 |
| 371 | 0.3 |
| 426 | 0.3 |

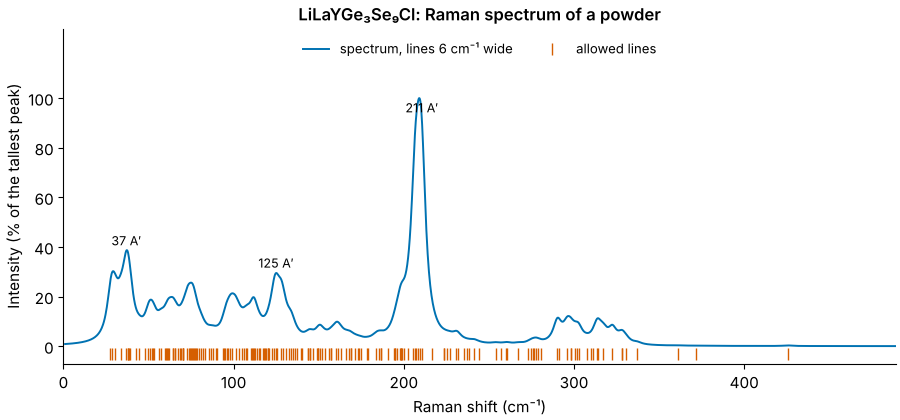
The Stokes Raman spectrum of a powder of ordering F1-1 (Pm), for a laser at 532 nm and 300 K, with resonance left out, with an assumed width of 6 cm⁻¹. The ticks mark every real line that symmetry allows.

#### Error bars

The program's estimate of 0.351 Å² is 1% of the largest slope, 65 Å². An area goes as a slope's square, so the strongest lines' areas are within about 2%, and weak lines' less well.

The error bars are numerical, and rounded up. They leave out the functional's own error, which is usually the larger, and all effects of temperature.

### Ordering F1-4 (P1)

#### The Raman tensors

A vibration scatters light if it changes the polarisability. The modes are from r²SCAN+rVV10. Third-order perturbation theory in r²SCAN, in our DFT code, gives how a shift of each atom changes the cell's polarisability. It also gives an estimate of its own error.

It returned these slopes of the polarisability in Å², for a shift of each atom along each axis, and 0.425 Å² as its estimate of any one's error. They were then made to sum to zero over the atoms, and averaged over the symmetry.

| Atom | Shift | xx | yy | zz | yz | xz | xy |
| --- | --- | --- | --- | --- | --- | --- | --- |
| Li1 | x | 3.1915 | 0.0753 | -0.2968 | 0.0211 | -0.2109 | 1.1827 |
| Li1 | y | 0.6338 | -1.6452 | -0.3872 | -0.8375 | 0.0112 | -0.5706 |
| Li1 | z | -3.0057 | -2.5410 | -0.7264 | -0.5973 | 0.6129 | -0.3996 |
| Li2 | x | -2.1992 | -1.2267 | 2.1105 | -0.3896 | -0.0034 | -2.0870 |
| Li2 | y | -2.0613 | -1.6480 | -2.5431 | -0.0857 | -0.1157 | -0.7600 |
| Li2 | z | 0.5722 | 0.4072 | 0.6207 | -1.6363 | 1.4502 | 0.1532 |
| Li3 | x | 0.0675 | 6.1246 | 9.1780 | -0.2302 | -0.1133 | -2.9108 |
| Li3 | y | 1.5343 | 6.4458 | 3.8094 | -0.4816 | 0.3687 | -4.8562 |
| Li3 | z | 0.3610 | 0.4424 | 0.7409 | -4.5305 | 3.2294 | -0.1551 |
| Li4 | x | 3.2075 | 0.0613 | -0.4317 | 0.0445 | 0.4298 | 1.0691 |
| Li4 | y | 0.6616 | -1.3515 | -0.3567 | 0.5615 | -0.1216 | -0.4975 |
| Li4 | z | 3.2913 | 2.6260 | 0.9076 | -0.6854 | 0.6666 | 0.4091 |
| Cl1 | x | 3.0838 | 1.1392 | -3.0869 | 0.5367 | 0.0934 | 4.7445 |
| Cl1 | y | 3.8756 | 4.7421 | 1.1653 | 0.3034 | 0.3011 | 2.6935 |
| Cl1 | z | -0.5255 | -0.3520 | -0.5587 | 1.7868 | -1.5549 | 0.1226 |
| Cl2 | x | 5.8609 | 5.0363 | 3.7900 | -0.0852 | 0.0552 | -2.6460 |
| Cl2 | y | -3.0895 | 2.8079 | 4.2513 | -0.0015 | 0.0826 | 2.4862 |
| Cl2 | z | -0.1740 | -0.2739 | -0.4045 | 0.1530 | 1.2445 | -0.0186 |
| Cl3 | x | -1.4306 | 2.0281 | 1.8772 | -0.5829 | 1.6293 | 0.6060 |
| Cl3 | y | 2.5494 | 5.4891 | 1.4740 | -0.2059 | 0.0967 | 0.7429 |
| Cl3 | z | 3.1152 | 1.9641 | 4.3104 | 0.7606 | -0.9943 | -0.8232 |
| Cl4 | x | -2.1153 | 2.3628 | 1.7303 | 0.7441 | -2.2268 | 0.2926 |
| Cl4 | y | 2.5564 | 5.8538 | 1.7839 | 0.4830 | 0.2702 | 0.9315 |
| Cl4 | z | -4.0130 | -2.1134 | -5.3758 | 0.3454 | -1.6261 | 0.5448 |
| Ge1 | x | -11.1972 | 9.7716 | -11.2527 | 7.1601 | -7.4800 | -5.3359 |
| Ge1 | y | -12.0337 | -20.2892 | -18.2921 | -1.1311 | 2.3179 | 11.0332 |
| Ge1 | z | 13.1102 | 5.5420 | -4.6460 | 11.2050 | 1.1580 | -3.5852 |
| Ge2 | x | -14.7313 | 8.4375 | -13.6892 | -7.0346 | 8.8279 | -4.5086 |
| Ge2 | y | -13.3257 | -20.3994 | -18.6738 | 1.4641 | -2.9887 | 9.9272 |
| Ge2 | z | -14.0148 | -4.7097 | 3.1239 | 11.2831 | 5.4817 | 3.5383 |
| Ge3 | x | 9.2191 | 24.8107 | 27.0905 | 6.5991 | -1.3019 | -4.2400 |
| Ge3 | y | -8.2368 | -21.5385 | -10.0934 | -6.1235 | 2.3616 | 23.4396 |
| Ge3 | z | 3.5445 | 9.5079 | 0.4965 | 8.2229 | -12.6524 | -2.6334 |
| Ge4 | x | 9.7922 | 23.9946 | 27.5807 | -7.9220 | 0.4530 | -5.0211 |
| Ge4 | y | -8.7732 | -22.4130 | -11.1929 | 6.8415 | -4.1223 | 23.5546 |
| Ge4 | z | -2.8073 | -6.2793 | -0.0378 | 12.1022 | -13.1956 | 2.7909 |
| Ge5 | x | -10.8391 | 2.3633 | -6.5934 | -0.8035 | 2.6328 | 4.6654 |
| Ge5 | y | 0.6023 | 11.2766 | 12.1090 | 0.7561 | -0.7861 | -1.8544 |
| Ge5 | z | -6.2488 | -2.0247 | 3.5870 | -6.8943 | 3.1452 | -3.8211 |
| Ge6 | x | -16.1380 | 1.9222 | -7.9765 | -1.5855 | -1.9466 | 4.1826 |
| Ge6 | y | 3.2177 | 13.5338 | 10.2977 | 2.7663 | -3.6492 | 2.0340 |
| Ge6 | z | -3.2461 | 3.8747 | 1.7119 | -8.7756 | 5.6873 | 1.2271 |
| Ge7 | x | -17.4192 | 11.3949 | -17.9250 | -0.8228 | -1.4215 | -7.0375 |
| Ge7 | y | -16.4301 | -26.1469 | -21.6486 | -0.8128 | -1.8854 | 14.8273 |
| Ge7 | z | -0.5360 | -1.3723 | -2.6327 | 15.4616 | 4.4595 | 0.5120 |
| Ge8 | x | -14.8017 | 12.5153 | -15.1739 | 0.8428 | -0.7055 | -8.0882 |
| Ge8 | y | -14.9624 | -26.9987 | -22.7557 | -1.2275 | 2.2037 | 15.9418 |
| Ge8 | z | 1.5047 | 1.0616 | 5.0183 | 15.5184 | 1.0774 | -0.3152 |
| Ge9 | x | 8.1183 | 17.6318 | 17.1697 | -0.0345 | 1.2702 | -1.6166 |
| Ge9 | y | -7.1257 | -19.2900 | -8.1384 | 1.6275 | 1.2621 | 22.5153 |
| Ge9 | z | -0.9748 | 1.3004 | 0.8185 | 13.8854 | -14.8312 | -3.4341 |
| Ge10 | x | 8.3938 | 19.5460 | 17.3824 | 0.3678 | 0.3784 | -1.3128 |
| Ge10 | y | -6.9550 | -18.9241 | -7.5108 | -2.2593 | -0.2318 | 22.1292 |
| Ge10 | z | -0.1007 | -3.5855 | -0.9200 | 10.4930 | -14.4440 | 3.1314 |
| Ge11 | x | -14.1559 | 1.9953 | -5.4227 | 1.6202 | 2.5483 | 3.7976 |
| Ge11 | y | 1.7596 | 13.7606 | 8.1775 | -3.0007 | 3.4996 | 0.5408 |
| Ge11 | z | 7.8079 | -3.7555 | -2.9771 | -9.0022 | 6.0037 | -0.9662 |
| Ge12 | x | -10.1210 | 1.9078 | -4.2002 | 0.2924 | -2.6936 | 4.6168 |
| Ge12 | y | -2.1474 | 11.3800 | 9.9863 | 0.3057 | 1.7136 | -2.7158 |
| Ge12 | z | 1.0842 | 1.6567 | -3.8846 | -7.0970 | 4.1232 | 3.5866 |
| Se1 | x | 6.9246 | 30.3367 | 13.3640 | 3.2744 | 3.7305 | -3.9304 |
| Se1 | y | -6.7289 | -5.7539 | -16.2699 | -3.6927 | 2.8098 | 20.0962 |
| Se1 | z | 0.9179 | -2.6540 | -0.6820 | -21.9281 | 21.1938 | 3.2711 |
| Se2 | x | -34.1573 | 12.6656 | 10.8311 | -2.1035 | 2.3989 | -11.1623 |
| Se2 | y | -21.7055 | -27.6521 | -12.6210 | 0.3239 | -0.9696 | 9.5719 |
| Se2 | z | 5.0668 | 1.6772 | 5.6859 | -15.9903 | -10.3355 | -2.8825 |
| Se3 | x | -29.5005 | 6.8609 | -5.3809 | 0.6970 | 0.1708 | -3.3773 |
| Se3 | y | 13.9121 | 21.3678 | 14.4987 | -0.6610 | -0.4681 | 18.8160 |
| Se3 | z | 0.5537 | -0.3357 | 0.4933 | 10.7875 | -1.4363 | -0.8226 |
| Se4 | x | -32.5457 | 8.3897 | -6.0158 | 1.9718 | -1.8026 | 1.3751 |
| Se4 | y | 12.2541 | 13.1638 | 14.1889 | 0.0912 | 0.7566 | 11.9606 |
| Se4 | z | 3.1078 | 0.7024 | -8.8599 | 11.2877 | -11.4514 | 0.7381 |
| Se5 | x | -13.0210 | 20.0329 | 18.0245 | -0.7471 | 0.3133 | -6.6787 |
| Se5 | y | -16.8289 | -40.7190 | -35.1682 | 2.3896 | -0.0371 | 24.3305 |
| Se5 | z | 8.8834 | 2.2526 | -1.3155 | -32.4755 | 3.7222 | -1.8609 |
| Se6 | x | 14.5635 | 25.1087 | 1.4395 | -0.0020 | 0.1837 | -2.6021 |
| Se6 | y | -6.0797 | -4.1327 | -6.1706 | 0.7778 | -0.0735 | 19.5762 |
| Se6 | z | -0.0057 | 0.5340 | -1.5557 | -6.0056 | 13.2248 | 0.3436 |
| Se7 | x | -16.9656 | -19.2315 | -11.8150 | 3.9912 | -0.8426 | 10.1392 |
| Se7 | y | 19.8690 | 43.2363 | 36.5343 | 3.0015 | 0.4789 | -24.0492 |
| Se7 | z | -1.9415 | 1.2947 | -1.8743 | 17.6019 | -15.2463 | 0.1376 |
| Se8 | x | -15.7031 | -20.1566 | -13.4675 | -3.1565 | 1.2531 | 11.4478 |
| Se8 | y | 20.0855 | 43.9525 | 35.1326 | -5.1507 | 1.0624 | -23.5442 |
| Se8 | z | 0.9951 | -4.9601 | -0.1410 | 17.4467 | -15.4095 | 0.8982 |
| Se9 | x | 50.3187 | 9.5279 | 26.3472 | -3.8393 | 11.9196 | -2.3061 |
| Se9 | y | 4.9190 | 1.1555 | 3.7712 | -2.4874 | -1.5533 | 2.1555 |
| Se9 | z | 0.0968 | -2.4515 | -7.8213 | 0.3382 | 11.2495 | 0.6368 |
| Se10 | x | 56.9547 | 14.1800 | 27.9493 | 2.6155 | -0.8666 | -3.8430 |
| Se10 | y | 12.0739 | -0.7797 | 7.0542 | -1.3797 | -0.0101 | 1.9200 |
| Se10 | z | 3.8259 | -1.2781 | 5.9013 | -3.7280 | 15.7938 | 1.2540 |
| Se11 | x | -14.5333 | -11.3098 | -7.8731 | 0.1845 | -5.1910 | -8.6711 |
| Se11 | y | -14.7030 | -47.2329 | -17.9814 | 1.1746 | -2.0268 | -12.2997 |
| Se11 | z | -1.9064 | 4.5015 | 1.3458 | -7.3178 | -7.5914 | 1.0194 |
| Se12 | x | -15.2499 | -11.5092 | -8.0609 | -0.1958 | 5.3451 | -8.7695 |
| Se12 | y | -16.0531 | -47.5517 | -20.2790 | -1.9611 | 1.5943 | -13.3463 |
| Se12 | z | 1.3938 | -5.5609 | -3.5606 | -8.3261 | -7.8096 | -1.1163 |
| Se13 | x | 51.2632 | 14.7166 | 17.5720 | 0.4582 | 6.7739 | 0.7295 |
| Se13 | y | -6.6780 | -1.5410 | -6.5404 | 0.5060 | -2.8074 | 8.9798 |
| Se13 | z | 2.4000 | 1.1506 | -3.4208 | 4.4310 | 10.0011 | -0.9132 |
| Se14 | x | 56.5288 | 13.6439 | 20.4247 | 0.8965 | -9.7778 | -2.5297 |
| Se14 | y | -9.5858 | -1.2373 | -3.7356 | -0.3818 | 3.4426 | 7.1426 |
| Se14 | z | -9.2362 | -0.9921 | -3.5797 | 5.2865 | 12.5099 | 1.2284 |
| Se15 | x | -14.3905 | -29.9410 | -24.0877 | -6.7361 | -2.7515 | -10.4878 |
| Se15 | y | -10.3450 | -33.6391 | -18.4560 | -6.5870 | -3.7395 | -11.1900 |
| Se15 | z | -2.6805 | -7.0953 | -7.6472 | -14.4703 | -3.8873 | -2.9648 |
| Se16 | x | -13.1397 | -28.4182 | -19.2853 | 2.8839 | 2.2798 | -11.6421 |
| Se16 | y | -13.3980 | -31.5180 | -14.4080 | 5.0956 | 4.6829 | -12.2130 |
| Se16 | z | 1.8603 | 5.6698 | 5.4947 | -14.3142 | -2.1688 | 4.0153 |
| Se17 | x | -17.4493 | -44.5122 | -40.9038 | 5.1081 | -2.9678 | 23.9905 |
| Se17 | y | 22.6208 | 65.6513 | 29.8316 | -9.2358 | 0.5219 | -27.5429 |
| Se17 | z | 4.5378 | 5.6321 | 20.3962 | 15.7049 | -3.7992 | -5.5472 |
| Se18 | x | -16.8065 | -44.9723 | -39.7383 | -2.4133 | 1.9472 | 23.8423 |
| Se18 | y | 22.7719 | 65.6736 | 29.2266 | 7.2451 | 1.8475 | -27.9202 |
| Se18 | z | -5.2116 | -7.4006 | -18.6170 | 17.1456 | -4.6573 | 6.2885 |
| Se19 | x | 6.4521 | 29.1254 | 13.8228 | -2.7914 | -2.6493 | -1.8484 |
| Se19 | y | -6.3384 | -5.2031 | -17.0896 | 2.5390 | -2.3409 | 19.4955 |
| Se19 | z | -0.4223 | 1.0209 | -0.3627 | -18.3174 | 23.4229 | -3.4113 |
| Se20 | x | -18.2277 | 16.8349 | 22.2539 | 1.1008 | -1.2387 | -3.0015 |
| Se20 | y | -15.1758 | -35.1017 | -28.2006 | -0.9263 | 0.7783 | 23.3880 |
| Se20 | z | -2.3598 | -2.5618 | -3.0396 | -30.1580 | 8.1979 | 1.8888 |
| Se21 | x | -21.3943 | 7.4117 | -0.2643 | -0.6468 | -0.1149 | 4.1280 |
| Se21 | y | 9.5240 | 31.4385 | 24.9206 | 0.6663 | 0.5581 | 13.8048 |
| Se21 | z | -1.1837 | 0.2822 | -0.2421 | 24.1629 | 1.5182 | 0.9349 |
| Se22 | x | -36.2303 | 6.6558 | -16.4728 | -2.0316 | 2.2270 | 2.8261 |
| Se22 | y | 16.8675 | 11.9376 | 12.4020 | -0.2780 | -2.0079 | 13.6562 |
| Se22 | z | -0.5077 | -0.7713 | 10.0126 | 8.3491 | -16.4308 | -1.2473 |
| Se23 | x | -14.5904 | 19.0827 | 14.5608 | 0.6847 | 0.4903 | -5.9613 |
| Se23 | y | -15.9204 | -36.9491 | -30.5142 | -1.3066 | -0.2340 | 22.1910 |
| Se23 | z | -8.9623 | -1.6434 | -1.9537 | -29.8504 | 3.9795 | 1.7313 |
| Se24 | x | 6.6965 | 41.5267 | 22.0427 | 1.1253 | -1.3934 | -10.5029 |
| Se24 | y | -9.4751 | -12.2028 | -23.5625 | -1.2895 | 0.6251 | 21.7739 |
| Se24 | z | -0.5629 | -1.2489 | 2.6264 | -25.4574 | 20.1639 | 0.6417 |
| Se25 | x | -21.2021 | -27.9658 | -15.3786 | -4.2859 | 1.1509 | 15.5008 |
| Se25 | y | 30.5405 | 62.7206 | 50.8227 | 5.8298 | -3.6786 | -39.4101 |
| Se25 | z | 1.5080 | 5.3024 | 5.2443 | 19.2279 | -18.0165 | -3.4476 |
| Se26 | x | -22.5786 | -28.0740 | -13.7764 | 1.7002 | -0.5337 | 13.9573 |
| Se26 | y | 29.9724 | 62.8738 | 51.3214 | -1.2570 | 1.3191 | -40.3690 |
| Se26 | z | -0.0176 | 0.4805 | -3.7463 | 20.0180 | -17.6438 | 0.6377 |
| Se27 | x | 59.7995 | 14.8582 | 30.3068 | -1.6385 | 3.8592 | -3.8625 |
| Se27 | y | 13.0334 | -0.6104 | 6.6727 | 0.7685 | 1.4832 | 1.8168 |
| Se27 | z | -2.3789 | 0.9736 | -7.5054 | -3.9441 | 14.3866 | -0.8597 |
| Se28 | x | 55.4607 | 9.8136 | 29.6684 | 4.0450 | -16.5509 | -3.0908 |
| Se28 | y | 3.7652 | 1.3880 | 3.0188 | 3.2109 | 1.4726 | 1.7922 |
| Se28 | z | -3.2263 | 2.7722 | 7.7965 | 0.0233 | 10.3022 | -0.6684 |
| Se29 | x | -17.0868 | -8.5004 | -6.2513 | 0.5535 | -0.7937 | -10.3851 |
| Se29 | y | -15.3257 | -36.2040 | -21.1600 | -0.1561 | -0.8736 | -11.1500 |
| Se29 | z | 1.1914 | 0.4883 | 4.6467 | -6.7789 | -7.8261 | 0.6729 |
| Se30 | x | -16.5363 | -7.3660 | -5.2315 | -0.2727 | 1.0489 | -9.8491 |
| Se30 | y | -14.7978 | -36.0191 | -19.2472 | 0.4555 | 1.3215 | -10.0484 |
| Se30 | z | -1.1202 | -0.2783 | -4.4379 | -6.0077 | -7.6585 | -1.0729 |
| Se31 | x | 44.7611 | 11.4924 | 18.2776 | -0.4311 | 3.7139 | 1.1527 |
| Se31 | y | -5.1925 | -0.3195 | -4.2894 | -0.0136 | -1.0106 | 9.5426 |
| Se31 | z | 6.3280 | -0.1575 | 5.9036 | 5.1941 | 11.1090 | -0.0282 |
| Se32 | x | 44.0094 | 12.0244 | 18.1544 | -0.2137 | -2.8944 | 3.5630 |
| Se32 | y | -1.3776 | -0.2795 | -7.8940 | -0.0649 | 0.5902 | 10.5833 |
| Se32 | z | -1.4019 | 0.4387 | 2.1305 | 4.0473 | 10.1768 | -0.1169 |
| Se33 | x | -13.4131 | -25.6883 | -21.1479 | -3.6828 | -2.5290 | -10.8564 |
| Se33 | y | -12.9476 | -30.8002 | -10.4220 | -3.3226 | -3.6768 | -10.3562 |
| Se33 | z | -0.0548 | -1.0878 | 1.8696 | -14.7110 | -3.4095 | -1.5449 |
| Se34 | x | -14.8614 | -27.2940 | -25.9813 | 7.9258 | 2.9564 | -10.2973 |
| Se34 | y | -10.4904 | -32.8005 | -14.2958 | 5.7921 | 2.8118 | -9.8287 |
| Se34 | z | 1.1861 | 3.1107 | 0.2397 | -15.2018 | -5.1193 | 0.9136 |
| Se35 | x | -9.5245 | -42.3504 | -41.2187 | -2.9929 | 1.0269 | 23.5455 |
| Se35 | y | 19.8358 | 59.5823 | 34.5890 | -0.7028 | -1.7873 | -23.1700 |
| Se35 | z | 0.6525 | 1.1059 | -2.9124 | 23.0699 | -6.2742 | -0.7847 |
| Se36 | x | -10.8945 | -42.3813 | -41.4911 | 0.7327 | -0.4281 | 24.0712 |
| Se36 | y | 20.4815 | 59.6693 | 34.4896 | 1.2300 | 0.8283 | -24.1498 |
| Se36 | z | -0.1579 | 0.0434 | 3.2162 | 21.9622 | -6.1429 | 0.6937 |
| Y1 | x | 5.4599 | -7.3094 | 3.4794 | -0.1789 | -0.2350 | 4.0466 |
| Y1 | y | 4.7652 | -1.1160 | -2.7536 | 1.2504 | -0.4294 | -8.2573 |
| Y1 | z | 1.9586 | 1.7814 | 0.9869 | -3.2849 | 2.6365 | 0.2804 |
| Y2 | x | 6.0219 | -10.0887 | 9.2225 | 0.0307 | 0.9312 | -0.4510 |
| Y2 | y | 2.3315 | 11.5256 | 10.4309 | 1.2295 | -1.2040 | -14.0073 |
| Y2 | z | -0.9315 | -0.6489 | -1.3704 | -4.6328 | -5.2413 | 0.0078 |
| Y3 | x | 8.3798 | -7.5673 | 5.5456 | 0.2170 | -1.4371 | 0.3920 |
| Y3 | y | 6.2575 | 0.0391 | -7.8560 | 0.0156 | 0.9927 | -10.4685 |
| Y3 | z | -1.5987 | -1.3865 | -1.4663 | 2.3270 | 6.4524 | 1.0382 |
| Y4 | x | 12.9885 | -8.1280 | 0.9710 | 0.1843 | 0.1844 | 4.4883 |
| Y4 | y | 6.6909 | 0.4771 | -6.3000 | -1.4459 | 0.1966 | -7.2223 |
| Y4 | z | -1.6901 | -1.6286 | -0.8765 | 2.1653 | 1.3559 | -0.5966 |
| La1 | x | 9.5798 | -8.8821 | 11.2662 | 2.5221 | -1.5326 | -1.3219 |
| La1 | y | 3.5867 | 11.5931 | 13.7813 | 4.7629 | -1.2152 | -14.0564 |
| La1 | z | -3.1245 | 1.2012 | 10.5640 | -1.9238 | -3.8025 | -2.1467 |
| La2 | x | 11.0975 | -6.4931 | 2.8355 | -0.4290 | 1.2553 | 1.0070 |
| La2 | y | 5.1889 | -2.0043 | -7.8947 | -0.4626 | -0.6113 | -10.2306 |
| La2 | z | 1.3427 | 1.3466 | 2.0688 | 0.2042 | 3.0784 | -0.5485 |
| La3 | x | -0.9741 | 1.3089 | -6.8567 | -0.2187 | 0.1882 | 0.0363 |
| La3 | y | 4.6893 | -1.3233 | -4.4100 | -0.0967 | -1.3562 | -3.5745 |
| La3 | z | 1.5014 | 0.3934 | 1.2980 | -8.1765 | -0.1590 | 0.9420 |
| La4 | x | 7.9302 | -9.3501 | 10.4787 | -2.6339 | 0.9678 | -3.1636 |
| La4 | y | 0.8605 | 10.5998 | 13.3706 | -4.4384 | 1.3485 | -15.7317 |
| La4 | z | 2.6302 | -1.3909 | -10.1048 | 0.2206 | -1.9998 | 2.5026 |

Summing over the atoms with a mode's eigenvector, over the roots of the masses, gives its Raman tensor, in Å²/√amu. A degenerate mode has one for each partner.

| cm⁻¹ | Symmetry | xx | yy | zz | yz | xz | xy |
| --- | --- | --- | --- | --- | --- | --- | --- |
| 26.9 | A | -0.474 | 0.313 | -0.002 | -0.147 | 0.256 | 0.613 |
| 28.8 | A | 1.655 | -1.156 | -0.199 | -0.157 | 0.316 | -0.355 |
| 29.2 | A | 0.401 | 0.752 | 0.773 | 0.237 | -0.307 | -1.373 |
| 30.4 | A | 0.149 | -0.362 | -0.510 | 0.659 | -1.028 | 0.634 |
| 35.3 | A | -0.660 | -1.288 | -0.374 | -0.056 | -0.033 | 0.407 |
| 36.4 | A | 0.102 | 1.330 | 0.446 | -0.034 | 0.003 | -0.633 |
| 38.6 | A | -1.437 | -0.155 | 0.143 | 0.252 | -0.086 | -0.920 |
| 39.4 | A | -0.290 | 0.121 | 0.076 | -0.777 | 0.450 | -0.245 |
| 39.9 | A | -0.113 | -0.696 | -0.302 | 0.116 | 0.049 | 0.331 |
| 41.5 | A | -0.379 | 1.795 | 0.908 | -0.037 | 0.069 | -0.810 |
| 42.0 | A | -0.996 | -0.459 | -1.015 | 0.045 | 0.083 | 1.390 |
| 46.3 | A | -0.166 | -0.937 | -0.851 | 0.039 | -0.129 | 0.645 |
| 47.6 | A | 0.331 | 0.792 | 0.862 | -0.106 | 0.098 | -0.144 |
| 48.6 | A | -0.111 | -0.330 | -0.381 | -0.817 | 0.717 | 0.158 |
| 50.7 | A | -0.380 | 0.029 | -0.862 | -0.126 | -0.437 | 0.421 |
| 53.7 | A | 0.501 | -0.409 | -0.725 | 0.053 | 0.054 | 0.657 |
| 54.4 | A | -0.289 | 0.188 | -0.219 | 0.266 | 0.288 | 0.319 |
| 55.4 | A | -0.132 | -0.111 | -0.165 | -0.069 | -0.063 | -0.112 |
| 56.2 | A | -0.162 | 0.299 | -0.077 | -0.286 | 0.027 | 0.294 |
| 59.2 | A | 0.098 | -0.073 | 0.317 | 0.023 | -0.271 | -0.070 |
| 59.9 | A | 0.963 | -0.171 | 1.011 | 0.108 | -0.077 | 0.251 |
| 60.4 | A | -0.787 | 0.558 | 0.104 | -0.317 | 0.545 | 0.257 |
| 62.0 | A | 0.599 | -0.243 | -0.194 | 0.524 | -0.109 | -0.079 |
| 62.6 | A | -1.795 | 1.931 | 0.209 | 0.858 | -0.176 | 0.294 |
| 63.6 | A | 0.289 | -0.415 | 0.285 | 1.923 | -0.258 | 0.011 |
| 64.2 | A | -0.534 | -0.384 | -0.570 | 0.176 | -0.069 | 0.539 |
| 65.2 | A | 0.488 | -0.187 | -0.435 | 1.034 | 0.091 | -0.336 |
| 66.3 | A | 0.691 | -0.668 | 0.732 | -0.247 | 0.084 | 0.414 |
| 67.4 | A | -0.131 | 0.665 | 0.564 | 0.713 | 0.222 | 0.126 |
| 68.0 | A | -0.298 | 0.125 | -0.058 | 0.146 | 0.149 | -0.185 |
| 69.0 | A | 0.279 | 0.632 | 1.116 | 0.609 | -0.403 | -0.099 |
| 70.0 | A | -0.815 | -0.661 | -0.828 | 0.031 | 0.247 | 0.634 |
| 70.6 | A | -0.522 | -0.301 | -0.483 | 0.022 | -0.098 | 0.621 |
| 71.0 | A | 0.659 | -0.295 | -0.339 | -1.539 | 0.518 | -0.255 |
| 72.2 | A | 0.299 | 0.360 | -0.079 | 0.809 | -0.273 | -0.436 |
| 72.5 | A | -0.664 | 1.621 | 1.466 | -0.743 | 0.179 | 0.149 |
| 74.6 | A | 0.043 | -2.148 | -0.699 | 0.779 | -0.464 | 0.253 |
| 74.8 | A | 0.027 | -0.528 | -0.508 | 1.151 | -0.573 | -0.230 |
| 76.0 | A | -0.154 | -1.112 | -0.980 | 0.527 | 0.166 | 0.053 |
| 76.1 | A | -0.179 | -1.107 | -0.476 | -0.917 | 0.410 | -0.022 |
| 76.8 | A | 0.286 | 0.516 | 0.146 | 0.302 | 0.478 | -0.423 |
| 77.1 | A | 0.111 | -0.587 | -0.481 | -1.630 | 0.834 | -0.103 |
| 77.9 | A | 0.101 | 0.073 | -0.121 | -0.480 | -0.137 | -0.282 |
| 78.7 | A | 0.207 | 0.478 | 0.693 | -0.928 | -0.459 | -0.592 |
| 79.0 | A | -0.095 | 0.496 | 0.927 | 1.012 | 0.217 | -0.364 |
| 81.2 | A | 0.266 | -1.005 | -0.752 | 0.690 | 0.069 | 0.249 |
| 81.7 | A | 0.325 | -1.174 | -0.958 | 0.344 | -0.090 | 0.133 |
| 83.9 | A | -0.128 | -0.084 | -0.462 | -0.942 | 0.510 | 0.031 |
| 84.6 | A | 0.180 | 0.577 | 0.817 | -0.159 | -0.351 | -0.212 |
| 85.9 | A | 0.237 | -0.569 | -0.507 | 0.925 | -0.413 | -0.076 |
| 87.8 | A | -0.871 | 1.275 | 0.376 | 0.238 | 0.108 | 0.466 |
| 89.3 | A | -0.172 | 0.524 | 0.411 | 0.667 | -0.196 | 0.061 |
| 90.3 | A | 0.260 | -0.535 | 0.316 | 0.625 | -0.420 | -0.098 |
| 92.9 | A | -0.459 | -0.163 | 0.717 | 0.465 | 0.237 | 0.186 |
| 93.7 | A | 0.460 | 0.134 | 0.661 | 0.532 | -0.411 | -0.229 |
| 95.5 | A | -0.632 | -0.048 | -0.695 | -1.699 | 1.016 | 0.501 |
| 96.1 | A | 0.505 | 1.659 | 1.475 | -0.380 | 1.062 | -1.154 |
| 96.7 | A | 0.361 | -0.197 | 0.413 | -1.468 | 0.630 | -0.258 |
| 97.1 | A | -0.155 | 0.137 | -0.451 | 1.010 | 0.207 | 0.174 |
| 100.1 | A | 0.023 | -0.621 | -0.333 | -3.345 | 3.762 | 0.340 |
| 100.7 | A | 0.010 | -0.205 | -0.189 | 0.610 | 1.535 | 0.257 |
| 102.8 | A | 0.004 | 0.153 | 0.181 | -0.903 | 0.847 | 0.029 |
| 104.4 | A | 0.506 | -0.565 | 0.595 | 0.005 | 0.519 | -0.817 |
| 105.3 | A | 0.137 | -0.340 | -0.158 | 0.812 | 0.112 | -0.520 |
| 106.5 | A | -0.008 | 0.187 | 0.327 | -3.505 | -0.502 | -0.291 |
| 108.4 | A | 0.001 | 0.594 | 0.218 | -0.128 | -0.891 | -0.240 |
| 109.3 | A | 0.018 | 0.001 | 0.249 | -1.371 | -1.137 | 0.001 |
| 109.9 | A | 0.248 | 0.165 | 0.272 | -1.366 | -1.344 | -0.299 |
| 111.1 | A | 0.073 | -0.430 | -0.535 | 0.491 | -2.121 | 0.130 |
| 111.3 | A | -0.291 | 1.676 | 1.882 | 0.889 | -0.097 | -0.679 |
| 112.5 | A | 1.080 | -1.301 | -1.348 | -0.105 | 0.083 | 1.013 |
| 114.5 | A | -0.304 | 0.157 | 0.060 | -0.376 | 0.411 | 0.165 |
| 115.0 | A | 0.193 | -0.015 | -1.039 | -0.397 | -0.328 | -0.395 |
| 116.0 | A | 0.401 | -0.288 | -0.489 | 0.932 | 0.395 | -0.027 |
| 116.8 | A | -0.135 | 0.054 | 0.113 | 0.868 | -0.882 | 0.612 |
| 117.5 | A | -0.060 | 0.690 | 0.413 | 0.490 | 1.155 | -0.614 |
| 118.5 | A | -0.207 | 0.960 | 0.559 | 0.043 | -0.140 | -1.742 |
| 119.6 | A | -0.615 | 1.510 | 1.328 | 0.223 | 0.256 | -0.273 |
| 120.3 | A | -1.041 | -0.395 | -0.515 | -0.556 | 0.509 | 0.841 |
| 120.9 | A | 0.776 | -0.386 | 0.192 | 0.108 | -0.125 | 0.050 |
| 121.0 | A | 0.443 | -1.058 | -0.503 | 0.373 | -0.061 | -0.283 |
| 123.2 | A | -0.038 | -1.003 | -0.870 | -0.499 | 0.253 | 1.961 |
| 124.7 | A | -0.883 | 1.290 | 0.778 | -1.227 | 0.706 | -0.575 |
| 125.4 | A | 1.466 | -4.370 | -5.292 | -0.038 | -0.013 | 3.934 |
| 126.2 | A | -3.068 | 3.450 | 1.052 | 0.139 | -0.307 | 1.195 |
| 128.4 | A | -0.263 | 0.420 | 0.454 | -0.123 | 0.014 | -1.577 |
| 129.0 | A | -1.974 | -0.541 | -3.384 | 0.053 | -0.053 | 3.573 |
| 130.7 | A | -0.718 | -0.116 | -1.601 | 0.056 | 0.262 | 1.101 |
| 133.7 | A | -2.232 | 2.807 | 2.514 | 0.029 | 0.110 | -1.103 |
| 134.4 | A | -0.438 | 0.027 | 0.028 | -0.204 | 0.409 | 0.016 |
| 135.2 | A | 0.985 | -1.326 | -0.888 | -0.334 | 0.167 | 0.441 |
| 135.7 | A | 0.883 | -1.557 | -1.293 | -0.257 | -0.015 | 0.454 |
| 136.4 | A | -0.178 | 0.280 | 0.484 | 0.076 | -0.881 | -0.117 |
| 140.7 | A | -0.086 | -0.137 | -0.100 | 0.180 | 0.049 | 0.119 |
| 142.3 | A | 0.231 | -0.985 | -0.166 | -0.084 | -0.150 | 0.127 |
| 143.1 | A | -0.058 | -0.466 | -0.428 | -0.075 | 0.055 | 0.227 |
| 145.6 | A | -0.894 | -0.291 | -1.808 | -0.227 | -0.231 | 0.902 |
| 146.4 | A | -0.467 | 0.106 | -1.252 | 0.627 | 0.550 | 0.788 |
| 146.9 | A | -1.019 | -0.704 | -2.492 | 0.091 | -0.244 | 1.027 |
| 147.5 | A | 0.957 | 0.396 | 1.173 | -0.263 | 0.045 | -0.072 |
| 148.1 | A | 0.898 | 0.560 | 1.135 | -0.133 | -0.469 | -0.352 |
| 148.9 | A | -0.710 | -0.818 | -1.123 | -0.355 | -0.115 | 0.596 |
| 150.5 | A | 0.227 | 0.006 | -0.138 | -0.749 | -0.320 | 0.059 |
| 151.0 | A | 0.777 | 2.614 | 1.220 | -0.108 | 0.206 | -0.804 |
| 152.2 | A | 0.175 | -0.267 | -0.792 | -0.137 | 0.257 | -0.045 |
| 153.3 | A | -1.157 | -0.057 | -0.826 | 0.227 | 0.263 | 0.261 |
| 155.9 | A | 0.093 | -1.327 | -1.171 | -0.203 | 0.512 | 0.609 |
| 158.7 | A | 0.436 | -0.411 | -0.044 | 0.708 | -0.195 | -0.292 |
| 159.6 | A | 2.281 | 1.720 | 2.566 | 0.200 | -0.022 | -0.635 |
| 161.0 | A | -1.212 | -1.636 | -0.911 | 0.672 | -0.128 | 0.653 |
| 161.9 | A | -0.139 | -0.401 | -0.831 | 0.117 | 0.005 | 0.237 |
| 162.8 | A | 0.488 | 0.507 | 0.329 | -0.016 | -0.407 | -0.150 |
| 165.0 | A | -1.363 | -2.478 | -3.140 | -0.479 | -0.368 | 0.538 |
| 166.2 | A | -0.564 | -1.526 | -1.775 | 0.071 | 0.004 | 0.319 |
| 166.6 | A | 0.104 | -0.117 | 0.063 | 0.682 | -0.397 | -0.133 |
| 168.2 | A | 0.816 | 0.904 | 1.864 | -0.760 | 0.345 | -0.477 |
| 169.0 | A | -0.227 | -0.572 | -0.082 | 0.605 | -0.218 | 0.240 |
| 171.5 | A | 0.036 | 0.398 | 0.151 | -0.406 | 0.235 | 0.479 |
| 174.1 | A | 0.675 | 0.864 | 1.822 | 0.092 | -0.200 | -0.137 |
| 177.6 | A | 0.283 | -2.202 | -2.354 | -0.132 | -0.211 | 0.593 |
| 179.1 | A | 0.972 | 0.166 | 0.151 | 0.267 | -0.288 | -0.061 |
| 182.4 | A | 0.980 | 1.602 | 0.659 | 0.029 | -0.103 | -0.112 |
| 183.1 | A | 0.499 | 0.365 | 1.326 | 0.068 | 0.471 | -0.770 |
| 184.9 | A | -0.907 | -1.533 | -2.353 | 0.205 | -0.317 | 0.832 |
| 186.7 | A | 1.346 | 0.551 | 0.336 | 0.109 | -0.096 | -0.678 |
| 187.5 | A | 0.068 | -0.132 | 0.144 | -0.364 | 0.584 | 0.122 |
| 191.9 | A | 0.504 | 0.371 | 0.478 | -0.573 | -0.888 | -0.590 |
| 192.4 | A | -0.138 | -1.073 | -1.246 | -1.039 | 1.358 | 0.027 |
| 193.5 | A | -1.259 | 0.598 | 1.151 | -1.607 | 1.333 | 0.505 |
| 194.3 | A | -0.361 | 0.520 | 0.732 | 1.310 | -0.291 | -0.150 |
| 195.9 | A | -0.269 | 0.378 | -0.017 | 0.140 | -0.050 | 0.348 |
| 197.1 | A | 1.600 | 0.394 | -0.002 | -0.366 | 2.588 | -0.766 |
| 197.5 | A | -0.355 | -0.381 | -0.037 | -4.704 | 4.499 | 0.314 |
| 198.4 | A | -1.910 | -3.606 | -1.393 | -0.235 | -0.571 | 1.765 |
| 199.2 | A | -1.229 | -0.735 | -0.290 | 0.421 | 0.770 | -0.111 |
| 199.8 | A | 1.629 | -0.420 | 0.507 | 1.239 | -0.602 | 1.516 |
| 201.8 | A | 1.918 | 2.025 | 1.782 | -1.718 | -0.925 | -0.894 |
| 204.6 | A | -2.302 | -3.798 | -2.857 | -3.530 | 0.122 | 0.135 |
| 204.9 | A | -5.629 | -7.661 | -6.320 | -1.178 | 0.279 | 1.800 |
| 206.9 | A | 5.148 | 6.108 | 4.263 | -4.242 | -0.495 | 0.094 |
| 208.2 | A | 1.031 | -5.630 | -3.324 | 0.309 | 0.301 | 7.329 |
| 209.0 | A | -0.655 | 9.465 | 2.462 | 0.025 | 0.307 | 0.565 |
| 209.5 | A | 15.449 | 16.140 | 11.974 | 0.584 | 0.131 | -3.169 |
| 216.3 | A | 0.518 | 0.914 | 0.230 | -0.037 | 0.105 | 0.570 |
| 221.2 | A | 2.739 | 2.283 | 1.581 | 0.088 | 0.032 | -0.904 |
| 223.4 | A | 1.125 | 1.024 | -0.520 | -0.515 | 0.571 | -0.249 |
| 225.7 | A | -0.809 | 1.134 | 1.460 | 0.524 | -0.429 | -0.130 |
| 226.7 | A | 0.084 | -0.385 | -0.866 | 1.805 | -1.311 | 0.620 |
| 229.8 | A | -0.431 | -0.672 | -1.507 | -2.073 | 0.257 | 0.779 |
| 231.7 | A | 2.211 | 1.643 | 2.907 | -0.697 | -0.466 | -0.689 |
| 234.4 | A | -0.793 | -0.682 | 0.118 | -0.277 | 0.192 | -0.309 |
| 237.1 | A | 1.886 | 1.844 | 0.591 | 0.416 | 0.427 | -0.104 |
| 237.8 | A | 1.361 | -0.261 | 0.436 | -0.159 | 0.027 | -0.987 |
| 241.4 | A | -0.720 | -1.431 | -1.650 | 0.235 | 0.072 | -0.666 |
| 244.0 | A | -0.559 | -0.468 | -0.842 | 0.847 | -1.293 | -0.267 |
| 252.3 | A | -2.090 | 0.693 | 2.278 | 0.106 | 0.245 | 0.455 |
| 253.0 | A | -1.591 | -0.965 | -1.237 | 0.262 | 0.306 | -0.857 |
| 257.6 | A | 0.366 | -0.075 | -0.201 | -0.122 | 0.285 | -0.061 |
| 259.9 | A | 0.066 | 0.076 | -0.012 | -1.400 | -0.256 | -0.093 |
| 266.8 | A | 0.050 | 0.233 | 0.339 | 1.382 | 0.332 | -0.024 |
| 273.0 | A | 0.538 | 0.245 | 0.643 | -0.037 | -0.293 | 0.034 |
| 275.3 | A | 3.390 | -2.263 | -0.346 | 0.720 | -0.535 | 0.760 |
| 276.1 | A | 1.690 | 0.032 | 0.504 | -0.892 | 0.693 | 0.210 |
| 276.1 | A | -0.939 | -1.860 | -1.469 | -0.449 | 0.900 | 0.313 |
| 278.2 | A | 0.775 | 0.851 | 2.484 | 0.137 | -0.044 | 0.041 |
| 278.6 | A | 0.110 | -0.390 | 0.102 | -0.647 | -0.565 | 0.109 |
| 280.8 | A | -0.041 | -0.656 | -0.536 | -0.179 | -0.309 | 0.052 |
| 290.2 | A | -2.156 | -7.832 | -4.491 | 0.108 | -0.661 | 4.904 |
| 291.7 | A | -0.843 | -1.591 | -1.051 | -1.740 | 2.344 | 1.051 |
| 295.3 | A | -4.223 | -5.060 | -4.755 | 0.493 | -0.013 | -3.450 |
| 295.7 | A | -1.357 | -1.621 | -1.612 | -1.025 | -0.078 | -1.774 |
| 296.7 | A | -1.186 | -0.572 | -0.961 | -0.493 | 0.057 | 0.414 |
| 298.7 | A | 5.285 | -4.507 | -0.353 | 0.033 | 0.018 | 0.975 |
| 300.8 | A | -3.391 | 1.158 | -0.437 | 0.134 | -0.295 | 0.612 |
| 302.1 | A | -4.081 | -7.016 | -5.433 | -0.155 | 0.293 | 4.371 |
| 306.7 | A | 0.950 | -4.240 | -0.266 | -0.148 | 0.190 | 4.222 |
| 309.5 | A | 0.412 | 0.390 | -0.098 | 0.329 | -0.057 | -0.728 |
| 311.3 | A | -1.492 | -1.380 | -1.441 | -1.090 | 0.699 | 1.260 |
| 313.0 | A | 7.416 | 3.381 | 7.664 | -0.310 | 0.090 | -3.289 |
| 314.4 | A | -0.872 | 0.332 | -1.070 | -0.331 | 0.141 | -2.541 |
| 314.8 | A | -0.633 | -0.883 | 0.480 | 0.170 | -0.093 | 2.232 |
| 321.8 | A | 1.397 | 7.590 | 3.820 | -0.353 | 0.346 | -1.388 |
| 324.3 | A | -0.806 | -3.974 | -2.655 | -0.763 | 0.445 | 3.029 |
| 327.9 | A | -0.421 | -2.768 | -2.278 | 1.735 | -1.102 | 2.593 |
| 328.5 | A | -0.333 | 2.609 | 1.669 | 0.568 | -0.388 | -2.152 |
| 332.9 | A | 3.092 | -1.234 | 0.077 | -0.009 | -0.008 | -0.468 |
| 359.1 | A | 0.171 | 0.767 | 1.014 | -0.149 | -0.050 | -0.621 |
| 372.8 | A | 0.286 | 0.109 | 0.097 | -0.773 | 0.476 | 0.054 |
| 426.4 | A | -1.100 | -2.020 | -0.426 | -0.111 | -0.034 | -0.561 |

#### The lines of a powder

A powder sees only a tensor's mean a and its anisotropy γ, summed in squares over any partners. The activity, here for each primitive cell, is 45a² + 7γ², and the depolarisation ratio is 3γ²/(45a² + 4γ²), which is 0.75 unless the mode keeps the whole symmetry. For the strongest line, at 210 cm⁻¹ (A), a² = 210.8622 and γ² = 46.1566 Å⁴/amu, so 45a² + 7γ² = 9811.90. A line's area is the activity times (ν₀ − ν)⁴ (n + 1)/ν, where ν₀ is the laser's 18,797 cm⁻¹ and n is the mode's occupation, here 0.577 at 300 K. These modes include polar ones. Light that is sent straight back makes a wave along its own path, whose field mixes those modes and moves some of their scattering to other frequencies. So the waves were found for 300 directions, and each one's scattering was shared among the modes that it is made of, with a weight of 1/(1 + (Δ/15 cm⁻¹)⁴) for its distance Δ from each. That usually lowers a polar line's activity, and mixing can raise it. The depolarisation ratios are those of the plain tensors. For this line the activity that is seen becomes 8379.78. As the share of the light that is sent straight back, this line's is 2198 × 10⁻⁹ per cm and steradian.

| cm⁻¹ | Symmetry | a² | γ² | Activity (Å⁴/amu) | Activity seen | Depolarisation | Area (strongest = 100) | Kinetic energy and motion |
| --- | --- | --- | --- | --- | --- | --- | --- | --- |
| 26.9 | A | 0.0030 | 1.86 | 13.1 | 10.6 | 0.74 | 5.3 | Cl 43%, Se 31% |
| 28.8 | A | 0.0100 | 6.88 | 48.6 | 47.9 | 0.74 | 21.3 | Se 60%, Y 21% |
| 29.2 | A | 0.412 | 6.24 | 62.2 | 54.0 | 0.43 | 23.3 | Se 58%, Y 21% |
| 30.4 | A | 0.0580 | 6.04 | 44.9 | 43.6 | 0.68 | 17.5 | Se 71% |
| 35.3 | A | 0.599 | 1.17 | 35.1 | 36.3 | 0.11 | 10.9 | Se 56%, Ge 17%, La 15% |
| 36.4 | A | 0.392 | 2.41 | 34.5 | 33.2 | 0.27 | 9.4 | Se 53%, La 22% |
| 38.6 | A | 0.233 | 4.87 | 44.6 | 43.6 | 0.49 | 11.0 | Se 54%, La 24% |
| 39.4 | A | 0.0010 | 2.75 | 19.3 | 20.6 | 0.75 | 5.0 | Se 63% |
| 39.9 | A | 0.137 | 0.642 | 10.7 | 9.69 | 0.22 | 2.3 | Se 44%, Cl 24%, La 17% |
| 41.5 | A | 0.601 | 5.57 | 66.0 | 69.4 | 0.34 | 15.2 | Se 63%, Ge 16% |
| 42.0 | A | 0.677 | 6.12 | 73.3 | 63.8 | 0.33 | 13.7 | Se 64% |
| 46.3 | A | 0.424 | 1.84 | 31.9 | 30.3 | 0.21 | 5.4 | Se 50%, Cl 20% |
| 47.6 | A | 0.438 | 0.374 | 22.3 | 25.4 | 0.05 | 4.3 | Se 52%, Cl 15% |
| 48.6 | A | 0.0750 | 3.68 | 29.2 | 29.4 | 0.61 | 4.8 | Se 53%, Cl 25% |
| 50.7 | A | 0.164 | 1.75 | 19.6 | 19.9 | 0.37 | 3.0 | Se 58%, La 21% |
| 53.7 | A | 0.0444 | 2.53 | 19.7 | 20.5 | 0.63 | 2.8 | Se 49%, Cl 19% |
| 54.4 | A | 0.0114 | 0.966 | 7.28 | 7.90 | 0.66 | 1.0 | Se 63%, Ge 21% |
| 55.4 | A | 0.0185 | 0.0664 | 1.30 | 1.28 | 0.18 | 0.2 | Se 57% |
| 56.2 | A | 0.0004 | 0.687 | 4.83 | 4.97 | 0.75 | 0.6 | Se 71% |
| 59.2 | A | 0.0130 | 0.352 | 3.05 | 3.02 | 0.53 | 0.3 | Se 54% |
| 59.9 | A | 0.362 | 1.58 | 27.4 | 25.0 | 0.21 | 2.7 | Se 65% |
| 60.4 | A | 0.0017 | 2.79 | 19.6 | 18.5 | 0.74 | 2.0 | Se 65% |
| 62.0 | A | 0.0029 | 1.55 | 11.0 | 10.4 | 0.73 | 1.1 | Se 63%, Ge 24% |
| 62.6 | A | 0.0132 | 13.0 | 91.5 | 92.6 | 0.74 | 9.3 | Se 66%, Ge 16% |
| 63.6 | A | 0.0028 | 11.8 | 82.6 | 73.6 | 0.75 | 7.2 | Se 64%, Ge 24% |
| 64.2 | A | 0.246 | 1.01 | 18.1 | 21.7 | 0.20 | 2.1 | Se 54% |
| 65.2 | A | 0.0020 | 4.26 | 29.9 | 33.1 | 0.75 | 3.1 | Se 56%, Ge 18% |
| 66.3 | A | 0.0634 | 2.62 | 21.2 | 20.9 | 0.59 | 1.9 | Se 69%, Ge 19% |
| 67.4 | A | 0.134 | 2.29 | 22.0 | 23.0 | 0.45 | 2.0 | Se 72% |
| 68.0 | A | 0.0059 | 0.368 | 2.84 | 2.69 | 0.63 | 0.2 | Se 65%, Ge 20% |
| 69.0 | A | 0.457 | 2.16 | 35.7 | 35.2 | 0.22 | 3.0 | Se 68%, Ge 18% |
| 70.0 | A | 0.590 | 1.42 | 36.5 | 33.3 | 0.13 | 2.7 | Se 63%, Ge 21% |
| 70.6 | A | 0.190 | 1.23 | 17.2 | 20.7 | 0.27 | 1.7 | Se 63%, Ge 23% |
| 71.0 | A | 0.0001 | 9.06 | 63.4 | 63.8 | 0.75 | 5.1 | Se 67%, Ge 19% |
| 72.2 | A | 0.0374 | 2.93 | 22.2 | 21.8 | 0.66 | 1.7 | Se 75% |
| 72.5 | A | 0.652 | 6.71 | 76.3 | 81.1 | 0.36 | 6.2 | Se 74% |
| 74.6 | A | 0.874 | 6.39 | 84.0 | 66.7 | 0.30 | 4.8 | Se 58%, La 22% |
| 74.8 | A | 0.113 | 5.41 | 43.0 | 53.5 | 0.61 | 3.9 | Se 62%, Ge 23% |
| 76.0 | A | 0.560 | 1.73 | 37.3 | 40.8 | 0.16 | 2.9 | Se 66%, Ge 19% |
| 76.1 | A | 0.345 | 3.70 | 41.4 | 37.8 | 0.37 | 2.7 | Se 65%, Ge 17% |
| 76.8 | A | 0.0998 | 1.60 | 15.7 | 18.4 | 0.44 | 1.3 | Se 62%, Ge 23% |
| 77.1 | A | 0.102 | 10.5 | 78.1 | 79.8 | 0.68 | 5.5 | Se 54%, Ge 18%, La 15% |
| 77.9 | A | 0.0003 | 1.03 | 7.23 | 6.93 | 0.75 | 0.5 | Se 64%, Y 19% |
| 78.7 | A | 0.211 | 4.44 | 40.6 | 46.9 | 0.49 | 3.1 | Se 58%, Ge 19% |
| 79.0 | A | 0.196 | 4.40 | 39.6 | 35.7 | 0.50 | 2.3 | Se 57%, Ge 16% |
| 81.2 | A | 0.247 | 2.99 | 32.0 | 28.7 | 0.39 | 1.8 | Se 60%, La 25% |
| 81.7 | A | 0.363 | 2.40 | 33.1 | 32.7 | 0.28 | 2.0 | Se 63%, La 20% |
| 83.9 | A | 0.0503 | 3.57 | 27.3 | 27.5 | 0.65 | 1.6 | Se 67%, Ge 17% |
| 84.6 | A | 0.275 | 0.891 | 18.6 | 19.2 | 0.17 | 1.1 | Se 63%, Ge 16% |
| 85.9 | A | 0.0781 | 3.70 | 29.4 | 29.4 | 0.61 | 1.7 | Se 59%, Ge 16% |
| 87.8 | A | 0.0675 | 4.34 | 33.4 | 35.7 | 0.64 | 1.9 | Se 62% |
| 89.3 | A | 0.0648 | 1.88 | 16.1 | 15.3 | 0.54 | 0.8 | Se 72% |
| 90.3 | A | 0.0002 | 2.41 | 16.9 | 15.8 | 0.75 | 0.8 | Se 58% |
| 92.9 | A | 0.0010 | 2.04 | 14.3 | 14.1 | 0.75 | 0.7 | Se 72% |
| 93.7 | A | 0.175 | 1.73 | 20.0 | 22.6 | 0.35 | 1.1 | Se 69% |
| 95.5 | A | 0.210 | 12.9 | 99.7 | 109 | 0.63 | 5.0 | Se 43%, Cl 34% |
| 96.1 | A | 1.47 | 8.96 | 129 | 115 | 0.26 | 5.3 | Se 71% |
| 96.7 | A | 0.0371 | 8.20 | 59.1 | 51.0 | 0.71 | 2.3 | Se 60%, Ge 17%, Cl 17% |
| 97.1 | A | 0.0245 | 3.54 | 25.9 | 31.8 | 0.70 | 1.4 | Se 57%, Ge 19%, Cl 18% |
| 100.1 | A | 0.0962 | 76.7 | 541 | 542 | 0.74 | 23.0 | Se 81% |
| 100.7 | A | 0.0164 | 8.43 | 59.8 | 58.1 | 0.73 | 2.4 | Se 72%, Ge 16% |
| 102.8 | A | 0.0127 | 4.63 | 33.0 | 33.7 | 0.73 | 1.4 | Se 73%, Ge 24% |
| 104.4 | A | 0.0319 | 4.06 | 29.9 | 27.5 | 0.69 | 1.1 | Se 66%, Ge 24% |
| 105.3 | A | 0.0144 | 3.00 | 21.6 | 24.0 | 0.71 | 0.9 | Se 65%, Ge 23% |
| 106.5 | A | 0.0285 | 37.9 | 267 | 266 | 0.74 | 10.1 | Se 73%, Ge 19% |
| 108.4 | A | 0.0734 | 2.87 | 23.4 | 23.4 | 0.58 | 0.9 | Se 67%, Ge 23% |
| 109.3 | A | 0.0079 | 9.58 | 67.4 | 80.1 | 0.74 | 2.9 | Se 74% |
| 109.9 | A | 0.0523 | 11.3 | 81.4 | 69.2 | 0.71 | 2.5 | Se 75% |
| 111.1 | A | 0.0886 | 14.6 | 106 | 105 | 0.70 | 3.7 | Se 82% |
| 111.3 | A | 1.19 | 8.10 | 110 | 106 | 0.28 | 3.7 | Se 72%, Ge 22% |
| 112.5 | A | 0.274 | 8.91 | 74.7 | 74.3 | 0.56 | 2.6 | Se 63%, Ge 24% |
| 114.5 | A | 0.0009 | 1.19 | 8.37 | 8.26 | 0.74 | 0.3 | Se 54%, Cl 21% |
| 115.0 | A | 0.0824 | 2.57 | 21.7 | 22.0 | 0.55 | 0.7 | Se 61%, Ge 23% |
| 116.0 | A | 0.0157 | 3.73 | 26.8 | 27.3 | 0.72 | 0.9 | Se 68%, Ge 18% |
| 116.8 | A | 0.0001 | 5.77 | 40.4 | 39.3 | 0.75 | 1.3 | Se 83% |
| 117.5 | A | 0.121 | 6.29 | 49.4 | 47.9 | 0.62 | 1.5 | Se 55%, Cl 26% |
| 118.5 | A | 0.191 | 10.2 | 80.1 | 70.3 | 0.62 | 2.2 | Se 69%, Ge 20% |
| 119.6 | A | 0.549 | 4.73 | 57.8 | 52.5 | 0.33 | 1.6 | Se 66%, Ge 19% |
| 120.3 | A | 0.423 | 4.18 | 48.3 | 50.2 | 0.35 | 1.5 | Se 72%, Ge 20% |
| 120.9 | A | 0.0377 | 1.10 | 9.42 | 10.9 | 0.54 | 0.3 | Se 76%, Ge 17% |
| 121.0 | A | 0.139 | 2.40 | 23.0 | 25.1 | 0.45 | 0.8 | Se 72%, Ge 20% |
| 123.2 | A | 0.406 | 13.3 | 111 | 87.5 | 0.56 | 2.6 | Se 80% |
| 124.7 | A | 0.156 | 10.9 | 83.1 | 77.6 | 0.65 | 2.2 | Se 80% |
| 125.4 | A | 7.46 | 86.7 | 943 | 812 | 0.38 | 23.1 | Se 71% |
| 126.2 | A | 0.228 | 37.2 | 271 | 357 | 0.70 | 10.0 | Se 72% |
| 128.4 | A | 0.0414 | 8.00 | 57.9 | 51.4 | 0.71 | 1.4 | Se 67%, Ge 17% |
| 129.0 | A | 3.87 | 44.4 | 485 | 540 | 0.38 | 14.6 | Se 72% |
| 130.7 | A | 0.658 | 5.53 | 68.3 | 108 | 0.32 | 2.9 | Se 35%, Cl 33% |
| 133.7 | A | 1.06 | 27.7 | 242 | 244 | 0.52 | 6.2 | Se 82% |
| 134.4 | A | 0.0164 | 0.844 | 6.64 | 14.7 | 0.62 | 0.4 | Se 76% |
| 135.2 | A | 0.168 | 5.52 | 46.2 | 57.2 | 0.56 | 1.4 | Se 84% |
| 135.7 | A | 0.430 | 6.20 | 62.8 | 82.0 | 0.42 | 2.0 | Se 91% |
| 136.4 | A | 0.0383 | 2.73 | 20.9 | 18.8 | 0.65 | 0.5 | Se 38%, Cl 34%, Li 16% |
| 140.7 | A | 0.0116 | 0.150 | 1.57 | 2.40 | 0.40 | 0.1 | Se 86% |
| 142.3 | A | 0.0940 | 1.29 | 13.3 | 16.0 | 0.41 | 0.4 | Se 80% |
| 143.1 | A | 0.101 | 0.334 | 6.87 | 9.67 | 0.17 | 0.2 | Se 71%, La 18% |
| 145.6 | A | 0.995 | 4.51 | 76.3 | 96.9 | 0.22 | 2.1 | Se 78% |
| 146.4 | A | 0.289 | 5.34 | 50.4 | 43.2 | 0.47 | 0.9 | Se 71% |
| 146.9 | A | 1.97 | 6.10 | 132 | 123 | 0.16 | 2.7 | Se 82% |
| 147.5 | A | 0.709 | 0.712 | 36.9 | 39.4 | 0.06 | 0.8 | Se 55%, Cl 32% |
| 148.1 | A | 0.748 | 1.34 | 43.0 | 40.3 | 0.10 | 0.9 | Se 63%, La 23% |
| 148.9 | A | 0.781 | 1.62 | 46.5 | 55.8 | 0.12 | 1.2 | Se 61%, Cl 27% |
| 150.5 | A | 0.0010 | 2.10 | 14.8 | 23.5 | 0.75 | 0.5 | Se 62%, La 28% |
| 151.0 | A | 2.36 | 4.86 | 140 | 133 | 0.12 | 2.8 | Se 77% |
| 152.2 | A | 0.0869 | 0.965 | 10.7 | 13.0 | 0.37 | 0.3 | Se 60% |
| 153.3 | A | 0.462 | 1.52 | 31.5 | 30.2 | 0.17 | 0.6 | Se 73%, La 15% |
| 155.9 | A | 0.643 | 3.84 | 55.8 | 70.7 | 0.26 | 1.4 | Se 52%, La 26% |
| 158.7 | A | 0 | 2.41 | 16.9 | 25.5 | 0.75 | 0.5 | Se 65%, Li 21% |
| 159.6 | A | 4.79 | 1.89 | 229 | 199 | 0.03 | 3.7 | Se 62%, La 18% |
| 161.0 | A | 1.57 | 3.08 | 92.2 | 131 | 0.11 | 2.4 | Se 71%, La 19% |
| 161.9 | A | 0.209 | 0.575 | 13.4 | 44.2 | 0.15 | 0.8 | Se 54%, Y 22% |
| 162.8 | A | 0.195 | 0.595 | 12.9 | 46.3 | 0.16 | 0.8 | Se 36%, Li 32% |
| 165.0 | A | 5.42 | 4.38 | 274 | 219 | 0.05 | 3.9 | Se 75% |
| 166.2 | A | 1.66 | 1.55 | 85.5 | 77.1 | 0.06 | 1.4 | Se 61%, La 18%, Y 16% |
| 166.6 | A | 0.0003 | 1.96 | 13.8 | 35.9 | 0.75 | 0.6 | Se 63%, Y 17% |
| 168.2 | A | 1.43 | 3.78 | 90.7 | 84.6 | 0.14 | 1.5 | Se 55%, Y 37% |
| 169.0 | A | 0.0862 | 1.60 | 15.1 | 57.6 | 0.47 | 1.0 | Se 68%, Y 19% |
| 171.5 | A | 0.0380 | 1.45 | 11.9 | 32.4 | 0.58 | 0.5 | Se 62%, Y 31% |
| 174.1 | A | 1.26 | 1.34 | 65.8 | 78.5 | 0.06 | 1.3 | Se 55%, Y 40% |
| 177.6 | A | 2.03 | 7.82 | 146 | 157 | 0.19 | 2.5 | Se 59%, Y 36% |
| 179.1 | A | 0.185 | 1.14 | 16.3 | 31.7 | 0.27 | 0.5 | Se 63%, Y 33% |
| 182.4 | A | 1.17 | 0.762 | 57.8 | 60.8 | 0.04 | 0.9 | Se 60%, Y 22% |
| 183.1 | A | 0.533 | 3.27 | 46.9 | 30.8 | 0.26 | 0.5 | Se 60%, Y 29% |
| 184.9 | A | 2.55 | 4.08 | 143 | 103 | 0.09 | 1.5 | Se 53%, Y 37% |
| 186.7 | A | 0.554 | 2.29 | 41.0 | 65.3 | 0.20 | 0.9 | Cl 53%, Se 22% |
| 187.5 | A | 0.0007 | 1.53 | 10.7 | 35.0 | 0.75 | 0.5 | Se 51%, Y 20%, Cl 19% |
| 191.9 | A | 0.204 | 4.41 | 40.0 | 59.5 | 0.49 | 0.8 | Se 51%, Y 39% |
| 192.4 | A | 0.671 | 9.84 | 99.0 | 145 | 0.42 | 2.0 | Se 64%, Ge 17%; stretches Ge–Se |
| 193.5 | A | 0.0266 | 18.6 | 132 | 187 | 0.74 | 2.5 | Se 66%, Y 19% |
| 194.3 | A | 0.0880 | 6.48 | 49.3 | 86.7 | 0.65 | 1.2 | Se 84%; stretches Ge–Se |
| 195.9 | A | 0.0009 | 0.748 | 5.27 | 143 | 0.74 | 1.9 | Se 61% |
| 197.1 | A | 0.441 | 24.3 | 190 | 232 | 0.62 | 3.1 | Se 84% |
| 197.5 | A | 0.0664 | 127 | 895 | 412 | 0.75 | 5.4 | Se 58%, Ge 38%; stretches Ge–Se |
| 198.4 | A | 5.30 | 14.5 | 340 | 351 | 0.15 | 4.6 | Se 82% |
| 199.2 | A | 0.565 | 3.01 | 46.5 | 110 | 0.24 | 1.4 | Se 79%; stretches Ge–Se |
| 199.8 | A | 0.327 | 15.7 | 125 | 136 | 0.61 | 1.8 | Se 49%, Cl 26% |
| 201.8 | A | 3.64 | 13.9 | 261 | 413 | 0.19 | 5.2 | Se 68%, Ge 24%; stretches Ge–Se |
| 204.6 | A | 8.91 | 39.2 | 676 | 960 | 0.21 | 11.9 | Se 60%, Ge 23%, Y 16%; stretches Ge–Se |
| 204.9 | A | 42.7 | 17.3 | 2044 | 1919 | 0.03 | 23.8 | Se 76% |
| 206.9 | A | 26.8 | 57.3 | 1605 | 1169 | 0.12 | 14.2 | Se 56%, Ge 30%; stretches Ge–Se |
| 208.2 | A | 6.98 | 196 | 1686 | 1613 | 0.54 | 19.4 | Se 91% |
| 209.0 | A | 14.1 | 81.8 | 1208 | 2519 | 0.26 | 30.2 | Se 86% |
| 209.5 | A | 211 | 46.2 | 9812 | 8380 | 0.01 | 100.0 | Se 87% |
| 216.3 | A | 0.307 | 1.37 | 23.4 | 43.0 | 0.21 | 0.5 | Y 50%, Se 42% |
| 221.2 | A | 4.84 | 3.50 | 242 | 214 | 0.05 | 2.3 | Cl 58%, Li 15% |
| 223.4 | A | 0.295 | 4.51 | 44.8 | 52.8 | 0.43 | 0.6 | Ge 53%, Se 37%; stretches Ge–Se |
| 225.7 | A | 0.354 | 5.94 | 57.5 | 72.0 | 0.45 | 0.8 | Ge 45%, Se 42%; stretches Ge–Se |
| 226.7 | A | 0.151 | 16.8 | 124 | 120 | 0.68 | 1.3 | Ge 52%, Se 45%; stretches Ge–Se |
| 229.8 | A | 0.757 | 15.9 | 145 | 150 | 0.49 | 1.5 | Ge 43%, Se 34%; stretches Ge–Se |
| 231.7 | A | 5.08 | 4.73 | 262 | 253 | 0.06 | 2.6 | Li 32%, Ge 23%, Cl 22% |
| 234.4 | A | 0.205 | 1.37 | 18.8 | 42.7 | 0.28 | 0.4 | Ge 49%, Se 29%; stretches Ge–Se |
| 237.1 | A | 2.07 | 2.72 | 112 | 100 | 0.08 | 1.0 | Ge 56%, Se 34%; stretches Ge–Se |
| 237.8 | A | 0.262 | 4.99 | 46.7 | 54.6 | 0.47 | 0.5 | Cl 43%, Ge 27% |
| 241.4 | A | 1.60 | 2.22 | 87.8 | 124 | 0.08 | 1.2 | Ge 57%, Se 27%; stretches Ge–Se |
| 244.0 | A | 0.388 | 7.50 | 70.0 | 68.9 | 0.47 | 0.6 | Ge 48%, Se 38%; stretches Ge–Se |
| 252.3 | A | 0.0861 | 15.5 | 112 | 92.9 | 0.71 | 0.8 | Ge 36%, Li 32%, Se 25%; stretches Ge–Se |
| 253.0 | A | 1.60 | 2.99 | 92.8 | 88.8 | 0.11 | 0.8 | Li 45%, Ge 31%, Se 22%; stretches Ge–Se |
| 257.6 | A | 0.0009 | 0.566 | 4.00 | 8.44 | 0.74 | 0.1 | Se 49%, Ge 48%; stretches Ge–Se |
| 259.9 | A | 0.0019 | 6.11 | 42.8 | 42.4 | 0.75 | 0.4 | Ge 53%, Se 47%; stretches Ge–Se |
| 266.8 | A | 0.0430 | 6.13 | 44.8 | 45.1 | 0.70 | 0.4 | Ge 48%, Se 42%; stretches Ge–Se |
| 273.0 | A | 0.226 | 0.392 | 12.9 | 14.5 | 0.10 | 0.1 | Ge 49%, Se 41%; stretches Ge–Se |
| 275.3 | A | 0.0677 | 28.9 | 206 | 178 | 0.73 | 1.4 | Ge 57%, Se 40%; stretches Ge–Se |
| 276.1 | A | 0.551 | 6.15 | 67.8 | 81.3 | 0.37 | 0.6 | Ge 58%, Se 40%; stretches Ge–Se |
| 276.1 | A | 2.02 | 3.97 | 119 | 90.7 | 0.11 | 0.7 | Ge 55%, Se 41%; stretches Ge–Se |
| 278.2 | A | 1.88 | 2.87 | 105 | 114 | 0.09 | 0.9 | Ge 54%, Se 41%; stretches Ge–Se |
| 278.6 | A | 0.0035 | 2.50 | 17.6 | 29.4 | 0.74 | 0.2 | Ge 34%, Li 33%, Se 26%; stretches Ge–Se |
| 280.8 | A | 0.169 | 0.709 | 12.6 | 15.8 | 0.20 | 0.1 | Li 49%, Ge 25%, Se 18% |
| 290.2 | A | 23.3 | 97.9 | 1733 | 1469 | 0.20 | 10.5 | Ge 59%, Se 40%; stretches Ge–Se |
| 291.7 | A | 1.35 | 29.3 | 266 | 362 | 0.49 | 2.6 | Ge 53%, Se 36%; stretches Ge–Se |
| 295.3 | A | 21.9 | 37.0 | 1244 | 917 | 0.10 | 6.4 | Ge 57%, Se 38%; stretches Ge–Se |
| 295.7 | A | 2.34 | 12.7 | 194 | 356 | 0.24 | 2.5 | Ge 43%, Se 30%, Li 25%; stretches Ge–Se |
| 296.7 | A | 0.822 | 1.54 | 47.8 | 161 | 0.11 | 1.1 | Ge 56%, Se 37%; stretches Ge–Se |
| 298.7 | A | 0.0201 | 75.3 | 528 | 557 | 0.75 | 3.8 | Ge 59%, Se 40%; stretches Ge–Se |
| 300.8 | A | 0.792 | 17.4 | 158 | 454 | 0.50 | 3.1 | Ge 60%, Se 39%; stretches Ge–Se |
| 302.1 | A | 30.4 | 64.1 | 1815 | 1272 | 0.12 | 8.5 | Ge 61%, Se 37%; stretches Ge–Se |
| 306.7 | A | 1.40 | 75.8 | 594 | 673 | 0.62 | 4.4 | Ge 61%, Se 37%; stretches Ge–Se |
| 309.5 | A | 0.0551 | 2.18 | 17.7 | 17.8 | 0.58 | 0.1 | Ge 62%, Se 36%; stretches Ge–Se |
| 311.3 | A | 2.07 | 9.80 | 162 | 175 | 0.22 | 1.1 | Ge 56%, Se 35%; stretches Ge–Se |
| 313.0 | A | 37.9 | 50.1 | 2055 | 1413 | 0.08 | 9.0 | Ge 55%, Se 33%; stretches Ge–Se |
| 314.4 | A | 0.288 | 21.5 | 163 | 545 | 0.65 | 3.4 | Li 40%, Ge 34%, Se 19%; stretches Ge–Se and Li–Cl |
| 314.8 | A | 0.119 | 16.6 | 122 | 289 | 0.69 | 1.8 | Ge 60%, Se 35%; stretches Ge–Se |
| 321.8 | A | 18.2 | 35.7 | 1070 | 1242 | 0.11 | 7.6 | Ge 47%, Se 28%, Li 23%; stretches Ge–Se |
| 324.3 | A | 6.14 | 37.5 | 539 | 464 | 0.26 | 2.8 | Li 52%, Ge 25%; stretches Li–Cl and Ge–Se |
| 327.9 | A | 3.32 | 37.4 | 412 | 388 | 0.38 | 2.3 | Ge 39%, Li 37%, Se 21%; stretches Ge–Se |
| 328.5 | A | 1.73 | 22.1 | 232 | 284 | 0.40 | 1.7 | Li 66%; stretches Li–Cl |
| 332.9 | A | 0.416 | 15.4 | 127 | 273 | 0.58 | 1.6 | Li 60%, Ge 22%; stretches Li–Cl and Ge–Se |
| 359.1 | A | 0.423 | 1.80 | 31.6 | 21.6 | 0.21 | 0.1 | Li 84%; stretches Li–Cl |
| 372.8 | A | 0.0270 | 2.52 | 18.8 | 16.6 | 0.67 | 0.1 | Li 86%; stretches Li–Cl |
| 426.4 | A | 1.40 | 2.91 | 83.2 | 88.2 | 0.12 | 0.4 | Li 87%; stretches Li–Cl |

The Raman tensors are static ones, which hold for a laser well below the crystal's electronic transitions. On its k-mesh, r²SCAN+rVV10 gives a gap of 0.80 eV and a smallest direct gap of 0.82 eV. The r²SCAN run for the field gives a gap of 0.82 eV on its own mesh. HSE06 gives 1.30 eV, on the mesh of its run in a field. The laser's 2.33 eV is above every gap calculated here, so the crystal is likely to absorb the light and scatter it resonantly.

These gaps are only a guide to where absorption starts, since semilocal functionals tend to make gaps too small, a k-mesh can miss the band edges, and excitons are left out. The modes' frequencies and symmetries don't depend on the laser, but the strengths are those of scattering far from resonance, and a spectrum measured with this laser may have different ones.

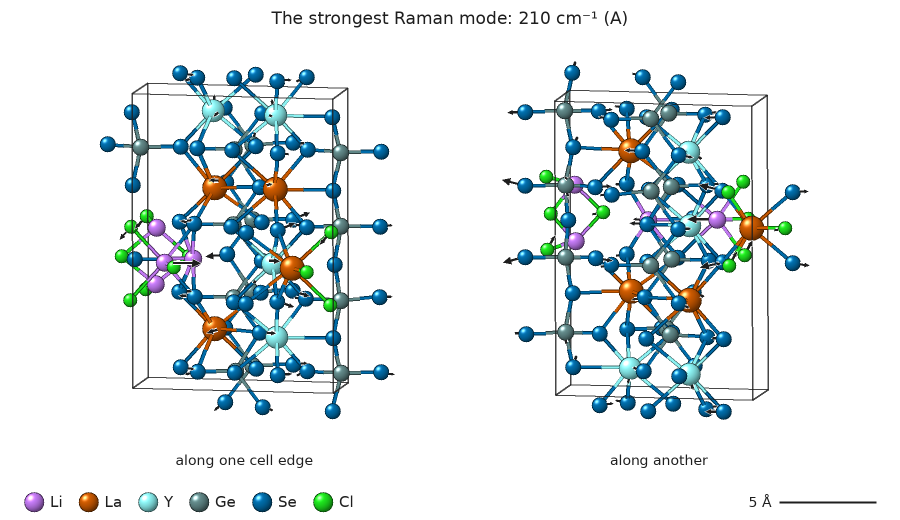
The strongest Raman mode of ordering F1-4 (P1), at 210 cm⁻¹ (A). Its kinetic energy and motion: Se 87%. The arrows give the atoms' displacements, much enlarged and seen along two edges of the cell. Those under 15% of the largest are left out.

With each line a Lorentzian of 6 cm⁻¹, an assumed width, the spectrum's peaks are as follows, in % of the tallest.

| cm⁻¹ | Height |
| --- | --- |
| 30 | 41.7 |
| 41 | 31.6 |
| 64 | 19.3 |
| 75 | 20.3 |
| 100 | 22.5 |
| 106 | 16.2 |
| 126 | 29.4 |
| 147 | 7.8 |
| 161 | 7.5 |
| 165 | 7.3 |
| 178 | 5.0 |
| 209 | 100.0 |
| 252 | 2.1 |
| 276 | 3.1 |
| 291 | 10.5 |
| 296 | 11.1 |
| 301 | 11.1 |
| 313 | 10.5 |
| 322 | 7.6 |
| 358 | 0.3 |
| 372 | 0.2 |
| 426 | 0.3 |

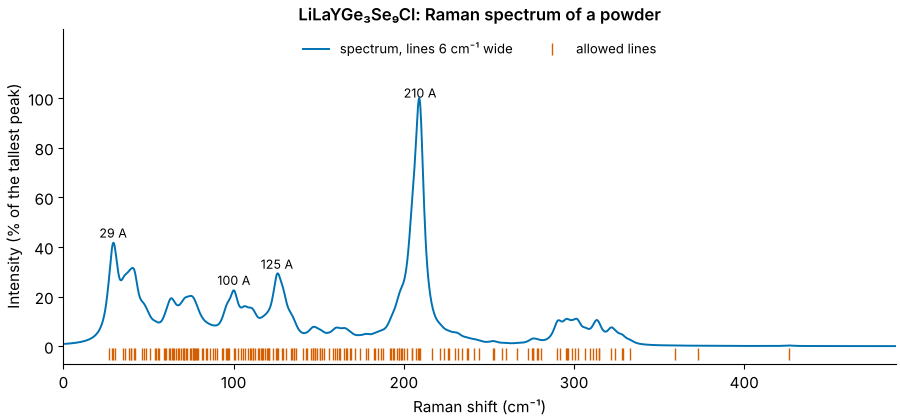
The Stokes Raman spectrum of a powder of ordering F1-4 (P1), for a laser at 532 nm and 300 K, with resonance left out, with an assumed width of 6 cm⁻¹. The ticks mark every real line that symmetry allows.

#### Error bars

The program's estimate of 0.425 Å² is 1% of the largest slope, 65.7 Å². An area goes as a slope's square, so the strongest lines' areas are within about 2%, and weak lines' less well.

The error bars are numerical, and rounded up. They leave out the functional's own error, which is usually the larger, and all effects of temperature.

### The polymorph's average

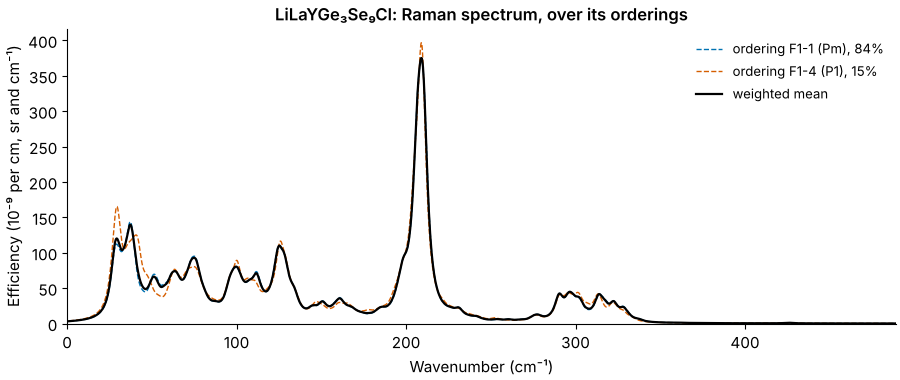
The Raman spectrum of each ordering that was calculated, with the share of the polymorph that it stands for at 300 K, and their mean, weighted by those shares alone. Real disorder would also widen the lines.

```
Our DFT code, r²SCAN, the Raman tensors by third-order perturbation theory: 64 atoms (Pm at rest), 2×2×2 k-points, 500 eV, 16.6 min on one NVIDIA H100 GPU
Our DFT code, r²SCAN, the Raman tensors by third-order perturbation theory: 64 atoms (P1 at rest), 2×2×2 k-points, 500 eV, 15.3 min on one NVIDIA H100 GPU
```

### Limits

The polarisability is the static one. Widths are assumed, and overtones and longitudinal lines are left out.
